# Simulated properties of NaZn6Cu6Ag5I24, polymorph F2 (part 1 of 4)

The nominal charges in NaZn6Cu6Ag5I24 are Na +1, Zn +2, Cu +1, Ag +1 and I -1. A structure search gave the polymorphs and their orderings their names. “The learned potential” is the interatomic potential of that search. PET-MAD and PET-OMat are open learned potentials, and are named wherever they're used. Our DFT code, like VASP, is a plane-wave DFT code. These logs supplement a report on the compound, whose other calculations supply the inputs that aren't derived here.

F2-1, one ordering of polymorph F2, as relaxed in r²SCAN+rVV10 with no U, in fractional coordinates:
P1; a 11.449, b 11.489, c 12.087, α 105.6, β 105.4, γ 106.6
Na 0.501 0.509 0.254
Zn 0.007 0.008 0.000
Zn 0.336 0.676 0.995
Zn 0.671 0.337 0.994
Zn 0.997 0.993 0.500
Zn 0.330 0.662 0.504
Zn 0.668 0.329 0.506
Cu 0.252 0.249 0.382
Cu 0.586 0.920 0.380
Cu 0.921 0.583 0.379
Cu 0.163 0.833 0.744
Cu 0.499 0.499 0.745
Cu 0.835 0.162 0.745
Ag 0.167 0.840 0.254
Ag 0.834 0.175 0.255
Ag 0.251 0.252 0.869
Ag 0.585 0.920 0.874
Ag 0.919 0.586 0.872
I 0.261 0.447 0.315
I 0.469 0.268 0.058
I 0.220 0.060 0.187
I 0.390 0.876 0.453
I 0.606 0.120 0.313
I 0.806 0.947 0.067
I 0.555 0.738 0.178
I 0.732 0.545 0.463
I 0.938 0.781 0.309
I 0.138 0.611 0.066
I 0.884 0.392 0.183
I 0.055 0.209 0.455
I 0.292 0.472 0.803
I 0.458 0.288 0.566
I 0.213 0.028 0.672
I 0.362 0.883 0.939
I 0.627 0.135 0.801
I 0.789 0.952 0.563
I 0.547 0.697 0.676
I 0.698 0.547 0.941
I 0.959 0.807 0.805
I 0.123 0.622 0.566
I 0.884 0.361 0.678
I 0.033 0.215 0.942
Na has 4 I at 2.96–2.97 Å; Zn has 4 I at 2.60–2.64 Å; Cu has 4 I at 2.59–2.60 Å; Ag has 4 I at 2.81–2.84 Å.
By those neighbours, no two Na share an anion; no two Zn share an anion; the Cu polyhedra share corners with one another and form isolated groups; the Ag polyhedra share corners with one another and form isolated groups. All the bonds between cations and anions together form a three-dimensional network.

F2-51, an ordering of polymorph F2, as relaxed in r²SCAN+rVV10 with no U, in fractional coordinates:
P1; a 11.425, b 11.437, c 12.298, α 105.6, β 105.4, γ 106.6
Na 0.335 0.674 0.998
Zn 0.505 0.497 0.266
Zn 0.170 0.839 0.735
Zn 0.500 0.502 0.737
Zn 0.838 0.169 0.748
Zn 0.162 0.834 0.264
Zn 0.833 0.168 0.250
Cu 0.254 0.248 0.380
Cu 0.917 0.586 0.380
Cu 0.001 0.999 0.496
Cu 0.332 0.662 0.503
Cu 0.669 0.333 0.498
Cu 0.585 0.919 0.865
Ag 0.589 0.920 0.384
Ag 0.004 0.005 0.006
Ag 0.666 0.332 0.001
Ag 0.254 0.254 0.874
Ag 0.919 0.581 0.872
I 0.292 0.455 0.320
I 0.454 0.284 0.083
I 0.223 0.040 0.202
I 0.368 0.872 0.449
I 0.623 0.133 0.307
I 0.772 0.953 0.061
I 0.563 0.696 0.198
I 0.717 0.546 0.450
I 0.948 0.788 0.312
I 0.116 0.619 0.087
I 0.891 0.382 0.202
I 0.042 0.202 0.431
I 0.279 0.450 0.774
I 0.464 0.289 0.560
I 0.214 0.041 0.669
I 0.380 0.905 0.926
I 0.621 0.117 0.794
I 0.811 0.957 0.577
I 0.547 0.714 0.682
I 0.695 0.555 0.935
I 0.964 0.796 0.797
I 0.123 0.621 0.560
I 0.879 0.364 0.671
I 0.037 0.233 0.948
Na has 4 I at 2.96–2.98 Å; Zn has 4 I at 2.61–2.64 Å; Cu has 4 I at 2.60–2.62 Å; Ag has 4 I at 2.80–2.84 Å.
By those neighbours, no two Na share an anion; no two Zn share an anion; the Cu polyhedra share corners with one another and form sheets; the Ag polyhedra share corners with one another and form isolated groups and chains. All the bonds between cations and anions together form a three-dimensional network.

F2-199, an ordering of polymorph F2, as relaxed in r²SCAN+rVV10 with no U, in fractional coordinates:
P1; a 11.433, b 11.494, c 12.210, α 105.3, β 105.6, γ 106.6
Na 0.658 0.328 0.491
Zn 0.493 0.506 0.238
Zn 0.171 0.840 0.754
Zn 0.496 0.507 0.768
Zn 0.835 0.153 0.748
Zn 0.176 0.844 0.249
Zn 0.839 0.156 0.245
Cu 0.588 0.918 0.370
Cu 0.002 0.999 0.995
Cu 0.334 0.674 0.002
Cu 0.004 0.004 0.505
Cu 0.245 0.250 0.874
Cu 0.588 0.910 0.879
Ag 0.256 0.252 0.377
Ag 0.920 0.585 0.369
Ag 0.663 0.318 0.993
Ag 0.341 0.682 0.504
Ag 0.913 0.587 0.878
I 0.285 0.463 0.296
I 0.443 0.286 0.064
I 0.214 0.038 0.172
I 0.389 0.904 0.439
I 0.617 0.101 0.279
I 0.798 0.951 0.059
I 0.545 0.715 0.182
I 0.698 0.567 0.433
I 0.969 0.812 0.311
I 0.138 0.630 0.076
I 0.894 0.363 0.185
I 0.034 0.210 0.446
I 0.284 0.461 0.820
I 0.451 0.290 0.596
I 0.211 0.046 0.690
I 0.380 0.877 0.937
I 0.618 0.099 0.795
I 0.790 0.952 0.555
I 0.558 0.707 0.700
I 0.703 0.557 0.958
I 0.956 0.802 0.803
I 0.126 0.623 0.581
I 0.892 0.364 0.696
I 0.042 0.207 0.939
Na has 4 I at 2.96–2.97 Å; Zn has 4 I at 2.61–2.64 Å; Cu has 4 I at 2.60–2.62 Å; Ag has 4 I at 2.80–2.84 Å.
By those neighbours, no two Na share an anion; no two Zn share an anion; the Cu polyhedra share corners with one another and form sheets; the Ag polyhedra share corners with one another and form isolated groups. All the bonds between cations and anions together form a three-dimensional network.

A calculation below may use another cell or other axes, or relax the structure again.

## Charges and bonding of NaZn6Cu6Ag5I24 in polymorph F2

Values are weighted means over 3 orderings of this polymorph, ordering F2-51 (P1) (48%), ordering F2-199 (P1) (31%) and ordering F2-1 (P1) (15%), which together stand for 94% of its weight at 300 K. Each one's share includes the orderings that it stands for, which have no DFT of their own.

Bader's analysis divides space at the surfaces across which the electron density has no gradient, so that each nucleus has a basin. The basins were found in the density of all electrons, rebuilt from the projector-augmented waves, with the weights of Yu and Trinkle in critic2. The smooth valence density was then added up in them, since a grid can't resolve the cusps at the nuclei.

### Ordering F2-51 (P1)

The cell has 42 atoms, and these vectors in Å, which fix the axes x, y and z and all fractional coordinates: a₁ = (11.4365, 0.0108, -0.0278); a₂ = (-3.2698, 10.9469, -0.0068); a₃ = (-3.2835, -4.3921, 11.0082). The density is that of r²SCAN+rVV10 in VASP at 600 eV, on a 2×2×2 mesh of k-points, and is tabulated on a grid of 192×192×216 points.

```
       N       E                     dE             d eps       ncg     rms          rms(c)
DAV:   1    -0.814909599340E+03   -0.81491E+03   -0.10684E+01  6090   0.173E+01    0.609E+00
DAV:   2    -0.814775777063E+03    0.13382E+00   -0.16996E+00  6450   0.146E+01    0.433E+00
DAV:   3    -0.814787597611E+03   -0.11821E-01   -0.29067E-01  6255   0.445E+00    0.238E+00
DAV:   4    -0.814790782363E+03   -0.31848E-02   -0.10314E-01  6930   0.193E+00    0.464E-01
DAV:   5    -0.814790373164E+03    0.40920E-03   -0.16139E-02  6810   0.128E+00    0.312E-01
DAV:   6    -0.814790274982E+03    0.98182E-04   -0.33767E-03  7005   0.492E-01    0.233E-01
DAV:   7    -0.814790215038E+03    0.59945E-04   -0.10034E-03  6825   0.254E-01    0.102E-01
DAV:   8    -0.814790155400E+03    0.59637E-04   -0.17329E-04  5370   0.126E-01    0.282E-02
DAV:   9    -0.814790174171E+03   -0.18771E-04   -0.44393E-05  3810   0.889E-02    0.202E-02
DAV:  10    -0.814790167657E+03    0.65145E-05   -0.14650E-05  2880   0.336E-02
   1 F= -.81479017E+03 E0= -.81479017E+03  d E =-.210395E-70
```

This is critic2's table, with the atoms in order of atomic number. Volumes are in bohr³, each of 0.14818 Å³. The last column has the valence electrons in each basin, and the columns cp, ncp and mult, which label the sites, aren't used. Nor are Pop and Lap, the sums of the whole density and its Laplacian, which the cusps spoil.

```
* Integrated atomic properties
# Integrable properties 1 to 4
# Id   cp   ncp   Name  Z   mult     Volume            Pop             Lap          electrons
  1    1    1      Na   11  --   7.29459384E+01  1.01069129E+01  2.22303819E-01  6.15822389E+00
  2    2    2      Cu   29  --   1.14554148E+02  2.85366369E+01 -2.13625784E+00  1.06227413E+01
  3    3    3      Cu   29  --   1.14570505E+02  2.82516715E+01 -2.21270496E-01  1.06246444E+01
  4    4    4      Cu   29  --   1.13353830E+02  3.18247162E+01 -7.52354991E-01  1.06253170E+01
  5    5    5      Cu   29  --   1.14228227E+02  2.79383539E+01 -1.11630476E+00  1.06212252E+01
  6    6    6      Cu   29  --   1.13680921E+02  2.76985362E+01 -1.57262680E+00  1.06240924E+01
  7    7    7      Cu   29  --   1.15072820E+02  2.76239218E+01 -1.56611215E+00  1.06239299E+01
  8    8    8      Zn   30  --   1.06388901E+02  2.82516746E+01 -1.15927679E-01  1.12102898E+01
  9    9    9      Zn   30  --   1.05668211E+02  2.96011127E+01 -1.71748458E+00  1.12104094E+01
  10   10   10     Zn   30  --   1.06346729E+02  3.03181885E+01 -2.74541041E+00  1.12091806E+01
  11   11   11     Zn   30  --   1.05538324E+02  2.82514464E+01 -6.71602177E-01  1.12119010E+01
  12   12   12     Zn   30  --   1.06280669E+02  3.32229903E+01 -1.68761654E+00  1.12126356E+01
  13   13   13     Zn   30  --   1.07488549E+02  3.34178696E+01 -4.48944955E+00  1.12122290E+01
  14   14   14     Ag   47  --   1.68782883E+02  4.55471710E+01  8.83565841E-01  1.86946201E+01
  15   15   15     Ag   47  --   1.70880649E+02  4.51430815E+01  2.18311663E+00  1.86730525E+01
  16   16   16     Ag   47  --   1.70019324E+02  4.58139595E+01  1.63313410E+00  1.86715627E+01
  17   17   17     Ag   47  --   1.70592418E+02  5.43222189E+01 -1.04037719E-02  1.86888505E+01
  18   18   18     Ag   47  --   1.70500666E+02  4.51476081E+01  5.82106116E-01  1.86906401E+01
  19   19   19     I    53  --   2.88100720E+02  5.38490349E+01  1.90245726E+00  7.38427869E+00
  20   20   20     I    53  --   2.85756123E+02  5.18991456E+01 -8.44808465E-01  7.35821439E+00
  21   21   21     I    53  --   2.93978254E+02  5.42856523E+01 -5.04790615E-01  7.37378356E+00
  22   22   22     I    53  --   2.83372155E+02  5.17188354E+01  6.90559108E-01  7.37345957E+00
  23   23   23     I    53  --   2.87126514E+02  5.17004102E+01  3.50449745E+00  7.36857241E+00
  24   24   24     I    53  --   2.97408713E+02  5.38101569E+01 -1.79502584E-02  7.38020822E+00
  25   25   25     I    53  --   3.22920894E+02  5.19561246E+01  2.45434602E-02  7.48353606E+00
  26   26   26     I    53  --   2.82184496E+02  5.25154950E+01  4.17773428E-01  7.37995467E+00
  27   27   27     I    53  --   2.83894786E+02  5.18484659E+01  3.00822582E+00  7.37477596E+00
  28   28   28     I    53  --   3.23440606E+02  5.31578095E+01 -1.18161906E+00  7.48155061E+00
  29   29   29     I    53  --   2.84400549E+02  5.17699081E+01  1.54812894E+00  7.36928644E+00
  30   30   30     I    53  --   2.85125614E+02  5.49445854E+01  4.29006104E+00  7.38717004E+00
  31   31   31     I    53  --   3.19752537E+02  5.18201260E+01  6.24140371E-01  7.48174115E+00
  32   32   32     I    53  --   2.86020373E+02  5.17845635E+01  5.33685650E-01  7.38244372E+00
  33   33   33     I    53  --   2.81078710E+02  5.18500084E+01 -1.46861534E-01  7.36563487E+00
  34   34   34     I    53  --   3.24529311E+02  6.03045871E+01  1.22368015E+00  7.49701316E+00
  35   35   35     I    53  --   2.87829002E+02  5.17320929E+01  9.25008256E-01  7.36983531E+00
  36   36   36     I    53  --   2.83196236E+02  5.25687745E+01  3.32395936E-01  7.36643162E+00
  37   37   37     I    53  --   2.88270382E+02  5.41322178E+01  2.28234927E+00  7.38518173E+00
  38   38   38     I    53  --   2.97111883E+02  5.17201011E+01 -2.39561205E+00  7.36606219E+00
  39   39   39     I    53  --   2.94013915E+02  6.26861222E+01  9.42869627E-01  7.37014714E+00
  40   40   40     I    53  --   2.82439141E+02  5.20782548E+01  4.77848681E-01  7.38175244E+00
  41   41   41     I    53  --   2.89271179E+02  6.41677254E+01 -1.15807673E+00  7.37048120E+00
  42   42   42     I    53  --   2.93045017E+02  5.31614421E+01 -3.17991052E+00  7.36293983E+00
------------------------------------------------------------------------------------------------
  Sum                            9.29116082E+03  1.89247971E+03 -2.84976487E-11  4.08000000E+02
```

critic2 took 20.6 s, reading the grids included, with 16 threads (Intel(R) Xeon(R) Processor).

The basins hold 408.000 of the cell's 408 valence electrons, and fill 1376.81 of its 1376.81 Å³. An atom's charge is the valence count that the calculation gives it, less the electrons N in its basin. Its radius is that of a sphere of the basin's volume.

| Site | Atoms | Fractional position | Valence | N | Charge (e) | Volume (Å³) | Radius (Å) |
| --- | --- | --- | --- | --- | --- | --- | --- |
| Na | 1 | 0.326 0.665 0.002 | 7 | 6.158 | +0.842 | 10.81 | 1.37 |
| Zn1 | 1 | 0.503 0.495 0.734 | 12 | 11.210 | +0.790 | 15.77 | 1.56 |
| Zn2 | 1 | 0.161 0.830 0.265 | 12 | 11.210 | +0.790 | 15.66 | 1.55 |
| Zn3 | 1 | 0.498 0.500 0.263 | 12 | 11.209 | +0.791 | 15.76 | 1.56 |
| Zn4 | 1 | 0.832 0.162 0.252 | 12 | 11.212 | +0.788 | 15.64 | 1.55 |
| Zn5 | 1 | 0.166 0.838 0.736 | 12 | 11.213 | +0.787 | 15.75 | 1.55 |
| Zn6 | 1 | 0.833 0.167 0.750 | 12 | 11.212 | +0.788 | 15.93 | 1.56 |
| Cu1 | 1 | 0.752 0.746 0.620 | 11 | 10.623 | +0.377 | 16.98 | 1.59 |
| Cu2 | 1 | 0.414 0.083 0.620 | 11 | 10.625 | +0.375 | 16.98 | 1.59 |
| Cu3 | 1 | 0.001 0.999 0.504 | 11 | 10.625 | +0.375 | 16.80 | 1.59 |
| Cu4 | 1 | 0.338 0.668 0.497 | 11 | 10.621 | +0.379 | 16.93 | 1.59 |
| Cu5 | 1 | 0.667 0.331 0.502 | 11 | 10.624 | +0.376 | 16.85 | 1.59 |
| Cu6 | 1 | 0.081 0.415 0.135 | 11 | 10.624 | +0.376 | 17.05 | 1.60 |
| Ag1 | 1 | 0.080 0.411 0.616 | 19 | 18.695 | +0.305 | 25.01 | 1.81 |
| Ag2 | 1 | 0.995 0.996 0.994 | 19 | 18.673 | +0.327 | 25.32 | 1.82 |
| Ag3 | 1 | 0.668 0.334 0.999 | 19 | 18.672 | +0.328 | 25.19 | 1.82 |
| Ag4 | 1 | 0.746 0.746 0.126 | 19 | 18.689 | +0.311 | 25.28 | 1.82 |
| Ag5 | 1 | 0.419 0.081 0.128 | 19 | 18.691 | +0.309 | 25.27 | 1.82 |
| I1 | 1 | 0.545 0.708 0.680 | 7 | 7.384 | -0.384 | 42.69 | 2.17 |
| I2 | 1 | 0.716 0.546 0.917 | 7 | 7.358 | -0.358 | 42.34 | 2.16 |
| I3 | 1 | 0.960 0.777 0.797 | 7 | 7.374 | -0.374 | 43.56 | 2.18 |
| I4 | 1 | 0.128 0.632 0.551 | 7 | 7.373 | -0.373 | 41.99 | 2.16 |
| I5 | 1 | 0.867 0.377 0.693 | 7 | 7.369 | -0.369 | 42.55 | 2.17 |
| I6 | 1 | 0.047 0.228 0.939 | 7 | 7.380 | -0.380 | 44.07 | 2.19 |
| I7 | 1 | 0.304 0.437 0.802 | 7 | 7.484 | -0.484 | 47.85 | 2.25 |
| I8 | 1 | 0.454 0.283 0.550 | 7 | 7.380 | -0.380 | 41.82 | 2.15 |
| I9 | 1 | 0.212 0.052 0.688 | 7 | 7.375 | -0.375 | 42.07 | 2.16 |
| I10 | 1 | 0.381 0.884 0.913 | 7 | 7.482 | -0.482 | 47.93 | 2.25 |
| I11 | 1 | 0.618 0.109 0.798 | 7 | 7.369 | -0.369 | 42.14 | 2.16 |
| I12 | 1 | 0.798 0.958 0.569 | 7 | 7.387 | -0.387 | 42.25 | 2.16 |
| I13 | 1 | 0.550 0.721 0.226 | 7 | 7.482 | -0.482 | 47.38 | 2.24 |
| I14 | 1 | 0.711 0.536 0.440 | 7 | 7.382 | -0.382 | 42.38 | 2.16 |
| I15 | 1 | 0.959 0.786 0.331 | 7 | 7.366 | -0.366 | 41.65 | 2.15 |
| I16 | 1 | 0.095 0.620 0.074 | 7 | 7.497 | -0.497 | 48.09 | 2.26 |
| I17 | 1 | 0.883 0.379 0.206 | 7 | 7.370 | -0.370 | 42.65 | 2.17 |
| I18 | 1 | 0.043 0.189 0.423 | 7 | 7.366 | -0.366 | 41.97 | 2.16 |
| I19 | 1 | 0.286 0.453 0.318 | 7 | 7.385 | -0.385 | 42.72 | 2.17 |
| I20 | 1 | 0.445 0.305 0.065 | 7 | 7.366 | -0.366 | 44.03 | 2.19 |
| I21 | 1 | 0.204 0.036 0.203 | 7 | 7.370 | -0.370 | 43.57 | 2.18 |
| I22 | 1 | 0.379 0.877 0.441 | 7 | 7.382 | -0.382 | 41.85 | 2.15 |
| I23 | 1 | 0.636 0.121 0.329 | 7 | 7.370 | -0.370 | 42.87 | 2.17 |
| I24 | 1 | 0.767 0.963 0.052 | 7 | 7.363 | -0.363 | 43.42 | 2.18 |

For an error bar the charges were found again in r²SCAN with lighter settings: 500 eV, a 1×1×1 mesh, a grid of 160×160×180 points and no rVV10.

```
* Integrated atomic properties
# Integrable properties 1 to 4
# Id   cp   ncp   Name  Z   mult     Volume            Pop             Lap          electrons
  1    1    1      Na   11  --   7.31050074E+01  1.01391075E+01 -6.71130821E-01  6.15663582E+00
  2    2    2      Cu   29  --   1.14114593E+02  2.73982143E+01 -1.06101163E+00  1.06137414E+01
  3    3    3      Cu   29  --   1.14131922E+02  2.75556739E+01 -2.34426753E-01  1.06162169E+01
  4    4    4      Cu   29  --   1.12984295E+02  3.09057294E+01  1.39314143E+00  1.06179964E+01
  5    5    5      Cu   29  --   1.13827482E+02  2.78954846E+01 -6.20688989E-01  1.06135393E+01
  6    6    6      Cu   29  --   1.13293900E+02  2.77790775E+01  4.84712267E-01  1.06168793E+01
  7    7    7      Cu   29  --   1.14706495E+02  2.75025460E+01  1.46227835E+00  1.06164196E+01
  8    8    8      Zn   30  --   1.06000463E+02  2.81591012E+01  7.81432890E-01  1.12036795E+01
  9    9    9      Zn   30  --   1.05301330E+02  2.99932482E+01  1.54406477E+00  1.12037113E+01
  10   10   10     Zn   30  --   1.05946502E+02  2.81563704E+01  6.84895853E-01  1.12021758E+01
  11   11   11     Zn   30  --   1.05136716E+02  2.88805500E+01 -3.89319328E-01  1.12044589E+01
  12   12   12     Zn   30  --   1.05875788E+02  2.79407863E+01  5.96141209E-02  1.12054326E+01
  13   13   13     Zn   30  --   1.07045089E+02  2.87923227E+01 -9.51697498E-01  1.12045252E+01
  14   14   14     Ag   47  --   1.68455564E+02  4.65696286E+01 -9.01167505E-02  1.86883545E+01
  15   15   15     Ag   47  --   1.70569237E+02  4.50985537E+01  1.21414474E+00  1.86676603E+01
  16   16   16     Ag   47  --   1.69728226E+02  4.51251857E+01 -5.43181675E-01  1.86659411E+01
  17   17   17     Ag   47  --   1.70387221E+02  4.50104289E+01 -2.99465021E-01  1.86838538E+01
  18   18   18     Ag   47  --   1.70230221E+02  7.21175924E+01  1.55831402E+01  1.86850232E+01
  19   19   19     I    53  --   2.88452811E+02  5.25177090E+01  2.94212041E-02  7.38919639E+00
  20   20   20     I    53  --   2.85949105E+02  5.14510734E+01  1.30714034E-01  7.36328431E+00
  21   21   21     I    53  --   2.94234875E+02  5.13707156E+01 -4.13634353E-01  7.37907203E+00
  22   22   22     I    53  --   2.83702685E+02  5.17520673E+01  5.66246149E-01  7.37892083E+00
  23   23   23     I    53  --   2.87388012E+02  5.17127695E+01  2.17707405E+00  7.37193592E+00
  24   24   24     I    53  --   2.97762626E+02  5.14481508E+01 -2.84199760E-01  7.38759741E+00
  25   25   25     I    53  --   3.22904323E+02  5.17763899E+01  6.69009011E-02  7.48477068E+00
  26   26   26     I    53  --   2.82556699E+02  5.18874806E+01 -1.81972391E+00  7.38692775E+00
  27   27   27     I    53  --   2.84126842E+02  5.17320026E+01  7.01300204E-01  7.37815220E+00
  28   28   28     I    53  --   3.23561663E+02  5.16926005E+01  2.38436353E+00  7.48611939E+00
  29   29   29     I    53  --   2.84633010E+02  5.16392555E+01 -5.31513654E-01  7.37395181E+00
  30   30   30     I    53  --   2.85515356E+02  5.13913910E+01 -5.36090705E-01  7.39374824E+00
  31   31   31     I    53  --   3.19885741E+02  5.19105344E+01 -2.74502876E-01  7.48377534E+00
  32   32   32     I    53  --   2.86413885E+02  5.16179716E+01 -8.54037842E-01  7.39120193E+00
  33   33   33     I    53  --   2.81242211E+02  5.13570128E+01 -1.03550973E+00  7.36963954E+00
  34   34   34     I    53  --   3.24708346E+02  5.31821781E+01 -1.46430721E+00  7.50105032E+00
  35   35   35     I    53  --   2.88060395E+02  5.16253322E+01 -3.95798775E-01  7.37364385E+00
  36   36   36     I    53  --   2.83430628E+02  5.28101419E+01  8.88144444E-02  7.37285036E+00
  37   37   37     I    53  --   2.88577717E+02  5.14848492E+01  6.09272692E-01  7.39160567E+00
  38   38   38     I    53  --   2.97365475E+02  5.18039552E+01 -2.18121292E+01  7.37014612E+00
  39   39   39     I    53  --   2.94269941E+02  5.16010746E+01  3.59351240E+00  7.37372837E+00
  40   40   40     I    53  --   2.82768039E+02  5.15363474E+01 -4.61277208E-01  7.38969477E+00
  41   41   41     I    53  --   2.89516057E+02  5.16216203E+01  1.91519811E+00  7.37558655E+00
  42   42   42     I    53  --   2.93294325E+02  5.15664952E+01 -7.26478644E-01  7.36715450E+00
------------------------------------------------------------------------------------------------
  Sum                            9.29116082E+03  1.84750872E+03 -5.78741499E-11  4.07999999E+02
```

critic2 took 14.0 s, reading the grids included, with 16 threads (Intel(R) Xeon(R) Processor).

Then they were found with those settings in the hybrid HSE06.

```
       N       E                     dE             d eps       ncg     rms          rms(c)
DAV:   1    -0.978287629407E+02   -0.97829E+02   -0.69409E+00   840   0.247E+01    0.226E+00
DAV:   2    -0.979927428895E+02   -0.16398E+00   -0.19102E+00   720   0.592E+00    0.249E+00
DAV:   3    -0.979671288708E+02    0.25614E-01   -0.18758E-01   960   0.340E+00    0.220E+00
DAV:   4    -0.979634427536E+02    0.36861E-02   -0.62384E-02   840   0.137E+00    0.181E+00
DAV:   5    -0.979605736269E+02    0.28691E-02   -0.37847E-03   480   0.511E-01    0.129E+00
DAV:   6    -0.979589353991E+02    0.16382E-02   -0.32617E-03   540   0.306E-01    0.897E-01
DAV:   7    -0.979582220890E+02    0.71331E-03   -0.10052E-03   420   0.138E-01    0.645E-01
DAV:   8    -0.979578601205E+02    0.36197E-03   -0.62129E-04   420   0.127E-01    0.480E-01
DAV:   9    -0.979576868769E+02    0.17324E-03   -0.42663E-04   420   0.113E-01    0.356E-01
DAV:  10    -0.979576226593E+02    0.64218E-04   -0.35497E-04   420   0.883E-02    0.262E-01
DAV:  11    -0.979576017887E+02    0.20871E-04   -0.22347E-04   420   0.925E-02    0.193E-01
DAV:  12    -0.979576035690E+02   -0.17803E-05   -0.17820E-04   420   0.659E-02    0.141E-01
DAV:  13    -0.979576115051E+02   -0.79362E-05   -0.10706E-04   420   0.624E-02    0.103E-01
DAV:  14    -0.979576207984E+02   -0.92932E-05   -0.76576E-05   420   0.479E-02
   1 F= -.97957621E+02 E0= -.97957621E+02  d E =-.208378E-49
```

```
* Integrated atomic properties
# Integrable properties 1 to 4
# Id   cp   ncp   Name  Z   mult     Volume            Pop             Lap          electrons
  1    1    1      Na   11  --   7.37681318E+01  1.01452363E+01 -6.94920637E-01  6.16245019E+00
  2    2    2      Cu   29  --   1.13267917E+02  2.74117524E+01 -6.56557482E-01  1.06274123E+01
  3    3    3      Cu   29  --   1.13286743E+02  2.75693219E+01 -4.06572840E-01  1.06299852E+01
  4    4    4      Cu   29  --   1.12192545E+02  3.09203022E+01  1.36785170E+00  1.06326698E+01
  5    5    5      Cu   29  --   1.12969057E+02  2.79088188E+01 -4.71606914E-01  1.06269392E+01
  6    6    6      Cu   29  --   1.12487843E+02  2.77931882E+01  6.43970635E-01  1.06311222E+01
  7    7    7      Cu   29  --   1.13870663E+02  2.75173733E+01  1.69673514E+00  1.06313817E+01
  8    8    8      Zn   30  --   1.04729053E+02  2.81311541E+01  5.90211436E-01  1.11759886E+01
  9    9    9      Zn   30  --   1.04067503E+02  2.99659747E+01  1.21934624E+00  1.11767208E+01
  10   10   10     Zn   30  --   1.04698849E+02  2.81288857E+01  5.23238820E-01  1.11749236E+01
  11   11   11     Zn   30  --   1.03945396E+02  2.88537704E+01 -7.44986580E-01  1.11779410E+01
  12   12   12     Zn   30  --   1.04603441E+02  2.79127824E+01 -3.95227720E-02  1.11776661E+01
  13   13   13     Zn   30  --   1.05646412E+02  2.87616172E+01 -9.22417582E-01  1.11740788E+01
  14   14   14     Ag   47  --   1.68182020E+02  4.65749076E+01 -1.18421516E-01  1.86932624E+01
  15   15   15     Ag   47  --   1.70235879E+02  4.51025066E+01  1.24139898E+00  1.86712726E+01
  16   16   16     Ag   47  --   1.69381429E+02  4.51288257E+01 -8.86371380E-01  1.86692294E+01
  17   17   17     Ag   47  --   1.70053185E+02  4.50155336E+01 -2.41763754E-01  1.86885863E+01
  18   18   18     Ag   47  --   1.69954922E+02  7.21232438E+01  1.29747090E+01  1.86902758E+01
  19   19   19     I    53  --   2.89270959E+02  5.25200603E+01  1.81780441E-01  7.39146633E+00
  20   20   20     I    53  --   2.86326384E+02  5.14538585E+01  4.16862270E-01  7.36618730E+00
  21   21   21     I    53  --   2.94842606E+02  5.13731282E+01 -4.96843930E-01  7.38150088E+00
  22   22   22     I    53  --   2.84217490E+02  5.17540519E+01  4.19557927E-01  7.38079360E+00
  23   23   23     I    53  --   2.87924356E+02  5.17150333E+01  2.34048969E+00  7.37419132E+00
  24   24   24     I    53  --   2.98380050E+02  5.14502580E+01 -2.91561839E-01  7.38981650E+00
  25   25   25     I    53  --   3.23173592E+02  5.17781668E+01  4.27649281E-02  7.48694971E+00
  26   26   26     I    53  --   2.83312777E+02  5.18894856E+01 -1.73394852E+00  7.38878829E+00
  27   27   27     I    53  --   2.84965993E+02  5.17349396E+01  6.54284678E-01  7.38102664E+00
  28   28   28     I    53  --   3.23790489E+02  5.16941853E+01  4.28749820E+00  7.48803490E+00
  29   29   29     I    53  --   2.85240822E+02  5.16420841E+01 -6.11835627E-01  7.37672611E+00
  30   30   30     I    53  --   2.86295312E+02  5.13932387E+01 -8.11903689E-01  7.39549362E+00
  31   31   31     I    53  --   3.20169227E+02  5.19124549E+01 -1.63632203E+00  7.48591543E+00
  32   32   32     I    53  --   2.87199454E+02  5.16199064E+01 -7.01435224E-01  7.39302920E+00
  33   33   33     I    53  --   2.81828434E+02  5.13597372E+01 -8.03794253E-01  7.37226778E+00
  34   34   34     I    53  --   3.25193330E+02  5.31840842E+01 -1.76932413E+00  7.50304505E+00
  35   35   35     I    53  --   2.88667019E+02  5.16280448E+01 -3.79498714E-01  7.37633962E+00
  36   36   36     I    53  --   2.83983244E+02  5.28121419E+01  1.68242308E-01  7.37481551E+00
  37   37   37     I    53  --   2.89409020E+02  5.14870338E+01  3.73908502E-01  7.39369680E+00
  38   38   38     I    53  --   2.97750201E+02  5.18065702E+01 -1.95312297E+01  7.37295430E+00
  39   39   39     I    53  --   2.94594571E+02  5.16031175E+01  3.93068923E+00  7.37587490E+00
  40   40   40     I    53  --   2.83549395E+02  5.15385043E+01 -8.70358571E-01  7.39166763E+00
  41   41   41     I    53  --   2.90084543E+02  5.16236513E+01  2.27007955E+00  7.37762045E+00
  42   42   42     I    53  --   2.93650560E+02  5.15690792E+01 -5.22421934E-01  7.36989114E+00
------------------------------------------------------------------------------------------------
  Sum                            9.29116082E+03  1.84750801E+03 -3.28095329E-11  4.07999999E+02
```

The error bar is the root of the sum of the squares of the two changes in each element's mean. It covers the settings and the choice between these two functionals, and not the choice of how to divide space.

| Element | First run (e) | Lighter settings (e) | HSE06 (e) | ± |
| --- | --- | --- | --- | --- |
| Na | +0.842 | +0.843 | +0.838 | 0.006 |
| Zn | +0.789 | +0.796 | +0.824 | 0.029 |
| Cu | +0.376 | +0.384 | +0.370 | 0.016 |
| Ag | +0.316 | +0.322 | +0.317 | 0.007 |
| I | -0.392 | -0.397 | -0.400 | 0.005 |

Hirshfeld's rule divides space otherwise. It shares the density at each point among the atoms in proportion to their free, neutral densities, and usually gives smaller charges. Here it was applied to the smooth valence density of the first run.

```
* Integrated atomic properties
# Integrable properties 1 to 4
# Id   cp   ncp   Name  Z   mult     Volume            Pop             Lap          electrons
  1    1    1      Na   11  --   2.02659910E+02  1.08245020E+01  1.11950843E+00  6.85082229E+00
  2    2    2      Cu   29  --   1.42626109E+02  2.88582230E+01 -3.10195189E-01  1.09227292E+01
  3    3    3      Cu   29  --   1.42037296E+02  2.85704810E+01 -3.22142728E-01  1.09216644E+01
  4    4    4      Cu   29  --   1.40981311E+02  3.21439454E+01 -3.58691994E-01  1.09222490E+01
  5    5    5      Cu   29  --   1.42023524E+02  2.82586431E+01 -3.17879458E-01  1.09197846E+01
  6    6    6      Cu   29  --   1.41899969E+02  2.80187792E+01 -3.26067171E-01  1.09222330E+01
  7    7    7      Cu   29  --   1.43384039E+02  2.79415984E+01 -3.29314670E-01  1.09198962E+01
  8    8    8      Zn   30  --   1.52034691E+02  2.88178430E+01  1.04371861E-01  1.17455977E+01
  9    9    9      Zn   30  --   1.50764953E+02  3.01676415E+01  9.76188057E-02  1.17458552E+01
  10   10   10     Zn   30  --   1.52321750E+02  3.08852484E+01  9.01743615E-02  1.17455757E+01
  11   11   11     Zn   30  --   1.51317503E+02  2.88220987E+01  1.17761881E-01  1.17514279E+01
  12   12   12     Zn   30  --   1.52121030E+02  3.37881563E+01  6.73116809E-02  1.17468097E+01
  13   13   13     Zn   30  --   1.53695778E+02  3.39825877E+01  9.69023784E-02  1.17468297E+01
  14   14   14     Ag   47  --   1.91309889E+02  4.57594648E+01 -3.38307853E-01  1.88806027E+01
  15   15   15     Ag   47  --   1.96497834E+02  4.53694332E+01 -2.60348420E-01  1.88746475E+01
  16   16   16     Ag   47  --   1.94537564E+02  4.60403670E+01 -2.60283146E-01  1.88733898E+01
  17   17   17     Ag   47  --   1.93291112E+02  5.45371647E+01 -2.97751256E-01  1.88782966E+01
  18   18   18     Ag   47  --   1.93817133E+02  4.53622510E+01 -3.14446036E-01  1.88796653E+01
  19   19   19     I    53  --   2.61654451E+02  5.35449912E+01  1.17106238E-01  7.09868937E+00
  20   20   20     I    53  --   2.61819599E+02  5.16405204E+01  1.02409607E-01  7.12013170E+00
  21   21   21     I    53  --   2.66689356E+02  5.39997663E+01  1.04223151E-01  7.10736104E+00
  22   22   22     I    53  --   2.58548484E+02  5.14395041E+01  1.29692938E-01  7.11391399E+00
  23   23   23     I    53  --   2.61216131E+02  5.14196659E+01  1.32065983E-01  7.10778942E+00
  24   24   24     I    53  --   2.69301484E+02  5.35212683E+01  8.85921445E-02  7.11037025E+00
  25   25   25     I    53  --   2.77514490E+02  5.16006381E+01 -1.56042309E-01  7.14831935E+00
  26   26   26     I    53  --   2.57821641E+02  5.22174588E+01  1.42021200E-01  7.10059296E+00
  27   27   27     I    53  --   2.59597951E+02  5.15514125E+01  1.59319913E-01  7.09654071E+00
  28   28   28     I    53  --   2.77809916E+02  5.28030044E+01 -1.44251728E-01  7.14702320E+00
  29   29   29     I    53  --   2.60193595E+02  5.14921435E+01  1.26046223E-01  7.11085689E+00
  30   30   30     I    53  --   2.59214288E+02  5.46441261E+01  1.35687028E-01  7.10505617E+00
  31   31   31     I    53  --   2.75512762E+02  5.14647795E+01 -1.61787272E-01  7.14637595E+00
  32   32   32     I    53  --   2.60816785E+02  5.14843146E+01  1.37440852E-01  7.10070078E+00
  33   33   33     I    53  --   2.57798316E+02  5.15746739E+01  1.39471625E-01  7.11019285E+00
  34   34   34     I    53  --   2.77521829E+02  5.99250058E+01 -1.66367693E-01  7.13656405E+00
  35   35   35     I    53  --   2.63244293E+02  5.14532063E+01  1.22083615E-01  7.11043431E+00
  36   36   36     I    53  --   2.59557830E+02  5.22929748E+01  1.46951073E-01  7.11067357E+00
  37   37   37     I    53  --   2.62158312E+02  5.38284478E+01  1.17625859E-01  7.09981956E+00
  38   38   38     I    53  --   2.70292737E+02  5.14537178E+01  8.62228189E-02  7.11996940E+00
  39   39   39     I    53  --   2.67333203E+02  6.24222163E+01  7.55507963E-02  7.12652941E+00
  40   40   40     I    53  --   2.57237265E+02  5.17749535E+01  1.27418806E-01  7.09712461E+00
  41   41   41     I    53  --   2.63559970E+02  6.38858754E+01  9.76412968E-02  7.10841896E+00
  42   42   42     I    53  --   2.67424738E+02  5.28966169E+01  8.26563533E-02  7.11847535E+00
------------------------------------------------------------------------------------------------
  Sum                            9.29116082E+03  1.89247971E+03 -1.70890577E-09  4.08000000E+02
```

critic2 took 37.7 s, reading the grids included, with 16 threads (Intel(R) Xeon(R) Processor).

| Element | Valence | Mean N | Hirshfeld charge (e) | Bader charge (e) |
| --- | --- | --- | --- | --- |
| Na | 7 | 6.851 | +0.149 | +0.842 |
| Zn | 12 | 11.747 | +0.253 | +0.789 |
| Cu | 11 | 10.921 | +0.079 | +0.376 |
| Ag | 19 | 18.877 | +0.123 | +0.316 |
| I | 7 | 7.115 | -0.115 | -0.392 |

The nominal charges are oxidation states that were assumed with the composition, and not calculated, so they need not be this structure's. Against them the mean Bader charges are Na +0.84 for +1 (84%), Zn +0.79 for +2 (39%), Cu +0.38 for +1 (38%), Ag +0.32 for +1 (32%) and I -0.39 for -1 (39%).

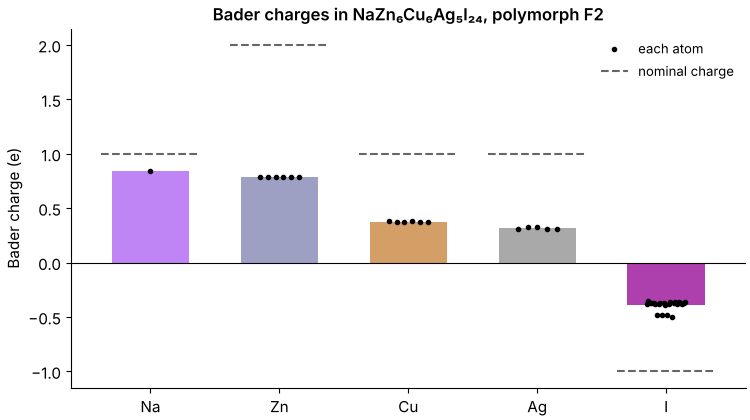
Ordering F2-51 (P1). The Bader charge of each atom (dots) and each element's mean (bars), with the assumed nominal charges (dashed).

Neighbours are pairs with no third atom in the sphere that they span, and within 1.2 times either atom's nearest distance, with each distance scaled by the two covalent radii. A contact with under a fifth of the density of the densest one between the same elements is left out, as is one whose line dips twice. Along each pair's straight line the density of all electrons was interpolated, and its least value found. That lies close to the bond critical point of an unbent bond. It is low where closed shells touch, and higher where electrons are shared. Its place divides the distance into two radii.

| Pair | Distance (Å) | In the cell | Least density (e/Å³) | First radius (Å) | Second radius (Å) |
| --- | --- | --- | --- | --- | --- |
| Zn1–I7 | 2.607 | 1 | 0.386 | 1.12 | 1.49 |
| Zn3–I13 | 2.611 | 1 | 0.384 | 1.12 | 1.49 |
| Zn5–I10 | 2.611 | 1 | 0.383 | 1.12 | 1.49 |
| Zn4–I24 | 2.612 | 1 | 0.385 | 1.12 | 1.49 |
| Zn2–I15 | 2.613 | 1 | 0.386 | 1.12 | 1.49 |
| Zn2–I16 | 2.615 | 1 | 0.382 | 1.12 | 1.49 |
| Zn3–I20 | 2.615 | 1 | 0.382 | 1.12 | 1.49 |
| Zn4–I18 | 2.616 | 1 | 0.382 | 1.12 | 1.49 |
| Zn5–I9 | 2.618 | 1 | 0.384 | 1.13 | 1.49 |
| Zn1–I2 | 2.619 | 1 | 0.380 | 1.13 | 1.49 |
| Zn6–I11 | 2.621 | 1 | 0.380 | 1.13 | 1.49 |
| Zn4–I17 | 2.623 | 1 | 0.378 | 1.13 | 1.50 |
| Zn5–I4 | 2.624 | 1 | 0.377 | 1.13 | 1.50 |
| Zn2–I21 | 2.625 | 1 | 0.374 | 1.13 | 1.50 |
| Zn4–I23 | 2.625 | 1 | 0.377 | 1.13 | 1.50 |
| Zn2–I22 | 2.626 | 1 | 0.378 | 1.13 | 1.50 |
| Zn6–I5 | 2.627 | 1 | 0.375 | 1.13 | 1.50 |
| Zn5–I3 | 2.630 | 1 | 0.373 | 1.13 | 1.50 |
| Zn1–I8 | 2.631 | 1 | 0.374 | 1.13 | 1.50 |
| Zn3–I14 | 2.632 | 1 | 0.373 | 1.13 | 1.50 |
| Zn1–I1 | 2.633 | 1 | 0.373 | 1.13 | 1.50 |
| Zn6–I12 | 2.639 | 1 | 0.368 | 1.13 | 1.50 |
| Zn3–I19 | 2.640 | 1 | 0.368 | 1.14 | 1.50 |
| Zn6–I6 | 2.640 | 1 | 0.367 | 1.14 | 1.50 |
| Cu3–I18 | 2.599 | 1 | 0.369 | 1.12 | 1.48 |
| Cu3–I15 | 2.599 | 1 | 0.370 | 1.12 | 1.48 |
| Cu5–I8 | 2.602 | 1 | 0.369 | 1.12 | 1.48 |
| Cu3–I12 | 2.605 | 1 | 0.365 | 1.12 | 1.48 |
| Cu5–I5 | 2.605 | 1 | 0.366 | 1.12 | 1.48 |
| Cu3–I9 | 2.607 | 1 | 0.365 | 1.12 | 1.49 |
| Cu5–I14 | 2.607 | 1 | 0.365 | 1.12 | 1.49 |
| Cu6–I17 | 2.607 | 1 | 0.365 | 1.12 | 1.49 |
| Cu2–I8 | 2.609 | 1 | 0.364 | 1.12 | 1.49 |
| Cu6–I19 | 2.609 | 1 | 0.363 | 1.12 | 1.49 |
| Cu5–I23 | 2.610 | 1 | 0.362 | 1.12 | 1.49 |
| Cu4–I4 | 2.612 | 1 | 0.361 | 1.12 | 1.49 |
| Cu4–I22 | 2.612 | 1 | 0.362 | 1.12 | 1.49 |
| Cu6–I16 | 2.612 | 1 | 0.360 | 1.12 | 1.49 |
| Cu2–I9 | 2.613 | 1 | 0.361 | 1.12 | 1.49 |
| Cu1–I3 | 2.614 | 1 | 0.360 | 1.12 | 1.49 |
| Cu2–I11 | 2.614 | 1 | 0.359 | 1.12 | 1.49 |
| Cu1–I1 | 2.615 | 1 | 0.360 | 1.12 | 1.49 |
| Cu2–I22 | 2.615 | 1 | 0.360 | 1.12 | 1.49 |
| Cu4–I1 | 2.615 | 1 | 0.360 | 1.12 | 1.49 |
| Cu6–I6 | 2.615 | 1 | 0.358 | 1.12 | 1.49 |
| Cu1–I14 | 2.616 | 1 | 0.359 | 1.12 | 1.49 |
| Cu4–I19 | 2.616 | 1 | 0.360 | 1.12 | 1.49 |
| Cu1–I12 | 2.619 | 1 | 0.356 | 1.13 | 1.49 |
| Ag1–I5 | 2.801 | 1 | 0.322 | 1.29 | 1.51 |
| Ag4–I2 | 2.803 | 1 | 0.320 | 1.29 | 1.51 |
| Ag5–I10 | 2.807 | 1 | 0.317 | 1.29 | 1.52 |
| Ag1–I18 | 2.808 | 1 | 0.319 | 1.29 | 1.52 |
| Ag1–I4 | 2.808 | 1 | 0.317 | 1.29 | 1.52 |
| Ag5–I23 | 2.811 | 1 | 0.317 | 1.29 | 1.52 |
| Ag1–I7 | 2.814 | 1 | 0.313 | 1.29 | 1.52 |
| Ag4–I13 | 2.820 | 1 | 0.310 | 1.30 | 1.52 |
| Ag4–I15 | 2.822 | 1 | 0.309 | 1.30 | 1.52 |
| Ag5–I21 | 2.822 | 1 | 0.308 | 1.30 | 1.52 |
| Ag2–I3 | 2.823 | 1 | 0.309 | 1.30 | 1.52 |
| Ag5–I20 | 2.827 | 1 | 0.306 | 1.30 | 1.53 |
| Ag2–I21 | 2.828 | 1 | 0.305 | 1.30 | 1.53 |
| Ag3–I17 | 2.828 | 1 | 0.306 | 1.30 | 1.53 |
| Ag4–I24 | 2.830 | 1 | 0.305 | 1.30 | 1.53 |
| Ag3–I11 | 2.832 | 1 | 0.304 | 1.30 | 1.53 |
| Ag2–I24 | 2.837 | 1 | 0.301 | 1.31 | 1.53 |
| Ag2–I6 | 2.838 | 1 | 0.301 | 1.31 | 1.53 |
| Ag3–I2 | 2.838 | 1 | 0.300 | 1.31 | 1.53 |
| Ag3–I20 | 2.841 | 1 | 0.298 | 1.31 | 1.53 |
| Na–I7 | 2.963 | 1 | 0.102 | 1.13 | 1.84 |
| Na–I10 | 2.968 | 1 | 0.102 | 1.13 | 1.84 |
| Na–I16 | 2.969 | 1 | 0.102 | 1.13 | 1.84 |
| Na–I13 | 2.979 | 1 | 0.100 | 1.13 | 1.85 |

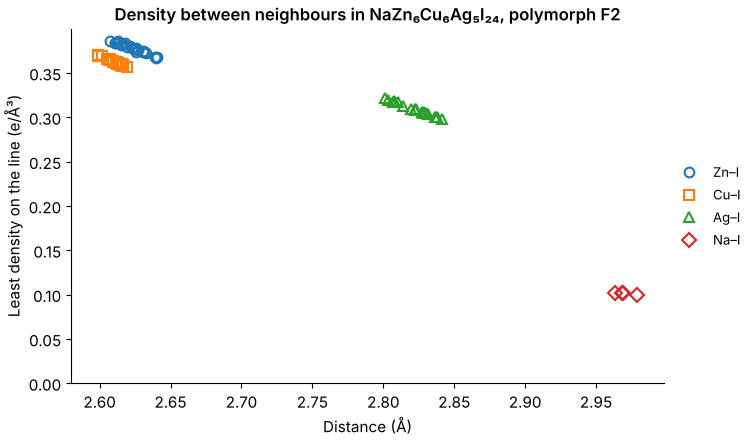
Ordering F2-51 (P1). The least electron density on the straight line between each pair of neighbours, against their distance.

This is the density in e/Å³ along the densest contact of each pair of elements, against the share of the way from the first atom to the second.

| Share | Zn–I, 2.61 Å | Cu–I, 2.60 Å | Ag–I, 2.80 Å | Na–I, 2.96 Å |
| --- | --- | --- | --- | --- |
| 0.15 | 20.5 | 20.2 | 15.8 | 5.43 |
| 0.20 | 6.46 | 6.85 | 8.11 | 1.69 |
| 0.25 | 2.18 | 2.4 | 3.4 | 0.547 |
| 0.30 | 0.908 | 0.999 | 1.44 | 0.204 |
| 0.35 | 0.514 | 0.537 | 0.685 | 0.112 |
| 0.40 | 0.399 | 0.39 | 0.405 | 0.106 |
| 0.45 | 0.391 | 0.375 | 0.325 | 0.14 |
| 0.50 | 0.444 | 0.427 | 0.34 | 0.204 |
| 0.55 | 0.546 | 0.534 | 0.418 | 0.304 |
| 0.60 | 0.707 | 0.705 | 0.561 | 0.452 |
| 0.65 | 0.97 | 0.984 | 0.79 | 0.674 |
| 0.70 | 1.55 | 1.58 | 1.22 | 1.03 |
| 0.75 | 3.39 | 3.46 | 2.44 | 1.93 |
| 0.80 | 9.98 | 10.1 | 7.14 | 5.43 |
| 0.85 | 27.6 | 27.8 | 22.7 | 18.9 |

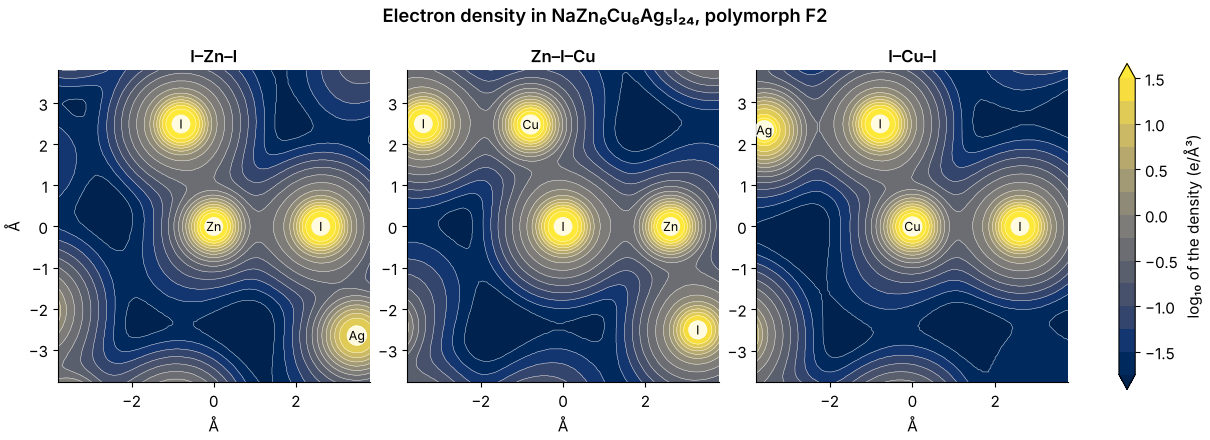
Ordering F2-51 (P1). The density of all electrons in planes through I–Zn–I, Zn–I–Cu and I–Cu–I, with contours a quarter of a decade apart. Atoms within 0.35 Å of a plane are labelled.

The electron localisation function, ELF, is near 1 where electrons pair, 0.5 in a uniform gas, and near 0 between closed shells. It was found from the smooth valence orbitals on a grid of 70×70×80 points, so it is only qualitative near a nucleus, and means nothing inside the cores. These are its values along the same lines.

| Share | Zn–I | Cu–I | Ag–I | Na–I |
| --- | --- | --- | --- | --- |
| 0.25 | 0.13 | 0.16 | 0.55 | 0.28 |
| 0.30 | 0.18 | 0.17 | 0.39 | 0.07 |
| 0.35 | 0.19 | 0.14 | 0.23 | 0.02 |
| 0.40 | 0.24 | 0.17 | 0.15 | 0.09 |
| 0.45 | 0.45 | 0.34 | 0.19 | 0.46 |
| 0.50 | 0.69 | 0.60 | 0.38 | 0.79 |
| 0.55 | 0.81 | 0.78 | 0.66 | 0.88 |
| 0.60 | 0.85 | 0.86 | 0.83 | 0.90 |
| 0.65 | 0.86 | 0.88 | 0.87 | 0.91 |
| 0.70 | 0.83 | 0.87 | 0.88 | 0.90 |
| 0.75 | 0.79 | 0.83 | 0.85 | 0.88 |

| Pair | Mean ELF where the density is least |
| --- | --- |
| Zn–I | 0.35 |
| Cu–I | 0.25 |
| Ag–I | 0.20 |
| Na–I | 0.04 |

Its maxima above 0.6 that lie over 0.45 Å from every nucleus mark bonding pairs, lone pairs, or the closed outer shell of an anion or a cation. One this close to a heavy atom can lie inside its core. In a void with almost no density the function is unreliable. Those over 0.5 Å beyond the nearest atom's covalent radius aren't listed. This is the highest beside each site.

| Nearest site | ELF | Fractional position | Distance (Å) | Next nearest | Its distance (Å) |
| --- | --- | --- | --- | --- | --- |
| I12 | 0.93 | 0.714 0.943 0.500 | 1.03 | Zn6 | 3.07 |
| I19 | 0.93 | 0.271 0.371 0.338 | 1.00 | Zn3 | 3.09 |
| I9 | 0.93 | 0.229 0.129 0.762 | 1.01 | Zn5 | 3.10 |
| I1 | 0.93 | 0.557 0.786 0.750 | 1.01 | Cu4 | 3.07 |
| I14 | 0.93 | 0.786 0.557 0.412 | 1.00 | Cu1 | 3.07 |
| I8 | 0.93 | 0.371 0.271 0.488 | 1.00 | Zn1 | 3.03 |
| I22 | 0.93 | 0.457 0.900 0.412 | 1.03 | Cu2 | 3.10 |
| I11 | 0.92 | 0.600 0.029 0.812 | 0.96 | Cu2 | 3.06 |
| I4 | 0.92 | 0.057 0.629 0.488 | 0.95 | Zn5 | 2.99 |
| I23 | 0.92 | 0.629 0.043 0.350 | 0.98 | Zn4 | 3.04 |
| I17 | 0.92 | 0.900 0.457 0.275 | 0.98 | Cu6 | 3.08 |
| I3 | 0.92 | 0.957 0.700 0.825 | 1.01 | Zn5 | 3.09 |
| I5 | 0.92 | 0.886 0.457 0.762 | 0.99 | Cu5 | 3.12 |
| I15 | 0.92 | 0.957 0.714 0.362 | 0.99 | Zn2 | 3.04 |
| I18 | 0.92 | 0.114 0.200 0.388 | 1.02 | Zn4 | 3.05 |
| I6 | 0.92 | 0.114 0.243 0.900 | 1.01 | Zn6 | 2.98 |
| I21 | 0.92 | 0.229 0.114 0.275 | 0.98 | Zn2 | 3.08 |
| I2 | 0.92 | 0.786 0.557 0.888 | 0.96 | Zn1 | 3.03 |
| I20 | 0.92 | 0.371 0.300 0.000 | 0.96 | Zn3 | 3.08 |
| I24 | 0.92 | 0.686 0.957 0.000 | 0.95 | Zn4 | 3.00 |
| I16 | 0.92 | 0.000 0.600 0.025 | 1.01 | I2 | 2.97 |
| I7 | 0.92 | 0.300 0.357 0.812 | 0.94 | Zn1 | 2.96 |
| I10 | 0.92 | 0.457 0.914 0.888 | 1.01 | Zn5 | 3.08 |
| I13 | 0.92 | 0.586 0.786 0.312 | 1.01 | Zn3 | 2.96 |
| Ag4 | 0.62 | 0.743 0.786 0.112 | 0.53 | I24 | 2.31 |
| Ag3 | 0.62 | 0.629 0.329 0.012 | 0.52 | I20 | 2.33 |
| Ag5 | 0.62 | 0.386 0.071 0.150 | 0.53 | I21 | 2.31 |
| Ag1 | 0.62 | 0.086 0.457 0.612 | 0.53 | I4 | 2.29 |
| Ag2 | 0.62 | 0.029 0.014 0.038 | 0.52 | I21 | 2.34 |

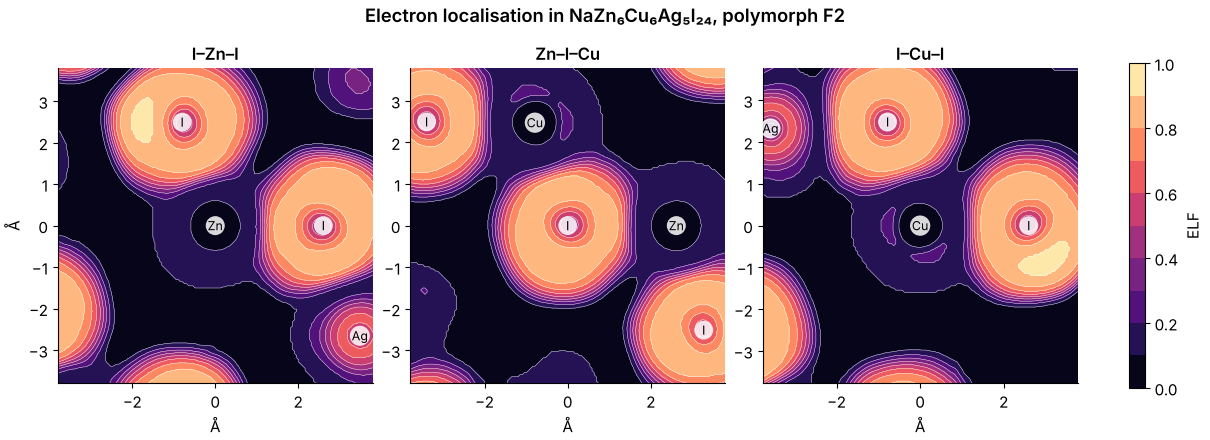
Ordering F2-51 (P1). The electron localisation function of the valence electrons in planes through I–Zn–I, Zn–I–Cu and I–Cu–I. Atoms within 0.35 Å of a plane are labelled, and values inside their cores mean nothing. Any specks or ragged edges where the density is low are numerical noise.

VASP averages an electron's electrostatic energy in the smooth density over a small sphere round each nucleus. Between atoms of one element, a lower energy tends to bind the core electrons more tightly. It isn't a core level, which also feels exchange and correlation, and the true shape of the atom's own shells inside its sphere. So calculated core levels can split by more or less. These are VASP's values in eV, with the atoms in order of atomic number.

```
 average (electrostatic) potential at core
       1 -51.0573       2 -60.4505       3 -60.4563       4 -60.4512       5 -60.4545
       6 -60.4653       7 -60.4386       8 -71.2125       9 -71.2123      10 -71.2187
      11 -71.2134      12 -71.2155      13 -71.2423      14 -95.7167      15 -95.7312
      16 -95.7196      17 -95.7051      18 -95.7153      19 -97.9921      20 -97.8608
      21 -97.9605      22 -97.8895      23 -97.9431      24 -97.9501      25 -97.6766
      26 -97.9685      27 -97.9800      28 -97.7042      29 -97.9136      30 -97.9575
      31 -97.6845      32 -97.9812      33 -97.8891      34 -97.7508      35 -97.9205
      36 -97.8988      37 -97.9876      38 -97.8649      39 -97.8407      40 -97.9691
      41 -97.9383      42 -97.8779
```

| Site | Energy at the core (eV) | Below the element's mean (eV) | Madelung potential of the Bader charges (V) | Of the nominal charges (V) |
| --- | --- | --- | --- | --- |
| Na | -51.057 | 0.00 | -5.11 | -7.37 |
| Zn1 | -71.213 | -0.01 | -5.75 | -14.54 |
| Zn2 | -71.212 | -0.01 | -5.70 | -14.46 |
| Zn3 | -71.219 | 0.00 | -5.67 | -14.32 |
| Zn4 | -71.213 | -0.01 | -5.64 | -14.29 |
| Zn5 | -71.216 | 0.00 | -5.69 | -14.47 |
| Zn6 | -71.242 | +0.02 | -5.71 | -14.51 |
| Cu1 | -60.450 | 0.00 | -3.53 | -9.19 |
| Cu2 | -60.456 | 0.00 | -3.56 | -9.35 |
| Cu3 | -60.451 | 0.00 | -3.47 | -9.03 |
| Cu4 | -60.455 | 0.00 | -3.42 | -8.98 |
| Cu5 | -60.465 | +0.01 | -3.41 | -8.98 |
| Cu6 | -60.439 | -0.01 | -3.53 | -9.19 |
| Ag1 | -95.717 | 0.00 | -2.74 | -8.20 |
| Ag2 | -95.731 | +0.01 | -2.80 | -7.93 |
| Ag3 | -95.720 | 0.00 | -2.88 | -8.02 |
| Ag4 | -95.705 | -0.01 | -2.73 | -8.04 |
| Ag5 | -95.715 | 0.00 | -2.72 | -8.04 |
| I1 | -97.992 | +0.10 | +3.40 | +8.83 |
| I2 | -97.861 | -0.03 | +2.96 | +8.50 |
| I3 | -97.960 | +0.07 | +3.28 | +8.77 |
| I4 | -97.889 | 0.00 | +3.25 | +8.76 |
| I5 | -97.943 | +0.05 | +3.22 | +8.72 |
| I6 | -97.950 | +0.06 | +3.29 | +8.75 |
| I7 | -97.677 | -0.22 | +4.24 | +8.46 |
| I8 | -97.969 | +0.08 | +3.33 | +8.82 |
| I9 | -97.980 | +0.09 | +3.24 | +8.83 |
| I10 | -97.704 | -0.19 | +4.26 | +8.56 |
| I11 | -97.914 | +0.02 | +3.06 | +8.52 |
| I12 | -97.957 | +0.07 | +3.32 | +8.80 |
| I13 | -97.684 | -0.21 | +4.28 | +8.57 |
| I14 | -97.981 | +0.09 | +3.39 | +8.99 |
| I15 | -97.889 | 0.00 | +3.12 | +8.81 |
| I16 | -97.751 | -0.14 | +4.48 | +8.69 |
| I17 | -97.921 | +0.03 | +3.16 | +8.83 |
| I18 | -97.899 | +0.01 | +3.14 | +8.82 |
| I19 | -97.988 | +0.10 | +3.47 | +8.98 |
| I20 | -97.865 | -0.03 | +3.07 | +8.66 |
| I21 | -97.841 | -0.05 | +3.12 | +8.66 |
| I22 | -97.969 | +0.08 | +3.40 | +8.77 |
| I23 | -97.938 | +0.05 | +3.26 | +8.90 |
| I24 | -97.878 | -0.01 | +3.09 | +8.73 |

The Madelung potentials are Ewald sums over point charges at the other nuclei. A higher one binds electrons more tightly, but it leaves out the atom's own charge and the shapes of its neighbours, so it need not follow small shifts. Their energy, E = ½ Σ qV, is -0.91 eV per atom with the Bader charges and -5.78 with the nominal ones.

### Ordering F2-199 (P1)

The cell has 42 atoms, and these vectors in Å, which fix the axes x, y and z and all fractional coordinates: a₁ = (11.4936, 0.0188, 0.0287); a₂ = (-3.2786, 10.9530, -0.0179); a₃ = (-3.2486, -4.3925, 10.9198). The density is that of r²SCAN+rVV10 in VASP at 600 eV, on a 2×2×2 mesh of k-points, and is tabulated on a grid of 192×192×216 points.

```
       N       E                     dE             d eps       ncg     rms          rms(c)
DAV:   1    -0.814867458561E+03   -0.81487E+03   -0.10682E+01  6105   0.174E+01    0.608E+00
DAV:   2    -0.814734675746E+03    0.13278E+00   -0.17138E+00  6450   0.148E+01    0.431E+00
DAV:   3    -0.814746631015E+03   -0.11955E-01   -0.28641E-01  6120   0.446E+00    0.240E+00
DAV:   4    -0.814750262071E+03   -0.36311E-02   -0.10695E-01  7005   0.200E+00    0.499E-01
DAV:   5    -0.814749543205E+03    0.71887E-03   -0.14771E-02  6885   0.126E+00    0.334E-01
DAV:   6    -0.814749427235E+03    0.11597E-03   -0.30234E-03  7320   0.398E-01    0.233E-01
DAV:   7    -0.814749327988E+03    0.99248E-04   -0.64014E-04  6585   0.194E-01    0.600E-02
DAV:   8    -0.814749315226E+03    0.12762E-04   -0.12439E-04  4470   0.123E-01    0.287E-02
DAV:   9    -0.814749326865E+03   -0.11639E-04   -0.32616E-05  3285   0.507E-02
   1 F= -.81474933E+03 E0= -.81474933E+03  d E =-.324271E-78
```

This is critic2's table, with the atoms in order of atomic number. Volumes are in bohr³, each of 0.14818 Å³. The last column has the valence electrons in each basin, and the columns cp, ncp and mult, which label the sites, aren't used. Nor are Pop and Lap, the sums of the whole density and its Laplacian, which the cusps spoil.

```
* Integrated atomic properties
# Integrable properties 1 to 4
# Id   cp   ncp   Name  Z   mult     Volume            Pop             Lap          electrons
  1    1    1      Na   11  --   7.23544983E+01  1.01526386E+01  2.37038923E-01  6.15966822E+00
  2    2    2      Cu   29  --   1.15086256E+02  3.13333141E+01 -4.23209846E+00  1.06266149E+01
  3    3    3      Cu   29  --   1.13455488E+02  2.87932340E+01 -1.42388938E+00  1.06246764E+01
  4    4    4      Cu   29  --   1.14454108E+02  2.85174398E+01 -7.53322080E-01  1.06214596E+01
  5    5    5      Cu   29  --   1.15090940E+02  2.86148486E+01 -4.41575720E-01  1.06171449E+01
  6    6    6      Cu   29  --   1.14686469E+02  2.95405515E+01 -3.61959394E+00  1.06228230E+01
  7    7    7      Cu   29  --   1.13835412E+02  2.93078361E+01 -2.53742204E+00  1.06257426E+01
  8    8    8      Zn   30  --   1.05832987E+02  2.83062130E+01 -3.03599830E+01  1.12085040E+01
  9    9    9      Zn   30  --   1.07576350E+02  2.83991574E+01 -7.42379249E-01  1.12126627E+01
  10   10   10     Zn   30  --   1.05564344E+02  2.90333491E+01  3.03122553E+00  1.12090107E+01
  11   11   11     Zn   30  --   1.06810234E+02  2.84456381E+01 -4.63033268E-01  1.12109451E+01
  12   12   12     Zn   30  --   1.06223213E+02  3.26914875E+01 -3.87051883E+00  1.12131940E+01
  13   13   13     Zn   30  --   1.06158551E+02  3.49098219E+01 -2.68187514E+00  1.12107200E+01
  14   14   14     Ag   47  --   1.71537006E+02  4.59804086E+01 -9.18213104E-01  1.86916373E+01
  15   15   15     Ag   47  --   1.70498015E+02  4.51014709E+01  5.44618687E+00  1.86872907E+01
  16   16   16     Ag   47  --   1.68707642E+02  4.53369493E+01  6.01511895E+01  1.86802378E+01
  17   17   17     Ag   47  --   1.69782007E+02  4.52562676E+01  5.24685733E-01  1.86756748E+01
  18   18   18     Ag   47  --   1.69821769E+02  4.51005894E+01 -1.42372549E-01  1.86896091E+01
  19   19   19     I    53  --   2.87033987E+02  5.44191557E+01  1.83020063E-01  7.36124816E+00
  20   20   20     I    53  --   2.90126278E+02  5.78420372E+01 -2.46424495E+00  7.37751100E+00
  21   21   21     I    53  --   2.86208912E+02  5.39255544E+01  1.42739513E+00  7.37172513E+00
  22   22   22     I    53  --   2.89087553E+02  5.19793315E+01  3.46165900E+00  7.37300712E+00
  23   23   23     I    53  --   3.18258651E+02  5.19190304E+01  9.51156544E-01  7.49470724E+00
  24   24   24     I    53  --   2.80127687E+02  5.17186687E+01  2.34058946E+01  7.38008322E+00
  25   25   25     I    53  --   2.79841630E+02  5.17108152E+01  1.21517582E+01  7.37862136E+00
  26   26   26     I    53  --   3.28026645E+02  5.21833833E+01 -1.26223293E+01  7.48693394E+00
  27   27   27     I    53  --   2.92525736E+02  5.69159063E+01  2.31117575E+00  7.37585112E+00
  28   28   28     I    53  --   2.89537257E+02  5.17438103E+01  1.87489079E+00  7.37232425E+00
  29   29   29     I    53  --   2.93372940E+02  5.20982812E+01  2.80131000E+00  7.36109183E+00
  30   30   30     I    53  --   2.90622892E+02  5.16915594E+01  1.47213744E+00  7.37259492E+00
  31   31   31     I    53  --   2.82586334E+02  5.17183105E+01 -4.90511361E+00  7.37983635E+00
  32   32   32     I    53  --   3.20158017E+02  5.21241808E+01  9.35504037E-01  7.48220837E+00
  33   33   33     I    53  --   2.87845571E+02  5.18482094E+01 -8.20066327E-01  7.38441357E+00
  34   34   34     I    53  --   2.83666739E+02  5.17825819E+01  4.22926722E+00  7.38578940E+00
  35   35   35     I    53  --   2.87138030E+02  5.43605128E+01  1.39615698E+00  7.36928448E+00
  36   36   36     I    53  --   2.83481212E+02  5.39263671E+01  7.05702723E-01  7.38292318E+00
  37   37   37     I    53  --   2.89203925E+02  5.17977899E+01  1.86245838E+00  7.37250940E+00
  38   38   38     I    53  --   2.87087394E+02  2.04869692E+02 -5.76130841E+01  7.35591661E+00
  39   39   39     I    53  --   2.87870026E+02  5.17520937E+01  1.02644708E+00  7.36901047E+00
  40   40   40     I    53  --   2.98619994E+02  5.17065819E+01 -3.51232401E-01  7.36361431E+00
  41   41   41     I    53  --   3.23154436E+02  5.20482913E+01 -7.09422912E-02  7.48333192E+00
  42   42   42     I    53  --   2.81884711E+02  5.19539948E+01  1.44702915E+00  7.37784513E+00
------------------------------------------------------------------------------------------------
  Sum                            9.28494185E+03  2.01285735E+03 -6.25850483E-11  4.07999999E+02
```

critic2 took 19.2 s, reading the grids included, with 16 threads (AMD EPYC).

The basins hold 408.000 of the cell's 408 valence electrons, and fill 1375.89 of its 1375.89 Å³. An atom's charge is the valence count that the calculation gives it, less the electrons N in its basin. Its radius is that of a sphere of the basin's volume.

| Site | Atoms | Fractional position | Valence | N | Charge (e) | Volume (Å³) | Radius (Å) |
| --- | --- | --- | --- | --- | --- | --- | --- |
| Na | 1 | 0.672 0.342 0.509 | 7 | 6.160 | +0.840 | 10.72 | 1.37 |
| Zn1 | 1 | 0.494 0.507 0.762 | 12 | 11.209 | +0.791 | 15.68 | 1.55 |
| Zn2 | 1 | 0.160 0.829 0.246 | 12 | 11.213 | +0.787 | 15.94 | 1.56 |
| Zn3 | 1 | 0.493 0.504 0.232 | 12 | 11.209 | +0.791 | 15.64 | 1.55 |
| Zn4 | 1 | 0.847 0.165 0.252 | 12 | 11.211 | +0.789 | 15.83 | 1.56 |
| Zn5 | 1 | 0.156 0.824 0.751 | 12 | 11.213 | +0.787 | 15.74 | 1.55 |
| Zn6 | 1 | 0.844 0.161 0.755 | 12 | 11.211 | +0.789 | 15.73 | 1.55 |
| Cu1 | 1 | 0.082 0.412 0.630 | 11 | 10.627 | +0.373 | 17.05 | 1.60 |
| Cu2 | 1 | 0.001 0.998 0.005 | 11 | 10.625 | +0.375 | 16.81 | 1.59 |
| Cu3 | 1 | 0.326 0.666 0.998 | 11 | 10.621 | +0.379 | 16.96 | 1.59 |
| Cu4 | 1 | 0.996 0.996 0.495 | 11 | 10.617 | +0.383 | 17.05 | 1.60 |
| Cu5 | 1 | 0.750 0.755 0.126 | 11 | 10.623 | +0.377 | 16.99 | 1.59 |
| Cu6 | 1 | 0.090 0.412 0.121 | 11 | 10.626 | +0.374 | 16.87 | 1.59 |
| Ag1 | 1 | 0.748 0.744 0.623 | 19 | 18.692 | +0.308 | 25.42 | 1.82 |
| Ag2 | 1 | 0.415 0.080 0.631 | 19 | 18.687 | +0.313 | 25.27 | 1.82 |
| Ag3 | 1 | 0.682 0.337 0.007 | 19 | 18.680 | +0.320 | 25.00 | 1.81 |
| Ag4 | 1 | 0.318 0.659 0.496 | 19 | 18.676 | +0.324 | 25.16 | 1.82 |
| Ag5 | 1 | 0.413 0.087 0.122 | 19 | 18.690 | +0.310 | 25.17 | 1.82 |
| I1 | 1 | 0.537 0.715 0.704 | 7 | 7.361 | -0.361 | 42.53 | 2.17 |
| I2 | 1 | 0.714 0.557 0.936 | 7 | 7.378 | -0.378 | 42.99 | 2.17 |
| I3 | 1 | 0.962 0.786 0.828 | 7 | 7.372 | -0.372 | 42.41 | 2.16 |
| I4 | 1 | 0.096 0.611 0.561 | 7 | 7.373 | -0.373 | 42.84 | 2.17 |
| I5 | 1 | 0.899 0.383 0.721 | 7 | 7.495 | -0.495 | 47.16 | 2.24 |
| I6 | 1 | 0.049 0.202 0.941 | 7 | 7.380 | -0.380 | 41.51 | 2.15 |
| I7 | 1 | 0.285 0.455 0.818 | 7 | 7.379 | -0.379 | 41.47 | 2.15 |
| I8 | 1 | 0.433 0.302 0.567 | 7 | 7.487 | -0.487 | 48.61 | 2.26 |
| I9 | 1 | 0.188 0.031 0.689 | 7 | 7.376 | -0.376 | 43.35 | 2.18 |
| I10 | 1 | 0.370 0.862 0.924 | 7 | 7.372 | -0.372 | 42.90 | 2.17 |
| I11 | 1 | 0.637 0.106 0.815 | 7 | 7.361 | -0.361 | 43.47 | 2.18 |
| I12 | 1 | 0.790 0.966 0.554 | 7 | 7.373 | -0.373 | 43.07 | 2.17 |
| I13 | 1 | 0.539 0.716 0.180 | 7 | 7.380 | -0.380 | 41.87 | 2.15 |
| I14 | 1 | 0.710 0.549 0.404 | 7 | 7.482 | -0.482 | 47.44 | 2.25 |
| I15 | 1 | 0.954 0.789 0.310 | 7 | 7.384 | -0.384 | 42.65 | 2.17 |
| I16 | 1 | 0.123 0.620 0.063 | 7 | 7.386 | -0.386 | 42.04 | 2.16 |
| I17 | 1 | 0.901 0.382 0.205 | 7 | 7.369 | -0.369 | 42.55 | 2.17 |
| I18 | 1 | 0.048 0.210 0.445 | 7 | 7.383 | -0.383 | 42.01 | 2.16 |
| I19 | 1 | 0.293 0.442 0.300 | 7 | 7.372 | -0.372 | 42.86 | 2.17 |
| I20 | 1 | 0.443 0.297 0.042 | 7 | 7.356 | -0.356 | 42.54 | 2.17 |
| I21 | 1 | 0.198 0.044 0.197 | 7 | 7.369 | -0.369 | 42.66 | 2.17 |
| I22 | 1 | 0.377 0.874 0.419 | 7 | 7.364 | -0.364 | 44.25 | 2.19 |
| I23 | 1 | 0.636 0.108 0.304 | 7 | 7.483 | -0.483 | 47.89 | 2.25 |
| I24 | 1 | 0.793 0.958 0.061 | 7 | 7.378 | -0.378 | 41.77 | 2.15 |

For an error bar the charges were found again in r²SCAN with lighter settings: 500 eV, a 1×1×1 mesh, a grid of 160×160×180 points and no rVV10.

```
* Integrated atomic properties
# Integrable properties 1 to 4
# Id   cp   ncp   Name  Z   mult     Volume            Pop             Lap          electrons
  1    1    1      Na   11  --   7.24847434E+01  1.01295216E+01  8.82506634E-01  6.15805410E+00
  2    2    2      Cu   29  --   1.14702984E+02  2.81395764E+01 -9.87662465E-01  1.06188779E+01
  3    3    3      Cu   29  --   1.13090172E+02  2.96681885E+01 -4.98688554E-01  1.06177958E+01
  4    4    4      Cu   29  --   1.14084841E+02  2.73317711E+01 -1.03712714E-01  1.06140029E+01
  5    5    5      Cu   29  --   1.14699252E+02  2.76685412E+01  1.12289346E+00  1.06098227E+01
  6    6    6      Cu   29  --   1.14260033E+02  2.97085431E+01  1.03895244E+00  1.06146712E+01
  7    7    7      Cu   29  --   1.13426803E+02  2.76840764E+01  8.62106633E-01  1.06172573E+01
  8    8    8      Zn   30  --   1.05452629E+02  3.80896859E+01  4.29743531E+00  1.12018184E+01
  9    9    9      Zn   30  --   1.07054854E+02  2.78424466E+01  4.14821533E-01  1.12033683E+01
  10   10   10     Zn   30  --   1.05189685E+02  2.93086964E+01 -3.28648273E-01  1.12019548E+01
  11   11   11     Zn   30  --   1.06446256E+02  2.80099024E+01 -1.54439727E-01  1.12049543E+01
  12   12   12     Zn   30  --   1.05755021E+02  3.19078868E+01 -2.47035050E+00  1.12047291E+01
  13   13   13     Zn   30  --   1.05808158E+02  3.13528595E+01 -1.64665587E+00  1.12049678E+01
  14   14   14     Ag   47  --   1.71245402E+02  4.54028766E+01 -8.18659496E-01  1.86857974E+01
  15   15   15     Ag   47  --   1.70245669E+02  4.50213882E+01  1.01508137E+00  1.86820391E+01
  16   16   16     Ag   47  --   1.68392221E+02  4.65558316E+01  2.92887086E+00  1.86740167E+01
  17   17   17     Ag   47  --   1.69479548E+02  4.50311261E+01 -7.14350031E-02  1.86699914E+01
  18   18   18     Ag   47  --   1.69513466E+02  8.19034782E+01 -6.31186857E+00  1.86836566E+01
  19   19   19     I    53  --   2.87300178E+02  5.16035668E+01 -8.62813017E-01  7.36440149E+00
  20   20   20     I    53  --   2.90450566E+02  5.19919885E+01 -1.37633550E+00  7.38476559E+00
  21   21   21     I    53  --   2.86427266E+02  5.25329375E+01 -3.36794131E-01  7.37621816E+00
  22   22   22     I    53  --   2.89389314E+02  5.17087771E+01  1.85797575E+00  7.37839156E+00
  23   23   23     I    53  --   3.18388913E+02  5.18047866E+01  6.46647173E-01  7.49736988E+00
  24   24   24     I    53  --   2.80530970E+02  5.16093340E+01 -1.14100805E+00  7.38817105E+00
  25   25   25     I    53  --   2.80082858E+02  5.16449431E+01  1.51924277E+00  7.38410900E+00
  26   26   26     I    53  --   3.28132863E+02  5.21481287E+01 -3.10504698E+00  7.48964467E+00
  27   27   27     I    53  --   2.92815380E+02  6.62723968E+01  5.47654461E+00  7.37999968E+00
  28   28   28     I    53  --   2.89804830E+02  5.28643722E+01  4.59948664E-01  7.37852317E+00
  29   29   29     I    53  --   2.93536287E+02  5.91425462E+01 -3.97361733E+00  7.36534597E+00
  30   30   30     I    53  --   2.90918090E+02  5.13434523E+01 -3.39731256E-02  7.37777318E+00
  31   31   31     I    53  --   2.82905383E+02  5.14828749E+01  1.30340545E+00  7.38440734E+00
  32   32   32     I    53  --   3.20325304E+02  5.24846520E+01 -1.79100150E+00  7.48683390E+00
  33   33   33     I    53  --   2.88165509E+02  5.14630837E+01 -9.05280448E-01  7.39084518E+00
  34   34   34     I    53  --   2.84044493E+02  5.16250421E+01 -4.43030386E-01  7.39214152E+00
  35   35   35     I    53  --   2.87382153E+02  5.46753209E+01  1.33611809E+00  7.37311911E+00
  36   36   36     I    53  --   2.83901728E+02  5.15925467E+01 -7.72577134E-01  7.39100337E+00
  37   37   37     I    53  --   2.89394686E+02  5.37736873E+01 -2.04353758E-01  7.37694614E+00
  38   38   38     I    53  --   2.87361173E+02  5.14431448E+01  2.11255176E-01  7.36062178E+00
  39   39   39     I    53  --   2.88111521E+02  5.16697239E+01  6.23665373E+00  7.37206370E+00
  40   40   40     I    53  --   2.98834441E+02  5.14984060E+01 -5.25214503E-01  7.36976583E+00
  41   41   41     I    53  --   3.23162242E+02  5.17033490E+01 -3.12706443E+00  7.48515996E+00
  42   42   42     I    53  --   2.82243959E+02  5.80364502E+01  3.79771823E-01  7.38460018E+00
------------------------------------------------------------------------------------------------
  Sum                            9.28494185E+03  1.90687191E+03  4.19395629E-11  4.07999997E+02
```

critic2 took 14.1 s, reading the grids included, with 16 threads (Intel(R) Xeon(R) Processor).

Then they were found with those settings in the hybrid HSE06.

```
       N       E                     dE             d eps       ncg     rms          rms(c)
DAV:   1    -0.977529142141E+02   -0.97753E+02   -0.69475E+00   840   0.247E+01    0.226E+00
DAV:   2    -0.979175808377E+02   -0.16467E+00   -0.19117E+00   720   0.589E+00    0.248E+00
DAV:   3    -0.978914371565E+02    0.26144E-01   -0.18600E-01   960   0.341E+00    0.219E+00
DAV:   4    -0.978877089791E+02    0.37282E-02   -0.63059E-02   780   0.139E+00    0.180E+00
DAV:   5    -0.978849988947E+02    0.27101E-02   -0.48726E-03   600   0.512E-01    0.129E+00
DAV:   6    -0.978832929483E+02    0.17059E-02   -0.15054E-03   420   0.296E-01    0.899E-01
DAV:   7    -0.978825483334E+02    0.74461E-03   -0.12077E-03   420   0.141E-01    0.645E-01
DAV:   8    -0.978821875862E+02    0.36075E-03   -0.62444E-04   420   0.131E-01    0.480E-01
DAV:   9    -0.978820147174E+02    0.17287E-03   -0.44605E-04   420   0.114E-01    0.356E-01
DAV:  10    -0.978819508988E+02    0.63819E-04   -0.36927E-04   420   0.927E-02    0.262E-01
DAV:  11    -0.978819308573E+02    0.20042E-04   -0.23490E-04   420   0.927E-02    0.192E-01
DAV:  12    -0.978819335969E+02   -0.27395E-05   -0.18653E-04   420   0.674E-02    0.140E-01
DAV:  13    -0.978819419035E+02   -0.83066E-05   -0.11186E-04   420   0.643E-02    0.103E-01
DAV:  14    -0.978819517235E+02   -0.98200E-05   -0.81144E-05   420   0.481E-02
   1 F= -.97881952E+02 E0= -.97881952E+02  d E =-.207605E-58
```

```
* Integrated atomic properties
# Integrable properties 1 to 4
# Id   cp   ncp   Name  Z   mult     Volume            Pop             Lap          electrons
  1    1    1      Na   11  --   7.31512472E+01  1.01357747E+01  8.54185841E-01  6.16400548E+00
  2    2    2      Cu   29  --   1.13828444E+02  2.81537079E+01 -8.91676382E-01  1.06331298E+01
  3    3    3      Cu   29  --   1.12283026E+02  2.96823973E+01 -4.64243830E-01  1.06321366E+01
  4    4    4      Cu   29  --   1.13219771E+02  2.73451833E+01  2.81768977E-01  1.06275225E+01
  5    5    5      Cu   29  --   1.13838223E+02  2.76821705E+01  1.46081921E+00  1.06235700E+01
  6    6    6      Cu   29  --   1.13396135E+02  2.97217803E+01  9.13639191E-01  1.06280601E+01
  7    7    7      Cu   29  --   1.12622563E+02  2.76983184E+01  5.50409121E-01  1.06315929E+01
  8    8    8      Zn   30  --   1.04238098E+02  3.80630275E+01  3.14889098E+00  1.11757452E+01
  9    9    9      Zn   30  --   1.05676318E+02  2.78123978E+01  1.50926627E-01  1.11736303E+01
  10   10   10     Zn   30  --   1.04005950E+02  2.92825302E+01 -2.41960743E-01  1.11760883E+01
  11   11   11     Zn   30  --   1.05094115E+02  2.79801895E+01 -2.92185293E-01  1.11755674E+01
  12   12   12     Zn   30  --   1.04496722E+02  3.18796192E+01 -2.58224752E+00  1.11768555E+01
  13   13   13     Zn   30  --   1.04540018E+02  3.13248667E+01 -1.98546006E+00  1.11773718E+01
  14   14   14     Ag   47  --   1.70856192E+02  4.54072018E+01 -1.19722706E+00  1.86899510E+01
  15   15   15     Ag   47  --   1.69987055E+02  4.50272077E+01  1.04510144E+00  1.86875893E+01
  16   16   16     Ag   47  --   1.68089956E+02  4.65603444E+01  3.00391284E+00  1.86783021E+01
  17   17   17     Ag   47  --   1.69160953E+02  4.50352821E+01 -9.62314358E-02  1.86739104E+01
  18   18   18     Ag   47  --   1.69235041E+02  8.19091225E+01 -8.80882624E+00  1.86888401E+01
  19   19   19     I    53  --   2.87636701E+02  5.16062243E+01 -5.02111813E-01  7.36710439E+00
  20   20   20     I    53  --   2.91019076E+02  5.19941637E+01 -1.33585624E+00  7.38686996E+00
  21   21   21     I    53  --   2.86991785E+02  5.25352840E+01 -3.78681357E-01  7.37845820E+00
  22   22   22     I    53  --   2.89977139E+02  5.17112898E+01  1.86513371E+00  7.38083932E+00
  23   23   23     I    53  --   3.18870394E+02  5.18065639E+01  1.23517491E+00  7.49925315E+00
  24   24   24     I    53  --   2.81306820E+02  5.16113466E+01 -1.21623001E+00  7.39007704E+00
  25   25   25     I    53  --   2.80891123E+02  5.16476613E+01  1.74292656E+00  7.38671313E+00
  26   26   26     I    53  --   3.28384092E+02  5.21496705E+01 -3.14766485E+00  7.49145561E+00
  27   27   27     I    53  --   2.93397147E+02  6.62745843E+01  5.55128977E+00  7.38213966E+00
  28   28   28     I    53  --   2.90397690E+02  5.28665190E+01 -2.23843639E-02  7.38062545E+00
  29   29   29     I    53  --   2.93878352E+02  5.91446721E+01 -3.75184870E+00  7.36748094E+00
  30   30   30     I    53  --   2.91508221E+02  5.13460163E+01  7.19391643E-02  7.38035258E+00
  31   31   31     I    53  --   2.83712659E+02  5.14856950E+01  1.38655247E+00  7.38710452E+00
  32   32   32     I    53  --   3.20605750E+02  5.24865266E+01 -1.33318988E+00  7.48896039E+00
  33   33   33     I    53  --   2.89030819E+02  5.14654405E+01 -9.46654599E-01  7.39309261E+00
  34   34   34     I    53  --   2.84865880E+02  5.16273142E+01 -3.70090871E-01  7.39425901E+00
  35   35   35     I    53  --   2.87956061E+02  5.46777741E+01  1.33513574E+00  7.37546203E+00
  36   36   36     I    53  --   2.84701166E+02  5.15946004E+01 -7.87615507E-01  7.39294865E+00
  37   37   37     I    53  --   2.90022189E+02  5.37764702E+01 -3.07833946E-01  7.37971627E+00
  38   38   38     I    53  --   2.87699216E+02  5.14453921E+01  2.17326862E+00  7.36286131E+00
  39   39   39     I    53  --   2.88685344E+02  5.16723635E+01  6.83565549E+00  7.37460032E+00
  40   40   40     I    53  --   2.99198875E+02  5.15002993E+01 -1.09270573E+00  7.37173195E+00
  41   41   41     I    53  --   3.23463119E+02  5.17052134E+01 -1.88759134E+00  7.48725212E+00
  42   42   42     I    53  --   2.83022398E+02  5.80387491E+01  3.37871238E-02  7.38676994E+00
------------------------------------------------------------------------------------------------
  Sum                            9.28494185E+03  1.90687096E+03  2.81638532E-11  4.07999997E+02
```

The error bar is the root of the sum of the squares of the two changes in each element's mean. It covers the settings and the choice between these two functionals, and not the choice of how to divide space.

| Element | First run (e) | Lighter settings (e) | HSE06 (e) | ± |
| --- | --- | --- | --- | --- |
| Na | +0.840 | +0.842 | +0.836 | 0.006 |
| Zn | +0.789 | +0.796 | +0.824 | 0.029 |
| Cu | +0.377 | +0.385 | +0.371 | 0.016 |
| Ag | +0.315 | +0.321 | +0.316 | 0.007 |
| I | -0.392 | -0.397 | -0.399 | 0.005 |

Hirshfeld's rule divides space otherwise. It shares the density at each point among the atoms in proportion to their free, neutral densities, and usually gives smaller charges. Here it was applied to the smooth valence density of the first run.

```
* Integrated atomic properties
# Integrable properties 1 to 4
# Id   cp   ncp   Name  Z   mult     Volume            Pop             Lap          electrons
  1    1    1      Na   11  --   2.00267897E+02  1.08717692E+01  1.11271295E+00  6.85350281E+00
  2    2    2      Cu   29  --   1.42275805E+02  3.16476755E+01 -3.56785803E-01  1.09191921E+01
  3    3    3      Cu   29  --   1.41200251E+02  2.91129601E+01 -3.42914530E-01  1.09221916E+01
  4    4    4      Cu   29  --   1.41968055E+02  2.88376999E+01 -3.20958315E-01  1.09200147E+01
  5    5    5      Cu   29  --   1.43711231E+02  2.89369164E+01 -3.10119136E-01  1.09177152E+01
  6    6    6      Cu   29  --   1.42488237E+02  2.98611877E+01 -3.15892586E-01  1.09218762E+01
  7    7    7      Cu   29  --   1.41550936E+02  2.96279809E+01 -3.34394141E-01  1.09239077E+01
  8    8    8      Zn   30  --   1.51520708E+02  2.88749695E+01  1.03119470E-01  1.17462176E+01
  9    9    9      Zn   30  --   1.53730378E+02  2.89640038E+01  1.21358014E-01  1.17472877E+01
  10   10   10     Zn   30  --   1.51313524E+02  2.96026406E+01  1.82860729E-01  1.17470730E+01
  11   11   11     Zn   30  --   1.52200877E+02  2.90088768E+01  1.05208482E-01  1.17436543E+01
  12   12   12     Zn   30  --   1.51980826E+02  3.32593057E+01  8.71241116E-02  1.17502278E+01
  13   13   13     Zn   30  --   1.51718158E+02  3.54758654E+01  5.37649168E-02  1.17458194E+01
  14   14   14     Ag   47  --   1.93249857E+02  4.61918277E+01 -3.19093160E-01  1.88777401E+01
  15   15   15     Ag   47  --   1.94977490E+02  4.53193212E+01 -3.12058804E-01  1.88795434E+01
  16   16   16     Ag   47  --   1.93358983E+02  4.55603353E+01 -2.20921063E-01  1.88781216E+01
  17   17   17     Ag   47  --   1.94554721E+02  4.54813447E+01 -2.76238308E-01  1.88757734E+01
  18   18   18     Ag   47  --   1.93292432E+02  4.53155362E+01 -2.54840320E-01  1.88786288E+01
  19   19   19     I    53  --   2.62735091E+02  5.41599803E+01  9.97240644E-02  7.12261048E+00
  20   20   20     I    53  --   2.63648322E+02  5.75555697E+01  9.09092481E-02  7.11038131E+00
  21   21   21     I    53  --   2.60471039E+02  5.36428024E+01  1.17243206E-01  7.10873826E+00
  22   22   22     I    53  --   2.62503559E+02  5.16918429E+01  1.10750488E-01  7.10517501E+00
  23   23   23     I    53  --   2.72629461E+02  5.15401786E+01 -1.32742936E-01  7.13514175E+00
  24   24   24     I    53  --   2.55868093E+02  5.14209035E+01  1.62326913E-01  7.10113455E+00
  25   25   25     I    53  --   2.55779603E+02  5.14141224E+01  1.53858271E-01  7.10074009E+00
  26   26   26     I    53  --   2.81033704E+02  5.18240799E+01 -1.61238854E-01  7.14776158E+00
  27   27   27     I    53  --   2.66396890E+02  5.66357567E+01  1.12799120E-01  7.11504507E+00
  28   28   28     I    53  --   2.64438632E+02  5.14642752E+01  1.30419149E-01  7.11229432E+00
  29   29   29     I    53  --   2.67783098E+02  5.18371961E+01  1.14954802E-01  7.12058486E+00
  30   30   30     I    53  --   2.64756208E+02  5.14079347E+01  1.16964385E-01  7.10845717E+00
  31   31   31     I    53  --   2.58178389E+02  5.14196321E+01  1.39196743E-01  7.09967383E+00
  32   32   32     I    53  --   2.76315345E+02  5.17692418E+01 -1.53684161E-01  7.14747590E+00
  33   33   33     I    53  --   2.61850416E+02  5.15467478E+01  1.20889629E-01  7.10108579E+00
  34   34   34     I    53  --   2.58063527E+02  5.14816886E+01  1.24919386E-01  7.10313175E+00
  35   35   35     I    53  --   2.61795443E+02  5.40782096E+01  1.13270446E-01  7.10678694E+00
  36   36   36     I    53  --   2.58022799E+02  5.36239749E+01  1.25030829E-01  7.09900581E+00
  37   37   37     I    53  --   2.63453869E+02  5.15141487E+01  1.15212007E-01  7.10851641E+00
  38   38   38     I    53  --   2.63592009E+02  2.04612297E+02 -1.15995713E-01  7.11931717E+00
  39   39   39     I    53  --   2.62380153E+02  5.14721716E+01  1.25007670E-01  7.10888237E+00
  40   40   40     I    53  --   2.72025823E+02  5.14430402E+01  9.11640940E-02  7.12035291E+00
  41   41   41     I    53  --   2.78223021E+02  5.16938674E+01 -1.56864025E-01  7.14906861E+00
  42   42   42     I    53  --   2.57636984E+02  5.16574759E+01  1.53952733E-01  7.10014921E+00
------------------------------------------------------------------------------------------------
  Sum                            9.28494185E+03  2.01285735E+03  9.63682384E-10  4.07999999E+02
```

critic2 took 30.2 s, reading the grids included, with 16 threads (AMD EPYC).

| Element | Valence | Mean N | Hirshfeld charge (e) | Bader charge (e) |
| --- | --- | --- | --- | --- |
| Na | 7 | 6.854 | +0.146 | +0.840 |
| Zn | 12 | 11.747 | +0.253 | +0.789 |
| Cu | 11 | 10.921 | +0.079 | +0.377 |
| Ag | 19 | 18.878 | +0.122 | +0.315 |
| I | 7 | 7.115 | -0.115 | -0.392 |

The nominal charges are oxidation states that were assumed with the composition, and not calculated, so they need not be this structure's. Against them the mean Bader charges are Na +0.84 for +1 (84%), Zn +0.79 for +2 (39%), Cu +0.38 for +1 (38%), Ag +0.32 for +1 (32%) and I -0.39 for -1 (39%).

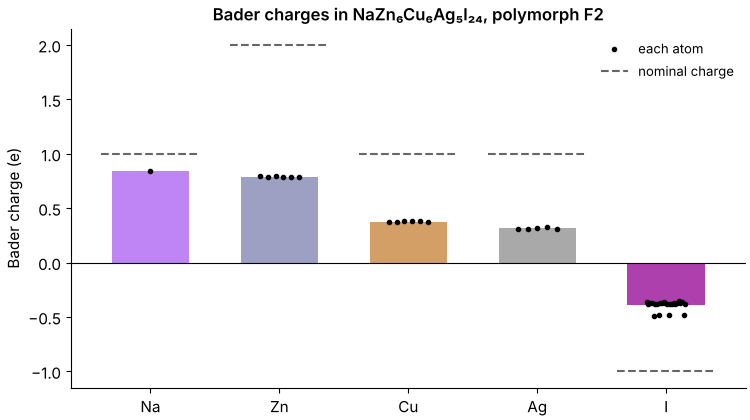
Ordering F2-199 (P1). The Bader charge of each atom (dots) and each element's mean (bars), with the assumed nominal charges (dashed).

Neighbours are pairs with no third atom in the sphere that they span, and within 1.2 times either atom's nearest distance, with each distance scaled by the two covalent radii. A contact with under a fifth of the density of the densest one between the same elements is left out, as is one whose line dips twice. Along each pair's straight line the density of all electrons was interpolated, and its least value found. That lies close to the bond critical point of an unbent bond. It is low where closed shells touch, and higher where electrons are shared. Its place divides the distance into two radii.

| Pair | Distance (Å) | In the cell | Least density (e/Å³) | First radius (Å) | Second radius (Å) |
| --- | --- | --- | --- | --- | --- |
| Zn3–I14 | 2.609 | 1 | 0.384 | 1.12 | 1.49 |
| Zn1–I8 | 2.611 | 1 | 0.383 | 1.12 | 1.49 |
| Zn4–I23 | 2.612 | 1 | 0.382 | 1.12 | 1.49 |
| Zn6–I5 | 2.612 | 1 | 0.383 | 1.12 | 1.49 |
| Zn5–I10 | 2.616 | 1 | 0.383 | 1.12 | 1.49 |
| Zn5–I3 | 2.618 | 1 | 0.382 | 1.13 | 1.49 |
| Zn6–I12 | 2.618 | 1 | 0.382 | 1.13 | 1.49 |
| Zn1–I1 | 2.619 | 1 | 0.380 | 1.13 | 1.49 |
| Zn3–I19 | 2.619 | 1 | 0.380 | 1.13 | 1.49 |
| Zn1–I7 | 2.620 | 1 | 0.382 | 1.13 | 1.49 |
| Zn2–I22 | 2.620 | 1 | 0.379 | 1.13 | 1.49 |
| Zn3–I13 | 2.620 | 1 | 0.382 | 1.13 | 1.49 |
| Zn3–I20 | 2.622 | 1 | 0.378 | 1.13 | 1.49 |
| Zn4–I24 | 2.624 | 1 | 0.379 | 1.13 | 1.50 |
| Zn2–I21 | 2.625 | 1 | 0.377 | 1.13 | 1.50 |
| Zn6–I6 | 2.626 | 1 | 0.377 | 1.13 | 1.50 |
| Zn6–I11 | 2.628 | 1 | 0.373 | 1.13 | 1.50 |
| Zn1–I2 | 2.629 | 1 | 0.374 | 1.13 | 1.50 |
| Zn5–I4 | 2.629 | 1 | 0.374 | 1.13 | 1.50 |
| Zn5–I9 | 2.630 | 1 | 0.373 | 1.13 | 1.50 |
| Zn4–I17 | 2.633 | 1 | 0.371 | 1.13 | 1.50 |
| Zn4–I18 | 2.637 | 1 | 0.370 | 1.13 | 1.50 |
| Zn2–I15 | 2.639 | 1 | 0.369 | 1.13 | 1.50 |
| Zn2–I16 | 2.639 | 1 | 0.368 | 1.13 | 1.50 |
| Cu2–I24 | 2.601 | 1 | 0.370 | 1.12 | 1.48 |
| Cu2–I6 | 2.602 | 1 | 0.369 | 1.12 | 1.48 |
| Cu6–I19 | 2.602 | 1 | 0.369 | 1.12 | 1.48 |
| Cu2–I21 | 2.604 | 1 | 0.366 | 1.12 | 1.48 |
| Cu1–I18 | 2.606 | 1 | 0.365 | 1.12 | 1.49 |
| Cu6–I6 | 2.606 | 1 | 0.365 | 1.12 | 1.49 |
| Cu3–I7 | 2.609 | 1 | 0.364 | 1.12 | 1.49 |
| Cu5–I24 | 2.609 | 1 | 0.364 | 1.12 | 1.49 |
| Cu1–I7 | 2.610 | 1 | 0.363 | 1.12 | 1.49 |
| Cu2–I3 | 2.610 | 1 | 0.362 | 1.12 | 1.49 |
| Cu3–I10 | 2.610 | 1 | 0.362 | 1.12 | 1.49 |
| Cu1–I5 | 2.612 | 1 | 0.361 | 1.12 | 1.49 |
| Cu1–I4 | 2.612 | 1 | 0.361 | 1.12 | 1.49 |
| Cu6–I17 | 2.612 | 1 | 0.361 | 1.12 | 1.49 |
| Cu4–I12 | 2.613 | 1 | 0.360 | 1.12 | 1.49 |
| Cu6–I16 | 2.613 | 1 | 0.360 | 1.12 | 1.49 |
| Cu5–I2 | 2.614 | 1 | 0.360 | 1.12 | 1.49 |
| Cu4–I15 | 2.616 | 1 | 0.358 | 1.12 | 1.49 |
| Cu3–I16 | 2.618 | 1 | 0.357 | 1.13 | 1.49 |
| Cu4–I18 | 2.618 | 1 | 0.358 | 1.13 | 1.49 |
| Cu3–I13 | 2.619 | 1 | 0.357 | 1.13 | 1.49 |
| Cu5–I13 | 2.619 | 1 | 0.357 | 1.13 | 1.49 |
| Cu4–I9 | 2.621 | 1 | 0.354 | 1.13 | 1.49 |
| Cu5–I15 | 2.624 | 1 | 0.354 | 1.13 | 1.50 |
| Ag5–I20 | 2.796 | 1 | 0.325 | 1.29 | 1.51 |
| Ag3–I17 | 2.798 | 1 | 0.324 | 1.29 | 1.51 |
| Ag2–I11 | 2.804 | 1 | 0.319 | 1.29 | 1.51 |
| Ag5–I23 | 2.811 | 1 | 0.314 | 1.29 | 1.52 |
| Ag1–I1 | 2.813 | 1 | 0.315 | 1.29 | 1.52 |
| Ag5–I21 | 2.813 | 1 | 0.315 | 1.29 | 1.52 |
| Ag2–I9 | 2.816 | 1 | 0.312 | 1.30 | 1.52 |
| Ag1–I14 | 2.817 | 1 | 0.311 | 1.30 | 1.52 |
| Ag4–I4 | 2.818 | 1 | 0.312 | 1.30 | 1.52 |
| Ag2–I8 | 2.821 | 1 | 0.308 | 1.30 | 1.52 |
| Ag1–I3 | 2.822 | 1 | 0.310 | 1.30 | 1.52 |
| Ag3–I20 | 2.825 | 1 | 0.308 | 1.30 | 1.53 |
| Ag3–I11 | 2.825 | 1 | 0.308 | 1.30 | 1.53 |
| Ag2–I22 | 2.826 | 1 | 0.307 | 1.30 | 1.53 |
| Ag4–I1 | 2.829 | 1 | 0.305 | 1.30 | 1.53 |
| Ag4–I22 | 2.831 | 1 | 0.304 | 1.30 | 1.53 |
| Ag3–I2 | 2.832 | 1 | 0.303 | 1.30 | 1.53 |
| Ag5–I10 | 2.832 | 1 | 0.304 | 1.30 | 1.53 |
| Ag4–I19 | 2.834 | 1 | 0.302 | 1.30 | 1.53 |
| Ag1–I12 | 2.837 | 1 | 0.301 | 1.31 | 1.53 |
| Na–I8 | 2.956 | 1 | 0.104 | 1.12 | 1.83 |
| Na–I5 | 2.957 | 1 | 0.104 | 1.12 | 1.83 |
| Na–I14 | 2.964 | 1 | 0.102 | 1.13 | 1.84 |
| Na–I23 | 2.969 | 1 | 0.101 | 1.13 | 1.84 |

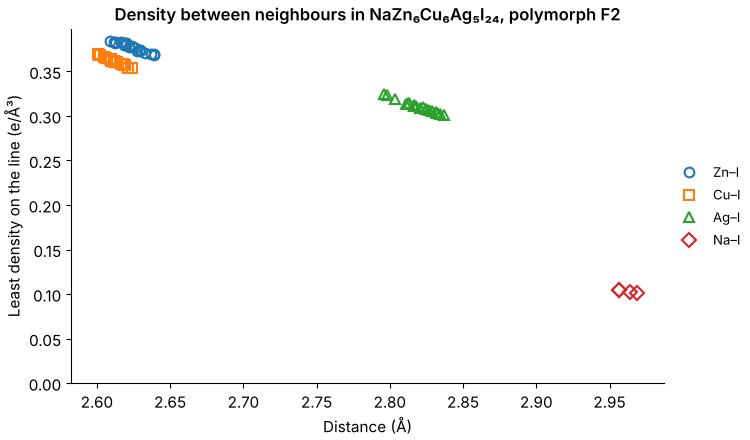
Ordering F2-199 (P1). The least electron density on the straight line between each pair of neighbours, against their distance.

This is the density in e/Å³ along the densest contact of each pair of elements, against the share of the way from the first atom to the second.

| Share | Zn–I, 2.61 Å | Cu–I, 2.60 Å | Ag–I, 2.80 Å | Na–I, 2.96 Å |
| --- | --- | --- | --- | --- |
| 0.15 | 20.5 | 20.2 | 15.9 | 5.48 |
| 0.20 | 6.43 | 6.83 | 8.16 | 1.71 |
| 0.25 | 2.17 | 2.39 | 3.43 | 0.554 |
| 0.30 | 0.904 | 0.995 | 1.45 | 0.208 |
| 0.35 | 0.512 | 0.536 | 0.691 | 0.114 |
| 0.40 | 0.398 | 0.389 | 0.409 | 0.108 |
| 0.45 | 0.39 | 0.374 | 0.328 | 0.143 |
| 0.50 | 0.443 | 0.427 | 0.342 | 0.207 |
| 0.55 | 0.545 | 0.533 | 0.42 | 0.308 |
| 0.60 | 0.706 | 0.705 | 0.563 | 0.458 |
| 0.65 | 0.969 | 0.983 | 0.793 | 0.679 |
| 0.70 | 1.54 | 1.58 | 1.22 | 1.04 |
| 0.75 | 3.38 | 3.45 | 2.45 | 1.95 |
| 0.80 | 9.95 | 10.1 | 7.2 | 5.49 |
| 0.85 | 27.5 | 27.7 | 22.8 | 19.1 |

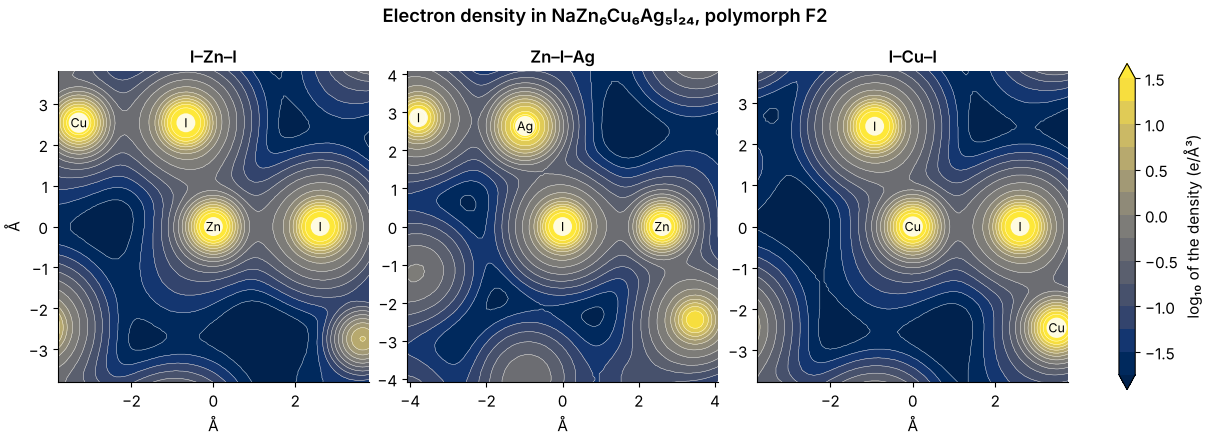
Ordering F2-199 (P1). The density of all electrons in planes through I–Zn–I, Zn–I–Ag and I–Cu–I, with contours a quarter of a decade apart. Atoms within 0.35 Å of a plane are labelled.

The electron localisation function, ELF, is near 1 where electrons pair, 0.5 in a uniform gas, and near 0 between closed shells. It was found from the smooth valence orbitals on a grid of 70×70×80 points, so it is only qualitative near a nucleus, and means nothing inside the cores. These are its values along the same lines.

| Share | Zn–I | Cu–I | Ag–I | Na–I |
| --- | --- | --- | --- | --- |
| 0.25 | 0.13 | 0.16 | 0.55 | 0.28 |
| 0.30 | 0.18 | 0.17 | 0.39 | 0.07 |
| 0.35 | 0.19 | 0.14 | 0.23 | 0.02 |
| 0.40 | 0.24 | 0.17 | 0.15 | 0.10 |
| 0.45 | 0.45 | 0.35 | 0.18 | 0.46 |
| 0.50 | 0.70 | 0.60 | 0.39 | 0.80 |
| 0.55 | 0.81 | 0.79 | 0.67 | 0.88 |
| 0.60 | 0.85 | 0.86 | 0.82 | 0.90 |
| 0.65 | 0.86 | 0.88 | 0.87 | 0.91 |
| 0.70 | 0.84 | 0.87 | 0.87 | 0.90 |
| 0.75 | 0.79 | 0.83 | 0.85 | 0.88 |

| Pair | Mean ELF where the density is least |
| --- | --- |
| Zn–I | 0.35 |
| Cu–I | 0.25 |
| Ag–I | 0.20 |
| Na–I | 0.04 |

Its maxima above 0.6 that lie over 0.45 Å from every nucleus mark bonding pairs, lone pairs, or the closed outer shell of an anion or a cation. One this close to a heavy atom can lie inside its core. In a void with almost no density the function is unreliable. Those over 0.5 Å beyond the nearest atom's covalent radius aren't listed. This is the highest beside each site.

| Nearest site | ELF | Fractional position | Distance (Å) | Next nearest | Its distance (Å) |
| --- | --- | --- | --- | --- | --- |
| I15 | 0.93 | 0.943 0.714 0.338 | 0.99 | Cu4 | 3.06 |
| I18 | 0.93 | 0.129 0.229 0.425 | 1.00 | Cu1 | 3.07 |
| I16 | 0.93 | 0.043 0.600 0.000 | 0.95 | Cu6 | 3.01 |
| I13 | 0.93 | 0.543 0.786 0.250 | 0.98 | Cu3 | 3.04 |
| I6 | 0.93 | 0.129 0.214 0.925 | 0.97 | Cu2 | 3.03 |
| I24 | 0.93 | 0.714 0.957 0.000 | 1.01 | Zn4 | 3.00 |
| I7 | 0.92 | 0.271 0.371 0.838 | 1.03 | Zn1 | 3.09 |
| I9 | 0.92 | 0.200 0.100 0.762 | 0.97 | Zn5 | 3.01 |
| I17 | 0.92 | 0.914 0.457 0.275 | 0.98 | Zn4 | 3.12 |
| I4 | 0.92 | 0.014 0.600 0.500 | 0.98 | Zn5 | 3.05 |
| I3 | 0.92 | 0.957 0.714 0.862 | 1.01 | Cu2 | 3.06 |
| I21 | 0.92 | 0.214 0.114 0.275 | 1.00 | Zn2 | 3.04 |
| I19 | 0.92 | 0.286 0.357 0.312 | 1.00 | Zn3 | 3.05 |
| I2 | 0.92 | 0.786 0.571 0.900 | 1.02 | Zn1 | 3.09 |
| I10 | 0.92 | 0.443 0.871 0.900 | 0.95 | Cu3 | 3.06 |
| I12 | 0.92 | 0.714 0.957 0.488 | 0.98 | Zn6 | 3.11 |
| I1 | 0.92 | 0.557 0.786 0.775 | 0.94 | Zn1 | 3.01 |
| I11 | 0.92 | 0.629 0.029 0.838 | 0.98 | Zn6 | 3.07 |
| I20 | 0.92 | 0.371 0.286 0.975 | 0.94 | Zn3 | 3.08 |
| I5 | 0.92 | 0.929 0.457 0.800 | 0.99 | I16 | 3.06 |
| I22 | 0.92 | 0.443 0.886 0.388 | 0.93 | Zn2 | 3.04 |
| I23 | 0.92 | 0.614 0.014 0.300 | 1.01 | Zn4 | 3.03 |
| I14 | 0.92 | 0.771 0.586 0.375 | 0.92 | Zn3 | 2.93 |
| I8 | 0.92 | 0.343 0.286 0.512 | 1.01 | Zn1 | 3.04 |
| Ag1 | 0.62 | 0.757 0.786 0.612 | 0.52 | I12 | 2.32 |
| Ag4 | 0.62 | 0.357 0.671 0.538 | 0.53 | I1 | 2.30 |
| Ag5 | 0.62 | 0.414 0.129 0.112 | 0.52 | I20 | 2.29 |
| Ag2 | 0.62 | 0.457 0.086 0.662 | 0.51 | I11 | 2.30 |
| Ag3 | 0.62 | 0.686 0.371 0.988 | 0.51 | I2 | 2.33 |

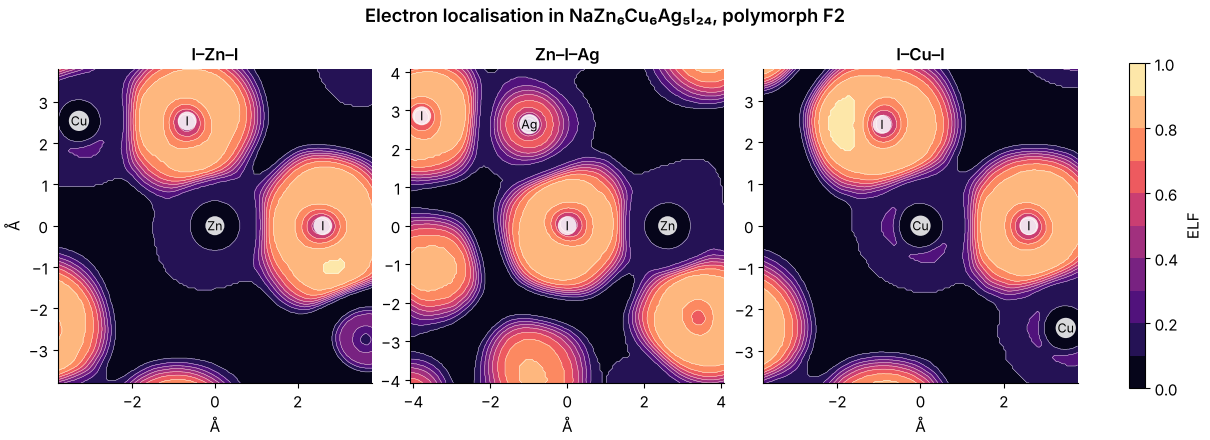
Ordering F2-199 (P1). The electron localisation function of the valence electrons in planes through I–Zn–I, Zn–I–Ag and I–Cu–I. Atoms within 0.35 Å of a plane are labelled, and values inside their cores mean nothing. Any specks or ragged edges where the density is low are numerical noise.

VASP averages an electron's electrostatic energy in the smooth density over a small sphere round each nucleus. Between atoms of one element, a lower energy tends to bind the core electrons more tightly. It isn't a core level, which also feels exchange and correlation, and the true shape of the atom's own shells inside its sphere. So calculated core levels can split by more or less. These are VASP's values in eV, with the atoms in order of atomic number.

```
 average (electrostatic) potential at core
       1 -51.0284       2 -60.4472       3 -60.4569       4 -60.4407       5 -60.4473
       6 -60.4399       7 -60.4454       8 -71.2023       9 -71.2293      10 -71.1987
      11 -71.2217      12 -71.2218      13 -71.2140      14 -95.7219      15 -95.7030
      16 -95.7200      17 -95.7229      18 -95.7015      19 -97.8406      20 -97.9180
      21 -97.9316      22 -97.9687      23 -97.7451      24 -97.9579      25 -97.9363
      26 -97.6863      27 -97.9092      28 -97.8932      29 -97.8805      30 -97.8967
      31 -97.9517      32 -97.6953      33 -97.9859      34 -97.9687      35 -97.9522
      36 -97.9688      37 -97.9089      38 -97.8617      39 -97.9200      40 -97.8666
      41 -97.6689      42 -97.9490
```

| Site | Energy at the core (eV) | Below the element's mean (eV) | Madelung potential of the Bader charges (V) | Of the nominal charges (V) |
| --- | --- | --- | --- | --- |
| Na | -51.028 | 0.00 | -5.10 | -7.34 |
| Zn1 | -71.202 | -0.01 | -5.71 | -14.44 |
| Zn2 | -71.229 | +0.01 | -5.69 | -14.43 |
| Zn3 | -71.199 | -0.02 | -5.72 | -14.42 |
| Zn4 | -71.222 | +0.01 | -5.73 | -14.56 |
| Zn5 | -71.222 | +0.01 | -5.64 | -14.30 |
| Zn6 | -71.214 | 0.00 | -5.69 | -14.42 |
| Cu1 | -60.447 | 0.00 | -3.48 | -9.19 |
| Cu2 | -60.457 | +0.01 | -3.41 | -9.04 |
| Cu3 | -60.441 | -0.01 | -3.49 | -9.02 |
| Cu4 | -60.447 | 0.00 | -3.55 | -9.09 |
| Cu5 | -60.440 | -0.01 | -3.57 | -9.26 |
| Cu6 | -60.445 | 0.00 | -3.50 | -9.17 |
| Ag1 | -95.722 | +0.01 | -2.64 | -8.02 |
| Ag2 | -95.703 | -0.01 | -2.83 | -8.17 |
| Ag3 | -95.720 | +0.01 | -2.72 | -7.85 |
| Ag4 | -95.723 | +0.01 | -2.77 | -7.93 |
| Ag5 | -95.701 | -0.01 | -2.82 | -8.28 |
| I1 | -97.841 | -0.05 | +3.04 | +8.55 |
| I2 | -97.918 | +0.03 | +3.30 | +8.80 |
| I3 | -97.932 | +0.05 | +3.31 | +8.88 |
| I4 | -97.969 | +0.08 | +3.31 | +8.86 |
| I5 | -97.745 | -0.14 | +4.51 | +8.73 |
| I6 | -97.958 | +0.07 | +3.35 | +8.90 |
| I7 | -97.936 | +0.05 | +3.29 | +8.86 |
| I8 | -97.686 | -0.20 | +4.30 | +8.57 |
| I9 | -97.909 | +0.02 | +3.20 | +8.87 |
| I10 | -97.893 | +0.01 | +3.14 | +8.75 |
| I11 | -97.880 | -0.01 | +3.04 | +8.68 |
| I12 | -97.897 | +0.01 | +3.21 | +8.71 |
| I13 | -97.952 | +0.07 | +3.25 | +8.75 |
| I14 | -97.695 | -0.19 | +4.30 | +8.64 |
| I15 | -97.986 | +0.10 | +3.32 | +8.84 |
| I16 | -97.969 | +0.08 | +3.33 | +8.85 |
| I17 | -97.952 | +0.07 | +3.21 | +8.77 |
| I18 | -97.969 | +0.08 | +3.34 | +8.72 |
| I19 | -97.909 | +0.02 | +3.25 | +8.74 |
| I20 | -97.862 | -0.02 | +3.03 | +8.74 |
| I21 | -97.920 | +0.03 | +3.21 | +8.74 |
| I22 | -97.867 | -0.02 | +3.05 | +8.65 |
| I23 | -97.669 | -0.22 | +4.21 | +8.39 |
| I24 | -97.949 | +0.06 | +3.29 | +8.74 |

The Madelung potentials are Ewald sums over point charges at the other nuclei. A higher one binds electrons more tightly, but it leaves out the atom's own charge and the shapes of its neighbours, so it need not follow small shifts. Their energy, E = ½ Σ qV, is -0.90 eV per atom with the Bader charges and -5.78 with the nominal ones.

### Ordering F2-1 (P1)

The cell has 42 atoms, and these vectors in Å, which fix the axes x, y and z and all fractional coordinates: a₁ = (11.4489, 0.0026, 0.0086); a₂ = (-3.2940, 11.0071, 0.0044); a₃ = (-3.2235, -4.3708, 10.7984). The density is that of r²SCAN+rVV10 in VASP at 600 eV, on a 2×2×2 mesh of k-points, and is tabulated on a grid of 192×192×216 points.

```
       N       E                     dE             d eps       ncg     rms          rms(c)
DAV:   1    -0.814941011568E+03   -0.81494E+03   -0.10489E+01  6195   0.174E+01    0.599E+00
DAV:   2    -0.814824046982E+03    0.11696E+00   -0.15392E+00  6660   0.141E+01    0.431E+00
DAV:   3    -0.814835968842E+03   -0.11922E-01   -0.24432E-01  6315   0.443E+00    0.221E+00
DAV:   4    -0.814837785354E+03   -0.18165E-02   -0.86587E-02  6720   0.211E+00    0.469E-01
DAV:   5    -0.814837782239E+03    0.31157E-05   -0.18881E-02  6345   0.134E+00    0.298E-01
DAV:   6    -0.814837892992E+03   -0.11075E-03   -0.53731E-03  7155   0.446E-01    0.236E-01
DAV:   7    -0.814837870879E+03    0.22113E-04   -0.10234E-03  6885   0.198E-01    0.141E-01
DAV:   8    -0.814837753931E+03    0.11695E-03   -0.20404E-04  6270   0.133E-01    0.353E-02
DAV:   9    -0.814837775647E+03   -0.21716E-04   -0.52389E-05  3960   0.798E-02    0.212E-02
DAV:  10    -0.814837774170E+03    0.14774E-05   -0.12072E-05  2775   0.331E-02
   1 F= -.81483777E+03 E0= -.81483777E+03  d E =-.183573E-17
```

This is critic2's table, with the atoms in order of atomic number. Volumes are in bohr³, each of 0.14818 Å³. The last column has the valence electrons in each basin, and the columns cp, ncp and mult, which label the sites, aren't used. Nor are Pop and Lap, the sums of the whole density and its Laplacian, which the cusps spoil.

```
* Integrated atomic properties
# Integrable properties 1 to 4
# Id   cp   ncp   Name  Z   mult     Volume            Pop             Lap          electrons
  1    1    1      Na   11  --   7.26211371E+01  1.01721725E+01 -1.32280080E-01  6.15898503E+00
  2    2    2      Cu   29  --   1.13747410E+02  2.77170748E+01 -3.59463027E-01  1.06278323E+01
  3    3    3      Cu   29  --   1.14442565E+02  2.77258263E+01 -1.88960732E-01  1.06295278E+01
  4    4    4      Cu   29  --   1.14003824E+02  3.08688123E+01 -3.63071528E+00  1.06280378E+01
  5    5    5      Cu   29  --   1.12467964E+02  2.78719294E+01 -1.62951099E+00  1.06279331E+01
  6    6    6      Cu   29  --   1.12965239E+02  3.00289999E+01 -3.94229698E+00  1.06252037E+01
  7    7    7      Cu   29  --   1.12697348E+02  3.01138075E+01  1.42652989E-01  1.06263837E+01
  8    8    8      Zn   30  --   1.05766193E+02  2.83140241E+01 -2.30358187E-01  1.12155150E+01
  9    9    9      Zn   30  --   1.05635496E+02  2.84202739E+01  4.36475150E-01  1.12148677E+01
  10   10   10     Zn   30  --   1.05824745E+02  2.99120332E+01 -6.50878427E-01  1.12134193E+01
  11   11   11     Zn   30  --   1.05999809E+02  2.82367949E+01 -5.87535835E-01  1.12140700E+01
  12   12   12     Zn   30  --   1.06536991E+02  2.88084262E+01 -5.58459361E-01  1.12143123E+01
  13   13   13     Zn   30  --   1.06161309E+02  2.93273549E+01 -9.94618028E-01  1.12132487E+01
  14   14   14     Ag   47  --   1.69137911E+02  4.70987467E+01 -4.04806662E-01  1.86770349E+01
  15   15   15     Ag   47  --   1.68905680E+02  4.52694618E+01  4.47495923E-02  1.86761446E+01
  16   16   16     Ag   47  --   1.69313553E+02  4.51932571E+01  3.21299341E-01  1.86916523E+01
  17   17   17     Ag   47  --   1.67963615E+02  4.51129682E+01  6.65940840E-01  1.86868522E+01
  18   18   18     Ag   47  --   1.68056728E+02  4.51108528E+01  2.87763276E-01  1.86870583E+01
  19   19   19     I    53  --   3.15673269E+02  5.83230456E+01  6.12184155E-01  7.49414169E+00
  20   20   20     I    53  --   3.18233297E+02  5.18517094E+01 -1.79829698E-01  7.47970043E+00
  21   21   21     I    53  --   2.84914722E+02  5.19077475E+01  1.32592732E-01  7.36853731E+00
  22   22   22     I    53  --   2.87596391E+02  5.64026632E+01 -9.65391687E-01  7.38043526E+00
  23   23   23     I    53  --   2.83227185E+02  5.17491796E+01  5.61876530E-01  7.36594890E+00
  24   24   24     I    53  --   2.86130223E+02  5.17692199E+01 -6.58359571E-01  7.35941155E+00
  25   25   25     I    53  --   3.15255912E+02  5.19183599E+01 -4.36655768E-01  7.49476056E+00
  26   26   26     I    53  --   3.16162416E+02  5.19755596E+01  1.15064922E+00  7.49600114E+00
  27   27   27     I    53  --   2.84805018E+02  6.09247423E+01  5.25211244E+00  7.36929901E+00
  28   28   28     I    53  --   2.90442416E+02  5.17924469E+01 -7.70536256E-03  7.36550234E+00
  29   29   29     I    53  --   2.82785688E+02  5.17259537E+01  4.46079059E-01  7.36814579E+00
  30   30   30     I    53  --   2.84489120E+02  5.18029221E+01 -4.98801970E-01  7.37340014E+00
  31   31   31     I    53  --   2.84283158E+02  5.17477734E+01  2.48368564E+00  7.37106619E+00
  32   32   32     I    53  --   2.84275816E+02  5.32771493E+01  4.36669766E-01  7.38237176E+00
  33   33   33     I    53  --   2.83714977E+02  5.17982782E+01  7.57350632E-01  7.36740466E+00
  34   34   34     I    53  --   2.81407931E+02  5.17000840E+01 -7.20695782E-01  7.36299702E+00
  35   35   35     I    53  --   2.83337067E+02  5.23422841E+01 -3.11122144E-01  7.36792111E+00
  36   36   36     I    53  --   2.84289759E+02  5.18460254E+01 -1.03263936E+00  7.38204074E+00
  37   37   37     I    53  --   2.86629397E+02  5.44166346E+01  1.51531101E+00  7.37335885E+00
  38   38   38     I    53  --   2.86472631E+02  6.34857360E+01 -1.25422223E+00  7.37085035E+00
  39   39   39     I    53  --   2.82456836E+02  6.15752373E+01  1.30708623E+00  7.36651281E+00
  40   40   40     I    53  --   2.81135364E+02  5.17017373E+01  7.09439583E-01  7.37620349E+00
  41   41   41     I    53  --   2.82695472E+02  5.16887607E+01  1.08629714E+00  7.36713799E+00
  42   42   42     I    53  --   2.85488283E+02  5.18112879E+01  1.02509184E+00  7.36877218E+00
------------------------------------------------------------------------------------------------
  Sum                            9.18814986E+03  1.87483735E+03  5.61648505E-11  4.08000000E+02
```

critic2 took 12.0 s, reading the grids included, with 16 threads (AMD EPYC).

The basins hold 408.000 of the cell's 408 valence electrons, and fill 1361.54 of its 1361.54 Å³. An atom's charge is the valence count that the calculation gives it, less the electrons N in its basin. Its radius is that of a sphere of the basin's volume.

| Site | Atoms | Fractional position | Valence | N | Charge (e) | Volume (Å³) | Radius (Å) |
| --- | --- | --- | --- | --- | --- | --- | --- |
| Na | 1 | 0.501 0.509 0.254 | 7 | 6.159 | +0.841 | 10.76 | 1.37 |
| Zn1 | 1 | 0.007 0.008 0.000 | 12 | 11.216 | +0.784 | 15.67 | 1.55 |
| Zn2 | 1 | 0.336 0.676 0.995 | 12 | 11.215 | +0.785 | 15.65 | 1.55 |
| Zn3 | 1 | 0.671 0.337 0.994 | 12 | 11.213 | +0.787 | 15.68 | 1.55 |
| Zn4 | 1 | 0.997 0.993 0.500 | 12 | 11.214 | +0.786 | 15.71 | 1.55 |
| Zn5 | 1 | 0.330 0.662 0.504 | 12 | 11.214 | +0.786 | 15.79 | 1.56 |
| Zn6 | 1 | 0.668 0.329 0.506 | 12 | 11.213 | +0.787 | 15.73 | 1.55 |
| Cu1 | 1 | 0.252 0.249 0.382 | 11 | 10.628 | +0.372 | 16.86 | 1.59 |
| Cu2 | 1 | 0.586 0.920 0.380 | 11 | 10.630 | +0.370 | 16.96 | 1.59 |
| Cu3 | 1 | 0.921 0.583 0.379 | 11 | 10.628 | +0.372 | 16.89 | 1.59 |
| Cu4 | 1 | 0.163 0.833 0.744 | 11 | 10.628 | +0.372 | 16.67 | 1.58 |
| Cu5 | 1 | 0.499 0.499 0.745 | 11 | 10.625 | +0.375 | 16.74 | 1.59 |
| Cu6 | 1 | 0.835 0.162 0.745 | 11 | 10.626 | +0.374 | 16.70 | 1.59 |
| Ag1 | 1 | 0.167 0.840 0.254 | 19 | 18.677 | +0.323 | 25.06 | 1.82 |
| Ag2 | 1 | 0.834 0.175 0.255 | 19 | 18.676 | +0.324 | 25.03 | 1.81 |
| Ag3 | 1 | 0.251 0.252 0.869 | 19 | 18.692 | +0.308 | 25.09 | 1.82 |
| Ag4 | 1 | 0.585 0.920 0.874 | 19 | 18.687 | +0.313 | 24.89 | 1.81 |
| Ag5 | 1 | 0.919 0.586 0.872 | 19 | 18.687 | +0.313 | 24.90 | 1.81 |
| I1 | 1 | 0.261 0.447 0.315 | 7 | 7.494 | -0.494 | 46.78 | 2.24 |
| I2 | 1 | 0.469 0.268 0.058 | 7 | 7.480 | -0.480 | 47.16 | 2.24 |
| I3 | 1 | 0.220 0.060 0.187 | 7 | 7.369 | -0.369 | 42.22 | 2.16 |
| I4 | 1 | 0.390 0.876 0.453 | 7 | 7.380 | -0.380 | 42.62 | 2.17 |
| I5 | 1 | 0.606 0.120 0.313 | 7 | 7.366 | -0.366 | 41.97 | 2.16 |
| I6 | 1 | 0.806 0.947 0.067 | 7 | 7.359 | -0.359 | 42.40 | 2.16 |
| I7 | 1 | 0.555 0.738 0.178 | 7 | 7.495 | -0.495 | 46.72 | 2.23 |
| I8 | 1 | 0.732 0.545 0.463 | 7 | 7.496 | -0.496 | 46.85 | 2.24 |
| I9 | 1 | 0.938 0.781 0.309 | 7 | 7.369 | -0.369 | 42.20 | 2.16 |
| I10 | 1 | 0.138 0.611 0.066 | 7 | 7.365 | -0.365 | 43.04 | 2.17 |
| I11 | 1 | 0.884 0.392 0.183 | 7 | 7.368 | -0.368 | 41.90 | 2.15 |
| I12 | 1 | 0.055 0.209 0.455 | 7 | 7.373 | -0.373 | 42.16 | 2.16 |
| I13 | 1 | 0.292 0.472 0.803 | 7 | 7.371 | -0.371 | 42.13 | 2.16 |
| I14 | 1 | 0.458 0.288 0.566 | 7 | 7.382 | -0.382 | 42.13 | 2.16 |
| I15 | 1 | 0.213 0.028 0.672 | 7 | 7.367 | -0.367 | 42.04 | 2.16 |
| I16 | 1 | 0.362 0.883 0.939 | 7 | 7.363 | -0.363 | 41.70 | 2.15 |
| I17 | 1 | 0.627 0.135 0.801 | 7 | 7.368 | -0.368 | 41.99 | 2.16 |
| I18 | 1 | 0.789 0.952 0.563 | 7 | 7.382 | -0.382 | 42.13 | 2.16 |
| I19 | 1 | 0.547 0.697 0.676 | 7 | 7.373 | -0.373 | 42.47 | 2.16 |
| I20 | 1 | 0.698 0.547 0.941 | 7 | 7.371 | -0.371 | 42.45 | 2.16 |
| I21 | 1 | 0.959 0.807 0.805 | 7 | 7.367 | -0.367 | 41.86 | 2.15 |
| I22 | 1 | 0.123 0.622 0.566 | 7 | 7.376 | -0.376 | 41.66 | 2.15 |
| I23 | 1 | 0.883 0.361 0.678 | 7 | 7.367 | -0.367 | 41.89 | 2.15 |
| I24 | 1 | 0.033 0.215 0.942 | 7 | 7.369 | -0.369 | 42.30 | 2.16 |

For an error bar the charges were found again in r²SCAN with lighter settings: 500 eV, a 1×1×1 mesh, a grid of 160×160×180 points and no rVV10.

```
* Integrated atomic properties
# Integrable properties 1 to 4
# Id   cp   ncp   Name  Z   mult     Volume            Pop             Lap          electrons
  1    1    1      Na   11  --   7.27960996E+01  1.00592621E+01 -4.03866985E-02  6.15750559E+00
  2    2    2      Cu   29  --   1.13395448E+02  2.76725450E+01 -2.01152303E-01  1.06206200E+01
  3    3    3      Cu   29  --   1.14060483E+02  2.79980087E+01  7.14003153E-01  1.06223150E+01
  4    4    4      Cu   29  --   1.13662206E+02  2.90292964E+01  2.10252771E+00  1.06210199E+01
  5    5    5      Cu   29  --   1.12145585E+02  2.99918654E+01 -4.59437164E-01  1.06217439E+01
  6    6    6      Cu   29  --   1.12628253E+02  2.93120488E+01  1.22574220E+00  1.06184397E+01
  7    7    7      Cu   29  --   1.12360520E+02  2.77679940E+01  9.92709204E-01  1.06199611E+01
  8    8    8      Zn   30  --   1.05372028E+02  2.99218808E+01  8.87733344E-01  1.12088753E+01
  9    9    9      Zn   30  --   1.05281941E+02  2.93531495E+01 -1.26608088E-01  1.12086187E+01
  10   10   10     Zn   30  --   1.05452687E+02  2.86931013E+01 -1.25696253E+00  1.12072699E+01
  11   11   11     Zn   30  --   1.05559793E+02  2.82563068E+01 -1.18760743E-01  1.12058071E+01
  12   12   12     Zn   30  --   1.06097138E+02  3.44077009E+01  5.35844285E+00  1.12061901E+01
  13   13   13     Zn   30  --   1.05744434E+02  2.85749887E+01  4.13907605E-01  1.12055172E+01
  14   14   14     Ag   47  --   1.68794580E+02  4.49995824E+01 -1.41012930E+00  1.86707179E+01
  15   15   15     Ag   47  --   1.68548801E+02  4.52203622E+01 -4.50334815E-01  1.86697615E+01
  16   16   16     Ag   47  --   1.69000515E+02  4.52587241E+01 -3.34516378E-01  1.86855933E+01
  17   17   17     Ag   47  --   1.67669821E+02  4.50206268E+01 -6.29500945E-01  1.86809954E+01
  18   18   18     Ag   47  --   1.67763805E+02  6.29316213E+01  5.61074190E+00  1.86812008E+01
  19   19   19     I    53  --   3.15865303E+02  5.17424804E+01 -2.73520091E-01  7.49840084E+00
  20   20   20     I    53  --   3.18282189E+02  5.24591629E+01 -1.46520432E+00  7.48165600E+00
  21   21   21     I    53  --   2.85250606E+02  5.14258668E+01 -6.99241018E-01  7.37527017E+00
  22   22   22     I    53  --   2.87874707E+02  5.16302848E+01 -2.85796325E+00  7.38457981E+00
  23   23   23     I    53  --   2.83529918E+02  5.24673815E+01 -4.14137060E-01  7.37153589E+00
  24   24   24     I    53  --   2.86269040E+02  5.17777328E+01  5.08441953E-02  7.36285494E+00
  25   25   25     I    53  --   3.15463451E+02  5.49425885E+01 -5.97879328E-01  7.49976347E+00
  26   26   26     I    53  --   3.16283798E+02  5.26521011E+01  1.55355015E+00  7.49893602E+00
  27   27   27     I    53  --   2.85136594E+02  5.31132982E+01 -3.48981142E-01  7.37519045E+00
  28   28   28     I    53  --   2.90589883E+02  5.72604152E+01 -1.64646912E-01  7.36903032E+00
  29   29   29     I    53  --   2.83097749E+02  5.14721616E+01  1.06658039E+00  7.37457145E+00
  30   30   30     I    53  --   2.84756029E+02  5.16448270E+01  7.25834166E-01  7.37741149E+00
  31   31   31     I    53  --   2.84592486E+02  5.15144181E+01 -1.02543763E+00  7.37620326E+00
  32   32   32     I    53  --   2.84549731E+02  5.22796803E+01 -1.79956040E+00  7.38811629E+00
  33   33   33     I    53  --   2.83998177E+02  5.18132373E+01 -4.57186630E-01  7.37435714E+00
  34   34   34     I    53  --   2.81594649E+02  5.42525061E+01  2.16792807E+00  7.36545995E+00
  35   35   35     I    53  --   2.83631107E+02  5.15725314E+01 -2.86583147E-01  7.37329249E+00
  36   36   36     I    53  --   2.84545387E+02  5.20029439E+01  1.10880915E+00  7.38764998E+00
  37   37   37     I    53  --   2.86926944E+02  5.13370545E+01 -1.44989024E+00  7.38035106E+00
  38   38   38     I    53  --   2.86738265E+02  5.13622453E+01  2.04915851E+00  7.37424028E+00
  39   39   39     I    53  --   2.82738699E+02  5.18821635E+01 -7.12893074E+00  7.37136127E+00
  40   40   40     I    53  --   2.81345955E+02  5.16706623E+01 -3.30747309E+00  7.38117550E+00
  41   41   41     I    53  --   2.83010315E+02  5.18273592E+01  8.51525854E-01  7.37454572E+00
  42   42   42     I    53  --   2.85744744E+02  5.13954061E+01  4.24385500E-01  7.37188880E+00
------------------------------------------------------------------------------------------------
  Sum                            9.18814986E+03  1.85996757E+03 -2.45696796E-11  4.07999995E+02
```

critic2 took 7.5 s, reading the grids included, with 16 threads (AMD EPYC).

Then they were found with those settings in the hybrid HSE06.

```
       N       E                     dE             d eps       ncg     rms          rms(c)
DAV:   1    -0.977119355842E+02   -0.97712E+02   -0.68458E+00   840   0.248E+01    0.226E+00
DAV:   2    -0.978843579328E+02   -0.17242E+00   -0.19973E+00   780   0.595E+00    0.246E+00
DAV:   3    -0.978519357559E+02    0.32422E-01   -0.18919E-01   900   0.371E+00    0.229E+00
DAV:   4    -0.978506216887E+02    0.13141E-02   -0.65593E-02   780   0.127E+00    0.186E+00
DAV:   5    -0.978472808684E+02    0.33408E-02   -0.39167E-03   480   0.620E-01    0.130E+00
DAV:   6    -0.978457145374E+02    0.15663E-02   -0.43205E-03   600   0.341E-01    0.889E-01
DAV:   7    -0.978450404427E+02    0.67409E-03   -0.76942E-04   420   0.105E-01    0.651E-01
DAV:   8    -0.978446607903E+02    0.37965E-03   -0.36831E-04   420   0.123E-01    0.486E-01
DAV:   9    -0.978444823153E+02    0.17848E-03   -0.35674E-04   420   0.846E-02    0.359E-01
DAV:  10    -0.978444074403E+02    0.74875E-04   -0.21673E-04   420   0.840E-02    0.267E-01
DAV:  11    -0.978443805055E+02    0.26935E-04   -0.17193E-04   420   0.683E-02    0.195E-01
DAV:  12    -0.978443763038E+02    0.42017E-05   -0.11998E-04   420   0.634E-02    0.143E-01
DAV:  13    -0.978443807617E+02   -0.44579E-05   -0.85754E-05   420   0.505E-02    0.104E-01
DAV:  14    -0.978443879744E+02   -0.72127E-05   -0.58830E-05   420   0.458E-02
   1 F= -.97844388E+02 E0= -.97844388E+02  d E =-.148338E-57
```

```
* Integrated atomic properties
# Integrable properties 1 to 4
# Id   cp   ncp   Name  Z   mult     Volume            Pop             Lap          electrons
  1    1    1      Na   11  --   7.34634285E+01  1.00653719E+01  4.31954364E-02  6.16325753E+00
  2    2    2      Cu   29  --   1.12616557E+02  2.76878407E+01  2.67887679E-02  1.06360067E+01
  3    3    3      Cu   29  --   1.13238534E+02  2.80128525E+01  6.25405135E-01  1.06372692E+01
  4    4    4      Cu   29  --   1.12862114E+02  2.90441415E+01  2.22073295E+00  1.06359933E+01
  5    5    5      Cu   29  --   1.11402391E+02  3.00070148E+01 -4.60909518E-01  1.06370483E+01
  6    6    6      Cu   29  --   1.11874866E+02  2.93272183E+01  1.58802381E+00  1.06336193E+01
  7    7    7      Cu   29  --   1.11606416E+02  2.77830776E+01  9.84732778E-01  1.06351153E+01
  8    8    8      Zn   30  --   1.04139252E+02  2.98940652E+01  5.76924431E-01  1.11814431E+01
  9    9    9      Zn   30  --   1.04065191E+02  2.93260820E+01 -4.69875640E-01  1.11819230E+01
  10   10   10     Zn   30  --   1.04230180E+02  2.86659488E+01 -1.34465465E+00  1.11804681E+01
  11   11   11     Zn   30  --   1.04244989E+02  2.82267953E+01 -2.89019931E-01  1.11766318E+01
  12   12   12     Zn   30  --   1.04755808E+02  3.43781307E+01  4.54389956E+00  1.11771527E+01
  13   13   13     Zn   30  --   1.04421442E+02  2.85458482E+01  1.63797746E-01  1.11767101E+01
  14   14   14     Ag   47  --   1.68458340E+02  4.50031958E+01 -1.15989114E+00  1.86739554E+01
  15   15   15     Ag   47  --   1.68198670E+02  4.52238702E+01 -4.51836340E-01  1.86728596E+01
  16   16   16     Ag   47  --   1.68688574E+02  4.52634965E+01 -6.27245850E-01  1.86899156E+01
  17   17   17     Ag   47  --   1.67381757E+02  4.50250986E+01 -8.57107644E-01  1.86849961E+01
  18   18   18     Ag   47  --   1.67477919E+02  6.29361303E+01  3.82069801E+00  1.86852241E+01
  19   19   19     I    53  --   3.16312625E+02  5.17442611E+01 -3.74000193E-01  7.50028237E+00
  20   20   20     I    53  --   3.18540043E+02  5.24610054E+01 -1.34427736E+00  7.48383383E+00
  21   21   21     I    53  --   2.85811890E+02  5.14280498E+01 -4.82193242E-01  7.37755966E+00
  22   22   22     I    53  --   2.88461396E+02  5.16325472E+01 -2.45211813E+00  7.38681421E+00
  23   23   23     I    53  --   2.84097104E+02  5.24700415E+01 -5.67610891E-01  7.37411838E+00
  24   24   24     I    53  --   2.86643845E+02  5.17804243E+01 -6.61440203E-02  7.36571806E+00
  25   25   25     I    53  --   3.15901928E+02  5.49442866E+01 -5.77570602E-01  7.50159425E+00
  26   26   26     I    53  --   3.16791936E+02  5.26539704E+01  1.54954402E+00  7.50079212E+00
  27   27   27     I    53  --   2.85685173E+02  5.31156888E+01 -7.56121288E-01  7.37754901E+00
  28   28   28     I    53  --   2.90938182E+02  5.72628052E+01  4.43311061E-02  7.37158622E+00
  29   29   29     I    53  --   2.83671936E+02  5.14746199E+01  7.78976290E-01  7.37706754E+00
  30   30   30     I    53  --   2.85368869E+02  5.16474816E+01  6.54164497E-01  7.38003517E+00
  31   31   31     I    53  --   2.85124798E+02  5.15163306E+01 -1.42217547E+00  7.37811538E+00
  32   32   32     I    53  --   2.85376567E+02  5.22816325E+01 -1.68353801E+00  7.38997413E+00
  33   33   33     I    53  --   2.84570281E+02  5.18152082E+01 -2.85853730E-01  7.37629751E+00
  34   34   34     I    53  --   2.82143308E+02  5.42551012E+01  2.31799445E+00  7.36802918E+00
  35   35   35     I    53  --   2.84177249E+02  5.15746858E+01 -2.42963574E-01  7.37547448E+00
  36   36   36     I    53  --   2.85351814E+02  5.20047438E+01  1.18964792E+00  7.38938248E+00
  37   37   37     I    53  --   2.87466578E+02  5.13388427E+01 -1.38717564E+00  7.38206656E+00
  38   38   38     I    53  --   2.87277672E+02  5.13644251E+01  3.74817989E+00  7.37649128E+00
  39   39   39     I    53  --   2.83299434E+02  5.18844742E+01 -6.88097474E+00  7.37364260E+00
  40   40   40     I    53  --   2.82174907E+02  5.16729978E+01 -2.73138147E+00  7.38338068E+00
  41   41   41     I    53  --   2.83561464E+02  5.18293171E+01  9.89951960E-01  7.37643356E+00
  42   42   42     I    53  --   2.86274438E+02  5.13976070E+01  1.04765030E+00  7.37416702E+00
------------------------------------------------------------------------------------------------
  Sum                            9.18814986E+03  1.85996673E+03  7.05924208E-12  4.07999995E+02
```

The error bar is the root of the sum of the squares of the two changes in each element's mean. It covers the settings and the choice between these two functionals, and not the choice of how to divide space.

| Element | First run (e) | Lighter settings (e) | HSE06 (e) | ± |
| --- | --- | --- | --- | --- |
| Na | +0.841 | +0.843 | +0.837 | 0.006 |
| Zn | +0.786 | +0.793 | +0.821 | 0.029 |
| Cu | +0.373 | +0.379 | +0.364 | 0.017 |
| Ag | +0.316 | +0.322 | +0.319 | 0.007 |
| I | -0.390 | -0.395 | -0.398 | 0.005 |

Hirshfeld's rule divides space otherwise. It shares the density at each point among the atoms in proportion to their free, neutral densities, and usually gives smaller charges. Here it was applied to the smooth valence density of the first run.

```
* Integrated atomic properties
# Integrable properties 1 to 4
# Id   cp   ncp   Name  Z   mult     Volume            Pop             Lap          electrons
  1    1    1      Na   11  --   1.97066752E+02  1.08902881E+01  1.11918382E+00  6.85149195E+00
  2    2    2      Cu   29  --   1.41447201E+02  2.80323608E+01 -3.58678871E-01  1.09207958E+01
  3    3    3      Cu   29  --   1.41604972E+02  2.80389672E+01 -3.62118731E-01  1.09204665E+01
  4    4    4      Cu   29  --   1.41420072E+02  3.11832792E+01 -3.68851886E-01  1.09202573E+01
  5    5    5      Cu   29  --   1.39965294E+02  2.81905822E+01 -3.55722771E-01  1.09238890E+01
  6    6    6      Cu   29  --   1.40806930E+02  3.03486111E+01 -3.49690767E-01  1.09224477E+01
  7    7    7      Cu   29  --   1.40553452E+02  3.04335749E+01 -3.65504386E-01  1.09235957E+01
  8    8    8      Zn   30  --   1.51304269E+02  2.88824822E+01  1.09293962E-01  1.17526955E+01
  9    9    9      Zn   30  --   1.50905900E+02  2.89865553E+01  8.42570504E-02  1.17498050E+01
  10   10   10     Zn   30  --   1.51253601E+02  3.04786562E+01  8.74858707E-02  1.17488469E+01
  11   11   11     Zn   30  --   1.50713380E+02  2.88029630E+01  1.16080776E-01  1.17494210E+01
  12   12   12     Zn   30  --   1.51195025E+02  2.93704625E+01  9.68705468E-02  1.17456679E+01
  13   13   13     Zn   30  --   1.50831320E+02  2.98909304E+01  8.98334896E-02  1.17460072E+01
  14   14   14     Ag   47  --   1.92927010E+02  4.73222757E+01 -2.69465409E-01  1.88754898E+01
  15   15   15     Ag   47  --   1.92329530E+02  4.54927691E+01 -2.76539009E-01  1.88743973E+01
  16   16   16     Ag   47  --   1.91089669E+02  4.54065385E+01 -3.24249895E-01  1.88792097E+01
  17   17   17     Ag   47  --   1.90943920E+02  4.53339401E+01 -2.94811192E-01  1.88821677E+01
  18   18   18     Ag   47  --   1.91154841E+02  4.53321874E+01 -2.85525735E-01  1.88827718E+01
  19   19   19     I    53  --   2.70786432E+02  5.79456360E+01 -1.54131674E-01  7.13595100E+00
  20   20   20     I    53  --   2.74470950E+02  5.14974538E+01 -1.48202977E-01  7.14570680E+00
  21   21   21     I    53  --   2.59681835E+02  5.16249920E+01  1.18590279E-01  7.10563583E+00
  22   22   22     I    53  --   2.61077504E+02  5.61167306E+01  9.15030647E-02  7.11380355E+00
  23   23   23     I    53  --   2.58932223E+02  5.14685584E+01  1.26823045E-01  7.10524813E+00
  24   24   24     I    53  --   2.62293902E+02  5.15122343E+01  1.13382899E-01  7.12293355E+00
  25   25   25     I    53  --   2.69979203E+02  5.15404550E+01 -1.43491255E-01  7.13608995E+00
  26   26   26     I    53  --   2.71413193E+02  5.15986441E+01 -1.43213869E-01  7.13825874E+00
  27   27   27     I    53  --   2.59453408E+02  6.06405218E+01  9.95094482E-02  7.10494021E+00
  28   28   28     I    53  --   2.64416299E+02  5.15264262E+01  8.69229923E-02  7.11995805E+00
  29   29   29     I    53  --   2.58318268E+02  5.14457325E+01  1.31594844E-01  7.10772292E+00
  30   30   30     I    53  --   2.59797072E+02  5.15233703E+01  1.20774622E-01  7.11332343E+00
  31   31   31     I    53  --   2.59330382E+02  5.14677154E+01  1.28330122E-01  7.11088074E+00
  32   32   32     I    53  --   2.58468492E+02  5.29748027E+01  1.37183488E-01  7.09882443E+00
  33   33   33     I    53  --   2.60042826E+02  5.15213106E+01  1.39166396E-01  7.11032286E+00
  34   34   34     I    53  --   2.58049757E+02  5.14255145E+01  1.49431379E-01  7.10864013E+00
  35   35   35     I    53  --   2.59286896E+02  5.20662047E+01  1.44465008E-01  7.11176677E+00
  36   36   36     I    53  --   2.57934302E+02  5.15415646E+01  1.34608150E-01  7.09652321E+00
  37   37   37     I    53  --   2.60972395E+02  5.41316549E+01  1.11366637E-01  7.10814919E+00
  38   38   38     I    53  --   2.61044201E+02  6.32028744E+01  1.03921152E-01  7.10786532E+00
  39   39   39     I    53  --   2.58513594E+02  6.12996843E+01  1.24951731E-01  7.11093482E+00
  40   40   40     I    53  --   2.56726977E+02  5.14050564E+01  1.62468196E-01  7.09859513E+00
  41   41   41     I    53  --   2.59221416E+02  5.14123206E+01  1.42166307E-01  7.11055902E+00
  42   42   42     I    53  --   2.60425197E+02  5.15304731E+01  1.30033153E-01  7.10794272E+00
------------------------------------------------------------------------------------------------
  Sum                            9.18814986E+03  1.87483735E+03  5.56899871E-09  4.08000000E+02
```

critic2 took 22.6 s, reading the grids included, with 16 threads (AMD EPYC).

| Element | Valence | Mean N | Hirshfeld charge (e) | Bader charge (e) |
| --- | --- | --- | --- | --- |
| Na | 7 | 6.851 | +0.149 | +0.841 |
| Zn | 12 | 11.749 | +0.251 | +0.786 |
| Cu | 11 | 10.922 | +0.078 | +0.373 |
| Ag | 19 | 18.879 | +0.121 | +0.316 |
| I | 7 | 7.114 | -0.114 | -0.390 |

The nominal charges are oxidation states that were assumed with the composition, and not calculated, so they need not be this structure's. Against them the mean Bader charges are Na +0.84 for +1 (84%), Zn +0.79 for +2 (39%), Cu +0.37 for +1 (37%), Ag +0.32 for +1 (32%) and I -0.39 for -1 (39%).

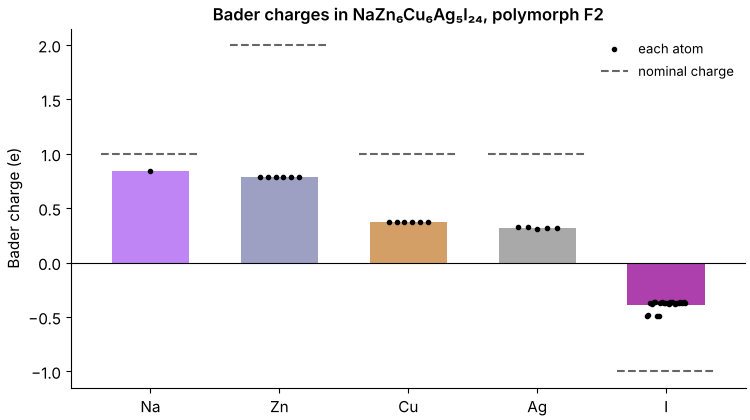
Ordering F2-1 (P1). The Bader charge of each atom (dots) and each element's mean (bars), with the assumed nominal charges (dashed).

Neighbours are pairs with no third atom in the sphere that they span, and within 1.2 times either atom's nearest distance, with each distance scaled by the two covalent radii. A contact with under a fifth of the density of the densest one between the same elements is left out, as is one whose line dips twice. Along each pair's straight line the density of all electrons was interpolated, and its least value found. That lies close to the bond critical point of an unbent bond. It is low where closed shells touch, and higher where electrons are shared. Its place divides the distance into two radii.

| Pair | Distance (Å) | In the cell | Least density (e/Å³) | First radius (Å) | Second radius (Å) |
| --- | --- | --- | --- | --- | --- |
| Zn3–I2 | 2.603 | 1 | 0.389 | 1.12 | 1.48 |
| Zn1–I6 | 2.606 | 1 | 0.390 | 1.12 | 1.49 |
| Zn2–I16 | 2.606 | 1 | 0.390 | 1.12 | 1.49 |
| Zn2–I10 | 2.611 | 1 | 0.386 | 1.12 | 1.49 |
| Zn1–I24 | 2.615 | 1 | 0.383 | 1.12 | 1.49 |
| Zn4–I15 | 2.616 | 1 | 0.383 | 1.12 | 1.49 |
| Zn5–I1 | 2.616 | 1 | 0.381 | 1.12 | 1.49 |
| Zn6–I23 | 2.616 | 1 | 0.383 | 1.12 | 1.49 |
| Zn6–I5 | 2.616 | 1 | 0.383 | 1.12 | 1.49 |
| Zn2–I7 | 2.618 | 1 | 0.379 | 1.13 | 1.49 |
| Zn3–I20 | 2.619 | 1 | 0.381 | 1.13 | 1.49 |
| Zn6–I8 | 2.619 | 1 | 0.379 | 1.13 | 1.49 |
| Zn3–I17 | 2.620 | 1 | 0.380 | 1.13 | 1.49 |
| Zn5–I19 | 2.620 | 1 | 0.380 | 1.13 | 1.49 |
| Zn1–I21 | 2.621 | 1 | 0.379 | 1.13 | 1.49 |
| Zn4–I12 | 2.621 | 1 | 0.379 | 1.13 | 1.49 |
| Zn4–I9 | 2.623 | 1 | 0.378 | 1.13 | 1.50 |
| Zn5–I22 | 2.625 | 1 | 0.378 | 1.13 | 1.50 |
| Zn1–I3 | 2.628 | 1 | 0.375 | 1.13 | 1.50 |
| Zn2–I13 | 2.628 | 1 | 0.374 | 1.13 | 1.50 |
| Zn3–I11 | 2.629 | 1 | 0.374 | 1.13 | 1.50 |
| Zn4–I18 | 2.633 | 1 | 0.372 | 1.13 | 1.50 |
| Zn5–I4 | 2.635 | 1 | 0.369 | 1.13 | 1.50 |
| Zn6–I14 | 2.640 | 1 | 0.367 | 1.14 | 1.50 |
| Cu4–I15 | 2.592 | 1 | 0.375 | 1.11 | 1.48 |
| Cu4–I22 | 2.594 | 1 | 0.374 | 1.12 | 1.48 |
| Cu6–I23 | 2.595 | 1 | 0.373 | 1.12 | 1.48 |
| Cu4–I16 | 2.596 | 1 | 0.371 | 1.12 | 1.48 |
| Cu1–I14 | 2.597 | 1 | 0.371 | 1.12 | 1.48 |
| Cu6–I17 | 2.597 | 1 | 0.371 | 1.12 | 1.48 |
| Cu3–I11 | 2.598 | 1 | 0.370 | 1.12 | 1.48 |
| Cu4–I21 | 2.598 | 1 | 0.370 | 1.12 | 1.48 |
| Cu3–I22 | 2.599 | 1 | 0.370 | 1.12 | 1.48 |
| Cu5–I19 | 2.599 | 1 | 0.370 | 1.12 | 1.48 |
| Cu6–I24 | 2.599 | 1 | 0.369 | 1.12 | 1.48 |
| Cu6–I18 | 2.599 | 1 | 0.370 | 1.12 | 1.48 |
| Cu1–I12 | 2.600 | 1 | 0.369 | 1.12 | 1.48 |
| Cu1–I3 | 2.600 | 1 | 0.369 | 1.12 | 1.48 |
| Cu5–I14 | 2.600 | 1 | 0.370 | 1.12 | 1.48 |
| Cu2–I18 | 2.601 | 1 | 0.369 | 1.12 | 1.48 |
| Cu2–I4 | 2.601 | 1 | 0.368 | 1.12 | 1.48 |
| Cu2–I7 | 2.602 | 1 | 0.367 | 1.12 | 1.48 |
| Cu5–I20 | 2.602 | 1 | 0.367 | 1.12 | 1.48 |
| Cu5–I13 | 2.602 | 1 | 0.367 | 1.12 | 1.48 |
| Cu1–I1 | 2.603 | 1 | 0.365 | 1.12 | 1.48 |
| Cu3–I8 | 2.603 | 1 | 0.365 | 1.12 | 1.48 |
| Cu2–I5 | 2.604 | 1 | 0.366 | 1.12 | 1.48 |
| Cu3–I9 | 2.605 | 1 | 0.366 | 1.12 | 1.48 |
| Ag3–I13 | 2.808 | 1 | 0.318 | 1.29 | 1.52 |
| Ag5–I21 | 2.808 | 1 | 0.318 | 1.29 | 1.52 |
| Ag1–I3 | 2.813 | 1 | 0.315 | 1.29 | 1.52 |
| Ag4–I17 | 2.813 | 1 | 0.315 | 1.29 | 1.52 |
| Ag4–I16 | 2.813 | 1 | 0.315 | 1.29 | 1.52 |
| Ag2–I11 | 2.814 | 1 | 0.314 | 1.29 | 1.52 |
| Ag4–I6 | 2.815 | 1 | 0.314 | 1.29 | 1.52 |
| Ag1–I9 | 2.817 | 1 | 0.313 | 1.30 | 1.52 |
| Ag3–I2 | 2.817 | 1 | 0.312 | 1.30 | 1.52 |
| Ag2–I5 | 2.818 | 1 | 0.312 | 1.30 | 1.52 |
| Ag3–I24 | 2.818 | 1 | 0.312 | 1.30 | 1.52 |
| Ag5–I20 | 2.821 | 1 | 0.310 | 1.30 | 1.52 |
| Ag5–I10 | 2.822 | 1 | 0.309 | 1.30 | 1.52 |
| Ag3–I15 | 2.825 | 1 | 0.308 | 1.30 | 1.53 |
| Ag5–I23 | 2.825 | 1 | 0.308 | 1.30 | 1.53 |
| Ag4–I19 | 2.833 | 1 | 0.303 | 1.30 | 1.53 |
| Ag2–I12 | 2.838 | 1 | 0.300 | 1.31 | 1.53 |
| Ag1–I4 | 2.839 | 1 | 0.300 | 1.31 | 1.53 |
| Ag1–I10 | 2.841 | 1 | 0.298 | 1.31 | 1.53 |
| Ag2–I6 | 2.842 | 1 | 0.297 | 1.31 | 1.53 |
| Na–I7 | 2.964 | 1 | 0.103 | 1.13 | 1.84 |
| Na–I1 | 2.968 | 1 | 0.102 | 1.13 | 1.84 |
| Na–I8 | 2.971 | 1 | 0.101 | 1.13 | 1.84 |
| Na–I2 | 2.972 | 1 | 0.101 | 1.13 | 1.84 |

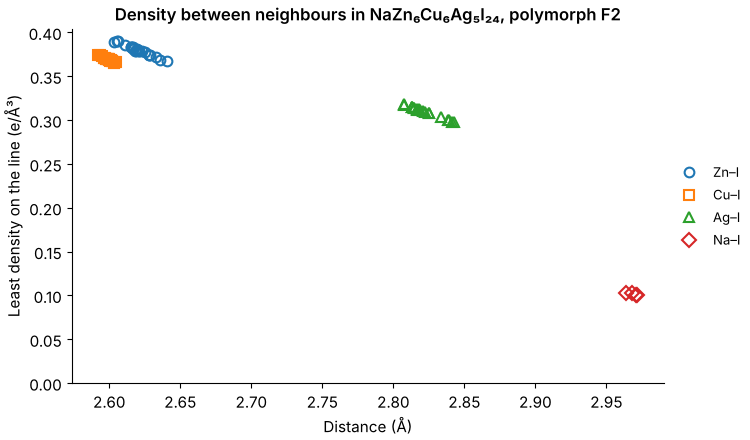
Ordering F2-1 (P1). The least electron density on the straight line between each pair of neighbours, against their distance.

This is the density in e/Å³ along the densest contact of each pair of elements, against the share of the way from the first atom to the second.

| Share | Zn–I, 2.61 Å | Cu–I, 2.59 Å | Ag–I, 2.81 Å | Na–I, 2.96 Å |
| --- | --- | --- | --- | --- |
| 0.15 | 20.5 | 20.4 | 15.8 | 5.43 |
| 0.20 | 6.46 | 6.92 | 8.04 | 1.69 |
| 0.25 | 2.18 | 2.43 | 3.37 | 0.547 |
| 0.30 | 0.911 | 1.01 | 1.42 | 0.205 |
| 0.35 | 0.517 | 0.543 | 0.675 | 0.112 |
| 0.40 | 0.403 | 0.395 | 0.4 | 0.107 |
| 0.45 | 0.396 | 0.379 | 0.321 | 0.141 |
| 0.50 | 0.45 | 0.432 | 0.336 | 0.206 |
| 0.55 | 0.552 | 0.539 | 0.413 | 0.305 |
| 0.60 | 0.714 | 0.711 | 0.556 | 0.454 |
| 0.65 | 0.978 | 0.992 | 0.784 | 0.675 |
| 0.70 | 1.55 | 1.6 | 1.21 | 1.03 |
| 0.75 | 3.4 | 3.5 | 2.41 | 1.92 |
| 0.80 | 10 | 10.2 | 7.06 | 5.42 |
| 0.85 | 27.6 | 27.9 | 22.5 | 18.9 |

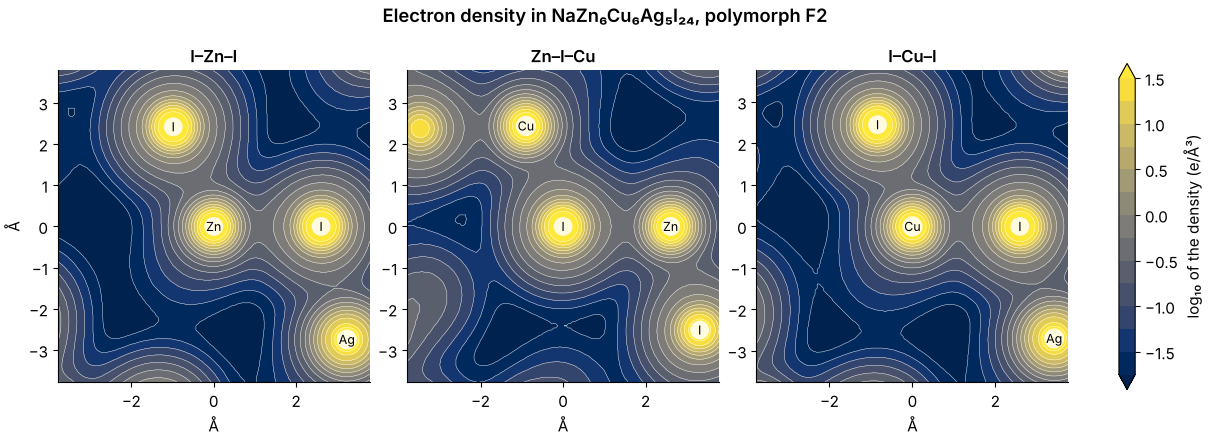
Ordering F2-1 (P1). The density of all electrons in planes through I–Zn–I, Zn–I–Cu and I–Cu–I, with contours a quarter of a decade apart. Atoms within 0.35 Å of a plane are labelled.

The electron localisation function, ELF, is near 1 where electrons pair, 0.5 in a uniform gas, and near 0 between closed shells. It was found from the smooth valence orbitals on a grid of 70×70×72 points, so it is only qualitative near a nucleus, and means nothing inside the cores. These are its values along the same lines.

| Share | Zn–I | Cu–I | Ag–I | Na–I |
| --- | --- | --- | --- | --- |
| 0.25 | 0.13 | 0.16 | 0.54 | 0.27 |
| 0.30 | 0.18 | 0.17 | 0.39 | 0.08 |
| 0.35 | 0.19 | 0.14 | 0.22 | 0.02 |
| 0.40 | 0.24 | 0.17 | 0.14 | 0.09 |
| 0.45 | 0.47 | 0.35 | 0.18 | 0.48 |
| 0.50 | 0.70 | 0.60 | 0.38 | 0.80 |
| 0.55 | 0.82 | 0.78 | 0.66 | 0.88 |
| 0.60 | 0.86 | 0.86 | 0.83 | 0.91 |
| 0.65 | 0.86 | 0.88 | 0.87 | 0.91 |
| 0.70 | 0.84 | 0.87 | 0.88 | 0.90 |
| 0.75 | 0.80 | 0.83 | 0.85 | 0.88 |

| Pair | Mean ELF where the density is least |
| --- | --- |
| Zn–I | 0.35 |
| Cu–I | 0.26 |
| Ag–I | 0.20 |
| Na–I | 0.04 |

Its maxima above 0.6 that lie over 0.45 Å from every nucleus mark bonding pairs, lone pairs, or the closed outer shell of an anion or a cation. One this close to a heavy atom can lie inside its core. In a void with almost no density the function is unreliable. Those over 0.5 Å beyond the nearest atom's covalent radius aren't listed. This is the highest beside each site.

| Nearest site | ELF | Fractional position | Distance (Å) | Next nearest | Its distance (Å) |
| --- | --- | --- | --- | --- | --- |
| I18 | 0.93 | 0.771 0.871 0.583 | 1.00 | Cu2 | 3.08 |
| I22 | 0.93 | 0.114 0.543 0.583 | 0.97 | Zn5 | 2.99 |
| I14 | 0.93 | 0.443 0.214 0.597 | 1.01 | Cu5 | 3.05 |
| I11 | 0.92 | 0.957 0.400 0.153 | 0.99 | Zn3 | 3.08 |
| I21 | 0.92 | 0.886 0.800 0.736 | 0.98 | Cu4 | 3.06 |
| I13 | 0.92 | 0.214 0.457 0.736 | 0.97 | Zn2 | 3.08 |
| I3 | 0.92 | 0.300 0.086 0.167 | 0.99 | Cu1 | 3.05 |
| I24 | 0.92 | 0.043 0.286 0.014 | 0.97 | Zn1 | 3.05 |
| I4 | 0.92 | 0.400 0.943 0.528 | 0.97 | Zn5 | 3.01 |
| I16 | 0.92 | 0.371 0.957 0.014 | 1.02 | Zn2 | 3.08 |
| I12 | 0.92 | 0.071 0.286 0.528 | 1.00 | Cu1 | 3.10 |
| I20 | 0.92 | 0.700 0.614 0.014 | 0.99 | Zn3 | 3.04 |
| I17 | 0.92 | 0.557 0.143 0.736 | 1.00 | Zn3 | 2.97 |
| I5 | 0.92 | 0.529 0.114 0.250 | 0.98 | Zn6 | 3.04 |
| I9 | 0.92 | 0.857 0.771 0.250 | 0.96 | Zn4 | 3.02 |
| I19 | 0.92 | 0.614 0.714 0.639 | 0.98 | Zn5 | 3.02 |
| I15 | 0.92 | 0.286 0.043 0.639 | 1.01 | Zn4 | 3.09 |
| I23 | 0.92 | 0.957 0.386 0.653 | 0.96 | Zn6 | 3.09 |
| I6 | 0.92 | 0.800 0.871 0.083 | 0.93 | Zn1 | 3.01 |
| I1 | 0.92 | 0.171 0.429 0.264 | 0.97 | Cu1 | 3.02 |
| I8 | 0.92 | 0.757 0.614 0.542 | 0.96 | Zn6 | 3.01 |
| I7 | 0.92 | 0.629 0.771 0.153 | 0.99 | I6 | 3.03 |
| I10 | 0.92 | 0.143 0.543 0.097 | 0.97 | Zn2 | 3.04 |
| I2 | 0.92 | 0.457 0.186 0.069 | 0.97 | Zn3 | 3.07 |
| Ag5 | 0.62 | 0.929 0.629 0.861 | 0.52 | I21 | 2.29 |
| Ag3 | 0.62 | 0.214 0.243 0.889 | 0.53 | I24 | 2.29 |
| Ag2 | 0.62 | 0.800 0.171 0.278 | 0.53 | I5 | 2.31 |
| Ag1 | 0.62 | 0.186 0.886 0.250 | 0.53 | I3 | 2.30 |
| Ag4 | 0.62 | 0.586 0.957 0.861 | 0.50 | I17 | 2.32 |

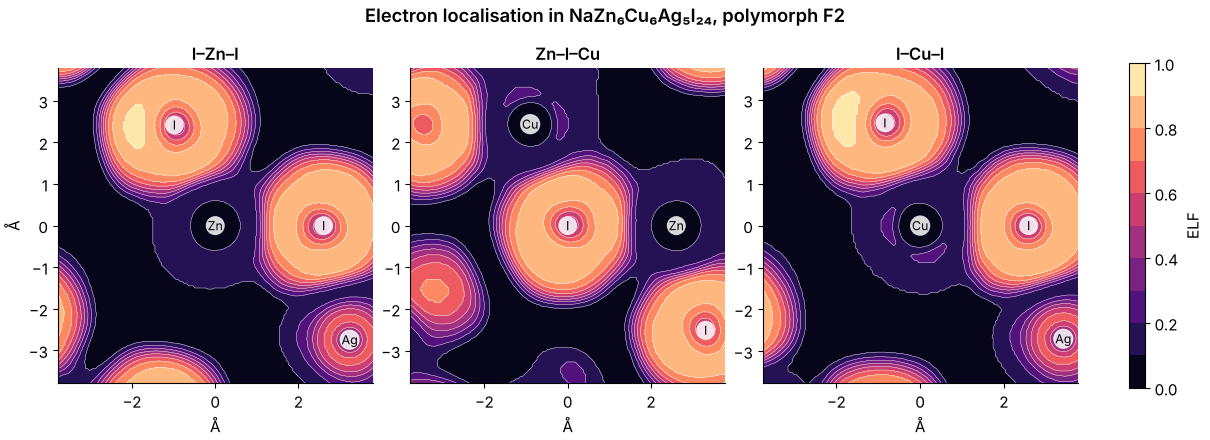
Ordering F2-1 (P1). The electron localisation function of the valence electrons in planes through I–Zn–I, Zn–I–Cu and I–Cu–I. Atoms within 0.35 Å of a plane are labelled, and values inside their cores mean nothing. Any specks or ragged edges where the density is low are numerical noise.

VASP averages an electron's electrostatic energy in the smooth density over a small sphere round each nucleus. Between atoms of one element, a lower energy tends to bind the core electrons more tightly. It isn't a core level, which also feels exchange and correlation, and the true shape of the atom's own shells inside its sphere. So calculated core levels can split by more or less. These are VASP's values in eV, with the atoms in order of atomic number.

```
 average (electrostatic) potential at core
       1 -50.9648       2 -60.3623       3 -60.3689       4 -60.3628       5 -60.3649
       6 -60.3672       7 -60.3698       8 -71.1161       9 -71.1132      10 -71.1155
      11 -71.1306      12 -71.1276      13 -71.1249      14 -95.6471      15 -95.6325
      16 -95.6292      17 -95.6212      18 -95.6269      19 -97.6537      20 -97.6064
      21 -97.8667      22 -97.8109      23 -97.8357      24 -97.7533      25 -97.6664
      26 -97.6405      27 -97.8596      28 -97.7721      29 -97.8437      30 -97.7984
      31 -97.8276      32 -97.8957      33 -97.8076      34 -97.8235      35 -97.8149
      36 -97.9089      37 -97.8175      38 -97.8425      39 -97.8235      40 -97.8752
      41 -97.8055      42 -97.8448
```

| Site | Energy at the core (eV) | Below the element's mean (eV) | Madelung potential of the Bader charges (V) | Of the nominal charges (V) |
| --- | --- | --- | --- | --- |
| Na | -50.965 | 0.00 | -5.04 | -7.31 |
| Zn1 | -71.116 | -0.01 | -5.68 | -14.47 |
| Zn2 | -71.113 | -0.01 | -5.66 | -14.42 |
| Zn3 | -71.115 | -0.01 | -5.68 | -14.43 |
| Zn4 | -71.131 | +0.01 | -5.65 | -14.40 |
| Zn5 | -71.128 | +0.01 | -5.64 | -14.41 |
| Zn6 | -71.125 | 0.00 | -5.67 | -14.42 |
| Cu1 | -60.362 | 0.00 | -3.54 | -9.33 |
| Cu2 | -60.369 | 0.00 | -3.49 | -9.30 |
| Cu3 | -60.363 | 0.00 | -3.54 | -9.31 |
| Cu4 | -60.365 | 0.00 | -3.46 | -9.03 |
| Cu5 | -60.367 | 0.00 | -3.40 | -8.97 |
| Cu6 | -60.370 | 0.00 | -3.42 | -9.01 |
| Ag1 | -95.647 | +0.02 | -2.75 | -7.94 |
| Ag2 | -95.632 | 0.00 | -2.85 | -8.03 |
| Ag3 | -95.629 | 0.00 | -2.70 | -8.09 |
| Ag4 | -95.621 | -0.01 | -2.84 | -8.14 |
| Ag5 | -95.627 | 0.00 | -2.79 | -8.08 |
| I1 | -97.654 | -0.15 | +4.44 | +8.57 |
| I2 | -97.606 | -0.19 | +4.25 | +8.54 |
| I3 | -97.867 | +0.07 | +3.19 | +8.69 |
| I4 | -97.811 | +0.01 | +3.29 | +8.68 |
| I5 | -97.836 | +0.04 | +3.12 | +8.64 |
| I6 | -97.753 | -0.05 | +2.91 | +8.56 |
| I7 | -97.666 | -0.13 | +4.45 | +8.60 |
| I8 | -97.641 | -0.16 | +4.47 | +8.64 |
| I9 | -97.860 | +0.06 | +3.22 | +8.69 |
| I10 | -97.772 | -0.03 | +3.11 | +8.64 |
| I11 | -97.844 | +0.04 | +3.13 | +8.65 |
| I12 | -97.798 | 0.00 | +3.12 | +8.68 |
| I13 | -97.828 | +0.03 | +3.25 | +8.84 |
| I14 | -97.896 | +0.10 | +3.43 | +8.92 |
| I15 | -97.808 | +0.01 | +3.14 | +8.83 |
| I16 | -97.823 | +0.02 | +3.06 | +8.81 |
| I17 | -97.815 | +0.02 | +3.15 | +8.83 |
| I18 | -97.909 | +0.11 | +3.44 | +8.91 |
| I19 | -97.817 | +0.02 | +3.28 | +8.81 |
| I20 | -97.843 | +0.04 | +3.25 | +8.82 |
| I21 | -97.823 | +0.02 | +3.12 | +8.81 |
| I22 | -97.875 | +0.08 | +3.26 | +8.91 |
| I23 | -97.805 | +0.01 | +3.14 | +8.82 |
| I24 | -97.845 | +0.05 | +3.22 | +8.81 |

The Madelung potentials are Ewald sums over point charges at the other nuclei. A higher one binds electrons more tightly, but it leaves out the atom's own charge and the shapes of its neighbours, so it need not follow small shifts. Their energy, E = ½ Σ qV, is -0.90 eV per atom with the Bader charges and -5.78 with the nominal ones.

### Means over the orderings

The weights are scaled to add to one: 0.510, 0.332 and 0.158. The spread is the weighted standard deviation.

| Element | Bader charge (e) | Spread between orderings (e) | Volume (Å³) |
| --- | --- | --- | --- |
| Na | +0.841 | 0.001 | 10.77 |
| Zn | +0.788 | 0.001 | 15.75 |
| Cu | +0.376 | 0.001 | 16.92 |
| Ag | +0.316 | 0.001 | 25.18 |
| I | -0.392 | 0.001 | 43.39 |

| Pair | Distance (Å) | Least density (e/Å³) | Orderings that have it |
| --- | --- | --- | --- |
| Zn–I | 2.623 | 0.378 | F2-51 (P1), F2-199 (P1) and F2-1 (P1) |
| Cu–I | 2.609 | 0.363 | F2-51 (P1), F2-199 (P1) and F2-1 (P1) |
| Ag–I | 2.821 | 0.310 | F2-51 (P1), F2-199 (P1) and F2-1 (P1) |
| Na–I | 2.967 | 0.102 | F2-51 (P1), F2-199 (P1) and F2-1 (P1) |

## Elastic constants of NaZn6Cu6Ag5I24, polymorph F2

The elastic tensor says how hard the crystal is to deform in each way, and so whether it is mechanically stable, how stiff a polycrystal or a film of it would be, and how fast sound travels in it. It is found here by straining the cell a little, relaxing the atoms and reading the stress.

This polymorph has several orderings, and the values are for one of them: F2-51, 42 atoms in P1, standing for 48% of the weight at 300 K.

### The set-up

The calculations are in VASP, with the projector augmented-wave method, plane waves up to 600 eV and r²SCAN+rVV10. The cell has 42 atoms, and its k-mesh is 2×2×2, centred on Γ. There is no spin polarisation or spin–orbit coupling. Every distorted cell keeps that mesh and the same Fourier grids, of which the finer is 288×288×320, so that the errors of the grids cancel between cells. VASP calculates one fixed geometry at a time, which is called a point, and a quasi-Newton optimiser outside it moves the atoms between points, with a first guess at the curvatures that it corrects as it goes. The first point of a run starts from rough orbitals in PBE.

These settings move the minimum a little, so the cell was relaxed again, from where an earlier relaxation had ended, and then the atoms alone. The points' volumes were 1376.81, 1349.45, 1375.40, 1375.40, 1375.40, 1375.40, 1375.40, 1375.40, 1375.40, 1375.40, 1375.40, 1375.40 and 1375.40 Å³. The second is a deliberate change, which tests the stress against the energy. A soft crystal's stress depends strongly on where its atoms sit, so the limit on forces is 3 meV/Å, or 6 after eight points. A relaxation that never meets its limits ends by calculating its best geometry again. VASP's input for the last of these points was:

```
ENCUT = 600
PREC = Normal
LASPH = True
GGA_COMPAT = False
LMAXMIX = 6
LREAL = False
ISIF = 2
ALGO = Normal
EDIFF = 2.1e-06
NELM = 100
NELMIN = 14
NBANDS = 242
ISMEAR = 0
SIGMA = 0.03
NGXF = 288
NGYF = 288
NGZF = 320
NGX = 72
NGY = 72
NGZ = 80
AMIX = 0.4
AMIX_MAG = 0.6
BMIX_MAG = 0.3
AMIN = 0.1
METAGGA = R2SCAN
LUSE_VDW = True
IVDW_NL = 2
BPARAM = 11.95
CPARAM = 0.0093
```

At the first point the electrons settled in these cycles, whose columns are the step, the energy in eV, its change, the change of the band energy, the number of evaluations, and the residuals of the orbitals and of the density:

```
DAV:   1    -0.814913497250E+03   -0.81491E+03   -0.10689E+01  6090   0.173E+01    0.609E+00
DAV:   2    -0.814779340551E+03    0.13416E+00   -0.17025E+00  6450   0.146E+01    0.433E+00
DAV:   3    -0.814791184448E+03   -0.11844E-01   -0.29090E-01  6255   0.445E+00    0.239E+00
DAV:   4    -0.814794372656E+03   -0.31882E-02   -0.10316E-01  6930   0.193E+00    0.464E-01
DAV:   5    -0.814793966509E+03    0.40615E-03   -0.16145E-02  6810   0.128E+00    0.312E-01
DAV:   6    -0.814793867668E+03    0.98840E-04   -0.33757E-03  7005   0.492E-01    0.233E-01
DAV:   7    -0.814793807986E+03    0.59682E-04   -0.10041E-03  6825   0.256E-01    0.102E-01
DAV:   8    -0.814793748708E+03    0.59278E-04   -0.17820E-04  5820   0.126E-01    0.293E-02
DAV:   9    -0.814793768197E+03   -0.19488E-04   -0.58447E-05  6435   0.894E-02    0.215E-02
DAV:  10    -0.814793759773E+03    0.84235E-05   -0.11054E-05  4215   0.297E-02    0.788E-03
DAV:  11    -0.814793758148E+03    0.16251E-05   -0.22343E-06  2820   0.189E-02
```

For each point the next listing has VASP's last cycle, its energy in eV and its stress, and then the largest force. The stress is in kbar, in the order xx, yy, zz, xy, yz, zx, and is positive in compression. Below, stresses are multiplied by −0.1, to be in GPa and positive in tension, and are put in the order xx, yy, zz, yz, xz, xy.

```
point 1
DAV:  11    -0.814793758148E+03    0.16251E-05   -0.22343E-06  2820   0.189E-02
   1 F= -.81479376E+03 E0= -.81479376E+03  d E =-.619901E-69
  in kB      -1.98093    -1.94541    -1.82846    -0.01544    -0.07637    -0.01548
  largest force 36.6 meV/Å
point 2
DAV:  14    -0.814756480307E+03   -0.98182E-06   -0.24181E-06  2775   0.115E-02
   1 F= -.81475648E+03 E0= -.81475648E+03  d E =-.525249E-67
  in kB       2.60543     2.61048     2.78020    -0.05165    -0.06364    -0.03572
  largest force 37.6 meV/Å
point 3
DAV:  15    -0.814794768387E+03   -0.13265E-05   -0.26145E-06  2775   0.204E-02
   1 F= -.81479477E+03 E0= -.81479477E+03  d E =-.162441E-57
  in kB      -1.72535    -1.70859    -1.71673    -0.00350    -0.00415     0.00397
  largest force 6.5 meV/Å
point 4
DAV:   5    -0.814794770655E+03   -0.14581E-07   -0.42213E-07  2400   0.732E-03
   1 F= -.81479477E+03 E0= -.81479477E+03  d E =-.647255E-57
  in kB      -1.75192    -1.73426    -1.74330    -0.00319    -0.00424     0.00316
  largest force 6.4 meV/Å
point 5
DAV:   9    -0.814794776531E+03   -0.14111E-05   -0.10769E-05  4935   0.203E-02
   1 F= -.81479478E+03 E0= -.81479478E+03  d E =-.293613E-56
  in kB      -1.73598    -1.68945    -1.72312     0.00487     0.00028    -0.02649
  largest force 8.4 meV/Å
point 6
DAV:   8    -0.814794761302E+03    0.92230E-07   -0.15902E-05  5865   0.302E-02
   1 F= -.81479476E+03 E0= -.81479476E+03  d E =-.158568E-55
  in kB      -1.67552    -1.59470    -1.62687    -0.01099    -0.01035     0.00189
  largest force 36.5 meV/Å
point 7
DAV:  10    -0.814794759093E+03   -0.93455E-06   -0.12707E-05  5565   0.164E-02
   1 F= -.81479476E+03 E0= -.81479476E+03  d E =-.476724E-55
  in kB      -1.77988    -1.68396    -1.70615    -0.02659    -0.01438     0.02966
  largest force 15.0 meV/Å
point 8
DAV:  14    -0.814794766066E+03   -0.38977E-07   -0.38130E-07  2400   0.653E-03
   1 F= -.81479477E+03 E0= -.81479477E+03  d E =-.444491E-55
  in kB      -1.75802    -1.74283    -1.73356    -0.00565    -0.00863     0.02584
  largest force 11.7 meV/Å
point 9
DAV:  14    -0.814794799761E+03    0.15833E-06   -0.18481E-07  2400   0.540E-03
   1 F= -.81479480E+03 E0= -.81479480E+03  d E =-.104936E-54
  in kB      -1.73268    -1.72340    -1.73176     0.00582     0.00417    -0.01387
  largest force 6.3 meV/Å
point 10
DAV:  14    -0.814794820863E+03   -0.38512E-07   -0.24989E-07  2400   0.425E-03
   1 F= -.81479482E+03 E0= -.81479482E+03  d E =-.164077E-54
  in kB      -1.77167    -1.70127    -1.71817    -0.01335     0.00423     0.00505
  largest force 5.7 meV/Å
point 11
DAV:  14    -0.814794833568E+03   -0.51296E-07   -0.26370E-07  2400   0.454E-03
   1 F= -.81479483E+03 E0= -.81479483E+03  d E =-.173880E-54
  in kB      -1.76340    -1.71174    -1.72338    -0.00611     0.00749    -0.00506
  largest force 3.1 meV/Å
point 12
DAV:  14    -0.814794834046E+03   -0.52096E-08   -0.37996E-07  2400   0.466E-03
   1 F= -.81479483E+03 E0= -.81479483E+03  d E =-.273536E-54
  in kB      -1.75778    -1.71520    -1.72752    -0.00148     0.00550    -0.00775
  largest force 2.4 meV/Å
point 13
DAV:  14    -0.814794834216E+03   -0.29177E-08   -0.18200E-08  2400   0.100E-03
   1 F= -.81479483E+03 E0= -.81479483E+03  d E =-.324025E-54
  in kB      -1.75699    -1.71372    -1.72626    -0.00178     0.00549    -0.00750
  largest force 2.3 meV/Å
```

The last point's cell, and its atoms' positions in Å and forces in eV/Å, follow. The atoms are in the order 1 Na, 6 Cu, 6 Zn, 5 Ag and 24 I.

```
  volume of cell :     1375.40
      direct lattice vectors                 reciprocal lattice vectors
     3.259196332-10.956325380  0.007325597    -0.000009386 -0.091298910 -0.036853464
   -11.415959412 -0.001056836  0.005525570    -0.087611986 -0.026086580 -0.036637892
     3.278422397  4.440416300-11.001298076    -0.000044011 -0.000073897 -0.090941306

 POSITION                                       TOTAL-FORCE (eV/Angst)
 -----------------------------------------------------------------------------------
     -6.51300     -3.56976     -0.02338         0.002103      0.000856     -0.000068
     -4.02466     -5.48423     -6.81707         0.000009     -0.000223     -0.000025
      2.43507     -1.77943     -6.82412        -0.000314      0.000166      0.000107
     -9.75117      2.23333     -5.54266         0.000189     -0.000105      0.000136
     -4.89636     -1.49378     -5.46250        -0.000153      0.000219     -0.000155
      0.05026     -5.08169     -5.52289         0.000105     -0.000310     -0.000176
     -4.03365     -0.28700     -1.48041         0.000213      0.000029      0.000079
     -1.60438     -2.26049     -8.06505        -0.000166      0.000060      0.000118
     -8.08129     -0.59141     -2.90726        -0.000381      0.000048     -0.000149
     -3.21621     -4.29324     -2.89619         0.000078      0.000180     -0.000061
      1.68772     -7.99627     -2.76828        -0.000278     -0.000116      0.000152
     -6.61301      1.45281     -8.08872        -0.000297      0.000380      0.000314
      3.26957     -5.79321     -8.24720         0.000099     -0.000104     -0.000151
     -2.42960      1.85770     -6.77465         0.001309     -0.000366      0.001188
     -4.87417     -6.47866    -10.91882        -0.000201     -0.000084     -0.000039
      1.64380     -2.87015    -10.99060         0.000315     -0.000604      0.000157
     -5.68106     -7.60583     -1.36653        -0.000795      0.000387      0.000275
      0.87699     -4.02774     -1.40379        -0.001166     -0.000113     -0.000219
     -4.07421     -2.95458     -7.46995        -0.000089     -0.000164     -0.000100
     -0.89298     -3.76902    -10.08472        -0.000024      0.000148     -0.000284
     -3.11877     -6.97460     -8.76377        -0.000161     -0.000033      0.000171
     -5.01184      1.04757     -6.04954         0.000225     -0.000293     -0.000446
      0.79925     -6.42974     -7.62213        -0.000169     -0.000067     -0.000286
      0.63574      3.65304    -10.32555        -0.000006      0.000287     -0.000050
     -1.36762      0.22239     -8.80779         0.000025      0.000215      0.000187
      0.06048     -2.53506     -6.04802         0.000012     -0.000147     -0.000064
      2.34646      0.72500     -7.56210        -0.000039     -0.000006     -0.000022
     -5.85438     -0.12092    -10.02771         0.000230      0.000279     -0.000405
      3.38296     -3.22922     -8.78138        -0.000129     -0.000024     -0.000023
     -6.47270     -6.21845     -6.24753        -0.000097     -0.000135     -0.000027
     -5.68832     -5.01994     -2.48850        -0.000013     -0.000003     -0.000151
     -2.34886     -5.83738     -4.83970        -0.000048      0.000015      0.000067
     -4.76136     -9.03732     -3.62103        -0.000146      0.000069      0.000063
     -6.52164     -0.70366     -0.80965         0.000088     -0.000037     -0.000083
     -0.76928     -8.75765     -2.26018         0.000001      0.000071     -0.000077
     -0.63396      1.40769     -4.65912         0.000242     -0.000287      0.000244
     -3.19229     -1.72130     -3.49221        -0.000160      0.000049      0.000006
     -1.81287     -4.57217     -0.70814        -0.000079     -0.000105     -0.000001
      0.90926     -1.33127     -2.23347        -0.000011      0.000286     -0.000376
     -7.33017     -2.20460     -4.83788        -0.000029      0.000005     -0.000016
      1.77494     -5.51218     -3.61274        -0.000117     -0.000033      0.000156
     -8.33334     -8.16246     -0.55806        -0.000175     -0.000393      0.000035
 -----------------------------------------------------------------------------------
    total drift:                               -0.004705     -0.006624     -0.002348
```

This is the unstrained structure of polymorph F2. Reduced by its symmetry, with the conventional cell in Å and degrees and one atom of each site, it is:

```
P1; a 11.416, b 11.431, c 12.308, α 105.7, β 105.5, γ 106.6
Na 0.335 0.673 0.997
Zn 0.505 0.496 0.266
Zn 0.170 0.839 0.735
Zn 0.500 0.501 0.736
Zn 0.838 0.168 0.748
Zn 0.162 0.834 0.264
Zn 0.833 0.167 0.250
Cu 0.255 0.248 0.379
Cu 0.917 0.586 0.379
Cu 0.001 0.000 0.496
Cu 0.332 0.662 0.503
Cu 0.669 0.333 0.497
Cu 0.585 0.919 0.865
Ag 0.587 0.920 0.384
Ag 0.004 0.006 0.006
Ag 0.666 0.333 0.000
Ag 0.254 0.255 0.875
Ag 0.920 0.581 0.872
I 0.292 0.455 0.320
I 0.454 0.284 0.083
I 0.224 0.040 0.202
I 0.367 0.873 0.450
I 0.623 0.132 0.306
I 0.773 0.953 0.061
I 0.563 0.696 0.199
I 0.718 0.546 0.450
I 0.947 0.788 0.312
I 0.117 0.619 0.088
I 0.890 0.382 0.201
I 0.042 0.202 0.431
I 0.280 0.450 0.773
I 0.465 0.289 0.559
I 0.214 0.041 0.670
I 0.381 0.906 0.926
I 0.621 0.117 0.794
I 0.810 0.957 0.576
I 0.547 0.714 0.682
I 0.696 0.556 0.935
I 0.963 0.796 0.797
I 0.123 0.620 0.560
I 0.879 0.364 0.671
I 0.037 0.234 0.948
Na has 4 I at 2.97–2.98 Å; Zn has 4 I at 2.60–2.64 Å; Cu has 4 I at 2.60–2.62 Å; Ag has 4 I at 2.80–2.84 Å.
```

Tensors and directions refer to the frame that has x along a and y in the plane of a and b. In it the conventional cell's vectors, in Å, are:

```
a = 11.4160 0.0011 -0.0055
b = -3.2592 10.9563 -0.0073
c = -3.2784 -4.4404 11.0013
```

### The strained cells

Hooke's law in Voigt's notation is σ = C ε, where the indices 1 to 6 stand for xx, yy, zz, yz, xz and xy, and a shear is the engineering strain, twice the tensor's entry. The symmetry of this cell leaves 21 independent constants. Each strain gives six stresses, and 6 strains fix them all. Each is taken with both signs, and half the difference of the two stresses is used, which cancels the stress at rest and the term of second order. In each run the first point has the atoms carried along by the strain, and the later ones relax them at a fixed cell. The last geometry is calculated again, from its own orbitals, since the stress settles later than the energy. The forces' change between such repeats is their noise, and can take them a little over the limit.

Strain 1 is ε₁ = 1%.

```
point 1
DAV:  11    -0.814765527514E+03   -0.10954E-06   -0.24245E-06  2895   0.178E-02
   1 F= -.81476553E+03 E0= -.81476553E+03  d E =-.502192E-65
  in kB      -8.27532    -3.02517    -4.26931    -0.86137     0.28666     0.23459
  largest force 110.0 meV/Å
point 2
DAV:  14    -0.814778873173E+03    0.22392E-06   -0.12937E-05  4980   0.158E-02
   1 F= -.81477887E+03 E0= -.81477887E+03  d E =-.675755E-55
  in kB      -5.11691    -3.01326    -3.45220    -0.18619     0.13023     0.05660
  largest force 13.4 meV/Å
point 3
DAV:  14    -0.814778530165E+03   -0.59910E-06   -0.51984E-06  3495   0.777E-03
   1 F= -.81477853E+03 E0= -.81477853E+03  d E =-.117647E-51
  in kB      -5.07307    -3.05996    -3.44697    -0.18879     0.13809     0.06348
  largest force 16.0 meV/Å
point 4
DAV:  12    -0.814778888704E+03    0.52848E-06   -0.18301E-05  5250   0.162E-02
   1 F= -.81477889E+03 E0= -.81477889E+03  d E =-.143877E-50
  in kB      -5.18526    -3.02775    -3.45883    -0.20847     0.13085     0.07462
  largest force 7.4 meV/Å
point 5
DAV:  14    -0.814778908121E+03   -0.18958E-06   -0.26434E-07  2400   0.520E-03
   1 F= -.81477891E+03 E0= -.81477891E+03  d E =-.786419E-50
  in kB      -5.30250    -3.02632    -3.46774    -0.24412     0.13371     0.10514
  largest force 10.2 meV/Å
point 6
DAV:  14    -0.814778951780E+03   -0.11356E-06   -0.87868E-07  2400   0.808E-03
   1 F= -.81477895E+03 E0= -.81477895E+03  d E =-.190884E-49
  in kB      -5.26628    -3.01064    -3.46169    -0.23479     0.13162     0.09532
  largest force 15.6 meV/Å
point 7
DAV:  14    -0.814778897745E+03    0.11516E-06   -0.62047E-07  2400   0.632E-03
   1 F= -.81477890E+03 E0= -.81477890E+03  d E =-.394536E-49
  in kB      -5.18599    -3.02439    -3.44494    -0.20955     0.13615     0.07953
  largest force 15.2 meV/Å
point 8
DAV:  14    -0.814778969787E+03   -0.53304E-07   -0.59666E-07  2400   0.514E-03
   1 F= -.81477897E+03 E0= -.81477897E+03  d E =-.678990E-49
  in kB      -5.25760    -3.02322    -3.45459    -0.23318     0.13697     0.09840
  largest force 15.2 meV/Å
point 9
DAV:  14    -0.814778835026E+03   -0.63563E-07   -0.23274E-07  2400   0.496E-03
   1 F= -.81477884E+03 E0= -.81477884E+03  d E =-.553380E-49
  in kB      -5.34420    -3.01771    -3.48354    -0.25199     0.12554     0.11033
  largest force 15.4 meV/Å
point 10
DAV:  14    -0.814778975714E+03    0.75655E-07   -0.19626E-07  2400   0.433E-03
   1 F= -.81477898E+03 E0= -.81477898E+03  d E =-.971074E-49
  in kB      -5.26552    -3.01338    -3.45648    -0.23446     0.13818     0.09415
  largest force 4.2 meV/Å
point 11
DAV:  14    -0.814778975644E+03   -0.80763E-09   -0.15370E-08  2400   0.720E-04
   1 F= -.81477898E+03 E0= -.81477898E+03  d E =-.107868E-48
  in kB      -5.26390    -3.01208    -3.45488    -0.23435     0.13810     0.09440
  largest force 4.5 meV/Å
```

The last point's cell, positions and forces are:

```
  volume of cell :     1389.15
      direct lattice vectors                 reciprocal lattice vectors
     3.291788300-10.956325400  0.007325600    -0.000009293 -0.091298910 -0.036853464
   -11.530119000 -0.001056800  0.005525600    -0.086744541 -0.026086580 -0.036637892
     3.311206600  4.440416300-11.001298100    -0.000043575 -0.000073897 -0.090941306

 POSITION                                       TOTAL-FORCE (eV/Angst)
 -----------------------------------------------------------------------------------
     -6.59208     -3.58252     -0.00864         0.001299      0.001904      0.000379
     -4.06866     -5.48155     -6.81864        -0.000243     -0.000028     -0.000035
      2.45831     -1.78586     -6.82154        -0.000287     -0.000148     -0.000028
     -6.55842     -8.72029     -5.52899        -0.000213     -0.000218      0.000176
     -4.95338     -1.49443     -5.46418        -0.000237      0.000007      0.000012
      0.04646     -5.08636     -5.52198        -0.000611     -0.000010     -0.000018
     -4.07202     -0.28593     -1.48368        -0.000125     -0.000040      0.000079
     -1.61387     -2.26147     -8.06092        -0.000401     -0.000005      0.000342
     -8.15067     -0.59403     -2.90545        -0.000575     -0.000043      0.000141
     -3.24856     -4.29412     -2.89854         0.000038     -0.000040     -0.000064
      1.70829     -7.99342     -2.76519        -0.000117     -0.000455      0.000127
     -6.69073      1.45058     -8.08591        -0.000150     -0.000119     -0.000094
      3.30092     -5.79772     -8.23915         0.000056      0.000068     -0.000046
     -2.46997      1.84021     -6.75845         0.000980      0.000601     -0.001365
     -4.93848     -6.48540    -10.91619         0.000210     -0.000089      0.000372
      1.64652     -2.88044    -10.98497         0.000984      0.000378      0.000520
     -5.74918     -7.61198     -1.36070         0.000067     -0.001782     -0.000080
      0.85203     -4.02541     -1.40516         0.004225      0.001452      0.000813
     -4.09529     -2.94729     -7.47046        -0.000198     -0.000141      0.000139
     -0.90082     -3.76647    -10.08818        -0.000422      0.000168     -0.000169
     -3.16396     -6.97489     -8.76594        -0.000558     -0.000068     -0.000116
     -5.06699      1.04985     -6.05648         0.000436      0.000082     -0.000343
      0.82588     -6.43796     -7.61474        -0.000434      0.000967     -0.000643
      0.64346      3.66271    -10.33108         0.000151      0.000048      0.000010
     -1.38117      0.22550     -8.80223        -0.000287      0.000069      0.000441
      0.07273     -2.53725     -6.05598        -0.000193     -0.000048      0.000191
      2.37842      0.72488     -7.55535        -0.000179     -0.000095      0.000181
     -5.93059     -0.11134    -10.03621        -0.000517      0.000089     -0.000430
      3.40671     -3.23258     -8.78440        -0.000277     -0.000014     -0.000105
     -6.52703     -6.21450     -6.25464        -0.000202     -0.000151      0.000085
     -5.72289     -5.01939     -2.48156        -0.000387      0.000936     -0.000191
     -2.36865     -5.82575     -4.85048        -0.000245     -0.000233      0.000131
     -4.81624     -9.03669     -3.62076        -0.000521      0.000000      0.000528
     -6.56497     -0.71056     -0.82340        -0.000189      0.000211      0.000151
     -0.75438     -8.75225     -2.25718        -0.000186     -0.000237     -0.000160
     -0.63292      1.42187     -4.66388        -0.000340     -0.000427     -0.000154
     -3.23403     -1.72051     -3.49968        -0.000192     -0.000060      0.000058
     -1.83405     -4.57658     -0.71462        -0.000571     -0.000259      0.000275
      0.94667     -1.32285     -2.22840         0.000004     -0.001525     -0.000041
     -7.39691     -2.19990     -4.84604        -0.000173      0.000057      0.000005
      1.77962     -5.50640     -3.60989         0.000307     -0.000815     -0.000980
     -8.40828     -8.16273     -0.56378         0.000273      0.000010     -0.000094
 -----------------------------------------------------------------------------------
    total drift:                                0.002309      0.001074     -0.000719
```

Strain 1 reversed is ε₁ = −1%.

```
point 1
DAV:  12    -0.814765212042E+03   -0.16871E-05   -0.14202E-06  2760   0.107E-02
   1 F= -.81476521E+03 E0= -.81476521E+03  d E =-.203774E-76
  in kB       5.27725    -0.45250     0.88918     0.99363    -0.31252    -0.30384
  largest force 121.7 meV/Å
point 2
DAV:  12    -0.814778153140E+03   -0.66866E-06   -0.72387E-06  4275   0.153E-02
   1 F= -.81477815E+03 E0= -.81477815E+03  d E =-.281039E-66
  in kB       1.89043    -0.60288    -0.12299     0.27785    -0.14594    -0.08906
  largest force 21.8 meV/Å
point 3
DAV:  13    -0.814777306248E+03   -0.14728E-05   -0.14724E-05  4605   0.254E-02
   1 F= -.81477731E+03 E0= -.81477731E+03  d E =-.143863E-61
  in kB       2.10293    -0.36681     0.14196     0.24182    -0.12199    -0.07678
  largest force 38.2 meV/Å
point 4
DAV:  12    -0.814778233112E+03    0.82185E-06   -0.64800E-06  4440   0.143E-02
   1 F= -.81477823E+03 E0= -.81477823E+03  d E =-.842652E-60
  in kB       2.17122    -0.31676     0.19102     0.26129    -0.13089    -0.06960
  largest force 13.7 meV/Å
point 5
DAV:  14    -0.814778048026E+03   -0.21573E-07   -0.53481E-07  2400   0.720E-03
   1 F= -.81477805E+03 E0= -.81477805E+03  d E =-.182540E-58
  in kB       2.13753    -0.28533     0.21407     0.23926    -0.12402    -0.05762
  largest force 13.9 meV/Å
point 6
DAV:  14    -0.814778210971E+03    0.66546E-07   -0.21170E-07  2400   0.495E-03
   1 F= -.81477821E+03 E0= -.81477821E+03  d E =-.347658E-57
  in kB       2.10234    -0.35030     0.15169     0.25105    -0.12820    -0.06641
  largest force 14.6 meV/Å
point 7
DAV:  14    -0.814778258491E+03   -0.79104E-07   -0.44059E-07  2400   0.662E-03
   1 F= -.81477826E+03 E0= -.81477826E+03  d E =-.122049E-56
  in kB       2.08253    -0.32846     0.16279     0.24627    -0.13369    -0.05957
  largest force 8.0 meV/Å
point 8
DAV:  14    -0.814778248317E+03   -0.59525E-07   -0.52066E-07  2400   0.741E-03
   1 F= -.81477825E+03 E0= -.81477825E+03  d E =-.349692E-56
  in kB       2.07311    -0.30392     0.18297     0.24260    -0.13321    -0.05109
  largest force 9.9 meV/Å
point 9
DAV:  14    -0.814778265164E+03   -0.94922E-07   -0.62155E-07  2400   0.690E-03
   1 F= -.81477827E+03 E0= -.81477827E+03  d E =-.783015E-56
  in kB       2.07317    -0.32889     0.15684     0.24852    -0.12573    -0.07172
  largest force 18.4 meV/Å
point 10
DAV:  14    -0.814778283382E+03   -0.53114E-08   -0.37768E-07  2400   0.561E-03
   1 F= -.81477828E+03 E0= -.81477828E+03  d E =-.170402E-55
  in kB       2.06179    -0.32709     0.14924     0.25134    -0.12505    -0.08385
  largest force 13.8 meV/Å
point 11
DAV:  14    -0.814778289671E+03    0.90848E-07   -0.65726E-07  2400   0.798E-03
   1 F= -.81477829E+03 E0= -.81477829E+03  d E =-.207374E-55
  in kB       2.06666    -0.31399     0.16258     0.25084    -0.13009    -0.06989
  largest force 13.3 meV/Å
point 12
DAV:  14    -0.814778299877E+03    0.30232E-07   -0.21546E-06  2640   0.984E-03
   1 F= -.81477830E+03 E0= -.81477830E+03  d E =-.515550E-55
  in kB       2.07400    -0.32622     0.16182     0.25740    -0.13024    -0.07617
  largest force 14.1 meV/Å
point 13
DAV:  14    -0.814778320040E+03   -0.19805E-07   -0.39780E-07  2400   0.676E-03
   1 F= -.81477832E+03 E0= -.81477832E+03  d E =-.784912E-55
  in kB       2.06332    -0.30497     0.12840     0.26391    -0.14270    -0.09423
  largest force 12.6 meV/Å
point 14
DAV:  14    -0.814778331070E+03    0.57509E-07   -0.46326E-07  2400   0.550E-03
   1 F= -.81477833E+03 E0= -.81477833E+03  d E =-.448144E-55
  in kB       2.06368    -0.30625     0.11824     0.26479    -0.15694    -0.07504
  largest force 12.2 meV/Å
point 15
DAV:  14    -0.814778334689E+03   -0.56229E-07   -0.58795E-07  2400   0.697E-03
   1 F= -.81477833E+03 E0= -.81477833E+03  d E =-.569857E-55
  in kB       2.07172    -0.31765     0.14643     0.26157    -0.14540    -0.07166
  largest force 11.4 meV/Å
point 16
DAV:  14    -0.814778346368E+03   -0.51943E-07   -0.24574E-07  2400   0.357E-03
   1 F= -.81477835E+03 E0= -.81477835E+03  d E =-.909431E-55
  in kB       2.06315    -0.30637     0.12436     0.26679    -0.14811    -0.09448
  largest force 8.5 meV/Å
point 17
DAV:  14    -0.814778344264E+03   -0.44507E-07   -0.33046E-07  2400   0.482E-03
   1 F= -.81477834E+03 E0= -.81477834E+03  d E =-.630438E-55
  in kB       2.05164    -0.29652     0.12030     0.25938    -0.15440    -0.07824
  largest force 9.8 meV/Å
point 18
DAV:  14    -0.814778351683E+03   -0.17331E-07   -0.59994E-07  2400   0.627E-03
   1 F= -.81477835E+03 E0= -.81477835E+03  d E =-.663905E-55
  in kB       2.05192    -0.30720     0.13058     0.26043    -0.15386    -0.06932
  largest force 14.7 meV/Å
point 19
DAV:  14    -0.814778258579E+03    0.10436E-06   -0.28767E-07  2400   0.520E-03
   1 F= -.81477826E+03 E0= -.81477826E+03  d E =-.861885E-55
  in kB       2.08568    -0.32618     0.16513     0.24620    -0.13343    -0.05982
  largest force 9.3 meV/Å
point 20
DAV:  14    -0.814778258723E+03   -0.30923E-08   -0.13471E-08  2400   0.734E-04
   1 F= -.81477826E+03 E0= -.81477826E+03  d E =-.872522E-55
  in kB       2.08032    -0.33029     0.16111     0.24594    -0.13361    -0.05955
  largest force 5.9 meV/Å
```

The last point's cell, positions and forces are:

```
  volume of cell :     1361.64
      direct lattice vectors                 reciprocal lattice vectors
     3.226604300-10.956325400  0.007325600    -0.000009481 -0.091298910 -0.036853464
   -11.301799800 -0.001056800  0.005525600    -0.088496956 -0.026086579 -0.036637892
     3.245638200  4.440416300-11.001298100    -0.000044456 -0.000073897 -0.090941306

 POSITION                                       TOTAL-FORCE (eV/Angst)
 -----------------------------------------------------------------------------------
     -6.41468     -3.55206     -0.03085        -0.001663     -0.000122     -0.002273
     -3.98027     -5.48580     -6.81754        -0.000710     -0.000792      0.000491
      2.41266     -1.77312     -6.82780        -0.000416     -0.000507      0.000228
     -9.64933      2.23308     -5.55171        -0.000844     -0.000671      0.000399
     -4.84000     -1.49393     -5.46237        -0.000595     -0.000184      0.000379
      0.05513     -5.07981     -5.52433        -0.000439     -0.000449      0.000452
     -3.99519     -0.28630     -1.47931        -0.000901     -0.000367      0.000451
     -1.59277     -2.26271     -8.06692        -0.000698     -0.000047      0.000501
     -8.01278     -0.58826     -2.91114        -0.001153     -0.000155      0.000335
     -3.18466     -4.29168     -2.89612        -0.000868     -0.000356      0.000626
      1.67015     -7.99613     -2.77006        -0.000942     -0.000274      0.000413
     -6.53305      1.45342     -8.09674        -0.001004     -0.000454      0.000265
      3.23738     -5.78785     -8.25535        -0.000523     -0.000407      0.000464
     -2.39150      1.86740     -6.78341         0.003747      0.004314     -0.001420
     -4.81366     -6.47213    -10.92384         0.003285      0.002371     -0.001076
     -1.61122     -7.30528      0.00297         0.002261      0.000299     -0.001486
     -5.61437     -7.59904     -1.37096         0.001698      0.002455     -0.000789
      0.88703     -4.02823     -1.40248         0.005772     -0.001048     -0.000069
     -4.05252     -2.96108     -7.47050        -0.000456     -0.000443      0.000119
     -0.88801     -3.77538    -10.07965        -0.000080     -0.000365      0.000125
     -3.07704     -6.97436     -8.76314        -0.000072     -0.000071      0.000278
     -4.95973      1.04427     -6.04323        -0.000153      0.000114      0.000182
      0.77481     -6.42763     -7.62634        -0.000995      0.000849     -0.000936
      0.62563      3.64356    -10.32049        -0.000432     -0.000594      0.000033
     -1.34778      0.21686     -8.80439        -0.000253      0.000126     -0.000069
      0.05041     -2.53572     -6.03897        -0.000379      0.000237      0.000009
      2.31789      0.72491     -7.56939        -0.000229     -0.000063     -0.000197
     -5.77152     -0.12385    -10.02775         0.000038     -0.000218     -0.000097
      3.35624     -3.22523     -8.78113        -0.000061     -0.000148      0.000332
     -6.41836     -6.22013     -6.24116        -0.000654     -0.000392      0.000438
     -5.65366     -5.01987     -2.49260        -0.000478      0.000016     -0.000283
     -2.32956     -5.84852     -4.83001        -0.000106     -0.000501      0.000223
     -4.70719     -9.03658     -3.62068        -0.000274     -0.000053      0.000100
     -6.47832     -0.69525     -0.79872        -0.000352      0.000391      0.000433
     -0.78162     -8.76190     -2.26480        -0.000270     -0.000191      0.000161
     -0.63119      1.39629     -4.65213         0.000363     -0.001368      0.000742
     -3.15130     -1.72167     -3.48607        -0.000129      0.000005      0.000167
     -1.79885     -4.57019     -0.69964        -0.000240     -0.000069      0.000262
      0.87181     -1.33847     -2.23870        -0.000483     -0.000148     -0.000088
     -7.26373     -2.21004     -4.83021        -0.000010     -0.000241      0.000267
      1.76751     -5.51524     -3.61212        -0.000066     -0.000311     -0.000148
     -8.25877     -8.16164     -0.54990        -0.000236     -0.000168      0.000057
 -----------------------------------------------------------------------------------
    total drift:                                0.012557      0.000903      0.000426
```

Strain 2 is ε₂ = 1%.

```
point 1
DAV:  11    -0.814763644176E+03    0.96130E-06   -0.25356E-06  2820   0.175E-02
   1 F= -.81476364E+03 E0= -.81476364E+03  d E =-.292817E-76
  in kB      -2.98156    -8.54895    -3.81906     0.14662     0.56583     0.39438
  largest force 107.2 meV/Å
point 2
DAV:  11    -0.814778157958E+03    0.10408E-05   -0.74096E-06  4200   0.141E-02
   1 F= -.81477816E+03 E0= -.81477816E+03  d E =-.643635E-68
  in kB      -3.20301    -5.47552    -3.50825     0.09901     0.17239     0.10711
  largest force 9.3 meV/Å
point 3
DAV:  10    -0.814778112934E+03    0.16055E-05   -0.58342E-06  3735   0.207E-02
   1 F= -.81477811E+03 E0= -.81477811E+03  d E =-.197161E-65
  in kB      -3.05820    -5.42578    -3.39811     0.10527     0.16510     0.10287
  largest force 17.3 meV/Å
point 4
DAV:  11    -0.814778013971E+03   -0.14759E-06   -0.54876E-06  3420   0.138E-02
   1 F= -.81477801E+03 E0= -.81477801E+03  d E =-.306028E-64
  in kB      -3.05343    -5.57381    -3.39707     0.10733     0.20001     0.11116
  largest force 20.1 meV/Å
point 5
DAV:  14    -0.814778162763E+03    0.42361E-06   -0.39530E-07  2400   0.847E-03
   1 F= -.81477816E+03 E0= -.81477816E+03  d E =-.275802E-63
  in kB      -3.02728    -5.41504    -3.36535     0.10444     0.17345     0.10419
  largest force 7.8 meV/Å
point 6
DAV:  14    -0.814778179436E+03   -0.30734E-07   -0.15045E-07  2400   0.354E-03
   1 F= -.81477818E+03 E0= -.81477818E+03  d E =-.163135E-62
  in kB      -3.04354    -5.40577    -3.35463     0.09428     0.18144     0.10555
  largest force 6.4 meV/Å
point 7
DAV:  14    -0.814778181398E+03   -0.70024E-07   -0.22038E-07  2400   0.436E-03
   1 F= -.81477818E+03 E0= -.81477818E+03  d E =-.786449E-62
  in kB      -3.06978    -5.38231    -3.36318     0.08625     0.17693     0.11730
  largest force 5.7 meV/Å
point 8
DAV:  14    -0.814778190676E+03   -0.15374E-07   -0.82076E-08  2400   0.277E-03
   1 F= -.81477819E+03 E0= -.81477819E+03  d E =-.234203E-61
  in kB      -3.05018    -5.39808    -3.36166     0.09183     0.17355     0.11915
  largest force 3.4 meV/Å
point 9
DAV:  14    -0.814778183364E+03   -0.38810E-07   -0.40575E-07  2400   0.572E-03
   1 F= -.81477818E+03 E0= -.81477818E+03  d E =-.869355E-61
  in kB      -3.03684    -5.41586    -3.35525     0.09450     0.17842     0.11584
  largest force 10.4 meV/Å
point 10
DAV:  14    -0.814778190003E+03    0.62348E-07   -0.44083E-07  2400   0.637E-03
   1 F= -.81477819E+03 E0= -.81477819E+03  d E =-.307735E-60
  in kB      -3.04873    -5.40742    -3.35243     0.09035     0.18125     0.11570
  largest force 6.4 meV/Å
point 11
DAV:  14    -0.814778168429E+03   -0.14908E-06   -0.50951E-07  2400   0.591E-03
   1 F= -.81477817E+03 E0= -.81477817E+03  d E =-.118849E-59
  in kB      -3.05346    -5.37506    -3.36153     0.09180     0.16634     0.12486
  largest force 13.1 meV/Å
point 12
DAV:  14    -0.814778188458E+03   -0.11099E-06   -0.50854E-07  2400   0.655E-03
   1 F= -.81477819E+03 E0= -.81477819E+03  d E =-.470709E-59
  in kB      -3.04665    -5.39649    -3.36586     0.09585     0.16759     0.12049
  largest force 10.8 meV/Å
point 13
DAV:  14    -0.814778138869E+03   -0.25037E-07   -0.30718E-07  2400   0.494E-03
   1 F= -.81477814E+03 E0= -.81477814E+03  d E =-.252728E-58
  in kB      -3.04091    -5.42755    -3.33866     0.08756     0.19601     0.10587
  largest force 12.1 meV/Å
point 14
DAV:  14    -0.814778193098E+03   -0.11321E-06   -0.50578E-07  2400   0.574E-03
   1 F= -.81477819E+03 E0= -.81477819E+03  d E =-.123602E-57
  in kB      -3.04787    -5.40143    -3.35380     0.09070     0.18156     0.11425
  largest force 12.4 meV/Å
point 15
DAV:  14    -0.814778146919E+03   -0.10074E-06   -0.31709E-07  2400   0.549E-03
   1 F= -.81477815E+03 E0= -.81477815E+03  d E =-.867380E-57
  in kB      -3.04568    -5.36254    -3.35934     0.09346     0.15283     0.13237
  largest force 9.7 meV/Å
point 16
DAV:  14    -0.814778193426E+03   -0.68969E-07   -0.30038E-07  2400   0.498E-03
   1 F= -.81477819E+03 E0= -.81477819E+03  d E =-.385239E-56
  in kB      -3.04618    -5.39830    -3.35278     0.09109     0.17672     0.11661
  largest force 5.6 meV/Å
point 17
DAV:  14    -0.814778193577E+03   -0.38563E-09   -0.15114E-08  2400   0.869E-04
   1 F= -.81477819E+03 E0= -.81477819E+03  d E =-.258863E-55
  in kB      -3.04984    -5.40160    -3.35608     0.09096     0.17687     0.11646
  largest force 2.7 meV/Å
```

The last point's cell, positions and forces are:

```
  volume of cell :     1389.15
      direct lattice vectors                 reciprocal lattice vectors
     3.259196300-11.065888700  0.007325600    -0.000009386 -0.090394960 -0.036853464
   -11.415959400 -0.001067400  0.005525600    -0.087611986 -0.025828297 -0.036637892
     3.278422400  4.484820500-11.001298100    -0.000044011 -0.000073165 -0.090941306

 POSITION                                       TOTAL-FORCE (eV/Angst)
 -----------------------------------------------------------------------------------
     -6.50428     -3.58049     -0.01551         0.000605     -0.000119      0.000202
     -4.02840     -5.54371     -6.81828         0.000072      0.000128     -0.000191
      2.43585     -1.79951     -6.82562        -0.000029      0.000209     -0.000225
     -9.75034      2.25486     -5.55112         0.000049      0.000185     -0.000068
     -4.89338     -1.51166     -5.46946        -0.000057      0.000126     -0.000023
      0.04982     -5.13157     -5.52457        -0.000138     -0.000003      0.000018
     -4.03196     -0.28268     -1.48305        -0.000043      0.000303     -0.000007
     -1.60892     -2.29578     -8.06418         0.000168      0.000002     -0.000035
     -8.08357     -0.58537     -2.91011        -0.000009     -0.000256     -0.000187
     -3.22072     -4.32628     -2.89401        -0.000118     -0.000060     -0.000011
      1.68575     -8.06965     -2.76655         0.000211      0.000067     -0.000081
     -6.61416      1.45904     -8.09157         0.000033     -0.000341     -0.000167
      3.26688     -5.84401     -8.24675        -0.000159     -0.000032     -0.000103
     -2.42286      1.88795     -6.78960        -0.001037      0.000282     -0.000925
     -4.86888     -6.52094    -10.92437         0.000435     -0.001309      0.000282
     -1.63396     -7.36936     -0.00078         0.000146      0.000677      0.001102
     -5.66888     -7.67011     -1.37954        -0.000550      0.000999     -0.000621
      0.87847     -4.03915     -1.41674        -0.000871     -0.002448      0.000804
     -4.07553     -3.00424     -7.46182        -0.000027     -0.000106     -0.000005
     -0.89051     -3.80113    -10.08719         0.000124      0.000006      0.000012
     -3.13177     -7.06546     -8.75375         0.000096     -0.000029     -0.000041
     -5.00037      1.03427     -6.06112        -0.000073      0.000019      0.000011
      0.79903     -6.49945     -7.61546        -0.000027      0.000050     -0.000012
      0.63877      3.70570    -10.32434         0.000040      0.000102     -0.000037
     -1.37649      0.19603     -8.79311         0.000182      0.000207      0.000121
      0.06413     -2.58101     -6.05064         0.000099      0.000057     -0.000055
      2.34889      0.71524     -7.55213        -0.000017      0.000040     -0.000134
     -5.85595     -0.11366    -10.03695         0.000327      0.000167     -0.000285
      3.37547     -3.27323     -8.77700         0.000074      0.000032     -0.000016
     -6.47382     -6.29848     -6.24929         0.000026      0.000004     -0.000039
     -5.68845     -5.07089     -2.47444        -0.000147      0.000127      0.000198
     -2.35309     -5.88165     -4.83438         0.000080      0.000051      0.000057
     -4.76336     -9.13558     -3.62207         0.000033      0.000083     -0.000023
     -6.52186     -0.70474     -0.81155         0.000066      0.000316     -0.000057
     -0.76542     -8.85512     -2.25261         0.000064      0.000129      0.000118
     -0.63731      1.43826     -4.65840         0.000110      0.000030      0.000008
     -3.20022     -1.74723     -3.48431         0.000047      0.000054      0.000038
     -1.80737     -4.62421     -0.71072         0.000060      0.000068      0.000038
      0.90873     -1.33797     -2.23074         0.000053      0.000086      0.000159
     -7.33029     -2.21326     -4.83206         0.000062      0.000033      0.000053
      1.76365     -5.57734     -3.60204         0.000007      0.000119      0.000092
     -8.32234     -8.24718     -0.56174         0.000037     -0.000058      0.000038
 -----------------------------------------------------------------------------------
    total drift:                                0.003174     -0.001608      0.002414
```

Strain 2 reversed is ε₂ = −1%.

```
point 1
DAV:  12    -0.814763013936E+03   -0.91358E-06   -0.17014E-06  2760   0.138E-02
   1 F= -.81476301E+03 E0= -.81476301E+03  d E =-.406160E-66
  in kB      -0.48554     5.81702     0.51228    -0.17254    -0.65796    -0.45596
  largest force 119.5 meV/Å
point 2
DAV:  12    -0.814777291472E+03   -0.20337E-06   -0.41351E-06  3255   0.149E-02
   1 F= -.81477729E+03 E0= -.81477729E+03  d E =-.451863E-56
  in kB      -0.70216     2.11396    -0.29487    -0.12899    -0.24807    -0.10545
  largest force 8.3 meV/Å
point 3
DAV:  11    -0.814777370972E+03    0.56288E-06   -0.31124E-06  3195   0.188E-02
   1 F= -.81477737E+03 E0= -.81477737E+03  d E =-.410368E-55
  in kB      -0.32385     2.29783     0.08668    -0.13559    -0.17566    -0.12625
  largest force 9.4 meV/Å
point 4
DAV:  10    -0.814777516173E+03    0.61267E-06   -0.18834E-05  5040   0.213E-02
   1 F= -.81477752E+03 E0= -.81477752E+03  d E =-.135113E-54
  in kB      -0.30172     2.31156     0.10174    -0.13565    -0.18413    -0.09826
  largest force 6.4 meV/Å
point 5
DAV:  14    -0.814777486321E+03    0.73720E-07   -0.97450E-07  2400   0.974E-03
   1 F= -.81477749E+03 E0= -.81477749E+03  d E =-.175648E-54
  in kB      -0.35570     2.26614     0.05258    -0.13300    -0.18747    -0.10172
  largest force 16.1 meV/Å
point 6
DAV:  14    -0.814777475439E+03   -0.71304E-07   -0.51872E-07  2400   0.661E-03
   1 F= -.81477748E+03 E0= -.81477748E+03  d E =-.509837E-54
  in kB      -0.36654     2.24300     0.04575    -0.13114    -0.17027    -0.12308
  largest force 11.8 meV/Å
point 7
DAV:  14    -0.814777522235E+03   -0.75757E-07   -0.37703E-07  2400   0.709E-03
   1 F= -.81477752E+03 E0= -.81477752E+03  d E =-.291163E-54
  in kB      -0.35059     2.24535     0.05783    -0.13632    -0.17184    -0.10729
  largest force 10.8 meV/Å
point 8
DAV:  14    -0.814777494340E+03    0.50190E-06   -0.36880E-07  2400   0.860E-03
   1 F= -.81477749E+03 E0= -.81477749E+03  d E =-.830892E-54
  in kB      -0.34558     2.24991     0.06954    -0.13966    -0.17730    -0.08931
  largest force 5.8 meV/Å
point 9
DAV:  14    -0.814777409838E+03    0.76652E-07   -0.21176E-07  2400   0.557E-03
   1 F= -.81477741E+03 E0= -.81477741E+03  d E =-.175089E-53
  in kB      -0.34247     2.20683     0.07502    -0.13385    -0.15185    -0.10843
  largest force 9.1 meV/Å
point 10
DAV:  14    -0.814777502854E+03   -0.51223E-07   -0.49335E-07  2400   0.704E-03
   1 F= -.81477750E+03 E0= -.81477750E+03  d E =-.104401E-53
  in kB      -0.34193     2.24219     0.07549    -0.13564    -0.16417    -0.10506
  largest force 6.9 meV/Å
point 11
DAV:  14    -0.814777450782E+03   -0.21442E-07   -0.78606E-07  2400   0.731E-03
   1 F= -.81477745E+03 E0= -.81477745E+03  d E =-.133283E-53
  in kB      -0.34642     2.22698     0.08482    -0.14814    -0.16203    -0.07985
  largest force 19.4 meV/Å
point 12
DAV:  14    -0.814777498484E+03    0.19005E-07   -0.42802E-07  2400   0.525E-03
   1 F= -.81477750E+03 E0= -.81477750E+03  d E =-.125852E-53
  in kB      -0.33932     2.22454     0.08355    -0.13858    -0.15789    -0.09513
  largest force 10.2 meV/Å
point 13
DAV:  14    -0.814777464667E+03    0.36001E-07   -0.20710E-07  2400   0.508E-03
   1 F= -.81477746E+03 E0= -.81477746E+03  d E =-.694417E-54
  in kB      -0.36089     2.22671     0.03984    -0.12573    -0.17339    -0.11866
  largest force 7.3 meV/Å
point 14
DAV:  14    -0.814777515708E+03   -0.37035E-08   -0.87257E-08  2400   0.277E-03
   1 F= -.81477752E+03 E0= -.81477752E+03  d E =-.666109E-54
  in kB      -0.35624     2.23254     0.05313    -0.13440    -0.17491    -0.09775
  largest force 2.7 meV/Å
point 15
DAV:  14    -0.814777515902E+03   -0.13024E-08   -0.13625E-08  2400   0.772E-04
   1 F= -.81477752E+03 E0= -.81477752E+03  d E =-.668212E-54
  in kB      -0.35278     2.23515     0.05632    -0.13439    -0.17470    -0.09793
  largest force 4.4 meV/Å
```

The last point's cell, positions and forces are:

```
  volume of cell :     1361.64
      direct lattice vectors                 reciprocal lattice vectors
     3.259196300-10.846762100  0.007325600    -0.000009386 -0.092221122 -0.036853464
   -11.415959400 -0.001046200  0.005525600    -0.087611986 -0.026350081 -0.036637892
     3.278422400  4.396012100-11.001298100    -0.000044011 -0.000074643 -0.090941306

 POSITION                                       TOTAL-FORCE (eV/Angst)
 -----------------------------------------------------------------------------------
     -6.50466     -3.56328     -0.02156        -0.000571     -0.000326     -0.001826
     -4.02418     -5.42506     -6.81609         0.000071      0.000006      0.000134
      2.43295     -1.76051     -6.82297         0.000076      0.000008      0.000042
     -9.75060      2.21039     -5.53326        -0.000009      0.000078      0.000190
     -4.90045     -1.47717     -5.45686        -0.000046      0.000018     -0.000150
      0.04941     -5.03674     -5.52088        -0.000102      0.000137      0.000186
     -4.03901     -0.29059     -1.47824         0.000506     -0.000497      0.000391
     -1.59914     -2.22984     -8.06379         0.000106      0.000293      0.000024
     -8.07917     -0.60156     -2.90399         0.000325      0.000586     -0.000021
     -3.21339     -4.25829     -2.89910         0.000288      0.000160     -0.000314
      1.68880     -7.92203     -2.76789        -0.000023      0.000496     -0.000244
     -6.61234      1.44775     -8.08700         0.000137      0.000335      0.000136
      3.27061     -5.74185     -8.24642         0.000194      0.000026      0.000022
     -2.43642      1.82609     -6.75688         0.003306     -0.001621     -0.000385
     -4.87910     -6.43197    -10.91563        -0.000496     -0.000113      0.001355
      1.64613     -2.85589    -10.98173        -0.003725     -0.001982      0.001342
     -5.69039     -7.54026     -1.35536        -0.001650     -0.000052     -0.001395
      0.87055     -4.01191     -1.39307         0.000742     -0.000053     -0.000062
     -4.07361     -2.90510     -7.47960         0.000080      0.000237      0.000050
     -0.89362     -3.73554    -10.08411         0.000037     -0.000182      0.000143
     -3.10825     -6.88253     -8.77427        -0.000168      0.000199     -0.000165
     -5.02353      1.05926     -6.04034        -0.000189      0.000250      0.000176
      0.79823     -6.36215     -7.62986         0.000010      0.000090     -0.000003
      0.63261      3.60525    -10.32846         0.000044     -0.000195      0.000133
     -1.35127      0.24558     -8.81303         0.000110      0.000234      0.000195
      0.05767     -2.49380     -6.04439        -0.000155      0.000153      0.000122
      2.34524      0.73415     -7.57165         0.000029      0.000192      0.000084
     -5.84964     -0.11913    -10.02431         0.000183     -0.000188      0.000185
      3.39087     -3.18490     -8.78626        -0.000144      0.000075     -0.000108
     -6.47342     -6.13958     -6.24520         0.000002      0.000150      0.000161
     -5.68947     -4.96760     -2.50230        -0.000008      0.000407     -0.000326
     -2.34761     -5.79179     -4.84560         0.000009     -0.000153     -0.000061
     -4.75819     -8.94198     -3.61922        -0.000086      0.000189      0.000073
     -6.52300     -0.70684     -0.80685         0.000151      0.000172      0.000068
     -0.77424     -8.65997     -2.26996        -0.000083     -0.000036      0.000240
     -0.63001      1.37948     -4.65822         0.000152      0.000001      0.000015
     -3.18594     -1.69416     -3.50077         0.000348      0.000026     -0.000163
     -1.82069     -4.52008     -0.70618        -0.000040      0.000684     -0.000063
      0.90742     -1.32165     -2.23832         0.000166      0.000063      0.000081
     -7.33057     -2.19679     -4.84506        -0.000033      0.000007     -0.000044
      1.78376     -5.44690     -3.62200         0.000127      0.000041     -0.000174
     -8.34296     -8.07429     -0.55428         0.000332      0.000087     -0.000045
 -----------------------------------------------------------------------------------
    total drift:                                0.004161     -0.008807     -0.000619
```

Strain 3 is ε₃ = 1%.

```
point 1
DAV:  12    -0.814768927287E+03   -0.21672E-06   -0.15503E-06  2760   0.129E-02
   1 F= -.81476893E+03 E0= -.81476893E+03  d E =-.217320E-62
  in kB      -4.19410    -3.80010    -7.40176     0.71170    -0.82470    -0.67504
  largest force 86.6 meV/Å
point 2
DAV:  11    -0.814779930711E+03    0.65427E-06   -0.76312E-06  4035   0.113E-02
   1 F= -.81477993E+03 E0= -.81477993E+03  d E =-.428014E-55
  in kB      -3.51164    -3.35852    -4.97191     0.24050    -0.18865    -0.11109
  largest force 24.3 meV/Å
point 3
DAV:  15    -0.814779299339E+03   -0.46746E-06   -0.73133E-06  4215   0.115E-02
   1 F= -.81477930E+03 E0= -.81477930E+03  d E =-.103294E-51
  in kB      -3.38312    -3.25167    -4.96552     0.27627    -0.24446    -0.09436
  largest force 12.6 meV/Å
point 4
DAV:  13    -0.814779930621E+03    0.12515E-05   -0.90235E-06  4230   0.210E-02
   1 F= -.81477993E+03 E0= -.81477993E+03  d E =-.137820E-50
  in kB      -3.46148    -3.30860    -5.02975     0.26722    -0.22952    -0.13403
  largest force 7.9 meV/Å
point 5
DAV:  14    -0.814779972566E+03    0.13316E-06   -0.26803E-07  2400   0.587E-03
   1 F= -.81477997E+03 E0= -.81477997E+03  d E =-.586715E-50
  in kB      -3.49283    -3.33374    -5.05866     0.26663    -0.23797    -0.11288
  largest force 6.0 meV/Å
point 6
DAV:  14    -0.814779936834E+03   -0.14130E-07   -0.24536E-07  2400   0.490E-03
   1 F= -.81477994E+03 E0= -.81477994E+03  d E =-.188608E-49
  in kB      -3.51415    -3.32590    -5.06825     0.26314    -0.23771    -0.11680
  largest force 8.2 meV/Å
point 7
DAV:  14    -0.814779917985E+03    0.86926E-07   -0.11713E-06  2400   0.794E-03
   1 F= -.81477992E+03 E0= -.81477992E+03  d E =-.457081E-49
  in kB      -3.49985    -3.34435    -5.02965     0.25546    -0.21405    -0.11831
  largest force 18.4 meV/Å
point 8
DAV:  14    -0.814780046942E+03    0.19136E-06   -0.78057E-07  2400   0.937E-03
   1 F= -.81478005E+03 E0= -.81478005E+03  d E =-.378180E-49
  in kB      -3.47867    -3.35258    -5.01164     0.25942    -0.21293    -0.11271
  largest force 14.4 meV/Å
point 9
DAV:  15    -0.814778205888E+03   -0.12964E-05   -0.12285E-05  4950   0.160E-02
   1 F= -.81477821E+03 E0= -.81477821E+03  d E =-.455493E-50
  in kB      -3.27122    -3.21515    -4.81094     0.26308    -0.24364    -0.06268
  largest force 25.1 meV/Å
point 10
DAV:  15    -0.814780052774E+03   -0.12881E-06   -0.16459E-06  2925   0.806E-03
   1 F= -.81478005E+03 E0= -.81478005E+03  d E =-.353014E-49
  in kB      -3.41962    -3.28599    -4.97221     0.26067    -0.22654    -0.10739
  largest force 3.9 meV/Å
point 11
DAV:  14    -0.814780053436E+03   -0.68103E-08   -0.21690E-08  2400   0.118E-03
   1 F= -.81478005E+03 E0= -.81478005E+03  d E =-.373141E-49
  in kB      -3.47563    -3.34165    -5.02665     0.26109    -0.22671    -0.10724
  largest force 6.4 meV/Å
```

The last point's cell, positions and forces are:

```
  volume of cell :     1389.15
      direct lattice vectors                 reciprocal lattice vectors
     3.259196300-10.956325400  0.007398900    -0.000009386 -0.091298910 -0.036488578
   -11.415959400 -0.001056800  0.005580900    -0.087611986 -0.026086580 -0.036275141
     3.278422400  4.440416300-11.111311100    -0.000044011 -0.000073897 -0.090040897

 POSITION                                       TOTAL-FORCE (eV/Angst)
 -----------------------------------------------------------------------------------
     -6.49530     -3.59155     -0.02910         0.000754      0.002950      0.001748
     -4.02609     -5.48043     -6.88127        -0.000063      0.000087      0.000060
      2.44405     -1.78321     -6.88986        -0.000050      0.000374     -0.000061
     -9.74603      2.23315     -5.59147        -0.000137     -0.000014     -0.000470
     -4.89110     -1.49104     -5.51167        -0.000115     -0.000346     -0.000099
      0.05415     -5.08384     -5.57591        -0.000227      0.000503      0.000020
     -4.03673     -0.29099     -1.49398        -0.000108     -0.000132      0.000016
     -1.59615     -2.26149     -8.14654        -0.000044     -0.000313     -0.000451
     -8.08291     -0.60052     -2.94437        -0.000143     -0.000041      0.000228
     -3.21860     -4.29948     -2.93360        -0.000601     -0.000926     -0.000039
      1.68728     -7.99625     -2.79858        -0.000160      0.000748     -0.000008
     -6.60940      1.45666     -8.16876        -0.000120      0.000014      0.000071
      3.27236     -5.79374     -8.33195         0.000106      0.000014     -0.000220
     -2.41936      1.85547     -6.83731         0.001559     -0.002629      0.000887
     -4.86431     -6.47937    -11.02530         0.001223     -0.003304     -0.004107
      1.65882     -2.88400    -11.09445        -0.001975      0.003141     -0.000507
     -5.66545     -7.62160     -1.38166         0.001044      0.001906      0.001748
      0.87004     -4.02309     -1.41291         0.003977     -0.005058     -0.000079
     -4.06775     -2.94629     -7.52994        -0.000160      0.000067     -0.000218
     -0.89440     -3.76047    -10.18471        -0.000039      0.000191     -0.000006
     -3.13261     -6.96539     -8.84253         0.000055      0.000022      0.000209
     -5.01095      1.04925     -6.12249        -0.000424     -0.000140     -0.000061
      0.80363     -6.42677     -7.68308        -0.000111      0.000374     -0.000158
      0.63024      3.67007    -10.43320        -0.000207      0.000019      0.000101
     -1.36954      0.22648     -8.88557        -0.000233      0.000444      0.000488
      0.06297     -2.53667     -6.12055        -0.000260      0.000359     -0.000067
      2.35239      0.72718     -7.61793        -0.000260      0.000060     -0.000057
     -5.86354     -0.09798    -10.13309        -0.000851     -0.000056     -0.000337
      3.38061     -3.22474     -8.86351         0.000375     -0.000174      0.000164
     -6.47765     -6.21944     -6.31910        -0.000170      0.000107     -0.000042
     -5.69051     -5.03318     -2.51853        -0.000276      0.000018      0.000374
     -2.35429     -5.82920     -4.89562        -0.000199      0.000036      0.000273
     -4.76595     -9.04234     -3.65665         0.000346     -0.000075     -0.000427
     -6.52950     -0.71724     -0.83726        -0.000198      0.000045     -0.000061
     -0.77011     -8.75866     -2.27465         0.000231     -0.000009     -0.000264
     -0.63726      1.41798     -4.70444        -0.000249      0.000372     -0.000040
     -3.20439     -1.72170     -3.52056         0.000023     -0.000151      0.000125
     -1.82464     -4.58451     -0.73530        -0.000816     -0.000246      0.000276
      0.90484     -1.32555     -2.25048        -0.000658      0.000996      0.000304
     -7.33133     -2.20194     -4.88974        -0.000087     -0.000101      0.000076
      1.75585     -5.50665     -3.63895        -0.000276      0.000400      0.000489
     -8.33198     -8.16180     -0.58454        -0.000477      0.000467      0.000123
 -----------------------------------------------------------------------------------
    total drift:                               -0.006435     -0.000508     -0.000178
```

Strain 3 reversed is ε₃ = −1%.

```
point 1
DAV:  12    -0.814769069304E+03   -0.19219E-05   -0.14513E-06  2760   0.923E-03
   1 F= -.81476907E+03 E0= -.81476907E+03  d E =-.431121E-80
  in kB       0.89068     0.53626     4.40197    -0.79663     0.95845     0.75934
  largest force 94.7 meV/Å
point 2
DAV:  11    -0.814779512134E+03    0.11429E-06   -0.18711E-05  4545   0.157E-02
   1 F= -.81477951E+03 E0= -.81477951E+03  d E =-.146384E-63
  in kB      -0.27344    -0.34273     1.40231    -0.29245     0.24735     0.15791
  largest force 14.3 meV/Å
point 3
DAV:  13    -0.814779190964E+03    0.13112E-05   -0.94216E-06  4260   0.212E-02
   1 F= -.81477919E+03 E0= -.81477919E+03  d E =-.699619E-61
  in kB       0.07170    -0.01431     1.77188    -0.28532     0.28715     0.09521
  largest force 13.5 meV/Å
point 4
DAV:  11    -0.814779648669E+03    0.81425E-06   -0.51502E-06  3855   0.206E-02
   1 F= -.81477965E+03 E0= -.81477965E+03  d E =-.198457E-60
  in kB       0.13031     0.07235     1.81909    -0.28244     0.25549     0.13662
  largest force 5.9 meV/Å
point 5
DAV:  14    -0.814779564582E+03   -0.83761E-07   -0.31732E-07  2400   0.596E-03
   1 F= -.81477956E+03 E0= -.81477956E+03  d E =-.255363E-59
  in kB       0.14292     0.08185     1.77639    -0.26850     0.25073     0.09988
  largest force 6.2 meV/Å
point 6
DAV:  14    -0.814779630510E+03    0.81054E-08   -0.50220E-07  2400   0.569E-03
   1 F= -.81477963E+03 E0= -.81477963E+03  d E =-.387004E-59
  in kB       0.12908     0.07562     1.76497    -0.26839     0.25852     0.08825
  largest force 6.3 meV/Å
point 7
DAV:  14    -0.814779612948E+03   -0.40163E-07   -0.65150E-07  2400   0.745E-03
   1 F= -.81477961E+03 E0= -.81477961E+03  d E =-.824305E-59
  in kB       0.11462     0.07568     1.77058    -0.27595     0.25921     0.10358
  largest force 16.0 meV/Å
point 8
DAV:  14    -0.814779611497E+03    0.13215E-06   -0.22916E-07  2400   0.474E-03
   1 F= -.81477961E+03 E0= -.81477961E+03  d E =-.713971E-59
  in kB       0.12654     0.07381     1.76420    -0.27144     0.24932     0.10401
  largest force 9.9 meV/Å
point 9
DAV:  14    -0.814779662243E+03    0.16161E-06   -0.23772E-07  2400   0.582E-03
   1 F= -.81477966E+03 E0= -.81477966E+03  d E =-.827127E-59
  in kB       0.13926     0.06241     1.76722    -0.26316     0.25509     0.09578
  largest force 4.5 meV/Å
point 10
DAV:  14    -0.814779662333E+03   -0.13606E-08   -0.11257E-08  2400   0.761E-04
   1 F= -.81477966E+03 E0= -.81477966E+03  d E =-.978403E-59
  in kB       0.12855     0.05257     1.75680    -0.26341     0.25517     0.09589
  largest force 3.6 meV/Å
```

The last point's cell, positions and forces are:

```
  volume of cell :     1361.64
      direct lattice vectors                 reciprocal lattice vectors
     3.259196300-10.956325400  0.007252300    -0.000009386 -0.091298910 -0.037225721
   -11.415959400 -0.001056800  0.005470300    -0.087611986 -0.026086580 -0.037007972
     3.278422400  4.440416300-10.891285100    -0.000044011 -0.000073897 -0.091859905

 POSITION                                       TOTAL-FORCE (eV/Angst)
 -----------------------------------------------------------------------------------
     -6.53957     -3.54650     -0.01272         0.000493      0.001663     -0.002197
     -4.02218     -5.48890     -6.75161        -0.000152     -0.000267      0.000089
      2.42675     -1.77708     -6.75925        -0.000053     -0.000326      0.000339
     -9.75497      2.23403     -5.49264        -0.000257     -0.000142      0.000177
     -4.90036     -1.49699     -5.41414         0.000013     -0.000030      0.000363
      0.04621     -5.07963     -5.46817        -0.000001     -0.000326      0.000021
     -4.02760     -0.28294     -1.46841        -0.000042     -0.000338      0.000283
     -1.61159     -2.25913     -7.98528         0.000127     -0.000479      0.000099
     -8.07827     -0.58416     -2.87336         0.000097      0.000236      0.000056
     -3.21516     -4.28555     -2.85720        -0.000306     -0.000248      0.000374
      1.68860     -7.99377     -2.74036        -0.000010     -0.000182      0.000179
     -6.61877      1.44874     -8.01028         0.000267     -0.000311      0.000117
      3.26771     -5.79443     -8.16172        -0.000093     -0.000186      0.000190
     -2.43750      1.86107     -6.71088        -0.000923     -0.002014     -0.002280
     -4.88471     -6.47067    -10.80790        -0.000014     -0.000935      0.000980
     -1.64709     -7.30416      0.00606        -0.001811      0.001667     -0.000293
     -5.69534     -7.59408     -1.35522        -0.000230      0.002482     -0.001267
      0.87132     -4.02531     -1.39584         0.002593      0.001539     -0.001945
     -4.07879     -2.96404     -7.40969        -0.000101     -0.000120      0.000272
     -0.89197     -3.77846     -9.98590         0.000051     -0.000307      0.000052
     -3.10423     -6.98408     -8.68425         0.000063     -0.000230      0.000405
     -5.01137      1.04433     -5.98050        -0.000005     -0.000092      0.000043
      0.79592     -6.43235     -7.55941        -0.000258     -0.000159     -0.000058
      0.64234      3.63564    -10.21785         0.000066     -0.000054      0.000386
     -1.36775      0.21873     -8.73099         0.000487     -0.000189      0.000049
      0.05879     -2.53400     -5.97712        -0.000001     -0.000124      0.000152
      2.33996      0.72197     -7.50417        -0.000072     -0.000130      0.000102
     -5.85302     -0.14403     -9.92510         0.000173      0.000049     -0.000012
      3.38726     -3.23566     -8.69877        -0.000133     -0.000034      0.000285
     -6.46669     -6.21758     -6.17482        -0.000040     -0.000103      0.000161
     -5.68638     -5.00584     -2.45361        -0.000145      0.000117      0.000728
     -2.34361     -5.84506     -4.78176        -0.000102     -0.000128      0.000186
     -4.75326     -9.03349     -3.58709         0.000053     -0.000007      0.000086
     -6.51076     -0.69134     -0.78605        -0.000057      0.000316      0.000458
     -0.76653     -8.75705     -2.24680         0.000086     -0.000264      0.000165
     -0.62934      1.39800     -4.61332        -0.000070     -0.000132      0.000269
     -3.17791     -1.72106     -3.46515         0.000055     -0.000127      0.000213
     -1.80533     -4.56503     -0.67901         0.000038      0.000180      0.000150
      0.91479     -1.33168     -2.21393        -0.000144      0.000068      0.000196
     -7.32763     -2.20937     -4.78744         0.000082     -0.000046      0.000343
      1.79271     -5.51422     -3.58386         0.000229     -0.000159     -0.000062
     -8.33369     -8.16017     -0.53407         0.000047     -0.000126      0.000147
 -----------------------------------------------------------------------------------
    total drift:                                0.000169     -0.001219      0.000385
```

Strain 4 is ε₄ = 1.5%.

```
point 1
DAV:  11    -0.814773921481E+03   -0.23598E-06   -0.19690E-06  2790   0.192E-02
   1 F= -.81477392E+03 E0= -.81477392E+03  d E =-.265814E-70
  in kB      -1.30043    -0.71167    -2.99688     0.60190    -3.10686     1.11873
  largest force 83.7 meV/Å
point 2
DAV:  14    -0.814784515071E+03    0.93273E-06   -0.14481E-05  5280   0.278E-02
   1 F= -.81478452E+03 E0= -.81478452E+03  d E =-.105417E-58
  in kB      -1.63152    -1.38766    -2.07435     0.07050    -1.35730     0.32441
  largest force 20.9 meV/Å
point 3
DAV:  10    -0.814784782144E+03    0.76463E-07   -0.33643E-06  3195   0.149E-02
   1 F= -.81478478E+03 E0= -.81478478E+03  d E =-.396966E-57
  in kB      -1.57743    -1.46619    -2.12166     0.10264    -1.42834     0.36180
  largest force 19.3 meV/Å
point 4
DAV:  11    -0.814784678027E+03   -0.27903E-06   -0.46608E-06  3375   0.152E-02
   1 F= -.81478468E+03 E0= -.81478468E+03  d E =-.594918E-56
  in kB      -1.54485    -1.42060    -2.07752     0.08964    -1.46247     0.39778
  largest force 27.0 meV/Å
point 5
DAV:  14    -0.814784695606E+03    0.82837E-07   -0.76882E-07  2400   0.819E-03
   1 F= -.81478470E+03 E0= -.81478470E+03  d E =-.289471E-55
  in kB      -1.58611    -1.41434    -2.07027     0.08081    -1.44090     0.39926
  largest force 17.9 meV/Å
point 6
DAV:  14    -0.814784638758E+03    0.43459E-06   -0.13025E-06  2400   0.133E-02
   1 F= -.81478464E+03 E0= -.81478464E+03  d E =-.444068E-55
  in kB      -1.52120    -1.40857    -2.00519     0.07866    -1.38829     0.40186
  largest force 6.5 meV/Å
point 7
DAV:  14    -0.814784779524E+03    0.22208E-06   -0.73954E-07  2400   0.118E-02
   1 F= -.81478478E+03 E0= -.81478478E+03  d E =-.589166E-55
  in kB      -1.51308    -1.38231    -2.00231     0.08099    -1.41169     0.38732
  largest force 10.5 meV/Å
point 8
DAV:  14    -0.814784865809E+03   -0.13388E-08   -0.18363E-07  2400   0.289E-03
   1 F= -.81478487E+03 E0= -.81478487E+03  d E =-.752498E-55
  in kB      -1.56274    -1.43420    -2.05862     0.08079    -1.40401     0.38181
  largest force 6.4 meV/Å
point 9
DAV:  14    -0.814784880122E+03   -0.73764E-07   -0.15471E-07  2400   0.443E-03
   1 F= -.81478488E+03 E0= -.81478488E+03  d E =-.177149E-54
  in kB      -1.54937    -1.42735    -2.08188     0.09766    -1.42660     0.38132
  largest force 12.9 meV/Å
point 10
DAV:  14    -0.814784903622E+03   -0.21711E-07   -0.56121E-07  2400   0.544E-03
   1 F= -.81478490E+03 E0= -.81478490E+03  d E =-.445006E-54
  in kB      -1.53605    -1.42717    -2.07878     0.10024    -1.43248     0.38031
  largest force 10.6 meV/Å
point 11
DAV:  14    -0.814784829127E+03    0.14460E-06   -0.41796E-07  2400   0.733E-03
   1 F= -.81478483E+03 E0= -.81478483E+03  d E =-.739596E-54
  in kB      -1.55020    -1.44406    -2.06965     0.09082    -1.42119     0.39282
  largest force 16.5 meV/Å
point 12
DAV:  14    -0.814784504705E+03   -0.50992E-06   -0.74485E-07  2400   0.145E-02
   1 F= -.81478450E+03 E0= -.81478450E+03  d E =-.599042E-54
  in kB      -1.53833    -1.50105    -2.04557     0.08576    -1.37272     0.36970
  largest force 18.8 meV/Å
point 13
DAV:  14    -0.814784854949E+03   -0.22274E-06   -0.50977E-07  2400   0.966E-03
   1 F= -.81478485E+03 E0= -.81478485E+03  d E =-.515493E-53
  in kB      -1.53889    -1.44736    -2.05555     0.08899    -1.40352     0.37948
  largest force 3.6 meV/Å
point 14
DAV:  14    -0.814784854995E+03    0.23429E-08   -0.20384E-08  2400   0.105E-03
   1 F= -.81478485E+03 E0= -.81478485E+03  d E =-.159435E-52
  in kB      -1.54703    -1.45615    -2.06381     0.08904    -1.40281     0.37944
  largest force 8.1 meV/Å
```

The last point's cell, positions and forces are:

```
  volume of cell :     1375.32
      direct lattice vectors                 reciprocal lattice vectors
     3.259196300-10.956270500 -0.074846800    -0.000009386 -0.091027629 -0.036170756
   -11.415959400 -0.001015400  0.005517700    -0.087611986 -0.025813248 -0.036444293
     3.278422400  4.357906600-10.967995000    -0.000044011  0.000608197 -0.090945868

 POSITION                                       TOTAL-FORCE (eV/Angst)
 -----------------------------------------------------------------------------------
     -6.50510     -3.60660     -0.07829        -0.001633     -0.001765      0.001640
     -4.02341     -5.52919     -6.85929         0.000363      0.000012     -0.000082
      2.43469     -1.82619     -6.83923        -0.000065      0.000187      0.000023
     -9.74889      2.18640     -5.52820         0.000033     -0.000385     -0.000031
     -4.89592     -1.53346     -5.47377        -0.000123      0.000116      0.000004
      0.05310     -5.12527     -5.56789         0.000024     -0.000124     -0.000092
     -4.04191     -0.31180     -1.47972        -0.000252     -0.000024     -0.000069
     -1.60346     -2.30935     -8.08846        -0.000182      0.000460      0.000451
     -8.07826     -0.62835     -2.90564         0.000156     -0.000176      0.000207
     -3.21162     -4.32010     -2.93410        -0.000096      0.000023      0.000525
      1.68858     -8.02455     -2.82917         0.000232      0.000011      0.000037
     -6.61288      1.41097     -8.08126        -0.000112      0.000244      0.000231
      3.27050     -5.84726     -8.29603         0.000258     -0.000242      0.000276
     -2.42412      1.79686     -6.76305        -0.000247      0.000325     -0.002630
     -4.86798     -6.57372    -10.98541        -0.000119      0.001064      0.001863
     -1.62595     -7.33182     -0.05546         0.000191      0.002959     -0.001512
     -5.68688     -7.65077     -1.43552        -0.002228     -0.001450     -0.002056
      0.87278     -4.07965     -1.44543         0.000246      0.007666      0.002475
     -4.07501     -2.99144     -7.48429         0.000229     -0.000211      0.000054
     -0.89649     -3.82840    -10.10443         0.000180     -0.000579      0.000233
     -3.11921     -7.01239     -8.81235         0.000156     -0.000168     -0.000383
     -5.01324      1.01055     -6.04111        -0.000160     -0.000089      0.000113
      0.80133     -6.47817     -7.66150         0.000377     -0.000195     -0.000202
      0.63563      3.58641    -10.28578         0.000101     -0.000500     -0.000335
     -1.36573      0.17989     -8.80832         0.000176     -0.000226      0.000107
      0.05799     -2.57530     -6.06748         0.000186      0.000026     -0.000050
      2.34554      0.68554     -7.55338         0.000062     -0.000318     -0.000143
     -5.85706     -0.17136    -10.01645        -0.000812     -0.000943      0.000159
      3.38034     -3.27656     -8.79985         0.000457     -0.000304      0.000106
     -6.47181     -6.26204     -6.29532         0.000289     -0.000237     -0.000080
     -5.68347     -5.05424     -2.54158        -0.000440      0.000439      0.001423
     -2.34750     -5.86805     -4.87747         0.000418     -0.000314     -0.000338
     -4.75863     -9.07034     -3.68858        -0.000053     -0.000327      0.000126
     -6.52769     -0.72200     -0.79842         0.000158      0.000164     -0.000032
     -0.77310     -8.77588     -2.32738         0.000132     -0.000268     -0.000167
     -0.63471      1.37628     -4.63647         0.000195     -0.000479     -0.000395
     -3.19748     -1.74057     -3.49719         0.000273     -0.000470     -0.000045
     -1.81823     -4.58258     -0.73877         0.000290     -0.001086     -0.000178
      0.90994     -1.36187     -2.23536         0.000316     -0.001316      0.000099
     -7.33289     -2.23528     -4.84602         0.000234     -0.000392     -0.000287
      1.78082     -5.53696     -3.65841         0.000588     -0.000854     -0.000904
     -8.34166     -8.16425     -0.61192         0.000200     -0.000250     -0.000141
 -----------------------------------------------------------------------------------
    total drift:                               -0.004839      0.001459      0.002132
```

Strain 4 reversed is ε₄ = −1.5%.

```
point 1
DAV:  12    -0.814774160816E+03   -0.45515E-06   -0.13153E-06  2760   0.116E-02
   1 F= -.81477416E+03 E0= -.81477416E+03  d E =-.646580E-71
  in kB      -2.16659    -2.51739    -0.30044    -0.66982     3.16250    -1.15971
  largest force 89.2 meV/Å
point 2
DAV:  12    -0.814785166795E+03   -0.34202E-06   -0.14456E-06  2835   0.854E-03
   1 F= -.81478517E+03 E0= -.81478517E+03  d E =-.819964E-64
  in kB      -2.15642    -2.08390    -1.49547    -0.17381     1.48731    -0.39075
  largest force 16.9 meV/Å
point 3
DAV:  13    -0.814784767996E+03   -0.69992E-06   -0.57728E-06  3360   0.127E-02
   1 F= -.81478477E+03 E0= -.81478477E+03  d E =-.306349E-63
  in kB      -1.89859    -1.99413    -1.39179    -0.11389     1.47277    -0.41784
  largest force 12.5 meV/Å
point 4
DAV:  12    -0.814785220616E+03   -0.37462E-06   -0.47881E-06  3555   0.187E-02
   1 F= -.81478522E+03 E0= -.81478522E+03  d E =-.555308E-62
  in kB      -1.94668    -1.95783    -1.36655    -0.14999     1.46578    -0.37654
  largest force 26.3 meV/Å
point 5
DAV:  14    -0.814785286180E+03    0.26586E-07   -0.27049E-07  2400   0.414E-03
   1 F= -.81478529E+03 E0= -.81478529E+03  d E =-.151845E-61
  in kB      -1.90837    -1.94025    -1.40701    -0.12198     1.41533    -0.36842
  largest force 7.4 meV/Å
point 6
DAV:  14    -0.814785323591E+03   -0.59932E-07   -0.39199E-07  2400   0.522E-03
   1 F= -.81478532E+03 E0= -.81478532E+03  d E =-.357387E-61
  in kB      -1.95408    -1.93133    -1.38850    -0.13237     1.41966    -0.36068
  largest force 10.3 meV/Å
point 7
DAV:  14    -0.814785318986E+03   -0.82582E-07   -0.38552E-07  2400   0.517E-03
   1 F= -.81478532E+03 E0= -.81478532E+03  d E =-.741643E-61
  in kB      -1.95465    -1.95536    -1.38539    -0.14130     1.44389    -0.37288
  largest force 10.0 meV/Å
point 8
DAV:  14    -0.814785333001E+03   -0.71152E-07   -0.78263E-07  2400   0.696E-03
   1 F= -.81478533E+03 E0= -.81478533E+03  d E =-.154543E-60
  in kB      -1.92806    -1.95948    -1.39259    -0.12678     1.43610    -0.38230
  largest force 16.3 meV/Å
point 9
DAV:  14    -0.814785330128E+03   -0.29868E-07   -0.25410E-07  2400   0.564E-03
   1 F= -.81478533E+03 E0= -.81478533E+03  d E =-.257157E-60
  in kB      -1.92613    -1.95184    -1.38297    -0.12667     1.42793    -0.37468
  largest force 7.4 meV/Å
point 10
DAV:  14    -0.814785340794E+03   -0.27059E-07   -0.51243E-07  2400   0.589E-03
   1 F= -.81478534E+03 E0= -.81478534E+03  d E =-.396481E-60
  in kB      -1.94556    -1.95270    -1.37424    -0.13893     1.43933    -0.36970
  largest force 11.3 meV/Å
point 11
DAV:  14    -0.814785336827E+03    0.49142E-07   -0.56204E-07  2400   0.749E-03
   1 F= -.81478534E+03 E0= -.81478534E+03  d E =-.552271E-60
  in kB      -1.94931    -1.94841    -1.37701    -0.13962     1.43851    -0.37114
  largest force 12.4 meV/Å
point 12
DAV:  14    -0.814785323704E+03    0.16198E-06   -0.17173E-07  2400   0.435E-03
   1 F= -.81478532E+03 E0= -.81478532E+03  d E =-.132008E-59
  in kB      -1.92437    -1.96321    -1.37938    -0.12787     1.42783    -0.37648
  largest force 6.5 meV/Å
point 13
DAV:  14    -0.814785344464E+03   -0.11079E-06   -0.51830E-07  2400   0.710E-03
   1 F= -.81478534E+03 E0= -.81478534E+03  d E =-.134787E-59
  in kB      -1.93933    -1.95751    -1.38068    -0.13317     1.43224    -0.36975
  largest force 9.4 meV/Å
point 14
DAV:  14    -0.814785330289E+03   -0.25466E-09   -0.67893E-07  2400   0.640E-03
   1 F= -.81478533E+03 E0= -.81478533E+03  d E =-.296191E-59
  in kB      -1.95915    -1.94077    -1.37563    -0.14217     1.43235    -0.36458
  largest force 15.1 meV/Å
point 15
DAV:  14    -0.814785331452E+03   -0.31891E-07   -0.68186E-07  2400   0.646E-03
   1 F= -.81478533E+03 E0= -.81478533E+03  d E =-.399402E-59
  in kB      -1.93225    -1.95512    -1.37904    -0.13042     1.42885    -0.37825
  largest force 13.4 meV/Å
point 16
DAV:  14    -0.814785338599E+03    0.10349E-06   -0.34287E-07  2400   0.595E-03
   1 F= -.81478534E+03 E0= -.81478534E+03  d E =-.475737E-59
  in kB      -1.91681    -1.96110    -1.37387    -0.12890     1.43122    -0.36849
  largest force 7.7 meV/Å
point 17
DAV:  14    -0.814785339011E+03   -0.77125E-09   -0.36698E-07  2400   0.600E-03
   1 F= -.81478534E+03 E0= -.81478534E+03  d E =-.701157E-59
  in kB      -1.94903    -1.93882    -1.37200    -0.14011     1.43406    -0.36947
  largest force 11.6 meV/Å
point 18
DAV:  14    -0.814785346460E+03   -0.57335E-08   -0.55728E-07  2400   0.542E-03
   1 F= -.81478535E+03 E0= -.81478535E+03  d E =-.117142E-58
  in kB      -1.93611    -1.94638    -1.37815    -0.13223     1.42868    -0.37057
  largest force 12.9 meV/Å
point 19
DAV:  14    -0.814785323644E+03    0.16596E-07   -0.36373E-07  2400   0.542E-03
   1 F= -.81478532E+03 E0= -.81478532E+03  d E =-.182021E-58
  in kB      -1.92721    -1.96585    -1.38202    -0.12794     1.42791    -0.37661
  largest force 13.7 meV/Å
point 20
DAV:  14    -0.814785323757E+03   -0.30705E-08   -0.13805E-08  2400   0.823E-04
   1 F= -.81478532E+03 E0= -.81478532E+03  d E =-.259951E-58
  in kB      -1.92731    -1.96618    -1.38239    -0.12794     1.42785    -0.37661
  largest force 5.7 meV/Å
```

The last point's cell, positions and forces are:

```
  volume of cell :     1375.32
      direct lattice vectors                 reciprocal lattice vectors
     3.259196300-10.956380300  0.089498000    -0.000009386 -0.091580463 -0.037540317
   -11.415959400 -0.001098200  0.005533500    -0.087611986 -0.026362847 -0.036835613
     3.278422400  4.522926000-11.034601200    -0.000044011 -0.000755999 -0.090946976

 POSITION                                       TOTAL-FORCE (eV/Angst)
 -----------------------------------------------------------------------------------
     -3.24179      0.98925    -10.98937         0.002413      0.000841     -0.000234
     -4.02810     -5.43793     -6.77588         0.000419     -0.000459     -0.000005
      2.43494     -1.73263     -6.80982         0.000079     -0.000261     -0.000184
     -6.49328     -8.67463     -5.46570         0.000011     -0.000527     -0.000379
     -4.89701     -1.45174     -5.45391        -0.000110     -0.000133     -0.000226
      0.04483     -5.04091     -5.47934         0.000238     -0.000245     -0.000700
     -4.02555     -0.26125     -1.48204         0.000309     -0.000222     -0.000409
     -1.60516     -2.21159     -8.04034         0.000141     -0.001362      0.000012
     -8.08412     -0.55698     -2.90941        -0.000211     -0.000766     -0.000585
     -3.22400     -4.26293     -2.85903         0.000088     -0.000675     -0.000414
      1.68748     -7.96867     -2.70564         0.000120     -0.000105     -0.000615
     -6.61405      1.49851     -8.09592        -0.000327     -0.000376     -0.001019
      3.26867     -5.73698     -8.19914        -0.000137     -0.000548     -0.000404
     -2.43039      1.91910     -6.78298         0.000072     -0.001222      0.001443
     -4.87761     -6.38442    -10.86155        -0.000008      0.000552      0.001833
      1.63396     -2.76798    -10.95728        -0.001000     -0.000030     -0.001095
     -5.67109     -7.56105     -1.29488        -0.000866      0.004711     -0.003034
      0.87489     -3.98874     -1.36508         0.000567      0.002029     -0.000691
     -4.07374     -2.91654     -7.45705        -0.000271      0.000565      0.000379
     -0.88919     -3.70949    -10.06358         0.000185     -0.000069     -0.000108
     -3.12108     -6.93415     -8.71712        -0.000130      0.000217      0.000601
     -5.00861      1.08699     -6.06014        -0.000047      0.000458      0.000045
      0.79747     -6.38257     -7.58442        -0.000329     -0.000197      0.000588
      0.63754      3.72378    -10.36702         0.000010      0.000355      0.000576
     -1.36521      0.26483     -8.80345         0.000814      0.000127      0.000254
      0.06366     -2.49696     -6.02849        -0.000065      0.000453     -0.000105
      2.34815      0.76548     -7.56843        -0.000556      0.000323      0.000328
     -5.85502     -0.06577    -10.04074        -0.000021      0.000102      0.000183
      3.38583     -3.18022     -8.76429        -0.000030     -0.000030      0.000521
     -6.47482     -6.17378     -6.19905        -0.000077      0.000515     -0.000185
     -5.69476     -4.98355     -2.43030        -0.000676     -0.001180      0.001248
     -2.35327     -5.80514     -4.80206         0.000010      0.000428      0.000407
     -4.76323     -9.00535     -3.55160         0.000229     -0.000573      0.000024
     -6.51438     -0.69018     -0.82236         0.000279      0.000379      0.000487
     -0.76544     -8.73836     -2.19311        -0.000375     -0.000126     -0.000349
     -0.63104      1.43786     -4.67878        -0.000071     -0.000219      0.000545
     -3.18738     -1.70003     -3.48921         0.000094      0.000039      0.000498
     -1.81166     -4.56198     -0.67739        -0.000330     -0.000705      0.000481
      0.91045     -1.30808     -2.23306        -0.000139     -0.001425      0.000098
     -7.32633     -2.17360     -4.83180        -0.000007      0.000072      0.000192
      1.76912     -5.48982     -3.57036         0.000213     -0.000207     -0.000360
     -8.32267     -8.16004     -0.50421        -0.000504     -0.000504      0.000357
 -----------------------------------------------------------------------------------
    total drift:                               -0.005692      0.005032      0.007268
```

Strain 5 is ε₅ = 1.5%.

```
point 1
DAV:  11    -0.814769968583E+03   -0.65476E-06   -0.15568E-06  2775   0.149E-02
   1 F= -.81476997E+03 E0= -.81476997E+03  d E =-.357898E-75
  in kB      -1.23159    -1.04905    -2.68628     0.43544     1.14521    -3.68913
  largest force 90.0 meV/Å
point 2
DAV:  11    -0.814783370549E+03    0.15187E-05   -0.19958E-05  5850   0.189E-02
   1 F= -.81478337E+03 E0= -.81478337E+03  d E =-.218699E-64
  in kB      -1.69475    -1.69276    -1.91272     0.07321     0.37094    -1.54631
  largest force 10.2 meV/Å
point 3
DAV:  11    -0.814783478767E+03    0.25667E-06   -0.19758E-05  5355   0.259E-02
   1 F= -.81478348E+03 E0= -.81478348E+03  d E =-.385910E-60
  in kB      -1.64706    -1.58105    -1.93488     0.11318     0.36849    -1.65097
  largest force 19.7 meV/Å
point 4
DAV:  12    -0.814783540583E+03   -0.45082E-06   -0.12707E-05  5175   0.162E-02
   1 F= -.81478354E+03 E0= -.81478354E+03  d E =-.351219E-58
  in kB      -1.60101    -1.51679    -1.87967     0.10289     0.36669    -1.63744
  largest force 7.6 meV/Å
point 5
DAV:  14    -0.814783421738E+03    0.42118E-06   -0.50294E-07  2400   0.823E-03
   1 F= -.81478342E+03 E0= -.81478342E+03  d E =-.496977E-57
  in kB      -1.60640    -1.55492    -1.86210     0.08971     0.36691    -1.58766
  largest force 4.3 meV/Å
point 6
DAV:  14    -0.814783241745E+03   -0.25735E-07   -0.37098E-07  2400   0.763E-03
   1 F= -.81478324E+03 E0= -.81478324E+03  d E =-.236209E-56
  in kB      -1.60717    -1.57457    -1.84506     0.09148     0.37183    -1.58228
  largest force 17.8 meV/Å
point 7
DAV:  14    -0.814783450796E+03    0.34268E-06   -0.24166E-07  2400   0.610E-03
   1 F= -.81478345E+03 E0= -.81478345E+03  d E =-.468072E-55
  in kB      -1.60281    -1.55683    -1.85502     0.09206     0.36692    -1.58783
  largest force 7.5 meV/Å
point 8
DAV:  14    -0.814783476205E+03   -0.25881E-07   -0.13240E-06  2640   0.653E-03
   1 F= -.81478348E+03 E0= -.81478348E+03  d E =-.205761E-54
  in kB      -1.59722    -1.55960    -1.84290     0.09620     0.36747    -1.58889
  largest force 14.0 meV/Å
point 9
DAV:  14    -0.814783472221E+03   -0.13588E-06   -0.12731E-06  2400   0.850E-03
   1 F= -.81478347E+03 E0= -.81478347E+03  d E =-.106464E-53
  in kB      -1.58748    -1.56096    -1.85008     0.09868     0.37964    -1.60730
  largest force 11.5 meV/Å
point 10
DAV:  14    -0.814783458497E+03   -0.16882E-06   -0.69881E-07  2400   0.799E-03
   1 F= -.81478346E+03 E0= -.81478346E+03  d E =-.250123E-53
  in kB      -1.60590    -1.55391    -1.86637     0.09336     0.35852    -1.58543
  largest force 16.3 meV/Å
point 11
DAV:  14    -0.814783467539E+03   -0.83681E-07   -0.36536E-07  2400   0.526E-03
   1 F= -.81478347E+03 E0= -.81478347E+03  d E =-.347606E-53
  in kB      -1.59186    -1.53396    -1.84426     0.09811     0.34940    -1.58075
  largest force 9.7 meV/Å
point 12
DAV:  14    -0.814783481373E+03   -0.48611E-07   -0.32943E-07  2400   0.497E-03
   1 F= -.81478348E+03 E0= -.81478348E+03  d E =-.953172E-53
  in kB      -1.59881    -1.57050    -1.86624     0.10360     0.37559    -1.61609
  largest force 11.5 meV/Å
point 13
DAV:  14    -0.814783511890E+03   -0.25975E-07   -0.42318E-07  2400   0.491E-03
   1 F= -.81478351E+03 E0= -.81478351E+03  d E =-.134658E-52
  in kB      -1.60201    -1.56415    -1.86422     0.09900     0.37347    -1.60575
  largest force 9.4 meV/Å
point 14
DAV:  14    -0.814783501806E+03    0.20606E-07   -0.62235E-07  2400   0.609E-03
   1 F= -.81478350E+03 E0= -.81478350E+03  d E =-.193452E-52
  in kB      -1.60508    -1.55975    -1.86077     0.09587     0.35828    -1.58787
  largest force 10.9 meV/Å
point 15
DAV:  14    -0.814783532237E+03   -0.75168E-07   -0.56402E-07  2400   0.701E-03
   1 F= -.81478353E+03 E0= -.81478353E+03  d E =-.208645E-52
  in kB      -1.59969    -1.56949    -1.85919     0.09908     0.37282    -1.60246
  largest force 11.7 meV/Å
point 16
DAV:  14    -0.814783526343E+03    0.70249E-07   -0.42493E-07  2400   0.674E-03
   1 F= -.81478353E+03 E0= -.81478353E+03  d E =-.285420E-52
  in kB      -1.60349    -1.55252    -1.86297     0.09850     0.38279    -1.62447
  largest force 11.0 meV/Å
point 17
DAV:  14    -0.814783529042E+03   -0.14603E-07   -0.29909E-07  2400   0.414E-03
   1 F= -.81478353E+03 E0= -.81478353E+03  d E =-.264708E-52
  in kB      -1.60815    -1.55823    -1.86302     0.09569     0.36941    -1.60246
  largest force 9.6 meV/Å
point 18
DAV:  14    -0.814783545367E+03   -0.29009E-07   -0.29191E-07  2400   0.626E-03
   1 F= -.81478355E+03 E0= -.81478355E+03  d E =-.268637E-52
  in kB      -1.59586    -1.56084    -1.85523     0.09863     0.36824    -1.59852
  largest force 9.0 meV/Å
point 19
DAV:  14    -0.814783421202E+03    0.15508E-06   -0.47804E-07  2400   0.816E-03
   1 F= -.81478342E+03 E0= -.81478342E+03  d E =-.297163E-52
  in kB      -1.60820    -1.55676    -1.86416     0.08961     0.36710    -1.58762
  largest force 4.1 meV/Å
point 20
DAV:  14    -0.814783421546E+03   -0.51441E-08   -0.18503E-08  2355   0.135E-03
   1 F= -.81478342E+03 E0= -.81478342E+03  d E =-.311023E-52
  in kB      -1.61183    -1.56020    -1.86766     0.08964     0.36724    -1.58774
  largest force 7.6 meV/Å
```

The last point's cell, positions and forces are:

```
  volume of cell :     1375.32
      direct lattice vectors                 reciprocal lattice vectors
     3.259251200-10.956325400  0.031769600     0.000267030 -0.091298910 -0.036855467
   -11.415918000 -0.001056800 -0.080094100    -0.087342115 -0.026086579 -0.035982826
     3.195912700  4.440416300-10.976709900     0.000638085 -0.000073897 -0.090946092

 POSITION                                       TOTAL-FORCE (eV/Angst)
 -----------------------------------------------------------------------------------
     -3.26026      0.88882    -11.00482        -0.002461     -0.002539     -0.001968
     -4.07451     -5.48549     -6.84852         0.000241      0.000374      0.000363
      2.38795     -1.77934     -6.79733         0.000213      0.000410      0.000138
     -9.78353      2.23387     -5.61349         0.000197      0.000208      0.000086
     -4.94089     -1.49512     -5.49894         0.000566      0.000032      0.000456
      0.00173     -5.09088     -5.51474         0.000079      0.000056      0.000270
     -4.05809     -0.28380     -1.51133         0.000333      0.000359      0.000225
     -1.65039     -2.26406     -8.06468         0.000305     -0.000111      0.000024
     -8.11482     -0.58941     -2.96982         0.000606     -0.000113      0.000304
     -3.25459     -4.29372     -2.92557         0.000314      0.000092      0.000770
      1.67123     -7.99649     -2.74871        -0.000035      0.000596     -0.000290
     -6.65580      1.44653     -8.14981         0.000599      0.000431      0.000900
      3.21247     -5.79399     -8.22642        -0.000121     -0.000078      0.000432
     -2.46217      1.87568     -6.75240        -0.002030     -0.002798     -0.006781
     -4.95045     -6.47648    -10.93495         0.000418     -0.001190     -0.002329
      1.58999     -2.86220    -10.96636        -0.003658      0.002782      0.000679
     -5.67564     -7.59083     -1.38944        -0.001735     -0.002328      0.000012
      0.86273     -4.02692     -1.39397         0.005654      0.001379      0.003343
     -4.12683     -2.95826     -7.50496        -0.000058      0.000174      0.000454
     -0.95991     -3.76442    -10.09674         0.000041     -0.000457      0.000352
     -3.17920     -6.97689     -8.79926        -0.000112      0.000287      0.000463
     -5.06021      1.04270     -6.10432         0.000635      0.000376      0.000278
      0.73805     -6.43085     -7.62160        -0.000019      0.000257      0.000589
      0.54506      3.65389    -10.33992         0.000203      0.000187      0.000136
     -1.41018      0.22304     -8.78735         0.000326     -0.000640     -0.000450
      0.00920     -2.54417     -6.04311        -0.000155      0.000068      0.000069
      2.30251      0.72101     -7.54636         0.000190      0.000223     -0.000025
     -5.91228     -0.11610    -10.10285         0.000324     -0.000043      0.000561
      3.32460     -3.22856     -8.76066         0.000197      0.000032      0.000036
     -6.53065     -6.22121     -6.30735        -0.000257      0.000410      0.000171
     -5.73086     -5.01129     -2.52170         0.000270     -0.000320      0.000598
     -2.40459     -5.84718     -4.86681        -0.000082      0.000346      0.000066
     -4.80090     -9.03445     -3.66033        -0.000503      0.000512      0.000394
     -6.55377     -0.70219     -0.87106         0.000278      0.000348      0.000017
     -0.79115     -8.75691     -2.27146        -0.000297      0.000384      0.000450
     -0.66470      1.39514     -4.65815        -0.000275      0.000242      0.000140
     -3.23504     -1.72292     -3.52971        -0.000057      0.000241     -0.000099
     -1.83765     -4.57404     -0.74248         0.000037     -0.000058     -0.000043
      0.87523     -1.33247     -2.22662        -0.000132     -0.000031     -0.000265
     -7.37723     -2.20941     -4.89819         0.000083     -0.000024     -0.000154
      1.73389     -5.51802     -3.61133        -0.000032     -0.000017     -0.000231
     -8.34315     -8.16709     -0.62927        -0.000095     -0.000057     -0.000138
 -----------------------------------------------------------------------------------
    total drift:                               -0.006414     -0.010871     -0.001378
```

Strain 5 reversed is ε₅ = −1.5%.

```
point 1
DAV:  13    -0.814770668867E+03    0.64092E-06   -0.89770E-07  2760   0.988E-03
   1 F= -.81477067E+03 E0= -.81477067E+03  d E =-.297745E-69
  in kB      -2.02622    -2.31159    -0.51904    -0.46972    -1.13367     3.72350
  largest force 94.2 meV/Å
point 2
DAV:  12    -0.814784064365E+03   -0.74797E-07   -0.17652E-06  2805   0.102E-02
   1 F= -.81478406E+03 E0= -.81478406E+03  d E =-.727328E-59
  in kB      -1.94919    -2.06345    -1.59876    -0.11654    -0.39023     1.68030
  largest force 17.0 meV/Å
point 3
DAV:  14    -0.814783580325E+03   -0.13235E-07   -0.19388E-06  2745   0.152E-02
   1 F= -.81478358E+03 E0= -.81478358E+03  d E =-.594022E-57
  in kB      -1.88440    -1.86417    -1.54775    -0.12365    -0.41111     1.66567
  largest force 22.1 meV/Å
point 4
DAV:  13    -0.814784093683E+03   -0.60705E-06   -0.40403E-06  3165   0.102E-02
   1 F= -.81478409E+03 E0= -.81478409E+03  d E =-.785285E-56
  in kB      -1.88081    -1.90804    -1.54793    -0.11089    -0.39832     1.65157
  largest force 14.1 meV/Å
point 5
DAV:  14    -0.814784149337E+03   -0.55305E-07   -0.58977E-07  2400   0.564E-03
   1 F= -.81478415E+03 E0= -.81478415E+03  d E =-.510108E-55
  in kB      -1.88576    -1.89518    -1.56530    -0.11693    -0.38806     1.62970
  largest force 12.9 meV/Å
point 6
DAV:  14    -0.814784148664E+03   -0.98466E-07   -0.74951E-07  2400   0.924E-03
   1 F= -.81478415E+03 E0= -.81478415E+03  d E =-.404758E-54
  in kB      -1.87444    -1.88089    -1.56737    -0.11404    -0.38111     1.61171
  largest force 13.3 meV/Å
point 7
DAV:  14    -0.814784149675E+03   -0.35499E-07   -0.16908E-06  2640   0.900E-03
   1 F= -.81478415E+03 E0= -.81478415E+03  d E =-.118590E-53
  in kB      -1.85753    -1.88069    -1.55685    -0.10551    -0.39841     1.62824
  largest force 14.9 meV/Å
point 8
DAV:  14    -0.814784160774E+03   -0.16329E-06   -0.17495E-06  2520   0.907E-03
   1 F= -.81478416E+03 E0= -.81478416E+03  d E =-.239154E-53
  in kB      -1.86253    -1.88104    -1.55122    -0.11536    -0.38677     1.62749
  largest force 12.3 meV/Å
point 9
DAV:  14    -0.814784152256E+03    0.11687E-06   -0.39232E-07  2400   0.710E-03
   1 F= -.81478415E+03 E0= -.81478415E+03  d E =-.247684E-53
  in kB      -1.87941    -1.86239    -1.57228    -0.12064    -0.38265     1.61168
  largest force 3.0 meV/Å
point 10
DAV:  14    -0.814784152271E+03    0.12515E-08   -0.15936E-08  2400   0.913E-04
   1 F= -.81478415E+03 E0= -.81478415E+03  d E =-.345333E-53
  in kB      -1.88497    -1.86928    -1.57779    -0.12040    -0.38283     1.61220
  largest force 3.8 meV/Å
```

The last point's cell, positions and forces are:

```
  volume of cell :     1375.32
      direct lattice vectors                 reciprocal lattice vectors
     3.259141400-10.956325400 -0.017118400    -0.000285803 -0.091298910 -0.036855607
   -11.416000800 -0.001056800  0.091145300    -0.087891715 -0.026086580 -0.037297080
     3.360932100  4.440416300-11.025886300    -0.000726112 -0.000073897 -0.090946752

 POSITION                                       TOTAL-FORCE (eV/Angst)
 -----------------------------------------------------------------------------------
     -6.56699     -3.58328     -0.00602        -0.001577      0.000779      0.001508
     -3.97701     -5.48399     -6.78586         0.000339      0.000116     -0.000132
      2.48042     -1.78224     -6.85099         0.000619      0.000134      0.000089
     -9.71643      2.23185     -5.47188         0.000375      0.000243      0.000073
     -4.85361     -1.49433     -5.42964         0.000300      0.000013      0.000271
      0.09525     -5.07612     -5.53067         0.000382     -0.000058      0.000198
     -4.01051     -0.29079     -1.45206         0.000245      0.000185      0.000128
     -1.55653     -2.25736     -8.06594         0.000091      0.000161      0.000739
     -8.04994     -0.59466     -2.84593         0.000313     -0.000076      0.000477
     -3.18170     -4.29018     -2.86865         0.000742      0.000281     -0.000518
      1.70881     -7.99656     -2.78563        -0.000223     -0.000042      0.000111
     -6.57281      1.45711     -8.03247         0.000216     -0.000046      0.000287
      3.32457     -5.79317     -8.26828         0.000229     -0.000187      0.000045
     -2.39650      1.84327     -6.78362         0.001902     -0.001146      0.001596
     -4.79841     -6.47876    -10.90007         0.000586      0.002067     -0.001584
     -1.65426     -7.31687      0.00633        -0.001743     -0.003028      0.001375
     -5.67629     -7.61517     -1.34474        -0.001262      0.001913      0.000353
      0.88056     -4.03024     -1.42057        -0.001247     -0.001184      0.000119
     -4.02030     -2.95247     -7.43739        -0.000099     -0.000028     -0.000217
     -0.81940     -3.77093    -10.07356        -0.000791      0.000374     -0.000423
     -3.05878     -6.97286     -8.72751        -0.000193      0.000194     -0.000228
     -4.96472      1.05001     -5.99984         0.000119      0.000117     -0.000293
      0.85867     -6.43052     -7.62305         0.000066     -0.000361     -0.000147
      0.72558      3.65379    -10.31283         0.000566      0.000272     -0.000279
     -1.32387      0.22385     -8.81813        -0.000515     -0.000230     -0.000392
      0.11159     -2.52926     -6.05178         0.000059     -0.000026     -0.000288
      2.38982      0.72668     -7.57754         0.000237      0.000169     -0.000323
     -5.79921     -0.12290     -9.96041        -0.000233     -0.000436     -0.000101
      3.44267     -3.23065     -8.80178         0.000186      0.000237     -0.000027
     -6.41611     -6.21701     -6.18801         0.000001      0.000174     -0.000012
     -5.64959     -5.02184     -2.44882         0.000185     -0.000827      0.000019
     -2.29681     -5.82845     -4.81126         0.000136      0.000212     -0.000275
     -4.71982     -9.04077     -3.58169        -0.000159     -0.000031     -0.000400
     -6.48976     -0.70644     -0.75061         0.000166      0.000576     -0.000429
     -0.74386     -8.75882     -2.25144        -0.000303     -0.000216     -0.000161
     -0.59890      1.41790     -4.65620         0.000249     -0.000162      0.000329
     -3.15036     -1.71845     -3.45786         0.000037      0.000045     -0.000353
     -1.79413     -4.56936     -0.67404        -0.000181     -0.000197     -0.000004
      0.94196     -1.32947     -2.23841         0.000339     -0.000224     -0.000259
     -7.28403     -2.20097     -4.77824         0.000007      0.000128     -0.000141
      1.81494     -5.50795     -3.61513        -0.000116      0.000048     -0.000305
     -8.31568     -8.15689     -0.48763        -0.000048      0.000068     -0.000429
 -----------------------------------------------------------------------------------
    total drift:                               -0.002010      0.003084     -0.002834
```

Strain 6 is ε₆ = 1.5%.

```
point 1
DAV:  11    -0.814782942165E+03   -0.62135E-06   -0.23087E-06  2850   0.230E-02
   1 F= -.81478294E+03 E0= -.81478294E+03  d E =-.734212E-74
  in kB      -3.12268    -1.46067    -0.58307    -1.74634     0.62689     0.42478
  largest force 56.6 meV/Å
point 2
DAV:  12    -0.814787601827E+03   -0.63657E-07   -0.11683E-06  2760   0.864E-03
   1 F= -.81478760E+03 E0= -.81478760E+03  d E =-.144731E-59
  in kB      -2.22197    -1.67834    -1.41966    -1.01922     0.13422     0.07752
  largest force 7.6 meV/Å
point 3
DAV:  12    -0.814787512464E+03   -0.47359E-07   -0.12938E-05  4890   0.163E-02
   1 F= -.81478751E+03 E0= -.81478751E+03  d E =-.397077E-58
  in kB      -2.06980    -1.49188    -1.28063    -1.02954     0.12130     0.06917
  largest force 6.9 meV/Å
point 4
DAV:   8    -0.814787496090E+03   -0.80414E-06   -0.10368E-05  4740   0.230E-02
   1 F= -.81478750E+03 E0= -.81478750E+03  d E =-.112438E-57
  in kB      -2.06556    -1.44183    -1.21847    -1.05401     0.11898     0.10585
  largest force 16.5 meV/Å
point 5
DAV:  14    -0.814787553088E+03    0.60354E-07   -0.22641E-07  2400   0.613E-03
   1 F= -.81478755E+03 E0= -.81478755E+03  d E =-.206858E-57
  in kB      -2.18680    -1.52402    -1.25412    -1.08155     0.14022     0.13312
  largest force 6.6 meV/Å
point 6
DAV:  14    -0.814787606785E+03   -0.14485E-06   -0.26163E-07  2400   0.542E-03
   1 F= -.81478761E+03 E0= -.81478761E+03  d E =-.386907E-57
  in kB      -2.09907    -1.53733    -1.30419    -1.03309     0.11436     0.09679
  largest force 4.3 meV/Å
point 7
DAV:  14    -0.814787619143E+03   -0.36816E-08   -0.35242E-07  2400   0.498E-03
   1 F= -.81478762E+03 E0= -.81478762E+03  d E =-.618648E-57
  in kB      -2.06056    -1.54650    -1.32378    -1.00804     0.11011     0.06800
  largest force 10.3 meV/Å
point 8
DAV:  14    -0.814787641025E+03   -0.12081E-06   -0.42466E-07  2400   0.642E-03
   1 F= -.81478764E+03 E0= -.81478764E+03  d E =-.800822E-57
  in kB      -2.06810    -1.54405    -1.31676    -1.00659     0.11923     0.05855
  largest force 11.2 meV/Å
point 9
DAV:  14    -0.814787612910E+03   -0.59146E-07   -0.46286E-07  2400   0.561E-03
   1 F= -.81478761E+03 E0= -.81478761E+03  d E =-.782602E-57
  in kB      -2.11876    -1.53014    -1.29569    -1.04079     0.13211     0.08207
  largest force 12.4 meV/Å
point 10
DAV:  14    -0.814787641520E+03    0.14579E-06   -0.29234E-07  2400   0.647E-03
   1 F= -.81478764E+03 E0= -.81478764E+03  d E =-.149356E-56
  in kB      -2.09476    -1.54105    -1.29775    -1.02854     0.13254     0.06896
  largest force 5.4 meV/Å
point 11
DAV:  14    -0.814787641633E+03   -0.24957E-08   -0.13275E-08  2400   0.104E-03
   1 F= -.81478764E+03 E0= -.81478764E+03  d E =-.180398E-56
  in kB      -2.09877    -1.54453    -1.30182    -1.02845     0.13229     0.06869
  largest force 3.7 meV/Å
```

The last point's cell, positions and forces are:

```
  volume of cell :     1375.32
      direct lattice vectors                 reciprocal lattice vectors
     3.177023900-10.931881400  0.007325600     0.000675394 -0.091303976 -0.036853464
   -11.415967300 -0.086676500  0.005525600    -0.087421255 -0.025430921 -0.036637892
     3.311725500  4.465004500-11.001298100    -0.000043459 -0.000073571 -0.090941306

 POSITION                                       TOTAL-FORCE (eV/Angst)
 -----------------------------------------------------------------------------------
     -6.57643     -3.62360     -0.02001        -0.001241     -0.000455     -0.001376
     -4.06344     -5.51563     -6.81650        -0.000084      0.000162      0.000128
      2.41513     -1.75536     -6.82514        -0.000164     -0.000227      0.000164
     -6.56208     -8.76130     -5.53092        -0.000155     -0.000007      0.000190
     -4.90791     -1.52951     -5.46296        -0.000133      0.000185     -0.000081
      0.01293     -5.07389     -5.52178        -0.000117     -0.000043     -0.000128
     -4.02479     -0.31566     -1.48117        -0.000132     -0.000080      0.000143
     -1.62498     -2.27117     -8.06634         0.000024      0.000321      0.000207
     -8.07836     -0.65327     -2.90300        -0.000797      0.000031     -0.000053
     -3.24827     -4.31993     -2.89431        -0.000441     -0.000086     -0.000185
      1.62188     -7.98657     -2.76749        -0.001247      0.000112      0.000334
     -6.61450      1.39944     -8.08693        -0.000296     -0.000202      0.000572
      3.22912     -5.76974     -8.24501         0.000166      0.000346      0.000364
     -2.42908      1.83897     -6.77442        -0.001494     -0.000195      0.000744
     -4.92594     -6.51477    -10.91494         0.000807     -0.001688      0.000765
      1.60994     -2.86063    -10.98692        -0.001844     -0.000717      0.000217
     -5.74690     -7.63769     -1.36346        -0.001544      0.003170     -0.001111
      0.83460     -4.01777     -1.40061         0.000944      0.000090      0.000838
     -4.09107     -2.98566     -7.47398         0.000289      0.000192     -0.000000
     -0.91808     -3.77938    -10.08790         0.000378      0.000062      0.000049
     -3.16456     -7.00777     -8.76511         0.000311     -0.000227     -0.000051
     -5.00594      1.01042     -6.05035         0.000390      0.000071     -0.000009
      0.76240     -6.42130     -7.62106         0.000630      0.000109      0.000027
      0.67753      3.65472    -10.32506         0.000337     -0.000216     -0.000042
     -1.37621      0.20905     -8.81702        -0.000078     -0.000068     -0.000207
      0.04360     -2.52834     -6.04982         0.000210     -0.000001     -0.000123
      2.34508      0.75088     -7.56379         0.000397      0.000199     -0.000004
     -5.86662     -0.18191    -10.02314         0.000382     -0.000283      0.000201
      3.35621     -3.20791     -8.78348         0.000093      0.000039     -0.000028
     -6.51053     -6.25819     -6.24372         0.000518      0.000086      0.000051
     -5.71909     -5.05355     -2.48610         0.000804     -0.000433     -0.000748
     -2.37933     -5.85589     -4.84302         0.000541     -0.000163     -0.000130
     -4.83307     -9.07545     -3.61720         0.000047     -0.000109      0.000010
     -6.50904     -0.75819     -0.81237         0.000178      0.000063     -0.000047
     -0.83201     -8.76290     -2.26153         0.000248      0.000191     -0.000083
     -0.61749      1.40579     -4.66739         0.000718     -0.000030      0.000027
     -3.19869     -1.75173     -3.49692         0.000061     -0.000256      0.000035
     -1.84675     -4.58782     -0.70528         0.000193      0.000189     -0.000173
      0.91499     -1.32337     -2.23146         0.000238      0.000151     -0.000182
     -7.33780     -2.25547     -4.84592         0.000441      0.000042     -0.000088
      1.73414     -5.50263     -3.60913         0.000280     -0.000334     -0.000151
     -8.39295     -8.22730     -0.56098         0.000141      0.000005     -0.000068
 -----------------------------------------------------------------------------------
    total drift:                               -0.007054     -0.013573     -0.006079
```

Strain 6 reversed is ε₆ = −1.5%.

```
point 1
DAV:  11    -0.814782926110E+03    0.26704E-06   -0.31628E-06  2895   0.175E-02
   1 F= -.81478293E+03 E0= -.81478293E+03  d E =-.583382E-64
  in kB      -0.34346    -1.93602    -2.84112     1.78011    -0.64426    -0.48067
  largest force 58.1 meV/Å
point 2
DAV:  11    -0.814787635469E+03   -0.65710E-06   -0.17915E-05  4905   0.160E-02
   1 F= -.81478764E+03 E0= -.81478764E+03  d E =-.313083E-56
  in kB      -1.56244    -2.06647    -2.27421     1.01127    -0.12104    -0.09640
  largest force 5.5 meV/Å
point 3
DAV:  11    -0.814787644278E+03    0.60432E-06   -0.18136E-06  2670   0.183E-02
   1 F= -.81478764E+03 E0= -.81478764E+03  d E =-.210798E-54
  in kB      -1.40926    -1.89704    -2.10987     1.03469    -0.11678    -0.11414
  largest force 12.8 meV/Å
point 4
DAV:  11    -0.814787700699E+03   -0.23699E-06   -0.11938E-06  2475   0.137E-02
   1 F= -.81478770E+03 E0= -.81478770E+03  d E =-.333103E-53
  in kB      -1.34558    -1.84682    -2.05622     1.03241    -0.12333    -0.09746
  largest force 2.1 meV/Å
point 5
DAV:  14    -0.814787700547E+03   -0.24083E-08   -0.17831E-08  2400   0.106E-03
   1 F= -.81478770E+03 E0= -.81478770E+03  d E =-.109658E-51
  in kB      -1.37795    -1.87952    -2.08901     1.03224    -0.12366    -0.09738
  largest force 2.4 meV/Å
```

The last point's cell, positions and forces are:

```
  volume of cell :     1375.32
      direct lattice vectors                 reciprocal lattice vectors
     3.341368700-10.980769400  0.007325600    -0.000694167 -0.091304116 -0.036853463
   -11.415951500  0.084562900  0.005525600    -0.087812575 -0.026745174 -0.036637892
     3.245119300  4.415828100-11.001298100    -0.000044568 -0.000074231 -0.090941306

 POSITION                                       TOTAL-FORCE (eV/Angst)
 -----------------------------------------------------------------------------------
     -6.45004     -3.53078     -0.02271        -0.000410      0.000368      0.000715
     -3.98629     -5.45258     -6.81823        -0.000747      0.000375      0.000380
      2.45468     -1.80225     -6.82323        -0.000081     -0.000058      0.000243
     -9.76056      2.29771     -5.54450        -0.000176     -0.000443     -0.000042
     -4.88398     -1.45595     -5.46454        -0.000753      0.000149      0.000011
      0.08749     -5.08935     -5.52471        -0.000314     -0.000625     -0.000032
     -4.04426     -0.25892     -1.47995        -0.000658     -0.000129      0.000030
     -1.58227     -2.25099     -8.06318        -0.000974     -0.000261      0.000081
     -8.08140     -0.53321     -2.90957        -0.000508      0.000143     -0.000039
     -3.18562     -4.26485     -2.89975        -0.000381     -0.000054      0.000595
      1.75435     -8.00502     -2.76697        -0.000801      0.000168      0.000187
     -6.61383      1.50870     -8.09227        -0.000690     -0.000090      0.000688
      3.30942     -5.81614     -8.24919        -0.000724      0.000439      0.000210
     -2.42500      1.87719     -6.77175         0.001095     -0.000724     -0.001979
     -4.82472     -6.43741    -10.92433         0.001901      0.000129     -0.001239
      1.67916     -2.87898    -10.99443         0.000514      0.000698     -0.000388
     -5.61210     -7.57595     -1.37087         0.000863     -0.000581      0.000498
      0.91113     -4.03698     -1.41089        -0.000182     -0.000028      0.000400
     -4.05653     -2.92313     -7.46719         0.000197      0.000258     -0.000031
     -0.86611     -3.75899    -10.08197        -0.000345     -0.000098     -0.000198
     -3.07464     -6.93976     -8.76404         0.000179      0.000412      0.000367
     -5.01640      1.08627     -6.05284        -0.000025     -0.000257      0.000256
      0.83602     -6.43875     -7.62310         0.000090     -0.000376     -0.000468
      0.59410      3.65350    -10.32656        -0.000370      0.000069      0.000008
     -1.35753      0.23509     -8.79593         0.001158      0.000820      0.000907
      0.07779     -2.54145     -6.04519         0.000567     -0.000701     -0.000155
      2.34689      0.70060     -7.55887         0.000375     -0.000406      0.000062
     -5.84955     -0.05789    -10.03501         0.000739      0.000888     -0.000232
      3.40981     -3.24986     -8.77876         0.000184     -0.000297     -0.000282
     -6.43527     -6.17796     -6.25101        -0.000135     -0.000764     -0.000001
     -5.65823     -4.98814     -2.49265         0.000551     -0.000404     -0.001332
     -2.31869     -5.81756     -4.83708        -0.000326      0.000169     -0.000082
     -4.68619     -9.00239     -3.62359         0.000406      0.000662      0.000513
     -6.53304     -0.66015     -0.80474        -0.000169      0.000200      0.000216
     -0.70622     -8.75295     -2.25855         0.000465      0.000329      0.000032
     -0.64780      1.41092     -4.64771        -0.000134     -0.000156     -0.000230
     -3.18610     -1.68973     -3.48874        -0.000426      0.000299      0.000322
     -1.78413     -4.55589     -0.71037         0.000338     -0.000620     -0.000262
      0.90451     -1.33783     -2.23434        -0.000170      0.000235     -0.000786
     -7.32120     -2.15294     -4.83161         0.000037     -0.000236      0.000523
      1.81450     -5.52147     -3.61609        -0.000044      0.000437      0.000274
     -8.27197     -8.09344     -0.55397        -0.000113      0.000060      0.000260
 -----------------------------------------------------------------------------------
    total drift:                               -0.000043     -0.003702      0.006045
```

### From the stresses to their changes

With a finite basis, VASP's normal stresses carry an offset, which its energies don't, and which falls as one over the volume. It can be read from any strain that changes the volume, provided that both its cells settled and stayed in the same state. Between the two signs, Simpson's rule gives the work per volume as (σ₊ + 4σ₀ + σ₋)·ε/3, and the excess of that over the rise in energy per volume, divided by the change in relative volume, is the offset.

| strain | work (MPa) | rise in energy (MPa) | change in relative volume | offset (GPa) |
| --- | --- | --- | --- | --- |
| 1 | 3.40 | -0.08 | 0.020 | 0.174 |
| 2 | 3.34 | -0.08 | 0.020 | 0.171 |
| 3 | 3.39 | -0.05 | 0.020 | 0.172 |

Their median, 0.172 GPa, times the unstrained volume over the cell's own, is taken off every normal stress from here on. The values span 0.003 GPa. That leaves the unstrained cell with a stress of 0.004 0.000 0.001 -0.001 0.001 0.000 GPa.

Strain 1. Less the offset, the relaxed stress is 0.356 0.131 0.175 -0.014 -0.009 0.023 GPa, and the opposite strain's -0.382 -0.141 -0.190 0.013 0.006 -0.025. Half their difference is 0.369 0.136 0.183 -0.014 -0.008 0.024 GPa. From the first points, with the atoms clamped, it is 0.679 0.130 0.260 -0.030 -0.027 0.093 GPa. The atoms relaxed away from where the strain put them. Taking half the difference between the two signs, the root mean square and the largest shift of each element are, in mÅ: Zn 9.1 and 13.9; Cu 6.4 and 8.4; Ag 19.5 and 26.3; Na 30.2 and 30.2; I 15.8 and 29.8.

Strain 2. Less the offset, the relaxed stress is 0.135 0.370 0.165 -0.018 -0.012 -0.009 GPa, and the opposite strain's -0.138 -0.397 -0.179 0.017 0.010 0.013. Half their difference is 0.137 0.384 0.172 -0.018 -0.011 -0.011 GPa. From the first points, with the atoms clamped, it is 0.127 0.720 0.218 -0.061 -0.043 -0.016 GPa. The atoms relaxed away from where the strain put them. Taking half the difference between the two signs, the root mean square and the largest shift of each element are, in mÅ: Zn 10.1 and 14.5; Cu 6.4 and 8.9; Ag 22.3 and 29.4; Na 27.3 and 27.3; I 16.5 and 31.4.

Strain 3. Less the offset, the relaxed stress is 0.177 0.164 0.333 0.023 0.011 -0.026 GPa, and the opposite strain's -0.186 -0.179 -0.349 -0.026 -0.010 0.026. Half their difference is 0.182 0.171 0.341 0.024 0.010 -0.026 GPa. From the first points, with the atoms clamped, it is 0.256 0.219 0.592 0.089 0.072 -0.075 GPa. The atoms relaxed away from where the strain put them. Taking half the difference between the two signs, the root mean square and the largest shift of each element are, in mÅ: Zn 7.8 and 11.7; Cu 7.2 and 9.6; Ag 14.1 and 20.3; Na 32.6 and 32.6; I 15.6 and 25.1.

Strain 4. Less the offset, the relaxed stress is -0.017 -0.026 0.035 0.140 -0.038 -0.009 GPa, and the opposite strain's 0.021 0.025 -0.034 -0.143 0.038 0.013. Half their difference is -0.019 -0.026 0.034 0.142 -0.038 -0.011 GPa. From the first points, with the atoms clamped, it is -0.043 -0.090 0.135 0.313 -0.114 -0.064 GPa. The atoms relaxed away from where the strain put them. Taking half the difference between the two signs, the root mean square and the largest shift of each element are, in mÅ: Zn 12.7 and 17.3; Cu 8.6 and 16.7; Ag 27.9 and 37.9; Na 51.0 and 51.0; I 15.8 and 27.0.

Strain 5. Less the offset, the relaxed stress is -0.011 -0.016 0.015 -0.037 0.159 -0.009 GPa, and the opposite strain's 0.017 0.015 -0.014 0.038 -0.161 0.012. Half their difference is -0.014 -0.015 0.014 -0.038 0.160 -0.011 GPa. From the first points, with the atoms clamped, it is -0.040 -0.063 0.108 -0.114 0.371 -0.045 GPa. The atoms relaxed away from where the strain put them. Taking half the difference between the two signs, the root mean square and the largest shift of each element are, in mÅ: Zn 14.6 and 21.9; Cu 9.2 and 13.2; Ag 27.2 and 41.6; Na 69.1 and 69.1; I 18.6 and 34.4.

Strain 6. Less the offset, the relaxed stress is 0.038 -0.017 -0.042 -0.013 -0.007 0.103 GPa, and the opposite strain's -0.034 0.016 0.037 0.012 0.010 -0.103. Half their difference is 0.036 -0.017 -0.039 -0.013 -0.008 0.103 GPa. From the first points, with the atoms clamped, it is 0.139 -0.024 -0.113 -0.064 -0.045 0.176 GPa. The atoms relaxed away from where the strain put them. Taking half the difference between the two signs, the root mean square and the largest shift of each element are, in mÅ: Zn 7.3 and 12.6; Cu 8.4 and 12.0; Ag 13.0 and 16.1; Na 36.5 and 36.5; I 11.2 and 20.5.

### Checks

The energies give a second estimate of each strain's stiffness, ε·Cε/|ε|², which owes nothing to the stresses. It can be much noisier, since the number of plane waves changes in steps with the cell, and so is only a check against gross errors. The sag is the work done on a cell, by the trapezoid rule, less its rise in energy, as a mean over the two signs. It is near zero if the response is linear, and large if the atoms or electrons fell into another state.

| strain | stiffness from the stresses (GPa) | from the energies (GPa) | mean sag (meV/atom) | largest shift of an atom (mÅ) | largest stress that the fit misses (GPa) |
| --- | --- | --- | --- | --- | --- |
| 1 | 36.9 | 37.8 | -0.009 | 38.3 | 0.001 |
| 2 | 38.4 | 39.6 | -0.012 | 33.3 | 0.000 |
| 3 | 34.1 | 34.9 | -0.008 | 36.8 | 0.001 |
| 4 | 9.4 | 10.1 | -0.015 | 55.6 | 0.001 |
| 5 | 10.7 | 11.4 | -0.018 | 74.3 | 0.001 |
| 6 | 6.9 | 7.4 | -0.013 | 37.5 | 0.001 |

To test the k-mesh, strain 1's relaxed cells were calculated again on a 3×3×3 mesh, without relaxing further. Less the offset, the stress came out, in GPa, as:

```
strain 1          0.3570 0.1324 0.1767 -0.0124 -0.0084 0.0225
strain 1 reversed -0.3814 -0.1401 -0.1883 0.0148 0.0071 -0.0255
```

Divided by the strain's smallest component, 1%, the change in half their difference moves a constant by at most 0.04 GPa.

To test the strain's size, strain 6 was repeated at half of it.

For ε₆ = 0.75%, the points were:

```
point 1
DAV:  12    -0.814791604975E+03   -0.11377E-05   -0.11412E-06  2760   0.105E-02
   1 F= -.81479160E+03 E0= -.81479160E+03  d E =-.246979E-67
  in kB      -2.43305    -1.58158    -1.14659    -0.87793     0.31922     0.21316
  largest force 28.3 meV/Å
point 2
DAV:  10    -0.814792751326E+03    0.21239E-06   -0.23272E-06  2880   0.161E-02
   1 F= -.81479275E+03 E0= -.81479275E+03  d E =-.115912E-60
  in kB      -1.99585    -1.69787    -1.57916    -0.51610     0.06738     0.04231
  largest force 16.7 meV/Å
point 3
DAV:  12    -0.814792323757E+03   -0.10333E-05   -0.84233E-06  4395   0.152E-02
   1 F= -.81479232E+03 E0= -.81479232E+03  d E =-.143865E-58
  in kB      -1.78389    -1.59188    -1.58624    -0.43542    -0.03348     0.05197
  largest force 13.0 meV/Å
point 4
DAV:  12    -0.814792761888E+03   -0.24385E-06   -0.14644E-05  5100   0.168E-02
   1 F= -.81479276E+03 E0= -.81479276E+03  d E =-.155549E-57
  in kB      -1.95044    -1.61088    -1.48583    -0.53885     0.06903     0.06889
  largest force 12.9 meV/Å
point 5
DAV:  14    -0.814792799204E+03   -0.54031E-07   -0.15953E-07  2400   0.406E-03
   1 F= -.81479280E+03 E0= -.81479280E+03  d E =-.470855E-57
  in kB      -1.92822    -1.63456    -1.51320    -0.52837     0.04952     0.08296
  largest force 6.9 meV/Å
point 6
DAV:  14    -0.814792816968E+03   -0.17836E-06   -0.55402E-07  2400   0.618E-03
   1 F= -.81479282E+03 E0= -.81479282E+03  d E =-.663741E-57
  in kB      -1.90221    -1.64567    -1.52501    -0.51863     0.04909     0.06438
  largest force 12.7 meV/Å
point 7
DAV:  14    -0.814792795437E+03    0.84779E-07   -0.68998E-07  2400   0.665E-03
   1 F= -.81479280E+03 E0= -.81479280E+03  d E =-.181973E-56
  in kB      -1.91453    -1.64634    -1.50252    -0.52460     0.07400     0.05332
  largest force 18.3 meV/Å
point 8
DAV:  14    -0.814792800560E+03   -0.12966E-07   -0.16277E-07  2400   0.474E-03
   1 F= -.81479280E+03 E0= -.81479280E+03  d E =-.925911E-57
  in kB      -1.93885    -1.63563    -1.50120    -0.53303     0.07087     0.06677
  largest force 6.7 meV/Å
point 9
DAV:  14    -0.814792818624E+03   -0.39239E-07   -0.19350E-07  2400   0.430E-03
   1 F= -.81479282E+03 E0= -.81479282E+03  d E =-.162063E-56
  in kB      -1.91212    -1.64683    -1.52289    -0.52002     0.05241     0.06392
  largest force 6.0 meV/Å
point 10
DAV:  14    -0.814792818847E+03   -0.26776E-08   -0.23602E-08  2400   0.939E-04
   1 F= -.81479282E+03 E0= -.81479282E+03  d E =-.175908E-56
  in kB      -1.91465    -1.64933    -1.52554    -0.51991     0.05223     0.06379
  largest force 5.9 meV/Å
```

For ε₆ = −0.75%, the points were:

```
point 1
DAV:  12    -0.814791944750E+03    0.62704E-07   -0.15456E-06  2760   0.122E-02
   1 F= -.81479194E+03 E0= -.81479194E+03  d E =-.903082E-76
  in kB      -1.04777    -1.82152    -2.28131     0.88063    -0.31700    -0.23838
  largest force 28.9 meV/Å
point 2
DAV:  10    -0.814793069789E+03    0.11254E-05   -0.26578E-06  2835   0.202E-02
   1 F= -.81479307E+03 E0= -.81479307E+03  d E =-.154101E-63
  in kB      -1.67854    -1.89769    -2.01480     0.49066    -0.05941    -0.04274
  largest force 20.9 meV/Å
point 3
DAV:  13    -0.814792597602E+03   -0.68891E-06   -0.64366E-06  3600   0.122E-02
   1 F= -.81479260E+03 E0= -.81479260E+03  d E =-.149476E-58
  in kB      -1.68619    -1.83620    -1.86946     0.43830    -0.00692    -0.01478
  largest force 9.2 meV/Å
point 4
DAV:  12    -0.814793070890E+03   -0.15381E-05   -0.20226E-05  6180   0.209E-02
   1 F= -.81479307E+03 E0= -.81479307E+03  d E =-.569460E-57
  in kB      -1.55288    -1.80843    -1.93386     0.51226    -0.07552    -0.04729
  largest force 16.4 meV/Å
point 5
DAV:  14    -0.814793152220E+03   -0.78529E-07   -0.25922E-07  2400   0.450E-03
   1 F= -.81479315E+03 E0= -.81479315E+03  d E =-.201337E-55
  in kB      -1.54293    -1.81715    -1.92573     0.51496    -0.06683    -0.04943
  largest force 3.6 meV/Å
point 6
DAV:  14    -0.814793153178E+03   -0.13143E-06   -0.62293E-07  2400   0.755E-03
   1 F= -.81479315E+03 E0= -.81479315E+03  d E =-.145983E-54
  in kB      -1.56088    -1.82238    -1.91484     0.50998    -0.05088    -0.05891
  largest force 11.4 meV/Å
point 7
DAV:  14    -0.814793159103E+03   -0.13133E-07   -0.80899E-07  2400   0.712E-03
   1 F= -.81479316E+03 E0= -.81479316E+03  d E =-.911297E-54
  in kB      -1.54577    -1.81552    -1.91506     0.51232    -0.05780    -0.05583
  largest force 19.4 meV/Å
point 8
DAV:  14    -0.814793139096E+03   -0.16329E-06   -0.32652E-07  2400   0.567E-03
   1 F= -.81479314E+03 E0= -.81479314E+03  d E =-.166300E-53
  in kB      -1.55045    -1.79010    -1.92369     0.50949    -0.07495    -0.04785
  largest force 8.3 meV/Å
point 9
DAV:  14    -0.814793169414E+03    0.10390E-07   -0.73762E-07  2400   0.741E-03
   1 F= -.81479317E+03 E0= -.81479317E+03  d E =-.460075E-53
  in kB      -1.54876    -1.78921    -1.89888     0.50662    -0.05831    -0.04893
  largest force 10.6 meV/Å
point 10
DAV:  14    -0.814793145018E+03   -0.70482E-07   -0.12937E-06  2520   0.978E-03
   1 F= -.81479315E+03 E0= -.81479315E+03  d E =-.594252E-53
  in kB      -1.54356    -1.81892    -1.90684     0.50947    -0.04816    -0.06360
  largest force 17.0 meV/Å
point 11
DAV:  14    -0.814793162838E+03    0.20288E-06   -0.25881E-07  2400   0.624E-03
   1 F= -.81479316E+03 E0= -.81479316E+03  d E =-.225770E-52
  in kB      -1.54898    -1.81526    -1.92002     0.50994    -0.05980    -0.05598
  largest force 2.2 meV/Å
point 12
DAV:  14    -0.814793162918E+03   -0.52969E-08   -0.11183E-08  2400   0.842E-04
   1 F= -.81479316E+03 E0= -.81479316E+03  d E =-.366621E-52
  in kB      -1.55170    -1.81635    -1.92154     0.50981    -0.06002    -0.05552
  largest force 2.9 meV/Å
```

Less the offset, the relaxed stress is 0.020 -0.007 -0.019 -0.005 -0.006 0.052 GPa, and the opposite strain's -0.017 0.010 0.020 0.006 0.006 -0.051. Half their difference is 0.018 -0.008 -0.020 -0.006 -0.006 0.051 GPa. Doubled, that is 0.036 -0.017 -0.040 -0.011 -0.012 0.103 GPa, against the whole strain's 0.036 -0.017 -0.039 -0.013 -0.008 0.103. The difference has a part of 0.0000 GPa that is common to the three normal stresses, and at most 0.0036 GPa besides. The first is read as noise in the pressure, which any strain would have, and over a normal strain of 1% it is 0.00 GPa in a constant. The second holds noise as well as any curvature, and over the whole strain's smallest component, 1.5%, it is 0.24 GPa.

### The tensor

A least-squares fit of a tensor with the crystal's symmetry to all these stresses has 15 to spare. It leaves at most 0.11 GPa unexplained in a constant, and a standard deviation of 0.06 GPa. With the atoms relaxed it is, in GPa:

```
    36.9     13.6     18.2     -1.3     -0.9      2.4
    13.6     38.4     17.2     -1.7     -1.0     -1.1
    18.2     17.2     34.1      2.3      1.0     -2.6
    -1.3     -1.7      2.3      9.4     -2.5     -0.8
    -0.9     -1.0      1.0     -2.5     10.7     -0.6
     2.4     -1.1     -2.6     -0.8     -0.6      6.9
```

With the atoms clamped it is:

```
    67.9     12.8     25.8     -2.9     -2.7      9.3
    12.8     72.0     21.8     -6.0     -4.2     -1.6
    25.8     21.8     59.2      9.0      7.2     -7.5
    -2.9     -6.0      9.0     20.9     -7.6     -4.2
    -2.7     -4.2      7.2     -7.6     24.7     -3.0
     9.3     -1.6     -7.5     -4.2     -3.0     11.8
```

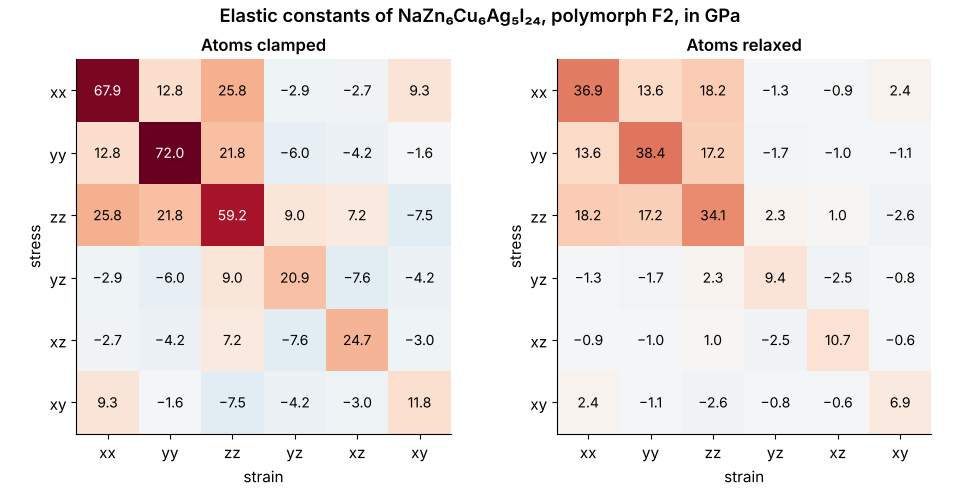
The elastic constants of polymorph F2 in GPa, with the atoms carried along by the strain (left) and after they relax (right). The atoms' own relaxation lowers the six diagonal constants by 42 to 57%.

The error bar of a constant is taken as the root of the summed squares of the fit's scatter, the change with the mesh and the change with the size of the strain, which is √(0.06² + 0.04² + 0.24²) = 0.25 GPa. A constant with an index of 1, 2 or 3 also has the noise in the pressure, which makes √(0.25² + 0.00²) = 0.25 GPa. It covers those alone, as far as the runs here test them. It leaves out the cutoff, the Fourier grids, the limit on forces, the stress left in the unstrained cell, the functional's error and the effect of temperature.

A crystal is mechanically stable if every strain costs energy, which needs all six eigenvalues to be positive in Kelvin's form, where each shear's row and column is multiplied by √2. They are 9.7, 11.6, 22.2, 25.1, 25.5 and 69.2 GPa. It is mechanically stable, since the tensor's least eigenvalue is 9.7 GPa, for a strain in the proportions ε₁ = −0.47, ε₂ = −0.16, ε₃ = 0.64, ε₄ = −0.53, ε₅ = −0.33, ε₆ = 1. This tests uniform strains only. The atoms relax within each strained cell's own size and symmetry, so an unstable vibration need not show.

In 1 of the 15 cells the relaxation stopped above the limit on forces, at up to 8 meV/Å.

### A polycrystal's moduli

The compliance is the tensor's inverse. In 1/TPa it is:

```
   42.02    -4.81   -22.63    10.20     6.11   -22.39
   -4.81    35.97   -16.35    12.23     7.71     3.41
  -22.63   -16.35    53.10   -20.41   -11.83    22.11
   10.20    12.23   -20.41   124.22    33.60     7.95
    6.11     7.71   -11.83    33.60   104.47     7.99
  -22.39     3.41    22.11     7.95     7.99   164.06
```

Voigt's bound gives every grain the same strain. With A = C₁₁ + C₂₂ + C₃₃ = 109.3, B = C₁₂ + C₁₃ + C₂₃ = 49.0 and D = C₄₄ + C₅₅ + C₆₆ = 27.0 GPa, the bulk modulus is (A + 2B)/9 = 23.0 GPa and the shear modulus (A − B + 3D)/15 = 9.4 GPa. Reuss's bound gives every grain the same stress. The same sums of the compliance are A′ = 131.08, B′ = -43.79 and D′ = 392.74 per TPa, so the bulk modulus is 1/(A′ + 2B′) = 23.0 GPa and the shear modulus 15/(4A′ − 4B′ + 3D′) = 8.0 GPa.

Hill's means of the two bounds are K = 23.0 GPa and G = 8.7 GPa. Young's modulus is then 9KG/(3K + G) = 23.2 GPa, and Poisson's ratio (3K − 2G)/(6K + 2G) = 0.332. The universal index of anisotropy comes from the ratios of the bounds, as 5 × 9.415/7.988 + 23.044/22.986 − 6 = 0.90, where an isotropic solid has 0.

Pugh's ratio K/G is 2.64. The larger it is, the more easily the crystal shears for its resistance to compression.

### How it depends on direction

Written with four indices, C_ijkl is the entry of Voigt's matrix, and S_ijkl is that of the compliance above, halved for each of its two pairs of indices that is a shear. Along a unit vector n, Young's modulus is 1/(S_ijkl n_i n_j n_k n_l), and the linear compressibility, by which a pressure shortens that direction, is S_ijkk n_i n_j. The shear modulus and Poisson's ratio also depend on a second direction at right angles, so the table has their ranges. The squares of the three sound speeds are the eigenvalues of C_ijkl n_j n_l over the density. The directions are those of the conventional cell.

| direction | Young's modulus (GPa) | linear compressibility (1/TPa) | shear modulus (GPa) | Poisson's ratio | sound speeds (km/s) |
| --- | --- | --- | --- | --- | --- |
| [1 0 0] | 23.8 | 14.58 | 6.1 to 9.7 | 0.08 to 0.57 | 1.12, 1.42, 2.65 |
| [0 1 0] | 24.1 | 13.93 | 6.1 to 9.6 | 0.09 to 0.57 | 1.11, 1.44, 2.67 |
| [0 0 1] | 14.4 | 13.42 | 11.1 to 12.7 | 0.33 to 0.48 | 1.45, 1.55, 2.40 |
| [1 1 0] | 20.0 | 16.22 | 6.7 to 12.5 | 0.16 to 0.52 | 1.16, 1.54, 2.52 |
| [1 −1 0] | 14.3 | 13.16 | 12.5 to 12.6 | 0.34 to 0.47 | 1.54, 1.55, 2.40 |
| [1 0 1] | 29.4 | 14.17 | 5.5 to 8.1 | 0.17 to 0.42 | 1.09, 1.32, 2.70 |
| [1 0 −1] | 24.4 | 13.83 | 5.8 to 9.4 | 0.21 to 0.45 | 1.12, 1.40, 2.66 |
| [0 1 1] | 30.9 | 13.72 | 5.4 to 8.1 | 0.16 to 0.42 | 1.07, 1.32, 2.75 |
| [0 1 −1] | 24.3 | 13.62 | 5.9 to 9.1 | 0.22 to 0.45 | 1.13, 1.37, 2.68 |
| [1 1 1] | 19.7 | 16.21 | 6.9 to 12.5 | 0.18 to 0.50 | 1.18, 1.54, 2.52 |
| [1 1 −1] | 20.3 | 14.48 | 6.1 to 12.6 | 0.09 to 0.62 | 1.11, 1.54, 2.57 |
| [1 −1 1] | 23.8 | 13.26 | 5.3 to 11.8 | 0.12 to 0.56 | 1.03, 1.50, 2.66 |
| [1 −1 −1] | 23.0 | 13.22 | 5.4 to 12.3 | 0.15 to 0.55 | 1.05, 1.53, 2.66 |

Over all directions, given as Cartesian unit vectors, Young's modulus runs from 14.3 GPa along (0.80, -0.59, -0.02) to 31.9 GPa along (-0.34, 0.53, 0.78), and the linear compressibility runs from 13.12 per TPa along (0.76, -0.64, -0.11) to 16.97 per TPa along (0.61, 0.65, 0.45). The shear modulus runs from 4.9 to 12.7 GPa, and Poisson's ratio from -0.04 to 0.69.

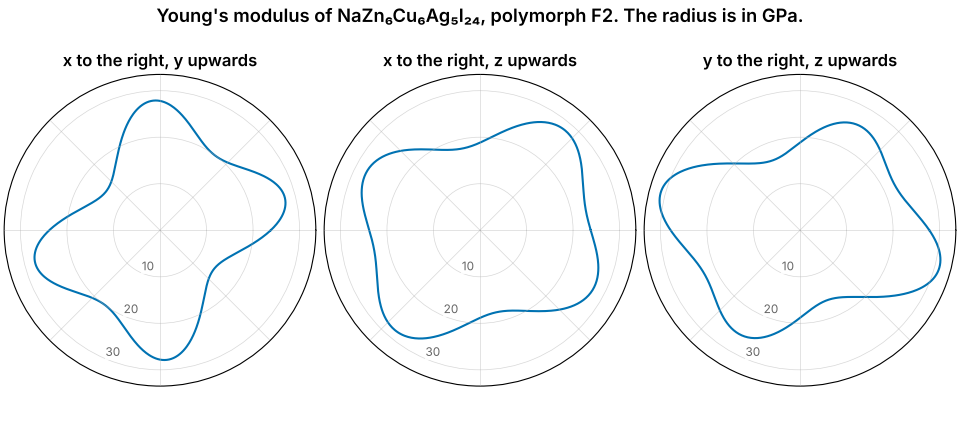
Young's modulus of polymorph F2 along each direction in the three Cartesian planes. An isotropic solid would give three equal circles. Over all directions, in these planes or not, it runs from 14.3 to 31.9 GPa.

### Sound and the Debye temperature

With the standard atomic masses, the cell's 4381.59 u in 1375.40 Å³ make a density ρ of 5.290 g/cm³. In a polycrystal the longitudinal speed is √((K + 4G/3)/ρ) = 2.558 km/s and the transverse √(G/ρ) = 1.283 km/s. With these as v_l and v_t, Debye's mean speed is v = [(2/v_t³ + 1/v_l³)/3]^(−1/3) = 1.439 km/s. Averaging the single crystal's own 1/v³ over directions gives 1.423 km/s instead. With 42 atoms in the cell, Debye's wave number is k_D = (6π² N/V)^(1/3) = 1.2183 per Å, and the Debye temperature is ħ k_D v/k_B = 134 K. It governs the lattice's heat capacity at low temperatures, and ignores the optical branches.

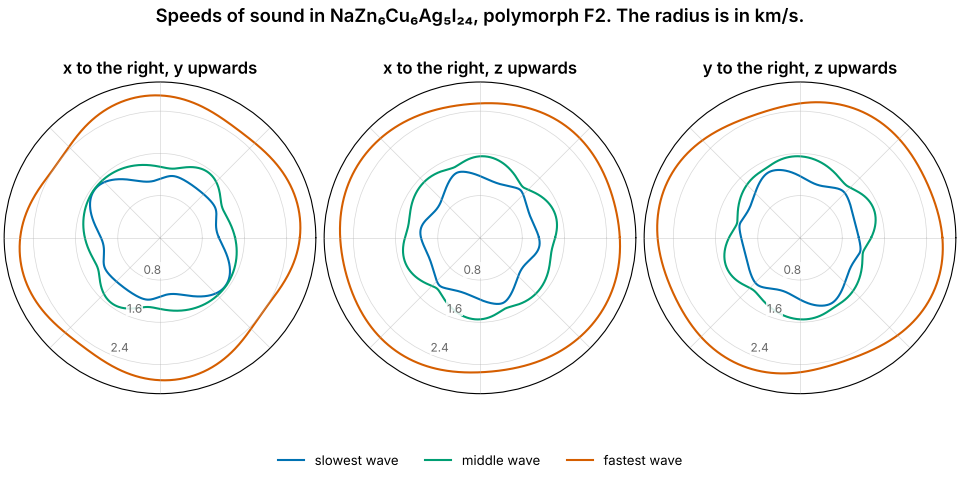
The phase speeds of the three sound waves of polymorph F2 along each direction in the three Cartesian planes. In these planes the slowest falls to 0.98 km/s, and the fastest reaches 2.73 km/s.

For error bars, the working above was repeated on 1,000 tensors. In each, every independent constant was shifted by a Gaussian draw with a standard deviation of 0.25 GPa. The noise in the pressure, 0.00 GPa, was drawn once for all the constants whose indices are both at most 3, and separately for each that has one such index. Half the range that holds the middle 68% of the results gives K = 23.0 ± 0.1 GPa, G = 8.7 ± 0.1 GPa, a Young's modulus of 23.2 ± 0.3 GPa, a Poisson's ratio of 0.332 ± 0.002, a longitudinal speed of 2.56 ± 0.01 km/s, a transverse speed of 1.28 ± 0.01 km/s and a Debye temperature of 134 ± 1 K. These leave out the uncertainty of Hill's mean itself, which the bounds put within ±0.0 GPa for K and ±0.7 GPa for G.

### Films

A film that is held to a substrate has an equal strain e in its plane and no stress on its faces. Its energy per volume is M e², where M is the plane's biaxial modulus, and its strain along the normal is proportional to e. The tensor gives these for the low-index planes:

| plane | biaxial modulus (GPa) | normal strain over e | energy at a misfit of 2% (meV/atom) |
| --- | --- | --- | --- |
| (1 0 0) | 38.1 | -0.95 | 3.1 |
| (0 1 0) | 37.3 | -0.95 | 3.0 |
| (0 0 1) | 30.3 | -1.10 | 2.5 |
| (1 1 0) | 27.2 | -1.28 | 2.2 |
| (1 0 1) | 38.2 | -0.94 | 3.1 |
| (1 0 −1) | 38.5 | -0.87 | 3.1 |
| (1 −1 0) | 23.0 | -1.30 | 1.9 |
| (0 1 1) | 38.9 | -0.90 | 3.2 |
| (0 1 −1) | 38.2 | -0.87 | 3.1 |
| (1 1 1) | 31.0 | -1.16 | 2.5 |
| (1 1 −1) | 36.1 | -1.00 | 3.0 |
| (1 −1 1) | 39.1 | -0.85 | 3.2 |
| (1 −1 −1) | 38.3 | -0.86 | 3.1 |

### How far to trust it

These are the constants of a perfect crystal at 0 K without vibrations. Warming usually softens a crystal, and pores soften a polycrystal much more. No error bar here covers the functional's own error. The cell has no centre of inversion, so a strain may polarise it. These constants are at zero electric field, and the sound speeds leave out the stiffening that such a polarisation would bring.

## Compression and biaxial strain of NaZn6Cu6Ag5I24, polymorph F2

The elastic constants hold for small strains. These calculations go further, to see how the crystal stiffens under pressure, which of its bonds give way, and what it would cost to hold it to a substrate. They also follow its gap.

This polymorph has several orderings, and the values are for one of them: F2-51, 42 atoms in P1, standing for 48% of the weight at 300 K.

### The set-up

The settings and the unstrained structure are those of the elastic constants: VASP with plane waves up to 600 eV and r²SCAN+rVV10, in a cell of 42 atoms with a 2×2×2 k-mesh. There is no spin polarisation or spin–orbit coupling. Normal stresses first have the finite basis's offset taken off, which the strained cells put at 0.172 GPa, with tension positive, times the unstrained volume over the cell's own. The unstrained cell keeps a stress of 0.004 0.000 0.001 -0.001 0.001 0.000 GPa, with tension positive and in the order xx, yy, zz, yz, xz, xy. All pressures, stresses and energies here are counted from the unstrained cell's. A gap is the least over the k-mesh and the two k-points at which an earlier k-mesh had its band edges, so an edge that moved elsewhere, or to another k-point that was equivalent before the strain, would be missed. The k-points are in the calculated cell's reciprocal vectors. A relaxation starts from a guess in the open learned potential PET-OMat, as far as that stays near the start, and DFT takes it to forces under 10 meV/Å, or 20 after eight points. One that doesn't get there may end by repeating its best geometry. For each point the listings have VASP's last cycle, its energy in eV and its stress, and then the largest force. The stress is in kbar, in the order xx, yy, zz, xy, yz, zx, and is positive in compression, so a tenth of the mean of the first three is a pressure in GPa. The unstrained cell's last point was:

```
DAV:  14    -0.814794834216E+03   -0.29177E-08   -0.18200E-08  2400   0.100E-03
   1 F= -.81479483E+03 E0= -.81479483E+03  d E =-.324025E-54
  in kB      -1.75699    -1.71372    -1.72626    -0.00178     0.00549    -0.00750
```

The levels, in eV, are:

```
on the mesh  k = 0.0000 0.0000 0.0000  highest filled 2.8910  lowest empty 4.9791
at an edge   k = 0.0000 0.0000 0.0000  highest filled 2.8910  lowest empty 4.9791
```

The gap is 4.9791 − 2.8910 = 2.0881 eV.

### Under pressure

At each pressure the cell and the atoms relax to the least enthalpy, E + PV. The cell keeps its atoms and whatever symmetry it has, so a transition that needs a larger or less symmetric one would not show. Space groups are those found within 0.01 Å.

At a target of 0.50 GPa the points were:

```
point 1
DAV:  12    -0.814752071679E+03   -0.13787E-05   -0.15742E-06  2760   0.127E-02
   1 F= -.81475207E+03 E0= -.81475207E+03  d E =-.183332E-70
  in kB       3.03704     3.03512     3.05980    -0.02291     0.02018    -0.01620
  largest force 11.7 meV/Å
point 2
DAV:  10    -0.814752480223E+03    0.78523E-06   -0.24599E-06  2835   0.196E-02
   1 F= -.81475248E+03 E0= -.81475248E+03  d E =-.710613E-64
  in kB       3.13000     3.16831     3.16705    -0.00766     0.00932    -0.00034
  largest force 11.8 meV/Å
point 3
DAV:   9    -0.814751460838E+03    0.15172E-05   -0.71244E-06  4485   0.197E-02
   1 F= -.81475146E+03 E0= -.81475146E+03  d E =-.758729E-62
  in kB       3.28210     3.32902     3.29004     0.01178     0.00351    -0.02177
  largest force 8.0 meV/Å
```

The last point's cell, positions and forces are:

```
  volume of cell :     1347.33
      direct lattice vectors                 reciprocal lattice vectors
     3.246893547-10.882790218  0.011915910    -0.000110500 -0.091961850 -0.037155124
   -11.338009351  0.009318475  0.010655455    -0.088255296 -0.026371522 -0.036941401
     3.256979527  4.412571872-10.931148220    -0.000086150 -0.000125953 -0.091558210

 POSITION                                       TOTAL-FORCE (eV/Angst)
 -----------------------------------------------------------------------------------
     -6.46448     -3.52796     -0.01639         0.007828     -0.000603      0.001251
     -3.98463     -5.44088     -6.76621        -0.000716      0.000498      0.000026
      2.41680     -1.75978     -6.78179        -0.000194     -0.000412     -0.000183
     -9.68487      2.22856     -5.50494         0.000255     -0.000835     -0.000506
     -4.85910     -1.47618     -5.42150        -0.000291      0.000031      0.000093
      0.05667     -5.04435     -5.48326         0.000057     -0.000978     -0.000725
     -4.00574     -0.28216     -1.46678        -0.000856     -0.000303     -0.000320
     -1.59449     -2.23420     -8.01099         0.000233     -0.001473     -0.000017
     -8.03008     -0.57924     -2.88102        -0.000078      0.000082     -0.000020
     -3.18386     -4.25760     -2.86632         0.000402     -0.000237      0.000160
      1.68506     -7.94361     -2.74785         0.000005     -0.000033      0.000476
     -6.56058      1.45725     -8.03378         0.001095     -0.000189     -0.000275
      3.25541     -5.75281     -8.19213         0.000019     -0.000076     -0.000536
     -2.40707      1.85136     -6.73260        -0.001508      0.003395      0.003466
     -4.83159     -6.42560    -10.83899        -0.001187      0.000746      0.000453
      1.63546     -2.84492    -10.91840        -0.002213      0.000580      0.000817
     -5.64493     -7.53748     -1.35016         0.000652      0.001890      0.000028
      0.89334     -4.01630     -1.38900         0.000275      0.001531      0.000661
     -4.05746     -2.92516     -7.43112        -0.001309     -0.000116     -0.001063
     -0.88387     -3.74979    -10.01334        -0.000343     -0.001242      0.000551
     -3.06390     -6.91021     -8.70980         0.000928      0.000537     -0.000105
     -4.97815      1.05938     -5.99046        -0.000797      0.000653      0.001579
      0.78735     -6.37923     -7.58618        -0.002006      0.001389     -0.001869
      0.63218      3.60666    -10.25290        -0.001134     -0.001905     -0.000375
     -1.34098      0.23586     -8.76326         0.003300      0.000272      0.000644
      0.05416     -2.50307     -5.99138        -0.000065     -0.000276      0.001021
      2.32326      0.72934     -7.53498        -0.001559      0.000067     -0.001415
     -5.79109     -0.12945     -9.94785         0.000536     -0.001544      0.000502
      3.37819     -3.19895     -8.72807         0.000681      0.000253     -0.000395
     -6.42418     -6.15611     -6.18566        -0.000547      0.000435      0.000963
     -5.65708     -4.96425     -2.47074        -0.000469     -0.000435     -0.001974
     -2.32406     -5.81385     -4.79258        -0.000185     -0.001093     -0.000260
     -4.70604     -8.95951     -3.59002         0.000061      0.000408     -0.000368
     -6.48494     -0.68313     -0.78096         0.000065      0.000870      0.000565
     -0.77051     -8.69098     -2.25413        -0.000543     -0.000460     -0.000986
     -0.62715      1.37541     -4.62437         0.000718     -0.002027      0.001274
     -3.14641     -1.69740     -3.47156         0.000642      0.000406     -0.000699
     -1.79080     -4.52608     -0.67956        -0.001330      0.000505      0.000571
      0.88853     -1.33048     -2.22633        -0.001052      0.000190     -0.001941
     -7.27979     -2.19506     -4.79828        -0.000139     -0.001289     -0.000106
      1.79644     -5.47158     -3.59959         0.000897     -0.000324     -0.001015
     -8.28112     -8.09179     -0.52620        -0.000127      0.001110      0.000051
 -----------------------------------------------------------------------------------
    total drift:                               -0.001330      0.005432      0.005439
```

The levels, in eV, are:

```
on the mesh  k = 0.0000 0.0000 0.0000  highest filled 3.0832  lowest empty 5.2194
at an edge   k = 0.0000 0.0000 0.0000  highest filled 3.0831  lowest empty 5.2194
```

The gap is 5.2194 − 3.0832 = 2.1362 eV.

At a target of 1.00 GPa the points were:

```
point 1
DAV:  11    -0.814638027060E+03   -0.80568E-06   -0.38485E-06  3150   0.167E-02
   1 F= -.81463803E+03 E0= -.81463803E+03  d E =-.274511E-71
  in kB       7.85497     7.86720     7.90103    -0.03502     0.01850    -0.00658
  largest force 19.7 meV/Å
point 2
DAV:  10    -0.814640424274E+03    0.17770E-06   -0.10945E-05  4380   0.297E-02
   1 F= -.81464042E+03 E0= -.81464042E+03  d E =-.786608E-67
  in kB       8.14808     8.17167     8.18683    -0.00626     0.02611    -0.01137
  largest force 13.3 meV/Å
point 3
DAV:  13    -0.814638586673E+03   -0.30241E-06   -0.25818E-06  2730   0.783E-03
   1 F= -.81463859E+03 E0= -.81463859E+03  d E =-.177914E-65
  in kB       8.31316     8.37235     8.32915     0.02082    -0.00255    -0.00983
  largest force 10.5 meV/Å
point 4
DAV:   9    -0.814638390958E+03    0.18698E-05   -0.47644E-06  3330   0.229E-02
   1 F= -.81463839E+03 E0= -.81463839E+03  d E =-.766223E-65
  in kB       8.17999     8.23474     8.18883     0.01491    -0.01218    -0.00710
  largest force 12.4 meV/Å
point 5
DAV:   9    -0.814638043381E+03    0.25378E-06   -0.73795E-06  4095   0.220E-02
   1 F= -.81463804E+03 E0= -.81463804E+03  d E =-.903258E-65
  in kB       8.11890     8.15588     8.16620    -0.00859     0.01667    -0.01218
  largest force 6.1 meV/Å
```

The last point's cell, positions and forces are:

```
  volume of cell :     1322.96
      direct lattice vectors                 reciprocal lattice vectors
     3.231828368-10.817134935  0.014844152    -0.000183397 -0.092552065 -0.037419964
   -11.267772242  0.014528063  0.019291271    -0.088846737 -0.026595785 -0.037239986
     3.243136554  4.389332847-10.872180611    -0.000157897 -0.000173555 -0.092095037

 POSITION                                       TOTAL-FORCE (eV/Angst)
 -----------------------------------------------------------------------------------
     -6.43992     -3.50709     -0.02769         0.001724      0.004769      0.003311
     -3.94549     -5.40508     -6.72178        -0.000286      0.000131      0.000261
      2.40215     -1.73875     -6.74651        -0.000105      0.000168     -0.000274
     -9.62485      2.22304     -5.46762        -0.000174      0.000293      0.000424
     -4.82353     -1.46115     -5.38578         0.000022      0.000172      0.000410
      0.06611     -5.00775     -5.44978         0.000035      0.000132      0.000231
     -3.98023     -0.28070     -1.45338        -0.000345      0.000707      0.000143
     -1.58253     -2.20765     -7.96436        -0.000591      0.000752      0.001011
     -7.98123     -0.57077     -2.85507        -0.000247     -0.000371     -0.000132
     -3.14781     -4.22542     -2.84159        -0.001184      0.000040     -0.000403
      1.67983     -7.89747     -2.72877         0.000613      0.000007     -0.000367
     -6.51351      1.46081     -7.97942        -0.000227     -0.000130      0.000253
      3.24120     -5.71590     -8.14649         0.000117     -0.000161      0.000395
     -2.38954      1.84369     -6.69633         0.004761     -0.001302     -0.002163
     -4.79596     -6.38900    -10.77241        -0.000613      0.001065     -0.000617
     -1.61470     -7.19884      0.01426         0.001750     -0.002286      0.001086
     -5.61370     -7.47664     -1.32776        -0.004026     -0.000477     -0.002971
      0.92305     -4.00967     -1.37132        -0.002390      0.002860      0.000172
     -4.03863     -2.90114     -7.39533         0.001594     -0.000315      0.001271
     -0.87006     -3.73219     -9.94877         0.000800      0.001387     -0.001188
     -3.01507     -6.85584     -8.66436        -0.001843     -0.000737      0.000547
     -4.94898      1.07045     -5.93165         0.000445     -0.000825     -0.002110
      0.77657     -6.33398     -7.55456         0.001693     -0.001074      0.001087
      0.63186      3.56448    -10.18869         0.000250      0.002186      0.000054
     -1.32451      0.24996     -8.73298        -0.003385      0.000104      0.000145
      0.05029     -2.47157     -5.94195         0.000270     -0.000696     -0.001840
      2.30075      0.73685     -7.51274         0.001310     -0.000811      0.001883
     -5.73502     -0.14743     -9.86334         0.001002      0.002848     -0.001155
      3.37254     -3.17132     -8.68263        -0.001893     -0.001657     -0.000122
     -6.37901     -6.10227     -6.13156         0.000320     -0.001801     -0.002201
     -5.62114     -4.92207     -2.46420         0.001317     -0.000506      0.002014
     -2.29700     -5.79382     -4.75204         0.000172      0.001311     -0.000419
     -4.66175     -8.89217     -3.55812        -0.000945     -0.001194      0.000874
     -6.45037     -0.67144     -0.75225         0.000352     -0.002769     -0.000756
     -0.77371     -8.63214     -2.24315         0.000718      0.000285      0.001609
     -0.62063      1.34762     -4.59419        -0.000817      0.001392     -0.000982
     -3.10358     -1.67543     -3.45350        -0.001399     -0.000645      0.000778
     -1.76517     -4.47764     -0.65544         0.001965     -0.001456     -0.001700
      0.87349     -1.33448     -2.22197         0.001049     -0.000948      0.001832
     -7.23229     -2.18806     -4.76203         0.000027      0.001782     -0.000342
      1.81807     -5.43692     -3.58892        -0.002240     -0.000358      0.000520
     -8.23489     -8.03663     -0.49442         0.000401     -0.001873     -0.000570
 -----------------------------------------------------------------------------------
    total drift:                               -0.000759      0.001592     -0.001647
```

The levels, in eV, are:

```
on the mesh  k = 0.0000 0.0000 0.0000  highest filled 3.2576  lowest empty 5.4363
at an edge   k = 0.0000 0.0000 0.0000  highest filled 3.2576  lowest empty 5.4363
```

The gap is 5.4363 − 3.2576 = 2.1787 eV.

At a target of 2.00 GPa the points were:

```
point 1
DAV:  11    -0.814248333779E+03   -0.10005E-05   -0.10473E-05  4470   0.205E-02
   1 F= -.81424833E+03 E0= -.81424833E+03  d E =-.328490E-14
  in kB      17.67027    17.64498    17.72230    -0.06346     0.02009     0.03453
  largest force 44.1 meV/Å
point 2
DAV:  13    -0.814267031905E+03   -0.16541E-05   -0.49820E-06  3645   0.211E-02
   1 F= -.81426703E+03 E0= -.81426703E+03  d E =-.863519E-80
  in kB      18.03715    18.06935    18.07587    -0.01380     0.00393    -0.01273
  largest force 25.4 meV/Å
point 3
DAV:  15    -0.814266618975E+03   -0.63112E-07   -0.12131E-06  2715   0.820E-03
   1 F= -.81426662E+03 E0= -.81426662E+03  d E =-.152074E-77
  in kB      18.35027    18.33836    18.38056    -0.01892    -0.01653    -0.00992
  largest force 25.0 meV/Å
point 4
DAV:  14    -0.814260877525E+03    0.22308E-06   -0.88069E-06  4380   0.205E-02
   1 F= -.81426088E+03 E0= -.81426088E+03  d E =-.194822E-76
  in kB      18.11589    18.15664    18.14976    -0.01690     0.00318    -0.01008
  largest force 11.1 meV/Å
point 5
DAV:  10    -0.814257485793E+03   -0.83091E-07   -0.70796E-06  4065   0.182E-02
   1 F= -.81425749E+03 E0= -.81425749E+03  d E =-.195306E-75
  in kB      18.12868    18.17719    18.17115    -0.01569     0.01650     0.00570
  largest force 13.2 meV/Å
point 6
DAV:   9    -0.814253940317E+03   -0.18183E-05   -0.20693E-05  5145   0.293E-02
   1 F= -.81425394E+03 E0= -.81425394E+03  d E =-.305300E-75
  in kB      18.19486    18.25001    18.24125    -0.02368     0.00702     0.02299
  largest force 24.9 meV/Å
point 7
DAV:   9    -0.814257841329E+03   -0.74758E-06   -0.19005E-05  5520   0.292E-02
   1 F= -.81425784E+03 E0= -.81425784E+03  d E =-.677875E-75
  in kB      18.08475    18.10830    18.09299     0.01623     0.00581    -0.01170
  largest force 12.8 meV/Å
point 8
DAV:   8    -0.814255652420E+03   -0.10623E-06   -0.45201E-06  3000   0.206E-02
   1 F= -.81425565E+03 E0= -.81425565E+03  d E =-.106476E-74
  in kB      18.21247    18.19721    18.23090    -0.00153     0.00806     0.01296
  largest force 11.9 meV/Å
point 9
DAV:   9    -0.814255143641E+03   -0.52223E-06   -0.57234E-06  3585   0.130E-02
   1 F= -.81425514E+03 E0= -.81425514E+03  d E =-.225886E-74
  in kB      18.19296    18.24253    18.22697    -0.01347    -0.00756    -0.00166
  largest force 6.4 meV/Å
```

The last point's cell, positions and forces are:

```
  volume of cell :     1281.56
      direct lattice vectors                 reciprocal lattice vectors
     3.212231497-10.704384318  0.019555177    -0.000343256 -0.093591870 -0.037878966
   -11.150012849  0.029131992  0.029060767    -0.089854961 -0.027033104 -0.037729241
     3.213080123  4.345335346-10.765631105    -0.000243178 -0.000242978 -0.093058843

 POSITION                                       TOTAL-FORCE (eV/Angst)
 -----------------------------------------------------------------------------------
     -6.37269     -3.45378     -0.02199        -0.000052      0.004630     -0.001363
     -3.88324     -5.33990     -6.64435        -0.000293     -0.000269      0.000167
      2.37614     -1.70700     -6.68323        -0.000342      0.000041      0.000211
     -9.52134      2.21440     -5.40760         0.000149      0.000056      0.000384
     -4.76593     -1.43540     -5.32068         0.000170     -0.000524      0.000091
      0.07726     -4.94825     -5.39326        -0.000177     -0.000439      0.000215
     -3.93653     -0.27786     -1.43173         0.000072     -0.000147      0.000513
     -1.56866     -2.16580     -7.87911        -0.000026      0.000575     -0.000418
     -7.90062     -0.55633     -2.81074         0.000857     -0.000229      0.000359
     -3.09695     -4.17661     -2.79934        -0.000090     -0.000413     -0.000356
      1.67634     -7.81382     -2.69845         0.000223     -0.000294      0.000413
     -6.43277      1.46725     -7.89546        -0.001095     -0.000178     -0.000007
      3.22253     -5.65416     -8.06551         0.000274     -0.000753     -0.000324
     -2.34878      1.83962     -6.62531         0.000625     -0.002165     -0.002882
     -4.72970     -6.29901    -10.64983        -0.000383     -0.002779     -0.001777
     -1.59552     -7.13427      0.01715        -0.001230      0.003870      0.000135
     -5.55577     -7.37824     -1.30974        -0.003603      0.004942      0.001929
      0.92623     -3.99278     -1.35507         0.004509      0.001073     -0.001738
     -4.01148     -2.85809     -7.33204         0.000182     -0.000349      0.000026
     -0.85911     -3.69860     -9.83928         0.000114      0.000331     -0.000425
     -2.93543     -6.75841     -8.58181         0.000967     -0.000726      0.000313
     -4.89287      1.08413     -5.84718        -0.000621     -0.000260      0.000325
      0.76360     -6.25475     -7.49980         0.000381     -0.000512      0.000461
      0.63214      3.49690    -10.07805         0.000725      0.000156     -0.000224
     -1.29203      0.27072     -8.66247        -0.000879      0.000306      0.001082
      0.04341     -2.42285     -5.85851         0.000232     -0.000669     -0.000135
      2.26861      0.74440     -7.46938         0.000058      0.000059      0.000474
     -5.64661     -0.15318     -9.74617        -0.000100      0.000402      0.000099
      3.36458     -3.12549     -8.60062        -0.000335     -0.000434      0.000041
     -6.30327     -6.00953     -6.03987         0.000417     -0.000677      0.000217
     -5.56951     -4.84157     -2.43981        -0.000493     -0.000362     -0.000047
     -2.25604     -5.75771     -4.68397         0.000240     -0.000006     -0.000086
     -4.57627     -8.77920     -3.51219        -0.000890     -0.000011      0.000875
     -6.39058     -0.64588     -0.70759         0.000445     -0.001028      0.000134
     -0.77065     -8.53570     -2.23365        -0.000005     -0.000426      0.000286
     -0.60558      1.30307     -4.53788        -0.000158      0.000343     -0.000155
     -3.03533     -1.64437     -3.42015        -0.000152     -0.000307      0.000331
     -1.73950     -4.42073     -0.61258         0.000667     -0.000567     -0.000152
      0.84667     -1.33200     -2.20313         0.000487     -0.001324      0.000207
     -7.15539     -2.17159     -4.70189         0.000211      0.000291      0.000176
      1.84471     -5.37362     -3.56889        -0.001171     -0.000266      0.000629
     -8.15288     -7.92390     -0.44919         0.000088     -0.000964     -0.000005
 -----------------------------------------------------------------------------------
    total drift:                               -0.001576     -0.001733     -0.001267
```

The levels, in eV, are:

```
on the mesh  k = 0.0000 0.0000 0.0000  highest filled 3.5713  lowest empty 5.8277
at an edge   k = 0.0000 0.0000 0.0000  highest filled 3.5713  lowest empty 5.8277
```

The gap is 5.8277 − 3.5713 = 2.2564 eV.

Together, the points are:

| pressure (GPa) | volume (Å³/atom) | energy (meV/atom) | a, b, c (Å) | space group | gap (eV) | Ag–I (Å) | Cu–I (Å) | Na–I (Å) | Zn–I (Å) |
| --- | --- | --- | --- | --- | --- | --- | --- | --- | --- |
| 0.000 | 32.748 | 0.00 | 11.4160, 11.4308, 12.3083 | P1 | 2.088 | 2.8221 | 2.6098 | 2.9729 | 2.6224 |
| 0.507 | 32.079 | 1.03 | 11.3380, 11.3568, 12.2298 | P1 | 2.136 | 2.8100 | 2.6002 | 2.9494 | 2.6139 |
| 0.995 | 31.499 | 3.73 | 11.2678, 11.2896, 12.1651 | P1 | 2.179 | 2.7998 | 2.5919 | 2.9306 | 2.6064 |
| 2.008 | 30.513 | 12.85 | 11.1501, 11.1760, 12.0459 | P1 | 2.256 | 2.7803 | 2.5762 | 2.8949 | 2.5920 |

By 2.01 GPa the crystal's lengths have changed by -2.33% on average, and its mean bond lengths by -1.48% for Ag–I, -1.29% for Cu–I, -2.62% for Na–I and -1.16% for Zn–I. The columns of bonds follow the same pairs of atoms at every pressure, those that at rest are within 1.2 times an atom's nearest distance and under 1 Å longer than the sum of the covalent radii, or else under 1.1 times that sum, counting only a cation's distances to anions.

The Birch–Murnaghan equation of third order is P = (3K/2)(x⁷ − x⁵)[1 + (3/4)(K′ − 4)(x² − 1)], with x = (V₀/V)^(1/3). With V₀ held at 32.748 Å³/atom, a fit to 4 points gives K = 22.8 ± 0.3 GPa and K′ = 6.30 ± 0.48, where the error bars are the standard errors of the fit. It returns the pressures 0.000 0.501 1.000 2.007 GPa, and misses none by more than 0.006. A single crystal under pressure has the same stress everywhere, so K should equal Reuss's bound from the elastic tensor, which is 23.0 GPa.

The parabola through the three points nearest to zero pressure gives the gap a slope of +98.9 ± 0.6 meV/GPa. Against the logarithm of the volume the slope, which is the gap's deformation potential, is -2.33 ± 0.05 eV. The error bar is the largest change as further points join the fit.

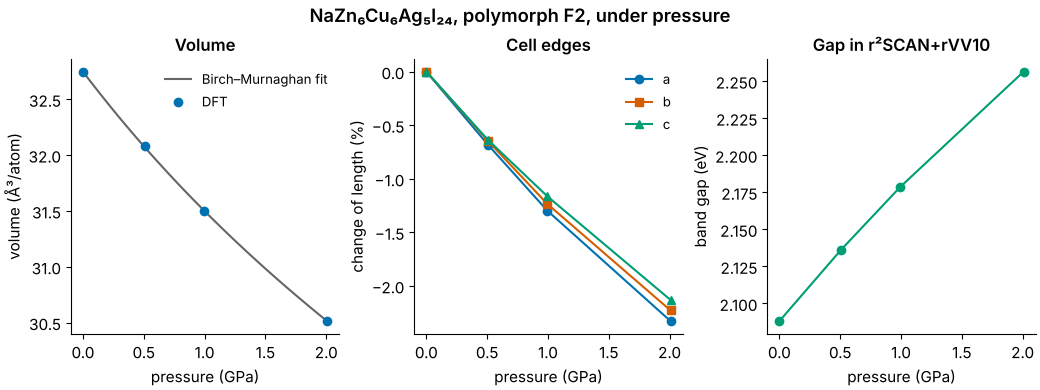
The volume of polymorph F2 against pressure (left), and the change in its cell's edges (middle) and its gap in DFT (right). That is the conventional P1 cell of these runs, whose a, b and c at rest are 11.42, 11.43 and 12.31 Å. At 2.01 GPa the volume is 6.8% smaller than at rest.

### As a strained film

The (0 0 1) planes are the lattice's most widely spaced, with the normal (0.00, 0.00, 1.00), and are the one orientation tried for a film. That plane is stretched or squeezed equally in all directions, as a substrate would hold it, with a positive misfit for a stretch, while the atoms, the thickness and the tilt of the cell's third axis relax. The cell is bulk crystal, with no surface or interface.

At a misfit of -2.0% the points were:

```
point 1
DAV:  11    -0.814685540060E+03   -0.20576E-05   -0.20627E-06  2805   0.139E-02
   1 F= -.81468554E+03 E0= -.81468554E+03  d E =-.147933E-68
  in kB       4.04271     4.39169    -2.28042     0.74883     0.01413     0.11940
  largest force 13.6 meV/Å
point 2
DAV:  12    -0.814686833850E+03    0.16289E-05   -0.24637E-06  2745   0.138E-02
   1 F= -.81468683E+03 E0= -.81468683E+03  d E =-.556404E-51
  in kB       4.47470     4.96551    -1.71146     0.70682    -0.00035    -0.00729
  largest force 6.9 meV/Å
```

The last point's cell, positions and forces are:

```
  volume of cell :     1350.54
      direct lattice vectors                 reciprocal lattice vectors
     3.194067635-10.737135279  0.065405724    -0.000138780 -0.093399141 -0.036631937
   -11.187600862 -0.000991410  0.044911925    -0.089528046 -0.026853848 -0.036308205
     3.251352642  4.422406164-11.287968569    -0.000357013 -0.000648026 -0.088946616

 POSITION                                       TOTAL-FORCE (eV/Angst)
 -----------------------------------------------------------------------------------
     -6.31303     -3.55276     -0.00179         0.003865     -0.005431     -0.001721
     -3.92183     -5.32139     -6.90990        -0.000228      0.000636      0.000197
      2.42455     -1.69903     -6.97625        -0.000404      0.000099      0.000236
     -6.32992     -8.51092     -5.56312         0.000882      0.000376      0.000899
     -4.76003     -1.41574     -5.53700        -0.000497      0.000197      0.000074
      0.08147     -4.94786     -5.61326        -0.000604      0.000297      0.000630
     -3.95733     -0.28195     -1.48713        -0.000402      0.000740      0.000009
     -1.53763     -2.15901     -8.23555        -0.000079      0.000030     -0.001591
     -7.93136     -0.59407     -2.96205        -0.000686      0.001083      0.000140
     -3.13950     -4.20786     -2.94198         0.000206     -0.001538     -0.001810
      1.66336     -7.82286     -2.79027         0.000123      0.000806     -0.001233
     -6.42538      1.49129     -8.24985         0.000777     -0.000548     -0.000250
      3.23850     -5.63547     -8.42384        -0.000467      0.000500      0.000288
     -2.31592      1.86248     -6.90773         0.001391     -0.000150      0.001510
     -4.69811     -6.30190    -11.11785         0.002037      0.002236     -0.003223
      1.68187     -2.76442    -11.20732         0.001049     -0.002332     -0.001860
     -5.51272     -7.44862     -1.31804         0.001987     -0.001429      0.000397
      0.90175     -3.97168     -1.36534         0.003211     -0.004741     -0.000500
     -3.99395     -2.81599     -7.59770         0.000554      0.000734      0.002538
     -0.85012     -3.64590    -10.27608        -0.000352      0.001773     -0.000185
     -3.02422     -6.73754     -8.90268        -0.001199      0.000478      0.000567
     -4.89775      1.10717     -6.16249        -0.000813      0.001456     -0.000367
      0.78159     -6.23967     -7.75525        -0.001791      0.002994     -0.001120
      0.64563      3.63653    -10.59235        -0.001087     -0.000649     -0.000098
     -1.29218      0.30749     -9.00028        -0.001805      0.000334     -0.000979
      0.05920     -2.41539     -6.17407        -0.000484      0.000603     -0.001256
      2.31741      0.78422     -7.73315         0.000327      0.001387      0.002049
     -5.67444     -0.04212    -10.21744         0.000403     -0.000113     -0.001406
      3.36581     -3.08320     -8.96922        -0.000478      0.000799      0.000628
     -6.35641     -6.02829     -6.32207        -0.000174     -0.000121      0.000225
     -5.61254     -4.91191     -2.53592        -0.002612     -0.000222      0.002282
     -2.29838     -5.71734     -4.91476         0.000027     -0.000420     -0.000942
     -4.64082     -8.82965     -3.62065         0.000007      0.001142      0.000777
     -6.43653     -0.71190     -0.82304        -0.000059     -0.000417     -0.001156
     -0.79085     -8.55513     -2.25570        -0.000415      0.000236      0.001033
     -0.61001      1.37892     -4.75487         0.002269     -0.002081      0.002043
     -3.10416     -1.64804     -3.53951         0.000335     -0.000046      0.001667
     -1.80673     -4.47394     -0.71060        -0.001124      0.000514     -0.000375
      0.84033     -1.30841     -2.29658        -0.000894      0.001480      0.001292
     -7.17635     -2.16031     -4.92103        -0.000459      0.000692      0.000026
      1.74877     -5.35600     -3.66141        -0.000524     -0.000373      0.001855
     -8.17715     -7.98043     -0.51586        -0.001816     -0.001013     -0.001290
 -----------------------------------------------------------------------------------
    total drift:                                0.018061     -0.017074     -0.004470
```

The levels, in eV, are:

```
on the mesh  k = 0.0000 0.0000 0.0000  highest filled 3.0823  lowest empty 5.1715
at an edge   k = 0.0000 0.0000 0.0000  highest filled 3.0823  lowest empty 5.1715
```

The gap is 5.1715 − 3.0823 = 2.0892 eV.

At a misfit of +2.0% the points were:

```
point 1
DAV:  12    -0.814694793160E+03   -0.12636E-05   -0.15582E-06  2760   0.119E-02
   1 F= -.81469479E+03 E0= -.81469479E+03  d E =-.106210E-67
  in kB      -6.60322    -7.02909    -1.13101    -0.61389     0.01547    -0.11135
  largest force 19.8 meV/Å
point 2
DAV:  11    -0.814696001296E+03   -0.18243E-05   -0.10876E-05  4440   0.238E-02
   1 F= -.81469600E+03 E0= -.81469600E+03  d E =-.102635E-60
  in kB      -7.07056    -7.54967    -1.71687    -0.57797    -0.00692     0.00741
  largest force 11.5 meV/Å
point 3
DAV:   9    -0.814696048100E+03   -0.10257E-05   -0.80960E-06  4410   0.168E-02
   1 F= -.81469605E+03 E0= -.81469605E+03  d E =-.308088E-59
  in kB      -7.11274    -7.60715    -1.74492    -0.58650     0.01912    -0.00579
  largest force 12.8 meV/Å
point 4
DAV:   9    -0.814696100024E+03   -0.62613E-06   -0.99243E-06  4635   0.179E-02
   1 F= -.81469610E+03 E0= -.81469610E+03  d E =-.427234E-58
  in kB      -7.04677    -7.52999    -1.71307    -0.57891     0.00330     0.00137
  largest force 10.9 meV/Å
point 5
DAV:   8    -0.814696082949E+03   -0.78689E-07   -0.12687E-05  4635   0.268E-02
   1 F= -.81469608E+03 E0= -.81469608E+03  d E =-.325523E-57
  in kB      -6.97304    -7.46672    -1.66839    -0.57384     0.01123    -0.02383
  largest force 17.0 meV/Å
point 6
DAV:   8    -0.814696137826E+03    0.80974E-06   -0.46483E-06  3255   0.205E-02
   1 F= -.81469614E+03 E0= -.81469614E+03  d E =-.278171E-56
  in kB      -7.02642    -7.51656    -1.65127    -0.58273     0.04635    -0.01363
  largest force 6.1 meV/Å
```

The last point's cell, positions and forces are:

```
  volume of cell :     1399.89
      direct lattice vectors                 reciprocal lattice vectors
     3.324400405-11.175465105 -0.061543365     0.000183318 -0.089223621 -0.036967639
   -11.644257260 -0.001086751 -0.055119487    -0.085702718 -0.025291634 -0.036793215
     3.286744836  4.444625568-10.711072758     0.000439975  0.000642810 -0.092959584

 POSITION                                       TOTAL-FORCE (eV/Angst)
 -----------------------------------------------------------------------------------
     -6.68134     -3.59782     -0.05667        -0.001150      0.000267      0.000205
     -4.14562     -5.65358     -6.74317         0.000623     -0.000576     -0.000034
      2.43473     -1.87341     -6.67458         0.000660      0.000055      0.000320
      1.66001      2.23543     -5.41994         0.000619     -0.000416     -0.000205
     -5.04017     -1.58070     -5.40460         0.000243     -0.000562     -0.000591
      0.00848     -5.22924     -5.44561         0.000224     -0.000340     -0.000118
     -4.12149     -0.29159     -1.48092         0.000141      0.000305      0.000440
     -1.67809     -2.37761     -7.90829         0.001080     -0.000531      0.000543
     -8.23630     -0.59902     -2.87617         0.000788      0.001196      0.001296
     -3.29600     -4.38044     -2.86747        -0.001303     -0.000259      0.001268
      1.71003     -8.16940     -2.75351         0.001022      0.001315      0.001324
     -6.80877      1.40137     -7.94337         0.001057     -0.000321      0.000966
      3.28734     -5.96317     -8.08066         0.000544      0.000986      0.001433
     -2.54447      1.84423     -6.63834         0.005580      0.001225      0.002052
     -5.06233     -6.67278    -10.75433         0.000285     -0.001162     -0.002679
     -1.69060     -7.43931     -0.07507        -0.003640     -0.000778     -0.002753
     -5.84397     -7.75955     -1.44288        -0.004413      0.001204     -0.000793
      0.84575     -4.07779     -1.43979        -0.004603      0.003096     -0.000305
     -4.16439     -3.09832     -7.35880         0.000161     -0.000247     -0.000016
     -0.95283     -3.90159     -9.91514        -0.000272     -0.000228     -0.000856
     -3.24393     -7.22180     -8.64556         0.000340     -0.000303     -0.000159
     -5.13410      0.97739     -5.95434         0.000440     -0.000213     -0.000357
      0.80375     -6.63055     -7.50109         0.000280     -0.000110      0.000139
      0.60523      3.66545    -10.06530         0.000331     -0.000222     -0.000180
     -1.45427      0.12595     -8.61195         0.000282     -0.000207      0.000059
      0.04864     -2.66886     -5.93223         0.000184      0.000023     -0.000022
      2.36817      0.65614     -7.38443         0.000046     -0.000167      0.000019
     -6.04173     -0.19870     -9.86439        -0.000263     -0.000254     -0.000800
      3.38167     -3.38608     -8.60093         0.000159     -0.000119     -0.000057
     -6.60951     -6.41540     -6.19952         0.000092     -0.000079     -0.000107
     -5.76783     -5.12925     -2.46420        -0.000428     -0.000449     -0.000726
     -2.41469     -5.95869     -4.78581         0.000356     -0.000376     -0.000325
     -4.89109     -9.25302     -3.64880         0.000382     -0.000173      0.000140
     -6.61903     -0.70496     -0.81550         0.000061     -0.001072      0.000507
     -0.75133     -8.95957     -2.28296        -0.000075     -0.000220      0.000090
     -0.66502      1.43766     -4.56150         0.000744     -0.000077     -0.000117
     -3.29708     -1.79594     -3.45569         0.000203     -0.000355     -0.000034
     -1.82724     -4.67596     -0.72249        -0.000680     -0.000078      0.000177
      0.97078     -1.35625     -2.17656        -0.000473      0.000309     -0.000291
     -7.49304     -2.25578     -4.78006         0.000374     -0.000176     -0.000278
      1.77869     -5.66773     -3.56631         0.000191      0.000012      0.000453
     -8.48777     -8.34619     -0.63330        -0.000190      0.000077      0.000372
 -----------------------------------------------------------------------------------
    total drift:                               -0.006391      0.001173     -0.002281
```

The levels, in eV, are:

```
on the mesh  k = 0.0000 0.0000 0.0000  highest filled 2.7308  lowest empty 4.7835
at an edge   k = 0.0000 0.0000 0.0000  highest filled 2.7308  lowest empty 4.7836
```

The gap is 4.7835 − 2.7308 = 2.0527 eV.

The stress that the unstrained cell keeps does work on any strain, which would favour one sign. So the strain energy is the energy less V₀ σ₀:ε, where ε is the whole strain of the relaxed cell. Together, the points are:

| misfit (%) | energy (meV/atom) | strain energy (meV/atom) | from the elastic tensor (meV/atom) | mean tension in the plane (GPa) | strain along the normal (%) | space group | gap (eV) |
| --- | --- | --- | --- | --- | --- | --- | --- |
| -2.0 | 2.57 | 2.58 | 2.48 | -0.649 | 2.24 | P1 | 2.089 |
| 0.0 | 0.00 | 0.00 | 0.00 | 0.000 | 0.00 | P1 | 2.088 |
| 2.0 | 2.35 | 2.34 | 2.48 | 0.557 | -2.17 | P1 | 2.053 |

The elastic tensor gives this plane a biaxial modulus M of 30.3 GPa, an energy of M e² per volume, and a strain along the normal of -1.10 e. The strain energies depart from that as the response stops being linear.

A strain can split a band edge or change which band it is, so the gap's slope is given for each side, from the unstrained point and the nearest other. For each 1% by which the misfit rises it is -1 meV when squeezed and -18 meV when stretched.

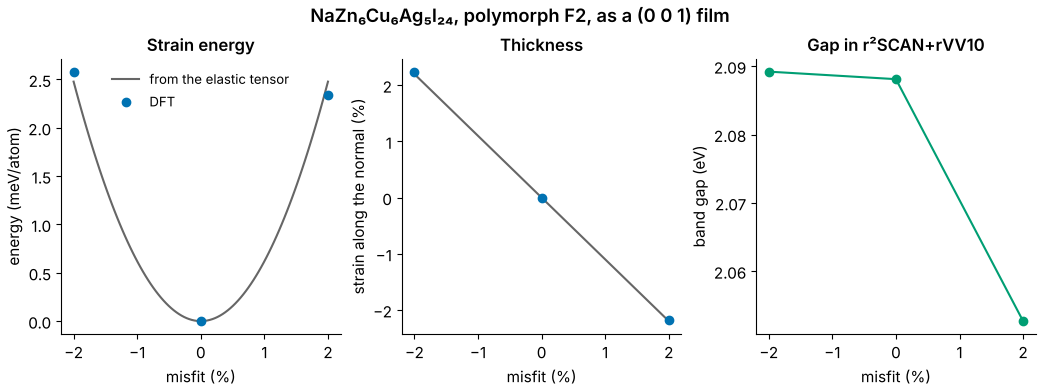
The strain energy of polymorph F2 when its (0 0 1) plane is stretched or squeezed equally in all directions (left), and its strain along the normal (middle) and its gap in DFT (right). The grey lines are what the elastic tensor predicts.

### How far to trust it

The error bars are those of the fits, and leave out the functional's error and the effect of temperature. These runs follow this polymorph alone, in its own cell and symmetry, so they would miss most transitions. These gaps are those of r²SCAN+rVV10, which are usually too small, so their changes mean more than their sizes.

## Ideal strength of NaZn6Cu6Ag5I24, polymorph F2

The ideal strength is the highest stress that a perfect crystal bears before it gives way. A real one fails at its flaws far sooner, but the ideal strength sets the limit, and shows which bonds go first and whether shear or tension is the easier way to fail.

This polymorph has several orderings, and the values are for one of them: F2-51, 42 atoms in P1, standing for 48% of the weight at 300 K.

The settings and the unstrained structure are those of the elastic constants: VASP with plane waves up to 600 eV and r²SCAN+rVV10, in a cell of 42 atoms with a 2×2×2 k-mesh. There is no spin polarisation or spin–orbit coupling. A load is applied in steps, each to the last one's relaxed cell. One strain is imposed, and the other five and the atoms relax until those stresses match the unstrained cell's, to forces under 10 meV/Å, or 20 after eight points. A relaxation starts from a guess in the open learned potential PET-OMat, where that stays near the start. That guess could break a bond too soon, so where the stress falls by over 3% straight after its highest, the step is done again without it. A load ends once its stress has fallen by about 2% from its highest, or after twelve steps, or at a step that doesn't settle. So only the first peak is found, which may be a slip or a change of structure rather than a fracture. The first pull is across the most widely spaced planes. The shear slides the most widely spaced planes along their shortest repeat, in one sense only. The cell keeps whatever symmetry the load leaves it, so a weaker way of failing that breaks that symmetry, or needs a larger cell, would be missed. The numbers of k-points and of points in the Fourier grids stay as they were, so along a stretch the k-mesh gets finer and the grids coarser.

For each point the listings have VASP's last cycle, its energy in eV and its stress, and then the largest force. The stress is in kbar, in the order xx, yy, zz, xy, yz, zx, and is positive in compression. In the tables it is multiplied by −0.1 and resolved on the load. It is the true stress, and the strain is the engineering one. Normal stresses first have the finite basis's offset taken off, which is 0.172 GPa, with tension positive, times the unstrained volume over the cell's own. The unstrained cell keeps a stress of 0.004 0.000 0.001 -0.001 0.001 0.000 GPa, with tension positive and in the order xx, yy, zz, yz, xz, xy. Indices are the conventional cell's, and Cartesian directions refer to the frame that has x along a and y in the plane of a and b. The unstrained cell's last point was:

```
DAV:  14    -0.814794834216E+03   -0.29177E-08   -0.18200E-08  2400   0.100E-03
   1 F= -.81479483E+03 E0= -.81479483E+03  d E =-.324025E-54
  in kB      -1.75699    -1.71372    -1.72626    -0.00178     0.00549    -0.00750
```

Gaps are followed on the k-mesh alone, whose points are in the calculated cell's reciprocal vectors, so the true one may be smaller.

The levels, in eV, are:

```
on the mesh  k = 0.0000 0.0000 0.0000  highest filled 2.8910  lowest empty 4.9791
```

The gap is 4.9791 − 2.8910 = 2.0881 eV.

### The pull across (0 0 1)

In Cartesian axes the pull is along (0.00, 0.00, 1.00). Each step adds a strain of 4% to the last cell. Step 6, where the stress falls, started without a guess.

Step 1:

```
point 1
DAV:  12    -0.814667897905E+03    0.65375E-06   -0.17826E-06  2760   0.155E-02
   1 F= -.81466790E+03 E0= -.81466790E+03  d E =-.416707E-68
  in kB      -1.41174    -1.34257    -8.64249    -0.03107     0.03482     0.19551
  largest force 19.4 meV/Å
point 2
DAV:  11    -0.814669453316E+03    0.99577E-06   -0.16992E-05  4845   0.329E-02
   1 F= -.81466945E+03 E0= -.81466945E+03  d E =-.129722E-50
  in kB      -1.71315    -1.67236    -9.07507     0.00321    -0.00489    -0.02696
  largest force 12.3 meV/Å
point 3
DAV:  11    -0.814669401775E+03   -0.12587E-06   -0.31602E-06  2745   0.120E-02
   1 F= -.81466940E+03 E0= -.81466940E+03  d E =-.379089E-49
  in kB      -1.82654    -1.77163    -9.14949     0.00459    -0.00460    -0.02050
  largest force 7.6 meV/Å
```

The last point's cell, positions and forces are:

```
  volume of cell :     1390.77
      direct lattice vectors                 reciprocal lattice vectors
     3.100702512-10.802208698  0.058202436     0.000810034 -0.092534694 -0.035922125
   -11.226987279 -0.110125502  0.030515790    -0.088915504 -0.025714183 -0.035556002
     3.291191932  4.482217971-11.471890663    -0.000232410 -0.000537874 -0.087446420

 POSITION                                       TOTAL-FORCE (eV/Angst)
 -----------------------------------------------------------------------------------
     -6.37946     -3.64782     -0.00575         0.001017     -0.006735     -0.003369
     -3.99423     -5.41733     -7.03672        -0.000873      0.001070      0.000013
      2.41570     -1.70264     -7.08891        -0.000360      0.000879     -0.000025
     -6.44195     -8.64278     -5.66607         0.000563      0.000551      0.000991
     -4.79383     -1.47861     -5.63389        -0.000046      0.000975      0.000836
      0.02893     -4.98855     -5.70707        -0.000144      0.000868      0.001208
     -3.96065     -0.32170     -1.52363        -0.000804     -0.000530      0.000443
     -1.57042     -2.21060     -8.38564         0.000242      0.000536     -0.000523
     -7.96511     -0.67819     -3.03565         0.001004      0.000072      0.001692
     -3.20914     -4.28698     -3.01731        -0.000171      0.000188      0.000311
      1.58065     -7.87878     -2.85240         0.000069      0.000328      0.000087
     -6.45459      1.42255     -8.40192        -0.001822     -0.000184      0.000655
      3.19000     -5.65988     -8.56711         0.000341     -0.000568     -0.000010
     -2.31429      1.84603     -7.02421        -0.001228     -0.001471     -0.002708
     -4.78167     -6.40963    -11.30996         0.001403      0.000248     -0.002443
      1.64866     -2.78872    -11.38844         0.002752     -0.000960     -0.000648
     -5.59021     -7.57748     -1.36116         0.002196     -0.000833      0.001591
      0.84523     -3.97777     -1.39356        -0.000386     -0.000775      0.000201
     -4.02257     -2.89165     -7.70304         0.000232      0.000875      0.002034
     -0.90057     -3.68150    -10.46269        -0.000398      0.000616     -0.000371
     -3.13653     -6.85376     -9.04973        -0.000623      0.000751     -0.000623
     -4.90833      1.04464     -6.31032        -0.000626      0.001084     -0.000621
      0.74061     -6.29376     -7.85305        -0.000370      0.000593      0.001674
      0.67487      3.70156    -10.77248         0.000200     -0.000423     -0.000749
     -1.32782      0.27071     -9.13897        -0.000457      0.000311      0.000263
      0.03775     -2.45480     -6.31426        -0.000329      0.000266     -0.001284
      2.33250      0.80425     -7.81633         0.000362      0.001192      0.001152
     -5.73809     -0.09099    -10.41334         0.000987     -0.000230     -0.001386
      3.31715     -3.09527     -9.11148         0.000514      0.000560     -0.001253
     -6.43734     -6.15673     -6.46489        -0.000535      0.000081     -0.000653
     -5.67635     -5.02034     -2.57331        -0.000838      0.000256      0.001243
     -2.36513     -5.77337     -5.02274        -0.000385     -0.000189     -0.000241
     -4.76799     -8.96817     -3.69744         0.000432      0.000597      0.000722
     -6.45053     -0.79181     -0.89685        -0.000786     -0.001619     -0.001897
     -0.86580     -8.64479     -2.27786         0.000264      0.000371      0.002449
     -0.60515      1.41156     -4.84524         0.000492      0.000086     -0.000424
     -3.15749     -1.71308     -3.60080        -0.000371      0.000765      0.001369
     -1.86785     -4.55674     -0.77734        -0.000665      0.001005     -0.000743
      0.85031     -1.29877     -2.31216        -0.000459      0.000721      0.001402
     -7.22232     -2.23179     -5.02494        -0.000115     -0.000045     -0.000387
      1.65927     -5.39514     -3.70669         0.000294     -0.000235      0.001268
     -8.27320     -8.14549     -0.59533        -0.000573     -0.001045     -0.001250
 -----------------------------------------------------------------------------------
    total drift:                                0.005538     -0.004050     -0.005959
```

The levels, in eV, are:

```
on the mesh  k = 0.0000 0.0000 0.0000  highest filled 2.8034  lowest empty 4.8336
```

The gap is 4.8336 − 2.8034 = 2.0302 eV.

Step 2:

```
point 1
DAV:  12    -0.814295840229E+03    0.60092E-07   -0.13876E-06  2760   0.105E-02
   1 F= -.81429584E+03 E0= -.81429584E+03  d E =-.205280E-56
  in kB      -1.45260    -1.39818   -15.84183     0.00856     0.02983     0.16125
  largest force 18.5 meV/Å
point 2
DAV:  12    -0.814296830940E+03    0.57448E-06   -0.40303E-06  3180   0.224E-02
   1 F= -.81429683E+03 E0= -.81429683E+03  d E =-.397755E-50
  in kB      -1.71647    -1.67704   -16.03985     0.00430    -0.00121    -0.02744
  largest force 3.0 meV/Å
```

The last point's cell, positions and forces are:

```
  volume of cell :     1404.46
      direct lattice vectors                 reciprocal lattice vectors
     2.891426905-10.643846991  0.074853030     0.002209695 -0.093594321 -0.034638510
   -11.022186871 -0.267487026  0.019619799    -0.090186449 -0.024739281 -0.034114883
     3.280852875  4.493293775-11.931722796    -0.000134435 -0.000627839 -0.084083593

 POSITION                                       TOTAL-FORCE (eV/Angst)
 -----------------------------------------------------------------------------------
     -6.25485     -3.77261     -0.02652        -0.000965     -0.001520      0.001959
     -4.00284     -5.40849     -7.30323         0.000773     -0.000494     -0.000294
      2.36398     -1.64855     -7.36402        -0.000054     -0.000366     -0.000033
     -6.43519     -8.61968     -5.85339         0.000721      0.000111      0.000014
     -4.71619     -1.50700     -5.83303         0.000417     -0.000538      0.000155
     -0.03859     -4.91991     -5.91295         0.000910     -0.000454      0.000883
     -3.88981     -0.38401     -1.58832         0.000126      0.000720     -0.001042
     -1.57069     -2.20935     -8.74102        -0.000484      0.000977     -0.000873
     -7.84703     -0.80971     -3.19166        -0.000971     -0.000031     -0.000365
     -3.22915     -4.30503     -3.17886        -0.000060     -0.000229     -0.000262
      1.42971     -7.77178     -2.97466         0.000686     -0.000764     -0.000473
     -6.31059      1.32285     -8.75656        -0.000117     -0.000415     -0.000630
      3.04747     -5.55704     -8.90852        -0.000162     -0.000196      0.000031
     -2.19805      1.78027     -7.29077         0.001369      0.000214     -0.000378
     -4.76249     -6.40103    -11.74039         0.000734      0.000240     -0.000663
      1.60437     -2.73136    -11.80084        -0.000044      0.000460     -0.000914
     -5.51729     -7.58985     -1.41344         0.000304     -0.000458     -0.000292
      0.79069     -3.92947     -1.40839        -0.000933     -0.000502      0.000601
     -3.99806     -2.88189     -7.95989        -0.000743      0.000016      0.000696
     -0.95427     -3.64737    -10.87851        -0.000261      0.000899     -0.000892
     -3.20925     -6.79337     -9.39072         0.000505      0.000794     -0.001105
     -4.81338      0.98908     -6.61445        -0.001336     -0.000705     -0.000853
      0.62614     -6.19449     -8.10245         0.000905     -0.000978      0.002726
      0.68672      3.70802    -11.20708        -0.000614      0.000490     -0.001480
     -1.31726      0.27166     -9.49969         0.000488     -0.000286      0.001592
     -0.02024     -2.40599     -6.61243        -0.000389     -0.000846     -0.001729
      2.29306      0.86529     -8.05900        -0.000415      0.000225      0.002077
     -5.65764     -0.14093    -10.83917         0.000290      0.001091     -0.001807
      3.20283     -2.99139     -9.45646        -0.000571     -0.000068      0.000264
     -6.44151     -6.15674     -6.74089         0.001190     -0.001010     -0.002344
     -5.68511     -5.05517     -2.69149         0.000399      0.000253      0.001829
     -2.42259     -5.74901     -5.24001         0.000701      0.000160     -0.000939
     -4.80964     -8.94265     -3.83691        -0.000848      0.000206     -0.000142
     -6.37125     -0.92371     -1.01512        -0.000293      0.001020     -0.000215
     -0.99668     -8.54653     -2.30984         0.000404      0.000749      0.001551
     -0.58579      1.39168     -5.03400         0.000013      0.001363     -0.000463
     -3.13711     -1.73030     -3.74401        -0.000136     -0.000360     -0.000608
     -1.94435     -4.54812     -0.88794        -0.000192     -0.000616      0.000170
      0.78314     -1.25762     -2.36773         0.001359      0.001156      0.002250
     -7.13513     -2.30932     -5.24456         0.000118     -0.000774     -0.000287
      1.50286     -5.28719     -3.82852        -0.002201      0.000934      0.001160
     -8.23167     -8.17108     -0.71105        -0.000624     -0.000466      0.001124
 -----------------------------------------------------------------------------------
    total drift:                                0.000395      0.006801     -0.002471
```

The levels, in eV, are:

```
on the mesh  k = 0.0000 0.0000 0.0000  highest filled 2.7243  lowest empty 4.6855
```

The gap is 4.6855 − 2.7243 = 1.9612 eV.

Step 3:

```
point 1
DAV:  12    -0.813693707564E+03    0.79765E-06   -0.38677E-06  3150   0.176E-02
   1 F= -.81369371E+03 E0= -.81369371E+03  d E =-.398455E-72
  in kB      -1.33853    -1.39462   -21.82071     0.05114     0.07913     0.15657
  largest force 17.0 meV/Å
point 2
DAV:  12    -0.813695247830E+03    0.10225E-05   -0.65883E-06  4140   0.315E-02
   1 F= -.81369525E+03 E0= -.81369525E+03  d E =-.371206E-56
  in kB      -1.71158    -1.64956   -21.98000     0.00412    -0.01001    -0.01398
  largest force 7.2 meV/Å
```

The last point's cell, positions and forces are:

```
  volume of cell :     1413.98
      direct lattice vectors                 reciprocal lattice vectors
     2.606731534-10.478397803  0.056355643     0.004415409 -0.094513634 -0.033026807
   -10.787023021 -0.494559533 -0.026841958    -0.091571098 -0.022954280 -0.032344804
     3.250627812  4.478243871-12.380919871     0.000218625 -0.000380443 -0.080849651

 POSITION                                       TOTAL-FORCE (eV/Angst)
 -----------------------------------------------------------------------------------
     -6.10922     -3.93488     -0.05942         0.002038     -0.003568      0.001813
     -4.04777     -5.47793     -7.61879        -0.001040      0.000776     -0.000263
      2.26651     -1.61447     -7.64633        -0.000409      0.000610      0.000417
     -6.48026     -8.67458     -6.10963        -0.000590      0.000286      0.000059
     -4.66778     -1.59987     -6.08432         0.000140     -0.000247     -0.000101
     -0.16142     -4.88350     -6.14735        -0.000260     -0.000236     -0.000484
     -3.84260     -0.48010     -1.75737        -0.001230      0.001040     -0.001848
     -1.61362     -2.26197     -9.12618        -0.000314      0.002080     -0.000756
     -7.72325     -1.00440     -3.37083        -0.001788      0.000764     -0.000605
     -3.28138     -4.36361     -3.37429         0.000607      0.001225      0.001124
      1.22407     -7.67070     -3.12836        -0.000817      0.000017     -0.001637
     -6.17197      1.13867     -9.15888        -0.000638      0.000661     -0.000665
      2.83596     -5.48426     -9.26902        -0.000344      0.000007      0.000116
     -2.07898      1.66320     -7.55839         0.005813     -0.003287     -0.002544
     -4.84018     -6.45860    -12.20759         0.002236     -0.000316      0.001764
      1.49982     -2.69032    -12.22274         0.001354      0.000921     -0.002305
     -5.48016     -7.66686     -1.52970         0.001372     -0.001553      0.000670
      0.69795     -3.88998     -1.44422         0.000939     -0.005572     -0.001282
     -4.00919     -2.95070     -8.26078         0.000799      0.000878      0.000139
     -1.06030     -3.66138    -11.33159         0.000054      0.000727     -0.000759
     -3.33691     -6.80779     -9.79380        -0.002110      0.000490     -0.001137
     -4.72083      0.86297     -6.96546        -0.000907      0.000537      0.000205
      0.44562     -6.13653     -8.37692         0.000807     -0.000171      0.002301
      0.66699      3.68717    -11.62433         0.001623      0.001685      0.001446
     -1.32388      0.22150     -9.86822        -0.001230     -0.000551      0.001591
     -0.12102     -2.39441     -6.93715        -0.000858     -0.000980     -0.003092
      2.22500      0.90609     -8.30244        -0.000253      0.000941      0.002802
     -5.58970     -0.27926    -11.30772        -0.000153     -0.000198     -0.000219
      3.02957     -2.91490     -9.81186        -0.001144      0.000610     -0.000296
     -6.48091     -6.23577     -7.07073        -0.000224     -0.002231     -0.001512
     -5.71745     -5.13121     -2.81911         0.000902      0.000471      0.002501
     -2.52485     -5.78012     -5.48600        -0.000273      0.000919     -0.001443
     -4.89869     -8.97922     -4.04468        -0.000191      0.000473      0.001143
     -6.27431     -1.09470     -1.15548        -0.000395      0.000219     -0.000778
     -1.17540     -8.45837     -2.35693        -0.000017     -0.000455      0.002126
     -0.56773      1.34572     -5.21717        -0.000493      0.001068     -0.000580
     -3.12080     -1.79583     -3.95371        -0.001163      0.000798      0.000410
     -2.05310     -4.54116     -1.02278         0.000719     -0.000171     -0.000481
      0.70322     -1.21208     -2.39330        -0.000310      0.001154      0.004031
     -7.06487     -2.45641     -5.49121        -0.000419      0.000342     -0.000815
      1.29204     -5.18717     -3.97936        -0.001519      0.000179     -0.000235
     -8.21722     -8.25051     -0.88851        -0.000313     -0.000342     -0.000823
 -----------------------------------------------------------------------------------
    total drift:                                0.008026     -0.014794     -0.002943
```

The levels, in eV, are:

```
on the mesh  k = 0.0000 0.0000 0.0000  highest filled 2.6638  lowest empty 4.5508
```

The gap is 4.5508 − 2.6638 = 1.8870 eV.

Step 4:

```
point 1
DAV:  12    -0.812649838554E+03    0.67096E-06   -0.39171E-06  2880   0.169E-02
   1 F= -.81264984E+03 E0= -.81264984E+03  d E =-.247928E-52
  in kB      -9.96769    -9.30566   -39.28110     1.45681    -0.82722    -0.79166
  largest force 271.6 meV/Å
point 2
DAV:  15    -0.812848898365E+03    0.32890E-06   -0.70434E-06  3405   0.258E-02
   1 F= -.81284890E+03 E0= -.81284890E+03  d E =-.340627E-44
  in kB      -4.17527    -3.41382   -32.05900     1.39685     0.10608     0.02462
  largest force 105.4 meV/Å
point 3
DAV:  14    -0.812913561029E+03   -0.46333E-07   -0.14420E-05  5025   0.159E-02
   1 F= -.81291356E+03 E0= -.81291356E+03  d E =-.363413E-47
  in kB      -2.23090    -1.66520   -28.06715     0.92996     0.48405     0.25655
  largest force 153.3 meV/Å
point 4
DAV:  14    -0.812963113996E+03   -0.52591E-06   -0.61525E-06  3450   0.135E-02
   1 F= -.81296311E+03 E0= -.81296311E+03  d E =-.311317E-52
  in kB      -1.36109    -0.99306   -25.45190     0.61200     0.61407     0.37455
  largest force 194.3 meV/Å
point 5
DAV:  14    -0.813009502285E+03    0.43510E-07   -0.50327E-06  3225   0.138E-02
   1 F= -.81300950E+03 E0= -.81300950E+03  d E =-.179542E-58
  in kB      -0.77164    -0.59872   -23.29849     0.31062     0.61465     0.52885
  largest force 199.6 meV/Å
point 6
DAV:  12    -0.813054092302E+03    0.12336E-05   -0.16965E-05  4665   0.372E-02
   1 F= -.81305409E+03 E0= -.81305409E+03  d E =-.167873E-62
  in kB      -0.81350    -0.78778   -22.14793     0.07091     0.30420     0.55618
  largest force 164.7 meV/Å
point 7
DAV:  12    -0.813078759968E+03    0.75044E-07   -0.39523E-06  3135   0.177E-02
   1 F= -.81307876E+03 E0= -.81307876E+03  d E =-.338335E-65
  in kB      -0.73076    -0.75330   -20.69757    -0.32536     0.63622     0.05362
  largest force 249.1 meV/Å
point 8
DAV:  13    -0.813106216638E+03   -0.58487E-06   -0.67187E-06  3405   0.269E-02
   1 F= -.81310622E+03 E0= -.81310622E+03  d E =-.209097E-58
  in kB      -1.61388    -1.60940   -21.60508    -0.17971    -0.43305    -0.23288
  largest force 183.7 meV/Å
point 9
DAV:  14    -0.813115374245E+03   -0.86260E-06   -0.19866E-05  5310   0.283E-02
   1 F= -.81311537E+03 E0= -.81311537E+03  d E =-.125013E-59
  in kB      -1.55140    -1.84682   -21.06875    -0.37546    -0.32024     0.08948
  largest force 162.0 meV/Å
point 10
DAV:  14    -0.813119808469E+03   -0.52158E-06   -0.82968E-06  4410   0.128E-02
   1 F= -.81311981E+03 E0= -.81311981E+03  d E =-.373430E-58
  in kB      -1.30933    -1.31777   -20.82293    -0.20653    -0.02003    -0.03844
  largest force 81.0 meV/Å
point 11
DAV:  12    -0.813122060255E+03   -0.11700E-05   -0.83176E-06  4185   0.175E-02
   1 F= -.81312206E+03 E0= -.81312206E+03  d E =-.129954E-56
  in kB      -1.60500    -1.55066   -21.65160    -0.04285    -0.16250    -0.26820
  largest force 41.3 meV/Å
point 12
DAV:  13    -0.813122441214E+03   -0.63985E-07   -0.17987E-06  2490   0.188E-02
   1 F= -.81312244E+03 E0= -.81312244E+03  d E =-.110232E-55
  in kB      -1.64544    -1.67381   -21.66195    -0.03722    -0.18212    -0.12663
  largest force 26.5 meV/Å
point 13
DAV:  11    -0.813123068809E+03   -0.54795E-06   -0.78178E-06  4020   0.115E-02
   1 F= -.81312307E+03 E0= -.81312307E+03  d E =-.549348E-55
  in kB      -1.80338    -1.71641   -21.76236    -0.05583    -0.14757    -0.05102
  largest force 23.3 meV/Å
point 14
DAV:  10    -0.813123037663E+03    0.27345E-06   -0.66424E-06  3675   0.158E-02
   1 F= -.81312304E+03 E0= -.81312304E+03  d E =-.388409E-55
  in kB      -1.60712    -1.54518   -21.67385    -0.02694    -0.14243    -0.14792
  largest force 35.8 meV/Å
point 15
DAV:  10    -0.813123166807E+03   -0.17357E-06   -0.19410E-06  2835   0.113E-02
   1 F= -.81312317E+03 E0= -.81312317E+03  d E =-.660773E-55
  in kB      -1.66820    -1.64150   -21.71028    -0.02497    -0.17249    -0.14275
  largest force 8.1 meV/Å
```

The last point's cell, positions and forces are:

```
  volume of cell :     1416.90
      direct lattice vectors                 reciprocal lattice vectors
     2.236021433-10.294560261 -0.056881330     0.007753067 -0.095286063 -0.030517169
   -10.528694971 -0.804311643 -0.163514137    -0.092986728 -0.020032933 -0.029712313
     3.145268334  4.347130183-12.774299159     0.001155730  0.000680716 -0.077765970

 POSITION                                       TOTAL-FORCE (eV/Angst)
 -----------------------------------------------------------------------------------
     -5.83151     -4.20984     -0.18686         0.000862      0.000924      0.001633
     -4.13175     -5.69549     -8.02741         0.000245     -0.000243      0.000161
      2.06396     -1.60681     -7.93433        -0.000137      0.000503      0.001166
     -6.61908     -8.85252     -6.49494         0.000155      0.000572      0.000428
     -4.75750     -1.86580     -6.54976         0.000003     -0.000557     -0.000863
     -0.36969     -4.90114     -6.40503         0.000040     -0.000086      0.000137
     -4.17402     -0.57331     -2.77570         0.005904      0.005437      0.000866
     -1.74055     -2.40615     -9.57245         0.001203     -0.000936      0.001115
     -7.67616     -1.32218     -3.58621        -0.000803      0.000326     -0.001581
     -3.39681     -4.54272     -3.66290         0.000560      0.000293      0.000822
      0.91797     -7.59413     -3.37199         0.000934      0.000187      0.001166
     -6.07728      0.83027     -9.63187         0.000456      0.000416      0.001663
      2.59363     -5.45863     -9.49045         0.000366      0.002014      0.002568
     -2.00603      1.43104     -7.83112         0.005052      0.004290      0.003032
     -5.07703     -6.63274    -12.72823         0.001944     -0.000352     -0.004946
      1.30155     -2.77086    -12.61915        -0.001782     -0.003750     -0.004647
     -5.53865     -7.85964     -1.78529        -0.005051     -0.000968     -0.004780
      0.56903     -3.89244     -1.46621        -0.004606     -0.001677     -0.002749
     -4.11014     -3.18501     -8.71933         0.000402      0.000457      0.000521
     -1.28519     -3.76572    -11.86342         0.000677     -0.000649     -0.000249
     -3.49920     -6.93512    -10.29764        -0.000025      0.000158     -0.000411
     -4.67350      0.59739     -7.38504        -0.000066      0.000176      0.000432
      0.18964     -6.14480     -8.63676        -0.000008     -0.000057     -0.000021
      0.72156      3.50251    -11.62079         0.002556     -0.002253     -0.000360
     -1.36991      0.07969    -10.25361         0.001745     -0.000353     -0.000256
     -0.31699     -2.45259     -7.31535        -0.001021      0.000549      0.001215
      2.09517      0.91867     -8.50561         0.000637     -0.000132      0.000827
     -5.53900     -0.55482    -11.82941         0.000282      0.000382     -0.000795
      2.75436     -2.89104    -10.14687        -0.000416     -0.000164     -0.000231
     -6.54941     -6.39803     -7.38234        -0.001691      0.000340     -0.001535
     -5.81200     -5.29003     -3.03400        -0.000431      0.000448     -0.000653
     -2.68458     -5.95448     -5.79743         0.000348     -0.000118      0.000523
     -5.07979     -9.12852     -4.38376        -0.000234      0.001313      0.000130
     -6.13362     -1.35069     -1.39175        -0.003570     -0.002076      0.005442
     -1.43735     -8.42296     -2.47193        -0.003214     -0.005818     -0.003301
     -0.58759      1.23894     -5.37887        -0.000206     -0.000119      0.000554
     -3.11319     -2.03528     -4.50308         0.000705      0.000545      0.001293
     -2.22235     -4.55656     -1.24137        -0.001775      0.000900      0.000771
      0.54623     -1.18066     -2.33988        -0.000265     -0.000302     -0.000248
     -7.10182     -2.70820     -5.80019        -0.000159     -0.000166     -0.000021
      0.98666     -5.09713     -4.16287         0.000259     -0.000326     -0.000423
     -8.30201     -8.37632     -1.21502         0.000125      0.000875      0.001604
 -----------------------------------------------------------------------------------
    total drift:                               -0.004781     -0.012624     -0.012427
```

The levels, in eV, are:

```
on the mesh  k = 0.0000 0.0000 0.0000  highest filled 2.6384  lowest empty 4.4667
```

The gap is 4.4667 − 2.6384 = 1.8283 eV.

Step 5:

```
point 1
DAV:  11    -0.812088757840E+03   -0.10275E-05   -0.23995E-06  2835   0.190E-02
   1 F= -.81208876E+03 E0= -.81208876E+03  d E =-.320019E-46
  in kB     -10.17395    -9.69813   -38.85381     1.07493    -0.89955    -0.17129
  largest force 328.8 meV/Å
point 2
DAV:  13    -0.812275387239E+03   -0.30927E-06   -0.98464E-07  2760   0.734E-03
   1 F= -.81227539E+03 E0= -.81227539E+03  d E =-.166797E-52
  in kB      -4.56269    -3.72914   -32.10932     1.40573     0.16082     0.00459
  largest force 63.9 meV/Å
point 3
DAV:  15    -0.812330843897E+03    0.68378E-06   -0.29411E-06  2775   0.113E-02
   1 F= -.81233084E+03 E0= -.81233084E+03  d E =-.164523E-60
  in kB      -2.76450    -2.08915   -28.61178     1.12691     0.36948     0.20296
  largest force 39.3 meV/Å
point 4
DAV:  11    -0.812330846949E+03   -0.33646E-06   -0.29414E-06  2985   0.211E-02
   1 F= -.81233085E+03 E0= -.81233085E+03  d E =-.155773E-70
  in kB      -2.88892    -2.21312   -28.73194     1.12770     0.36961     0.20369
  largest force 33.8 meV/Å
point 5
DAV:  14    -0.812359682571E+03    0.19499E-05   -0.10716E-05  4395   0.146E-02
   1 F= -.81235968E+03 E0= -.81235968E+03  d E =-.299464E-56
  in kB      -2.12606    -1.67667   -26.63021     0.76092     0.15789     0.13906
  largest force 25.8 meV/Å
point 6
DAV:  14    -0.812377499756E+03    0.87918E-06   -0.81105E-06  3900   0.156E-02
   1 F= -.81237750E+03 E0= -.81237750E+03  d E =-.152858E-51
  in kB      -1.98353    -1.82889   -24.92277     0.27505    -0.01127    -0.00174
  largest force 10.5 meV/Å
point 7
DAV:  12    -0.812383281179E+03    0.16718E-05   -0.12105E-05  4740   0.219E-02
   1 F= -.81238328E+03 E0= -.81238328E+03  d E =-.209371E-49
  in kB      -1.72604    -1.83899   -23.51219    -0.05196    -0.11186    -0.08280
  largest force 16.8 meV/Å
point 8
DAV:  11    -0.812383624124E+03   -0.40782E-06   -0.88418E-06  4170   0.178E-02
   1 F= -.81238362E+03 E0= -.81238362E+03  d E =-.148090E-48
  in kB      -1.70076    -1.72224   -23.27342    -0.07030    -0.10671    -0.11067
  largest force 35.9 meV/Å
point 9
DAV:  12    -0.812383458048E+03   -0.58818E-06   -0.26640E-06  2640   0.120E-02
   1 F= -.81238346E+03 E0= -.81238346E+03  d E =-.859558E-49
  in kB      -1.65187    -1.69481   -23.41723    -0.05743    -0.10734    -0.09561
  largest force 25.2 meV/Å
point 10
DAV:   9    -0.812383626839E+03   -0.87633E-06   -0.12273E-05  4335   0.215E-02
   1 F= -.81238363E+03 E0= -.81238363E+03  d E =-.266623E-49
  in kB      -1.65413    -1.55148   -23.33091    -0.01398    -0.08882    -0.09693
  largest force 15.5 meV/Å
point 11
DAV:  10    -0.812383996141E+03    0.12409E-05   -0.37968E-06  3165   0.195E-02
   1 F= -.81238400E+03 E0= -.81238400E+03  d E =-.352044E-49
  in kB      -1.69856    -1.58018   -23.29341     0.00358    -0.08187    -0.10031
  largest force 13.9 meV/Å
point 12
DAV:  10    -0.812384233316E+03    0.20976E-05   -0.97581E-06  3840   0.293E-02
   1 F= -.81238423E+03 E0= -.81238423E+03  d E =-.463615E-49
  in kB      -1.71632    -1.68611   -23.29982    -0.02090    -0.11170    -0.10366
  largest force 18.6 meV/Å
```

The last point's cell, positions and forces are:

```
  volume of cell :     1395.94
      direct lattice vectors                 reciprocal lattice vectors
     1.774776617-10.045956411 -0.161302772     0.012020608 -0.096964533 -0.028298556
   -10.186116879 -1.183129761 -0.272865240    -0.095526709 -0.016434395 -0.027521847
     3.076063385  4.235427639-13.205978112     0.001826973  0.001523933 -0.074808969

 POSITION                                       TOTAL-FORCE (eV/Angst)
 -----------------------------------------------------------------------------------
     -5.61506     -4.44177     -0.25867        -0.000874      0.002948      0.003615
     -4.26514     -5.88210     -8.50965        -0.000857      0.001022     -0.001295
      1.85124     -1.63029     -8.33033        -0.001676      0.002510     -0.003728
     -6.78963     -9.04951     -6.92085        -0.000700     -0.000065     -0.001419
     -4.74349     -2.06770     -6.84307        -0.000277     -0.000095     -0.000335
     -0.61971     -4.92693     -6.73140        -0.000343     -0.000021     -0.001360
     -4.14690     -0.72200     -2.99436        -0.001652     -0.000128     -0.000191
     -1.85231     -2.50287     -9.99774         0.000148      0.000890     -0.001463
     -7.51771     -1.66028     -3.80293        -0.000205     -0.003013     -0.001522
     -3.48420     -4.65996     -3.88469         0.000479     -0.001016     -0.001090
      0.52263     -7.46549     -3.63126        -0.000721      0.000591     -0.000651
     -5.87190      0.48081    -10.08207        -0.000176      0.000100      0.000199
      2.21490     -5.40295     -9.92319         0.000163      0.000553      0.000305
     -1.85896      1.18660     -8.12741        -0.005197     -0.006618      0.001180
     -5.25946     -6.83254    -13.39149        -0.010129     -0.003061     -0.009632
      1.05096     -2.83742    -13.12759         0.001094      0.016725      0.008173
     -5.55362     -8.11128     -2.03386         0.012813     -0.003468      0.003652
      0.51364     -3.94524     -1.50721         0.012124     -0.001123      0.013524
     -4.16878     -3.35802     -9.06287        -0.001110     -0.001879     -0.001232
     -1.53277     -3.80772    -12.36668        -0.001387      0.001456     -0.000743
     -3.72042     -7.04602    -10.87101        -0.000978      0.000697      0.000537
     -4.54845      0.36295     -7.75999        -0.000573      0.000389     -0.000786
     -0.16019     -6.12721     -9.01968        -0.000801      0.000257      0.000211
      0.73630      3.33212    -11.98042         0.000699      0.001353     -0.001075
     -1.38678     -0.03608    -10.68353        -0.003130     -0.001290     -0.000754
     -0.48759     -2.48338     -7.67622        -0.000943     -0.000527     -0.000417
      1.98709      0.89593     -8.76677        -0.000692     -0.003746     -0.000456
     -5.40906     -0.89647    -12.30560         0.001736      0.000064     -0.000007
      2.47414     -2.85786    -10.61197        -0.000965      0.000361      0.000132
     -6.65479     -6.61747     -7.86377        -0.000434      0.001556     -0.000767
     -5.85400     -5.45367     -3.12867         0.000173     -0.001550      0.001419
     -2.89640     -6.04637     -6.08806         0.000621      0.000914      0.000572
     -5.28694     -9.24282     -4.75922         0.000860     -0.001209     -0.002055
     -6.03333     -1.53564     -1.52478         0.000281      0.001065     -0.002061
     -1.76500     -8.38009     -2.62356         0.000400      0.000090     -0.000421
     -0.58980      1.09694     -5.55529         0.000809     -0.000570      0.001251
     -3.13413     -2.17613     -4.75296        -0.000174     -0.001218     -0.001514
     -2.30387     -4.56017     -1.41638         0.001603     -0.001023     -0.000800
      0.41795     -1.21182     -2.36593        -0.000486     -0.002375     -0.000659
     -7.03813     -3.00079     -6.07574         0.001080      0.000234      0.003958
      0.68489     -4.99810     -4.45213        -0.000980     -0.000702     -0.000805
     -8.37098     -8.49852     -1.53058         0.000379      0.000924     -0.001487
 -----------------------------------------------------------------------------------
    total drift:                                0.000759      0.019842      0.026763
```

The levels, in eV, are:

```
on the mesh  k = 0.5000 0.5000 0.5000  highest filled 2.8034  lowest empty 5.0782
on the mesh  k = 0.0000 0.0000 0.0000  highest filled 2.7586  lowest empty 4.4636
```

The gap is 4.4636 − 2.8034 = 1.6602 eV.

Step 6:

```
point 1
DAV:  12    -0.811311881828E+03    0.97461E-07   -0.23790E-06  2560   0.125E-02
   1 F= -.81131188E+03 E0= -.81131188E+03  d E =-.140270E-19
  in kB     -10.41045   -10.53223   -40.28826     0.57669    -0.37289     0.59976
  largest force 321.4 meV/Å
point 2
DAV:  15    -0.811513809457E+03   -0.19851E-06   -0.60696E-06  3200   0.118E-02
   1 F= -.81151381E+03 E0= -.81151381E+03  d E =-.634197E-79
  in kB      -4.70776    -4.10727   -33.12481     1.47800     0.57568     0.27149
  largest force 90.7 meV/Å
point 3
DAV:  15    -0.811610506821E+03   -0.95109E-06   -0.43998E-06  2776   0.137E-02
   1 F= -.81161051E+03 E0= -.81161051E+03  d E =-.490093E-69
  in kB      -2.76906    -2.35092   -28.34599     1.33137     0.84210     0.31665
  largest force 108.0 meV/Å
point 4
DAV:  15    -0.811701250932E+03    0.15363E-05   -0.55426E-06  3248   0.293E-02
   1 F= -.81170125E+03 E0= -.81170125E+03  d E =-.901443E-81
  in kB      -1.62260    -1.55799   -24.09371     1.01136     0.77732     0.34072
  largest force 141.9 meV/Å
point 5
DAV:  15    -0.811782071604E+03   -0.17248E-05   -0.19165E-05  4728   0.217E-02
   1 F= -.81178207E+03 E0= -.81178207E+03  d E =-.487540E-77
  in kB      -0.92136    -1.22942   -20.79844     0.64271     0.67077     0.36835
  largest force 161.4 meV/Å
point 6
DAV:  15    -0.811865761368E+03   -0.31295E-06   -0.10810E-05  3632   0.216E-02
   1 F= -.81186576E+03 E0= -.81186576E+03  d E =-.170675E-73
  in kB      -0.88621    -1.50489   -18.71262     0.22330     0.16461     0.48058
  largest force 180.3 meV/Å
point 7
DAV:  13    -0.811932695874E+03   -0.11658E-05   -0.15228E-05  3728   0.333E-02
   1 F= -.81193270E+03 E0= -.81193270E+03  d E =-.866077E-77
  in kB      -1.03430    -1.82827   -17.00857    -0.28710     0.26358     0.25077
  largest force 189.7 meV/Å
point 8
DAV:  12    -0.811932698297E+03    0.57408E-06   -0.27604E-06  2800   0.271E-02
   1 F= -.81193270E+03 E0= -.81193270E+03  d E =-.338464E-16
  in kB      -1.12403    -1.92423   -17.08589    -0.28017     0.27247     0.25811
  largest force 188.4 meV/Å
point 9
DAV:  16    -0.811999340751E+03    0.10763E-06   -0.42004E-06  2720   0.196E-02
   1 F= -.81199934E+03 E0= -.81199934E+03  d E =-.539367E-12
  in kB      -1.09186    -1.66504   -16.72395    -0.03774     0.24639     0.28382
  largest force 167.7 meV/Å
point 10
DAV:  15    -0.812044436840E+03   -0.65134E-06   -0.17785E-05  4616   0.298E-02
   1 F= -.81204444E+03 E0= -.81204444E+03  d E =-.307383E-81
  in kB      -1.66670    -2.23227   -16.78107    -0.00584     0.21344     0.22299
  largest force 129.6 meV/Å
point 11
DAV:  15    -0.812080864041E+03    0.16783E-05   -0.97890E-06  3736   0.198E-02
   1 F= -.81208086E+03 E0= -.81208086E+03  d E =-.700029E-77
  in kB      -1.63462    -2.12129   -16.22977     0.06260     0.18802     0.10501
  largest force 78.0 meV/Å
point 12
DAV:  14    -0.812107090231E+03   -0.98505E-06   -0.52577E-06  2992   0.155E-02
   1 F= -.81210709E+03 E0= -.81210709E+03  d E =-.227848E-76
  in kB      -1.22269    -1.42175   -14.94485     0.03094    -0.03311     0.00957
  largest force 43.5 meV/Å
point 13
DAV:  15    -0.812118745039E+03   -0.72998E-06   -0.17711E-05  4072   0.185E-02
   1 F= -.81211875E+03 E0= -.81211875E+03  d E =-.852982E-80
  in kB      -2.43378    -2.42985   -15.45428     0.00806    -0.08111    -0.07218
  largest force 57.6 meV/Å
point 14
DAV:  14    -0.812134489123E+03    0.13784E-05   -0.70119E-06  3136   0.195E-02
   1 F= -.81213449E+03 E0= -.81213449E+03  d E =-.176522E-12
  in kB      -2.35544    -2.11512   -14.48556    -0.19619    -0.18218    -0.05494
  largest force 84.0 meV/Å
point 15
DAV:  13    -0.812161772303E+03   -0.95991E-06   -0.10619E-05  3584   0.225E-02
   1 F= -.81216177E+03 E0= -.81216177E+03  d E =-.304446E-15
  in kB      -2.84352    -2.61488   -14.72933    -0.13981    -0.23841     0.10961
  largest force 91.4 meV/Å
point 16
DAV:  13    -0.812194841353E+03   -0.69726E-07   -0.42354E-06  2808   0.153E-02
   1 F= -.81219484E+03 E0= -.81219484E+03  d E =-.105665E-14
  in kB      -1.74646    -1.58049   -13.82063     0.09127    -0.24244     0.22499
  largest force 82.2 meV/Å
point 17
DAV:  16    -0.812215969829E+03   -0.20786E-05   -0.18348E-05  3816   0.151E-02
   1 F= -.81221597E+03 E0= -.81221597E+03  d E =-.119335E-15
  in kB      -1.29352    -1.41575   -13.39676     0.08656    -0.24585     0.25413
  largest force 99.5 meV/Å
point 18
DAV:  15    -0.812215970355E+03    0.71606E-06   -0.57639E-06  2968   0.218E-02
   1 F= -.81221597E+03 E0= -.81221597E+03  d E =-.480192E-22
  in kB      -0.85151    -0.97843   -12.96519     0.08364    -0.24521     0.25759
  largest force 99.2 meV/Å
point 19
DAV:  17    -0.812230582132E+03   -0.76446E-06   -0.36536E-06  2720   0.146E-02
   1 F= -.81223058E+03 E0= -.81223058E+03  d E =-.411813E-19
  in kB      -1.96142    -1.99551   -13.19795    -0.01504     0.12447    -0.01887
  largest force 26.1 meV/Å
point 20
DAV:  13    -0.812231719264E+03   -0.14359E-05   -0.32555E-06  2720   0.146E-02
   1 F= -.81223172E+03 E0= -.81223172E+03  d E =-.140071E-17
  in kB      -2.02554    -2.09670   -13.13802    -0.01457     0.05823     0.00441
  largest force 70.2 meV/Å
point 21
DAV:  16    -0.812231752946E+03   -0.30439E-06   -0.14228E-06  2352   0.950E-03
   1 F= -.81223175E+03 E0= -.81223175E+03  d E =-.352766E-18
  in kB      -1.75746    -1.74733   -12.92446    -0.00391    -0.01067    -0.00103
  largest force 6.7 meV/Å
```

The last point's cell, positions and forces are:

```
  volume of cell :     1356.58
      direct lattice vectors                 reciprocal lattice vectors
     1.309756100 -9.569279381 -0.446610165     0.016984547 -0.101037043 -0.024412109
   -10.005783433 -1.560760016 -0.501764110    -0.096830890 -0.012116717 -0.024353671
     2.936771436  3.767888033-13.551329437     0.003025592  0.003778515 -0.072087208

 POSITION                                       TOTAL-FORCE (eV/Angst)
 -----------------------------------------------------------------------------------
     -2.47139     -0.93192    -13.87962        -0.001844     -0.001858      0.006192
     -5.00655     -5.98440    -10.03568        -0.002969      0.001013     -0.000172
      0.53604     -1.45713    -10.03437         0.000530     -0.000980      0.000308
     -8.46908      0.30333     -7.30280        -0.001838      0.001136     -0.002073
     -4.87947     -2.31822     -7.11223         0.002064     -0.000437      0.000084
     -0.94049     -5.01545     -7.04709         0.000494      0.000122     -0.000301
     -4.89106     -0.52110     -3.64758         0.002896     -0.000760     -0.003645
     -2.04969     -2.78974    -10.38004         0.001636     -0.001673     -0.000152
     -7.36948     -2.04335     -3.98643        -0.000372      0.000133     -0.001585
     -3.55716     -4.63850     -3.98597         0.003150     -0.001129     -0.000028
      0.15571     -7.23414     -4.01221         0.000126      0.000222      0.000699
     -5.81509     -0.15057    -10.62973        -0.000261     -0.000613      0.000389
      1.63761     -5.42637    -10.44929        -0.002157      0.000630     -0.001664
     -1.84848      0.56339     -8.16914        -0.003283      0.003520      0.000493
     -5.74116     -7.38436    -14.33757        -0.002842     -0.001009     -0.001690
      0.64324     -3.26448    -13.91943        -0.003449      0.000477     -0.000598
     -5.45929     -8.39111     -2.33249         0.002721      0.000178     -0.005994
      0.70251     -4.15734     -1.68829         0.000047      0.003358      0.005487
     -4.35089     -3.64136     -9.39314         0.001288      0.000095      0.001454
     -1.86372     -4.00631    -12.76430        -0.001129      0.000098      0.000422
     -4.05622     -7.25102    -11.96712         0.000542     -0.000352     -0.001690
     -4.63935      0.06010     -8.19660         0.000198      0.000139     -0.000821
     -0.65542     -6.17984     -9.37679        -0.000408      0.000070     -0.000252
      0.60388      2.79389    -12.20596        -0.000043      0.001871     -0.002752
     -1.58587     -0.24734    -11.08354        -0.000282      0.002042      0.000364
     -0.73488     -2.51912     -8.00764        -0.000136      0.000075      0.004088
      1.95571      0.50438     -9.01114         0.000353     -0.000630     -0.001037
     -5.39435     -1.50379    -12.83307         0.000799     -0.000631     -0.002662
      2.04289     -2.95841    -11.42181         0.003221     -0.000959      0.001091
     -6.95951     -6.81960     -8.66120         0.000785      0.000067      0.000892
     -5.86565     -5.66065     -3.11750        -0.001645      0.000967      0.000337
     -3.12260     -6.03565     -6.12448        -0.000005      0.000316     -0.000105
     -5.68965     -9.12350     -5.37130         0.000257     -0.000186      0.000515
     -6.02291     -1.63723     -1.56239        -0.002730     -0.004299      0.003867
     -1.94074     -8.39134     -2.89257         0.001258      0.002442      0.005363
     -0.50888      0.79231     -5.64243         0.000596      0.000257     -0.001450
     -3.36267     -2.15116     -4.95316         0.000642     -0.002057     -0.001512
     -2.31058     -4.39738     -1.60772         0.000638      0.000325      0.000812
      0.41496     -1.36791     -2.34315         0.000542     -0.000565     -0.000525
     -7.01661     -3.38676     -6.17467         0.000084     -0.001904     -0.001536
      0.53423     -4.84680     -4.88763         0.000769      0.000665      0.000221
     -8.49234     -8.53022     -2.09286        -0.000244     -0.000177     -0.000833
 -----------------------------------------------------------------------------------
    total drift:                               -0.001646      0.001403     -0.008814
```

The levels, in eV, are:

```
on the mesh  k = 0.5000 0.5000 0.0000  highest filled 3.0318  lowest empty 5.1313
on the mesh  k = 0.0000 0.0000 0.0000  highest filled 3.0241  lowest empty 4.6760
```

The gap is 4.6760 − 3.0318 = 1.6442 eV.

The table follows the longest of each kind of bond that the unstrained crystal has, which are the contacts within 1.2 times an atom's nearest distance and under 1 Å longer than the sum of the covalent radii, or else under 1.1 times that sum, counting only a cation's distances to anions. Together, the steps are:

| strain (%) | stress (GPa) | energy (meV/atom) | volume (Å³/atom) | space group | gap on the mesh (eV) | longest Ag–I (Å) | longest Cu–I (Å) | longest Na–I (Å) | longest Zn–I (Å) |
| --- | --- | --- | --- | --- | --- | --- | --- | --- | --- |
| 0.00 | 0.001 | 0.00 | 32.748 | P1 | 2.088 | 2.840 | 2.618 | 2.977 | 2.640 |
| 4.00 | 0.745 | 2.99 | 33.114 | P1 | 2.030 | 2.857 | 2.638 | 3.002 | 2.651 |
| 8.16 | 1.436 | 11.86 | 33.439 | P1 | 1.961 | 2.876 | 2.681 | 3.033 | 2.670 |
| 12.48 | 2.031 | 26.18 | 33.666 | P1 | 1.887 | 2.909 | 2.829 | 3.069 | 2.680 |
| 16.98 | 2.004 | 39.80 | 33.736 | P1 | 1.828 | 2.983 | 4.310 | 3.146 | 2.703 |
| 21.70 | 2.161 | 57.40 | 33.237 | P1 | 1.660 | 3.132 | 4.594 | 3.197 | 2.738 |
| 26.74 | 1.118 | 61.03 | 32.300 | P1 | 1.644 | 3.277 | 5.628 | 3.359 | 2.803 |

In the relaxed steps the other five stresses stay within 0.016 GPa of the unstrained cell's. The first step's rise in stress over its strain is 18.6 GPa, where the elastic tensor, calculated separately, gives 18.8 for a very small one. The work of a step is the mean of stress times volume at its two ends, times its logarithmic strain, summed over the components. Up to step 5 that comes to 59.9 meV per atom, against a rise in energy of 57.4.

The highest stress is 2.16 GPa, at step 5, so the peak lies at a strain between 17.0 and 26.7%. The curve doesn't bend steadily downwards before it, so the steps set no upper limit, and the strength is at least that. At step 6 the bond that has stretched most in proportion, which need not be the longest, is Cu–I, from 2.61 Å at rest to 5.63. By the last relaxed step a new bond has formed, Cu–I, from 5.04 Å at rest to 2.65, so the structure is rearranging and not only stretching. A contact that was no bond at rest counts as a new one once it comes from beyond 1.25 to within 1.15 times its atom's nearest distance at rest, or from beyond 1.5 to within 1.2, if it is then under 1 Å longer than the sum of the covalent radii.

### The shear on (0 0 −1) along [−1 0 0]

In Cartesian axes the plane's normal is (0.00, 0.00, -1.00), and the side that it faces slides along (-1.00, 0.00, 0.00). Each step adds a strain of 5.3% to the last cell.

Step 1:

```
point 1
DAV:  12    -0.814672398404E+03    0.61483E-06   -0.14594E-06  2760   0.103E-02
   1 F= -.81467240E+03 E0= -.81467240E+03  d E =-.201553E-68
  in kB      -1.63664    -1.78615    -1.58388    -0.08079    -0.05535    -5.18597
  largest force 21.7 meV/Å
point 2
DAV:  12    -0.814673702753E+03    0.19027E-05   -0.37611E-06  3255   0.185E-02
   1 F= -.81467370E+03 E0= -.81467370E+03  d E =-.645330E-57
  in kB      -1.85460    -1.84175    -1.79515    -0.01606     0.02607    -5.33354
  largest force 11.4 meV/Å
point 3
DAV:  11    -0.814673625953E+03    0.19241E-06   -0.12931E-06  2760   0.143E-02
   1 F= -.81467363E+03 E0= -.81467363E+03  d E =-.338278E-54
  in kB      -1.75792    -1.68030    -1.71376    -0.00226     0.00153    -5.33296
  largest force 29.7 meV/Å
point 4
DAV:  11    -0.814673709433E+03    0.26853E-06   -0.11472E-06  2640   0.113E-02
   1 F= -.81467371E+03 E0= -.81467371E+03  d E =-.325661E-53
  in kB      -1.71260    -1.66663    -1.67187    -0.00967     0.00517    -5.32064
  largest force 15.2 meV/Å
point 5
DAV:  10    -0.814673678278E+03   -0.94312E-06   -0.19862E-06  2475   0.116E-02
   1 F= -.81467368E+03 E0= -.81467368E+03  d E =-.685040E-53
  in kB      -1.65007    -1.59402    -1.62100    -0.01289     0.00299    -5.32867
  largest force 6.9 meV/Å
```

The last point's cell, positions and forces are:

```
  volume of cell :     1376.13
      direct lattice vectors                 reciprocal lattice vectors
     3.245137422-10.984644460 -0.085192644     0.000178189 -0.090702162 -0.036279486
   -11.446436852 -0.024710420  0.005558483    -0.087323774 -0.025550066 -0.031918923
     2.708460198  4.367490918-10.905839458    -0.000045899  0.000695512 -0.091426862

 POSITION                                       TOTAL-FORCE (eV/Angst)
 -----------------------------------------------------------------------------------
     -3.64856      0.82319    -10.87235        -0.000752      0.006599     -0.001911
     -4.40280     -5.57183     -6.82627         0.000009     -0.000057     -0.000016
      2.08317     -1.83236     -6.77374         0.000492     -0.000187     -0.000596
    -10.05652      2.17194     -5.49722         0.000283     -0.000316      0.000499
     -5.21835     -1.55752     -5.44176        -0.000484      0.000432     -0.000186
     -0.27095     -5.16837     -5.50601        -0.000343     -0.000251     -0.000669
     -4.16778     -0.30128     -1.47053        -0.000296     -0.001019     -0.000087
     -2.00022     -2.35046     -8.00930        -0.000864     -0.001534     -0.000241
     -8.29161     -0.63246     -2.90033         0.001766     -0.000063      0.001067
     -3.43266     -4.34236     -2.93256         0.000971      0.000299     -0.000639
      1.53005     -8.04880     -2.80658        -0.001783     -0.000412      0.000488
     -7.00549      1.36496     -8.06393         0.000833     -0.000335     -0.002554
      2.84176     -5.86854     -8.26688        -0.000366      0.000336     -0.000462
     -2.74133      1.82871     -6.65052        -0.003236     -0.000518      0.002534
     -5.46614     -6.60955    -10.85724         0.001473     -0.000125      0.000513
      1.12845     -2.93553    -10.92216         0.003145      0.001562      0.001248
     -5.75614     -7.64941     -1.37148         0.001906     -0.001545      0.003415
      0.83249     -4.05846     -1.40060        -0.001153     -0.003221      0.004573
     -4.47717     -3.03904     -7.45724        -0.001275      0.001416     -0.000164
     -1.42068     -3.85281    -10.07491        -0.003683     -0.000524     -0.001389
     -3.59690     -7.07378     -8.80977         0.000740      0.000233     -0.000007
     -5.35533      0.97662     -6.05699         0.003077     -0.000021     -0.000291
      0.37737     -6.51044     -7.63412        -0.002444      0.001709     -0.001028
      0.05094      3.58772    -10.28643        -0.000321     -0.002403     -0.000981
     -1.76291      0.14529     -8.69831         0.004874     -0.001350      0.001609
     -0.29141     -2.62013     -6.02269        -0.000737     -0.000132      0.000566
      1.98863      0.66698     -7.52503         0.000600     -0.000542     -0.001344
     -6.32861     -0.19931    -10.04298        -0.001706      0.001803     -0.000927
      2.92589     -3.29283     -8.77527        -0.002049      0.002624     -0.001806
     -6.87029     -6.31251     -6.30492         0.001043      0.001499      0.002016
     -5.90237     -5.06125     -2.48523        -0.002569      0.001590     -0.001036
     -2.68091     -5.92740     -4.88422        -0.000877     -0.000564      0.000161
     -5.04297     -9.10218     -3.69993         0.001953      0.000211     -0.001529
     -6.66979     -0.71929     -0.83947        -0.001941     -0.003582      0.000178
     -0.93291     -8.79859     -2.32632         0.000339      0.000031     -0.002897
     -0.88891      1.34047     -4.61287         0.001071     -0.000798      0.000443
     -3.45617     -1.76458     -3.52254         0.000779     -0.000129      0.000281
     -1.90237     -4.59585     -0.81719         0.001794     -0.002494      0.000694
      0.74338     -1.36282     -2.22215        -0.001649      0.002002      0.000107
     -7.64982     -2.27736     -4.83924         0.001308     -0.001255      0.000004
      1.53252     -5.57131     -3.67016         0.001532      0.000669     -0.000237
     -8.43671     -8.23476     -0.65128        -0.001462      0.000361      0.000599
 -----------------------------------------------------------------------------------
    total drift:                               -0.004510     -0.001629     -0.012996
```

The levels, in eV, are:

```
on the mesh  k = 0.0000 0.0000 0.0000  highest filled 2.9024  lowest empty 4.9641
```

The gap is 4.9641 − 2.9024 = 2.0617 eV.

Step 2:

```
point 1
DAV:  11    -0.814302940879E+03   -0.46167E-06   -0.19833E-06  2760   0.164E-02
   1 F= -.81430294E+03 E0= -.81430294E+03  d E =-.648831E-65
  in kB      -1.54122    -1.56175    -1.39132    -0.09853    -0.10920   -10.79914
  largest force 27.4 meV/Å
point 2
DAV:  13    -0.814304640466E+03    0.24979E-06   -0.94642E-06  4335   0.230E-02
   1 F= -.81430464E+03 E0= -.81430464E+03  d E =-.514138E-60
  in kB      -1.72346    -1.67521    -1.61316    -0.01682    -0.00798   -10.87382
  largest force 12.5 meV/Å
point 3
DAV:  11    -0.814304438767E+03   -0.25669E-06   -0.79708E-06  3765   0.151E-02
   1 F= -.81430444E+03 E0= -.81430444E+03  d E =-.261999E-59
  in kB      -1.85835    -1.76443    -1.78097     0.00859     0.02949   -10.90969
  largest force 13.0 meV/Å
point 4
DAV:   9    -0.814304735511E+03   -0.15660E-05   -0.18776E-05  4830   0.242E-02
   1 F= -.81430474E+03 E0= -.81430474E+03  d E =-.115700E-57
  in kB      -1.77337    -1.72048    -1.71274    -0.00041     0.00475   -10.88712
  largest force 6.6 meV/Å
```

The last point's cell, positions and forces are:

```
  volume of cell :     1377.59
      direct lattice vectors                 reciprocal lattice vectors
     3.226953978-10.997210565 -0.173569743     0.000334822 -0.090271331 -0.035643950
   -11.467355386 -0.044670362  0.005412787    -0.087118953 -0.025135572 -0.027122641
     2.138661436  4.290290380-10.845435172    -0.000048838  0.001432153 -0.091647784

 POSITION                                       TOTAL-FORCE (eV/Angst)
 -----------------------------------------------------------------------------------
     -4.05943      0.79594    -10.78115         0.002547     -0.002788     -0.000135
     -4.78385     -5.64661     -6.84831         0.000014     -0.000238      0.000272
      1.73478     -1.88745     -6.74549         0.000414      0.000363      0.000495
    -10.35732      2.11753     -5.46812         0.000473     -0.000837      0.000416
     -5.53706     -1.60895     -5.43807         0.000190      0.000481      0.000770
     -0.58603     -5.24765     -5.49380         0.000873      0.000455     -0.000103
     -4.29497     -0.31107     -1.47370        -0.000779      0.000211      0.000258
     -2.38946     -2.44201     -7.98684        -0.000001      0.000340      0.000320
     -8.50137     -0.67197     -2.91531        -0.000279      0.000100      0.000247
     -3.64994     -4.37763     -2.99102        -0.000414     -0.000561     -0.001064
      1.37371     -8.08988     -2.85244        -0.000299     -0.000092     -0.000558
     -7.39624      1.28412     -8.06321         0.001454     -0.000076     -0.000398
      2.40316     -5.93882     -8.32449         0.000067      0.000519     -0.000424
     -3.04804      1.77102     -6.54171        -0.001551      0.000742      0.004215
     -6.03970     -6.71989    -10.83450         0.001711      0.002168     -0.002145
      0.62639     -2.96382    -10.89277         0.005188      0.002090     -0.001635
     -5.78422     -7.67560     -1.37315         0.002807      0.001161      0.000973
      0.80445     -4.10392     -1.37438        -0.001598     -0.004888      0.004072
     -4.87431     -3.11222     -7.45891        -0.000261     -0.000045      0.000744
     -1.92942     -3.93986    -10.09014        -0.001181      0.000372      0.000114
     -4.08657     -7.15228     -8.87037        -0.000517      0.000098     -0.000139
     -5.70089      0.91394     -6.08559         0.000063      0.000099     -0.000591
     -0.04170     -6.59407     -7.64192        -0.000632      0.000685     -0.000183
     -0.53511      3.52689    -10.28970        -0.001019      0.000144     -0.000150
     -2.16048      0.06635     -8.62520        -0.000265      0.000227     -0.000990
     -0.64371     -2.70286     -6.02075        -0.000486      0.000308     -0.000055
      1.62610      0.60858     -7.50081         0.000094     -0.000187      0.000132
     -6.79135     -0.27081    -10.07248         0.000565      0.000813     -0.001131
      2.45897     -3.34845     -8.79672        -0.000214      0.000295      0.000111
     -7.27677     -6.39051     -6.38782        -0.000568     -0.000342     -0.000396
     -6.10752     -5.08766     -2.46328        -0.000660     -0.000994     -0.001893
     -3.01777     -6.00609     -4.94013        -0.000039     -0.000279     -0.000478
     -5.33355     -9.14804     -3.78223        -0.000009      0.000187      0.000158
     -6.81607     -0.74116     -0.89555        -0.000413     -0.000022      0.000095
     -1.09763     -8.81466     -2.38084        -0.000906      0.000072     -0.000286
     -1.14382      1.26558     -4.57289        -0.000416     -0.000352      0.000144
     -3.72238     -1.79465     -3.56691        -0.000504     -0.000203      0.000418
     -2.00308     -4.60225     -0.94825        -0.001092     -0.000529     -0.001079
      0.57936     -1.40807     -2.19720        -0.000503      0.000454      0.000190
     -7.96582     -2.34887     -4.85794        -0.000467      0.000268      0.000258
      1.28099     -5.61444     -3.71787        -0.000227     -0.000082     -0.000287
     -8.51636     -8.28929     -0.76474        -0.001159     -0.000140     -0.000283
 -----------------------------------------------------------------------------------
    total drift:                                0.001429      0.005413      0.004169
```

The levels, in eV, are:

```
on the mesh  k = 0.0000 0.0000 0.0000  highest filled 2.9191  lowest empty 4.8961
```

The gap is 4.8961 − 2.9191 = 1.9770 eV.

Step 3:

```
point 1
DAV:  13    -0.813675321956E+03   -0.91960E-06   -0.12768E-06  2760   0.107E-02
   1 F= -.81367532E+03 E0= -.81367532E+03  d E =-.122510E-61
  in kB      -1.47881    -1.56132    -1.33664    -0.11140    -0.11830   -16.59821
  largest force 27.2 meV/Å
point 2
DAV:  13    -0.813676866099E+03   -0.19979E-06   -0.17336E-05  5550   0.197E-02
   1 F= -.81367687E+03 E0= -.81367687E+03  d E =-.673833E-59
  in kB      -1.70410    -1.64989    -1.60421    -0.01806    -0.02775   -16.64705
  largest force 9.1 meV/Å
point 3
DAV:  12    -0.813676862054E+03    0.61448E-06   -0.35605E-06  3015   0.200E-02
   1 F= -.81367686E+03 E0= -.81367686E+03  d E =-.125422E-57
  in kB      -1.84422    -1.74638    -1.76054    -0.00144     0.01712   -16.66156
  largest force 6.6 meV/Å
```

The last point's cell, positions and forces are:

```
  volume of cell :     1378.81
      direct lattice vectors                 reciprocal lattice vectors
     3.176947434-10.970867187 -0.260053444     0.000609552 -0.090149172 -0.034796292
   -11.442590177 -0.079347004  0.005121494    -0.087231208 -0.024734708 -0.022179161
     1.570130902  4.203777734-10.863514006    -0.000055716  0.002146352 -0.091228740

 POSITION                                       TOTAL-FORCE (eV/Angst)
 -----------------------------------------------------------------------------------
     -4.44315      0.71850    -10.83020         0.005365      0.003569      0.001230
     -5.15091     -5.71134     -6.91233        -0.000560      0.000218     -0.000235
      1.38413     -1.93105     -6.77023        -0.000636      0.000321     -0.000127
     -7.42952     -8.91567     -5.72107        -0.000415     -0.000109     -0.000815
     -5.83388     -1.64544     -5.46905        -0.000252     -0.000429     -0.000229
     -0.88309     -5.30163     -5.50214        -0.000030     -0.000803     -0.000051
     -4.41796     -0.32019     -1.49710         0.000228      0.000183      0.000053
     -2.76497     -2.52577     -8.03367         0.000028     -0.001574     -0.000021
     -8.67802     -0.72821     -2.95558        -0.000575     -0.000223     -0.001038
     -3.86915     -4.40364     -3.09336        -0.001306      0.000056     -0.001110
      1.18987     -8.10861     -2.91778         0.000307      0.000035      0.000541
     -7.75597      1.19813     -8.11521         0.000017      0.000271      0.000504
      1.94600     -5.98149     -8.45630        -0.000327     -0.000712     -0.000493
     -3.30081      1.67973     -6.48517         0.003617      0.002917     -0.000589
     -6.59140     -6.81621    -10.87851         0.000999      0.000652      0.001359
      0.12020     -2.95806    -10.95311        -0.000931     -0.000673     -0.000804
     -5.79461     -7.70163     -1.39411        -0.002877      0.000140     -0.001532
      0.77478     -4.15914     -1.34357        -0.000295      0.001265     -0.000485
     -5.25058     -3.17318     -7.49339         0.000637     -0.000258      0.001507
     -2.43474     -4.01849    -10.17589        -0.000281     -0.000496     -0.001256
     -4.57070     -7.20132     -8.98060         0.000961     -0.001549      0.000029
     -6.01374      0.85658     -6.17069        -0.000586     -0.000288     -0.001051
     -0.45133     -6.66108     -7.66249        -0.001377      0.000167      0.000112
     -1.12931      3.47135    -10.37271        -0.001150     -0.001250     -0.000780
     -2.54914     -0.00883     -8.63534        -0.000599      0.001892     -0.000021
     -0.99806     -2.77013     -6.07076        -0.000907     -0.000274     -0.001274
      1.25415      0.56523     -7.50694        -0.000421     -0.000377      0.001086
     -7.23867     -0.35134    -10.14974         0.001749     -0.000235     -0.000728
      1.96813     -3.37708     -8.88375         0.001169      0.000461      0.000363
     -7.67540     -6.45096     -6.52433        -0.000100     -0.000572     -0.000649
     -6.29963     -5.12626     -2.47563         0.000782     -0.000480      0.004634
     -3.34547     -6.06853     -5.03274         0.000061     -0.000550     -0.001637
     -5.60923     -9.17328     -3.88048        -0.000164      0.000411      0.000925
     -6.94565     -0.80092     -0.96704         0.000610     -0.000122      0.000853
     -1.29151     -8.79045     -2.43649         0.002088      0.000324      0.001691
     -1.38365      1.17619     -4.54560        -0.000236     -0.000804      0.001233
     -3.98234     -1.81424     -3.63495        -0.000300     -0.000103      0.000774
     -2.13916     -4.58854     -1.10594        -0.000046      0.000982     -0.000025
      0.42015     -1.45923     -2.14852        -0.000012     -0.001454      0.002142
     -8.25853     -2.42086     -4.91475        -0.000885     -0.000834     -0.000392
      1.02345     -5.62909     -3.76411        -0.001353     -0.000594     -0.000537
     -8.58577     -8.33224     -0.89475        -0.001999      0.000897     -0.003159
 -----------------------------------------------------------------------------------
    total drift:                               -0.001441      0.005937     -0.001955
```

The levels, in eV, are:

```
on the mesh  k = 0.0000 0.0000 0.0000  highest filled 2.9409  lowest empty 4.7863
```

The gap is 4.7863 − 2.9409 = 1.8454 eV.

Step 4:

```
point 1
DAV:  14    -0.812792681289E+03   -0.65350E-06   -0.13173E-06  2760   0.972E-03
   1 F= -.81279268E+03 E0= -.81279268E+03  d E =-.230530E-55
  in kB      -1.45240    -1.62972    -1.36155    -0.04591    -0.03426   -22.11992
  largest force 20.9 meV/Å
point 2
DAV:  14    -0.812794604324E+03   -0.76492E-06   -0.33083E-06  2775   0.120E-02
   1 F= -.81279460E+03 E0= -.81279460E+03  d E =-.240293E-50
  in kB      -1.77274    -1.72121    -1.71019    -0.01552    -0.00434   -22.20304
  largest force 8.7 meV/Å
point 3
DAV:  15    -0.812794505520E+03   -0.33298E-06   -0.47366E-06  2940   0.948E-03
   1 F= -.81279451E+03 E0= -.81279451E+03  d E =-.164402E-48
  in kB      -1.85251    -1.75569    -1.80508    -0.00065     0.00620   -22.15795
  largest force 8.5 meV/Å
```

The last point's cell, positions and forces are:

```
  volume of cell :     1376.27
      direct lattice vectors                 reciprocal lattice vectors
     3.055675492-10.878728937 -0.336230239     0.001221755 -0.090537854 -0.033696955
   -11.318608065 -0.154450220  0.004600459    -0.088026849 -0.024197095 -0.017094987
     1.007945949  4.111088001-11.009232719    -0.000074097  0.002754983 -0.089810865

 POSITION                                       TOTAL-FORCE (eV/Angst)
 -----------------------------------------------------------------------------------
     -5.70043     -3.52107     -0.10497        -0.002260     -0.004373      0.006907
     -5.50222     -5.76806     -7.04944        -0.000232      0.001069      0.000118
      1.00471     -1.93569     -6.89461        -0.000662      0.000461     -0.000125
     -7.67792     -8.91011     -5.84710        -0.000095     -0.000420      0.001344
     -6.10245     -1.67824     -5.56231        -0.000079      0.000155     -0.000475
     -1.16195     -5.32867     -5.54501        -0.000759      0.000360      0.001367
     -4.53618     -0.32817     -1.55841        -0.000395     -0.000455      0.000741
     -3.12552     -2.59686     -8.18763         0.002150      0.000175     -0.001411
     -8.79078     -0.82914     -3.01940         0.001531      0.000239      0.000882
     -4.11428     -4.41547     -3.27579        -0.001188      0.001219      0.001367
      0.97416     -8.09774     -3.00362         0.000684      0.000186      0.001205
     -8.02101      1.09354     -8.25815         0.000946      0.000151     -0.000632
      1.44181     -5.96502     -8.69346         0.003361     -0.000886     -0.002318
     -3.48216      1.52234     -6.48042         0.000051      0.002247     -0.005759
     -7.09105     -6.91623    -11.02966        -0.005849      0.002297      0.001029
     -0.37651     -2.87510    -11.18690        -0.004132      0.001669      0.000286
     -5.78575     -7.69163     -1.43920        -0.000664     -0.000022      0.000986
      0.72479     -4.28234     -1.26056         0.001206      0.003540     -0.000762
     -5.59483     -3.22303     -7.59319        -0.001109     -0.000145      0.001583
     -2.92439     -4.05489    -10.38348        -0.001496      0.000308     -0.001084
     -5.01495     -7.20760     -9.17210        -0.002461      0.001297     -0.002888
     -6.26902      0.79801     -6.32017         0.002107      0.001291     -0.001191
     -0.84581     -6.71166     -7.70601        -0.000430     -0.002494      0.003269
     -1.73612      3.43617    -10.57693         0.000049     -0.001258     -0.000410
     -2.90332     -0.07286     -8.74771         0.000349      0.002106     -0.001063
     -1.35948     -2.82548     -6.20486         0.001015     -0.000049     -0.001245
      0.87598      0.56313     -7.59215        -0.000955     -0.000377      0.001154
     -7.58152     -0.45846    -10.29976        -0.003259     -0.000088     -0.004345
      1.43491     -3.34995     -9.08283         0.000071      0.001356     -0.000324
     -8.04885     -6.48178     -6.72373         0.002596     -0.000623      0.001479
     -6.50033     -5.16619     -2.55068         0.000281     -0.001508      0.002258
     -3.66831     -6.11285     -5.18390        -0.000248     -0.002522     -0.002134
     -5.86148     -9.17983     -3.99334         0.000369      0.002096     -0.000059
     -7.03174     -0.90788     -1.04410         0.000870     -0.003694     -0.000159
     -1.52511     -8.70304     -2.51375         0.001285      0.000691      0.001917
     -1.57018      1.05609     -4.54144         0.001648     -0.000813     -0.000826
     -4.22693     -1.82001     -3.75475         0.001869      0.000950      0.000289
     -2.37376     -4.53198     -1.27932         0.002533     -0.000580     -0.001990
      0.27640     -1.56047     -2.04724         0.000416     -0.002806      0.003365
     -8.51758     -2.49548     -5.03331         0.000127     -0.001092     -0.002330
      0.74715     -5.60237     -3.79936        -0.000212      0.001599      0.001159
     -8.62368     -8.38193     -1.02183         0.000971     -0.001260     -0.001180
 -----------------------------------------------------------------------------------
    total drift:                               -0.003033     -0.001768     -0.000656
```

The levels, in eV, are:

```
on the mesh  k = 0.0000 0.0000 0.0000  highest filled 2.9855  lowest empty 4.6307
```

The gap is 4.6307 − 2.9855 = 1.6452 eV.

Step 5:

```
point 1
DAV:  11    -0.811457827991E+03    0.15635E-05   -0.22328E-06  2820   0.164E-02
   1 F= -.81145783E+03 E0= -.81145783E+03  d E =-.167763E-39
  in kB      -1.15171    -1.10764    -0.31120     1.87794     3.18762   -36.03577
  largest force 314.0 meV/Å
point 2
DAV:  14    -0.811662462514E+03   -0.18084E-05   -0.20820E-05  5310   0.291E-02
   1 F= -.81166246E+03 E0= -.81166246E+03  d E =-.160421E-33
  in kB      -1.11852    -1.79065    -0.41802     0.31252     0.22237   -28.14652
  largest force 58.6 meV/Å
point 3
DAV:  15    -0.811694376573E+03    0.17873E-06   -0.28007E-06  2775   0.190E-02
   1 F= -.81169438E+03 E0= -.81169438E+03  d E =-.699225E-35
  in kB      -1.88355    -1.93011    -2.11427    -0.00033    -0.01219   -26.66965
  largest force 93.5 meV/Å
point 4
DAV:  15    -0.811706470192E+03    0.51739E-06   -0.15561E-06  2820   0.162E-02
   1 F= -.81170647E+03 E0= -.81170647E+03  d E =-.511613E-34
  in kB      -1.99296    -1.82472    -2.13173    -0.20809    -0.36956   -26.03530
  largest force 44.7 meV/Å
point 5
DAV:  15    -0.811718451129E+03    0.53116E-06   -0.13799E-06  2700   0.142E-02
   1 F= -.81171845E+03 E0= -.81171845E+03  d E =-.141254E-31
  in kB      -1.72975    -1.73129    -1.70391    -0.19487    -0.36401   -25.70924
  largest force 69.2 meV/Å
point 6
DAV:  14    -0.811731222076E+03   -0.11247E-05   -0.66573E-06  3705   0.184E-02
   1 F= -.81173122E+03 E0= -.81173122E+03  d E =-.101865E-29
  in kB      -1.29130    -1.60423    -1.17399    -0.05603    -0.20799   -25.52129
  largest force 64.7 meV/Å
point 7
DAV:  14    -0.811745498178E+03    0.15018E-05   -0.48768E-06  3480   0.287E-02
   1 F= -.81174550E+03 E0= -.81174550E+03  d E =-.698702E-29
  in kB      -1.18425    -1.57696    -0.97697     0.07080    -0.03631   -25.31216
  largest force 74.1 meV/Å
point 8
DAV:  13    -0.811759519142E+03    0.17278E-05   -0.17294E-05  5400   0.369E-02
   1 F= -.81175952E+03 E0= -.81175952E+03  d E =-.159548E-28
  in kB      -1.47373    -1.78820    -1.13801     0.12642     0.00363   -25.01241
  largest force 60.8 meV/Å
point 9
DAV:  15    -0.811779236683E+03   -0.26804E-06   -0.16693E-06  2700   0.149E-02
   1 F= -.81177924E+03 E0= -.81177924E+03  d E =-.183343E-29
  in kB      -2.14490    -1.83334    -1.66812     0.02621    -0.15352   -24.37281
  largest force 99.3 meV/Å
point 10
DAV:  14    -0.811802360644E+03   -0.14487E-05   -0.15138E-05  4740   0.213E-02
   1 F= -.81180236E+03 E0= -.81180236E+03  d E =-.248302E-30
  in kB      -2.28157    -2.05787    -1.70913     0.05721    -0.06398   -23.88766
  largest force 138.9 meV/Å
point 11
DAV:  15    -0.811837484942E+03   -0.52890E-06   -0.22257E-06  2640   0.116E-02
   1 F= -.81183748E+03 E0= -.81183748E+03  d E =-.806690E-33
  in kB      -2.40317    -2.18477    -1.77659     0.07390    -0.04030   -23.37691
  largest force 143.2 meV/Å
point 12
DAV:  14    -0.811872331398E+03   -0.74363E-06   -0.18810E-06  2715   0.106E-02
   1 F= -.81187233E+03 E0= -.81187233E+03  d E =-.367046E-36
  in kB      -1.45162    -1.66398    -0.92829     0.26043    -0.04367   -23.04193
  largest force 156.3 meV/Å
point 13
DAV:  15    -0.811896587321E+03   -0.39048E-06   -0.22646E-06  2550   0.103E-02
   1 F= -.81189659E+03 E0= -.81189659E+03  d E =-.125719E-37
  in kB      -2.20551    -2.35964    -1.47642    -0.03213    -0.04929   -22.55464
  largest force 162.7 meV/Å
point 14
DAV:  15    -0.811927295327E+03    0.13093E-06   -0.44573E-06  3450   0.139E-02
   1 F= -.81192730E+03 E0= -.81192730E+03  d E =-.246328E-39
  in kB      -2.46476    -2.58849    -1.95721    -0.10636    -0.40958   -22.09972
  largest force 87.8 meV/Å
point 15
DAV:  15    -0.811950664893E+03   -0.18627E-05   -0.97857E-06  4335   0.190E-02
   1 F= -.81195066E+03 E0= -.81195066E+03  d E =-.251431E-46
  in kB      -2.33725    -2.19705    -1.92532    -0.24284    -0.68902   -21.86176
  largest force 84.5 meV/Å
point 16
DAV:  14    -0.811954868025E+03    0.38750E-06   -0.15265E-05  5310   0.293E-02
   1 F= -.81195487E+03 E0= -.81195487E+03  d E =-.176549E-48
  in kB      -0.21827    -0.74820    -0.39812     0.03178    -0.14931   -21.83624
  largest force 226.6 meV/Å
point 17
DAV:  15    -0.811973647680E+03   -0.30245E-06   -0.62988E-06  3645   0.194E-02
   1 F= -.81197365E+03 E0= -.81197365E+03  d E =-.644914E-49
  in kB      -1.64312    -0.97985    -1.24881     0.04145    -0.35516   -21.50319
  largest force 175.9 meV/Å
point 18
DAV:  15    -0.811966897896E+03    0.13979E-05   -0.38472E-06  3435   0.210E-02
   1 F= -.81196690E+03 E0= -.81196690E+03  d E =-.120685E-44
  in kB      -3.38946    -2.65653    -2.76375    -0.12864    -0.71101   -20.83920
  largest force 198.2 meV/Å
point 19
DAV:  16    -0.811973649665E+03   -0.50661E-06   -0.13674E-06  2625   0.121E-02
   1 F= -.81197365E+03 E0= -.81197365E+03  d E =-.485269E-41
  in kB      -1.68059    -1.01551    -1.28192     0.04201    -0.35542   -21.50239
  largest force 175.8 meV/Å
```

The last point's cell, positions and forces are:

```
  volume of cell :     1404.25
      direct lattice vectors                 reciprocal lattice vectors
     2.668720723-10.579238709 -0.375720937     0.003991364 -0.092391254 -0.031723087
   -11.135558152 -0.482591271  0.004449236    -0.088853655 -0.021999752 -0.011670805
     0.534149471  4.023594111-11.651227925    -0.000162641  0.002970970 -0.084809335

 POSITION                                       TOTAL-FORCE (eV/Angst)
 -----------------------------------------------------------------------------------
     -5.57147     -3.71406     -0.17314        -0.020906     -0.005711      0.003912
     -5.84703     -5.87685     -7.40730        -0.007188     -0.006400     -0.006865
      0.52039     -1.85508     -7.37637         0.002431     -0.006660      0.002609
     -8.10313     -8.97758     -6.13763         0.010902      0.003611      0.010510
     -6.55549     -1.83819     -6.01569         0.007361      0.003947      0.007430
     -1.62558     -5.25170     -5.77621         0.017823     -0.003074      0.001477
     -5.25200     -0.35776     -2.48857        -0.089506     -0.114049      0.000943
     -3.60868     -2.64877     -8.72939         0.000749      0.006592     -0.011369
     -9.06530     -1.11626     -3.26894         0.002149     -0.009591     -0.006649
     -4.50200     -4.48011     -3.50497         0.007693      0.003063      0.010743
      0.52963     -7.97179     -3.29315        -0.002481     -0.011327      0.007423
     -8.17420      0.82373     -8.72898         0.007741      0.000120      0.011901
      1.02368     -5.78822     -8.87128        -0.020658     -0.049961     -0.105972
     -3.57971      1.23027     -6.92825         0.003880      0.002550      0.007106
     -7.44047     -7.04591    -11.62653        -0.041235      0.005120     -0.014361
     -1.12181     -2.90105    -11.62701         0.018280     -0.015931      0.015723
     -6.15762     -7.76446     -1.51407         0.009401     -0.007018     -0.002598
     -9.56297     -4.44504     -1.63438        -0.036541      0.024664     -0.041425
     -6.01138     -3.35716     -8.02722         0.003058     -0.001228     -0.004838
     -3.68942     -4.01620    -11.06639        -0.016757     -0.007535      0.006997
     -5.43137     -7.18822     -9.66426         0.002203      0.006366      0.019541
     -6.44726      0.62510     -6.75854        -0.010301      0.000672     -0.005317
     -1.27950     -6.61653     -7.94021        -0.002110      0.004677     -0.012147
     -1.62127      3.26582    -10.57006         0.056212      0.062257      0.038068
     -3.18722     -0.17155     -9.34784         0.003395     -0.005646      0.025244
     -1.82709     -2.83375     -6.72127        -0.001520      0.013296     -0.009105
      0.55991      0.66971     -7.95165         0.006012     -0.005251     -0.004117
     -7.74770     -0.75940    -10.75362         0.020162     -0.010895      0.067567
      0.88085     -3.21772     -9.59645        -0.000054     -0.007174     -0.008997
     -8.35218     -6.50495     -6.88806         0.046106      0.006221      0.043151
     -6.90236     -5.25199     -2.72923         0.003316     -0.009326     -0.046485
     -4.10127     -6.15474     -5.44044        -0.017066     -0.009326     -0.009015
     -6.30080     -9.18872     -4.25468        -0.008061      0.016485     -0.003228
     -7.27673     -1.20132     -1.25597         0.005572      0.006096     -0.008677
     -1.88901     -8.61560     -2.46446         0.078487      0.156780      0.013507
     -1.75664      0.88871     -4.82679        -0.018466      0.004796      0.006936
     -4.60025     -1.96033     -4.29445         0.018033     -0.020692     -0.029789
     -2.84402     -4.53392     -1.49794        -0.004892      0.007041     -0.017365
      0.02936     -1.64459     -2.02217        -0.008713     -0.020558      0.013510
     -8.89697     -2.69119     -5.37864         0.006470      0.004257      0.011017
      0.20971     -5.46304     -3.94193        -0.013395      0.011538      0.010711
     -8.93772     -8.52245     -1.23647        -0.017585     -0.022795      0.012293
 -----------------------------------------------------------------------------------
    total drift:                               -0.006576      0.002926      0.000729
```

The levels, in eV, are:

```
on the mesh  k = 0.0000 0.0000 0.0000  highest filled 2.7975  lowest empty 4.4203
```

The gap is 4.4203 − 2.7975 = 1.6228 eV.

The table follows the longest of each kind of bond that the unstrained crystal has, which are the contacts within 1.2 times an atom's nearest distance and under 1 Å longer than the sum of the covalent radii, or else under 1.1 times that sum, counting only a cation's distances to anions. Together, the steps are:

| strain (%) | stress (GPa) | energy (meV/atom) | volume (Å³/atom) | space group | gap on the mesh (eV) | longest Ag–I (Å) | longest Cu–I (Å) | longest Na–I (Å) | longest Zn–I (Å) |
| --- | --- | --- | --- | --- | --- | --- | --- | --- | --- |
| 0.00 | 0.001 | 0.00 | 32.748 | P1 | 2.088 | 2.840 | 2.618 | 2.977 | 2.640 |
| 5.35 | 0.533 | 2.88 | 32.765 | P1 | 2.062 | 2.848 | 2.628 | 2.986 | 2.648 |
| 10.67 | 1.089 | 11.67 | 32.800 | P1 | 1.977 | 2.883 | 2.642 | 3.017 | 2.663 |
| 15.94 | 1.666 | 26.62 | 32.829 | P1 | 1.845 | 2.955 | 2.660 | 3.070 | 2.680 |
| 21.04 | 2.216 | 47.63 | 32.768 | P1 | 1.645 | 3.109 | 2.701 | 3.179 | 2.708 |
| 26.10 | 2.150 | 67.17 | 33.435 | P1 | 1.623 | 4.456 | 4.743 | 3.267 | 2.709 |

At step 5 the atoms were still moving when the relaxation stopped, with a force of 176 meV/Å, so that row is no relaxed state. In the relaxed steps the other five stresses stay within 0.012 GPa of the unstrained cell's. The first step's rise in stress over its strain is 10.0 GPa, where the elastic tensor, calculated separately, gives 9.6 for a very small one. The work of a step is the mean of stress times volume at its two ends, times its logarithmic strain, summed over the components. Up to step 4 that comes to 47.6 meV per atom, against a rise in energy of 47.6.

The stress was at its highest in the last relaxed step, and the next step did not settle, so that stress, 2.22 GPa at a strain of 21.0%, is only a lower bound on this path's strength.

### All the loads

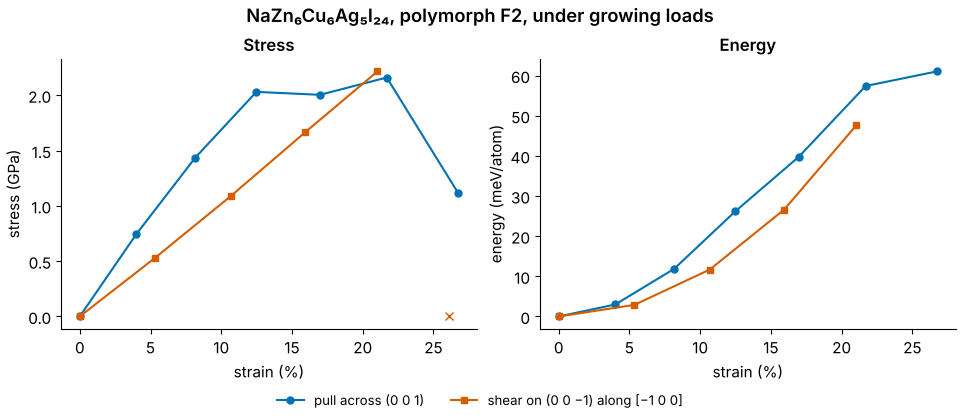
The stress (left) and the energy (right) of polymorph F2 along each load, with the other strains and the atoms relaxed at every step. A curve's peak, which lies near its highest point, is its ideal strength. A curve that ends without a peak gives only a lower bound on its strength. A cross at zero stress marks the strain of a further step, which isn't drawn since its atoms didn't settle.

The pull across (0 0 1) passes a shallow first maximum of 2.03 GPa near 12.5%, and then dips by 0.03 GPa before it rises again. Unless that dip is noise, the crystal first gives way there. In the shear on (0 0 −1) along [−1 0 0], the atoms were still moving when the last step stopped, with a force of 176 meV/Å. By then one Na–I contact had come from 4.85 Å at rest to a bond's 3.14, so the structure may have been changing into another. These strengths are for a perfect crystal at 0 K, with its symmetry kept, and along these loads alone. The weakest direction may be another, and vibrations and flaws would lower them all. Their ranges come from the steps' size alone, and leave out the k-mesh and the functional's error.

## Vibrations at the zone centre, in DFT: polymorph F2 of NaZn6Cu6Ag5I24

Polymorph F2 of NaZn6Cu6Ag5I24 has several orderings, and each that is calculated stands for those nearest to it. At 300 K, ordering F2-51 (P1) stands for 48%, ordering F2-199 (P1) stands for 31% and ordering F2-1 (P1) stands for 15% of the polymorph. Orderings that stand for the other 6% weren't taken further.

### Ordering F2-51 (P1)

#### The relaxed cell

Frequencies are curvatures of the energy at its minimum, and a low one moves a lot with a small error in the structure. So the cell and the atoms were relaxed again with the settings that give the forces: r²SCAN+rVV10 in our DFT code, with projector-augmented waves up to 500 eV and a mesh of 3×3×2 k-points through Γ. All the runs here are without spin polarisation or spin–orbit coupling. Our DFT code's steps follow, between which the energy can also shift slightly as the basis follows the cell. The aim was forces under 0.004 eV/Å and stresses under 0.01 GPa.

| Step | Energy above the lowest (meV/atom) | Largest force component (eV/Å) | Pressure (GPa) |
| --- | --- | --- | --- |
| 1 | 0.119 | 0.0359 | -0.110 |
| 2 | 0.050 | 0.0336 | 0.079 |
| 3 | 0.005 | 0.0096 | -0.001 |
| 4 | 0.003 | 0.0070 | 0.000 |
| 5 | 0.000 | 0.0012 | 0.000 |
| 6 | 0.032 | 0.0012 | -0.001 |

The volume went from 32.781 to 32.628 Å³ per atom. The total energy at rest is -6663.5581 eV per atom, which compares only with runs of the same build and settings. The space group is P1 and the point group 1. The gap on this mesh is 2.11 eV. The primitive cell that it returned, averaged over that symmetry, has these vectors, as rows in Å. They fix the Cartesian axes x, y and z of every tensor below:

```
11.4016  -0.0016  -0.0067
-3.2577  10.9434  -0.0090
-3.2744  -4.4361  10.9899
```

| Atom | Fractional coordinates in the primitive cell |
| --- | --- |
| Zn1 | 0.50494 0.49630 0.26634 |
| Zn2 | 0.16985 0.83861 0.73516 |
| Zn3 | 0.50012 0.50135 0.73620 |
| Zn4 | 0.83800 0.16811 0.74789 |
| Zn5 | 0.16228 0.83455 0.26416 |
| Zn6 | 0.83304 0.16712 0.24960 |
| Cu1 | 0.25446 0.24799 0.37944 |
| Cu2 | 0.91671 0.58607 0.37921 |
| Cu3 | 0.00085 0.99961 0.49572 |
| Cu4 | 0.33196 0.66233 0.50282 |
| Cu5 | 0.66942 0.33233 0.49745 |
| Cu6 | 0.58494 0.91926 0.86512 |
| Ag1 | 0.58775 0.91996 0.38401 |
| Ag2 | 0.00393 0.00609 0.00625 |
| Ag3 | 0.66626 0.33288 0.00028 |
| Ag4 | 0.25373 0.25514 0.87479 |
| Ag5 | 0.92010 0.58043 0.87208 |
| Na1 | 0.33585 0.67343 0.99779 |
| I1 | 0.29194 0.45486 0.31985 |
| I2 | 0.45382 0.28401 0.08261 |
| I3 | 0.22395 0.04022 0.20215 |
| I4 | 0.36678 0.87307 0.44982 |
| I5 | 0.62266 0.13188 0.30602 |
| I6 | 0.77272 0.95274 0.06140 |
| I7 | 0.56404 0.69577 0.19920 |
| I8 | 0.71749 0.54587 0.45006 |
| I9 | 0.94734 0.78762 0.31214 |
| I10 | 0.11634 0.61909 0.08787 |
| I11 | 0.89048 0.38147 0.20107 |
| I12 | 0.04164 0.20233 0.43130 |
| I13 | 0.27925 0.44994 0.77287 |
| I14 | 0.46446 0.28840 0.55957 |
| I15 | 0.21477 0.04138 0.66983 |
| I16 | 0.38053 0.90619 0.92617 |
| I17 | 0.62113 0.11726 0.79349 |
| I18 | 0.81048 0.95660 0.57674 |
| I19 | 0.54786 0.71409 0.68200 |
| I20 | 0.69590 0.55670 0.93546 |
| I21 | 0.96270 0.79601 0.79658 |
| I22 | 0.12291 0.62012 0.55958 |
| I23 | 0.87979 0.36367 0.67110 |
| I24 | 0.03663 0.23438 0.94857 |

#### Displaced cells and force constants

Each atom that symmetry doesn't relate to an earlier one was moved by 0.015 Å, in as many directions as its site's symmetry needs, and in both senses unless symmetry turns one into the other. That takes 252 cells, where there would be 252 without symmetry. Our DFT code returned these energies in eV (at zero smearing) and forces along x, y and z in eV/Å, with the shifts in Å:

```
at rest; energy -279869.439785
Zn1 0.00096 -0.00010 -0.00021
Zn2 -0.00041 0.00115 -0.00064
Zn3 -0.00025 0.00036 0.00002
Zn4 -0.00006 -0.00017 -0.00094
Zn5 -0.00078 0.00119 0.00028
Zn6 -0.00034 0.00122 0.00041
Cu1 -0.00016 0.00051 -0.00022
Cu2 0.00054 -0.00043 0.00005
Cu3 -0.00003 0.00026 0.00062
Cu4 0.00032 0.00027 0.00025
Cu5 0.00051 0.00048 -0.00006
Cu6 -0.00026 -0.00009 -0.00008
Ag1 -0.00023 -0.00007 0.00042
Ag2 -0.00003 -0.00018 -0.00067
Ag3 -0.00025 0.00036 0.00004
Ag4 0.00040 0.00113 -0.00046
Ag5 0.00081 0.00042 -0.00098
Na1 0.00000 0.00021 -0.00026
I1 -0.00034 -0.00049 0.00008
I2 -0.00001 0.00063 0.00028
I3 0.00048 -0.00052 0.00025
I4 -0.00057 -0.00015 0.00003
I5 -0.00061 -0.00046 0.00014
I6 0.00041 -0.00065 -0.00045
I7 -0.00011 -0.00014 0.00032
I8 -0.00041 0.00008 -0.00007
I9 -0.00038 -0.00049 -0.00004
I10 0.00120 -0.00093 -0.00003
I11 -0.00027 -0.00085 0.00031
I12 0.00007 0.00039 -0.00023
I13 0.00089 -0.00079 0.00004
I14 0.00001 -0.00062 -0.00016
I15 -0.00045 0.00003 -0.00056
I16 0.00040 -0.00030 0.00039
I17 0.00012 -0.00005 -0.00026
I18 0.00005 0.00012 -0.00018
I19 -0.00044 0.00006 0.00008
I20 -0.00037 0.00001 0.00040
I21 0.00062 -0.00121 0.00058
I22 -0.00028 -0.00041 0.00020
I23 0.00010 -0.00035 0.00035
I24 -0.00088 0.00057 0.00094

Zn1 moved by 0.01500 0.00000 -0.00001; energy -279869.439234
Zn1 -0.07394 -0.00610 -0.00320
Zn2 -0.00011 0.00047 -0.00153
Zn3 -0.00021 0.00082 -0.00083
Zn4 -0.00004 -0.00089 -0.00024
Zn5 0.00066 0.00151 0.00002
Zn6 0.00122 0.00087 0.00094
Cu1 -0.00054 0.00578 -0.00161
Cu2 0.00382 0.00034 -0.00022
Cu3 -0.00022 0.00105 0.00038
Cu4 0.00211 -0.00272 -0.00380
Cu5 0.00008 -0.00298 0.00072
Cu6 0.00019 -0.00030 -0.00029
Ag1 -0.00074 -0.00044 0.00119
Ag2 -0.00006 -0.00002 -0.00010
Ag3 0.00094 0.00029 -0.00044
Ag4 -0.00094 0.00187 -0.00185
Ag5 0.00105 0.00035 -0.00025
Na1 -0.00041 -0.00042 -0.00024
I1 0.04524 0.01028 -0.00779
I2 0.00581 -0.00884 -0.00951
I3 -0.00005 -0.00140 0.00038
I4 -0.00086 0.00052 -0.00001
I5 -0.00120 -0.00020 0.00014
I6 0.00026 -0.00038 -0.00031
I7 0.00160 0.00701 -0.00199
I8 0.02050 -0.00183 0.02607
I9 -0.00113 -0.00084 0.00026
I10 0.00094 -0.00102 -0.00048
I11 -0.00130 -0.00030 0.00018
I12 -0.00113 -0.00116 -0.00017
I13 0.00084 -0.00090 0.00023
I14 0.00087 -0.00080 0.00054
I15 -0.00034 0.00027 0.00013
I16 0.00030 -0.00004 0.00062
I17 0.00015 -0.00003 -0.00037
I18 -0.00012 0.00006 -0.00029
I19 -0.00069 0.00010 0.00113
I20 -0.00034 -0.00032 0.00079
I21 0.00027 -0.00144 0.00008
I22 -0.00166 0.00026 0.00138
I23 0.00003 0.00065 -0.00039
I24 -0.00086 0.00085 0.00076

Zn1 moved by -0.01500 0.00000 0.00001; energy -279869.439190
Zn1 0.07880 0.00755 0.00040
Zn2 -0.00070 0.00182 0.00025
Zn3 -0.00030 -0.00009 0.00088
Zn4 -0.00008 0.00056 -0.00164
Zn5 -0.00222 0.00087 0.00054
Zn6 -0.00190 0.00156 -0.00011
Cu1 0.00023 -0.00480 0.00117
Cu2 -0.00273 -0.00120 0.00032
Cu3 0.00016 -0.00052 0.00087
Cu4 -0.00150 0.00328 0.00433
Cu5 0.00094 0.00394 -0.00085
Cu6 -0.00070 0.00012 0.00014
Ag1 0.00029 0.00029 -0.00034
Ag2 0.00001 -0.00034 -0.00125
Ag3 -0.00144 0.00043 0.00052
Ag4 0.00175 0.00039 0.00092
Ag5 0.00056 0.00049 -0.00172
Na1 0.00042 0.00083 -0.00027
I1 -0.04925 -0.01233 0.00889
I2 -0.00600 0.01014 0.01011
I3 0.00101 0.00037 0.00013
I4 -0.00027 -0.00083 0.00008
I5 -0.00002 -0.00070 0.00015
I6 0.00056 -0.00091 -0.00059
I7 -0.00193 -0.00772 0.00274
I8 -0.02064 0.00183 -0.02493
I9 0.00037 -0.00014 -0.00034
I10 0.00146 -0.00085 0.00042
I11 0.00075 -0.00140 0.00044
I12 0.00128 0.00194 -0.00030
I13 0.00094 -0.00067 -0.00016
I14 -0.00085 -0.00043 -0.00088
I15 -0.00055 -0.00021 -0.00124
I16 0.00049 -0.00056 0.00016
I17 0.00009 -0.00008 -0.00016
I18 0.00023 0.00017 -0.00006
I19 -0.00019 0.00001 -0.00098
I20 -0.00040 0.00033 0.00002
I21 0.00096 -0.00098 0.00109
I22 0.00111 -0.00108 -0.00098
I23 0.00016 -0.00134 0.00110
I24 -0.00090 0.00029 0.00113

Zn1 moved by -0.00428 0.01438 -0.00001; energy -279869.439171
Zn1 0.01558 -0.08079 0.00023
Zn2 -0.00060 0.00120 -0.00098
Zn3 -0.00030 0.00018 -0.00047
Zn4 -0.00086 0.00028 0.00021
Zn5 -0.00107 0.00240 -0.00035
Zn6 -0.00054 0.00251 0.00047
Cu1 0.00063 -0.00021 0.00005
Cu2 -0.00090 -0.00106 0.00068
Cu3 0.00044 0.00029 0.00099
Cu4 -0.00027 -0.00031 0.00017
Cu5 -0.00002 0.00166 -0.00046
Cu6 -0.00054 0.00013 -0.00042
Ag1 -0.00188 0.00362 0.00415
Ag2 0.00062 -0.00004 -0.00098
Ag3 -0.00340 -0.00113 0.00093
Ag4 0.00290 0.00021 0.00234
Ag5 0.00084 0.00071 -0.00144
Na1 -0.00240 0.00107 -0.00360
I1 -0.00163 0.00215 0.00052
I2 -0.00983 0.02420 0.02451
I3 0.00063 -0.00087 0.00037
I4 0.00027 -0.00026 -0.00022
I5 -0.00054 -0.00175 -0.00036
I6 -0.00006 -0.00122 -0.00032
I7 0.00793 0.05056 -0.01552
I8 -0.00789 0.00239 -0.01087
I9 0.00000 -0.00065 0.00000
I10 0.00193 -0.00117 0.00029
I11 0.00030 -0.00139 0.00050
I12 0.00062 0.00093 -0.00037
I13 0.00074 -0.00026 0.00039
I14 -0.00022 -0.00056 0.00006
I15 -0.00069 -0.00052 -0.00172
I16 0.00074 -0.00092 0.00095
I17 0.00088 -0.00023 -0.00076
I18 0.00032 -0.00073 -0.00140
I19 -0.00037 0.00018 0.00011
I20 -0.00015 0.00047 0.00031
I21 0.00047 -0.00108 0.00117
I22 -0.00004 -0.00012 0.00046
I23 -0.00007 -0.00018 0.00018
I24 -0.00158 0.00033 0.00020

Zn1 moved by 0.00428 -0.01438 0.00001; energy -279869.439195
Zn1 -0.01489 0.07757 0.00191
Zn2 -0.00021 0.00109 -0.00029
Zn3 -0.00020 0.00056 0.00052
Zn4 0.00074 -0.00061 -0.00209
Zn5 -0.00050 -0.00002 0.00091
Zn6 -0.00014 -0.00007 0.00034
Cu1 -0.00095 0.00123 -0.00049
Cu2 0.00197 0.00019 -0.00058
Cu3 -0.00050 0.00024 0.00026
Cu4 0.00091 0.00084 0.00034
Cu5 0.00104 -0.00069 0.00033
Cu6 0.00002 -0.00032 0.00027
Ag1 0.00142 -0.00373 -0.00329
Ag2 -0.00068 -0.00032 -0.00037
Ag3 0.00290 0.00186 -0.00084
Ag4 -0.00210 0.00204 -0.00328
Ag5 0.00078 0.00013 -0.00053
Na1 0.00240 -0.00063 0.00307
I1 0.00134 -0.00302 -0.00044
I2 0.01016 -0.02353 -0.02527
I3 0.00033 -0.00017 0.00014
I4 -0.00140 -0.00004 0.00028
I5 -0.00068 0.00085 0.00065
I6 0.00088 -0.00007 -0.00057
I7 -0.00758 -0.04748 0.01499
I8 0.00701 -0.00207 0.01073
I9 -0.00076 -0.00033 -0.00008
I10 0.00047 -0.00069 -0.00035
I11 -0.00083 -0.00031 0.00012
I12 -0.00048 -0.00014 -0.00009
I13 0.00104 -0.00132 -0.00031
I14 0.00025 -0.00069 -0.00039
I15 -0.00020 0.00058 0.00061
I16 0.00005 0.00031 -0.00017
I17 -0.00064 0.00013 0.00024
I18 -0.00022 0.00096 0.00103
I19 -0.00051 -0.00006 0.00006
I20 -0.00059 -0.00046 0.00051
I21 0.00076 -0.00134 0.00000
I22 -0.00052 -0.00071 -0.00006
I23 0.00026 -0.00052 0.00053
I24 -0.00018 0.00082 0.00168

Zn1 moved by -0.00399 -0.00541 0.01341; energy -279869.439198
Zn1 0.02203 0.03066 -0.06803
Zn2 0.00022 0.00252 0.00113
Zn3 -0.00092 -0.00022 0.00216
Zn4 -0.00037 -0.00131 -0.00047
Zn5 -0.00087 0.00075 0.00038
Zn6 -0.00111 0.00047 -0.00020
Cu1 -0.00048 -0.00226 0.00042
Cu2 0.00346 0.00094 -0.00175
Cu3 0.00013 -0.00018 0.00092
Cu4 -0.00035 0.00202 0.00216
Cu5 0.00078 -0.00243 0.00035
Cu6 -0.00078 0.00039 0.00058
Ag1 0.00146 -0.00201 -0.00295
Ag2 -0.00044 0.00009 -0.00060
Ag3 -0.00330 -0.00031 0.00069
Ag4 0.00195 0.00078 0.00210
Ag5 0.00025 0.00027 -0.00064
Na1 0.00167 -0.00042 0.00167
I1 -0.02600 -0.00735 0.00565
I2 -0.00761 0.01895 0.02185
I3 0.00074 -0.00012 0.00020
I4 -0.00086 -0.00065 0.00041
I5 -0.00071 0.00127 0.00071
I6 0.00069 -0.00044 -0.00047
I7 -0.00597 -0.03496 0.01338
I8 0.01639 -0.00302 0.02544
I9 -0.00105 -0.00061 -0.00030
I10 0.00076 -0.00070 0.00011
I11 0.00044 -0.00063 0.00148
I12 0.00040 0.00084 -0.00017
I13 0.00140 -0.00042 -0.00106
I14 0.00023 -0.00033 -0.00113
I15 -0.00069 -0.00023 -0.00104
I16 0.00030 -0.00104 -0.00083
I17 0.00057 0.00006 -0.00055
I18 0.00027 0.00081 0.00037
I19 -0.00053 0.00008 -0.00101
I20 -0.00021 0.00063 -0.00048
I21 0.00087 -0.00144 0.00017
I22 -0.00154 -0.00144 -0.00099
I23 0.00017 0.00038 -0.00013
I24 -0.00137 0.00064 0.00048

Zn1 moved by 0.00399 0.00541 -0.01341; energy -279869.439209
Zn1 -0.02025 -0.03137 0.06777
Zn2 -0.00103 -0.00023 -0.00241
Zn3 0.00042 0.00095 -0.00211
Zn4 0.00025 0.00098 -0.00141
Zn5 -0.00070 0.00163 0.00018
Zn6 0.00043 0.00196 0.00102
Cu1 0.00016 0.00328 -0.00087
Cu2 -0.00237 -0.00180 0.00183
Cu3 -0.00018 0.00071 0.00033
Cu4 0.00098 -0.00148 -0.00165
Cu5 0.00024 0.00339 -0.00047
Cu6 0.00027 -0.00058 -0.00073
Ag1 -0.00193 0.00188 0.00381
Ag2 0.00038 -0.00044 -0.00075
Ag3 0.00280 0.00103 -0.00060
Ag4 -0.00114 0.00147 -0.00303
Ag5 0.00137 0.00058 -0.00133
Na1 -0.00167 0.00085 -0.00218
I1 0.02437 0.00619 -0.00552
I2 0.00782 -0.01852 -0.02192
I3 0.00022 -0.00091 0.00031
I4 -0.00028 0.00034 -0.00034
I5 -0.00051 -0.00219 -0.00043
I6 0.00014 -0.00084 -0.00044
I7 0.00580 0.03624 -0.01286
I8 -0.01637 0.00317 -0.02495
I9 0.00029 -0.00038 0.00022
I10 0.00164 -0.00116 -0.00017
I11 -0.00098 -0.00107 -0.00086
I12 -0.00026 -0.00007 -0.00030
I13 0.00038 -0.00116 0.00114
I14 -0.00020 -0.00091 0.00080
I15 -0.00020 0.00029 -0.00007
I16 0.00050 0.00044 0.00161
I17 -0.00032 -0.00017 0.00002
I18 -0.00017 -0.00059 -0.00073
I19 -0.00036 0.00004 0.00117
I20 -0.00053 -0.00061 0.00129
I21 0.00037 -0.00097 0.00099
I22 0.00097 0.00061 0.00139
I23 0.00002 -0.00108 0.00084
I24 -0.00039 0.00051 0.00140

Zn2 moved by 0.01500 0.00000 -0.00001; energy -279869.439220
Zn1 0.00126 -0.00022 0.00053
Zn2 -0.07440 -0.00319 -0.00507
Zn3 0.00099 -0.00016 0.00066
Zn4 0.00161 0.00010 -0.00129
Zn5 -0.00071 0.00135 -0.00085
Zn6 -0.00025 0.00058 -0.00006
Cu1 0.00013 0.00036 -0.00030
Cu2 -0.00101 0.00026 -0.00125
Cu3 -0.00065 -0.00045 0.00035
Cu4 0.00165 0.00008 -0.00015
Cu5 0.00046 0.00072 0.00041
Cu6 0.00309 0.00040 -0.00016
Ag1 0.00029 -0.00014 0.00099
Ag2 0.00188 -0.00281 -0.00505
Ag3 -0.00046 0.00117 -0.00022
Ag4 0.00001 0.00067 -0.00022
Ag5 0.00084 0.00563 -0.00233
Na1 -0.00054 -0.00242 0.00039
I1 -0.00016 -0.00056 -0.00018
I2 -0.00006 0.00054 -0.00006
I3 0.00039 -0.00065 0.00128
I4 -0.00047 -0.00045 0.00034
I5 -0.00076 -0.00060 -0.00031
I6 -0.00097 -0.00041 0.00040
I7 -0.00022 0.00007 -0.00004
I8 -0.00059 0.00028 0.00006
I9 -0.00029 -0.00064 0.00020
I10 0.00170 -0.00106 0.00099
I11 0.00007 -0.00048 0.00149
I12 0.00035 0.00024 0.00004
I13 0.00040 -0.00062 0.00006
I14 0.00007 -0.00030 -0.00011
I15 0.00088 0.00334 -0.00099
I16 0.01949 -0.00007 0.02641
I17 -0.00092 -0.00040 0.00006
I18 -0.00010 -0.00009 -0.00026
I19 -0.00133 0.00064 0.00002
I20 -0.00171 -0.00121 0.00047
I21 0.04564 0.01037 -0.00777
I22 0.00598 -0.00988 -0.00947
I23 -0.00031 -0.00146 0.00018
I24 -0.00127 0.00146 0.00083

Zn2 moved by -0.01500 0.00000 0.00001; energy -279869.439218
Zn1 0.00067 0.00001 -0.00096
Zn2 0.07645 0.00713 0.00141
Zn3 -0.00150 0.00088 -0.00061
Zn4 -0.00172 -0.00043 -0.00058
Zn5 -0.00087 0.00103 0.00141
Zn6 -0.00043 0.00185 0.00088
Cu1 -0.00045 0.00066 -0.00014
Cu2 0.00208 -0.00112 0.00135
Cu3 0.00060 0.00098 0.00089
Cu4 -0.00102 0.00046 0.00066
Cu5 0.00056 0.00025 -0.00054
Cu6 -0.00358 -0.00059 0.00002
Ag1 -0.00076 0.00000 -0.00015
Ag2 -0.00195 0.00246 0.00372
Ag3 -0.00004 -0.00044 0.00031
Ag4 0.00080 0.00157 -0.00072
Ag5 0.00077 -0.00482 0.00037
Na1 0.00054 0.00283 -0.00091
I1 -0.00051 -0.00042 0.00034
I2 0.00005 0.00072 0.00062
I3 0.00057 -0.00039 -0.00078
I4 -0.00066 0.00015 -0.00028
I5 -0.00046 -0.00031 0.00060
I6 0.00180 -0.00089 -0.00129
I7 0.00001 -0.00034 0.00068
I8 -0.00022 -0.00012 -0.00019
I9 -0.00046 -0.00035 -0.00028
I10 0.00070 -0.00079 -0.00105
I11 -0.00060 -0.00122 -0.00087
I12 -0.00020 0.00055 -0.00051
I13 0.00138 -0.00095 0.00002
I14 -0.00004 -0.00094 -0.00022
I15 -0.00180 -0.00372 0.00001
I16 -0.01816 -0.00058 -0.02443
I17 0.00116 0.00030 -0.00059
I18 0.00020 0.00032 -0.00010
I19 0.00045 -0.00052 0.00014
I20 0.00097 0.00123 0.00034
I21 -0.04763 -0.01394 0.01000
I22 -0.00669 0.00904 0.00986
I23 0.00050 0.00077 0.00053
I24 -0.00050 -0.00032 0.00105

Zn2 moved by -0.00428 0.01438 -0.00001; energy -279869.439194
Zn1 0.00024 -0.00020 0.00081
Zn2 0.01568 -0.07926 -0.00186
Zn3 -0.00018 0.00170 -0.00002
Zn4 -0.00080 0.00101 -0.00100
Zn5 -0.00038 0.00116 -0.00011
Zn6 -0.00112 0.00173 -0.00081
Cu1 -0.00002 0.00089 -0.00061
Cu2 0.00319 -0.00137 0.00287
Cu3 -0.00335 0.00087 -0.00343
Cu4 -0.00310 -0.00112 0.00100
Cu5 0.00107 0.00062 -0.00029
Cu6 -0.00152 -0.00041 0.00026
Ag1 -0.00053 0.00020 -0.00011
Ag2 -0.00041 -0.00082 -0.00099
Ag3 0.00023 0.00025 0.00054
Ag4 -0.00089 0.00446 0.00317
Ag5 0.00135 -0.00014 -0.00084
Na1 -0.00060 0.00143 -0.00106
I1 0.00062 -0.00064 -0.00047
I2 0.00023 0.00001 -0.00079
I3 0.00047 -0.00042 0.00029
I4 -0.00014 0.00034 -0.00026
I5 -0.00064 -0.00042 0.00045
I6 0.00058 -0.00051 -0.00007
I7 -0.00009 0.00007 0.00039
I8 -0.00087 -0.00006 -0.00080
I9 -0.00062 0.00018 0.00039
I10 0.00095 -0.00095 0.00028
I11 -0.00060 -0.00192 -0.00115
I12 0.00093 -0.00030 0.00126
I13 0.00097 -0.00271 -0.00022
I14 -0.00044 -0.00107 -0.00004
I15 0.00364 0.05149 -0.01605
I16 -0.00513 0.00082 -0.00814
I17 0.00073 -0.00006 -0.00043
I18 0.00112 -0.00029 0.00006
I19 -0.00004 -0.00043 0.00019
I20 0.00007 0.00024 0.00030
I21 0.00037 0.00118 0.00085
I22 -0.01107 0.02449 0.02539
I23 0.00022 -0.00060 0.00049
I24 -0.00017 0.00055 0.00058

Zn2 moved by 0.00428 -0.01438 0.00001; energy -279869.439170
Zn1 0.00169 0.00000 -0.00123
Zn2 -0.01744 0.07863 0.00345
Zn3 -0.00032 -0.00097 0.00007
Zn4 0.00068 -0.00134 -0.00088
Zn5 -0.00119 0.00123 0.00067
Zn6 0.00044 0.00070 0.00164
Cu1 -0.00029 0.00012 0.00017
Cu2 -0.00214 0.00051 -0.00279
Cu3 0.00327 -0.00033 0.00465
Cu4 0.00376 0.00166 -0.00049
Cu5 -0.00005 0.00034 0.00016
Cu6 0.00100 0.00022 -0.00041
Ag1 0.00007 -0.00033 0.00096
Ag2 0.00036 0.00045 -0.00036
Ag3 -0.00073 0.00048 -0.00045
Ag4 0.00169 -0.00219 -0.00409
Ag5 0.00026 0.00098 -0.00112
Na1 0.00060 -0.00101 0.00056
I1 -0.00130 -0.00033 0.00063
I2 -0.00025 0.00125 0.00134
I3 0.00049 -0.00062 0.00021
I4 -0.00101 -0.00065 0.00033
I5 -0.00058 -0.00050 -0.00016
I6 0.00024 -0.00078 -0.00082
I7 -0.00013 -0.00035 0.00025
I8 0.00004 0.00022 0.00067
I9 -0.00013 -0.00117 -0.00046
I10 0.00145 -0.00091 -0.00035
I11 0.00006 0.00022 0.00177
I12 -0.00079 0.00109 -0.00173
I13 0.00080 0.00115 0.00030
I14 0.00046 -0.00018 -0.00028
I15 -0.00424 -0.04795 0.01377
I16 0.00574 -0.00131 0.00874
I17 -0.00050 -0.00004 -0.00010
I18 -0.00101 0.00052 -0.00040
I19 -0.00084 0.00055 -0.00003
I20 -0.00081 -0.00023 0.00050
I21 0.00128 -0.00347 0.00021
I22 0.01096 -0.02614 -0.02643
I23 -0.00002 -0.00010 0.00023
I24 -0.00159 0.00060 0.00130

Zn2 moved by -0.00399 -0.00541 0.01341; energy -279869.439197
Zn1 0.00033 -0.00057 0.00044
Zn2 0.01865 0.02914 -0.06935
Zn3 -0.00135 -0.00058 -0.00047
Zn4 0.00040 -0.00060 -0.00124
Zn5 -0.00164 0.00039 0.00237
Zn6 0.00038 0.00266 0.00243
Cu1 -0.00063 0.00092 0.00026
Cu2 0.00210 -0.00038 0.00221
Cu3 0.00209 0.00000 0.00285
Cu4 -0.00246 -0.00014 0.00063
Cu5 0.00005 0.00074 0.00004
Cu6 0.00340 0.00084 -0.00178
Ag1 -0.00085 -0.00040 0.00076
Ag2 -0.00071 0.00156 0.00168
Ag3 -0.00004 0.00014 0.00046
Ag4 0.00172 -0.00033 -0.00353
Ag5 0.00046 -0.00262 -0.00009
Na1 0.00059 -0.00236 0.00046
I1 0.00023 -0.00035 -0.00011
I2 0.00017 0.00106 0.00040
I3 0.00038 -0.00023 -0.00090
I4 -0.00038 0.00038 -0.00058
I5 -0.00037 -0.00062 -0.00011
I6 -0.00100 -0.00152 -0.00210
I7 0.00002 0.00007 -0.00011
I8 -0.00048 0.00004 -0.00052
I9 -0.00006 -0.00017 -0.00100
I10 0.00158 -0.00067 -0.00135
I11 -0.00068 -0.00108 -0.00033
I12 -0.00046 0.00021 -0.00121
I13 0.00092 0.00132 0.00061
I14 0.00023 -0.00059 -0.00020
I15 -0.00328 -0.03196 0.01101
I16 0.01791 -0.00168 0.02971
I17 -0.00090 -0.00038 -0.00029
I18 -0.00062 0.00046 -0.00004
I19 0.00000 0.00042 0.00093
I20 0.00023 0.00050 0.00046
I21 -0.02754 -0.00913 0.00684
I22 -0.00749 0.01554 0.01884
I23 0.00022 0.00007 0.00051
I24 -0.00114 -0.00013 0.00141

Zn2 moved by 0.00399 0.00541 -0.01341; energy -279869.439224
Zn1 0.00159 0.00037 -0.00086
Zn2 -0.01934 -0.02731 0.06778
Zn3 0.00085 0.00130 0.00052
Zn4 -0.00052 0.00027 -0.00065
Zn5 0.00007 0.00199 -0.00181
Zn6 -0.00106 -0.00022 -0.00161
Cu1 0.00031 0.00009 -0.00070
Cu2 -0.00103 -0.00049 -0.00213
Cu3 -0.00215 0.00053 -0.00161
Cu4 0.00310 0.00067 -0.00013
Cu5 0.00097 0.00023 -0.00017
Cu6 -0.00389 -0.00103 0.00162
Ag1 0.00039 0.00026 0.00008
Ag2 0.00065 -0.00192 -0.00303
Ag3 -0.00046 0.00059 -0.00037
Ag4 -0.00092 0.00258 0.00261
Ag5 0.00114 0.00346 -0.00187
Na1 -0.00059 0.00278 -0.00097
I1 -0.00090 -0.00063 0.00027
I2 -0.00019 0.00019 0.00016
I3 0.00058 -0.00081 0.00140
I4 -0.00076 -0.00069 0.00064
I5 -0.00085 -0.00029 0.00041
I6 0.00181 0.00023 0.00120
I7 -0.00023 -0.00034 0.00075
I8 -0.00033 0.00012 0.00039
I9 -0.00070 -0.00081 0.00093
I10 0.00081 -0.00119 0.00128
I11 0.00014 -0.00063 0.00094
I12 0.00060 0.00058 0.00074
I13 0.00086 -0.00290 -0.00053
I14 -0.00020 -0.00066 -0.00013
I15 0.00231 0.03337 -0.01220
I16 -0.01621 0.00115 -0.02816
I17 0.00113 0.00026 -0.00023
I18 0.00073 -0.00023 -0.00032
I19 -0.00088 -0.00030 -0.00077
I20 -0.00098 -0.00049 0.00035
I21 0.02764 0.00646 -0.00565
I22 0.00711 -0.01707 -0.01885
I23 -0.00003 -0.00076 0.00020
I24 -0.00062 0.00127 0.00047

Zn3 moved by 0.01500 0.00000 -0.00001; energy -279869.439183
Zn1 0.00101 -0.00014 -0.00096
Zn2 0.00084 0.00159 -0.00132
Zn3 -0.07944 -0.00221 -0.00498
Zn4 0.00130 -0.00019 -0.00038
Zn5 -0.00078 0.00058 0.00002
Zn6 0.00023 0.00073 0.00104
Cu1 -0.00186 0.00123 -0.00164
Cu2 0.00112 -0.00041 0.00064
Cu3 0.00000 0.00054 0.00109
Cu4 -0.00012 -0.00045 0.00019
Cu5 0.00204 0.00019 -0.00025
Cu6 -0.00039 -0.00052 0.00045
Ag1 0.00000 -0.00011 0.00052
Ag2 -0.00024 0.00059 -0.00099
Ag3 -0.00037 -0.00285 0.00074
Ag4 0.00032 0.00674 -0.00239
Ag5 0.00372 0.00083 -0.00121
Na1 0.00123 -0.00180 -0.00383
I1 -0.00014 -0.00069 0.00031
I2 0.00068 0.00072 0.00089
I3 0.00083 -0.00012 0.00148
I4 -0.00024 -0.00023 0.00027
I5 -0.00056 -0.00054 -0.00009
I6 0.00021 -0.00073 -0.00067
I7 0.00008 -0.00028 0.00086
I8 -0.00056 -0.00014 0.00016
I9 -0.00048 -0.00058 -0.00049
I10 0.00052 -0.00072 0.00047
I11 -0.00052 -0.00026 -0.00019
I12 -0.00034 0.00069 -0.00017
I13 0.05303 0.01179 -0.00431
I14 0.00763 -0.01076 -0.01148
I15 -0.00078 -0.00134 -0.00076
I16 0.00028 0.00043 0.00036
I17 -0.00047 0.00008 -0.00026
I18 0.00009 0.00030 -0.00029
I19 0.00089 0.00202 -0.00044
I20 0.01516 -0.00112 0.02536
I21 -0.00022 -0.00159 0.00098
I22 -0.00051 -0.00072 0.00000
I23 -0.00098 0.00016 0.00015
I24 -0.00220 -0.00073 0.00112

Zn3 moved by -0.01500 0.00000 0.00001; energy -279869.439172
Zn1 0.00092 -0.00006 0.00054
Zn2 -0.00165 0.00070 0.00004
Zn3 0.08256 0.00483 0.00336
Zn4 -0.00141 -0.00014 -0.00150
Zn5 -0.00079 0.00179 0.00054
Zn6 -0.00092 0.00171 -0.00022
Cu1 0.00155 -0.00021 0.00119
Cu2 -0.00004 -0.00045 -0.00055
Cu3 -0.00006 -0.00001 0.00016
Cu4 0.00077 0.00099 0.00031
Cu5 -0.00102 0.00077 0.00013
Cu6 -0.00011 0.00033 -0.00061
Ag1 -0.00046 -0.00002 0.00033
Ag2 0.00019 -0.00095 -0.00036
Ag3 -0.00012 0.00358 -0.00066
Ag4 0.00048 -0.00452 0.00147
Ag5 -0.00210 0.00001 -0.00075
Na1 -0.00124 0.00222 0.00332
I1 -0.00053 -0.00028 -0.00015
I2 -0.00070 0.00054 -0.00034
I3 0.00013 -0.00092 -0.00097
I4 -0.00090 -0.00008 -0.00020
I5 -0.00065 -0.00037 0.00037
I6 0.00061 -0.00056 -0.00023
I7 -0.00028 0.00000 -0.00023
I8 -0.00025 0.00030 -0.00030
I9 -0.00028 -0.00040 0.00041
I10 0.00188 -0.00114 -0.00053
I11 -0.00001 -0.00144 0.00081
I12 0.00049 0.00009 -0.00029
I13 -0.05503 -0.01465 0.00512
I14 -0.00772 0.00943 0.01104
I15 -0.00011 0.00141 -0.00035
I16 0.00051 -0.00103 0.00042
I17 0.00070 -0.00018 -0.00026
I18 0.00002 -0.00007 -0.00006
I19 -0.00178 -0.00230 0.00070
I20 -0.01563 0.00102 -0.02360
I21 0.00145 -0.00083 0.00018
I22 -0.00005 -0.00012 0.00040
I23 0.00116 -0.00085 0.00056
I24 0.00044 0.00188 0.00076

Zn3 moved by -0.00428 0.01438 -0.00001; energy -279869.439222
Zn1 0.00139 -0.00014 -0.00052
Zn2 -0.00126 0.00221 -0.00112
Zn3 0.01897 -0.07349 -0.00227
Zn4 0.00008 0.00123 -0.00109
Zn5 -0.00154 0.00161 -0.00103
Zn6 -0.00131 0.00133 0.00163
Cu1 0.00240 -0.00041 0.00257
Cu2 0.00023 -0.00014 -0.00042
Cu3 0.00055 0.00035 0.00032
Cu4 -0.00273 0.00091 -0.00403
Cu5 -0.00294 -0.00086 0.00058
Cu6 -0.00157 0.00326 0.00360
Ag1 -0.00010 0.00040 -0.00006
Ag2 0.00046 -0.00026 -0.00024
Ag3 -0.00081 0.00153 -0.00024
Ag4 0.00107 0.00077 -0.00032
Ag5 -0.00059 -0.00014 -0.00069
Na1 -0.00065 -0.00039 -0.00002
I1 -0.00067 0.00031 0.00051
I2 -0.00028 0.00052 0.00063
I3 0.00014 -0.00148 -0.00104
I4 0.00031 -0.00093 0.00164
I5 0.00060 -0.00062 -0.00055
I6 0.00081 -0.00155 -0.00156
I7 -0.00015 -0.00002 0.00044
I8 0.00014 0.00037 -0.00029
I9 -0.00030 -0.00040 0.00028
I10 0.00155 -0.00080 0.00033
I11 -0.00032 -0.00070 0.00020
I12 -0.00028 0.00033 -0.00099
I13 -0.00033 0.00100 0.00022
I14 -0.01176 0.02267 0.02432
I15 -0.00036 -0.00021 -0.00036
I16 0.00136 -0.00068 0.00007
I17 0.00022 -0.00189 -0.00093
I18 -0.00043 -0.00034 0.00001
I19 0.00289 0.04665 -0.01129
I20 -0.00641 0.00226 -0.01070
I21 0.00112 -0.00119 0.00047
I22 0.00052 -0.00082 0.00063
I23 0.00049 -0.00098 0.00049
I24 -0.00051 0.00074 0.00083

Zn3 moved by 0.00428 -0.01438 0.00001; energy -279869.439222
Zn1 0.00054 -0.00005 0.00009
Zn2 0.00045 0.00008 -0.00016
Zn3 -0.02049 0.07128 0.00471
Zn4 -0.00019 -0.00156 -0.00079
Zn5 -0.00002 0.00077 0.00159
Zn6 0.00062 0.00110 -0.00080
Cu1 -0.00273 0.00142 -0.00303
Cu2 0.00084 -0.00073 0.00051
Cu3 -0.00061 0.00018 0.00092
Cu4 0.00335 -0.00036 0.00451
Cu5 0.00399 0.00183 -0.00071
Cu6 0.00105 -0.00342 -0.00374
Ag1 -0.00037 -0.00054 0.00091
Ag2 -0.00051 -0.00010 -0.00111
Ag3 0.00031 -0.00080 0.00033
Ag4 -0.00026 0.00148 -0.00060
Ag5 0.00219 0.00097 -0.00127
Na1 0.00064 0.00080 -0.00049
I1 0.00000 -0.00129 -0.00034
I2 0.00026 0.00073 -0.00007
I3 0.00082 0.00045 0.00155
I4 -0.00144 0.00063 -0.00157
I5 -0.00182 -0.00029 0.00084
I6 0.00001 0.00026 0.00065
I7 -0.00006 -0.00025 0.00020
I8 -0.00096 -0.00022 0.00016
I9 -0.00046 -0.00058 -0.00035
I10 0.00085 -0.00105 -0.00039
I11 -0.00022 -0.00100 0.00042
I12 0.00043 0.00046 0.00053
I13 0.00257 -0.00245 -0.00020
I14 0.01228 -0.02462 -0.02600
I15 -0.00054 0.00027 -0.00075
I16 -0.00056 0.00008 0.00071
I17 0.00001 0.00180 0.00041
I18 0.00053 0.00057 -0.00037
I19 -0.00356 -0.04318 0.01057
I20 0.00555 -0.00209 0.01143
I21 0.00012 -0.00123 0.00069
I22 -0.00108 -0.00001 -0.00023
I23 -0.00030 0.00028 0.00022
I24 -0.00125 0.00040 0.00105

Zn3 moved by -0.00399 -0.00541 0.01341; energy -279869.439230
Zn1 0.00003 -0.00075 0.00181
Zn2 0.00002 0.00071 -0.00048
Zn3 0.01854 0.02445 -0.06737
Zn4 -0.00076 -0.00092 -0.00134
Zn5 -0.00003 0.00258 0.00196
Zn6 -0.00096 0.00024 0.00086
Cu1 0.00149 0.00048 0.00208
Cu2 -0.00012 -0.00070 0.00044
Cu3 -0.00046 0.00051 0.00074
Cu4 0.00211 0.00010 0.00231
Cu5 -0.00226 0.00004 0.00035
Cu6 0.00107 -0.00185 -0.00324
Ag1 -0.00075 0.00031 0.00089
Ag2 0.00014 -0.00045 -0.00027
Ag3 0.00018 -0.00328 0.00067
Ag4 -0.00007 -0.00162 0.00041
Ag5 0.00432 0.00143 -0.00229
Na1 -0.00102 0.00159 0.00154
I1 0.00005 -0.00014 -0.00088
I2 0.00045 0.00094 -0.00095
I3 0.00009 -0.00076 -0.00043
I4 -0.00107 -0.00046 -0.00088
I5 0.00000 -0.00027 -0.00005
I6 0.00046 -0.00006 -0.00030
I7 -0.00011 0.00015 -0.00072
I8 -0.00009 0.00055 -0.00070
I9 -0.00023 -0.00068 -0.00026
I10 0.00008 -0.00158 -0.00162
I11 -0.00024 -0.00021 -0.00024
I12 0.00004 0.00044 -0.00063
I13 -0.02550 -0.00798 0.00306
I14 -0.00867 0.01476 0.01887
I15 -0.00030 0.00057 -0.00051
I16 -0.00004 -0.00060 0.00071
I17 -0.00019 0.00235 0.00059
I18 0.00020 0.00015 -0.00016
I19 -0.00308 -0.02634 0.00944
I20 0.01734 -0.00292 0.03356
I21 -0.00016 -0.00160 0.00053
I22 -0.00075 -0.00009 0.00012
I23 0.00073 0.00000 0.00135
I24 -0.00049 0.00092 0.00100

Zn3 moved by 0.00399 0.00541 -0.01341; energy -279869.439233
Zn1 0.00190 0.00055 -0.00224
Zn2 -0.00083 0.00159 -0.00080
Zn3 -0.01957 -0.02378 0.06691
Zn4 0.00065 0.00059 -0.00055
Zn5 -0.00154 -0.00020 -0.00140
Zn6 0.00028 0.00219 -0.00004
Cu1 -0.00180 0.00053 -0.00253
Cu2 0.00120 -0.00017 -0.00035
Cu3 0.00040 0.00002 0.00051
Cu4 -0.00147 0.00045 -0.00181
Cu5 0.00329 0.00092 -0.00048
Cu6 -0.00159 0.00167 0.00311
Ag1 0.00028 -0.00044 -0.00003
Ag2 -0.00020 0.00010 -0.00108
Ag3 -0.00067 0.00401 -0.00058
Ag4 0.00087 0.00386 -0.00134
Ag5 -0.00269 -0.00059 0.00032
Na1 0.00100 -0.00118 -0.00206
I1 -0.00073 -0.00083 0.00104
I2 -0.00047 0.00032 0.00150
I3 0.00087 -0.00027 0.00093
I4 -0.00007 0.00016 0.00094
I5 -0.00121 -0.00064 0.00033
I6 0.00036 -0.00124 -0.00061
I7 -0.00010 -0.00042 0.00135
I8 -0.00074 -0.00039 0.00057
I9 -0.00053 -0.00030 0.00019
I10 0.00231 -0.00028 0.00156
I11 -0.00030 -0.00150 0.00087
I12 0.00011 0.00034 0.00016
I13 0.02652 0.00628 -0.00314
I14 0.00897 -0.01675 -0.01971
I15 -0.00059 -0.00051 -0.00060
I16 0.00083 0.00000 0.00007
I17 0.00043 -0.00246 -0.00112
I18 -0.00009 0.00009 -0.00020
I19 0.00213 0.02747 -0.00928
I20 -0.01698 0.00287 -0.03157
I21 0.00140 -0.00083 0.00063
I22 0.00019 -0.00074 0.00028
I23 -0.00054 -0.00069 -0.00065
I24 -0.00128 0.00022 0.00088

Zn4 moved by 0.01500 0.00000 -0.00001; energy -279869.439214
Zn1 0.00098 -0.00093 -0.00089
Zn2 0.00126 0.00087 0.00026
Zn3 0.00110 0.00091 -0.00014
Zn4 -0.07543 -0.00293 -0.00266
Zn5 -0.00039 0.00089 0.00099
Zn6 -0.00028 0.00140 -0.00051
Cu1 0.00027 0.00049 0.00029
Cu2 0.00088 -0.00056 0.00002
Cu3 0.00163 0.00012 0.00019
Cu4 0.00032 0.00048 0.00070
Cu5 -0.00019 -0.00022 -0.00055
Cu6 -0.00038 0.00519 -0.00169
Ag1 -0.00188 0.00053 -0.00095
Ag2 -0.00029 -0.00338 -0.00003
Ag3 0.00147 -0.00239 -0.00427
Ag4 0.00351 0.00164 -0.00061
Ag5 0.00039 -0.00011 -0.00070
Na1 -0.00004 0.00103 -0.00054
I1 -0.00056 -0.00059 -0.00034
I2 -0.00105 0.00099 0.00119
I3 0.00034 -0.00003 -0.00023
I4 -0.00083 0.00017 0.00002
I5 -0.00057 -0.00063 0.00036
I6 0.00120 -0.00065 0.00033
I7 0.00008 0.00033 0.00141
I8 -0.00003 -0.00006 0.00036
I9 -0.00041 -0.00056 -0.00026
I10 0.00122 -0.00099 -0.00038
I11 -0.00027 -0.00100 0.00122
I12 0.00000 0.00006 0.00016
I13 -0.00005 -0.00123 0.00033
I14 -0.00016 -0.00095 -0.00037
I15 -0.00130 0.00058 -0.00075
I16 -0.00153 -0.00200 0.00058
I17 0.04827 0.01290 -0.00630
I18 0.00880 -0.01220 -0.01331
I19 -0.00094 -0.00110 0.00015
I20 -0.00066 0.00092 0.00030
I21 -0.00008 -0.00092 0.00070
I22 -0.00030 -0.00016 0.00021
I23 0.00182 0.00345 -0.00012
I24 0.01405 0.00063 0.02586

Zn4 moved by -0.01500 0.00000 0.00001; energy -279869.439200
Zn1 0.00095 0.00073 0.00047
Zn2 -0.00207 0.00142 -0.00154
Zn3 -0.00160 -0.00018 0.00019
Zn4 0.07865 0.00447 -0.00096
Zn5 -0.00118 0.00149 -0.00044
Zn6 -0.00040 0.00103 0.00134
Cu1 -0.00059 0.00053 -0.00074
Cu2 0.00020 -0.00030 0.00007
Cu3 -0.00169 0.00040 0.00105
Cu4 0.00032 0.00006 -0.00019
Cu5 0.00122 0.00119 0.00042
Cu6 -0.00013 -0.00542 0.00155
Ag1 0.00142 -0.00066 0.00180
Ag2 0.00024 0.00303 -0.00132
Ag3 -0.00199 0.00312 0.00437
Ag4 -0.00269 0.00061 -0.00031
Ag5 0.00123 0.00095 -0.00127
Na1 0.00004 -0.00061 0.00003
I1 -0.00011 -0.00039 0.00050
I2 0.00103 0.00026 -0.00063
I3 0.00062 -0.00101 0.00075
I4 -0.00031 -0.00048 0.00006
I5 -0.00065 -0.00028 -0.00007
I6 -0.00038 -0.00064 -0.00124
I7 -0.00029 -0.00060 -0.00077
I8 -0.00079 0.00022 -0.00049
I9 -0.00034 -0.00043 0.00018
I10 0.00117 -0.00087 0.00031
I11 -0.00026 -0.00070 -0.00061
I12 0.00015 0.00072 -0.00063
I13 0.00183 -0.00035 -0.00025
I14 0.00019 -0.00030 0.00005
I15 0.00040 -0.00052 -0.00036
I16 0.00231 0.00140 0.00020
I17 -0.05150 -0.01423 0.00660
I18 -0.00881 0.01229 0.01277
I19 0.00005 0.00122 0.00001
I20 -0.00007 -0.00091 0.00051
I21 0.00131 -0.00150 0.00046
I22 -0.00026 -0.00067 0.00018
I23 -0.00166 -0.00456 0.00098
I24 -0.01556 0.00045 -0.02303

Zn4 moved by -0.00428 0.01438 -0.00001; energy -279869.439199
Zn1 0.00026 0.00037 -0.00136
Zn2 -0.00062 0.00248 -0.00079
Zn3 -0.00066 0.00160 -0.00018
Zn4 0.01780 -0.07644 -0.00179
Zn5 -0.00175 0.00114 0.00123
Zn6 0.00026 0.00123 -0.00001
Cu1 -0.00049 0.00079 -0.00080
Cu2 0.00066 0.00000 -0.00039
Cu3 -0.00374 -0.00124 0.00164
Cu4 0.00086 0.00038 0.00008
Cu5 -0.00272 0.00141 -0.00411
Cu6 0.00045 -0.00065 0.00019
Ag1 0.00215 -0.00097 0.00319
Ag2 -0.00052 0.00074 -0.00112
Ag3 -0.00065 -0.00027 -0.00013
Ag4 -0.00075 0.00049 -0.00020
Ag5 -0.00055 0.00383 0.00260
Na1 0.00040 0.00006 0.00022
I1 -0.00027 -0.00042 0.00040
I2 0.00012 0.00074 0.00062
I3 0.00040 -0.00027 0.00018
I4 -0.00105 -0.00034 -0.00061
I5 -0.00087 0.00021 0.00079
I6 0.00012 -0.00068 -0.00008
I7 -0.00016 -0.00122 -0.00070
I8 0.00042 -0.00076 0.00145
I9 0.00086 -0.00071 -0.00080
I10 0.00156 -0.00165 -0.00122
I11 -0.00032 -0.00076 0.00036
I12 0.00052 0.00063 -0.00049
I13 0.00112 -0.00073 0.00006
I14 0.00082 -0.00107 0.00033
I15 0.00001 -0.00047 -0.00040
I16 0.00119 0.00016 0.00020
I17 -0.00059 0.00235 0.00010
I18 -0.01323 0.02563 0.02533
I19 -0.00029 -0.00025 0.00011
I20 0.00041 -0.00007 0.00008
I21 0.00070 -0.00268 0.00016
I22 -0.00068 -0.00087 0.00023
I23 0.00474 0.04589 -0.01589
I24 -0.00590 0.00240 -0.00848

Zn4 moved by 0.00428 -0.01438 0.00001; energy -279869.439214
Zn1 0.00167 -0.00057 0.00094
Zn2 -0.00019 -0.00018 -0.00050
Zn3 0.00016 -0.00087 0.00023
Zn4 -0.01906 0.07351 0.00287
Zn5 0.00018 0.00124 -0.00067
Zn6 -0.00094 0.00121 0.00083
Cu1 0.00018 0.00023 0.00035
Cu2 0.00041 -0.00087 0.00049
Cu3 0.00370 0.00177 -0.00039
Cu4 -0.00022 0.00016 0.00042
Cu5 0.00373 -0.00043 0.00396
Cu6 -0.00096 0.00046 -0.00034
Ag1 -0.00262 0.00083 -0.00234
Ag2 0.00046 -0.00110 -0.00022
Ag3 0.00015 0.00099 0.00022
Ag4 0.00155 0.00176 -0.00072
Ag5 0.00216 -0.00298 -0.00456
Na1 -0.00040 0.00036 -0.00073
I1 -0.00041 -0.00055 -0.00023
I2 -0.00013 0.00052 -0.00005
I3 0.00056 -0.00076 0.00032
I4 -0.00008 0.00004 0.00067
I5 -0.00035 -0.00112 -0.00049
I6 0.00070 -0.00062 -0.00082
I7 -0.00005 0.00096 0.00134
I8 -0.00124 0.00092 -0.00159
I9 -0.00161 -0.00027 0.00072
I10 0.00084 -0.00022 0.00115
I11 -0.00021 -0.00095 0.00026
I12 -0.00038 0.00015 0.00003
I13 0.00066 -0.00084 0.00002
I14 -0.00078 -0.00018 -0.00066
I15 -0.00090 0.00053 -0.00071
I16 -0.00040 -0.00076 0.00058
I17 0.00125 -0.00232 -0.00070
I18 0.01393 -0.02620 -0.02717
I19 -0.00060 0.00037 0.00005
I20 -0.00114 0.00008 0.00073
I21 0.00054 0.00027 0.00100
I22 0.00013 0.00004 0.00017
I23 -0.00426 -0.04346 0.01535
I24 0.00397 -0.00113 0.01019

Zn4 moved by -0.00399 -0.00541 0.01341; energy -279869.439170
Zn1 0.00185 0.00129 0.00164
Zn2 -0.00126 0.00060 -0.00137
Zn3 -0.00010 -0.00029 -0.00008
Zn4 0.02076 0.02667 -0.07392
Zn5 -0.00147 0.00038 0.00088
Zn6 -0.00126 0.00061 0.00257
Cu1 -0.00068 0.00025 0.00028
Cu2 0.00001 -0.00004 0.00059
Cu3 -0.00261 -0.00024 0.00134
Cu4 -0.00017 0.00050 0.00035
Cu5 0.00261 0.00018 0.00245
Cu6 -0.00067 -0.00270 0.00071
Ag1 0.00144 -0.00003 0.00274
Ag2 0.00046 -0.00370 -0.00016
Ag3 -0.00104 0.00199 0.00210
Ag4 0.00373 0.00209 -0.00196
Ag5 0.00221 -0.00126 -0.00415
Na1 0.00001 0.00014 -0.00011
I1 -0.00018 -0.00066 -0.00022
I2 -0.00110 -0.00004 -0.00125
I3 0.00058 0.00004 -0.00029
I4 -0.00076 -0.00010 -0.00036
I5 -0.00016 -0.00011 -0.00097
I6 0.00092 -0.00030 -0.00167
I7 -0.00042 -0.00046 -0.00042
I8 -0.00098 -0.00004 -0.00120
I9 0.00022 -0.00030 -0.00025
I10 0.00142 -0.00058 0.00021
I11 -0.00038 -0.00071 -0.00073
I12 0.00031 0.00088 -0.00090
I13 0.00021 -0.00116 0.00015
I14 -0.00063 -0.00020 -0.00032
I15 0.00022 0.00026 0.00047
I16 0.00096 0.00016 0.00054
I17 -0.02660 -0.00796 0.00386
I18 -0.01030 0.01769 0.01929
I19 -0.00023 0.00059 -0.00002
I20 -0.00068 -0.00056 0.00086
I21 0.00046 0.00065 0.00134
I22 -0.00006 -0.00037 0.00022
I23 -0.00338 -0.03227 0.01346
I24 0.01675 -0.00088 0.03431

Zn4 moved by 0.00399 0.00541 -0.01341; energy -279869.439193
Zn1 0.00008 -0.00149 -0.00206
Zn2 0.00045 0.00169 0.00009
Zn3 -0.00040 0.00102 0.00013
Zn4 -0.02129 -0.02757 0.07167
Zn5 -0.00010 0.00200 -0.00032
Zn6 0.00058 0.00183 -0.00174
Cu1 0.00036 0.00076 -0.00073
Cu2 0.00106 -0.00083 -0.00049
Cu3 0.00255 0.00076 -0.00010
Cu4 0.00080 0.00004 0.00016
Cu5 -0.00158 0.00080 -0.00258
Cu6 0.00015 0.00251 -0.00087
Ag1 -0.00190 -0.00011 -0.00190
Ag2 -0.00051 0.00335 -0.00119
Ag3 0.00054 -0.00127 -0.00202
Ag4 -0.00291 0.00016 0.00103
Ag5 -0.00060 0.00210 0.00220
Na1 -0.00001 0.00028 -0.00040
I1 -0.00050 -0.00031 0.00039
I2 0.00108 0.00130 0.00182
I3 0.00039 -0.00108 0.00080
I4 -0.00038 -0.00021 0.00043
I5 -0.00106 -0.00080 0.00126
I6 -0.00010 -0.00099 0.00076
I7 0.00021 0.00019 0.00105
I8 0.00016 0.00021 0.00106
I9 -0.00097 -0.00069 0.00016
I10 0.00098 -0.00129 -0.00028
I11 -0.00015 -0.00100 0.00135
I12 -0.00016 -0.00010 0.00044
I13 0.00156 -0.00042 -0.00007
I14 0.00066 -0.00105 -0.00001
I15 -0.00111 -0.00020 -0.00158
I16 -0.00018 -0.00077 0.00025
I17 0.02595 0.00767 -0.00448
I18 0.01070 -0.01822 -0.02010
I19 -0.00065 -0.00047 0.00018
I20 -0.00005 0.00058 -0.00005
I21 0.00078 -0.00308 -0.00018
I22 -0.00050 -0.00045 0.00018
I23 0.00352 0.03309 -0.01297
I24 -0.01745 0.00204 -0.03128

Zn5 moved by 0.01500 0.00000 -0.00001; energy -279869.439170
Zn1 0.00240 0.00003 0.00017
Zn2 -0.00033 0.00159 -0.00139
Zn3 -0.00025 -0.00042 0.00055
Zn4 0.00034 -0.00106 -0.00195
Zn5 -0.08070 -0.00277 -0.00182
Zn6 0.00102 0.00157 0.00034
Cu1 -0.00066 0.00015 0.00069
Cu2 0.00001 0.00491 -0.00145
Cu3 0.00143 -0.00273 -0.00341
Cu4 0.00004 -0.00326 0.00108
Cu5 0.00037 0.00126 -0.00024
Cu6 -0.00006 -0.00011 0.00055
Ag1 0.00308 0.00051 0.00009
Ag2 -0.00071 -0.00077 -0.00107
Ag3 -0.00033 0.00050 0.00059
Ag4 0.00082 0.00099 -0.00066
Ag5 -0.00061 0.00124 -0.00258
Na1 0.00137 0.00001 -0.00106
I1 -0.00081 -0.00043 -0.00008
I2 -0.00003 0.00087 0.00029
I3 0.00280 0.00589 -0.00149
I4 0.01909 -0.00311 0.02660
I5 -0.00135 -0.00081 0.00043
I6 0.00034 -0.00086 -0.00088
I7 -0.00163 0.00026 0.00019
I8 -0.00147 -0.00148 0.00011
I9 0.05025 0.01198 -0.00765
I10 0.00777 -0.01216 -0.01104
I11 -0.00078 -0.00176 0.00039
I12 -0.00016 0.00110 -0.00034
I13 0.00095 -0.00072 0.00008
I14 -0.00019 -0.00073 -0.00029
I15 -0.00060 -0.00003 0.00047
I16 0.00041 -0.00054 0.00080
I17 -0.00027 -0.00021 -0.00067
I18 -0.00116 0.00091 0.00101
I19 -0.00066 0.00109 -0.00066
I20 -0.00032 0.00033 0.00030
I21 0.00059 -0.00137 0.00082
I22 0.00060 -0.00049 0.00075
I23 0.00022 -0.00009 0.00107
I24 -0.00082 0.00071 0.00135

Zn5 moved by -0.01500 0.00000 0.00001; energy -279869.439177
Zn1 -0.00047 -0.00023 -0.00060
Zn2 -0.00049 0.00070 0.00011
Zn3 -0.00026 0.00116 -0.00050
Zn4 -0.00045 0.00072 0.00007
Zn5 0.08240 0.00700 0.00017
Zn6 -0.00170 0.00086 0.00049
Cu1 0.00035 0.00086 -0.00114
Cu2 0.00106 -0.00582 0.00155
Cu3 -0.00150 0.00328 0.00468
Cu4 0.00061 0.00380 -0.00058
Cu5 0.00066 -0.00029 0.00012
Cu6 -0.00046 -0.00008 -0.00070
Ag1 -0.00353 -0.00065 0.00077
Ag2 0.00066 0.00042 -0.00028
Ag3 -0.00017 0.00022 -0.00051
Ag4 -0.00001 0.00127 -0.00027
Ag5 0.00223 -0.00039 0.00061
Na1 -0.00138 0.00040 0.00054
I1 0.00013 -0.00054 0.00025
I2 0.00001 0.00039 0.00027
I3 -0.00194 -0.00732 0.00210
I4 -0.01965 0.00258 -0.02534
I5 0.00013 -0.00010 -0.00014
I6 0.00048 -0.00044 -0.00001
I7 0.00140 -0.00053 0.00045
I8 0.00065 0.00164 -0.00025
I9 -0.05457 -0.01419 0.00847
I10 -0.00555 0.01031 0.01097
I11 0.00025 0.00007 0.00023
I12 0.00031 -0.00032 -0.00013
I13 0.00084 -0.00085 0.00000
I14 0.00022 -0.00052 -0.00004
I15 -0.00029 0.00008 -0.00159
I16 0.00038 -0.00006 -0.00002
I17 0.00050 0.00010 0.00015
I18 0.00126 -0.00068 -0.00136
I19 -0.00022 -0.00098 0.00083
I20 -0.00041 -0.00031 0.00052
I21 0.00065 -0.00105 0.00033
I22 -0.00115 -0.00033 -0.00036
I23 -0.00003 -0.00060 -0.00036
I24 -0.00095 0.00044 0.00053

Zn5 moved by -0.00428 0.01438 -0.00001; energy -279869.439210
Zn1 0.00086 0.00117 -0.00018
Zn2 -0.00027 0.00103 -0.00123
Zn3 -0.00083 0.00084 0.00129
Zn4 -0.00046 -0.00005 -0.00166
Zn5 0.01710 -0.07674 -0.00230
Zn6 -0.00102 0.00258 -0.00014
Cu1 -0.00168 0.00380 0.00336
Cu2 0.00138 -0.00100 0.00026
Cu3 -0.00055 -0.00034 0.00056
Cu4 -0.00032 0.00154 -0.00009
Cu5 0.00098 0.00044 0.00024
Cu6 -0.00025 0.00022 -0.00056
Ag1 -0.00191 -0.00078 0.00105
Ag2 -0.00305 0.00087 -0.00493
Ag3 0.00051 0.00054 -0.00028
Ag4 0.00026 0.00137 -0.00088
Ag5 0.00344 -0.00076 0.00234
Na1 -0.00228 -0.00110 0.00040
I1 -0.00021 -0.00181 -0.00061
I2 -0.00065 0.00001 0.00053
I3 0.00762 0.04478 -0.01196
I4 -0.00906 0.00309 -0.01329
I5 -0.00022 -0.00056 0.00006
I6 0.00124 -0.00099 -0.00007
I7 0.00037 -0.00089 0.00050
I8 0.00001 0.00052 -0.00024
I9 -0.00090 0.00202 0.00008
I10 -0.01084 0.02543 0.02596
I11 -0.00003 -0.00126 0.00035
I12 0.00105 0.00022 -0.00038
I13 0.00130 -0.00094 -0.00032
I14 0.00037 -0.00153 -0.00110
I15 -0.00039 0.00016 -0.00034
I16 0.00055 -0.00012 0.00053
I17 0.00006 0.00007 0.00035
I18 0.00023 0.00037 0.00016
I19 -0.00056 0.00015 -0.00012
I20 -0.00113 -0.00018 -0.00049
I21 0.00036 -0.00045 0.00114
I22 -0.00061 -0.00040 0.00056
I23 -0.00016 -0.00096 -0.00071
I24 -0.00031 -0.00033 0.00214

Zn5 moved by 0.00428 -0.01438 0.00001; energy -279869.439179
Zn1 0.00107 -0.00137 -0.00025
Zn2 -0.00054 0.00126 -0.00005
Zn3 0.00033 -0.00011 -0.00124
Zn4 0.00035 -0.00028 -0.00022
Zn5 -0.02003 0.07646 0.00530
Zn6 0.00034 -0.00015 0.00097
Cu1 0.00136 -0.00276 -0.00379
Cu2 -0.00030 0.00013 -0.00017
Cu3 0.00049 0.00086 0.00068
Cu4 0.00097 -0.00099 0.00060
Cu5 0.00004 0.00053 -0.00036
Cu6 -0.00026 -0.00040 0.00040
Ag1 0.00144 0.00063 -0.00020
Ag2 0.00299 -0.00121 0.00356
Ag3 -0.00101 0.00019 0.00037
Ag4 0.00055 0.00088 -0.00005
Ag5 -0.00184 0.00160 -0.00432
Na1 0.00228 0.00151 -0.00091
I1 -0.00047 0.00085 0.00077
I2 0.00064 0.00126 0.00003
I3 -0.00617 -0.04268 0.01149
I4 0.00792 -0.00323 0.01345
I5 -0.00100 -0.00035 0.00022
I6 -0.00042 -0.00030 -0.00083
I7 -0.00058 0.00061 0.00014
I8 -0.00083 -0.00037 0.00011
I9 0.00058 -0.00288 -0.00025
I10 0.01370 -0.02807 -0.02751
I11 -0.00050 -0.00045 0.00026
I12 -0.00089 0.00057 -0.00009
I13 0.00049 -0.00063 0.00040
I14 -0.00034 0.00028 0.00077
I15 -0.00050 -0.00010 -0.00077
I16 0.00024 -0.00047 0.00026
I17 0.00018 -0.00017 -0.00088
I18 -0.00013 -0.00014 -0.00052
I19 -0.00032 -0.00004 0.00029
I20 0.00040 0.00020 0.00129
I21 0.00088 -0.00197 0.00002
I22 0.00006 -0.00043 -0.00016
I23 0.00035 0.00026 0.00142
I24 -0.00145 0.00146 -0.00026

Zn5 moved by -0.00399 -0.00541 0.01341; energy -279869.439222
Zn1 0.00024 -0.00128 -0.00060
Zn2 -0.00150 0.00036 0.00139
Zn3 -0.00026 -0.00080 0.00044
Zn4 0.00059 0.00120 0.00094
Zn5 0.02163 0.02785 -0.06622
Zn6 -0.00032 0.00086 0.00034
Cu1 0.00158 -0.00124 -0.00366
Cu2 0.00028 -0.00316 0.00070
Cu3 -0.00083 0.00203 0.00253
Cu4 0.00063 -0.00288 0.00081
Cu5 0.00063 0.00006 0.00023
Cu6 -0.00064 -0.00021 0.00031
Ag1 0.00269 0.00135 -0.00102
Ag2 0.00190 -0.00044 0.00163
Ag3 -0.00062 0.00066 0.00018
Ag4 -0.00024 0.00151 0.00031
Ag5 0.00232 0.00012 0.00166
Na1 -0.00261 -0.00011 0.00053
I1 -0.00053 0.00146 0.00075
I2 0.00029 0.00085 0.00024
I3 -0.00495 -0.03000 0.01125
I4 0.01685 -0.00460 0.02733
I5 -0.00129 -0.00077 0.00005
I6 -0.00026 -0.00044 -0.00041
I7 0.00092 0.00049 0.00138
I8 -0.00020 0.00053 -0.00004
I9 -0.02851 -0.00839 0.00491
I10 -0.00689 0.01728 0.02022
I11 0.00002 -0.00047 0.00026
I12 -0.00031 0.00001 0.00015
I13 0.00114 -0.00074 -0.00026
I14 0.00005 0.00014 0.00028
I15 -0.00052 0.00020 -0.00164
I16 0.00055 0.00018 -0.00043
I17 0.00029 -0.00031 -0.00070
I18 -0.00073 -0.00080 -0.00140
I19 -0.00052 0.00092 -0.00043
I20 -0.00092 0.00009 -0.00011
I21 0.00132 -0.00082 -0.00065
I22 0.00004 -0.00007 -0.00075
I23 -0.00015 -0.00060 -0.00018
I24 -0.00116 -0.00005 -0.00033

Zn5 moved by 0.00399 0.00541 -0.01341; energy -279869.439221
Zn1 0.00169 0.00108 0.00017
Zn2 0.00068 0.00193 -0.00266
Zn3 -0.00024 0.00154 -0.00039
Zn4 -0.00070 -0.00153 -0.00282
Zn5 -0.02344 -0.02569 0.06666
Zn6 -0.00036 0.00157 0.00049
Cu1 -0.00191 0.00226 0.00323
Cu2 0.00079 0.00229 -0.00061
Cu3 0.00076 -0.00150 -0.00128
Cu4 0.00001 0.00342 -0.00029
Cu5 0.00039 0.00091 -0.00035
Cu6 0.00014 0.00002 -0.00047
Ag1 -0.00314 -0.00149 0.00186
Ag2 -0.00195 0.00009 -0.00298
Ag3 0.00012 0.00007 -0.00009
Ag4 0.00105 0.00074 -0.00124
Ag5 -0.00070 0.00071 -0.00363
Na1 0.00261 0.00052 -0.00105
I1 -0.00015 -0.00243 -0.00059
I2 -0.00030 0.00042 0.00032
I3 0.00594 0.03025 -0.01082
I4 -0.01704 0.00419 -0.02650
I5 0.00007 -0.00014 0.00024
I6 0.00108 -0.00086 -0.00049
I7 -0.00113 -0.00076 -0.00074
I8 -0.00062 -0.00038 -0.00010
I9 0.02681 0.00722 -0.00508
I10 0.00950 -0.01991 -0.02078
I11 -0.00055 -0.00123 0.00036
I12 0.00046 0.00077 -0.00062
I13 0.00064 -0.00083 0.00034
I14 -0.00003 -0.00139 -0.00061
I15 -0.00037 -0.00014 0.00053
I16 0.00024 -0.00078 0.00121
I17 -0.00005 0.00021 0.00019
I18 0.00082 0.00103 0.00105
I19 -0.00036 -0.00081 0.00060
I20 0.00019 -0.00008 0.00092
I21 -0.00008 -0.00160 0.00181
I22 -0.00060 -0.00076 0.00114
I23 0.00034 -0.00010 0.00088
I24 -0.00060 0.00119 0.00221

Zn6 moved by 0.01500 0.00000 -0.00001; energy -279869.439211
Zn1 0.00253 0.00016 -0.00051
Zn2 -0.00032 0.00036 -0.00012
Zn3 0.00032 -0.00048 -0.00084
Zn4 0.00000 0.00048 -0.00169
Zn5 0.00057 0.00089 0.00058
Zn6 -0.07570 -0.00172 -0.00338
Cu1 0.00304 0.00115 -0.00042
Cu2 0.00018 -0.00081 0.00091
Cu3 -0.00036 -0.00334 0.00146
Cu4 0.00010 0.00088 0.00007
Cu5 0.00208 -0.00236 -0.00445
Cu6 -0.00160 0.00083 -0.00151
Ag1 -0.00053 0.00498 -0.00122
Ag2 0.00116 -0.00033 -0.00106
Ag3 -0.00080 -0.00022 -0.00007
Ag4 0.00075 0.00105 0.00033
Ag5 0.00117 0.00019 -0.00118
Na1 -0.00015 0.00038 0.00034
I1 -0.00123 -0.00076 0.00040
I2 -0.00012 0.00049 -0.00014
I3 -0.00069 0.00003 0.00015
I4 -0.00160 -0.00127 0.00011
I5 0.04678 0.00996 -0.00816
I6 0.00550 -0.00820 -0.00831
I7 -0.00039 -0.00115 0.00036
I8 -0.00072 0.00079 -0.00006
I9 -0.00082 -0.00035 -0.00026
I10 0.00120 -0.00048 0.00000
I11 0.00095 0.00264 -0.00062
I12 0.02043 -0.00262 0.02466
I13 0.00027 -0.00097 -0.00051
I14 -0.00142 0.00012 0.00108
I15 -0.00064 0.00117 -0.00136
I16 0.00030 -0.00003 0.00023
I17 0.00020 -0.00016 -0.00015
I18 0.00080 0.00006 0.00038
I19 -0.00023 0.00035 0.00096
I20 -0.00036 0.00005 0.00062
I21 0.00080 -0.00116 0.00046
I22 -0.00047 -0.00044 0.00014
I23 -0.00011 -0.00047 0.00148
I24 -0.00090 0.00027 0.00131

Zn6 moved by -0.01500 0.00000 0.00001; energy -279869.439206
Zn1 -0.00060 -0.00036 0.00008
Zn2 -0.00050 0.00194 -0.00116
Zn3 -0.00082 0.00120 0.00089
Zn4 -0.00012 -0.00081 -0.00019
Zn5 -0.00214 0.00149 -0.00003
Zn6 0.07797 0.00580 0.00177
Cu1 -0.00334 -0.00014 -0.00001
Cu2 0.00091 -0.00006 -0.00082
Cu3 0.00031 0.00386 -0.00021
Cu4 0.00054 -0.00033 0.00044
Cu5 -0.00108 0.00334 0.00436
Cu6 0.00109 -0.00101 0.00135
Ag1 0.00006 -0.00515 0.00207
Ag2 -0.00122 -0.00003 -0.00029
Ag3 0.00030 0.00095 0.00015
Ag4 0.00006 0.00120 -0.00126
Ag5 0.00044 0.00064 -0.00078
Na1 0.00015 0.00003 -0.00086
I1 0.00055 -0.00022 -0.00023
I2 0.00011 0.00076 0.00071
I3 0.00165 -0.00107 0.00035
I4 0.00046 0.00097 -0.00004
I5 -0.05143 -0.01190 0.00946
I6 -0.00484 0.00699 0.00750
I7 0.00018 0.00088 0.00028
I8 -0.00010 -0.00064 -0.00008
I9 0.00006 -0.00063 0.00018
I10 0.00119 -0.00138 -0.00006
I11 -0.00155 -0.00479 0.00133
I12 -0.01960 0.00316 -0.02392
I13 0.00151 -0.00061 0.00059
I14 0.00145 -0.00136 -0.00140
I15 -0.00025 -0.00112 0.00026
I16 0.00050 -0.00057 0.00056
I17 0.00004 0.00005 -0.00038
I18 -0.00070 0.00018 -0.00074
I19 -0.00066 -0.00024 -0.00080
I20 -0.00038 -0.00003 0.00019
I21 0.00044 -0.00126 0.00070
I22 -0.00009 -0.00039 0.00026
I23 0.00031 -0.00023 -0.00079
I24 -0.00086 0.00088 0.00057

Zn6 moved by -0.00428 0.01438 -0.00001; energy -279869.439212
Zn1 0.00019 0.00102 -0.00054
Zn2 -0.00104 0.00171 0.00071
Zn3 -0.00088 0.00058 -0.00092
Zn4 0.00010 -0.00028 -0.00131
Zn5 -0.00083 0.00275 0.00050
Zn6 0.01744 -0.07637 -0.00036
Cu1 -0.00205 -0.00012 0.00056
Cu2 -0.00107 0.00287 0.00391
Cu3 -0.00060 0.00166 0.00039
Cu4 0.00091 0.00024 0.00059
Cu5 -0.00009 -0.00004 -0.00018
Cu6 0.00246 -0.00126 0.00300
Ag1 0.00047 -0.00062 0.00064
Ag2 -0.00301 -0.00148 0.00003
Ag3 -0.00345 0.00107 -0.00425
Ag4 0.00031 0.00145 -0.00098
Ag5 0.00071 0.00077 -0.00153
Na1 0.00059 0.00046 -0.00053
I1 0.00030 -0.00060 -0.00009
I2 0.00108 0.00036 0.00045
I3 0.00107 -0.00121 0.00043
I4 -0.00025 0.00009 -0.00008
I5 -0.00296 0.00121 0.00094
I6 -0.00813 0.02065 0.02204
I7 0.00000 -0.00055 0.00047
I8 0.00047 -0.00002 -0.00037
I9 -0.00025 -0.00212 -0.00072
I10 0.00064 -0.00195 0.00023
I11 0.00563 0.04997 -0.01076
I12 -0.00836 0.00372 -0.01307
I13 0.00097 -0.00065 0.00081
I14 0.00039 -0.00031 0.00017
I15 -0.00057 0.00006 -0.00076
I16 -0.00017 -0.00036 -0.00063
I17 -0.00020 0.00059 0.00020
I18 -0.00027 0.00004 0.00014
I19 -0.00086 -0.00068 -0.00129
I20 0.00028 -0.00069 0.00173
I21 0.00129 -0.00143 0.00010
I22 0.00014 -0.00138 -0.00087
I23 0.00017 -0.00020 0.00045
I24 -0.00057 0.00105 0.00078

Zn6 moved by 0.00428 -0.01438 0.00001; energy -279869.439188
Zn1 0.00174 -0.00122 0.00012
Zn2 0.00022 0.00058 -0.00199
Zn3 0.00038 0.00015 0.00098
Zn4 -0.00021 -0.00004 -0.00058
Zn5 -0.00074 -0.00037 0.00005
Zn6 -0.01916 0.07553 0.00319
Cu1 0.00173 0.00112 -0.00101
Cu2 0.00214 -0.00371 -0.00380
Cu3 0.00055 -0.00113 0.00086
Cu4 -0.00027 0.00030 -0.00009
Cu5 0.00112 0.00099 0.00005
Cu6 -0.00299 0.00107 -0.00317
Ag1 -0.00093 0.00049 0.00021
Ag2 0.00296 0.00112 -0.00137
Ag3 0.00294 -0.00033 0.00432
Ag4 0.00049 0.00080 0.00005
Ag5 0.00091 0.00007 -0.00044
Na1 -0.00059 -0.00004 0.00002
I1 -0.00098 -0.00038 0.00025
I2 -0.00109 0.00090 0.00012
I3 -0.00011 0.00017 0.00008
I4 -0.00089 -0.00040 0.00015
I5 0.00216 -0.00204 -0.00075
I6 0.00921 -0.02246 -0.02412
I7 -0.00020 0.00028 0.00017
I8 -0.00129 0.00018 0.00023
I9 -0.00051 0.00115 0.00065
I10 0.00176 0.00010 -0.00030
I11 -0.00582 -0.04813 0.01054
I12 0.00854 -0.00279 0.01272
I13 0.00081 -0.00092 -0.00073
I14 -0.00037 -0.00093 -0.00050
I15 -0.00032 -0.00001 -0.00034
I16 0.00096 -0.00024 0.00141
I17 0.00045 -0.00071 -0.00071
I18 0.00037 0.00018 -0.00050
I19 -0.00002 0.00080 0.00145
I20 -0.00101 0.00070 -0.00092
I21 -0.00005 -0.00100 0.00106
I22 -0.00069 0.00055 0.00125
I23 0.00003 -0.00049 0.00026
I24 -0.00120 0.00009 0.00111

Zn6 moved by -0.00399 -0.00541 0.01341; energy -279869.439257
Zn1 0.00114 -0.00042 -0.00037
Zn2 -0.00062 -0.00004 0.00004
Zn3 0.00034 0.00190 0.00185
Zn4 -0.00096 -0.00100 0.00113
Zn5 -0.00134 0.00018 -0.00023
Zn6 0.01915 0.02880 -0.06139
Cu1 0.00315 0.00208 -0.00206
Cu2 0.00220 -0.00216 -0.00331
Cu3 0.00011 -0.00259 0.00125
Cu4 0.00046 -0.00006 0.00071
Cu5 -0.00017 0.00208 0.00209
Cu6 0.00117 -0.00044 0.00237
Ag1 -0.00053 -0.00292 0.00122
Ag2 -0.00331 -0.00079 -0.00034
Ag3 0.00160 0.00015 0.00200
Ag4 -0.00019 0.00091 -0.00012
Ag5 0.00026 0.00090 -0.00030
Na1 0.00002 0.00041 -0.00041
I1 -0.00111 -0.00067 -0.00012
I2 -0.00065 0.00079 0.00060
I3 0.00108 -0.00016 0.00140
I4 -0.00024 0.00024 0.00004
I5 -0.02745 -0.00678 0.00585
I6 -0.00533 0.01470 0.01952
I7 -0.00001 0.00026 0.00051
I8 -0.00068 -0.00040 0.00028
I9 -0.00060 0.00162 0.00063
I10 0.00139 -0.00060 -0.00002
I11 -0.00416 -0.02944 0.00960
I12 0.01600 -0.00460 0.02444
I13 0.00101 -0.00103 -0.00046
I14 -0.00096 -0.00170 -0.00130
I15 -0.00041 0.00084 -0.00110
I16 -0.00011 -0.00015 -0.00019
I17 0.00065 0.00022 -0.00133
I18 0.00030 0.00040 -0.00122
I19 -0.00078 -0.00029 -0.00057
I20 -0.00062 -0.00058 -0.00064
I21 0.00105 -0.00110 0.00027
I22 -0.00022 0.00031 0.00049
I23 0.00001 -0.00010 -0.00086
I24 -0.00062 0.00124 0.00007

Zn6 moved by 0.00399 0.00541 -0.01341; energy -279869.439257
Zn1 0.00079 0.00022 -0.00005
Zn2 -0.00019 0.00233 -0.00132
Zn3 -0.00084 -0.00117 -0.00180
Zn4 0.00085 0.00066 -0.00301
Zn5 -0.00023 0.00220 0.00079
Zn6 -0.01980 -0.02636 0.06218
Cu1 -0.00345 -0.00105 0.00161
Cu2 -0.00113 0.00130 0.00342
Cu3 -0.00016 0.00312 0.00000
Cu4 0.00018 0.00060 -0.00020
Cu5 0.00118 -0.00112 -0.00221
Cu6 -0.00167 0.00025 -0.00253
Ag1 0.00006 0.00278 -0.00037
Ag2 0.00325 0.00044 -0.00101
Ag3 -0.00210 0.00059 -0.00191
Ag4 0.00100 0.00134 -0.00081
Ag5 0.00135 -0.00006 -0.00166
Na1 -0.00002 0.00001 -0.00010
I1 0.00043 -0.00030 0.00029
I2 0.00063 0.00047 -0.00004
I3 -0.00012 -0.00087 -0.00090
I4 -0.00090 -0.00054 0.00003
I5 0.02522 0.00571 -0.00558
I6 0.00633 -0.01676 -0.02105
I7 -0.00020 -0.00053 0.00013
I8 -0.00014 0.00055 -0.00041
I9 -0.00015 -0.00260 -0.00071
I10 0.00101 -0.00125 -0.00004
I11 0.00358 0.02876 -0.00893
I12 -0.01502 0.00529 -0.02429
I13 0.00077 -0.00054 0.00054
I14 0.00097 0.00045 0.00098
I15 -0.00048 -0.00079 -0.00001
I16 0.00091 -0.00045 0.00097
I17 -0.00041 -0.00033 0.00081
I18 -0.00020 -0.00017 0.00086
I19 -0.00010 0.00040 0.00072
I20 -0.00011 0.00060 0.00145
I21 0.00020 -0.00132 0.00088
I22 -0.00034 -0.00115 -0.00010
I23 0.00018 -0.00059 0.00157
I24 -0.00115 -0.00010 0.00182

Cu1 moved by 0.01500 0.00000 -0.00001; energy -279869.439471
Zn1 0.00059 0.00061 -0.00040
Zn2 -0.00012 0.00137 -0.00099
Zn3 -0.00195 0.00254 0.00223
Zn4 0.00037 -0.00038 -0.00149
Zn5 -0.00129 -0.00056 0.00139
Zn6 0.00285 0.00019 0.00467
Cu1 -0.04133 0.00295 -0.00112
Cu2 0.00081 -0.00033 -0.00019
Cu3 -0.00040 0.00272 -0.00005
Cu4 0.00030 0.00006 0.00045
Cu5 0.00208 0.00075 -0.00044
Cu6 -0.00016 -0.00024 0.00023
Ag1 0.00009 0.00007 0.00054
Ag2 -0.00073 0.00004 -0.00126
Ag3 -0.00003 0.00026 0.00038
Ag4 0.00042 0.00107 -0.00060
Ag5 0.00091 0.00029 -0.00123
Na1 0.00018 0.00021 -0.00026
I1 0.00040 -0.00170 -0.00025
I2 -0.00010 0.00065 0.00039
I3 0.00426 -0.00525 -0.00859
I4 -0.00066 0.00006 -0.00011
I5 -0.00218 -0.00060 0.00004
I6 0.00020 -0.00074 -0.00117
I7 0.00002 -0.00010 0.00025
I8 -0.00085 -0.00021 0.00005
I9 -0.00014 -0.00080 -0.00009
I10 0.00118 -0.00045 0.00016
I11 -0.00083 -0.00046 -0.00020
I12 0.02360 0.00693 -0.00980
I13 0.00127 -0.00078 -0.00016
I14 0.01407 -0.00576 0.01485
I15 -0.00061 -0.00033 -0.00033
I16 0.00040 -0.00037 0.00054
I17 -0.00010 0.00007 -0.00031
I18 -0.00061 -0.00031 0.00032
I19 -0.00031 -0.00022 -0.00021
I20 -0.00056 -0.00019 -0.00026
I21 0.00049 -0.00115 0.00097
I22 -0.00040 -0.00038 0.00039
I23 -0.00031 -0.00015 0.00056
I24 -0.00082 0.00062 0.00111

Cu1 moved by -0.01500 0.00000 0.00001; energy -279869.439467
Zn1 0.00137 -0.00080 -0.00003
Zn2 -0.00069 0.00092 -0.00029
Zn3 0.00145 -0.00180 -0.00218
Zn4 -0.00049 0.00006 -0.00040
Zn5 -0.00028 0.00292 -0.00081
Zn6 -0.00353 0.00223 -0.00380
Cu1 0.04289 -0.00063 -0.00078
Cu2 0.00026 -0.00054 0.00028
Cu3 0.00034 -0.00219 0.00129
Cu4 0.00034 0.00048 0.00007
Cu5 -0.00105 0.00021 0.00032
Cu6 -0.00035 0.00006 -0.00038
Ag1 -0.00055 -0.00020 0.00031
Ag2 0.00067 -0.00039 -0.00009
Ag3 -0.00047 0.00047 -0.00030
Ag4 0.00039 0.00118 -0.00033
Ag5 0.00070 0.00054 -0.00074
Na1 -0.00018 0.00021 -0.00025
I1 -0.00106 0.00054 0.00043
I2 0.00009 0.00061 0.00017
I3 -0.00331 0.00410 0.00886
I4 -0.00047 -0.00037 0.00018
I5 0.00094 -0.00031 0.00024
I6 0.00062 -0.00055 0.00026
I7 -0.00023 -0.00018 0.00039
I8 0.00003 0.00037 -0.00018
I9 -0.00061 -0.00019 0.00001
I10 0.00121 -0.00140 -0.00022
I11 0.00029 -0.00123 0.00082
I12 -0.02600 -0.00698 0.00995
I13 0.00050 -0.00079 0.00025
I14 -0.01338 0.00433 -0.01418
I15 -0.00028 0.00038 -0.00078
I16 0.00039 -0.00023 0.00024
I17 0.00034 -0.00018 -0.00021
I18 0.00071 0.00054 -0.00067
I19 -0.00057 0.00035 0.00037
I20 -0.00018 0.00020 0.00107
I21 0.00075 -0.00126 0.00020
I22 -0.00016 -0.00045 0.00000
I23 0.00051 -0.00054 0.00016
I24 -0.00094 0.00053 0.00077

Cu1 moved by -0.00428 0.01438 -0.00001; energy -279869.439466
Zn1 0.00613 0.00049 -0.00130
Zn2 -0.00064 0.00142 0.00000
Zn3 0.00092 -0.00096 -0.00071
Zn4 -0.00020 0.00017 -0.00095
Zn5 -0.00097 0.00486 -0.00074
Zn6 -0.00064 0.00108 0.00088
Cu1 0.01323 -0.04132 0.00021
Cu2 0.00051 -0.00017 -0.00013
Cu3 0.00029 0.00004 0.00068
Cu4 -0.00043 0.00168 0.00215
Cu5 -0.00020 0.00020 0.00030
Cu6 -0.00052 0.00002 0.00017
Ag1 -0.00024 0.00028 0.00052
Ag2 0.00107 -0.00059 0.00056
Ag3 -0.00021 0.00052 -0.00016
Ag4 0.00035 0.00111 -0.00058
Ag5 0.00072 0.00047 -0.00118
Na1 -0.00022 0.00049 -0.00041
I1 -0.00461 0.02827 -0.00865
I2 -0.00045 0.00063 0.00080
I3 -0.00726 0.00893 0.01512
I4 -0.00006 -0.00142 0.00031
I5 -0.00041 -0.00045 0.00000
I6 0.00017 -0.00063 -0.00057
I7 -0.00071 -0.00096 0.00061
I8 -0.00097 0.00003 -0.00022
I9 -0.00061 -0.00109 0.00009
I10 0.00149 -0.00166 0.00003
I11 -0.00009 -0.00083 0.00044
I12 0.00008 0.00059 -0.00124
I13 0.00079 -0.00066 0.00030
I14 -0.00641 0.00178 -0.00698
I15 -0.00040 0.00001 -0.00054
I16 0.00057 -0.00025 0.00016
I17 0.00016 -0.00004 -0.00024
I18 0.00028 0.00025 -0.00032
I19 -0.00040 -0.00012 -0.00042
I20 -0.00037 0.00014 0.00085
I21 0.00082 -0.00143 0.00004
I22 -0.00011 -0.00092 -0.00026
I23 0.00039 -0.00044 0.00058
I24 -0.00084 0.00050 0.00082

Cu1 moved by 0.00428 -0.01438 0.00001; energy -279869.439459
Zn1 -0.00423 -0.00068 0.00088
Zn2 -0.00018 0.00086 -0.00128
Zn3 -0.00144 0.00170 0.00077
Zn4 0.00008 -0.00050 -0.00092
Zn5 -0.00058 -0.00249 0.00128
Zn6 -0.00006 0.00137 -0.00008
Cu1 -0.01422 0.04019 0.00100
Cu2 0.00056 -0.00070 0.00022
Cu3 -0.00035 0.00048 0.00057
Cu4 0.00108 -0.00114 -0.00166
Cu5 0.00124 0.00077 -0.00043
Cu6 0.00001 -0.00021 -0.00032
Ag1 -0.00022 -0.00043 0.00032
Ag2 -0.00112 0.00024 -0.00190
Ag3 -0.00030 0.00020 0.00025
Ag4 0.00046 0.00114 -0.00034
Ag5 0.00090 0.00037 -0.00078
Na1 0.00021 -0.00008 -0.00010
I1 0.00396 -0.02656 0.00805
I2 0.00045 0.00062 -0.00026
I3 0.00863 -0.01058 -0.01561
I4 -0.00108 0.00113 -0.00024
I5 -0.00080 -0.00046 0.00029
I6 0.00065 -0.00066 -0.00032
I7 0.00050 0.00070 0.00002
I8 0.00017 0.00013 0.00009
I9 -0.00015 0.00011 -0.00017
I10 0.00090 -0.00021 -0.00011
I11 -0.00044 -0.00087 0.00018
I12 0.00023 0.00023 0.00077
I13 0.00099 -0.00091 -0.00022
I14 0.00652 -0.00299 0.00679
I15 -0.00050 0.00005 -0.00056
I16 0.00023 -0.00034 0.00062
I17 0.00008 -0.00007 -0.00028
I18 -0.00017 -0.00001 -0.00004
I19 -0.00048 0.00024 0.00059
I20 -0.00037 -0.00012 -0.00005
I21 0.00042 -0.00099 0.00113
I22 -0.00045 0.00010 0.00066
I23 -0.00020 -0.00025 0.00013
I24 -0.00093 0.00064 0.00106

Cu1 moved by -0.00399 -0.00541 0.01341; energy -279869.439490
Zn1 -0.00209 -0.00070 0.00049
Zn2 -0.00050 0.00057 -0.00045
Zn3 -0.00132 0.00229 0.00232
Zn4 0.00029 -0.00061 -0.00025
Zn5 0.00029 0.00403 -0.00150
Zn6 -0.00161 0.00233 -0.00298
Cu1 0.01018 0.01468 -0.03458
Cu2 0.00059 -0.00046 0.00014
Cu3 0.00000 -0.00107 0.00100
Cu4 0.00093 -0.00031 -0.00142
Cu5 0.00192 0.00121 -0.00094
Cu6 -0.00044 -0.00033 -0.00001
Ag1 -0.00054 -0.00051 0.00029
Ag2 0.00092 -0.00040 0.00037
Ag3 -0.00052 0.00020 0.00025
Ag4 0.00032 0.00095 -0.00015
Ag5 0.00109 0.00076 -0.00036
Na1 -0.00028 0.00029 0.00012
I1 0.00136 -0.01563 0.00558
I2 0.00053 0.00073 -0.00020
I3 -0.00646 0.00594 0.01362
I4 -0.00065 0.00048 0.00026
I5 0.00007 -0.00040 0.00036
I6 0.00020 -0.00057 -0.00020
I7 0.00023 0.00029 0.00015
I8 -0.00018 0.00003 0.00022
I9 -0.00067 -0.00049 0.00016
I10 0.00109 -0.00179 -0.00057
I11 -0.00009 -0.00100 0.00050
I12 -0.01360 -0.00438 0.00712
I13 0.00123 -0.00090 -0.00046
I14 0.00958 -0.00473 0.01193
I15 -0.00045 0.00050 -0.00078
I16 0.00047 -0.00018 0.00015
I17 0.00019 0.00008 -0.00042
I18 0.00024 0.00033 -0.00037
I19 -0.00037 -0.00031 0.00020
I20 -0.00049 -0.00010 -0.00022
I21 0.00068 -0.00119 0.00028
I22 -0.00023 -0.00015 0.00032
I23 -0.00072 -0.00022 -0.00032
I24 -0.00116 0.00075 0.00037

Cu1 moved by 0.00399 0.00541 -0.01341; energy -279869.439500
Zn1 0.00401 0.00050 -0.00092
Zn2 -0.00032 0.00172 -0.00083
Zn3 0.00082 -0.00157 -0.00226
Zn4 -0.00041 0.00027 -0.00163
Zn5 -0.00187 -0.00165 0.00207
Zn6 0.00093 0.00011 0.00378
Cu1 -0.01059 -0.01374 0.03412
Cu2 0.00048 -0.00041 -0.00005
Cu3 -0.00006 0.00160 0.00024
Cu4 -0.00030 0.00085 0.00194
Cu5 -0.00088 -0.00024 0.00081
Cu6 -0.00007 0.00014 -0.00014
Ag1 0.00008 0.00037 0.00056
Ag2 -0.00097 0.00005 -0.00172
Ag3 0.00002 0.00053 -0.00016
Ag4 0.00049 0.00130 -0.00077
Ag5 0.00052 0.00008 -0.00160
Na1 0.00028 0.00013 -0.00064
I1 -0.00208 0.01558 -0.00551
I2 -0.00054 0.00053 0.00076
I3 0.00772 -0.00757 -0.01367
I4 -0.00048 -0.00080 -0.00019
I5 -0.00127 -0.00051 -0.00007
I6 0.00062 -0.00072 -0.00070
I7 -0.00044 -0.00056 0.00049
I8 -0.00063 0.00013 -0.00036
I9 -0.00009 -0.00050 -0.00023
I10 0.00130 -0.00006 0.00051
I11 -0.00045 -0.00069 0.00011
I12 0.01295 0.00496 -0.00751
I13 0.00055 -0.00067 0.00055
I14 -0.00890 0.00343 -0.01167
I15 -0.00044 -0.00045 -0.00032
I16 0.00033 -0.00042 0.00063
I17 0.00005 -0.00018 -0.00010
I18 -0.00014 -0.00010 0.00001
I19 -0.00051 0.00043 -0.00003
I20 -0.00025 0.00012 0.00103
I21 0.00056 -0.00123 0.00088
I22 -0.00033 -0.00068 0.00008
I23 0.00090 -0.00047 0.00103
I24 -0.00061 0.00040 0.00151

Cu2 moved by 0.01500 0.00000 -0.00001; energy -279869.439473
Zn1 0.00424 -0.00062 0.00384
Zn2 -0.00195 0.00347 0.00158
Zn3 0.00033 0.00022 -0.00061
Zn4 0.00028 0.00007 -0.00134
Zn5 -0.00129 0.00191 0.00012
Zn6 -0.00070 -0.00058 0.00146
Cu1 0.00012 0.00057 -0.00005
Cu2 -0.04175 0.00299 0.00157
Cu3 -0.00007 0.00008 0.00074
Cu4 0.00187 0.00060 -0.00008
Cu5 0.00022 0.00298 -0.00047
Cu6 -0.00015 -0.00026 -0.00031
Ag1 0.00006 -0.00003 0.00022
Ag2 0.00015 -0.00019 -0.00066
Ag3 -0.00098 0.00056 -0.00052
Ag4 0.00048 0.00095 -0.00016
Ag5 0.00081 0.00035 -0.00115
Na1 0.00013 0.00011 0.00006
I1 -0.00169 -0.00064 -0.00003
I2 -0.00016 0.00051 -0.00049
I3 0.00063 -0.00044 0.00021
I4 -0.00094 -0.00046 0.00014
I5 -0.00033 -0.00077 0.00001
I6 0.00036 -0.00018 -0.00027
I7 -0.00059 0.00035 -0.00022
I8 0.02307 0.00659 -0.01093
I9 0.00100 -0.00221 0.00021
I10 0.00116 -0.00091 0.00008
I11 0.00439 -0.00603 -0.00952
I12 -0.00004 0.00060 -0.00037
I13 0.00055 -0.00055 -0.00006
I14 -0.00077 -0.00117 0.00026
I15 -0.00031 -0.00033 -0.00082
I16 0.00018 -0.00057 -0.00018
I17 -0.00001 0.00002 0.00009
I18 -0.00009 0.00015 0.00004
I19 -0.00087 0.00026 0.00026
I20 -0.00033 0.00005 0.00056
I21 0.00091 -0.00119 0.00038
I22 0.01302 -0.00607 0.01478
I23 -0.00006 -0.00072 0.00059
I24 -0.00089 0.00052 0.00108

Cu2 moved by -0.01500 0.00000 0.00001; energy -279869.439448
Zn1 -0.00231 0.00041 -0.00422
Zn2 0.00114 -0.00117 -0.00287
Zn3 -0.00083 0.00051 0.00065
Zn4 -0.00040 -0.00040 -0.00054
Zn5 -0.00024 0.00048 0.00043
Zn6 0.00003 0.00299 -0.00062
Cu1 -0.00043 0.00045 -0.00039
Cu2 0.04461 -0.00249 -0.00310
Cu3 0.00001 0.00046 0.00052
Cu4 -0.00123 -0.00006 0.00060
Cu5 0.00080 -0.00201 0.00035
Cu6 -0.00036 0.00006 0.00016
Ag1 -0.00052 -0.00011 0.00063
Ag2 -0.00020 -0.00017 -0.00069
Ag3 0.00047 0.00017 0.00060
Ag4 0.00033 0.00130 -0.00076
Ag5 0.00080 0.00049 -0.00082
Na1 -0.00013 0.00031 -0.00057
I1 0.00099 -0.00034 0.00019
I2 0.00013 0.00074 0.00104
I3 0.00033 -0.00061 0.00030
I4 -0.00020 0.00016 -0.00008
I5 -0.00088 -0.00014 0.00027
I6 0.00046 -0.00111 -0.00062
I7 0.00036 -0.00061 0.00084
I8 -0.02632 -0.00729 0.01165
I9 -0.00173 0.00106 -0.00026
I10 0.00124 -0.00094 -0.00014
I11 -0.00494 0.00419 0.00987
I12 0.00019 0.00018 -0.00010
I13 0.00123 -0.00103 0.00015
I14 0.00080 -0.00008 -0.00058
I15 -0.00058 0.00040 -0.00030
I16 0.00062 -0.00003 0.00096
I17 0.00025 -0.00013 -0.00060
I18 0.00019 0.00008 -0.00039
I19 -0.00001 -0.00014 -0.00009
I20 -0.00041 -0.00004 0.00025
I21 0.00032 -0.00123 0.00079
I22 -0.01295 0.00503 -0.01341
I23 0.00026 0.00002 0.00012
I24 -0.00088 0.00062 0.00080

Cu2 moved by -0.00428 0.01438 -0.00001; energy -279869.439453
Zn1 0.00076 -0.00035 0.00015
Zn2 0.00069 -0.00025 -0.00132
Zn3 -0.00040 0.00071 0.00005
Zn4 -0.00028 0.00016 -0.00028
Zn5 0.00449 0.00195 -0.00067
Zn6 -0.00058 0.00490 -0.00057
Cu1 -0.00014 0.00078 -0.00015
Cu2 0.01514 -0.04137 0.00308
Cu3 -0.00060 0.00177 0.00250
Cu4 -0.00034 -0.00003 0.00061
Cu5 0.00084 0.00027 -0.00007
Cu6 -0.00038 -0.00008 -0.00028
Ag1 -0.00025 0.00023 0.00028
Ag2 -0.00020 0.00005 -0.00093
Ag3 0.00094 0.00003 0.00125
Ag4 0.00015 0.00120 -0.00020
Ag5 0.00075 0.00041 -0.00111
Na1 0.00005 0.00036 -0.00043
I1 -0.00013 -0.00047 -0.00007
I2 -0.00037 0.00065 0.00018
I3 -0.00007 -0.00129 0.00053
I4 -0.00123 -0.00018 -0.00017
I5 -0.00088 -0.00108 0.00026
I6 0.00066 -0.00128 -0.00048
I7 0.00009 -0.00003 0.00041
I8 0.00005 0.00053 -0.00082
I9 -0.00530 0.02733 -0.00939
I10 0.00068 -0.00083 0.00053
I11 -0.00816 0.00747 0.01471
I12 0.00055 -0.00093 0.00000
I13 0.00094 -0.00078 0.00001
I14 0.00034 -0.00044 -0.00029
I15 -0.00044 -0.00008 -0.00110
I16 0.00040 -0.00014 0.00079
I17 0.00032 -0.00029 -0.00071
I18 0.00028 -0.00040 -0.00068
I19 -0.00019 0.00001 0.00028
I20 -0.00034 -0.00007 0.00027
I21 0.00056 -0.00110 0.00078
I22 -0.00791 0.00253 -0.00800
I23 0.00014 -0.00043 0.00042
I24 -0.00061 0.00055 0.00064

Cu2 moved by 0.00428 -0.01438 0.00001; energy -279869.439480
Zn1 0.00115 0.00016 -0.00061
Zn2 -0.00152 0.00256 0.00005
Zn3 -0.00011 0.00002 0.00000
Zn4 0.00017 -0.00050 -0.00160
Zn5 -0.00609 0.00043 0.00124
Zn6 -0.00007 -0.00247 0.00137
Cu1 -0.00018 0.00023 -0.00030
Cu2 -0.01475 0.03832 -0.00129
Cu3 0.00054 -0.00124 -0.00126
Cu4 0.00099 0.00057 -0.00011
Cu5 0.00019 0.00068 -0.00005
Cu6 -0.00013 -0.00010 0.00014
Ag1 -0.00021 -0.00037 0.00057
Ag2 0.00014 -0.00040 -0.00042
Ag3 -0.00144 0.00069 -0.00116
Ag4 0.00066 0.00105 -0.00073
Ag5 0.00086 0.00043 -0.00085
Na1 -0.00006 0.00006 -0.00009
I1 -0.00053 -0.00050 0.00024
I2 0.00035 0.00061 0.00040
I3 0.00104 0.00027 -0.00003
I4 0.00011 -0.00013 0.00024
I5 -0.00034 0.00016 0.00003
I6 0.00015 -0.00002 -0.00043
I7 -0.00030 -0.00025 0.00023
I8 -0.00069 -0.00032 0.00067
I9 0.00453 -0.02566 0.00845
I10 0.00173 -0.00104 -0.00061
I11 0.00804 -0.00975 -0.01505
I12 -0.00041 0.00173 -0.00047
I13 0.00085 -0.00079 0.00007
I14 -0.00030 -0.00080 -0.00004
I15 -0.00045 0.00014 0.00000
I16 0.00039 -0.00046 -0.00002
I17 -0.00008 0.00018 0.00019
I18 -0.00018 0.00064 0.00033
I19 -0.00069 0.00011 -0.00013
I20 -0.00040 0.00008 0.00053
I21 0.00068 -0.00132 0.00038
I22 0.00746 -0.00331 0.00858
I23 0.00006 -0.00026 0.00029
I24 -0.00116 0.00059 0.00124

Cu2 moved by -0.00399 -0.00541 0.01341; energy -279869.439456
Zn1 -0.00043 0.00071 -0.00352
Zn2 -0.00141 0.00310 0.00154
Zn3 0.00012 0.00002 0.00070
Zn4 -0.00012 -0.00080 -0.00067
Zn5 -0.00392 0.00044 0.00087
Zn6 0.00066 0.00431 -0.00119
Cu1 -0.00048 0.00015 -0.00037
Cu2 0.01317 0.01612 -0.03866
Cu3 0.00045 -0.00040 -0.00101
Cu4 0.00166 0.00102 -0.00061
Cu5 0.00053 -0.00100 0.00022
Cu6 -0.00002 0.00025 0.00045
Ag1 -0.00019 -0.00007 0.00049
Ag2 -0.00030 -0.00004 -0.00028
Ag3 0.00067 0.00023 0.00105
Ag4 0.00020 0.00085 -0.00039
Ag5 0.00075 0.00029 -0.00063
Na1 -0.00015 0.00008 -0.00004
I1 0.00017 -0.00044 0.00032
I2 -0.00018 0.00068 0.00060
I3 0.00080 -0.00006 0.00004
I4 -0.00030 -0.00028 0.00036
I5 -0.00092 -0.00048 0.00036
I6 0.00042 -0.00143 -0.00097
I7 0.00011 -0.00043 0.00063
I8 -0.01789 -0.00544 0.00905
I9 0.00185 -0.01654 0.00611
I10 0.00173 -0.00080 -0.00053
I11 -0.00776 0.00548 0.01448
I12 -0.00001 0.00108 -0.00002
I13 0.00089 -0.00054 -0.00017
I14 0.00032 -0.00031 -0.00040
I15 -0.00041 -0.00032 -0.00039
I16 0.00030 -0.00047 -0.00020
I17 0.00016 -0.00004 -0.00056
I18 0.00006 0.00041 -0.00004
I19 -0.00108 0.00006 -0.00049
I20 -0.00066 0.00018 -0.00014
I21 0.00101 -0.00137 -0.00003
I22 0.01085 -0.00506 0.01331
I23 0.00012 0.00015 0.00006
I24 -0.00078 0.00069 0.00068

Cu2 moved by 0.00399 0.00541 -0.01341; energy -279869.439455
Zn1 0.00236 -0.00090 0.00308
Zn2 0.00059 -0.00081 -0.00281
Zn3 -0.00062 0.00071 -0.00065
Zn4 0.00001 0.00046 -0.00121
Zn5 0.00235 0.00195 -0.00032
Zn6 -0.00135 -0.00189 0.00203
Cu1 0.00016 0.00086 -0.00008
Cu2 -0.01196 -0.01703 0.03867
Cu3 -0.00051 0.00092 0.00226
Cu4 -0.00101 -0.00047 0.00111
Cu5 0.00049 0.00197 -0.00034
Cu6 -0.00050 -0.00044 -0.00060
Ag1 -0.00028 -0.00007 0.00036
Ag2 0.00025 -0.00031 -0.00107
Ag3 -0.00117 0.00050 -0.00096
Ag4 0.00060 0.00140 -0.00054
Ag5 0.00086 0.00055 -0.00133
Na1 0.00015 0.00034 -0.00047
I1 -0.00083 -0.00054 -0.00015
I2 0.00016 0.00057 -0.00005
I3 0.00017 -0.00098 0.00046
I4 -0.00083 -0.00002 -0.00030
I5 -0.00030 -0.00044 -0.00008
I6 0.00039 0.00014 0.00007
I7 -0.00033 0.00017 0.00000
I8 0.01599 0.00531 -0.00898
I9 -0.00268 0.01659 -0.00633
I10 0.00067 -0.00106 0.00047
I11 0.00755 -0.00780 -0.01445
I12 0.00016 -0.00032 -0.00045
I13 0.00089 -0.00104 0.00025
I14 -0.00029 -0.00094 0.00007
I15 -0.00048 0.00038 -0.00072
I16 0.00050 -0.00012 0.00098
I17 0.00008 -0.00006 0.00004
I18 0.00004 -0.00018 -0.00031
I19 0.00019 0.00006 0.00065
I20 -0.00008 -0.00016 0.00095
I21 0.00023 -0.00105 0.00120
I22 -0.01071 0.00414 -0.01230
I23 0.00007 -0.00084 0.00065
I24 -0.00098 0.00045 0.00120

Cu3 moved by 0.01500 0.00000 -0.00001; energy -279869.439461
Zn1 0.00078 0.00034 0.00008
Zn2 -0.00103 -0.00248 0.00007
Zn3 -0.00022 0.00098 -0.00019
Zn4 0.00159 -0.00357 -0.00472
Zn5 0.00070 0.00109 -0.00022
Zn6 -0.00069 0.00052 0.00017
Cu1 -0.00052 0.00073 -0.00021
Cu2 0.00050 -0.00105 0.00033
Cu3 -0.04287 -0.00158 -0.00035
Cu4 0.00057 0.00027 0.00030
Cu5 0.00076 0.00048 -0.00010
Cu6 0.00005 -0.00002 -0.00027
Ag1 0.00130 -0.00026 0.00214
Ag2 -0.00007 -0.00008 -0.00078
Ag3 -0.00015 0.00021 -0.00027
Ag4 -0.00040 0.00217 0.00083
Ag5 0.00095 0.00036 -0.00123
Na1 0.00001 0.00006 -0.00010
I1 -0.00009 -0.00026 -0.00002
I2 -0.00006 0.00039 -0.00020
I3 0.00035 -0.00068 0.00043
I4 -0.00140 -0.00017 -0.00028
I5 -0.00078 -0.00011 -0.00017
I6 0.00041 -0.00065 -0.00052
I7 -0.00025 -0.00040 -0.00012
I8 -0.00048 0.00002 -0.00013
I9 0.00114 -0.00501 -0.00699
I10 0.00120 -0.00091 0.00000
I11 -0.00016 -0.00064 0.00047
I12 0.00117 0.00053 0.00047
I13 0.00074 -0.00128 -0.00010
I14 -0.00017 -0.00073 -0.00020
I15 0.01608 -0.00091 0.01589
I16 -0.00006 0.00045 -0.00024
I17 -0.00091 0.00019 0.00067
I18 0.02312 0.01237 -0.00799
I19 -0.00046 -0.00039 0.00018
I20 -0.00029 -0.00003 0.00055
I21 0.00095 -0.00089 0.00042
I22 -0.00043 0.00006 0.00021
I23 -0.00029 0.00025 0.00072
I24 -0.00061 0.00065 0.00148

Cu3 moved by -0.01500 0.00000 0.00001; energy -279869.439455
Zn1 0.00116 -0.00054 -0.00051
Zn2 0.00022 0.00478 -0.00136
Zn3 -0.00028 -0.00025 0.00024
Zn4 -0.00172 0.00322 0.00281
Zn5 -0.00223 0.00130 0.00077
Zn6 -0.00001 0.00192 0.00063
Cu1 0.00022 0.00029 -0.00023
Cu2 0.00058 0.00017 -0.00023
Cu3 0.04431 0.00343 -0.00049
Cu4 0.00006 0.00027 0.00021
Cu5 0.00027 0.00049 -0.00002
Cu6 -0.00056 -0.00016 0.00011
Ag1 -0.00176 0.00012 -0.00127
Ag2 0.00001 -0.00027 -0.00057
Ag3 -0.00035 0.00051 0.00035
Ag4 0.00121 0.00008 -0.00176
Ag5 0.00066 0.00048 -0.00074
Na1 -0.00002 0.00036 -0.00042
I1 -0.00059 -0.00072 0.00019
I2 0.00004 0.00087 0.00076
I3 0.00062 -0.00035 0.00007
I4 0.00026 -0.00014 0.00034
I5 -0.00044 -0.00080 0.00045
I6 0.00041 -0.00063 -0.00037
I7 0.00004 0.00012 0.00074
I8 -0.00034 0.00014 -0.00001
I9 -0.00198 0.00400 0.00682
I10 0.00119 -0.00095 -0.00006
I11 -0.00038 -0.00106 0.00015
I12 -0.00101 0.00007 -0.00089
I13 0.00104 -0.00029 0.00018
I14 0.00020 -0.00052 -0.00013
I15 -0.01616 0.00080 -0.01584
I16 0.00085 -0.00105 0.00103
I17 0.00113 -0.00029 -0.00118
I18 -0.02527 -0.01307 0.00864
I19 -0.00043 0.00051 -0.00002
I20 -0.00045 0.00004 0.00026
I21 0.00028 -0.00154 0.00075
I22 -0.00013 -0.00089 0.00017
I23 0.00048 -0.00093 -0.00001
I24 -0.00116 0.00049 0.00041

Cu3 moved by -0.00428 0.01438 -0.00001; energy -279869.439461
Zn1 0.00177 0.00002 -0.00045
Zn2 -0.00091 0.00257 -0.00117
Zn3 0.00000 0.00035 0.00049
Zn4 -0.00067 -0.00074 -0.00105
Zn5 -0.00408 -0.00024 0.00086
Zn6 -0.00368 0.00179 -0.00345
Cu1 0.00230 0.00092 -0.00076
Cu2 0.00037 0.00119 -0.00021
Cu3 0.00968 -0.04275 0.00248
Cu4 0.00017 0.00051 0.00036
Cu5 0.00050 0.00074 -0.00012
Cu6 -0.00040 0.00005 -0.00016
Ag1 -0.00041 -0.00028 0.00051
Ag2 0.00005 -0.00016 -0.00085
Ag3 -0.00045 0.00039 -0.00022
Ag4 0.00083 0.00053 -0.00104
Ag5 0.00076 0.00061 -0.00064
Na1 -0.00012 0.00015 -0.00016
I1 -0.00121 -0.00108 0.00030
I2 -0.00003 0.00076 0.00060
I3 0.00035 0.00005 0.00039
I4 0.00005 -0.00017 0.00004
I5 -0.00004 -0.00051 0.00032
I6 0.00057 -0.00071 0.00016
I7 -0.00032 -0.00036 0.00028
I8 -0.00057 -0.00030 -0.00005
I9 -0.00296 0.01039 0.01494
I10 0.00187 -0.00098 -0.00049
I11 0.00034 -0.00201 0.00117
I12 0.00105 0.03096 -0.00565
I13 0.00087 -0.00073 -0.00013
I14 -0.00031 -0.00094 -0.00023
I15 -0.00818 0.00105 -0.00797
I16 0.00051 -0.00042 0.00046
I17 0.00006 0.00009 -0.00007
I18 0.00343 0.00152 -0.00059
I19 -0.00040 0.00016 0.00008
I20 -0.00055 0.00000 0.00018
I21 0.00044 -0.00153 0.00077
I22 0.00010 -0.00099 0.00017
I23 0.00017 -0.00055 0.00007
I24 -0.00093 0.00062 0.00083

Cu3 moved by 0.00428 -0.01438 0.00001; energy -279869.439463
Zn1 0.00015 -0.00022 0.00003
Zn2 0.00011 -0.00030 -0.00010
Zn3 -0.00050 0.00038 -0.00045
Zn4 0.00055 0.00043 -0.00080
Zn5 0.00251 0.00262 -0.00031
Zn6 0.00303 0.00066 0.00431
Cu1 -0.00262 0.00009 0.00032
Cu2 0.00071 -0.00206 0.00029
Cu3 -0.01038 0.04103 0.00055
Cu4 0.00047 0.00003 0.00014
Cu5 0.00052 0.00023 -0.00001
Cu6 -0.00011 -0.00024 0.00001
Ag1 -0.00006 0.00014 0.00033
Ag2 -0.00011 -0.00020 -0.00049
Ag3 -0.00004 0.00034 0.00032
Ag4 -0.00002 0.00173 0.00012
Ag5 0.00086 0.00022 -0.00132
Na1 0.00012 0.00026 -0.00036
I1 0.00054 0.00011 -0.00014
I2 0.00001 0.00049 -0.00005
I3 0.00062 -0.00109 0.00011
I4 -0.00117 -0.00014 0.00003
I5 -0.00119 -0.00040 -0.00003
I6 0.00025 -0.00058 -0.00108
I7 0.00011 0.00009 0.00035
I8 -0.00025 0.00045 -0.00009
I9 0.00246 -0.01196 -0.01603
I10 0.00053 -0.00088 0.00042
I11 -0.00088 0.00031 -0.00056
I12 -0.00079 -0.02748 0.00431
I13 0.00091 -0.00084 0.00021
I14 0.00034 -0.00030 -0.00010
I15 0.00735 -0.00091 0.00700
I16 0.00029 -0.00018 0.00032
I17 0.00019 -0.00019 -0.00046
I18 -0.00315 -0.00124 0.00017
I19 -0.00048 -0.00004 0.00008
I20 -0.00019 0.00001 0.00063
I21 0.00080 -0.00090 0.00040
I22 -0.00066 0.00017 0.00024
I23 0.00002 -0.00015 0.00064
I24 -0.00084 0.00053 0.00105

Cu3 moved by -0.00399 -0.00541 0.01341; energy -279869.439451
Zn1 0.00051 -0.00003 0.00011
Zn2 -0.00022 -0.00188 -0.00009
Zn3 0.00006 -0.00001 0.00011
Zn4 -0.00084 0.00214 0.00145
Zn5 -0.00370 0.00064 0.00061
Zn6 0.00180 0.00127 0.00280
Cu1 -0.00154 0.00015 0.00012
Cu2 0.00071 0.00096 -0.00085
Cu3 0.01274 0.01783 -0.03937
Cu4 0.00021 0.00009 0.00009
Cu5 0.00043 0.00049 -0.00010
Cu6 -0.00001 -0.00032 0.00029
Ag1 -0.00117 0.00023 -0.00104
Ag2 -0.00010 -0.00039 -0.00021
Ag3 -0.00001 0.00064 0.00067
Ag4 0.00010 0.00188 0.00051
Ag5 0.00078 0.00011 -0.00068
Na1 -0.00012 0.00007 -0.00016
I1 0.00007 -0.00028 -0.00002
I2 0.00006 0.00047 -0.00006
I3 0.00096 -0.00033 -0.00017
I4 0.00019 -0.00016 0.00049
I5 -0.00106 -0.00069 0.00030
I6 0.00022 -0.00069 -0.00125
I7 0.00003 0.00010 0.00058
I8 -0.00039 -0.00011 -0.00012
I9 -0.00361 0.00958 0.01473
I10 0.00170 -0.00091 -0.00054
I11 -0.00058 -0.00120 -0.00030
I12 -0.00034 -0.01767 0.00275
I13 0.00086 -0.00094 0.00010
I14 0.00010 -0.00045 -0.00009
I15 0.01309 -0.00048 0.01151
I16 0.00028 0.00017 0.00002
I17 0.00048 -0.00031 -0.00086
I18 -0.02059 -0.00937 0.00684
I19 -0.00051 0.00031 0.00000
I20 -0.00045 0.00010 0.00025
I21 0.00080 -0.00062 0.00020
I22 -0.00041 -0.00004 0.00079
I23 0.00028 -0.00084 0.00031
I24 -0.00079 0.00049 0.00025

Cu3 moved by 0.00399 0.00541 -0.01341; energy -279869.439438
Zn1 0.00142 -0.00017 -0.00054
Zn2 -0.00059 0.00416 -0.00118
Zn3 -0.00056 0.00074 -0.00006
Zn4 0.00072 -0.00249 -0.00333
Zn5 0.00214 0.00174 -0.00006
Zn6 -0.00247 0.00117 -0.00199
Cu1 0.00123 0.00087 -0.00057
Cu2 0.00036 -0.00183 0.00094
Cu3 -0.01235 -0.01731 0.04056
Cu4 0.00043 0.00045 0.00042
Cu5 0.00060 0.00047 -0.00003
Cu6 -0.00051 0.00014 -0.00045
Ag1 0.00071 -0.00037 0.00189
Ag2 0.00004 0.00003 -0.00114
Ag3 -0.00049 0.00008 -0.00058
Ag4 0.00070 0.00037 -0.00144
Ag5 0.00084 0.00073 -0.00129
Na1 0.00012 0.00035 -0.00036
I1 -0.00074 -0.00069 0.00018
I2 -0.00008 0.00079 0.00062
I3 0.00001 -0.00070 0.00068
I4 -0.00132 -0.00015 -0.00043
I5 -0.00016 -0.00022 -0.00001
I6 0.00061 -0.00060 0.00035
I7 -0.00024 -0.00038 0.00005
I8 -0.00044 0.00026 -0.00001
I9 0.00307 -0.01123 -0.01540
I10 0.00070 -0.00096 0.00047
I11 0.00004 -0.00049 0.00091
I12 0.00043 0.01952 -0.00333
I13 0.00092 -0.00063 -0.00002
I14 -0.00007 -0.00080 -0.00024
I15 -0.01329 0.00051 -0.01217
I16 0.00052 -0.00077 0.00077
I17 -0.00025 0.00021 0.00034
I18 0.01938 0.00922 -0.00691
I19 -0.00037 -0.00020 0.00016
I20 -0.00029 -0.00008 0.00056
I21 0.00044 -0.00180 0.00096
I22 -0.00014 -0.00080 -0.00039
I23 -0.00010 0.00015 0.00041
I24 -0.00097 0.00066 0.00163

Cu4 moved by 0.01500 0.00000 -0.00001; energy -279869.439469
Zn1 0.00279 -0.00018 -0.00045
Zn2 0.00092 -0.00205 -0.00465
Zn3 -0.00069 -0.00294 0.00056
Zn4 -0.00006 0.00040 -0.00126
Zn5 -0.00108 0.00043 0.00022
Zn6 -0.00056 0.00177 0.00072
Cu1 -0.00018 -0.00029 0.00015
Cu2 0.00209 -0.00067 0.00192
Cu3 0.00023 0.00018 0.00054
Cu4 -0.04212 0.00128 -0.00161
Cu5 0.00075 0.00058 -0.00004
Cu6 -0.00110 0.00103 0.00112
Ag1 -0.00050 0.00005 0.00048
Ag2 0.00014 -0.00034 -0.00102
Ag3 -0.00010 0.00015 0.00029
Ag4 0.00054 0.00106 -0.00071
Ag5 0.00109 0.00055 -0.00120
Na1 -0.00013 0.00029 -0.00038
I1 0.00172 -0.00513 -0.00779
I2 -0.00014 0.00068 0.00034
I3 0.00053 -0.00015 0.00035
I4 -0.00031 -0.00246 0.00117
I5 -0.00048 -0.00039 0.00007
I6 0.00038 -0.00104 -0.00111
I7 -0.00027 -0.00033 0.00045
I8 -0.00157 0.00002 -0.00060
I9 -0.00061 -0.00008 -0.00040
I10 0.00127 -0.00095 -0.00004
I11 -0.00058 -0.00105 -0.00011
I12 0.00001 0.00038 -0.00032
I13 0.00126 -0.00044 -0.00009
I14 -0.00018 -0.00014 -0.00015
I15 -0.00081 0.00069 -0.00017
I16 0.00076 -0.00025 0.00095
I17 0.00003 -0.00039 -0.00050
I18 -0.00009 0.00000 -0.00016
I19 0.01455 -0.00034 0.01554
I20 -0.00070 0.00059 -0.00002
I21 -0.00031 -0.00098 0.00157
I22 0.02419 0.01065 -0.00529
I23 0.00011 -0.00073 0.00052
I24 -0.00079 0.00054 0.00111

Cu4 moved by -0.01500 0.00000 0.00001; energy -279869.439450
Zn1 -0.00083 -0.00002 0.00002
Zn2 -0.00174 0.00432 0.00335
Zn3 0.00020 0.00367 -0.00051
Zn4 -0.00006 -0.00073 -0.00063
Zn5 -0.00051 0.00195 0.00031
Zn6 -0.00012 0.00066 0.00010
Cu1 -0.00014 0.00130 -0.00058
Cu2 -0.00102 -0.00020 -0.00181
Cu3 -0.00028 0.00034 0.00071
Cu4 0.04464 0.00048 0.00048
Cu5 0.00028 0.00039 -0.00008
Cu6 0.00058 -0.00121 -0.00127
Ag1 0.00005 -0.00019 0.00037
Ag2 -0.00019 -0.00002 -0.00033
Ag3 -0.00040 0.00058 -0.00021
Ag4 0.00027 0.00119 -0.00023
Ag5 0.00053 0.00030 -0.00077
Na1 0.00013 0.00013 -0.00014
I1 -0.00245 0.00408 0.00779
I2 0.00012 0.00058 0.00022
I3 0.00043 -0.00089 0.00017
I4 -0.00077 0.00198 -0.00106
I5 -0.00074 -0.00053 0.00022
I6 0.00044 -0.00026 0.00020
I7 0.00006 0.00006 0.00019
I8 0.00073 0.00014 0.00046
I9 -0.00014 -0.00090 0.00032
I10 0.00113 -0.00090 -0.00002
I11 0.00003 -0.00065 0.00072
I12 0.00013 0.00040 -0.00015
I13 0.00052 -0.00114 0.00017
I14 0.00021 -0.00111 -0.00019
I15 -0.00009 -0.00061 -0.00094
I16 0.00003 -0.00035 -0.00015
I17 0.00021 0.00028 -0.00003
I18 0.00019 0.00023 -0.00019
I19 -0.01472 0.00036 -0.01432
I20 -0.00004 -0.00057 0.00083
I21 0.00153 -0.00144 -0.00040
I22 -0.02733 -0.01234 0.00643
I23 0.00008 0.00004 0.00019
I24 -0.00097 0.00060 0.00077

Cu4 moved by -0.00428 0.01438 -0.00001; energy -279869.439461
Zn1 -0.00242 -0.00150 0.00030
Zn2 -0.00097 0.00062 -0.00056
Zn3 -0.00080 0.00173 -0.00035
Zn4 0.00014 -0.00015 -0.00048
Zn5 -0.00408 0.00167 -0.00397
Zn6 0.00030 0.00120 0.00020
Cu1 -0.00035 0.00208 -0.00047
Cu2 0.00041 -0.00057 0.00032
Cu3 -0.00010 0.00053 0.00054
Cu4 0.01283 -0.04173 -0.00057
Cu5 0.00043 0.00068 0.00002
Cu6 0.00027 -0.00068 -0.00056
Ag1 0.00211 0.00042 -0.00021
Ag2 -0.00028 -0.00014 -0.00095
Ag3 -0.00049 0.00036 0.00023
Ag4 0.00036 0.00136 -0.00011
Ag5 0.00064 0.00054 -0.00110
Na1 0.00014 0.00018 -0.00044
I1 -0.00309 0.00994 0.01402
I2 0.00070 0.00058 -0.00027
I3 0.00105 -0.00168 0.00120
I4 -0.00057 0.03093 -0.00374
I5 -0.00119 -0.00084 0.00032
I6 0.00037 -0.00044 -0.00003
I7 -0.00017 0.00052 0.00047
I8 -0.00007 0.00006 -0.00015
I9 0.00025 -0.00056 0.00016
I10 0.00134 -0.00094 0.00072
I11 -0.00040 -0.00096 0.00023
I12 -0.00005 0.00006 -0.00019
I13 0.00075 -0.00101 0.00010
I14 0.00047 -0.00123 -0.00027
I15 -0.00033 -0.00018 -0.00092
I16 0.00030 -0.00021 0.00037
I17 0.00017 -0.00014 -0.00043
I18 -0.00025 -0.00016 -0.00036
I19 -0.00628 0.00100 -0.00587
I20 -0.00024 -0.00006 0.00045
I21 0.00059 -0.00109 0.00074
I22 -0.00052 -0.00050 0.00055
I23 0.00010 -0.00026 0.00033
I24 -0.00103 0.00057 0.00072

Cu4 moved by 0.00428 -0.01438 0.00001; energy -279869.439467
Zn1 0.00435 0.00130 -0.00072
Zn2 0.00015 0.00169 -0.00070
Zn3 0.00032 -0.00103 0.00040
Zn4 -0.00026 -0.00018 -0.00141
Zn5 0.00253 0.00073 0.00456
Zn6 -0.00099 0.00123 0.00063
Cu1 0.00004 -0.00107 0.00001
Cu2 0.00066 -0.00029 -0.00024
Cu3 0.00004 0.00000 0.00070
Cu4 -0.01269 0.03996 0.00269
Cu5 0.00059 0.00028 -0.00014
Cu6 -0.00078 0.00050 0.00042
Ag1 -0.00258 -0.00056 0.00106
Ag2 0.00023 -0.00021 -0.00039
Ag3 -0.00001 0.00036 -0.00015
Ag4 0.00045 0.00089 -0.00082
Ag5 0.00098 0.00030 -0.00086
Na1 -0.00014 0.00023 -0.00007
I1 0.00272 -0.01146 -0.01482
I2 -0.00072 0.00068 0.00083
I3 -0.00010 0.00064 -0.00070
I4 -0.00061 -0.02843 0.00307
I5 -0.00002 -0.00007 -0.00003
I6 0.00045 -0.00086 -0.00088
I7 -0.00003 -0.00080 0.00016
I8 -0.00074 0.00010 0.00002
I9 -0.00102 -0.00043 -0.00023
I10 0.00106 -0.00093 -0.00080
I11 -0.00013 -0.00074 0.00039
I12 0.00020 0.00071 -0.00027
I13 0.00103 -0.00057 -0.00002
I14 -0.00044 -0.00001 -0.00006
I15 -0.00056 0.00023 -0.00020
I16 0.00049 -0.00039 0.00041
I17 0.00007 0.00004 -0.00009
I18 0.00036 0.00040 0.00001
I19 0.00543 -0.00081 0.00612
I20 -0.00050 0.00008 0.00036
I21 0.00066 -0.00133 0.00041
I22 0.00014 -0.00033 -0.00019
I23 0.00010 -0.00044 0.00038
I24 -0.00073 0.00058 0.00116

Cu4 moved by -0.00399 -0.00541 0.01341; energy -279869.439504
Zn1 -0.00207 -0.00070 0.00003
Zn2 -0.00105 0.00313 0.00135
Zn3 0.00008 -0.00292 0.00040
Zn4 0.00026 -0.00042 -0.00080
Zn5 0.00131 0.00120 0.00263
Zn6 -0.00066 0.00129 0.00089
Cu1 0.00009 0.00203 -0.00116
Cu2 -0.00030 -0.00005 -0.00162
Cu3 -0.00006 0.00031 0.00058
Cu4 0.01081 0.01366 -0.03311
Cu5 0.00037 0.00029 -0.00015
Cu6 -0.00066 0.00071 0.00097
Ag1 -0.00157 -0.00047 0.00071
Ag2 0.00026 0.00008 -0.00008
Ag3 -0.00049 0.00010 0.00017
Ag4 0.00037 0.00079 -0.00021
Ag5 0.00109 0.00016 -0.00057
Na1 -0.00013 -0.00002 0.00024
I1 -0.00401 0.00818 0.01407
I2 0.00056 0.00068 -0.00024
I3 0.00017 -0.00089 -0.00029
I4 -0.00022 -0.01499 0.00143
I5 -0.00034 -0.00031 0.00003
I6 0.00046 -0.00090 -0.00086
I7 0.00034 -0.00004 -0.00005
I8 0.00077 0.00011 0.00055
I9 -0.00084 -0.00066 0.00010
I10 0.00096 -0.00098 -0.00092
I11 -0.00005 -0.00069 0.00044
I12 0.00001 0.00016 -0.00035
I13 0.00104 -0.00022 -0.00025
I14 -0.00016 -0.00022 0.00050
I15 -0.00031 -0.00042 -0.00056
I16 0.00055 -0.00052 -0.00025
I17 0.00006 -0.00016 -0.00033
I18 0.00012 0.00025 -0.00004
I19 0.00995 0.00008 0.01072
I20 -0.00051 0.00045 0.00009
I21 0.00080 -0.00140 0.00013
I22 -0.01603 -0.00710 0.00479
I23 0.00004 -0.00022 0.00028
I24 -0.00098 0.00063 0.00077

Cu4 moved by 0.00399 0.00541 -0.01341; energy -279869.439503
Zn1 0.00399 0.00050 -0.00047
Zn2 0.00023 -0.00084 -0.00262
Zn3 -0.00057 0.00364 -0.00034
Zn4 -0.00038 0.00009 -0.00108
Zn5 -0.00288 0.00119 -0.00208
Zn6 -0.00002 0.00115 -0.00006
Cu1 -0.00041 -0.00102 0.00072
Cu2 0.00138 -0.00082 0.00170
Cu3 0.00000 0.00022 0.00067
Cu4 -0.01009 -0.01309 0.03369
Cu5 0.00065 0.00067 0.00002
Cu6 0.00015 -0.00090 -0.00111
Ag1 0.00111 0.00033 0.00013
Ag2 -0.00031 -0.00043 -0.00127
Ag3 -0.00002 0.00063 -0.00008
Ag4 0.00044 0.00146 -0.00072
Ag5 0.00053 0.00068 -0.00140
Na1 0.00013 0.00044 -0.00075
I1 0.00363 -0.00980 -0.01452
I2 -0.00057 0.00058 0.00080
I3 0.00078 -0.00014 0.00079
I4 -0.00102 0.01551 -0.00139
I5 -0.00088 -0.00060 0.00025
I6 0.00036 -0.00039 -0.00004
I7 -0.00055 -0.00023 0.00069
I8 -0.00157 0.00004 -0.00068
I9 0.00008 -0.00032 -0.00018
I10 0.00144 -0.00088 0.00086
I11 -0.00048 -0.00101 0.00018
I12 0.00013 0.00061 -0.00012
I13 0.00074 -0.00136 0.00034
I14 0.00019 -0.00103 -0.00083
I15 -0.00059 0.00049 -0.00055
I16 0.00024 -0.00008 0.00103
I17 0.00018 0.00005 -0.00019
I18 -0.00002 -0.00002 -0.00031
I19 -0.01021 0.00003 -0.01008
I20 -0.00022 -0.00044 0.00072
I21 0.00044 -0.00102 0.00104
I22 0.01458 0.00608 -0.00432
I23 0.00015 -0.00047 0.00043
I24 -0.00079 0.00052 0.00111

Cu5 moved by 0.01500 0.00000 -0.00001; energy -279869.439469
Zn1 0.00052 -0.00078 -0.00032
Zn2 -0.00046 0.00172 -0.00094
Zn3 0.00127 -0.00281 -0.00392
Zn4 -0.00076 -0.00374 -0.00026
Zn5 -0.00093 0.00164 0.00055
Zn6 0.00126 0.00105 0.00005
Cu1 0.00141 0.00022 0.00170
Cu2 0.00025 -0.00018 0.00008
Cu3 0.00022 0.00033 0.00063
Cu4 0.00055 0.00026 0.00016
Cu5 -0.04235 0.00064 -0.00104
Cu6 -0.00011 -0.00016 -0.00030
Ag1 -0.00036 -0.00075 0.00065
Ag2 0.00010 -0.00044 -0.00045
Ag3 -0.00030 0.00047 -0.00006
Ag4 0.00070 0.00128 -0.00073
Ag5 0.00005 0.00136 0.00024
Na1 0.00010 0.00008 -0.00048
I1 -0.00054 -0.00008 -0.00028
I2 0.00006 0.00061 0.00032
I3 0.00016 -0.00068 -0.00018
I4 -0.00061 -0.00021 -0.00003
I5 0.00125 -0.00476 -0.00785
I6 0.00033 -0.00059 -0.00041
I7 0.00000 0.00005 0.00046
I8 0.00021 -0.00072 0.00060
I9 -0.00020 -0.00035 -0.00014
I10 0.00124 -0.00119 -0.00052
I11 -0.00042 -0.00103 0.00051
I12 -0.00093 0.00039 -0.00069
I13 -0.00031 -0.00056 0.00106
I14 0.02439 0.01079 -0.00633
I15 -0.00043 -0.00042 -0.00043
I16 0.00054 -0.00032 0.00059
I17 0.00033 0.00024 -0.00037
I18 -0.00013 0.00052 -0.00019
I19 -0.00079 0.00059 0.00045
I20 -0.00003 0.00007 0.00098
I21 0.00049 -0.00160 0.00040
I22 -0.00043 -0.00053 0.00018
I23 0.01592 -0.00164 0.01595
I24 -0.00129 0.00127 0.00034

Cu5 moved by -0.01500 0.00000 0.00001; energy -279869.439444
Zn1 0.00138 0.00058 -0.00012
Zn2 -0.00036 0.00058 -0.00034
Zn3 -0.00179 0.00352 0.00394
Zn4 0.00065 0.00341 -0.00163
Zn5 -0.00064 0.00074 0.00001
Zn6 -0.00191 0.00138 0.00076
Cu1 -0.00173 0.00079 -0.00213
Cu2 0.00083 -0.00068 0.00001
Cu3 -0.00028 0.00020 0.00062
Cu4 0.00009 0.00029 0.00035
Cu5 0.04520 0.00168 -0.00085
Cu6 -0.00040 -0.00002 0.00014
Ag1 -0.00010 0.00060 0.00020
Ag2 -0.00015 0.00009 -0.00090
Ag3 -0.00020 0.00026 0.00014
Ag4 0.00011 0.00098 -0.00020
Ag5 0.00157 -0.00052 -0.00220
Na1 -0.00010 0.00033 -0.00005
I1 -0.00013 -0.00089 0.00044
I2 -0.00008 0.00066 0.00025
I3 0.00079 -0.00036 0.00068
I4 -0.00053 -0.00010 0.00009
I5 -0.00254 0.00381 0.00801
I6 0.00049 -0.00070 -0.00048
I7 -0.00020 -0.00032 0.00019
I8 -0.00099 0.00068 -0.00069
I9 -0.00055 -0.00064 0.00006
I10 0.00115 -0.00067 0.00046
I11 -0.00011 -0.00068 0.00010
I12 0.00106 0.00039 0.00021
I13 0.00207 -0.00101 -0.00097
I14 -0.02689 -0.01293 0.00680
I15 -0.00047 0.00048 -0.00068
I16 0.00025 -0.00027 0.00020
I17 -0.00010 -0.00034 -0.00015
I18 0.00023 -0.00029 -0.00017
I19 -0.00010 -0.00046 -0.00029
I20 -0.00070 -0.00005 -0.00016
I21 0.00075 -0.00082 0.00076
I22 -0.00012 -0.00030 0.00022
I23 -0.01497 0.00074 -0.01414
I24 -0.00048 -0.00012 0.00154

Cu5 moved by -0.00428 0.01438 -0.00001; energy -279869.439452
Zn1 -0.00222 0.00029 -0.00420
Zn2 -0.00017 0.00119 -0.00013
Zn3 -0.00096 -0.00015 0.00003
Zn4 -0.00052 0.00156 -0.00138
Zn5 0.00000 0.00124 0.00004
Zn6 -0.00352 -0.00007 0.00088
Cu1 -0.00035 0.00038 -0.00001
Cu2 0.00300 0.00000 -0.00064
Cu3 -0.00011 0.00050 0.00073
Cu4 0.00034 0.00050 0.00019
Cu5 0.01216 -0.04347 -0.00006
Cu6 -0.00032 0.00014 0.00022
Ag1 -0.00036 0.00147 0.00015
Ag2 -0.00025 -0.00012 -0.00052
Ag3 -0.00018 0.00038 -0.00014
Ag4 0.00024 0.00128 -0.00054
Ag5 0.00128 -0.00021 -0.00166
Na1 -0.00017 0.00030 -0.00041
I1 0.00033 -0.00050 0.00028
I2 0.00011 0.00062 0.00102
I3 0.00032 -0.00071 0.00018
I4 -0.00071 -0.00044 0.00008
I5 -0.00301 0.00872 0.01512
I6 0.00106 -0.00074 -0.00091
I7 0.00044 -0.00116 0.00121
I8 0.00025 0.03321 -0.00396
I9 -0.00116 -0.00105 0.00019
I10 0.00112 -0.00075 0.00033
I11 -0.00041 -0.00034 0.00048
I12 0.00048 0.00039 -0.00029
I13 0.00093 -0.00065 0.00020
I14 0.00124 -0.00018 -0.00011
I15 -0.00045 0.00015 -0.00061
I16 0.00016 -0.00028 0.00007
I17 -0.00002 -0.00039 -0.00008
I18 0.00049 -0.00047 -0.00033
I19 -0.00036 -0.00014 -0.00023
I20 -0.00046 0.00007 0.00038
I21 0.00071 -0.00124 0.00041
I22 -0.00064 -0.00075 0.00010
I23 -0.00760 0.00108 -0.00718
I24 -0.00074 0.00035 0.00108

Cu5 moved by 0.00428 -0.01438 0.00001; energy -279869.439454
Zn1 0.00417 -0.00048 0.00381
Zn2 -0.00065 0.00110 -0.00115
Zn3 0.00046 0.00090 0.00005
Zn4 0.00042 -0.00191 -0.00049
Zn5 -0.00157 0.00114 0.00052
Zn6 0.00284 0.00250 -0.00005
Cu1 0.00002 0.00064 -0.00046
Cu2 -0.00194 -0.00087 0.00073
Cu3 0.00005 0.00003 0.00051
Cu4 0.00030 0.00004 0.00031
Cu5 -0.01180 0.04183 0.00132
Cu6 -0.00019 -0.00033 -0.00037
Ag1 -0.00010 -0.00161 0.00069
Ag2 0.00020 -0.00023 -0.00083
Ag3 -0.00032 0.00034 0.00023
Ag4 0.00057 0.00096 -0.00039
Ag5 0.00033 0.00106 -0.00030
Na1 0.00018 0.00012 -0.00010
I1 -0.00103 -0.00048 -0.00011
I2 -0.00013 0.00064 -0.00048
I3 0.00064 -0.00033 0.00032
I4 -0.00043 0.00013 -0.00001
I5 0.00201 -0.01002 -0.01573
I6 -0.00024 -0.00055 0.00000
I7 -0.00066 0.00091 -0.00058
I8 -0.00097 -0.03013 0.00314
I9 0.00041 0.00007 -0.00027
I10 0.00127 -0.00112 -0.00040
I11 -0.00012 -0.00137 0.00013
I12 -0.00033 0.00039 -0.00017
I13 0.00086 -0.00092 -0.00013
I14 -0.00103 -0.00105 -0.00027
I15 -0.00044 -0.00009 -0.00050
I16 0.00063 -0.00032 0.00071
I17 0.00026 0.00028 -0.00044
I18 -0.00039 0.00070 -0.00001
I19 -0.00052 0.00025 0.00039
I20 -0.00028 -0.00005 0.00042
I21 0.00053 -0.00118 0.00075
I22 0.00008 -0.00007 0.00030
I23 0.00792 -0.00172 0.00810
I24 -0.00103 0.00080 0.00080

Cu5 moved by -0.00399 -0.00541 0.01341; energy -279869.439468
Zn1 0.00303 -0.00014 0.00188
Zn2 -0.00006 0.00083 -0.00052
Zn3 -0.00073 0.00229 0.00209
Zn4 -0.00004 -0.00338 -0.00021
Zn5 -0.00119 0.00123 0.00060
Zn6 -0.00367 0.00048 0.00082
Cu1 -0.00101 0.00090 -0.00191
Cu2 -0.00065 -0.00081 0.00041
Cu3 -0.00013 0.00009 0.00051
Cu4 0.00024 0.00027 0.00027
Cu5 0.01228 0.01611 -0.03668
Cu6 -0.00031 -0.00038 0.00019
Ag1 -0.00008 0.00133 -0.00034
Ag2 -0.00028 -0.00047 -0.00058
Ag3 -0.00033 0.00014 0.00051
Ag4 0.00069 0.00081 -0.00004
Ag5 0.00040 0.00125 0.00009
Na1 0.00024 0.00051 0.00028
I1 -0.00075 -0.00070 0.00023
I2 -0.00022 0.00058 -0.00057
I3 0.00068 -0.00033 0.00039
I4 -0.00066 -0.00035 -0.00003
I5 -0.00416 0.00969 0.01631
I6 0.00107 -0.00062 -0.00100
I7 -0.00031 -0.00041 -0.00008
I8 -0.00073 -0.01678 0.00154
I9 -0.00008 -0.00036 -0.00012
I10 0.00127 -0.00111 -0.00041
I11 0.00020 -0.00065 -0.00013
I12 0.00108 0.00038 0.00028
I13 0.00100 -0.00098 -0.00042
I14 -0.01761 -0.00810 0.00535
I15 -0.00053 0.00023 -0.00062
I16 0.00029 -0.00021 0.00015
I17 0.00029 0.00049 -0.00064
I18 -0.00009 0.00059 0.00053
I19 -0.00028 -0.00039 -0.00003
I20 -0.00027 -0.00007 -0.00028
I21 0.00058 -0.00137 0.00054
I22 -0.00019 -0.00026 0.00025
I23 0.01203 -0.00141 0.01084
I24 -0.00103 0.00108 0.00055

Cu5 moved by 0.00399 0.00541 -0.01341; energy -279869.439478
Zn1 -0.00110 -0.00005 -0.00232
Zn2 -0.00076 0.00146 -0.00075
Zn3 0.00022 -0.00157 -0.00203
Zn4 -0.00007 0.00304 -0.00166
Zn5 -0.00038 0.00115 -0.00005
Zn6 0.00299 0.00195 -0.00001
Cu1 0.00070 0.00011 0.00145
Cu2 0.00173 -0.00005 -0.00032
Cu3 0.00007 0.00044 0.00074
Cu4 0.00040 0.00027 0.00024
Cu5 -0.01118 -0.01494 0.03676
Cu6 -0.00020 0.00019 -0.00034
Ag1 -0.00039 -0.00146 0.00119
Ag2 0.00022 0.00011 -0.00077
Ag3 -0.00017 0.00059 -0.00042
Ag4 0.00012 0.00144 -0.00089
Ag5 0.00121 -0.00041 -0.00205
Na1 -0.00024 -0.00009 -0.00080
I1 0.00006 -0.00026 -0.00007
I2 0.00021 0.00068 0.00113
I3 0.00028 -0.00071 0.00011
I4 -0.00047 0.00004 0.00010
I5 0.00326 -0.01135 -0.01682
I6 -0.00025 -0.00068 0.00009
I7 0.00009 0.00015 0.00071
I8 -0.00014 0.01779 -0.00165
I9 -0.00068 -0.00062 0.00004
I10 0.00112 -0.00075 0.00035
I11 -0.00074 -0.00105 0.00075
I12 -0.00092 0.00040 -0.00075
I13 0.00077 -0.00059 0.00050
I14 0.01663 0.00661 -0.00557
I15 -0.00036 -0.00018 -0.00049
I16 0.00050 -0.00039 0.00063
I17 -0.00005 -0.00059 0.00011
I18 0.00020 -0.00036 -0.00088
I19 -0.00061 0.00051 0.00019
I20 -0.00047 0.00009 0.00108
I21 0.00066 -0.00105 0.00063
I22 -0.00036 -0.00056 0.00015
I23 -0.01117 0.00064 -0.00965
I24 -0.00074 0.00006 0.00133

Cu6 moved by 0.01500 0.00000 -0.00001; energy -279869.439476
Zn1 0.00141 -0.00026 -0.00074
Zn2 0.00293 0.00083 0.00433
Zn3 -0.00039 -0.00106 0.00091
Zn4 -0.00017 0.00054 -0.00116
Zn5 -0.00059 0.00126 -0.00007
Zn6 -0.00168 0.00367 0.00259
Cu1 -0.00007 0.00026 -0.00051
Cu2 0.00064 -0.00054 0.00030
Cu3 0.00028 0.00020 0.00097
Cu4 -0.00053 0.00057 -0.00034
Cu5 0.00066 0.00046 -0.00009
Cu6 -0.04044 0.00493 0.00231
Ag1 -0.00024 -0.00007 0.00037
Ag2 0.00143 0.00004 -0.00109
Ag3 -0.00045 0.00023 0.00029
Ag4 0.00068 0.00101 -0.00056
Ag5 0.00103 0.00068 -0.00098
Na1 -0.00037 0.00220 -0.00080
I1 -0.00046 -0.00028 0.00083
I2 -0.00015 0.00073 0.00060
I3 0.00021 -0.00037 0.00049
I4 -0.00043 -0.00012 0.00022
I5 -0.00044 -0.00046 0.00001
I6 0.00962 -0.00646 0.01109
I7 -0.00015 -0.00014 0.00052
I8 -0.00040 0.00010 -0.00002
I9 -0.00051 -0.00045 -0.00009
I10 0.00088 -0.00111 0.00021
I11 -0.00018 -0.00107 -0.00005
I12 -0.00034 0.00023 -0.00096
I13 0.00119 -0.00096 -0.00026
I14 0.00001 -0.00036 0.00002
I15 -0.00106 0.00054 -0.00119
I16 0.02677 0.00368 -0.01055
I17 0.00075 -0.00202 0.00022
I18 -0.00014 0.00012 -0.00003
I19 0.00381 -0.00463 -0.00829
I20 -0.00049 0.00027 0.00030
I21 -0.00104 -0.00152 0.00041
I22 -0.00059 -0.00066 -0.00055
I23 0.00021 -0.00035 0.00039
I24 -0.00122 0.00037 0.00096

Cu6 moved by -0.01500 0.00000 0.00001; energy -279869.439472
Zn1 0.00052 0.00006 0.00031
Zn2 -0.00374 0.00146 -0.00555
Zn3 -0.00011 0.00177 -0.00084
Zn4 0.00008 -0.00086 -0.00073
Zn5 -0.00098 0.00112 0.00063
Zn6 0.00100 -0.00122 -0.00176
Cu1 -0.00025 0.00076 0.00006
Cu2 0.00043 -0.00033 -0.00021
Cu3 -0.00034 0.00032 0.00028
Cu4 0.00115 -0.00002 0.00083
Cu5 0.00037 0.00051 -0.00004
Cu6 0.04240 -0.00417 -0.00385
Ag1 -0.00023 -0.00006 0.00048
Ag2 -0.00148 -0.00040 -0.00026
Ag3 -0.00005 0.00050 -0.00020
Ag4 0.00013 0.00124 -0.00037
Ag5 0.00058 0.00017 -0.00099
Na1 0.00036 -0.00178 0.00028
I1 -0.00022 -0.00069 -0.00065
I2 0.00013 0.00052 -0.00003
I3 0.00075 -0.00066 0.00002
I4 -0.00070 -0.00018 -0.00016
I5 -0.00078 -0.00045 0.00028
I6 -0.00849 0.00499 -0.01129
I7 -0.00006 -0.00013 0.00011
I8 -0.00042 0.00006 -0.00011
I9 -0.00024 -0.00053 0.00002
I10 0.00151 -0.00075 -0.00027
I11 -0.00036 -0.00063 0.00067
I12 0.00049 0.00055 0.00049
I13 0.00060 -0.00061 0.00034
I14 0.00001 -0.00088 -0.00034
I15 0.00016 -0.00047 0.00007
I16 -0.02878 -0.00480 0.01215
I17 -0.00047 0.00173 -0.00070
I18 0.00024 0.00011 -0.00032
I19 -0.00470 0.00466 0.00827
I20 -0.00025 -0.00026 0.00050
I21 0.00226 -0.00091 0.00075
I22 0.00003 -0.00018 0.00093
I23 -0.00001 -0.00035 0.00032
I24 -0.00055 0.00079 0.00092

Cu6 moved by -0.00428 0.01438 -0.00001; energy -279869.439460
Zn1 0.00064 0.00011 0.00046
Zn2 -0.00089 0.00107 -0.00099
Zn3 -0.00061 0.00398 -0.00094
Zn4 0.00504 0.00059 -0.00177
Zn5 -0.00085 0.00148 0.00038
Zn6 0.00091 -0.00038 -0.00067
Cu1 -0.00033 0.00065 -0.00040
Cu2 0.00035 -0.00044 0.00028
Cu3 -0.00005 0.00045 0.00036
Cu4 0.00163 -0.00009 0.00149
Cu5 0.00040 0.00070 -0.00029
Cu6 0.01556 -0.04088 0.00317
Ag1 -0.00029 -0.00011 0.00030
Ag2 -0.00067 -0.00054 -0.00041
Ag3 -0.00092 0.00173 0.00189
Ag4 0.00047 0.00139 -0.00058
Ag5 0.00076 0.00066 -0.00087
Na1 0.00029 -0.00002 -0.00028
I1 -0.00021 -0.00090 -0.00069
I2 0.00022 0.00029 -0.00024
I3 0.00067 -0.00059 0.00031
I4 -0.00060 -0.00025 -0.00018
I5 -0.00059 -0.00039 0.00024
I6 -0.00631 0.00361 -0.00812
I7 -0.00010 -0.00019 0.00036
I8 -0.00022 0.00004 -0.00022
I9 -0.00040 -0.00047 0.00001
I10 0.00127 -0.00094 -0.00006
I11 -0.00029 -0.00097 -0.00012
I12 0.00020 0.00055 0.00039
I13 0.00056 -0.00135 0.00031
I14 0.00039 -0.00127 -0.00018
I15 -0.00024 0.00000 -0.00037
I16 -0.00374 -0.00164 0.00183
I17 -0.00300 0.02912 -0.01095
I18 -0.00034 0.00010 0.00026
I19 -0.00734 0.00811 0.01357
I20 0.00011 -0.00108 0.00081
I21 0.00103 -0.00118 0.00051
I22 -0.00047 -0.00031 0.00003
I23 -0.00047 -0.00120 0.00064
I24 -0.00158 0.00054 0.00072

Cu6 moved by 0.00428 -0.01438 0.00001; energy -279869.439469
Zn1 0.00129 -0.00031 -0.00089
Zn2 0.00007 0.00123 -0.00032
Zn3 0.00013 -0.00326 0.00097
Zn4 -0.00520 -0.00092 -0.00011
Zn5 -0.00071 0.00090 0.00018
Zn6 -0.00162 0.00283 0.00152
Cu1 0.00001 0.00037 -0.00004
Cu2 0.00072 -0.00043 -0.00019
Cu3 -0.00001 0.00008 0.00088
Cu4 -0.00100 0.00063 -0.00098
Cu5 0.00062 0.00026 0.00017
Cu6 -0.01678 0.03872 -0.00162
Ag1 -0.00018 -0.00003 0.00056
Ag2 0.00063 0.00019 -0.00095
Ag3 0.00043 -0.00101 -0.00182
Ag4 0.00033 0.00086 -0.00035
Ag5 0.00085 0.00018 -0.00110
Na1 -0.00030 0.00042 -0.00023
I1 -0.00047 -0.00007 0.00086
I2 -0.00024 0.00097 0.00080
I3 0.00029 -0.00044 0.00019
I4 -0.00054 -0.00005 0.00024
I5 -0.00062 -0.00052 0.00005
I6 0.00722 -0.00488 0.00742
I7 -0.00011 -0.00008 0.00028
I8 -0.00060 0.00012 0.00008
I9 -0.00035 -0.00052 -0.00009
I10 0.00112 -0.00092 -0.00001
I11 -0.00024 -0.00073 0.00075
I12 -0.00006 0.00023 -0.00087
I13 0.00122 -0.00022 -0.00023
I14 -0.00037 0.00001 -0.00015
I15 -0.00064 0.00005 -0.00074
I16 0.00470 0.00098 -0.00104
I17 0.00335 -0.02666 0.00950
I18 0.00045 0.00013 -0.00063
I19 0.00680 -0.00855 -0.01435
I20 -0.00084 0.00110 0.00000
I21 0.00022 -0.00124 0.00065
I22 -0.00009 -0.00052 0.00037
I23 0.00067 0.00052 0.00006
I24 -0.00017 0.00060 0.00117

Cu6 moved by -0.00399 -0.00541 0.01341; energy -279869.439442
Zn1 0.00073 -0.00050 0.00018
Zn2 -0.00156 0.00159 -0.00398
Zn3 0.00041 0.00308 -0.00153
Zn4 -0.00339 -0.00089 -0.00027
Zn5 -0.00027 0.00078 0.00082
Zn6 -0.00159 0.00340 0.00310
Cu1 0.00015 0.00086 0.00022
Cu2 0.00036 -0.00065 0.00022
Cu3 -0.00031 0.00009 0.00086
Cu4 0.00120 0.00016 0.00131
Cu5 0.00030 0.00063 0.00033
Cu6 0.01171 0.01609 -0.04113
Ag1 -0.00034 -0.00022 0.00070
Ag2 0.00139 0.00060 -0.00117
Ag3 0.00029 -0.00030 -0.00142
Ag4 0.00036 0.00122 -0.00047
Ag5 0.00063 0.00003 -0.00109
Na1 -0.00001 -0.00082 -0.00006
I1 -0.00029 -0.00049 -0.00042
I2 0.00000 0.00076 0.00032
I3 0.00004 -0.00040 -0.00022
I4 -0.00093 0.00004 -0.00046
I5 -0.00025 -0.00060 -0.00048
I6 0.01233 -0.00697 0.01544
I7 -0.00012 0.00019 0.00002
I8 -0.00034 0.00017 -0.00028
I9 -0.00036 -0.00036 -0.00022
I10 0.00128 -0.00084 -0.00019
I11 -0.00010 -0.00126 0.00036
I12 -0.00010 0.00022 -0.00109
I13 0.00064 -0.00095 0.00020
I14 0.00000 -0.00127 -0.00062
I15 -0.00026 -0.00014 -0.00039
I16 -0.01670 -0.00293 0.00751
I17 0.00196 -0.01768 0.00587
I18 0.00058 0.00021 -0.00064
I19 -0.00778 0.00760 0.01545
I20 -0.00037 0.00035 0.00057
I21 0.00127 -0.00102 0.00089
I22 -0.00047 -0.00030 0.00035
I23 0.00045 0.00022 0.00007
I24 -0.00056 0.00031 0.00135

Cu6 moved by 0.00399 0.00541 -0.01341; energy -279869.439442
Zn1 0.00120 0.00030 -0.00060
Zn2 0.00074 0.00071 0.00268
Zn3 -0.00091 -0.00237 0.00159
Zn4 0.00327 0.00056 -0.00163
Zn5 -0.00130 0.00160 -0.00026
Zn6 0.00091 -0.00098 -0.00226
Cu1 -0.00046 0.00016 -0.00067
Cu2 0.00072 -0.00022 -0.00012
Cu3 0.00025 0.00044 0.00039
Cu4 -0.00057 0.00039 -0.00080
Cu5 0.00072 0.00034 -0.00045
Cu6 -0.01249 -0.01647 0.04075
Ag1 -0.00012 0.00008 0.00015
Ag2 -0.00145 -0.00096 -0.00018
Ag3 -0.00079 0.00103 0.00151
Ag4 0.00045 0.00103 -0.00046
Ag5 0.00099 0.00080 -0.00088
Na1 0.00000 0.00124 -0.00045
I1 -0.00039 -0.00048 0.00058
I2 -0.00002 0.00050 0.00024
I3 0.00091 -0.00063 0.00072
I4 -0.00020 -0.00034 0.00052
I5 -0.00097 -0.00031 0.00077
I6 -0.01065 0.00549 -0.01532
I7 -0.00009 -0.00046 0.00062
I8 -0.00048 -0.00001 0.00014
I9 -0.00040 -0.00062 0.00014
I10 0.00111 -0.00102 0.00012
I11 -0.00044 -0.00044 0.00026
I12 0.00025 0.00057 0.00062
I13 0.00114 -0.00063 -0.00012
I14 0.00003 0.00003 0.00029
I15 -0.00064 0.00020 -0.00072
I16 0.01666 0.00226 -0.00667
I17 -0.00178 0.01870 -0.00656
I18 -0.00048 0.00002 0.00028
I19 0.00720 -0.00814 -0.01595
I20 -0.00036 -0.00035 0.00025
I21 -0.00002 -0.00140 0.00027
I22 -0.00010 -0.00054 0.00004
I23 -0.00026 -0.00091 0.00064
I24 -0.00121 0.00084 0.00053

Ag1 moved by 0.01500 0.00000 -0.00001; energy -279869.439447
Zn1 0.00045 -0.00198 0.00078
Zn2 0.00012 0.00099 -0.00124
Zn3 -0.00002 0.00058 -0.00040
Zn4 -0.00171 0.00183 0.00124
Zn5 0.00252 0.00042 0.00423
Zn6 -0.00062 0.00186 0.00025
Cu1 0.00017 0.00060 -0.00044
Cu2 0.00082 -0.00037 0.00021
Cu3 0.00150 0.00053 0.00013
Cu4 0.00004 0.00263 -0.00038
Cu5 0.00038 0.00031 0.00000
Cu6 -0.00026 -0.00015 -0.00022
Ag1 -0.04448 0.00361 0.00076
Ag2 0.00023 -0.00028 -0.00028
Ag3 -0.00005 0.00034 0.00002
Ag4 0.00048 0.00101 -0.00075
Ag5 0.00094 0.00028 -0.00059
Na1 -0.00061 0.00048 -0.00048
I1 -0.00003 -0.00073 -0.00001
I2 0.00000 0.00109 0.00055
I3 -0.00009 -0.00004 -0.00031
I4 0.02753 0.00878 -0.01148
I5 -0.00206 -0.00162 0.00043
I6 0.00031 -0.00068 -0.00032
I7 0.00372 -0.00769 -0.01114
I8 -0.00055 0.00041 -0.00027
I9 -0.00179 -0.00068 -0.00013
I10 0.00094 -0.00109 -0.00102
I11 -0.00015 -0.00079 0.00028
I12 -0.00027 0.00018 -0.00010
I13 0.00079 -0.00075 0.00026
I14 -0.00008 -0.00057 0.00007
I15 -0.00097 0.00026 -0.00026
I16 0.00043 -0.00025 0.00049
I17 0.00048 -0.00006 -0.00047
I18 0.01437 -0.00568 0.01829
I19 -0.00053 -0.00031 0.00033
I20 -0.00039 -0.00008 0.00057
I21 0.00034 -0.00100 0.00045
I22 -0.00104 -0.00093 0.00063
I23 0.00025 -0.00085 0.00000
I24 -0.00110 0.00039 0.00031

Ag1 moved by -0.01500 0.00000 0.00001; energy -279869.439446
Zn1 0.00148 0.00177 -0.00119
Zn2 -0.00093 0.00130 -0.00004
Zn3 -0.00048 0.00016 0.00045
Zn4 0.00160 -0.00216 -0.00312
Zn5 -0.00409 0.00195 -0.00365
Zn6 -0.00004 0.00058 0.00057
Cu1 -0.00048 0.00042 -0.00001
Cu2 0.00025 -0.00050 -0.00012
Cu3 -0.00156 -0.00001 0.00111
Cu4 0.00059 -0.00209 0.00088
Cu5 0.00064 0.00066 -0.00012
Cu6 -0.00025 -0.00003 0.00007
Ag1 0.04572 -0.00243 -0.00131
Ag2 -0.00028 -0.00008 -0.00107
Ag3 -0.00045 0.00039 0.00006
Ag4 0.00033 0.00124 -0.00018
Ag5 0.00068 0.00056 -0.00138
Na1 0.00061 -0.00006 -0.00004
I1 -0.00064 -0.00024 0.00018
I2 -0.00002 0.00017 0.00002
I3 0.00105 -0.00099 0.00082
I4 -0.03082 -0.00987 0.01222
I5 0.00088 0.00047 -0.00008
I6 0.00051 -0.00061 -0.00058
I7 -0.00399 0.00730 0.01155
I8 -0.00027 -0.00025 0.00014
I9 0.00102 -0.00031 0.00005
I10 0.00145 -0.00077 0.00095
I11 -0.00039 -0.00092 0.00034
I12 0.00042 0.00061 -0.00037
I13 0.00100 -0.00082 -0.00018
I14 0.00011 -0.00068 -0.00040
I15 0.00008 -0.00020 -0.00085
I16 0.00037 -0.00035 0.00029
I17 -0.00024 -0.00005 -0.00004
I18 -0.01379 0.00573 -0.01777
I19 -0.00035 0.00042 -0.00017
I20 -0.00035 0.00009 0.00023
I21 0.00090 -0.00142 0.00071
I22 0.00048 0.00010 -0.00023
I23 -0.00006 0.00016 0.00071
I24 -0.00066 0.00076 0.00157

Ag1 moved by -0.00428 0.01438 -0.00001; energy -279869.439447
Zn1 0.00077 0.00400 -0.00125
Zn2 -0.00063 0.00143 -0.00074
Zn3 -0.00036 0.00076 0.00072
Zn4 0.00099 -0.00147 -0.00164
Zn5 -0.00117 0.00087 0.00062
Zn6 0.00459 0.00192 -0.00079
Cu1 -0.00012 0.00088 -0.00044
Cu2 0.00049 -0.00014 0.00014
Cu3 -0.00065 -0.00008 0.00092
Cu4 0.00051 0.00012 0.00025
Cu5 -0.00010 0.00188 0.00177
Cu6 -0.00026 -0.00012 -0.00021
Ag1 0.01515 -0.04277 0.00404
Ag2 0.00003 -0.00001 -0.00092
Ag3 -0.00046 0.00059 -0.00021
Ag4 0.00030 0.00109 -0.00066
Ag5 0.00053 0.00051 -0.00073
Na1 0.00088 -0.00035 0.00060
I1 -0.00063 -0.00114 0.00026
I2 0.00038 -0.00025 0.00027
I3 0.00066 -0.00047 0.00039
I4 0.00071 -0.00195 -0.00051
I5 -0.00371 0.03133 -0.01136
I6 -0.00007 -0.00055 0.00013
I7 -0.00949 0.01006 0.01822
I8 0.00009 -0.00114 0.00024
I9 -0.00014 -0.00044 -0.00022
I10 0.00092 -0.00096 -0.00016
I11 -0.00081 -0.00181 0.00063
I12 -0.00063 0.00031 -0.00041
I13 0.00105 -0.00095 -0.00031
I14 0.00015 -0.00114 -0.00062
I15 -0.00021 -0.00002 -0.00030
I16 0.00050 -0.00037 0.00042
I17 -0.00002 0.00006 -0.00005
I18 -0.00860 0.00132 -0.01021
I19 -0.00040 -0.00002 0.00013
I20 -0.00011 -0.00001 0.00009
I21 0.00063 -0.00119 0.00061
I22 -0.00001 -0.00025 0.00013
I23 0.00010 -0.00028 -0.00015
I24 -0.00085 0.00071 0.00134

Ag1 moved by 0.00428 -0.01438 0.00001; energy -279869.439455
Zn1 0.00118 -0.00421 0.00080
Zn2 -0.00019 0.00086 -0.00054
Zn3 -0.00014 -0.00003 -0.00067
Zn4 -0.00111 0.00114 -0.00023
Zn5 -0.00040 0.00151 -0.00008
Zn6 -0.00528 0.00051 0.00162
Cu1 -0.00020 0.00014 -0.00001
Cu2 0.00058 -0.00073 -0.00005
Cu3 0.00059 0.00061 0.00032
Cu4 0.00012 0.00041 0.00026
Cu5 0.00112 -0.00091 -0.00189
Cu6 -0.00025 -0.00007 0.00006
Ag1 -0.01635 0.04077 -0.00157
Ag2 -0.00009 -0.00034 -0.00043
Ag3 -0.00005 0.00014 0.00030
Ag4 0.00052 0.00116 -0.00026
Ag5 0.00108 0.00033 -0.00123
Na1 -0.00088 0.00077 -0.00112
I1 -0.00005 0.00016 -0.00009
I2 -0.00040 0.00150 0.00028
I3 0.00030 -0.00057 0.00012
I4 -0.00161 0.00170 0.00055
I5 0.00257 -0.03003 0.01083
I6 0.00090 -0.00074 -0.00104
I7 0.00966 -0.01083 -0.01847
I8 -0.00091 0.00131 -0.00037
I9 -0.00061 -0.00055 0.00015
I10 0.00148 -0.00090 0.00010
I11 0.00027 0.00012 -0.00001
I12 0.00079 0.00047 -0.00006
I13 0.00074 -0.00062 0.00039
I14 -0.00013 -0.00010 0.00030
I15 -0.00069 0.00008 -0.00082
I16 0.00029 -0.00023 0.00036
I17 0.00026 -0.00017 -0.00048
I18 0.00874 -0.00100 0.01000
I19 -0.00048 0.00013 0.00003
I20 -0.00063 0.00002 0.00072
I21 0.00061 -0.00123 0.00055
I22 -0.00054 -0.00058 0.00027
I23 0.00009 -0.00041 0.00087
I24 -0.00092 0.00043 0.00054

Ag1 moved by -0.00399 -0.00541 0.01341; energy -279869.439480
Zn1 0.00191 0.00272 -0.00189
Zn2 -0.00001 0.00075 -0.00002
Zn3 -0.00021 -0.00029 0.00024
Zn4 -0.00106 0.00179 0.00136
Zn5 -0.00218 0.00209 -0.00266
Zn6 -0.00356 0.00048 0.00118
Cu1 -0.00019 0.00046 -0.00011
Cu2 0.00026 -0.00076 -0.00011
Cu3 0.00116 0.00083 -0.00010
Cu4 0.00040 -0.00114 0.00056
Cu5 0.00099 -0.00017 -0.00156
Cu6 -0.00030 -0.00020 0.00024
Ag1 0.01163 0.01726 -0.03549
Ag2 -0.00035 -0.00035 -0.00045
Ag3 -0.00057 0.00050 0.00053
Ag4 0.00071 0.00143 0.00017
Ag5 0.00057 0.00018 -0.00095
Na1 0.00072 0.00009 0.00064
I1 -0.00074 -0.00060 0.00030
I2 -0.00005 -0.00015 -0.00041
I3 0.00067 -0.00075 0.00049
I4 -0.02010 -0.00566 0.00666
I5 0.00195 -0.02081 0.00593
I6 0.00098 -0.00054 -0.00100
I7 -0.00757 0.00944 0.01339
I8 -0.00034 0.00044 0.00035
I9 0.00013 -0.00041 0.00018
I10 0.00107 -0.00080 0.00041
I11 0.00009 -0.00028 0.00008
I12 0.00040 0.00028 0.00008
I13 0.00091 -0.00076 -0.00018
I14 0.00001 -0.00036 -0.00001
I15 -0.00108 0.00005 -0.00114
I16 0.00017 -0.00012 -0.00016
I17 0.00053 -0.00022 -0.00084
I18 0.01392 -0.00371 0.01300
I19 -0.00046 0.00056 -0.00016
I20 -0.00026 0.00014 0.00013
I21 0.00068 -0.00097 0.00037
I22 0.00001 -0.00011 0.00000
I23 0.00023 -0.00082 0.00065
I24 -0.00102 0.00047 0.00031

Ag1 moved by 0.00399 0.00541 -0.01341; energy -279869.439466
Zn1 0.00001 -0.00293 0.00147
Zn2 -0.00080 0.00154 -0.00126
Zn3 -0.00029 0.00101 -0.00019
Zn4 0.00095 -0.00213 -0.00323
Zn5 0.00061 0.00029 0.00321
Zn6 0.00288 0.00196 -0.00036
Cu1 -0.00013 0.00056 -0.00033
Cu2 0.00081 -0.00011 0.00021
Cu3 -0.00122 -0.00030 0.00135
Cu4 0.00024 0.00168 -0.00005
Cu5 0.00003 0.00114 0.00143
Cu6 -0.00021 0.00001 -0.00039
Ag1 -0.01201 -0.01763 0.03629
Ag2 0.00030 0.00000 -0.00090
Ag3 0.00007 0.00022 -0.00045
Ag4 0.00010 0.00082 -0.00109
Ag5 0.00105 0.00066 -0.00101
Na1 -0.00072 0.00033 -0.00116
I1 0.00006 -0.00038 -0.00014
I2 0.00003 0.00141 0.00097
I3 0.00029 -0.00028 0.00001
I4 0.01817 0.00517 -0.00657
I5 -0.00324 0.02084 -0.00573
I6 -0.00016 -0.00075 0.00010
I7 0.00757 -0.01020 -0.01307
I8 -0.00048 -0.00029 -0.00048
I9 -0.00089 -0.00058 -0.00025
I10 0.00132 -0.00107 -0.00048
I11 -0.00063 -0.00142 0.00054
I12 -0.00025 0.00051 -0.00055
I13 0.00088 -0.00082 0.00026
I14 0.00002 -0.00088 -0.00031
I15 0.00018 0.00001 0.00003
I16 0.00063 -0.00048 0.00095
I17 -0.00029 0.00011 0.00033
I18 -0.01321 0.00390 -0.01294
I19 -0.00042 -0.00044 0.00033
I20 -0.00047 -0.00013 0.00067
I21 0.00056 -0.00145 0.00079
I22 -0.00056 -0.00072 0.00039
I23 -0.00004 0.00013 0.00006
I24 -0.00074 0.00067 0.00158

Ag2 moved by 0.01500 0.00000 -0.00001; energy -279869.439505
Zn1 0.00093 0.00057 -0.00041
Zn2 0.00151 0.00131 -0.00077
Zn3 -0.00047 0.00081 0.00033
Zn4 -0.00033 -0.00076 -0.00072
Zn5 -0.00147 -0.00216 0.00087
Zn6 0.00084 -0.00156 -0.00402
Cu1 -0.00085 0.00145 0.00101
Cu2 0.00071 -0.00056 -0.00026
Cu3 -0.00007 0.00034 0.00056
Cu4 0.00048 0.00005 0.00054
Cu5 0.00063 0.00028 -0.00039
Cu6 0.00120 -0.00034 0.00185
Ag1 0.00002 0.00007 0.00019
Ag2 -0.03699 0.00284 -0.00275
Ag3 0.00006 0.00034 -0.00003
Ag4 0.00019 0.00121 -0.00045
Ag5 0.00056 -0.00043 -0.00081
Na1 0.00051 0.00035 -0.00027
I1 -0.00042 -0.00076 -0.00022
I2 -0.00011 0.00047 0.00037
I3 0.01330 -0.00222 0.01623
I4 -0.00099 0.00047 -0.00047
I5 -0.00148 -0.00026 0.00116
I6 0.02416 0.00997 -0.00527
I7 -0.00008 -0.00063 0.00053
I8 -0.00025 0.00005 0.00017
I9 -0.00011 -0.00011 -0.00015
I10 0.00112 -0.00040 -0.00003
I11 -0.00065 -0.00012 0.00076
I12 0.00060 0.00041 0.00035
I13 0.00098 -0.00077 0.00004
I14 -0.00004 -0.00097 -0.00072
I15 -0.00060 -0.00020 -0.00041
I16 -0.00091 -0.00030 -0.00026
I17 0.00000 0.00033 -0.00067
I18 0.00017 0.00012 -0.00018
I19 -0.00080 -0.00004 -0.00032
I20 -0.00032 -0.00006 0.00024
I21 0.00135 -0.00589 -0.00843
I22 -0.00048 -0.00033 0.00036
I23 0.00013 -0.00002 0.00040
I24 -0.00207 -0.00253 0.00206

Ag2 moved by -0.01500 0.00000 0.00001; energy -279869.439498
Zn1 0.00100 -0.00077 -0.00001
Zn2 -0.00232 0.00097 -0.00052
Zn3 -0.00003 -0.00008 -0.00028
Zn4 0.00021 0.00043 -0.00117
Zn5 -0.00010 0.00454 -0.00032
Zn6 -0.00153 0.00398 0.00484
Cu1 0.00054 -0.00043 -0.00145
Cu2 0.00036 -0.00031 0.00035
Cu3 0.00001 0.00019 0.00068
Cu4 0.00015 0.00049 -0.00003
Cu5 0.00039 0.00068 0.00026
Cu6 -0.00172 0.00015 -0.00200
Ag1 -0.00049 -0.00020 0.00066
Ag2 0.03846 -0.00213 0.00019
Ag3 -0.00056 0.00039 0.00012
Ag4 0.00062 0.00104 -0.00048
Ag5 0.00105 0.00126 -0.00115
Na1 -0.00051 0.00007 -0.00024
I1 -0.00026 -0.00021 0.00039
I2 0.00010 0.00079 0.00020
I3 -0.01192 0.00104 -0.01493
I4 -0.00014 -0.00077 0.00053
I5 0.00026 -0.00065 -0.00087
I6 -0.02527 -0.01199 0.00490
I7 -0.00013 0.00036 0.00010
I8 -0.00057 0.00010 -0.00031
I9 -0.00065 -0.00087 0.00008
I10 0.00128 -0.00147 -0.00004
I11 0.00011 -0.00158 -0.00014
I12 -0.00045 0.00037 -0.00081
I13 0.00080 -0.00081 0.00004
I14 0.00007 -0.00027 0.00039
I15 -0.00029 0.00026 -0.00070
I16 0.00169 -0.00029 0.00104
I17 0.00024 -0.00043 0.00015
I18 -0.00007 0.00012 -0.00017
I19 -0.00009 0.00016 0.00048
I20 -0.00042 0.00007 0.00056
I21 -0.00018 0.00346 0.00948
I22 -0.00008 -0.00050 0.00004
I23 0.00006 -0.00067 0.00031
I24 0.00039 0.00349 -0.00015

Ag2 moved by -0.00428 0.01438 -0.00001; energy -279869.439498
Zn1 0.00113 -0.00010 0.00025
Zn2 -0.00347 -0.00029 -0.00005
Zn3 0.00055 0.00038 -0.00008
Zn4 -0.00306 0.00001 -0.00570
Zn5 -0.00115 0.00301 0.00001
Zn6 -0.00082 0.00067 0.00044
Cu1 0.00025 -0.00011 -0.00089
Cu2 0.00048 -0.00017 0.00037
Cu3 0.00007 0.00029 0.00046
Cu4 0.00012 0.00033 0.00040
Cu5 0.00022 0.00052 -0.00037
Cu6 -0.00046 -0.00032 0.00015
Ag1 -0.00040 0.00003 0.00033
Ag2 0.01294 -0.03616 0.00036
Ag3 -0.00031 0.00066 0.00006
Ag4 0.00287 0.00157 -0.00110
Ag5 0.00075 0.00200 -0.00127
Na1 -0.00012 0.00064 -0.00020
I1 -0.00024 -0.00058 -0.00002
I2 -0.00045 0.00038 -0.00010
I3 -0.00696 -0.00009 -0.00871
I4 -0.00046 -0.00034 0.00012
I5 -0.00058 -0.00031 0.00028
I6 0.00092 -0.00195 0.00003
I7 -0.00012 -0.00007 0.00035
I8 -0.00054 0.00000 -0.00027
I9 -0.00049 -0.00081 0.00013
I10 0.00163 -0.00169 -0.00030
I11 -0.00020 -0.00098 0.00001
I12 -0.00009 0.00051 -0.00012
I13 0.00015 -0.00118 0.00027
I14 -0.00006 -0.00036 0.00033
I15 -0.00049 0.00070 -0.00041
I16 0.00092 -0.00019 0.00030
I17 0.00101 0.00003 -0.00006
I18 0.00013 0.00022 0.00071
I19 -0.00056 -0.00009 -0.00003
I20 -0.00056 -0.00031 0.00047
I21 -0.00196 0.00597 0.01528
I22 0.00035 -0.00056 -0.00032
I23 0.00068 -0.00137 0.00127
I24 -0.00163 0.03014 -0.00235

Ag2 moved by 0.00428 -0.01438 0.00001; energy -279869.439512
Zn1 0.00080 -0.00010 -0.00067
Zn2 0.00267 0.00258 -0.00123
Zn3 -0.00105 0.00035 0.00013
Zn4 0.00294 -0.00033 0.00382
Zn5 -0.00041 -0.00064 0.00055
Zn6 0.00014 0.00177 0.00040
Cu1 -0.00057 0.00113 0.00045
Cu2 0.00060 -0.00069 -0.00027
Cu3 -0.00013 0.00024 0.00078
Cu4 0.00052 0.00022 0.00011
Cu5 0.00080 0.00045 0.00024
Cu6 -0.00005 0.00014 -0.00031
Ag1 -0.00006 -0.00017 0.00052
Ag2 -0.01335 0.03375 -0.00065
Ag3 -0.00019 0.00006 0.00003
Ag4 -0.00206 0.00068 0.00017
Ag5 0.00086 -0.00116 -0.00069
Na1 0.00012 -0.00023 -0.00032
I1 -0.00043 -0.00039 0.00019
I2 0.00044 0.00089 0.00067
I3 0.00796 -0.00088 0.00936
I4 -0.00068 0.00003 -0.00005
I5 -0.00064 -0.00060 0.00001
I6 0.00008 0.00067 -0.00096
I7 -0.00009 -0.00020 0.00029
I8 -0.00028 0.00016 0.00013
I9 -0.00027 -0.00018 -0.00020
I10 0.00077 -0.00017 0.00024
I11 -0.00033 -0.00072 0.00061
I12 0.00023 0.00027 -0.00035
I13 0.00164 -0.00039 -0.00019
I14 0.00009 -0.00089 -0.00066
I15 -0.00040 -0.00064 -0.00070
I16 -0.00013 -0.00040 0.00049
I17 -0.00077 -0.00014 -0.00046
I18 -0.00003 0.00001 -0.00107
I19 -0.00033 0.00021 0.00019
I20 -0.00018 0.00032 0.00034
I21 0.00335 -0.00858 -0.01473
I22 -0.00091 -0.00027 0.00072
I23 -0.00049 0.00068 -0.00057
I24 -0.00019 -0.02682 0.00366

Ag2 moved by -0.00399 -0.00541 0.01341; energy -279869.439502
Zn1 0.00143 -0.00047 -0.00013
Zn2 -0.00389 0.00016 -0.00023
Zn3 -0.00075 0.00052 0.00040
Zn4 0.00175 -0.00025 0.00135
Zn5 -0.00074 -0.00231 0.00072
Zn6 -0.00095 0.00301 0.00252
Cu1 -0.00057 0.00138 0.00086
Cu2 0.00051 -0.00072 0.00035
Cu3 -0.00015 0.00003 0.00107
Cu4 0.00002 -0.00002 0.00045
Cu5 0.00078 0.00075 0.00041
Cu6 -0.00110 0.00022 -0.00143
Ag1 0.00009 -0.00028 0.00082
Ag2 0.00768 0.01219 -0.03433
Ag3 -0.00031 0.00034 -0.00006
Ag4 -0.00094 0.00077 -0.00023
Ag5 0.00109 0.00198 -0.00163
Na1 -0.00024 -0.00010 -0.00051
I1 -0.00037 -0.00055 -0.00007
I2 0.00009 0.00076 0.00046
I3 0.01371 -0.00170 0.01261
I4 -0.00073 0.00040 -0.00034
I5 -0.00043 -0.00064 -0.00034
I6 -0.01479 -0.00614 0.00150
I7 -0.00018 0.00009 0.00015
I8 -0.00065 0.00024 -0.00031
I9 -0.00019 0.00006 -0.00040
I10 0.00093 -0.00036 0.00095
I11 -0.00009 -0.00137 0.00019
I12 0.00020 0.00030 -0.00087
I13 0.00128 -0.00063 -0.00014
I14 0.00015 -0.00095 -0.00064
I15 -0.00003 0.00030 -0.00099
I16 0.00164 -0.00035 0.00118
I17 -0.00042 -0.00031 -0.00011
I18 -0.00013 0.00003 -0.00104
I19 -0.00027 0.00020 0.00011
I20 -0.00057 -0.00020 0.00033
I21 -0.00366 0.00976 0.01657
I22 0.00040 -0.00046 -0.00042
I23 -0.00020 -0.00054 -0.00015
I24 0.00059 -0.01516 0.00138

Ag2 moved by 0.00399 0.00541 -0.01341; energy -279869.439517
Zn1 0.00050 0.00028 -0.00029
Zn2 0.00307 0.00213 -0.00107
Zn3 0.00025 0.00021 -0.00035
Zn4 -0.00187 -0.00007 -0.00324
Zn5 -0.00083 0.00469 -0.00016
Zn6 0.00026 -0.00058 -0.00169
Cu1 0.00026 -0.00037 -0.00130
Cu2 0.00057 -0.00015 -0.00025
Cu3 0.00009 0.00050 0.00018
Cu4 0.00061 0.00056 0.00006
Cu5 0.00025 0.00021 -0.00054
Cu6 0.00058 -0.00041 0.00128
Ag1 -0.00055 0.00014 0.00002
Ag2 -0.00793 -0.01233 0.03315
Ag3 -0.00019 0.00039 0.00015
Ag4 0.00175 0.00148 -0.00070
Ag5 0.00052 -0.00114 -0.00033
Na1 0.00024 0.00051 0.00000
I1 -0.00031 -0.00042 0.00024
I2 -0.00010 0.00050 0.00010
I3 -0.01213 0.00059 -0.01165
I4 -0.00041 -0.00070 0.00041
I5 -0.00079 -0.00027 0.00064
I6 0.01501 0.00473 -0.00243
I7 -0.00003 -0.00037 0.00048
I8 -0.00017 -0.00008 0.00018
I9 -0.00056 -0.00104 0.00032
I10 0.00147 -0.00151 -0.00101
I11 -0.00045 -0.00033 0.00043
I12 -0.00005 0.00048 0.00040
I13 0.00050 -0.00094 0.00022
I14 -0.00012 -0.00030 0.00031
I15 -0.00087 -0.00024 -0.00012
I16 -0.00084 -0.00025 -0.00039
I17 0.00066 0.00021 -0.00041
I18 0.00023 0.00021 0.00069
I19 -0.00062 -0.00009 0.00005
I20 -0.00017 0.00021 0.00048
I21 0.00520 -0.01281 -0.01605
I22 -0.00096 -0.00037 0.00082
I23 0.00039 -0.00015 0.00086
I24 -0.00247 0.01690 0.00055

Ag3 moved by 0.01500 0.00000 -0.00001; energy -279869.439529
Zn1 0.00215 -0.00304 -0.00447
Zn2 -0.00061 0.00159 -0.00029
Zn3 -0.00038 -0.00026 0.00021
Zn4 0.00168 -0.00007 -0.00128
Zn5 -0.00086 0.00196 0.00015
Zn6 -0.00089 -0.00227 0.00091
Cu1 0.00006 0.00062 -0.00041
Cu2 -0.00019 0.00060 0.00128
Cu3 0.00007 0.00008 0.00085
Cu4 0.00047 0.00006 -0.00005
Cu5 0.00047 0.00054 -0.00015
Cu6 -0.00045 -0.00086 0.00016
Ag1 -0.00003 -0.00022 0.00006
Ag2 0.00028 -0.00015 -0.00064
Ag3 -0.03361 0.00116 0.00084
Ag4 0.00191 0.00090 0.00148
Ag5 0.00050 0.00049 -0.00097
Na1 0.00023 0.00006 -0.00023
I1 -0.00130 -0.00028 0.00108
I2 0.02108 0.01186 -0.00665
I3 0.00049 -0.00099 0.00038
I4 -0.00043 -0.00023 0.00025
I5 -0.00022 -0.00004 -0.00001
I6 0.00028 -0.00012 -0.00040
I7 -0.00045 0.00076 0.00080
I8 0.00005 0.00012 0.00054
I9 -0.00047 -0.00079 -0.00032
I10 0.00115 -0.00113 0.00002
I11 0.01089 -0.00143 0.01473
I12 -0.00031 0.00095 -0.00068
I13 0.00084 -0.00043 -0.00034
I14 0.00009 -0.00059 -0.00021
I15 -0.00070 -0.00008 -0.00095
I16 0.00045 -0.00035 0.00015
I17 0.00109 -0.00475 -0.00852
I18 -0.00007 0.00018 0.00001
I19 -0.00040 0.00042 0.00010
I20 -0.00135 -0.00222 0.00142
I21 0.00075 -0.00116 0.00058
I22 -0.00038 -0.00079 -0.00045
I23 -0.00002 -0.00060 0.00052
I24 -0.00186 0.00052 0.00052

Ag3 moved by -0.01500 0.00000 0.00001; energy -279869.439530
Zn1 -0.00023 0.00283 0.00403
Zn2 -0.00020 0.00071 -0.00099
Zn3 -0.00013 0.00099 -0.00017
Zn4 -0.00179 -0.00026 -0.00062
Zn5 -0.00071 0.00042 0.00040
Zn6 0.00021 0.00471 -0.00009
Cu1 -0.00038 0.00040 -0.00004
Cu2 0.00126 -0.00146 -0.00119
Cu3 -0.00013 0.00045 0.00040
Cu4 0.00017 0.00048 0.00055
Cu5 0.00056 0.00043 0.00002
Cu6 -0.00006 0.00067 -0.00031
Ag1 -0.00043 0.00009 0.00079
Ag2 -0.00034 -0.00021 -0.00071
Ag3 0.03439 0.00056 -0.00212
Ag4 -0.00110 0.00135 -0.00241
Ag5 0.00111 0.00035 -0.00099
Na1 -0.00024 0.00036 -0.00028
I1 0.00062 -0.00069 -0.00091
I2 -0.02275 -0.01131 0.00793
I3 0.00047 -0.00005 0.00013
I4 -0.00071 -0.00007 -0.00019
I5 -0.00099 -0.00087 0.00030
I6 0.00054 -0.00117 -0.00050
I7 0.00024 -0.00102 -0.00016
I8 -0.00087 0.00004 -0.00066
I9 -0.00029 -0.00019 0.00024
I10 0.00125 -0.00073 -0.00008
I11 -0.01105 -0.00037 -0.01338
I12 0.00046 -0.00017 0.00021
I13 0.00094 -0.00114 0.00042
I14 -0.00006 -0.00065 -0.00012
I15 -0.00019 0.00013 -0.00017
I16 0.00035 -0.00025 0.00063
I17 -0.00093 0.00463 0.00791
I18 0.00017 0.00006 -0.00036
I19 -0.00048 -0.00030 0.00007
I20 0.00068 0.00205 -0.00058
I21 0.00049 -0.00127 0.00058
I22 -0.00018 -0.00004 0.00085
I23 0.00022 -0.00010 0.00018
I24 0.00010 0.00062 0.00135

Ag3 moved by -0.00428 0.01438 -0.00001; energy -279869.439518
Zn1 0.00056 -0.00078 -0.00035
Zn2 0.00042 0.00113 -0.00070
Zn3 -0.00330 0.00079 -0.00475
Zn4 -0.00319 -0.00160 -0.00045
Zn5 -0.00063 0.00118 0.00076
Zn6 -0.00074 0.00275 0.00009
Cu1 -0.00032 0.00060 -0.00032
Cu2 0.00093 -0.00100 -0.00051
Cu3 -0.00020 0.00030 0.00081
Cu4 0.00007 0.00027 -0.00003
Cu5 0.00062 0.00051 -0.00023
Cu6 -0.00033 0.00145 -0.00036
Ag1 -0.00031 0.00020 0.00076
Ag2 -0.00014 0.00011 -0.00060
Ag3 0.00958 -0.03499 0.00099
Ag4 0.00024 0.00081 -0.00028
Ag5 0.00327 0.00086 -0.00151
Na1 -0.00016 0.00047 -0.00022
I1 -0.00039 -0.00034 0.00023
I2 0.00222 0.00019 0.00042
I3 0.00052 -0.00043 0.00033
I4 -0.00071 -0.00021 -0.00019
I5 -0.00077 -0.00072 0.00030
I6 0.00070 -0.00121 -0.00061
I7 0.00003 -0.00019 -0.00002
I8 -0.00051 0.00020 -0.00004
I9 -0.00029 -0.00059 -0.00017
I10 0.00076 -0.00115 -0.00049
I11 -0.00633 -0.00109 -0.00701
I12 0.00019 0.00027 -0.00015
I13 0.00170 -0.00069 0.00030
I14 0.00013 -0.00058 0.00065
I15 -0.00056 -0.00008 -0.00067
I16 0.00018 -0.00056 0.00040
I17 -0.00237 0.00759 0.01391
I18 0.00063 0.00005 -0.00067
I19 0.00015 -0.00116 0.00105
I20 -0.00101 0.02845 -0.00357
I21 -0.00008 -0.00160 0.00074
I22 -0.00033 -0.00018 0.00066
I23 0.00002 0.00034 0.00052
I24 -0.00027 0.00061 0.00097

Ag3 moved by 0.00428 -0.01438 0.00001; energy -279869.439514
Zn1 0.00137 0.00058 -0.00007
Zn2 -0.00124 0.00116 -0.00058
Zn3 0.00280 -0.00006 0.00481
Zn4 0.00307 0.00127 -0.00143
Zn5 -0.00094 0.00120 -0.00020
Zn6 0.00007 -0.00033 0.00075
Cu1 0.00001 0.00041 -0.00012
Cu2 0.00014 0.00014 0.00060
Cu3 0.00014 0.00023 0.00044
Cu4 0.00057 0.00027 0.00054
Cu5 0.00040 0.00045 0.00011
Cu6 -0.00018 -0.00164 0.00020
Ag1 -0.00015 -0.00033 0.00009
Ag2 0.00008 -0.00046 -0.00075
Ag3 -0.01039 0.03378 0.00036
Ag4 0.00057 0.00144 -0.00065
Ag5 -0.00166 -0.00001 -0.00046
Na1 0.00016 -0.00006 -0.00030
I1 -0.00028 -0.00063 -0.00007
I2 -0.00206 0.00111 0.00010
I3 0.00044 -0.00061 0.00018
I4 -0.00042 -0.00009 0.00026
I5 -0.00045 -0.00020 -0.00001
I6 0.00012 -0.00009 -0.00029
I7 -0.00024 -0.00008 0.00066
I8 -0.00031 -0.00004 -0.00009
I9 -0.00047 -0.00040 0.00009
I10 0.00163 -0.00071 0.00042
I11 0.00578 -0.00055 0.00768
I12 -0.00004 0.00051 -0.00031
I13 0.00007 -0.00089 -0.00022
I14 -0.00010 -0.00067 -0.00099
I15 -0.00033 0.00013 -0.00045
I16 0.00061 -0.00005 0.00038
I17 0.00279 -0.00794 -0.01509
I18 -0.00053 0.00018 0.00031
I19 -0.00103 0.00128 -0.00090
I20 0.00022 -0.02633 0.00374
I21 0.00132 -0.00082 0.00041
I22 -0.00023 -0.00065 -0.00027
I23 0.00017 -0.00104 0.00018
I24 -0.00149 0.00053 0.00091

Ag3 moved by -0.00399 -0.00541 0.01341; energy -279869.439481
Zn1 0.00024 0.00195 0.00223
Zn2 -0.00088 0.00138 -0.00024
Zn3 0.00157 0.00036 0.00253
Zn4 -0.00339 -0.00098 -0.00063
Zn5 -0.00032 0.00075 0.00036
Zn6 -0.00008 -0.00208 0.00065
Cu1 0.00012 0.00033 0.00014
Cu2 0.00016 0.00037 0.00105
Cu3 -0.00028 -0.00002 0.00088
Cu4 0.00058 0.00059 0.00076
Cu5 0.00040 0.00025 0.00039
Cu6 0.00006 0.00140 -0.00074
Ag1 -0.00029 -0.00036 0.00082
Ag2 -0.00017 -0.00030 -0.00084
Ag3 0.01006 0.01394 -0.03660
Ag4 -0.00060 0.00147 -0.00194
Ag5 -0.00062 0.00006 -0.00081
Na1 -0.00001 0.00024 -0.00045
I1 0.00002 -0.00069 -0.00051
I2 -0.01823 -0.00704 0.00474
I3 0.00039 -0.00033 0.00011
I4 -0.00079 0.00004 -0.00021
I5 -0.00038 0.00013 -0.00023
I6 0.00025 -0.00024 0.00037
I7 0.00004 -0.00082 0.00025
I8 -0.00033 0.00000 -0.00083
I9 -0.00041 -0.00054 -0.00019
I10 0.00132 -0.00084 0.00020
I11 0.01319 -0.00121 0.01324
I12 -0.00006 0.00087 -0.00056
I13 0.00027 -0.00109 0.00016
I14 -0.00015 -0.00074 -0.00102
I15 -0.00028 0.00018 -0.00048
I16 0.00016 -0.00056 0.00036
I17 -0.00398 0.01115 0.01532
I18 0.00062 0.00011 -0.00079
I19 -0.00078 -0.00022 -0.00043
I20 0.00112 -0.01618 0.00134
I21 0.00097 -0.00105 0.00043
I22 -0.00014 -0.00075 -0.00027
I23 0.00053 -0.00007 -0.00012
I24 0.00008 0.00056 0.00157

Ag3 moved by 0.00399 0.00541 -0.01341; energy -279869.439483
Zn1 0.00168 -0.00215 -0.00265
Zn2 0.00006 0.00092 -0.00104
Zn3 -0.00207 0.00038 -0.00249
Zn4 0.00327 0.00064 -0.00127
Zn5 -0.00124 0.00163 0.00019
Zn6 -0.00060 0.00452 0.00018
Cu1 -0.00044 0.00069 -0.00058
Cu2 0.00091 -0.00124 -0.00095
Cu3 0.00022 0.00054 0.00037
Cu4 0.00006 -0.00005 -0.00025
Cu5 0.00062 0.00071 -0.00052
Cu6 -0.00058 -0.00159 0.00059
Ag1 -0.00017 0.00022 0.00003
Ag2 0.00012 -0.00005 -0.00051
Ag3 -0.01042 -0.01299 0.03670
Ag4 0.00141 0.00078 0.00102
Ag5 0.00224 0.00078 -0.00116
Na1 0.00000 0.00017 -0.00006
I1 -0.00070 -0.00028 0.00067
I2 0.01733 0.00807 -0.00408
I3 0.00057 -0.00071 0.00039
I4 -0.00035 -0.00035 0.00027
I5 -0.00084 -0.00104 0.00052
I6 0.00057 -0.00105 -0.00127
I7 -0.00026 0.00055 0.00039
I8 -0.00049 0.00015 0.00070
I9 -0.00034 -0.00044 0.00012
I10 0.00107 -0.00102 -0.00027
I11 -0.01312 -0.00052 -0.01218
I12 0.00020 -0.00009 0.00010
I13 0.00151 -0.00048 -0.00008
I14 0.00018 -0.00050 0.00070
I15 -0.00061 -0.00012 -0.00064
I16 0.00063 -0.00004 0.00042
I17 0.00447 -0.01187 -0.01642
I18 -0.00052 0.00012 0.00043
I19 -0.00010 0.00034 0.00059
I20 -0.00198 0.01685 -0.00051
I21 0.00027 -0.00137 0.00073
I22 -0.00041 -0.00008 0.00067
I23 -0.00034 -0.00062 0.00083
I24 -0.00184 0.00058 0.00031

Ag4 moved by 0.01500 0.00000 -0.00001; energy -279869.439521
Zn1 -0.00037 0.00211 0.00200
Zn2 -0.00080 -0.00032 0.00014
Zn3 -0.00033 0.00104 -0.00026
Zn4 0.00304 -0.00044 0.00360
Zn5 -0.00036 0.00117 -0.00033
Zn6 0.00000 0.00123 -0.00015
Cu1 -0.00014 0.00046 -0.00034
Cu2 0.00061 -0.00068 -0.00026
Cu3 -0.00084 0.00047 0.00013
Cu4 0.00045 0.00026 0.00025
Cu5 0.00081 0.00040 0.00031
Cu6 0.00002 0.00006 0.00002
Ag1 -0.00015 -0.00016 0.00075
Ag2 -0.00025 0.00233 -0.00123
Ag3 0.00125 0.00064 -0.00052
Ag4 -0.03521 0.00616 0.00165
Ag5 0.00111 0.00041 -0.00107
Na1 -0.00025 0.00001 -0.00013
I1 -0.00006 -0.00050 -0.00011
I2 0.00876 -0.00585 0.01469
I3 0.00039 -0.00077 0.00054
I4 -0.00051 -0.00020 0.00012
I5 -0.00087 -0.00029 0.00002
I6 -0.00015 -0.00097 -0.00014
I7 0.00003 -0.00063 -0.00003
I8 -0.00085 -0.00005 -0.00077
I9 -0.00045 -0.00031 0.00059
I10 0.00098 -0.00077 0.00032
I11 -0.00066 -0.00061 0.00059
I12 0.00019 0.00044 -0.00009
I13 -0.00022 -0.00214 0.00060
I14 -0.00014 -0.00064 -0.00003
I15 0.00250 -0.00536 -0.01032
I16 0.00022 0.00001 0.00026
I17 -0.00134 -0.00030 -0.00045
I18 -0.00010 -0.00016 -0.00108
I19 -0.00035 0.00009 0.00013
I20 -0.00065 -0.00017 0.00049
I21 0.00105 -0.00147 0.00024
I22 -0.00020 -0.00018 0.00040
I23 -0.00048 0.00013 -0.00030
I24 0.02430 0.00554 -0.01022

Ag4 moved by -0.01500 0.00000 0.00001; energy -279869.439500
Zn1 0.00231 -0.00231 -0.00244
Zn2 -0.00001 0.00261 -0.00141
Zn3 -0.00017 -0.00030 0.00030
Zn4 -0.00317 0.00011 -0.00546
Zn5 -0.00120 0.00121 0.00089
Zn6 -0.00068 0.00121 0.00097
Cu1 -0.00017 0.00056 -0.00011
Cu2 0.00046 -0.00019 0.00035
Cu3 0.00077 0.00006 0.00111
Cu4 0.00018 0.00028 0.00025
Cu5 0.00021 0.00057 -0.00044
Cu6 -0.00053 -0.00025 -0.00017
Ag1 -0.00031 0.00002 0.00009
Ag2 0.00019 -0.00268 -0.00011
Ag3 -0.00176 0.00009 0.00061
Ag4 0.03788 -0.00301 -0.00387
Ag5 0.00051 0.00043 -0.00090
Na1 0.00024 0.00041 -0.00038
I1 -0.00062 -0.00048 0.00027
I2 -0.00856 0.00694 -0.01351
I3 0.00057 -0.00027 -0.00003
I4 -0.00062 -0.00011 -0.00006
I5 -0.00034 -0.00062 0.00027
I6 0.00096 -0.00033 -0.00076
I7 -0.00024 0.00036 0.00067
I8 0.00003 0.00021 0.00064
I9 -0.00031 -0.00067 -0.00066
I10 0.00141 -0.00109 -0.00039
I11 0.00013 -0.00109 0.00003
I12 -0.00004 0.00035 -0.00037
I13 0.00205 0.00034 -0.00045
I14 0.00017 -0.00060 -0.00030
I15 -0.00346 0.00540 0.00910
I16 0.00057 -0.00061 0.00052
I17 0.00157 0.00019 -0.00008
I18 0.00020 0.00039 0.00072
I19 -0.00053 0.00003 0.00003
I20 -0.00008 0.00019 0.00032
I21 0.00019 -0.00095 0.00091
I22 -0.00036 -0.00064 0.00000
I23 0.00067 -0.00082 0.00100
I24 -0.02811 -0.00490 0.01282

Ag4 moved by -0.00428 0.01438 -0.00001; energy -279869.439520
Zn1 0.00205 -0.00144 -0.00129
Zn2 -0.00072 0.00475 -0.00127
Zn3 0.00516 0.00143 -0.00072
Zn4 -0.00045 -0.00058 -0.00126
Zn5 -0.00104 0.00140 0.00091
Zn6 -0.00051 0.00152 0.00044
Cu1 -0.00021 0.00049 -0.00040
Cu2 0.00035 -0.00034 -0.00021
Cu3 0.00120 -0.00009 0.00175
Cu4 0.00022 0.00049 -0.00004
Cu5 0.00057 0.00071 -0.00038
Cu6 -0.00044 0.00009 0.00006
Ag1 -0.00036 -0.00011 0.00060
Ag2 0.00011 -0.00042 -0.00068
Ag3 -0.00090 -0.00009 0.00035
Ag4 0.01494 -0.03361 0.00814
Ag5 0.00097 0.00074 -0.00105
Na1 -0.00052 0.00136 0.00123
I1 -0.00044 -0.00043 0.00024
I2 -0.00833 0.00395 -0.01086
I3 0.00051 -0.00056 0.00034
I4 -0.00024 -0.00023 -0.00018
I5 -0.00066 -0.00040 0.00021
I6 0.00061 -0.00056 -0.00044
I7 -0.00021 -0.00003 -0.00006
I8 -0.00027 0.00021 0.00051
I9 -0.00032 -0.00087 -0.00064
I10 0.00142 -0.00124 -0.00052
I11 -0.00010 -0.00089 0.00040
I12 0.00008 0.00027 -0.00039
I13 -0.00210 0.02588 -0.01287
I14 -0.00057 -0.00054 0.00044
I15 -0.00660 0.00579 0.01335
I16 0.00083 -0.00119 0.00073
I17 0.00050 0.00000 -0.00035
I18 -0.00030 0.00024 -0.00029
I19 -0.00099 -0.00103 0.00036
I20 -0.00126 0.00004 0.00004
I21 0.00027 -0.00171 0.00083
I22 0.00017 -0.00116 0.00019
I23 0.00028 -0.00033 0.00056
I24 -0.00272 -0.00151 0.00222

Ag4 moved by 0.00428 -0.01438 0.00001; energy -279869.439498
Zn1 -0.00014 0.00124 0.00087
Zn2 -0.00008 -0.00247 -0.00003
Zn3 -0.00568 -0.00070 0.00077
Zn4 0.00033 0.00025 -0.00064
Zn5 -0.00053 0.00098 -0.00035
Zn6 -0.00017 0.00092 0.00039
Cu1 -0.00010 0.00052 -0.00004
Cu2 0.00073 -0.00052 0.00030
Cu3 -0.00126 0.00062 -0.00050
Cu4 0.00042 0.00005 0.00055
Cu5 0.00045 0.00026 0.00026
Cu6 -0.00007 -0.00028 -0.00021
Ag1 -0.00010 -0.00003 0.00025
Ag2 -0.00017 0.00007 -0.00067
Ag3 0.00040 0.00082 -0.00027
Ag4 -0.01470 0.03427 -0.00764
Ag5 0.00065 0.00010 -0.00092
Na1 0.00052 -0.00094 -0.00175
I1 -0.00024 -0.00055 -0.00007
I2 0.00836 -0.00261 0.01159
I3 0.00045 -0.00048 0.00017
I4 -0.00090 -0.00008 0.00024
I5 -0.00055 -0.00052 0.00008
I6 0.00021 -0.00074 -0.00046
I7 0.00000 -0.00024 0.00070
I8 -0.00055 -0.00006 -0.00065
I9 -0.00044 -0.00011 0.00056
I10 0.00097 -0.00062 0.00045
I11 -0.00044 -0.00082 0.00022
I12 0.00006 0.00052 -0.00008
I13 0.00398 -0.02566 0.01204
I14 0.00060 -0.00071 -0.00077
I15 0.00592 -0.00600 -0.01511
I16 -0.00003 0.00058 0.00006
I17 -0.00025 -0.00011 -0.00017
I18 0.00040 -0.00001 -0.00007
I19 0.00011 0.00116 -0.00020
I20 0.00053 -0.00002 0.00077
I21 0.00097 -0.00071 0.00033
I22 -0.00073 0.00033 0.00021
I23 -0.00009 -0.00036 0.00016
I24 0.00115 0.00264 -0.00035

Ag4 moved by -0.00399 -0.00541 0.01341; energy -279869.439374
Zn1 -0.00018 0.00183 0.00247
Zn2 0.00008 0.00379 -0.00230
Zn3 -0.00399 -0.00066 0.00061
Zn4 -0.00121 0.00029 -0.00397
Zn5 -0.00102 0.00068 0.00082
Zn6 0.00031 0.00083 0.00106
Cu1 -0.00026 0.00039 0.00010
Cu2 0.00085 -0.00005 0.00054
Cu3 0.00096 0.00013 0.00162
Cu4 0.00009 0.00046 0.00066
Cu5 0.00014 0.00029 0.00022
Cu6 -0.00037 -0.00035 -0.00024
Ag1 -0.00046 -0.00028 0.00069
Ag2 0.00002 -0.00161 -0.00046
Ag3 0.00117 0.00112 -0.00054
Ag4 0.01077 0.02008 -0.04890
Ag5 0.00069 0.00044 -0.00101
Na1 0.00036 -0.00003 -0.00152
I1 0.00011 -0.00062 -0.00056
I2 0.01580 -0.00608 0.01924
I3 0.00047 -0.00010 -0.00008
I4 -0.00041 0.00000 -0.00028
I5 -0.00060 -0.00021 -0.00012
I6 0.00062 -0.00048 -0.00067
I7 0.00009 -0.00075 0.00030
I8 -0.00057 -0.00005 -0.00087
I9 -0.00033 -0.00050 -0.00058
I10 0.00130 -0.00091 -0.00004
I11 -0.00069 -0.00081 -0.00019
I12 -0.00033 0.00060 -0.00074
I13 0.00354 -0.02333 0.00872
I14 0.00062 -0.00059 -0.00071
I15 -0.00869 0.01108 0.01677
I16 0.00061 -0.00030 0.00086
I17 0.00059 0.00009 0.00007
I18 -0.00019 0.00032 0.00017
I19 -0.00005 0.00078 -0.00019
I20 0.00012 -0.00027 0.00090
I21 0.00017 -0.00140 0.00090
I22 -0.00039 -0.00094 -0.00028
I23 0.00029 -0.00056 0.00057
I24 -0.02002 -0.00230 0.00700

Ag4 moved by 0.00399 0.00541 -0.01341; energy -279869.439401
Zn1 0.00211 -0.00203 -0.00289
Zn2 -0.00090 -0.00149 0.00102
Zn3 0.00348 0.00140 -0.00057
Zn4 0.00109 -0.00062 0.00209
Zn5 -0.00055 0.00170 -0.00026
Zn6 -0.00099 0.00160 -0.00024
Cu1 -0.00005 0.00063 -0.00055
Cu2 0.00022 -0.00082 -0.00045
Cu3 -0.00102 0.00040 -0.00038
Cu4 0.00054 0.00008 -0.00015
Cu5 0.00088 0.00068 -0.00034
Cu6 -0.00014 0.00016 0.00009
Ag1 0.00000 0.00014 0.00016
Ag2 -0.00007 0.00125 -0.00088
Ag3 -0.00167 -0.00040 0.00063
Ag4 -0.01024 -0.01812 0.04800
Ag5 0.00093 0.00040 -0.00095
Na1 -0.00036 0.00045 0.00101
I1 -0.00078 -0.00036 0.00072
I2 -0.01498 0.00718 -0.01787
I3 0.00049 -0.00093 0.00059
I4 -0.00073 -0.00030 0.00034
I5 -0.00061 -0.00070 0.00041
I6 0.00020 -0.00081 -0.00023
I7 -0.00030 0.00048 0.00034
I8 -0.00025 0.00021 0.00074
I9 -0.00043 -0.00049 0.00051
I10 0.00110 -0.00095 -0.00002
I11 0.00016 -0.00089 0.00081
I12 0.00048 0.00018 0.00028
I13 -0.00185 0.02294 -0.00889
I14 -0.00059 -0.00066 0.00038
I15 0.00808 -0.01168 -0.01847
I16 0.00018 -0.00030 -0.00007
I17 -0.00035 -0.00020 -0.00060
I18 0.00029 -0.00010 -0.00053
I19 -0.00083 -0.00066 0.00035
I20 -0.00085 0.00028 -0.00009
I21 0.00107 -0.00102 0.00027
I22 -0.00017 0.00011 0.00067
I23 -0.00010 -0.00013 0.00013
I24 0.01750 0.00337 -0.00511

Ag5 moved by 0.01500 0.00000 -0.00001; energy -279869.439530
Zn1 0.00121 0.00001 -0.00072
Zn2 -0.00038 0.00173 -0.00078
Zn3 0.00266 -0.00022 0.00459
Zn4 -0.00048 -0.00171 -0.00011
Zn5 -0.00220 0.00353 0.00248
Zn6 0.00003 0.00122 -0.00009
Cu1 -0.00005 0.00045 0.00010
Cu2 0.00054 -0.00049 -0.00004
Cu3 0.00011 0.00025 0.00063
Cu4 0.00060 0.00017 0.00061
Cu5 -0.00025 0.00076 -0.00064
Cu6 -0.00003 -0.00007 -0.00020
Ag1 -0.00010 -0.00032 0.00009
Ag2 -0.00027 -0.00030 -0.00048
Ag3 -0.00055 0.00285 -0.00065
Ag4 0.00071 0.00138 -0.00041
Ag5 -0.03440 0.00447 0.00082
Na1 0.00157 0.00031 -0.00053
I1 -0.00053 -0.00045 0.00004
I2 -0.00047 0.00036 0.00064
I3 0.00061 -0.00096 -0.00016
I4 -0.00103 -0.00032 -0.00082
I5 -0.00068 -0.00028 0.00079
I6 0.00034 -0.00052 -0.00018
I7 -0.00051 -0.00001 0.00082
I8 -0.00025 0.00009 0.00014
I9 -0.00009 -0.00052 -0.00027
I10 0.00888 -0.00649 0.01333
I11 -0.00034 -0.00109 0.00061
I12 0.00010 0.00034 -0.00017
I13 -0.00062 -0.00101 -0.00020
I14 -0.00016 -0.00090 -0.00104
I15 -0.00038 0.00000 -0.00054
I16 0.00008 -0.00047 0.00040
I17 0.00054 -0.00032 -0.00054
I18 0.00012 0.00039 0.00007
I19 -0.00099 0.00053 -0.00050
I20 0.02590 0.00506 -0.00984
I21 -0.00062 -0.00219 0.00070
I22 -0.00042 -0.00042 0.00031
I23 0.00281 -0.00571 -0.00903
I24 -0.00100 0.00087 0.00078

Ag5 moved by -0.01500 0.00000 0.00001; energy -279869.439496
Zn1 0.00072 -0.00020 0.00030
Zn2 -0.00044 0.00057 -0.00051
Zn3 -0.00317 0.00094 -0.00452
Zn4 0.00036 0.00137 -0.00176
Zn5 0.00063 -0.00114 -0.00193
Zn6 -0.00070 0.00121 0.00091
Cu1 -0.00026 0.00057 -0.00054
Cu2 0.00053 -0.00038 0.00013
Cu3 -0.00017 0.00027 0.00062
Cu4 0.00004 0.00037 -0.00010
Cu5 0.00127 0.00022 0.00051
Cu6 -0.00048 -0.00012 0.00005
Ag1 -0.00036 0.00018 0.00076
Ag2 0.00021 -0.00005 -0.00087
Ag3 0.00005 -0.00212 0.00073
Ag4 0.00011 0.00087 -0.00052
Ag5 0.03801 -0.00279 -0.00386
Na1 -0.00156 0.00010 0.00002
I1 -0.00014 -0.00053 0.00013
I2 0.00045 0.00090 -0.00008
I3 0.00035 -0.00007 0.00067
I4 -0.00011 0.00001 0.00088
I5 -0.00054 -0.00062 -0.00049
I6 0.00048 -0.00077 -0.00072
I7 0.00030 -0.00026 -0.00018
I8 -0.00057 0.00007 -0.00027
I9 -0.00067 -0.00047 0.00019
I10 -0.00634 0.00452 -0.01291
I11 -0.00019 -0.00061 0.00001
I12 0.00005 0.00044 -0.00030
I13 0.00239 -0.00056 0.00028
I14 0.00019 -0.00035 0.00071
I15 -0.00051 0.00006 -0.00057
I16 0.00071 -0.00013 0.00038
I17 -0.00030 0.00021 0.00001
I18 -0.00002 -0.00015 -0.00042
I19 0.00010 -0.00041 0.00066
I20 -0.02875 -0.00554 0.01128
I21 0.00191 -0.00045 0.00051
I22 -0.00013 -0.00041 0.00009
I23 -0.00267 0.00500 0.00964
I24 -0.00077 0.00028 0.00110

Ag5 moved by -0.00428 0.01438 -0.00001; energy -279869.439493
Zn1 0.00082 0.00014 -0.00014
Zn2 0.00459 0.00191 -0.00199
Zn3 -0.00069 0.00009 -0.00025
Zn4 -0.00044 0.00352 -0.00183
Zn5 0.00039 -0.00042 -0.00081
Zn6 -0.00066 0.00150 0.00112
Cu1 -0.00031 0.00054 0.00002
Cu2 0.00047 -0.00044 -0.00010
Cu3 -0.00013 0.00044 0.00034
Cu4 0.00036 0.00045 -0.00003
Cu5 0.00163 0.00004 0.00111
Cu6 -0.00008 0.00021 -0.00026
Ag1 -0.00040 0.00005 0.00025
Ag2 -0.00077 0.00120 0.00124
Ag3 -0.00010 0.00011 0.00006
Ag4 0.00031 0.00137 -0.00033
Ag5 0.01432 -0.03678 0.00194
Na1 -0.00041 -0.00017 0.00005
I1 -0.00037 -0.00044 0.00014
I2 0.00012 0.00070 0.00025
I3 0.00043 -0.00044 -0.00024
I4 -0.00040 0.00002 0.00072
I5 -0.00050 -0.00079 -0.00057
I6 0.00060 -0.00105 -0.00098
I7 0.00001 -0.00019 0.00037
I8 -0.00042 -0.00001 -0.00024
I9 -0.00047 -0.00040 0.00012
I10 -0.00534 0.00136 -0.00947
I11 -0.00021 -0.00091 0.00036
I12 0.00027 0.00035 -0.00036
I13 0.00122 -0.00077 -0.00007
I14 -0.00026 -0.00053 -0.00036
I15 -0.00099 -0.00101 -0.00017
I16 -0.00046 -0.00042 0.00023
I17 -0.00020 -0.00054 -0.00001
I18 0.00053 -0.00067 -0.00013
I19 -0.00027 0.00007 0.00028
I20 -0.00248 -0.00226 0.00128
I21 -0.00179 0.02785 -0.00991
I22 -0.00078 -0.00033 0.00078
I23 -0.00670 0.00716 0.01622
I24 -0.00043 -0.00047 0.00134

Ag5 moved by 0.00428 -0.01438 0.00001; energy -279869.439495
Zn1 0.00111 -0.00034 -0.00028
Zn2 -0.00541 0.00038 0.00072
Zn3 0.00019 0.00064 0.00029
Zn4 0.00034 -0.00386 -0.00008
Zn5 -0.00198 0.00281 0.00138
Zn6 -0.00002 0.00093 -0.00029
Cu1 -0.00001 0.00047 -0.00047
Cu2 0.00060 -0.00042 0.00019
Cu3 0.00007 0.00009 0.00091
Cu4 0.00028 0.00009 0.00054
Cu5 -0.00061 0.00093 -0.00124
Cu6 -0.00044 -0.00040 0.00010
Ag1 -0.00005 -0.00019 0.00061
Ag2 0.00071 -0.00155 -0.00260
Ag3 -0.00040 0.00062 0.00003
Ag4 0.00050 0.00088 -0.00060
Ag5 -0.01328 0.03589 -0.00250
Na1 0.00041 0.00059 -0.00057
I1 -0.00031 -0.00054 0.00002
I2 -0.00013 0.00056 0.00031
I3 0.00053 -0.00059 0.00075
I4 -0.00074 -0.00032 -0.00067
I5 -0.00072 -0.00012 0.00086
I6 0.00022 -0.00024 0.00008
I7 -0.00022 -0.00008 0.00027
I8 -0.00041 0.00018 0.00011
I9 -0.00028 -0.00058 -0.00020
I10 0.00774 -0.00315 0.00951
I11 -0.00032 -0.00080 0.00026
I12 -0.00012 0.00043 -0.00011
I13 0.00056 -0.00080 0.00015
I14 0.00029 -0.00072 0.00003
I15 0.00010 0.00108 -0.00095
I16 0.00126 -0.00018 0.00056
I17 0.00044 0.00043 -0.00052
I18 -0.00043 0.00090 -0.00023
I19 -0.00061 0.00005 -0.00012
I20 0.00194 0.00225 -0.00049
I21 0.00316 -0.02824 0.01033
I22 0.00023 -0.00050 -0.00039
I23 0.00713 -0.00818 -0.01626
I24 -0.00133 0.00161 0.00054

Ag5 moved by -0.00399 -0.00541 0.01341; energy -279869.439410
Zn1 0.00158 -0.00046 0.00041
Zn2 -0.00351 0.00042 0.00036
Zn3 -0.00138 0.00089 -0.00286
Zn4 0.00050 0.00243 -0.00264
Zn5 -0.00212 0.00361 0.00317
Zn6 -0.00054 0.00054 0.00073
Cu1 -0.00036 0.00027 0.00002
Cu2 0.00041 -0.00058 0.00037
Cu3 -0.00027 0.00045 0.00107
Cu4 0.00001 0.00007 0.00051
Cu5 0.00146 0.00024 0.00098
Cu6 -0.00040 -0.00011 -0.00002
Ag1 0.00014 0.00032 0.00089
Ag2 0.00049 -0.00087 -0.00217
Ag3 -0.00019 -0.00096 0.00027
Ag4 0.00025 0.00085 -0.00062
Ag5 0.01100 0.01537 -0.04503
Na1 0.00078 0.00084 -0.00101
I1 -0.00031 -0.00034 -0.00011
I2 0.00013 0.00074 0.00008
I3 0.00071 -0.00112 0.00037
I4 -0.00082 -0.00032 -0.00094
I5 -0.00052 -0.00043 -0.00036
I6 0.00042 -0.00050 -0.00035
I7 -0.00040 0.00001 -0.00021
I8 -0.00078 0.00025 -0.00058
I9 0.00011 -0.00064 -0.00073
I10 0.01620 -0.00744 0.02008
I11 -0.00035 -0.00038 0.00002
I12 0.00015 0.00054 -0.00044
I13 0.00156 -0.00061 0.00038
I14 -0.00017 -0.00040 0.00007
I15 -0.00012 0.00064 -0.00088
I16 0.00085 -0.00043 0.00069
I17 -0.00026 -0.00022 -0.00002
I18 0.00001 -0.00054 -0.00073
I19 -0.00027 -0.00012 0.00024
I20 -0.01829 -0.00280 0.00537
I21 0.00256 -0.02031 0.00540
I22 0.00027 -0.00038 -0.00032
I23 -0.00778 0.01074 0.01723
I24 -0.00077 0.00074 0.00129

Ag5 moved by 0.00399 0.00541 -0.01341; energy -279869.439448
Zn1 0.00034 0.00026 -0.00083
Zn2 0.00269 0.00188 -0.00165
Zn3 0.00088 -0.00016 0.00291
Zn4 -0.00061 -0.00276 0.00076
Zn5 0.00056 -0.00124 -0.00261
Zn6 -0.00014 0.00189 0.00009
Cu1 0.00004 0.00075 -0.00047
Cu2 0.00066 -0.00029 -0.00028
Cu3 0.00021 0.00008 0.00018
Cu4 0.00063 0.00048 -0.00001
Cu5 -0.00044 0.00073 -0.00111
Cu6 -0.00011 -0.00008 -0.00013
Ag1 -0.00060 -0.00045 -0.00004
Ag2 -0.00055 0.00052 0.00082
Ag3 -0.00031 0.00168 -0.00019
Ag4 0.00056 0.00140 -0.00030
Ag5 -0.00977 -0.01455 0.04277
Na1 -0.00078 -0.00043 0.00049
I1 -0.00036 -0.00064 0.00028
I2 -0.00015 0.00052 0.00048
I3 0.00025 0.00009 0.00014
I4 -0.00032 0.00001 0.00101
I5 -0.00069 -0.00048 0.00064
I6 0.00039 -0.00080 -0.00055
I7 0.00019 -0.00029 0.00085
I8 -0.00004 -0.00009 0.00045
I9 -0.00086 -0.00034 0.00065
I10 -0.01298 0.00543 -0.01920
I11 -0.00019 -0.00132 0.00060
I12 0.00000 0.00024 -0.00003
I13 0.00022 -0.00097 -0.00031
I14 0.00020 -0.00085 -0.00040
I15 -0.00077 -0.00058 -0.00024
I16 -0.00006 -0.00017 0.00009
I17 0.00049 0.00011 -0.00050
I18 0.00009 0.00077 0.00037
I19 -0.00061 0.00024 -0.00009
I20 0.01691 0.00277 -0.00461
I21 -0.00137 0.01875 -0.00429
I22 -0.00083 -0.00045 0.00072
I23 0.00823 -0.01208 -0.01707
I24 -0.00099 0.00040 0.00059

Na1 moved by 0.01500 0.00000 -0.00001; energy -279869.439546
Zn1 0.00055 -0.00272 0.00047
Zn2 -0.00094 0.00036 -0.00045
Zn3 0.00098 0.00006 -0.00087
Zn4 -0.00010 0.00024 -0.00078
Zn5 0.00058 -0.00078 -0.00302
Zn6 -0.00049 0.00179 0.00063
Cu1 0.00002 0.00033 -0.00055
Cu2 0.00067 -0.00034 -0.00005
Cu3 -0.00001 0.00014 0.00045
Cu4 0.00019 0.00038 0.00011
Cu5 0.00061 0.00033 0.00017
Cu6 -0.00063 0.00010 -0.00011
Ag1 -0.00084 0.00067 0.00134
Ag2 0.00049 -0.00015 -0.00077
Ag3 -0.00002 0.00026 0.00007
Ag4 0.00016 0.00051 -0.00038
Ag5 0.00237 0.00045 0.00037
Na1 -0.03165 -0.00012 0.00013
I1 -0.00002 -0.00007 -0.00002
I2 -0.00006 0.00097 0.00037
I3 0.00020 0.00005 0.00054
I4 -0.00007 -0.00012 0.00061
I5 -0.00066 -0.00066 -0.00008
I6 0.00035 -0.00081 -0.00048
I7 0.01090 -0.00313 0.01360
I8 -0.00078 0.00048 -0.00051
I9 -0.00099 -0.00042 0.00063
I10 0.02023 0.00852 -0.00710
I11 -0.00019 -0.00113 0.00028
I12 0.00012 0.00038 -0.00016
I13 0.00148 -0.00375 -0.00576
I14 -0.00001 -0.00053 -0.00003
I15 -0.00035 0.00023 -0.00044
I16 -0.00027 -0.00027 0.00077
I17 0.00022 0.00007 -0.00025
I18 -0.00005 -0.00008 -0.00059
I19 -0.00042 -0.00008 0.00020
I20 -0.00106 0.00000 0.00017
I21 0.00067 -0.00085 0.00035
I22 -0.00021 -0.00039 0.00018
I23 -0.00011 -0.00046 0.00012
I24 -0.00086 0.00057 0.00085

Na1 moved by -0.01500 0.00000 0.00001; energy -279869.439542
Zn1 0.00138 0.00253 -0.00090
Zn2 0.00015 0.00194 -0.00082
Zn3 -0.00150 0.00066 0.00090
Zn4 -0.00002 -0.00057 -0.00111
Zn5 -0.00216 0.00316 0.00359
Zn6 -0.00019 0.00065 0.00021
Cu1 -0.00033 0.00068 0.00011
Cu2 0.00041 -0.00053 0.00014
Cu3 -0.00004 0.00039 0.00080
Cu4 0.00045 0.00016 0.00040
Cu5 0.00041 0.00064 -0.00030
Cu6 0.00011 -0.00029 -0.00004
Ag1 0.00038 -0.00080 -0.00049
Ag2 -0.00054 -0.00020 -0.00057
Ag3 -0.00049 0.00046 0.00002
Ag4 0.00065 0.00175 -0.00055
Ag5 -0.00076 0.00038 -0.00234
Na1 0.03250 0.00129 -0.00163
I1 -0.00065 -0.00090 0.00019
I2 0.00004 0.00029 0.00019
I3 0.00076 -0.00109 -0.00004
I4 -0.00107 -0.00019 -0.00055
I5 -0.00056 -0.00025 0.00037
I6 0.00047 -0.00049 -0.00042
I7 -0.01089 0.00271 -0.01248
I8 -0.00004 -0.00032 0.00038
I9 0.00023 -0.00056 -0.00071
I10 -0.01881 -0.01084 0.00751
I11 -0.00035 -0.00058 0.00034
I12 0.00003 0.00040 -0.00031
I13 0.00025 0.00217 0.00584
I14 0.00004 -0.00071 -0.00030
I15 -0.00055 -0.00017 -0.00068
I16 0.00106 -0.00046 0.00004
I17 0.00002 -0.00017 -0.00027
I18 0.00015 0.00032 0.00024
I19 -0.00046 0.00020 -0.00004
I20 0.00033 0.00002 0.00064
I21 0.00056 -0.00158 0.00082
I22 -0.00035 -0.00044 0.00022
I23 0.00030 -0.00023 0.00059
I24 -0.00090 0.00058 0.00104

Na1 moved by -0.00428 0.01438 -0.00001; energy -279869.439531
Zn1 0.00049 0.00133 -0.00099
Zn2 -0.00277 0.00185 -0.00401
Zn3 -0.00253 -0.00072 0.00071
Zn4 0.00074 -0.00019 -0.00080
Zn5 -0.00136 0.00038 0.00028
Zn6 -0.00013 0.00136 0.00074
Cu1 -0.00021 0.00084 0.00007
Cu2 0.00040 -0.00034 -0.00004
Cu3 -0.00018 0.00020 0.00044
Cu4 0.00043 0.00024 0.00007
Cu5 0.00036 0.00058 0.00018
Cu6 0.00176 0.00020 -0.00046
Ag1 0.00020 -0.00076 -0.00009
Ag2 -0.00004 0.00029 -0.00074
Ag3 -0.00046 0.00061 0.00012
Ag4 0.00029 0.00239 -0.00037
Ag5 0.00047 0.00005 -0.00080
Na1 0.00830 -0.03325 0.00338
I1 -0.00048 -0.00067 0.00018
I2 0.00023 0.00044 0.00027
I3 0.00048 -0.00049 0.00007
I4 -0.00062 -0.00006 0.00008
I5 -0.00054 -0.00048 0.00006
I6 0.00010 -0.00093 -0.00063
I7 -0.00666 0.00114 -0.00711
I8 -0.00027 -0.00008 0.00005
I9 -0.00046 -0.00034 0.00008
I10 0.00399 -0.00070 -0.00059
I11 -0.00021 -0.00082 0.00042
I12 0.00000 0.00033 -0.00037
I13 -0.00138 0.00550 0.01212
I14 0.00041 -0.00076 -0.00055
I15 -0.00006 -0.00085 0.00000
I16 0.00080 0.02466 -0.00503
I17 -0.00060 -0.00045 -0.00014
I18 0.00003 0.00028 0.00015
I19 -0.00049 0.00074 0.00019
I20 -0.00001 0.00005 0.00042
I21 0.00126 -0.00114 0.00064
I22 -0.00022 -0.00027 0.00083
I23 0.00001 -0.00047 0.00027
I24 -0.00110 0.00031 0.00090

Na1 moved by 0.00428 -0.01438 0.00001; energy -279869.439531
Zn1 0.00145 -0.00152 0.00058
Zn2 0.00195 0.00046 0.00272
Zn3 0.00202 0.00144 -0.00066
Zn4 -0.00086 -0.00014 -0.00109
Zn5 -0.00021 0.00198 0.00027
Zn6 -0.00055 0.00108 0.00008
Cu1 -0.00011 0.00017 -0.00052
Cu2 0.00067 -0.00053 0.00013
Cu3 0.00012 0.00033 0.00081
Cu4 0.00021 0.00031 0.00044
Cu5 0.00066 0.00039 -0.00030
Cu6 -0.00226 -0.00038 0.00031
Ag1 -0.00067 0.00062 0.00093
Ag2 -0.00001 -0.00064 -0.00061
Ag3 -0.00004 0.00012 -0.00003
Ag4 0.00053 -0.00014 -0.00057
Ag5 0.00115 0.00078 -0.00116
Na1 -0.00864 0.03235 -0.00318
I1 -0.00020 -0.00031 -0.00002
I2 -0.00026 0.00082 0.00029
I3 0.00048 -0.00054 0.00044
I4 -0.00051 -0.00024 -0.00001
I5 -0.00068 -0.00043 0.00022
I6 0.00072 -0.00037 -0.00028
I7 0.00652 -0.00135 0.00787
I8 -0.00055 0.00023 -0.00018
I9 -0.00029 -0.00064 -0.00016
I10 -0.00149 -0.00109 0.00049
I11 -0.00033 -0.00088 0.00020
I12 0.00014 0.00045 -0.00010
I13 0.00324 -0.00714 -0.01240
I14 -0.00038 -0.00048 0.00022
I15 -0.00084 0.00091 -0.00111
I16 0.00005 -0.02401 0.00540
I17 0.00084 0.00034 -0.00039
I18 0.00007 -0.00004 -0.00050
I19 -0.00040 -0.00062 -0.00003
I20 -0.00073 -0.00004 0.00039
I21 -0.00002 -0.00128 0.00052
I22 -0.00034 -0.00056 -0.00043
I23 0.00018 -0.00023 0.00044
I24 -0.00066 0.00084 0.00099

Na1 moved by -0.00399 -0.00541 0.01341; energy -279869.439487
Zn1 0.00132 -0.00276 0.00050
Zn2 0.00126 0.00060 0.00121
Zn3 -0.00305 0.00015 0.00064
Zn4 -0.00060 0.00006 -0.00084
Zn5 -0.00180 0.00262 0.00225
Zn6 0.00017 0.00085 0.00018
Cu1 -0.00021 0.00030 0.00011
Cu2 0.00082 -0.00058 0.00038
Cu3 0.00016 0.00047 0.00096
Cu4 0.00022 0.00004 0.00076
Cu5 0.00034 0.00030 0.00016
Cu6 -0.00136 -0.00044 0.00007
Ag1 -0.00036 0.00066 0.00142
Ag2 -0.00023 -0.00031 -0.00085
Ag3 -0.00024 0.00035 -0.00017
Ag4 0.00066 0.00230 -0.00119
Ag5 0.00010 0.00076 -0.00230
Na1 0.00961 0.01615 -0.03469
I1 -0.00016 -0.00024 -0.00013
I2 -0.00020 0.00099 0.00094
I3 0.00070 -0.00102 0.00014
I4 -0.00057 -0.00010 -0.00045
I5 -0.00069 -0.00057 0.00006
I6 0.00052 -0.00044 -0.00027
I7 0.01079 -0.00227 0.01046
I8 -0.00057 0.00039 -0.00039
I9 -0.00008 -0.00056 -0.00045
I10 -0.01417 -0.00755 0.00513
I11 -0.00043 -0.00078 0.00026
I12 -0.00001 0.00055 -0.00030
I13 -0.00241 0.00758 0.01373
I14 0.00042 -0.00072 -0.00067
I15 -0.00065 -0.00013 -0.00099
I16 0.00075 -0.01500 0.00263
I17 0.00047 0.00007 -0.00034
I18 0.00011 -0.00009 -0.00055
I19 -0.00025 0.00023 -0.00020
I20 0.00052 -0.00005 0.00092
I21 0.00011 -0.00141 0.00077
I22 -0.00034 -0.00058 -0.00027
I23 0.00025 -0.00024 0.00040
I24 -0.00094 0.00043 0.00099

Na1 moved by 0.00399 0.00541 -0.01341; energy -279869.439496
Zn1 0.00062 0.00256 -0.00092
Zn2 -0.00208 0.00171 -0.00249
Zn3 0.00255 0.00057 -0.00060
Zn4 0.00048 -0.00039 -0.00104
Zn5 0.00022 -0.00025 -0.00170
Zn6 -0.00085 0.00158 0.00065
Cu1 -0.00011 0.00071 -0.00055
Cu2 0.00025 -0.00029 -0.00029
Cu3 -0.00022 0.00006 0.00029
Cu4 0.00042 0.00050 -0.00025
Cu5 0.00068 0.00066 -0.00028
Cu6 0.00085 0.00025 -0.00022
Ag1 -0.00010 -0.00080 -0.00057
Ag2 0.00017 -0.00004 -0.00050
Ag3 -0.00026 0.00038 0.00025
Ag4 0.00015 -0.00005 0.00026
Ag5 0.00151 0.00008 0.00033
Na1 -0.00951 -0.01558 0.03424
I1 -0.00052 -0.00074 0.00030
I2 0.00018 0.00027 -0.00037
I3 0.00027 -0.00002 0.00036
I4 -0.00057 -0.00020 0.00051
I5 -0.00053 -0.00035 0.00023
I6 0.00030 -0.00085 -0.00063
I7 -0.01064 0.00194 -0.00959
I8 -0.00025 -0.00023 0.00026
I9 -0.00067 -0.00042 0.00038
I10 0.01600 0.00553 -0.00511
I11 -0.00011 -0.00093 0.00036
I12 0.00016 0.00024 -0.00017
I13 0.00433 -0.00953 -0.01404
I14 -0.00039 -0.00052 0.00034
I15 -0.00025 0.00019 -0.00012
I16 0.00000 0.01485 -0.00185
I17 -0.00023 -0.00018 -0.00019
I18 -0.00001 0.00032 0.00020
I19 -0.00063 -0.00011 0.00036
I20 -0.00126 0.00007 -0.00011
I21 0.00114 -0.00101 0.00039
I22 -0.00021 -0.00025 0.00067
I23 -0.00005 -0.00045 0.00031
I24 -0.00082 0.00071 0.00089

I1 moved by 0.01500 0.00000 -0.00001; energy -279869.439151
Zn1 0.04985 0.01295 -0.00977
Zn2 -0.00023 0.00219 0.00047
Zn3 -0.00006 0.00007 0.00040
Zn4 -0.00028 -0.00016 -0.00082
Zn5 -0.00126 0.00119 -0.00007
Zn6 -0.00123 0.00162 -0.00055
Cu1 0.00057 -0.00371 0.00019
Cu2 -0.00080 -0.00063 0.00014
Cu3 0.00022 -0.00057 0.00081
Cu4 0.00244 -0.00207 -0.00428
Cu5 0.00031 0.00113 -0.00031
Cu6 -0.00038 0.00001 -0.00002
Ag1 0.00007 -0.00028 -0.00002
Ag2 -0.00010 -0.00010 -0.00070
Ag3 -0.00121 0.00002 0.00003
Ag4 0.00069 0.00111 0.00011
Ag5 0.00061 0.00033 -0.00105
Na1 0.00031 0.00015 0.00002
I1 -0.08472 -0.00685 0.02094
I2 0.00614 -0.00007 -0.00500
I3 0.00071 -0.00190 -0.00053
I4 -0.00047 -0.00218 -0.00061
I5 -0.00036 -0.00052 0.00021
I6 0.00060 -0.00061 -0.00045
I7 0.00219 0.00270 -0.00103
I8 0.00741 0.00107 0.00154
I9 -0.00016 -0.00048 -0.00008
I10 0.00172 -0.00173 0.00093
I11 0.00356 -0.00087 0.00201
I12 0.00448 0.00531 -0.00164
I13 0.00091 -0.00079 -0.00003
I14 0.00112 -0.00249 0.00240
I15 -0.00045 -0.00006 -0.00070
I16 0.00027 -0.00049 0.00015
I17 0.00052 -0.00012 -0.00049
I18 0.00046 0.00039 -0.00033
I19 -0.00005 -0.00014 0.00078
I20 -0.00028 0.00011 0.00024
I21 0.00121 -0.00129 0.00018
I22 0.00632 -0.00231 -0.00467
I23 0.00007 -0.00047 0.00037
I24 -0.00073 0.00056 0.00125

I1 moved by -0.01500 0.00000 0.00001; energy -279869.439178
Zn1 -0.04463 -0.01206 0.00838
Zn2 -0.00059 0.00008 -0.00176
Zn3 -0.00045 0.00066 -0.00035
Zn4 0.00017 -0.00017 -0.00106
Zn5 -0.00031 0.00119 0.00063
Zn6 0.00055 0.00082 0.00138
Cu1 -0.00088 0.00480 -0.00065
Cu2 0.00187 -0.00025 -0.00003
Cu3 -0.00028 0.00111 0.00043
Cu4 -0.00174 0.00277 0.00500
Cu5 0.00072 -0.00016 0.00019
Cu6 -0.00014 -0.00019 -0.00013
Ag1 -0.00054 0.00015 0.00088
Ag2 0.00005 -0.00025 -0.00065
Ag3 0.00071 0.00070 0.00007
Ag4 0.00012 0.00114 -0.00104
Ag5 0.00100 0.00051 -0.00091
Na1 -0.00032 0.00026 -0.00054
I1 0.08071 0.00456 -0.01991
I2 -0.00605 0.00130 0.00545
I3 0.00024 0.00089 0.00103
I4 -0.00066 0.00187 0.00067
I5 -0.00086 -0.00039 0.00007
I6 0.00022 -0.00068 -0.00045
I7 -0.00237 -0.00295 0.00166
I8 -0.00804 -0.00089 -0.00161
I9 -0.00060 -0.00050 0.00000
I10 0.00067 -0.00012 -0.00101
I11 -0.00428 -0.00084 -0.00147
I12 -0.00436 -0.00458 0.00119
I13 0.00087 -0.00078 0.00011
I14 -0.00112 0.00125 -0.00275
I15 -0.00044 0.00012 -0.00041
I16 0.00052 -0.00011 0.00063
I17 -0.00028 0.00001 -0.00003
I18 -0.00035 -0.00017 -0.00002
I19 -0.00084 0.00025 -0.00067
I20 -0.00046 -0.00009 0.00056
I21 0.00002 -0.00113 0.00099
I22 -0.00699 0.00150 0.00516
I23 0.00012 -0.00022 0.00034
I24 -0.00103 0.00059 0.00064

I1 moved by -0.00428 0.01438 -0.00001; energy -279869.439218
Zn1 -0.00182 0.00210 0.00072
Zn2 -0.00053 0.00067 -0.00090
Zn3 -0.00050 0.00119 0.00054
Zn4 -0.00009 -0.00013 -0.00117
Zn5 -0.00059 -0.00013 0.00194
Zn6 -0.00035 0.00092 0.00032
Cu1 -0.00146 0.02745 -0.00608
Cu2 0.00078 -0.00041 0.00002
Cu3 0.00012 -0.00003 0.00065
Cu4 -0.00484 0.01058 0.01420
Cu5 0.00096 0.00040 -0.00007
Cu6 -0.00002 -0.00047 -0.00018
Ag1 -0.00056 -0.00073 0.00008
Ag2 -0.00027 -0.00037 -0.00089
Ag3 0.00022 0.00066 -0.00003
Ag4 0.00032 0.00119 -0.00075
Ag5 0.00090 0.00051 -0.00076
Na1 0.00030 0.00016 0.00003
I1 0.01806 -0.07271 -0.01002
I2 -0.00334 0.00088 0.00358
I3 -0.00055 0.00712 0.00141
I4 -0.00239 0.00854 0.00155
I5 -0.00069 -0.00038 0.00021
I6 0.00052 -0.00036 -0.00019
I7 0.00268 0.00400 -0.00145
I8 -0.00163 -0.00043 -0.00050
I9 -0.00048 -0.00041 -0.00014
I10 -0.00045 0.00158 -0.00201
I11 -0.00089 -0.00082 0.00005
I12 0.00253 0.00456 -0.00190
I13 0.00091 -0.00089 0.00000
I14 -0.00412 0.00484 -0.00699
I15 -0.00039 0.00009 -0.00043
I16 0.00041 -0.00018 0.00037
I17 -0.00008 0.00012 -0.00025
I18 0.00030 0.00040 -0.00012
I19 -0.00016 0.00086 0.00342
I20 -0.00042 -0.00012 0.00038
I21 0.00040 -0.00109 0.00068
I22 -0.00229 0.00054 0.00272
I23 0.00011 -0.00042 0.00040
I24 -0.00061 0.00071 0.00154

I1 moved by 0.00428 -0.01438 0.00001; energy -279869.439218
Zn1 0.00347 -0.00239 -0.00106
Zn2 -0.00029 0.00162 -0.00038
Zn3 -0.00001 -0.00046 -0.00047
Zn4 -0.00003 -0.00020 -0.00070
Zn5 -0.00096 0.00250 -0.00140
Zn6 -0.00034 0.00153 0.00048
Cu1 0.00110 -0.02917 0.00643
Cu2 0.00030 -0.00046 0.00007
Cu3 -0.00018 0.00055 0.00060
Cu4 0.00516 -0.00958 -0.01266
Cu5 0.00007 0.00057 -0.00006
Cu6 -0.00049 0.00029 0.00003
Ag1 0.00009 0.00058 0.00077
Ag2 0.00022 0.00002 -0.00046
Ag3 -0.00072 0.00006 0.00011
Ag4 0.00049 0.00106 -0.00018
Ag5 0.00072 0.00033 -0.00119
Na1 -0.00031 0.00025 -0.00054
I1 -0.01814 0.07415 0.00822
I2 0.00334 0.00039 -0.00306
I3 0.00156 -0.00839 -0.00099
I4 0.00122 -0.00861 -0.00144
I5 -0.00051 -0.00053 0.00007
I6 0.00030 -0.00093 -0.00070
I7 -0.00285 -0.00424 0.00207
I8 0.00081 0.00059 0.00039
I9 -0.00028 -0.00057 0.00005
I10 0.00279 -0.00339 0.00186
I11 0.00036 -0.00090 0.00056
I12 -0.00243 -0.00381 0.00147
I13 0.00088 -0.00069 0.00007
I14 0.00425 -0.00619 0.00683
I15 -0.00050 -0.00003 -0.00067
I16 0.00037 -0.00042 0.00042
I17 0.00032 -0.00022 -0.00028
I18 -0.00020 -0.00017 -0.00023
I19 -0.00071 -0.00075 -0.00326
I20 -0.00032 0.00013 0.00042
I21 0.00085 -0.00132 0.00048
I22 0.00171 -0.00138 -0.00230
I23 0.00008 -0.00028 0.00031
I24 -0.00116 0.00044 0.00035

I1 moved by -0.00399 -0.00541 0.01341; energy -279869.439283
Zn1 -0.02265 -0.00729 0.00552
Zn2 -0.00067 0.00035 -0.00145
Zn3 -0.00003 0.00062 -0.00102
Zn4 -0.00034 0.00000 -0.00123
Zn5 -0.00083 0.00099 0.00013
Zn6 0.00028 0.00111 0.00065
Cu1 -0.00022 -0.01693 0.00429
Cu2 0.00085 -0.00054 0.00016
Cu3 -0.00028 0.00087 0.00048
Cu4 -0.00569 0.00912 0.01408
Cu5 0.00010 0.00036 0.00013
Cu6 0.00037 -0.00051 -0.00057
Ag1 -0.00030 0.00040 0.00097
Ag2 -0.00018 -0.00031 -0.00089
Ag3 0.00082 0.00077 -0.00008
Ag4 0.00016 0.00120 -0.00122
Ag5 0.00081 0.00046 -0.00123
Na1 -0.00032 0.00031 -0.00068
I1 0.04160 0.02624 -0.05240
I2 -0.00632 0.00174 0.00509
I3 0.00028 -0.00042 0.00109
I4 -0.00054 -0.00033 0.00046
I5 -0.00072 -0.00055 0.00015
I6 0.00030 -0.00059 0.00010
I7 -0.00335 -0.00455 0.00178
I8 -0.00067 -0.00002 0.00014
I9 -0.00035 -0.00043 0.00004
I10 0.00251 -0.00257 0.00165
I11 -0.00109 -0.00084 -0.00027
I12 -0.00417 -0.00507 0.00137
I13 0.00076 -0.00082 0.00018
I14 0.00434 -0.00550 0.00563
I15 -0.00039 0.00007 -0.00049
I16 0.00048 -0.00011 0.00063
I17 -0.00012 -0.00013 0.00010
I18 -0.00030 -0.00018 0.00007
I19 0.00133 0.00244 0.00743
I20 -0.00040 -0.00010 0.00063
I21 0.00018 -0.00121 0.00102
I22 -0.00531 0.00158 0.00422
I23 0.00017 -0.00034 0.00041
I24 -0.00010 0.00073 0.00292

I1 moved by 0.00399 0.00541 -0.01341; energy -279869.439276
Zn1 0.02554 0.00726 -0.00589
Zn2 -0.00015 0.00193 0.00017
Zn3 -0.00047 0.00011 0.00108
Zn4 0.00022 -0.00034 -0.00064
Zn5 -0.00075 0.00137 0.00042
Zn6 -0.00096 0.00133 0.00017
Cu1 -0.00004 0.01692 -0.00465
Cu2 0.00022 -0.00033 -0.00007
Cu3 0.00021 -0.00033 0.00076
Cu4 0.00601 -0.00787 -0.01291
Cu5 0.00093 0.00061 -0.00025
Cu6 -0.00087 0.00033 0.00042
Ag1 -0.00015 -0.00054 -0.00013
Ag2 0.00012 -0.00004 -0.00046
Ag3 -0.00133 -0.00006 0.00017
Ag4 0.00065 0.00105 0.00030
Ag5 0.00081 0.00037 -0.00074
Na1 0.00033 0.00010 0.00017
I1 -0.04300 -0.02704 0.05171
I2 0.00643 -0.00052 -0.00462
I3 0.00067 -0.00056 -0.00057
I4 -0.00059 -0.00003 -0.00040
I5 -0.00050 -0.00036 0.00014
I6 0.00052 -0.00070 -0.00100
I7 0.00320 0.00438 -0.00116
I8 -0.00018 0.00017 -0.00029
I9 -0.00040 -0.00055 -0.00012
I10 -0.00016 0.00077 -0.00175
I11 0.00057 -0.00086 0.00089
I12 0.00421 0.00575 -0.00182
I13 0.00102 -0.00075 -0.00011
I14 -0.00422 0.00417 -0.00588
I15 -0.00051 -0.00001 -0.00062
I16 0.00031 -0.00049 0.00015
I17 0.00036 0.00002 -0.00063
I18 0.00040 0.00040 -0.00042
I19 -0.00216 -0.00228 -0.00716
I20 -0.00034 0.00011 0.00017
I21 0.00106 -0.00120 0.00014
I22 0.00464 -0.00239 -0.00377
I23 0.00002 -0.00035 0.00030
I24 -0.00169 0.00041 -0.00111

I2 moved by 0.01500 0.00000 -0.00001; energy -279869.439292
Zn1 0.00696 -0.00876 -0.01058
Zn2 -0.00046 0.00138 -0.00035
Zn3 0.00044 0.00029 0.00071
Zn4 -0.00110 -0.00035 -0.00254
Zn5 -0.00080 0.00052 0.00033
Zn6 -0.00045 0.00232 0.00011
Cu1 -0.00025 0.00001 0.00015
Cu2 0.00039 -0.00086 -0.00035
Cu3 -0.00009 0.00023 0.00067
Cu4 0.00019 0.00097 0.00112
Cu5 0.00059 0.00063 -0.00022
Cu6 -0.00040 0.00010 -0.00003
Ag1 -0.00022 0.00035 0.00055
Ag2 -0.00013 -0.00067 -0.00080
Ag3 0.02250 0.00949 -0.01019
Ag4 0.00899 -0.00488 0.01649
Ag5 0.00035 0.00041 -0.00097
Na1 -0.00005 0.00045 -0.00039
I1 0.00570 -0.00215 -0.00586
I2 -0.06602 0.00751 0.00447
I3 0.00158 0.00211 -0.00069
I4 -0.00063 -0.00014 -0.00009
I5 0.00038 -0.00324 0.00232
I6 0.00044 -0.00072 -0.00049
I7 -0.00053 -0.00180 -0.00056
I8 0.00024 0.00033 0.00226
I9 -0.00018 -0.00025 -0.00006
I10 0.00120 -0.00080 0.00008
I11 0.00675 -0.00095 0.00428
I12 0.00019 0.00039 -0.00016
I13 0.00120 -0.00167 0.00135
I14 -0.00008 -0.00064 -0.00031
I15 0.00003 -0.00042 -0.00011
I16 0.00058 -0.00221 -0.00055
I17 0.00385 0.00029 -0.00190
I18 0.00042 0.00000 -0.00029
I19 -0.00047 0.00014 -0.00015
I20 0.00162 0.00348 -0.00148
I21 0.00086 -0.00098 0.00051
I22 0.00020 -0.00071 -0.00027
I23 0.00016 -0.00039 0.00044
I24 0.00608 0.00119 0.00355

I2 moved by -0.01500 0.00000 0.00001; energy -279869.439300
Zn1 -0.00485 0.00864 0.01022
Zn2 -0.00035 0.00090 -0.00091
Zn3 -0.00094 0.00044 -0.00067
Zn4 0.00098 0.00001 0.00067
Zn5 -0.00077 0.00187 0.00023
Zn6 -0.00023 0.00012 0.00072
Cu1 -0.00007 0.00101 -0.00059
Cu2 0.00068 -0.00001 0.00045
Cu3 0.00002 0.00030 0.00058
Cu4 0.00045 -0.00044 -0.00063
Cu5 0.00044 0.00033 0.00009
Cu6 -0.00011 -0.00029 -0.00013
Ag1 -0.00024 -0.00047 0.00031
Ag2 0.00007 0.00032 -0.00055
Ag3 -0.02133 -0.00802 0.00949
Ag4 -0.00833 0.00734 -0.01815
Ag5 0.00127 0.00043 -0.00100
Na1 0.00005 -0.00003 -0.00013
I1 -0.00648 0.00120 0.00614
I2 0.06434 -0.00723 -0.00259
I3 -0.00063 -0.00320 0.00122
I4 -0.00050 -0.00017 0.00015
I5 -0.00160 0.00228 -0.00200
I6 0.00038 -0.00057 -0.00041
I7 0.00034 0.00149 0.00118
I8 -0.00107 -0.00018 -0.00241
I9 -0.00057 -0.00074 -0.00002
I10 0.00119 -0.00107 -0.00015
I11 -0.00711 -0.00074 -0.00355
I12 -0.00004 0.00039 -0.00031
I13 0.00059 0.00010 -0.00128
I14 0.00010 -0.00061 -0.00002
I15 -0.00092 0.00049 -0.00099
I16 0.00020 0.00160 0.00133
I17 -0.00357 -0.00041 0.00132
I18 -0.00031 0.00023 -0.00006
I19 -0.00041 -0.00003 0.00032
I20 -0.00233 -0.00340 0.00227
I21 0.00037 -0.00144 0.00065
I22 -0.00076 -0.00012 0.00067
I23 0.00004 -0.00030 0.00027
I24 -0.00800 -0.00006 -0.00172

I2 moved by -0.00428 0.01438 -0.00001; energy -279869.439352
Zn1 -0.00998 0.02382 0.02938
Zn2 -0.00047 0.00043 -0.00053
Zn3 -0.00036 0.00031 0.00015
Zn4 0.00058 0.00010 -0.00102
Zn5 -0.00055 0.00083 0.00034
Zn6 -0.00044 0.00059 0.00051
Cu1 -0.00011 0.00066 -0.00021
Cu2 0.00047 -0.00032 0.00018
Cu3 -0.00024 0.00034 0.00039
Cu4 0.00040 0.00004 0.00006
Cu5 0.00047 0.00042 -0.00009
Cu6 -0.00012 -0.00046 -0.00005
Ag1 0.00021 -0.00093 -0.00062
Ag2 -0.00016 -0.00034 -0.00067
Ag3 0.00454 0.00066 -0.00077
Ag4 -0.00828 0.00425 -0.01390
Ag5 0.00068 0.00041 -0.00095
Na1 0.00034 0.00005 0.00023
I1 -0.00274 0.00004 0.00284
I2 0.02592 -0.05313 -0.01968
I3 0.00152 0.00161 -0.00057
I4 -0.00072 -0.00008 0.00008
I5 -0.00265 0.00388 -0.00311
I6 0.00054 -0.00053 -0.00049
I7 -0.00173 0.00952 0.00403
I8 -0.00065 0.00032 0.00068
I9 -0.00034 -0.00028 0.00000
I10 0.00113 -0.00092 -0.00002
I11 -0.00130 -0.00102 -0.00062
I12 -0.00001 0.00039 -0.00021
I13 0.00038 0.00154 -0.00202
I14 0.00003 -0.00061 -0.00013
I15 -0.00070 0.00110 0.00097
I16 -0.00120 0.00577 0.00334
I17 -0.00160 0.00031 0.00124
I18 -0.00024 0.00032 0.00012
I19 -0.00050 0.00019 0.00004
I20 0.00037 0.00229 -0.00057
I21 0.00069 -0.00108 0.00056
I22 -0.00057 -0.00016 0.00038
I23 0.00011 -0.00049 0.00046
I24 -0.00273 0.00016 0.00026

I2 moved by 0.00428 -0.01438 0.00001; energy -279869.439336
Zn1 0.01153 -0.02347 -0.02838
Zn2 -0.00034 0.00185 -0.00074
Zn3 -0.00014 0.00043 -0.00011
Zn4 -0.00071 -0.00043 -0.00087
Zn5 -0.00102 0.00156 0.00022
Zn6 -0.00025 0.00184 0.00032
Cu1 -0.00021 0.00036 -0.00024
Cu2 0.00060 -0.00055 -0.00009
Cu3 0.00018 0.00019 0.00085
Cu4 0.00024 0.00051 0.00045
Cu5 0.00056 0.00054 -0.00004
Cu6 -0.00040 0.00027 -0.00011
Ag1 -0.00066 0.00079 0.00146
Ag2 0.00010 -0.00002 -0.00068
Ag3 -0.00516 -0.00003 0.00093
Ag4 0.00895 -0.00214 0.01273
Ag5 0.00093 0.00043 -0.00102
Na1 -0.00034 0.00037 -0.00074
I1 0.00204 -0.00102 -0.00265
I2 -0.02536 0.05419 0.01892
I3 -0.00059 -0.00269 0.00110
I4 -0.00041 -0.00022 -0.00002
I5 0.00150 -0.00489 0.00352
I6 0.00028 -0.00076 -0.00041
I7 0.00150 -0.00954 -0.00330
I8 -0.00018 -0.00017 -0.00084
I9 -0.00042 -0.00070 -0.00007
I10 0.00127 -0.00094 -0.00004
I11 0.00075 -0.00068 0.00123
I12 0.00016 0.00039 -0.00025
I13 0.00140 -0.00308 0.00208
I14 -0.00001 -0.00064 -0.00020
I15 -0.00019 -0.00103 -0.00206
I16 0.00206 -0.00661 -0.00269
I17 0.00184 -0.00042 -0.00177
I18 0.00035 -0.00009 -0.00047
I19 -0.00038 -0.00008 0.00012
I20 -0.00110 -0.00227 0.00137
I21 0.00055 -0.00134 0.00060
I22 0.00001 -0.00067 0.00002
I23 0.00008 -0.00020 0.00025
I24 0.00097 0.00098 0.00164

I2 moved by -0.00399 -0.00541 0.01341; energy -279869.439279
Zn1 -0.00606 0.01529 0.02072
Zn2 -0.00066 0.00024 -0.00119
Zn3 0.00008 0.00091 -0.00115
Zn4 0.00089 0.00035 -0.00139
Zn5 -0.00086 0.00182 0.00030
Zn6 -0.00064 0.00108 0.00072
Cu1 -0.00005 0.00116 -0.00060
Cu2 -0.00007 -0.00062 0.00015
Cu3 -0.00036 0.00042 0.00030
Cu4 0.00039 -0.00041 -0.00070
Cu5 0.00054 0.00116 -0.00055
Cu6 0.00003 -0.00043 -0.00015
Ag1 -0.00016 0.00017 0.00019
Ag2 0.00014 -0.00027 -0.00056
Ag3 -0.01631 -0.00470 0.00573
Ag4 0.01260 -0.00441 0.01726
Ag5 0.00135 0.00049 -0.00107
Na1 -0.00003 0.00019 0.00029
I1 -0.00644 0.00167 0.00548
I2 0.01787 0.00037 -0.06988
I3 -0.00094 -0.00355 0.00136
I4 -0.00057 -0.00019 0.00012
I5 0.00174 -0.00426 0.00313
I6 0.00046 -0.00061 -0.00057
I7 -0.00036 0.00029 0.00033
I8 0.00157 0.00200 0.00622
I9 -0.00044 -0.00052 0.00044
I10 0.00119 -0.00106 -0.00023
I11 -0.00176 -0.00099 -0.00045
I12 0.00014 0.00033 -0.00024
I13 0.00180 -0.00325 0.00242
I14 -0.00007 -0.00062 0.00015
I15 0.00036 0.00123 0.00323
I16 0.00007 0.00185 0.00119
I17 -0.00281 0.00019 0.00171
I18 -0.00023 0.00001 0.00035
I19 -0.00044 -0.00009 0.00040
I20 -0.00244 -0.00400 0.00219
I21 0.00045 -0.00118 0.00101
I22 -0.00058 -0.00005 0.00100
I23 -0.00005 -0.00056 0.00045
I24 0.00069 0.00054 0.00191

I2 moved by 0.00399 0.00541 -0.01341; energy -279869.439275
Zn1 0.00774 -0.01464 -0.02049
Zn2 -0.00015 0.00205 -0.00008
Zn3 -0.00058 -0.00018 0.00119
Zn4 -0.00102 -0.00069 -0.00051
Zn5 -0.00072 0.00057 0.00026
Zn6 -0.00004 0.00134 0.00011
Cu1 -0.00027 -0.00014 0.00016
Cu2 0.00114 -0.00024 -0.00005
Cu3 0.00030 0.00010 0.00095
Cu4 0.00025 0.00094 0.00120
Cu5 0.00049 -0.00019 0.00043
Cu6 -0.00054 0.00025 -0.00001
Ag1 -0.00030 -0.00030 0.00067
Ag2 -0.00019 -0.00009 -0.00079
Ag3 0.01673 0.00566 -0.00575
Ag4 -0.01263 0.00682 -0.01902
Ag5 0.00027 0.00035 -0.00089
Na1 0.00003 0.00023 -0.00081
I1 0.00564 -0.00260 -0.00524
I2 -0.01774 -0.00028 0.07070
I3 0.00185 0.00242 -0.00083
I4 -0.00057 -0.00011 -0.00006
I5 -0.00288 0.00324 -0.00278
I6 0.00036 -0.00068 -0.00033
I7 0.00016 -0.00062 0.00030
I8 -0.00234 -0.00181 -0.00625
I9 -0.00031 -0.00047 -0.00052
I10 0.00121 -0.00081 0.00017
I11 0.00119 -0.00071 0.00104
I12 0.00001 0.00046 -0.00023
I13 -0.00004 0.00174 -0.00238
I14 0.00010 -0.00063 -0.00048
I15 -0.00126 -0.00121 -0.00443
I16 0.00072 -0.00246 -0.00039
I17 0.00312 -0.00031 -0.00229
I18 0.00034 0.00022 -0.00071
I19 -0.00044 0.00021 -0.00024
I20 0.00174 0.00410 -0.00140
I21 0.00079 -0.00124 0.00015
I22 0.00002 -0.00078 -0.00060
I23 0.00025 -0.00014 0.00025
I24 -0.00241 0.00061 -0.00002

I3 moved by 0.01500 0.00000 -0.00001; energy -279869.439477
Zn1 0.00044 -0.00010 -0.00008
Zn2 -0.00049 0.00111 -0.00079
Zn3 0.00010 0.00011 -0.00040
Zn4 -0.00020 -0.00029 -0.00093
Zn5 0.00167 0.00921 -0.00197
Zn6 -0.00152 0.00148 0.00086
Cu1 0.00367 -0.00657 -0.00981
Cu2 0.00068 -0.00096 0.00023
Cu3 -0.00017 0.00009 0.00104
Cu4 0.00037 0.00089 0.00018
Cu5 0.00020 0.00022 -0.00004
Cu6 -0.00053 0.00002 -0.00059
Ag1 -0.00080 -0.00005 0.00047
Ag2 0.01239 -0.00408 0.01547
Ag3 -0.00024 0.00041 -0.00004
Ag4 0.00032 0.00113 -0.00050
Ag5 0.00094 0.00040 -0.00069
Na1 -0.00028 0.00013 -0.00013
I1 -0.00010 -0.00152 -0.00049
I2 0.00110 0.00208 -0.00038
I3 -0.04149 0.00275 -0.00463
I4 0.00062 -0.00315 0.00265
I5 0.00429 0.00041 0.00077
I6 0.00562 -0.00018 0.00074
I7 0.00004 -0.00009 0.00029
I8 -0.00012 0.00037 -0.00014
I9 0.00200 0.00322 -0.00157
I10 0.00090 -0.00270 -0.00102
I11 -0.00013 -0.00081 0.00023
I12 0.00754 -0.00022 -0.00444
I13 0.00080 -0.00079 0.00014
I14 0.00037 -0.00020 0.00160
I15 -0.00038 0.00003 -0.00056
I16 0.00205 -0.00022 -0.00037
I17 0.00017 0.00000 -0.00022
I18 0.00008 0.00013 -0.00030
I19 -0.00028 -0.00021 0.00030
I20 -0.00031 -0.00002 0.00057
I21 0.00093 -0.00106 0.00197
I22 -0.00034 -0.00044 0.00021
I23 0.00028 -0.00050 0.00023
I24 -0.00020 0.00000 0.00214

I3 moved by -0.01500 0.00000 0.00001; energy -279869.439462
Zn1 0.00149 -0.00010 -0.00035
Zn2 -0.00031 0.00119 -0.00048
Zn3 -0.00061 0.00062 0.00045
Zn4 0.00008 -0.00004 -0.00096
Zn5 -0.00307 -0.00656 0.00244
Zn6 0.00082 0.00095 -0.00001
Cu1 -0.00390 0.00779 0.00960
Cu2 0.00039 0.00010 -0.00014
Cu3 0.00010 0.00044 0.00020
Cu4 0.00027 -0.00034 0.00033
Cu5 0.00083 0.00075 -0.00009
Cu6 0.00001 -0.00021 0.00045
Ag1 0.00034 -0.00008 0.00038
Ag2 -0.01283 0.00394 -0.01770
Ag3 -0.00027 0.00032 0.00013
Ag4 0.00050 0.00112 -0.00042
Ag5 0.00068 0.00043 -0.00128
Na1 0.00028 0.00029 -0.00038
I1 -0.00057 0.00055 0.00064
I2 -0.00110 -0.00078 0.00093
I3 0.04263 -0.00450 0.00581
I4 -0.00177 0.00283 -0.00258
I5 -0.00531 -0.00129 -0.00044
I6 -0.00493 -0.00113 -0.00167
I7 -0.00025 -0.00018 0.00034
I8 -0.00070 -0.00021 0.00001
I9 -0.00278 -0.00424 0.00151
I10 0.00149 0.00084 0.00095
I11 -0.00040 -0.00089 0.00039
I12 -0.00750 0.00102 0.00407
I13 0.00098 -0.00079 -0.00006
I14 -0.00036 -0.00106 -0.00197
I15 -0.00052 0.00003 -0.00055
I16 -0.00122 -0.00038 0.00111
I17 0.00007 -0.00010 -0.00030
I18 0.00003 0.00011 -0.00006
I19 -0.00060 0.00032 -0.00014
I20 -0.00043 0.00003 0.00023
I21 0.00030 -0.00135 -0.00080
I22 -0.00022 -0.00039 0.00019
I23 -0.00009 -0.00019 0.00048
I24 -0.00156 0.00116 -0.00027

I3 moved by -0.00428 0.01438 -0.00001; energy -279869.439126
Zn1 0.00026 -0.00070 -0.00033
Zn2 -0.00051 0.00123 -0.00030
Zn3 0.00003 -0.00041 -0.00034
Zn4 0.00046 0.00026 -0.00004
Zn5 0.00463 0.04303 -0.01063
Zn6 0.00052 0.00061 0.00061
Cu1 -0.00593 0.01127 0.01240
Cu2 0.00057 -0.00104 0.00020
Cu3 -0.00015 0.00084 0.00087
Cu4 0.00066 -0.00096 -0.00045
Cu5 0.00045 0.00032 -0.00001
Cu6 -0.00004 -0.00016 0.00022
Ag1 0.00039 0.00012 0.00037
Ag2 -0.00526 0.00086 -0.00724
Ag3 -0.00071 0.00030 0.00012
Ag4 0.00019 0.00101 -0.00012
Ag5 0.00034 0.00037 -0.00186
Na1 0.00062 0.00042 -0.00059
I1 -0.00176 0.00728 0.00292
I2 0.00225 0.00316 -0.00082
I3 0.01649 -0.08569 0.00380
I4 -0.00317 0.00626 -0.00440
I5 -0.00172 -0.00067 -0.00003
I6 -0.00121 -0.00084 -0.00121
I7 -0.00005 0.00006 0.00036
I8 0.00003 0.00056 -0.00016
I9 0.00148 0.00338 -0.00159
I10 0.00006 0.00664 0.00295
I11 -0.00028 -0.00063 0.00025
I12 -0.00486 0.00064 0.00299
I13 0.00088 -0.00070 0.00003
I14 -0.00023 0.00061 0.00285
I15 -0.00046 -0.00008 -0.00070
I16 -0.00056 -0.00037 0.00084
I17 0.00006 -0.00017 -0.00038
I18 0.00002 -0.00011 -0.00033
I19 -0.00076 0.00071 -0.00033
I20 -0.00011 0.00028 0.00074
I21 0.00016 -0.00121 0.00084
I22 -0.00015 -0.00030 0.00018
I23 -0.00014 0.00002 0.00028
I24 -0.00251 0.00381 -0.00197

I3 moved by 0.00428 -0.01438 0.00001; energy -279869.439134
Zn1 0.00166 0.00050 -0.00011
Zn2 -0.00030 0.00107 -0.00099
Zn3 -0.00054 0.00115 0.00040
Zn4 -0.00057 -0.00059 -0.00183
Zn5 -0.00671 -0.04370 0.01216
Zn6 -0.00120 0.00183 0.00021
Cu1 0.00517 -0.00966 -0.01174
Cu2 0.00050 0.00017 -0.00011
Cu3 0.00009 -0.00031 0.00038
Cu4 -0.00002 0.00151 0.00095
Cu5 0.00058 0.00064 -0.00012
Cu6 -0.00047 -0.00003 -0.00038
Ag1 -0.00085 -0.00026 0.00048
Ag2 0.00508 -0.00130 0.00570
Ag3 0.00020 0.00042 -0.00003
Ag4 0.00061 0.00124 -0.00080
Ag5 0.00128 0.00047 -0.00009
Na1 -0.00063 0.00000 0.00008
I1 0.00104 -0.00803 -0.00269
I2 -0.00220 -0.00184 0.00135
I3 -0.01444 0.08722 -0.00523
I4 0.00208 -0.00666 0.00458
I5 0.00050 -0.00024 0.00031
I6 0.00204 -0.00047 0.00032
I7 -0.00016 -0.00034 0.00028
I8 -0.00086 -0.00039 0.00004
I9 -0.00226 -0.00440 0.00152
I10 0.00236 -0.00873 -0.00311
I11 -0.00025 -0.00107 0.00037
I12 0.00497 0.00012 -0.00343
I13 0.00091 -0.00087 0.00004
I14 0.00025 -0.00188 -0.00322
I15 -0.00043 0.00014 -0.00041
I16 0.00135 -0.00023 -0.00006
I17 0.00018 0.00006 -0.00015
I18 0.00008 0.00034 -0.00002
I19 -0.00012 -0.00060 0.00049
I20 -0.00063 -0.00026 0.00006
I21 0.00107 -0.00119 0.00036
I22 -0.00041 -0.00053 0.00023
I23 0.00033 -0.00071 0.00042
I24 0.00072 -0.00260 0.00380

I3 moved by -0.00399 -0.00541 0.01341; energy -279869.439256
Zn1 0.00154 0.00026 -0.00019
Zn2 0.00058 0.00144 -0.00146
Zn3 0.00061 -0.00013 -0.00038
Zn4 -0.00064 -0.00047 -0.00204
Zn5 -0.00542 -0.03016 0.01138
Zn6 -0.00032 0.00149 0.00135
Cu1 -0.00743 0.01161 0.01534
Cu2 0.00043 0.00025 -0.00020
Cu3 0.00023 0.00029 0.00007
Cu4 0.00025 0.00142 0.00040
Cu5 0.00028 0.00046 -0.00013
Cu6 -0.00003 0.00000 -0.00036
Ag1 -0.00076 -0.00017 0.00051
Ag2 0.01081 -0.00331 0.00989
Ag3 0.00002 0.00047 -0.00002
Ag4 0.00077 0.00132 -0.00077
Ag5 0.00056 -0.00013 -0.00099
Na1 0.00013 0.00007 -0.00025
I1 -0.00060 -0.00210 0.00021
I2 -0.00208 -0.00183 0.00134
I3 0.00616 0.03372 -0.06382
I4 0.00242 -0.00614 0.00410
I5 -0.00041 -0.00044 -0.00009
I6 0.00160 -0.00091 0.00017
I7 -0.00028 -0.00036 0.00026
I8 -0.00070 -0.00036 0.00014
I9 -0.00315 -0.00527 0.00145
I10 0.00117 -0.00023 0.00027
I11 -0.00034 -0.00091 0.00032
I12 -0.00685 0.00140 0.00322
I13 0.00075 -0.00083 0.00007
I14 0.00138 0.00216 0.00721
I15 -0.00045 -0.00005 -0.00038
I16 -0.00088 -0.00037 0.00163
I17 0.00012 0.00000 -0.00016
I18 0.00012 0.00032 0.00003
I19 -0.00036 -0.00040 0.00054
I20 -0.00019 -0.00002 0.00109
I21 0.00045 0.00046 0.00545
I22 -0.00051 -0.00049 0.00041
I23 0.00020 -0.00059 0.00075
I24 0.00078 -0.00149 0.00363

I3 moved by 0.00399 0.00541 -0.01341; energy -279869.439252
Zn1 0.00041 -0.00047 -0.00024
Zn2 -0.00141 0.00084 0.00018
Zn3 -0.00111 0.00086 0.00044
Zn4 0.00052 0.00014 0.00016
Zn5 0.00381 0.03117 -0.01075
Zn6 -0.00037 0.00095 -0.00053
Cu1 0.00679 -0.00990 -0.01517
Cu2 0.00064 -0.00111 0.00029
Cu3 -0.00029 0.00023 0.00118
Cu4 0.00039 -0.00087 0.00012
Cu5 0.00075 0.00050 0.00001
Cu6 -0.00049 -0.00019 0.00020
Ag1 0.00030 0.00003 0.00034
Ag2 -0.01151 0.00303 -0.01169
Ag3 -0.00053 0.00025 0.00010
Ag4 0.00004 0.00093 -0.00015
Ag5 0.00105 0.00097 -0.00098
Na1 -0.00013 0.00035 -0.00027
I1 -0.00008 0.00108 -0.00007
I2 0.00213 0.00318 -0.00081
I3 -0.00423 -0.03416 0.06402
I4 -0.00348 0.00571 -0.00395
I5 -0.00084 -0.00048 0.00037
I6 -0.00075 -0.00038 -0.00107
I7 0.00006 0.00009 0.00038
I8 -0.00013 0.00051 -0.00027
I9 0.00233 0.00421 -0.00151
I10 0.00121 -0.00159 -0.00030
I11 -0.00019 -0.00079 0.00030
I12 0.00689 -0.00060 -0.00365
I13 0.00104 -0.00074 0.00001
I14 -0.00129 -0.00335 -0.00742
I15 -0.00044 0.00012 -0.00074
I16 0.00173 -0.00023 -0.00090
I17 0.00012 -0.00010 -0.00036
I18 -0.00002 -0.00009 -0.00039
I19 -0.00052 0.00051 -0.00038
I20 -0.00055 0.00004 -0.00028
I21 0.00079 -0.00292 -0.00439
I22 -0.00005 -0.00034 -0.00002
I23 -0.00001 -0.00010 -0.00004
I24 -0.00258 0.00270 -0.00179

I4 moved by 0.01500 0.00000 -0.00001; energy -279869.439158
Zn1 0.00067 0.00068 -0.00031
Zn2 -0.00032 0.00163 -0.00020
Zn3 0.00008 0.00138 -0.00002
Zn4 -0.00032 -0.00075 -0.00146
Zn5 0.01831 -0.00175 0.02313
Zn6 -0.00136 0.00125 0.00048
Cu1 -0.00025 0.00101 -0.00015
Cu2 0.00016 -0.00124 -0.00010
Cu3 -0.00086 0.00065 0.00137
Cu4 0.00055 0.00041 0.00078
Cu5 0.00047 0.00033 -0.00024
Cu6 -0.00012 -0.00008 -0.00044
Ag1 0.03005 0.01024 -0.00868
Ag2 -0.00045 -0.00019 -0.00098
Ag3 -0.00011 0.00025 -0.00021
Ag4 0.00046 0.00148 -0.00013
Ag5 0.00034 0.00046 -0.00139
Na1 0.00050 0.00030 -0.00008
I1 -0.00025 -0.00233 -0.00061
I2 -0.00007 0.00045 0.00019
I3 0.00168 -0.00289 0.00294
I4 -0.08331 -0.00675 -0.01700
I5 0.00255 0.00199 -0.00115
I6 0.00054 -0.00064 -0.00036
I7 0.00464 -0.00199 -0.00336
I8 -0.00029 0.00015 0.00005
I9 0.00783 0.00043 0.00255
I10 0.00158 -0.00088 0.00285
I11 -0.00002 -0.00035 0.00031
I12 0.00022 0.00023 -0.00025
I13 0.00071 -0.00095 0.00009
I14 0.00016 -0.00103 -0.00036
I15 0.00491 -0.00189 -0.00517
I16 0.00027 -0.00038 0.00034
I17 0.00038 0.00069 0.00170
I18 0.00516 0.00075 0.00159
I19 0.00115 -0.00326 0.00335
I20 0.00001 -0.00029 0.00057
I21 0.00062 -0.00127 0.00066
I22 0.00409 0.00369 -0.00208
I23 0.00016 -0.00009 0.00057
I24 -0.00054 0.00052 0.00115

I4 moved by -0.01500 0.00000 0.00001; energy -279869.439183
Zn1 0.00126 -0.00088 -0.00012
Zn2 -0.00050 0.00066 -0.00107
Zn3 -0.00059 -0.00065 0.00007
Zn4 0.00020 0.00042 -0.00041
Zn5 -0.02042 0.00438 -0.02383
Zn6 0.00069 0.00119 0.00033
Cu1 -0.00006 0.00000 -0.00030
Cu2 0.00091 0.00038 0.00019
Cu3 0.00080 -0.00013 -0.00013
Cu4 0.00009 0.00024 -0.00032
Cu5 0.00055 0.00064 0.00012
Cu6 -0.00039 -0.00011 0.00028
Ag1 -0.02830 -0.00954 0.00880
Ag2 0.00040 -0.00017 -0.00037
Ag3 -0.00039 0.00047 0.00029
Ag4 0.00035 0.00076 -0.00081
Ag5 0.00127 0.00038 -0.00058
Na1 -0.00050 0.00012 -0.00044
I1 -0.00043 0.00138 0.00077
I2 0.00005 0.00081 0.00037
I3 -0.00071 0.00186 -0.00245
I4 0.08058 0.00524 0.01897
I5 -0.00374 -0.00287 0.00141
I6 0.00028 -0.00066 -0.00053
I7 -0.00476 0.00167 0.00389
I8 -0.00053 0.00001 -0.00018
I9 -0.00881 -0.00145 -0.00270
I10 0.00082 -0.00097 -0.00289
I11 -0.00051 -0.00136 0.00031
I12 -0.00008 0.00055 -0.00022
I13 0.00108 -0.00063 -0.00001
I14 -0.00013 -0.00022 0.00004
I15 -0.00593 0.00200 0.00422
I16 0.00052 -0.00022 0.00044
I17 -0.00015 -0.00078 -0.00221
I18 -0.00491 -0.00052 -0.00187
I19 -0.00202 0.00336 -0.00316
I20 -0.00075 0.00030 0.00024
I21 0.00062 -0.00115 0.00050
I22 -0.00465 -0.00456 0.00249
I23 0.00004 -0.00061 0.00014
I24 -0.00123 0.00062 0.00073

I4 moved by -0.00428 0.01438 -0.00001; energy -279869.439320
Zn1 0.00170 -0.00024 -0.00049
Zn2 -0.00072 0.00143 -0.00010
Zn3 -0.00041 -0.00074 -0.00065
Zn4 0.00033 -0.00010 -0.00068
Zn5 -0.00909 0.00433 -0.01109
Zn6 -0.00112 0.00113 0.00046
Cu1 0.00008 -0.00085 0.00001
Cu2 0.00034 -0.00032 -0.00019
Cu3 0.00019 0.00013 0.00039
Cu4 -0.00186 0.02784 -0.00479
Cu5 0.00047 0.00022 -0.00036
Cu6 -0.00027 -0.00019 0.00021
Ag1 0.00029 -0.00210 0.00013
Ag2 0.00069 -0.00018 0.00019
Ag3 -0.00037 0.00032 0.00027
Ag4 0.00035 0.00093 -0.00045
Ag5 0.00078 0.00053 -0.00104
Na1 -0.00011 0.00028 -0.00021
I1 -0.00228 0.00793 0.00272
I2 0.00003 0.00076 0.00030
I3 -0.00276 0.00582 -0.00553
I4 0.01721 -0.05899 0.02234
I5 0.00108 0.00234 -0.00098
I6 0.00037 -0.00062 -0.00057
I7 -0.00147 0.00057 0.00185
I8 -0.00058 0.00009 -0.00006
I9 -0.00193 -0.00106 -0.00077
I10 0.00124 -0.00064 0.00162
I11 -0.00015 -0.00058 0.00021
I12 0.00005 0.00048 -0.00016
I13 0.00090 -0.00081 0.00012
I14 -0.00063 0.00189 0.00126
I15 -0.00309 0.00044 0.00178
I16 0.00038 -0.00026 0.00030
I17 0.00026 -0.00011 0.00009
I18 -0.00089 -0.00008 -0.00088
I19 -0.00284 0.00577 -0.00404
I20 -0.00063 0.00041 0.00012
I21 0.00065 -0.00132 0.00039
I22 0.00496 0.00492 -0.00256
I23 0.00005 -0.00022 0.00035
I24 -0.00120 0.00083 0.00050

I4 moved by 0.00428 -0.01438 0.00001; energy -279869.439304
Zn1 0.00024 0.00004 0.00006
Zn2 -0.00010 0.00088 -0.00116
Zn3 -0.00008 0.00145 0.00069
Zn4 -0.00044 -0.00024 -0.00120
Zn5 0.00746 -0.00212 0.01152
Zn6 0.00044 0.00130 0.00037
Cu1 -0.00038 0.00187 -0.00047
Cu2 0.00072 -0.00055 0.00027
Cu3 -0.00025 0.00039 0.00086
Cu4 0.00252 -0.03019 0.00609
Cu5 0.00055 0.00074 0.00023
Cu6 -0.00024 0.00000 -0.00035
Ag1 -0.00094 0.00188 0.00078
Ag2 -0.00074 -0.00017 -0.00152
Ag3 -0.00014 0.00041 -0.00018
Ag4 0.00046 0.00131 -0.00048
Ag5 0.00083 0.00031 -0.00092
Na1 0.00011 0.00013 -0.00031
I1 0.00165 -0.00914 -0.00266
I2 -0.00005 0.00050 0.00026
I3 0.00367 -0.00675 0.00591
I4 -0.01810 0.06199 -0.02299
I5 -0.00228 -0.00325 0.00127
I6 0.00045 -0.00068 -0.00034
I7 0.00126 -0.00085 -0.00121
I8 -0.00024 0.00007 -0.00007
I9 0.00117 0.00006 0.00070
I10 0.00116 -0.00121 -0.00167
I11 -0.00039 -0.00112 0.00041
I12 0.00010 0.00031 -0.00031
I13 0.00088 -0.00076 -0.00004
I14 0.00063 -0.00301 -0.00153
I15 0.00217 -0.00040 -0.00287
I16 0.00041 -0.00034 0.00048
I17 -0.00002 0.00000 -0.00063
I18 0.00099 0.00031 0.00054
I19 0.00203 -0.00573 0.00432
I20 -0.00011 -0.00039 0.00070
I21 0.00060 -0.00111 0.00076
I22 -0.00561 -0.00582 0.00298
I23 0.00014 -0.00047 0.00035
I24 -0.00057 0.00032 0.00138

I4 moved by -0.00399 -0.00541 0.01341; energy -279869.439232
Zn1 0.00076 -0.00059 0.00019
Zn2 -0.00005 0.00066 -0.00161
Zn3 -0.00010 0.00197 0.00008
Zn4 -0.00013 -0.00057 -0.00148
Zn5 0.01779 -0.00435 0.02695
Zn6 0.00040 0.00115 0.00036
Cu1 -0.00034 0.00105 -0.00007
Cu2 0.00084 -0.00034 0.00048
Cu3 -0.00008 0.00009 0.00078
Cu4 0.00212 -0.01397 0.00264
Cu5 0.00049 0.00066 0.00005
Cu6 -0.00013 -0.00021 -0.00054
Ag1 -0.02149 -0.00655 0.00580
Ag2 -0.00058 -0.00022 -0.00141
Ag3 -0.00006 0.00027 -0.00019
Ag4 0.00049 0.00089 -0.00096
Ag5 0.00023 0.00078 -0.00184
Na1 0.00037 0.00034 -0.00060
I1 -0.00021 -0.00176 0.00009
I2 -0.00011 0.00067 0.00037
I3 0.00355 -0.00542 0.00467
I4 0.00737 0.04136 -0.06372
I5 -0.00317 -0.00364 0.00142
I6 0.00042 -0.00060 -0.00037
I7 -0.00326 0.00159 0.00276
I8 -0.00042 0.00013 -0.00016
I9 -0.00101 -0.00063 0.00004
I10 0.00327 0.00069 0.00699
I11 -0.00047 -0.00120 0.00050
I12 0.00012 0.00042 -0.00027
I13 0.00085 -0.00077 0.00011
I14 0.00016 -0.00123 -0.00056
I15 -0.00503 0.00190 0.00334
I16 0.00043 -0.00027 0.00054
I17 0.00083 0.00126 0.00344
I18 0.00047 0.00010 0.00086
I19 0.00244 -0.00560 0.00422
I20 0.00001 -0.00052 0.00112
I21 0.00051 -0.00122 0.00090
I22 -0.00656 -0.00652 0.00278
I23 0.00016 -0.00028 0.00081
I24 -0.00091 0.00051 0.00149

I4 moved by 0.00399 0.00541 -0.01341; energy -279869.439223
Zn1 0.00118 0.00038 -0.00062
Zn2 -0.00077 0.00162 0.00033
Zn3 -0.00040 -0.00122 -0.00003
Zn4 0.00000 0.00025 -0.00039
Zn5 -0.02039 0.00684 -0.02719
Zn6 -0.00109 0.00129 0.00047
Cu1 0.00003 -0.00004 -0.00038
Cu2 0.00023 -0.00053 -0.00039
Cu3 0.00002 0.00044 0.00047
Cu4 -0.00135 0.01366 -0.00213
Cu5 0.00054 0.00030 -0.00017
Cu6 -0.00038 0.00003 0.00039
Ag1 0.02193 0.00662 -0.00495
Ag2 0.00053 -0.00013 0.00006
Ag3 -0.00044 0.00045 0.00027
Ag4 0.00032 0.00136 0.00002
Ag5 0.00139 0.00005 -0.00013
Na1 -0.00038 0.00008 0.00007
I1 -0.00048 0.00083 0.00008
I2 0.00009 0.00060 0.00019
I3 -0.00265 0.00450 -0.00425
I4 -0.00836 -0.04118 0.06456
I5 0.00199 0.00281 -0.00115
I6 0.00040 -0.00070 -0.00053
I7 0.00310 -0.00189 -0.00215
I8 -0.00041 0.00004 0.00003
I9 0.00030 -0.00034 -0.00012
I10 -0.00091 -0.00260 -0.00717
I11 -0.00006 -0.00050 0.00012
I12 0.00002 0.00037 -0.00020
I13 0.00094 -0.00080 -0.00003
I14 -0.00014 -0.00003 0.00024
I15 0.00401 -0.00178 -0.00436
I16 0.00035 -0.00033 0.00024
I17 -0.00056 -0.00131 -0.00387
I18 -0.00040 0.00012 -0.00124
I19 -0.00324 0.00562 -0.00398
I20 -0.00074 0.00053 -0.00031
I21 0.00073 -0.00120 0.00026
I22 0.00589 0.00558 -0.00236
I23 0.00004 -0.00042 -0.00010
I24 -0.00087 0.00064 0.00038

I5 moved by 0.01500 0.00000 -0.00001; energy -279869.439157
Zn1 0.00038 -0.00021 -0.00054
Zn2 -0.00056 0.00107 -0.00045
Zn3 -0.00020 0.00163 0.00123
Zn4 -0.00002 -0.00043 -0.00052
Zn5 -0.00153 0.00138 -0.00063
Zn6 0.05047 0.01368 -0.01015
Cu1 -0.00172 0.00024 -0.00004
Cu2 0.00081 -0.00063 -0.00030
Cu3 -0.00020 0.00082 0.00029
Cu4 0.00045 -0.00030 0.00036
Cu5 0.00244 -0.00152 -0.00441
Cu6 -0.00008 -0.00003 0.00041
Ag1 -0.00170 -0.00371 0.00137
Ag2 -0.00090 -0.00041 -0.00083
Ag3 0.00013 0.00031 0.00039
Ag4 0.00014 0.00099 -0.00059
Ag5 0.00074 0.00051 -0.00087
Na1 -0.00005 0.00027 -0.00034
I1 -0.00009 -0.00051 0.00003
I2 0.00098 -0.00122 0.00239
I3 0.00518 -0.00026 0.00200
I4 0.00257 0.00253 -0.00083
I5 -0.08371 -0.00728 0.02123
I6 0.00631 -0.00160 -0.00541
I7 0.00003 -0.00072 -0.00024
I8 -0.00045 -0.00214 -0.00081
I9 -0.00020 -0.00052 0.00008
I10 0.00143 -0.00071 -0.00006
I11 0.00270 0.00328 -0.00152
I12 0.00819 0.00133 0.00119
I13 0.00161 -0.00093 -0.00033
I14 0.00620 -0.00238 -0.00536
I15 -0.00043 -0.00007 -0.00054
I16 0.00049 -0.00033 0.00051
I17 0.00019 -0.00006 -0.00039
I18 0.00070 -0.00054 0.00110
I19 -0.00050 -0.00011 -0.00016
I20 -0.00053 -0.00009 0.00013
I21 0.00098 -0.00128 0.00034
I22 0.00005 -0.00016 0.00009
I23 0.00051 -0.00057 0.00133
I24 -0.00081 0.00068 0.00084

I5 moved by -0.01500 0.00000 0.00001; energy -279869.439192
Zn1 0.00155 0.00000 0.00011
Zn2 -0.00026 0.00123 -0.00083
Zn3 -0.00030 -0.00092 -0.00119
Zn4 -0.00010 0.00009 -0.00135
Zn5 -0.00004 0.00101 0.00119
Zn6 -0.04775 -0.01020 0.00993
Cu1 0.00140 0.00077 -0.00039
Cu2 0.00026 -0.00023 0.00039
Cu3 0.00014 -0.00029 0.00096
Cu4 0.00019 0.00084 0.00015
Cu5 -0.00134 0.00261 0.00445
Cu6 -0.00042 -0.00016 -0.00056
Ag1 0.00123 0.00371 -0.00057
Ag2 0.00085 0.00005 -0.00051
Ag3 -0.00064 0.00042 -0.00031
Ag4 0.00067 0.00126 -0.00034
Ag5 0.00087 0.00033 -0.00109
Na1 0.00005 0.00015 -0.00017
I1 -0.00058 -0.00047 0.00013
I2 -0.00100 0.00251 -0.00185
I3 -0.00443 -0.00081 -0.00157
I4 -0.00372 -0.00284 0.00090
I5 0.07905 0.00505 -0.01991
I6 -0.00539 0.00027 0.00440
I7 -0.00024 0.00046 0.00087
I8 -0.00036 0.00228 0.00067
I9 -0.00055 -0.00047 -0.00016
I10 0.00097 -0.00115 -0.00001
I11 -0.00320 -0.00494 0.00212
I12 -0.00784 -0.00053 -0.00160
I13 0.00016 -0.00064 0.00041
I14 -0.00628 0.00115 0.00514
I15 -0.00046 0.00013 -0.00057
I16 0.00030 -0.00027 0.00028
I17 0.00005 -0.00004 -0.00013
I18 -0.00061 0.00079 -0.00147
I19 -0.00038 0.00022 0.00032
I20 -0.00021 0.00011 0.00068
I21 0.00026 -0.00114 0.00082
I22 -0.00061 -0.00067 0.00031
I23 -0.00033 -0.00014 -0.00067
I24 -0.00096 0.00046 0.00104

I5 moved by -0.00428 0.01438 -0.00001; energy -279869.439232
Zn1 0.00138 -0.00129 0.00131
Zn2 -0.00050 0.00117 -0.00091
Zn3 -0.00035 -0.00018 -0.00022
Zn4 -0.00023 0.00052 -0.00048
Zn5 -0.00092 0.00094 0.00001
Zn6 -0.00401 0.00252 0.00165
Cu1 0.00015 0.00054 -0.00028
Cu2 0.00015 -0.00109 -0.00026
Cu3 0.00035 0.00015 0.00058
Cu4 0.00035 0.00006 0.00025
Cu5 -0.00424 0.00937 0.01502
Cu6 -0.00030 -0.00005 -0.00034
Ag1 -0.00087 0.03024 -0.00979
Ag2 0.00041 0.00009 -0.00069
Ag3 0.00004 0.00024 0.00064
Ag4 0.00065 0.00127 -0.00007
Ag5 0.00099 0.00011 -0.00105
Na1 -0.00018 0.00011 -0.00044
I1 -0.00047 -0.00043 0.00000
I2 -0.00299 0.00480 -0.00376
I3 -0.00007 -0.00057 0.00002
I4 0.00085 0.00255 -0.00106
I5 0.01699 -0.07122 -0.00836
I6 -0.00274 -0.00039 0.00262
I7 -0.00106 0.00569 0.00119
I8 -0.00210 0.01004 0.00210
I9 -0.00034 -0.00043 0.00005
I10 0.00137 -0.00058 0.00011
I11 0.00295 0.00415 -0.00157
I12 -0.00142 -0.00010 -0.00064
I13 0.00062 -0.00061 0.00010
I14 -0.00181 0.00020 0.00233
I15 -0.00044 -0.00006 -0.00052
I16 0.00068 -0.00019 0.00111
I17 0.00012 -0.00015 -0.00031
I18 -0.00205 0.00300 -0.00384
I19 -0.00037 0.00018 0.00021
I20 -0.00037 0.00004 0.00039
I21 0.00038 -0.00098 0.00055
I22 -0.00004 -0.00013 0.00025
I23 0.00045 0.00003 0.00324
I24 -0.00101 0.00043 0.00087

I5 moved by 0.00428 -0.01438 0.00001; energy -279869.439232
Zn1 0.00056 0.00110 -0.00174
Zn2 -0.00031 0.00113 -0.00037
Zn3 -0.00016 0.00091 0.00027
Zn4 0.00012 -0.00086 -0.00139
Zn5 -0.00066 0.00145 0.00053
Zn6 0.00304 -0.00016 -0.00074
Cu1 -0.00046 0.00047 -0.00017
Cu2 0.00091 0.00022 0.00034
Cu3 -0.00041 0.00038 0.00067
Cu4 0.00029 0.00047 0.00026
Cu5 0.00503 -0.00810 -0.01417
Cu6 -0.00021 -0.00014 0.00019
Ag1 0.00030 -0.03264 0.01152
Ag2 -0.00047 -0.00044 -0.00066
Ag3 -0.00055 0.00049 -0.00055
Ag4 0.00017 0.00098 -0.00084
Ag5 0.00062 0.00073 -0.00091
Na1 0.00018 0.00031 -0.00007
I1 -0.00021 -0.00055 0.00016
I2 0.00288 -0.00345 0.00417
I3 0.00104 -0.00048 0.00048
I4 -0.00201 -0.00288 0.00116
I5 -0.01756 0.07220 0.00679
I6 0.00358 -0.00089 -0.00355
I7 0.00088 -0.00612 -0.00061
I8 0.00125 -0.00963 -0.00217
I9 -0.00041 -0.00056 -0.00013
I10 0.00102 -0.00128 -0.00018
I11 -0.00344 -0.00581 0.00216
I12 0.00155 0.00088 0.00018
I13 0.00116 -0.00096 -0.00002
I14 0.00182 -0.00146 -0.00264
I15 -0.00045 0.00011 -0.00059
I16 0.00011 -0.00040 -0.00033
I17 0.00012 0.00005 -0.00021
I18 0.00221 -0.00283 0.00359
I19 -0.00050 -0.00006 -0.00005
I20 -0.00036 -0.00002 0.00042
I21 0.00086 -0.00144 0.00061
I22 -0.00052 -0.00070 0.00015
I23 -0.00025 -0.00074 -0.00255
I24 -0.00076 0.00072 0.00100

I5 moved by -0.00399 -0.00541 0.01341; energy -279869.439261
Zn1 0.00102 -0.00009 -0.00029
Zn2 -0.00072 0.00133 -0.00092
Zn3 -0.00044 -0.00062 -0.00087
Zn4 0.00019 0.00032 -0.00206
Zn5 -0.00020 0.00122 0.00069
Zn6 -0.02471 -0.00522 0.00647
Cu1 0.00022 0.00043 -0.00015
Cu2 0.00046 -0.00004 0.00050
Cu3 -0.00038 0.00018 0.00087
Cu4 0.00019 0.00071 0.00015
Cu5 -0.00569 0.01065 0.01593
Cu6 -0.00042 -0.00008 -0.00079
Ag1 0.00081 -0.02129 0.00587
Ag2 0.00104 0.00020 -0.00067
Ag3 -0.00064 0.00054 -0.00068
Ag4 0.00030 0.00115 -0.00085
Ag5 0.00134 0.00000 -0.00153
Na1 -0.00012 0.00009 -0.00036
I1 -0.00032 -0.00042 0.00019
I2 0.00261 -0.00270 0.00346
I3 -0.00056 -0.00059 -0.00039
I4 -0.00347 -0.00360 0.00116
I5 0.04125 0.02719 -0.05546
I6 -0.00604 0.00081 0.00440
I7 -0.00027 -0.00091 0.00090
I8 -0.00062 0.00088 0.00043
I9 -0.00051 -0.00061 -0.00008
I10 0.00098 -0.00115 0.00043
I11 -0.00415 -0.00646 0.00200
I12 -0.00037 0.00017 0.00001
I13 0.00039 -0.00081 0.00049
I14 -0.00490 0.00135 0.00435
I15 -0.00038 0.00000 -0.00050
I16 0.00106 -0.00022 0.00208
I17 -0.00002 -0.00010 -0.00002
I18 0.00238 -0.00246 0.00324
I19 -0.00034 0.00016 0.00023
I20 -0.00027 0.00017 0.00067
I21 0.00038 -0.00128 0.00095
I22 -0.00060 -0.00071 0.00043
I23 0.00229 0.00147 0.00845
I24 -0.00080 0.00037 0.00127

I5 moved by 0.00399 0.00541 -0.01341; energy -279869.439251
Zn1 0.00090 -0.00013 -0.00014
Zn2 -0.00009 0.00096 -0.00035
Zn3 -0.00007 0.00134 0.00091
Zn4 -0.00030 -0.00065 0.00019
Zn5 -0.00137 0.00116 -0.00014
Zn6 0.02505 0.00780 -0.00562
Cu1 -0.00053 0.00059 -0.00030
Cu2 0.00062 -0.00083 -0.00041
Cu3 0.00032 0.00035 0.00038
Cu4 0.00044 -0.00016 0.00036
Cu5 0.00638 -0.00889 -0.01521
Cu6 -0.00009 -0.00011 0.00065
Ag1 -0.00119 0.02014 -0.00493
Ag2 -0.00110 -0.00056 -0.00068
Ag3 0.00014 0.00019 0.00077
Ag4 0.00051 0.00111 -0.00007
Ag5 0.00028 0.00084 -0.00043
Na1 0.00011 0.00033 -0.00016
I1 -0.00036 -0.00055 -0.00002
I2 -0.00271 0.00405 -0.00296
I3 0.00153 -0.00044 0.00089
I4 0.00225 0.00323 -0.00108
I5 -0.04322 -0.02810 0.05473
I6 0.00698 -0.00215 -0.00540
I7 0.00005 0.00068 -0.00024
I8 -0.00019 -0.00078 -0.00057
I9 -0.00025 -0.00037 0.00001
I10 0.00142 -0.00071 -0.00049
I11 0.00368 0.00488 -0.00139
I12 0.00049 0.00061 -0.00049
I13 0.00138 -0.00076 -0.00041
I14 0.00480 -0.00257 -0.00461
I15 -0.00052 0.00007 -0.00061
I16 -0.00029 -0.00038 -0.00136
I17 0.00026 -0.00001 -0.00050
I18 -0.00221 0.00264 -0.00354
I19 -0.00054 -0.00004 -0.00007
I20 -0.00047 -0.00015 0.00014
I21 0.00086 -0.00114 0.00020
I22 0.00003 -0.00012 -0.00004
I23 -0.00204 -0.00212 -0.00761
I24 -0.00097 0.00078 0.00060

I6 moved by 0.01500 0.00000 -0.00001; energy -279869.439273
Zn1 0.00081 -0.00063 -0.00017
Zn2 -0.00179 0.00091 -0.00271
Zn3 -0.00045 0.00072 0.00017
Zn4 0.00073 -0.00023 -0.00016
Zn5 -0.00085 0.00204 -0.00015
Zn6 0.00491 -0.00629 -0.00762
Cu1 -0.00037 0.00019 -0.00065
Cu2 0.00049 -0.00018 0.00015
Cu3 -0.00003 0.00043 0.00047
Cu4 0.00029 0.00022 0.00028
Cu5 0.00044 0.00113 0.00091
Cu6 0.00868 -0.00433 0.01330
Ag1 -0.00033 -0.00060 0.00082
Ag2 0.02567 0.00798 -0.00713
Ag3 -0.00038 0.00063 -0.00007
Ag4 -0.00015 0.00117 -0.00038
Ag5 0.00073 0.00060 -0.00091
Na1 -0.00006 -0.00013 -0.00029
I1 -0.00015 -0.00032 0.00008
I2 0.00002 0.00077 0.00040
I3 0.00583 -0.00064 0.00314
I4 -0.00044 -0.00015 0.00009
I5 0.00519 -0.00200 -0.00597
I6 -0.06893 0.00310 0.00046
I7 0.00047 0.00159 -0.00037
I8 -0.00045 0.00006 -0.00018
I9 -0.00012 -0.00146 0.00056
I10 0.00117 -0.00100 -0.00001
I11 -0.00038 -0.00201 -0.00036
I12 0.00075 0.00062 0.00225
I13 0.00123 -0.00055 -0.00006
I14 0.00053 -0.00098 -0.00064
I15 -0.00033 -0.00012 -0.00039
I16 0.01005 -0.00015 0.00518
I17 0.00062 -0.00232 0.00195
I18 -0.00004 0.00009 -0.00032
I19 -0.00010 -0.00049 0.00070
I20 -0.00026 -0.00113 0.00007
I21 0.00522 -0.00088 -0.00144
I22 0.00014 -0.00054 0.00006
I23 0.00006 -0.00023 0.00010
I24 0.00158 0.00514 -0.00115

I6 moved by -0.01500 0.00000 0.00001; energy -279869.439270
Zn1 0.00112 0.00044 -0.00026
Zn2 0.00098 0.00138 0.00145
Zn3 -0.00005 0.00000 -0.00011
Zn4 -0.00085 -0.00010 -0.00173
Zn5 -0.00072 0.00034 0.00070
Zn6 -0.00542 0.00877 0.00845
Cu1 0.00005 0.00082 0.00020
Cu2 0.00058 -0.00068 -0.00006
Cu3 -0.00002 0.00010 0.00078
Cu4 0.00035 0.00032 0.00023
Cu5 0.00059 -0.00018 -0.00105
Cu6 -0.00944 0.00437 -0.01427
Ag1 -0.00013 0.00047 0.00003
Ag2 -0.02376 -0.00760 0.00522
Ag3 -0.00012 0.00011 0.00015
Ag4 0.00096 0.00109 -0.00055
Ag5 0.00088 0.00024 -0.00105
Na1 0.00006 0.00055 -0.00022
I1 -0.00053 -0.00066 0.00009
I2 -0.00004 0.00049 0.00016
I3 -0.00472 -0.00040 -0.00254
I4 -0.00070 -0.00015 -0.00002
I5 -0.00650 0.00112 0.00638
I6 0.06794 -0.00544 -0.00001
I7 -0.00068 -0.00190 0.00103
I8 -0.00036 0.00010 0.00005
I9 -0.00063 0.00046 -0.00063
I10 0.00123 -0.00086 -0.00005
I11 -0.00014 0.00029 0.00097
I12 -0.00062 0.00016 -0.00272
I13 0.00055 -0.00102 0.00014
I14 -0.00051 -0.00026 0.00031
I15 -0.00056 0.00018 -0.00072
I16 -0.00949 -0.00045 -0.00450
I17 -0.00037 0.00222 -0.00248
I18 0.00014 0.00015 -0.00003
I19 -0.00077 0.00062 -0.00052
I20 -0.00048 0.00114 0.00074
I21 -0.00393 -0.00155 0.00254
I22 -0.00069 -0.00029 0.00034
I23 0.00013 -0.00046 0.00062
I24 -0.00331 -0.00391 0.00300

I6 moved by -0.00428 0.01438 -0.00001; energy -279869.439391
Zn1 0.00126 -0.00044 -0.00014
Zn2 0.00021 0.00141 -0.00084
Zn3 -0.00027 -0.00067 0.00022
Zn4 -0.00029 -0.00018 -0.00081
Zn5 -0.00097 0.00054 0.00040
Zn6 -0.00921 0.02300 0.02586
Cu1 -0.00019 0.00059 -0.00005
Cu2 0.00100 -0.00100 -0.00090
Cu3 -0.00004 0.00015 0.00059
Cu4 -0.00005 0.00039 -0.00010
Cu5 0.00059 0.00022 -0.00032
Cu6 -0.00843 0.00369 -0.01144
Ag1 -0.00024 0.00017 0.00045
Ag2 0.00337 -0.00061 -0.00086
Ag3 0.00029 -0.00011 0.00049
Ag4 0.00025 0.00111 -0.00041
Ag5 0.00095 0.00000 -0.00095
Na1 -0.00014 -0.00002 -0.00021
I1 -0.00036 -0.00024 0.00027
I2 -0.00009 0.00068 0.00030
I3 -0.00058 -0.00053 -0.00073
I4 -0.00060 -0.00012 0.00008
I5 -0.00317 -0.00003 0.00323
I6 0.02432 -0.04689 -0.01888
I7 0.00043 0.00142 -0.00033
I8 -0.00049 0.00016 -0.00007
I9 -0.00080 0.00131 -0.00069
I10 0.00132 -0.00077 -0.00009
I11 -0.00182 0.00584 0.00365
I12 -0.00021 0.00050 0.00021
I13 0.00099 -0.00059 0.00000
I14 -0.00033 -0.00029 0.00005
I15 -0.00043 -0.00015 -0.00041
I16 -0.00193 -0.00083 -0.00062
I17 -0.00121 0.00474 -0.00403
I18 0.00009 0.00013 -0.00016
I19 -0.00029 0.00140 0.00271
I20 -0.00125 0.00430 0.00160
I21 -0.00128 -0.00098 0.00210
I22 -0.00063 -0.00020 0.00054
I23 0.00004 -0.00028 0.00033
I24 0.00015 0.00319 -0.00005

I6 moved by 0.00428 -0.01438 0.00001; energy -279869.439415
Zn1 0.00067 0.00025 -0.00029
Zn2 -0.00104 0.00088 -0.00045
Zn3 -0.00023 0.00139 -0.00017
Zn4 0.00017 -0.00015 -0.00107
Zn5 -0.00060 0.00184 0.00016
Zn6 0.00824 -0.02007 -0.02374
Cu1 -0.00013 0.00043 -0.00039
Cu2 0.00008 0.00014 0.00098
Cu3 -0.00002 0.00038 0.00066
Cu4 0.00068 0.00016 0.00060
Cu5 0.00044 0.00074 0.00020
Cu6 0.00774 -0.00400 0.01100
Ag1 -0.00022 -0.00031 0.00040
Ag2 -0.00357 0.00019 -0.00045
Ag3 -0.00079 0.00085 -0.00041
Ag4 0.00056 0.00114 -0.00052
Ag5 0.00066 0.00084 -0.00101
Na1 0.00014 0.00044 -0.00031
I1 -0.00032 -0.00073 -0.00011
I2 0.00007 0.00058 0.00026
I3 0.00153 -0.00051 0.00123
I4 -0.00054 -0.00018 -0.00002
I5 0.00195 -0.00089 -0.00293
I6 -0.02288 0.04532 0.01692
I7 -0.00066 -0.00174 0.00098
I8 -0.00033 0.00000 -0.00006
I9 0.00007 -0.00232 0.00065
I10 0.00107 -0.00109 0.00003
I11 0.00127 -0.00737 -0.00296
I12 0.00033 0.00028 -0.00071
I13 0.00079 -0.00098 0.00007
I14 0.00035 -0.00096 -0.00037
I15 -0.00046 0.00021 -0.00070
I16 0.00273 0.00022 0.00141
I17 0.00144 -0.00479 0.00345
I18 0.00001 0.00010 -0.00019
I19 -0.00058 -0.00128 -0.00253
I20 0.00054 -0.00447 -0.00086
I21 0.00252 -0.00144 -0.00094
I22 0.00008 -0.00064 -0.00013
I23 0.00015 -0.00042 0.00039
I24 -0.00190 -0.00204 0.00192

I6 moved by -0.00399 -0.00541 0.01341; energy -279869.439308
Zn1 0.00103 0.00039 -0.00018
Zn2 0.00062 0.00170 -0.00099
Zn3 -0.00037 -0.00047 -0.00045
Zn4 0.00043 0.00042 -0.00207
Zn5 -0.00108 0.00135 0.00042
Zn6 -0.00612 0.01575 0.02041
Cu1 -0.00071 0.00029 -0.00019
Cu2 0.00054 -0.00029 -0.00011
Cu3 -0.00009 0.00081 0.00010
Cu4 -0.00012 0.00047 -0.00012
Cu5 0.00054 -0.00008 -0.00104
Cu6 0.00896 -0.00408 0.01511
Ag1 -0.00007 0.00063 -0.00001
Ag2 -0.01476 -0.00376 0.00198
Ag3 -0.00036 0.00032 0.00069
Ag4 0.00094 0.00121 -0.00062
Ag5 0.00102 0.00009 -0.00101
Na1 0.00005 0.00025 -0.00016
I1 -0.00040 -0.00040 0.00066
I2 -0.00002 0.00050 0.00008
I3 -0.00003 -0.00085 0.00033
I4 -0.00053 -0.00025 0.00007
I5 -0.00627 0.00156 0.00557
I6 0.01747 -0.00216 -0.06639
I7 -0.00089 -0.00228 0.00117
I8 -0.00038 0.00009 0.00002
I9 0.00022 -0.00171 0.00094
I10 0.00126 -0.00094 -0.00020
I11 -0.00048 -0.00074 0.00066
I12 0.00204 0.00211 0.00572
I13 0.00074 -0.00077 0.00056
I14 -0.00025 -0.00033 0.00058
I15 -0.00059 -0.00020 -0.00043
I16 0.00144 -0.00045 0.00136
I17 0.00205 -0.00546 0.00407
I18 -0.00004 0.00012 0.00015
I19 0.00090 0.00181 0.00617
I20 -0.00045 0.00107 0.00056
I21 -0.00259 -0.00083 0.00273
I22 -0.00062 -0.00047 0.00064
I23 0.00009 -0.00050 0.00066
I24 -0.00313 -0.00391 0.00257

I6 moved by 0.00399 0.00541 -0.01341; energy -279869.439313
Zn1 0.00090 -0.00058 -0.00025
Zn2 -0.00145 0.00059 -0.00031
Zn3 -0.00014 0.00119 0.00050
Zn4 -0.00055 -0.00074 0.00018
Zn5 -0.00049 0.00101 0.00014
Zn6 0.00526 -0.01253 -0.01896
Cu1 0.00039 0.00073 -0.00025
Cu2 0.00054 -0.00057 0.00020
Cu3 0.00003 -0.00027 0.00115
Cu4 0.00076 0.00007 0.00063
Cu5 0.00048 0.00104 0.00090
Cu6 -0.01038 0.00407 -0.01631
Ag1 -0.00039 -0.00076 0.00086
Ag2 0.01539 0.00354 -0.00330
Ag3 -0.00014 0.00042 -0.00061
Ag4 -0.00013 0.00104 -0.00031
Ag5 0.00059 0.00075 -0.00095
Na1 -0.00005 0.00017 -0.00035
I1 -0.00028 -0.00058 -0.00050
I2 0.00000 0.00075 0.00048
I3 0.00096 -0.00018 0.00014
I4 -0.00061 -0.00005 0.00000
I5 0.00493 -0.00243 -0.00520
I6 -0.01621 -0.00031 0.06593
I7 0.00065 0.00194 -0.00051
I8 -0.00044 0.00007 -0.00015
I9 -0.00095 0.00068 -0.00100
I10 0.00113 -0.00092 0.00013
I11 -0.00005 -0.00100 -0.00005
I12 -0.00183 -0.00129 -0.00608
I13 0.00104 -0.00080 -0.00048
I14 0.00027 -0.00092 -0.00089
I15 -0.00030 0.00025 -0.00067
I16 -0.00058 -0.00014 -0.00055
I17 -0.00186 0.00548 -0.00467
I18 0.00014 0.00011 -0.00049
I19 -0.00179 -0.00175 -0.00615
I20 -0.00030 -0.00105 0.00026
I21 0.00390 -0.00162 -0.00163
I22 0.00007 -0.00037 -0.00024
I23 0.00011 -0.00020 0.00005
I24 0.00139 0.00514 -0.00070

I7 moved by 0.01500 0.00000 -0.00001; energy -279869.439508
Zn1 0.00281 0.00864 -0.00285
Zn2 -0.00052 0.00113 -0.00054
Zn3 -0.00007 0.00037 0.00008
Zn4 0.00013 -0.00016 -0.00123
Zn5 -0.00231 0.00123 0.00100
Zn6 -0.00062 0.00123 0.00044
Cu1 -0.00003 -0.00008 -0.00005
Cu2 0.00007 -0.00037 0.00018
Cu3 -0.00017 0.00000 0.00062
Cu4 0.00015 0.00015 0.00066
Cu5 0.00061 0.00109 -0.00001
Cu6 -0.00030 -0.00010 -0.00011
Ag1 0.00368 -0.00884 -0.01037
Ag2 -0.00001 -0.00019 -0.00075
Ag3 -0.00059 0.00041 0.00012
Ag4 0.00054 0.00106 -0.00024
Ag5 0.00040 0.00042 -0.00143
Na1 0.01080 -0.00334 0.01328
I1 0.00193 0.00306 -0.00146
I2 -0.00045 -0.00117 -0.00087
I3 0.00063 -0.00042 0.00014
I4 0.00411 -0.00019 -0.00212
I5 -0.00047 -0.00143 -0.00039
I6 0.00099 0.00010 -0.00085
I7 -0.03679 0.00442 0.00232
I8 0.00095 -0.00318 0.00300
I9 0.00793 0.00105 0.00150
I10 0.00308 -0.00103 0.00036
I11 -0.00024 -0.00084 0.00030
I12 0.00033 0.00067 -0.00032
I13 0.00081 -0.00072 0.00019
I14 -0.00010 -0.00063 -0.00021
I15 -0.00031 -0.00003 -0.00077
I16 0.00041 -0.00050 0.00039
I17 0.00007 -0.00006 -0.00016
I18 0.00035 0.00007 0.00039
I19 -0.00041 0.00006 0.00005
I20 0.00282 -0.00018 -0.00254
I21 0.00070 -0.00118 0.00064
I22 -0.00025 -0.00039 0.00005
I23 0.00025 -0.00066 0.00054
I24 -0.00086 0.00051 0.00101

I7 moved by -0.01500 0.00000 0.00001; energy -279869.439513
Zn1 -0.00071 -0.00856 0.00233
Zn2 -0.00029 0.00116 -0.00074
Zn3 -0.00043 0.00036 -0.00003
Zn4 -0.00025 -0.00017 -0.00065
Zn5 0.00073 0.00114 -0.00043
Zn6 -0.00005 0.00120 0.00039
Cu1 -0.00028 0.00110 -0.00039
Cu2 0.00101 -0.00050 -0.00009
Cu3 0.00012 0.00053 0.00063
Cu4 0.00048 0.00040 -0.00015
Cu5 0.00041 -0.00012 -0.00011
Cu6 -0.00021 -0.00009 -0.00004
Ag1 -0.00403 0.00889 0.01145
Ag2 -0.00005 -0.00017 -0.00059
Ag3 0.00010 0.00032 -0.00004
Ag4 0.00027 0.00119 -0.00069
Ag5 0.00121 0.00042 -0.00053
Na1 -0.01099 0.00390 -0.01426
I1 -0.00263 -0.00407 0.00164
I2 0.00042 0.00246 0.00144
I3 0.00034 -0.00061 0.00036
I4 -0.00529 -0.00012 0.00223
I5 -0.00074 0.00052 0.00067
I6 -0.00016 -0.00137 -0.00006
I7 0.03626 -0.00536 -0.00137
I8 -0.00178 0.00334 -0.00313
I9 -0.00837 -0.00198 -0.00150
I10 -0.00073 -0.00084 -0.00045
I11 -0.00030 -0.00086 0.00032
I12 -0.00018 0.00011 -0.00015
I13 0.00097 -0.00085 -0.00010
I14 0.00013 -0.00062 -0.00012
I15 -0.00059 0.00009 -0.00034
I16 0.00038 -0.00010 0.00040
I17 0.00017 -0.00005 -0.00037
I18 -0.00025 0.00015 -0.00078
I19 -0.00048 0.00005 0.00011
I20 -0.00349 0.00018 0.00325
I21 0.00055 -0.00124 0.00051
I22 -0.00031 -0.00044 0.00034
I23 -0.00006 -0.00003 0.00016
I24 -0.00090 0.00063 0.00087

I7 moved by -0.00428 0.01438 -0.00001; energy -279869.439114
Zn1 0.00723 0.04690 -0.01434
Zn2 -0.00018 0.00142 -0.00027
Zn3 -0.00043 0.00044 0.00031
Zn4 0.00033 -0.00112 -0.00146
Zn5 0.00003 0.00054 0.00060
Zn6 -0.00123 0.00050 0.00025
Cu1 -0.00015 -0.00014 -0.00013
Cu2 0.00113 -0.00020 -0.00007
Cu3 -0.00023 0.00005 0.00069
Cu4 0.00018 0.00091 0.00043
Cu5 0.00066 -0.00067 -0.00072
Cu6 -0.00025 -0.00015 0.00026
Ag1 -0.00871 0.01101 0.01577
Ag2 -0.00051 -0.00025 -0.00057
Ag3 0.00070 0.00055 -0.00038
Ag4 -0.00011 0.00110 -0.00134
Ag5 0.00105 0.00041 -0.00066
Na1 -0.00595 0.00163 -0.00718
I1 0.00170 0.00340 -0.00146
I2 -0.00144 0.01008 0.00423
I3 0.00048 -0.00033 0.00014
I4 -0.00367 0.00004 0.00208
I5 -0.00122 0.00564 0.00160
I6 0.00195 0.00125 -0.00128
I7 0.01552 -0.08815 0.00421
I8 -0.00356 0.00725 -0.00577
I9 -0.00174 -0.00098 -0.00030
I10 0.00041 -0.00097 -0.00028
I11 -0.00028 -0.00058 0.00031
I12 0.00059 0.00084 -0.00027
I13 0.00099 -0.00098 -0.00002
I14 0.00010 -0.00054 -0.00017
I15 -0.00057 0.00023 -0.00036
I16 0.00000 0.00055 -0.00004
I17 0.00001 0.00004 -0.00024
I18 0.00014 0.00143 0.00302
I19 -0.00047 -0.00007 -0.00003
I20 -0.00195 -0.00024 0.00183
I21 0.00065 -0.00136 0.00042
I22 -0.00034 -0.00069 0.00011
I23 -0.00020 0.00038 -0.00012
I24 -0.00062 0.00087 0.00126

I7 moved by 0.00428 -0.01438 0.00001; energy -279869.439104
Zn1 -0.00590 -0.05043 0.01511
Zn2 -0.00063 0.00087 -0.00099
Zn3 -0.00007 0.00029 -0.00026
Zn4 -0.00045 0.00080 -0.00041
Zn5 -0.00160 0.00184 -0.00005
Zn6 0.00055 0.00192 0.00057
Cu1 -0.00016 0.00115 -0.00031
Cu2 -0.00005 -0.00067 0.00017
Cu3 0.00018 0.00049 0.00056
Cu4 0.00046 -0.00037 0.00008
Cu5 0.00037 0.00164 0.00059
Cu6 -0.00026 -0.00004 -0.00041
Ag1 0.00782 -0.01065 -0.01393
Ag2 0.00045 -0.00011 -0.00077
Ag3 -0.00120 0.00017 0.00047
Ag4 0.00092 0.00114 0.00042
Ag5 0.00057 0.00043 -0.00130
Na1 0.00589 -0.00126 0.00655
I1 -0.00241 -0.00441 0.00165
I2 0.00146 -0.00908 -0.00379
I3 0.00048 -0.00070 0.00037
I4 0.00251 -0.00036 -0.00199
I5 -0.00002 -0.00638 -0.00129
I6 -0.00107 -0.00249 0.00035
I7 -0.01467 0.09093 -0.00568
I8 0.00280 -0.00719 0.00577
I9 0.00095 -0.00001 0.00022
I10 0.00199 -0.00089 0.00021
I11 -0.00026 -0.00111 0.00031
I12 -0.00044 -0.00006 -0.00019
I13 0.00079 -0.00059 0.00011
I14 -0.00007 -0.00070 -0.00016
I15 -0.00032 -0.00016 -0.00076
I16 0.00079 -0.00114 0.00080
I17 0.00023 -0.00014 -0.00028
I18 -0.00005 -0.00121 -0.00338
I19 -0.00041 0.00019 0.00019
I20 0.00121 0.00027 -0.00102
I21 0.00059 -0.00106 0.00074
I22 -0.00022 -0.00014 0.00028
I23 0.00039 -0.00107 0.00083
I24 -0.00114 0.00028 0.00061

I7 moved by -0.00399 -0.00541 0.01341; energy -279869.439292
Zn1 -0.00430 -0.03729 0.01285
Zn2 -0.00077 0.00102 -0.00135
Zn3 0.00023 0.00059 -0.00089
Zn4 0.00070 -0.00047 -0.00134
Zn5 -0.00064 0.00155 0.00097
Zn6 0.00014 0.00162 0.00071
Cu1 -0.00027 0.00123 -0.00041
Cu2 0.00002 -0.00061 0.00019
Cu3 -0.00028 0.00030 0.00069
Cu4 0.00055 0.00025 -0.00023
Cu5 0.00054 0.00157 0.00016
Cu6 -0.00006 0.00002 -0.00039
Ag1 -0.00882 0.01356 0.01500
Ag2 0.00033 -0.00006 -0.00076
Ag3 -0.00005 0.00009 0.00015
Ag4 0.00023 0.00071 -0.00052
Ag5 0.00131 0.00060 -0.00126
Na1 0.00964 -0.00245 0.00915
I1 -0.00320 -0.00532 0.00156
I2 -0.00008 0.00091 0.00030
I3 0.00040 -0.00059 0.00029
I4 -0.00443 0.00025 0.00177
I5 -0.00093 -0.00169 0.00050
I6 -0.00098 -0.00239 0.00032
I7 0.00975 0.03733 -0.05603
I8 0.00314 -0.00665 0.00497
I9 -0.00037 -0.00045 -0.00047
I10 0.00177 -0.00108 -0.00033
I11 -0.00032 -0.00100 0.00021
I12 -0.00032 -0.00005 -0.00017
I13 0.00062 -0.00041 0.00120
I14 -0.00008 -0.00065 0.00002
I15 -0.00043 -0.00006 -0.00032
I16 0.00069 -0.00075 0.00112
I17 -0.00001 -0.00012 -0.00024
I18 0.00125 0.00181 0.00504
I19 -0.00040 0.00003 0.00024
I20 -0.00422 0.00035 0.00379
I21 0.00052 -0.00121 0.00071
I22 -0.00018 -0.00020 0.00039
I23 0.00009 -0.00079 0.00094
I24 -0.00079 0.00049 0.00149

I7 moved by 0.00399 0.00541 -0.01341; energy -279869.439286
Zn1 0.00617 0.03544 -0.01316
Zn2 -0.00004 0.00127 0.00008
Zn3 -0.00074 0.00014 0.00095
Zn4 -0.00081 0.00014 -0.00053
Zn5 -0.00093 0.00083 -0.00041
Zn6 -0.00080 0.00080 0.00010
Cu1 -0.00005 -0.00021 -0.00004
Cu2 0.00106 -0.00026 -0.00010
Cu3 0.00022 0.00023 0.00055
Cu4 0.00009 0.00029 0.00074
Cu5 0.00048 -0.00059 -0.00028
Cu6 -0.00045 -0.00021 0.00024
Ag1 0.00809 -0.01310 -0.01378
Ag2 -0.00040 -0.00029 -0.00059
Ag3 -0.00045 0.00064 -0.00007
Ag4 0.00057 0.00154 -0.00042
Ag5 0.00029 0.00024 -0.00070
Na1 -0.00998 0.00293 -0.00989
I1 0.00245 0.00427 -0.00138
I2 0.00005 0.00040 0.00031
I3 0.00056 -0.00045 0.00022
I4 0.00323 -0.00055 -0.00168
I5 -0.00029 0.00073 -0.00021
I6 0.00184 0.00116 -0.00124
I7 -0.00942 -0.03649 0.05632
I8 -0.00387 0.00669 -0.00500
I9 -0.00042 -0.00054 0.00038
I10 0.00064 -0.00078 0.00027
I11 -0.00022 -0.00071 0.00041
I12 0.00046 0.00083 -0.00029
I13 0.00116 -0.00117 -0.00114
I14 0.00011 -0.00060 -0.00035
I15 -0.00046 0.00012 -0.00079
I16 0.00010 0.00017 -0.00034
I17 0.00025 0.00001 -0.00029
I18 -0.00111 -0.00155 -0.00532
I19 -0.00048 0.00009 -0.00008
I20 0.00361 -0.00035 -0.00308
I21 0.00072 -0.00121 0.00044
I22 -0.00037 -0.00063 0.00001
I23 0.00011 0.00009 -0.00023
I24 -0.00097 0.00066 0.00039

I8 moved by 0.01500 0.00000 -0.00001; energy -279869.439163
Zn1 0.02121 -0.00165 0.02292
Zn2 -0.00060 0.00062 -0.00099
Zn3 -0.00041 0.00089 0.00055
Zn4 0.00032 0.00082 -0.00107
Zn5 -0.00183 0.00132 0.00024
Zn6 -0.00065 0.00204 0.00035
Cu1 -0.00059 -0.00021 -0.00039
Cu2 0.02647 0.00775 -0.00891
Cu3 -0.00010 0.00008 0.00056
Cu4 -0.00083 0.00027 0.00122
Cu5 0.00112 0.00135 0.00008
Cu6 -0.00024 0.00010 0.00008
Ag1 -0.00037 0.00041 0.00065
Ag2 0.00014 -0.00026 -0.00093
Ag3 0.00021 0.00040 0.00029
Ag4 -0.00003 0.00114 -0.00077
Ag5 0.00097 0.00046 -0.00133
Na1 -0.00037 0.00025 -0.00053
I1 0.00727 0.00052 0.00249
I2 0.00065 0.00058 0.00264
I3 0.00078 0.00003 0.00025
I4 -0.00045 -0.00029 0.00000
I5 -0.00066 -0.00221 -0.00083
I6 0.00037 -0.00074 -0.00046
I7 0.00126 -0.00304 0.00346
I8 -0.08277 -0.00777 -0.01748
I9 0.00356 0.00291 -0.00186
I10 0.00128 -0.00095 0.00006
I11 0.00596 -0.00309 -0.00534
I12 0.00023 0.00046 -0.00014
I13 0.00096 -0.00082 0.00006
I14 0.00431 0.00331 -0.00229
I15 -0.00036 0.00031 -0.00038
I16 0.00058 -0.00026 0.00044
I17 -0.00002 -0.00012 -0.00018
I18 0.00016 -0.00049 -0.00047
I19 0.00240 -0.00091 -0.00191
I20 -0.00050 -0.00007 0.00035
I21 0.00079 -0.00048 0.00237
I22 0.00886 0.00066 0.00272
I23 0.00140 -0.00361 0.00338
I24 -0.00047 0.00030 0.00110

I8 moved by -0.01500 0.00000 0.00001; energy -279869.439185
Zn1 -0.01992 0.00161 -0.02464
Zn2 -0.00022 0.00168 -0.00028
Zn3 -0.00010 -0.00016 -0.00051
Zn4 -0.00043 -0.00114 -0.00081
Zn5 0.00029 0.00107 0.00031
Zn6 -0.00003 0.00039 0.00048
Cu1 0.00028 0.00124 -0.00005
Cu2 -0.02292 -0.00771 0.00807
Cu3 0.00004 0.00046 0.00070
Cu4 0.00147 0.00026 -0.00071
Cu5 -0.00007 -0.00027 -0.00027
Cu6 -0.00027 -0.00030 -0.00024
Ag1 -0.00009 -0.00055 0.00020
Ag2 -0.00019 -0.00009 -0.00042
Ag3 -0.00071 0.00033 -0.00020
Ag4 0.00084 0.00111 -0.00016
Ag5 0.00064 0.00038 -0.00064
Na1 0.00036 0.00017 0.00002
I1 -0.00818 -0.00154 -0.00239
I2 -0.00066 0.00068 -0.00207
I3 0.00019 -0.00107 0.00026
I4 -0.00069 -0.00001 0.00007
I5 -0.00057 0.00133 0.00111
I6 0.00045 -0.00054 -0.00043
I7 -0.00146 0.00278 -0.00284
I8 0.08002 0.00674 0.01963
I9 -0.00431 -0.00384 0.00174
I10 0.00111 -0.00091 -0.00012
I11 -0.00638 0.00134 0.00581
I12 -0.00009 0.00033 -0.00033
I13 0.00082 -0.00075 0.00002
I14 -0.00430 -0.00459 0.00198
I15 -0.00053 -0.00025 -0.00073
I16 0.00020 -0.00033 0.00034
I17 0.00025 0.00002 -0.00034
I18 -0.00006 0.00071 0.00012
I19 -0.00335 0.00105 0.00216
I20 -0.00024 0.00008 0.00046
I21 0.00044 -0.00194 -0.00120
I22 -0.00916 -0.00148 -0.00221
I23 -0.00121 0.00291 -0.00265
I24 -0.00129 0.00085 0.00079

I8 moved by -0.00428 0.01438 -0.00001; energy -279869.439279
Zn1 -0.00667 0.00199 -0.01019
Zn2 -0.00017 0.00121 -0.00057
Zn3 -0.00042 0.00045 0.00041
Zn4 -0.00029 -0.00134 -0.00144
Zn5 -0.00198 0.00115 0.00033
Zn6 0.00044 0.00109 0.00016
Cu1 -0.00031 0.00058 -0.00037
Cu2 0.00009 -0.00028 -0.00033
Cu3 -0.00006 -0.00007 0.00027
Cu4 0.00059 0.00023 -0.00001
Cu5 -0.00039 0.03022 -0.00580
Cu6 -0.00024 -0.00018 -0.00003
Ag1 0.00013 -0.00134 0.00038
Ag2 -0.00010 -0.00024 -0.00048
Ag3 -0.00035 0.00048 -0.00004
Ag4 0.00040 0.00122 -0.00052
Ag5 0.00077 0.00032 -0.00073
Na1 0.00049 0.00016 0.00025
I1 -0.00161 -0.00101 -0.00053
I2 0.00005 0.00097 0.00185
I3 0.00068 -0.00012 0.00009
I4 -0.00053 -0.00008 0.00012
I5 -0.00268 0.00913 0.00431
I6 0.00040 -0.00055 -0.00040
I7 -0.00365 0.00704 -0.00620
I8 0.01599 -0.06521 0.02149
I9 0.00293 0.00389 -0.00191
I10 0.00121 -0.00095 -0.00014
I11 -0.00233 -0.00005 0.00268
I12 -0.00012 0.00042 -0.00025
I13 0.00086 -0.00085 -0.00005
I14 0.00397 0.00386 -0.00219
I15 -0.00046 0.00014 -0.00048
I16 0.00025 -0.00022 0.00023
I17 0.00011 -0.00003 -0.00022
I18 -0.00071 0.00301 0.00157
I19 -0.00154 0.00027 0.00097
I20 -0.00037 0.00005 0.00037
I21 0.00079 -0.00116 0.00100
I22 -0.00206 -0.00087 -0.00070
I23 -0.00195 0.00571 -0.00361
I24 -0.00113 0.00096 0.00066

I8 moved by 0.00428 -0.01438 0.00001; energy -279869.439257
Zn1 0.00862 -0.00236 0.00974
Zn2 -0.00065 0.00108 -0.00072
Zn3 -0.00009 0.00030 -0.00035
Zn4 0.00019 0.00099 -0.00045
Zn5 0.00041 0.00123 0.00023
Zn6 -0.00111 0.00135 0.00065
Cu1 -0.00001 0.00044 -0.00009
Cu2 0.00086 -0.00068 0.00047
Cu3 0.00000 0.00060 0.00097
Cu4 0.00004 0.00031 0.00052
Cu5 0.00128 -0.03225 0.00641
Cu6 -0.00027 -0.00001 -0.00012
Ag1 -0.00058 0.00120 0.00045
Ag2 0.00004 -0.00012 -0.00088
Ag3 -0.00015 0.00024 0.00013
Ag4 0.00041 0.00103 -0.00041
Ag5 0.00084 0.00053 -0.00123
Na1 -0.00048 0.00026 -0.00076
I1 0.00093 0.00003 0.00070
I2 -0.00007 0.00030 -0.00128
I3 0.00029 -0.00091 0.00041
I4 -0.00060 -0.00022 -0.00006
I5 0.00151 -0.01029 -0.00418
I6 0.00042 -0.00074 -0.00049
I7 0.00338 -0.00720 0.00669
I8 -0.01657 0.06876 -0.02231
I9 -0.00365 -0.00485 0.00181
I10 0.00119 -0.00091 0.00007
I11 0.00180 -0.00165 -0.00207
I12 0.00026 0.00036 -0.00022
I13 0.00094 -0.00072 0.00013
I14 -0.00401 -0.00517 0.00189
I15 -0.00043 -0.00008 -0.00063
I16 0.00053 -0.00038 0.00056
I17 0.00013 -0.00007 -0.00031
I18 0.00078 -0.00265 -0.00185
I19 0.00065 -0.00017 -0.00080
I20 -0.00037 -0.00003 0.00044
I21 0.00045 -0.00126 0.00015
I22 0.00150 0.00004 0.00111
I23 0.00222 -0.00650 0.00443
I24 -0.00063 0.00019 0.00123

I8 moved by -0.00399 -0.00541 0.01341; energy -279869.439224
Zn1 0.01849 -0.00356 0.02498
Zn2 -0.00032 0.00067 -0.00121
Zn3 0.00007 -0.00002 -0.00096
Zn4 0.00027 0.00145 -0.00111
Zn5 0.00022 0.00105 0.00030
Zn6 -0.00050 0.00068 0.00076
Cu1 0.00017 0.00064 0.00017
Cu2 -0.01803 -0.00693 0.00779
Cu3 -0.00004 0.00046 0.00071
Cu4 0.00017 0.00006 0.00038
Cu5 0.00122 -0.01513 0.00265
Cu6 -0.00023 -0.00027 -0.00041
Ag1 -0.00049 0.00046 0.00080
Ag2 0.00016 -0.00025 -0.00089
Ag3 0.00015 0.00048 -0.00055
Ag4 -0.00006 0.00144 -0.00118
Ag5 0.00094 0.00033 -0.00145
Na1 -0.00044 0.00021 -0.00080
I1 -0.00131 -0.00066 0.00004
I2 0.00180 0.00184 0.00616
I3 0.00024 -0.00099 0.00046
I4 -0.00053 -0.00009 -0.00004
I5 -0.00047 -0.00164 -0.00006
I6 0.00033 -0.00068 -0.00042
I7 0.00341 -0.00622 0.00548
I8 0.00710 0.04362 -0.06378
I9 -0.00456 -0.00542 0.00198
I10 0.00123 -0.00086 -0.00001
I11 -0.00540 0.00141 0.00460
I12 0.00005 0.00046 -0.00031
I13 0.00081 -0.00079 0.00030
I14 -0.00536 -0.00594 0.00194
I15 -0.00042 0.00010 -0.00016
I16 0.00032 -0.00018 0.00083
I17 0.00004 -0.00011 -0.00019
I18 0.00020 -0.00045 -0.00062
I19 -0.00240 0.00093 0.00202
I20 -0.00032 -0.00003 0.00062
I21 0.00119 0.00009 0.00417
I22 0.00047 -0.00022 0.00116
I23 0.00245 -0.00604 0.00416
I24 -0.00062 0.00011 0.00166

I8 moved by 0.00399 0.00541 -0.01341; energy -279869.439220
Zn1 -0.01748 0.00338 -0.02607
Zn2 -0.00051 0.00164 -0.00005
Zn3 -0.00058 0.00074 0.00100
Zn4 -0.00038 -0.00176 -0.00077
Zn5 -0.00179 0.00134 0.00025
Zn6 -0.00017 0.00175 0.00006
Cu1 -0.00048 0.00038 -0.00061
Cu2 0.02028 0.00638 -0.00788
Cu3 -0.00002 0.00007 0.00054
Cu4 0.00047 0.00048 0.00013
Cu5 -0.00012 0.01524 -0.00282
Cu6 -0.00029 0.00007 0.00025
Ag1 0.00003 -0.00060 0.00004
Ag2 -0.00020 -0.00011 -0.00047
Ag3 -0.00065 0.00024 0.00063
Ag4 0.00087 0.00081 0.00025
Ag5 0.00067 0.00051 -0.00052
Na1 0.00044 0.00022 0.00028
I1 0.00069 -0.00030 0.00013
I2 -0.00185 -0.00063 -0.00569
I3 0.00073 -0.00005 0.00005
I4 -0.00061 -0.00021 0.00011
I5 -0.00076 0.00076 0.00036
I6 0.00049 -0.00061 -0.00048
I7 -0.00370 0.00608 -0.00494
I8 -0.00823 -0.04303 0.06460
I9 0.00387 0.00456 -0.00210
I10 0.00116 -0.00100 -0.00006
I11 0.00496 -0.00316 -0.00405
I12 0.00010 0.00033 -0.00016
I13 0.00097 -0.00078 -0.00023
I14 0.00528 0.00460 -0.00225
I15 -0.00047 -0.00005 -0.00096
I16 0.00046 -0.00042 -0.00005
I17 0.00020 0.00001 -0.00033
I18 -0.00009 0.00066 0.00027
I19 0.00145 -0.00079 -0.00181
I20 -0.00042 0.00005 0.00019
I21 0.00008 -0.00247 -0.00292
I22 -0.00108 -0.00062 -0.00078
I23 -0.00219 0.00525 -0.00338
I24 -0.00115 0.00103 0.00023

I9 moved by 0.01500 0.00000 -0.00001; energy -279869.439081
Zn1 0.00021 0.00008 -0.00111
Zn2 -0.00033 0.00091 -0.00035
Zn3 -0.00035 0.00042 0.00018
Zn4 -0.00010 0.00110 0.00022
Zn5 0.05338 0.01664 -0.00954
Zn6 -0.00078 0.00122 0.00003
Cu1 0.00008 0.00034 -0.00054
Cu2 0.00190 -0.00512 0.00107
Cu3 0.00158 -0.00206 -0.00357
Cu4 0.00009 0.00087 -0.00009
Cu5 0.00069 -0.00028 0.00001
Cu6 -0.00039 -0.00016 -0.00012
Ag1 -0.00164 -0.00025 0.00051
Ag2 0.00024 -0.00021 -0.00040
Ag3 -0.00034 0.00043 0.00001
Ag4 0.00033 0.00117 -0.00041
Ag5 0.00110 0.00040 -0.00036
Na1 -0.00061 -0.00007 -0.00021
I1 -0.00012 -0.00053 0.00016
I2 0.00018 0.00072 0.00030
I3 0.00288 0.00216 -0.00103
I4 0.00786 0.00072 0.00217
I5 -0.00043 -0.00036 0.00009
I6 0.00066 -0.00102 0.00013
I7 0.00788 0.00086 0.00312
I8 0.00352 0.00466 -0.00175
I9 -0.09404 -0.00963 0.01964
I10 0.00816 -0.00231 -0.00598
I11 -0.00001 -0.00236 -0.00049
I12 -0.00010 -0.00167 -0.00077
I13 0.00108 -0.00084 -0.00003
I14 0.00042 -0.00030 -0.00027
I15 0.00007 -0.00001 0.00070
I16 0.00044 -0.00019 0.00028
I17 0.00076 -0.00016 -0.00060
I18 0.00586 -0.00178 -0.00549
I19 -0.00043 -0.00010 0.00014
I20 -0.00028 -0.00002 0.00051
I21 0.00070 -0.00120 0.00046
I22 0.00081 -0.00204 0.00262
I23 0.00009 -0.00046 0.00018
I24 -0.00103 0.00041 0.00062

I9 moved by -0.01500 0.00000 0.00001; energy -279869.439110
Zn1 0.00172 -0.00027 0.00069
Zn2 -0.00049 0.00138 -0.00092
Zn3 -0.00015 0.00031 -0.00013
Zn4 -0.00002 -0.00145 -0.00212
Zn5 -0.05144 -0.01302 0.00918
Zn6 0.00010 0.00121 0.00080
Cu1 -0.00040 0.00067 0.00010
Cu2 -0.00083 0.00432 -0.00101
Cu3 -0.00154 0.00269 0.00491
Cu4 0.00055 -0.00032 0.00060
Cu5 0.00034 0.00125 -0.00014
Cu6 -0.00012 -0.00003 -0.00003
Ag1 0.00117 0.00010 0.00035
Ag2 -0.00030 -0.00014 -0.00095
Ag3 -0.00016 0.00029 0.00008
Ag4 0.00048 0.00108 -0.00052
Ag5 0.00052 0.00043 -0.00160
Na1 0.00061 0.00048 -0.00030
I1 -0.00056 -0.00045 0.00001
I2 -0.00020 0.00053 0.00026
I3 -0.00189 -0.00317 0.00153
I4 -0.00879 -0.00101 -0.00203
I5 -0.00079 -0.00055 0.00020
I6 0.00015 -0.00027 -0.00104
I7 -0.00842 -0.00119 -0.00261
I8 -0.00436 -0.00454 0.00163
I9 0.08980 0.00731 -0.01873
I10 -0.00564 0.00041 0.00579
I11 -0.00054 0.00068 0.00110
I12 0.00026 0.00243 0.00030
I13 0.00070 -0.00074 0.00011
I14 -0.00039 -0.00094 -0.00006
I15 -0.00098 0.00006 -0.00186
I16 0.00035 -0.00041 0.00050
I17 -0.00053 0.00006 0.00009
I18 -0.00584 0.00203 0.00523
I19 -0.00045 0.00022 0.00002
I20 -0.00045 0.00003 0.00031
I21 0.00055 -0.00122 0.00070
I22 -0.00138 0.00122 -0.00223
I23 0.00010 -0.00023 0.00053
I24 -0.00073 0.00074 0.00126

I9 moved by -0.00428 0.01438 -0.00001; energy -279869.439221
Zn1 0.00084 -0.00040 -0.00029
Zn2 -0.00057 0.00184 -0.00016
Zn3 -0.00030 0.00041 -0.00022
Zn4 -0.00011 -0.00077 -0.00118
Zn5 -0.00335 0.00310 0.00085
Zn6 -0.00007 -0.00038 0.00218
Cu1 -0.00052 -0.00014 -0.00049
Cu2 -0.00142 0.02560 -0.00754
Cu3 -0.00491 0.01108 0.01623
Cu4 0.00078 0.00015 0.00030
Cu5 0.00060 0.00018 -0.00011
Cu6 -0.00017 -0.00004 0.00011
Ag1 -0.00001 -0.00002 0.00044
Ag2 0.00026 -0.00037 -0.00013
Ag3 -0.00051 0.00017 -0.00016
Ag4 0.00060 0.00079 -0.00056
Ag5 0.00070 0.00050 -0.00129
Na1 0.00024 0.00045 -0.00026
I1 -0.00039 -0.00040 0.00016
I2 0.00017 0.00088 0.00043
I3 0.00339 0.00370 -0.00142
I4 -0.00205 -0.00069 -0.00056
I5 -0.00068 -0.00042 0.00005
I6 -0.00060 0.00102 -0.00158
I7 -0.00097 -0.00048 -0.00004
I8 0.00168 0.00408 -0.00180
I9 0.01794 -0.07238 -0.01226
I10 -0.00258 -0.00041 0.00362
I11 -0.00172 0.00775 0.00175
I12 -0.00143 0.01076 0.00132
I13 0.00072 -0.00055 -0.00010
I14 0.00031 -0.00030 -0.00012
I15 0.00001 0.00082 0.00275
I16 0.00038 -0.00040 0.00038
I17 -0.00011 0.00008 -0.00019
I18 -0.00187 0.00117 0.00252
I19 -0.00043 0.00002 0.00013
I20 -0.00011 0.00013 0.00095
I21 0.00063 -0.00131 0.00051
I22 -0.00362 0.00437 -0.00559
I23 0.00017 -0.00025 0.00044
I24 -0.00088 0.00066 0.00094

I9 moved by 0.00428 -0.01438 0.00001; energy -279869.439221
Zn1 0.00108 0.00022 -0.00016
Zn2 -0.00025 0.00045 -0.00111
Zn3 -0.00020 0.00031 0.00028
Zn4 -0.00001 0.00043 -0.00070
Zn5 0.00147 -0.00082 -0.00020
Zn6 -0.00059 0.00281 -0.00136
Cu1 0.00020 0.00115 0.00004
Cu2 0.00249 -0.02916 0.00854
Cu3 0.00459 -0.01005 -0.01389
Cu4 -0.00014 0.00039 0.00020
Cu5 0.00042 0.00078 -0.00001
Cu6 -0.00033 -0.00015 -0.00025
Ag1 -0.00045 -0.00012 0.00041
Ag2 -0.00032 0.00002 -0.00121
Ag3 0.00001 0.00057 0.00025
Ag4 0.00021 0.00146 -0.00036
Ag5 0.00092 0.00033 -0.00067
Na1 -0.00024 -0.00003 -0.00025
I1 -0.00028 -0.00058 0.00000
I2 -0.00019 0.00037 0.00014
I3 -0.00239 -0.00468 0.00190
I4 0.00090 0.00038 0.00064
I5 -0.00053 -0.00049 0.00024
I6 0.00139 -0.00228 0.00062
I7 0.00077 0.00020 0.00068
I8 -0.00255 -0.00396 0.00171
I9 -0.01823 0.07372 0.01005
I10 0.00500 -0.00144 -0.00372
I11 0.00124 -0.00970 -0.00123
I12 0.00155 -0.00970 -0.00175
I13 0.00106 -0.00102 0.00018
I14 -0.00028 -0.00095 -0.00020
I15 -0.00089 -0.00077 -0.00387
I16 0.00041 -0.00019 0.00039
I17 0.00035 -0.00018 -0.00034
I18 0.00196 -0.00095 -0.00286
I19 -0.00045 0.00010 0.00002
I20 -0.00063 -0.00011 -0.00014
I21 0.00061 -0.00111 0.00065
I22 0.00316 -0.00529 0.00613
I23 0.00003 -0.00044 0.00027
I24 -0.00089 0.00049 0.00095

I9 moved by -0.00399 -0.00541 0.01341; energy -279869.439278
Zn1 0.00156 0.00007 0.00001
Zn2 -0.00016 0.00144 -0.00163
Zn3 -0.00060 0.00050 -0.00022
Zn4 -0.00022 -0.00119 -0.00187
Zn5 -0.02617 -0.00697 0.00567
Zn6 -0.00048 0.00111 0.00021
Cu1 -0.00015 0.00092 0.00022
Cu2 0.00102 -0.01776 0.00571
Cu3 -0.00510 0.01014 0.01517
Cu4 -0.00009 0.00018 0.00044
Cu5 0.00032 0.00107 -0.00010
Cu6 -0.00028 -0.00006 -0.00030
Ag1 0.00014 -0.00022 0.00050
Ag2 -0.00034 0.00003 -0.00132
Ag3 -0.00037 0.00022 -0.00018
Ag4 0.00092 0.00084 -0.00099
Ag5 0.00053 0.00048 -0.00181
Na1 0.00074 0.00051 -0.00039
I1 -0.00043 -0.00061 0.00006
I2 -0.00016 0.00053 0.00070
I3 -0.00285 -0.00490 0.00166
I4 -0.00080 -0.00026 0.00025
I5 -0.00054 -0.00039 0.00023
I6 0.00121 -0.00157 0.00067
I7 -0.00147 -0.00023 -0.00058
I8 -0.00433 -0.00541 0.00191
I9 0.04384 0.02493 -0.05282
I10 -0.00584 0.00086 0.00520
I11 -0.00041 -0.00105 0.00104
I12 0.00014 0.00003 0.00007
I13 0.00091 -0.00091 0.00024
I14 -0.00035 -0.00099 0.00003
I15 0.00173 0.00220 0.00678
I16 0.00039 -0.00045 0.00057
I17 -0.00036 -0.00001 0.00018
I18 -0.00498 0.00227 0.00469
I19 -0.00039 0.00007 0.00009
I20 0.00030 0.00014 0.00207
I21 0.00044 -0.00128 0.00084
I22 0.00331 -0.00471 0.00527
I23 0.00016 -0.00029 0.00046
I24 -0.00077 0.00074 0.00129

I9 moved by 0.00399 0.00541 -0.01341; energy -279869.439275
Zn1 0.00037 -0.00026 -0.00044
Zn2 -0.00065 0.00086 0.00037
Zn3 0.00010 0.00023 0.00027
Zn4 0.00010 0.00085 -0.00002
Zn5 0.02556 0.00954 -0.00502
Zn6 -0.00022 0.00131 0.00061
Cu1 -0.00016 0.00010 -0.00067
Cu2 0.00014 0.01579 -0.00547
Cu3 0.00480 -0.00889 -0.01329
Cu4 0.00073 0.00036 0.00007
Cu5 0.00070 -0.00010 -0.00002
Cu6 -0.00023 -0.00013 0.00016
Ag1 -0.00059 0.00008 0.00034
Ag2 0.00029 -0.00039 -0.00003
Ag3 -0.00014 0.00051 0.00026
Ag4 -0.00010 0.00141 0.00006
Ag5 0.00108 0.00036 -0.00015
Na1 -0.00074 -0.00010 -0.00012
I1 -0.00025 -0.00037 0.00011
I2 0.00015 0.00073 -0.00014
I3 0.00387 0.00396 -0.00117
I4 -0.00038 -0.00005 -0.00020
I5 -0.00067 -0.00052 0.00006
I6 -0.00042 0.00032 -0.00160
I7 0.00128 -0.00003 0.00122
I8 0.00341 0.00547 -0.00201
I9 -0.04543 -0.02567 0.05177
I10 0.00837 -0.00279 -0.00535
I11 -0.00013 -0.00059 -0.00040
I12 0.00001 0.00069 -0.00054
I13 0.00088 -0.00066 -0.00016
I14 0.00038 -0.00026 -0.00036
I15 -0.00257 -0.00210 -0.00779
I16 0.00040 -0.00015 0.00021
I17 0.00059 -0.00009 -0.00070
I18 0.00496 -0.00200 -0.00496
I19 -0.00049 0.00005 0.00007
I20 -0.00106 -0.00014 -0.00132
I21 0.00080 -0.00114 0.00032
I22 -0.00378 0.00381 -0.00480
I23 0.00003 -0.00040 0.00025
I24 -0.00099 0.00040 0.00059

I10 moved by 0.01500 0.00000 -0.00001; energy -279869.439402
Zn1 0.00071 0.00059 -0.00051
Zn2 0.00010 0.00103 -0.00011
Zn3 -0.00094 0.00052 -0.00135
Zn4 -0.00003 0.00022 -0.00053
Zn5 0.00597 -0.00959 -0.01123
Zn6 -0.00034 0.00064 0.00039
Cu1 -0.00017 0.00081 -0.00022
Cu2 0.00050 -0.00099 0.00041
Cu3 -0.00002 0.00096 0.00146
Cu4 0.00039 0.00043 0.00008
Cu5 0.00056 0.00042 0.00001
Cu6 -0.00057 -0.00011 -0.00008
Ag1 -0.00048 -0.00044 0.00006
Ag2 -0.00011 0.00025 -0.00083
Ag3 -0.00030 -0.00010 -0.00002
Ag4 0.00019 0.00130 -0.00035
Ag5 0.00838 -0.00404 0.01544
Na1 0.01999 0.00909 -0.00805
I1 0.00019 -0.00203 0.00112
I2 0.00000 0.00056 0.00024
I3 0.00019 -0.00182 -0.00038
I4 -0.00020 -0.00001 0.00253
I5 -0.00038 -0.00020 0.00007
I6 0.00038 -0.00053 -0.00033
I7 0.00183 -0.00040 0.00143
I8 -0.00033 0.00012 0.00001
I9 0.00646 -0.00239 -0.00665
I10 -0.05234 0.00856 0.00493
I11 0.00129 0.00286 -0.00093
I12 -0.00003 0.00039 -0.00030
I13 0.00217 -0.00079 -0.00020
I14 0.00022 -0.00071 -0.00008
I15 -0.00047 0.00008 -0.00073
I16 0.00062 0.00033 -0.00020
I17 0.00028 0.00002 -0.00031
I18 0.00058 -0.00027 -0.00073
I19 -0.00037 -0.00003 0.00017
I20 0.00602 0.00046 0.00307
I21 0.00080 -0.00256 0.00188
I22 -0.00037 -0.00041 0.00011
I23 0.00048 -0.00098 0.00048
I24 -0.00083 -0.00127 0.00026

I10 moved by -0.01500 0.00000 0.00001; energy -279869.439370
Zn1 0.00122 -0.00078 0.00008
Zn2 -0.00090 0.00126 -0.00117
Zn3 0.00043 0.00020 0.00141
Zn4 -0.00008 -0.00056 -0.00134
Zn5 -0.00735 0.01210 0.01192
Zn6 -0.00034 0.00181 0.00044
Cu1 -0.00015 0.00021 -0.00022
Cu2 0.00057 0.00012 -0.00031
Cu3 -0.00004 -0.00044 -0.00022
Cu4 0.00025 0.00010 0.00043
Cu5 0.00046 0.00055 -0.00014
Cu6 0.00006 -0.00008 -0.00007
Ag1 0.00003 0.00030 0.00079
Ag2 0.00005 -0.00060 -0.00052
Ag3 -0.00020 0.00083 0.00011
Ag4 0.00062 0.00096 -0.00058
Ag5 -0.00684 0.00505 -0.01804
Na1 -0.01905 -0.00823 0.00709
I1 -0.00086 0.00103 -0.00094
I2 -0.00002 0.00070 0.00032
I3 0.00078 0.00075 0.00087
I4 -0.00096 -0.00031 -0.00249
I5 -0.00084 -0.00071 0.00023
I6 0.00044 -0.00077 -0.00057
I7 -0.00198 0.00012 -0.00076
I8 -0.00049 0.00004 -0.00015
I9 -0.00733 0.00144 0.00670
I10 0.05391 -0.01105 -0.00415
I11 -0.00184 -0.00464 0.00157
I12 0.00018 0.00039 -0.00016
I13 -0.00038 -0.00079 0.00027
I14 -0.00019 -0.00054 -0.00025
I15 -0.00042 -0.00002 -0.00038
I16 0.00018 -0.00092 0.00097
I17 -0.00004 -0.00013 -0.00021
I18 -0.00048 0.00050 0.00038
I19 -0.00051 0.00015 -0.00001
I20 -0.00688 -0.00046 -0.00230
I21 0.00044 0.00014 -0.00073
I22 -0.00019 -0.00042 0.00029
I23 -0.00028 0.00030 0.00025
I24 -0.00095 0.00240 0.00161

I10 moved by -0.00428 0.01438 -0.00001; energy -279869.439343
Zn1 0.00095 -0.00056 -0.00001
Zn2 -0.00068 0.00112 -0.00058
Zn3 0.00014 0.00050 -0.00015
Zn4 -0.00012 -0.00101 -0.00099
Zn5 -0.01367 0.02820 0.03060
Zn6 0.00009 0.00049 0.00053
Cu1 0.00030 -0.00016 -0.00126
Cu2 0.00056 -0.00017 0.00013
Cu3 -0.00001 0.00003 0.00040
Cu4 0.00028 0.00021 0.00024
Cu5 0.00025 0.00061 -0.00031
Cu6 -0.00034 -0.00015 -0.00005
Ag1 -0.00031 -0.00004 0.00060
Ag2 0.00051 -0.00090 -0.00011
Ag3 -0.00043 0.00022 -0.00001
Ag4 0.00062 0.00081 -0.00054
Ag5 -0.00670 0.00233 -0.01407
Na1 0.00365 0.00064 -0.00113
I1 -0.00125 0.00218 -0.00129
I2 0.00012 0.00070 0.00022
I3 -0.00114 0.00714 0.00359
I4 -0.00064 0.00010 0.00119
I5 -0.00047 -0.00012 0.00016
I6 0.00035 -0.00054 -0.00046
I7 -0.00074 -0.00013 -0.00020
I8 -0.00046 0.00004 -0.00003
I9 -0.00365 0.00017 0.00349
I10 0.02609 -0.05252 -0.02234
I11 0.00152 0.00277 -0.00094
I12 -0.00007 0.00048 -0.00026
I13 0.00018 -0.00079 0.00030
I14 -0.00027 -0.00041 -0.00002
I15 -0.00046 0.00010 -0.00060
I16 0.00062 -0.00023 0.00032
I17 0.00017 0.00009 -0.00024
I18 -0.00034 0.00047 0.00011
I19 -0.00042 -0.00008 0.00019
I20 -0.00192 -0.00036 -0.00016
I21 0.00006 0.00194 -0.00149
I22 -0.00025 -0.00044 0.00022
I23 -0.00015 0.00080 0.00203
I24 -0.00198 0.00646 0.00292

I10 moved by 0.00428 -0.01438 0.00001; energy -279869.439383
Zn1 0.00097 0.00035 -0.00042
Zn2 -0.00014 0.00118 -0.00071
Zn3 -0.00065 0.00023 0.00019
Zn4 0.00001 0.00067 -0.00089
Zn5 0.01162 -0.02508 -0.02846
Zn6 -0.00077 0.00195 0.00029
Cu1 -0.00061 0.00119 0.00080
Cu2 0.00051 -0.00070 -0.00004
Cu3 -0.00005 0.00050 0.00084
Cu4 0.00036 0.00033 0.00027
Cu5 0.00078 0.00036 0.00018
Cu6 -0.00017 -0.00004 -0.00010
Ag1 -0.00015 -0.00010 0.00025
Ag2 -0.00056 0.00056 -0.00124
Ag3 -0.00007 0.00051 0.00010
Ag4 0.00019 0.00144 -0.00039
Ag5 0.00822 -0.00163 0.01192
Na1 -0.00377 -0.00032 0.00067
I1 0.00060 -0.00321 0.00152
I2 -0.00014 0.00056 0.00034
I3 0.00208 -0.00796 -0.00301
I4 -0.00051 -0.00041 -0.00115
I5 -0.00076 -0.00079 0.00013
I6 0.00047 -0.00075 -0.00044
I7 0.00053 -0.00014 0.00084
I8 -0.00036 0.00012 -0.00010
I9 0.00287 -0.00117 -0.00354
I10 -0.02299 0.05028 0.02075
I11 -0.00211 -0.00454 0.00159
I12 0.00022 0.00030 -0.00020
I13 0.00161 -0.00078 -0.00022
I14 0.00030 -0.00084 -0.00031
I15 -0.00043 -0.00005 -0.00051
I16 0.00018 -0.00036 0.00046
I17 0.00007 -0.00020 -0.00029
I18 0.00045 -0.00024 -0.00046
I19 -0.00046 0.00020 -0.00003
I20 0.00120 0.00036 0.00098
I21 0.00118 -0.00434 0.00263
I22 -0.00031 -0.00039 0.00017
I23 0.00034 -0.00148 -0.00130
I24 0.00025 -0.00555 -0.00114

I10 moved by -0.00399 -0.00541 0.01341; energy -279869.439308
Zn1 0.00066 -0.00001 -0.00009
Zn2 0.00042 0.00176 -0.00168
Zn3 0.00029 0.00072 -0.00067
Zn4 -0.00035 -0.00119 -0.00140
Zn5 -0.00844 0.01764 0.02022
Zn6 -0.00048 0.00197 0.00050
Cu1 -0.00016 0.00077 -0.00027
Cu2 0.00064 0.00023 -0.00037
Cu3 -0.00002 -0.00033 -0.00028
Cu4 0.00030 0.00094 -0.00028
Cu5 0.00016 0.00067 -0.00042
Cu6 0.00011 -0.00002 -0.00015
Ag1 -0.00098 -0.00032 0.00053
Ag2 -0.00019 -0.00030 0.00005
Ag3 -0.00012 0.00018 0.00017
Ag4 0.00072 0.00082 -0.00054
Ag5 0.01208 -0.00389 0.01814
Na1 -0.01494 -0.00558 0.00506
I1 0.00070 -0.00250 0.00158
I2 0.00004 0.00067 0.00016
I3 0.00033 -0.00034 0.00030
I4 0.00191 0.00202 0.00749
I5 -0.00077 -0.00055 0.00067
I6 0.00046 -0.00078 -0.00067
I7 -0.00022 -0.00016 -0.00014
I8 -0.00034 0.00001 -0.00009
I9 -0.00704 0.00185 0.00562
I10 0.01614 -0.00471 -0.06812
I11 -0.00253 -0.00551 0.00173
I12 0.00014 0.00036 -0.00019
I13 0.00038 -0.00067 0.00048
I14 -0.00010 -0.00075 0.00017
I15 -0.00053 -0.00016 -0.00028
I16 -0.00004 -0.00094 0.00087
I17 0.00004 0.00013 0.00012
I18 -0.00024 0.00044 0.00074
I19 -0.00055 -0.00016 0.00019
I20 0.00142 -0.00002 0.00166
I21 0.00156 -0.00497 0.00340
I22 -0.00039 -0.00042 0.00046
I23 0.00100 0.00088 0.00404
I24 -0.00104 0.00224 0.00129

I10 moved by 0.00399 0.00541 -0.01341; energy -279869.439305
Zn1 0.00127 -0.00019 -0.00034
Zn2 -0.00123 0.00053 0.00040
Zn3 -0.00081 0.00001 0.00071
Zn4 0.00024 0.00086 -0.00048
Zn5 0.00664 -0.01443 -0.01911
Zn6 -0.00021 0.00047 0.00033
Cu1 -0.00016 0.00025 -0.00017
Cu2 0.00043 -0.00110 0.00046
Cu3 -0.00005 0.00085 0.00152
Cu4 0.00034 -0.00039 0.00079
Cu5 0.00087 0.00029 0.00030
Cu6 -0.00062 -0.00016 0.00000
Ag1 0.00052 0.00019 0.00033
Ag2 0.00014 -0.00004 -0.00141
Ag3 -0.00038 0.00054 -0.00009
Ag4 0.00009 0.00143 -0.00039
Ag5 -0.01132 0.00487 -0.02107
Na1 0.01549 0.00615 -0.00565
I1 -0.00134 0.00147 -0.00137
I2 -0.00006 0.00059 0.00040
I3 0.00064 -0.00075 0.00020
I4 -0.00299 -0.00228 -0.00730
I5 -0.00045 -0.00037 -0.00039
I6 0.00036 -0.00051 -0.00023
I7 0.00000 -0.00011 0.00077
I8 -0.00048 0.00015 -0.00005
I9 0.00616 -0.00280 -0.00563
I10 -0.01310 0.00182 0.06843
I11 0.00192 0.00369 -0.00108
I12 0.00001 0.00042 -0.00028
I13 0.00143 -0.00090 -0.00041
I14 0.00014 -0.00050 -0.00050
I15 -0.00036 0.00022 -0.00083
I16 0.00084 0.00035 -0.00010
I17 0.00020 -0.00023 -0.00064
I18 0.00034 -0.00020 -0.00110
I19 -0.00033 0.00028 -0.00003
I20 -0.00213 0.00004 -0.00084
I21 -0.00035 0.00262 -0.00228
I22 -0.00017 -0.00041 -0.00006
I23 -0.00081 -0.00160 -0.00342
I24 -0.00073 -0.00109 0.00061

I11 moved by 0.01500 0.00000 -0.00001; energy -279869.439462
Zn1 -0.00007 0.00018 0.00040
Zn2 -0.00008 0.00090 -0.00110
Zn3 -0.00051 0.00024 -0.00007
Zn4 -0.00005 -0.00022 -0.00109
Zn5 -0.00130 0.00128 0.00048
Zn6 0.00098 0.00772 -0.00103
Cu1 -0.00072 0.00053 -0.00018
Cu2 0.00524 -0.00740 -0.00987
Cu3 0.00008 0.00093 0.00058
Cu4 0.00001 0.00004 0.00031
Cu5 0.00035 0.00029 0.00034
Cu6 -0.00017 -0.00010 0.00014
Ag1 -0.00011 -0.00060 0.00065
Ag2 -0.00041 -0.00022 -0.00060
Ag3 0.01055 -0.00260 0.01637
Ag4 0.00000 0.00119 -0.00103
Ag5 0.00073 0.00046 -0.00108
Na1 0.00008 0.00029 -0.00038
I1 0.00366 0.00004 0.00055
I2 0.00684 0.00161 0.00108
I3 0.00062 -0.00050 0.00022
I4 -0.00032 0.00005 -0.00004
I5 0.00233 0.00373 -0.00164
I6 0.00029 -0.00229 -0.00140
I7 -0.00008 -0.00014 0.00027
I8 0.00572 -0.00024 -0.00412
I9 -0.00011 -0.00196 -0.00071
I10 0.00277 0.00146 -0.00111
I11 -0.04275 0.00219 -0.00282
I12 0.00142 -0.00311 0.00260
I13 0.00101 -0.00075 0.00013
I14 0.00005 -0.00061 -0.00026
I15 -0.00029 -0.00028 -0.00031
I16 0.00050 -0.00033 0.00059
I17 0.00052 0.00006 0.00099
I18 0.00000 0.00011 -0.00021
I19 -0.00027 -0.00012 -0.00002
I20 0.00042 -0.00067 0.00178
I21 0.00050 -0.00120 0.00072
I22 0.00006 -0.00001 0.00202
I23 0.00016 -0.00031 0.00035
I24 0.00232 0.00037 -0.00149

I11 moved by -0.01500 0.00000 0.00001; energy -279869.439469
Zn1 0.00198 -0.00039 -0.00081
Zn2 -0.00074 0.00139 -0.00018
Zn3 0.00000 0.00049 0.00012
Zn4 -0.00005 -0.00011 -0.00078
Zn5 -0.00027 0.00109 0.00007
Zn6 -0.00152 -0.00495 0.00177
Cu1 0.00040 0.00049 -0.00026
Cu2 -0.00408 0.00676 0.01022
Cu3 -0.00014 -0.00040 0.00066
Cu4 0.00063 0.00050 0.00020
Cu5 0.00067 0.00068 -0.00046
Cu6 -0.00034 -0.00010 -0.00029
Ag1 -0.00035 0.00046 0.00020
Ag2 0.00035 -0.00013 -0.00075
Ag3 -0.01139 0.00348 -0.01713
Ag4 0.00080 0.00106 0.00010
Ag5 0.00088 0.00038 -0.00089
Na1 -0.00008 0.00012 -0.00013
I1 -0.00417 -0.00100 -0.00035
I2 -0.00701 -0.00038 -0.00055
I3 0.00035 -0.00054 0.00029
I4 -0.00082 -0.00035 0.00011
I5 -0.00357 -0.00469 0.00195
I6 0.00053 0.00101 0.00049
I7 -0.00013 -0.00013 0.00037
I8 -0.00662 0.00041 0.00406
I9 -0.00064 0.00098 0.00063
I10 -0.00036 -0.00327 0.00103
I11 0.04237 -0.00460 0.00412
I12 -0.00128 0.00388 -0.00305
I13 0.00077 -0.00082 -0.00005
I14 -0.00002 -0.00064 -0.00007
I15 -0.00060 0.00033 -0.00080
I16 0.00030 -0.00027 0.00020
I17 -0.00029 -0.00016 -0.00150
I18 0.00010 0.00012 -0.00014
I19 -0.00061 0.00024 0.00018
I20 -0.00116 0.00070 -0.00098
I21 0.00073 -0.00122 0.00044
I22 -0.00063 -0.00083 -0.00166
I23 0.00003 -0.00038 0.00036
I24 -0.00401 0.00077 0.00328

I11 moved by -0.00428 0.01438 -0.00001; energy -279869.439088
Zn1 0.00178 -0.00056 -0.00016
Zn2 -0.00015 0.00027 -0.00102
Zn3 0.00039 0.00072 0.00105
Zn4 -0.00019 -0.00010 -0.00076
Zn5 -0.00152 0.00049 0.00009
Zn6 0.00269 0.04779 -0.00872
Cu1 0.00037 0.00063 -0.00024
Cu2 -0.00591 0.00901 0.01199
Cu3 0.00015 -0.00102 -0.00014
Cu4 0.00022 0.00017 0.00029
Cu5 0.00039 0.00100 0.00018
Cu6 -0.00049 -0.00028 -0.00071
Ag1 -0.00020 -0.00087 0.00060
Ag2 0.00077 -0.00009 -0.00101
Ag3 -0.00394 0.00076 -0.00550
Ag4 0.00074 0.00114 -0.00018
Ag5 0.00060 0.00029 -0.00056
Na1 -0.00029 0.00014 -0.00024
I1 -0.00147 -0.00060 -0.00004
I2 -0.00208 0.00014 -0.00021
I3 0.00048 -0.00030 0.00030
I4 -0.00016 0.00020 -0.00002
I5 0.00247 0.00447 -0.00176
I6 -0.00064 0.00600 0.00212
I7 -0.00011 0.00013 0.00029
I8 -0.00430 0.00034 0.00300
I9 -0.00193 0.00835 0.00284
I10 0.00439 0.00317 -0.00171
I11 0.01554 -0.09114 0.00169
I12 -0.00258 0.00740 -0.00476
I13 0.00078 -0.00095 -0.00014
I14 -0.00003 -0.00086 -0.00036
I15 -0.00074 0.00069 -0.00096
I16 0.00059 -0.00010 0.00076
I17 -0.00035 0.00016 0.00032
I18 0.00011 0.00026 -0.00023
I19 -0.00066 0.00046 -0.00001
I20 -0.00201 0.00301 -0.00262
I21 0.00054 -0.00110 0.00059
I22 -0.00054 0.00074 0.00331
I23 0.00009 -0.00047 0.00022
I24 -0.00280 0.00051 0.00243

I11 moved by 0.00428 -0.01438 0.00001; energy -279869.439097
Zn1 0.00014 0.00037 -0.00028
Zn2 -0.00067 0.00204 -0.00024
Zn3 -0.00089 0.00001 -0.00098
Zn4 0.00009 -0.00023 -0.00112
Zn5 -0.00006 0.00188 0.00046
Zn6 -0.00374 -0.04881 0.01037
Cu1 -0.00069 0.00038 -0.00021
Cu2 0.00652 -0.00932 -0.01081
Cu3 -0.00020 0.00156 0.00137
Cu4 0.00043 0.00037 0.00022
Cu5 0.00064 -0.00004 -0.00030
Cu6 -0.00001 0.00009 0.00057
Ag1 -0.00026 0.00073 0.00024
Ag2 -0.00084 -0.00027 -0.00034
Ag3 0.00336 -0.00013 0.00547
Ag4 0.00006 0.00111 -0.00075
Ag5 0.00101 0.00055 -0.00140
Na1 0.00028 0.00028 -0.00027
I1 0.00080 -0.00037 0.00020
I2 0.00208 0.00111 0.00078
I3 0.00048 -0.00074 0.00020
I4 -0.00098 -0.00051 0.00008
I5 -0.00373 -0.00543 0.00207
I6 0.00149 -0.00749 -0.00311
I7 -0.00010 -0.00041 0.00035
I8 0.00345 -0.00020 -0.00311
I9 0.00113 -0.00908 -0.00287
I10 -0.00190 -0.00494 0.00159
I11 -0.01522 0.09239 -0.00291
I12 0.00279 -0.00673 0.00441
I13 0.00101 -0.00063 0.00022
I14 0.00006 -0.00039 0.00004
I15 -0.00015 -0.00064 -0.00014
I16 0.00020 -0.00050 0.00002
I17 0.00059 -0.00024 -0.00080
I18 -0.00001 -0.00003 -0.00012
I19 -0.00022 -0.00034 0.00016
I20 0.00125 -0.00294 0.00338
I21 0.00070 -0.00132 0.00057
I22 -0.00003 -0.00161 -0.00295
I23 0.00010 -0.00022 0.00049
I24 0.00104 0.00065 -0.00056

I11 moved by -0.00399 -0.00541 0.01341; energy -279869.439256
Zn1 0.00092 0.00012 0.00073
Zn2 0.00042 0.00052 -0.00107
Zn3 -0.00084 0.00004 -0.00110
Zn4 0.00081 0.00012 -0.00163
Zn5 -0.00023 0.00148 0.00027
Zn6 -0.00286 -0.03006 0.00938
Cu1 -0.00060 0.00044 -0.00018
Cu2 -0.00770 0.01043 0.01627
Cu3 0.00001 0.00136 0.00071
Cu4 0.00010 0.00021 0.00016
Cu5 0.00080 0.00057 -0.00060
Cu6 -0.00052 -0.00052 -0.00017
Ag1 -0.00032 0.00072 0.00015
Ag2 0.00022 -0.00036 -0.00064
Ag3 0.00929 -0.00175 0.01083
Ag4 0.00067 0.00125 -0.00072
Ag5 0.00118 0.00058 -0.00126
Na1 0.00005 0.00030 -0.00024
I1 0.00017 -0.00041 -0.00007
I2 0.00170 0.00063 0.00054
I3 0.00036 -0.00069 0.00020
I4 -0.00082 -0.00046 0.00022
I5 -0.00455 -0.00616 0.00185
I6 0.00026 0.00035 0.00028
I7 -0.00012 -0.00024 0.00025
I8 -0.00629 0.00085 0.00347
I9 -0.00061 -0.00207 0.00011
I10 -0.00165 -0.00479 0.00144
I11 0.00711 0.03375 -0.06398
I12 0.00298 -0.00542 0.00347
I13 0.00093 -0.00074 0.00016
I14 0.00011 -0.00039 0.00007
I15 -0.00043 -0.00037 -0.00009
I16 0.00062 -0.00022 0.00103
I17 0.00013 0.00145 0.00388
I18 -0.00007 0.00002 0.00006
I19 -0.00032 -0.00016 0.00045
I20 0.00135 -0.00197 0.00316
I21 0.00048 -0.00125 0.00061
I22 0.00112 0.00237 0.00793
I23 0.00008 -0.00043 0.00054
I24 -0.00394 0.00090 0.00354

I11 moved by 0.00399 0.00541 -0.01341; energy -279869.439239
Zn1 0.00101 -0.00031 -0.00116
Zn2 -0.00123 0.00177 -0.00021
Zn3 0.00035 0.00069 0.00116
Zn4 -0.00093 -0.00045 -0.00025
Zn5 -0.00132 0.00090 0.00028
Zn6 0.00222 0.03137 -0.00863
Cu1 0.00029 0.00058 -0.00027
Cu2 0.00841 -0.01056 -0.01553
Cu3 -0.00007 -0.00082 0.00055
Cu4 0.00054 0.00034 0.00035
Cu5 0.00022 0.00039 0.00048
Cu6 0.00001 0.00034 0.00001
Ag1 -0.00015 -0.00086 0.00070
Ag2 -0.00027 0.00001 -0.00071
Ag3 -0.01039 0.00251 -0.01118
Ag4 0.00013 0.00099 -0.00021
Ag5 0.00043 0.00025 -0.00071
Na1 -0.00005 0.00012 -0.00028
I1 -0.00086 -0.00056 0.00023
I2 -0.00169 0.00064 0.00002
I3 0.00060 -0.00035 0.00030
I4 -0.00032 0.00015 -0.00016
I5 0.00324 0.00516 -0.00155
I6 0.00055 -0.00161 -0.00115
I7 -0.00009 -0.00003 0.00039
I8 0.00537 -0.00068 -0.00356
I9 -0.00014 0.00104 -0.00020
I10 0.00413 0.00305 -0.00153
I11 -0.00685 -0.03510 0.06443
I12 -0.00276 0.00610 -0.00387
I13 0.00085 -0.00084 -0.00009
I14 -0.00008 -0.00085 -0.00040
I15 -0.00046 0.00042 -0.00103
I16 0.00017 -0.00037 -0.00024
I17 0.00011 -0.00160 -0.00448
I18 0.00017 0.00021 -0.00041
I19 -0.00056 0.00028 -0.00029
I20 -0.00212 0.00204 -0.00239
I21 0.00076 -0.00117 0.00055
I22 -0.00162 -0.00315 -0.00740
I23 0.00011 -0.00026 0.00017
I24 0.00229 0.00023 -0.00174

I12 moved by 0.01500 0.00000 -0.00001; energy -279869.439176
Zn1 -0.00023 0.00012 -0.00012
Zn2 -0.00013 0.00213 -0.00076
Zn3 -0.00068 -0.00013 -0.00034
Zn4 -0.00013 0.00028 -0.00052
Zn5 -0.00101 0.00213 0.00016
Zn6 0.01936 -0.00149 0.02195
Cu1 0.02595 0.00826 -0.00508
Cu2 0.00042 0.00003 0.00010
Cu3 0.00108 0.00159 0.00100
Cu4 0.00026 0.00013 0.00011
Cu5 -0.00048 0.00061 0.00081
Cu6 -0.00067 -0.00009 -0.00039
Ag1 -0.00057 -0.00091 0.00034
Ag2 0.00050 -0.00019 -0.00039
Ag3 -0.00064 0.00037 -0.00021
Ag4 0.00052 0.00117 -0.00086
Ag5 0.00083 0.00062 -0.00081
Na1 0.00004 0.00015 -0.00037
I1 0.00409 0.00344 -0.00173
I2 0.00011 0.00058 0.00037
I3 0.00807 -0.00345 -0.00646
I4 -0.00042 -0.00014 0.00013
I5 0.00728 0.00037 0.00236
I6 0.00110 -0.00072 0.00188
I7 0.00015 0.00047 0.00021
I8 -0.00026 -0.00006 -0.00010
I9 -0.00056 -0.00209 -0.00068
I10 0.00109 -0.00111 -0.00006
I11 0.00109 -0.00323 0.00294
I12 -0.08157 -0.00590 -0.01821
I13 0.00128 0.00000 0.00216
I14 0.00670 0.00031 0.00142
I15 0.00102 -0.00311 0.00263
I16 0.00076 -0.00059 0.00068
I17 0.00019 -0.00003 -0.00025
I18 0.00349 0.00319 -0.00245
I19 -0.00029 0.00035 0.00038
I20 -0.00011 -0.00010 0.00055
I21 0.00047 -0.00130 0.00066
I22 -0.00010 -0.00092 0.00000
I23 0.00303 -0.00123 -0.00192
I24 -0.00101 0.00049 0.00089

I12 moved by -0.01500 0.00000 0.00001; energy -279869.439184
Zn1 0.00218 -0.00031 -0.00031
Zn2 -0.00068 0.00017 -0.00052
Zn3 0.00016 0.00086 0.00040
Zn4 0.00001 -0.00061 -0.00136
Zn5 -0.00055 0.00024 0.00040
Zn6 -0.02067 0.00418 -0.02237
Cu1 -0.02365 -0.00635 0.00398
Cu2 0.00065 -0.00090 -0.00001
Cu3 -0.00110 -0.00097 0.00018
Cu4 0.00037 0.00042 0.00040
Cu5 0.00151 0.00035 -0.00093
Cu6 0.00016 -0.00010 0.00024
Ag1 0.00011 0.00078 0.00051
Ag2 -0.00055 -0.00017 -0.00097
Ag3 0.00013 0.00036 0.00030
Ag4 0.00029 0.00108 -0.00007
Ag5 0.00078 0.00021 -0.00116
Na1 -0.00004 0.00027 -0.00015
I1 -0.00475 -0.00436 0.00187
I2 -0.00013 0.00068 0.00020
I3 -0.00697 0.00235 0.00679
I4 -0.00072 -0.00017 -0.00007
I5 -0.00874 -0.00130 -0.00212
I6 -0.00027 -0.00057 -0.00278
I7 -0.00036 -0.00075 0.00043
I8 -0.00057 0.00022 -0.00003
I9 -0.00020 0.00114 0.00059
I10 0.00131 -0.00075 0.00001
I11 -0.00162 0.00155 -0.00235
I12 0.07966 0.00540 0.01975
I13 0.00050 -0.00157 -0.00208
I14 -0.00648 -0.00155 -0.00166
I15 -0.00191 0.00315 -0.00371
I16 0.00003 0.00000 0.00011
I17 0.00005 -0.00007 -0.00027
I18 -0.00339 -0.00297 0.00212
I19 -0.00059 -0.00024 -0.00023
I20 -0.00063 0.00011 0.00026
I21 0.00077 -0.00112 0.00051
I22 -0.00045 0.00008 0.00040
I23 -0.00291 0.00056 0.00272
I24 -0.00076 0.00065 0.00099

I12 moved by -0.00428 0.01438 -0.00001; energy -279869.439300
Zn1 -0.00018 -0.00007 -0.00016
Zn2 -0.00063 0.00012 -0.00115
Zn3 0.00016 0.00052 0.00028
Zn4 -0.00035 -0.00014 -0.00056
Zn5 -0.00003 0.00095 0.00012
Zn6 -0.00889 0.00437 -0.01116
Cu1 -0.00062 0.00055 -0.00106
Cu2 0.00078 -0.00184 0.00032
Cu3 -0.00019 0.02780 -0.00709
Cu4 0.00032 -0.00002 -0.00008
Cu5 0.00079 0.00045 -0.00033
Cu6 -0.00029 0.00002 -0.00017
Ag1 -0.00034 0.00004 0.00020
Ag2 -0.00016 -0.00005 -0.00079
Ag3 0.00040 0.00040 0.00082
Ag4 0.00042 0.00100 -0.00016
Ag5 0.00076 0.00031 -0.00090
Na1 -0.00002 0.00017 -0.00009
I1 0.00316 0.00401 -0.00154
I2 -0.00004 0.00064 0.00019
I3 -0.00225 0.00040 0.00306
I4 -0.00076 -0.00011 0.00001
I5 -0.00201 -0.00092 -0.00056
I6 0.00044 -0.00044 0.00086
I7 0.00010 0.00022 0.00017
I8 -0.00040 0.00017 0.00005
I9 -0.00227 0.00949 0.00303
I10 0.00123 -0.00078 -0.00001
I11 -0.00404 0.00596 -0.00524
I12 0.01784 -0.06193 0.02473
I13 0.00101 -0.00082 0.00063
I14 -0.00153 -0.00100 -0.00098
I15 -0.00239 0.00544 -0.00439
I16 0.00009 0.00005 0.00006
I17 0.00009 -0.00010 -0.00034
I18 0.00306 0.00395 -0.00219
I19 -0.00047 0.00015 0.00011
I20 -0.00064 0.00026 -0.00005
I21 0.00062 -0.00119 0.00065
I22 -0.00080 0.00159 0.00149
I23 -0.00107 -0.00020 0.00133
I24 -0.00089 0.00062 0.00092

I12 moved by 0.00428 -0.01438 0.00001; energy -279869.439275
Zn1 0.00210 -0.00013 -0.00027
Zn2 -0.00017 0.00216 -0.00013
Zn3 -0.00066 0.00020 -0.00023
Zn4 0.00023 -0.00017 -0.00130
Zn5 -0.00153 0.00143 0.00043
Zn6 0.00812 -0.00211 0.01184
Cu1 0.00019 0.00039 0.00066
Cu2 0.00030 0.00097 -0.00025
Cu3 -0.00001 -0.03004 0.00929
Cu4 0.00031 0.00056 0.00059
Cu5 0.00023 0.00052 0.00020
Cu6 -0.00022 -0.00021 0.00002
Ag1 -0.00013 -0.00017 0.00064
Ag2 0.00011 -0.00031 -0.00056
Ag3 -0.00089 0.00033 -0.00071
Ag4 0.00039 0.00125 -0.00077
Ag5 0.00086 0.00053 -0.00106
Na1 0.00002 0.00025 -0.00043
I1 -0.00380 -0.00496 0.00170
I2 0.00002 0.00061 0.00037
I3 0.00321 -0.00142 -0.00256
I4 -0.00037 -0.00019 0.00006
I5 0.00078 0.00000 0.00084
I6 0.00039 -0.00084 -0.00173
I7 -0.00030 -0.00049 0.00047
I8 -0.00042 -0.00001 -0.00018
I9 0.00156 -0.01073 -0.00323
I10 0.00116 -0.00107 -0.00005
I11 0.00344 -0.00754 0.00573
I12 -0.01735 0.06587 -0.02599
I13 0.00077 -0.00075 -0.00057
I14 0.00156 -0.00024 0.00066
I15 0.00157 -0.00545 0.00339
I16 0.00070 -0.00065 0.00073
I17 0.00016 -0.00001 -0.00019
I18 -0.00301 -0.00377 0.00186
I19 -0.00041 -0.00003 0.00005
I20 -0.00010 -0.00024 0.00086
I21 0.00063 -0.00123 0.00051
I22 0.00022 -0.00232 -0.00103
I23 0.00125 -0.00051 -0.00061
I24 -0.00088 0.00052 0.00096

I12 moved by -0.00399 -0.00541 0.01341; energy -279869.439224
Zn1 0.00190 -0.00030 -0.00023
Zn2 -0.00017 0.00264 -0.00071
Zn3 -0.00020 -0.00020 -0.00059
Zn4 0.00043 -0.00048 -0.00186
Zn5 -0.00107 0.00076 0.00067
Zn6 0.01664 -0.00442 0.02472
Cu1 -0.01762 -0.00569 0.00503
Cu2 0.00037 0.00010 0.00017
Cu3 0.00024 -0.01609 0.00501
Cu4 0.00026 0.00045 0.00030
Cu5 0.00038 0.00027 0.00003
Cu6 -0.00073 0.00025 -0.00081
Ag1 0.00006 0.00008 0.00084
Ag2 0.00034 0.00004 -0.00112
Ag3 -0.00074 0.00031 -0.00061
Ag4 0.00048 0.00104 -0.00095
Ag5 0.00087 0.00028 -0.00131
Na1 0.00006 0.00014 -0.00037
I1 -0.00453 -0.00553 0.00179
I2 0.00003 0.00068 0.00031
I3 -0.00506 0.00206 0.00470
I4 -0.00057 -0.00011 -0.00001
I5 -0.00181 -0.00060 0.00018
I6 0.00235 0.00038 0.00514
I7 -0.00035 -0.00056 0.00043
I8 -0.00039 0.00012 -0.00014
I9 -0.00007 -0.00239 -0.00029
I10 0.00116 -0.00096 -0.00001
I11 0.00312 -0.00596 0.00435
I12 0.00654 0.04541 -0.06294
I13 0.00184 0.00081 0.00455
I14 0.00111 -0.00033 0.00105
I15 0.00199 -0.00556 0.00339
I16 0.00076 -0.00083 0.00119
I17 0.00000 -0.00004 -0.00004
I18 -0.00451 -0.00470 0.00237
I19 -0.00035 0.00018 0.00064
I20 -0.00030 -0.00010 0.00096
I21 0.00059 -0.00128 0.00060
I22 -0.00017 -0.00085 -0.00008
I23 -0.00202 0.00042 0.00254
I24 -0.00086 0.00053 0.00113

I12 moved by 0.00399 0.00541 -0.01341; energy -279869.439234
Zn1 0.00003 0.00011 -0.00019
Zn2 -0.00064 -0.00033 -0.00056
Zn3 -0.00031 0.00094 0.00065
Zn4 -0.00055 0.00014 -0.00002
Zn5 -0.00049 0.00161 -0.00012
Zn6 -0.01824 0.00697 -0.02455
Cu1 0.01822 0.00693 -0.00550
Cu2 0.00071 -0.00098 -0.00008
Cu3 -0.00023 0.01553 -0.00368
Cu4 0.00038 0.00010 0.00021
Cu5 0.00065 0.00069 -0.00016
Cu6 0.00023 -0.00044 0.00066
Ag1 -0.00052 -0.00022 0.00001
Ag2 -0.00040 -0.00039 -0.00024
Ag3 0.00025 0.00042 0.00070
Ag4 0.00033 0.00121 0.00002
Ag5 0.00074 0.00055 -0.00066
Na1 -0.00006 0.00028 -0.00015
I1 0.00392 0.00466 -0.00164
I2 -0.00005 0.00058 0.00025
I3 0.00610 -0.00315 -0.00424
I4 -0.00057 -0.00019 0.00007
I5 0.00064 -0.00030 0.00010
I6 -0.00156 -0.00172 -0.00614
I7 0.00014 0.00028 0.00021
I8 -0.00043 0.00005 0.00001
I9 -0.00069 0.00144 0.00022
I10 0.00123 -0.00090 -0.00005
I11 -0.00372 0.00437 -0.00380
I12 -0.00646 -0.04395 0.06299
I13 -0.00001 -0.00233 -0.00435
I14 -0.00112 -0.00093 -0.00138
I15 -0.00281 0.00552 -0.00442
I16 0.00003 0.00023 -0.00040
I17 0.00024 -0.00007 -0.00048
I18 0.00450 0.00483 -0.00268
I19 -0.00053 -0.00007 -0.00048
I20 -0.00045 0.00012 -0.00016
I21 0.00065 -0.00114 0.00057
I22 -0.00038 0.00000 0.00048
I23 0.00213 -0.00109 -0.00178
I24 -0.00090 0.00062 0.00076

I13 moved by 0.01500 0.00000 -0.00001; energy -279869.439175
Zn1 0.00091 -0.00027 0.00027
Zn2 -0.00090 0.00108 -0.00077
Zn3 0.05567 0.01560 -0.00749
Zn4 -0.00099 -0.00020 -0.00199
Zn5 -0.00073 0.00163 0.00074
Zn6 -0.00096 0.00112 0.00032
Cu1 0.00023 0.00052 0.00028
Cu2 0.00020 -0.00049 -0.00008
Cu3 -0.00018 0.00019 0.00052
Cu4 0.00068 0.00023 0.00052
Cu5 -0.00068 0.00015 -0.00041
Cu6 0.00004 -0.00035 -0.00037
Ag1 -0.00034 0.00006 0.00046
Ag2 0.00006 -0.00092 -0.00051
Ag3 -0.00030 0.00120 -0.00033
Ag4 -0.00073 -0.00233 0.00076
Ag5 -0.00069 0.00031 -0.00072
Na1 0.00064 -0.00203 -0.00476
I1 -0.00032 -0.00046 -0.00005
I2 0.00029 0.00020 0.00121
I3 0.00039 -0.00056 0.00005
I4 -0.00075 -0.00020 -0.00008
I5 0.00012 -0.00052 -0.00022
I6 0.00075 -0.00044 -0.00043
I7 -0.00019 -0.00006 0.00002
I8 -0.00034 0.00006 -0.00015
I9 -0.00019 -0.00061 -0.00001
I10 0.00247 -0.00129 -0.00038
I11 -0.00015 -0.00094 0.00036
I12 0.00047 0.00064 0.00102
I13 -0.08279 -0.01381 0.01219
I14 0.00805 -0.00163 -0.00565
I15 -0.00046 -0.00071 -0.00106
I16 0.00031 -0.00101 0.00044
I17 0.00038 0.00000 -0.00017
I18 0.00023 0.00020 -0.00010
I19 0.00263 0.00450 -0.00145
I20 0.00857 0.00099 0.00352
I21 0.00082 -0.00102 0.00048
I22 0.00067 -0.00214 0.00208
I23 0.00442 -0.00013 0.00217
I24 0.00271 0.00343 -0.00021

I13 moved by -0.01500 0.00000 0.00001; energy -279869.439169
Zn1 0.00102 0.00007 -0.00069
Zn2 0.00008 0.00120 -0.00051
Zn3 -0.05239 -0.01355 0.00680
Zn4 0.00088 -0.00012 0.00011
Zn5 -0.00084 0.00074 -0.00020
Zn6 0.00028 0.00132 0.00051
Cu1 -0.00054 0.00050 -0.00072
Cu2 0.00088 -0.00038 0.00017
Cu3 0.00012 0.00033 0.00073
Cu4 -0.00005 0.00031 -0.00001
Cu5 0.00171 0.00080 0.00030
Cu6 -0.00055 0.00017 0.00022
Ag1 -0.00013 -0.00020 0.00039
Ag2 -0.00012 0.00057 -0.00084
Ag3 -0.00020 -0.00047 0.00041
Ag4 0.00153 0.00469 -0.00176
Ag5 0.00231 0.00052 -0.00124
Na1 -0.00059 0.00244 0.00424
I1 -0.00036 -0.00051 0.00022
I2 -0.00031 0.00108 -0.00066
I3 0.00057 -0.00047 0.00046
I4 -0.00038 -0.00011 0.00015
I5 -0.00134 -0.00039 0.00050
I6 0.00007 -0.00086 -0.00047
I7 -0.00002 -0.00022 0.00061
I8 -0.00048 0.00010 0.00001
I9 -0.00057 -0.00037 -0.00006
I10 -0.00008 -0.00056 0.00033
I11 -0.00039 -0.00077 0.00026
I12 -0.00031 0.00015 -0.00147
I13 0.08060 0.01075 -0.01120
I14 -0.00788 0.00035 0.00519
I15 -0.00044 0.00081 -0.00004
I16 0.00049 0.00041 0.00035
I17 -0.00014 -0.00011 -0.00035
I18 -0.00013 0.00003 -0.00026
I19 -0.00349 -0.00433 0.00160
I20 -0.00910 -0.00094 -0.00261
I21 0.00043 -0.00140 0.00068
I22 -0.00122 0.00133 -0.00169
I23 -0.00443 -0.00059 -0.00154
I24 -0.00449 -0.00231 0.00210

I13 moved by -0.00428 0.01438 -0.00001; energy -279869.439339
Zn1 0.00087 0.00045 0.00022
Zn2 -0.00010 -0.00072 0.00094
Zn3 -0.00315 0.00166 0.00043
Zn4 -0.00022 -0.00022 -0.00120
Zn5 -0.00074 0.00093 0.00016
Zn6 -0.00033 0.00133 0.00017
Cu1 -0.00026 0.00063 -0.00044
Cu2 0.00087 -0.00034 0.00046
Cu3 -0.00046 0.00019 0.00031
Cu4 0.00055 0.00017 0.00084
Cu5 0.00107 0.00077 -0.00003
Cu6 -0.00051 -0.00064 -0.00046
Ag1 -0.00017 -0.00026 0.00039
Ag2 -0.00004 -0.00036 -0.00070
Ag3 0.00011 0.00033 0.00000
Ag4 -0.00052 0.02661 -0.01522
Ag5 0.00102 0.00040 -0.00095
Na1 -0.00304 0.00635 0.01172
I1 -0.00034 -0.00059 0.00004
I2 -0.00093 0.00279 -0.00206
I3 0.00051 -0.00042 0.00030
I4 -0.00067 -0.00021 0.00001
I5 -0.00096 -0.00031 0.00023
I6 0.00053 -0.00045 -0.00027
I7 -0.00002 -0.00034 0.00075
I8 -0.00047 0.00001 -0.00010
I9 -0.00048 -0.00023 -0.00011
I10 0.00083 -0.00083 0.00019
I11 -0.00027 -0.00098 0.00030
I12 0.00072 0.00052 0.00140
I13 0.01267 -0.05686 0.00287
I14 -0.00362 -0.00051 0.00274
I15 -0.00197 0.00941 0.00221
I16 -0.00002 0.00157 0.00037
I17 0.00022 0.00003 -0.00017
I18 0.00021 0.00023 -0.00017
I19 0.00291 0.00529 -0.00177
I20 -0.00150 -0.00078 -0.00032
I21 0.00059 -0.00114 0.00048
I22 -0.00326 0.00408 -0.00352
I23 -0.00043 -0.00045 0.00011
I24 0.00082 0.00288 -0.00014

I13 moved by 0.00428 -0.01438 0.00001; energy -279869.439361
Zn1 0.00105 -0.00064 -0.00064
Zn2 -0.00070 0.00301 -0.00223
Zn3 0.00234 -0.00101 -0.00032
Zn4 0.00009 -0.00010 -0.00070
Zn5 -0.00084 0.00145 0.00040
Zn6 -0.00034 0.00110 0.00066
Cu1 -0.00006 0.00038 -0.00001
Cu2 0.00021 -0.00052 -0.00035
Cu3 0.00041 0.00033 0.00094
Cu4 0.00009 0.00038 -0.00033
Cu5 -0.00004 0.00019 -0.00009
Cu6 0.00000 0.00045 0.00031
Ag1 -0.00029 0.00012 0.00046
Ag2 -0.00002 0.00000 -0.00064
Ag3 -0.00060 0.00040 0.00009
Ag4 0.00122 -0.02622 0.01534
Ag5 0.00060 0.00044 -0.00102
Na1 0.00297 -0.00588 -0.01191
I1 -0.00033 -0.00038 0.00012
I2 0.00094 -0.00158 0.00268
I3 0.00045 -0.00062 0.00021
I4 -0.00047 -0.00010 0.00005
I5 -0.00026 -0.00060 0.00006
I6 0.00029 -0.00085 -0.00063
I7 -0.00019 0.00006 -0.00012
I8 -0.00035 0.00015 -0.00004
I9 -0.00027 -0.00074 0.00003
I10 0.00156 -0.00103 -0.00026
I11 -0.00027 -0.00072 0.00032
I12 -0.00057 0.00028 -0.00185
I13 -0.01039 0.05724 -0.00404
I14 0.00366 -0.00073 -0.00309
I15 0.00112 -0.00958 -0.00342
I16 0.00081 -0.00211 0.00043
I17 0.00002 -0.00014 -0.00036
I18 -0.00011 0.00000 -0.00018
I19 -0.00375 -0.00513 0.00191
I20 0.00073 0.00079 0.00113
I21 0.00065 -0.00128 0.00068
I22 0.00262 -0.00481 0.00377
I23 0.00062 -0.00024 0.00060
I24 -0.00261 -0.00176 0.00205

I13 moved by -0.00399 -0.00541 0.01341; energy -279869.439331
Zn1 0.00119 0.00014 -0.00145
Zn2 -0.00032 0.00163 -0.00071
Zn3 -0.02318 -0.00655 0.00405
Zn4 0.00061 -0.00003 -0.00023
Zn5 -0.00079 0.00080 -0.00027
Zn6 -0.00060 0.00178 0.00013
Cu1 -0.00044 0.00064 -0.00081
Cu2 0.00045 -0.00050 -0.00031
Cu3 0.00007 0.00012 0.00073
Cu4 -0.00002 0.00035 -0.00039
Cu5 0.00166 0.00092 0.00004
Cu6 -0.00053 0.00038 0.00032
Ag1 -0.00002 -0.00031 0.00015
Ag2 -0.00006 0.00038 -0.00082
Ag3 -0.00071 0.00020 0.00027
Ag4 0.00167 -0.01957 0.00926
Ag5 0.00108 0.00030 -0.00088
Na1 -0.00434 0.00883 0.01349
I1 -0.00041 -0.00051 0.00025
I2 0.00142 -0.00161 0.00297
I3 0.00059 -0.00052 0.00037
I4 -0.00042 -0.00003 0.00020
I5 -0.00108 -0.00053 0.00058
I6 0.00015 -0.00086 -0.00006
I7 0.00003 -0.00011 0.00147
I8 -0.00040 0.00004 0.00021
I9 -0.00047 -0.00069 0.00010
I10 0.00064 -0.00065 0.00047
I11 -0.00023 -0.00091 0.00039
I12 0.00156 0.00136 0.00411
I13 0.03712 0.03189 -0.04396
I14 -0.00705 0.00077 0.00425
I15 -0.00015 -0.00232 -0.00114
I16 0.00049 -0.00010 0.00019
I17 -0.00004 -0.00028 -0.00037
I18 -0.00013 0.00000 -0.00011
I19 -0.00429 -0.00607 0.00155
I20 -0.00048 0.00002 0.00032
I21 0.00066 -0.00121 0.00065
I22 0.00218 -0.00378 0.00301
I23 -0.00100 -0.00040 -0.00028
I24 -0.00440 -0.00298 0.00224

I13 moved by 0.00399 0.00541 -0.01341; energy -279869.439332
Zn1 0.00074 -0.00033 0.00102
Zn2 -0.00050 0.00065 -0.00057
Zn3 0.02352 0.00744 -0.00385
Zn4 -0.00072 -0.00030 -0.00166
Zn5 -0.00078 0.00158 0.00083
Zn6 -0.00007 0.00065 0.00070
Cu1 0.00013 0.00037 0.00036
Cu2 0.00063 -0.00036 0.00041
Cu3 -0.00013 0.00040 0.00052
Cu4 0.00066 0.00020 0.00090
Cu5 -0.00063 0.00004 -0.00016
Cu6 0.00003 -0.00057 -0.00048
Ag1 -0.00044 0.00018 0.00070
Ag2 0.00000 -0.00074 -0.00053
Ag3 0.00021 0.00052 -0.00018
Ag4 -0.00077 0.02061 -0.00993
Ag5 0.00054 0.00053 -0.00109
Na1 0.00420 -0.00804 -0.01364
I1 -0.00027 -0.00047 -0.00008
I2 -0.00140 0.00283 -0.00235
I3 0.00037 -0.00052 0.00013
I4 -0.00072 -0.00028 -0.00014
I5 -0.00014 -0.00038 -0.00029
I6 0.00067 -0.00044 -0.00085
I7 -0.00023 -0.00016 -0.00082
I8 -0.00042 0.00012 -0.00035
I9 -0.00028 -0.00029 -0.00018
I10 0.00174 -0.00120 -0.00053
I11 -0.00031 -0.00079 0.00023
I12 -0.00146 -0.00062 -0.00468
I13 -0.03609 -0.03280 0.04341
I14 0.00719 -0.00206 -0.00464
I15 -0.00075 0.00241 0.00004
I16 0.00030 -0.00050 0.00059
I17 0.00028 0.00017 -0.00015
I18 0.00023 0.00023 -0.00024
I19 0.00346 0.00630 -0.00140
I20 -0.00031 -0.00001 0.00046
I21 0.00058 -0.00120 0.00051
I22 -0.00282 0.00304 -0.00268
I23 0.00120 -0.00029 0.00099
I24 0.00256 0.00406 -0.00033

I14 moved by 0.01500 0.00000 -0.00001; energy -279869.439156
Zn1 0.00182 -0.00009 0.00028
Zn2 -0.00035 0.00070 -0.00057
Zn3 0.00749 -0.00983 -0.01164
Zn4 -0.00023 0.00062 -0.00140
Zn5 -0.00099 0.00149 0.00039
Zn6 -0.00177 0.00118 -0.00110
Cu1 0.01325 -0.00202 0.01260
Cu2 -0.00024 -0.00033 0.00019
Cu3 -0.00022 -0.00013 0.00050
Cu4 0.00012 0.00069 0.00017
Cu5 0.02742 0.00977 -0.00848
Cu6 -0.00026 0.00031 0.00007
Ag1 -0.00032 0.00005 0.00044
Ag2 -0.00008 -0.00027 -0.00058
Ag3 -0.00018 0.00050 -0.00007
Ag4 0.00025 0.00047 -0.00010
Ag5 0.00063 0.00008 -0.00138
Na1 -0.00002 0.00061 0.00035
I1 0.00079 -0.00450 0.00357
I2 -0.00010 0.00062 0.00016
I3 0.00085 -0.00065 0.00181
I4 -0.00042 -0.00077 -0.00001
I5 0.00567 -0.00050 -0.00349
I6 0.00093 -0.00085 -0.00067
I7 -0.00022 -0.00008 0.00020
I8 0.00392 0.00557 -0.00256
I9 0.00003 -0.00006 -0.00015
I10 0.00140 -0.00117 -0.00020
I11 -0.00023 -0.00089 0.00042
I12 0.00656 0.00073 0.00309
I13 0.00876 -0.00221 -0.00606
I14 -0.08420 0.00265 0.00691
I15 0.00059 0.00237 -0.00127
I16 0.00033 -0.00041 0.00037
I17 0.00055 -0.00176 0.00075
I18 0.00006 0.00005 -0.00017
I19 -0.00033 -0.00122 -0.00076
I20 -0.00004 0.00009 0.00241
I21 0.00079 -0.00099 0.00055
I22 -0.00024 -0.00032 0.00023
I23 0.00899 -0.00019 0.00430
I24 -0.00076 0.00068 0.00093

I14 moved by -0.01500 0.00000 0.00001; energy -279869.439166
Zn1 0.00010 -0.00011 -0.00072
Zn2 -0.00047 0.00161 -0.00071
Zn3 -0.00786 0.01074 0.01185
Zn4 0.00012 -0.00095 -0.00048
Zn5 -0.00058 0.00087 0.00018
Zn6 0.00110 0.00124 0.00194
Cu1 -0.01419 0.00326 -0.01411
Cu2 0.00132 -0.00053 -0.00010
Cu3 0.00016 0.00066 0.00075
Cu4 0.00052 -0.00014 0.00034
Cu5 -0.02386 -0.00785 0.00748
Cu6 -0.00025 -0.00049 -0.00022
Ag1 -0.00014 -0.00019 0.00041
Ag2 0.00003 -0.00008 -0.00077
Ag3 -0.00032 0.00022 0.00015
Ag4 0.00056 0.00179 -0.00084
Ag5 0.00098 0.00076 -0.00059
Na1 0.00002 -0.00020 -0.00088
I1 -0.00145 0.00356 -0.00343
I2 0.00008 0.00064 0.00041
I3 0.00012 -0.00037 -0.00127
I4 -0.00072 0.00047 0.00007
I5 -0.00681 -0.00043 0.00367
I6 -0.00010 -0.00045 -0.00023
I7 0.00001 -0.00020 0.00044
I8 -0.00469 -0.00531 0.00240
I9 -0.00078 -0.00091 0.00007
I10 0.00099 -0.00069 0.00014
I11 -0.00030 -0.00082 0.00020
I12 -0.00662 0.00003 -0.00362
I13 -0.00716 0.00066 0.00629
I14 0.08219 -0.00533 -0.00552
I15 -0.00150 -0.00237 0.00018
I16 0.00046 -0.00019 0.00042
I17 -0.00031 0.00164 -0.00126
I18 0.00004 0.00018 -0.00018
I19 -0.00054 0.00135 0.00091
I20 -0.00071 -0.00009 -0.00162
I21 0.00045 -0.00143 0.00062
I22 -0.00032 -0.00052 0.00017
I23 -0.00854 -0.00050 -0.00346
I24 -0.00101 0.00046 0.00095

I14 moved by -0.00428 0.01438 -0.00001; energy -279869.439352
Zn1 0.00054 -0.00009 -0.00010
Zn2 -0.00012 0.00093 -0.00067
Zn3 -0.01236 0.02440 0.02649
Zn4 -0.00032 -0.00093 -0.00066
Zn5 -0.00082 0.00017 0.00067
Zn6 0.00077 0.00174 0.00011
Cu1 -0.00900 0.00213 -0.00958
Cu2 0.00023 -0.00044 0.00019
Cu3 -0.00008 0.00002 0.00068
Cu4 0.00084 -0.00031 0.00066
Cu5 0.00450 0.00174 -0.00072
Cu6 0.00000 -0.00077 -0.00097
Ag1 -0.00015 -0.00060 0.00051
Ag2 -0.00034 0.00001 -0.00108
Ag3 -0.00024 0.00037 -0.00003
Ag4 0.00043 0.00139 -0.00050
Ag5 0.00060 0.00053 -0.00071
Na1 0.00009 -0.00002 -0.00056
I1 -0.00248 0.00567 -0.00467
I2 0.00000 0.00064 0.00032
I3 0.00079 0.00090 0.00345
I4 -0.00099 0.00229 0.00021
I5 -0.00407 -0.00012 0.00289
I6 -0.00008 -0.00036 -0.00008
I7 -0.00008 -0.00008 0.00035
I8 0.00216 0.00417 -0.00162
I9 -0.00019 -0.00020 -0.00014
I10 0.00105 -0.00067 -0.00007
I11 -0.00026 -0.00107 0.00044
I12 -0.00091 0.00018 -0.00064
I13 -0.00233 -0.00055 0.00297
I14 0.02798 -0.05138 -0.02018
I15 0.00045 0.00158 -0.00112
I16 0.00033 -0.00024 0.00047
I17 -0.00074 0.00300 -0.00178
I18 0.00015 0.00026 -0.00024
I19 -0.00232 0.00671 0.00324
I20 -0.00046 0.00026 0.00157
I21 0.00057 -0.00105 0.00073
I22 -0.00035 -0.00030 0.00018
I23 -0.00185 -0.00051 -0.00097
I24 -0.00097 0.00058 0.00096

I14 moved by 0.00428 -0.01438 0.00001; energy -279869.439374
Zn1 0.00139 -0.00011 -0.00033
Zn2 -0.00070 0.00137 -0.00061
Zn3 0.01132 -0.02300 -0.02497
Zn4 0.00020 0.00060 -0.00122
Zn5 -0.00074 0.00221 -0.00010
Zn6 -0.00146 0.00069 0.00071
Cu1 0.00854 -0.00126 0.00894
Cu2 0.00084 -0.00043 -0.00010
Cu3 0.00002 0.00050 0.00057
Cu4 -0.00020 0.00087 -0.00015
Cu5 -0.00360 -0.00087 0.00067
Cu6 -0.00050 0.00059 0.00081
Ag1 -0.00031 0.00047 0.00034
Ag2 0.00029 -0.00037 -0.00027
Ag3 -0.00026 0.00035 0.00011
Ag4 0.00038 0.00086 -0.00043
Ag5 0.00102 0.00031 -0.00126
Na1 -0.00009 0.00044 0.00005
I1 0.00176 -0.00658 0.00476
I2 -0.00002 0.00062 0.00024
I3 0.00017 -0.00191 -0.00291
I4 -0.00013 -0.00272 -0.00017
I5 0.00286 -0.00079 -0.00261
I6 0.00090 -0.00094 -0.00082
I7 -0.00013 -0.00020 0.00028
I8 -0.00296 -0.00401 0.00147
I9 -0.00057 -0.00079 0.00006
I10 0.00134 -0.00119 0.00000
I11 -0.00027 -0.00063 0.00018
I12 0.00106 0.00060 0.00019
I13 0.00410 -0.00103 -0.00288
I14 -0.02710 0.04964 0.01848
I15 -0.00137 -0.00155 0.00002
I16 0.00046 -0.00036 0.00031
I17 0.00101 -0.00317 0.00133
I18 -0.00005 -0.00003 -0.00012
I19 0.00140 -0.00642 -0.00301
I20 -0.00029 -0.00025 -0.00080
I21 0.00066 -0.00137 0.00043
I22 -0.00020 -0.00053 0.00022
I23 0.00203 -0.00018 0.00168
I24 -0.00079 0.00056 0.00092

I14 moved by -0.00399 -0.00541 0.01341; energy -279869.439264
Zn1 0.00143 0.00029 -0.00107
Zn2 -0.00049 0.00153 -0.00062
Zn3 -0.00884 0.01614 0.01952
Zn4 -0.00008 0.00023 -0.00092
Zn5 -0.00080 0.00056 0.00014
Zn6 0.00087 0.00167 0.00053
Cu1 0.01062 -0.00167 0.01259
Cu2 0.00132 -0.00047 -0.00018
Cu3 0.00003 0.00042 0.00068
Cu4 0.00022 0.00025 0.00076
Cu5 -0.01590 -0.00484 0.00616
Cu6 -0.00019 0.00005 -0.00019
Ag1 -0.00002 -0.00028 0.00045
Ag2 -0.00038 0.00010 -0.00105
Ag3 -0.00032 0.00106 -0.00046
Ag4 0.00057 0.00187 -0.00086
Ag5 0.00016 0.00009 -0.00111
Na1 0.00010 -0.00018 -0.00098
I1 0.00231 -0.00698 0.00465
I2 -0.00011 0.00062 0.00059
I3 0.00182 0.00228 0.00754
I4 -0.00064 0.00039 0.00003
I5 -0.00626 0.00034 0.00386
I6 -0.00002 -0.00061 0.00014
I7 -0.00011 -0.00020 0.00052
I8 -0.00486 -0.00591 0.00197
I9 -0.00069 -0.00075 0.00021
I10 0.00125 -0.00078 0.00046
I11 -0.00037 -0.00097 0.00034
I12 -0.00062 -0.00002 0.00017
I13 -0.00578 0.00096 0.00480
I14 0.02620 -0.00008 -0.06991
I15 -0.00171 -0.00245 0.00021
I16 0.00041 -0.00019 0.00040
I17 0.00115 -0.00223 0.00137
I18 0.00003 0.00005 -0.00026
I19 -0.00060 -0.00002 0.00032
I20 0.00105 0.00186 0.00641
I21 0.00052 -0.00118 0.00101
I22 -0.00028 -0.00055 0.00011
I23 -0.00014 -0.00076 0.00059
I24 -0.00086 0.00036 0.00107

I14 moved by 0.00399 0.00541 -0.01341; energy -279869.439258
Zn1 0.00049 -0.00049 0.00063
Zn2 -0.00033 0.00077 -0.00066
Zn3 0.00808 -0.01465 -0.01899
Zn4 -0.00004 -0.00057 -0.00096
Zn5 -0.00077 0.00182 0.00041
Zn6 -0.00157 0.00076 0.00027
Cu1 -0.01167 0.00273 -0.01367
Cu2 -0.00025 -0.00039 0.00028
Cu3 -0.00009 0.00010 0.00056
Cu4 0.00042 0.00030 -0.00026
Cu5 0.01802 0.00606 -0.00640
Cu6 -0.00032 -0.00023 0.00004
Ag1 -0.00045 0.00014 0.00040
Ag2 0.00033 -0.00046 -0.00030
Ag3 -0.00018 -0.00033 0.00054
Ag4 0.00024 0.00038 -0.00007
Ag5 0.00144 0.00075 -0.00085
Na1 -0.00010 0.00060 0.00046
I1 -0.00305 0.00612 -0.00453
I2 0.00009 0.00064 -0.00002
I3 -0.00088 -0.00339 -0.00717
I4 -0.00050 -0.00068 0.00004
I5 0.00516 -0.00130 -0.00366
I6 0.00084 -0.00069 -0.00103
I7 -0.00010 -0.00007 0.00012
I8 0.00410 0.00618 -0.00211
I9 -0.00006 -0.00023 -0.00029
I10 0.00115 -0.00108 -0.00053
I11 -0.00017 -0.00073 0.00028
I12 0.00082 0.00080 -0.00060
I13 0.00742 -0.00250 -0.00465
I14 -0.02624 -0.00226 0.06991
I15 0.00077 0.00244 -0.00131
I16 0.00039 -0.00041 0.00038
I17 -0.00088 0.00206 -0.00185
I18 0.00007 0.00018 -0.00010
I19 -0.00028 0.00011 -0.00017
I20 -0.00175 -0.00180 -0.00548
I21 0.00072 -0.00125 0.00015
I22 -0.00027 -0.00028 0.00029
I23 0.00029 0.00007 0.00009
I24 -0.00090 0.00079 0.00081

I15 moved by 0.01500 0.00000 -0.00001; energy -279869.439411
Zn1 0.00107 -0.00032 -0.00054
Zn2 0.00098 0.00582 -0.00161
Zn3 -0.00059 0.00036 0.00008
Zn4 -0.00092 0.00005 -0.00035
Zn5 -0.00093 0.00120 0.00016
Zn6 -0.00054 0.00104 0.00032
Cu1 -0.00032 0.00051 -0.00027
Cu2 0.00067 -0.00039 0.00014
Cu3 0.01571 -0.00291 0.01822
Cu4 -0.00004 0.00028 0.00030
Cu5 0.00053 0.00048 -0.00015
Cu6 -0.00086 -0.00006 -0.00003
Ag1 -0.00076 0.00002 -0.00040
Ag2 -0.00019 -0.00027 -0.00029
Ag3 -0.00050 0.00017 0.00007
Ag4 0.00344 -0.00448 -0.01119
Ag5 0.00087 -0.00013 -0.00082
Na1 0.00010 0.00065 -0.00027
I1 -0.00034 -0.00043 0.00017
I2 0.00046 0.00050 0.00126
I3 0.00055 -0.00052 0.00026
I4 0.00492 -0.00130 -0.00393
I5 -0.00059 -0.00044 0.00023
I6 0.00053 -0.00059 -0.00055
I7 0.00003 -0.00023 0.00034
I8 -0.00033 0.00009 -0.00001
I9 0.00015 0.00014 0.00277
I10 0.00117 -0.00095 -0.00014
I11 -0.00011 -0.00112 0.00026
I12 0.00154 -0.00122 0.00223
I13 0.00089 -0.00241 -0.00028
I14 0.00107 0.00065 -0.00073
I15 -0.04925 0.00718 -0.00987
I16 0.00206 -0.00397 0.00453
I17 0.00340 0.00036 0.00003
I18 0.01116 0.00153 0.00200
I19 -0.00036 0.00005 0.00006
I20 -0.00011 0.00020 0.00035
I21 0.00325 0.00257 -0.00128
I22 -0.00037 -0.00215 -0.00062
I23 0.00017 -0.00030 0.00037
I24 0.00240 0.00035 -0.00081

I15 moved by -0.01500 0.00000 0.00001; energy -279869.439421
Zn1 0.00086 0.00013 0.00012
Zn2 -0.00170 -0.00318 0.00022
Zn3 0.00009 0.00037 -0.00003
Zn4 0.00078 -0.00039 -0.00151
Zn5 -0.00062 0.00118 0.00040
Zn6 -0.00015 0.00140 0.00050
Cu1 0.00001 0.00050 -0.00017
Cu2 0.00040 -0.00048 -0.00005
Cu3 -0.01653 0.00366 -0.01825
Cu4 0.00068 0.00026 0.00020
Cu5 0.00049 0.00048 0.00003
Cu6 0.00035 -0.00012 -0.00012
Ag1 0.00029 -0.00017 0.00125
Ag2 0.00013 -0.00008 -0.00106
Ag3 0.00000 0.00055 0.00001
Ag4 -0.00251 0.00684 0.01039
Ag5 0.00074 0.00097 -0.00115
Na1 -0.00010 -0.00023 -0.00024
I1 -0.00034 -0.00055 -0.00001
I2 -0.00049 0.00075 -0.00073
I3 0.00041 -0.00053 0.00024
I4 -0.00593 0.00096 0.00386
I5 -0.00062 -0.00047 0.00006
I6 0.00030 -0.00070 -0.00035
I7 -0.00024 -0.00005 0.00030
I8 -0.00049 0.00008 -0.00012
I9 -0.00090 -0.00112 -0.00284
I10 0.00122 -0.00091 0.00008
I11 -0.00042 -0.00059 0.00036
I12 -0.00139 0.00203 -0.00271
I13 0.00090 0.00083 0.00036
I14 -0.00102 -0.00187 0.00040
I15 0.04901 -0.00772 0.01016
I16 -0.00128 0.00336 -0.00373
I17 -0.00302 -0.00044 -0.00053
I18 -0.01135 -0.00135 -0.00241
I19 -0.00051 0.00007 0.00010
I20 -0.00063 -0.00018 0.00046
I21 -0.00203 -0.00503 0.00246
I22 -0.00020 0.00133 0.00101
I23 0.00003 -0.00040 0.00034
I24 -0.00421 0.00079 0.00272

I15 moved by -0.00428 0.01438 -0.00001; energy -279869.439082
Zn1 0.00116 -0.00051 -0.00052
Zn2 0.00244 0.04889 -0.01336
Zn3 -0.00148 -0.00027 -0.00006
Zn4 0.00071 -0.00057 -0.00085
Zn5 -0.00079 0.00130 0.00052
Zn6 0.00082 0.00164 0.00180
Cu1 -0.00045 0.00039 0.00015
Cu2 0.00015 -0.00067 -0.00055
Cu3 -0.00555 0.00188 -0.00517
Cu4 0.00104 0.00025 -0.00007
Cu5 0.00007 0.00047 0.00005
Cu6 0.00040 0.00001 -0.00008
Ag1 0.00014 -0.00008 0.00075
Ag2 -0.00020 0.00045 -0.00031
Ag3 -0.00028 0.00028 0.00011
Ag4 -0.00571 0.00722 0.01543
Ag5 0.00076 -0.00048 -0.00081
Na1 0.00016 -0.00074 -0.00071
I1 -0.00042 -0.00047 0.00008
I2 -0.00059 0.00159 0.00153
I3 0.00046 -0.00063 0.00011
I4 -0.00396 0.00005 0.00249
I5 -0.00071 -0.00057 0.00001
I6 0.00023 -0.00089 -0.00080
I7 -0.00020 0.00007 0.00027
I8 -0.00016 0.00027 0.00015
I9 -0.00056 0.00013 0.00179
I10 0.00126 -0.00083 -0.00016
I11 -0.00061 -0.00020 0.00004
I12 -0.00337 0.00545 -0.00599
I13 0.00016 0.00907 0.00114
I14 0.00202 0.00128 -0.00105
I15 0.02104 -0.09109 0.00694
I16 -0.00283 0.00580 -0.00590
I17 -0.00084 -0.00017 -0.00034
I18 -0.00279 -0.00066 -0.00107
I19 -0.00039 0.00038 0.00005
I20 0.00017 0.00037 0.00039
I21 0.00333 0.00332 -0.00167
I22 -0.00178 0.00762 0.00285
I23 0.00009 -0.00013 0.00029
I24 -0.00294 0.00079 0.00251

I15 moved by 0.00428 -0.01438 0.00001; energy -279869.439063
Zn1 0.00077 0.00032 0.00010
Zn2 -0.00357 -0.05001 0.01325
Zn3 0.00096 0.00099 0.00011
Zn4 -0.00083 0.00024 -0.00104
Zn5 -0.00077 0.00108 0.00003
Zn6 -0.00149 0.00080 -0.00096
Cu1 0.00013 0.00063 -0.00060
Cu2 0.00093 -0.00021 0.00065
Cu3 0.00531 -0.00147 0.00623
Cu4 -0.00041 0.00029 0.00058
Cu5 0.00094 0.00049 -0.00018
Cu6 -0.00092 -0.00020 -0.00007
Ag1 -0.00060 -0.00006 0.00009
Ag2 0.00015 -0.00081 -0.00104
Ag3 -0.00022 0.00044 -0.00003
Ag4 0.00626 -0.00473 -0.01556
Ag5 0.00085 0.00132 -0.00115
Na1 -0.00016 0.00117 0.00019
I1 -0.00025 -0.00050 0.00007
I2 0.00056 -0.00035 -0.00100
I3 0.00050 -0.00041 0.00039
I4 0.00286 -0.00033 -0.00246
I5 -0.00051 -0.00034 0.00028
I6 0.00059 -0.00040 -0.00010
I7 -0.00001 -0.00034 0.00037
I8 -0.00066 -0.00010 -0.00029
I9 -0.00019 -0.00108 -0.00183
I10 0.00114 -0.00103 0.00009
I11 0.00007 -0.00150 0.00057
I12 0.00347 -0.00457 0.00542
I13 0.00160 -0.01040 -0.00103
I14 -0.00193 -0.00249 0.00071
I15 -0.02126 0.09437 -0.00983
I16 0.00367 -0.00648 0.00682
I17 0.00107 0.00007 -0.00018
I18 0.00293 0.00088 0.00074
I19 -0.00048 -0.00026 0.00011
I20 -0.00091 -0.00036 0.00042
I21 -0.00213 -0.00578 0.00286
I22 0.00126 -0.00866 -0.00254
I23 0.00011 -0.00057 0.00042
I24 0.00116 0.00035 -0.00062

I15 moved by -0.00399 -0.00541 0.01341; energy -279869.439216
Zn1 0.00147 -0.00076 -0.00064
Zn2 -0.00244 -0.03388 0.01055
Zn3 0.00017 0.00073 0.00007
Zn4 -0.00020 0.00000 -0.00018
Zn5 0.00020 0.00161 -0.00039
Zn6 -0.00142 0.00072 -0.00099
Cu1 0.00021 0.00062 -0.00049
Cu2 0.00040 -0.00095 0.00010
Cu3 0.00982 -0.00187 0.01068
Cu4 0.00053 0.00005 0.00036
Cu5 0.00078 0.00047 -0.00011
Cu6 -0.00084 -0.00014 -0.00009
Ag1 0.00008 0.00022 0.00023
Ag2 0.00023 -0.00021 -0.00128
Ag3 -0.00050 0.00026 -0.00010
Ag4 -0.00726 0.01203 0.01739
Ag5 0.00081 0.00133 -0.00128
Na1 0.00001 0.00096 -0.00026
I1 -0.00044 -0.00044 0.00009
I2 0.00044 0.00185 0.00404
I3 0.00046 -0.00062 0.00042
I4 -0.00543 0.00110 0.00350
I5 -0.00056 -0.00038 0.00023
I6 0.00059 -0.00039 -0.00003
I7 -0.00031 -0.00006 0.00055
I8 -0.00038 0.00013 0.00033
I9 0.00063 0.00245 0.00718
I10 0.00103 -0.00104 0.00025
I11 0.00002 -0.00132 0.00083
I12 0.00361 -0.00361 0.00458
I13 0.00071 -0.00139 0.00004
I14 -0.00174 -0.00249 0.00065
I15 0.00135 0.03766 -0.06895
I16 0.00416 -0.00633 0.00614
I17 0.00070 0.00007 -0.00028
I18 0.00114 0.00000 0.00010
I19 -0.00045 -0.00008 0.00004
I20 -0.00072 -0.00036 0.00058
I21 -0.00272 -0.00663 0.00269
I22 -0.00042 -0.00012 0.00053
I23 0.00008 -0.00047 0.00032
I24 -0.00379 0.00127 0.00261

I15 moved by 0.00399 0.00541 -0.01341; energy -279869.439231
Zn1 0.00047 0.00056 0.00022
Zn2 0.00172 0.03474 -0.01176
Zn3 -0.00065 0.00000 -0.00003
Zn4 0.00008 -0.00033 -0.00170
Zn5 -0.00177 0.00076 0.00094
Zn6 0.00075 0.00172 0.00183
Cu1 -0.00053 0.00040 0.00004
Cu2 0.00067 0.00008 -0.00001
Cu3 -0.01059 0.00243 -0.00989
Cu4 0.00011 0.00050 0.00014
Cu5 0.00024 0.00050 -0.00002
Cu6 0.00033 -0.00005 -0.00006
Ag1 -0.00056 -0.00036 0.00061
Ag2 -0.00029 -0.00015 -0.00007
Ag3 0.00000 0.00047 0.00019
Ag4 0.00779 -0.00910 -0.01770
Ag5 0.00080 -0.00049 -0.00069
Na1 -0.00001 -0.00053 -0.00025
I1 -0.00024 -0.00054 0.00007
I2 -0.00043 -0.00058 -0.00340
I3 0.00050 -0.00042 0.00008
I4 0.00444 -0.00146 -0.00351
I5 -0.00065 -0.00053 0.00005
I6 0.00024 -0.00090 -0.00086
I7 0.00010 -0.00022 0.00008
I8 -0.00044 0.00004 -0.00046
I9 -0.00141 -0.00350 -0.00737
I10 0.00137 -0.00081 -0.00031
I11 -0.00056 -0.00038 -0.00022
I12 -0.00354 0.00450 -0.00512
I13 0.00106 -0.00024 0.00005
I14 0.00182 0.00131 -0.00099
I15 -0.00148 -0.03674 0.06760
I16 -0.00327 0.00562 -0.00523
I17 -0.00047 -0.00017 -0.00025
I18 -0.00098 0.00024 -0.00045
I19 -0.00043 0.00019 0.00012
I20 -0.00003 0.00037 0.00023
I21 0.00389 0.00412 -0.00150
I22 -0.00015 -0.00066 -0.00010
I23 0.00011 -0.00023 0.00039
I24 0.00196 -0.00012 -0.00070

I16 moved by 0.01500 0.00000 -0.00001; energy -279869.439193
Zn1 0.00087 0.00023 -0.00022
Zn2 0.01817 0.00114 0.02341
Zn3 -0.00036 0.00133 -0.00010
Zn4 -0.00197 0.00010 -0.00077
Zn5 -0.00077 0.00136 0.00052
Zn6 -0.00044 0.00060 -0.00043
Cu1 -0.00015 0.00069 -0.00007
Cu2 0.00032 -0.00050 -0.00016
Cu3 -0.00049 0.00024 0.00034
Cu4 0.00068 0.00029 0.00054
Cu5 0.00066 0.00028 -0.00022
Cu6 0.02896 0.00404 -0.00937
Ag1 -0.00020 0.00005 0.00022
Ag2 -0.00132 -0.00002 0.00039
Ag3 -0.00020 0.00015 -0.00028
Ag4 0.00023 0.00153 -0.00012
Ag5 0.00050 -0.00057 -0.00097
Na1 -0.00066 0.00048 0.00002
I1 -0.00046 -0.00051 0.00013
I2 0.00019 -0.00102 -0.00070
I3 0.00210 -0.00102 -0.00089
I4 -0.00070 -0.00021 0.00001
I5 -0.00051 -0.00013 0.00106
I6 0.01030 -0.00018 0.00385
I7 -0.00009 -0.00054 0.00049
I8 -0.00022 -0.00001 -0.00013
I9 -0.00033 -0.00050 -0.00003
I10 0.00142 -0.00064 -0.00034
I11 -0.00017 -0.00061 0.00068
I12 0.00044 0.00019 0.00020
I13 0.00080 -0.00124 -0.00007
I14 -0.00006 -0.00071 -0.00021
I15 0.00123 -0.00285 0.00292
I16 -0.07975 -0.00604 -0.01794
I17 0.00657 0.00576 -0.00304
I18 0.00018 0.00000 -0.00021
I19 0.00548 -0.00237 -0.00511
I20 -0.00022 0.00010 0.00048
I21 0.00983 0.00050 0.00301
I22 0.00035 -0.00036 0.00193
I23 0.00049 0.00054 0.00022
I24 -0.00068 0.00041 0.00094

I16 moved by -0.01500 0.00000 0.00001; energy -279869.439194
Zn1 0.00106 -0.00043 -0.00021
Zn2 -0.01947 0.00122 -0.02591
Zn3 -0.00013 -0.00061 0.00016
Zn4 0.00187 -0.00042 -0.00112
Zn5 -0.00080 0.00102 0.00003
Zn6 -0.00025 0.00184 0.00126
Cu1 -0.00016 0.00033 -0.00038
Cu2 0.00076 -0.00037 0.00025
Cu3 0.00043 0.00029 0.00090
Cu4 -0.00005 0.00026 -0.00004
Cu5 0.00037 0.00068 0.00009
Cu6 -0.02659 -0.00367 0.00833
Ag1 -0.00026 -0.00019 0.00062
Ag2 0.00127 -0.00034 -0.00174
Ag3 -0.00030 0.00058 0.00038
Ag4 0.00058 0.00072 -0.00081
Ag5 0.00112 0.00142 -0.00100
Na1 0.00066 0.00009 -0.00058
I1 -0.00021 -0.00047 0.00004
I2 -0.00019 0.00227 0.00125
I3 -0.00117 -0.00001 0.00146
I4 -0.00044 -0.00010 0.00005
I5 -0.00071 -0.00078 -0.00077
I6 -0.00923 -0.00113 -0.00461
I7 -0.00012 0.00027 0.00015
I8 -0.00060 0.00016 0.00000
I9 -0.00042 -0.00049 -0.00005
I10 0.00098 -0.00123 0.00028
I11 -0.00037 -0.00109 -0.00007
I12 -0.00030 0.00059 -0.00066
I13 0.00098 -0.00032 0.00014
I14 0.00008 -0.00053 -0.00011
I15 -0.00212 0.00293 -0.00406
I16 0.07799 0.00463 0.02099
I17 -0.00627 -0.00575 0.00245
I18 -0.00008 0.00023 -0.00015
I19 -0.00625 0.00243 0.00512
I20 -0.00052 -0.00009 0.00032
I21 -0.00885 -0.00298 -0.00191
I22 -0.00090 -0.00047 -0.00153
I23 -0.00030 -0.00123 0.00048
I24 -0.00109 0.00073 0.00094

I16 moved by -0.00428 0.01438 -0.00001; energy -279869.439439
Zn1 0.00125 -0.00073 -0.00115
Zn2 -0.00553 0.00222 -0.00866
Zn3 0.00048 -0.00009 -0.00012
Zn4 -0.00114 -0.00026 -0.00099
Zn5 -0.00102 0.00125 0.00070
Zn6 -0.00006 0.00141 0.00090
Cu1 -0.00023 0.00048 -0.00015
Cu2 0.00034 -0.00033 -0.00013
Cu3 0.00083 0.00037 0.00147
Cu4 0.00026 0.00037 -0.00001
Cu5 0.00045 0.00055 0.00007
Cu6 -0.00416 -0.00127 0.00085
Ag1 -0.00019 -0.00016 0.00066
Ag2 0.00034 -0.00012 -0.00099
Ag3 -0.00031 0.00016 -0.00027
Ag4 0.00075 0.00022 -0.00080
Ag5 0.00073 0.00053 -0.00124
Na1 0.00025 0.02391 -0.00629
I1 -0.00049 -0.00042 0.00025
I2 -0.00192 0.00685 0.00468
I3 0.00009 -0.00042 0.00052
I4 -0.00061 -0.00012 0.00006
I5 -0.00066 -0.00045 0.00000
I6 -0.00224 -0.00126 -0.00197
I7 -0.00030 0.00077 0.00004
I8 -0.00043 0.00019 0.00013
I9 -0.00029 -0.00056 -0.00020
I10 0.00174 -0.00077 -0.00036
I11 -0.00033 -0.00073 0.00035
I12 -0.00032 0.00071 -0.00090
I13 0.00024 0.00096 0.00073
I14 -0.00008 -0.00057 -0.00005
I15 -0.00447 0.00598 -0.00701
I16 0.01789 -0.04221 0.01543
I17 0.00388 0.00391 -0.00198
I18 0.00009 0.00015 -0.00035
I19 -0.00303 0.00111 0.00293
I20 -0.00052 0.00001 0.00038
I21 -0.00074 -0.00216 0.00015
I22 -0.00008 -0.00012 0.00206
I23 0.00029 0.00004 0.00018
I24 -0.00076 0.00061 0.00108

I16 moved by 0.00428 -0.01438 0.00001; energy -279869.439446
Zn1 0.00069 0.00053 0.00071
Zn2 0.00477 -0.00008 0.00745
Zn3 -0.00099 0.00081 0.00017
Zn4 0.00102 -0.00007 -0.00089
Zn5 -0.00055 0.00113 -0.00014
Zn6 -0.00063 0.00102 -0.00008
Cu1 -0.00009 0.00053 -0.00030
Cu2 0.00073 -0.00054 0.00021
Cu3 -0.00088 0.00016 -0.00022
Cu4 0.00038 0.00017 0.00051
Cu5 0.00058 0.00041 -0.00020
Cu6 0.00354 0.00112 -0.00095
Ag1 -0.00027 0.00002 0.00018
Ag2 -0.00039 -0.00023 -0.00035
Ag3 -0.00019 0.00058 0.00035
Ag4 0.00006 0.00204 -0.00013
Ag5 0.00088 0.00031 -0.00072
Na1 -0.00031 -0.02471 0.00618
I1 -0.00020 -0.00056 -0.00008
I2 0.00184 -0.00538 -0.00397
I3 0.00087 -0.00061 -0.00001
I4 -0.00053 -0.00018 0.00001
I5 -0.00055 -0.00046 0.00029
I6 0.00306 -0.00002 0.00108
I7 0.00009 -0.00104 0.00060
I8 -0.00039 -0.00004 -0.00026
I9 -0.00047 -0.00042 0.00012
I10 0.00066 -0.00109 0.00030
I11 -0.00021 -0.00097 0.00027
I12 0.00046 0.00007 0.00044
I13 0.00155 -0.00258 -0.00067
I14 0.00010 -0.00068 -0.00028
I15 0.00353 -0.00585 0.00579
I16 -0.01692 0.04265 -0.01524
I17 -0.00362 -0.00402 0.00145
I18 0.00001 0.00008 -0.00001
I19 0.00215 -0.00098 -0.00277
I20 -0.00022 0.00001 0.00043
I21 0.00200 -0.00026 0.00101
I22 -0.00047 -0.00069 -0.00163
I23 -0.00010 -0.00074 0.00053
I24 -0.00100 0.00054 0.00080

I16 moved by -0.00399 -0.00541 0.01341; energy -279869.439312
Zn1 0.00110 0.00060 -0.00078
Zn2 0.01673 -0.00039 0.02801
Zn3 -0.00051 -0.00014 0.00032
Zn4 0.00124 -0.00035 -0.00084
Zn5 -0.00033 0.00134 -0.00059
Zn6 -0.00057 0.00038 -0.00047
Cu1 0.00000 0.00027 -0.00058
Cu2 0.00018 -0.00022 -0.00047
Cu3 -0.00075 0.00013 -0.00017
Cu4 0.00069 0.00036 -0.00020
Cu5 0.00066 0.00028 -0.00035
Cu6 -0.01882 -0.00272 0.00625
Ag1 -0.00017 -0.00002 -0.00010
Ag2 -0.00026 -0.00052 -0.00044
Ag3 -0.00046 0.00047 0.00017
Ag4 0.00022 0.00160 0.00007
Ag5 0.00097 0.00060 -0.00064
Na1 0.00049 -0.01398 0.00239
I1 -0.00045 -0.00059 0.00015
I2 -0.00020 0.00149 0.00058
I3 -0.00067 -0.00013 0.00178
I4 -0.00055 -0.00024 0.00013
I5 -0.00051 0.00014 0.00192
I6 0.00206 -0.00025 0.00091
I7 -0.00004 -0.00072 0.00094
I8 -0.00043 -0.00007 0.00028
I9 -0.00053 -0.00050 0.00015
I10 0.00038 -0.00133 0.00045
I11 -0.00011 -0.00059 0.00100
I12 0.00033 0.00010 0.00062
I13 0.00121 -0.00129 -0.00038
I14 0.00005 -0.00054 -0.00016
I15 0.00408 -0.00588 0.00534
I16 0.00586 0.02685 -0.05820
I17 -0.00585 -0.00625 0.00211
I18 0.00001 0.00014 -0.00005
I19 -0.00469 0.00228 0.00367
I20 -0.00037 0.00006 0.00034
I21 -0.00026 -0.00132 0.00025
I22 0.00139 0.00121 0.00521
I23 -0.00020 -0.00093 0.00065
I24 -0.00093 0.00067 0.00075

I16 moved by 0.00399 0.00541 -0.01341; energy -279869.439297
Zn1 0.00083 -0.00079 0.00035
Zn2 -0.01854 0.00259 -0.03014
Zn3 0.00001 0.00085 -0.00027
Zn4 -0.00135 0.00003 -0.00104
Zn5 -0.00123 0.00104 0.00114
Zn6 -0.00012 0.00206 0.00131
Cu1 -0.00031 0.00074 0.00013
Cu2 0.00089 -0.00065 0.00056
Cu3 0.00069 0.00040 0.00142
Cu4 -0.00006 0.00018 0.00070
Cu5 0.00037 0.00068 0.00022
Cu6 0.01928 0.00260 -0.00646
Ag1 -0.00029 -0.00011 0.00094
Ag2 0.00021 0.00017 -0.00090
Ag3 -0.00004 0.00026 -0.00008
Ag4 0.00059 0.00065 -0.00100
Ag5 0.00065 0.00023 -0.00132
Na1 -0.00045 0.01399 -0.00291
I1 -0.00023 -0.00038 0.00002
I2 0.00019 -0.00026 -0.00004
I3 0.00158 -0.00089 -0.00122
I4 -0.00059 -0.00007 -0.00006
I5 -0.00069 -0.00103 -0.00157
I6 -0.00129 -0.00105 -0.00185
I7 -0.00017 0.00044 -0.00029
I8 -0.00039 0.00023 -0.00041
I9 -0.00023 -0.00049 -0.00023
I10 0.00200 -0.00055 -0.00051
I11 -0.00043 -0.00112 -0.00039
I12 -0.00019 0.00068 -0.00110
I13 0.00057 -0.00027 0.00046
I14 -0.00002 -0.00070 -0.00016
I15 -0.00506 0.00606 -0.00655
I16 -0.00510 -0.02717 0.06008
I17 0.00618 0.00627 -0.00265
I18 0.00010 0.00010 -0.00030
I19 0.00386 -0.00221 -0.00356
I20 -0.00037 -0.00005 0.00046
I21 0.00157 -0.00108 0.00090
I22 -0.00197 -0.00208 -0.00489
I23 0.00039 0.00024 0.00006
I24 -0.00084 0.00047 0.00113

I17 moved by 0.01500 0.00000 -0.00001; energy -279869.439152
Zn1 0.00100 0.00070 0.00061
Zn2 -0.00145 0.00148 -0.00195
Zn3 -0.00084 0.00029 -0.00052
Zn4 0.05154 0.01435 -0.01033
Zn5 -0.00117 0.00101 0.00029
Zn6 -0.00026 0.00090 0.00090
Cu1 -0.00038 0.00048 -0.00022
Cu2 0.00040 -0.00027 0.00012
Cu3 -0.00105 -0.00012 0.00059
Cu4 0.00022 0.00030 0.00016
Cu5 0.00073 0.00040 0.00015
Cu6 0.00036 -0.00319 0.00091
Ag1 0.00013 -0.00011 0.00097
Ag2 -0.00014 0.00072 -0.00095
Ag3 0.00080 -0.00200 -0.00530
Ag4 -0.00105 0.00108 -0.00038
Ag5 0.00123 0.00021 -0.00136
Na1 0.00009 -0.00051 -0.00013
I1 0.00006 -0.00058 -0.00010
I2 0.00367 -0.00006 -0.00219
I3 0.00053 -0.00057 0.00024
I4 -0.00030 0.00008 0.00098
I5 -0.00053 -0.00044 0.00001
I6 0.00090 -0.00187 0.00138
I7 -0.00016 -0.00027 0.00010
I8 -0.00055 0.00003 -0.00021
I9 0.00027 -0.00054 -0.00041
I10 0.00136 -0.00083 -0.00004
I11 0.00013 -0.00123 0.00027
I12 0.00013 0.00038 -0.00035
I13 0.00115 -0.00060 0.00002
I14 0.00044 -0.00140 0.00079
I15 0.00269 -0.00002 0.00101
I16 0.00678 0.00548 -0.00206
I17 -0.08508 -0.01248 0.01799
I18 0.00667 -0.00040 -0.00497
I19 -0.00033 -0.00142 -0.00075
I20 -0.00028 -0.00211 0.00010
I21 0.00096 -0.00124 0.00065
I22 -0.00011 -0.00040 0.00023
I23 0.00258 0.00286 -0.00080
I24 0.00882 0.00188 0.00457

I17 moved by -0.01500 0.00000 0.00001; energy -279869.439166
Zn1 0.00093 -0.00091 -0.00105
Zn2 0.00064 0.00082 0.00068
Zn3 0.00033 0.00042 0.00057
Zn4 -0.04822 -0.01342 0.00758
Zn5 -0.00040 0.00137 0.00027
Zn6 -0.00042 0.00153 -0.00007
Cu1 0.00007 0.00054 -0.00022
Cu2 0.00067 -0.00060 -0.00003
Cu3 0.00099 0.00063 0.00067
Cu4 0.00041 0.00024 0.00034
Cu5 0.00030 0.00057 -0.00028
Cu6 -0.00087 0.00308 -0.00110
Ag1 -0.00059 -0.00003 -0.00012
Ag2 0.00009 -0.00107 -0.00039
Ag3 -0.00122 0.00281 0.00551
Ag4 0.00186 0.00117 -0.00054
Ag5 0.00038 0.00063 -0.00060
Na1 -0.00010 0.00093 -0.00039
I1 -0.00074 -0.00039 0.00027
I2 -0.00375 0.00132 0.00280
I3 0.00043 -0.00047 0.00026
I4 -0.00083 -0.00038 -0.00090
I5 -0.00068 -0.00047 0.00027
I6 -0.00009 0.00060 -0.00230
I7 -0.00006 0.00000 0.00054
I8 -0.00027 0.00013 0.00008
I9 -0.00102 -0.00044 0.00032
I10 0.00104 -0.00103 -0.00003
I11 -0.00067 -0.00048 0.00031
I12 0.00000 0.00041 -0.00012
I13 0.00063 -0.00097 0.00006
I14 -0.00042 0.00017 -0.00112
I15 -0.00373 0.00007 -0.00218
I16 -0.00605 -0.00616 0.00288
I17 0.08172 0.01096 -0.01771
I18 -0.00645 0.00060 0.00451
I19 -0.00056 0.00157 0.00091
I20 -0.00045 0.00211 0.00070
I21 0.00028 -0.00118 0.00051
I22 -0.00046 -0.00044 0.00017
I23 -0.00236 -0.00354 0.00151
I24 -0.01037 -0.00069 -0.00258

I17 moved by -0.00428 0.01438 -0.00001; energy -279869.439268
Zn1 0.00098 -0.00050 -0.00039
Zn2 -0.00045 0.00095 -0.00077
Zn3 0.00005 -0.00142 0.00206
Zn4 -0.00143 0.00202 -0.00036
Zn5 -0.00082 0.00131 -0.00001
Zn6 -0.00047 0.00193 0.00080
Cu1 0.00003 0.00057 -0.00002
Cu2 0.00064 -0.00069 -0.00003
Cu3 0.00049 0.00058 0.00051
Cu4 0.00003 0.00008 0.00000
Cu5 0.00073 0.00026 0.00044
Cu6 -0.00229 0.02684 -0.00889
Ag1 -0.00034 0.00006 0.00014
Ag2 0.00037 -0.00024 -0.00069
Ag3 -0.00511 0.00757 0.01553
Ag4 0.00058 0.00112 -0.00041
Ag5 0.00043 -0.00009 -0.00136
Na1 0.00008 0.00005 -0.00027
I1 -0.00052 -0.00030 0.00010
I2 -0.00073 0.00129 0.00155
I3 0.00051 -0.00061 0.00028
I4 0.00006 -0.00005 0.00142
I5 -0.00063 -0.00056 0.00009
I6 -0.00188 0.00378 -0.00576
I7 -0.00010 -0.00001 0.00035
I8 -0.00044 0.00009 -0.00011
I9 -0.00066 -0.00037 0.00012
I10 0.00123 -0.00079 0.00025
I11 -0.00028 -0.00052 0.00207
I12 0.00007 0.00036 -0.00020
I13 0.00087 -0.00074 -0.00014
I14 -0.00176 0.00223 -0.00222
I15 -0.00098 0.00003 -0.00077
I16 0.00406 0.00363 -0.00170
I17 0.01294 -0.06756 -0.00685
I18 -0.00339 0.00034 0.00274
I19 -0.00179 0.01043 0.00203
I20 -0.00165 0.00645 0.00071
I21 0.00065 -0.00115 0.00066
I22 -0.00013 -0.00018 0.00041
I23 0.00307 0.00405 -0.00151
I24 -0.00199 -0.00023 0.00022

I17 moved by 0.00428 -0.01438 0.00001; energy -279869.439258
Zn1 0.00095 0.00030 -0.00003
Zn2 -0.00037 0.00136 -0.00054
Zn3 -0.00053 0.00215 -0.00202
Zn4 0.00103 -0.00247 -0.00144
Zn5 -0.00074 0.00106 0.00058
Zn6 -0.00022 0.00051 0.00004
Cu1 -0.00034 0.00045 -0.00041
Cu2 0.00043 -0.00017 0.00012
Cu3 -0.00055 -0.00005 0.00074
Cu4 0.00061 0.00046 0.00051
Cu5 0.00029 0.00071 -0.00056
Cu6 0.00166 -0.02967 0.00972
Ag1 -0.00012 -0.00020 0.00071
Ag2 -0.00042 -0.00011 -0.00066
Ag3 0.00442 -0.00666 -0.01472
Ag4 0.00023 0.00113 -0.00053
Ag5 0.00118 0.00092 -0.00061
Na1 -0.00009 0.00036 -0.00024
I1 -0.00016 -0.00067 0.00007
I2 0.00071 -0.00003 -0.00098
I3 0.00044 -0.00043 0.00022
I4 -0.00120 -0.00024 -0.00134
I5 -0.00058 -0.00035 0.00020
I6 0.00277 -0.00516 0.00499
I7 -0.00011 -0.00026 0.00029
I8 -0.00038 0.00007 -0.00002
I9 -0.00009 -0.00061 -0.00020
I10 0.00117 -0.00107 -0.00032
I11 -0.00026 -0.00119 -0.00145
I12 0.00007 0.00043 -0.00028
I13 0.00091 -0.00083 0.00022
I14 0.00174 -0.00341 0.00179
I15 0.00009 0.00002 -0.00033
I16 -0.00330 -0.00425 0.00252
I17 -0.01214 0.07014 0.00460
I18 0.00352 -0.00010 -0.00313
I19 0.00096 -0.01058 -0.00198
I20 0.00089 -0.00628 0.00011
I21 0.00060 -0.00127 0.00050
I22 -0.00042 -0.00065 -0.00001
I23 -0.00285 -0.00470 0.00219
I24 0.00021 0.00137 0.00167

I17 moved by -0.00399 -0.00541 0.01341; energy -279869.439278
Zn1 0.00085 -0.00075 -0.00097
Zn2 0.00029 0.00104 -0.00008
Zn3 -0.00014 0.00043 0.00006
Zn4 -0.02353 -0.00744 0.00417
Zn5 -0.00099 0.00167 0.00002
Zn6 -0.00022 0.00152 -0.00076
Cu1 -0.00019 0.00050 -0.00047
Cu2 0.00085 -0.00072 -0.00029
Cu3 0.00098 0.00071 0.00050
Cu4 0.00025 0.00011 0.00016
Cu5 0.00025 0.00074 -0.00068
Cu6 0.00070 -0.01955 0.00566
Ag1 -0.00051 0.00004 -0.00026
Ag2 -0.00050 -0.00041 -0.00049
Ag3 -0.00630 0.01025 0.01494
Ag4 0.00072 0.00100 -0.00029
Ag5 0.00055 0.00085 -0.00047
Na1 -0.00006 0.00066 -0.00032
I1 -0.00063 -0.00057 0.00043
I2 -0.00260 0.00162 0.00272
I3 0.00048 -0.00056 0.00032
I4 0.00083 0.00058 0.00364
I5 -0.00074 -0.00050 0.00039
I6 0.00311 -0.00480 0.00472
I7 0.00000 -0.00008 0.00046
I8 -0.00027 0.00016 0.00012
I9 -0.00082 -0.00054 0.00037
I10 0.00108 -0.00101 0.00023
I11 0.00072 0.00002 0.00455
I12 0.00006 0.00035 -0.00001
I13 0.00088 -0.00076 0.00008
I14 0.00139 -0.00254 0.00162
I15 -0.00119 0.00004 -0.00101
I16 -0.00591 -0.00635 0.00284
I17 0.04216 0.02982 -0.05081
I18 -0.00597 0.00096 0.00377
I19 -0.00048 -0.00081 0.00044
I20 -0.00055 0.00085 0.00089
I21 0.00043 -0.00131 0.00053
I22 -0.00040 -0.00038 0.00057
I23 -0.00341 -0.00547 0.00187
I24 -0.00117 0.00064 0.00085

I17 moved by 0.00399 0.00541 -0.01341; energy -279869.439290
Zn1 0.00107 0.00054 0.00054
Zn2 -0.00110 0.00126 -0.00121
Zn3 -0.00037 0.00028 -0.00002
Zn4 0.02431 0.00730 -0.00594
Zn5 -0.00057 0.00070 0.00054
Zn6 -0.00046 0.00091 0.00160
Cu1 -0.00012 0.00051 0.00003
Cu2 0.00022 -0.00014 0.00038
Cu3 -0.00105 -0.00019 0.00075
Cu4 0.00038 0.00043 0.00034
Cu5 0.00078 0.00023 0.00056
Cu6 -0.00116 0.01816 -0.00567
Ag1 0.00006 -0.00018 0.00111
Ag2 0.00044 0.00005 -0.00086
Ag3 0.00552 -0.00889 -0.01423
Ag4 0.00009 0.00124 -0.00065
Ag5 0.00108 -0.00002 -0.00150
Na1 0.00005 -0.00024 -0.00019
I1 -0.00005 -0.00040 -0.00026
I2 0.00251 -0.00035 -0.00212
I3 0.00048 -0.00047 0.00019
I4 -0.00201 -0.00091 -0.00366
I5 -0.00048 -0.00041 -0.00010
I6 -0.00222 0.00343 -0.00553
I7 -0.00021 -0.00019 0.00018
I8 -0.00055 0.00000 -0.00025
I9 0.00007 -0.00044 -0.00045
I10 0.00131 -0.00085 -0.00030
I11 -0.00122 -0.00171 -0.00386
I12 0.00009 0.00044 -0.00046
I13 0.00090 -0.00081 0.00000
I14 -0.00141 0.00136 -0.00199
I15 0.00031 0.00002 -0.00010
I16 0.00656 0.00562 -0.00201
I17 -0.04254 -0.02947 0.04938
I18 0.00618 -0.00076 -0.00419
I19 -0.00040 0.00100 -0.00026
I20 -0.00018 -0.00088 -0.00007
I21 0.00080 -0.00110 0.00063
I22 -0.00015 -0.00045 -0.00017
I23 0.00367 0.00490 -0.00119
I24 -0.00064 0.00050 0.00101

I18 moved by 0.01500 0.00000 -0.00001; energy -279869.439166
Zn1 0.00079 0.00013 0.00008
Zn2 -0.00055 0.00222 -0.00101
Zn3 -0.00022 -0.00012 0.00000
Zn4 0.00881 -0.01162 -0.01464
Zn5 -0.00199 0.00101 -0.00101
Zn6 0.00041 0.00111 0.00086
Cu1 -0.00082 0.00054 -0.00020
Cu2 0.00039 -0.00024 0.00010
Cu3 0.02530 0.01140 -0.01081
Cu4 0.00018 -0.00009 0.00015
Cu5 0.00033 0.00089 -0.00011
Cu6 -0.00045 -0.00056 0.00027
Ag1 0.01362 -0.00480 0.01738
Ag2 0.00009 -0.00006 -0.00079
Ag3 -0.00037 0.00093 0.00087
Ag4 0.00026 0.00071 -0.00094
Ag5 0.00088 0.00095 -0.00079
Na1 -0.00011 0.00016 -0.00024
I1 0.00007 -0.00011 -0.00004
I2 0.00035 0.00043 -0.00001
I3 0.00050 -0.00054 0.00033
I4 0.00439 0.00036 0.00221
I5 0.00004 -0.00247 0.00208
I6 0.00032 -0.00063 -0.00057
I7 0.00019 0.00006 0.00181
I8 -0.00030 -0.00066 -0.00017
I9 0.00551 -0.00077 -0.00402
I10 0.00173 -0.00119 -0.00031
I11 -0.00032 -0.00080 0.00018
I12 0.00353 0.00463 -0.00257
I13 0.00107 -0.00057 -0.00002
I14 0.00002 -0.00052 -0.00014
I15 0.01096 0.00041 0.00421
I16 0.00052 -0.00022 0.00041
I17 0.00661 -0.00169 -0.00570
I18 -0.08287 0.00624 0.00841
I19 0.00070 0.00236 -0.00065
I20 -0.00041 -0.00014 0.00037
I21 0.00150 -0.00438 0.00285
I22 -0.00021 -0.00051 0.00014
I23 0.00009 -0.00244 -0.00071
I24 -0.00058 0.00061 0.00277

I18 moved by -0.01500 0.00000 0.00001; energy -279869.439175
Zn1 0.00114 -0.00034 -0.00049
Zn2 -0.00026 0.00008 -0.00027
Zn3 -0.00029 0.00086 0.00005
Zn4 -0.00880 0.01152 0.01299
Zn5 0.00043 0.00136 0.00158
Zn6 -0.00109 0.00133 -0.00005
Cu1 0.00051 0.00048 -0.00025
Cu2 0.00068 -0.00063 0.00000
Cu3 -0.02309 -0.00986 0.01095
Cu4 0.00046 0.00063 0.00036
Cu5 0.00069 0.00008 -0.00001
Cu6 -0.00007 0.00038 -0.00042
Ag1 -0.01454 0.00487 -0.01745
Ag2 -0.00015 -0.00029 -0.00056
Ag3 -0.00013 -0.00021 -0.00080
Ag4 0.00055 0.00154 0.00001
Ag5 0.00074 -0.00010 -0.00117
Na1 0.00010 0.00026 -0.00028
I1 -0.00074 -0.00087 0.00020
I2 -0.00038 0.00083 0.00057
I3 0.00046 -0.00050 0.00018
I4 -0.00568 -0.00068 -0.00218
I5 -0.00126 0.00158 -0.00181
I6 0.00050 -0.00066 -0.00032
I7 -0.00041 -0.00031 -0.00116
I8 -0.00053 0.00082 0.00004
I9 -0.00619 -0.00025 0.00382
I10 0.00067 -0.00067 0.00024
I11 -0.00022 -0.00090 0.00044
I12 -0.00335 -0.00376 0.00208
I13 0.00071 -0.00101 0.00010
I14 0.00000 -0.00073 -0.00019
I15 -0.01154 -0.00033 -0.00518
I16 0.00026 -0.00038 0.00037
I17 -0.00652 0.00162 0.00531
I18 0.08095 -0.00747 -0.00706
I19 -0.00160 -0.00230 0.00082
I20 -0.00032 0.00016 0.00044
I21 -0.00027 0.00192 -0.00166
I22 -0.00034 -0.00032 0.00026
I23 0.00011 0.00174 0.00141
I24 -0.00120 0.00053 -0.00091

I18 moved by -0.00428 0.01438 -0.00001; energy -279869.439329
Zn1 0.00097 -0.00102 0.00010
Zn2 -0.00057 0.00038 -0.00041
Zn3 -0.00008 0.00011 -0.00004
Zn4 -0.01460 0.02593 0.02860
Zn5 0.00032 0.00172 0.00009
Zn6 -0.00062 0.00116 0.00054
Cu1 -0.00038 0.00051 -0.00012
Cu2 0.00061 -0.00100 0.00015
Cu3 0.00521 0.00218 -0.00056
Cu4 0.00025 0.00006 0.00027
Cu5 0.00096 -0.00010 0.00039
Cu6 -0.00020 0.00003 -0.00007
Ag1 -0.00978 0.00076 -0.01055
Ag2 -0.00006 -0.00011 -0.00070
Ag3 -0.00016 0.00015 -0.00020
Ag4 0.00019 0.00129 -0.00016
Ag5 0.00105 -0.00043 -0.00195
Na1 -0.00016 0.00033 -0.00049
I1 -0.00018 -0.00023 0.00003
I2 -0.00023 0.00086 0.00029
I3 0.00048 -0.00073 0.00036
I4 -0.00140 -0.00031 -0.00043
I5 -0.00143 0.00287 -0.00226
I6 0.00041 -0.00064 -0.00041
I7 -0.00023 0.00113 0.00222
I8 -0.00101 0.00289 0.00026
I9 -0.00386 0.00010 0.00302
I10 0.00068 -0.00061 0.00038
I11 -0.00026 -0.00072 0.00029
I12 0.00204 0.00394 -0.00190
I13 0.00092 -0.00071 0.00002
I14 -0.00005 -0.00053 -0.00020
I15 -0.00229 -0.00044 -0.00175
I16 0.00024 -0.00032 0.00037
I17 -0.00223 0.00050 0.00212
I18 0.03039 -0.05455 -0.02043
I19 0.00042 0.00149 -0.00042
I20 -0.00050 0.00008 0.00049
I21 -0.00157 0.00402 -0.00321
I22 -0.00016 -0.00026 0.00016
I23 -0.00219 0.00927 0.00357
I24 -0.00092 0.00098 0.00256

I18 moved by 0.00428 -0.01438 0.00001; energy -279869.439330
Zn1 0.00097 0.00082 -0.00051
Zn2 -0.00026 0.00191 -0.00087
Zn3 -0.00042 0.00063 0.00009
Zn4 0.01384 -0.02551 -0.02888
Zn5 -0.00189 0.00066 0.00046
Zn6 -0.00007 0.00128 0.00029
Cu1 0.00007 0.00051 -0.00033
Cu2 0.00047 0.00013 -0.00006
Cu3 -0.00536 -0.00176 0.00189
Cu4 0.00039 0.00048 0.00024
Cu5 0.00007 0.00107 -0.00052
Cu6 -0.00032 -0.00022 -0.00008
Ag1 0.00923 -0.00106 0.01123
Ag2 0.00001 -0.00025 -0.00065
Ag3 -0.00034 0.00058 0.00029
Ag4 0.00063 0.00096 -0.00077
Ag5 0.00057 0.00128 -0.00002
Na1 0.00016 0.00009 -0.00002
I1 -0.00049 -0.00074 0.00013
I2 0.00021 0.00040 0.00027
I3 0.00048 -0.00030 0.00014
I4 0.00027 0.00001 0.00051
I5 0.00021 -0.00374 0.00251
I6 0.00042 -0.00065 -0.00049
I7 0.00001 -0.00138 -0.00156
I8 0.00020 -0.00286 -0.00043
I9 0.00312 -0.00108 -0.00311
I10 0.00172 -0.00125 -0.00044
I11 -0.00028 -0.00098 0.00032
I12 -0.00189 -0.00315 0.00142
I13 0.00086 -0.00087 0.00006
I14 0.00008 -0.00072 -0.00012
I15 0.00137 0.00050 0.00064
I16 0.00055 -0.00028 0.00041
I17 0.00246 -0.00061 -0.00264
I18 -0.02945 0.05425 0.01844
I19 -0.00131 -0.00140 0.00059
I20 -0.00024 -0.00007 0.00032
I21 0.00289 -0.00656 0.00451
I22 -0.00040 -0.00057 0.00025
I23 0.00234 -0.00971 -0.00279
I24 -0.00086 0.00016 -0.00071

I18 moved by -0.00399 -0.00541 0.01341; energy -279869.439258
Zn1 0.00093 -0.00100 -0.00038
Zn2 -0.00037 0.00122 -0.00039
Zn3 -0.00044 0.00079 0.00011
Zn4 -0.00977 0.01588 0.01833
Zn5 0.00031 0.00168 0.00017
Zn6 -0.00002 0.00173 -0.00052
Cu1 0.00062 0.00050 -0.00033
Cu2 0.00075 -0.00071 0.00001
Cu3 -0.01780 -0.00682 0.00863
Cu4 0.00041 0.00031 0.00036
Cu5 0.00040 0.00040 0.00043
Cu6 -0.00008 0.00049 -0.00044
Ag1 0.01386 -0.00319 0.01369
Ag2 -0.00006 0.00059 -0.00116
Ag3 -0.00008 -0.00018 -0.00091
Ag4 -0.00027 0.00088 -0.00042
Ag5 0.00091 0.00066 -0.00112
Na1 -0.00027 0.00038 -0.00059
I1 -0.00068 -0.00071 0.00035
I2 -0.00017 0.00087 0.00099
I3 0.00036 -0.00061 0.00028
I4 -0.00057 -0.00048 0.00083
I5 0.00060 -0.00402 0.00276
I6 0.00032 -0.00068 -0.00014
I7 0.00035 0.00243 0.00560
I8 -0.00050 0.00079 -0.00006
I9 -0.00598 0.00044 0.00405
I10 0.00070 -0.00084 0.00074
I11 -0.00028 -0.00099 0.00056
I12 -0.00397 -0.00494 0.00215
I13 0.00088 -0.00087 0.00017
I14 0.00004 -0.00076 -0.00025
I15 -0.00202 -0.00019 -0.00112
I16 0.00037 -0.00048 0.00044
I17 -0.00575 0.00186 0.00424
I18 0.02602 0.00133 -0.06982
I19 -0.00168 -0.00228 0.00083
I20 -0.00042 0.00012 0.00044
I21 0.00311 -0.00567 0.00386
I22 -0.00030 -0.00041 0.00014
I23 -0.00004 -0.00020 0.00044
I24 0.00055 0.00269 0.00706

I18 moved by 0.00399 0.00541 -0.01341; energy -279869.439260
Zn1 0.00100 0.00080 -0.00004
Zn2 -0.00045 0.00106 -0.00088
Zn3 -0.00007 -0.00006 -0.00006
Zn4 0.00936 -0.01544 -0.01977
Zn5 -0.00189 0.00069 0.00037
Zn6 -0.00066 0.00071 0.00134
Cu1 -0.00094 0.00052 -0.00012
Cu2 0.00032 -0.00016 0.00008
Cu3 0.01910 0.00773 -0.00767
Cu4 0.00023 0.00022 0.00015
Cu5 0.00062 0.00057 -0.00056
Cu6 -0.00043 -0.00067 0.00029
Ag1 -0.01500 0.00310 -0.01331
Ag2 0.00001 -0.00093 -0.00019
Ag3 -0.00043 0.00091 0.00098
Ag4 0.00107 0.00138 -0.00050
Ag5 0.00070 0.00019 -0.00084
Na1 0.00027 0.00004 0.00007
I1 0.00001 -0.00026 -0.00019
I2 0.00015 0.00039 -0.00042
I3 0.00060 -0.00043 0.00022
I4 -0.00052 0.00019 -0.00075
I5 -0.00184 0.00318 -0.00252
I6 0.00050 -0.00062 -0.00076
I7 -0.00057 -0.00276 -0.00506
I8 -0.00033 -0.00063 -0.00006
I9 0.00534 -0.00148 -0.00424
I10 0.00170 -0.00103 -0.00080
I11 -0.00025 -0.00072 0.00006
I12 0.00418 0.00585 -0.00265
I13 0.00090 -0.00070 -0.00009
I14 -0.00001 -0.00049 -0.00007
I15 0.00108 0.00025 -0.00002
I16 0.00041 -0.00011 0.00034
I17 0.00586 -0.00193 -0.00470
I18 -0.02639 -0.00225 0.06982
I19 0.00076 0.00232 -0.00066
I20 -0.00031 -0.00010 0.00037
I21 -0.00179 0.00313 -0.00263
I22 -0.00025 -0.00042 0.00026
I23 0.00024 -0.00053 0.00027
I24 -0.00228 -0.00150 -0.00506

I19 moved by 0.01500 0.00000 -0.00001; energy -279869.439442
Zn1 0.00073 -0.00009 -0.00038
Zn2 -0.00131 0.00129 -0.00035
Zn3 0.00112 0.00428 -0.00103
Zn4 -0.00056 -0.00015 -0.00084
Zn5 -0.00100 0.00100 0.00004
Zn6 -0.00013 0.00084 -0.00005
Cu1 -0.00003 0.00058 -0.00008
Cu2 0.00010 -0.00031 -0.00073
Cu3 -0.00005 0.00030 0.00055
Cu4 0.01462 -0.00139 0.01460
Cu5 0.00017 0.00047 0.00001
Cu6 0.00405 -0.00613 -0.00957
Ag1 -0.00032 -0.00006 0.00038
Ag2 -0.00038 -0.00040 -0.00068
Ag3 -0.00021 0.00099 -0.00007
Ag4 0.00050 0.00058 -0.00022
Ag5 0.00026 0.00044 -0.00095
Na1 0.00002 0.00017 -0.00005
I1 0.00006 -0.00008 0.00232
I2 -0.00004 0.00056 0.00024
I3 0.00064 -0.00081 0.00028
I4 0.00102 -0.00220 0.00285
I5 -0.00066 -0.00040 0.00026
I6 0.00075 -0.00040 0.00124
I7 -0.00007 -0.00016 0.00036
I8 0.00250 -0.00022 -0.00151
I9 -0.00036 -0.00047 0.00003
I10 0.00127 -0.00089 -0.00012
I11 -0.00009 -0.00104 0.00042
I12 0.00022 0.00040 -0.00009
I13 0.00394 0.00357 -0.00161
I14 0.00012 -0.00253 -0.00109
I15 -0.00037 0.00010 -0.00052
I16 0.00623 -0.00125 -0.00300
I17 0.00024 -0.00146 -0.00084
I18 0.00121 0.00137 -0.00071
I19 -0.04511 0.00669 -0.00711
I20 0.00072 -0.00316 0.00337
I21 0.00319 -0.00078 0.00077
I22 0.00739 0.00028 0.00266
I23 0.00023 -0.00032 0.00034
I24 -0.00058 0.00079 0.00088

I19 moved by -0.01500 0.00000 0.00001; energy -279869.439452
Zn1 0.00122 -0.00010 -0.00004
Zn2 0.00047 0.00099 -0.00091
Zn3 -0.00155 -0.00323 0.00098
Zn4 0.00043 -0.00018 -0.00104
Zn5 -0.00057 0.00138 0.00051
Zn6 -0.00056 0.00160 0.00088
Cu1 -0.00028 0.00043 -0.00036
Cu2 0.00096 -0.00057 0.00083
Cu3 -0.00002 0.00023 0.00070
Cu4 -0.01465 0.00209 -0.01526
Cu5 0.00086 0.00050 -0.00014
Cu6 -0.00446 0.00612 0.00961
Ag1 -0.00014 -0.00008 0.00047
Ag2 0.00033 0.00005 -0.00068
Ag3 -0.00029 -0.00026 0.00016
Ag4 0.00031 0.00167 -0.00071
Ag5 0.00135 0.00041 -0.00102
Na1 -0.00002 0.00025 -0.00046
I1 -0.00074 -0.00089 -0.00213
I2 0.00001 0.00070 0.00032
I3 0.00032 -0.00023 0.00023
I4 -0.00215 0.00192 -0.00280
I5 -0.00055 -0.00051 0.00003
I6 0.00007 -0.00091 -0.00218
I7 -0.00014 -0.00011 0.00027
I8 -0.00325 0.00036 0.00131
I9 -0.00039 -0.00051 -0.00010
I10 0.00113 -0.00097 0.00005
I11 -0.00044 -0.00067 0.00020
I12 -0.00008 0.00038 -0.00038
I13 -0.00218 -0.00520 0.00171
I14 -0.00010 0.00129 0.00075
I15 -0.00052 -0.00004 -0.00060
I16 -0.00551 0.00067 0.00385
I17 0.00001 0.00135 0.00031
I18 -0.00109 -0.00111 0.00034
I19 0.04486 -0.00721 0.00839
I20 -0.00147 0.00317 -0.00255
I21 -0.00184 -0.00162 0.00041
I22 -0.00815 -0.00114 -0.00232
I23 -0.00003 -0.00037 0.00037
I24 -0.00118 0.00036 0.00101

I19 moved by -0.00428 0.01438 -0.00001; energy -279869.439096
Zn1 0.00108 0.00003 -0.00008
Zn2 0.00040 0.00079 -0.00030
Zn3 0.00134 0.04320 -0.00914
Zn4 -0.00103 -0.00081 -0.00099
Zn5 0.00028 0.00164 0.00173
Zn6 -0.00012 0.00068 0.00001
Cu1 -0.00046 0.00022 -0.00084
Cu2 0.00085 -0.00046 0.00033
Cu3 -0.00046 0.00022 0.00078
Cu4 -0.00427 0.00152 -0.00383
Cu5 0.00110 0.00044 -0.00044
Cu6 -0.00611 0.00892 0.01313
Ag1 -0.00055 -0.00025 0.00080
Ag2 -0.00002 -0.00029 -0.00062
Ag3 0.00009 -0.00093 -0.00057
Ag4 0.00040 0.00019 -0.00019
Ag5 0.00141 0.00055 -0.00100
Na1 -0.00014 0.00086 0.00008
I1 -0.00064 0.00016 0.00224
I2 0.00008 0.00081 0.00022
I3 0.00018 0.00015 -0.00009
I4 -0.00423 0.00528 -0.00586
I5 -0.00075 -0.00040 0.00020
I6 -0.00022 0.00044 0.00125
I7 -0.00011 -0.00026 0.00022
I8 -0.00216 0.00011 0.00095
I9 -0.00053 -0.00058 -0.00013
I10 0.00109 -0.00111 -0.00034
I11 -0.00049 -0.00045 0.00013
I12 0.00031 0.00057 0.00001
I13 0.00423 0.00441 -0.00223
I14 -0.00123 0.00602 0.00211
I15 -0.00047 0.00032 -0.00058
I16 -0.00359 0.00032 0.00325
I17 -0.00136 0.01057 0.00261
I18 0.00198 0.00189 -0.00099
I19 0.01944 -0.08982 0.00164
I20 -0.00297 0.00622 -0.00449
I21 -0.00010 -0.00131 0.00050
I22 -0.00206 -0.00072 -0.00074
I23 0.00017 -0.00012 0.00037
I24 -0.00036 0.00098 0.00087

I19 moved by 0.00428 -0.01438 0.00001; energy -279869.439078
Zn1 0.00086 -0.00023 -0.00035
Zn2 -0.00122 0.00151 -0.00098
Zn3 -0.00205 -0.04572 0.01005
Zn4 0.00091 0.00048 -0.00089
Zn5 -0.00183 0.00075 -0.00116
Zn6 -0.00057 0.00177 0.00083
Cu1 0.00015 0.00079 0.00040
Cu2 0.00022 -0.00040 -0.00024
Cu3 0.00039 0.00030 0.00047
Cu4 0.00478 -0.00109 0.00420
Cu5 -0.00009 0.00053 0.00031
Cu6 0.00519 -0.00858 -0.01219
Ag1 0.00009 0.00011 0.00005
Ag2 -0.00003 -0.00006 -0.00073
Ag3 -0.00058 0.00166 0.00065
Ag4 0.00040 0.00206 -0.00074
Ag5 0.00020 0.00028 -0.00097
Na1 0.00014 -0.00045 -0.00060
I1 -0.00004 -0.00111 -0.00203
I2 -0.00010 0.00045 0.00034
I3 0.00078 -0.00118 0.00058
I4 0.00304 -0.00549 0.00582
I5 -0.00046 -0.00051 0.00009
I6 0.00104 -0.00176 -0.00220
I7 -0.00010 -0.00002 0.00041
I8 0.00136 0.00006 -0.00109
I9 -0.00022 -0.00040 0.00005
I10 0.00130 -0.00075 0.00027
I11 -0.00004 -0.00125 0.00049
I12 -0.00017 0.00022 -0.00048
I13 -0.00250 -0.00604 0.00234
I14 0.00129 -0.00746 -0.00253
I15 -0.00042 -0.00026 -0.00053
I16 0.00435 -0.00094 -0.00243
I17 0.00156 -0.01040 -0.00307
I18 -0.00183 -0.00162 0.00061
I19 -0.01954 0.09268 -0.00333
I20 0.00227 -0.00629 0.00541
I21 0.00135 -0.00110 0.00065
I22 0.00153 -0.00012 0.00115
I23 0.00002 -0.00057 0.00034
I24 -0.00141 0.00016 0.00101

I19 moved by -0.00399 -0.00541 0.01341; energy -279869.439256
Zn1 0.00195 0.00015 -0.00089
Zn2 -0.00044 0.00132 -0.00001
Zn3 -0.00185 -0.02865 0.00904
Zn4 0.00057 0.00012 -0.00102
Zn5 -0.00176 0.00071 -0.00104
Zn6 0.00029 0.00052 -0.00009
Cu1 -0.00035 0.00004 -0.00023
Cu2 0.00073 -0.00024 -0.00020
Cu3 0.00022 0.00029 0.00055
Cu4 0.00957 -0.00118 0.00967
Cu5 0.00075 0.00032 -0.00004
Cu6 -0.00726 0.01011 0.01696
Ag1 0.00015 0.00010 0.00017
Ag2 -0.00026 -0.00026 -0.00086
Ag3 -0.00038 0.00154 0.00018
Ag4 0.00041 0.00195 -0.00081
Ag5 0.00026 0.00040 -0.00096
Na1 0.00015 0.00011 -0.00065
I1 0.00028 0.00241 0.00721
I2 -0.00025 0.00049 0.00054
I3 0.00073 -0.00098 0.00075
I4 0.00308 -0.00438 0.00488
I5 -0.00074 -0.00044 0.00018
I6 0.00109 0.00147 0.00570
I7 -0.00014 -0.00019 0.00044
I8 -0.00261 0.00046 0.00154
I9 -0.00027 -0.00040 0.00002
I10 0.00129 -0.00075 0.00030
I11 -0.00033 -0.00104 0.00063
I12 0.00020 0.00044 0.00030
I13 -0.00292 -0.00656 0.00173
I14 -0.00031 0.00026 0.00043
I15 -0.00048 -0.00014 -0.00061
I16 -0.00492 0.00113 0.00339
I17 -0.00011 -0.00185 -0.00033
I18 -0.00173 -0.00164 0.00060
I19 0.00251 0.03219 -0.06542
I20 0.00265 -0.00574 0.00501
I21 0.00104 -0.00112 0.00058
I22 0.00044 -0.00063 0.00086
I23 -0.00003 -0.00057 0.00035
I24 -0.00123 0.00025 0.00114

I19 moved by 0.00399 0.00541 -0.01341; energy -279869.439254
Zn1 -0.00003 -0.00035 0.00046
Zn2 -0.00039 0.00098 -0.00127
Zn3 0.00144 0.02827 -0.00900
Zn4 -0.00066 -0.00045 -0.00087
Zn5 0.00020 0.00168 0.00161
Zn6 -0.00096 0.00191 0.00092
Cu1 0.00003 0.00098 -0.00022
Cu2 0.00034 -0.00064 0.00028
Cu3 -0.00029 0.00024 0.00070
Cu4 -0.00959 0.00172 -0.00963
Cu5 0.00028 0.00065 -0.00009
Cu6 0.00644 -0.00954 -0.01639
Ag1 -0.00061 -0.00024 0.00068
Ag2 0.00020 -0.00009 -0.00049
Ag3 -0.00012 -0.00080 -0.00009
Ag4 0.00040 0.00030 -0.00012
Ag5 0.00135 0.00044 -0.00100
Na1 -0.00016 0.00030 0.00014
I1 -0.00097 -0.00345 -0.00717
I2 0.00023 0.00077 0.00002
I3 0.00023 -0.00005 -0.00026
I4 -0.00429 0.00418 -0.00489
I5 -0.00047 -0.00047 0.00010
I6 -0.00023 -0.00273 -0.00648
I7 -0.00007 -0.00008 0.00019
I8 0.00186 -0.00032 -0.00172
I9 -0.00048 -0.00059 -0.00010
I10 0.00110 -0.00111 -0.00037
I11 -0.00020 -0.00067 -0.00002
I12 -0.00005 0.00035 -0.00077
I13 0.00463 0.00490 -0.00165
I14 0.00032 -0.00147 -0.00073
I15 -0.00041 0.00020 -0.00049
I16 0.00562 -0.00171 -0.00258
I17 0.00035 0.00169 -0.00020
I18 0.00188 0.00194 -0.00096
I19 -0.00253 -0.03166 0.06530
I20 -0.00331 0.00564 -0.00410
I21 0.00019 -0.00130 0.00057
I22 -0.00096 -0.00020 -0.00045
I23 0.00022 -0.00013 0.00037
I24 -0.00054 0.00089 0.00074

I20 moved by 0.01500 0.00000 -0.00001; energy -279869.439243
Zn1 0.00099 0.00014 0.00007
Zn2 -0.00175 0.00122 -0.00034
Zn3 0.01502 -0.00120 0.02262
Zn4 -0.00035 0.00055 -0.00109
Zn5 -0.00074 0.00041 -0.00065
Zn6 -0.00033 0.00190 0.00040
Cu1 -0.00035 0.00046 -0.00044
Cu2 0.00058 -0.00039 -0.00025
Cu3 0.00005 0.00010 0.00049
Cu4 -0.00001 0.00030 0.00001
Cu5 0.00085 0.00049 0.00015
Cu6 -0.00038 0.00036 0.00007
Ag1 -0.00025 0.00019 0.00064
Ag2 0.00002 -0.00036 -0.00095
Ag3 -0.00128 -0.00052 0.00107
Ag4 0.00012 0.00011 -0.00042
Ag5 0.02924 0.00651 -0.01055
Na1 -0.00069 0.00038 0.00060
I1 -0.00025 -0.00052 0.00006
I2 0.00197 0.00199 -0.00092
I3 0.00054 -0.00023 0.00059
I4 -0.00019 -0.00031 0.00050
I5 -0.00077 -0.00051 0.00019
I6 0.00053 -0.00155 -0.00087
I7 0.00301 -0.00084 -0.00336
I8 -0.00054 0.00004 -0.00007
I9 -0.00029 -0.00019 0.00087
I10 0.00773 -0.00064 0.00405
I11 0.00053 -0.00231 0.00190
I12 0.00033 0.00019 -0.00015
I13 0.00961 0.00066 0.00313
I14 0.00035 -0.00061 0.00151
I15 -0.00018 0.00067 -0.00060
I16 0.00054 -0.00041 0.00039
I17 0.00020 -0.00135 -0.00097
I18 0.00001 -0.00003 -0.00031
I19 0.00066 -0.00233 0.00277
I20 -0.07214 -0.00247 -0.01758
I21 0.00432 0.00186 -0.00087
I22 -0.00016 -0.00048 0.00026
I23 0.00418 -0.00197 -0.00297
I24 -0.00075 0.00071 0.00103

I20 moved by -0.01500 0.00000 0.00001; energy -279869.439264
Zn1 0.00093 -0.00034 -0.00049
Zn2 0.00094 0.00109 -0.00095
Zn3 -0.01577 0.00206 -0.02359
Zn4 0.00024 -0.00089 -0.00079
Zn5 -0.00083 0.00197 0.00121
Zn6 -0.00035 0.00054 0.00042
Cu1 0.00003 0.00056 -0.00001
Cu2 0.00050 -0.00048 0.00034
Cu3 -0.00011 0.00043 0.00076
Cu4 0.00065 0.00024 0.00050
Cu5 0.00017 0.00048 -0.00028
Cu6 -0.00014 -0.00055 -0.00022
Ag1 -0.00021 -0.00034 0.00021
Ag2 -0.00008 0.00001 -0.00039
Ag3 0.00076 0.00138 -0.00103
Ag4 0.00069 0.00214 -0.00052
Ag5 -0.02542 -0.00513 0.00789
Na1 0.00069 0.00004 -0.00112
I1 -0.00043 -0.00046 0.00010
I2 -0.00198 -0.00073 0.00148
I3 0.00042 -0.00081 -0.00008
I4 -0.00095 0.00001 -0.00044
I5 -0.00045 -0.00040 0.00011
I6 0.00030 0.00025 -0.00004
I7 -0.00329 0.00058 0.00411
I8 -0.00028 0.00012 -0.00006
I9 -0.00046 -0.00079 -0.00093
I10 -0.00517 -0.00123 -0.00400
I11 -0.00106 0.00061 -0.00127
I12 -0.00019 0.00059 -0.00031
I13 -0.00806 -0.00227 -0.00314
I14 -0.00031 -0.00063 -0.00182
I15 -0.00071 -0.00061 -0.00051
I16 0.00025 -0.00019 0.00040
I17 0.00003 0.00126 0.00045
I18 0.00010 0.00027 -0.00004
I19 -0.00153 0.00247 -0.00262
I20 0.06943 0.00165 0.02009
I21 -0.00305 -0.00423 0.00200
I22 -0.00040 -0.00035 0.00014
I23 -0.00391 0.00124 0.00358
I24 -0.00102 0.00043 0.00085

I20 moved by -0.00428 0.01438 -0.00001; energy -279869.439386
Zn1 0.00064 0.00021 0.00043
Zn2 -0.00119 0.00102 -0.00059
Zn3 -0.00568 0.00262 -0.00927
Zn4 0.00091 -0.00018 -0.00117
Zn5 -0.00049 0.00131 0.00069
Zn6 -0.00030 0.00033 -0.00049
Cu1 -0.00029 0.00060 -0.00031
Cu2 0.00057 -0.00050 0.00030
Cu3 -0.00009 0.00030 0.00074
Cu4 0.00098 0.00036 0.00102
Cu5 0.00047 0.00056 -0.00016
Cu6 0.00004 -0.00123 -0.00008
Ag1 -0.00030 -0.00018 0.00047
Ag2 -0.00011 -0.00046 -0.00097
Ag3 -0.00198 0.02633 -0.00743
Ag4 0.00031 0.00140 -0.00084
Ag5 -0.00198 -0.00198 -0.00011
Na1 0.00019 0.00020 -0.00056
I1 -0.00027 -0.00058 -0.00004
I2 0.00270 0.00348 -0.00141
I3 0.00044 -0.00034 0.00022
I4 -0.00096 0.00021 -0.00062
I5 -0.00066 -0.00044 0.00028
I6 -0.00073 0.00377 0.00217
I7 -0.00118 -0.00025 0.00158
I8 -0.00044 0.00011 -0.00012
I9 -0.00043 -0.00046 -0.00011
I10 -0.00021 -0.00124 -0.00117
I11 -0.00114 0.00232 -0.00134
I12 -0.00010 0.00067 -0.00032
I13 -0.00070 -0.00172 -0.00077
I14 0.00001 -0.00034 0.00146
I15 -0.00034 0.00027 -0.00071
I16 0.00045 -0.00024 0.00049
I17 -0.00190 0.00601 0.00255
I18 -0.00008 0.00019 -0.00005
I19 -0.00382 0.00614 -0.00560
I20 0.01792 -0.04987 0.01915
I21 0.00233 0.00116 -0.00030
I22 -0.00023 -0.00037 0.00005
I23 -0.00132 0.00028 0.00203
I24 -0.00104 0.00056 0.00091

I20 moved by 0.00428 -0.01438 0.00001; energy -279869.439372
Zn1 0.00128 -0.00040 -0.00085
Zn2 0.00038 0.00128 -0.00069
Zn3 0.00520 -0.00205 0.00931
Zn4 -0.00102 -0.00015 -0.00071
Zn5 -0.00108 0.00106 -0.00013
Zn6 -0.00037 0.00209 0.00130
Cu1 -0.00003 0.00042 -0.00014
Cu2 0.00050 -0.00036 -0.00021
Cu3 0.00003 0.00023 0.00050
Cu4 -0.00033 0.00019 -0.00050
Cu5 0.00055 0.00041 0.00003
Cu6 -0.00054 0.00105 -0.00008
Ag1 -0.00016 0.00004 0.00038
Ag2 0.00005 0.00011 -0.00038
Ag3 0.00154 -0.02776 0.00822
Ag4 0.00050 0.00086 -0.00010
Ag5 0.00344 0.00282 -0.00180
Na1 -0.00019 0.00021 0.00004
I1 -0.00041 -0.00040 0.00020
I2 -0.00277 -0.00227 0.00200
I3 0.00052 -0.00069 0.00029
I4 -0.00018 -0.00051 0.00068
I5 -0.00056 -0.00047 0.00001
I6 0.00151 -0.00488 -0.00297
I7 0.00096 -0.00004 -0.00094
I8 -0.00038 0.00005 -0.00001
I9 -0.00033 -0.00052 0.00003
I10 0.00259 -0.00062 0.00111
I11 0.00063 -0.00406 0.00202
I12 0.00025 0.00011 -0.00015
I13 0.00249 0.00014 0.00085
I14 0.00003 -0.00090 -0.00177
I15 -0.00055 -0.00021 -0.00040
I16 0.00035 -0.00036 0.00030
I17 0.00219 -0.00627 -0.00317
I18 0.00018 0.00004 -0.00030
I19 0.00288 -0.00593 0.00565
I20 -0.01856 0.05218 -0.01908
I21 -0.00109 -0.00359 0.00146
I22 -0.00032 -0.00046 0.00035
I23 0.00151 -0.00097 -0.00132
I24 -0.00073 0.00059 0.00097

I20 moved by -0.00399 -0.00541 0.01341; energy -279869.439279
Zn1 0.00142 -0.00029 -0.00134
Zn2 0.00045 0.00110 -0.00074
Zn3 0.01735 -0.00365 0.03182
Zn4 -0.00040 -0.00077 -0.00050
Zn5 -0.00102 0.00058 -0.00041
Zn6 -0.00017 0.00259 0.00029
Cu1 -0.00063 0.00073 -0.00081
Cu2 0.00065 -0.00050 -0.00048
Cu3 0.00009 0.00014 0.00044
Cu4 -0.00018 0.00015 -0.00039
Cu5 0.00091 0.00058 -0.00058
Cu6 -0.00041 0.00051 0.00014
Ag1 -0.00004 -0.00038 0.00000
Ag2 -0.00016 0.00001 -0.00057
Ag3 0.00175 -0.01294 0.00251
Ag4 0.00062 0.00108 0.00005
Ag5 -0.01745 -0.00280 0.00354
Na1 -0.00002 0.00010 -0.00003
I1 -0.00054 -0.00051 0.00030
I2 -0.00349 -0.00239 0.00212
I3 0.00063 -0.00033 0.00101
I4 -0.00042 -0.00046 0.00076
I5 -0.00078 -0.00053 0.00023
I6 0.00049 -0.00090 -0.00079
I7 -0.00353 0.00075 0.00418
I8 -0.00039 0.00004 0.00014
I9 -0.00030 -0.00007 0.00162
I10 0.00170 -0.00074 0.00091
I11 0.00102 -0.00396 0.00254
I12 0.00017 -0.00003 0.00021
I13 0.00096 -0.00084 -0.00002
I14 0.00169 0.00089 0.00570
I15 -0.00063 -0.00033 -0.00033
I16 0.00039 -0.00029 0.00032
I17 0.00058 -0.00167 -0.00059
I18 0.00009 0.00022 -0.00012
I19 0.00302 -0.00508 0.00495
I20 0.00256 0.03296 -0.06167
I21 -0.00223 -0.00437 0.00178
I22 -0.00034 -0.00038 0.00036
I23 -0.00252 0.00112 0.00260
I24 -0.00088 0.00062 0.00086

I20 moved by 0.00399 0.00541 -0.01341; energy -279869.439262
Zn1 0.00051 0.00009 0.00091
Zn2 -0.00126 0.00120 -0.00055
Zn3 -0.01902 0.00443 -0.03299
Zn4 0.00029 0.00043 -0.00138
Zn5 -0.00056 0.00181 0.00098
Zn6 -0.00051 -0.00014 0.00054
Cu1 0.00032 0.00028 0.00037
Cu2 0.00043 -0.00036 0.00057
Cu3 -0.00015 0.00039 0.00080
Cu4 0.00083 0.00039 0.00091
Cu5 0.00011 0.00038 0.00045
Cu6 -0.00010 -0.00070 -0.00030
Ag1 -0.00042 0.00023 0.00084
Ag2 0.00010 -0.00037 -0.00078
Ag3 -0.00212 0.01299 -0.00244
Ag4 0.00019 0.00116 -0.00098
Ag5 0.01978 0.00370 -0.00547
Na1 0.00003 0.00032 -0.00048
I1 -0.00014 -0.00047 -0.00013
I2 0.00340 0.00359 -0.00153
I3 0.00034 -0.00071 -0.00051
I4 -0.00072 0.00015 -0.00070
I5 -0.00044 -0.00038 0.00006
I6 0.00033 -0.00042 -0.00013
I7 0.00320 -0.00098 -0.00343
I8 -0.00042 0.00012 -0.00027
I9 -0.00045 -0.00089 -0.00163
I10 0.00066 -0.00112 -0.00103
I11 -0.00152 0.00221 -0.00187
I12 -0.00002 0.00081 -0.00068
I13 0.00088 -0.00072 0.00011
I14 -0.00168 -0.00218 -0.00613
I15 -0.00026 0.00039 -0.00078
I16 0.00040 -0.00031 0.00047
I17 -0.00036 0.00158 0.00008
I18 0.00001 0.00002 -0.00023
I19 -0.00398 0.00532 -0.00488
I20 -0.00285 -0.03245 0.06370
I21 0.00351 0.00201 -0.00063
I22 -0.00021 -0.00045 0.00004
I23 0.00276 -0.00184 -0.00193
I24 -0.00088 0.00053 0.00102

I21 moved by 0.01500 0.00000 -0.00001; energy -279869.439221
Zn1 0.00062 -0.00035 -0.00014
Zn2 0.04783 0.01513 -0.01278
Zn3 -0.00108 0.00064 -0.00098
Zn4 -0.00075 -0.00029 -0.00138
Zn5 -0.00082 0.00091 0.00095
Zn6 -0.00016 0.00196 0.00124
Cu1 -0.00029 0.00068 -0.00012
Cu2 0.00083 -0.00041 0.00058
Cu3 0.00030 0.00017 0.00088
Cu4 -0.00060 -0.00005 0.00006
Cu5 0.00039 0.00054 -0.00012
Cu6 -0.00191 -0.00017 0.00013
Ag1 -0.00051 -0.00014 0.00038
Ag2 0.00078 -0.00269 -0.00637
Ag3 -0.00012 -0.00033 0.00019
Ag4 0.00084 0.00089 -0.00093
Ag5 -0.00046 -0.00248 -0.00038
Na1 0.00006 0.00090 -0.00054
I1 0.00026 -0.00054 -0.00025
I2 0.00024 0.00077 0.00022
I3 0.00079 -0.00090 -0.00002
I4 -0.00057 -0.00013 -0.00008
I5 -0.00025 -0.00060 -0.00008
I6 0.00495 -0.00127 -0.00294
I7 -0.00003 -0.00009 0.00024
I8 -0.00023 0.00031 0.00070
I9 -0.00030 -0.00046 -0.00021
I10 0.00138 -0.00145 0.00086
I11 -0.00038 -0.00097 0.00007
I12 -0.00008 0.00034 -0.00033
I13 0.00108 -0.00076 0.00015
I14 0.00019 -0.00062 -0.00022
I15 0.00221 0.00368 -0.00201
I16 0.00985 0.00107 0.00274
I17 0.00046 0.00007 -0.00032
I18 0.00094 -0.00193 0.00198
I19 0.00201 0.00005 0.00127
I20 0.00330 0.00287 -0.00054
I21 -0.07633 -0.01067 0.02250
I22 0.00612 -0.00135 -0.00482
I23 0.00018 -0.00083 -0.00022
I24 -0.00072 -0.00152 0.00063

I21 moved by -0.01500 0.00000 0.00001; energy -279869.439220
Zn1 0.00131 0.00016 -0.00029
Zn2 -0.04544 -0.01167 0.01039
Zn3 0.00059 0.00010 0.00104
Zn4 0.00064 -0.00005 -0.00050
Zn5 -0.00075 0.00147 -0.00038
Zn6 -0.00053 0.00046 -0.00043
Cu1 -0.00003 0.00034 -0.00032
Cu2 0.00024 -0.00046 -0.00049
Cu3 -0.00036 0.00035 0.00036
Cu4 0.00124 0.00058 0.00046
Cu5 0.00064 0.00042 -0.00001
Cu6 0.00139 -0.00002 -0.00026
Ag1 0.00005 0.00000 0.00047
Ag2 -0.00076 0.00242 0.00517
Ag3 -0.00038 0.00106 -0.00011
Ag4 -0.00003 0.00136 0.00001
Ag5 0.00207 0.00343 -0.00163
Na1 -0.00005 -0.00048 0.00002
I1 -0.00093 -0.00043 0.00042
I2 -0.00025 0.00048 0.00034
I3 0.00016 -0.00013 0.00049
I4 -0.00057 -0.00018 0.00014
I5 -0.00097 -0.00031 0.00037
I6 -0.00419 -0.00002 0.00209
I7 -0.00018 -0.00019 0.00039
I8 -0.00058 -0.00015 -0.00082
I9 -0.00045 -0.00053 0.00013
I10 0.00101 -0.00039 -0.00095
I11 -0.00015 -0.00073 0.00055
I12 0.00023 0.00044 -0.00014
I13 0.00070 -0.00082 -0.00007
I14 -0.00016 -0.00063 -0.00011
I15 -0.00308 -0.00359 0.00088
I16 -0.00883 -0.00163 -0.00188
I17 -0.00022 -0.00018 -0.00021
I18 -0.00083 0.00219 -0.00235
I19 -0.00302 0.00006 -0.00117
I20 -0.00407 -0.00289 0.00136
I21 0.07415 0.00680 -0.02026
I22 -0.00657 0.00049 0.00511
I23 0.00000 0.00017 0.00094
I24 -0.00103 0.00266 0.00125

I21 moved by -0.00428 0.01438 -0.00001; energy -279869.439277
Zn1 0.00085 0.00004 -0.00052
Zn2 -0.00219 0.00306 0.00015
Zn3 -0.00038 0.00020 -0.00025
Zn4 0.00042 -0.00152 0.00070
Zn5 -0.00093 0.00198 0.00075
Zn6 -0.00034 0.00080 0.00023
Cu1 -0.00007 0.00026 -0.00030
Cu2 0.00047 -0.00033 -0.00023
Cu3 0.00018 0.00007 0.00119
Cu4 0.00080 0.00054 0.00024
Cu5 0.00017 0.00033 -0.00038
Cu6 -0.00008 -0.00013 -0.00004
Ag1 0.00006 0.00003 0.00079
Ag2 -0.00480 0.00656 0.01447
Ag3 -0.00024 0.00019 0.00003
Ag4 0.00003 0.00062 -0.00084
Ag5 0.00026 0.02801 -0.01074
Na1 0.00033 0.00018 -0.00022
I1 -0.00059 -0.00038 0.00019
I2 0.00014 0.00078 0.00047
I3 0.00053 -0.00038 0.00218
I4 -0.00063 -0.00028 -0.00002
I5 -0.00078 -0.00020 0.00019
I6 -0.00057 -0.00014 0.00092
I7 -0.00010 -0.00029 0.00029
I8 0.00024 0.00028 0.00140
I9 -0.00038 -0.00060 -0.00010
I10 -0.00014 0.00194 -0.00360
I11 -0.00023 -0.00070 0.00038
I12 0.00003 0.00040 -0.00031
I13 0.00102 -0.00067 0.00011
I14 0.00018 -0.00040 0.00004
I15 0.00246 0.00465 -0.00256
I16 -0.00061 -0.00114 -0.00008
I17 -0.00001 -0.00004 -0.00035
I18 -0.00327 0.00516 -0.00473
I19 -0.00076 0.00007 -0.00004
I20 0.00149 0.00242 -0.00055
I21 0.01401 -0.06477 -0.00564
I22 -0.00349 -0.00010 0.00311
I23 -0.00089 0.00666 0.00230
I24 -0.00221 0.00683 0.00137

I21 moved by 0.00428 -0.01438 0.00001; energy -279869.439308
Zn1 0.00108 -0.00024 0.00010
Zn2 0.00112 -0.00087 -0.00134
Zn3 -0.00013 0.00053 0.00028
Zn4 -0.00053 0.00119 -0.00259
Zn5 -0.00064 0.00039 -0.00019
Zn6 -0.00034 0.00163 0.00060
Cu1 -0.00025 0.00076 -0.00015
Cu2 0.00060 -0.00054 0.00032
Cu3 -0.00025 0.00046 0.00006
Cu4 -0.00016 0.00000 0.00027
Cu5 0.00085 0.00064 0.00026
Cu6 -0.00043 -0.00006 -0.00011
Ag1 -0.00051 -0.00017 0.00007
Ag2 0.00457 -0.00679 -0.01513
Ag3 -0.00027 0.00053 0.00005
Ag4 0.00077 0.00163 -0.00009
Ag5 0.00120 -0.02927 0.00958
Na1 -0.00033 0.00023 -0.00030
I1 -0.00009 -0.00059 -0.00002
I2 -0.00016 0.00048 0.00009
I3 0.00043 -0.00066 -0.00168
I4 -0.00051 -0.00002 0.00008
I5 -0.00044 -0.00071 0.00009
I6 0.00138 -0.00115 -0.00182
I7 -0.00011 0.00002 0.00034
I8 -0.00106 -0.00011 -0.00153
I9 -0.00037 -0.00038 0.00002
I10 0.00257 -0.00386 0.00362
I11 -0.00031 -0.00100 0.00024
I12 0.00012 0.00039 -0.00016
I13 0.00077 -0.00090 -0.00003
I14 -0.00015 -0.00085 -0.00037
I15 -0.00332 -0.00455 0.00142
I16 0.00138 0.00054 0.00087
I17 0.00024 -0.00007 -0.00018
I18 0.00328 -0.00481 0.00421
I19 -0.00013 0.00004 0.00020
I20 -0.00225 -0.00243 0.00139
I21 -0.01212 0.06436 0.00540
I22 0.00295 -0.00072 -0.00273
I23 0.00112 -0.00753 -0.00168
I24 0.00041 -0.00554 0.00053

I21 moved by -0.00399 -0.00541 0.01341; energy -279869.439287
Zn1 0.00069 0.00035 -0.00050
Zn2 -0.02455 -0.00653 0.00645
Zn3 0.00047 0.00033 0.00056
Zn4 0.00012 0.00002 -0.00076
Zn5 -0.00050 0.00158 -0.00107
Zn6 -0.00052 0.00061 -0.00036
Cu1 0.00020 0.00013 -0.00060
Cu2 0.00027 -0.00035 -0.00067
Cu3 -0.00038 0.00050 -0.00006
Cu4 0.00136 0.00070 0.00031
Cu5 0.00052 0.00031 -0.00010
Cu6 0.00015 -0.00017 0.00005
Ag1 -0.00034 -0.00008 0.00007
Ag2 -0.00670 0.01022 0.01486
Ag3 -0.00031 0.00084 -0.00010
Ag4 0.00009 0.00155 0.00013
Ag5 0.00157 -0.01912 0.00370
Na1 -0.00036 -0.00005 -0.00005
I1 -0.00083 -0.00052 0.00050
I2 -0.00022 0.00048 0.00063
I3 0.00160 0.00018 0.00519
I4 -0.00047 -0.00026 0.00037
I5 -0.00090 -0.00058 0.00048
I6 -0.00275 0.00029 0.00200
I7 -0.00008 -0.00022 0.00046
I8 0.00086 0.00078 0.00343
I9 -0.00051 -0.00056 0.00023
I10 0.00283 -0.00342 0.00357
I11 -0.00011 -0.00082 0.00045
I12 0.00021 0.00049 -0.00010
I13 0.00068 -0.00096 -0.00003
I14 -0.00014 -0.00058 0.00025
I15 -0.00416 -0.00561 0.00126
I16 -0.00054 -0.00024 0.00013
I17 0.00010 -0.00001 -0.00020
I18 0.00293 -0.00393 0.00329
I19 -0.00110 0.00003 -0.00029
I20 -0.00377 -0.00322 0.00147
I21 0.04245 0.02683 -0.05166
I22 -0.00677 0.00091 0.00472
I23 0.00006 -0.00162 0.00054
I24 -0.00114 0.00172 0.00142

I21 moved by 0.00399 0.00541 -0.01341; energy -279869.439266
Zn1 0.00125 -0.00056 0.00008
Zn2 0.02490 0.00908 -0.00775
Zn3 -0.00097 0.00040 -0.00052
Zn4 -0.00025 -0.00037 -0.00113
Zn5 -0.00107 0.00080 0.00163
Zn6 -0.00016 0.00182 0.00118
Cu1 -0.00051 0.00088 0.00015
Cu2 0.00081 -0.00052 0.00076
Cu3 0.00033 0.00003 0.00131
Cu4 -0.00073 -0.00016 0.00020
Cu5 0.00050 0.00065 -0.00003
Cu6 -0.00065 -0.00002 -0.00021
Ag1 -0.00012 -0.00005 0.00079
Ag2 0.00632 -0.00991 -0.01553
Ag3 -0.00020 -0.00011 0.00019
Ag4 0.00073 0.00070 -0.00107
Ag5 0.00010 0.01903 -0.00562
Na1 0.00036 0.00046 -0.00047
I1 0.00015 -0.00046 -0.00033
I2 0.00020 0.00078 -0.00007
I3 -0.00060 -0.00120 -0.00460
I4 -0.00067 -0.00004 -0.00031
I5 -0.00033 -0.00032 -0.00019
I6 0.00349 -0.00157 -0.00286
I7 -0.00013 -0.00005 0.00018
I8 -0.00172 -0.00065 -0.00365
I9 -0.00024 -0.00043 -0.00031
I10 -0.00039 0.00151 -0.00357
I11 -0.00042 -0.00088 0.00017
I12 -0.00007 0.00029 -0.00036
I13 0.00110 -0.00061 0.00011
I14 0.00017 -0.00067 -0.00058
I15 0.00333 0.00579 -0.00240
I16 0.00129 -0.00036 0.00063
I17 0.00014 -0.00009 -0.00032
I18 -0.00291 0.00427 -0.00373
I19 0.00022 0.00009 0.00045
I20 0.00296 0.00317 -0.00064
I21 -0.04206 -0.02927 0.05216
I22 0.00632 -0.00178 -0.00440
I23 0.00012 0.00097 0.00020
I24 -0.00062 -0.00062 0.00047

I22 moved by 0.01500 0.00000 -0.00001; energy -279869.439161
Zn1 -0.00042 -0.00027 -0.00209
Zn2 0.00601 -0.00843 -0.01079
Zn3 -0.00048 0.00113 -0.00026
Zn4 -0.00008 -0.00059 -0.00088
Zn5 0.00009 0.00110 0.00085
Zn6 -0.00053 0.00159 0.00058
Cu1 -0.00028 0.00064 -0.00015
Cu2 0.01323 -0.00444 0.01377
Cu3 -0.00018 0.00062 0.00057
Cu4 0.02738 0.00803 -0.00665
Cu5 0.00036 0.00006 -0.00019
Cu6 -0.00056 -0.00038 -0.00049
Ag1 -0.00099 -0.00002 0.00054
Ag2 -0.00022 0.00042 0.00026
Ag3 -0.00036 0.00028 0.00013
Ag4 0.00049 0.00162 -0.00036
Ag5 0.00066 -0.00015 -0.00065
Na1 0.00007 0.00029 -0.00028
I1 0.00636 -0.00062 -0.00360
I2 0.00047 0.00047 0.00002
I3 0.00042 -0.00040 0.00003
I4 0.00382 0.00672 -0.00290
I5 -0.00028 -0.00010 0.00003
I6 0.00082 -0.00089 -0.00081
I7 -0.00007 -0.00019 0.00041
I8 0.00848 0.00089 0.00378
I9 0.00072 -0.00368 0.00295
I10 0.00111 -0.00093 -0.00018
I11 0.00008 -0.00100 0.00189
I12 0.00024 -0.00009 -0.00026
I13 0.00183 -0.00359 0.00201
I14 0.00005 -0.00069 -0.00019
I15 -0.00053 -0.00159 -0.00139
I16 0.00102 0.00009 0.00261
I17 0.00029 0.00015 -0.00026
I18 0.00012 0.00025 -0.00013
I19 0.00744 0.00051 0.00342
I20 -0.00025 0.00009 0.00040
I21 0.00690 -0.00267 -0.00538
I22 -0.08327 0.00369 0.00312
I23 0.00092 0.00168 -0.00035
I24 -0.00089 0.00041 0.00089

I22 moved by -0.01500 0.00000 0.00001; energy -279869.439180
Zn1 0.00236 0.00006 0.00168
Zn2 -0.00666 0.01082 0.00956
Zn3 -0.00002 -0.00040 0.00031
Zn4 -0.00004 0.00027 -0.00101
Zn5 -0.00166 0.00128 -0.00031
Zn6 -0.00015 0.00084 0.00025
Cu1 -0.00004 0.00037 -0.00030
Cu2 -0.01274 0.00384 -0.01474
Cu3 0.00012 -0.00009 0.00068
Cu4 -0.02414 -0.00660 0.00637
Cu5 0.00067 0.00091 0.00006
Cu6 0.00005 0.00019 0.00034
Ag1 0.00053 -0.00012 0.00031
Ag2 0.00017 -0.00079 -0.00163
Ag3 -0.00015 0.00045 -0.00004
Ag4 0.00032 0.00064 -0.00057
Ag5 0.00095 0.00099 -0.00132
Na1 -0.00007 0.00013 -0.00024
I1 -0.00695 -0.00039 0.00365
I2 -0.00049 0.00079 0.00054
I3 0.00054 -0.00064 0.00048
I4 -0.00492 -0.00690 0.00293
I5 -0.00093 -0.00081 0.00025
I6 -0.00001 -0.00040 -0.00008
I7 -0.00014 -0.00009 0.00023
I8 -0.00956 -0.00076 -0.00399
I9 -0.00147 0.00273 -0.00306
I10 0.00128 -0.00093 0.00012
I11 -0.00060 -0.00068 -0.00124
I12 -0.00011 0.00087 -0.00021
I13 -0.00005 0.00198 -0.00190
I14 -0.00003 -0.00056 -0.00014
I15 -0.00035 0.00165 0.00027
I16 -0.00024 -0.00070 -0.00184
I17 -0.00006 -0.00025 -0.00026
I18 -0.00002 -0.00003 -0.00022
I19 -0.00809 -0.00038 -0.00314
I20 -0.00049 -0.00007 0.00041
I21 -0.00578 0.00028 0.00668
I22 0.08057 -0.00582 -0.00097
I23 -0.00074 -0.00242 0.00108
I24 -0.00088 0.00074 0.00099

I22 moved by -0.00428 0.01438 -0.00001; energy -279869.439324
Zn1 0.00200 0.00043 -0.00039
Zn2 -0.01150 0.02690 0.02694
Zn3 -0.00047 -0.00034 0.00017
Zn4 0.00019 -0.00042 -0.00100
Zn5 -0.00111 0.00121 0.00046
Zn6 -0.00031 0.00014 0.00075
Cu1 -0.00009 -0.00003 -0.00015
Cu2 -0.00859 0.00201 -0.01013
Cu3 0.00048 -0.00028 0.00100
Cu4 0.00392 0.00134 -0.00036
Cu5 0.00044 0.00023 -0.00005
Cu6 -0.00039 0.00003 0.00012
Ag1 -0.00051 -0.00007 0.00058
Ag2 0.00011 -0.00047 -0.00102
Ag3 -0.00058 0.00052 -0.00039
Ag4 0.00061 0.00031 -0.00127
Ag5 0.00084 0.00066 -0.00101
Na1 0.00000 0.00034 -0.00036
I1 -0.00405 -0.00004 0.00286
I2 -0.00043 0.00084 0.00073
I3 0.00047 -0.00045 0.00028
I4 0.00216 0.00445 -0.00182
I5 -0.00046 -0.00020 0.00007
I6 0.00017 -0.00039 -0.00036
I7 -0.00009 -0.00039 0.00042
I8 -0.00196 -0.00031 -0.00071
I9 -0.00227 0.00482 -0.00421
I10 0.00123 -0.00095 0.00000
I11 0.00003 0.00050 0.00347
I12 -0.00044 0.00229 -0.00010
I13 -0.00101 0.00390 -0.00303
I14 0.00010 -0.00046 -0.00021
I15 -0.00210 0.00824 0.00259
I16 0.00026 -0.00011 0.00163
I17 0.00009 0.00013 -0.00012
I18 -0.00006 0.00021 -0.00016
I19 -0.00199 -0.00016 -0.00093
I20 -0.00046 0.00001 0.00044
I21 -0.00207 -0.00074 0.00351
I22 0.02802 -0.05555 -0.01901
I23 0.00086 0.00118 -0.00024
I24 -0.00101 0.00067 0.00101

I22 moved by 0.00428 -0.01438 0.00001; energy -279869.439338
Zn1 -0.00008 -0.00063 -0.00004
Zn2 0.01020 -0.02382 -0.02667
Zn3 -0.00003 0.00107 -0.00012
Zn4 -0.00031 0.00010 -0.00088
Zn5 -0.00046 0.00118 0.00009
Zn6 -0.00037 0.00230 0.00008
Cu1 -0.00022 0.00105 -0.00029
Cu2 0.00949 -0.00302 0.00999
Cu3 -0.00053 0.00081 0.00024
Cu4 -0.00341 -0.00087 0.00093
Cu5 0.00058 0.00073 -0.00007
Cu6 -0.00011 -0.00021 -0.00027
Ag1 0.00005 -0.00007 0.00027
Ag2 -0.00017 0.00011 -0.00033
Ag3 0.00008 0.00021 0.00048
Ag4 0.00021 0.00195 0.00033
Ag5 0.00077 0.00018 -0.00095
Na1 0.00000 0.00007 -0.00016
I1 0.00339 -0.00093 -0.00271
I2 0.00041 0.00041 -0.00017
I3 0.00049 -0.00059 0.00023
I4 -0.00326 -0.00475 0.00186
I5 -0.00076 -0.00071 0.00021
I6 0.00065 -0.00090 -0.00054
I7 -0.00012 0.00012 0.00021
I8 0.00115 0.00046 0.00059
I9 0.00149 -0.00574 0.00407
I10 0.00117 -0.00091 -0.00007
I11 -0.00056 -0.00218 -0.00282
I12 0.00061 -0.00161 -0.00039
I13 0.00286 -0.00558 0.00322
I14 -0.00007 -0.00079 -0.00012
I15 0.00118 -0.00797 -0.00364
I16 0.00051 -0.00049 -0.00089
I17 0.00015 -0.00024 -0.00040
I18 0.00017 0.00002 -0.00019
I19 0.00109 0.00029 0.00109
I20 -0.00027 0.00000 0.00037
I21 0.00331 -0.00168 -0.00233
I22 -0.02780 0.05408 0.01793
I23 -0.00069 -0.00190 0.00096
I24 -0.00076 0.00047 0.00087

I22 moved by -0.00399 -0.00541 0.01341; energy -279869.439280
Zn1 0.00214 0.00031 -0.00011
Zn2 -0.00740 0.01715 0.01826
Zn3 -0.00026 0.00068 0.00009
Zn4 -0.00013 0.00013 -0.00091
Zn5 -0.00049 0.00170 -0.00061
Zn6 -0.00033 0.00048 0.00010
Cu1 0.00004 0.00028 -0.00026
Cu2 0.01130 -0.00376 0.01312
Cu3 -0.00014 0.00031 0.00108
Cu4 -0.01542 -0.00399 0.00539
Cu5 0.00058 0.00063 -0.00002
Cu6 -0.00076 -0.00039 -0.00018
Ag1 0.00054 -0.00004 0.00026
Ag2 0.00013 -0.00074 -0.00166
Ag3 -0.00067 0.00059 -0.00037
Ag4 0.00048 0.00130 -0.00061
Ag5 0.00095 0.00112 -0.00135
Na1 -0.00005 0.00071 -0.00045
I1 -0.00576 0.00040 0.00346
I2 -0.00045 0.00065 0.00090
I3 0.00051 -0.00062 0.00054
I4 -0.00522 -0.00755 0.00249
I5 -0.00088 -0.00066 0.00043
I6 0.00022 -0.00037 0.00017
I7 -0.00025 -0.00014 0.00035
I8 -0.00096 -0.00027 0.00029
I9 0.00206 -0.00604 0.00411
I10 0.00114 -0.00092 0.00025
I11 0.00113 0.00208 0.00800
I12 0.00003 0.00095 -0.00016
I13 0.00299 -0.00448 0.00269
I14 -0.00001 -0.00067 -0.00022
I15 -0.00052 -0.00014 -0.00040
I16 0.00178 0.00170 0.00553
I17 0.00009 0.00000 0.00014
I18 0.00002 -0.00003 -0.00031
I19 -0.00057 -0.00024 0.00045
I20 -0.00033 -0.00015 0.00051
I21 -0.00523 0.00059 0.00558
I22 0.02157 0.00120 -0.06866
I23 -0.00092 -0.00250 0.00111
I24 -0.00093 0.00072 0.00095

I22 moved by 0.00399 0.00541 -0.01341; energy -279869.439264
Zn1 -0.00022 -0.00051 -0.00034
Zn2 0.00640 -0.01414 -0.01913
Zn3 -0.00025 0.00003 -0.00004
Zn4 0.00001 -0.00045 -0.00098
Zn5 -0.00108 0.00069 0.00116
Zn6 -0.00035 0.00195 0.00072
Cu1 -0.00035 0.00074 -0.00019
Cu2 -0.01101 0.00298 -0.01370
Cu3 0.00008 0.00022 0.00016
Cu4 0.01704 0.00473 -0.00496
Cu5 0.00045 0.00033 -0.00011
Cu6 0.00024 0.00020 0.00004
Ag1 -0.00100 -0.00009 0.00059
Ag2 -0.00019 0.00038 0.00030
Ag3 0.00017 0.00013 0.00045
Ag4 0.00033 0.00096 -0.00032
Ag5 0.00067 -0.00028 -0.00062
Na1 0.00004 -0.00029 -0.00006
I1 0.00519 -0.00142 -0.00336
I2 0.00043 0.00061 -0.00034
I3 0.00045 -0.00043 -0.00003
I4 0.00416 0.00738 -0.00244
I5 -0.00034 -0.00025 -0.00014
I6 0.00060 -0.00092 -0.00107
I7 0.00004 -0.00013 0.00029
I8 0.00021 0.00044 -0.00040
I9 -0.00287 0.00516 -0.00424
I10 0.00126 -0.00094 -0.00031
I11 -0.00169 -0.00386 -0.00752
I12 0.00012 -0.00017 -0.00030
I13 -0.00114 0.00280 -0.00256
I14 0.00004 -0.00058 -0.00011
I15 -0.00037 0.00016 -0.00072
I16 -0.00094 -0.00225 -0.00465
I17 0.00015 -0.00011 -0.00067
I18 0.00008 0.00026 -0.00005
I19 -0.00037 0.00036 -0.00031
I20 -0.00041 0.00017 0.00029
I21 0.00635 -0.00297 -0.00434
I22 -0.02220 -0.00304 0.06946
I23 0.00108 0.00175 -0.00039
I24 -0.00083 0.00043 0.00093

I23 moved by 0.01500 0.00000 -0.00001; energy -279869.439453
Zn1 0.00090 -0.00029 -0.00023
Zn2 -0.00082 0.00115 -0.00062
Zn3 -0.00133 0.00045 0.00046
Zn4 0.00173 0.00520 -0.00225
Zn5 -0.00066 0.00096 -0.00005
Zn6 -0.00054 0.00123 0.00026
Cu1 -0.00057 0.00069 -0.00117
Cu2 0.00038 -0.00044 0.00002
Cu3 -0.00041 0.00023 0.00071
Cu4 0.00033 0.00027 0.00019
Cu5 0.01561 -0.00287 0.01551
Cu6 -0.00015 -0.00065 0.00012
Ag1 -0.00007 -0.00002 0.00064
Ag2 0.00001 0.00045 -0.00074
Ag3 -0.00037 0.00025 0.00044
Ag4 -0.00017 0.00115 -0.00041
Ag5 0.00361 -0.00594 -0.01166
Na1 -0.00021 0.00006 -0.00021
I1 -0.00036 -0.00047 0.00016
I2 0.00005 0.00066 0.00014
I3 0.00067 -0.00072 0.00034
I4 -0.00050 -0.00018 0.00010
I5 -0.00018 0.00004 0.00289
I6 0.00037 -0.00071 -0.00049
I7 0.00005 -0.00040 0.00025
I8 0.00090 -0.00169 0.00220
I9 -0.00038 -0.00041 0.00006
I10 0.00158 -0.00107 0.00102
I11 -0.00020 -0.00085 0.00031
I12 0.00307 0.00006 -0.00184
I13 0.00541 0.00000 0.00045
I14 0.00867 -0.00005 0.00242
I15 -0.00038 0.00004 -0.00055
I16 0.00078 0.00002 0.00031
I17 0.00258 0.00375 -0.00194
I18 0.00003 -0.00225 -0.00129
I19 -0.00031 0.00017 0.00002
I20 0.00365 -0.00027 -0.00144
I21 0.00072 -0.00223 0.00016
I22 0.00056 0.00065 -0.00025
I23 -0.04426 0.00634 -0.00803
I24 0.00023 -0.00229 0.00397

I23 moved by -0.01500 0.00000 0.00001; energy -279869.439447
Zn1 0.00102 0.00009 -0.00020
Zn2 0.00000 0.00114 -0.00066
Zn3 0.00080 0.00027 -0.00039
Zn4 -0.00175 -0.00522 0.00024
Zn5 -0.00091 0.00142 0.00061
Zn6 -0.00012 0.00121 0.00057
Cu1 0.00025 0.00032 0.00074
Cu2 0.00070 -0.00043 0.00007
Cu3 0.00035 0.00030 0.00054
Cu4 0.00030 0.00027 0.00032
Cu5 -0.01529 0.00411 -0.01683
Cu6 -0.00037 0.00047 -0.00028
Ag1 -0.00039 -0.00012 0.00021
Ag2 -0.00006 -0.00080 -0.00061
Ag3 -0.00013 0.00048 -0.00036
Ag4 0.00098 0.00111 -0.00052
Ag5 -0.00188 0.00689 0.00982
Na1 0.00021 0.00035 -0.00031
I1 -0.00031 -0.00050 0.00000
I2 -0.00007 0.00060 0.00042
I3 0.00030 -0.00032 0.00016
I4 -0.00063 -0.00012 -0.00004
I5 -0.00103 -0.00095 -0.00259
I6 0.00045 -0.00058 -0.00040
I7 -0.00026 0.00012 0.00039
I8 -0.00171 0.00188 -0.00234
I9 -0.00037 -0.00057 -0.00014
I10 0.00081 -0.00079 -0.00111
I11 -0.00033 -0.00086 0.00030
I12 -0.00286 0.00071 0.00130
I13 -0.00344 -0.00154 -0.00034
I14 -0.00887 -0.00123 -0.00281
I15 -0.00051 0.00002 -0.00056
I16 0.00000 -0.00062 0.00048
I17 -0.00236 -0.00390 0.00143
I18 0.00006 0.00249 0.00094
I19 -0.00057 -0.00005 0.00013
I20 -0.00443 0.00029 0.00229
I21 0.00053 -0.00019 0.00100
I22 -0.00111 -0.00146 0.00064
I23 0.04500 -0.00772 0.01000
I24 -0.00201 0.00343 -0.00208

I23 moved by -0.00428 0.01438 -0.00001; energy -279869.439107
Zn1 0.00194 0.00041 0.00105
Zn2 -0.00137 0.00058 -0.00075
Zn3 0.00053 -0.00015 0.00022
Zn4 0.00313 0.04264 -0.01538
Zn5 -0.00058 0.00072 -0.00003
Zn6 -0.00039 0.00133 0.00073
Cu1 0.00014 0.00042 0.00022
Cu2 0.00023 -0.00062 0.00041
Cu3 0.00064 0.00024 0.00023
Cu4 -0.00006 0.00025 0.00029
Cu5 -0.00516 0.00250 -0.00584
Cu6 -0.00029 -0.00079 0.00012
Ag1 -0.00076 -0.00016 -0.00032
Ag2 0.00028 -0.00129 -0.00115
Ag3 -0.00046 0.00101 0.00040
Ag4 0.00103 0.00127 -0.00052
Ag5 -0.00524 0.00854 0.01569
Na1 -0.00005 0.00010 -0.00025
I1 -0.00045 -0.00060 -0.00002
I2 -0.00007 0.00046 0.00002
I3 0.00028 -0.00015 0.00005
I4 -0.00034 0.00006 0.00023
I5 -0.00094 -0.00026 0.00137
I6 0.00053 -0.00053 -0.00053
I7 -0.00046 0.00058 0.00002
I8 -0.00394 0.00582 -0.00567
I9 -0.00048 -0.00045 -0.00002
I10 0.00047 0.00006 0.00118
I11 -0.00025 -0.00097 0.00018
I12 -0.00162 0.00039 0.00072
I13 -0.00016 -0.00104 -0.00009
I14 -0.00233 -0.00092 -0.00136
I15 -0.00042 0.00026 -0.00058
I16 0.00114 0.00025 0.00031
I17 0.00247 0.00412 -0.00228
I18 -0.00192 0.00956 0.00326
I19 -0.00045 0.00026 -0.00004
I20 -0.00307 0.00025 0.00214
I21 0.00011 0.00613 0.00199
I22 0.00148 0.00143 -0.00052
I23 0.01997 -0.08749 0.00807
I24 -0.00312 0.00577 -0.00358

I23 moved by 0.00428 -0.01438 0.00001; energy -279869.439106
Zn1 0.00000 -0.00060 -0.00146
Zn2 0.00054 0.00172 -0.00053
Zn3 -0.00104 0.00088 -0.00017
Zn4 -0.00356 -0.04603 0.01477
Zn5 -0.00100 0.00166 0.00060
Zn6 -0.00028 0.00111 0.00009
Cu1 -0.00046 0.00060 -0.00067
Cu2 0.00084 -0.00025 -0.00031
Cu3 -0.00071 0.00028 0.00102
Cu4 0.00069 0.00029 0.00022
Cu5 0.00596 -0.00161 0.00544
Cu6 -0.00022 0.00060 -0.00028
Ag1 0.00031 0.00002 0.00117
Ag2 -0.00032 0.00094 -0.00021
Ag3 -0.00005 -0.00029 -0.00031
Ag4 -0.00022 0.00098 -0.00041
Ag5 0.00656 -0.00740 -0.01678
Na1 0.00005 0.00032 -0.00026
I1 -0.00022 -0.00037 0.00018
I2 0.00005 0.00080 0.00054
I3 0.00068 -0.00090 0.00045
I4 -0.00080 -0.00036 -0.00018
I5 -0.00028 -0.00062 -0.00103
I6 0.00029 -0.00077 -0.00037
I7 0.00024 -0.00084 0.00061
I8 0.00306 -0.00554 0.00543
I9 -0.00027 -0.00053 -0.00007
I10 0.00191 -0.00193 -0.00127
I11 -0.00028 -0.00074 0.00043
I12 0.00177 0.00040 -0.00120
I13 0.00193 -0.00052 0.00016
I14 0.00238 -0.00034 0.00105
I15 -0.00047 -0.00020 -0.00053
I16 -0.00035 -0.00085 0.00048
I17 -0.00226 -0.00427 0.00178
I18 0.00207 -0.00959 -0.00372
I19 -0.00042 -0.00015 0.00020
I20 0.00230 -0.00024 -0.00131
I21 0.00112 -0.00837 -0.00080
I22 -0.00198 -0.00222 0.00090
I23 -0.01895 0.08962 -0.00921
I24 0.00138 -0.00470 0.00556

I23 moved by -0.00399 -0.00541 0.01341; energy -279869.439237
Zn1 -0.00004 -0.00058 -0.00150
Zn2 -0.00004 0.00143 -0.00047
Zn3 -0.00034 0.00060 0.00077
Zn4 -0.00241 -0.03427 0.01244
Zn5 -0.00027 0.00065 -0.00014
Zn6 0.00077 0.00156 -0.00040
Cu1 0.00006 0.00074 -0.00055
Cu2 0.00092 -0.00024 -0.00026
Cu3 0.00019 0.00012 0.00072
Cu4 0.00059 0.00030 0.00024
Cu5 0.00993 -0.00206 0.00876
Cu6 -0.00025 0.00067 -0.00039
Ag1 -0.00041 -0.00062 0.00059
Ag2 -0.00011 0.00088 -0.00061
Ag3 0.00002 0.00036 -0.00059
Ag4 -0.00020 0.00108 -0.00041
Ag5 -0.00646 0.01283 0.01699
Na1 -0.00011 0.00017 -0.00035
I1 -0.00027 -0.00040 0.00017
I2 0.00007 0.00080 0.00060
I3 0.00038 -0.00069 0.00061
I4 -0.00048 -0.00016 0.00047
I5 0.00025 0.00223 0.00809
I6 0.00015 -0.00076 -0.00020
I7 0.00013 -0.00070 0.00092
I8 0.00308 -0.00428 0.00453
I9 -0.00050 -0.00051 -0.00003
I10 0.00144 0.00034 0.00354
I11 -0.00030 -0.00094 0.00048
I12 -0.00243 0.00080 0.00162
I13 0.00128 -0.00071 -0.00010
I14 0.00111 -0.00094 0.00053
I15 -0.00047 -0.00012 -0.00060
I16 -0.00015 -0.00083 0.00064
I17 -0.00276 -0.00514 0.00154
I18 -0.00015 0.00010 -0.00017
I19 -0.00049 -0.00005 0.00013
I20 -0.00382 0.00072 0.00214
I21 0.00025 -0.00189 0.00091
I22 -0.00185 -0.00222 0.00089
I23 0.00179 0.03638 -0.06712
I24 0.00188 -0.00467 0.00558

I23 moved by 0.00399 0.00541 -0.01341; energy -279869.439229
Zn1 0.00198 0.00039 0.00109
Zn2 -0.00075 0.00086 -0.00082
Zn3 -0.00017 0.00014 -0.00072
Zn4 0.00238 0.03238 -0.01411
Zn5 -0.00130 0.00173 0.00070
Zn6 -0.00146 0.00087 0.00123
Cu1 -0.00038 0.00028 0.00010
Cu2 0.00015 -0.00063 0.00036
Cu3 -0.00025 0.00041 0.00052
Cu4 0.00003 0.00024 0.00027
Cu5 -0.00961 0.00311 -0.00937
Cu6 -0.00026 -0.00085 0.00024
Ag1 -0.00006 0.00049 0.00025
Ag2 0.00006 -0.00122 -0.00073
Ag3 -0.00053 0.00036 0.00067
Ag4 0.00100 0.00117 -0.00051
Ag5 0.00781 -0.01131 -0.01836
Na1 0.00011 0.00025 -0.00016
I1 -0.00041 -0.00058 -0.00001
I2 -0.00008 0.00045 -0.00004
I3 0.00059 -0.00035 -0.00011
I4 -0.00065 -0.00014 -0.00040
I5 -0.00148 -0.00321 -0.00794
I6 0.00067 -0.00053 -0.00070
I7 -0.00035 0.00043 -0.00029
I8 -0.00397 0.00455 -0.00472
I9 -0.00026 -0.00048 -0.00006
I10 0.00098 -0.00219 -0.00353
I11 -0.00023 -0.00076 0.00013
I12 0.00266 -0.00003 -0.00214
I13 0.00049 -0.00087 0.00017
I14 -0.00104 -0.00031 -0.00084
I15 -0.00042 0.00017 -0.00051
I16 0.00093 0.00023 0.00015
I17 0.00293 0.00495 -0.00205
I18 0.00023 0.00018 -0.00015
I19 -0.00039 0.00017 0.00003
I20 0.00302 -0.00070 -0.00131
I21 0.00098 -0.00059 0.00025
I22 0.00134 0.00145 -0.00050
I23 -0.00073 -0.03620 0.06751
I24 -0.00357 0.00570 -0.00358

I24 moved by 0.01500 0.00000 -0.00001; energy -279869.439246
Zn1 0.00098 -0.00083 -0.00104
Zn2 -0.00079 0.00177 -0.00079
Zn3 -0.00156 0.00036 0.00007
Zn4 0.01463 -0.00085 0.02178
Zn5 -0.00072 0.00181 0.00023
Zn6 -0.00036 0.00155 0.00084
Cu1 -0.00010 0.00057 -0.00049
Cu2 0.00053 -0.00015 0.00027
Cu3 0.00025 0.00030 0.00082
Cu4 0.00041 0.00014 0.00012
Cu5 0.00011 0.00052 -0.00033
Cu6 -0.00059 -0.00092 -0.00015
Ag1 -0.00045 -0.00010 0.00019
Ag2 -0.00127 -0.00123 0.00020
Ag3 -0.00123 0.00071 0.00097
Ag4 0.02766 0.00716 -0.01174
Ag5 0.00069 0.00085 -0.00072
Na1 0.00002 -0.00002 -0.00041
I1 -0.00019 -0.00015 0.00116
I2 0.00713 0.00079 0.00424
I3 0.00116 -0.00200 0.00175
I4 -0.00022 -0.00038 0.00002
I5 -0.00053 -0.00057 0.00022
I6 0.00286 0.00115 -0.00152
I7 -0.00008 0.00014 0.00054
I8 0.00000 -0.00006 0.00029
I9 -0.00053 -0.00054 0.00003
I10 0.00126 -0.00209 -0.00065
I11 0.00286 -0.00190 -0.00261
I12 -0.00005 0.00035 -0.00027
I13 0.00451 0.00209 -0.00164
I14 0.00014 -0.00068 -0.00013
I15 0.00289 -0.00114 -0.00330
I16 0.00060 -0.00012 0.00048
I17 0.00959 0.00163 0.00295
I18 0.00037 0.00018 0.00154
I19 -0.00014 0.00069 0.00004
I20 -0.00024 -0.00011 0.00040
I21 0.00077 -0.00252 -0.00020
I22 -0.00028 -0.00054 0.00009
I23 0.00122 -0.00235 0.00292
I24 -0.07129 -0.00353 -0.01614

I24 moved by -0.01500 0.00000 0.00001; energy -279869.439282
Zn1 0.00094 0.00063 0.00062
Zn2 -0.00002 0.00052 -0.00049
Zn3 0.00107 0.00038 -0.00003
Zn4 -0.01498 0.00060 -0.02467
Zn5 -0.00084 0.00058 0.00032
Zn6 -0.00032 0.00089 -0.00001
Cu1 -0.00022 0.00045 0.00004
Cu2 0.00054 -0.00073 -0.00019
Cu3 -0.00031 0.00023 0.00042
Cu4 0.00023 0.00040 0.00039
Cu5 0.00092 0.00045 0.00021
Cu6 0.00008 0.00074 0.00000
Ag1 -0.00001 -0.00004 0.00065
Ag2 0.00119 0.00101 -0.00159
Ag3 0.00073 0.00001 -0.00088
Ag4 -0.02474 -0.00438 0.01000
Ag5 0.00092 -0.00001 -0.00124
Na1 -0.00002 0.00044 -0.00010
I1 -0.00049 -0.00082 -0.00098
I2 -0.00696 0.00045 -0.00357
I3 -0.00020 0.00096 -0.00123
I4 -0.00091 0.00008 0.00005
I5 -0.00068 -0.00035 0.00007
I6 -0.00203 -0.00245 0.00062
I7 -0.00013 -0.00042 0.00010
I8 -0.00082 0.00022 -0.00043
I9 -0.00023 -0.00045 -0.00010
I10 0.00114 0.00021 0.00058
I11 -0.00347 0.00022 0.00334
I12 0.00020 0.00043 -0.00020
I13 -0.00269 -0.00363 0.00169
I14 -0.00011 -0.00056 -0.00020
I15 -0.00371 0.00118 0.00210
I16 0.00019 -0.00048 0.00031
I17 -0.00959 -0.00179 -0.00355
I18 -0.00026 0.00006 -0.00186
I19 -0.00074 -0.00058 0.00012
I20 -0.00050 0.00013 0.00041
I21 0.00046 0.00012 0.00136
I22 -0.00027 -0.00028 0.00031
I23 -0.00102 0.00167 -0.00222
I24 0.06767 0.00392 0.01981

I24 moved by -0.00428 0.01438 -0.00001; energy -279869.439388
Zn1 0.00122 -0.00006 0.00011
Zn2 0.00055 0.00119 -0.00101
Zn3 -0.00113 0.00016 -0.00007
Zn4 -0.00418 0.00176 -0.00838
Zn5 -0.00066 0.00015 -0.00069
Zn6 -0.00062 0.00152 0.00109
Cu1 -0.00013 0.00044 0.00003
Cu2 0.00049 -0.00055 0.00008
Cu3 -0.00003 0.00032 0.00052
Cu4 0.00027 0.00029 0.00034
Cu5 0.00130 0.00045 0.00075
Cu6 -0.00036 0.00005 -0.00044
Ag1 -0.00035 0.00003 0.00036
Ag2 -0.00253 0.02664 -0.00753
Ag3 -0.00002 0.00029 -0.00024
Ag4 -0.00213 -0.00111 0.00087
Ag5 0.00112 -0.00066 -0.00118
Na1 -0.00001 0.00000 -0.00048
I1 -0.00040 -0.00045 0.00000
I2 -0.00143 0.00035 -0.00079
I3 -0.00026 0.00292 -0.00133
I4 -0.00071 0.00015 0.00006
I5 -0.00052 -0.00054 -0.00012
I6 0.00402 0.00272 -0.00212
I7 -0.00017 0.00006 0.00026
I8 -0.00079 0.00043 -0.00062
I9 -0.00049 -0.00044 0.00010
I10 -0.00061 0.00499 0.00369
I11 -0.00136 -0.00068 0.00141
I12 0.00003 0.00043 -0.00029
I13 0.00262 0.00153 -0.00117
I14 0.00008 -0.00056 -0.00035
I15 -0.00160 0.00052 0.00096
I16 0.00019 -0.00036 0.00043
I17 -0.00137 -0.00098 -0.00091
I18 0.00000 0.00053 0.00177
I19 -0.00032 0.00035 0.00000
I20 -0.00027 0.00007 0.00051
I21 -0.00140 0.00468 0.00367
I22 -0.00044 -0.00032 0.00036
I23 -0.00299 0.00468 -0.00503
I24 0.01542 -0.05100 0.01537

I24 moved by 0.00428 -0.01438 0.00001; energy -279869.439353
Zn1 0.00070 -0.00015 -0.00053
Zn2 -0.00137 0.00110 -0.00028
Zn3 0.00062 0.00057 0.00012
Zn4 0.00414 -0.00223 0.00659
Zn5 -0.00089 0.00222 0.00123
Zn6 -0.00006 0.00092 -0.00025
Cu1 -0.00018 0.00058 -0.00048
Cu2 0.00058 -0.00032 0.00001
Cu3 -0.00003 0.00021 0.00072
Cu4 0.00037 0.00025 0.00016
Cu5 -0.00027 0.00052 -0.00087
Cu6 -0.00015 -0.00024 0.00028
Ag1 -0.00012 -0.00016 0.00048
Ag2 0.00255 -0.02923 0.00682
Ag3 -0.00048 0.00044 0.00033
Ag4 0.00279 0.00336 -0.00174
Ag5 0.00049 0.00150 -0.00079
Na1 0.00001 0.00041 -0.00004
I1 -0.00028 -0.00053 0.00017
I2 0.00140 0.00091 0.00135
I3 0.00125 -0.00400 0.00189
I4 -0.00042 -0.00046 0.00002
I5 -0.00069 -0.00037 0.00040
I6 -0.00326 -0.00407 0.00124
I7 -0.00004 -0.00033 0.00038
I8 -0.00003 -0.00027 0.00049
I9 -0.00027 -0.00055 -0.00017
I10 0.00294 -0.00663 -0.00361
I11 0.00082 -0.00103 -0.00079
I12 0.00012 0.00035 -0.00018
I13 -0.00083 -0.00311 0.00125
I14 -0.00006 -0.00068 0.00002
I15 0.00070 -0.00046 -0.00208
I16 0.00061 -0.00024 0.00036
I17 0.00164 0.00086 0.00040
I18 0.00010 -0.00029 -0.00210
I19 -0.00056 -0.00023 0.00016
I20 -0.00046 -0.00005 0.00030
I21 0.00269 -0.00726 -0.00261
I22 -0.00012 -0.00051 0.00003
I23 0.00314 -0.00531 0.00564
I24 -0.01712 0.05449 -0.01431

I24 moved by -0.00399 -0.00541 0.01341; energy -279869.439289
Zn1 0.00068 -0.00058 -0.00082
Zn2 -0.00072 0.00053 -0.00015
Zn3 0.00074 0.00039 0.00013
Zn4 0.01727 -0.00283 0.03101
Zn5 -0.00048 0.00259 0.00000
Zn6 0.00011 0.00093 -0.00080
Cu1 -0.00004 0.00045 -0.00077
Cu2 0.00068 -0.00075 -0.00038
Cu3 0.00035 0.00027 0.00006
Cu4 0.00046 0.00015 0.00008
Cu5 -0.00016 0.00046 -0.00082
Cu6 -0.00007 -0.00004 0.00042
Ag1 -0.00067 0.00011 -0.00019
Ag2 0.00243 -0.01308 0.00137
Ag3 -0.00034 0.00018 0.00030
Ag4 -0.01832 -0.00201 0.00533
Ag5 0.00059 0.00100 -0.00056
Na1 -0.00009 0.00030 -0.00012
I1 -0.00009 0.00003 0.00211
I2 0.00023 0.00073 0.00089
I3 0.00161 -0.00366 0.00240
I4 -0.00045 -0.00054 0.00050
I5 -0.00076 -0.00047 0.00049
I6 -0.00377 -0.00410 0.00108
I7 -0.00002 0.00001 0.00096
I8 -0.00028 -0.00022 0.00067
I9 -0.00057 -0.00059 0.00011
I10 0.00124 -0.00100 -0.00034
I11 -0.00322 0.00026 0.00336
I12 0.00009 0.00036 -0.00004
I13 -0.00211 -0.00402 0.00155
I14 -0.00007 -0.00061 0.00003
I15 -0.00280 0.00126 0.00144
I16 0.00040 -0.00021 0.00021
I17 0.00033 -0.00006 -0.00024
I18 0.00159 0.00193 0.00577
I19 -0.00066 -0.00037 0.00028
I20 -0.00038 0.00002 0.00031
I21 0.00105 -0.00264 0.00022
I22 -0.00026 -0.00035 0.00020
I23 0.00350 -0.00487 0.00534
I24 0.00300 0.03105 -0.06134

I24 moved by 0.00399 0.00541 -0.01341; energy -279869.439258
Zn1 0.00123 0.00039 0.00041
Zn2 -0.00008 0.00176 -0.00113
Zn3 -0.00124 0.00034 -0.00008
Zn4 -0.01852 0.00246 -0.03409
Zn5 -0.00108 -0.00019 0.00056
Zn6 -0.00079 0.00151 0.00162
Cu1 -0.00028 0.00057 0.00032
Cu2 0.00039 -0.00013 0.00046
Cu3 -0.00041 0.00026 0.00118
Cu4 0.00018 0.00039 0.00043
Cu5 0.00120 0.00051 0.00071
Cu6 -0.00044 -0.00015 -0.00057
Ag1 0.00021 -0.00025 0.00104
Ag2 -0.00236 0.01211 -0.00276
Ag3 -0.00016 0.00055 -0.00020
Ag4 0.01996 0.00434 -0.00628
Ag5 0.00102 -0.00016 -0.00140
Na1 0.00009 0.00011 -0.00039
I1 -0.00057 -0.00098 -0.00187
I2 -0.00028 0.00053 -0.00038
I3 -0.00061 0.00257 -0.00185
I4 -0.00068 0.00023 -0.00043
I5 -0.00046 -0.00044 -0.00020
I6 0.00451 0.00275 -0.00197
I7 -0.00019 -0.00028 -0.00033
I8 -0.00055 0.00038 -0.00081
I9 -0.00019 -0.00040 -0.00019
I10 0.00116 -0.00090 0.00025
I11 0.00258 -0.00192 -0.00265
I12 0.00006 0.00042 -0.00042
I13 0.00394 0.00252 -0.00150
I14 0.00010 -0.00064 -0.00035
I15 0.00195 -0.00122 -0.00260
I16 0.00040 -0.00038 0.00057
I17 -0.00002 -0.00003 -0.00027
I18 -0.00151 -0.00175 -0.00623
I19 -0.00023 0.00049 -0.00012
I20 -0.00036 -0.00001 0.00050
I21 0.00018 0.00025 0.00096
I22 -0.00030 -0.00048 0.00021
I23 -0.00339 0.00429 -0.00474
I24 -0.00447 -0.02940 0.06456
```

The force constants are Φ(iα, jβ) = −ΔF(jβ)/Δu(iα), with the forces at rest taken off. In the first cell the force on Zn1 changes by -0.07490 eV/Å along its shift, so its spring that way is 0.07490/0.015 = 4.994 eV/Å² from this one sense. The two senses are averaged, and symmetry supplies the other atoms.

An exact Φ is symmetric, and each row sums to zero over the atoms, since moving the whole crystal costs nothing. The raw one is asymmetric by 0.00017 eV/Å² in root mean square and 0.0019 at most, and its sums miss zero by up to 9.7e-05. Both faults were taken out. That repair, weighted by the masses and applied to a mode's eigenvector, measures the mode's noise, which is taken as no less than the root-mean-square asymmetry divided by the mode's mean mass, weighted by the squared displacements. For the lowest mode its size is 3.47e-06 eV/Å²/amu, which is worth 521.47 × √3.47e-06 = 1.0 cm⁻¹. A mode whose frequency is under its own noise can't be told from zero.

Each site's own block of Φ gives the springs that hold it when all other atoms stand still, and the frequencies at which it would rattle alone:

| Site | Atoms | Principal springs (eV/Å²) | Lone frequencies (cm⁻¹) |
| --- | --- | --- | --- |
| Zn1 | 1 | 4.82 5.12 5.93 | 142 146 157 |
| Zn2 | 1 | 4.84 5.14 5.92 | 142 146 157 |
| Zn3 | 1 | 4.83 5.08 5.82 | 142 145 156 |
| Zn4 | 1 | 4.95 5.31 5.69 | 143 149 154 |
| Zn5 | 1 | 4.90 5.21 5.85 | 143 147 156 |
| Zn6 | 1 | 4.65 4.97 5.59 | 139 144 152 |
| Cu1 | 1 | 2.57 2.69 2.92 | 105 107 112 |
| Cu2 | 1 | 2.42 2.93 3.00 | 102 112 113 |
| Cu3 | 1 | 2.76 2.95 3.12 | 109 112 116 |
| Cu4 | 1 | 2.49 2.89 2.91 | 103 111 112 |
| Cu5 | 1 | 2.75 2.90 3.00 | 108 111 113 |
| Cu6 | 1 | 2.27 3.02 3.05 | 99 114 114 |
| Ag1 | 1 | 2.41 2.86 3.15 | 78 85 89 |
| Ag2 | 1 | 2.26 2.50 2.68 | 75 79 82 |
| Ag3 | 1 | 2.24 2.39 2.71 | 75 78 83 |
| Ag4 | 1 | 1.80 2.63 3.59 | 67 81 95 |
| Ag5 | 1 | 2.13 2.67 3.21 | 73 82 90 |
| Na1 | 1 | 2.12 2.13 2.64 | 158 159 177 |
| I1 | 1 | 2.81 5.23 6.27 | 78 106 116 |
| I2 | 1 | 2.90 4.34 6.38 | 79 96 117 |
| I3 | 1 | 2.73 4.80 6.01 | 76 101 113 |
| I4 | 1 | 2.79 5.23 6.42 | 77 106 117 |
| I5 | 1 | 2.94 5.08 6.27 | 79 104 116 |
| I6 | 1 | 2.55 4.58 5.99 | 74 99 113 |
| I7 | 1 | 2.39 3.96 6.22 | 72 92 115 |
| I8 | 1 | 2.96 5.53 6.44 | 80 109 117 |
| I9 | 1 | 2.98 5.31 6.76 | 80 107 120 |
| I10 | 1 | 2.48 3.64 6.38 | 73 88 117 |
| I11 | 1 | 2.80 4.84 6.34 | 77 102 117 |
| I12 | 1 | 2.63 5.34 6.48 | 75 107 118 |
| I13 | 1 | 2.58 3.81 6.11 | 74 90 114 |
| I14 | 1 | 2.88 5.28 6.41 | 79 106 117 |
| I15 | 1 | 3.02 5.14 6.56 | 80 105 119 |
| I16 | 1 | 2.50 4.09 6.25 | 73 94 116 |
| I17 | 1 | 2.81 4.73 6.44 | 78 101 117 |
| I18 | 1 | 3.05 5.07 6.53 | 81 104 118 |
| I19 | 1 | 2.81 5.14 6.28 | 78 105 116 |
| I20 | 1 | 2.69 4.20 6.09 | 76 95 114 |
| I21 | 1 | 2.56 4.50 6.05 | 74 98 114 |
| I22 | 1 | 3.08 5.40 6.32 | 81 108 116 |
| I23 | 1 | 2.77 4.95 6.30 | 77 103 116 |
| I24 | 1 | 2.96 4.24 5.96 | 80 95 113 |

#### The modes

Dividing Φ by the square roots of the two masses gives the dynamical matrix, whose eigenvalues are the squared frequencies. Three are the crystal's rigid translations, which leaves 123 optical modes. The matrix was first split by the point group's representations, so that each mode has a label however close two frequencies lie. By symmetry the optical modes are 123A, allowed in both Raman and infrared spectra.

For the highest mode the eigenvalue is 0.1329 eV/Å²/amu, and 521.47 × √0.1329 = 190.1 cm⁻¹. These are transverse frequencies, without the field of a long polar wave. The number of atoms that take part is the inverse of the sum of the squares of their shares of the kinetic energy.

| Mode | cm⁻¹ | THz | Symmetry | Allowed in | Atoms taking part | Kinetic energy and motion |
| --- | --- | --- | --- | --- | --- | --- |
| 1 | 23.7 | 0.71 | A | Raman and infrared | 15.0 | I 58%, Ag 32% |
| 2 | 24.3 | 0.73 | A | Raman and infrared | 10.8 | I 52%, Ag 41% |
| 3 | 25.5 | 0.76 | A | Raman and infrared | 12.2 | I 51%, Ag 44% |
| 4 | 26.4 | 0.79 | A | Raman and infrared | 10.1 | I 52%, Ag 41% |
| 5 | 27.3 | 0.82 | A | Raman and infrared | 25.3 | I 58%, Ag 27% |
| 6 | 28.1 | 0.84 | A | Raman and infrared | 22.8 | I 55%, Ag 32% |
| 7 | 28.6 | 0.86 | A | Raman and infrared | 15.8 | I 58%, Ag 31% |
| 8 | 29.3 | 0.88 | A | Raman and infrared | 18.0 | I 55%, Ag 35% |
| 9 | 29.5 | 0.89 | A | Raman and infrared | 15.9 | I 53%, Ag 37% |
| 10 | 29.9 | 0.90 | A | Raman and infrared | 16.5 | I 55%, Ag 37% |
| 11 | 31.0 | 0.93 | A | Raman and infrared | 22.2 | I 57%, Ag 31% |
| 12 | 31.7 | 0.95 | A | Raman and infrared | 22.3 | I 60%, Ag 21% |
| 13 | 32.6 | 0.98 | A | Raman and infrared | 19.8 | I 62%, Ag 25% |
| 14 | 33.4 | 1.00 | A | Raman and infrared | 19.0 | I 55%, Ag 33% |
| 15 | 34.9 | 1.05 | A | Raman and infrared | 18.6 | I 51%, Ag 35% |
| 16 | 35.6 | 1.07 | A | Raman and infrared | 29.4 | I 62%, Ag 17% |
| 17 | 37.3 | 1.12 | A | Raman and infrared | 23.0 | I 57%, Ag 28% |
| 18 | 38.3 | 1.15 | A | Raman and infrared | 22.7 | I 63%, Ag 16% |
| 19 | 38.6 | 1.16 | A | Raman and infrared | 27.9 | I 66% |
| 20 | 39.0 | 1.17 | A | Raman and infrared | 23.7 | I 60%, Ag 16% |
| 21 | 39.5 | 1.19 | A | Raman and infrared | 21.3 | I 63%, Cu 16% |
| 22 | 40.7 | 1.22 | A | Raman and infrared | 24.7 | I 61%, Cu 20% |
| 23 | 41.6 | 1.25 | A | Raman and infrared | 25.3 | I 61%, Cu 18% |
| 24 | 43.1 | 1.29 | A | Raman and infrared | 21.3 | I 65%, Cu 16% |
| 25 | 43.2 | 1.29 | A | Raman and infrared | 26.2 | I 62%, Cu 21% |
| 26 | 45.4 | 1.36 | A | Raman and infrared | 23.7 | I 68%, Cu 19% |
| 27 | 45.9 | 1.37 | A | Raman and infrared | 22.2 | I 66% |
| 28 | 48.2 | 1.44 | A | Raman and infrared | 25.8 | I 63%, Cu 20% |
| 29 | 48.5 | 1.45 | A | Raman and infrared | 18.6 | I 59%, Cu 23% |
| 30 | 49.3 | 1.48 | A | Raman and infrared | 29.2 | I 68% |
| 31 | 49.5 | 1.48 | A | Raman and infrared | 26.1 | I 63%, Cu 16% |
| 32 | 50.5 | 1.51 | A | Raman and infrared | 28.6 | I 59%, Cu 21% |
| 33 | 51.6 | 1.55 | A | Raman and infrared | 28.6 | I 64%, Cu 16% |
| 34 | 52.0 | 1.56 | A | Raman and infrared | 25.8 | I 66%, Cu 19% |
| 35 | 53.3 | 1.60 | A | Raman and infrared | 26.9 | I 62%, Zn 17% |
| 36 | 53.8 | 1.61 | A | Raman and infrared | 27.9 | I 64%, Zn 17% |
| 37 | 54.5 | 1.63 | A | Raman and infrared | 25.9 | I 60%, Cu 21% |
| 38 | 55.7 | 1.67 | A | Raman and infrared | 19.1 | I 70% |
| 39 | 55.7 | 1.67 | A | Raman and infrared | 17.4 | I 68%, Cu 15% |
| 40 | 56.7 | 1.70 | A | Raman and infrared | 23.9 | I 69%, Zn 15% |
| 41 | 58.3 | 1.75 | A | Raman and infrared | 21.5 | I 65%, Zn 16% |
| 42 | 58.7 | 1.76 | A | Raman and infrared | 21.6 | I 63%, Zn 17% |
| 43 | 59.4 | 1.78 | A | Raman and infrared | 20.7 | I 66%, Zn 18% |
| 44 | 59.7 | 1.79 | A | Raman and infrared | 22.6 | I 63%, Zn 21% |
| 45 | 61.5 | 1.84 | A | Raman and infrared | 17.1 | I 66%, Zn 17% |
| 46 | 61.8 | 1.85 | A | Raman and infrared | 23.1 | I 70%, Zn 20% |
| 47 | 62.3 | 1.87 | A | Raman and infrared | 21.4 | I 70%, Zn 17% |
| 48 | 63.9 | 1.92 | A | Raman and infrared | 30.5 | I 59%, Cu 22%, Zn 16% |
| 49 | 64.7 | 1.94 | A | Raman and infrared | 21.5 | I 62%, Zn 18% |
| 50 | 69.9 | 2.10 | A | Raman and infrared | 19.4 | I 66%, Cu 20% |
| 51 | 70.3 | 2.11 | A | Raman and infrared | 18.8 | I 68%, Cu 18% |
| 52 | 79.8 | 2.39 | A | Raman and infrared | 5.8 | I 93% |
| 53 | 87.0 | 2.61 | A | Raman and infrared | 23.1 | I 98% |
| 54 | 90.5 | 2.71 | A | Raman and infrared | 22.8 | I 86% |
| 55 | 92.9 | 2.78 | A | Raman and infrared | 18.5 | I 86% |
| 56 | 96.9 | 2.91 | A | Raman and infrared | 15.3 | I 83% |
| 57 | 98.0 | 2.94 | A | Raman and infrared | 14.5 | I 82% |
| 58 | 99.6 | 2.99 | A | Raman and infrared | 18.9 | I 82% |
| 59 | 100.9 | 3.02 | A | Raman and infrared | 21.9 | I 71%, Ag 18% |
| 60 | 101.5 | 3.04 | A | Raman and infrared | 20.0 | I 73%, Ag 16% |
| 61 | 102.4 | 3.07 | A | Raman and infrared | 25.9 | I 66%, Ag 24% |
| 62 | 104.4 | 3.13 | A | Raman and infrared | 21.7 | I 66%, Ag 22% |
| 63 | 105.4 | 3.16 | A | Raman and infrared | 7.4 | I 63%, Ag 32% |
| 64 | 106.6 | 3.20 | A | Raman and infrared | 16.6 | I 66%, Ag 26% |
| 65 | 107.2 | 3.21 | A | Raman and infrared | 17.4 | I 58%, Ag 34% |
| 66 | 108.3 | 3.25 | A | Raman and infrared | 12.4 | I 66%, Ag 28% |
| 67 | 110.0 | 3.30 | A | Raman and infrared | 16.5 | I 70%, Ag 23% |
| 68 | 111.2 | 3.33 | A | Raman and infrared | 18.5 | I 67%, Ag 26% |
| 69 | 111.8 | 3.35 | A | Raman and infrared | 13.4 | I 62%, Ag 27% |
| 70 | 113.5 | 3.40 | A | Raman and infrared | 18.2 | I 65%, Ag 26% |
| 71 | 114.0 | 3.42 | A | Raman and infrared | 21.9 | I 63%, Ag 22% |
| 72 | 116.2 | 3.48 | A | Raman and infrared | 16.6 | I 63%, Ag 31% |
| 73 | 117.5 | 3.52 | A | Raman and infrared | 17.0 | I 64%, Ag 27% |
| 74 | 118.3 | 3.55 | A | Raman and infrared | 21.4 | I 65%, Ag 18%, Cu 16% |
| 75 | 118.7 | 3.56 | A | Raman and infrared | 17.4 | I 61%, Ag 29% |
| 76 | 119.7 | 3.59 | A | Raman and infrared | 14.9 | I 72%, Ag 17% |
| 77 | 120.6 | 3.62 | A | Raman and infrared | 19.0 | I 62%, Ag 24% |
| 78 | 122.1 | 3.66 | A | Raman and infrared | 22.7 | I 71%, Cu 15% |
| 79 | 124.4 | 3.73 | A | Raman and infrared | 18.0 | I 61%, Cu 29% |
| 80 | 125.1 | 3.75 | A | Raman and infrared | 23.1 | I 58%, Cu 20%, Ag 20% |
| 81 | 126.1 | 3.78 | A | Raman and infrared | 12.9 | I 56%, Cu 29%; stretches Cu–I |
| 82 | 126.7 | 3.80 | A | Raman and infrared | 15.0 | I 59%, Cu 21%, Ag 18% |
| 83 | 128.1 | 3.84 | A | Raman and infrared | 18.6 | I 69%, Cu 21% |
| 84 | 129.1 | 3.87 | A | Raman and infrared | 13.7 | I 62%, Cu 21%, Ag 16% |
| 85 | 129.9 | 3.89 | A | Raman and infrared | 15.2 | I 68%, Cu 25%; stretches Cu–I |
| 86 | 130.4 | 3.91 | A | Raman and infrared | 22.1 | I 74%, Cu 21% |
| 87 | 131.3 | 3.94 | A | Raman and infrared | 13.8 | I 62%, Cu 33%; stretches Cu–I |
| 88 | 132.9 | 3.98 | A | Raman and infrared | 12.5 | I 56%, Cu 23%, Ag 21% |
| 89 | 133.8 | 4.01 | A | Raman and infrared | 14.9 | Cu 50%, I 46%; stretches Cu–I |
| 90 | 135.4 | 4.06 | A | Raman and infrared | 9.1 | Cu 52%, I 45%; stretches Cu–I |
| 91 | 135.9 | 4.08 | A | Raman and infrared | 13.9 | Cu 50%, I 47%; stretches Cu–I |
| 92 | 136.3 | 4.09 | A | Raman and infrared | 8.2 | Cu 53%, I 45%; stretches Cu–I |
| 93 | 137.2 | 4.11 | A | Raman and infrared | 13.9 | Cu 49%, I 49%; stretches Cu–I |
| 94 | 137.8 | 4.13 | A | Raman and infrared | 12.2 | Cu 50%, I 48%; stretches Cu–I |
| 95 | 138.1 | 4.14 | A | Raman and infrared | 11.8 | Cu 51%, I 48%; stretches Cu–I |
| 96 | 138.6 | 4.15 | A | Raman and infrared | 13.7 | I 50%, Cu 48%; stretches Cu–I |
| 97 | 139.1 | 4.17 | A | Raman and infrared | 9.5 | Cu 52%, I 46%; stretches Cu–I |
| 98 | 139.4 | 4.18 | A | Raman and infrared | 10.0 | I 50%, Cu 49%; stretches Cu–I |
| 99 | 140.3 | 4.21 | A | Raman and infrared | 14.3 | I 51%, Cu 47%; stretches Cu–I |
| 100 | 140.6 | 4.22 | A | Raman and infrared | 9.3 | Cu 51%, I 48%; stretches Cu–I |
| 101 | 141.4 | 4.24 | A | Raman and infrared | 7.6 | I 50%, Cu 48%; stretches Cu–I |
| 102 | 142.8 | 4.28 | A | Raman and infrared | 4.0 | Cu 50%, I 49%; stretches Cu–I |
| 103 | 164.5 | 4.93 | A | Raman and infrared | 3.2 | Zn 66%, I 33%; stretches Zn–I |
| 104 | 166.0 | 4.98 | A | Raman and infrared | 7.0 | Zn 62%, I 33%; stretches Zn–I |
| 105 | 166.5 | 4.99 | A | Raman and infrared | 8.7 | Zn 62%, I 34%; stretches Zn–I |
| 106 | 168.6 | 5.05 | A | Raman and infrared | 8.8 | Zn 58%, I 32%; stretches Zn–I |
| 107 | 169.4 | 5.08 | A | Raman and infrared | 6.8 | Zn 39%, Na 31%, I 29%; stretches Zn–I |
| 108 | 170.1 | 5.10 | A | Raman and infrared | 9.5 | Zn 62%, I 32%; stretches Zn–I |
| 109 | 170.6 | 5.11 | A | Raman and infrared | 7.7 | Zn 47%, I 29%, Na 24%; stretches Zn–I |
| 110 | 171.8 | 5.15 | A | Raman and infrared | 8.8 | Zn 46%, I 28%, Na 25%; stretches Zn–I |
| 111 | 172.4 | 5.17 | A | Raman and infrared | 9.3 | Zn 53%, I 29%, Na 17%; stretches Zn–I |
| 112 | 173.0 | 5.19 | A | Raman and infrared | 7.5 | Zn 64%, I 32%; stretches Zn–I |
| 113 | 173.8 | 5.21 | A | Raman and infrared | 11.1 | Zn 60%, I 33%; stretches Zn–I |
| 114 | 175.7 | 5.27 | A | Raman and infrared | 9.2 | Zn 60%, I 31%; stretches Zn–I |
| 115 | 176.7 | 5.30 | A | Raman and infrared | 9.5 | Zn 56%, I 28%, Na 15%; stretches Zn–I |
| 116 | 177.1 | 5.31 | A | Raman and infrared | 8.2 | Zn 65%, I 31%; stretches Zn–I |
| 117 | 179.9 | 5.39 | A | Raman and infrared | 7.4 | Zn 66%, I 32%; stretches Zn–I |
| 118 | 181.9 | 5.45 | A | Raman and infrared | 6.0 | Zn 66%, I 31%; stretches Zn–I |
| 119 | 183.6 | 5.51 | A | Raman and infrared | 7.5 | Zn 68%, I 30%; stretches Zn–I |
| 120 | 184.4 | 5.53 | A | Raman and infrared | 9.6 | Zn 65%, I 29%; stretches Zn–I |
| 121 | 185.2 | 5.55 | A | Raman and infrared | 6.5 | Zn 61%, I 29%; stretches Zn–I |
| 122 | 186.2 | 5.58 | A | Raman and infrared | 7.4 | Zn 66%, I 30%; stretches Zn–I |
| 123 | 190.1 | 5.70 | A | Raman and infrared | 2.0 | Na 71% |

The eigenvectors of the lowest and highest modes follow, weighted by mass and of unit length, with one partner of any degenerate set:

| Atom | 24 cm⁻¹ (A) | 24 cm⁻¹ (A) | 26 cm⁻¹ (A) | 186 cm⁻¹ (A) | 190 cm⁻¹ (A) |
| --- | --- | --- | --- | --- | --- |
| Zn1 | -0.013 -0.073 -0.024 | 0.019 0.097 0.002 | -0.028 -0.004 0.020 | -0.294 -0.434 -0.034 | 0.029 0.179 0.057 |
| Zn2 | 0.084 0.022 0.029 | 0.022 -0.079 0.038 | 0.016 0.005 0.013 | -0.135 -0.295 -0.187 | -0.132 -0.072 -0.147 |
| Zn3 | -0.018 0.006 -0.026 | -0.071 -0.076 -0.038 | -0.016 0.073 -0.049 | 0.012 -0.012 -0.045 | 0.103 -0.008 0.049 |
| Zn4 | 0.011 0.088 0.008 | 0.018 0.016 0.030 | 0.071 -0.017 0.015 | 0.039 0.148 0.286 | 0.104 0.006 -0.093 |
| Zn5 | -0.102 -0.003 0.024 | 0.015 0.002 -0.059 | -0.035 0.020 -0.006 | 0.290 0.221 -0.025 | -0.082 -0.128 -0.061 |
| Zn6 | 0.007 -0.057 0.015 | 0.075 0.013 -0.016 | -0.010 -0.032 -0.036 | 0.020 0.068 -0.005 | -0.019 0.064 0.010 |
| Cu1 | -0.016 -0.003 0.012 | 0.048 0.005 -0.028 | -0.039 -0.009 -0.008 | 0.017 0.018 -0.021 | -0.003 0.007 -0.001 |
| Cu2 | -0.026 -0.028 0.017 | 0.032 0.018 -0.007 | -0.027 0.001 -0.052 | 0.018 -0.027 0.018 | -0.008 0.010 -0.007 |
| Cu3 | 0.022 0.018 0.091 | 0.066 -0.026 -0.001 | 0.014 -0.012 0.018 | 0.004 0.026 -0.003 | -0.015 -0.014 -0.029 |
| Cu4 | -0.005 -0.026 -0.012 | 0.005 -0.043 -0.012 | -0.002 0.054 -0.023 | -0.004 -0.021 -0.024 | -0.009 0.001 -0.005 |
| Cu5 | -0.015 -0.031 -0.047 | 0.016 0.071 -0.004 | -0.029 -0.078 -0.067 | -0.004 -0.014 0.018 | 0.011 0.020 -0.002 |
| Cu6 | 0.120 -0.024 -0.003 | 0.006 -0.065 0.009 | 0.085 0.041 -0.047 | 0.012 0.002 -0.010 | 0.024 0.006 -0.001 |
| Ag1 | 0.050 -0.230 -0.078 | -0.090 0.285 0.238 | 0.017 -0.044 0.297 | -0.016 0.009 -0.002 | 0.003 -0.010 -0.008 |
| Ag2 | 0.081 0.302 0.067 | 0.095 0.023 0.017 | 0.112 0.065 -0.170 | 0.015 0.009 0.001 | 0.004 0.000 -0.005 |
| Ag3 | -0.025 -0.040 0.007 | 0.171 -0.142 -0.007 | -0.065 -0.004 -0.040 | -0.004 -0.005 0.011 | 0.005 0.010 0.008 |
| Ag4 | 0.199 0.067 0.054 | 0.006 -0.122 -0.025 | 0.108 0.347 0.020 | -0.012 0.007 0.011 | -0.004 -0.006 0.003 |
| Ag5 | -0.183 0.238 -0.140 | -0.432 -0.003 -0.025 | -0.088 -0.392 0.047 | 0.007 0.001 0.003 | 0.006 -0.002 0.011 |
| Na1 | -0.141 -0.066 -0.002 | 0.029 -0.070 -0.045 | -0.016 0.040 0.040 | -0.128 -0.108 0.061 | -0.121 -0.508 0.659 |
| I1 | -0.040 -0.025 -0.042 | 0.043 0.002 -0.035 | -0.042 -0.005 0.013 | 0.181 0.054 -0.038 | -0.026 -0.017 0.005 |
| I2 | 0.040 -0.198 0.058 | 0.053 0.133 0.004 | -0.046 0.003 0.015 | -0.012 0.058 0.073 | 0.020 -0.055 -0.070 |
| I3 | 0.005 -0.020 0.047 | 0.112 0.016 -0.016 | -0.036 0.016 -0.021 | -0.011 -0.123 0.038 | 0.003 0.056 -0.014 |
| I4 | -0.010 -0.047 -0.064 | -0.044 -0.064 -0.041 | -0.088 0.082 0.045 | -0.022 0.022 -0.047 | 0.023 -0.007 0.034 |
| I5 | 0.042 -0.162 0.041 | 0.060 0.164 -0.036 | 0.001 -0.137 -0.054 | -0.012 -0.022 -0.004 | 0.002 0.004 -0.003 |
| I6 | 0.155 0.003 0.003 | 0.083 0.006 -0.014 | 0.113 0.048 -0.073 | -0.023 -0.014 -0.010 | -0.007 -0.013 -0.024 |
| I7 | -0.074 -0.135 -0.185 | -0.166 0.199 0.193 | -0.100 0.024 0.132 | 0.034 0.232 -0.055 | -0.117 -0.036 -0.094 |
| I8 | -0.048 -0.030 -0.004 | 0.029 0.090 -0.002 | 0.007 -0.088 -0.024 | 0.061 0.010 0.059 | -0.014 -0.015 -0.007 |
| I9 | -0.116 -0.014 0.110 | 0.017 0.006 -0.049 | -0.048 0.015 -0.015 | -0.204 -0.035 0.052 | 0.050 0.025 0.003 |
| I10 | -0.362 0.006 -0.047 | -0.075 0.098 -0.179 | 0.000 -0.050 0.075 | 0.059 0.008 -0.035 | 0.127 0.076 -0.016 |
| I11 | -0.052 -0.069 0.037 | 0.124 0.032 0.018 | -0.053 -0.038 -0.048 | -0.011 -0.036 -0.005 | -0.003 -0.042 0.002 |
| I12 | -0.003 0.000 0.050 | 0.080 -0.036 -0.029 | -0.047 -0.027 -0.009 | -0.014 -0.038 0.020 | 0.011 0.000 0.009 |
| I13 | -0.019 0.019 -0.022 | -0.090 -0.155 -0.143 | -0.076 0.254 -0.055 | -0.004 -0.012 -0.006 | -0.012 -0.067 -0.075 |
| I14 | -0.011 -0.023 -0.005 | 0.051 -0.030 -0.034 | -0.054 0.001 -0.001 | -0.003 0.012 0.023 | -0.013 0.000 0.007 |
| I15 | 0.112 0.029 0.040 | 0.059 -0.110 0.013 | -0.063 0.042 0.106 | -0.002 0.116 -0.053 | 0.015 0.014 0.022 |
| I16 | 0.170 -0.133 -0.012 | 0.021 -0.085 0.064 | 0.122 0.054 -0.051 | 0.071 0.025 0.084 | 0.053 0.202 0.025 |
| I17 | 0.066 -0.020 0.027 | 0.035 -0.094 -0.042 | 0.067 0.062 -0.026 | -0.011 -0.012 0.005 | -0.073 -0.034 0.015 |
| I18 | -0.011 0.075 0.036 | 0.058 0.061 0.033 | 0.108 -0.160 0.145 | 0.074 -0.100 -0.120 | -0.023 0.037 0.049 |
| I19 | 0.060 -0.009 -0.064 | -0.015 -0.091 -0.001 | 0.073 0.080 -0.092 | 0.003 0.002 0.019 | -0.002 0.015 0.003 |
| I20 | -0.079 -0.055 -0.019 | -0.309 -0.117 0.088 | -0.150 0.014 0.015 | 0.001 -0.001 0.013 | -0.041 0.001 -0.047 |
| I21 | 0.049 0.246 0.052 | -0.024 0.007 -0.011 | 0.137 -0.298 0.095 | 0.070 0.018 -0.027 | 0.052 0.022 -0.013 |
| I22 | -0.010 0.001 0.014 | 0.011 -0.056 0.000 | -0.013 0.088 -0.071 | -0.068 0.095 0.111 | -0.006 0.036 0.049 |
| I23 | -0.048 0.113 -0.001 | -0.082 0.039 0.072 | 0.006 -0.068 -0.102 | -0.006 -0.014 0.002 | 0.001 -0.029 0.004 |
| I24 | 0.096 0.241 -0.026 | 0.010 0.023 0.045 | 0.113 0.069 0.002 | -0.072 0.012 -0.120 | 0.015 -0.001 0.014 |

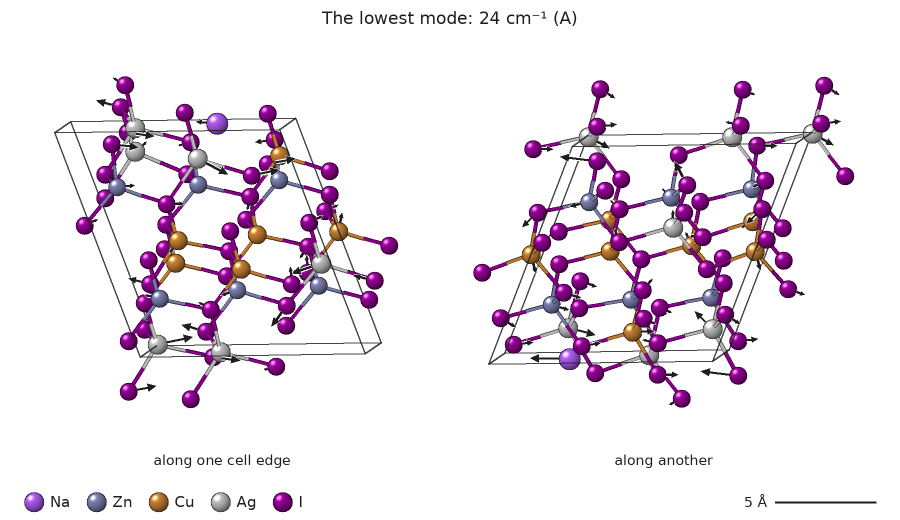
The lowest mode of ordering F2-51 (P1), at 24 cm⁻¹ (A). Its kinetic energy and motion: I 58%, Ag 32%. The arrows give the atoms' displacements, much enlarged and seen along two edges of the cell. Those under 15% of the largest are left out.

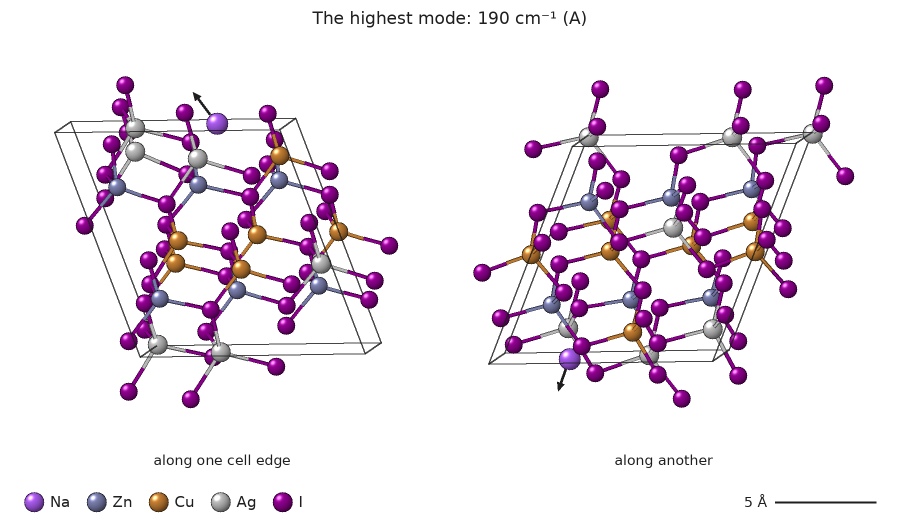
The highest mode of ordering F2-51 (P1), at 190 cm⁻¹ (A). Its kinetic energy and motion: Na 71%. The arrows give the atoms' displacements, much enlarged and seen along two edges of the cell. Those under 15% of the largest are left out.

#### Convergence and error bars

To test the settings, a mode was frozen in, by 0.03 Å for the atom that moves most, in both senses. The table has its normal coordinate Q in Å √amu, and the returned forces projected on it, in eV/(Å √amu). The frequency is 521.47 times the root of (F₋ − F₊)/2Q.

| Mode | k-mesh | Cutoff (eV) | Q | F₊ | F₋ | cm⁻¹ |
| --- | --- | --- | --- | --- | --- | --- |
| 166 cm⁻¹ (A) | 3×3×2 | 500 | 0.44907 | -0.045859 | 0.045275 | 166.11 |
| 166 cm⁻¹ (A) | 4×4×3 | 500 | 0.44907 | -0.045862 | 0.045274 | 166.11 |
| 166 cm⁻¹ (A) | 3×3×2 | 650 | 0.44907 | -0.045851 | 0.045264 | 166.09 |
| 190 cm⁻¹ (A) | 3×3×2 | 500 | 0.17116 | -0.022694 | 0.022827 | 190.16 |
| 190 cm⁻¹ (A) | 4×4×3 | 500 | 0.17116 | -0.022695 | 0.022826 | 190.16 |
| 190 cm⁻¹ (A) | 3×3×2 | 650 | 0.17116 | -0.022680 | 0.022824 | 190.12 |

So the mode at 166 cm⁻¹ (A) moves by 0.00 for the finer mesh, 0.02 for the higher cutoff, 0.14 for freezing the mode in place of single atoms and 0.01 for the noise in the force constants, which add in quadrature to ±0.2 cm⁻¹.

So the mode at 190 cm⁻¹ (A) moves by 0.00 for the finer mesh, 0.04 for the higher cutoff, 0.02 for freezing the mode in place of single atoms and 0.01 for the noise in the force constants, which add in quadrature to ±0.1 cm⁻¹.

The error bars are numerical, and rounded up. They leave out the functional's own error, which is usually the larger, and all effects of temperature.

#### Against the learned potential

The search kept no frequencies for this cell, so they can't be compared.

### Ordering F2-199 (P1)

#### The relaxed cell

Frequencies are curvatures of the energy at its minimum, and a low one moves a lot with a small error in the structure. So the cell and the atoms were relaxed again with the settings that give the forces: r²SCAN+rVV10 in our DFT code, with projector-augmented waves up to 500 eV and a mesh of 3×3×2 k-points through Γ. All the runs here are without spin polarisation or spin–orbit coupling. Our DFT code's steps follow, between which the energy can also shift slightly as the basis follows the cell. The aim was forces under 0.004 eV/Å and stresses under 0.01 GPa.

| Step | Energy above the lowest (meV/atom) | Largest force component (eV/Å) | Pressure (GPa) |
| --- | --- | --- | --- |
| 1 | 0.087 | 0.0225 | -0.094 |
| 2 | 0.025 | 0.0234 | 0.067 |
| 3 | 0.003 | 0.0066 | 0.001 |
| 4 | 0.002 | 0.0051 | 0.000 |
| 5 | 0.002 | 0.0064 | -0.001 |
| 6 | 0.000 | 0.0009 | 0.000 |
| 7 | 0.026 | 0.0009 | -0.001 |

The volume went from 32.759 to 32.632 Å³ per atom. The total energy at rest is -6663.5571 eV per atom, which compares only with runs of the same build and settings. The space group is P1 and the point group 1. The gap on this mesh is 2.12 eV. The primitive cell that it returned, averaged over that symmetry, has these vectors, as rows in Å. They fix the Cartesian axes x, y and z of every tensor below:

```
11.4155   0.0011  -0.0033
-3.2718  10.9963  -0.0089
-3.2920  -4.3507  10.9228
```

| Atom | Fractional coordinates in the primitive cell |
| --- | --- |
| Zn1 | 0.49331 0.50593 0.23792 |
| Zn2 | 0.17065 0.84025 0.75358 |
| Zn3 | 0.49609 0.50673 0.76742 |
| Zn4 | 0.83483 0.15335 0.74796 |
| Zn5 | 0.17623 0.84374 0.24958 |
| Zn6 | 0.83857 0.15573 0.24491 |
| Ag1 | 0.25476 0.25103 0.37653 |
| Ag2 | 0.91953 0.58477 0.36802 |
| Ag3 | 0.66287 0.31929 0.99322 |
| Ag4 | 0.34037 0.68125 0.50358 |
| Ag5 | 0.91493 0.58788 0.87819 |
| Cu1 | 0.58795 0.91757 0.37020 |
| Cu2 | 0.00198 0.99955 0.99555 |
| Cu3 | 0.33454 0.67389 0.00185 |
| Cu4 | 0.00339 0.00355 0.50446 |
| Cu5 | 0.24546 0.25012 0.87343 |
| Cu6 | 0.58778 0.90983 0.87877 |
| Na1 | 0.65823 0.32816 0.49182 |
| I1 | 0.28477 0.46189 0.29607 |
| I2 | 0.44328 0.28552 0.06429 |
| I3 | 0.21500 0.03778 0.17176 |
| I4 | 0.38873 0.90387 0.43946 |
| I5 | 0.61644 0.10126 0.27938 |
| I6 | 0.79841 0.95082 0.05886 |
| I7 | 0.54535 0.71533 0.18243 |
| I8 | 0.69802 0.56719 0.43312 |
| I9 | 0.96847 0.81127 0.31012 |
| I10 | 0.13859 0.62942 0.07691 |
| I11 | 0.89415 0.36213 0.18404 |
| I12 | 0.03370 0.21093 0.44667 |
| I13 | 0.28396 0.46092 0.82021 |
| I14 | 0.44982 0.28884 0.59549 |
| I15 | 0.21121 0.04614 0.68991 |
| I16 | 0.38008 0.87740 0.93739 |
| I17 | 0.61836 0.09918 0.79536 |
| I18 | 0.79020 0.95159 0.55534 |
| I19 | 0.55850 0.70678 0.69983 |
| I20 | 0.70386 0.55840 0.95762 |
| I21 | 0.95597 0.80199 0.80257 |
| I22 | 0.12559 0.62233 0.58063 |
| I23 | 0.89324 0.36424 0.69640 |
| I24 | 0.04261 0.20696 0.93915 |

#### Displaced cells and force constants

Each atom that symmetry doesn't relate to an earlier one was moved by 0.015 Å, in as many directions as its site's symmetry needs, and in both senses unless symmetry turns one into the other. That takes 252 cells, where there would be 252 without symmetry. Our DFT code returned these energies in eV (at zero smearing) and forces along x, y and z in eV/Å, with the shifts in Å:

```
at rest; energy -279869.398729
Zn1 -0.00028 -0.00016 0.00021
Zn2 0.00007 -0.00045 -0.00025
Zn3 0.00004 -0.00010 -0.00007
Zn4 0.00006 -0.00001 -0.00014
Zn5 0.00006 0.00000 -0.00005
Zn6 0.00034 0.00002 -0.00016
Ag1 0.00034 0.00018 -0.00038
Ag2 -0.00086 -0.00006 -0.00013
Ag3 -0.00017 -0.00003 0.00004
Ag4 0.00086 0.00016 0.00012
Ag5 0.00010 0.00002 0.00020
Cu1 -0.00010 -0.00021 0.00017
Cu2 -0.00015 -0.00007 0.00013
Cu3 0.00010 0.00006 -0.00015
Cu4 0.00013 -0.00003 -0.00005
Cu5 0.00017 0.00022 0.00019
Cu6 0.00002 0.00005 0.00018
Na1 -0.00059 0.00004 -0.00023
I1 -0.00007 0.00019 -0.00019
I2 -0.00002 0.00005 -0.00018
I3 -0.00007 -0.00012 0.00015
I4 -0.00013 0.00020 0.00013
I5 0.00004 -0.00013 -0.00030
I6 0.00016 0.00000 -0.00019
I7 0.00020 0.00010 0.00022
I8 -0.00025 -0.00025 0.00000
I9 -0.00017 -0.00013 0.00003
I10 -0.00020 0.00004 0.00005
I11 0.00000 -0.00030 0.00014
I12 -0.00050 0.00006 -0.00005
I13 0.00004 0.00010 0.00003
I14 0.00063 0.00002 0.00000
I15 -0.00016 0.00017 -0.00016
I16 0.00014 0.00009 0.00014
I17 -0.00018 0.00028 -0.00009
I18 -0.00007 -0.00020 -0.00001
I19 0.00014 -0.00012 0.00054
I20 -0.00001 -0.00013 -0.00007
I21 0.00003 0.00005 0.00015
I22 0.00009 0.00037 0.00008
I23 0.00034 0.00008 0.00002
I24 -0.00011 -0.00003 -0.00009

Zn1 moved by 0.01500 0.00000 0.00000; energy -279869.398157
Zn1 -0.07553 -0.00509 -0.00549
Zn2 0.00030 -0.00124 -0.00087
Zn3 0.00009 -0.00004 -0.00110
Zn4 0.00018 -0.00026 0.00047
Zn5 0.00151 0.00012 -0.00049
Zn6 0.00140 -0.00011 0.00031
Ag1 0.00008 0.00540 -0.00172
Ag2 0.00268 0.00039 -0.00029
Ag3 0.00123 -0.00027 -0.00028
Ag4 0.00242 -0.00255 -0.00413
Ag5 0.00062 -0.00004 0.00078
Cu1 -0.00037 -0.00049 0.00068
Cu2 -0.00022 0.00013 0.00060
Cu3 -0.00054 -0.00061 -0.00043
Cu4 -0.00006 0.00064 -0.00029
Cu5 -0.00135 0.00109 -0.00123
Cu6 0.00028 0.00001 0.00016
Na1 -0.00100 -0.00264 0.00036
I1 0.04780 0.01236 -0.00836
I2 0.00583 -0.00916 -0.00851
I3 -0.00042 -0.00114 -0.00010
I4 -0.00038 0.00109 0.00004
I5 -0.00042 -0.00027 -0.00031
I6 0.00023 0.00021 -0.00016
I7 0.00164 0.00396 -0.00058
I8 0.01766 -0.00076 0.02659
I9 -0.00105 -0.00052 0.00039
I10 -0.00028 -0.00011 -0.00006
I11 -0.00117 0.00023 -0.00007
I12 -0.00150 -0.00110 0.00005
I13 0.00013 -0.00005 0.00029
I14 0.00116 -0.00007 0.00091
I15 0.00012 0.00045 0.00079
I16 0.00044 -0.00006 0.00043
I17 -0.00009 0.00024 -0.00027
I18 -0.00019 -0.00028 -0.00023
I19 0.00011 -0.00029 0.00145
I20 0.00004 -0.00039 0.00029
I21 -0.00021 -0.00007 -0.00028
I22 -0.00123 0.00078 0.00097
I23 0.00024 0.00036 -0.00035
I24 -0.00017 0.00015 0.00008

Zn1 moved by -0.01500 0.00000 0.00000; energy -279869.398150
Zn1 0.07809 0.00647 0.00362
Zn2 -0.00016 0.00033 0.00038
Zn3 -0.00002 -0.00017 0.00096
Zn4 -0.00007 0.00025 -0.00075
Zn5 -0.00139 -0.00012 0.00039
Zn6 -0.00073 0.00014 -0.00063
Ag1 0.00059 -0.00506 0.00097
Ag2 -0.00440 -0.00052 0.00004
Ag3 -0.00157 0.00020 0.00035
Ag4 -0.00072 0.00289 0.00439
Ag5 -0.00042 0.00008 -0.00039
Cu1 0.00018 0.00006 -0.00035
Cu2 -0.00008 -0.00027 -0.00033
Cu3 0.00075 0.00072 0.00013
Cu4 0.00032 -0.00071 0.00020
Cu5 0.00170 -0.00065 0.00163
Cu6 -0.00023 0.00010 0.00020
Na1 -0.00017 0.00273 -0.00082
I1 -0.05132 -0.01318 0.00903
I2 -0.00601 0.00927 0.00816
I3 0.00028 0.00091 0.00040
I4 0.00013 -0.00069 0.00023
I5 0.00049 0.00001 -0.00030
I6 0.00009 -0.00020 -0.00021
I7 -0.00128 -0.00420 0.00114
I8 -0.01772 0.00018 -0.02546
I9 0.00072 0.00025 -0.00034
I10 -0.00012 0.00019 0.00017
I11 0.00116 -0.00083 0.00035
I12 0.00049 0.00122 -0.00015
I13 -0.00006 0.00025 -0.00023
I14 0.00010 0.00011 -0.00091
I15 -0.00045 -0.00011 -0.00111
I16 -0.00016 0.00024 -0.00015
I17 -0.00028 0.00032 0.00009
I18 0.00006 -0.00012 0.00020
I19 0.00018 0.00004 -0.00038
I20 -0.00005 0.00014 -0.00044
I21 0.00027 0.00018 0.00058
I22 0.00142 -0.00005 -0.00080
I23 0.00045 -0.00020 0.00038
I24 -0.00004 -0.00022 -0.00025

Zn1 moved by -0.00428 0.01438 -0.00001; energy -279869.398116
Zn1 0.01558 -0.08107 -0.00164
Zn2 -0.00071 -0.00002 -0.00132
Zn3 0.00033 -0.00013 -0.00045
Zn4 -0.00057 0.00005 0.00112
Zn5 -0.00083 0.00126 -0.00032
Zn6 0.00079 0.00134 -0.00031
Ag1 0.00100 -0.00027 -0.00030
Ag2 -0.00226 -0.00051 0.00020
Ag3 -0.00357 -0.00143 0.00096
Ag4 0.00045 -0.00051 -0.00001
Ag5 -0.00013 0.00031 -0.00035
Cu1 -0.00128 0.00310 0.00380
Cu2 0.00043 0.00006 -0.00010
Cu3 -0.00300 0.00069 -0.00434
Cu4 0.00064 -0.00012 0.00035
Cu5 0.00293 -0.00099 0.00332
Cu6 0.00014 0.00030 -0.00019
Na1 -0.00128 0.00146 -0.00103
I1 0.00003 0.00256 -0.00021
I2 -0.01059 0.02603 0.02389
I3 0.00010 -0.00042 0.00033
I4 0.00071 0.00002 -0.00018
I5 0.00006 -0.00228 -0.00075
I6 -0.00035 -0.00029 -0.00001
I7 0.00440 0.05121 -0.01259
I8 -0.00616 0.00105 -0.00983
I9 0.00035 -0.00011 -0.00020
I10 0.00086 -0.00033 0.00031
I11 0.00039 -0.00098 0.00034
I12 -0.00024 0.00026 -0.00014
I13 -0.00023 0.00083 0.00044
I14 0.00038 -0.00002 0.00034
I15 -0.00056 -0.00068 -0.00149
I16 0.00094 -0.00067 0.00158
I17 0.00053 0.00007 -0.00061
I18 0.00027 -0.00091 -0.00096
I19 0.00015 -0.00004 0.00060
I20 0.00036 0.00050 -0.00029
I21 0.00000 0.00007 0.00053
I22 0.00023 0.00055 0.00048
I23 0.00035 0.00021 0.00006
I24 -0.00065 -0.00016 -0.00100

Zn1 moved by 0.00428 -0.01438 0.00001; energy -279869.398130
Zn1 -0.01717 0.07784 0.00476
Zn2 0.00086 -0.00089 0.00082
Zn3 -0.00026 -0.00008 0.00030
Zn4 0.00068 -0.00006 -0.00139
Zn5 0.00094 -0.00126 0.00022
Zn6 -0.00012 -0.00131 -0.00002
Ag1 -0.00033 0.00064 -0.00045
Ag2 0.00052 0.00038 -0.00045
Ag3 0.00323 0.00136 -0.00088
Ag4 0.00126 0.00083 0.00026
Ag5 0.00033 -0.00027 0.00074
Cu1 0.00108 -0.00350 -0.00344
Cu2 -0.00072 -0.00020 0.00036
Cu3 0.00318 -0.00057 0.00403
Cu4 -0.00038 0.00006 -0.00044
Cu5 -0.00260 0.00143 -0.00295
Cu6 -0.00010 -0.00020 0.00055
Na1 0.00011 -0.00137 0.00058
I1 0.00026 -0.00205 -0.00026
I2 0.01102 -0.02685 -0.02573
I3 -0.00024 0.00018 -0.00002
I4 -0.00096 0.00039 0.00044
I5 0.00001 0.00204 0.00014
I6 0.00066 0.00030 -0.00036
I7 -0.00366 -0.04750 0.01206
I8 0.00550 -0.00142 0.00968
I9 -0.00068 -0.00015 0.00025
I10 -0.00126 0.00042 -0.00020
I11 -0.00039 0.00038 -0.00006
I12 -0.00077 -0.00014 0.00004
I13 0.00030 -0.00064 -0.00036
I14 0.00088 0.00006 -0.00034
I15 0.00023 0.00102 0.00117
I16 -0.00066 0.00085 -0.00130
I17 -0.00089 0.00049 0.00044
I18 -0.00040 0.00050 0.00092
I19 0.00014 -0.00021 0.00048
I20 -0.00038 -0.00077 0.00015
I21 0.00006 0.00004 -0.00023
I22 -0.00005 0.00018 -0.00031
I23 0.00033 -0.00004 -0.00002
I24 0.00044 0.00010 0.00083

Zn1 moved by -0.00404 -0.00535 0.01342; energy -279869.398173
Zn1 0.01839 0.02714 -0.06700
Zn2 0.00079 0.00101 0.00154
Zn3 -0.00090 -0.00092 0.00196
Zn4 -0.00026 -0.00068 0.00040
Zn5 0.00046 -0.00033 -0.00027
Zn6 -0.00085 -0.00111 -0.00042
Ag1 0.00007 -0.00285 0.00047
Ag2 0.00260 0.00106 -0.00158
Ag3 -0.00301 -0.00040 0.00034
Ag4 0.00007 0.00201 0.00243
Ag5 -0.00047 -0.00028 0.00060
Cu1 0.00119 -0.00179 -0.00304
Cu2 -0.00056 0.00023 0.00029
Cu3 0.00201 -0.00020 0.00193
Cu4 0.00031 -0.00033 0.00036
Cu5 0.00158 0.00020 0.00239
Cu6 -0.00046 0.00047 0.00068
Na1 0.00000 -0.00271 0.00030
I1 -0.02953 -0.00815 0.00564
I2 -0.00607 0.01494 0.01664
I3 0.00006 0.00029 0.00031
I4 -0.00045 -0.00038 0.00057
I5 0.00004 0.00245 0.00033
I6 0.00035 0.00000 -0.00024
I7 -0.00276 -0.02951 0.01013
I8 0.01776 -0.00225 0.03150
I9 -0.00104 -0.00065 0.00003
I10 -0.00081 0.00028 0.00015
I11 0.00085 0.00029 0.00120
I12 -0.00008 0.00045 -0.00003
I13 0.00043 0.00044 -0.00086
I14 0.00103 0.00029 -0.00130
I15 -0.00048 -0.00001 -0.00064
I16 -0.00033 -0.00018 -0.00073
I17 0.00022 0.00038 -0.00028
I18 -0.00003 0.00046 0.00011
I19 0.00008 0.00021 -0.00057
I20 0.00020 0.00043 -0.00078
I21 0.00024 -0.00015 -0.00018
I22 -0.00077 -0.00051 -0.00143
I23 0.00039 0.00043 -0.00041
I24 -0.00026 -0.00008 -0.00053

Zn1 moved by 0.00404 0.00535 -0.01342; energy -279869.398165
Zn1 -0.01892 -0.02772 0.06686
Zn2 -0.00065 -0.00191 -0.00203
Zn3 0.00097 0.00071 -0.00212
Zn4 0.00037 0.00067 -0.00067
Zn5 -0.00034 0.00032 0.00016
Zn6 0.00153 0.00114 0.00010
Ag1 0.00059 0.00322 -0.00122
Ag2 -0.00432 -0.00118 0.00132
Ag3 0.00267 0.00032 -0.00027
Ag4 0.00164 -0.00168 -0.00218
Ag5 0.00068 0.00032 -0.00020
Cu1 -0.00139 0.00138 0.00340
Cu2 0.00027 -0.00037 -0.00003
Cu3 -0.00182 0.00032 -0.00222
Cu4 -0.00006 0.00027 -0.00045
Cu5 -0.00123 0.00023 -0.00200
Cu6 0.00051 -0.00036 -0.00032
Na1 -0.00116 0.00280 -0.00075
I1 0.02826 0.00828 -0.00602
I2 0.00619 -0.01548 -0.01736
I3 -0.00020 -0.00053 0.00000
I4 0.00019 0.00078 -0.00031
I5 0.00003 -0.00272 -0.00094
I6 -0.00003 0.00001 -0.00013
I7 0.00312 0.03083 -0.00968
I8 -0.01725 0.00178 -0.03057
I9 0.00070 0.00038 0.00002
I10 0.00041 -0.00020 -0.00004
I11 -0.00085 -0.00090 -0.00092
I12 -0.00093 -0.00035 -0.00008
I13 -0.00036 -0.00024 0.00092
I14 0.00023 -0.00025 0.00129
I15 0.00014 0.00035 0.00031
I16 0.00061 0.00037 0.00101
I17 -0.00059 0.00018 0.00010
I18 -0.00011 -0.00087 -0.00014
I19 0.00021 -0.00046 0.00165
I20 -0.00022 -0.00068 0.00064
I21 -0.00018 0.00026 0.00048
I22 0.00095 0.00124 0.00160
I23 0.00029 -0.00026 0.00044
I24 0.00004 0.00002 0.00035

Zn2 moved by 0.01500 0.00000 0.00000; energy -279869.398140
Zn1 -0.00005 -0.00091 0.00079
Zn2 -0.07820 0.00167 -0.00344
Zn3 0.00137 -0.00036 0.00025
Zn4 0.00171 0.00030 -0.00020
Zn5 0.00005 0.00060 -0.00081
Zn6 0.00088 -0.00079 -0.00111
Ag1 0.00075 -0.00007 -0.00057
Ag2 -0.00218 0.00062 -0.00157
Ag3 -0.00031 0.00062 -0.00011
Ag4 0.00236 0.00009 -0.00036
Ag5 -0.00010 0.00510 -0.00154
Cu1 0.00024 -0.00028 0.00084
Cu2 0.00150 -0.00292 -0.00425
Cu3 -0.00029 -0.00356 0.00070
Cu4 -0.00026 -0.00069 -0.00039
Cu5 -0.00008 -0.00034 0.00078
Cu6 0.00318 0.00057 -0.00004
Na1 -0.00077 0.00022 0.00027
I1 -0.00002 0.00023 -0.00030
I2 -0.00020 0.00004 -0.00030
I3 -0.00029 -0.00021 0.00126
I4 -0.00014 -0.00011 0.00052
I5 -0.00067 -0.00030 -0.00092
I6 -0.00120 0.00066 0.00110
I7 -0.00003 0.00121 -0.00053
I8 -0.00037 0.00009 -0.00028
I9 -0.00009 -0.00035 0.00017
I10 0.00057 0.00001 0.00065
I11 0.00011 0.00006 0.00099
I12 -0.00039 0.00000 0.00031
I13 -0.00040 0.00040 -0.00009
I14 0.00071 0.00055 0.00003
I15 0.00093 0.00077 -0.00005
I16 0.02058 -0.00193 0.02546
I17 -0.00114 0.00000 0.00019
I18 -0.00030 -0.00043 -0.00034
I19 -0.00105 0.00037 0.00043
I20 -0.00119 -0.00125 0.00005
I21 0.04889 0.01075 -0.00692
I22 0.00632 -0.01028 -0.01053
I23 0.00002 -0.00094 0.00001
I24 -0.00045 0.00076 -0.00012

Zn2 moved by -0.01500 0.00000 0.00000; energy -279869.398122
Zn1 -0.00051 0.00059 -0.00037
Zn2 0.08139 -0.00087 0.00072
Zn3 -0.00130 0.00015 -0.00040
Zn4 -0.00160 -0.00031 -0.00007
Zn5 0.00007 -0.00061 0.00070
Zn6 -0.00020 0.00081 0.00078
Ag1 -0.00008 0.00044 -0.00018
Ag2 0.00046 -0.00075 0.00131
Ag3 -0.00003 -0.00069 0.00019
Ag4 -0.00065 0.00024 0.00061
Ag5 0.00030 -0.00509 0.00195
Cu1 -0.00044 -0.00014 -0.00050
Cu2 -0.00182 0.00280 0.00454
Cu3 0.00049 0.00366 -0.00100
Cu4 0.00053 0.00063 0.00030
Cu5 0.00044 0.00078 -0.00040
Cu6 -0.00312 -0.00047 0.00041
Na1 -0.00040 -0.00014 -0.00073
I1 -0.00011 0.00015 -0.00007
I2 0.00016 0.00005 -0.00006
I3 0.00015 -0.00003 -0.00096
I4 -0.00012 0.00052 -0.00025
I5 0.00074 0.00003 0.00032
I6 0.00153 -0.00065 -0.00147
I7 0.00044 -0.00102 0.00099
I8 -0.00012 -0.00059 0.00028
I9 -0.00024 0.00008 -0.00012
I10 -0.00098 0.00008 -0.00055
I11 -0.00011 -0.00067 -0.00070
I12 -0.00062 0.00011 -0.00041
I13 0.00047 -0.00020 0.00015
I14 0.00055 -0.00051 -0.00003
I15 -0.00127 -0.00085 -0.00016
I16 -0.01962 0.00191 -0.02397
I17 0.00077 0.00056 -0.00037
I18 0.00017 0.00003 0.00032
I19 0.00132 -0.00061 0.00064
I20 0.00117 0.00100 -0.00020
I21 -0.05240 -0.01170 0.00811
I22 -0.00631 0.01101 0.01068
I23 0.00066 0.00111 0.00002
I24 0.00023 -0.00083 -0.00006

Zn2 moved by -0.00428 0.01438 -0.00001; energy -279869.398114
Zn1 -0.00110 0.00027 0.00147
Zn2 0.02352 -0.07857 -0.00248
Zn3 -0.00017 0.00148 0.00009
Zn4 -0.00083 0.00112 -0.00039
Zn5 0.00058 -0.00012 -0.00042
Zn6 -0.00043 0.00023 -0.00137
Ag1 0.00032 0.00066 -0.00094
Ag2 0.00146 -0.00118 0.00305
Ag3 0.00035 -0.00009 0.00037
Ag4 -0.00257 -0.00127 0.00109
Ag5 0.00079 -0.00053 0.00045
Cu1 -0.00027 0.00014 -0.00039
Cu2 -0.00071 -0.00056 0.00002
Cu3 -0.00047 0.00137 -0.00042
Cu4 -0.00303 0.00064 -0.00443
Cu5 -0.00134 0.00342 0.00402
Cu6 -0.00167 -0.00044 0.00084
Na1 -0.00005 0.00024 -0.00047
I1 0.00084 -0.00010 -0.00084
I2 0.00045 -0.00092 -0.00120
I3 -0.00006 -0.00002 0.00027
I4 0.00020 0.00054 -0.00007
I5 0.00025 0.00001 0.00047
I6 0.00051 0.00026 0.00018
I7 0.00011 0.00021 0.00000
I8 -0.00087 -0.00033 -0.00087
I9 -0.00046 0.00060 0.00055
I10 -0.00059 -0.00001 0.00039
I11 -0.00010 -0.00127 -0.00094
I12 0.00033 -0.00072 0.00167
I13 0.00015 -0.00139 -0.00072
I14 0.00011 -0.00103 0.00018
I15 0.00353 0.04699 -0.01312
I16 -0.00845 0.00315 -0.01317
I17 0.00043 0.00018 -0.00019
I18 0.00081 -0.00063 0.00045
I19 0.00080 -0.00085 0.00089
I20 0.00039 0.00005 -0.00020
I21 -0.00296 0.00141 0.00098
I22 -0.01112 0.02752 0.02552
I23 0.00049 -0.00037 0.00008
I24 0.00081 -0.00011 -0.00040

Zn2 moved by 0.00428 -0.01438 0.00001; energy -279869.398138
Zn1 0.00054 -0.00058 -0.00104
Zn2 -0.02444 0.07501 0.00452
Zn3 0.00024 -0.00169 -0.00024
Zn4 0.00093 -0.00114 0.00012
Zn5 -0.00046 0.00012 0.00031
Zn6 0.00111 -0.00021 0.00105
Ag1 0.00036 -0.00030 0.00018
Ag2 -0.00320 0.00105 -0.00332
Ag3 -0.00069 0.00002 -0.00030
Ag4 0.00429 0.00160 -0.00084
Ag5 -0.00059 0.00057 -0.00005
Cu1 0.00007 -0.00056 0.00073
Cu2 0.00042 0.00041 0.00024
Cu3 0.00067 -0.00126 0.00013
Cu4 0.00326 -0.00069 0.00431
Cu5 0.00168 -0.00296 -0.00362
Cu6 0.00171 0.00054 -0.00048
Na1 -0.00113 -0.00015 0.00001
I1 -0.00098 0.00048 0.00047
I2 -0.00048 0.00101 0.00083
I3 -0.00008 -0.00022 0.00004
I4 -0.00046 -0.00014 0.00034
I5 -0.00018 -0.00028 -0.00108
I6 -0.00020 -0.00025 -0.00055
I7 0.00030 -0.00002 0.00045
I8 0.00037 -0.00016 0.00087
I9 0.00013 -0.00087 -0.00049
I10 0.00018 0.00009 -0.00028
I11 0.00010 0.00067 0.00123
I12 -0.00134 0.00083 -0.00177
I13 -0.00009 0.00160 0.00078
I14 0.00115 0.00107 -0.00018
I15 -0.00371 -0.04336 0.01177
I16 0.00874 -0.00280 0.01354
I17 -0.00080 0.00038 0.00002
I18 -0.00093 0.00023 -0.00047
I19 -0.00051 0.00060 0.00018
I20 -0.00041 -0.00031 0.00005
I21 0.00345 -0.00123 -0.00076
I22 0.01179 -0.02770 -0.02686
I23 0.00019 0.00054 -0.00006
I24 -0.00102 0.00004 0.00022

Zn2 moved by -0.00404 -0.00535 0.01342; energy -279869.398219
Zn1 -0.00062 -0.00120 0.00068
Zn2 0.01923 0.02361 -0.06079
Zn3 -0.00058 -0.00115 -0.00062
Zn4 0.00032 -0.00026 -0.00033
Zn5 -0.00092 -0.00078 0.00195
Zn6 0.00102 0.00140 0.00177
Ag1 -0.00023 0.00061 0.00037
Ag2 0.00057 -0.00018 0.00224
Ag3 -0.00013 -0.00028 0.00038
Ag4 -0.00214 -0.00034 0.00068
Ag5 -0.00023 -0.00277 0.00098
Cu1 -0.00059 -0.00045 0.00062
Cu2 -0.00087 0.00152 0.00213
Cu3 0.00026 -0.00286 0.00048
Cu4 0.00187 -0.00021 0.00229
Cu5 0.00174 -0.00143 -0.00327
Cu6 0.00331 0.00143 -0.00168
Na1 -0.00066 0.00021 -0.00027
I1 0.00036 0.00030 -0.00046
I2 0.00006 0.00066 0.00010
I3 -0.00018 0.00006 -0.00106
I4 0.00009 0.00075 -0.00061
I5 0.00018 -0.00033 -0.00081
I6 -0.00101 -0.00097 -0.00132
I7 0.00025 0.00081 -0.00021
I8 -0.00072 -0.00017 -0.00039
I9 0.00038 0.00024 -0.00101
I10 0.00009 0.00035 -0.00097
I11 -0.00028 -0.00064 -0.00047
I12 -0.00093 -0.00025 -0.00124
I13 -0.00013 0.00207 0.00077
I14 0.00088 0.00042 -0.00003
I15 -0.00280 -0.02703 0.01082
I16 0.01553 -0.00424 0.02497
I17 -0.00100 0.00011 -0.00021
I18 -0.00067 0.00008 -0.00003
I19 0.00087 0.00024 0.00159
I20 0.00041 0.00030 -0.00002
I21 -0.02565 -0.00585 0.00496
I22 -0.00706 0.01628 0.01753
I23 0.00045 0.00045 0.00018
I24 -0.00047 -0.00053 0.00030

Zn2 moved by 0.00404 0.00535 -0.01342; energy -279869.398221
Zn1 0.00006 0.00088 -0.00026
Zn2 -0.01910 -0.02474 0.06018
Zn3 0.00065 0.00094 0.00047
Zn4 -0.00021 0.00024 0.00005
Zn5 0.00104 0.00078 -0.00206
Zn6 -0.00035 -0.00137 -0.00209
Ag1 0.00090 -0.00024 -0.00112
Ag2 -0.00229 0.00004 -0.00250
Ag3 -0.00021 0.00021 -0.00030
Ag4 0.00386 0.00066 -0.00044
Ag5 0.00042 0.00281 -0.00058
Cu1 0.00039 0.00002 -0.00028
Cu2 0.00057 -0.00166 -0.00187
Cu3 -0.00006 0.00297 -0.00077
Cu4 -0.00162 0.00015 -0.00239
Cu5 -0.00140 0.00188 0.00368
Cu6 -0.00324 -0.00132 0.00203
Na1 -0.00051 -0.00012 -0.00019
I1 -0.00050 0.00008 0.00009
I2 -0.00009 -0.00057 -0.00047
I3 0.00004 -0.00030 0.00136
I4 -0.00035 -0.00034 0.00088
I5 -0.00010 0.00006 0.00021
I6 0.00131 0.00098 0.00095
I7 0.00016 -0.00062 0.00066
I8 0.00022 -0.00032 0.00039
I9 -0.00071 -0.00050 0.00106
I10 -0.00049 -0.00027 0.00108
I11 0.00028 0.00003 0.00075
I12 -0.00008 0.00036 0.00113
I13 0.00020 -0.00187 -0.00071
I14 0.00038 -0.00037 0.00003
I15 0.00237 0.02849 -0.01121
I16 -0.01443 0.00434 -0.02407
I17 0.00063 0.00045 0.00004
I18 0.00054 -0.00048 0.00001
I19 -0.00058 -0.00048 -0.00052
I20 -0.00043 -0.00056 -0.00012
I21 0.02482 0.00582 -0.00474
I22 0.00742 -0.01623 -0.01774
I23 0.00023 -0.00028 -0.00015
I24 0.00026 0.00046 -0.00049

Zn3 moved by 0.01500 0.00000 0.00000; energy -279869.398144
Zn1 -0.00023 0.00017 -0.00069
Zn2 0.00140 -0.00027 -0.00046
Zn3 -0.07756 -0.00622 -0.00206
Zn4 0.00139 0.00002 0.00036
Zn5 0.00033 -0.00089 -0.00103
Zn6 0.00028 -0.00057 0.00042
Ag1 -0.00111 0.00096 -0.00195
Ag2 -0.00057 -0.00012 0.00057
Ag3 -0.00048 -0.00339 0.00091
Ag4 -0.00003 -0.00035 -0.00035
Ag5 0.00358 0.00058 -0.00013
Cu1 0.00032 -0.00036 -0.00001
Cu2 -0.00029 0.00071 -0.00009
Cu3 0.00166 -0.00305 -0.00408
Cu4 0.00005 0.00008 0.00039
Cu5 -0.00032 0.00559 -0.00099
Cu6 -0.00049 -0.00016 0.00096
Na1 0.00073 -0.00014 -0.00102
I1 -0.00009 0.00004 0.00006
I2 0.00102 -0.00012 0.00051
I3 0.00007 0.00013 0.00084
I4 0.00002 0.00023 0.00049
I5 0.00007 -0.00008 -0.00028
I6 -0.00002 -0.00010 -0.00034
I7 -0.00001 0.00012 0.00121
I8 -0.00022 -0.00050 0.00044
I9 -0.00049 -0.00028 -0.00035
I10 -0.00146 0.00078 0.00126
I11 -0.00014 0.00039 -0.00050
I12 -0.00034 0.00033 -0.00007
I13 0.04886 0.01233 -0.00848
I14 0.00686 -0.01140 -0.01011
I15 -0.00063 -0.00063 -0.00009
I16 -0.00013 0.00077 0.00004
I17 -0.00068 0.00008 -0.00014
I18 -0.00013 -0.00002 0.00011
I19 0.00268 0.00803 -0.00175
I20 0.01886 -0.00155 0.02630
I21 -0.00071 -0.00032 0.00042
I22 0.00009 0.00028 -0.00024
I23 -0.00102 0.00051 -0.00012
I24 -0.00114 -0.00163 0.00003

Zn3 moved by -0.01500 0.00000 0.00000; energy -279869.398127
Zn1 -0.00033 -0.00049 0.00111
Zn2 -0.00126 -0.00063 -0.00003
Zn3 0.08083 0.00775 -0.00035
Zn4 -0.00128 -0.00003 -0.00063
Zn5 -0.00021 0.00088 0.00093
Zn6 0.00039 0.00060 -0.00074
Ag1 0.00179 -0.00059 0.00119
Ag2 -0.00116 0.00000 -0.00083
Ag3 0.00014 0.00332 -0.00084
Ag4 0.00175 0.00068 0.00059
Ag5 -0.00336 -0.00054 0.00053
Cu1 -0.00052 -0.00007 0.00035
Cu2 -0.00001 -0.00084 0.00035
Cu3 -0.00148 0.00318 0.00381
Cu4 0.00020 -0.00015 -0.00049
Cu5 0.00067 -0.00519 0.00138
Cu6 0.00054 0.00026 -0.00060
Na1 -0.00190 0.00022 0.00055
I1 -0.00005 0.00034 -0.00044
I2 -0.00106 0.00022 -0.00088
I3 -0.00021 -0.00037 -0.00053
I4 -0.00027 0.00017 -0.00022
I5 0.00001 -0.00019 -0.00033
I6 0.00033 0.00010 -0.00003
I7 0.00042 0.00007 -0.00077
I8 -0.00028 0.00000 -0.00044
I9 0.00016 0.00001 0.00041
I10 0.00106 -0.00070 -0.00115
I11 0.00015 -0.00099 0.00078
I12 -0.00066 -0.00022 -0.00003
I13 -0.05224 -0.01333 0.00951
I14 -0.00578 0.01145 0.01011
I15 0.00030 0.00098 -0.00024
I16 0.00041 -0.00059 0.00024
I17 0.00031 0.00049 -0.00004
I18 0.00000 -0.00038 -0.00013
I19 -0.00252 -0.00866 0.00293
I20 -0.01834 0.00115 -0.02526
I21 0.00077 0.00043 -0.00012
I22 0.00009 0.00045 0.00041
I23 0.00169 -0.00034 0.00014
I24 0.00092 0.00156 -0.00021

Zn3 moved by -0.00428 0.01438 -0.00001; energy -279869.398119
Zn1 -0.00023 -0.00026 -0.00039
Zn2 -0.00056 0.00101 -0.00078
Zn3 0.01523 -0.08058 -0.00294
Zn4 0.00016 0.00119 -0.00028
Zn5 -0.00037 0.00019 -0.00068
Zn6 -0.00013 0.00038 0.00116
Ag1 0.00310 -0.00097 0.00308
Ag2 -0.00091 0.00027 -0.00068
Ag3 -0.00081 0.00144 -0.00036
Ag4 -0.00218 0.00121 -0.00393
Ag5 -0.00135 -0.00057 0.00073
Cu1 -0.00020 -0.00009 -0.00013
Cu2 0.00033 -0.00010 0.00047
Cu3 -0.00041 -0.00059 -0.00025
Cu4 0.00072 0.00009 -0.00023
Cu5 0.00103 -0.00039 0.00035
Cu6 -0.00137 0.00348 0.00355
Na1 -0.00302 -0.00118 0.00059
I1 -0.00028 0.00090 0.00033
I2 -0.00032 0.00009 0.00018
I3 -0.00034 -0.00076 -0.00094
I4 0.00041 -0.00074 0.00117
I5 0.00033 -0.00032 -0.00061
I6 0.00049 -0.00082 -0.00110
I7 0.00028 0.00020 0.00036
I8 -0.00012 0.00003 0.00015
I9 -0.00026 -0.00010 0.00049
I10 -0.00013 0.00029 0.00037
I11 -0.00011 -0.00023 0.00002
I12 -0.00137 -0.00018 -0.00096
I13 0.00000 0.00299 0.00013
I14 -0.01163 0.02830 0.02562
I15 0.00016 -0.00025 -0.00008
I16 0.00102 -0.00012 -0.00001
I17 -0.00010 -0.00126 -0.00072
I18 -0.00051 -0.00047 0.00010
I19 0.00786 0.04632 -0.01334
I20 -0.00698 0.00172 -0.01089
I21 0.00033 -0.00006 0.00005
I22 0.00111 0.00005 0.00038
I23 0.00082 -0.00058 0.00022
I24 0.00033 0.00046 -0.00023

Zn3 moved by 0.00428 -0.01438 0.00001; energy -279869.398132
Zn1 -0.00033 -0.00006 0.00081
Zn2 0.00070 -0.00192 0.00028
Zn3 -0.01655 0.07789 0.00558
Zn4 -0.00005 -0.00120 0.00000
Zn5 0.00049 -0.00020 0.00057
Zn6 0.00080 -0.00035 -0.00148
Ag1 -0.00244 0.00133 -0.00385
Ag2 -0.00082 -0.00039 0.00042
Ag3 0.00047 -0.00151 0.00043
Ag4 0.00390 -0.00086 0.00417
Ag5 0.00154 0.00061 -0.00034
Cu1 0.00000 -0.00034 0.00047
Cu2 -0.00062 -0.00004 -0.00020
Cu3 0.00061 0.00069 -0.00004
Cu4 -0.00047 -0.00015 0.00014
Cu5 -0.00068 0.00083 0.00004
Cu6 0.00141 -0.00335 -0.00318
Na1 0.00185 0.00126 -0.00105
I1 0.00015 -0.00053 -0.00070
I2 0.00029 0.00000 -0.00054
I3 0.00020 0.00052 0.00125
I4 -0.00067 0.00114 -0.00091
I5 -0.00025 0.00006 0.00000
I6 -0.00017 0.00082 0.00072
I7 0.00013 -0.00001 0.00009
I8 -0.00038 -0.00053 -0.00014
I9 -0.00007 -0.00017 -0.00044
I10 -0.00027 -0.00021 -0.00026
I11 0.00011 -0.00038 0.00026
I12 0.00036 0.00030 0.00085
I13 0.00048 -0.00266 -0.00016
I14 0.01340 -0.02921 -0.02721
I15 -0.00048 0.00060 -0.00025
I16 -0.00073 0.00031 0.00029
I17 -0.00028 0.00184 0.00054
I18 0.00038 0.00007 -0.00013
I19 -0.00700 -0.04346 0.01332
I20 0.00687 -0.00182 0.01071
I21 -0.00027 0.00017 0.00025
I22 -0.00092 0.00068 -0.00021
I23 -0.00014 0.00074 -0.00019
I24 -0.00055 -0.00053 0.00005

Zn3 moved by -0.00404 -0.00535 0.01342; energy -279869.398160
Zn1 -0.00124 -0.00087 0.00229
Zn2 0.00009 -0.00082 -0.00034
Zn3 0.02301 0.02745 -0.06690
Zn4 -0.00099 -0.00115 -0.00046
Zn5 0.00076 0.00136 0.00173
Zn6 0.00034 -0.00099 0.00026
Ag1 0.00176 0.00000 0.00216
Ag2 -0.00125 -0.00023 0.00031
Ag3 0.00033 -0.00333 0.00028
Ag4 0.00295 -0.00021 0.00247
Ag5 0.00294 0.00126 -0.00138
Cu1 -0.00066 0.00020 0.00085
Cu2 0.00000 -0.00049 0.00039
Cu3 -0.00067 0.00192 0.00176
Cu4 -0.00028 0.00026 0.00012
Cu5 -0.00006 -0.00266 0.00081
Cu6 0.00169 -0.00172 -0.00314
Na1 -0.00300 -0.00022 0.00062
I1 0.00051 0.00054 -0.00137
I2 0.00038 0.00042 -0.00126
I3 -0.00032 -0.00033 -0.00033
I4 -0.00042 -0.00021 -0.00096
I5 0.00023 -0.00010 -0.00055
I6 0.00017 0.00081 0.00025
I7 0.00012 0.00019 -0.00079
I8 -0.00008 0.00028 -0.00088
I9 0.00004 -0.00036 -0.00036
I10 -0.00103 -0.00088 -0.00120
I11 -0.00004 0.00039 -0.00037
I12 -0.00095 0.00006 -0.00049
I13 -0.02861 -0.00799 0.00574
I14 -0.00684 0.01782 0.01836
I15 0.00008 0.00052 -0.00022
I16 -0.00018 -0.00029 0.00054
I17 -0.00031 0.00250 0.00064
I18 0.00013 -0.00017 -0.00008
I19 -0.00576 -0.03201 0.01240
I20 0.01698 -0.00237 0.02788
I21 -0.00066 -0.00030 0.00010
I22 -0.00066 0.00054 0.00017
I23 0.00129 0.00070 0.00100
I24 0.00017 0.00049 -0.00005

Zn3 moved by 0.00404 0.00535 -0.01342; energy -279869.398161
Zn1 0.00068 0.00055 -0.00186
Zn2 0.00005 -0.00008 -0.00016
Zn3 -0.02307 -0.02816 0.06654
Zn4 0.00110 0.00113 0.00019
Zn5 -0.00064 -0.00137 -0.00183
Zn6 0.00034 0.00102 -0.00058
Ag1 -0.00109 0.00036 -0.00292
Ag2 -0.00048 0.00010 -0.00057
Ag3 -0.00067 0.00326 -0.00020
Ag4 -0.00123 0.00055 -0.00222
Ag5 -0.00273 -0.00122 0.00176
Cu1 0.00046 -0.00062 -0.00050
Cu2 -0.00029 0.00035 -0.00013
Cu3 0.00086 -0.00181 -0.00205
Cu4 0.00053 -0.00033 -0.00022
Cu5 0.00041 0.00310 -0.00042
Cu6 -0.00165 0.00183 0.00351
Na1 0.00183 0.00030 -0.00109
I1 -0.00065 -0.00016 0.00100
I2 -0.00041 -0.00033 0.00090
I3 0.00018 0.00009 0.00063
I4 0.00016 0.00061 0.00122
I5 -0.00015 -0.00016 -0.00006
I6 0.00014 -0.00081 -0.00063
I7 0.00029 0.00000 0.00124
I8 -0.00043 -0.00078 0.00088
I9 -0.00038 0.00010 0.00042
I10 0.00061 0.00097 0.00131
I11 0.00004 -0.00099 0.00066
I12 -0.00006 0.00005 0.00038
I13 0.02765 0.00797 -0.00573
I14 0.00827 -0.01847 -0.01873
I15 -0.00041 -0.00017 -0.00010
I16 0.00046 0.00047 -0.00026
I17 -0.00006 -0.00194 -0.00081
I18 -0.00026 -0.00023 0.00005
I19 0.00611 0.03321 -0.01146
I20 -0.01608 0.00210 -0.02725
I21 0.00072 0.00041 0.00019
I22 0.00084 0.00019 0.00000
I23 -0.00061 -0.00053 -0.00097
I24 -0.00040 -0.00056 -0.00013

Zn4 moved by 0.01500 0.00000 0.00000; energy -279869.398175
Zn1 -0.00015 -0.00077 -0.00035
Zn2 0.00172 -0.00088 0.00038
Zn3 0.00137 0.00040 -0.00064
Zn4 -0.07352 -0.00672 -0.00554
Zn5 0.00044 -0.00069 0.00058
Zn6 0.00049 0.00037 -0.00104
Ag1 0.00070 0.00015 0.00034
Ag2 -0.00052 -0.00021 -0.00023
Ag3 0.00155 -0.00268 -0.00415
Ag4 0.00086 0.00041 0.00076
Ag5 -0.00024 -0.00036 0.00098
Cu1 -0.00181 0.00056 -0.00133
Cu2 -0.00045 -0.00341 0.00092
Cu3 -0.00021 0.00092 -0.00047
Cu4 0.00142 -0.00014 -0.00043
Cu5 0.00324 0.00100 0.00002
Cu6 -0.00032 0.00538 -0.00170
Na1 -0.00088 -0.00071 0.00006
I1 -0.00022 0.00000 -0.00070
I2 -0.00114 0.00049 0.00069
I3 -0.00023 0.00084 -0.00056
I4 -0.00040 0.00049 0.00014
I5 0.00009 -0.00029 -0.00011
I6 0.00084 -0.00005 0.00049
I7 0.00054 0.00042 0.00127
I8 -0.00027 0.00006 0.00016
I9 -0.00006 -0.00015 -0.00013
I10 -0.00045 -0.00005 -0.00005
I11 0.00007 -0.00046 0.00125
I12 -0.00057 -0.00026 0.00031
I13 -0.00074 -0.00023 0.00039
I14 0.00034 -0.00009 -0.00044
I15 -0.00112 0.00082 -0.00026
I16 -0.00117 -0.00155 0.00034
I17 0.04447 0.01263 -0.00599
I18 0.00679 -0.00881 -0.01008
I19 -0.00033 -0.00124 0.00075
I20 -0.00022 0.00048 -0.00006
I21 -0.00057 0.00038 0.00009
I22 -0.00001 0.00065 0.00009
I23 0.00167 0.00501 -0.00151
I24 0.01899 -0.00168 0.02575

Zn4 moved by -0.01500 0.00000 0.00000; energy -279869.398158
Zn1 -0.00041 0.00045 0.00077
Zn2 -0.00158 -0.00003 -0.00088
Zn3 -0.00130 -0.00061 0.00049
Zn4 0.07656 0.00854 0.00321
Zn5 -0.00032 0.00069 -0.00069
Zn6 0.00018 -0.00034 0.00072
Ag1 -0.00003 0.00022 -0.00110
Ag2 -0.00121 0.00008 -0.00003
Ag3 -0.00190 0.00262 0.00424
Ag4 0.00085 -0.00008 -0.00052
Ag5 0.00045 0.00040 -0.00059
Cu1 0.00162 -0.00098 0.00167
Cu2 0.00016 0.00326 -0.00065
Cu3 0.00041 -0.00080 0.00018
Cu4 -0.00117 0.00007 0.00033
Cu5 -0.00288 -0.00056 0.00038
Cu6 0.00037 -0.00532 0.00206
Na1 -0.00028 0.00080 -0.00052
I1 0.00008 0.00038 0.00033
I2 0.00112 -0.00040 -0.00105
I3 0.00009 -0.00108 0.00087
I4 0.00015 -0.00009 0.00013
I5 -0.00001 0.00003 -0.00050
I6 -0.00052 0.00007 -0.00087
I7 -0.00013 -0.00022 -0.00082
I8 -0.00024 -0.00056 -0.00016
I9 -0.00027 -0.00011 0.00018
I10 0.00005 0.00014 0.00016
I11 -0.00007 -0.00015 -0.00098
I12 -0.00043 0.00037 -0.00042
I13 0.00081 0.00043 -0.00033
I14 0.00092 0.00013 0.00044
I15 0.00079 -0.00048 -0.00007
I16 0.00144 0.00174 -0.00005
I17 -0.04810 -0.01329 0.00662
I18 -0.00706 0.00840 0.01003
I19 0.00062 0.00101 0.00033
I20 0.00020 -0.00074 -0.00008
I21 0.00063 -0.00027 0.00021
I22 0.00019 0.00009 0.00008
I23 -0.00106 -0.00529 0.00164
I24 -0.01869 0.00149 -0.02476

Zn4 moved by -0.00428 0.01438 -0.00001; energy -279869.398152
Zn1 -0.00056 -0.00001 -0.00043
Zn2 -0.00011 0.00089 -0.00012
Zn3 -0.00032 0.00095 -0.00065
Zn4 0.01366 -0.07682 -0.00002
Zn5 -0.00086 0.00041 0.00115
Zn6 0.00026 -0.00020 -0.00057
Ag1 0.00027 0.00045 -0.00081
Ag2 -0.00103 0.00028 -0.00057
Ag3 -0.00072 -0.00078 -0.00010
Ag4 0.00155 0.00031 -0.00025
Ag5 -0.00159 0.00380 0.00411
Cu1 0.00254 -0.00091 0.00267
Cu2 -0.00069 0.00096 -0.00028
Cu3 0.00063 0.00008 0.00026
Cu4 -0.00291 -0.00135 0.00045
Cu5 -0.00118 -0.00040 0.00071
Cu6 0.00078 -0.00055 0.00053
Na1 -0.00307 0.00071 -0.00370
I1 -0.00019 0.00035 0.00034
I2 0.00030 0.00029 0.00010
I3 -0.00021 0.00009 -0.00006
I4 -0.00054 0.00002 -0.00066
I5 -0.00024 0.00058 -0.00005
I6 -0.00001 -0.00001 0.00010
I7 -0.00025 -0.00056 -0.00113
I8 0.00015 -0.00071 0.00079
I9 0.00083 -0.00023 -0.00050
I10 0.00009 -0.00088 -0.00125
I11 0.00004 -0.00009 0.00023
I12 -0.00007 0.00049 -0.00020
I13 0.00045 -0.00009 0.00005
I14 0.00140 -0.00021 0.00026
I15 0.00026 -0.00036 -0.00014
I16 0.00061 0.00051 -0.00005
I17 0.00017 0.00346 -0.00019
I18 -0.00991 0.01836 0.02220
I19 0.00017 -0.00035 0.00067
I20 0.00080 -0.00026 -0.00037
I21 0.00008 -0.00138 -0.00032
I22 -0.00040 -0.00033 0.00022
I23 0.00632 0.05140 -0.01244
I24 -0.00650 0.00210 -0.00997

Zn4 moved by 0.00428 -0.01438 0.00001; energy -279869.398168
Zn1 0.00001 -0.00031 0.00086
Zn2 0.00025 -0.00179 -0.00038
Zn3 0.00039 -0.00116 0.00050
Zn4 -0.01453 0.07330 0.00185
Zn5 0.00097 -0.00041 -0.00126
Zn6 0.00041 0.00023 0.00025
Ag1 0.00040 -0.00008 0.00005
Ag2 -0.00071 -0.00040 0.00031
Ag3 0.00038 0.00071 0.00017
Ag4 0.00016 0.00002 0.00050
Ag5 0.00180 -0.00375 -0.00371
Cu1 -0.00276 0.00048 -0.00234
Cu2 0.00040 -0.00110 0.00055
Cu3 -0.00044 0.00003 -0.00055
Cu4 0.00317 0.00128 -0.00054
Cu5 0.00152 0.00083 -0.00032
Cu6 -0.00074 0.00066 -0.00017
Na1 0.00189 -0.00061 0.00323
I1 0.00005 0.00003 -0.00071
I2 -0.00033 -0.00019 -0.00046
I3 0.00007 -0.00033 0.00036
I4 0.00028 0.00039 0.00093
I5 0.00032 -0.00086 -0.00055
I6 0.00033 0.00001 -0.00047
I7 0.00066 0.00075 0.00157
I8 -0.00065 0.00021 -0.00079
I9 -0.00115 -0.00003 0.00055
I10 -0.00049 0.00095 0.00135
I11 -0.00004 -0.00052 0.00006
I12 -0.00095 -0.00039 0.00010
I13 -0.00038 0.00029 0.00001
I14 -0.00013 0.00025 -0.00026
I15 -0.00059 0.00070 -0.00019
I16 -0.00033 -0.00033 0.00034
I17 -0.00015 -0.00276 -0.00006
I18 0.01008 -0.01912 -0.02329
I19 0.00012 0.00011 0.00041
I20 -0.00081 0.00000 0.00022
I21 -0.00002 0.00150 0.00062
I22 0.00058 0.00106 -0.00005
I23 -0.00523 -0.04764 0.01156
I24 0.00619 -0.00202 0.00973

Zn4 moved by -0.00404 -0.00535 0.01342; energy -279869.398161
Zn1 0.00032 0.00135 0.00189
Zn2 -0.00054 -0.00105 -0.00084
Zn3 0.00011 -0.00068 0.00016
Zn4 0.01889 0.02865 -0.06732
Zn5 -0.00055 -0.00127 0.00049
Zn6 -0.00041 -0.00067 0.00203
Ag1 -0.00036 0.00000 -0.00007
Ag2 -0.00140 0.00046 0.00043
Ag3 -0.00088 0.00171 0.00211
Ag4 0.00043 0.00044 0.00011
Ag5 0.00170 -0.00200 -0.00303
Cu1 0.00173 -0.00057 0.00275
Cu2 0.00011 -0.00308 0.00072
Cu3 0.00029 -0.00039 0.00030
Cu4 -0.00311 -0.00082 0.00036
Cu5 0.00333 0.00151 -0.00147
Cu6 -0.00034 -0.00248 0.00102
Na1 0.00100 -0.00053 0.00143
I1 0.00009 -0.00006 -0.00053
I2 -0.00136 -0.00091 -0.00157
I3 0.00002 0.00067 -0.00042
I4 -0.00037 0.00029 -0.00039
I5 0.00048 0.00025 -0.00141
I6 0.00043 0.00025 -0.00123
I7 -0.00019 -0.00021 -0.00044
I8 -0.00046 -0.00108 -0.00108
I9 0.00055 0.00004 -0.00027
I10 0.00003 0.00070 0.00050
I11 -0.00011 -0.00011 -0.00103
I12 -0.00020 0.00067 -0.00093
I13 -0.00062 -0.00001 -0.00032
I14 0.00026 0.00027 0.00023
I15 0.00026 0.00035 0.00085
I16 0.00043 0.00049 0.00018
I17 -0.02499 -0.00785 0.00428
I18 -0.00857 0.01651 0.02304
I19 0.00034 0.00038 0.00046
I20 -0.00030 -0.00057 0.00024
I21 -0.00009 0.00181 0.00067
I22 0.00031 0.00055 0.00012
I23 -0.00383 -0.03001 0.00985
I24 0.01758 -0.00299 0.02816

Zn4 moved by 0.00404 0.00535 -0.01342; energy -279869.398165
Zn1 -0.00088 -0.00167 -0.00147
Zn2 0.00068 0.00014 0.00034
Zn3 -0.00004 0.00048 -0.00031
Zn4 -0.01910 -0.02864 0.06715
Zn5 0.00067 0.00127 -0.00060
Zn6 0.00108 0.00070 -0.00235
Ag1 0.00104 0.00037 -0.00069
Ag2 -0.00033 -0.00058 -0.00068
Ag3 0.00053 -0.00178 -0.00203
Ag4 0.00128 -0.00011 0.00013
Ag5 -0.00150 0.00205 0.00344
Cu1 -0.00192 0.00014 -0.00241
Cu2 -0.00040 0.00294 -0.00045
Cu3 -0.00009 0.00051 -0.00060
Cu4 0.00337 0.00075 -0.00046
Cu5 -0.00296 -0.00107 0.00185
Cu6 0.00038 0.00259 -0.00066
Na1 -0.00217 0.00063 -0.00189
I1 -0.00023 0.00044 0.00016
I2 0.00133 0.00100 0.00121
I3 -0.00015 -0.00091 0.00073
I4 0.00012 0.00012 0.00066
I5 -0.00040 -0.00052 0.00081
I6 -0.00011 -0.00024 0.00086
I7 0.00060 0.00040 0.00088
I8 -0.00004 0.00058 0.00108
I9 -0.00088 -0.00030 0.00032
I10 -0.00044 -0.00062 -0.00039
I11 0.00011 -0.00050 0.00131
I12 -0.00081 -0.00056 0.00082
I13 0.00068 0.00021 0.00039
I14 0.00100 -0.00023 -0.00023
I15 -0.00059 -0.00001 -0.00118
I16 -0.00016 -0.00031 0.00011
I17 0.02372 0.00820 -0.00453
I18 0.00877 -0.01780 -0.02393
I19 -0.00006 -0.00062 0.00062
I20 0.00028 0.00031 -0.00038
I21 0.00015 -0.00170 -0.00038
I22 -0.00013 0.00019 0.00005
I23 0.00448 0.03128 -0.00976
I24 -0.01687 0.00292 -0.02754

Zn5 moved by 0.01500 0.00000 0.00000; energy -279869.398160
Zn1 0.00117 -0.00065 0.00090
Zn2 0.00006 0.00009 -0.00113
Zn3 0.00031 -0.00047 0.00064
Zn4 0.00044 -0.00085 -0.00104
Zn5 -0.07547 -0.00021 -0.00127
Zn6 0.00204 0.00018 -0.00008
Ag1 -0.00009 -0.00040 -0.00011
Ag2 -0.00088 0.00499 -0.00150
Ag3 -0.00027 0.00023 0.00055
Ag4 0.00048 -0.00328 0.00089
Ag5 -0.00141 0.00060 -0.00111
Cu1 0.00308 0.00026 0.00004
Cu2 -0.00072 -0.00073 -0.00031
Cu3 0.00152 -0.00013 -0.00064
Cu4 0.00207 -0.00304 -0.00457
Cu5 0.00057 -0.00006 0.00000
Cu6 0.00045 -0.00004 0.00077
Na1 -0.00061 0.00084 -0.00041
I1 -0.00065 0.00058 -0.00009
I2 0.00003 0.00052 -0.00009
I3 0.00112 0.00260 0.00001
I4 0.01902 0.00033 0.02577
I5 -0.00105 -0.00046 -0.00005
I6 -0.00013 -0.00024 -0.00040
I7 -0.00057 0.00066 0.00017
I8 -0.00184 -0.00139 -0.00002
I9 0.04574 0.01017 -0.00864
I10 0.00734 -0.01135 -0.01190
I11 -0.00050 -0.00123 0.00002
I12 -0.00094 0.00093 -0.00014
I13 0.00016 0.00005 -0.00021
I14 0.00069 -0.00004 -0.00033
I15 -0.00046 0.00012 0.00090
I16 0.00013 -0.00023 0.00051
I17 -0.00065 0.00007 -0.00076
I18 -0.00154 0.00039 0.00132
I19 0.00000 0.00051 -0.00005
I20 -0.00020 0.00019 -0.00018
I21 0.00007 -0.00017 0.00032
I22 0.00090 0.00032 0.00086
I23 0.00047 0.00059 0.00101
I24 0.00015 -0.00023 0.00033

Zn5 moved by -0.01500 0.00000 0.00000; energy -279869.398143
Zn1 -0.00173 0.00033 -0.00048
Zn2 0.00008 -0.00100 0.00064
Zn3 -0.00024 0.00026 -0.00079
Zn4 -0.00032 0.00083 0.00076
Zn5 0.07854 0.00177 -0.00117
Zn6 -0.00136 -0.00015 -0.00025
Ag1 0.00077 0.00077 -0.00065
Ag2 -0.00085 -0.00514 0.00125
Ag3 -0.00007 -0.00030 -0.00048
Ag4 0.00124 0.00361 -0.00065
Ag5 0.00161 -0.00056 0.00151
Cu1 -0.00326 -0.00069 0.00032
Cu2 0.00044 0.00059 0.00057
Cu3 -0.00132 0.00024 0.00034
Cu4 -0.00184 0.00299 0.00450
Cu5 -0.00023 0.00050 0.00039
Cu6 -0.00040 0.00015 -0.00042
Na1 -0.00056 -0.00076 -0.00005
I1 0.00051 -0.00020 -0.00028
I2 -0.00006 -0.00042 -0.00027
I3 -0.00129 -0.00328 0.00045
I4 -0.01870 0.00000 -0.02431
I5 0.00112 0.00019 -0.00056
I6 0.00044 0.00024 0.00004
I7 0.00098 -0.00046 0.00027
I8 0.00134 0.00089 0.00002
I9 -0.04944 -0.01142 0.00976
I10 -0.00790 0.01138 0.01192
I11 0.00050 0.00063 0.00026
I12 -0.00006 -0.00083 0.00003
I13 -0.00008 0.00015 0.00027
I14 0.00057 0.00008 0.00033
I15 0.00013 0.00022 -0.00124
I16 0.00016 0.00042 -0.00023
I17 0.00028 0.00049 0.00059
I18 0.00142 -0.00079 -0.00133
I19 0.00028 -0.00075 0.00113
I20 0.00019 -0.00045 0.00004
I21 0.00000 0.00028 -0.00003
I22 -0.00072 0.00042 -0.00070
I23 0.00022 -0.00042 -0.00098
I24 -0.00037 0.00016 -0.00051

Zn5 moved by -0.00428 0.01438 -0.00001; energy -279869.398121
Zn1 -0.00058 0.00127 0.00021
Zn2 0.00066 -0.00055 -0.00064
Zn3 -0.00089 -0.00006 0.00091
Zn4 -0.00071 0.00044 -0.00135
Zn5 0.02054 -0.07892 -0.00103
Zn6 -0.00023 0.00117 -0.00030
Ag1 -0.00113 0.00354 0.00324
Ag2 -0.00026 -0.00063 0.00007
Ag3 0.00043 0.00014 -0.00022
Ag4 0.00038 0.00129 -0.00031
Ag5 0.00256 -0.00087 0.00307
Cu1 -0.00132 -0.00060 0.00058
Cu2 -0.00338 0.00064 -0.00390
Cu3 -0.00365 -0.00135 0.00081
Cu4 -0.00038 -0.00050 -0.00034
Cu5 0.00026 0.00071 -0.00028
Cu6 -0.00025 0.00037 -0.00038
Na1 -0.00009 -0.00013 0.00029
I1 0.00005 -0.00136 -0.00062
I2 -0.00051 -0.00069 -0.00006
I3 0.00445 0.04872 -0.01722
I4 -0.00636 0.00189 -0.00959
I5 0.00044 -0.00007 -0.00034
I6 0.00102 -0.00041 0.00026
I7 0.00076 -0.00041 0.00042
I8 0.00038 0.00002 -0.00008
I9 -0.00312 0.00153 0.00133
I10 -0.01219 0.02647 0.02581
I11 0.00015 -0.00070 0.00020
I12 0.00028 0.00009 -0.00036
I13 0.00123 -0.00017 -0.00067
I14 0.00104 -0.00073 -0.00121
I15 -0.00019 0.00025 -0.00017
I16 0.00056 0.00035 -0.00014
I17 -0.00012 0.00036 0.00044
I18 0.00008 -0.00002 0.00033
I19 0.00007 0.00007 0.00048
I20 -0.00053 -0.00040 -0.00073
I21 -0.00020 0.00079 0.00069
I22 -0.00027 0.00035 0.00036
I23 0.00033 -0.00111 -0.00101
I24 0.00071 -0.00076 0.00148

Zn5 moved by 0.00428 -0.01438 0.00001; energy -279869.398132
Zn1 0.00002 -0.00159 0.00020
Zn2 -0.00052 -0.00035 0.00014
Zn3 0.00096 -0.00015 -0.00105
Zn4 0.00083 -0.00046 0.00108
Zn5 -0.02149 0.07633 0.00395
Zn6 0.00090 -0.00114 -0.00002
Ag1 0.00179 -0.00315 -0.00398
Ag2 -0.00148 0.00051 -0.00032
Ag3 -0.00078 -0.00021 0.00030
Ag4 0.00133 -0.00096 0.00056
Ag5 -0.00237 0.00091 -0.00268
Cu1 0.00111 0.00017 -0.00023
Cu2 0.00307 -0.00077 0.00414
Cu3 0.00387 0.00146 -0.00110
Cu4 0.00064 0.00042 0.00025
Cu5 0.00009 -0.00028 0.00067
Cu6 0.00030 -0.00026 0.00073
Na1 -0.00108 0.00022 -0.00075
I1 -0.00020 0.00174 0.00024
I2 0.00048 0.00079 -0.00030
I3 -0.00432 -0.04573 0.01623
I4 0.00597 -0.00135 0.00974
I5 -0.00037 -0.00020 -0.00027
I6 -0.00069 0.00042 -0.00062
I7 -0.00035 0.00060 0.00003
I8 -0.00088 -0.00052 0.00008
I9 0.00320 -0.00171 -0.00137
I10 0.01233 -0.02727 -0.02722
I11 -0.00015 0.00010 0.00008
I12 -0.00128 0.00002 0.00026
I13 -0.00116 0.00037 0.00073
I14 0.00022 0.00076 0.00120
I15 -0.00014 0.00009 -0.00015
I16 -0.00029 -0.00016 0.00042
I17 -0.00025 0.00021 -0.00061
I18 -0.00021 -0.00038 -0.00035
I19 0.00021 -0.00032 0.00060
I20 0.00051 0.00015 0.00058
I21 0.00027 -0.00068 -0.00039
I22 0.00045 0.00038 -0.00019
I23 0.00036 0.00129 0.00104
I24 -0.00093 0.00069 -0.00166

Zn5 moved by -0.00404 -0.00535 0.01342; energy -279869.398157
Zn1 -0.00110 -0.00088 -0.00053
Zn2 -0.00082 -0.00116 0.00181
Zn3 -0.00060 -0.00083 0.00048
Zn4 0.00077 0.00144 0.00188
Zn5 0.02113 0.02649 -0.06831
Zn6 0.00054 -0.00031 -0.00048
Ag1 0.00187 -0.00140 -0.00354
Ag2 -0.00124 -0.00305 0.00060
Ag3 -0.00061 0.00018 0.00017
Ag4 0.00123 -0.00287 0.00065
Ag5 0.00172 0.00008 0.00243
Cu1 0.00314 0.00071 -0.00175
Cu2 0.00195 -0.00035 0.00267
Cu3 -0.00259 -0.00039 0.00054
Cu4 -0.00054 0.00156 0.00213
Cu5 -0.00032 0.00066 0.00081
Cu6 -0.00055 -0.00023 0.00061
Na1 -0.00065 0.00005 -0.00013
I1 -0.00021 0.00205 0.00055
I2 0.00028 0.00026 -0.00025
I3 -0.00320 -0.03291 0.01383
I4 0.01625 -0.00150 0.02702
I5 -0.00077 -0.00042 -0.00022
I6 -0.00046 0.00035 -0.00026
I7 0.00069 0.00035 0.00111
I8 0.00047 0.00026 0.00014
I9 -0.02733 -0.00625 0.00639
I10 -0.00904 0.01719 0.01897
I11 0.00018 0.00008 0.00020
I12 -0.00079 -0.00063 0.00039
I13 0.00058 0.00030 -0.00017
I14 0.00080 0.00033 0.00026
I15 -0.00027 0.00030 -0.00128
I16 0.00038 0.00060 -0.00052
I17 0.00013 0.00011 -0.00047
I18 -0.00131 -0.00110 -0.00138
I19 0.00029 0.00036 0.00008
I20 -0.00027 -0.00010 -0.00047
I21 0.00045 0.00040 -0.00089
I22 0.00044 0.00067 -0.00108
I23 0.00005 -0.00030 -0.00071
I24 -0.00064 -0.00010 -0.00125

Zn5 moved by 0.00404 0.00535 -0.01342; energy -279869.398158
Zn1 0.00055 0.00055 0.00095
Zn2 0.00096 0.00026 -0.00231
Zn3 0.00067 0.00062 -0.00062
Zn4 -0.00066 -0.00145 -0.00216
Zn5 -0.02094 -0.02714 0.06815
Zn6 0.00014 0.00034 0.00016
Ag1 -0.00120 0.00176 0.00279
Ag2 -0.00050 0.00292 -0.00085
Ag3 0.00027 -0.00025 -0.00010
Ag4 0.00049 0.00320 -0.00040
Ag5 -0.00151 -0.00004 -0.00203
Cu1 -0.00331 -0.00113 0.00208
Cu2 -0.00224 0.00022 -0.00241
Cu3 0.00279 0.00049 -0.00083
Cu4 0.00079 -0.00163 -0.00222
Cu5 0.00067 -0.00022 -0.00042
Cu6 0.00060 0.00034 -0.00026
Na1 -0.00052 0.00004 -0.00033
I1 0.00007 -0.00168 -0.00092
I2 -0.00031 -0.00016 -0.00011
I3 0.00298 0.03419 -0.01374
I4 -0.01566 0.00193 -0.02608
I5 0.00084 0.00015 -0.00038
I6 0.00078 -0.00035 -0.00011
I7 -0.00028 -0.00015 -0.00066
I8 -0.00097 -0.00076 -0.00014
I9 0.02594 0.00583 -0.00633
I10 0.00887 -0.01783 -0.01927
I11 -0.00018 -0.00068 0.00009
I12 -0.00022 0.00074 -0.00050
I13 -0.00050 -0.00010 0.00023
I14 0.00046 -0.00030 -0.00027
I15 -0.00006 0.00004 0.00094
I16 -0.00010 -0.00042 0.00080
I17 -0.00050 0.00046 0.00031
I18 0.00116 0.00069 0.00137
I19 0.00000 -0.00061 0.00100
I20 0.00025 -0.00016 0.00033
I21 -0.00039 -0.00029 0.00119
I22 -0.00026 0.00007 0.00124
I23 0.00063 0.00046 0.00074
I24 0.00042 0.00004 0.00107

Zn6 moved by 0.01500 0.00000 0.00000; energy -279869.398149
Zn1 0.00078 0.00063 -0.00048
Zn2 0.00061 -0.00109 0.00042
Zn3 -0.00002 -0.00061 -0.00029
Zn4 0.00021 -0.00004 -0.00094
Zn5 0.00176 -0.00009 0.00065
Zn6 -0.07715 -0.00648 -0.00440
Ag1 0.00317 0.00083 -0.00066
Ag2 -0.00117 -0.00048 0.00057
Ag3 -0.00075 -0.00073 -0.00001
Ag4 0.00060 0.00113 -0.00024
Ag5 0.00039 -0.00003 0.00025
Cu1 -0.00024 0.00552 -0.00196
Cu2 0.00127 -0.00029 -0.00012
Cu3 0.00020 0.00033 0.00035
Cu4 -0.00007 -0.00324 0.00057
Cu5 0.00060 0.00023 0.00078
Cu6 -0.00171 0.00075 -0.00127
Na1 0.00092 -0.00204 -0.00359
I1 -0.00076 -0.00026 0.00020
I2 -0.00016 -0.00027 -0.00055
I3 -0.00107 0.00038 -0.00007
I4 -0.00165 -0.00160 0.00041
I5 0.05129 0.01273 -0.00456
I6 0.00749 -0.00953 -0.01142
I7 -0.00025 -0.00135 0.00038
I8 -0.00033 0.00038 0.00004
I9 -0.00087 0.00015 0.00001
I10 -0.00029 0.00018 -0.00002
I11 0.00178 0.00464 -0.00138
I12 0.01449 -0.00143 0.02443
I13 -0.00001 -0.00003 -0.00042
I14 0.00005 0.00020 0.00042
I15 -0.00034 0.00101 -0.00070
I16 -0.00032 0.00045 0.00022
I17 -0.00007 0.00015 0.00013
I18 0.00063 -0.00018 0.00072
I19 0.00049 0.00025 0.00188
I20 0.00023 -0.00011 0.00014
I21 0.00012 0.00000 -0.00008
I22 -0.00012 0.00021 -0.00019
I23 0.00051 -0.00003 0.00062
I24 -0.00022 -0.00025 0.00017

Zn6 moved by -0.01500 0.00000 0.00000; energy -279869.398120
Zn1 -0.00134 -0.00095 0.00091
Zn2 -0.00047 0.00019 -0.00092
Zn3 0.00009 0.00040 0.00014
Zn4 -0.00011 0.00003 0.00067
Zn5 -0.00164 0.00008 -0.00075
Zn6 0.08150 0.00839 0.00246
Ag1 -0.00248 -0.00046 -0.00009
Ag2 -0.00055 0.00035 -0.00083
Ag3 0.00041 0.00066 0.00008
Ag4 0.00111 -0.00079 0.00049
Ag5 -0.00018 0.00008 0.00015
Cu1 0.00004 -0.00598 0.00231
Cu2 -0.00156 0.00014 0.00039
Cu3 0.00000 -0.00022 -0.00064
Cu4 0.00033 0.00318 -0.00067
Cu5 -0.00025 0.00021 -0.00040
Cu6 0.00176 -0.00064 0.00163
Na1 -0.00211 0.00213 0.00314
I1 0.00062 0.00064 -0.00057
I2 0.00013 0.00036 0.00019
I3 0.00092 -0.00062 0.00037
I4 0.00139 0.00200 -0.00014
I5 -0.05494 -0.01429 0.00462
I6 -0.00731 0.00948 0.01098
I7 0.00066 0.00155 0.00007
I8 -0.00016 -0.00088 -0.00004
I9 0.00053 -0.00041 0.00004
I10 -0.00012 -0.00010 0.00013
I11 -0.00185 -0.00564 0.00177
I12 -0.01525 0.00143 -0.02362
I13 0.00008 0.00023 0.00048
I14 0.00121 -0.00016 -0.00042
I15 0.00001 -0.00067 0.00038
I16 0.00061 -0.00026 0.00007
I17 -0.00030 0.00042 -0.00031
I18 -0.00077 -0.00021 -0.00075
I19 -0.00021 -0.00049 -0.00080
I20 -0.00025 -0.00015 -0.00029
I21 -0.00005 0.00011 0.00037
I22 0.00030 0.00052 0.00036
I23 0.00018 0.00019 -0.00060
I24 0.00001 0.00019 -0.00035

Zn6 moved by -0.00428 0.01438 -0.00001; energy -279869.398176
Zn1 -0.00071 0.00090 -0.00032
Zn2 -0.00085 -0.00027 0.00081
Zn3 -0.00051 0.00024 -0.00118
Zn4 0.00035 -0.00011 -0.00059
Zn5 -0.00026 0.00122 -0.00008
Zn6 0.01529 -0.07279 -0.00124
Ag1 -0.00099 -0.00059 -0.00002
Ag2 -0.00236 0.00341 0.00348
Ag3 -0.00337 0.00088 -0.00415
Ag4 0.00132 0.00013 0.00061
Ag5 0.00016 0.00047 -0.00027
Cu1 0.00066 -0.00077 0.00052
Cu2 -0.00338 -0.00138 0.00076
Cu3 0.00069 0.00011 -0.00043
Cu4 -0.00042 0.00087 -0.00057
Cu5 0.00000 0.00049 -0.00023
Cu6 0.00256 -0.00068 0.00280
Na1 -0.00134 -0.00060 0.00002
I1 0.00026 0.00013 -0.00018
I2 0.00071 -0.00030 0.00017
I3 0.00032 -0.00060 0.00021
I4 0.00050 0.00060 -0.00008
I5 -0.00076 0.00226 -0.00027
I6 -0.01080 0.02067 0.02390
I7 0.00030 -0.00007 0.00033
I8 0.00062 -0.00056 -0.00028
I9 -0.00001 -0.00141 -0.00045
I10 -0.00063 -0.00045 0.00015
I11 0.00628 0.04583 -0.01248
I12 -0.00596 0.00273 -0.01013
I13 0.00006 0.00025 0.00035
I14 0.00101 0.00016 0.00031
I15 -0.00031 0.00044 -0.00032
I16 -0.00021 -0.00001 -0.00060
I17 -0.00056 0.00110 0.00051
I18 -0.00033 -0.00024 0.00036
I19 -0.00022 -0.00098 -0.00088
I20 0.00068 -0.00096 0.00123
I21 0.00115 -0.00010 -0.00049
I22 0.00037 -0.00052 -0.00115
I23 0.00031 0.00027 0.00010
I24 0.00039 0.00024 -0.00027

Zn6 moved by 0.00428 -0.01438 0.00001; energy -279869.398191
Zn1 0.00015 -0.00122 0.00074
Zn2 0.00099 -0.00063 -0.00130
Zn3 0.00058 -0.00045 0.00103
Zn4 -0.00024 0.00010 0.00031
Zn5 0.00039 -0.00122 -0.00003
Zn6 -0.01572 0.06979 0.00325
Ag1 0.00166 0.00095 -0.00074
Ag2 0.00062 -0.00352 -0.00373
Ag3 0.00301 -0.00094 0.00421
Ag4 0.00040 0.00020 -0.00037
Ag5 0.00005 -0.00043 0.00066
Cu1 -0.00086 0.00035 -0.00017
Cu2 0.00311 0.00124 -0.00049
Cu3 -0.00049 0.00000 0.00014
Cu4 0.00068 -0.00093 0.00048
Cu5 0.00035 -0.00005 0.00062
Cu6 -0.00253 0.00078 -0.00246
Na1 0.00017 0.00068 -0.00048
I1 -0.00040 0.00025 -0.00019
I2 -0.00074 0.00039 -0.00053
I3 -0.00046 0.00037 0.00009
I4 -0.00076 -0.00019 0.00035
I5 0.00127 -0.00240 -0.00039
I6 0.01151 -0.02117 -0.02549
I7 0.00011 0.00026 0.00012
I8 -0.00112 0.00007 0.00028
I9 -0.00032 0.00116 0.00051
I10 0.00022 0.00054 -0.00004
I11 -0.00588 -0.04318 0.01178
I12 0.00484 -0.00248 0.00994
I13 0.00001 -0.00005 -0.00029
I14 0.00025 -0.00012 -0.00031
I15 -0.00002 -0.00010 -0.00001
I16 0.00049 0.00020 0.00088
I17 0.00019 -0.00054 -0.00067
I18 0.00020 -0.00016 -0.00038
I19 0.00050 0.00074 0.00195
I20 -0.00070 0.00070 -0.00137
I21 -0.00108 0.00020 0.00078
I22 -0.00019 0.00125 0.00130
I23 0.00038 -0.00010 -0.00007
I24 -0.00062 -0.00032 0.00010

Zn6 moved by -0.00404 -0.00535 0.01342; energy -279869.398136
Zn1 -0.00010 -0.00086 0.00053
Zn2 -0.00064 -0.00165 0.00023
Zn3 0.00078 0.00135 0.00155
Zn4 -0.00090 -0.00057 0.00204
Zn5 -0.00038 -0.00053 -0.00065
Zn6 0.02093 0.02615 -0.07135
Ag1 0.00366 0.00139 -0.00170
Ag2 0.00059 -0.00201 -0.00323
Ag3 0.00181 -0.00027 0.00209
Ag4 0.00107 -0.00026 0.00049
Ag5 -0.00044 0.00044 0.00070
Cu1 -0.00058 -0.00276 0.00103
Cu2 -0.00304 -0.00067 0.00064
Cu3 -0.00038 0.00031 -0.00008
Cu4 0.00043 -0.00364 0.00066
Cu5 -0.00048 0.00005 0.00058
Cu6 0.00179 -0.00010 0.00264
Na1 -0.00160 0.00144 0.00138
I1 -0.00069 -0.00008 -0.00035
I2 -0.00056 0.00038 -0.00013
I3 0.00048 0.00010 0.00124
I4 0.00011 0.00058 0.00022
I5 -0.02554 -0.00765 0.00234
I6 -0.00930 0.01730 0.02243
I7 0.00042 0.00072 0.00007
I8 -0.00063 -0.00051 0.00024
I9 -0.00040 0.00159 0.00061
I10 -0.00002 0.00014 0.00012
I11 -0.00469 -0.02936 0.01062
I12 0.01723 -0.00300 0.03307
I13 0.00016 -0.00012 -0.00015
I14 -0.00052 -0.00066 -0.00159
I15 -0.00014 0.00104 -0.00075
I16 0.00001 0.00021 -0.00035
I17 0.00031 0.00058 -0.00125
I18 0.00036 0.00012 -0.00121
I19 -0.00027 -0.00041 -0.00023
I20 -0.00042 -0.00060 -0.00109
I21 0.00075 0.00025 -0.00010
I22 0.00030 0.00090 0.00048
I23 0.00037 0.00023 -0.00102
I24 0.00018 0.00043 -0.00079

Zn6 moved by 0.00404 0.00535 -0.01342; energy -279869.398144
Zn1 -0.00046 0.00054 -0.00011
Zn2 0.00077 0.00075 -0.00073
Zn3 -0.00071 -0.00155 -0.00170
Zn4 0.00101 0.00056 -0.00231
Zn5 0.00050 0.00053 0.00054
Zn6 -0.02092 -0.02625 0.07077
Ag1 -0.00298 -0.00102 0.00094
Ag2 -0.00232 0.00189 0.00299
Ag3 -0.00215 0.00021 -0.00202
Ag4 0.00064 0.00059 -0.00024
Ag5 0.00065 -0.00040 -0.00031
Cu1 0.00037 0.00233 -0.00069
Cu2 0.00275 0.00052 -0.00038
Cu3 0.00058 -0.00020 -0.00021
Cu4 -0.00018 0.00357 -0.00074
Cu5 0.00083 0.00039 -0.00019
Cu6 -0.00174 0.00020 -0.00229
Na1 0.00042 -0.00136 -0.00184
I1 0.00054 0.00046 -0.00002
I2 0.00053 -0.00029 -0.00023
I3 -0.00062 -0.00033 -0.00094
I4 -0.00037 -0.00019 0.00005
I5 0.02489 0.00725 -0.00312
I6 0.00994 -0.01818 -0.02353
I7 -0.00001 -0.00053 0.00038
I8 0.00013 0.00001 -0.00024
I9 0.00007 -0.00185 -0.00055
I10 -0.00039 -0.00005 -0.00001
I11 0.00467 0.02996 -0.01038
I12 -0.01714 0.00305 -0.03197
I13 -0.00009 0.00032 0.00022
I14 0.00178 0.00070 0.00158
I15 -0.00019 -0.00070 0.00043
I16 0.00028 -0.00002 0.00064
I17 -0.00067 -0.00002 0.00107
I18 -0.00049 -0.00052 0.00118
I19 0.00055 0.00016 0.00130
I20 0.00040 0.00035 0.00094
I21 -0.00068 -0.00014 0.00039
I22 -0.00012 -0.00018 -0.00032
I23 0.00032 -0.00007 0.00105
I24 -0.00040 -0.00050 0.00061

Ag1 moved by 0.01500 0.00000 0.00000; energy -279869.398485
Zn1 -0.00053 0.00046 0.00009
Zn2 0.00049 -0.00035 -0.00071
Zn3 -0.00141 0.00236 0.00206
Zn4 0.00042 0.00004 -0.00080
Zn5 -0.00037 -0.00166 0.00089
Zn6 0.00316 -0.00052 0.00419
Ag1 -0.03264 0.00267 0.00184
Ag2 -0.00062 -0.00002 -0.00031
Ag3 0.00014 -0.00019 0.00043
Ag4 0.00066 0.00003 0.00022
Ag5 0.00024 -0.00023 -0.00010
Cu1 0.00019 -0.00002 0.00029
Cu2 -0.00095 0.00022 -0.00048
Cu3 0.00024 0.00005 -0.00011
Cu4 -0.00019 0.00239 -0.00063
Cu5 0.00017 0.00014 0.00007
Cu6 0.00010 -0.00001 0.00047
Na1 0.00099 0.00015 -0.00050
I1 -0.00080 -0.00173 0.00036
I2 -0.00009 0.00004 -0.00009
I3 0.00277 -0.00484 -0.00850
I4 -0.00027 0.00052 -0.00006
I5 -0.00130 -0.00030 -0.00052
I6 0.00001 -0.00024 -0.00100
I7 0.00031 0.00014 0.00022
I8 -0.00055 -0.00048 0.00005
I9 0.00030 -0.00046 -0.00021
I10 -0.00015 0.00034 0.00027
I11 -0.00055 0.00026 -0.00049
I12 0.02386 0.00689 -0.01027
I13 0.00037 0.00006 -0.00021
I14 0.00755 -0.00525 0.01197
I15 -0.00031 -0.00019 0.00006
I16 0.00018 0.00003 0.00024
I17 -0.00041 0.00031 -0.00015
I18 -0.00074 -0.00072 0.00041
I19 0.00027 -0.00058 0.00019
I20 -0.00044 -0.00033 -0.00088
I21 -0.00005 0.00023 0.00079
I22 0.00000 0.00051 0.00034
I23 -0.00008 0.00029 0.00044
I24 0.00003 0.00001 0.00012

Ag1 moved by -0.01500 0.00000 0.00000; energy -279869.398466
Zn1 -0.00003 -0.00077 0.00033
Zn2 -0.00034 -0.00056 0.00021
Zn3 0.00148 -0.00256 -0.00221
Zn4 -0.00031 -0.00005 0.00052
Zn5 0.00049 0.00165 -0.00098
Zn6 -0.00249 0.00055 -0.00450
Ag1 0.03507 -0.00134 -0.00365
Ag2 -0.00111 -0.00011 0.00005
Ag3 -0.00049 0.00012 -0.00035
Ag4 0.00105 0.00030 0.00003
Ag5 -0.00004 0.00027 0.00050
Cu1 -0.00039 -0.00040 0.00005
Cu2 0.00065 -0.00036 0.00074
Cu3 -0.00004 0.00006 -0.00018
Cu4 0.00044 -0.00246 0.00054
Cu5 0.00018 0.00030 0.00031
Cu6 -0.00005 0.00012 -0.00011
Na1 -0.00215 -0.00006 0.00004
I1 0.00072 0.00189 -0.00068
I2 0.00006 0.00006 -0.00028
I3 -0.00296 0.00458 0.00870
I4 0.00002 -0.00012 0.00032
I5 0.00136 0.00003 -0.00009
I6 0.00031 0.00024 0.00062
I7 0.00010 0.00006 0.00023
I8 0.00005 -0.00002 -0.00005
I9 -0.00063 0.00020 0.00026
I10 -0.00026 -0.00025 -0.00015
I11 0.00054 -0.00086 0.00077
I12 -0.02676 -0.00740 0.01080
I13 -0.00030 0.00014 0.00028
I14 -0.00616 0.00519 -0.01152
I15 -0.00002 0.00053 -0.00039
I16 0.00010 0.00016 0.00004
I17 0.00004 0.00026 -0.00003
I18 0.00060 0.00032 -0.00044
I19 0.00002 0.00033 0.00089
I20 0.00041 0.00007 0.00073
I21 0.00012 -0.00012 -0.00049
I22 0.00018 0.00022 -0.00017
I23 0.00077 -0.00012 -0.00041
I24 -0.00025 -0.00007 -0.00030

Ag1 moved by -0.00428 0.01438 -0.00001; energy -279869.398437
Zn1 0.00479 0.00070 -0.00108
Zn2 -0.00029 -0.00008 0.00043
Zn3 0.00118 -0.00173 -0.00102
Zn4 -0.00008 0.00024 -0.00006
Zn5 -0.00037 0.00364 -0.00092
Zn6 0.00015 -0.00041 -0.00016
Ag1 0.01169 -0.03750 0.00552
Ag2 -0.00072 0.00030 -0.00028
Ag3 -0.00013 0.00019 -0.00029
Ag4 0.00023 0.00164 0.00207
Ag5 -0.00007 0.00011 -0.00001
Cu1 -0.00016 0.00000 0.00028
Cu2 0.00098 -0.00046 0.00128
Cu3 0.00002 0.00023 -0.00043
Cu4 0.00034 -0.00020 -0.00007
Cu5 0.00011 0.00021 0.00004
Cu6 -0.00013 0.00009 0.00043
Na1 -0.00096 -0.00032 0.00005
I1 -0.00387 0.02976 -0.01156
I2 -0.00060 0.00021 0.00049
I3 -0.00644 0.00617 0.01453
I4 0.00029 -0.00088 0.00048
I5 0.00025 -0.00016 -0.00044
I6 -0.00012 0.00009 -0.00042
I7 -0.00034 -0.00091 0.00058
I8 -0.00118 -0.00032 -0.00023
I9 -0.00048 -0.00067 0.00024
I10 0.00027 -0.00080 0.00015
I11 0.00017 -0.00021 0.00034
I12 0.00016 -0.00142 -0.00008
I13 -0.00007 0.00019 0.00018
I14 -0.00590 0.00235 -0.00932
I15 -0.00008 0.00010 -0.00007
I16 0.00033 0.00005 0.00001
I17 -0.00020 0.00035 -0.00001
I18 0.00017 -0.00003 -0.00008
I19 0.00010 -0.00005 0.00004
I20 0.00015 0.00003 0.00058
I21 0.00014 -0.00031 -0.00055
I22 0.00039 -0.00010 -0.00046
I23 0.00040 0.00008 0.00010
I24 -0.00011 -0.00013 -0.00026

Ag1 moved by 0.00428 -0.01438 0.00001; energy -279869.398444
Zn1 -0.00537 -0.00101 0.00151
Zn2 0.00043 -0.00083 -0.00092
Zn3 -0.00113 0.00154 0.00088
Zn4 0.00019 -0.00025 -0.00021
Zn5 0.00051 -0.00365 0.00080
Zn6 0.00052 0.00045 -0.00017
Ag1 -0.01147 0.03595 -0.00483
Ag2 -0.00101 -0.00043 0.00002
Ag3 -0.00021 -0.00026 0.00036
Ag4 0.00149 -0.00131 -0.00183
Ag5 0.00028 -0.00007 0.00041
Cu1 -0.00004 -0.00042 0.00007
Cu2 -0.00128 0.00032 -0.00102
Cu3 0.00017 -0.00012 0.00014
Cu4 -0.00008 0.00013 -0.00002
Cu5 0.00024 0.00023 0.00035
Cu6 0.00018 0.00002 -0.00008
Na1 -0.00021 0.00041 -0.00051
I1 0.00376 -0.02726 0.01037
I2 0.00058 -0.00011 -0.00086
I3 0.00652 -0.00669 -0.01490
I4 -0.00054 0.00128 -0.00021
I5 -0.00017 -0.00010 -0.00017
I6 0.00043 -0.00009 0.00005
I7 0.00076 0.00111 -0.00013
I8 0.00068 -0.00017 0.00024
I9 0.00015 0.00040 -0.00019
I10 -0.00068 0.00088 -0.00005
I11 -0.00017 -0.00040 -0.00006
I12 -0.00096 0.00157 -0.00005
I13 0.00015 0.00001 -0.00011
I14 0.00716 -0.00224 0.00941
I15 -0.00025 0.00024 -0.00025
I16 -0.00005 0.00014 0.00027
I17 -0.00017 0.00021 -0.00017
I18 -0.00030 -0.00037 0.00005
I19 0.00018 -0.00020 0.00105
I20 -0.00017 -0.00029 -0.00073
I21 -0.00008 0.00042 0.00085
I22 -0.00021 0.00083 0.00063
I23 0.00028 0.00009 -0.00007
I24 -0.00011 0.00007 0.00008

Ag1 moved by -0.00404 -0.00535 0.01342; energy -279869.398347
Zn1 -0.00328 -0.00099 0.00110
Zn2 -0.00013 -0.00121 0.00014
Zn3 -0.00125 0.00239 0.00272
Zn4 0.00062 -0.00032 0.00050
Zn5 0.00063 0.00270 -0.00181
Zn6 -0.00091 0.00063 -0.00309
Ag1 0.01106 0.01859 -0.04568
Ag2 -0.00099 -0.00011 -0.00006
Ag3 -0.00048 -0.00029 0.00037
Ag4 0.00129 -0.00057 -0.00138
Ag5 0.00047 0.00042 0.00065
Cu1 -0.00027 -0.00042 0.00002
Cu2 0.00084 -0.00032 0.00121
Cu3 -0.00016 0.00026 0.00027
Cu4 0.00019 -0.00139 0.00020
Cu5 0.00007 0.00009 0.00055
Cu6 -0.00019 -0.00021 0.00043
Na1 0.00012 0.00059 -0.00106
I1 0.00253 -0.01987 0.00548
I2 0.00057 0.00009 -0.00077
I3 -0.00784 0.01023 0.01650
I4 0.00003 0.00040 0.00045
I5 0.00069 0.00003 0.00001
I6 -0.00001 0.00018 0.00004
I7 0.00052 0.00065 -0.00005
I8 0.00024 -0.00038 0.00035
I9 -0.00066 -0.00029 0.00030
I10 -0.00025 -0.00057 -0.00049
I11 0.00021 -0.00060 0.00038
I12 -0.01959 -0.00460 0.00563
I13 0.00053 -0.00007 -0.00063
I14 0.01552 -0.00636 0.02034
I15 -0.00024 0.00068 -0.00045
I16 0.00022 0.00025 -0.00007
I17 -0.00017 0.00044 -0.00029
I18 0.00017 0.00003 -0.00023
I19 0.00033 -0.00070 0.00067
I20 -0.00027 -0.00030 -0.00100
I21 0.00013 0.00009 -0.00039
I22 0.00006 0.00052 0.00021
I23 0.00007 0.00018 -0.00048
I24 -0.00045 0.00011 -0.00064

Ag1 moved by 0.00404 0.00535 -0.01342; energy -279869.398363
Zn1 0.00272 0.00068 -0.00069
Zn2 0.00026 0.00030 -0.00064
Zn3 0.00133 -0.00261 -0.00286
Zn4 -0.00051 0.00031 -0.00078
Zn5 -0.00051 -0.00271 0.00170
Zn6 0.00159 -0.00060 0.00277
Ag1 -0.01062 -0.01821 0.04460
Ag2 -0.00074 -0.00002 -0.00020
Ag3 0.00014 0.00022 -0.00029
Ag4 0.00043 0.00090 0.00163
Ag5 -0.00027 -0.00038 -0.00026
Cu1 0.00008 -0.00001 0.00032
Cu2 -0.00114 0.00018 -0.00095
Cu3 0.00035 -0.00015 -0.00056
Cu4 0.00006 0.00132 -0.00029
Cu5 0.00027 0.00035 -0.00016
Cu6 0.00024 0.00031 -0.00008
Na1 -0.00129 -0.00050 0.00060
I1 -0.00277 0.02116 -0.00592
I2 -0.00060 0.00001 0.00040
I3 0.00796 -0.01109 -0.01676
I4 -0.00028 0.00000 -0.00018
I5 -0.00062 -0.00030 -0.00062
I6 0.00032 -0.00017 -0.00042
I7 -0.00011 -0.00046 0.00050
I8 -0.00074 -0.00012 -0.00035
I9 0.00032 0.00002 -0.00025
I10 -0.00016 0.00066 0.00059
I11 -0.00021 0.00000 -0.00011
I12 0.01782 0.00457 -0.00573
I13 -0.00046 0.00027 0.00069
I14 -0.01344 0.00625 -0.01938
I15 -0.00009 -0.00034 0.00012
I16 0.00006 -0.00006 0.00035
I17 -0.00020 0.00012 0.00011
I18 -0.00031 -0.00043 0.00021
I19 -0.00005 0.00046 0.00041
I20 0.00025 0.00005 0.00086
I21 -0.00006 0.00002 0.00068
I22 0.00012 0.00021 -0.00004
I23 0.00062 -0.00001 0.00051
I24 0.00024 -0.00018 0.00046

Ag2 moved by 0.01500 0.00000 0.00000; energy -279869.398420
Zn1 0.00326 -0.00055 0.00500
Zn2 -0.00125 0.00159 0.00176
Zn3 0.00033 -0.00006 -0.00040
Zn4 0.00040 -0.00007 -0.00066
Zn5 0.00004 0.00063 -0.00022
Zn6 0.00002 -0.00164 0.00072
Ag1 0.00058 0.00041 -0.00035
Ag2 -0.04002 0.00708 0.00323
Ag3 -0.00094 0.00012 -0.00054
Ag4 0.00238 0.00039 -0.00040
Ag5 0.00005 0.00000 0.00011
Cu1 0.00017 -0.00031 0.00005
Cu2 0.00003 -0.00011 0.00009
Cu3 0.00044 0.00000 0.00024
Cu4 -0.00005 -0.00020 0.00016
Cu5 0.00034 0.00010 0.00054
Cu6 0.00011 -0.00019 -0.00014
Na1 -0.00089 0.00200 -0.00070
I1 -0.00178 -0.00011 -0.00028
I2 -0.00024 -0.00020 -0.00114
I3 0.00001 -0.00012 0.00019
I4 -0.00042 0.00003 0.00021
I5 0.00034 -0.00021 -0.00056
I6 0.00012 0.00047 0.00009
I7 -0.00042 0.00070 -0.00045
I8 0.02748 0.00458 -0.01112
I9 -0.00163 -0.00191 0.00029
I10 -0.00036 0.00001 0.00015
I11 0.00415 -0.00778 -0.01132
I12 -0.00060 0.00026 -0.00021
I13 -0.00014 0.00018 -0.00005
I14 0.00027 -0.00017 0.00025
I15 -0.00002 -0.00018 -0.00053
I16 -0.00029 -0.00005 -0.00057
I17 -0.00029 0.00039 0.00031
I18 -0.00020 -0.00016 0.00029
I19 -0.00021 0.00004 0.00081
I20 0.00011 -0.00014 0.00009
I21 0.00030 0.00006 -0.00002
I22 0.00863 -0.00488 0.01484
I23 0.00031 0.00003 0.00026
I24 -0.00014 -0.00004 -0.00002

Ag2 moved by -0.01500 0.00000 0.00000; energy -279869.398436
Zn1 -0.00382 0.00023 -0.00455
Zn2 0.00139 -0.00249 -0.00226
Zn3 -0.00026 -0.00015 0.00024
Zn4 -0.00029 0.00006 0.00038
Zn5 0.00008 -0.00063 0.00011
Zn6 0.00065 0.00166 -0.00103
Ag1 0.00010 -0.00004 -0.00040
Ag2 0.04036 -0.00631 -0.00456
Ag3 0.00059 -0.00019 0.00062
Ag4 -0.00067 -0.00006 0.00064
Ag5 0.00016 0.00005 0.00028
Cu1 -0.00037 -0.00011 0.00029
Cu2 -0.00032 -0.00003 0.00017
Cu3 -0.00024 0.00012 -0.00054
Cu4 0.00030 0.00014 -0.00025
Cu5 0.00001 0.00034 -0.00015
Cu6 -0.00006 0.00029 0.00050
Na1 -0.00028 -0.00191 0.00024
I1 0.00162 0.00048 -0.00009
I2 0.00021 0.00029 0.00078
I3 -0.00015 -0.00012 0.00012
I4 0.00016 0.00037 0.00006
I5 -0.00026 -0.00006 -0.00005
I6 0.00020 -0.00045 -0.00046
I7 0.00083 -0.00050 0.00090
I8 -0.03023 -0.00555 0.01178
I9 0.00135 0.00144 -0.00021
I10 -0.00004 0.00008 -0.00005
I11 -0.00420 0.00706 0.01139
I12 -0.00040 -0.00015 0.00011
I13 0.00021 0.00002 0.00012
I14 0.00099 0.00021 -0.00025
I15 -0.00031 0.00053 0.00020
I16 0.00057 0.00023 0.00085
I17 -0.00008 0.00017 -0.00048
I18 0.00007 -0.00025 -0.00032
I19 0.00049 -0.00029 0.00026
I20 -0.00013 -0.00012 -0.00023
I21 -0.00024 0.00005 0.00032
I22 -0.00825 0.00549 -0.01409
I23 0.00037 0.00014 -0.00023
I24 -0.00008 -0.00003 -0.00016

Ag2 moved by -0.00428 0.01438 -0.00001; energy -279869.398392
Zn1 -0.00086 -0.00036 0.00005
Zn2 0.00110 -0.00196 -0.00111
Zn3 -0.00011 0.00020 -0.00005
Zn4 -0.00018 0.00031 0.00065
Zn5 0.00491 0.00069 -0.00139
Zn6 0.00003 0.00382 -0.00130
Ag1 0.00031 0.00049 -0.00027
Ag2 0.01665 -0.04235 -0.00168
Ag3 0.00101 -0.00040 0.00138
Ag4 0.00019 -0.00026 0.00039
Ag5 0.00005 -0.00001 0.00006
Cu1 -0.00001 0.00009 -0.00006
Cu2 -0.00031 0.00012 -0.00009
Cu3 0.00012 0.00023 -0.00040
Cu4 -0.00068 0.00131 0.00179
Cu5 -0.00009 0.00029 0.00046
Cu6 -0.00011 0.00011 0.00003
Na1 -0.00018 0.00000 -0.00035
I1 0.00031 0.00024 -0.00033
I2 -0.00027 0.00007 -0.00033
I3 -0.00061 -0.00104 0.00054
I4 -0.00089 0.00017 -0.00005
I5 -0.00027 -0.00078 -0.00004
I6 0.00051 -0.00071 -0.00029
I7 0.00037 0.00008 0.00038
I8 -0.00434 -0.00309 0.00124
I9 -0.00204 0.03169 -0.00881
I10 -0.00066 0.00010 0.00061
I11 -0.00966 0.01076 0.01835
I12 0.00008 -0.00133 0.00030
I13 0.00002 0.00011 0.00008
I14 0.00070 0.00001 -0.00001
I15 -0.00013 0.00012 -0.00068
I16 0.00025 0.00027 0.00069
I17 0.00002 0.00000 -0.00059
I18 0.00009 -0.00065 -0.00055
I19 0.00034 -0.00021 0.00064
I20 -0.00002 -0.00013 -0.00023
I21 -0.00005 0.00013 0.00031
I22 -0.00611 0.00200 -0.00910
I23 0.00036 -0.00006 0.00008
I24 0.00013 -0.00007 -0.00032

Ag2 moved by 0.00428 -0.01438 0.00001; energy -279869.398394
Zn1 0.00029 0.00004 0.00036
Zn2 -0.00097 0.00106 0.00062
Zn3 0.00018 -0.00041 -0.00009
Zn4 0.00029 -0.00033 -0.00092
Zn5 -0.00481 -0.00069 0.00129
Zn6 0.00066 -0.00380 0.00095
Ag1 0.00036 -0.00013 -0.00048
Ag2 -0.01911 0.04053 0.00289
Ag3 -0.00135 0.00033 -0.00131
Ag4 0.00153 0.00059 -0.00015
Ag5 0.00015 0.00005 0.00034
Cu1 -0.00018 -0.00052 0.00040
Cu2 0.00001 -0.00027 0.00036
Cu3 0.00008 -0.00012 0.00011
Cu4 0.00093 -0.00138 -0.00189
Cu5 0.00043 0.00015 -0.00007
Cu6 0.00016 0.00000 0.00033
Na1 -0.00100 0.00008 -0.00011
I1 -0.00045 0.00014 -0.00004
I2 0.00023 0.00003 -0.00003
I3 0.00047 0.00082 -0.00023
I4 0.00064 0.00024 0.00032
I5 0.00035 0.00051 -0.00057
I6 -0.00020 0.00070 -0.00009
I7 0.00004 0.00011 0.00007
I8 0.00405 0.00253 -0.00125
I9 0.00184 -0.02971 0.00826
I10 0.00026 -0.00002 -0.00051
I11 0.01005 -0.01192 -0.01901
I12 -0.00108 0.00145 -0.00040
I13 0.00005 0.00008 -0.00001
I14 0.00056 0.00003 0.00001
I15 -0.00020 0.00022 0.00036
I16 0.00003 -0.00008 -0.00041
I17 -0.00039 0.00057 0.00042
I18 -0.00023 0.00025 0.00053
I19 -0.00005 -0.00004 0.00044
I20 -0.00001 -0.00012 0.00008
I21 0.00011 -0.00002 -0.00002
I22 0.00629 -0.00120 0.00938
I23 0.00033 0.00023 -0.00005
I24 -0.00035 0.00000 0.00014

Ag2 moved by -0.00404 -0.00535 0.01342; energy -279869.398440
Zn1 -0.00154 0.00032 -0.00292
Zn2 -0.00110 0.00193 0.00233
Zn3 0.00060 -0.00055 0.00054
Zn4 -0.00007 -0.00054 0.00012
Zn5 -0.00296 -0.00067 0.00079
Zn6 0.00119 0.00276 -0.00158
Ag1 0.00010 -0.00021 -0.00048
Ag2 0.01094 0.01169 -0.03541
Ag3 0.00079 -0.00014 0.00101
Ag4 0.00234 0.00090 -0.00045
Ag5 -0.00002 -0.00015 0.00051
Cu1 -0.00017 -0.00013 0.00021
Cu2 -0.00040 0.00011 0.00057
Cu3 -0.00024 -0.00013 0.00008
Cu4 0.00075 -0.00060 -0.00151
Cu5 -0.00003 -0.00004 0.00030
Cu6 0.00034 0.00041 0.00064
Na1 -0.00065 -0.00106 -0.00008
I1 0.00054 0.00040 0.00013
I2 -0.00019 0.00027 0.00021
I3 0.00023 0.00039 -0.00015
I4 0.00020 -0.00003 0.00048
I5 -0.00032 -0.00037 -0.00013
I6 0.00023 -0.00089 -0.00081
I7 0.00044 -0.00018 0.00048
I8 -0.01799 -0.00281 0.00571
I9 0.00159 -0.01646 0.00323
I10 0.00033 0.00012 -0.00044
I11 -0.00805 0.00929 0.01371
I12 -0.00058 0.00064 0.00029
I13 0.00005 0.00027 -0.00014
I14 0.00073 0.00013 -0.00014
I15 0.00001 -0.00034 -0.00005
I16 -0.00005 -0.00011 -0.00071
I17 -0.00015 0.00029 -0.00041
I18 -0.00002 0.00004 0.00009
I19 -0.00033 0.00001 -0.00001
I20 -0.00036 0.00004 -0.00060
I21 0.00049 -0.00013 -0.00054
I22 0.01305 -0.00504 0.01574
I23 0.00031 0.00052 -0.00029
I24 -0.00004 0.00007 -0.00030

Ag2 moved by 0.00404 0.00535 -0.01342; energy -279869.398437
Zn1 0.00099 -0.00064 0.00334
Zn2 0.00125 -0.00284 -0.00282
Zn3 -0.00053 0.00035 -0.00069
Zn4 0.00018 0.00053 -0.00040
Zn5 0.00309 0.00068 -0.00090
Zn6 -0.00052 -0.00273 0.00126
Ag1 0.00058 0.00057 -0.00027
Ag2 -0.01287 -0.01180 0.03480
Ag3 -0.00113 0.00007 -0.00094
Ag4 -0.00063 -0.00057 0.00070
Ag5 0.00022 0.00019 -0.00011
Cu1 -0.00003 -0.00029 0.00013
Cu2 0.00011 -0.00025 -0.00030
Cu3 0.00044 0.00024 -0.00037
Cu4 -0.00050 0.00054 0.00142
Cu5 0.00038 0.00047 0.00009
Cu6 -0.00029 -0.00030 -0.00028
Na1 -0.00053 0.00115 -0.00038
I1 -0.00068 -0.00002 -0.00050
I2 0.00015 -0.00018 -0.00057
I3 -0.00037 -0.00063 0.00046
I4 -0.00045 0.00044 -0.00022
I5 0.00039 0.00010 -0.00048
I6 0.00009 0.00090 0.00044
I7 -0.00003 0.00038 -0.00003
I8 0.01683 0.00227 -0.00574
I9 -0.00198 0.01685 -0.00316
I10 -0.00074 -0.00003 0.00055
I11 0.00828 -0.01041 -0.01377
I12 -0.00042 -0.00054 -0.00039
I13 0.00002 -0.00007 0.00021
I14 0.00053 -0.00009 0.00013
I15 -0.00034 0.00068 -0.00027
I16 0.00033 0.00030 0.00100
I17 -0.00022 0.00028 0.00024
I18 -0.00012 -0.00044 -0.00011
I19 0.00061 -0.00025 0.00109
I20 0.00034 -0.00030 0.00045
I21 -0.00043 0.00023 0.00083
I22 -0.01217 0.00566 -0.01488
I23 0.00038 -0.00034 0.00032
I24 -0.00018 -0.00014 0.00012

Ag3 moved by 0.01500 0.00000 0.00000; energy -279869.398420
Zn1 0.00112 -0.00330 -0.00380
Zn2 -0.00007 0.00004 -0.00005
Zn3 -0.00028 -0.00087 0.00009
Zn4 0.00179 -0.00007 -0.00044
Zn5 -0.00004 0.00060 -0.00034
Zn6 -0.00024 -0.00349 0.00048
Ag1 0.00065 0.00032 -0.00058
Ag2 -0.00163 0.00094 0.00112
Ag3 -0.04082 0.00539 -0.00040
Ag4 0.00098 -0.00002 -0.00020
Ag5 -0.00008 0.00010 0.00026
Cu1 0.00005 -0.00033 -0.00005
Cu2 0.00011 -0.00001 0.00016
Cu3 0.00040 -0.00002 -0.00025
Cu4 0.00028 -0.00033 0.00021
Cu5 0.00171 0.00003 0.00203
Cu6 -0.00011 -0.00065 0.00040
Na1 -0.00078 0.00018 -0.00040
I1 -0.00124 0.00040 0.00097
I2 0.02547 0.01067 -0.00718
I3 -0.00003 -0.00053 0.00031
I4 0.00003 0.00022 0.00031
I5 0.00044 0.00030 -0.00042
I6 -0.00007 0.00055 -0.00010
I7 -0.00013 0.00076 0.00059
I8 0.00023 -0.00016 0.00066
I9 -0.00028 -0.00043 -0.00016
I10 -0.00031 -0.00011 0.00007
I11 0.01494 -0.00140 0.01715
I12 -0.00088 0.00068 -0.00059
I13 -0.00014 0.00056 -0.00031
I14 0.00071 0.00003 0.00002
I15 -0.00050 0.00006 -0.00053
I16 0.00009 0.00006 0.00007
I17 0.00089 -0.00597 -0.00995
I18 -0.00021 -0.00012 0.00009
I19 0.00021 0.00025 0.00057
I20 -0.00145 -0.00428 0.00089
I21 0.00007 0.00006 0.00013
I22 0.00003 0.00008 -0.00034
I23 0.00025 -0.00009 0.00011
I24 -0.00113 -0.00011 -0.00062

Ag3 moved by -0.01500 0.00000 0.00000; energy -279869.398418
Zn1 -0.00168 0.00297 0.00421
Zn2 0.00021 -0.00095 -0.00045
Zn3 0.00034 0.00066 -0.00024
Zn4 -0.00166 0.00005 0.00015
Zn5 0.00016 -0.00060 0.00023
Zn6 0.00092 0.00351 -0.00081
Ag1 0.00002 0.00005 -0.00018
Ag2 -0.00010 -0.00107 -0.00137
Ag3 0.04195 -0.00451 -0.00096
Ag4 0.00074 0.00035 0.00044
Ag5 0.00029 -0.00006 0.00014
Cu1 -0.00025 -0.00010 0.00039
Cu2 -0.00040 -0.00013 0.00010
Cu3 -0.00020 0.00013 -0.00004
Cu4 -0.00003 0.00026 -0.00030
Cu5 -0.00137 0.00041 -0.00164
Cu6 0.00015 0.00075 -0.00004
Na1 -0.00040 -0.00009 -0.00006
I1 0.00109 -0.00002 -0.00134
I2 -0.02749 -0.01119 0.00750
I3 -0.00011 0.00030 -0.00001
I4 -0.00028 0.00019 -0.00004
I5 -0.00037 -0.00057 -0.00018
I6 0.00039 -0.00054 -0.00027
I7 0.00054 -0.00056 -0.00015
I8 -0.00072 -0.00034 -0.00066
I9 -0.00005 0.00016 0.00021
I10 -0.00009 0.00020 0.00004
I11 -0.01440 0.00069 -0.01599
I12 -0.00012 -0.00057 0.00048
I13 0.00021 -0.00036 0.00038
I14 0.00055 0.00001 -0.00002
I15 0.00016 0.00028 0.00020
I16 0.00019 0.00013 0.00021
I17 -0.00136 0.00651 0.00966
I18 0.00007 -0.00028 -0.00012
I19 0.00007 -0.00049 0.00051
I20 0.00153 0.00384 -0.00103
I21 -0.00001 0.00005 0.00016
I22 0.00015 0.00065 0.00051
I23 0.00044 0.00026 -0.00008
I24 0.00091 0.00004 0.00044

Ag3 moved by -0.00428 0.01438 -0.00001; energy -279869.398391
Zn1 -0.00090 -0.00072 0.00033
Zn2 0.00073 -0.00046 -0.00033
Zn3 -0.00309 0.00063 -0.00441
Zn4 -0.00297 -0.00149 0.00046
Zn5 0.00034 0.00008 0.00043
Zn6 -0.00015 0.00173 -0.00051
Ag1 0.00010 0.00033 -0.00056
Ag2 -0.00050 -0.00067 -0.00068
Ag3 0.01619 -0.04256 -0.00542
Ag4 0.00061 0.00022 -0.00015
Ag5 0.00250 0.00057 -0.00050
Cu1 -0.00014 0.00011 0.00047
Cu2 -0.00021 0.00014 0.00021
Cu3 0.00006 0.00039 -0.00022
Cu4 -0.00012 0.00004 0.00013
Cu5 -0.00002 0.00000 0.00036
Cu6 -0.00008 0.00155 -0.00017
Na1 -0.00040 0.00000 -0.00044
I1 0.00002 0.00033 -0.00007
I2 -0.00165 -0.00232 0.00076
I3 -0.00006 -0.00003 0.00015
I4 -0.00035 0.00015 -0.00014
I5 -0.00006 -0.00046 -0.00016
I6 0.00061 -0.00066 -0.00046
I7 0.00028 -0.00008 -0.00009
I8 -0.00036 -0.00016 0.00000
I9 -0.00008 -0.00023 -0.00014
I10 -0.00057 -0.00028 -0.00020
I11 -0.00659 -0.00120 -0.00746
I12 -0.00030 -0.00016 0.00012
I13 0.00086 0.00009 0.00021
I14 0.00075 0.00010 0.00093
I15 -0.00027 0.00005 -0.00028
I16 0.00001 -0.00021 0.00018
I17 -0.00454 0.01199 0.01837
I18 0.00053 -0.00023 -0.00046
I19 0.00061 -0.00130 0.00151
I20 -0.00096 0.03361 -0.00246
I21 -0.00051 -0.00029 0.00027
I22 0.00007 0.00053 0.00037
I23 0.00025 0.00086 0.00018
I24 0.00037 0.00001 -0.00011

Ag3 moved by 0.00428 -0.01438 0.00001; energy -279869.398400
Zn1 0.00034 0.00041 0.00011
Zn2 -0.00060 -0.00044 -0.00017
Zn3 0.00317 -0.00083 0.00428
Zn4 0.00308 0.00148 -0.00073
Zn5 -0.00022 -0.00008 -0.00054
Zn6 0.00084 -0.00170 0.00020
Ag1 0.00058 0.00004 -0.00019
Ag2 -0.00123 0.00054 0.00043
Ag3 -0.01691 0.04039 0.00671
Ag4 0.00111 0.00011 0.00040
Ag5 -0.00230 -0.00053 0.00090
Cu1 -0.00005 -0.00054 -0.00012
Cu2 -0.00008 -0.00028 0.00006
Cu3 0.00014 -0.00028 -0.00007
Cu4 0.00037 -0.00011 -0.00023
Cu5 0.00037 0.00044 0.00003
Cu6 0.00013 -0.00145 0.00053
Na1 -0.00077 0.00009 -0.00002
I1 -0.00016 0.00005 -0.00030
I2 0.00181 0.00238 -0.00116
I3 -0.00008 -0.00021 0.00016
I4 0.00009 0.00025 0.00040
I5 0.00014 0.00019 -0.00044
I6 -0.00030 0.00066 0.00009
I7 0.00014 0.00027 0.00054
I8 -0.00014 -0.00034 0.00000
I9 -0.00025 -0.00003 0.00019
I10 0.00016 0.00037 0.00031
I11 0.00659 0.00067 0.00783
I12 -0.00070 0.00027 -0.00023
I13 -0.00079 0.00011 -0.00015
I14 0.00051 -0.00006 -0.00094
I15 -0.00005 0.00029 -0.00005
I16 0.00026 0.00039 0.00010
I17 0.00441 -0.01183 -0.01942
I18 -0.00066 -0.00017 0.00043
I19 -0.00033 0.00106 -0.00044
I20 0.00086 -0.03142 0.00190
I21 0.00058 0.00040 0.00002
I22 0.00011 0.00020 -0.00020
I23 0.00044 -0.00069 -0.00016
I24 -0.00059 -0.00008 -0.00007

Ag3 moved by -0.00404 -0.00535 0.01342; energy -279869.398487
Zn1 -0.00086 0.00200 0.00221
Zn2 -0.00026 -0.00036 0.00011
Zn3 0.00209 -0.00022 0.00190
Zn4 -0.00322 -0.00068 0.00019
Zn5 0.00045 -0.00036 0.00010
Zn6 0.00071 -0.00322 0.00022
Ag1 0.00066 -0.00012 0.00012
Ag2 -0.00123 0.00089 0.00087
Ag3 0.00949 0.00808 -0.03006
Ag4 0.00113 0.00048 0.00074
Ag5 -0.00118 -0.00039 0.00043
Cu1 -0.00017 -0.00059 0.00046
Cu2 -0.00028 -0.00021 0.00003
Cu3 0.00002 0.00007 -0.00020
Cu4 -0.00011 -0.00032 0.00004
Cu5 -0.00071 0.00054 -0.00128
Cu6 0.00026 0.00148 -0.00055
Na1 -0.00075 -0.00025 0.00038
I1 0.00014 -0.00007 -0.00077
I2 -0.01706 -0.00586 0.00339
I3 -0.00017 0.00007 0.00005
I4 -0.00027 0.00030 -0.00004
I5 0.00018 0.00046 -0.00066
I6 -0.00002 0.00050 0.00066
I7 0.00038 -0.00040 0.00014
I8 -0.00016 -0.00044 -0.00070
I9 -0.00018 -0.00023 -0.00005
I10 -0.00014 0.00019 0.00018
I11 0.01248 -0.00075 0.01012
I12 -0.00070 0.00053 -0.00045
I13 -0.00045 -0.00020 0.00023
I14 0.00042 -0.00009 -0.00088
I15 0.00002 0.00036 -0.00006
I16 0.00006 -0.00014 0.00005
I17 -0.00430 0.01192 0.01463
I18 0.00050 -0.00018 -0.00055
I19 -0.00013 -0.00054 0.00012
I20 0.00121 -0.01279 -0.00114
I21 0.00027 0.00019 0.00007
I22 0.00013 0.00012 -0.00031
I23 0.00078 0.00023 -0.00033
I24 0.00098 0.00000 0.00059

Ag3 moved by 0.00404 0.00535 -0.01342; energy -279869.398485
Zn1 0.00029 -0.00233 -0.00178
Zn2 0.00040 -0.00054 -0.00061
Zn3 -0.00203 0.00002 -0.00205
Zn4 0.00333 0.00066 -0.00047
Zn5 -0.00033 0.00036 -0.00021
Zn6 -0.00003 0.00325 -0.00053
Ag1 0.00002 0.00049 -0.00088
Ag2 -0.00050 -0.00101 -0.00112
Ag3 -0.00975 -0.00779 0.03019
Ag4 0.00059 -0.00015 -0.00049
Ag5 0.00139 0.00043 -0.00004
Cu1 -0.00003 0.00017 -0.00011
Cu2 -0.00001 0.00007 0.00023
Cu3 0.00018 0.00004 -0.00010
Cu4 0.00036 0.00026 -0.00014
Cu5 0.00106 -0.00010 0.00167
Cu6 -0.00021 -0.00138 0.00091
Na1 -0.00043 0.00034 -0.00084
I1 -0.00029 0.00045 0.00040
I2 0.01629 0.00583 -0.00372
I3 0.00003 -0.00030 0.00025
I4 0.00001 0.00010 0.00031
I5 -0.00010 -0.00073 0.00005
I6 0.00034 -0.00049 -0.00103
I7 0.00002 0.00060 0.00031
I8 -0.00034 -0.00005 0.00070
I9 -0.00015 -0.00003 0.00010
I10 -0.00026 -0.00010 -0.00007
I11 -0.01197 0.00012 -0.00954
I12 -0.00030 -0.00042 0.00035
I13 0.00053 0.00040 -0.00017
I14 0.00084 0.00013 0.00087
I15 -0.00035 -0.00002 -0.00027
I16 0.00022 0.00033 0.00024
I17 0.00417 -0.01195 -0.01529
I18 -0.00063 -0.00022 0.00052
I19 0.00041 0.00030 0.00096
I20 -0.00132 0.01289 0.00111
I21 -0.00021 -0.00008 0.00022
I22 0.00005 0.00061 0.00048
I23 -0.00009 -0.00006 0.00036
I24 -0.00119 -0.00007 -0.00077

Ag4 moved by 0.01500 0.00000 0.00000; energy -279869.398487
Zn1 0.00129 -0.00012 -0.00019
Zn2 0.00157 -0.00359 -0.00440
Zn3 -0.00086 -0.00354 0.00062
Zn4 0.00006 0.00072 -0.00032
Zn5 -0.00032 -0.00061 0.00000
Zn6 0.00009 0.00042 0.00016
Ag1 0.00014 -0.00053 -0.00024
Ag2 0.00066 -0.00031 0.00190
Ag3 -0.00005 -0.00026 0.00028
Ag4 -0.03288 -0.00153 0.00049
Ag5 0.00042 0.00014 -0.00006
Cu1 -0.00026 -0.00008 0.00021
Cu2 -0.00004 -0.00024 -0.00020
Cu3 0.00006 0.00013 -0.00025
Cu4 0.00040 -0.00002 -0.00009
Cu5 0.00032 0.00014 -0.00011
Cu6 -0.00067 0.00107 0.00141
Na1 -0.00015 0.00009 -0.00023
I1 -0.00002 -0.00403 -0.00723
I2 -0.00009 0.00013 -0.00003
I3 0.00001 0.00011 0.00026
I4 -0.00104 0.00070 0.00057
I5 0.00024 0.00000 -0.00035
I6 0.00011 -0.00033 -0.00072
I7 0.00008 -0.00013 0.00042
I8 -0.00128 -0.00026 -0.00040
I9 -0.00023 0.00024 -0.00032
I10 -0.00009 0.00003 0.00010
I11 -0.00024 -0.00052 -0.00035
I12 -0.00052 0.00002 -0.00020
I13 0.00034 0.00046 -0.00011
I14 0.00059 0.00054 0.00002
I15 -0.00056 0.00084 0.00025
I16 0.00067 0.00010 0.00079
I17 -0.00028 -0.00010 -0.00035
I18 -0.00018 -0.00033 -0.00001
I19 0.01204 -0.00198 0.01496
I20 -0.00051 0.00060 -0.00071
I21 -0.00088 0.00029 0.00109
I22 0.02169 0.01228 -0.00701
I23 0.00035 -0.00049 0.00020
I24 0.00003 -0.00005 0.00012

Ag4 moved by -0.01500 0.00000 0.00000; energy -279869.398455
Zn1 -0.00185 -0.00021 0.00059
Zn2 -0.00144 0.00268 0.00390
Zn3 0.00093 0.00333 -0.00078
Zn4 0.00005 -0.00073 0.00005
Zn5 0.00044 0.00061 -0.00012
Zn6 0.00059 -0.00039 -0.00049
Ag1 0.00053 0.00089 -0.00052
Ag2 -0.00239 0.00018 -0.00215
Ag3 -0.00029 0.00019 -0.00021
Ag4 0.03594 0.00303 -0.00164
Ag5 -0.00022 -0.00010 0.00046
Cu1 0.00007 -0.00034 0.00013
Cu2 -0.00025 0.00009 0.00046
Cu3 0.00014 -0.00002 -0.00004
Cu4 -0.00014 -0.00005 0.00000
Cu5 0.00003 0.00030 0.00050
Cu6 0.00072 -0.00097 -0.00106
Na1 -0.00102 0.00000 -0.00023
I1 -0.00020 0.00443 0.00682
I2 0.00006 -0.00003 -0.00033
I3 -0.00015 -0.00035 0.00006
I4 0.00080 -0.00052 -0.00026
I5 -0.00017 -0.00027 -0.00026
I6 0.00020 0.00034 0.00035
I7 0.00033 0.00032 0.00002
I8 0.00078 -0.00023 0.00039
I9 -0.00010 -0.00050 0.00036
I10 -0.00031 0.00005 0.00001
I11 0.00024 -0.00009 0.00063
I12 -0.00049 0.00009 0.00009
I13 -0.00027 -0.00027 0.00018
I14 0.00067 -0.00050 -0.00003
I15 0.00023 -0.00049 -0.00058
I16 -0.00039 0.00009 -0.00050
I17 -0.00009 0.00067 0.00017
I18 0.00005 -0.00007 -0.00001
I19 -0.01135 0.00156 -0.01314
I20 0.00049 -0.00086 0.00056
I21 0.00094 -0.00018 -0.00079
I22 -0.02319 -0.01233 0.00786
I23 0.00034 0.00066 -0.00017
I24 -0.00024 -0.00001 -0.00030

Ag4 moved by -0.00428 0.01438 -0.00001; energy -279869.398434
Zn1 -0.00333 -0.00162 0.00094
Zn2 -0.00043 -0.00101 -0.00019
Zn3 -0.00020 0.00176 -0.00047
Zn4 0.00029 0.00000 0.00036
Zn5 -0.00313 0.00032 -0.00426
Zn6 0.00133 0.00014 -0.00033
Ag1 0.00027 0.00182 -0.00067
Ag2 -0.00108 -0.00035 0.00000
Ag3 -0.00038 0.00004 0.00025
Ag4 0.00821 -0.03881 0.00291
Ag5 -0.00009 0.00014 0.00011
Cu1 0.00225 0.00012 -0.00047
Cu2 -0.00038 -0.00005 -0.00016
Cu3 0.00017 0.00008 -0.00032
Cu4 0.00017 0.00026 -0.00009
Cu5 0.00013 0.00043 0.00050
Cu6 0.00041 -0.00066 -0.00048
Na1 -0.00071 0.00059 -0.00013
I1 -0.00254 0.00839 0.01506
I2 0.00061 -0.00011 -0.00071
I3 0.00052 -0.00108 0.00096
I4 0.00141 0.03015 -0.00500
I5 -0.00104 -0.00068 0.00002
I6 0.00003 0.00026 0.00031
I7 0.00013 0.00077 0.00034
I8 0.00046 -0.00014 -0.00004
I9 0.00062 -0.00005 0.00017
I10 -0.00010 0.00018 0.00093
I11 -0.00018 -0.00055 0.00002
I12 -0.00070 -0.00029 0.00000
I13 -0.00009 -0.00023 0.00022
I14 0.00102 -0.00071 -0.00017
I15 -0.00014 0.00004 -0.00045
I16 0.00001 0.00022 0.00024
I17 -0.00011 0.00029 -0.00016
I18 -0.00046 -0.00051 -0.00017
I19 -0.00787 0.00032 -0.00850
I20 0.00015 -0.00036 0.00009
I21 0.00004 0.00019 0.00029
I22 0.00467 0.00063 -0.00068
I23 0.00034 0.00015 0.00002
I24 -0.00026 -0.00010 -0.00030

Ag4 moved by 0.00428 -0.01438 0.00001; energy -279869.398446
Zn1 0.00277 0.00130 -0.00051
Zn2 0.00057 0.00011 -0.00029
Zn3 0.00028 -0.00198 0.00033
Zn4 -0.00017 -0.00001 -0.00064
Zn5 0.00326 -0.00031 0.00416
Zn6 -0.00066 -0.00011 0.00001
Ag1 0.00041 -0.00146 -0.00008
Ag2 -0.00065 0.00023 -0.00027
Ag3 0.00004 -0.00010 -0.00017
Ag4 -0.00705 0.03709 -0.00145
Ag5 0.00030 -0.00010 0.00029
Cu1 -0.00245 -0.00055 0.00082
Cu2 0.00009 -0.00009 0.00043
Cu3 0.00002 0.00002 0.00003
Cu4 0.00008 -0.00032 -0.00001
Cu5 0.00022 0.00000 -0.00011
Cu6 -0.00036 0.00077 0.00083
Na1 -0.00046 -0.00050 -0.00033
I1 0.00254 -0.00828 -0.01612
I2 -0.00064 0.00020 0.00034
I3 -0.00067 0.00084 -0.00066
I4 -0.00154 -0.02758 0.00461
I5 0.00111 0.00041 -0.00063
I6 0.00029 -0.00025 -0.00069
I7 0.00028 -0.00057 0.00010
I8 -0.00096 -0.00035 0.00004
I9 -0.00096 -0.00022 -0.00012
I10 -0.00031 -0.00010 -0.00083
I11 0.00018 -0.00005 0.00026
I12 -0.00031 0.00040 -0.00011
I13 0.00016 0.00043 -0.00016
I14 0.00024 0.00075 0.00017
I15 -0.00018 0.00030 0.00012
I16 0.00026 -0.00003 0.00005
I17 -0.00026 0.00028 -0.00001
I18 0.00033 0.00011 0.00015
I19 0.00823 -0.00050 0.00975
I20 -0.00017 0.00010 -0.00023
I21 0.00003 -0.00008 0.00000
I22 -0.00430 0.00017 0.00080
I23 0.00034 0.00001 0.00001
I24 0.00005 0.00004 0.00012

Ag4 moved by -0.00404 -0.00535 0.01342; energy -279869.398415
Zn1 -0.00354 -0.00089 0.00073
Zn2 -0.00075 0.00170 0.00203
Zn3 0.00004 -0.00341 0.00048
Zn4 0.00054 -0.00046 -0.00016
Zn5 0.00208 -0.00009 0.00214
Zn6 -0.00027 0.00018 0.00019
Ag1 0.00052 0.00168 -0.00107
Ag2 -0.00182 0.00025 -0.00160
Ag3 -0.00042 -0.00032 0.00026
Ag4 0.01196 0.01748 -0.03611
Ag5 0.00041 -0.00019 0.00063
Cu1 -0.00137 -0.00050 0.00046
Cu2 0.00010 0.00019 0.00065
Cu3 -0.00001 -0.00017 0.00033
Cu4 -0.00001 -0.00008 -0.00010
Cu5 0.00016 -0.00006 0.00051
Cu6 -0.00033 0.00093 0.00121
Na1 -0.00081 -0.00027 -0.00051
I1 -0.00319 0.01128 0.01447
I2 0.00065 -0.00004 -0.00084
I3 -0.00036 -0.00034 -0.00039
I4 -0.00017 -0.01816 0.00197
I5 0.00055 0.00002 -0.00049
I6 0.00034 -0.00030 -0.00065
I7 0.00067 0.00038 -0.00023
I8 0.00072 -0.00030 0.00066
I9 -0.00067 -0.00044 0.00022
I10 -0.00039 -0.00007 -0.00083
I11 0.00014 -0.00009 0.00028
I12 -0.00059 -0.00014 -0.00010
I13 0.00022 0.00064 -0.00031
I14 0.00037 0.00058 0.00090
I15 0.00008 -0.00035 -0.00029
I16 0.00022 0.00000 -0.00057
I17 -0.00026 0.00021 -0.00016
I18 -0.00001 -0.00003 0.00011
I19 0.01395 -0.00171 0.01298
I20 -0.00022 0.00048 -0.00054
I21 0.00031 -0.00015 -0.00043
I22 -0.01877 -0.00796 0.00463
I23 0.00025 0.00040 -0.00013
I24 -0.00030 0.00012 -0.00031

Ag4 moved by 0.00404 0.00535 -0.01342; energy -279869.398421
Zn1 0.00299 0.00057 -0.00032
Zn2 0.00088 -0.00262 -0.00253
Zn3 0.00003 0.00321 -0.00061
Zn4 -0.00043 0.00045 -0.00011
Zn5 -0.00196 0.00010 -0.00225
Zn6 0.00094 -0.00015 -0.00051
Ag1 0.00015 -0.00132 0.00031
Ag2 0.00009 -0.00038 0.00135
Ag3 0.00008 0.00025 -0.00018
Ag4 -0.01009 -0.01699 0.03635
Ag5 -0.00020 0.00024 -0.00023
Cu1 0.00118 0.00007 -0.00012
Cu2 -0.00039 -0.00033 -0.00038
Cu3 0.00020 0.00028 -0.00062
Cu4 0.00026 0.00002 0.00001
Cu5 0.00019 0.00050 -0.00012
Cu6 0.00038 -0.00082 -0.00085
Na1 -0.00037 0.00036 0.00005
I1 0.00324 -0.01149 -0.01536
I2 -0.00068 0.00013 0.00048
I3 0.00022 0.00011 0.00070
I4 -0.00015 0.01933 -0.00169
I5 -0.00047 -0.00029 -0.00012
I6 -0.00002 0.00030 0.00029
I7 -0.00026 -0.00019 0.00068
I8 -0.00122 -0.00019 -0.00066
I9 0.00034 0.00018 -0.00016
I10 -0.00001 0.00016 0.00093
I11 -0.00014 -0.00051 -0.00001
I12 -0.00042 0.00025 0.00000
I13 -0.00015 -0.00044 0.00037
I14 0.00089 -0.00054 -0.00091
I15 -0.00042 0.00069 -0.00003
I16 0.00006 0.00018 0.00085
I17 -0.00011 0.00035 -0.00001
I18 -0.00012 -0.00037 -0.00014
I19 -0.01305 0.00138 -0.01146
I20 0.00020 -0.00074 0.00040
I21 -0.00025 0.00026 0.00072
I22 0.01805 0.00843 -0.00439
I23 0.00044 -0.00024 0.00016
I24 0.00008 -0.00018 0.00013

Ag5 moved by 0.01500 0.00000 0.00000; energy -279869.398402
Zn1 0.00024 -0.00024 -0.00031
Zn2 -0.00013 0.00021 -0.00042
Zn3 0.00350 -0.00058 0.00397
Zn4 -0.00029 -0.00188 0.00081
Zn5 -0.00145 0.00212 0.00214
Zn6 0.00062 0.00016 -0.00063
Ag1 0.00048 0.00004 0.00002
Ag2 -0.00092 -0.00013 -0.00030
Ag3 -0.00036 0.00242 -0.00047
Ag4 0.00118 0.00006 0.00052
Ag5 -0.04341 0.00414 0.00409
Cu1 -0.00004 -0.00039 -0.00012
Cu2 -0.00030 -0.00022 0.00024
Cu3 0.00163 0.00030 -0.00059
Cu4 0.00031 -0.00005 -0.00005
Cu5 0.00043 0.00029 0.00034
Cu6 0.00034 0.00002 0.00002
Na1 -0.00120 0.00030 -0.00044
I1 -0.00032 0.00038 -0.00031
I2 -0.00065 -0.00028 0.00014
I3 0.00008 -0.00061 -0.00020
I4 -0.00048 0.00001 -0.00051
I5 -0.00008 -0.00008 -0.00008
I6 0.00005 0.00003 0.00007
I7 -0.00033 0.00034 0.00052
I8 -0.00021 -0.00021 0.00009
I9 0.00014 -0.00013 -0.00017
I10 0.01224 -0.00503 0.01671
I11 -0.00003 -0.00060 0.00046
I12 -0.00055 0.00000 0.00007
I13 -0.00139 -0.00012 -0.00005
I14 0.00039 -0.00016 -0.00100
I15 -0.00005 0.00025 -0.00017
I16 -0.00022 -0.00012 0.00025
I17 0.00012 0.00015 -0.00030
I18 -0.00011 0.00025 0.00024
I19 -0.00040 0.00042 -0.00008
I20 0.02807 0.00691 -0.01305
I21 -0.00132 -0.00053 0.00037
I22 -0.00005 0.00032 0.00022
I23 0.00471 -0.00797 -0.01177
I24 -0.00024 0.00021 -0.00028

Ag5 moved by -0.01500 0.00000 0.00000; energy -279869.398390
Zn1 -0.00080 -0.00007 0.00073
Zn2 0.00028 -0.00110 -0.00009
Zn3 -0.00344 0.00037 -0.00409
Zn4 0.00040 0.00186 -0.00107
Zn5 0.00157 -0.00212 -0.00225
Zn6 0.00005 -0.00012 0.00031
Ag1 0.00019 0.00032 -0.00077
Ag2 -0.00081 0.00000 0.00005
Ag3 0.00001 -0.00248 0.00055
Ag4 0.00054 0.00027 -0.00027
Ag5 0.04541 -0.00294 -0.00512
Cu1 -0.00015 -0.00004 0.00046
Cu2 0.00001 0.00008 0.00004
Cu3 -0.00142 -0.00019 0.00030
Cu4 -0.00005 -0.00002 -0.00004
Cu5 -0.00008 0.00015 0.00005
Cu6 -0.00029 0.00008 0.00034
Na1 0.00002 -0.00022 -0.00003
I1 0.00018 0.00000 -0.00007
I2 0.00062 0.00037 -0.00050
I3 -0.00022 0.00038 0.00050
I4 0.00023 0.00040 0.00078
I5 0.00015 -0.00019 -0.00053
I6 0.00027 -0.00003 -0.00044
I7 0.00074 -0.00014 -0.00007
I8 -0.00029 -0.00029 -0.00009
I9 -0.00048 -0.00013 0.00023
I10 -0.01224 0.00497 -0.01581
I11 0.00003 -0.00001 -0.00018
I12 -0.00046 0.00011 -0.00018
I13 0.00145 0.00031 0.00011
I14 0.00087 0.00020 0.00099
I15 -0.00028 0.00009 -0.00016
I16 0.00050 0.00031 0.00003
I17 -0.00049 0.00041 0.00012
I18 -0.00003 -0.00064 -0.00026
I19 0.00068 -0.00066 0.00116
I20 -0.03025 -0.00783 0.01373
I21 0.00141 0.00041 -0.00003
I22 0.00023 0.00041 -0.00005
I23 -0.00408 0.00801 0.01156
I24 0.00002 -0.00028 0.00010

Ag5 moved by -0.00428 0.01438 -0.00001; energy -279869.398404
Zn1 -0.00048 0.00014 0.00013
Zn2 0.00500 0.00027 -0.00135
Zn3 -0.00042 -0.00040 0.00009
Zn4 -0.00021 0.00419 -0.00124
Zn5 0.00104 -0.00133 -0.00073
Zn6 0.00020 0.00040 0.00057
Ag1 0.00006 0.00025 -0.00012
Ag2 -0.00087 -0.00008 -0.00029
Ag3 -0.00004 -0.00016 0.00000
Ag4 0.00088 0.00035 -0.00012
Ag5 0.01575 -0.04084 0.00155
Cu1 -0.00021 -0.00024 0.00001
Cu2 -0.00078 0.00137 0.00194
Cu3 -0.00052 -0.00027 0.00015
Cu4 -0.00007 0.00017 -0.00028
Cu5 0.00013 0.00050 0.00030
Cu6 0.00006 0.00041 -0.00005
Na1 0.00037 -0.00042 0.00069
I1 -0.00006 0.00021 -0.00015
I2 0.00020 0.00014 -0.00021
I3 -0.00007 -0.00010 -0.00039
I4 -0.00008 0.00036 0.00054
I5 0.00023 -0.00036 -0.00066
I6 0.00029 -0.00048 -0.00069
I7 0.00044 0.00003 0.00043
I8 -0.00017 -0.00032 0.00002
I9 -0.00025 -0.00005 0.00019
I10 -0.00760 0.00087 -0.00881
I11 0.00001 -0.00043 0.00018
I12 -0.00022 0.00001 -0.00035
I13 0.00032 0.00016 -0.00015
I14 0.00033 -0.00001 -0.00011
I15 -0.00070 -0.00084 0.00018
I16 -0.00054 0.00005 0.00000
I17 -0.00049 -0.00035 0.00013
I18 0.00031 -0.00099 -0.00019
I19 0.00031 -0.00009 0.00064
I20 -0.00046 -0.00259 0.00016
I21 -0.00221 0.03063 -0.01088
I22 -0.00041 0.00049 0.00068
I23 -0.00951 0.01067 0.01796
I24 0.00042 -0.00132 0.00024

Ag5 moved by 0.00428 -0.01438 0.00001; energy -279869.398411
Zn1 -0.00008 -0.00046 0.00030
Zn2 -0.00488 -0.00117 0.00086
Zn3 0.00048 0.00019 -0.00025
Zn4 0.00033 -0.00420 0.00094
Zn5 -0.00093 0.00133 0.00063
Zn6 0.00047 -0.00038 -0.00090
Ag1 0.00062 0.00012 -0.00063
Ag2 -0.00086 -0.00004 0.00003
Ag3 -0.00031 0.00009 0.00008
Ag4 0.00083 -0.00002 0.00037
Ag5 -0.01636 0.03919 0.00050
Cu1 0.00002 -0.00019 0.00034
Cu2 0.00049 -0.00151 -0.00168
Cu3 0.00072 0.00038 -0.00045
Cu4 0.00032 -0.00024 0.00019
Cu5 0.00022 -0.00006 0.00008
Cu6 -0.00001 -0.00031 0.00040
Na1 -0.00154 0.00051 -0.00115
I1 -0.00008 0.00017 -0.00022
I2 -0.00023 -0.00005 -0.00015
I3 -0.00007 -0.00013 0.00070
I4 -0.00018 0.00005 -0.00027
I5 -0.00016 0.00009 0.00005
I6 0.00002 0.00049 0.00032
I7 -0.00004 0.00016 0.00002
I8 -0.00033 -0.00018 -0.00002
I9 -0.00008 -0.00021 -0.00013
I10 0.00720 -0.00070 0.00903
I11 -0.00001 -0.00018 0.00010
I12 -0.00079 0.00010 0.00025
I13 -0.00024 0.00004 0.00022
I14 0.00092 0.00005 0.00011
I15 0.00037 0.00120 -0.00051
I16 0.00082 0.00014 0.00028
I17 0.00012 0.00092 -0.00030
I18 -0.00044 0.00058 0.00016
I19 -0.00003 -0.00016 0.00044
I20 0.00070 0.00236 -0.00034
I21 0.00240 -0.02838 0.01040
I22 0.00059 0.00024 -0.00051
I23 0.01061 -0.01107 -0.01886
I24 -0.00064 0.00126 -0.00042

Ag5 moved by -0.00404 -0.00535 0.01342; energy -279869.398419
Zn1 0.00013 -0.00059 0.00086
Zn2 -0.00325 -0.00119 0.00044
Zn3 -0.00139 0.00059 -0.00315
Zn4 0.00098 0.00299 -0.00157
Zn5 -0.00091 0.00203 0.00219
Zn6 0.00032 -0.00060 0.00009
Ag1 0.00012 -0.00006 -0.00036
Ag2 -0.00092 -0.00018 0.00022
Ag3 -0.00010 -0.00155 0.00024
Ag4 0.00050 -0.00002 0.00036
Ag5 0.01502 0.01514 -0.03578
Cu1 0.00019 0.00012 0.00071
Cu2 0.00039 -0.00072 -0.00137
Cu3 0.00135 0.00063 -0.00086
Cu4 -0.00015 0.00012 0.00038
Cu5 -0.00011 -0.00013 0.00003
Cu6 -0.00001 0.00006 0.00023
Na1 0.00009 -0.00002 0.00061
I1 -0.00003 0.00040 -0.00039
I2 0.00024 0.00026 -0.00035
I3 0.00005 -0.00059 0.00042
I4 -0.00024 0.00004 -0.00053
I5 0.00003 -0.00011 -0.00051
I6 0.00015 0.00029 -0.00002
I7 -0.00041 0.00011 -0.00037
I8 -0.00054 -0.00007 -0.00059
I9 0.00026 -0.00032 -0.00061
I10 0.01284 -0.00349 0.01262
I11 -0.00002 0.00019 -0.00016
I12 -0.00041 0.00018 -0.00032
I13 0.00055 0.00022 0.00026
I14 0.00052 0.00019 0.00050
I15 0.00019 0.00080 -0.00046
I16 0.00047 -0.00005 0.00045
I17 -0.00056 0.00014 0.00013
I18 -0.00001 -0.00103 -0.00067
I19 0.00038 -0.00043 0.00087
I20 -0.02130 -0.00470 0.00821
I21 0.00224 -0.01888 0.00543
I22 0.00070 0.00047 -0.00047
I23 -0.00725 0.00933 0.01297
I24 -0.00010 0.00043 0.00032

Ag5 moved by 0.00404 0.00535 -0.01342; energy -279869.398416
Zn1 -0.00069 0.00027 -0.00044
Zn2 0.00339 0.00029 -0.00095
Zn3 0.00147 -0.00080 0.00300
Zn4 -0.00088 -0.00301 0.00130
Zn5 0.00103 -0.00203 -0.00228
Zn6 0.00035 0.00063 -0.00041
Ag1 0.00055 0.00043 -0.00040
Ag2 -0.00081 0.00006 -0.00048
Ag3 -0.00025 0.00148 -0.00016
Ag4 0.00122 0.00035 -0.00012
Ag5 -0.01461 -0.01530 0.03604
Cu1 -0.00039 -0.00054 -0.00037
Cu2 -0.00068 0.00058 0.00164
Cu3 -0.00115 -0.00052 0.00057
Cu4 0.00040 -0.00019 -0.00048
Cu5 0.00046 0.00057 0.00036
Cu6 0.00006 0.00005 0.00013
Na1 -0.00126 0.00010 -0.00108
I1 -0.00011 -0.00002 0.00002
I2 -0.00027 -0.00017 -0.00002
I3 -0.00019 0.00035 -0.00011
I4 -0.00002 0.00036 0.00079
I5 0.00005 -0.00016 -0.00009
I6 0.00017 -0.00028 -0.00035
I7 0.00082 0.00008 0.00082
I8 0.00004 -0.00043 0.00059
I9 -0.00059 0.00005 0.00066
I10 -0.01268 0.00354 -0.01210
I11 0.00003 -0.00080 0.00045
I12 -0.00060 -0.00007 0.00022
I13 -0.00048 -0.00002 -0.00020
I14 0.00074 -0.00015 -0.00050
I15 -0.00052 -0.00045 0.00013
I16 -0.00018 0.00024 -0.00017
I17 0.00019 0.00042 -0.00031
I18 -0.00013 0.00063 0.00065
I19 -0.00010 0.00019 0.00020
I20 0.02035 0.00428 -0.00826
I21 -0.00223 0.01987 -0.00520
I22 -0.00052 0.00026 0.00064
I23 0.00814 -0.00965 -0.01323
I24 -0.00012 -0.00050 -0.00049

Cu1 moved by 0.01500 0.00000 0.00000; energy -279869.398418
Zn1 -0.00055 -0.00148 0.00106
Zn2 0.00041 -0.00053 -0.00073
Zn3 0.00046 -0.00008 -0.00057
Zn4 -0.00166 0.00226 0.00228
Zn5 0.00323 -0.00033 0.00441
Zn6 0.00021 0.00077 -0.00044
Ag1 0.00063 0.00020 -0.00048
Ag2 -0.00059 0.00011 -0.00006
Ag3 -0.00002 -0.00004 0.00000
Ag4 0.00069 0.00257 -0.00039
Ag5 0.00016 -0.00008 0.00050
Cu1 -0.04103 0.00416 0.00127
Cu2 0.00009 -0.00013 0.00047
Cu3 -0.00068 0.00034 -0.00063
Cu4 0.00165 0.00029 -0.00035
Cu5 0.00025 0.00003 -0.00004
Cu6 0.00006 0.00004 0.00007
Na1 -0.00081 -0.00008 -0.00002
I1 0.00022 -0.00014 -0.00044
I2 0.00001 0.00027 -0.00003
I3 -0.00063 0.00024 -0.00040
I4 0.02419 0.00408 -0.01117
I5 0.00063 -0.00124 -0.00005
I6 -0.00003 0.00000 0.00000
I7 0.00378 -0.00467 -0.00814
I8 -0.00037 0.00007 -0.00006
I9 -0.00166 -0.00035 -0.00015
I10 -0.00046 -0.00020 -0.00071
I11 0.00013 -0.00026 0.00015
I12 -0.00092 -0.00024 0.00001
I13 -0.00007 0.00027 0.00071
I14 0.00043 0.00015 0.00028
I15 -0.00055 0.00037 0.00001
I16 0.00023 0.00015 0.00027
I17 0.00006 0.00031 -0.00022
I18 0.01294 -0.00621 0.01355
I19 0.00003 -0.00037 0.00079
I20 0.00008 -0.00016 -0.00003
I21 -0.00021 0.00023 0.00004
I22 -0.00036 0.00013 0.00037
I23 0.00046 -0.00027 -0.00036
I24 -0.00042 -0.00018 -0.00078

Cu1 moved by -0.01500 0.00000 0.00000; energy -279869.398411
Zn1 0.00000 0.00114 -0.00061
Zn2 -0.00027 -0.00038 0.00022
Zn3 -0.00038 -0.00012 0.00042
Zn4 0.00177 -0.00225 -0.00256
Zn5 -0.00311 0.00031 -0.00446
Zn6 0.00049 -0.00073 0.00011
Ag1 0.00005 0.00016 -0.00028
Ag2 -0.00113 -0.00023 -0.00020
Ag3 -0.00032 -0.00003 0.00007
Ag4 0.00102 -0.00223 0.00064
Ag5 0.00005 0.00012 -0.00010
Cu1 0.04295 -0.00360 -0.00270
Cu2 -0.00038 -0.00001 -0.00021
Cu3 0.00087 -0.00022 0.00033
Cu4 -0.00139 -0.00036 0.00026
Cu5 0.00009 0.00040 0.00043
Cu6 -0.00001 0.00006 0.00028
Na1 -0.00036 0.00017 -0.00043
I1 -0.00036 0.00052 0.00006
I2 -0.00005 -0.00017 -0.00032
I3 0.00048 -0.00046 0.00070
I4 -0.02711 -0.00422 0.01232
I5 -0.00053 0.00078 -0.00051
I6 0.00034 0.00001 -0.00037
I7 -0.00342 0.00482 0.00844
I8 -0.00013 -0.00057 0.00006
I9 0.00131 0.00008 0.00020
I10 0.00005 0.00027 0.00081
I11 -0.00013 -0.00035 0.00013
I12 -0.00009 0.00036 -0.00012
I13 0.00014 -0.00007 -0.00063
I14 0.00083 -0.00011 -0.00028
I15 0.00023 -0.00003 -0.00033
I16 0.00005 0.00004 0.00001
I17 -0.00043 0.00025 0.00006
I18 -0.01249 0.00558 -0.01263
I19 0.00025 0.00012 0.00029
I20 -0.00010 -0.00010 -0.00012
I21 0.00027 -0.00012 0.00025
I22 0.00054 0.00059 -0.00020
I23 0.00023 0.00045 0.00039
I24 0.00020 0.00012 0.00060

Cu1 moved by -0.00428 0.01438 -0.00001; energy -279869.398419
Zn1 -0.00046 0.00343 -0.00054
Zn2 -0.00009 -0.00010 -0.00025
Zn3 -0.00022 -0.00003 0.00050
Zn4 0.00128 -0.00113 -0.00117
Zn5 -0.00040 -0.00016 -0.00031
Zn6 0.00587 0.00088 -0.00072
Ag1 0.00043 0.00044 -0.00041
Ag2 -0.00104 0.00016 0.00002
Ag3 -0.00032 0.00026 -0.00027
Ag4 0.00103 -0.00015 0.00015
Ag5 -0.00008 -0.00002 0.00038
Cu1 0.01525 -0.03867 0.00481
Cu2 -0.00011 0.00011 -0.00014
Cu3 0.00148 -0.00037 0.00103
Cu4 -0.00062 -0.00038 0.00031
Cu5 0.00003 0.00035 -0.00006
Cu6 -0.00002 0.00004 0.00004
Na1 -0.00123 0.00101 0.00127
I1 -0.00038 -0.00029 0.00002
I2 0.00036 -0.00063 -0.00021
I3 0.00014 -0.00013 0.00034
I4 -0.00325 -0.00038 0.00141
I5 -0.00334 0.02630 -0.01232
I6 -0.00030 -0.00001 0.00028
I7 -0.00630 0.00785 0.01368
I8 0.00018 -0.00109 0.00034
I9 0.00024 -0.00008 -0.00003
I10 -0.00052 0.00016 -0.00005
I11 -0.00060 -0.00127 0.00040
I12 -0.00124 0.00001 -0.00035
I13 0.00008 -0.00028 -0.00067
I14 0.00079 -0.00023 -0.00042
I15 0.00020 0.00008 0.00000
I16 0.00016 -0.00004 -0.00004
I17 -0.00022 0.00036 0.00011
I18 -0.00773 0.00361 -0.00780
I19 0.00016 -0.00010 0.00060
I20 0.00031 -0.00018 -0.00029
I21 0.00000 0.00012 0.00019
I22 0.00026 0.00044 0.00008
I23 0.00028 0.00003 -0.00032
I24 -0.00005 0.00008 0.00040

Cu1 moved by 0.00428 -0.01438 0.00001; energy -279869.398432
Zn1 -0.00008 -0.00375 0.00093
Zn2 0.00023 -0.00080 -0.00024
Zn3 0.00029 -0.00018 -0.00065
Zn4 -0.00118 0.00112 0.00091
Zn5 0.00050 0.00016 0.00018
Zn6 -0.00523 -0.00085 0.00040
Ag1 0.00024 -0.00008 -0.00035
Ag2 -0.00069 -0.00029 -0.00028
Ag3 -0.00002 -0.00033 0.00035
Ag4 0.00069 0.00047 0.00009
Ag5 0.00029 0.00007 0.00001
Cu1 -0.01613 0.03648 -0.00264
Cu2 -0.00019 -0.00025 0.00040
Cu3 -0.00128 0.00048 -0.00133
Cu4 0.00089 0.00032 -0.00041
Cu5 0.00032 0.00009 0.00045
Cu6 0.00007 0.00007 0.00032
Na1 0.00006 -0.00092 -0.00175
I1 0.00024 0.00067 -0.00039
I2 -0.00039 0.00071 -0.00016
I3 -0.00027 -0.00011 -0.00003
I4 0.00315 0.00075 -0.00115
I5 0.00353 -0.02430 0.01066
I6 0.00063 0.00002 -0.00066
I7 0.00701 -0.00816 -0.01414
I8 -0.00068 0.00058 -0.00034
I9 -0.00056 -0.00018 0.00008
I10 0.00011 -0.00008 0.00017
I11 0.00060 0.00068 -0.00012
I12 0.00025 0.00010 0.00026
I13 -0.00001 0.00049 0.00074
I14 0.00047 0.00027 0.00042
I15 -0.00053 0.00026 -0.00033
I16 0.00012 0.00023 0.00032
I17 -0.00014 0.00020 -0.00028
I18 0.00770 -0.00396 0.00796
I19 0.00012 -0.00015 0.00048
I20 -0.00033 -0.00007 0.00014
I21 0.00006 -0.00001 0.00011
I22 -0.00007 0.00029 0.00008
I23 0.00041 0.00013 0.00036
I24 -0.00017 -0.00014 -0.00060

Cu1 moved by -0.00404 -0.00535 0.01342; energy -279869.398372
Zn1 0.00035 0.00251 -0.00151
Zn2 0.00060 -0.00090 0.00042
Zn3 -0.00019 -0.00047 0.00040
Zn4 -0.00110 0.00150 0.00229
Zn5 -0.00109 0.00052 -0.00346
Zn6 -0.00359 -0.00083 0.00033
Ag1 0.00030 0.00021 -0.00040
Ag2 -0.00101 -0.00046 -0.00030
Ag3 -0.00037 0.00007 0.00048
Ag4 0.00089 -0.00121 0.00037
Ag5 -0.00011 -0.00015 0.00039
Cu1 0.01156 0.01604 -0.04353
Cu2 -0.00046 -0.00021 0.00035
Cu3 0.00098 -0.00005 0.00086
Cu4 0.00154 0.00080 -0.00078
Cu5 0.00041 0.00059 0.00074
Cu6 -0.00008 -0.00007 0.00045
Na1 -0.00008 -0.00031 -0.00156
I1 -0.00034 0.00011 0.00005
I2 -0.00013 -0.00043 -0.00058
I3 0.00007 -0.00024 0.00030
I4 -0.01678 -0.00258 0.00843
I5 0.00227 -0.01972 0.00800
I6 0.00072 0.00009 -0.00066
I7 -0.00708 0.00888 0.01683
I8 -0.00013 -0.00023 0.00031
I9 0.00038 -0.00005 0.00029
I10 -0.00041 0.00015 0.00031
I11 0.00044 0.00039 -0.00012
I12 -0.00014 -0.00006 0.00038
I13 0.00009 0.00010 -0.00049
I14 0.00071 0.00002 -0.00003
I15 -0.00092 0.00024 -0.00080
I16 -0.00025 0.00035 -0.00035
I17 0.00023 0.00014 -0.00075
I18 0.01171 -0.00515 0.01432
I19 0.00016 0.00024 0.00024
I20 0.00011 0.00000 -0.00037
I21 0.00010 0.00021 -0.00007
I22 0.00025 0.00050 -0.00014
I23 0.00053 -0.00038 0.00005
I24 -0.00016 -0.00014 -0.00071

Cu1 moved by 0.00404 0.00535 -0.01342; energy -279869.398363
Zn1 -0.00092 -0.00283 0.00193
Zn2 -0.00047 -0.00001 -0.00092
Zn3 0.00026 0.00026 -0.00054
Zn4 0.00121 -0.00152 -0.00256
Zn5 0.00121 -0.00052 0.00333
Zn6 0.00426 0.00087 -0.00067
Ag1 0.00038 0.00016 -0.00036
Ag2 -0.00072 0.00033 0.00005
Ag3 0.00002 -0.00014 -0.00041
Ag4 0.00083 0.00154 -0.00013
Ag5 0.00031 0.00020 0.00001
Cu1 -0.01182 -0.01689 0.04407
Cu2 0.00016 0.00008 -0.00009
Cu3 -0.00078 0.00016 -0.00115
Cu4 -0.00128 -0.00086 0.00067
Cu5 -0.00007 -0.00015 -0.00035
Cu6 0.00013 0.00018 -0.00009
Na1 -0.00110 0.00040 0.00111
I1 0.00019 0.00026 -0.00041
I2 0.00010 0.00053 0.00022
I3 -0.00022 0.00001 0.00000
I4 0.01558 0.00288 -0.00802
I5 -0.00224 0.02081 -0.00894
I6 -0.00040 -0.00008 0.00029
I7 0.00778 -0.00940 -0.01709
I8 -0.00037 -0.00027 -0.00030
I9 -0.00070 -0.00021 -0.00024
I10 0.00000 -0.00007 -0.00021
I11 -0.00043 -0.00099 0.00040
I12 -0.00086 0.00018 -0.00048
I13 -0.00002 0.00010 0.00055
I14 0.00055 0.00002 0.00002
I15 0.00058 0.00011 0.00047
I16 0.00053 -0.00016 0.00064
I17 -0.00059 0.00042 0.00058
I18 -0.01109 0.00465 -0.01362
I19 0.00012 -0.00049 0.00084
I20 -0.00013 -0.00026 0.00022
I21 -0.00004 -0.00011 0.00037
I22 -0.00007 0.00023 0.00031
I23 0.00016 0.00055 -0.00002
I24 -0.00006 0.00007 0.00053

Cu2 moved by 0.01500 0.00000 0.00000; energy -279869.398401
Zn1 -0.00035 0.00042 -0.00005
Zn2 0.00175 -0.00055 -0.00060
Zn3 -0.00010 0.00035 0.00022
Zn4 -0.00026 -0.00067 -0.00022
Zn5 -0.00052 -0.00354 0.00070
Zn6 0.00174 -0.00296 -0.00417
Ag1 -0.00047 0.00112 0.00086
Ag2 -0.00069 -0.00018 -0.00041
Ag3 0.00008 -0.00003 -0.00003
Ag4 0.00097 -0.00005 0.00034
Ag5 -0.00005 -0.00070 0.00047
Cu1 0.00014 -0.00010 -0.00006
Cu2 -0.04330 -0.00090 -0.00054
Cu3 0.00033 0.00012 -0.00014
Cu4 0.00010 0.00003 -0.00012
Cu5 -0.00018 0.00046 0.00020
Cu6 0.00158 -0.00021 0.00206
Na1 -0.00044 -0.00007 -0.00037
I1 -0.00017 -0.00019 -0.00038
I2 -0.00017 -0.00006 -0.00017
I3 0.01561 -0.00094 0.01550
I4 -0.00054 0.00086 -0.00040
I5 -0.00115 0.00008 0.00066
I6 0.02479 0.01181 -0.00647
I7 0.00022 -0.00032 0.00030
I8 -0.00011 -0.00031 0.00023
I9 0.00011 0.00015 -0.00011
I10 -0.00038 0.00047 0.00003
I11 -0.00037 0.00037 0.00055
I12 -0.00021 0.00013 0.00048
I13 0.00024 0.00026 -0.00006
I14 0.00068 -0.00026 -0.00055
I15 -0.00030 -0.00002 0.00005
I16 -0.00090 0.00010 -0.00029
I17 -0.00035 0.00064 -0.00049
I18 -0.00002 -0.00019 -0.00006
I19 -0.00017 -0.00025 0.00011
I20 -0.00002 -0.00023 -0.00017
I21 0.00190 -0.00427 -0.00779
I22 0.00002 0.00040 0.00013
I23 0.00044 0.00026 0.00018
I24 0.00054 -0.00103 0.00057

Cu2 moved by -0.01500 0.00000 0.00000; energy -279869.398397
Zn1 -0.00021 -0.00074 0.00047
Zn2 -0.00158 -0.00036 0.00009
Zn3 0.00018 -0.00056 -0.00038
Zn4 0.00035 0.00065 -0.00008
Zn5 0.00064 0.00354 -0.00081
Zn6 -0.00108 0.00297 0.00382
Ag1 0.00114 -0.00075 -0.00162
Ag2 -0.00104 0.00005 0.00015
Ag3 -0.00042 -0.00004 0.00011
Ag4 0.00075 0.00038 -0.00010
Ag5 0.00026 0.00073 -0.00006
Cu1 -0.00034 -0.00032 0.00040
Cu2 0.04480 0.00214 -0.00099
Cu3 -0.00014 -0.00001 -0.00015
Cu4 0.00015 -0.00010 0.00002
Cu5 0.00054 -0.00001 0.00018
Cu6 -0.00153 0.00031 -0.00169
Na1 -0.00074 0.00015 -0.00010
I1 0.00002 0.00057 0.00001
I2 0.00015 0.00016 -0.00019
I3 -0.01499 0.00053 -0.01409
I4 0.00028 -0.00045 0.00066
I5 0.00120 -0.00035 -0.00125
I6 -0.02697 -0.01277 0.00691
I7 0.00019 0.00051 0.00015
I8 -0.00039 -0.00018 -0.00023
I9 -0.00044 -0.00041 0.00016
I10 -0.00002 -0.00039 0.00008
I11 0.00037 -0.00096 -0.00026
I12 -0.00079 -0.00002 -0.00056
I13 -0.00018 -0.00007 0.00012
I14 0.00058 0.00030 0.00054
I15 -0.00003 0.00036 -0.00038
I16 0.00116 0.00009 0.00056
I17 -0.00002 -0.00007 0.00031
I18 -0.00012 -0.00021 0.00004
I19 0.00045 0.00000 0.00096
I20 0.00000 -0.00003 0.00003
I21 -0.00191 0.00434 0.00795
I22 0.00016 0.00033 0.00005
I23 0.00025 -0.00010 -0.00014
I24 -0.00071 0.00077 -0.00070

Cu2 moved by -0.00428 0.01438 -0.00001; energy -279869.398399
Zn1 -0.00007 -0.00014 0.00073
Zn2 -0.00314 -0.00173 0.00021
Zn3 0.00081 -0.00004 -0.00031
Zn4 -0.00304 0.00026 -0.00426
Zn5 -0.00040 0.00152 -0.00056
Zn6 -0.00027 -0.00050 -0.00025
Ag1 0.00084 -0.00039 -0.00104
Ag2 -0.00095 0.00015 0.00021
Ag3 -0.00019 0.00019 0.00002
Ag4 0.00067 0.00020 0.00028
Ag5 0.00000 0.00161 -0.00006
Cu1 -0.00023 -0.00008 0.00013
Cu2 0.01068 -0.04312 0.00090
Cu3 0.00000 0.00029 -0.00003
Cu4 0.00017 -0.00001 -0.00020
Cu5 0.00269 0.00068 -0.00038
Cu6 -0.00013 -0.00007 0.00045
Na1 -0.00080 0.00009 -0.00044
I1 0.00000 0.00015 -0.00034
I2 -0.00043 -0.00028 -0.00039
I3 -0.00710 0.00122 -0.00655
I4 -0.00001 0.00002 0.00022
I5 0.00003 0.00001 -0.00012
I6 0.00224 0.00084 -0.00041
I7 0.00021 0.00021 0.00022
I8 -0.00046 -0.00021 -0.00034
I9 -0.00036 -0.00041 0.00022
I10 0.00016 -0.00049 -0.00003
I11 0.00010 -0.00047 -0.00014
I12 -0.00058 0.00013 -0.00009
I13 -0.00077 -0.00045 0.00022
I14 0.00057 0.00020 0.00036
I15 -0.00035 0.00070 0.00002
I16 0.00054 0.00008 0.00008
I17 0.00049 0.00030 0.00012
I18 0.00006 -0.00026 0.00062
I19 -0.00001 -0.00032 0.00050
I20 -0.00020 -0.00045 -0.00003
I21 -0.00243 0.00887 0.01467
I22 0.00072 0.00028 -0.00036
I23 0.00097 -0.00108 0.00096
I24 -0.00002 0.03251 -0.00480

Cu2 moved by 0.00428 -0.01438 0.00001; energy -279869.398411
Zn1 -0.00049 -0.00018 -0.00032
Zn2 0.00328 0.00082 -0.00070
Zn3 -0.00075 -0.00017 0.00017
Zn4 0.00318 -0.00026 0.00402
Zn5 0.00054 -0.00154 0.00046
Zn6 0.00095 0.00055 -0.00004
Ag1 -0.00017 0.00076 0.00029
Ag2 -0.00078 -0.00028 -0.00046
Ag3 -0.00016 -0.00026 0.00006
Ag4 0.00105 0.00013 -0.00003
Ag5 0.00020 -0.00158 0.00046
Cu1 0.00003 -0.00035 0.00022
Cu2 -0.01154 0.04041 0.00088
Cu3 0.00020 -0.00018 -0.00027
Cu4 0.00008 -0.00005 0.00011
Cu5 -0.00235 -0.00025 0.00077
Cu6 0.00017 0.00018 -0.00011
Na1 -0.00037 0.00000 -0.00001
I1 -0.00015 0.00023 -0.00003
I2 0.00040 0.00037 0.00003
I3 0.00705 -0.00140 0.00701
I4 -0.00024 0.00038 0.00005
I5 0.00006 -0.00028 -0.00050
I6 -0.00175 -0.00080 -0.00001
I7 0.00019 -0.00001 0.00023
I8 -0.00004 -0.00028 0.00034
I9 0.00003 0.00015 -0.00016
I10 -0.00056 0.00057 0.00015
I11 -0.00010 -0.00014 0.00043
I12 -0.00043 -0.00002 -0.00001
I13 0.00085 0.00065 -0.00016
I14 0.00068 -0.00016 -0.00037
I15 0.00003 -0.00036 -0.00035
I16 -0.00025 0.00011 0.00021
I17 -0.00087 0.00025 -0.00029
I18 -0.00019 -0.00014 -0.00066
I19 0.00030 0.00008 0.00058
I20 0.00018 0.00018 -0.00011
I21 0.00272 -0.00913 -0.01525
I22 -0.00053 0.00046 0.00053
I23 -0.00030 0.00127 -0.00095
I24 -0.00014 -0.02973 0.00383

Cu2 moved by -0.00404 -0.00535 0.01342; energy -279869.398407
Zn1 0.00009 -0.00047 0.00037
Zn2 -0.00329 -0.00121 0.00001
Zn3 -0.00040 -0.00004 0.00020
Zn4 0.00203 -0.00003 0.00214
Zn5 0.00006 -0.00311 0.00074
Zn6 -0.00020 0.00184 0.00203
Ag1 -0.00010 0.00096 0.00069
Ag2 -0.00094 -0.00032 0.00019
Ag3 -0.00023 -0.00004 0.00001
Ag4 0.00059 -0.00013 0.00026
Ag5 0.00029 0.00141 -0.00060
Cu1 0.00017 -0.00047 0.00052
Cu2 0.01252 0.01612 -0.03804
Cu3 0.00002 -0.00014 -0.00027
Cu4 0.00006 -0.00020 0.00034
Cu5 -0.00108 -0.00018 0.00051
Cu6 -0.00081 0.00043 -0.00149
Na1 -0.00032 0.00035 0.00028
I1 -0.00010 0.00004 -0.00024
I2 0.00010 0.00016 -0.00009
I3 0.01171 -0.00077 0.01061
I4 -0.00021 0.00070 -0.00020
I5 0.00019 -0.00030 -0.00076
I6 -0.01814 -0.00798 0.00554
I7 0.00011 0.00029 0.00015
I8 -0.00039 -0.00015 -0.00026
I9 0.00004 0.00044 -0.00037
I10 -0.00029 0.00044 0.00071
I11 0.00014 -0.00083 0.00006
I12 -0.00040 -0.00001 -0.00075
I13 0.00037 0.00025 -0.00005
I14 0.00071 -0.00015 -0.00037
I15 0.00032 0.00041 -0.00063
I16 0.00115 0.00006 0.00062
I17 -0.00064 0.00006 0.00005
I18 -0.00028 -0.00023 -0.00079
I19 0.00036 0.00005 0.00071
I20 -0.00014 -0.00032 -0.00009
I21 -0.00385 0.01061 0.01692
I22 0.00075 0.00041 -0.00045
I23 0.00009 -0.00010 -0.00046
I24 -0.00007 -0.01781 0.00226

Cu2 moved by 0.00404 0.00535 -0.01342; energy -279869.398400
Zn1 -0.00064 0.00016 0.00006
Zn2 0.00343 0.00031 -0.00053
Zn3 0.00047 -0.00016 -0.00035
Zn4 -0.00192 0.00003 -0.00243
Zn5 0.00006 0.00310 -0.00083
Zn6 0.00086 -0.00182 -0.00235
Ag1 0.00077 -0.00059 -0.00144
Ag2 -0.00079 0.00019 -0.00044
Ag3 -0.00011 -0.00002 0.00006
Ag4 0.00113 0.00046 -0.00001
Ag5 -0.00008 -0.00137 0.00099
Cu1 -0.00036 0.00004 -0.00018
Cu2 -0.01267 -0.01611 0.03858
Cu3 0.00018 0.00025 -0.00003
Cu4 0.00019 0.00014 -0.00043
Cu5 0.00143 0.00062 -0.00012
Cu6 0.00086 -0.00032 0.00184
Na1 -0.00085 -0.00026 -0.00074
I1 -0.00004 0.00035 -0.00013
I2 -0.00013 -0.00006 -0.00027
I3 -0.01120 0.00049 -0.00984
I4 -0.00004 -0.00029 0.00047
I5 -0.00012 0.00003 0.00015
I6 0.01740 0.00770 -0.00578
I7 0.00030 -0.00010 0.00030
I8 -0.00011 -0.00034 0.00026
I9 -0.00037 -0.00070 0.00043
I10 -0.00012 -0.00036 -0.00059
I11 -0.00014 0.00023 0.00022
I12 -0.00060 0.00012 0.00064
I13 -0.00030 -0.00005 0.00011
I14 0.00055 0.00019 0.00037
I15 -0.00065 -0.00006 0.00031
I16 -0.00086 0.00013 -0.00034
I17 0.00027 0.00051 -0.00023
I18 0.00015 -0.00017 0.00077
I19 -0.00008 -0.00030 0.00037
I20 0.00012 0.00006 -0.00005
I21 0.00425 -0.01128 -0.01746
I22 -0.00057 0.00032 0.00062
I23 0.00059 0.00028 0.00049
I24 -0.00023 0.01869 -0.00247

Cu3 moved by 0.01500 0.00000 0.00000; energy -279869.398426
Zn1 -0.00092 -0.00357 0.00079
Zn2 -0.00033 -0.00116 -0.00048
Zn3 0.00162 -0.00017 -0.00048
Zn4 -0.00025 0.00046 0.00017
Zn5 0.00147 -0.00352 -0.00404
Zn6 0.00043 0.00066 -0.00041
Ag1 0.00048 0.00015 -0.00064
Ag2 -0.00053 0.00006 -0.00036
Ag3 0.00013 0.00002 0.00006
Ag4 0.00082 0.00023 0.00002
Ag5 0.00163 -0.00017 0.00198
Cu1 -0.00087 0.00100 0.00140
Cu2 0.00009 -0.00011 0.00011
Cu3 -0.04029 -0.00178 -0.00142
Cu4 0.00027 -0.00019 -0.00042
Cu5 0.00017 -0.00047 0.00054
Cu6 -0.00025 0.00029 0.00021
Na1 -0.00056 -0.00010 -0.00008
I1 0.00024 0.00050 -0.00035
I2 -0.00012 0.00052 -0.00015
I3 -0.00044 0.00051 0.00054
I4 0.00022 0.00026 0.00067
I5 -0.00010 -0.00057 -0.00051
I6 0.00000 -0.00011 -0.00021
I7 0.01485 -0.00108 0.01571
I8 -0.00068 0.00048 -0.00057
I9 -0.00101 0.00012 0.00093
I10 0.02182 0.01128 -0.00637
I11 0.00000 -0.00075 0.00028
I12 -0.00043 0.00001 0.00012
I13 0.00155 -0.00409 -0.00658
I14 0.00061 0.00005 0.00005
I15 -0.00010 0.00047 -0.00003
I16 0.00146 0.00085 0.00073
I17 0.00008 0.00049 -0.00017
I18 -0.00012 -0.00053 -0.00064
I19 -0.00003 -0.00030 0.00074
I20 -0.00094 -0.00019 -0.00045
I21 -0.00013 0.00042 -0.00017
I22 0.00017 0.00031 0.00011
I23 0.00019 -0.00023 -0.00042
I24 -0.00017 -0.00004 -0.00020

Cu3 moved by -0.01500 0.00000 0.00000; energy -279869.398415
Zn1 0.00037 0.00325 -0.00038
Zn2 0.00045 0.00025 -0.00004
Zn3 -0.00152 -0.00004 0.00032
Zn4 0.00037 -0.00047 -0.00045
Zn5 -0.00137 0.00349 0.00391
Zn6 0.00024 -0.00063 0.00009
Ag1 0.00020 0.00022 -0.00012
Ag2 -0.00120 -0.00018 0.00010
Ag3 -0.00047 -0.00008 0.00002
Ag4 0.00090 0.00010 0.00023
Ag5 -0.00142 0.00021 -0.00157
Cu1 0.00067 -0.00142 -0.00106
Cu2 -0.00038 -0.00003 0.00016
Cu3 0.04212 0.00316 -0.00074
Cu4 -0.00001 0.00012 0.00032
Cu5 0.00018 0.00090 -0.00015
Cu6 0.00031 -0.00019 0.00014
Na1 -0.00061 0.00019 -0.00038
I1 -0.00039 -0.00012 -0.00002
I2 0.00009 -0.00043 -0.00022
I3 0.00030 -0.00073 -0.00023
I4 -0.00047 0.00015 -0.00039
I5 0.00017 0.00030 -0.00010
I6 0.00032 0.00012 -0.00016
I7 -0.01376 0.00111 -0.01421
I8 0.00017 -0.00098 0.00057
I9 0.00067 -0.00038 -0.00087
I10 -0.02449 -0.01209 0.00738
I11 0.00001 0.00015 0.00000
I12 -0.00057 0.00010 -0.00022
I13 -0.00155 0.00425 0.00654
I14 0.00065 -0.00001 -0.00005
I15 -0.00022 -0.00013 -0.00028
I16 -0.00116 -0.00082 -0.00040
I17 -0.00045 0.00007 0.00000
I18 -0.00002 0.00013 0.00062
I19 0.00031 0.00005 0.00033
I20 0.00092 -0.00007 0.00030
I21 0.00020 -0.00030 0.00046
I22 0.00002 0.00042 0.00007
I23 0.00049 0.00039 0.00045
I24 -0.00005 -0.00002 0.00002

Cu3 moved by -0.00428 0.01438 -0.00001; energy -279869.398426
Zn1 -0.00072 0.00125 -0.00025
Zn2 -0.00327 0.00004 -0.00423
Zn3 -0.00339 -0.00161 0.00053
Zn4 0.00096 0.00013 -0.00035
Zn5 -0.00053 -0.00045 -0.00001
Zn6 0.00058 -0.00003 0.00032
Ag1 0.00029 0.00036 -0.00002
Ag2 -0.00102 0.00006 -0.00021
Ag3 -0.00033 0.00027 0.00016
Ag4 0.00094 0.00020 -0.00005
Ag5 -0.00010 -0.00018 0.00028
Cu1 0.00039 -0.00090 -0.00035
Cu2 -0.00015 0.00020 0.00006
Cu3 0.00914 -0.03981 0.00119
Cu4 -0.00006 -0.00002 -0.00029
Cu5 0.00002 0.00182 -0.00015
Cu6 0.00245 0.00038 -0.00042
Na1 -0.00073 0.00000 -0.00012
I1 -0.00022 -0.00011 -0.00002
I2 0.00036 -0.00059 -0.00020
I3 0.00000 -0.00033 -0.00014
I4 -0.00020 0.00029 0.00009
I5 0.00001 -0.00009 -0.00041
I6 -0.00018 -0.00030 -0.00025
I7 -0.00705 0.00133 -0.00705
I8 -0.00016 -0.00032 0.00004
I9 -0.00018 -0.00003 0.00014
I10 0.00279 0.00133 -0.00025
I11 0.00000 -0.00020 0.00014
I12 -0.00066 0.00004 -0.00025
I13 -0.00246 0.01079 0.01411
I14 0.00135 -0.00006 -0.00054
I15 0.00041 -0.00082 0.00055
I16 0.00164 0.02755 -0.00426
I17 -0.00116 -0.00032 0.00016
I18 -0.00017 0.00000 0.00047
I19 0.00007 0.00045 0.00062
I20 0.00062 -0.00013 -0.00008
I21 0.00059 0.00000 0.00034
I22 0.00021 0.00041 0.00081
I23 0.00014 -0.00014 -0.00004
I24 -0.00027 -0.00042 -0.00007

Cu3 moved by 0.00428 -0.01438 0.00001; energy -279869.398434
Zn1 0.00017 -0.00159 0.00068
Zn2 0.00343 -0.00093 0.00376
Zn3 0.00347 0.00140 -0.00068
Zn4 -0.00086 -0.00014 0.00008
Zn5 0.00064 0.00047 -0.00006
Zn6 0.00010 0.00006 -0.00064
Ag1 0.00038 0.00000 -0.00074
Ag2 -0.00071 -0.00019 -0.00004
Ag3 -0.00002 -0.00034 -0.00008
Ag4 0.00077 0.00013 0.00030
Ag5 0.00030 0.00022 0.00011
Cu1 -0.00059 0.00048 0.00069
Cu2 -0.00014 -0.00034 0.00021
Cu3 -0.00964 0.03791 0.00021
Cu4 0.00031 -0.00004 0.00020
Cu5 0.00034 -0.00139 0.00052
Cu6 -0.00241 -0.00027 0.00077
Na1 -0.00045 0.00008 -0.00034
I1 0.00008 0.00049 -0.00034
I2 -0.00039 0.00069 -0.00016
I3 -0.00014 0.00009 0.00045
I4 -0.00006 0.00012 0.00018
I5 0.00006 -0.00018 -0.00020
I6 0.00049 0.00031 -0.00012
I7 0.00753 -0.00106 0.00764
I8 -0.00035 -0.00018 -0.00004
I9 -0.00015 -0.00023 -0.00010
I10 -0.00301 -0.00121 0.00031
I11 0.00000 -0.00040 0.00014
I12 -0.00035 0.00007 0.00015
I13 0.00281 -0.01122 -0.01504
I14 -0.00009 0.00011 0.00053
I15 -0.00075 0.00117 -0.00089
I16 -0.00121 -0.02484 0.00374
I17 0.00080 0.00088 -0.00034
I18 0.00004 -0.00040 -0.00050
I19 0.00022 -0.00070 0.00045
I20 -0.00063 -0.00013 -0.00006
I21 -0.00054 0.00010 -0.00004
I22 -0.00003 0.00032 -0.00066
I23 0.00055 0.00031 0.00007
I24 0.00005 0.00035 -0.00012

Cu3 moved by -0.00404 -0.00535 0.01342; energy -279869.398411
Zn1 -0.00012 -0.00339 0.00058
Zn2 0.00222 -0.00039 0.00215
Zn3 -0.00281 -0.00067 0.00023
Zn4 -0.00046 0.00006 0.00030
Zn5 -0.00070 0.00223 0.00229
Zn6 0.00066 -0.00034 -0.00010
Ag1 0.00033 -0.00013 -0.00009
Ag2 -0.00058 -0.00029 0.00026
Ag3 -0.00032 -0.00026 -0.00013
Ag4 0.00075 -0.00007 0.00060
Ag5 -0.00080 0.00032 -0.00127
Cu1 -0.00042 0.00056 0.00117
Cu2 -0.00023 -0.00004 0.00010
Cu3 0.01191 0.01573 -0.03735
Cu4 0.00035 0.00021 0.00051
Cu5 0.00040 0.00182 -0.00076
Cu6 -0.00136 -0.00027 0.00055
Na1 -0.00071 -0.00010 -0.00014
I1 0.00010 0.00080 -0.00055
I2 -0.00019 0.00046 0.00046
I3 0.00011 -0.00058 0.00011
I4 0.00000 0.00006 -0.00056
I5 -0.00002 -0.00026 -0.00025
I6 0.00022 0.00019 -0.00009
I7 0.01279 -0.00036 0.01274
I8 -0.00041 0.00027 -0.00038
I9 0.00014 -0.00033 -0.00051
I10 -0.01880 -0.00825 0.00583
I11 -0.00006 -0.00008 0.00006
I12 -0.00061 0.00016 -0.00022
I13 -0.00301 0.00871 0.01342
I14 0.00113 0.00002 -0.00053
I15 -0.00043 -0.00026 -0.00070
I16 -0.00074 -0.01572 0.00276
I17 0.00027 0.00048 -0.00023
I18 0.00008 -0.00042 -0.00044
I19 0.00062 0.00006 0.00012
I20 0.00084 -0.00012 0.00048
I21 -0.00041 -0.00019 0.00029
I22 -0.00010 0.00030 -0.00079
I23 0.00047 0.00031 0.00023
I24 -0.00008 -0.00023 -0.00018

Cu3 moved by 0.00404 0.00535 -0.01342; energy -279869.398418
Zn1 -0.00044 0.00306 -0.00015
Zn2 -0.00208 -0.00050 -0.00266
Zn3 0.00288 0.00046 -0.00039
Zn4 0.00057 -0.00007 -0.00058
Zn5 0.00081 -0.00225 -0.00239
Zn6 0.00002 0.00037 -0.00022
Ag1 0.00034 0.00050 -0.00066
Ag2 -0.00115 0.00016 -0.00052
Ag3 -0.00002 0.00020 0.00021
Ag4 0.00097 0.00040 -0.00035
Ag5 0.00100 -0.00028 0.00167
Cu1 0.00022 -0.00099 -0.00082
Cu2 -0.00006 -0.00010 0.00017
Cu3 -0.01142 -0.01566 0.03693
Cu4 -0.00010 -0.00027 -0.00061
Cu5 -0.00005 -0.00139 0.00116
Cu6 0.00141 0.00038 -0.00020
Na1 -0.00047 0.00018 -0.00032
I1 -0.00024 -0.00041 0.00018
I2 0.00016 -0.00037 -0.00083
I3 -0.00026 0.00035 0.00019
I4 -0.00025 0.00035 0.00083
I5 0.00010 0.00000 -0.00035
I6 0.00010 -0.00018 -0.00028
I7 -0.01168 0.00051 -0.01176
I8 -0.00008 -0.00077 0.00039
I9 -0.00047 0.00007 0.00056
I10 0.01722 0.00801 -0.00551
I11 0.00006 -0.00052 0.00022
I12 -0.00040 -0.00004 0.00011
I13 0.00329 -0.00912 -0.01387
I14 0.00014 0.00002 0.00052
I15 0.00010 0.00061 0.00037
I16 0.00099 0.01692 -0.00259
I17 -0.00063 0.00009 0.00005
I18 -0.00021 0.00002 0.00042
I19 -0.00033 -0.00030 0.00095
I20 -0.00085 -0.00014 -0.00062
I21 0.00047 0.00031 0.00000
I22 0.00028 0.00043 0.00096
I23 0.00022 -0.00015 -0.00021
I24 -0.00014 0.00016 0.00000

Cu4 moved by 0.01500 0.00000 0.00000; energy -279869.398433
Zn1 -0.00047 0.00032 0.00055
Zn2 -0.00032 -0.00385 0.00022
Zn3 -0.00004 0.00050 -0.00031
Zn4 0.00135 -0.00281 -0.00450
Zn5 0.00203 0.00005 -0.00019
Zn6 0.00013 -0.00062 -0.00014
Ag1 0.00003 0.00031 -0.00035
Ag2 -0.00104 -0.00096 0.00017
Ag3 -0.00002 -0.00025 -0.00027
Ag4 0.00113 0.00029 0.00011
Ag5 0.00028 -0.00013 -0.00012
Cu1 0.00143 -0.00055 0.00208
Cu2 -0.00017 -0.00003 0.00007
Cu3 0.00024 -0.00009 0.00009
Cu4 -0.03926 0.00064 -0.00181
Cu5 -0.00061 0.00123 0.00139
Cu6 0.00022 0.00017 -0.00003
Na1 -0.00040 -0.00010 -0.00024
I1 0.00006 0.00024 -0.00022
I2 -0.00007 -0.00036 -0.00086
I3 -0.00026 -0.00037 0.00036
I4 -0.00135 0.00017 -0.00043
I5 -0.00010 0.00027 -0.00075
I6 0.00023 0.00002 -0.00026
I7 -0.00014 0.00000 -0.00016
I8 -0.00016 -0.00034 -0.00023
I9 0.00197 -0.00411 -0.00810
I10 -0.00039 0.00010 0.00020
I11 0.00006 -0.00003 0.00025
I12 -0.00014 -0.00258 0.00118
I13 -0.00003 -0.00013 -0.00025
I14 0.00059 -0.00010 0.00009
I15 0.01286 -0.00017 0.01409
I16 -0.00021 0.00060 -0.00023
I17 -0.00111 0.00048 0.00086
I18 0.02290 0.01088 -0.00409
I19 0.00016 -0.00049 0.00064
I20 0.00016 -0.00020 0.00020
I21 0.00031 0.00037 0.00005
I22 -0.00005 0.00078 0.00004
I23 0.00000 0.00083 0.00048
I24 0.00021 0.00002 0.00043

Cu4 moved by -0.01500 0.00000 0.00000; energy -279869.398420
Zn1 -0.00009 -0.00063 -0.00013
Zn2 0.00047 0.00294 -0.00073
Zn3 0.00011 -0.00070 0.00016
Zn4 -0.00124 0.00278 0.00420
Zn5 -0.00189 -0.00005 0.00007
Zn6 0.00053 0.00065 -0.00020
Ag1 0.00066 0.00006 -0.00040
Ag2 -0.00069 0.00082 -0.00042
Ag3 -0.00033 0.00017 0.00033
Ag4 0.00059 0.00004 0.00014
Ag5 -0.00008 0.00017 0.00051
Cu1 -0.00162 0.00012 -0.00173
Cu2 -0.00012 -0.00011 0.00019
Cu3 -0.00004 0.00021 -0.00038
Cu4 0.04140 0.00058 0.00030
Cu5 0.00096 -0.00078 -0.00100
Cu6 -0.00017 -0.00007 0.00038
Na1 -0.00077 0.00019 -0.00022
I1 -0.00021 0.00013 -0.00014
I2 0.00004 0.00045 0.00050
I3 0.00011 0.00013 -0.00005
I4 0.00107 0.00023 0.00068
I5 0.00018 -0.00053 0.00014
I6 0.00009 -0.00001 -0.00011
I7 0.00054 0.00019 0.00060
I8 -0.00034 -0.00016 0.00023
I9 -0.00233 0.00378 0.00795
I10 -0.00001 -0.00001 -0.00009
I11 -0.00006 -0.00058 0.00004
I12 -0.00080 0.00253 -0.00124
I13 0.00010 0.00034 0.00032
I14 0.00068 0.00014 -0.00009
I15 -0.01262 0.00038 -0.01345
I16 0.00049 -0.00041 0.00052
I17 0.00073 0.00009 -0.00102
I18 -0.02551 -0.01220 0.00471
I19 0.00013 0.00024 0.00043
I20 -0.00018 -0.00006 -0.00034
I21 -0.00024 -0.00026 0.00025
I22 0.00024 -0.00005 0.00012
I23 0.00068 -0.00065 -0.00045
I24 -0.00043 -0.00008 -0.00060

Cu4 moved by -0.00428 0.01438 -0.00001; energy -279869.398423
Zn1 0.00042 -0.00019 0.00003
Zn2 -0.00044 0.00098 -0.00058
Zn3 0.00017 -0.00012 0.00040
Zn4 -0.00041 -0.00055 -0.00029
Zn5 -0.00338 -0.00133 0.00030
Zn6 -0.00268 0.00018 -0.00495
Ag1 0.00274 0.00067 -0.00093
Ag2 -0.00098 0.00148 -0.00036
Ag3 -0.00050 0.00002 -0.00027
Ag4 0.00079 0.00042 0.00020
Ag5 0.00003 0.00026 0.00053
Cu1 -0.00022 -0.00037 0.00050
Cu2 -0.00008 -0.00004 0.00000
Cu3 -0.00009 0.00006 -0.00001
Cu4 0.01146 -0.03952 0.00133
Cu5 0.00073 -0.00037 -0.00041
Cu6 -0.00009 0.00013 0.00014
Na1 -0.00072 0.00021 -0.00019
I1 -0.00068 -0.00018 -0.00002
I2 -0.00004 0.00032 0.00034
I3 -0.00013 0.00047 0.00033
I4 0.00018 0.00020 0.00003
I5 0.00076 -0.00006 -0.00005
I6 0.00026 -0.00002 0.00045
I7 0.00011 -0.00001 0.00015
I8 -0.00049 -0.00053 0.00006
I9 -0.00173 0.00734 0.01229
I10 0.00043 -0.00006 -0.00044
I11 0.00063 -0.00145 0.00118
I12 -0.00106 0.03020 -0.00326
I13 0.00014 -0.00003 -0.00007
I14 0.00020 -0.00020 -0.00046
I15 -0.00633 0.00199 -0.00679
I16 0.00022 0.00001 0.00017
I17 -0.00025 0.00044 0.00011
I18 0.00047 0.00028 0.00039
I19 0.00014 -0.00003 0.00059
I20 -0.00016 -0.00018 -0.00032
I21 -0.00014 -0.00020 0.00029
I22 0.00044 -0.00025 -0.00002
I23 0.00048 -0.00005 -0.00031
I24 -0.00021 0.00008 -0.00007

Cu4 moved by 0.00428 -0.01438 0.00001; energy -279869.398436
Zn1 -0.00099 -0.00012 0.00040
Zn2 0.00060 -0.00191 0.00009
Zn3 -0.00010 -0.00009 -0.00055
Zn4 0.00052 0.00055 0.00004
Zn5 0.00350 0.00133 -0.00040
Zn6 0.00337 -0.00014 0.00466
Ag1 -0.00209 -0.00031 0.00017
Ag2 -0.00075 -0.00161 0.00009
Ag3 0.00016 -0.00008 0.00035
Ag4 0.00092 -0.00010 0.00005
Ag5 0.00017 -0.00022 -0.00013
Cu1 0.00002 -0.00005 -0.00017
Cu2 -0.00021 -0.00010 0.00027
Cu3 0.00028 0.00005 -0.00028
Cu4 -0.01161 0.03696 -0.00003
Cu5 -0.00039 0.00081 0.00080
Cu6 0.00014 -0.00003 0.00022
Na1 -0.00045 -0.00012 -0.00027
I1 0.00054 0.00057 -0.00035
I2 0.00001 -0.00023 -0.00071
I3 0.00000 -0.00071 -0.00003
I4 -0.00043 0.00021 0.00024
I5 -0.00070 -0.00021 -0.00056
I6 0.00005 0.00002 -0.00084
I7 0.00030 0.00020 0.00030
I8 -0.00001 0.00002 -0.00006
I9 0.00163 -0.00791 -0.01300
I10 -0.00083 0.00014 0.00055
I11 -0.00063 0.00085 -0.00091
I12 -0.00001 -0.02734 0.00238
I13 -0.00007 0.00023 0.00013
I14 0.00106 0.00025 0.00047
I15 0.00606 -0.00160 0.00660
I16 0.00006 0.00018 0.00011
I17 -0.00011 0.00012 -0.00029
I18 -0.00044 -0.00067 -0.00044
I19 0.00015 -0.00022 0.00049
I20 0.00014 -0.00008 0.00017
I21 0.00020 0.00031 0.00001
I22 -0.00026 0.00098 0.00020
I23 0.00020 0.00021 0.00034
I24 -0.00001 -0.00015 -0.00010

Cu4 moved by -0.00404 -0.00535 0.01342; energy -279869.398430
Zn1 -0.00069 -0.00002 0.00061
Zn2 0.00011 -0.00389 0.00029
Zn3 0.00041 -0.00038 0.00011
Zn4 -0.00060 0.00160 0.00201
Zn5 -0.00346 -0.00101 0.00022
Zn6 0.00209 -0.00012 0.00235
Ag1 -0.00097 -0.00022 -0.00017
Ag2 -0.00058 0.00147 -0.00086
Ag3 0.00012 0.00026 0.00052
Ag4 0.00074 -0.00003 0.00001
Ag5 0.00005 -0.00024 0.00054
Cu1 -0.00090 0.00023 -0.00138
Cu2 -0.00023 -0.00026 0.00051
Cu3 -0.00021 -0.00022 0.00005
Cu4 0.00994 0.01454 -0.03568
Cu5 -0.00033 0.00100 0.00130
Cu6 0.00029 -0.00012 0.00050
Na1 -0.00057 0.00010 -0.00034
I1 0.00022 0.00032 -0.00031
I2 0.00007 -0.00025 -0.00062
I3 0.00035 0.00008 -0.00029
I4 0.00107 0.00020 0.00072
I5 -0.00050 -0.00035 -0.00023
I6 -0.00004 -0.00005 -0.00094
I7 0.00041 0.00022 0.00026
I8 -0.00052 -0.00048 -0.00005
I9 -0.00404 0.00924 0.01565
I10 0.00046 0.00006 -0.00054
I11 -0.00030 -0.00044 -0.00037
I12 0.00037 -0.01584 0.00163
I13 0.00002 0.00003 -0.00013
I14 0.00076 0.00004 0.00019
I15 0.01096 -0.00025 0.01163
I16 0.00007 0.00057 -0.00015
I17 0.00000 0.00010 -0.00050
I18 -0.01508 -0.00674 0.00369
I19 0.00007 -0.00002 0.00042
I20 -0.00022 0.00000 -0.00034
I21 0.00021 0.00063 -0.00022
I22 -0.00003 0.00081 0.00077
I23 0.00044 -0.00046 -0.00006
I24 0.00004 -0.00012 -0.00077

Cu4 moved by 0.00404 0.00535 -0.01342; energy -279869.398431
Zn1 0.00013 -0.00030 -0.00019
Zn2 0.00004 0.00298 -0.00077
Zn3 -0.00034 0.00017 -0.00025
Zn4 0.00070 -0.00162 -0.00228
Zn5 0.00356 0.00100 -0.00034
Zn6 -0.00141 0.00017 -0.00268
Ag1 0.00164 0.00059 -0.00059
Ag2 -0.00115 -0.00159 0.00060
Ag3 -0.00046 -0.00033 -0.00044
Ag4 0.00098 0.00036 0.00023
Ag5 0.00015 0.00028 -0.00014
Cu1 0.00070 -0.00065 0.00172
Cu2 -0.00006 0.00012 -0.00024
Cu3 0.00041 0.00033 -0.00034
Cu4 -0.00984 -0.01446 0.03582
Cu5 0.00068 -0.00056 -0.00091
Cu6 -0.00024 0.00023 -0.00014
Na1 -0.00061 -0.00002 -0.00012
I1 -0.00036 0.00006 -0.00006
I2 -0.00011 0.00034 0.00026
I3 -0.00050 -0.00032 0.00060
I4 -0.00132 0.00020 -0.00045
I5 0.00057 0.00009 -0.00038
I6 0.00036 0.00005 0.00058
I7 0.00000 -0.00003 0.00019
I8 0.00002 -0.00003 0.00005
I9 0.00412 -0.01024 -0.01646
I10 -0.00086 0.00003 0.00065
I11 0.00029 -0.00016 0.00065
I12 -0.00150 0.01681 -0.00176
I13 0.00005 0.00017 0.00020
I14 0.00051 0.00001 -0.00019
I15 -0.01059 0.00053 -0.01135
I16 0.00021 -0.00039 0.00044
I17 -0.00037 0.00046 0.00033
I18 0.01412 0.00613 -0.00368
I19 0.00021 -0.00023 0.00066
I20 0.00019 -0.00026 0.00019
I21 -0.00015 -0.00052 0.00052
I22 0.00022 -0.00008 -0.00059
I23 0.00024 0.00063 0.00009
I24 -0.00026 0.00005 0.00059

Cu5 moved by 0.01500 0.00000 0.00000; energy -279869.398429
Zn1 -0.00180 0.00228 0.00228
Zn2 -0.00019 -0.00212 0.00078
Zn3 -0.00044 0.00064 -0.00020
Zn4 0.00312 -0.00051 0.00413
Zn5 0.00046 0.00021 -0.00040
Zn6 0.00076 -0.00004 -0.00079
Ag1 0.00033 0.00011 -0.00052
Ag2 -0.00070 -0.00029 -0.00040
Ag3 0.00137 0.00022 -0.00038
Ag4 0.00100 0.00016 0.00014
Ag5 0.00035 0.00004 -0.00003
Cu1 -0.00002 -0.00034 0.00041
Cu2 -0.00051 0.00245 -0.00038
Cu3 0.00009 -0.00011 0.00004
Cu4 -0.00066 0.00033 -0.00071
Cu5 -0.03993 0.00176 0.00050
Cu6 0.00030 0.00017 0.00032
Na1 -0.00041 -0.00009 0.00012
I1 0.00019 0.00019 -0.00036
I2 0.01100 -0.00558 0.01319
I3 -0.00024 -0.00049 0.00040
I4 -0.00009 0.00015 0.00025
I5 -0.00024 -0.00002 -0.00034
I6 -0.00055 -0.00055 0.00026
I7 0.00034 -0.00018 0.00000
I8 -0.00052 -0.00055 -0.00067
I9 -0.00030 -0.00001 0.00065
I10 -0.00032 0.00009 0.00025
I11 -0.00039 -0.00007 0.00044
I12 -0.00040 0.00010 0.00017
I13 0.00145 -0.00132 -0.00020
I14 0.00066 0.00009 0.00006
I15 0.00373 -0.00386 -0.00787
I16 0.00002 0.00030 0.00000
I17 -0.00151 0.00011 -0.00021
I18 -0.00028 -0.00035 -0.00069
I19 0.00028 -0.00010 0.00051
I20 -0.00034 -0.00042 0.00001
I21 0.00037 -0.00028 0.00000
I22 0.00007 0.00073 0.00026
I23 -0.00013 0.00059 -0.00051
I24 0.02409 0.00656 -0.01047

Cu5 moved by -0.01500 0.00000 0.00000; energy -279869.398413
Zn1 0.00124 -0.00258 -0.00187
Zn2 0.00033 0.00120 -0.00126
Zn3 0.00054 -0.00084 0.00004
Zn4 -0.00301 0.00048 -0.00436
Zn5 -0.00034 -0.00021 0.00030
Zn6 -0.00009 0.00007 0.00046
Ag1 0.00034 0.00025 -0.00024
Ag2 -0.00103 0.00016 0.00014
Ag3 -0.00171 -0.00029 0.00046
Ag4 0.00072 0.00017 0.00010
Ag5 -0.00015 0.00000 0.00043
Cu1 -0.00018 -0.00008 -0.00007
Cu2 0.00022 -0.00259 0.00064
Cu3 0.00010 0.00022 -0.00032
Cu4 0.00091 -0.00038 0.00061
Cu5 0.04230 -0.00002 -0.00157
Cu6 -0.00025 -0.00006 0.00004
Na1 -0.00076 0.00018 -0.00058
I1 -0.00033 0.00019 0.00000
I2 -0.01060 0.00549 -0.01271
I3 0.00009 0.00025 -0.00009
I4 -0.00016 0.00025 0.00002
I5 0.00031 -0.00025 -0.00026
I6 0.00086 0.00055 -0.00063
I7 0.00007 0.00038 0.00044
I8 0.00001 0.00005 0.00067
I9 -0.00004 -0.00025 -0.00059
I10 -0.00008 -0.00001 -0.00014
I11 0.00039 -0.00053 -0.00015
I12 -0.00060 0.00001 -0.00027
I13 -0.00136 0.00136 0.00028
I14 0.00061 -0.00004 -0.00006
I15 -0.00407 0.00409 0.00735
I16 0.00026 -0.00012 0.00029
I17 0.00112 0.00045 0.00003
I18 0.00014 -0.00005 0.00065
I19 0.00001 -0.00016 0.00057
I20 0.00032 0.00017 -0.00016
I21 -0.00030 0.00039 0.00029
I22 0.00011 0.00001 -0.00009
I23 0.00080 -0.00041 0.00053
I24 -0.02677 -0.00749 0.01108

Cu5 moved by -0.00428 0.01438 -0.00001; energy -279869.398421
Zn1 0.00098 -0.00181 -0.00052
Zn2 -0.00038 0.00304 -0.00127
Zn3 0.00532 0.00061 -0.00120
Zn4 -0.00008 -0.00026 0.00009
Zn5 -0.00032 0.00035 0.00060
Zn6 0.00023 0.00031 -0.00005
Ag1 0.00026 0.00017 -0.00051
Ag2 -0.00103 0.00003 -0.00035
Ag3 -0.00079 -0.00038 0.00034
Ag4 0.00074 0.00036 -0.00013
Ag5 0.00010 0.00032 0.00003
Cu1 -0.00030 -0.00010 0.00047
Cu2 0.00018 -0.00026 0.00013
Cu3 -0.00056 0.00151 0.00188
Cu4 0.00131 -0.00044 0.00114
Cu5 0.01246 -0.03967 0.00260
Cu6 0.00008 0.00032 0.00024
Na1 -0.00054 0.00021 -0.00043
I1 -0.00013 0.00030 -0.00002
I2 -0.00679 0.00313 -0.00745
I3 0.00000 -0.00020 0.00022
I4 0.00001 0.00017 -0.00001
I5 0.00009 -0.00015 -0.00030
I6 0.00043 0.00017 -0.00033
I7 0.00023 -0.00007 -0.00031
I8 -0.00020 -0.00005 0.00054
I9 0.00002 -0.00045 -0.00074
I10 0.00006 -0.00048 -0.00047
I11 0.00009 -0.00033 0.00028
I12 -0.00051 -0.00006 -0.00022
I13 -0.00468 0.02793 -0.00817
I14 0.00009 0.00015 0.00061
I15 -0.00705 0.00817 0.01312
I16 0.00062 -0.00132 0.00039
I17 0.00001 0.00028 -0.00023
I18 -0.00030 -0.00012 -0.00024
I19 -0.00041 -0.00089 0.00085
I20 -0.00070 -0.00011 -0.00027
I21 -0.00024 -0.00056 0.00028
I22 0.00043 -0.00031 0.00020
I23 0.00052 0.00019 0.00013
I24 0.00078 0.00030 -0.00094

Cu5 moved by 0.00428 -0.01438 0.00001; energy -279869.398426
Zn1 -0.00156 0.00151 0.00096
Zn2 0.00054 -0.00396 0.00076
Zn3 -0.00529 -0.00082 0.00106
Zn4 0.00018 0.00025 -0.00039
Zn5 0.00044 -0.00036 -0.00071
Zn6 0.00045 -0.00028 -0.00027
Ag1 0.00041 0.00020 -0.00024
Ag2 -0.00070 -0.00016 0.00010
Ag3 0.00045 0.00032 -0.00027
Ag4 0.00097 -0.00003 0.00038
Ag5 0.00010 -0.00028 0.00037
Cu1 0.00010 -0.00032 -0.00013
Cu2 -0.00047 0.00011 0.00014
Cu3 0.00076 -0.00140 -0.00219
Cu4 -0.00106 0.00037 -0.00124
Cu5 -0.01272 0.03783 -0.00073
Cu6 -0.00003 -0.00022 0.00011
Na1 -0.00063 -0.00012 -0.00003
I1 -0.00001 0.00008 -0.00035
I2 0.00685 -0.00301 0.00725
I3 -0.00014 -0.00004 0.00008
I4 -0.00026 0.00024 0.00028
I5 -0.00002 -0.00012 -0.00030
I6 -0.00010 -0.00017 -0.00005
I7 0.00018 0.00027 0.00076
I8 -0.00030 -0.00045 -0.00056
I9 -0.00035 0.00019 0.00080
I10 -0.00046 0.00057 0.00058
I11 -0.00009 -0.00027 -0.00001
I12 -0.00050 0.00017 0.00011
I13 0.00475 -0.02501 0.00755
I14 0.00119 -0.00012 -0.00062
I15 0.00708 -0.00837 -0.01435
I16 -0.00034 0.00152 -0.00011
I17 -0.00036 0.00029 0.00006
I18 0.00016 -0.00028 0.00022
I19 0.00070 0.00065 0.00022
I20 0.00069 -0.00015 0.00014
I21 0.00030 0.00066 0.00002
I22 -0.00025 0.00104 -0.00003
I23 0.00016 -0.00003 -0.00010
I24 -0.00081 -0.00031 0.00075

Cu5 moved by -0.00404 -0.00535 0.01342; energy -279869.398410
Zn1 -0.00146 0.00209 0.00253
Zn2 0.00086 0.00258 -0.00208
Zn3 -0.00281 -0.00081 0.00061
Zn4 -0.00121 0.00071 -0.00336
Zn5 -0.00013 -0.00071 0.00020
Zn6 0.00075 -0.00031 0.00048
Ag1 0.00026 0.00004 -0.00002
Ag2 -0.00056 0.00032 0.00038
Ag3 0.00112 0.00064 -0.00064
Ag4 0.00057 0.00030 0.00052
Ag5 0.00014 0.00004 0.00028
Cu1 -0.00026 -0.00051 0.00033
Cu2 -0.00012 -0.00149 0.00043
Cu3 0.00065 -0.00065 -0.00192
Cu4 0.00105 -0.00026 0.00109
Cu5 0.01183 0.01615 -0.03764
Cu6 -0.00028 -0.00026 0.00007
Na1 -0.00072 -0.00012 0.00004
I1 0.00032 0.00001 -0.00082
I2 0.01181 -0.00508 0.01446
I3 -0.00008 0.00041 -0.00015
I4 -0.00007 0.00031 -0.00005
I5 0.00000 0.00008 -0.00048
I6 0.00040 0.00026 -0.00041
I7 0.00023 -0.00025 0.00028
I8 -0.00041 -0.00050 -0.00071
I9 -0.00008 -0.00011 -0.00042
I10 -0.00017 0.00032 0.00020
I11 -0.00035 -0.00024 -0.00035
I12 -0.00080 0.00019 -0.00061
I13 0.00155 -0.01367 0.00521
I14 0.00109 0.00010 -0.00046
I15 -0.00659 0.00553 0.01357
I16 0.00008 0.00084 0.00031
I17 0.00036 0.00040 0.00021
I18 -0.00024 -0.00011 0.00013
I19 0.00042 0.00029 0.00033
I20 0.00026 -0.00039 0.00028
I21 -0.00033 -0.00001 0.00038
I22 0.00014 -0.00039 -0.00042
I23 0.00056 -0.00021 0.00030
I24 -0.01776 -0.00556 0.00793

Cu5 moved by 0.00404 0.00535 -0.01342; energy -279869.398410
Zn1 0.00090 -0.00241 -0.00210
Zn2 -0.00073 -0.00350 0.00159
Zn3 0.00289 0.00061 -0.00077
Zn4 0.00132 -0.00072 0.00308
Zn5 0.00024 0.00070 -0.00030
Zn6 -0.00007 0.00034 -0.00080
Ag1 0.00041 0.00033 -0.00074
Ag2 -0.00117 -0.00045 -0.00064
Ag3 -0.00147 -0.00071 0.00071
Ag4 0.00115 0.00003 -0.00027
Ag5 0.00007 0.00000 0.00012
Cu1 0.00007 0.00008 0.00001
Cu2 -0.00017 0.00134 -0.00016
Cu3 -0.00046 0.00076 0.00164
Cu4 -0.00080 0.00020 -0.00119
Cu5 -0.01150 -0.01554 0.03777
Cu6 0.00033 0.00036 0.00028
Na1 -0.00045 0.00021 -0.00050
I1 -0.00046 0.00037 0.00045
I2 -0.01106 0.00506 -0.01402
I3 -0.00006 -0.00065 0.00046
I4 -0.00018 0.00010 0.00032
I5 0.00008 -0.00035 -0.00013
I6 -0.00008 -0.00025 0.00004
I7 0.00018 0.00044 0.00017
I8 -0.00009 0.00000 0.00071
I9 -0.00025 -0.00016 0.00047
I10 -0.00024 -0.00024 -0.00009
I11 0.00035 -0.00036 0.00063
I12 -0.00021 -0.00008 0.00051
I13 -0.00153 0.01468 -0.00520
I14 0.00017 -0.00005 0.00045
I15 0.00656 -0.00580 -0.01453
I16 0.00021 -0.00067 -0.00002
I17 -0.00072 0.00016 -0.00038
I18 0.00011 -0.00029 -0.00016
I19 -0.00013 -0.00054 0.00075
I20 -0.00028 0.00014 -0.00043
I21 0.00039 0.00011 -0.00009
I22 0.00004 0.00113 0.00059
I23 0.00012 0.00039 -0.00028
I24 0.01653 0.00522 -0.00798

Cu6 moved by 0.01500 0.00000 0.00000; energy -279869.398407
Zn1 -0.00002 0.00004 -0.00018
Zn2 0.00322 -0.00128 0.00407
Zn3 -0.00048 -0.00172 0.00100
Zn4 -0.00027 0.00069 -0.00037
Zn5 0.00048 -0.00016 -0.00063
Zn6 -0.00140 0.00216 0.00214
Ag1 0.00041 0.00005 -0.00066
Ag2 -0.00078 -0.00018 0.00020
Ag3 -0.00030 -0.00018 0.00021
Ag4 0.00016 0.00036 -0.00041
Ag5 0.00042 0.00016 0.00031
Cu1 -0.00006 -0.00024 0.00005
Cu2 0.00141 0.00023 -0.00021
Cu3 -0.00018 0.00251 -0.00080
Cu4 0.00032 -0.00009 0.00028
Cu5 0.00045 0.00036 -0.00001
Cu6 -0.04270 0.00412 0.00028
Na1 -0.00042 0.00005 -0.00025
I1 -0.00018 0.00025 0.00019
I2 -0.00011 0.00010 0.00001
I3 -0.00052 0.00008 0.00040
I4 -0.00006 0.00023 0.00027
I5 0.00040 -0.00014 -0.00048
I6 0.01512 -0.00537 0.01561
I7 0.00006 -0.00025 0.00044
I8 -0.00024 -0.00033 0.00014
I9 -0.00045 0.00007 -0.00005
I10 -0.00085 -0.00038 0.00052
I11 0.00012 -0.00064 -0.00024
I12 -0.00070 -0.00011 -0.00067
I13 0.00025 -0.00024 -0.00002
I14 0.00066 0.00039 0.00020
I15 -0.00070 0.00048 -0.00063
I16 0.02425 0.00558 -0.01029
I17 0.00031 -0.00050 -0.00012
I18 -0.00023 -0.00021 0.00017
I19 0.00437 -0.00600 -0.00948
I20 -0.00014 0.00022 -0.00021
I21 -0.00144 -0.00009 0.00000
I22 -0.00008 0.00020 -0.00074
I23 0.00045 0.00012 -0.00004
I24 -0.00056 -0.00033 0.00000

Cu6 moved by -0.01500 0.00000 0.00000; energy -279869.398396
Zn1 -0.00053 -0.00036 0.00060
Zn2 -0.00308 0.00036 -0.00451
Zn3 0.00055 0.00149 -0.00113
Zn4 0.00042 -0.00069 0.00008
Zn5 -0.00036 0.00016 0.00052
Zn6 0.00208 -0.00212 -0.00246
Ag1 0.00026 0.00032 -0.00011
Ag2 -0.00095 0.00005 -0.00046
Ag3 -0.00004 0.00011 -0.00012
Ag4 0.00155 -0.00003 0.00065
Ag5 -0.00022 -0.00011 0.00009
Cu1 -0.00013 -0.00018 0.00029
Cu2 -0.00169 -0.00038 0.00048
Cu3 0.00038 -0.00239 0.00051
Cu4 -0.00007 0.00003 -0.00037
Cu5 -0.00010 0.00008 0.00039
Cu6 0.04471 -0.00280 -0.00155
Na1 -0.00075 0.00004 -0.00021
I1 0.00003 0.00013 -0.00055
I2 0.00007 -0.00001 -0.00038
I3 0.00039 -0.00031 -0.00009
I4 -0.00019 0.00017 -0.00001
I5 -0.00033 -0.00013 -0.00011
I6 -0.01410 0.00518 -0.01493
I7 0.00034 0.00044 0.00002
I8 -0.00026 -0.00017 -0.00014
I9 0.00012 -0.00033 0.00010
I10 0.00044 0.00046 -0.00041
I11 -0.00012 0.00005 0.00052
I12 -0.00031 0.00022 0.00057
I13 -0.00017 0.00043 0.00008
I14 0.00059 -0.00034 -0.00019
I15 0.00036 -0.00013 0.00030
I16 -0.02663 -0.00612 0.01130
I17 -0.00066 0.00087 -0.00001
I18 0.00009 -0.00019 -0.00019
I19 -0.00411 0.00564 0.01031
I20 0.00012 -0.00048 0.00006
I21 0.00149 0.00019 0.00029
I22 0.00026 0.00053 0.00089
I23 0.00023 0.00004 0.00007
I24 0.00034 0.00027 -0.00018

Cu6 moved by -0.00428 0.01438 -0.00001; energy -279869.398407
Zn1 -0.00039 0.00002 0.00085
Zn2 -0.00034 -0.00056 0.00000
Zn3 -0.00001 0.00370 -0.00101
Zn4 0.00526 0.00071 -0.00087
Zn5 -0.00015 0.00033 -0.00011
Zn6 0.00149 -0.00113 -0.00098
Ag1 0.00026 0.00024 -0.00059
Ag2 -0.00112 -0.00005 0.00008
Ag3 -0.00080 0.00131 0.00183
Ag4 0.00203 -0.00031 0.00133
Ag5 -0.00002 0.00033 0.00030
Cu1 -0.00012 -0.00022 0.00007
Cu2 -0.00083 -0.00036 0.00048
Cu3 0.00041 -0.00026 -0.00007
Cu4 0.00019 0.00010 -0.00025
Cu5 0.00020 0.00048 0.00007
Cu6 0.01543 -0.04057 0.00225
Na1 -0.00078 0.00037 -0.00043
I1 0.00005 -0.00003 -0.00066
I2 0.00014 -0.00038 -0.00063
I3 0.00025 -0.00021 0.00040
I4 -0.00005 0.00014 0.00004
I5 -0.00004 -0.00001 -0.00004
I6 -0.00698 0.00268 -0.00747
I7 0.00024 0.00014 0.00024
I8 0.00002 -0.00021 -0.00034
I9 -0.00016 -0.00007 0.00003
I10 0.00006 0.00021 -0.00005
I11 -0.00005 -0.00039 -0.00032
I12 -0.00050 0.00019 0.00032
I13 -0.00021 -0.00048 0.00014
I14 0.00099 -0.00079 0.00005
I15 -0.00001 0.00016 -0.00002
I16 -0.00136 0.00011 -0.00011
I17 -0.00426 0.02724 -0.01123
I18 -0.00047 -0.00024 0.00039
I19 -0.00791 0.00938 0.01599
I20 0.00043 -0.00104 0.00028
I21 0.00032 0.00007 0.00004
I22 -0.00029 0.00040 -0.00001
I23 -0.00027 -0.00087 0.00024
I24 -0.00066 -0.00013 -0.00024

Cu6 moved by 0.00428 -0.01438 0.00001; energy -279869.398413
Zn1 -0.00017 -0.00034 -0.00043
Zn2 0.00047 -0.00034 -0.00053
Zn3 0.00010 -0.00392 0.00084
Zn4 -0.00518 -0.00073 0.00061
Zn5 0.00027 -0.00033 0.00001
Zn6 -0.00083 0.00117 0.00067
Ag1 0.00042 0.00013 -0.00016
Ag2 -0.00061 -0.00008 -0.00034
Ag3 0.00046 -0.00138 -0.00177
Ag4 -0.00031 0.00064 -0.00109
Ag5 0.00022 -0.00029 0.00010
Cu1 -0.00008 -0.00021 0.00028
Cu2 0.00055 0.00022 -0.00022
Cu3 -0.00021 0.00035 -0.00021
Cu4 0.00007 -0.00017 0.00015
Cu5 0.00014 -0.00004 0.00032
Cu6 -0.01614 0.03886 0.00003
Na1 -0.00040 -0.00028 -0.00003
I1 -0.00019 0.00041 0.00029
I2 -0.00018 0.00048 0.00027
I3 -0.00040 -0.00002 -0.00009
I4 -0.00021 0.00027 0.00022
I5 0.00011 -0.00025 -0.00057
I6 0.00736 -0.00262 0.00723
I7 0.00017 0.00005 0.00021
I8 -0.00053 -0.00029 0.00034
I9 -0.00017 -0.00019 0.00002
I10 -0.00046 -0.00013 0.00015
I11 0.00006 -0.00022 0.00061
I12 -0.00051 -0.00008 -0.00043
I13 0.00028 0.00067 -0.00008
I14 0.00027 0.00082 -0.00006
I15 -0.00032 0.00018 -0.00030
I16 0.00180 0.00008 0.00039
I17 0.00398 -0.02429 0.01006
I18 0.00034 -0.00016 -0.00043
I19 0.00862 -0.01023 -0.01594
I20 -0.00044 0.00078 -0.00042
I21 -0.00025 0.00004 0.00026
I22 0.00047 0.00033 0.00019
I23 0.00096 0.00105 -0.00021
I24 0.00046 0.00006 0.00007

Cu6 moved by -0.00404 -0.00535 0.01342; energy -279869.398405
Zn1 -0.00035 -0.00066 0.00047
Zn2 -0.00117 0.00045 -0.00367
Zn3 0.00094 0.00242 -0.00191
Zn4 -0.00344 -0.00070 0.00049
Zn5 0.00051 -0.00043 0.00064
Zn6 -0.00074 0.00171 0.00218
Ag1 0.00060 0.00053 0.00026
Ag2 -0.00109 -0.00025 -0.00004
Ag3 0.00031 -0.00075 -0.00147
Ag4 0.00179 -0.00001 0.00112
Ag5 -0.00011 -0.00040 0.00003
Cu1 -0.00020 -0.00036 0.00044
Cu2 0.00121 0.00068 -0.00073
Cu3 0.00012 -0.00130 0.00025
Cu4 -0.00015 -0.00016 0.00013
Cu5 0.00018 0.00017 0.00029
Cu6 0.01133 0.01458 -0.03918
Na1 -0.00082 0.00009 0.00017
I1 0.00000 0.00021 -0.00049
I2 -0.00001 0.00022 -0.00009
I3 -0.00088 -0.00003 -0.00056
I4 -0.00045 0.00044 -0.00039
I5 0.00040 -0.00024 -0.00083
I6 0.01062 -0.00395 0.01240
I7 0.00021 0.00053 0.00001
I8 -0.00015 -0.00011 -0.00028
I9 -0.00009 0.00004 -0.00016
I10 -0.00001 0.00026 -0.00016
I11 0.00019 -0.00074 0.00037
I12 -0.00061 -0.00003 -0.00065
I13 -0.00023 0.00010 0.00021
I14 0.00041 -0.00057 -0.00048
I15 -0.00004 0.00010 -0.00005
I16 -0.01464 -0.00402 0.00811
I17 0.00224 -0.01795 0.00714
I18 0.00043 -0.00010 -0.00045
I19 -0.00780 0.00896 0.01587
I20 0.00007 0.00000 0.00018
I21 0.00058 0.00011 0.00040
I22 -0.00012 0.00047 0.00041
I23 0.00079 0.00070 -0.00016
I24 0.00016 -0.00004 0.00021

Cu6 moved by 0.00404 0.00535 -0.01342; energy -279869.398399
Zn1 -0.00020 0.00034 -0.00005
Zn2 0.00131 -0.00135 0.00314
Zn3 -0.00088 -0.00264 0.00177
Zn4 0.00354 0.00070 -0.00077
Zn5 -0.00039 0.00042 -0.00074
Zn6 0.00141 -0.00168 -0.00249
Ag1 0.00007 -0.00016 -0.00102
Ag2 -0.00064 0.00012 -0.00021
Ag3 -0.00065 0.00068 0.00155
Ag4 -0.00007 0.00034 -0.00087
Ag5 0.00032 0.00044 0.00037
Cu1 0.00000 -0.00007 -0.00009
Cu2 -0.00149 -0.00082 0.00099
Cu3 0.00008 0.00141 -0.00053
Cu4 0.00041 0.00009 -0.00022
Cu5 0.00016 0.00027 0.00010
Cu6 -0.01136 -0.01481 0.03972
Na1 -0.00036 0.00000 -0.00063
I1 -0.00014 0.00017 0.00012
I2 -0.00002 -0.00012 -0.00027
I3 0.00073 -0.00020 0.00086
I4 0.00020 -0.00003 0.00066
I5 -0.00032 -0.00003 0.00023
I6 -0.00964 0.00391 -0.01219
I7 0.00020 -0.00034 0.00045
I8 -0.00035 -0.00039 0.00028
I9 -0.00024 -0.00031 0.00021
I10 -0.00040 -0.00017 0.00027
I11 -0.00019 0.00014 -0.00008
I12 -0.00040 0.00015 0.00055
I13 0.00030 0.00009 -0.00014
I14 0.00085 0.00061 0.00048
I15 -0.00030 0.00024 -0.00028
I16 0.01406 0.00404 -0.00773
I17 -0.00265 0.01976 -0.00758
I18 -0.00057 -0.00030 0.00042
I19 0.00841 -0.00989 -0.01540
I20 -0.00008 -0.00027 -0.00032
I21 -0.00050 0.00000 -0.00011
I22 0.00030 0.00025 -0.00025
I23 -0.00011 -0.00053 0.00019
I24 -0.00038 -0.00002 -0.00038

Na1 moved by 0.01500 0.00000 0.00000; energy -279869.398469
Zn1 -0.00068 -0.00100 0.00040
Zn2 -0.00012 0.00006 -0.00018
Zn3 0.00134 -0.00226 -0.00323
Zn4 -0.00024 -0.00268 0.00047
Zn5 0.00003 0.00050 0.00007
Zn6 0.00185 -0.00033 -0.00098
Ag1 0.00190 0.00026 0.00091
Ag2 -0.00117 0.00027 -0.00015
Ag3 -0.00036 0.00010 -0.00015
Ag4 0.00129 0.00017 0.00001
Ag5 -0.00051 0.00084 0.00109
Cu1 -0.00032 -0.00095 0.00038
Cu2 0.00000 -0.00025 0.00040
Cu3 0.00012 -0.00008 -0.00033
Cu4 0.00031 -0.00012 0.00000
Cu5 0.00035 0.00032 0.00013
Cu6 0.00019 -0.00010 -0.00009
Na1 -0.03396 0.00195 0.00230
I1 0.00001 0.00057 -0.00039
I2 0.00001 0.00009 -0.00023
I3 -0.00031 -0.00029 -0.00013
I4 -0.00013 0.00026 0.00007
I5 0.00131 -0.00445 -0.00750
I6 0.00007 0.00010 -0.00003
I7 0.00031 0.00040 0.00029
I8 -0.00082 -0.00137 0.00058
I9 -0.00013 -0.00005 0.00005
I10 -0.00030 -0.00018 -0.00036
I11 -0.00005 -0.00045 0.00033
I12 -0.00114 0.00000 -0.00031
I13 -0.00061 0.00020 0.00070
I14 0.02012 0.00889 -0.00849
I15 -0.00009 -0.00005 -0.00016
I16 0.00022 0.00008 0.00020
I17 0.00014 0.00072 -0.00021
I18 -0.00016 0.00007 0.00008
I19 -0.00007 0.00042 0.00075
I20 0.00048 -0.00006 0.00052
I21 -0.00004 -0.00015 -0.00006
I22 0.00004 0.00018 0.00010
I23 0.01159 -0.00201 0.01366
I24 -0.00047 0.00037 -0.00055

Na1 moved by -0.01500 0.00000 0.00000; energy -279869.398483
Zn1 0.00015 0.00069 0.00003
Zn2 0.00026 -0.00096 -0.00031
Zn3 -0.00129 0.00205 0.00309
Zn4 0.00036 0.00267 -0.00075
Zn5 0.00009 -0.00051 -0.00017
Zn6 -0.00118 0.00035 0.00064
Ag1 -0.00124 0.00011 -0.00167
Ag2 -0.00056 -0.00040 -0.00010
Ag3 0.00002 -0.00017 0.00022
Ag4 0.00043 0.00017 0.00024
Ag5 0.00071 -0.00079 -0.00070
Cu1 0.00013 0.00053 -0.00004
Cu2 -0.00030 0.00011 -0.00014
Cu3 0.00008 0.00019 0.00004
Cu4 -0.00006 0.00005 -0.00009
Cu5 0.00000 0.00012 0.00026
Cu6 -0.00014 0.00020 0.00045
Na1 0.03359 -0.00115 -0.00379
I1 -0.00016 -0.00019 0.00002
I2 -0.00004 0.00000 -0.00014
I3 0.00017 0.00006 0.00044
I4 -0.00013 0.00015 0.00020
I5 -0.00129 0.00414 0.00684
I6 0.00025 -0.00009 -0.00034
I7 0.00010 -0.00020 0.00015
I8 0.00033 0.00073 -0.00056
I9 -0.00021 -0.00021 0.00000
I10 -0.00010 0.00026 0.00047
I11 0.00005 -0.00015 -0.00005
I12 0.00013 0.00012 0.00021
I13 0.00068 0.00000 -0.00064
I14 -0.01983 -0.00926 0.00903
I15 -0.00024 0.00039 -0.00017
I16 0.00006 0.00010 0.00008
I17 -0.00051 -0.00016 0.00003
I18 0.00003 -0.00047 -0.00010
I19 0.00036 -0.00067 0.00033
I20 -0.00050 -0.00020 -0.00067
I21 0.00010 0.00026 0.00036
I22 0.00014 0.00054 0.00007
I23 -0.01067 0.00206 -0.01312
I24 0.00026 -0.00044 0.00037

Na1 moved by -0.00428 0.01438 -0.00001; energy -279869.398449
Zn1 -0.00274 0.00074 -0.00332
Zn2 0.00030 -0.00035 0.00006
Zn3 -0.00051 -0.00077 -0.00002
Zn4 -0.00058 0.00121 -0.00097
Zn5 0.00083 -0.00009 0.00017
Zn6 -0.00209 -0.00112 0.00047
Ag1 -0.00001 -0.00018 -0.00027
Ag2 0.00110 0.00036 -0.00053
Ag3 0.00001 -0.00008 -0.00019
Ag4 0.00078 0.00072 0.00005
Ag5 0.00052 -0.00061 -0.00020
Cu1 -0.00015 0.00093 0.00007
Cu2 -0.00029 0.00000 0.00036
Cu3 -0.00005 0.00001 -0.00032
Cu4 -0.00007 0.00012 0.00001
Cu5 -0.00001 0.00032 0.00004
Cu6 -0.00002 0.00042 0.00044
Na1 0.01038 -0.03628 0.00010
I1 0.00060 0.00018 -0.00013
I2 0.00008 0.00015 0.00054
I3 -0.00016 -0.00017 0.00007
I4 -0.00030 -0.00005 0.00007
I5 -0.00384 0.00788 0.01339
I6 0.00060 -0.00010 -0.00061
I7 0.00055 -0.00085 0.00084
I8 -0.00091 0.02677 -0.00426
I9 -0.00074 -0.00054 0.00014
I10 -0.00021 0.00017 0.00028
I11 -0.00001 0.00041 0.00026
I12 -0.00014 0.00010 0.00002
I13 -0.00004 0.00022 0.00014
I14 0.00275 -0.00024 -0.00040
I15 -0.00009 0.00023 -0.00007
I16 0.00004 0.00003 0.00002
I17 -0.00032 0.00011 0.00002
I18 0.00014 -0.00027 -0.00005
I19 0.00012 -0.00010 0.00039
I20 -0.00006 -0.00006 -0.00004
I21 0.00009 0.00005 0.00007
I22 -0.00018 0.00010 -0.00014
I23 -0.00541 0.00078 -0.00654
I24 0.00002 -0.00012 0.00002

Na1 moved by 0.00428 -0.01438 0.00001; energy -279869.398449
Zn1 0.00217 -0.00104 0.00373
Zn2 -0.00016 -0.00055 -0.00056
Zn3 0.00058 0.00054 -0.00014
Zn4 0.00070 -0.00121 0.00070
Zn5 -0.00072 0.00009 -0.00028
Zn6 0.00276 0.00115 -0.00080
Ag1 0.00069 0.00054 -0.00048
Ag2 -0.00282 -0.00049 0.00028
Ag3 -0.00036 0.00001 0.00026
Ag4 0.00094 -0.00039 0.00019
Ag5 -0.00032 0.00064 0.00060
Cu1 -0.00004 -0.00135 0.00027
Cu2 0.00000 -0.00014 -0.00009
Cu3 0.00025 0.00010 0.00003
Cu4 0.00032 -0.00018 -0.00011
Cu5 0.00036 0.00012 0.00035
Cu6 0.00007 -0.00032 -0.00008
Na1 -0.01186 0.03497 0.00027
I1 -0.00073 0.00020 -0.00024
I2 -0.00011 -0.00005 -0.00090
I3 0.00002 -0.00007 0.00024
I4 0.00005 0.00046 0.00020
I5 0.00407 -0.00828 -0.01446
I6 -0.00028 0.00011 0.00023
I7 -0.00015 0.00104 -0.00040
I8 0.00041 -0.02587 0.00388
I9 0.00041 0.00028 -0.00009
I10 -0.00019 -0.00008 -0.00017
I11 0.00000 -0.00101 0.00002
I12 -0.00087 0.00001 -0.00012
I13 0.00011 -0.00002 -0.00007
I14 -0.00137 0.00035 0.00034
I15 -0.00024 0.00011 -0.00026
I16 0.00023 0.00016 0.00026
I17 -0.00005 0.00045 -0.00019
I18 -0.00027 -0.00013 0.00002
I19 0.00017 -0.00014 0.00069
I20 0.00004 -0.00020 -0.00010
I21 -0.00003 0.00006 0.00022
I22 0.00036 0.00063 0.00031
I23 0.00613 -0.00054 0.00664
I24 -0.00024 0.00005 -0.00020

Na1 moved by -0.00404 -0.00535 0.01342; energy -279869.398443
Zn1 0.00132 -0.00076 0.00190
Zn2 0.00050 -0.00077 -0.00033
Zn3 -0.00096 0.00150 0.00195
Zn4 0.00067 -0.00260 0.00042
Zn5 -0.00038 0.00028 0.00004
Zn6 -0.00234 -0.00010 0.00034
Ag1 -0.00037 0.00048 -0.00173
Ag2 -0.00190 -0.00058 -0.00004
Ag3 -0.00032 -0.00031 0.00066
Ag4 0.00073 0.00005 -0.00005
Ag5 -0.00001 0.00075 0.00112
Cu1 0.00019 0.00110 -0.00056
Cu2 -0.00027 -0.00026 0.00033
Cu3 0.00028 0.00027 0.00018
Cu4 0.00012 -0.00002 -0.00019
Cu5 0.00049 0.00005 0.00060
Cu6 -0.00004 -0.00022 0.00050
Na1 0.01079 0.01350 -0.03405
I1 -0.00056 0.00001 0.00001
I2 -0.00011 -0.00008 -0.00079
I3 0.00005 -0.00005 0.00020
I4 -0.00017 0.00000 0.00013
I5 -0.00432 0.00918 0.01260
I6 0.00052 -0.00006 -0.00068
I7 0.00001 -0.00019 -0.00008
I8 0.00064 -0.01429 0.00128
I9 0.00006 -0.00001 -0.00005
I10 -0.00015 -0.00016 -0.00027
I11 0.00022 -0.00019 -0.00021
I12 0.00035 0.00005 0.00049
I13 0.00038 0.00002 -0.00041
I14 -0.01606 -0.00648 0.00655
I15 -0.00033 0.00021 -0.00023
I16 0.00006 0.00025 0.00011
I17 -0.00002 0.00051 -0.00032
I18 -0.00021 0.00006 0.00064
I19 0.00030 -0.00061 0.00046
I20 -0.00001 -0.00010 -0.00059
I21 -0.00002 -0.00004 0.00006
I22 0.00019 0.00054 0.00027
I23 0.01096 -0.00115 0.01018
I24 -0.00029 0.00025 -0.00045

Na1 moved by 0.00404 0.00535 -0.01342; energy -279869.398446
Zn1 -0.00188 0.00046 -0.00147
Zn2 -0.00036 -0.00013 -0.00017
Zn3 0.00102 -0.00172 -0.00210
Zn4 -0.00054 0.00260 -0.00070
Zn5 0.00050 -0.00028 -0.00015
Zn6 0.00301 0.00012 -0.00067
Ag1 0.00104 -0.00011 0.00097
Ag2 0.00017 0.00046 -0.00022
Ag3 -0.00002 0.00024 -0.00058
Ag4 0.00099 0.00028 0.00030
Ag5 0.00022 -0.00071 -0.00072
Cu1 -0.00039 -0.00153 0.00091
Cu2 -0.00002 0.00012 -0.00007
Cu3 -0.00009 -0.00016 -0.00047
Cu4 0.00013 -0.00004 0.00009
Cu5 -0.00014 0.00039 -0.00021
Cu6 0.00009 0.00033 -0.00014
Na1 -0.01175 -0.01321 0.03348
I1 0.00042 0.00037 -0.00038
I2 0.00008 0.00017 0.00043
I3 -0.00019 -0.00019 0.00011
I4 -0.00008 0.00041 0.00014
I5 0.00455 -0.00982 -0.01351
I6 -0.00020 0.00007 0.00031
I7 0.00039 0.00039 0.00052
I8 -0.00121 0.01416 -0.00125
I9 -0.00039 -0.00025 0.00010
I10 -0.00025 0.00025 0.00038
I11 -0.00022 -0.00041 0.00049
I12 -0.00136 0.00006 -0.00059
I13 -0.00031 0.00018 0.00048
I14 0.01668 0.00636 -0.00641
I15 0.00000 0.00014 -0.00009
I16 0.00022 -0.00006 0.00017
I17 -0.00035 0.00006 0.00014
I18 0.00008 -0.00046 -0.00066
I19 -0.00002 0.00036 0.00061
I20 -0.00001 -0.00016 0.00045
I21 0.00008 0.00015 0.00024
I22 -0.00001 0.00019 -0.00010
I23 -0.00994 0.00128 -0.00993
I24 0.00007 -0.00033 0.00027

I1 moved by 0.01500 0.00000 0.00000; energy -279869.398103
Zn1 0.05095 0.01507 -0.01189
Zn2 0.00011 0.00051 0.00062
Zn3 0.00001 -0.00034 0.00048
Zn4 -0.00010 -0.00017 -0.00007
Zn5 -0.00052 -0.00005 -0.00040
Zn6 -0.00035 0.00016 -0.00100
Ag1 -0.00043 -0.00396 0.00065
Ag2 -0.00257 -0.00018 0.00000
Ag3 -0.00134 -0.00029 -0.00017
Ag4 0.00099 -0.00244 -0.00446
Ag5 -0.00014 -0.00004 0.00014
Cu1 0.00019 -0.00045 -0.00013
Cu2 -0.00024 -0.00002 0.00008
Cu3 0.00041 -0.00001 0.00011
Cu4 0.00026 -0.00063 0.00008
Cu5 0.00044 0.00023 0.00071
Cu6 -0.00008 0.00015 0.00026
Na1 -0.00050 0.00076 -0.00047
I1 -0.08395 -0.00930 0.01920
I2 0.00721 -0.00154 -0.00602
I3 0.00004 -0.00090 -0.00049
I4 -0.00015 -0.00155 -0.00017
I5 0.00020 -0.00005 -0.00023
I6 0.00031 0.00001 -0.00023
I7 0.00302 0.00370 -0.00128
I8 0.00982 0.00097 0.00295
I9 0.00010 0.00007 -0.00009
I10 0.00058 -0.00190 0.00200
I11 0.00631 0.00036 0.00272
I12 0.00245 0.00265 -0.00090
I13 0.00011 0.00012 -0.00010
I14 0.00087 -0.00055 0.00105
I15 -0.00023 0.00005 -0.00038
I16 -0.00004 0.00002 -0.00001
I17 0.00022 0.00024 -0.00031
I18 0.00022 0.00004 -0.00005
I19 0.00049 -0.00044 0.00061
I20 0.00001 -0.00003 -0.00017
I21 0.00044 -0.00010 -0.00005
I22 0.00446 -0.00034 -0.00283
I23 0.00039 0.00010 -0.00001
I24 0.00005 0.00009 0.00023

I1 moved by -0.01500 0.00000 0.00000; energy -279869.398123
Zn1 -0.04816 -0.01416 0.01124
Zn2 0.00002 -0.00143 -0.00113
Zn3 0.00006 0.00013 -0.00062
Zn4 0.00021 0.00016 -0.00020
Zn5 0.00064 0.00004 0.00030
Zn6 0.00102 -0.00012 0.00068
Ag1 0.00108 0.00444 -0.00146
Ag2 0.00083 0.00004 -0.00024
Ag3 0.00100 0.00022 0.00026
Ag4 0.00081 0.00282 0.00477
Ag5 0.00035 0.00008 0.00025
Cu1 -0.00039 0.00002 0.00048
Cu2 -0.00005 -0.00012 0.00018
Cu3 -0.00022 0.00012 -0.00041
Cu4 -0.00001 0.00056 -0.00018
Cu5 -0.00009 0.00020 -0.00032
Cu6 0.00013 -0.00004 0.00010
Na1 -0.00067 -0.00068 0.00001
I1 0.08035 0.00827 -0.01839
I2 -0.00712 0.00159 0.00553
I3 -0.00019 0.00070 0.00080
I4 -0.00009 0.00194 0.00044
I5 -0.00013 -0.00022 -0.00038
I6 0.00001 0.00000 -0.00014
I7 -0.00258 -0.00347 0.00171
I8 -0.01007 -0.00142 -0.00285
I9 -0.00043 -0.00033 0.00014
I10 -0.00098 0.00201 -0.00191
I11 -0.00657 -0.00101 -0.00255
I12 -0.00347 -0.00255 0.00080
I13 -0.00004 0.00008 0.00017
I14 0.00038 0.00061 -0.00107
I15 -0.00010 0.00029 0.00005
I16 0.00032 0.00016 0.00029
I17 -0.00059 0.00032 0.00013
I18 -0.00035 -0.00044 0.00003
I19 -0.00021 0.00019 0.00044
I20 -0.00003 -0.00022 0.00003
I21 -0.00038 0.00021 0.00036
I22 -0.00433 0.00108 0.00306
I23 0.00030 0.00007 0.00004
I24 -0.00027 -0.00015 -0.00040

I1 moved by -0.00428 0.01438 -0.00001; energy -279869.398225
Zn1 -0.00231 0.00157 0.00079
Zn2 0.00010 -0.00101 -0.00047
Zn3 -0.00010 0.00063 0.00037
Zn4 -0.00008 0.00014 -0.00044
Zn5 0.00061 -0.00142 0.00158
Zn6 0.00010 -0.00021 -0.00043
Ag1 -0.00121 0.02829 -0.01161
Ag2 -0.00066 -0.00007 -0.00004
Ag3 0.00037 0.00024 -0.00004
Ag4 -0.00330 0.00815 0.01563
Ag5 0.00036 0.00011 0.00053
Cu1 -0.00050 -0.00072 -0.00015
Cu2 -0.00048 -0.00023 -0.00019
Cu3 0.00031 -0.00014 0.00044
Cu4 0.00014 -0.00022 -0.00007
Cu5 0.00010 0.00032 -0.00010
Cu6 0.00011 -0.00017 0.00012
Na1 -0.00025 -0.00006 -0.00021
I1 0.01519 -0.06550 -0.00625
I2 -0.00366 0.00057 0.00318
I3 -0.00140 0.00722 0.00234
I4 -0.00104 0.00688 0.00061
I5 0.00017 0.00001 -0.00023
I6 0.00034 0.00020 0.00002
I7 0.00329 0.00485 -0.00162
I8 -0.00154 -0.00119 -0.00060
I9 -0.00027 -0.00013 -0.00005
I10 -0.00331 0.00511 -0.00431
I11 -0.00058 -0.00053 -0.00011
I12 0.00082 0.00249 -0.00094
I13 0.00002 -0.00001 -0.00002
I14 -0.00062 0.00271 -0.00321
I15 -0.00011 0.00032 -0.00006
I16 0.00010 0.00012 0.00008
I17 -0.00039 0.00041 -0.00003
I18 0.00018 0.00003 0.00009
I19 0.00020 0.00013 0.00240
I20 -0.00007 -0.00031 -0.00009
I21 -0.00016 0.00033 0.00021
I22 -0.00122 0.00098 0.00176
I23 0.00034 -0.00006 0.00001
I24 0.00041 0.00017 0.00110

I1 moved by 0.00428 -0.01438 0.00001; energy -279869.398210
Zn1 0.00147 -0.00198 -0.00028
Zn2 0.00004 0.00010 -0.00002
Zn3 0.00017 -0.00084 -0.00051
Zn4 0.00020 -0.00016 0.00017
Zn5 -0.00048 0.00142 -0.00170
Zn6 0.00057 0.00025 0.00009
Ag1 0.00184 -0.03009 0.01174
Ag2 -0.00106 -0.00006 -0.00022
Ag3 -0.00071 -0.00031 0.00011
Ag4 0.00484 -0.00761 -0.01461
Ag5 -0.00015 -0.00007 -0.00012
Cu1 0.00030 0.00029 0.00049
Cu2 0.00019 0.00009 0.00045
Cu3 -0.00011 0.00025 -0.00072
Cu4 0.00011 0.00015 -0.00002
Cu5 0.00025 0.00011 0.00049
Cu6 -0.00006 0.00028 0.00024
Na1 -0.00093 0.00015 -0.00025
I1 -0.01481 0.06785 0.00432
I2 0.00365 -0.00047 -0.00357
I3 0.00130 -0.00765 -0.00212
I4 0.00077 -0.00632 -0.00033
I5 -0.00009 -0.00028 -0.00038
I6 -0.00003 -0.00019 -0.00039
I7 -0.00285 -0.00461 0.00205
I8 0.00101 0.00069 0.00060
I9 -0.00007 -0.00013 0.00010
I10 0.00281 -0.00491 0.00425
I11 0.00059 -0.00007 0.00040
I12 -0.00185 -0.00241 0.00086
I13 0.00005 0.00021 0.00008
I14 0.00191 -0.00272 0.00329
I15 -0.00022 0.00002 -0.00027
I16 0.00018 0.00007 0.00020
I17 0.00002 0.00016 -0.00014
I18 -0.00031 -0.00044 -0.00011
I19 0.00008 -0.00038 -0.00133
I20 0.00005 0.00005 -0.00006
I21 0.00022 -0.00022 0.00008
I22 0.00140 -0.00025 -0.00158
I23 0.00034 0.00023 0.00002
I24 -0.00064 -0.00023 -0.00127

I1 moved by -0.00404 -0.00535 0.01342; energy -279869.398231
Zn1 -0.02537 -0.00847 0.00693
Zn2 -0.00006 -0.00125 -0.00106
Zn3 0.00032 0.00025 -0.00134
Zn4 -0.00029 0.00035 -0.00039
Zn5 0.00016 0.00016 0.00008
Zn6 0.00103 0.00015 0.00023
Ag1 0.00170 -0.01965 0.00542
Ag2 -0.00038 -0.00018 0.00001
Ag3 0.00110 0.00037 0.00004
Ag4 -0.00405 0.01124 0.01459
Ag5 -0.00001 0.00001 -0.00014
Cu1 -0.00028 0.00018 0.00061
Cu2 -0.00016 -0.00023 0.00008
Cu3 -0.00024 0.00026 -0.00082
Cu4 0.00003 0.00041 -0.00017
Cu5 -0.00006 0.00028 -0.00053
Cu6 0.00036 -0.00024 -0.00017
Na1 -0.00093 -0.00019 -0.00001
I1 0.04149 0.02830 -0.05032
I2 -0.00732 0.00203 0.00501
I3 -0.00003 -0.00134 0.00033
I4 -0.00033 0.00107 0.00062
I5 -0.00015 -0.00038 -0.00036
I6 0.00001 0.00005 0.00021
I7 -0.00367 -0.00550 0.00199
I8 -0.00111 -0.00013 -0.00030
I9 -0.00015 -0.00009 0.00011
I10 0.00248 -0.00397 0.00334
I11 -0.00133 -0.00036 -0.00073
I12 -0.00317 -0.00310 0.00098
I13 -0.00010 0.00006 0.00025
I14 0.00220 -0.00231 0.00328
I15 -0.00006 0.00021 -0.00004
I16 0.00032 0.00021 0.00031
I17 -0.00047 0.00023 0.00022
I18 -0.00034 -0.00048 0.00026
I19 0.00128 0.00049 0.00505
I20 0.00008 -0.00032 0.00026
I21 -0.00029 -0.00004 0.00049
I22 -0.00341 0.00140 0.00300
I23 0.00039 0.00002 0.00009
I24 0.00080 0.00048 0.00259

I1 moved by 0.00404 0.00535 -0.01342; energy -279869.398239
Zn1 0.02597 0.00840 -0.00651
Zn2 0.00020 0.00034 0.00056
Zn3 -0.00024 -0.00046 0.00120
Zn4 0.00041 -0.00037 0.00012
Zn5 -0.00005 -0.00018 -0.00019
Zn6 -0.00035 -0.00012 -0.00055
Ag1 -0.00093 0.01906 -0.00611
Ag2 -0.00134 0.00005 -0.00027
Ag3 -0.00145 -0.00045 0.00004
Ag4 0.00555 -0.01026 -0.01378
Ag5 0.00021 0.00003 0.00054
Cu1 0.00009 -0.00061 -0.00028
Cu2 -0.00014 0.00009 0.00018
Cu3 0.00044 -0.00015 0.00053
Cu4 0.00022 -0.00047 0.00007
Cu5 0.00041 0.00015 0.00093
Cu6 -0.00031 0.00035 0.00053
Na1 -0.00024 0.00028 -0.00045
I1 -0.04264 -0.02789 0.04934
I2 0.00742 -0.00200 -0.00545
I3 -0.00012 0.00114 0.00001
I4 0.00008 -0.00071 -0.00035
I5 0.00022 0.00012 -0.00025
I6 0.00031 -0.00004 -0.00058
I7 0.00414 0.00581 -0.00155
I8 0.00055 -0.00037 0.00027
I9 -0.00018 -0.00017 -0.00006
I10 -0.00297 0.00417 -0.00330
I11 0.00135 -0.00023 0.00101
I12 0.00210 0.00315 -0.00106
I13 0.00017 0.00014 -0.00019
I14 -0.00090 0.00231 -0.00322
I15 -0.00028 0.00013 -0.00029
I16 -0.00004 -0.00003 -0.00003
I17 0.00010 0.00033 -0.00040
I18 0.00020 0.00008 -0.00028
I19 -0.00096 -0.00073 -0.00390
I20 -0.00010 0.00006 -0.00041
I21 0.00035 0.00016 -0.00019
I22 0.00350 -0.00066 -0.00278
I23 0.00029 0.00015 -0.00006
I24 -0.00105 -0.00057 -0.00285

I2 moved by 0.01500 0.00000 0.00000; energy -279869.398159
Zn1 0.00572 -0.00963 -0.00862
Zn2 -0.00011 -0.00003 -0.00004
Zn3 0.00108 -0.00011 0.00068
Zn4 -0.00107 -0.00002 -0.00198
Zn5 0.00010 -0.00050 0.00009
Zn6 0.00019 0.00073 -0.00053
Ag1 0.00026 -0.00045 0.00000
Ag2 -0.00109 -0.00039 -0.00052
Ag3 0.02733 0.00634 -0.00859
Ag4 0.00078 0.00079 0.00109
Ag5 -0.00053 0.00006 0.00031
Cu1 -0.00007 0.00019 0.00021
Cu2 -0.00031 -0.00055 0.00003
Cu3 -0.00001 0.00042 -0.00023
Cu4 0.00007 -0.00008 0.00002
Cu5 0.01078 -0.00355 0.01420
Cu6 -0.00007 0.00019 0.00022
Na1 -0.00056 0.00015 -0.00029
I1 0.00703 -0.00148 -0.00687
I2 -0.07625 0.00455 0.00349
I3 0.00125 0.00326 -0.00101
I4 -0.00018 0.00007 0.00007
I5 0.00060 -0.00191 0.00068
I6 0.00014 -0.00003 -0.00018
I7 0.00012 -0.00113 -0.00048
I8 0.00022 0.00015 0.00217
I9 0.00007 0.00012 -0.00002
I10 -0.00016 0.00020 0.00014
I11 0.00490 -0.00027 0.00246
I12 -0.00041 0.00009 0.00001
I13 0.00085 -0.00338 0.00296
I14 0.00054 0.00000 -0.00017
I15 0.00029 -0.00026 0.00076
I16 0.00033 -0.00052 0.00004
I17 0.00423 0.00044 -0.00203
I18 0.00034 -0.00032 -0.00013
I19 0.00002 0.00001 0.00025
I20 0.00289 0.00558 -0.00241
I21 0.00030 0.00032 0.00005
I22 0.00057 0.00005 -0.00027
I23 0.00037 -0.00002 0.00011
I24 0.00942 0.00092 0.00434

I2 moved by -0.01500 0.00000 0.00000; energy -279869.398168
Zn1 -0.00612 0.00941 0.00910
Zn2 0.00025 -0.00089 -0.00045
Zn3 -0.00100 -0.00009 -0.00083
Zn4 0.00119 0.00000 0.00172
Zn5 0.00002 0.00051 -0.00020
Zn6 0.00048 -0.00070 0.00020
Ag1 0.00041 0.00082 -0.00076
Ag2 -0.00064 0.00026 0.00026
Ag3 -0.02564 -0.00580 0.00793
Ag4 0.00093 -0.00047 -0.00085
Ag5 0.00074 -0.00002 0.00009
Cu1 -0.00013 -0.00061 0.00013
Cu2 0.00001 0.00041 0.00024
Cu3 0.00020 -0.00030 -0.00006
Cu4 0.00018 0.00001 -0.00011
Cu5 -0.01082 0.00423 -0.01476
Cu6 0.00011 -0.00009 0.00014
Na1 -0.00061 -0.00007 -0.00017
I1 -0.00730 0.00190 0.00664
I2 0.07454 -0.00541 -0.00226
I3 -0.00140 -0.00356 0.00134
I4 -0.00008 0.00034 0.00020
I5 -0.00052 0.00161 -0.00128
I6 0.00018 0.00004 -0.00020
I7 0.00029 0.00132 0.00092
I8 -0.00074 -0.00065 -0.00219
I9 -0.00041 -0.00039 0.00008
I10 -0.00024 -0.00012 -0.00003
I11 -0.00476 -0.00033 -0.00210
I12 -0.00060 0.00002 -0.00011
I13 -0.00076 0.00360 -0.00291
I14 0.00072 0.00004 0.00017
I15 -0.00061 0.00061 -0.00106
I16 -0.00005 0.00070 0.00024
I17 -0.00455 0.00011 0.00179
I18 -0.00047 -0.00008 0.00011
I19 0.00027 -0.00026 0.00083
I20 -0.00288 -0.00574 0.00224
I21 -0.00024 -0.00021 0.00024
I22 -0.00039 0.00068 0.00044
I23 0.00032 0.00019 -0.00008
I24 -0.00989 -0.00102 -0.00462

I2 moved by -0.00428 0.01438 -0.00001; energy -279869.398302
Zn1 -0.01104 0.02682 0.02664
Zn2 0.00012 -0.00154 -0.00003
Zn3 -0.00043 -0.00010 0.00006
Zn4 0.00080 0.00036 -0.00036
Zn5 0.00050 -0.00046 0.00003
Zn6 0.00008 -0.00063 0.00004
Ag1 0.00035 0.00052 -0.00038
Ag2 -0.00103 -0.00002 0.00013
Ag3 0.00268 -0.00102 -0.00038
Ag4 0.00095 -0.00015 -0.00027
Ag5 -0.00002 0.00001 0.00031
Cu1 0.00011 -0.00093 -0.00054
Cu2 -0.00021 -0.00029 0.00011
Cu3 0.00058 -0.00055 0.00026
Cu4 -0.00025 0.00014 -0.00043
Cu5 -0.00830 0.00275 -0.01051
Cu6 0.00010 -0.00040 0.00020
Na1 -0.00055 0.00012 -0.00030
I1 -0.00362 0.00074 0.00349
I2 0.02668 -0.05165 -0.01891
I3 0.00161 0.00296 -0.00104
I4 -0.00021 0.00033 0.00014
I5 -0.00086 0.00301 -0.00159
I6 0.00024 0.00011 -0.00021
I7 -0.00119 0.00650 0.00321
I8 -0.00032 -0.00011 0.00112
I9 -0.00012 0.00018 0.00018
I10 -0.00034 0.00016 0.00009
I11 -0.00117 -0.00032 -0.00082
I12 -0.00056 0.00008 -0.00001
I13 -0.00188 0.00604 -0.00431
I14 0.00067 -0.00002 0.00004
I15 0.00001 0.00140 0.00253
I16 -0.00039 0.00225 0.00038
I17 -0.00238 0.00071 0.00169
I18 -0.00046 -0.00003 0.00025
I19 0.00015 -0.00006 0.00059
I20 0.00134 0.00274 -0.00096
I21 0.00012 0.00027 0.00012
I22 -0.00024 0.00069 0.00019
I23 0.00036 -0.00010 0.00012
I24 -0.00190 -0.00055 -0.00086

I2 moved by 0.00428 -0.01438 0.00001; energy -279869.398306
Zn1 0.00998 -0.02625 -0.02464
Zn2 0.00002 0.00064 -0.00046
Zn3 0.00050 -0.00010 -0.00021
Zn4 -0.00070 -0.00038 0.00008
Zn5 -0.00038 0.00047 -0.00013
Zn6 0.00059 0.00066 -0.00036
Ag1 0.00032 -0.00016 -0.00037
Ag2 -0.00070 -0.00011 -0.00039
Ag3 -0.00318 0.00091 0.00052
Ag4 0.00076 0.00048 0.00052
Ag5 0.00023 0.00003 0.00009
Cu1 -0.00030 0.00052 0.00087
Cu2 -0.00009 0.00015 0.00016
Cu3 -0.00038 0.00067 -0.00055
Cu4 0.00050 -0.00020 0.00034
Cu5 0.00849 -0.00244 0.01067
Cu6 -0.00006 0.00051 0.00015
Na1 -0.00062 -0.00004 -0.00017
I1 0.00345 -0.00037 -0.00383
I2 -0.02587 0.05100 0.01709
I3 -0.00180 -0.00326 0.00138
I4 -0.00005 0.00007 0.00012
I5 0.00097 -0.00334 0.00104
I6 0.00008 -0.00011 -0.00016
I7 0.00158 -0.00614 -0.00270
I8 -0.00020 -0.00039 -0.00115
I9 -0.00022 -0.00044 -0.00013
I10 -0.00006 -0.00007 0.00002
I11 0.00116 -0.00028 0.00110
I12 -0.00045 0.00003 -0.00009
I13 0.00192 -0.00576 0.00429
I14 0.00059 0.00006 -0.00004
I15 -0.00033 -0.00104 -0.00282
I16 0.00070 -0.00218 -0.00013
I17 0.00202 -0.00015 -0.00187
I18 0.00033 -0.00038 -0.00027
I19 0.00014 -0.00019 0.00049
I20 -0.00134 -0.00300 0.00081
I21 -0.00006 -0.00016 0.00018
I22 0.00042 0.00004 -0.00002
I23 0.00032 0.00027 -0.00009
I24 0.00170 0.00047 0.00070

I2 moved by -0.00404 -0.00535 0.01342; energy -279869.398251
Zn1 -0.00612 0.01483 0.01728
Zn2 0.00001 -0.00119 -0.00054
Zn3 0.00044 0.00042 -0.00109
Zn4 0.00097 0.00035 -0.00033
Zn5 -0.00004 0.00050 -0.00013
Zn6 0.00015 0.00021 -0.00005
Ag1 0.00044 0.00096 -0.00082
Ag2 -0.00158 -0.00035 -0.00010
Ag3 -0.01735 -0.00295 0.00444
Ag4 0.00098 -0.00041 -0.00090
Ag5 0.00067 0.00007 0.00006
Cu1 -0.00005 -0.00008 0.00007
Cu2 -0.00005 0.00000 0.00020
Cu3 -0.00001 0.00014 0.00038
Cu4 -0.00032 0.00022 -0.00043
Cu5 0.01040 -0.00263 0.01464
Cu6 0.00020 -0.00020 0.00015
Na1 -0.00065 0.00063 -0.00054
I1 -0.00667 0.00226 0.00535
I2 0.02120 0.00071 -0.06418
I3 -0.00205 -0.00417 0.00141
I4 -0.00011 0.00034 0.00015
I5 0.00110 -0.00198 0.00097
I6 0.00019 -0.00004 -0.00029
I7 0.00009 -0.00015 0.00037
I8 0.00135 0.00178 0.00543
I9 -0.00032 -0.00012 0.00061
I10 -0.00020 -0.00014 -0.00011
I11 -0.00048 -0.00067 0.00029
I12 -0.00044 -0.00003 0.00000
I13 0.00258 -0.00617 0.00435
I14 0.00054 0.00006 0.00031
I15 0.00122 0.00220 0.00612
I16 0.00005 0.00070 0.00023
I17 -0.00333 0.00083 0.00196
I18 -0.00041 -0.00024 0.00046
I19 0.00017 -0.00026 0.00087
I20 -0.00288 -0.00569 0.00161
I21 -0.00014 -0.00002 0.00041
I22 -0.00011 0.00051 0.00076
I23 0.00023 0.00005 0.00008
I24 0.00035 -0.00028 0.00056

I2 moved by 0.00404 0.00535 -0.01342; energy -279869.398253
Zn1 0.00542 -0.01448 -0.01650
Zn2 0.00012 0.00028 0.00005
Zn3 -0.00037 -0.00063 0.00094
Zn4 -0.00087 -0.00036 0.00003
Zn5 0.00015 -0.00050 0.00002
Zn6 0.00052 -0.00019 -0.00027
Ag1 0.00023 -0.00058 0.00006
Ag2 -0.00016 0.00023 -0.00015
Ag3 0.01783 0.00300 -0.00441
Ag4 0.00073 0.00073 0.00113
Ag5 -0.00047 -0.00002 0.00034
Cu1 -0.00014 -0.00034 0.00028
Cu2 -0.00024 -0.00015 0.00007
Cu3 0.00021 -0.00002 -0.00068
Cu4 0.00058 -0.00030 0.00033
Cu5 -0.01090 0.00317 -0.01509
Cu6 -0.00015 0.00030 0.00021
Na1 -0.00052 -0.00054 0.00008
I1 0.00640 -0.00184 -0.00564
I2 -0.02099 -0.00153 0.06439
I3 0.00185 0.00382 -0.00109
I4 -0.00015 0.00007 0.00012
I5 -0.00099 0.00166 -0.00155
I6 0.00013 0.00005 -0.00008
I7 0.00032 0.00031 0.00008
I8 -0.00180 -0.00223 -0.00533
I9 -0.00001 -0.00015 -0.00056
I10 -0.00020 0.00022 0.00022
I11 0.00045 0.00007 -0.00004
I12 -0.00057 0.00014 -0.00011
I13 -0.00256 0.00649 -0.00434
I14 0.00071 -0.00002 -0.00031
I15 -0.00156 -0.00192 -0.00657
I16 0.00023 -0.00052 0.00006
I17 0.00302 -0.00030 -0.00218
I18 0.00028 -0.00016 -0.00048
I19 0.00012 0.00001 0.00021
I20 0.00291 0.00553 -0.00176
I21 0.00020 0.00013 -0.00011
I22 0.00029 0.00022 -0.00058
I23 0.00046 0.00012 -0.00005
I24 -0.00050 0.00022 -0.00071

I3 moved by 0.01500 0.00000 0.00000; energy -279869.398393
Zn1 -0.00063 -0.00009 0.00028
Zn2 -0.00014 -0.00050 -0.00045
Zn3 0.00017 -0.00034 -0.00041
Zn4 -0.00011 -0.00020 -0.00017
Zn5 0.00131 0.00510 -0.00125
Zn6 -0.00067 0.00012 0.00021
Ag1 0.00325 -0.00568 -0.01064
Ag2 -0.00078 -0.00060 0.00002
Ag3 -0.00013 -0.00001 -0.00005
Ag4 0.00094 0.00081 0.00008
Ag5 0.00025 0.00006 0.00040
Cu1 -0.00065 -0.00016 0.00019
Cu2 0.01480 -0.00278 0.01582
Cu3 -0.00027 0.00001 -0.00007
Cu4 -0.00006 -0.00015 0.00032
Cu5 0.00001 0.00025 0.00015
Cu6 -0.00043 0.00025 -0.00077
Na1 -0.00083 -0.00012 -0.00023
I1 0.00005 -0.00119 -0.00066
I2 0.00132 0.00224 -0.00110
I3 -0.04469 0.00457 -0.00785
I4 0.00130 -0.00305 0.00339
I5 0.00366 0.00035 -0.00001
I6 0.00903 0.00093 0.00245
I7 0.00027 0.00009 0.00022
I8 0.00006 -0.00004 -0.00005
I9 0.00275 0.00390 -0.00198
I10 -0.00029 -0.00208 -0.00089
I11 0.00008 -0.00026 0.00013
I12 0.00341 0.00002 -0.00203
I13 0.00002 0.00018 0.00014
I14 0.00100 -0.00011 0.00111
I15 -0.00007 0.00020 -0.00015
I16 0.00343 -0.00030 -0.00158
I17 -0.00017 0.00035 0.00003
I18 0.00005 -0.00017 -0.00015
I19 0.00034 -0.00035 0.00065
I20 0.00005 -0.00016 0.00002
I21 0.00051 0.00048 0.00260
I22 0.00006 0.00034 0.00001
I23 0.00053 -0.00021 -0.00004
I24 0.00128 -0.00171 0.00233

I3 moved by -0.01500 0.00000 0.00000; energy -279869.398392
Zn1 0.00007 -0.00023 0.00014
Zn2 0.00030 -0.00040 -0.00004
Zn3 -0.00011 0.00014 0.00026
Zn4 0.00021 0.00019 -0.00011
Zn5 -0.00110 -0.00478 0.00101
Zn6 0.00132 -0.00010 -0.00051
Ag1 -0.00248 0.00616 0.01001
Ag2 -0.00095 0.00047 -0.00027
Ag3 -0.00021 -0.00006 0.00013
Ag4 0.00078 -0.00048 0.00017
Ag5 -0.00005 -0.00003 0.00000
Cu1 0.00045 -0.00026 0.00016
Cu2 -0.01580 0.00286 -0.01677
Cu3 0.00047 0.00010 -0.00022
Cu4 0.00031 0.00009 -0.00042
Cu5 0.00034 0.00019 0.00024
Cu6 0.00048 -0.00015 0.00114
Na1 -0.00035 0.00021 -0.00023
I1 -0.00018 0.00156 0.00028
I2 -0.00134 -0.00210 0.00072
I3 0.04513 -0.00544 0.00943
I4 -0.00156 0.00344 -0.00311
I5 -0.00343 -0.00060 -0.00057
I6 -0.00894 -0.00095 -0.00289
I7 0.00014 0.00010 0.00023
I8 -0.00056 -0.00046 0.00005
I9 -0.00310 -0.00421 0.00206
I10 -0.00012 0.00217 0.00099
I11 -0.00008 -0.00034 0.00015
I12 -0.00447 0.00009 0.00197
I13 0.00005 0.00002 -0.00007
I14 0.00026 0.00015 -0.00114
I15 -0.00026 0.00014 -0.00017
I16 -0.00307 0.00047 0.00179
I17 -0.00020 0.00021 -0.00020
I18 -0.00018 -0.00023 0.00012
I19 -0.00005 0.00010 0.00042
I20 -0.00007 -0.00010 -0.00016
I21 -0.00045 -0.00037 -0.00229
I22 0.00012 0.00039 0.00016
I23 0.00015 0.00037 0.00008
I24 -0.00149 0.00167 -0.00251

I3 moved by -0.00428 0.01438 -0.00001; energy -279869.398044
Zn1 -0.00116 -0.00077 0.00010
Zn2 0.00005 -0.00036 0.00001
Zn3 0.00023 -0.00060 -0.00036
Zn4 0.00103 0.00054 0.00119
Zn5 0.00238 0.04507 -0.01505
Zn6 0.00110 -0.00035 -0.00003
Ag1 -0.00512 0.00708 0.01505
Ag2 -0.00089 -0.00084 0.00001
Ag3 -0.00059 -0.00007 0.00013
Ag4 0.00106 -0.00091 -0.00040
Ag5 -0.00041 -0.00012 -0.00055
Cu1 0.00039 -0.00014 0.00017
Cu2 -0.00532 0.00179 -0.00508
Cu3 0.00079 0.00003 -0.00050
Cu4 -0.00006 0.00052 0.00020
Cu5 -0.00014 0.00003 0.00060
Cu6 0.00034 -0.00004 0.00058
Na1 -0.00068 -0.00001 -0.00024
I1 -0.00088 0.00788 0.00127
I2 0.00292 0.00355 -0.00161
I3 0.01788 -0.08944 0.01041
I4 -0.00239 0.00556 -0.00433
I5 -0.00102 -0.00031 -0.00041
I6 -0.00200 -0.00041 -0.00127
I7 0.00020 0.00035 0.00019
I8 0.00032 0.00012 -0.00001
I9 0.00290 0.00445 -0.00226
I10 -0.00192 0.00912 0.00308
I11 0.00002 -0.00009 0.00008
I12 -0.00305 0.00017 0.00166
I13 -0.00008 0.00015 0.00005
I14 -0.00010 0.00096 0.00108
I15 -0.00014 0.00005 -0.00031
I16 -0.00172 0.00016 0.00119
I17 -0.00028 0.00012 -0.00031
I18 -0.00012 -0.00043 -0.00032
I19 -0.00006 0.00025 0.00032
I20 0.00022 0.00014 0.00010
I21 -0.00029 0.00035 0.00165
I22 0.00010 0.00048 -0.00002
I23 -0.00004 0.00082 -0.00027
I24 -0.00347 0.00518 -0.00580

I3 moved by 0.00428 -0.01438 0.00001; energy -279869.398034
Zn1 0.00059 0.00045 0.00032
Zn2 0.00009 -0.00054 -0.00051
Zn3 -0.00017 0.00040 0.00022
Zn4 -0.00090 -0.00054 -0.00145
Zn5 -0.00255 -0.04824 0.01627
Zn6 -0.00043 0.00039 -0.00030
Ag1 0.00553 -0.00646 -0.01499
Ag2 -0.00084 0.00071 -0.00026
Ag3 0.00023 0.00000 -0.00006
Ag4 0.00066 0.00125 0.00064
Ag5 0.00062 0.00016 0.00095
Cu1 -0.00059 -0.00029 0.00017
Cu2 0.00484 -0.00202 0.00513
Cu3 -0.00060 0.00008 0.00021
Cu4 0.00031 -0.00059 -0.00029
Cu5 0.00048 0.00041 -0.00020
Cu6 -0.00029 0.00015 -0.00023
Na1 -0.00049 0.00009 -0.00022
I1 0.00072 -0.00731 -0.00162
I2 -0.00286 -0.00338 0.00121
I3 -0.01735 0.09216 -0.01200
I4 0.00218 -0.00523 0.00470
I5 0.00109 0.00005 -0.00019
I6 0.00234 0.00041 0.00092
I7 0.00021 -0.00015 0.00025
I8 -0.00082 -0.00061 0.00001
I9 -0.00327 -0.00475 0.00234
I10 0.00157 -0.00928 -0.00307
I11 -0.00002 -0.00051 0.00020
I12 0.00202 -0.00007 -0.00175
I13 0.00016 0.00004 0.00002
I14 0.00136 -0.00093 -0.00111
I15 -0.00019 0.00029 -0.00002
I16 0.00202 0.00004 -0.00092
I17 -0.00009 0.00045 0.00013
I18 -0.00002 0.00002 0.00029
I19 0.00035 -0.00050 0.00076
I20 -0.00024 -0.00039 -0.00025
I21 0.00036 -0.00022 -0.00129
I22 0.00008 0.00025 0.00019
I23 0.00072 -0.00064 0.00029
I24 0.00320 -0.00514 0.00551

I3 moved by -0.00404 -0.00535 0.01342; energy -279869.398164
Zn1 -0.00003 0.00014 0.00035
Zn2 0.00115 -0.00007 -0.00102
Zn3 0.00052 -0.00067 -0.00047
Zn4 -0.00088 -0.00052 -0.00153
Zn5 -0.00145 -0.03563 0.01378
Zn6 0.00023 0.00012 0.00068
Ag1 -0.00659 0.01168 0.01710
Ag2 -0.00086 0.00080 -0.00038
Ag3 0.00010 0.00001 0.00000
Ag4 0.00084 0.00111 0.00013
Ag5 -0.00008 -0.00054 0.00033
Cu1 -0.00056 -0.00023 0.00018
Cu2 0.00888 -0.00207 0.00894
Cu3 0.00032 -0.00009 -0.00005
Cu4 0.00045 0.00003 -0.00058
Cu5 0.00056 0.00041 -0.00012
Cu6 0.00029 0.00030 -0.00015
Na1 -0.00071 -0.00003 -0.00032
I1 -0.00040 -0.00024 0.00020
I2 -0.00260 -0.00344 0.00103
I3 0.00291 0.04029 -0.06773
I4 0.00260 -0.00489 0.00437
I5 0.00054 -0.00005 -0.00039
I6 0.00122 -0.00026 0.00049
I7 0.00020 -0.00005 0.00019
I8 -0.00066 -0.00064 0.00021
I9 -0.00403 -0.00604 0.00221
I10 -0.00042 0.00020 0.00023
I11 -0.00005 -0.00038 0.00012
I12 -0.00409 0.00055 0.00186
I13 -0.00008 0.00009 0.00006
I14 0.00078 0.00127 0.00336
I15 -0.00020 0.00006 0.00004
I16 -0.00253 0.00051 0.00204
I17 -0.00016 0.00041 0.00007
I18 0.00000 0.00001 0.00034
I19 0.00004 -0.00029 0.00090
I20 0.00009 -0.00015 0.00035
I21 0.00081 0.00262 0.00754
I22 -0.00004 0.00025 0.00035
I23 0.00058 -0.00045 0.00063
I24 0.00331 -0.00410 0.00468

I3 moved by 0.00404 0.00535 -0.01342; energy -279869.398162
Zn1 -0.00050 -0.00046 0.00006
Zn2 -0.00101 -0.00085 0.00052
Zn3 -0.00045 0.00046 0.00033
Zn4 0.00100 0.00051 0.00127
Zn5 0.00168 0.03406 -0.01368
Zn6 0.00044 -0.00008 -0.00101
Ag1 0.00699 -0.01064 -0.01724
Ag2 -0.00087 -0.00092 0.00012
Ag3 -0.00046 -0.00008 0.00008
Ag4 0.00087 -0.00077 0.00012
Ag5 0.00028 0.00059 0.00006
Cu1 0.00037 -0.00020 0.00017
Cu2 -0.00986 0.00198 -0.00915
Cu3 -0.00012 0.00021 -0.00024
Cu4 -0.00019 -0.00010 0.00048
Cu5 -0.00022 0.00003 0.00052
Cu6 -0.00026 -0.00020 0.00050
Na1 -0.00046 0.00012 -0.00014
I1 0.00025 0.00056 -0.00057
I2 0.00265 0.00365 -0.00141
I3 -0.00225 -0.03962 0.06769
I4 -0.00277 0.00519 -0.00400
I5 -0.00048 -0.00022 -0.00023
I6 -0.00086 0.00027 -0.00085
I7 0.00021 0.00024 0.00026
I8 0.00016 0.00014 -0.00021
I9 0.00361 0.00567 -0.00213
I10 0.00000 -0.00006 -0.00009
I11 0.00005 -0.00022 0.00016
I12 0.00302 -0.00043 -0.00193
I13 0.00015 0.00011 0.00001
I14 0.00050 -0.00122 -0.00329
I15 -0.00013 0.00029 -0.00036
I16 0.00291 -0.00035 -0.00180
I17 -0.00020 0.00016 -0.00025
I18 -0.00013 -0.00041 -0.00037
I19 0.00025 0.00004 0.00018
I20 -0.00011 -0.00010 -0.00049
I21 -0.00076 -0.00257 -0.00738
I22 0.00023 0.00048 -0.00018
I23 0.00010 0.00062 -0.00061
I24 -0.00359 0.00413 -0.00493

I4 moved by 0.01500 0.00000 0.00000; energy -279869.398146
Zn1 -0.00053 0.00063 0.00009
Zn2 0.00006 -0.00011 0.00013
Zn3 0.00018 0.00051 -0.00011
Zn4 -0.00023 -0.00052 -0.00070
Zn5 0.01865 -0.00076 0.02253
Zn6 -0.00117 0.00022 -0.00027
Ag1 0.00019 0.00057 -0.00010
Ag2 -0.00115 -0.00094 -0.00020
Ag3 -0.00002 -0.00022 -0.00015
Ag4 -0.00005 0.00151 0.00031
Ag5 -0.00025 -0.00003 -0.00005
Cu1 0.02692 0.00436 -0.00898
Cu2 -0.00055 -0.00007 -0.00009
Cu3 0.00044 0.00009 0.00011
Cu4 -0.00108 -0.00008 0.00090
Cu5 0.00021 0.00037 0.00032
Cu6 0.00009 0.00016 -0.00013
Na1 -0.00059 -0.00014 -0.00035
I1 -0.00010 -0.00075 -0.00080
I2 -0.00007 -0.00005 -0.00021
I3 0.00136 -0.00206 0.00280
I4 -0.07801 -0.00630 -0.01682
I5 0.00527 0.00417 -0.00292
I6 0.00033 -0.00011 -0.00014
I7 0.00569 -0.00215 -0.00503
I8 -0.00004 -0.00013 0.00010
I9 0.00822 0.00128 0.00253
I10 0.00036 0.00036 0.00244
I11 0.00035 0.00041 0.00016
I12 -0.00037 -0.00011 -0.00007
I13 -0.00012 0.00005 0.00013
I14 0.00086 -0.00107 -0.00063
I15 0.00188 -0.00042 -0.00135
I16 0.00001 0.00006 0.00010
I17 -0.00003 0.00083 0.00211
I18 0.00916 0.00039 0.00272
I19 0.00083 -0.00160 0.00216
I20 0.00038 -0.00035 -0.00008
I21 0.00010 0.00000 0.00017
I22 0.00220 0.00187 -0.00103
I23 0.00041 0.00034 0.00026
I24 0.00020 -0.00021 0.00014

I4 moved by -0.01500 0.00000 0.00000; energy -279869.398162
Zn1 -0.00003 -0.00096 0.00033
Zn2 0.00008 -0.00079 -0.00063
Zn3 -0.00011 -0.00071 -0.00004
Zn4 0.00033 0.00051 0.00043
Zn5 -0.01907 0.00084 -0.02386
Zn6 0.00187 -0.00018 -0.00006
Ag1 0.00048 -0.00021 -0.00066
Ag2 -0.00058 0.00082 -0.00005
Ag3 -0.00032 0.00015 0.00022
Ag4 0.00179 -0.00102 -0.00012
Ag5 0.00045 0.00007 0.00045
Cu1 -0.02438 -0.00420 0.00836
Cu2 0.00026 -0.00007 0.00035
Cu3 -0.00025 0.00002 -0.00040
Cu4 0.00134 0.00001 -0.00100
Cu5 0.00014 0.00006 0.00006
Cu6 -0.00004 -0.00005 0.00048
Na1 -0.00059 0.00022 -0.00011
I1 -0.00004 0.00115 0.00043
I2 0.00003 0.00015 -0.00015
I3 -0.00150 0.00184 -0.00251
I4 0.07545 0.00584 0.01940
I5 -0.00516 -0.00437 0.00227
I6 -0.00002 0.00011 -0.00023
I7 -0.00519 0.00229 0.00534
I8 -0.00046 -0.00037 -0.00010
I9 -0.00880 -0.00158 -0.00253
I10 -0.00076 -0.00026 -0.00232
I11 -0.00035 -0.00101 0.00012
I12 -0.00064 0.00022 -0.00004
I13 0.00019 0.00014 -0.00006
I14 0.00040 0.00111 0.00063
I15 -0.00226 0.00078 0.00109
I16 0.00027 0.00013 0.00018
I17 -0.00035 -0.00026 -0.00228
I18 -0.00904 -0.00080 -0.00263
I19 -0.00055 0.00135 -0.00107
I20 -0.00040 0.00009 -0.00006
I21 -0.00004 0.00011 0.00013
I22 -0.00202 -0.00114 0.00120
I23 0.00027 -0.00017 -0.00023
I24 -0.00042 0.00014 -0.00032

I4 moved by -0.00428 0.01438 -0.00001; energy -279869.398311
Zn1 0.00065 -0.00032 -0.00009
Zn2 -0.00023 -0.00029 0.00024
Zn3 0.00003 -0.00122 -0.00087
Zn4 0.00041 0.00003 0.00016
Zn5 -0.00516 0.00182 -0.00780
Zn6 -0.00096 -0.00016 -0.00029
Ag1 0.00069 -0.00091 -0.00055
Ag2 -0.00095 0.00011 -0.00045
Ag3 -0.00020 -0.00003 0.00018
Ag4 0.00163 0.02773 -0.00793
Ag5 0.00001 0.00014 0.00008
Cu1 -0.00348 -0.00081 0.00118
Cu2 0.00060 -0.00006 0.00092
Cu3 0.00006 0.00014 -0.00032
Cu4 0.00044 -0.00003 -0.00033
Cu5 0.00012 0.00013 0.00024
Cu6 0.00003 -0.00003 0.00051
Na1 -0.00054 -0.00015 -0.00050
I1 -0.00172 0.00648 0.00282
I2 -0.00013 0.00017 -0.00003
I3 -0.00362 0.00494 -0.00522
I4 0.01608 -0.05324 0.01699
I5 0.00363 0.00361 -0.00239
I6 0.00029 0.00005 -0.00042
I7 -0.00218 0.00106 0.00305
I8 -0.00045 -0.00027 -0.00003
I9 -0.00170 -0.00092 -0.00058
I10 -0.00007 0.00048 0.00219
I11 0.00018 0.00015 0.00000
I12 -0.00041 0.00013 0.00007
I13 -0.00008 0.00019 0.00017
I14 -0.00095 0.00431 0.00294
I15 -0.00076 0.00032 0.00026
I16 0.00011 0.00014 0.00012
I17 -0.00016 0.00010 -0.00015
I18 -0.00229 -0.00065 -0.00102
I19 -0.00051 0.00332 -0.00130
I20 -0.00022 0.00019 -0.00010
I21 0.00009 -0.00001 -0.00002
I22 0.00193 0.00278 -0.00105
I23 0.00025 0.00028 -0.00002
I24 -0.00046 0.00031 -0.00065

I4 moved by 0.00428 -0.01438 0.00001; energy -279869.398293
Zn1 -0.00120 0.00000 0.00051
Zn2 0.00037 -0.00060 -0.00073
Zn3 0.00006 0.00100 0.00071
Zn4 -0.00030 -0.00006 -0.00044
Zn5 0.00532 -0.00197 0.00774
Zn6 0.00162 0.00019 -0.00004
Ag1 -0.00001 0.00128 -0.00021
Ag2 -0.00079 -0.00023 0.00018
Ag3 -0.00014 -0.00004 -0.00011
Ag4 -0.00006 -0.02962 0.00890
Ag5 0.00019 -0.00010 0.00031
Cu1 0.00317 0.00039 -0.00079
Cu2 -0.00088 -0.00008 -0.00065
Cu3 0.00015 -0.00004 0.00002
Cu4 -0.00019 -0.00003 0.00024
Cu5 0.00023 0.00031 0.00015
Cu6 0.00002 0.00014 -0.00015
Na1 -0.00064 0.00023 0.00003
I1 0.00161 -0.00627 -0.00329
I2 0.00010 -0.00007 -0.00033
I3 0.00343 -0.00511 0.00542
I4 -0.01608 0.05600 -0.01753
I5 -0.00353 -0.00388 0.00177
I6 0.00003 -0.00005 0.00004
I7 0.00259 -0.00086 -0.00261
I8 -0.00005 -0.00023 0.00004
I9 0.00138 0.00065 0.00064
I10 -0.00034 -0.00038 -0.00205
I11 -0.00017 -0.00075 0.00029
I12 -0.00060 -0.00002 -0.00017
I13 0.00015 0.00001 -0.00010
I14 0.00215 -0.00411 -0.00283
I15 0.00043 0.00002 -0.00058
I16 0.00017 0.00005 0.00016
I17 -0.00022 0.00047 -0.00004
I18 0.00216 0.00026 0.00101
I19 0.00082 -0.00361 0.00244
I20 0.00021 -0.00045 -0.00004
I21 -0.00002 0.00012 0.00030
I22 -0.00177 -0.00208 0.00123
I23 0.00043 -0.00011 0.00005
I24 0.00024 -0.00037 0.00047

I4 moved by -0.00404 -0.00535 0.01342; energy -279869.398201
Zn1 -0.00061 -0.00072 0.00066
Zn2 0.00053 -0.00073 -0.00125
Zn3 0.00031 0.00115 -0.00034
Zn4 0.00003 -0.00057 -0.00085
Zn5 0.01687 -0.00276 0.02612
Zn6 0.00164 -0.00011 0.00003
Ag1 0.00009 0.00071 -0.00005
Ag2 -0.00066 0.00005 0.00033
Ag3 -0.00006 -0.00018 -0.00016
Ag4 0.00129 -0.01572 0.00337
Ag5 -0.00030 0.00020 -0.00041
Cu1 -0.01844 -0.00347 0.00728
Cu2 -0.00074 -0.00013 -0.00058
Cu3 0.00046 0.00010 -0.00069
Cu4 -0.00003 -0.00026 0.00004
Cu5 0.00029 0.00009 -0.00007
Cu6 0.00012 0.00000 -0.00034
Na1 -0.00067 0.00011 -0.00014
I1 0.00028 -0.00145 -0.00053
I2 -0.00001 0.00003 -0.00023
I3 0.00357 -0.00455 0.00482
I4 0.00636 0.03430 -0.06317
I5 -0.00535 -0.00551 0.00230
I6 0.00004 0.00003 -0.00001
I7 -0.00408 0.00229 0.00412
I8 -0.00027 -0.00020 -0.00012
I9 -0.00113 -0.00020 -0.00008
I10 0.00156 0.00217 0.00608
I11 -0.00025 -0.00087 0.00037
I12 -0.00049 0.00011 -0.00015
I13 -0.00008 -0.00002 0.00007
I14 0.00062 0.00009 -0.00008
I15 -0.00138 0.00065 0.00122
I16 0.00016 0.00004 0.00032
I17 0.00077 0.00135 0.00477
I18 0.00075 0.00003 0.00111
I19 0.00114 -0.00324 0.00269
I20 0.00011 -0.00048 0.00048
I21 -0.00011 0.00001 0.00042
I22 -0.00279 -0.00231 0.00140
I23 0.00040 0.00026 0.00061
I24 0.00010 -0.00031 0.00065

I4 moved by 0.00404 0.00535 -0.01342; energy -279869.398195
Zn1 0.00006 0.00040 -0.00023
Zn2 -0.00039 -0.00018 0.00074
Zn3 -0.00023 -0.00135 0.00019
Zn4 0.00007 0.00056 0.00059
Zn5 -0.01766 0.00271 -0.02696
Zn6 -0.00096 0.00016 -0.00036
Ag1 0.00058 -0.00035 -0.00071
Ag2 -0.00107 -0.00018 -0.00058
Ag3 -0.00028 0.00010 0.00023
Ag4 0.00049 0.01528 -0.00313
Ag5 0.00051 -0.00016 0.00081
Cu1 0.01933 0.00315 -0.00707
Cu2 0.00046 0.00000 0.00085
Cu3 -0.00026 0.00000 0.00039
Cu4 0.00029 0.00020 -0.00013
Cu5 0.00006 0.00034 0.00045
Cu6 -0.00007 0.00011 0.00069
Na1 -0.00051 -0.00002 -0.00032
I1 -0.00043 0.00185 0.00018
I2 -0.00002 0.00007 -0.00013
I3 -0.00379 0.00441 -0.00460
I4 -0.00687 -0.03328 0.06436
I5 0.00552 0.00536 -0.00295
I6 0.00028 -0.00002 -0.00036
I7 0.00455 -0.00214 -0.00373
I8 -0.00023 -0.00029 0.00012
I9 0.00086 -0.00005 0.00013
I10 -0.00198 -0.00215 -0.00607
I11 0.00026 0.00027 -0.00008
I12 -0.00052 0.00000 0.00005
I13 0.00015 0.00022 0.00000
I14 0.00065 -0.00007 0.00007
I15 0.00100 -0.00029 -0.00150
I16 0.00012 0.00014 -0.00003
I17 -0.00109 -0.00074 -0.00480
I18 -0.00094 -0.00044 -0.00116
I19 -0.00082 0.00294 -0.00156
I20 -0.00013 0.00022 -0.00062
I21 0.00017 0.00010 -0.00012
I22 0.00291 0.00300 -0.00121
I23 0.00029 -0.00009 -0.00058
I24 -0.00033 0.00024 -0.00084

I5 moved by 0.01500 0.00000 0.00000; energy -279869.398092
Zn1 -0.00074 -0.00027 0.00004
Zn2 -0.00064 -0.00044 -0.00030
Zn3 0.00007 0.00021 0.00027
Zn4 0.00011 -0.00028 0.00027
Zn5 -0.00102 0.00010 -0.00124
Zn6 0.05531 0.01542 -0.00683
Ag1 -0.00099 0.00000 -0.00011
Ag2 -0.00057 -0.00030 -0.00053
Ag3 0.00023 -0.00002 0.00032
Ag4 0.00106 -0.00089 0.00033
Ag5 -0.00002 0.00019 0.00022
Cu1 0.00049 -0.00358 0.00148
Cu2 -0.00132 -0.00044 -0.00019
Cu3 -0.00004 -0.00001 -0.00028
Cu4 -0.00001 0.00069 -0.00040
Cu5 -0.00010 0.00019 0.00006
Cu6 0.00039 0.00008 0.00070
Na1 0.00074 -0.00369 -0.00627
I1 0.00010 0.00037 -0.00027
I2 0.00055 -0.00073 0.00084
I3 0.00339 -0.00017 0.00174
I4 0.00507 0.00546 -0.00225
I5 -0.08566 -0.01267 0.01347
I6 0.00839 -0.00079 -0.00609
I7 0.00009 -0.00143 -0.00056
I8 -0.00030 -0.00082 0.00006
I9 0.00015 -0.00017 0.00010
I10 -0.00004 0.00012 0.00020
I11 0.00247 0.00302 -0.00107
I12 0.00838 0.00129 0.00332
I13 0.00019 0.00005 0.00007
I14 0.00178 -0.00026 -0.00013
I15 -0.00009 0.00001 -0.00011
I16 0.00056 0.00037 0.00191
I17 -0.00016 0.00029 -0.00022
I18 0.00069 -0.00130 0.00191
I19 0.00006 -0.00012 0.00032
I20 -0.00016 -0.00019 -0.00017
I21 0.00082 -0.00006 -0.00025
I22 0.00055 0.00063 0.00008
I23 0.00024 0.00017 -0.00026
I24 -0.00002 -0.00005 -0.00018

I5 moved by -0.01500 0.00000 0.00000; energy -279869.398111
Zn1 0.00018 -0.00006 0.00039
Zn2 0.00077 -0.00047 -0.00020
Zn3 0.00000 -0.00042 -0.00043
Zn4 0.00000 0.00027 -0.00053
Zn5 0.00115 -0.00010 0.00114
Zn6 -0.05092 -0.01406 0.00583
Ag1 0.00167 0.00036 -0.00064
Ag2 -0.00116 0.00017 0.00027
Ag3 -0.00058 -0.00005 -0.00025
Ag4 0.00065 0.00123 -0.00009
Ag5 0.00022 -0.00015 0.00018
Cu1 -0.00068 0.00323 -0.00118
Cu2 0.00103 0.00029 0.00047
Cu3 0.00023 0.00012 -0.00001
Cu4 0.00027 -0.00075 0.00030
Cu5 0.00045 0.00024 0.00033
Cu6 -0.00034 0.00002 -0.00035
Na1 -0.00186 0.00380 0.00585
I1 -0.00024 0.00001 -0.00011
I2 -0.00058 0.00084 -0.00121
I3 -0.00370 -0.00008 -0.00151
I4 -0.00536 -0.00511 0.00255
I5 0.08180 0.01092 -0.01333
I6 -0.00793 0.00077 0.00558
I7 0.00031 0.00168 0.00102
I8 -0.00020 0.00032 -0.00006
I9 -0.00049 -0.00009 -0.00005
I10 -0.00036 -0.00004 -0.00009
I11 -0.00244 -0.00360 0.00134
I12 -0.00919 -0.00115 -0.00331
I13 -0.00012 0.00015 0.00000
I14 -0.00053 0.00031 0.00014
I15 -0.00024 0.00034 -0.00021
I16 -0.00026 -0.00018 -0.00161
I17 -0.00020 0.00027 0.00004
I18 -0.00084 0.00092 -0.00195
I19 0.00022 -0.00013 0.00076
I20 0.00014 -0.00007 0.00003
I21 -0.00075 0.00017 0.00054
I22 -0.00037 0.00010 0.00009
I23 0.00045 -0.00001 0.00028
I24 -0.00020 -0.00001 0.00000

I5 moved by -0.00428 0.01438 -0.00001; energy -279869.398256
Zn1 -0.00027 -0.00233 0.00211
Zn2 0.00011 -0.00036 -0.00045
Zn3 0.00008 -0.00037 -0.00019
Zn4 -0.00011 0.00075 0.00039
Zn5 0.00005 -0.00005 -0.00014
Zn6 -0.00201 0.00194 0.00005
Ag1 0.00056 0.00016 -0.00036
Ag2 -0.00102 -0.00066 -0.00055
Ag3 0.00013 -0.00024 0.00065
Ag4 0.00093 -0.00004 0.00007
Ag5 0.00019 -0.00024 0.00015
Cu1 -0.00130 0.02460 -0.01168
Cu2 0.00039 0.00024 0.00019
Cu3 -0.00028 -0.00001 -0.00041
Cu4 0.00056 -0.00005 0.00001
Cu5 0.00037 0.00024 0.00051
Cu6 -0.00008 0.00016 -0.00004
Na1 -0.00513 0.00803 0.01337
I1 -0.00004 0.00030 -0.00034
I2 -0.00190 0.00297 -0.00191
I3 -0.00063 -0.00015 -0.00010
I4 0.00246 0.00365 -0.00178
I5 0.01287 -0.06144 -0.00075
I6 -0.00353 0.00003 0.00298
I7 -0.00142 0.01348 0.00291
I8 -0.00065 0.00104 -0.00021
I9 -0.00018 -0.00009 0.00009
I10 -0.00009 0.00017 0.00007
I11 0.00305 0.00420 -0.00151
I12 -0.00168 -0.00071 -0.00094
I13 -0.00004 0.00024 -0.00005
I14 0.00028 0.00013 0.00019
I15 -0.00013 0.00006 -0.00013
I16 0.00078 -0.00002 0.00161
I17 -0.00017 0.00018 -0.00016
I18 -0.00246 0.00372 -0.00511
I19 0.00017 -0.00003 0.00060
I20 -0.00006 -0.00012 -0.00012
I21 -0.00033 0.00022 0.00022
I22 0.00024 0.00061 0.00028
I23 0.00046 -0.00010 0.00059
I24 -0.00016 -0.00013 -0.00010

I5 moved by 0.00428 -0.01438 0.00001; energy -279869.398249
Zn1 -0.00027 0.00200 -0.00171
Zn2 0.00003 -0.00055 -0.00005
Zn3 -0.00001 0.00016 0.00005
Zn4 0.00022 -0.00076 -0.00065
Zn5 0.00006 0.00006 0.00001
Zn6 0.00238 -0.00202 -0.00031
Ag1 0.00011 0.00021 -0.00040
Ag2 -0.00071 0.00053 0.00029
Ag3 -0.00048 0.00017 -0.00057
Ag4 0.00078 0.00036 0.00018
Ag5 0.00002 0.00028 0.00024
Cu1 0.00097 -0.02737 0.01320
Cu2 -0.00069 -0.00038 0.00007
Cu3 0.00048 0.00012 0.00011
Cu4 -0.00030 -0.00001 -0.00010
Cu5 -0.00001 0.00020 -0.00011
Cu6 0.00013 -0.00006 0.00039
Na1 0.00383 -0.00782 -0.01340
I1 -0.00011 0.00008 -0.00003
I2 0.00181 -0.00282 0.00146
I3 0.00049 -0.00009 0.00041
I4 -0.00275 -0.00327 0.00208
I5 -0.01228 0.06377 -0.00144
I6 0.00386 -0.00001 -0.00337
I7 0.00189 -0.01364 -0.00258
I8 0.00014 -0.00150 0.00022
I9 -0.00015 -0.00017 -0.00004
I10 -0.00031 -0.00008 0.00004
I11 -0.00301 -0.00476 0.00177
I12 0.00066 0.00081 0.00085
I13 0.00011 -0.00004 0.00011
I14 0.00098 -0.00009 -0.00019
I15 -0.00020 0.00029 -0.00020
I16 -0.00050 0.00022 -0.00131
I17 -0.00020 0.00039 -0.00001
I18 0.00239 -0.00419 0.00520
I19 0.00011 -0.00021 0.00047
I20 0.00004 -0.00014 -0.00003
I21 0.00039 -0.00011 0.00008
I22 -0.00006 0.00012 -0.00012
I23 0.00022 0.00026 -0.00056
I24 -0.00006 0.00006 -0.00009

I5 moved by -0.00404 -0.00535 0.01342; energy -279869.398260
Zn1 -0.00012 0.00026 0.00004
Zn2 -0.00023 0.00006 -0.00061
Zn3 0.00002 -0.00040 -0.00051
Zn4 0.00027 0.00010 -0.00143
Zn5 0.00070 0.00002 0.00058
Zn6 -0.02249 -0.00733 0.00327
Ag1 0.00057 0.00008 -0.00030
Ag2 -0.00115 0.00042 0.00035
Ag3 -0.00054 0.00013 -0.00064
Ag4 0.00071 0.00093 -0.00002
Ag5 0.00032 -0.00022 -0.00005
Cu1 0.00034 -0.01995 0.00873
Cu2 0.00094 0.00038 0.00021
Cu3 0.00011 -0.00005 -0.00007
Cu4 -0.00037 -0.00018 0.00007
Cu5 0.00017 0.00021 -0.00006
Cu6 -0.00023 0.00020 -0.00044
Na1 -0.00589 0.00978 0.01275
I1 -0.00008 0.00017 -0.00010
I2 0.00132 -0.00168 0.00119
I3 -0.00095 -0.00012 -0.00038
I4 -0.00544 -0.00576 0.00265
I5 0.03843 0.03190 -0.04553
I6 -0.00701 0.00114 0.00451
I7 0.00044 -0.00210 0.00000
I8 -0.00016 -0.00010 -0.00019
I9 -0.00028 -0.00023 -0.00003
I10 -0.00033 -0.00006 0.00009
I11 -0.00331 -0.00525 0.00136
I12 -0.00055 -0.00001 -0.00004
I13 -0.00005 -0.00002 0.00013
I14 0.00022 0.00024 0.00034
I15 -0.00011 0.00012 -0.00009
I16 0.00212 0.00119 0.00564
I17 -0.00029 0.00025 0.00014
I18 0.00288 -0.00430 0.00504
I19 0.00025 -0.00017 0.00063
I20 0.00009 -0.00004 0.00012
I21 -0.00045 0.00000 0.00063
I22 -0.00025 0.00020 0.00059
I23 0.00049 0.00025 0.00125
I24 -0.00012 -0.00005 0.00015

I5 moved by 0.00404 0.00535 -0.01342; energy -279869.398271
Zn1 -0.00045 -0.00060 0.00039
Zn2 0.00038 -0.00098 0.00011
Zn3 0.00005 0.00019 0.00036
Zn4 -0.00016 -0.00011 0.00116
Zn5 -0.00058 -0.00002 -0.00069
Zn6 0.02395 0.00753 -0.00342
Ag1 0.00011 0.00029 -0.00046
Ag2 -0.00057 -0.00055 -0.00061
Ag3 0.00020 -0.00020 0.00072
Ag4 0.00100 -0.00060 0.00027
Ag5 -0.00011 0.00026 0.00044
Cu1 -0.00049 0.01810 -0.00808
Cu2 -0.00124 -0.00053 0.00006
Cu3 0.00009 0.00016 -0.00023
Cu4 0.00063 0.00011 -0.00016
Cu5 0.00018 0.00023 0.00045
Cu6 0.00029 -0.00009 0.00080
Na1 0.00457 -0.00933 -0.01292
I1 -0.00006 0.00021 -0.00027
I2 -0.00139 0.00182 -0.00158
I3 0.00081 -0.00012 0.00068
I4 0.00506 0.00605 -0.00233
I5 -0.03903 -0.03117 0.04428
I6 0.00745 -0.00117 -0.00496
I7 -0.00003 0.00235 0.00046
I8 -0.00034 -0.00040 0.00018
I9 -0.00006 -0.00003 0.00008
I10 -0.00007 0.00014 0.00002
I11 0.00337 0.00475 -0.00109
I12 -0.00050 0.00012 -0.00009
I13 0.00012 0.00023 -0.00007
I14 0.00103 -0.00019 -0.00034
I15 -0.00022 0.00022 -0.00024
I16 -0.00191 -0.00105 -0.00549
I17 -0.00008 0.00031 -0.00032
I18 -0.00294 0.00383 -0.00498
I19 0.00003 -0.00008 0.00045
I20 -0.00011 -0.00022 -0.00027
I21 0.00051 0.00011 -0.00034
I22 0.00043 0.00053 -0.00043
I23 0.00020 -0.00007 -0.00120
I24 -0.00011 -0.00002 -0.00033

I6 moved by 0.01500 0.00000 0.00000; energy -279869.398094
Zn1 -0.00021 -0.00066 0.00024
Zn2 -0.00129 -0.00050 -0.00196
Zn3 -0.00014 0.00018 0.00001
Zn4 0.00074 0.00002 0.00037
Zn5 -0.00023 0.00080 -0.00051
Zn6 0.00780 -0.00936 -0.01239
Ag1 0.00019 -0.00015 -0.00074
Ag2 -0.00090 0.00030 0.00008
Ag3 -0.00040 0.00038 -0.00007
Ag4 0.00081 0.00002 0.00025
Ag5 -0.00001 0.00013 0.00020
Cu1 -0.00028 -0.00074 0.00053
Cu2 0.02698 0.01022 -0.00850
Cu3 -0.00006 -0.00034 -0.00028
Cu4 0.00020 0.00010 -0.00020
Cu5 -0.00053 0.00029 0.00028
Cu6 0.01430 -0.00296 0.01410
Na1 -0.00067 0.00048 0.00032
I1 0.00008 0.00042 -0.00021
I2 -0.00003 0.00012 -0.00012
I3 0.00904 0.00030 0.00425
I4 0.00005 0.00039 0.00012
I5 0.00811 -0.00156 -0.00643
I6 -0.08514 0.00276 0.00673
I7 0.00111 0.00203 -0.00039
I8 -0.00031 -0.00033 -0.00004
I9 0.00050 -0.00205 0.00156
I10 -0.00019 -0.00001 0.00006
I11 0.00001 -0.00210 -0.00075
I12 -0.00011 0.00011 0.00192
I13 0.00041 0.00053 -0.00004
I14 0.00081 -0.00021 -0.00018
I15 -0.00011 0.00014 -0.00002
I16 0.00727 0.00042 0.00347
I17 0.00081 -0.00289 0.00312
I18 -0.00014 -0.00020 -0.00013
I19 0.00054 -0.00029 0.00199
I20 0.00006 -0.00121 -0.00026
I21 0.00630 0.00005 -0.00360
I22 0.00057 0.00018 -0.00014
I23 0.00025 0.00017 -0.00011
I24 0.00383 0.00505 -0.00253

I6 moved by -0.01500 0.00000 0.00000; energy -279869.398099
Zn1 -0.00035 0.00035 0.00018
Zn2 0.00144 -0.00042 0.00148
Zn3 0.00021 -0.00040 -0.00015
Zn4 -0.00062 -0.00003 -0.00066
Zn5 0.00034 -0.00081 0.00041
Zn6 -0.00699 0.00954 0.01219
Ag1 0.00049 0.00051 -0.00002
Ag2 -0.00082 -0.00042 -0.00034
Ag3 0.00005 -0.00044 0.00015
Ag4 0.00090 0.00032 0.00000
Ag5 0.00021 -0.00009 0.00020
Cu1 0.00009 0.00033 -0.00019
Cu2 -0.02477 -0.00934 0.00788
Cu3 0.00026 0.00045 -0.00001
Cu4 0.00006 -0.00016 0.00010
Cu5 0.00088 0.00016 0.00011
Cu6 -0.01492 0.00329 -0.01487
Na1 -0.00050 -0.00040 -0.00079
I1 -0.00022 -0.00005 -0.00016
I2 0.00000 -0.00004 -0.00024
I3 -0.00893 -0.00052 -0.00381
I4 -0.00031 0.00001 0.00014
I5 -0.00821 0.00131 0.00597
I6 0.08352 -0.00421 -0.00532
I7 -0.00072 -0.00189 0.00085
I8 -0.00019 -0.00017 0.00005
I9 -0.00084 0.00176 -0.00148
I10 -0.00021 0.00010 0.00005
I11 0.00000 0.00149 0.00102
I12 -0.00090 -0.00001 -0.00204
I13 -0.00034 -0.00033 0.00010
I14 0.00045 0.00026 0.00017
I15 -0.00022 0.00021 -0.00030
I16 -0.00721 -0.00026 -0.00326
I17 -0.00117 0.00348 -0.00332
I18 0.00001 -0.00020 0.00011
I19 -0.00025 0.00007 -0.00088
I20 -0.00009 0.00096 0.00011
I21 -0.00615 0.00004 0.00378
I22 -0.00039 0.00055 0.00031
I23 0.00044 -0.00001 0.00014
I24 -0.00401 -0.00502 0.00232

I6 moved by -0.00428 0.01438 -0.00001; energy -279869.398300
Zn1 -0.00011 -0.00025 0.00016
Zn2 0.00108 -0.00001 -0.00044
Zn3 -0.00001 -0.00103 0.00040
Zn4 -0.00020 -0.00004 -0.00005
Zn5 -0.00009 -0.00072 0.00019
Zn6 -0.01109 0.02114 0.02751
Ag1 0.00015 0.00030 -0.00015
Ag2 -0.00041 -0.00074 -0.00124
Ag3 0.00041 -0.00064 0.00055
Ag4 0.00055 0.00037 -0.00026
Ag5 0.00016 -0.00049 0.00032
Cu1 -0.00005 -0.00008 0.00015
Cu2 0.00420 0.00141 -0.00064
Cu3 0.00003 -0.00017 -0.00008
Cu4 0.00012 -0.00009 -0.00006
Cu5 -0.00015 0.00021 0.00029
Cu6 -0.00928 0.00200 -0.00934
Na1 -0.00047 -0.00016 -0.00046
I1 -0.00011 0.00032 -0.00005
I2 -0.00004 0.00012 -0.00021
I3 -0.00174 -0.00038 -0.00106
I4 -0.00028 0.00017 0.00014
I5 -0.00303 0.00007 0.00240
I6 0.02789 -0.05144 -0.02136
I7 0.00085 0.00118 -0.00014
I8 -0.00038 -0.00021 0.00011
I9 -0.00144 0.00280 -0.00221
I10 -0.00007 0.00019 -0.00002
I11 -0.00214 0.00872 0.00367
I12 -0.00076 0.00038 0.00051
I13 0.00023 0.00037 -0.00007
I14 0.00050 0.00026 -0.00003
I15 -0.00017 -0.00004 -0.00007
I16 -0.00109 -0.00019 -0.00029
I17 -0.00182 0.00532 -0.00453
I18 -0.00006 -0.00016 0.00002
I19 0.00045 0.00137 0.00386
I20 -0.00076 0.00491 0.00083
I21 -0.00325 0.00042 0.00285
I22 -0.00031 0.00063 0.00055
I23 0.00035 0.00015 0.00002
I24 0.00233 0.00401 -0.00178

I6 moved by 0.00428 -0.01438 0.00001; energy -279869.398303
Zn1 -0.00045 -0.00006 0.00026
Zn2 -0.00095 -0.00090 -0.00007
Zn3 0.00008 0.00082 -0.00055
Zn4 0.00031 0.00003 -0.00023
Zn5 0.00021 0.00071 -0.00030
Zn6 0.01133 -0.02066 -0.02649
Ag1 0.00053 0.00007 -0.00061
Ag2 -0.00131 0.00061 0.00098
Ag3 -0.00076 0.00059 -0.00048
Ag4 0.00117 -0.00004 0.00051
Ag5 0.00004 0.00053 0.00007
Cu1 -0.00015 -0.00035 0.00019
Cu2 -0.00461 -0.00166 0.00097
Cu3 0.00016 0.00028 -0.00021
Cu4 0.00013 0.00002 -0.00003
Cu5 0.00050 0.00022 0.00010
Cu6 0.00919 -0.00206 0.00952
Na1 -0.00070 0.00025 0.00000
I1 -0.00003 0.00006 -0.00032
I2 0.00001 -0.00003 -0.00015
I3 0.00158 0.00014 0.00137
I4 0.00003 0.00024 0.00013
I5 0.00310 -0.00035 -0.00300
I6 -0.02688 0.05127 0.01972
I7 -0.00046 -0.00101 0.00060
I8 -0.00012 -0.00029 -0.00011
I9 0.00115 -0.00313 0.00235
I10 -0.00034 -0.00011 0.00013
I11 0.00211 -0.00911 -0.00330
I12 -0.00026 -0.00027 -0.00064
I13 -0.00016 -0.00017 0.00013
I14 0.00076 -0.00022 0.00003
I15 -0.00016 0.00038 -0.00026
I16 0.00138 0.00037 0.00059
I17 0.00143 -0.00471 0.00429
I18 -0.00007 -0.00024 -0.00004
I19 -0.00017 -0.00160 -0.00276
I20 0.00076 -0.00539 -0.00104
I21 0.00331 -0.00031 -0.00256
I22 0.00049 0.00010 -0.00038
I23 0.00034 0.00002 0.00001
I24 -0.00253 -0.00407 0.00158

I6 moved by -0.00404 -0.00535 0.01342; energy -279869.398173
Zn1 -0.00035 0.00024 0.00023
Zn2 0.00134 0.00007 -0.00006
Zn3 -0.00002 -0.00076 -0.00024
Zn4 0.00050 0.00045 -0.00105
Zn5 0.00002 0.00030 0.00004
Zn6 -0.00844 0.01631 0.02272
Ag1 -0.00026 -0.00017 -0.00049
Ag2 -0.00077 0.00004 -0.00035
Ag3 -0.00023 -0.00019 0.00066
Ag4 0.00051 0.00047 -0.00026
Ag5 0.00035 -0.00023 0.00023
Cu1 0.00012 0.00043 -0.00019
Cu2 -0.01690 -0.00612 0.00651
Cu3 0.00016 0.00022 -0.00006
Cu4 0.00004 0.00053 -0.00053
Cu5 0.00096 0.00019 0.00002
Cu6 0.01126 -0.00229 0.01323
Na1 -0.00046 -0.00039 -0.00094
I1 -0.00016 0.00023 0.00023
I2 0.00001 -0.00003 -0.00030
I3 -0.00047 -0.00048 0.00034
I4 -0.00010 -0.00006 0.00024
I5 -0.00718 0.00176 0.00479
I6 0.02698 -0.00047 -0.07462
I7 -0.00087 -0.00192 0.00093
I8 -0.00028 -0.00017 0.00003
I9 0.00146 -0.00287 0.00245
I10 -0.00022 0.00000 -0.00003
I11 -0.00033 0.00032 0.00038
I12 0.00062 0.00182 0.00522
I13 -0.00027 -0.00016 0.00025
I14 0.00071 0.00014 0.00048
I15 -0.00024 -0.00001 -0.00013
I16 -0.00051 -0.00025 0.00064
I17 0.00201 -0.00528 0.00450
I18 -0.00015 -0.00024 0.00030
I19 0.00147 0.00258 0.00789
I20 -0.00007 0.00065 -0.00014
I21 -0.00584 0.00080 0.00408
I22 -0.00038 0.00041 0.00067
I23 0.00036 0.00002 0.00022
I24 -0.00436 -0.00588 0.00212

I6 moved by 0.00404 0.00535 -0.01342; energy -279869.398176
Zn1 -0.00021 -0.00055 0.00019
Zn2 -0.00122 -0.00098 -0.00046
Zn3 0.00009 0.00055 0.00009
Zn4 -0.00039 -0.00046 0.00077
Zn5 0.00009 -0.00033 -0.00014
Zn6 0.00881 -0.01541 -0.02235
Ag1 0.00093 0.00054 -0.00026
Ag2 -0.00096 -0.00016 0.00010
Ag3 -0.00012 0.00012 -0.00058
Ag4 0.00121 -0.00014 0.00051
Ag5 -0.00015 0.00027 0.00017
Cu1 -0.00032 -0.00085 0.00052
Cu2 0.01775 0.00628 -0.00638
Cu3 0.00004 -0.00012 -0.00023
Cu4 0.00022 -0.00059 0.00044
Cu5 -0.00061 0.00025 0.00037
Cu6 -0.01196 0.00244 -0.01350
Na1 -0.00072 0.00048 0.00048
I1 0.00001 0.00014 -0.00060
I2 -0.00004 0.00012 -0.00007
I3 0.00028 0.00025 -0.00006
I4 -0.00016 0.00047 0.00002
I5 0.00710 -0.00199 -0.00532
I6 -0.02674 -0.00076 0.07437
I7 0.00124 0.00205 -0.00047
I8 -0.00021 -0.00033 -0.00003
I9 -0.00173 0.00252 -0.00233
I10 -0.00019 0.00009 0.00014
I11 0.00034 -0.00096 -0.00010
I12 -0.00159 -0.00168 -0.00520
I13 0.00035 0.00036 -0.00018
I14 0.00055 -0.00010 -0.00048
I15 -0.00009 0.00035 -0.00020
I16 0.00085 0.00044 -0.00033
I17 -0.00243 0.00595 -0.00474
I18 0.00002 -0.00016 -0.00032
I19 -0.00121 -0.00290 -0.00695
I20 0.00004 -0.00089 0.00001
I21 0.00603 -0.00073 -0.00388
I22 0.00056 0.00031 -0.00050
I23 0.00033 0.00015 -0.00019
I24 0.00420 0.00593 -0.00232

I7 moved by 0.01500 0.00000 0.00000; energy -279869.398378
Zn1 0.00123 0.00465 -0.00084
Zn2 -0.00017 -0.00062 -0.00034
Zn3 -0.00017 -0.00009 -0.00023
Zn4 0.00039 -0.00038 -0.00063
Zn5 -0.00072 0.00034 0.00040
Zn6 -0.00012 -0.00003 -0.00007
Ag1 0.00044 -0.00036 -0.00021
Ag2 -0.00149 -0.00007 -0.00005
Ag3 -0.00051 -0.00006 0.00013
Ag4 0.00073 0.00005 0.00056
Ag5 -0.00044 0.00010 -0.00061
Cu1 0.00356 -0.00602 -0.00933
Cu2 -0.00013 -0.00006 0.00004
Cu3 0.01409 -0.00317 0.01592
Cu4 -0.00021 -0.00023 0.00000
Cu5 0.00030 0.00028 0.00029
Cu6 -0.00011 0.00005 0.00014
Na1 -0.00048 0.00044 -0.00025
I1 0.00272 0.00420 -0.00209
I2 -0.00010 -0.00142 -0.00093
I3 0.00000 -0.00010 0.00017
I4 0.00528 -0.00066 -0.00337
I5 -0.00007 -0.00190 -0.00077
I6 0.00108 0.00097 -0.00071
I7 -0.04690 0.00752 -0.00769
I8 0.00126 -0.00391 0.00393
I9 0.00189 0.00016 0.00010
I10 0.01044 0.00140 0.00240
I11 0.00013 -0.00030 0.00013
I12 -0.00024 0.00026 -0.00010
I13 0.00045 0.00054 0.00234
I14 0.00061 -0.00002 -0.00010
I15 0.00003 -0.00007 -0.00016
I16 0.00144 -0.00149 0.00254
I17 -0.00024 0.00032 0.00002
I18 0.00036 0.00019 0.00198
I19 0.00021 -0.00012 0.00055
I20 0.00481 -0.00086 -0.00347
I21 0.00007 0.00007 0.00021
I22 0.00015 0.00039 -0.00003
I23 0.00045 0.00003 0.00008
I24 -0.00001 -0.00001 0.00007

I7 moved by -0.01500 0.00000 0.00000; energy -279869.398369
Zn1 -0.00169 -0.00463 0.00117
Zn2 0.00030 -0.00028 -0.00016
Zn3 0.00026 -0.00011 0.00008
Zn4 -0.00028 0.00037 0.00035
Zn5 0.00082 -0.00035 -0.00049
Zn6 0.00079 0.00005 -0.00026
Ag1 0.00023 0.00073 -0.00055
Ag2 -0.00024 -0.00005 -0.00020
Ag3 0.00016 0.00000 -0.00005
Ag4 0.00098 0.00029 -0.00031
Ag5 0.00064 -0.00007 0.00102
Cu1 -0.00364 0.00574 0.00981
Cu2 -0.00016 -0.00009 0.00023
Cu3 -0.01452 0.00350 -0.01739
Cu4 0.00047 0.00017 -0.00009
Cu5 0.00004 0.00015 0.00011
Cu6 0.00017 0.00006 0.00022
Na1 -0.00069 -0.00035 -0.00021
I1 -0.00288 -0.00387 0.00174
I2 0.00007 0.00152 0.00056
I3 -0.00014 -0.00014 0.00013
I4 -0.00560 0.00108 0.00370
I5 0.00015 0.00162 0.00016
I6 -0.00075 -0.00094 0.00033
I7 0.04789 -0.00796 0.00937
I8 -0.00178 0.00340 -0.00392
I9 -0.00213 -0.00041 -0.00003
I10 -0.01112 -0.00136 -0.00236
I11 -0.00013 -0.00030 0.00015
I12 -0.00077 -0.00015 0.00000
I13 -0.00038 -0.00034 -0.00225
I14 0.00065 0.00006 0.00010
I15 -0.00036 0.00042 -0.00017
I16 -0.00115 0.00170 -0.00226
I17 -0.00013 0.00025 -0.00020
I18 -0.00050 -0.00061 -0.00204
I19 0.00008 -0.00013 0.00053
I20 -0.00472 0.00057 0.00320
I21 0.00000 0.00004 0.00009
I22 0.00003 0.00034 0.00020
I23 0.00024 0.00014 -0.00006
I24 -0.00021 -0.00006 -0.00025

I7 moved by -0.00428 0.01438 -0.00001; energy -279869.397988
Zn1 0.00304 0.04733 -0.01008
Zn2 0.00121 0.00003 0.00105
Zn3 0.00012 0.00001 0.00012
Zn4 0.00026 -0.00046 -0.00044
Zn5 0.00082 -0.00044 0.00011
Zn6 -0.00093 -0.00055 -0.00017
Ag1 0.00034 -0.00066 -0.00022
Ag2 -0.00011 0.00009 -0.00022
Ag3 0.00055 -0.00001 -0.00032
Ag4 0.00068 0.00080 0.00048
Ag5 0.00048 0.00000 0.00051
Cu1 -0.00584 0.00836 0.01449
Cu2 -0.00056 -0.00008 0.00024
Cu3 -0.00513 0.00184 -0.00543
Cu4 0.00014 -0.00010 0.00000
Cu5 -0.00013 -0.00005 -0.00038
Cu6 -0.00027 0.00000 0.00054
Na1 -0.00033 -0.00092 -0.00079
I1 0.00255 0.00477 -0.00235
I2 -0.00115 0.00634 0.00177
I3 -0.00009 0.00012 0.00009
I4 -0.00382 0.00077 0.00301
I5 -0.00144 0.01367 0.00226
I6 0.00180 0.00140 -0.00095
I7 0.02158 -0.09625 0.00378
I8 -0.00372 0.00630 -0.00643
I9 -0.00073 -0.00019 0.00001
I10 -0.00304 -0.00074 -0.00086
I11 0.00011 0.00002 0.00014
I12 -0.00005 0.00040 -0.00008
I13 -0.00016 0.00082 0.00205
I14 0.00068 0.00012 -0.00009
I15 -0.00051 0.00072 -0.00044
I16 -0.00303 0.00518 -0.00549
I17 -0.00022 0.00034 -0.00008
I18 -0.00063 0.00080 0.00178
I19 0.00012 -0.00022 0.00041
I20 -0.00297 -0.00010 0.00204
I21 -0.00007 -0.00006 0.00002
I22 0.00002 0.00012 -0.00024
I23 0.00025 0.00033 -0.00005
I24 0.00014 0.00015 0.00020

I7 moved by 0.00428 -0.01438 0.00001; energy -279869.397975
Zn1 -0.00394 -0.05106 0.01145
Zn2 -0.00106 -0.00093 -0.00153
Zn3 -0.00005 -0.00021 -0.00027
Zn4 -0.00016 0.00046 0.00019
Zn5 -0.00071 0.00044 -0.00022
Zn6 0.00159 0.00058 -0.00016
Ag1 0.00033 0.00102 -0.00054
Ag2 -0.00162 -0.00022 -0.00004
Ag3 -0.00091 -0.00006 0.00040
Ag4 0.00104 -0.00048 -0.00023
Ag5 -0.00028 0.00004 -0.00012
Cu1 0.00529 -0.00830 -0.01308
Cu2 0.00026 -0.00006 0.00003
Cu3 0.00515 -0.00184 0.00495
Cu4 0.00012 0.00004 -0.00009
Cu5 0.00049 0.00049 0.00078
Cu6 0.00031 0.00011 -0.00018
Na1 -0.00084 0.00102 0.00033
I1 -0.00273 -0.00444 0.00201
I2 0.00114 -0.00644 -0.00221
I3 -0.00004 -0.00036 0.00022
I4 0.00353 -0.00038 -0.00272
I5 0.00147 -0.01357 -0.00280
I6 -0.00144 -0.00136 0.00056
I7 -0.02031 0.09930 -0.00523
I8 0.00328 -0.00690 0.00658
I9 0.00039 -0.00008 0.00004
I10 0.00266 0.00081 0.00098
I11 -0.00011 -0.00062 0.00014
I12 -0.00096 -0.00029 -0.00002
I13 0.00023 -0.00060 -0.00195
I14 0.00058 -0.00008 0.00008
I15 0.00017 -0.00037 0.00011
I16 0.00327 -0.00490 0.00567
I17 -0.00014 0.00022 -0.00009
I18 0.00049 -0.00123 -0.00185
I19 0.00016 -0.00002 0.00066
I20 0.00297 -0.00014 -0.00221
I21 0.00014 0.00017 0.00027
I22 0.00016 0.00062 0.00041
I23 0.00044 -0.00016 0.00008
I24 -0.00036 -0.00021 -0.00039

I7 moved by -0.00404 -0.00535 0.01342; energy -279869.398157
Zn1 -0.00286 -0.03251 0.00959
Zn2 -0.00094 -0.00098 -0.00149
Zn3 0.00096 0.00024 -0.00069
Zn4 0.00079 -0.00068 -0.00060
Zn5 0.00002 0.00021 0.00066
Zn6 0.00112 0.00038 -0.00026
Ag1 0.00029 0.00103 -0.00065
Ag2 -0.00152 -0.00015 -0.00006
Ag3 0.00002 -0.00022 0.00008
Ag4 0.00115 0.00013 -0.00051
Ag5 0.00042 0.00026 -0.00002
Cu1 -0.00694 0.01008 0.01804
Cu2 0.00006 -0.00005 0.00008
Cu3 0.00966 -0.00222 0.01041
Cu4 -0.00009 -0.00010 -0.00022
Cu5 0.00004 -0.00026 0.00014
Cu6 0.00037 0.00014 -0.00008
Na1 -0.00066 0.00086 -0.00005
I1 -0.00348 -0.00519 0.00188
I2 -0.00019 0.00082 0.00036
I3 -0.00009 -0.00025 0.00012
I4 -0.00549 0.00159 0.00345
I5 -0.00009 -0.00223 -0.00057
I6 -0.00132 -0.00135 0.00061
I7 0.00300 0.03565 -0.07041
I8 0.00381 -0.00670 0.00593
I9 0.00024 -0.00004 0.00002
I10 0.00100 -0.00001 0.00042
I11 -0.00014 -0.00054 0.00010
I12 -0.00081 -0.00027 0.00012
I13 0.00084 0.00294 0.00702
I14 0.00044 -0.00008 0.00025
I15 0.00009 -0.00019 0.00029
I16 0.00347 -0.00399 0.00491
I17 -0.00030 0.00032 -0.00010
I18 0.00088 0.00192 0.00625
I19 0.00010 -0.00021 0.00072
I20 -0.00424 0.00072 0.00300
I21 0.00005 0.00013 0.00024
I22 0.00018 0.00063 0.00040
I23 0.00016 0.00013 0.00021
I24 -0.00003 0.00003 0.00042

I7 moved by 0.00404 0.00535 -0.01342; energy -279869.398157
Zn1 0.00237 0.03097 -0.00917
Zn2 0.00109 0.00008 0.00101
Zn3 -0.00090 -0.00045 0.00054
Zn4 -0.00068 0.00067 0.00033
Zn5 0.00009 -0.00020 -0.00077
Zn6 -0.00043 -0.00035 -0.00007
Ag1 0.00038 -0.00066 -0.00011
Ag2 -0.00022 0.00002 -0.00019
Ag3 -0.00035 0.00016 0.00000
Ag4 0.00056 0.00019 0.00076
Ag5 -0.00023 -0.00023 0.00042
Cu1 0.00644 -0.00972 -0.01693
Cu2 -0.00036 -0.00009 0.00019
Cu3 -0.01017 0.00237 -0.01121
Cu4 0.00034 0.00003 0.00012
Cu5 0.00030 0.00070 0.00024
Cu6 -0.00033 -0.00004 0.00043
Na1 -0.00051 -0.00076 -0.00040
I1 0.00326 0.00548 -0.00224
I2 0.00014 -0.00068 -0.00069
I3 -0.00005 0.00001 0.00019
I4 0.00514 -0.00116 -0.00314
I5 0.00016 0.00189 -0.00003
I6 0.00168 0.00141 -0.00100
I7 -0.00174 -0.03494 0.07056
I8 -0.00420 0.00608 -0.00581
I9 -0.00058 -0.00022 0.00003
I10 -0.00136 0.00010 -0.00031
I11 0.00014 -0.00006 0.00018
I12 -0.00020 0.00038 -0.00023
I13 -0.00079 -0.00281 -0.00708
I14 0.00081 0.00012 -0.00025
I15 -0.00043 0.00053 -0.00062
I16 -0.00325 0.00428 -0.00470
I17 -0.00007 0.00024 -0.00007
I18 -0.00096 -0.00229 -0.00616
I19 0.00018 -0.00004 0.00036
I20 0.00435 -0.00102 -0.00322
I21 0.00002 -0.00002 0.00006
I22 0.00000 0.00010 -0.00024
I23 0.00053 0.00004 -0.00018
I24 -0.00018 -0.00010 -0.00060

I8 moved by 0.01500 0.00000 0.00000; energy -279869.398174
Zn1 0.01720 -0.00091 0.02418
Zn2 -0.00006 -0.00114 -0.00108
Zn3 0.00007 0.00005 0.00019
Zn4 0.00004 0.00040 -0.00021
Zn5 -0.00153 0.00018 0.00034
Zn6 0.00025 0.00090 -0.00026
Ag1 0.00004 -0.00087 -0.00034
Ag2 0.02915 0.00438 -0.00961
Ag3 0.00030 0.00000 0.00029
Ag4 -0.00017 0.00060 0.00107
Ag5 0.00014 0.00012 -0.00007
Cu1 -0.00022 0.00020 0.00043
Cu2 -0.00001 -0.00025 -0.00006
Cu3 -0.00033 0.00003 -0.00047
Cu4 0.00021 -0.00025 -0.00041
Cu5 -0.00009 0.00019 -0.00008
Cu6 0.00004 0.00034 0.00041
Na1 -0.00117 -0.00073 0.00027
I1 0.00974 0.00180 0.00250
I2 0.00047 0.00013 0.00176
I3 0.00024 0.00057 0.00006
I4 0.00008 0.00006 0.00011
I5 -0.00001 -0.00056 -0.00039
I6 0.00010 -0.00014 -0.00030
I7 0.00173 -0.00309 0.00388
I8 -0.07416 -0.00346 -0.01981
I9 0.00417 0.00414 -0.00167
I10 -0.00011 -0.00003 0.00005
I11 0.00420 -0.00206 -0.00294
I12 -0.00041 0.00018 0.00004
I13 0.00007 0.00009 0.00003
I14 0.00093 0.00044 -0.00042
I15 -0.00008 0.00040 0.00019
I16 0.00057 -0.00013 0.00060
I17 -0.00032 0.00024 -0.00005
I18 -0.00012 -0.00141 -0.00052
I19 0.00274 -0.00088 -0.00201
I20 -0.00015 -0.00022 -0.00007
I21 0.00017 0.00045 0.00124
I22 0.00580 0.00083 0.00295
I23 0.00038 -0.00044 0.00027
I24 0.00010 -0.00013 -0.00012

I8 moved by -0.01500 0.00000 0.00000; energy -279869.398191
Zn1 -0.01817 0.00070 -0.02496
Zn2 0.00019 0.00023 0.00059
Zn3 0.00000 -0.00025 -0.00034
Zn4 0.00007 -0.00041 -0.00006
Zn5 0.00165 -0.00018 -0.00045
Zn6 0.00042 -0.00087 -0.00006
Ag1 0.00063 0.00125 -0.00042
Ag2 -0.02855 -0.00402 0.00861
Ag3 -0.00065 -0.00006 -0.00022
Ag4 0.00188 -0.00028 -0.00082
Ag5 0.00006 -0.00008 0.00047
Cu1 0.00002 -0.00063 -0.00009
Cu2 -0.00028 0.00011 0.00032
Cu3 0.00052 0.00008 0.00018
Cu4 0.00004 0.00019 0.00032
Cu5 0.00044 0.00025 0.00046
Cu6 0.00001 -0.00024 -0.00005
Na1 -0.00002 0.00098 -0.00077
I1 -0.01015 -0.00147 -0.00294
I2 -0.00049 -0.00003 -0.00211
I3 -0.00038 -0.00080 0.00025
I4 -0.00034 0.00034 0.00015
I5 0.00008 0.00030 -0.00022
I6 0.00021 0.00016 -0.00007
I7 -0.00131 0.00330 -0.00344
I8 0.07176 0.00221 0.02178
I9 -0.00445 -0.00431 0.00168
I10 -0.00030 0.00011 0.00006
I11 -0.00412 0.00142 0.00313
I12 -0.00060 -0.00007 -0.00014
I13 0.00000 0.00011 0.00003
I14 0.00033 -0.00041 0.00043
I15 -0.00025 -0.00006 -0.00052
I16 -0.00030 0.00031 -0.00032
I17 -0.00005 0.00033 -0.00012
I18 0.00000 0.00098 0.00049
I19 -0.00250 0.00064 0.00317
I20 0.00013 -0.00004 -0.00008
I21 -0.00011 -0.00033 -0.00094
I22 -0.00547 -0.00011 -0.00269
I23 0.00030 0.00060 -0.00023
I24 -0.00031 0.00006 -0.00005

I8 moved by -0.00428 0.01438 -0.00001; energy -279869.398385
Zn1 -0.00578 0.00109 -0.00867
Zn2 0.00043 -0.00025 0.00017
Zn3 -0.00022 0.00006 0.00043
Zn4 0.00036 -0.00049 -0.00107
Zn5 -0.00058 -0.00011 0.00003
Zn6 0.00097 -0.00037 -0.00028
Ag1 0.00020 0.00034 -0.00065
Ag2 -0.00429 -0.00261 0.00068
Ag3 -0.00022 0.00007 -0.00018
Ag4 0.00114 0.00014 -0.00017
Ag5 0.00013 -0.00007 0.00045
Cu1 0.00024 -0.00107 -0.00009
Cu2 -0.00025 0.00000 0.00027
Cu3 0.00092 0.00020 0.00078
Cu4 0.00002 -0.00027 -0.00033
Cu5 -0.00004 0.00034 -0.00004
Cu6 -0.00006 -0.00001 0.00025
Na1 -0.00143 0.02562 -0.00538
I1 -0.00175 -0.00088 -0.00072
I2 0.00023 0.00029 0.00164
I3 0.00004 0.00011 -0.00001
I4 -0.00007 0.00026 0.00023
I5 -0.00049 0.00108 0.00015
I6 0.00010 0.00006 -0.00008
I7 -0.00377 0.00661 -0.00657
I8 0.01794 -0.04214 0.01546
I9 0.00160 0.00246 -0.00077
I10 -0.00024 0.00008 -0.00007
I11 -0.00158 0.00056 0.00187
I12 -0.00063 0.00006 -0.00008
I13 0.00013 0.00001 -0.00009
I14 0.00132 0.00029 -0.00049
I15 -0.00022 0.00028 -0.00012
I16 -0.00027 0.00045 -0.00053
I17 -0.00025 0.00032 0.00001
I18 -0.00152 0.00645 0.00370
I19 -0.00071 -0.00008 0.00139
I20 -0.00005 -0.00012 -0.00009
I21 -0.00002 0.00006 0.00007
I22 -0.00126 0.00001 -0.00086
I23 0.00007 0.00109 -0.00029
I24 -0.00015 0.00008 0.00005

I8 moved by 0.00428 -0.01438 0.00001; energy -279869.398385
Zn1 0.00526 -0.00157 0.00912
Zn2 -0.00030 -0.00066 -0.00067
Zn3 0.00029 -0.00027 -0.00058
Zn4 -0.00024 0.00049 0.00078
Zn5 0.00070 0.00011 -0.00014
Zn6 -0.00030 0.00040 -0.00004
Ag1 0.00047 0.00002 -0.00010
Ag2 0.00243 0.00252 -0.00089
Ag3 -0.00012 -0.00014 0.00025
Ag4 0.00058 0.00019 0.00042
Ag5 0.00008 0.00011 -0.00006
Cu1 -0.00044 0.00065 0.00043
Cu2 -0.00005 -0.00014 -0.00001
Cu3 -0.00072 -0.00009 -0.00106
Cu4 0.00023 0.00021 0.00023
Cu5 0.00038 0.00010 0.00042
Cu6 0.00011 0.00012 0.00011
Na1 0.00026 -0.02690 0.00530
I1 0.00164 0.00125 0.00036
I2 -0.00025 -0.00018 -0.00197
I3 -0.00018 -0.00035 0.00032
I4 -0.00018 0.00015 0.00004
I5 0.00057 -0.00138 -0.00077
I6 0.00022 -0.00005 -0.00029
I7 0.00412 -0.00633 0.00690
I8 -0.01828 0.04280 -0.01597
I9 -0.00193 -0.00274 0.00083
I10 -0.00016 0.00000 0.00018
I11 0.00158 -0.00116 -0.00159
I12 -0.00038 0.00005 -0.00003
I13 -0.00006 0.00019 0.00016
I14 -0.00007 -0.00026 0.00049
I15 -0.00011 0.00007 -0.00021
I16 0.00055 -0.00025 0.00081
I17 -0.00013 0.00025 -0.00018
I18 0.00135 -0.00660 -0.00359
I19 0.00099 -0.00018 -0.00031
I20 0.00003 -0.00014 -0.00005
I21 0.00008 0.00005 0.00023
I22 0.00144 0.00073 0.00103
I23 0.00062 -0.00092 0.00033
I24 -0.00006 -0.00014 -0.00022

I8 moved by -0.00404 -0.00535 0.01342; energy -279869.398276
Zn1 0.01786 -0.00253 0.03097
Zn2 -0.00028 -0.00115 -0.00090
Zn3 0.00051 0.00003 -0.00103
Zn4 0.00009 0.00081 -0.00050
Zn5 0.00088 -0.00010 -0.00014
Zn6 0.00017 -0.00043 0.00007
Ag1 0.00054 0.00031 -0.00001
Ag2 -0.02030 -0.00255 0.00490
Ag3 0.00026 0.00009 -0.00043
Ag4 0.00079 -0.00013 0.00038
Ag5 0.00016 0.00006 -0.00035
Cu1 -0.00023 0.00025 0.00058
Cu2 0.00005 -0.00029 -0.00015
Cu3 -0.00055 -0.00010 -0.00095
Cu4 -0.00007 0.00013 0.00008
Cu5 -0.00025 0.00052 -0.00038
Cu6 0.00018 -0.00032 -0.00029
Na1 0.00048 -0.01320 0.00151
I1 -0.00056 0.00019 -0.00043
I2 0.00166 0.00155 0.00500
I3 -0.00027 -0.00048 0.00043
I4 -0.00014 0.00023 0.00001
I5 0.00031 -0.00061 -0.00068
I6 0.00016 0.00013 -0.00012
I7 0.00457 -0.00606 0.00623
I8 0.00198 0.02577 -0.05676
I9 -0.00337 -0.00405 0.00123
I10 -0.00021 0.00006 0.00017
I11 -0.00255 0.00122 0.00208
I12 -0.00049 0.00009 -0.00012
I13 -0.00013 0.00008 0.00019
I14 -0.00038 -0.00057 0.00065
I15 -0.00001 0.00034 0.00039
I16 0.00028 -0.00018 0.00093
I17 -0.00027 0.00023 0.00004
I18 0.00005 -0.00018 -0.00031
I19 -0.00240 0.00065 0.00345
I20 0.00003 -0.00021 0.00005
I21 0.00024 0.00076 0.00215
I22 0.00076 0.00060 0.00112
I23 0.00049 -0.00077 0.00065
I24 -0.00006 -0.00022 0.00028

I8 moved by 0.00404 0.00535 -0.01342; energy -279869.398267
Zn1 -0.01952 0.00215 -0.03155
Zn2 0.00040 0.00025 0.00042
Zn3 -0.00044 -0.00024 0.00087
Zn4 0.00002 -0.00081 0.00022
Zn5 -0.00075 0.00011 0.00003
Zn6 0.00050 0.00045 -0.00039
Ag1 0.00013 0.00005 -0.00074
Ag2 0.01933 0.00246 -0.00513
Ag3 -0.00060 -0.00016 0.00050
Ag4 0.00093 0.00046 -0.00012
Ag5 0.00004 -0.00001 0.00074
Cu1 0.00004 -0.00068 -0.00024
Cu2 -0.00033 0.00014 0.00041
Cu3 0.00076 0.00021 0.00066
Cu4 0.00032 -0.00020 -0.00017
Cu5 0.00060 -0.00008 0.00077
Cu6 -0.00013 0.00042 0.00064
Na1 -0.00160 0.01297 -0.00200
I1 0.00048 0.00020 0.00006
I2 -0.00171 -0.00151 -0.00544
I3 0.00013 0.00025 -0.00012
I4 -0.00012 0.00018 0.00026
I5 -0.00023 0.00035 0.00007
I6 0.00015 -0.00012 -0.00025
I7 -0.00425 0.00638 -0.00588
I8 -0.00211 -0.02607 0.05786
I9 0.00308 0.00386 -0.00119
I10 -0.00020 0.00002 -0.00006
I11 0.00258 -0.00185 -0.00182
I12 -0.00052 0.00002 0.00001
I13 0.00020 0.00012 -0.00013
I14 0.00162 0.00059 -0.00064
I15 -0.00032 0.00000 -0.00072
I16 0.00000 0.00036 -0.00065
I17 -0.00010 0.00034 -0.00021
I18 -0.00017 -0.00025 0.00027
I19 0.00259 -0.00087 -0.00229
I20 -0.00005 -0.00005 -0.00019
I21 -0.00016 -0.00063 -0.00179
I22 -0.00061 0.00013 -0.00100
I23 0.00019 0.00092 -0.00061
I24 -0.00016 0.00015 -0.00046

I9 moved by 0.01500 0.00000 0.00000; energy -279869.398134
Zn1 -0.00116 0.00012 -0.00092
Zn2 0.00014 -0.00074 0.00027
Zn3 -0.00029 -0.00030 -0.00002
Zn4 0.00016 0.00105 0.00111
Zn5 0.04931 0.01135 -0.01174
Zn6 -0.00036 -0.00003 -0.00066
Ag1 0.00081 -0.00001 -0.00086
Ag2 -0.00236 -0.00246 0.00042
Ag3 -0.00029 0.00002 0.00001
Ag4 0.00079 0.00097 -0.00014
Ag5 0.00041 0.00003 0.00077
Cu1 -0.00158 -0.00024 0.00033
Cu2 0.00013 -0.00019 0.00039
Cu3 -0.00074 -0.00021 -0.00016
Cu4 0.00229 -0.00107 -0.00428
Cu5 0.00004 0.00038 0.00031
Cu6 -0.00026 -0.00003 0.00015
Na1 -0.00055 -0.00054 -0.00020
I1 0.00019 0.00016 -0.00010
I2 0.00023 0.00017 -0.00024
I3 0.00287 0.00400 -0.00162
I4 0.00849 0.00114 0.00199
I5 0.00036 -0.00006 -0.00030
I6 0.00083 -0.00114 0.00133
I7 0.00216 0.00010 0.00127
I8 0.00405 0.00286 -0.00105
I9 -0.07978 -0.00895 0.02277
I10 0.00498 -0.00039 -0.00387
I11 0.00023 -0.00079 -0.00039
I12 -0.00030 -0.00312 -0.00088
I13 0.00060 0.00004 -0.00029
I14 0.00074 0.00009 -0.00002
I15 0.00021 -0.00024 0.00008
I16 0.00019 0.00010 0.00003
I17 0.00046 0.00016 -0.00040
I18 0.00612 -0.00167 -0.00475
I19 0.00019 -0.00017 0.00052
I20 0.00020 -0.00001 0.00047
I21 0.00010 0.00009 0.00001
I22 0.00037 -0.00029 0.00113
I23 0.00028 -0.00009 -0.00020
I24 -0.00025 -0.00008 -0.00028

I9 moved by -0.01500 0.00000 0.00000; energy -279869.398156
Zn1 0.00061 -0.00043 0.00134
Zn2 -0.00001 -0.00017 -0.00076
Zn3 0.00036 0.00009 -0.00013
Zn4 -0.00005 -0.00108 -0.00140
Zn5 -0.04587 -0.01036 0.01052
Zn6 0.00104 0.00006 0.00033
Ag1 -0.00013 0.00038 0.00010
Ag2 0.00062 0.00246 -0.00071
Ag3 -0.00006 -0.00009 0.00007
Ag4 0.00093 -0.00063 0.00039
Ag5 -0.00021 0.00002 -0.00037
Cu1 0.00138 -0.00019 0.00003
Cu2 -0.00042 0.00005 -0.00013
Cu3 0.00094 0.00031 -0.00013
Cu4 -0.00201 0.00116 0.00444
Cu5 0.00030 0.00007 0.00008
Cu6 0.00031 0.00013 0.00021
Na1 -0.00063 0.00063 -0.00026
I1 -0.00034 0.00022 -0.00027
I2 -0.00026 -0.00008 -0.00013
I3 -0.00298 -0.00419 0.00190
I4 -0.00853 -0.00071 -0.00166
I5 -0.00028 -0.00021 -0.00031
I6 -0.00051 0.00116 -0.00172
I7 -0.00185 0.00008 -0.00087
I8 -0.00457 -0.00339 0.00107
I9 0.07601 0.00739 -0.02177
I10 -0.00528 0.00045 0.00389
I11 -0.00023 0.00021 0.00067
I12 -0.00068 0.00321 0.00077
I13 -0.00052 0.00016 0.00035
I14 0.00052 -0.00005 0.00001
I15 -0.00055 0.00057 -0.00046
I16 0.00008 0.00009 0.00025
I17 -0.00084 0.00040 0.00024
I18 -0.00636 0.00128 0.00482
I19 0.00009 -0.00008 0.00056
I20 -0.00021 -0.00025 -0.00060
I21 -0.00003 0.00002 0.00028
I22 -0.00020 0.00104 -0.00098
I23 0.00041 0.00026 0.00023
I24 0.00004 0.00001 0.00010

I9 moved by -0.00428 0.01438 -0.00001; energy -279869.398212
Zn1 -0.00040 -0.00032 -0.00018
Zn2 -0.00016 0.00030 0.00021
Zn3 -0.00001 -0.00006 -0.00038
Zn4 0.00000 -0.00042 -0.00036
Zn5 -0.00329 0.00156 0.00167
Zn6 0.00082 -0.00117 0.00142
Ag1 -0.00012 -0.00040 -0.00075
Ag2 -0.00211 0.02972 -0.00630
Ag3 -0.00042 -0.00023 -0.00022
Ag4 0.00123 0.00013 0.00005
Ag5 0.00001 0.00009 -0.00013
Cu1 0.00012 -0.00021 0.00015
Cu2 0.00004 -0.00023 0.00068
Cu3 0.00058 0.00030 -0.00022
Cu4 -0.00439 0.00690 0.01350
Cu5 0.00033 -0.00010 0.00011
Cu6 0.00030 0.00019 0.00049
Na1 -0.00052 -0.00018 -0.00024
I1 0.00004 0.00025 -0.00008
I2 0.00016 0.00039 0.00007
I3 0.00300 0.00448 -0.00217
I4 -0.00119 -0.00043 -0.00020
I5 -0.00009 -0.00013 -0.00041
I6 -0.00189 0.00278 -0.00315
I7 -0.00010 0.00012 0.00011
I8 0.00256 0.00265 -0.00119
I9 0.01455 -0.06722 -0.01024
I10 -0.00319 0.00034 0.00268
I11 -0.00045 0.00460 0.00060
I12 -0.00300 0.01084 0.00189
I13 -0.00025 0.00026 0.00014
I14 0.00065 0.00016 0.00025
I15 -0.00006 0.00056 0.00246
I16 0.00008 0.00005 0.00008
I17 -0.00046 0.00048 -0.00006
I18 -0.00151 0.00048 0.00201
I19 0.00015 -0.00022 0.00053
I20 0.00050 0.00009 0.00109
I21 0.00004 -0.00006 0.00009
I22 -0.00179 0.00346 -0.00393
I23 0.00036 0.00020 0.00006
I24 -0.00014 -0.00002 -0.00014

I9 moved by 0.00428 -0.01438 0.00001; energy -279869.398206
Zn1 -0.00017 0.00001 0.00058
Zn2 0.00030 -0.00121 -0.00070
Zn3 0.00008 -0.00015 0.00023
Zn4 0.00011 0.00040 0.00009
Zn5 0.00314 -0.00164 -0.00169
Zn6 -0.00013 0.00121 -0.00175
Ag1 0.00078 0.00076 -0.00001
Ag2 0.00025 -0.03213 0.00665
Ag3 0.00008 0.00017 0.00029
Ag4 0.00049 0.00020 0.00020
Ag5 0.00019 -0.00006 0.00053
Cu1 -0.00032 -0.00021 0.00019
Cu2 -0.00034 0.00010 -0.00041
Cu3 -0.00039 -0.00019 -0.00007
Cu4 0.00439 -0.00674 -0.01273
Cu5 0.00002 0.00055 0.00028
Cu6 -0.00025 -0.00009 -0.00012
Na1 -0.00066 0.00026 -0.00022
I1 -0.00018 0.00013 -0.00029
I2 -0.00019 -0.00030 -0.00043
I3 -0.00311 -0.00469 0.00245
I4 0.00092 0.00084 0.00047
I5 0.00017 -0.00014 -0.00020
I6 0.00215 -0.00272 0.00267
I7 0.00051 0.00007 0.00034
I8 -0.00308 -0.00318 0.00122
I9 -0.01419 0.06900 0.00877
I10 0.00281 -0.00025 -0.00260
I11 0.00049 -0.00534 -0.00037
I12 0.00193 -0.01047 -0.00193
I13 0.00033 -0.00007 -0.00007
I14 0.00061 -0.00012 -0.00026
I15 -0.00027 -0.00023 -0.00280
I16 0.00019 0.00014 0.00020
I17 0.00009 0.00009 -0.00011
I18 0.00136 -0.00089 -0.00203
I19 0.00013 -0.00003 0.00054
I20 -0.00052 -0.00034 -0.00124
I21 0.00002 0.00017 0.00020
I22 0.00202 -0.00280 0.00420
I23 0.00033 -0.00004 -0.00003
I24 -0.00008 -0.00005 -0.00004

I9 moved by -0.00404 -0.00535 0.01342; energy -279869.398231
Zn1 0.00042 -0.00031 0.00084
Zn2 0.00025 -0.00011 -0.00140
Zn3 -0.00016 0.00028 -0.00033
Zn4 -0.00010 -0.00079 -0.00108
Zn5 -0.02430 -0.00577 0.00691
Zn6 0.00041 0.00002 -0.00017
Ag1 0.00012 0.00061 0.00020
Ag2 0.00039 -0.01890 0.00217
Ag3 -0.00020 -0.00018 -0.00006
Ag4 0.00044 -0.00008 0.00037
Ag5 -0.00016 0.00009 -0.00054
Cu1 0.00023 -0.00030 0.00030
Cu2 -0.00044 0.00018 -0.00054
Cu3 0.00103 0.00041 -0.00026
Cu4 -0.00644 0.00791 0.01491
Cu5 0.00072 -0.00027 -0.00031
Cu6 -0.00004 0.00002 -0.00013
Na1 -0.00061 0.00046 -0.00026
I1 -0.00032 0.00008 -0.00024
I2 -0.00021 0.00001 0.00037
I3 -0.00407 -0.00598 0.00221
I4 -0.00069 0.00019 0.00018
I5 0.00003 -0.00008 -0.00027
I6 0.00199 -0.00227 0.00240
I7 -0.00038 0.00009 -0.00012
I8 -0.00446 -0.00373 0.00114
I9 0.04332 0.02515 -0.05141
I10 -0.00549 0.00089 0.00371
I11 -0.00034 -0.00067 0.00093
I12 -0.00071 0.00123 0.00041
I13 -0.00038 0.00004 0.00047
I14 0.00053 -0.00006 0.00018
I15 0.00119 0.00205 0.00718
I16 0.00013 0.00007 0.00040
I17 -0.00065 0.00018 0.00037
I18 -0.00473 0.00141 0.00405
I19 0.00015 -0.00016 0.00062
I20 0.00098 0.00027 0.00239
I21 -0.00011 -0.00001 0.00039
I22 0.00219 -0.00220 0.00380
I23 0.00046 0.00017 0.00016
I24 0.00000 0.00007 0.00008

I9 moved by 0.00404 0.00535 -0.01342; energy -279869.398230
Zn1 -0.00098 -0.00001 -0.00041
Zn2 -0.00011 -0.00080 0.00091
Zn3 0.00024 -0.00050 0.00019
Zn4 0.00021 0.00077 0.00080
Zn5 0.02548 0.00592 -0.00701
Zn6 0.00026 0.00000 -0.00016
Ag1 0.00056 -0.00025 -0.00097
Ag2 -0.00207 0.01801 -0.00246
Ag3 -0.00015 0.00012 0.00013
Ag4 0.00128 0.00040 -0.00012
Ag5 0.00037 -0.00005 0.00094
Cu1 -0.00042 -0.00013 0.00004
Cu2 0.00015 -0.00032 0.00081
Cu3 -0.00085 -0.00031 -0.00003
Cu4 0.00626 -0.00721 -0.01411
Cu5 -0.00037 0.00071 0.00070
Cu6 0.00009 0.00009 0.00049
Na1 -0.00057 -0.00037 -0.00020
I1 0.00017 0.00031 -0.00013
I2 0.00019 0.00009 -0.00073
I3 0.00400 0.00588 -0.00194
I4 0.00040 0.00021 0.00007
I5 0.00005 -0.00018 -0.00034
I6 -0.00173 0.00235 -0.00284
I7 0.00079 0.00011 0.00057
I8 0.00387 0.00317 -0.00112
I9 -0.04429 -0.02561 0.05056
I10 0.00519 -0.00085 -0.00367
I11 0.00034 0.00011 -0.00063
I12 -0.00028 -0.00118 -0.00051
I13 0.00045 0.00016 -0.00041
I14 0.00073 0.00010 -0.00019
I15 -0.00147 -0.00167 -0.00738
I16 0.00014 0.00012 -0.00012
I17 0.00028 0.00039 -0.00054
I18 0.00447 -0.00180 -0.00401
I19 0.00013 -0.00008 0.00046
I20 -0.00103 -0.00055 -0.00260
I21 0.00017 0.00012 -0.00009
I22 -0.00196 0.00288 -0.00356
I23 0.00023 0.00000 -0.00013
I24 -0.00021 -0.00014 -0.00026

I10 moved by 0.01500 0.00000 0.00000; energy -279869.398148
Zn1 -0.00036 0.00092 -0.00006
Zn2 0.00084 -0.00062 0.00023
Zn3 -0.00122 -0.00041 -0.00149
Zn4 -0.00019 0.00022 0.00014
Zn5 0.00775 -0.01046 -0.01190
Zn6 0.00025 -0.00045 -0.00017
Ag1 0.00039 0.00070 -0.00021
Ag2 -0.00102 -0.00059 0.00021
Ag3 -0.00028 -0.00044 -0.00009
Ag4 0.00097 0.00030 0.00000
Ag5 0.01216 -0.00396 0.01611
Cu1 -0.00035 -0.00062 -0.00030
Cu2 -0.00033 0.00025 0.00011
Cu3 0.02440 0.01045 -0.00986
Cu4 -0.00006 0.00056 0.00086
Cu5 0.00005 0.00045 0.00029
Cu6 -0.00061 0.00013 0.00023
Na1 -0.00069 0.00000 -0.00022
I1 0.00070 -0.00278 0.00193
I2 0.00002 -0.00009 -0.00023
I3 -0.00015 -0.00197 -0.00085
I4 0.00043 0.00051 0.00239
I5 0.00020 0.00003 -0.00034
I6 0.00017 0.00014 -0.00014
I7 0.01113 0.00034 0.00496
I8 -0.00016 -0.00026 0.00001
I9 0.00491 -0.00172 -0.00498
I10 -0.07761 0.00539 0.00525
I11 0.00069 0.00143 -0.00041
I12 -0.00052 -0.00008 -0.00012
I13 0.00627 -0.00029 -0.00402
I14 0.00116 -0.00024 -0.00031
I15 -0.00013 0.00018 -0.00027
I16 0.00364 0.00426 -0.00211
I17 0.00030 0.00067 -0.00022
I18 0.00037 -0.00046 -0.00046
I19 0.00017 -0.00014 0.00063
I20 0.00548 0.00050 0.00213
I21 0.00064 -0.00200 0.00207
I22 -0.00001 0.00037 -0.00003
I23 0.00062 0.00025 0.00136
I24 0.00001 -0.00048 -0.00015

I10 moved by -0.01500 0.00000 0.00000; energy -279869.398165
Zn1 -0.00020 -0.00124 0.00049
Zn2 -0.00071 -0.00028 -0.00074
Zn3 0.00130 0.00020 0.00135
Zn4 0.00031 -0.00024 -0.00041
Zn5 -0.00748 0.01061 0.01193
Zn6 0.00042 0.00049 -0.00016
Ag1 0.00028 -0.00033 -0.00055
Ag2 -0.00071 0.00047 -0.00047
Ag3 -0.00006 0.00038 0.00017
Ag4 0.00075 0.00002 0.00025
Ag5 -0.01233 0.00417 -0.01656
Cu1 0.00016 0.00020 0.00065
Cu2 0.00003 -0.00039 0.00015
Cu3 -0.02191 -0.00937 0.00858
Cu4 0.00032 -0.00064 -0.00097
Cu5 0.00029 -0.00002 0.00010
Cu6 0.00067 -0.00002 0.00012
Na1 -0.00049 0.00009 -0.00024
I1 -0.00085 0.00313 -0.00228
I2 -0.00005 0.00018 -0.00014
I3 0.00002 0.00172 0.00114
I4 -0.00069 -0.00011 -0.00214
I5 -0.00013 -0.00030 -0.00027
I6 0.00015 -0.00014 -0.00023
I7 -0.01043 -0.00013 -0.00437
I8 -0.00035 -0.00023 -0.00002
I9 -0.00536 0.00149 0.00514
I10 0.07503 -0.00663 -0.00351
I11 -0.00069 -0.00207 0.00070
I12 -0.00049 0.00019 0.00001
I13 -0.00612 0.00045 0.00398
I14 0.00010 0.00028 0.00030
I15 -0.00020 0.00016 -0.00005
I16 -0.00332 -0.00399 0.00237
I17 -0.00067 -0.00011 0.00004
I18 -0.00052 0.00006 0.00044
I19 0.00012 -0.00011 0.00045
I20 -0.00565 -0.00078 -0.00232
I21 -0.00058 0.00212 -0.00179
I22 0.00019 0.00036 0.00020
I23 0.00006 -0.00006 -0.00131
I24 -0.00023 0.00041 -0.00003

I10 moved by -0.00428 0.01438 -0.00001; energy -279869.398288
Zn1 -0.00041 -0.00089 0.00034
Zn2 -0.00018 -0.00046 -0.00009
Zn3 0.00110 0.00044 -0.00026
Zn4 0.00004 -0.00101 0.00010
Zn5 -0.01329 0.02705 0.02904
Zn6 0.00050 -0.00030 -0.00020
Ag1 0.00061 -0.00072 -0.00131
Ag2 -0.00085 0.00013 -0.00014
Ag3 -0.00029 -0.00029 0.00004
Ag4 0.00082 0.00026 0.00009
Ag5 -0.00823 0.00046 -0.01001
Cu1 -0.00025 -0.00004 0.00038
Cu2 0.00032 -0.00057 0.00053
Cu3 0.00465 0.00178 -0.00099
Cu4 0.00023 -0.00029 -0.00031
Cu5 0.00026 -0.00036 0.00028
Cu6 -0.00019 0.00008 0.00029
Na1 -0.00077 0.00012 -0.00049
I1 -0.00214 0.00542 -0.00387
I2 0.00013 0.00025 -0.00025
I3 -0.00211 0.00912 0.00342
I4 0.00000 0.00063 0.00208
I5 0.00007 -0.00003 -0.00032
I6 0.00010 0.00010 -0.00021
I7 -0.00157 -0.00035 -0.00092
I8 -0.00034 -0.00022 0.00001
I9 -0.00203 0.00050 0.00235
I10 0.02770 -0.05340 -0.02132
I11 0.00051 0.00102 -0.00030
I12 -0.00063 0.00012 0.00001
I13 -0.00358 0.00074 0.00306
I14 0.00011 0.00035 0.00043
I15 -0.00018 0.00030 -0.00019
I16 0.00204 0.00340 -0.00138
I17 -0.00002 0.00055 -0.00006
I18 -0.00033 0.00006 0.00013
I19 0.00014 -0.00035 0.00068
I20 -0.00099 -0.00036 -0.00048
I21 -0.00078 0.00333 -0.00222
I22 0.00010 0.00035 0.00012
I23 0.00022 0.00151 0.00200
I24 -0.00049 0.00158 -0.00003

I10 moved by 0.00428 -0.01438 0.00001; energy -279869.398289
Zn1 -0.00016 0.00057 0.00008
Zn2 0.00032 -0.00044 -0.00041
Zn3 -0.00104 -0.00065 0.00011
Zn4 0.00008 0.00100 -0.00036
Zn5 0.01283 -0.02622 -0.02751
Zn6 0.00018 0.00034 -0.00013
Ag1 0.00007 0.00109 0.00054
Ag2 -0.00088 -0.00026 -0.00012
Ag3 -0.00005 0.00022 0.00004
Ag4 0.00090 0.00006 0.00015
Ag5 0.00837 -0.00057 0.01028
Cu1 0.00006 -0.00038 -0.00003
Cu2 -0.00061 0.00043 -0.00027
Cu3 -0.00454 -0.00177 0.00077
Cu4 0.00002 0.00022 0.00022
Cu5 0.00009 0.00080 0.00011
Cu6 0.00024 0.00002 0.00007
Na1 -0.00041 -0.00003 0.00003
I1 0.00206 -0.00517 0.00364
I2 -0.00016 -0.00015 -0.00011
I3 0.00192 -0.00912 -0.00305
I4 -0.00027 -0.00023 -0.00184
I5 0.00001 -0.00024 -0.00029
I6 0.00022 -0.00009 -0.00016
I7 0.00194 0.00055 0.00137
I8 -0.00016 -0.00027 -0.00001
I9 0.00169 -0.00076 -0.00229
I10 -0.02735 0.05284 0.01973
I11 -0.00053 -0.00165 0.00059
I12 -0.00038 -0.00002 -0.00012
I13 0.00366 -0.00054 -0.00301
I14 0.00115 -0.00032 -0.00043
I15 -0.00015 0.00005 -0.00014
I16 -0.00175 -0.00321 0.00166
I17 -0.00035 0.00001 -0.00011
I18 0.00019 -0.00047 -0.00016
I19 0.00015 0.00011 0.00040
I20 0.00098 0.00009 0.00035
I21 0.00083 -0.00318 0.00248
I22 0.00008 0.00039 0.00005
I23 0.00046 -0.00132 -0.00195
I24 0.00028 -0.00173 -0.00017

I10 moved by -0.00404 -0.00535 0.01342; energy -279869.398244
Zn1 -0.00031 -0.00010 0.00041
Zn2 0.00041 0.00009 -0.00117
Zn3 0.00118 0.00041 -0.00017
Zn4 0.00007 -0.00096 -0.00041
Zn5 -0.00872 0.01601 0.01862
Zn6 0.00024 0.00038 -0.00007
Ag1 0.00040 0.00048 -0.00052
Ag2 -0.00072 0.00061 -0.00050
Ag3 -0.00007 -0.00002 0.00012
Ag4 0.00087 0.00091 -0.00035
Ag5 0.01281 -0.00261 0.01276
Cu1 -0.00063 -0.00043 0.00021
Cu2 -0.00027 -0.00009 0.00060
Cu3 -0.01583 -0.00625 0.00652
Cu4 0.00029 -0.00059 -0.00103
Cu5 0.00036 -0.00009 0.00015
Cu6 0.00076 0.00005 0.00004
Na1 -0.00085 0.00013 -0.00053
I1 0.00220 -0.00420 0.00291
I2 -0.00001 0.00008 -0.00025
I3 -0.00013 -0.00022 0.00027
I4 0.00177 0.00257 0.00636
I5 0.00009 -0.00019 -0.00019
I6 0.00018 -0.00015 -0.00031
I7 -0.00109 -0.00005 -0.00021
I8 -0.00026 -0.00037 0.00005
I9 -0.00492 0.00169 0.00432
I10 0.02189 -0.00105 -0.06609
I11 -0.00072 -0.00210 0.00078
I12 -0.00055 0.00014 0.00002
I13 -0.00565 0.00117 0.00398
I14 0.00014 0.00011 0.00076
I15 -0.00023 0.00006 0.00005
I16 -0.00376 -0.00498 0.00236
I17 -0.00057 0.00011 0.00040
I18 -0.00037 0.00018 0.00076
I19 -0.00001 -0.00025 0.00056
I20 0.00010 -0.00032 0.00066
I21 0.00127 -0.00375 0.00287
I22 0.00002 0.00036 0.00037
I23 0.00074 0.00270 0.00493
I24 -0.00016 0.00050 -0.00003

I10 moved by 0.00404 0.00535 -0.01342; energy -279869.398237
Zn1 -0.00025 -0.00024 0.00002
Zn2 -0.00027 -0.00099 0.00067
Zn3 -0.00112 -0.00063 0.00000
Zn4 0.00004 0.00095 0.00013
Zn5 0.00859 -0.01527 -0.01831
Zn6 0.00043 -0.00034 -0.00025
Ag1 0.00027 -0.00011 -0.00023
Ag2 -0.00101 -0.00073 0.00025
Ag3 -0.00027 -0.00006 -0.00005
Ag4 0.00085 -0.00058 0.00060
Ag5 -0.01325 0.00268 -0.01283
Cu1 0.00043 0.00001 0.00014
Cu2 -0.00002 -0.00004 -0.00034
Cu3 0.01725 0.00669 -0.00702
Cu4 -0.00003 0.00052 0.00092
Cu5 -0.00001 0.00053 0.00024
Cu6 -0.00071 0.00006 0.00032
Na1 -0.00032 -0.00005 0.00007
I1 -0.00227 0.00446 -0.00322
I2 -0.00002 0.00002 -0.00011
I3 -0.00001 -0.00006 0.00003
I4 -0.00197 -0.00212 -0.00599
I5 -0.00002 -0.00009 -0.00042
I6 0.00013 0.00016 -0.00007
I7 0.00145 0.00025 0.00062
I8 -0.00025 -0.00012 -0.00006
I9 0.00449 -0.00192 -0.00419
I10 -0.02276 0.00006 0.06651
I11 0.00070 0.00144 -0.00048
I12 -0.00046 -0.00003 -0.00012
I13 0.00583 -0.00102 -0.00401
I14 0.00112 -0.00008 -0.00077
I15 -0.00010 0.00028 -0.00037
I16 0.00410 0.00528 -0.00210
I17 0.00020 0.00046 -0.00057
I18 0.00023 -0.00059 -0.00078
I19 0.00029 0.00000 0.00052
I20 -0.00007 0.00007 -0.00080
I21 -0.00124 0.00394 -0.00262
I22 0.00016 0.00037 -0.00020
I23 -0.00006 -0.00259 -0.00499
I24 -0.00006 -0.00056 -0.00014

I11 moved by 0.01500 0.00000 0.00000; energy -279869.398403
Zn1 -0.00146 -0.00010 0.00085
Zn2 0.00018 -0.00052 -0.00056
Zn3 -0.00011 -0.00026 -0.00023
Zn4 0.00013 0.00006 -0.00021
Zn5 -0.00044 0.00000 0.00000
Zn6 0.00222 0.00705 -0.00216
Ag1 -0.00021 0.00020 -0.00030
Ag2 0.00337 -0.00902 -0.01149
Ag3 0.01424 -0.00245 0.01665
Ag4 0.00062 -0.00010 0.00010
Ag5 0.00008 0.00002 0.00016
Cu1 0.00003 -0.00080 0.00046
Cu2 -0.00051 -0.00008 0.00017
Cu3 0.00009 0.00005 -0.00021
Cu4 0.00019 0.00064 -0.00009
Cu5 -0.00022 0.00019 -0.00032
Cu6 0.00014 0.00003 0.00042
Na1 -0.00063 0.00003 0.00000
I1 0.00650 0.00152 0.00081
I2 0.00475 0.00026 0.00083
I3 0.00001 -0.00007 0.00014
I4 0.00022 0.00049 0.00007
I5 0.00248 0.00373 -0.00174
I6 0.00016 -0.00220 -0.00145
I7 0.00033 0.00025 0.00017
I8 0.00389 -0.00066 -0.00176
I9 0.00007 -0.00055 -0.00045
I10 0.00049 0.00080 -0.00024
I11 -0.04353 0.00578 -0.00506
I12 0.00042 -0.00287 0.00273
I13 0.00005 0.00011 0.00008
I14 0.00068 0.00006 -0.00008
I15 0.00004 -0.00016 -0.00009
I16 0.00024 0.00006 0.00019
I17 0.00006 0.00079 0.00214
I18 -0.00015 -0.00026 0.00001
I19 0.00027 -0.00032 0.00047
I20 0.00103 -0.00162 0.00163
I21 -0.00002 0.00008 0.00026
I22 0.00041 0.00026 0.00065
I23 0.00035 0.00005 0.00005
I24 0.00354 -0.00045 -0.00259

I11 moved by -0.01500 0.00000 0.00000; energy -279869.398402
Zn1 0.00088 -0.00022 -0.00040
Zn2 -0.00005 -0.00038 0.00006
Zn3 0.00018 0.00006 0.00008
Zn4 -0.00001 -0.00007 -0.00006
Zn5 0.00056 -0.00001 -0.00011
Zn6 -0.00141 -0.00672 0.00174
Ag1 0.00088 0.00017 -0.00046
Ag2 -0.00499 0.00908 0.01145
Ag3 -0.01510 0.00255 -0.01753
Ag4 0.00110 0.00042 0.00014
Ag5 0.00013 0.00002 0.00023
Cu1 -0.00022 0.00038 -0.00012
Cu2 0.00022 -0.00006 0.00009
Cu3 0.00010 0.00006 -0.00008
Cu4 0.00007 -0.00071 0.00000
Cu5 0.00056 0.00024 0.00072
Cu6 -0.00009 0.00007 -0.00006
Na1 -0.00054 0.00006 -0.00046
I1 -0.00639 -0.00109 -0.00112
I2 -0.00491 -0.00018 -0.00121
I3 -0.00015 -0.00016 0.00017
I4 -0.00048 -0.00008 0.00020
I5 -0.00243 -0.00405 0.00115
I6 0.00015 0.00223 0.00107
I7 0.00008 -0.00006 0.00028
I8 -0.00443 0.00017 0.00180
I9 -0.00039 0.00029 0.00050
I10 -0.00089 -0.00070 0.00034
I11 0.04369 -0.00706 0.00622
I12 -0.00144 0.00299 -0.00283
I13 0.00002 0.00009 -0.00002
I14 0.00058 -0.00002 0.00008
I15 -0.00037 0.00050 -0.00024
I16 0.00004 0.00013 0.00009
I17 -0.00043 -0.00022 -0.00231
I18 0.00001 -0.00014 -0.00003
I19 0.00002 0.00007 0.00061
I20 -0.00105 0.00138 -0.00178
I21 0.00009 0.00003 0.00003
I22 -0.00023 0.00047 -0.00051
I23 0.00033 0.00012 -0.00002
I24 -0.00367 0.00036 0.00231

I11 moved by -0.00428 0.01438 -0.00001; energy -279869.398072
Zn1 0.00056 -0.00070 0.00061
Zn2 0.00038 -0.00129 -0.00075
Zn3 0.00074 0.00022 0.00103
Zn4 -0.00011 0.00015 0.00012
Zn5 -0.00070 -0.00067 -0.00020
Zn6 0.00453 0.04242 -0.01112
Ag1 0.00103 0.00043 -0.00046
Ag2 -0.00938 0.01201 0.01573
Ag3 -0.00541 -0.00061 -0.00618
Ag4 0.00072 -0.00007 0.00017
Ag5 -0.00017 -0.00019 0.00057
Cu1 -0.00009 -0.00100 0.00046
Cu2 0.00059 -0.00005 -0.00025
Cu3 -0.00034 0.00003 -0.00003
Cu4 0.00038 -0.00130 -0.00054
Cu5 0.00050 0.00026 0.00049
Cu6 -0.00034 -0.00013 -0.00053
Na1 -0.00072 0.00072 0.00005
I1 -0.00127 -0.00022 -0.00035
I2 -0.00136 -0.00003 -0.00086
I3 -0.00006 0.00009 0.00017
I4 0.00045 0.00078 0.00001
I5 0.00249 0.00416 -0.00212
I6 -0.00154 0.00892 0.00362
I7 0.00017 0.00038 0.00011
I8 -0.00311 0.00023 0.00181
I9 -0.00072 0.00489 0.00154
I10 0.00130 0.00169 -0.00053
I11 0.01908 -0.08497 0.00142
I12 -0.00310 0.00654 -0.00517
I13 -0.00008 -0.00001 -0.00003
I14 0.00053 -0.00015 -0.00024
I15 -0.00046 0.00081 -0.00045
I16 0.00038 0.00032 0.00046
I17 -0.00053 0.00040 0.00038
I18 0.00009 -0.00008 -0.00008
I19 -0.00004 0.00037 0.00045
I20 -0.00228 0.00409 -0.00338
I21 -0.00010 0.00012 0.00018
I22 -0.00020 0.00167 0.00264
I23 0.00036 -0.00007 -0.00008
I24 -0.00220 -0.00014 0.00134

I11 moved by 0.00428 -0.01438 0.00001; energy -279869.398069
Zn1 -0.00112 0.00039 -0.00019
Zn2 -0.00025 0.00039 0.00026
Zn3 -0.00067 -0.00042 -0.00116
Zn4 0.00023 -0.00016 -0.00039
Zn5 0.00081 0.00067 0.00009
Zn6 -0.00428 -0.04559 0.01179
Ag1 -0.00035 -0.00007 -0.00030
Ag2 0.00720 -0.01158 -0.01495
Ag3 0.00498 0.00043 0.00611
Ag4 0.00100 0.00040 0.00008
Ag5 0.00037 0.00023 -0.00017
Cu1 -0.00011 0.00058 -0.00012
Cu2 -0.00089 -0.00010 0.00051
Cu3 0.00052 0.00008 -0.00026
Cu4 -0.00012 0.00124 0.00044
Cu5 -0.00016 0.00018 -0.00010
Cu6 0.00039 0.00023 0.00089
Na1 -0.00046 -0.00063 -0.00051
I1 0.00110 0.00060 -0.00003
I2 0.00134 0.00011 0.00050
I3 -0.00008 -0.00033 0.00013
I4 -0.00071 -0.00037 0.00026
I5 -0.00245 -0.00447 0.00154
I6 0.00190 -0.00915 -0.00412
I7 0.00024 -0.00018 0.00034
I8 0.00259 -0.00074 -0.00178
I9 0.00037 -0.00501 -0.00146
I10 -0.00166 -0.00156 0.00062
I11 -0.01811 0.08721 -0.00305
I12 0.00212 -0.00652 0.00519
I13 0.00015 0.00021 0.00010
I14 0.00073 0.00019 0.00023
I15 0.00013 -0.00047 0.00013
I16 -0.00010 -0.00013 -0.00018
I17 0.00016 0.00018 -0.00051
I18 -0.00023 -0.00032 0.00005
I19 0.00032 -0.00061 0.00062
I20 0.00222 -0.00428 0.00318
I21 0.00016 -0.00001 0.00012
I22 0.00037 -0.00095 -0.00249
I23 0.00033 0.00024 0.00011
I24 0.00199 0.00008 -0.00153

I11 moved by -0.00404 -0.00535 0.01342; energy -279869.398248
Zn1 -0.00034 0.00015 0.00088
Zn2 0.00067 -0.00090 -0.00064
Zn3 -0.00074 -0.00045 -0.00122
Zn4 0.00109 0.00029 -0.00092
Zn5 0.00043 0.00027 0.00001
Zn6 -0.00337 -0.03130 0.01024
Ag1 -0.00028 0.00010 -0.00030
Ag2 -0.00964 0.01368 0.01509
Ag3 0.01080 -0.00161 0.00896
Ag4 0.00056 0.00011 0.00003
Ag5 0.00050 0.00022 -0.00009
Cu1 -0.00014 0.00055 -0.00020
Cu2 0.00008 -0.00023 0.00022
Cu3 0.00038 0.00010 -0.00019
Cu4 0.00011 0.00120 0.00007
Cu5 0.00046 0.00042 -0.00005
Cu6 -0.00023 -0.00040 0.00026
Na1 -0.00035 -0.00004 -0.00065
I1 0.00029 0.00031 -0.00047
I2 0.00073 -0.00030 0.00036
I3 -0.00012 -0.00027 0.00011
I4 -0.00046 -0.00025 0.00038
I5 -0.00291 -0.00509 0.00108
I6 0.00000 0.00051 0.00007
I7 0.00016 -0.00007 0.00024
I8 -0.00349 0.00053 0.00146
I9 -0.00052 -0.00152 0.00041
I10 -0.00149 -0.00138 0.00062
I11 0.00476 0.03020 -0.05858
I12 0.00249 -0.00616 0.00473
I13 0.00010 0.00018 0.00006
I14 0.00072 0.00018 0.00032
I15 -0.00023 -0.00021 0.00033
I16 0.00026 0.00011 0.00066
I17 -0.00019 0.00252 0.00517
I18 -0.00031 -0.00031 0.00022
I19 0.00034 -0.00048 0.00094
I20 0.00227 -0.00316 0.00286
I21 -0.00010 0.00001 0.00016
I22 0.00089 0.00190 0.00468
I23 0.00031 0.00004 0.00013
I24 -0.00349 0.00055 0.00255

I11 moved by 0.00404 0.00535 -0.01342; energy -279869.398244
Zn1 -0.00022 -0.00047 -0.00046
Zn2 -0.00052 0.00000 0.00015
Zn3 0.00082 0.00024 0.00108
Zn4 -0.00098 -0.00031 0.00065
Zn5 -0.00029 -0.00027 -0.00012
Zn6 0.00407 0.03002 -0.01054
Ag1 0.00095 0.00026 -0.00046
Ag2 0.00765 -0.01318 -0.01496
Ag3 -0.01169 0.00156 -0.00920
Ag4 0.00116 0.00022 0.00021
Ag5 -0.00030 -0.00018 0.00049
Cu1 -0.00006 -0.00097 0.00055
Cu2 -0.00037 0.00009 0.00004
Cu3 -0.00019 0.00001 -0.00010
Cu4 0.00015 -0.00125 -0.00016
Cu5 -0.00012 0.00001 0.00043
Cu6 0.00027 0.00051 0.00009
Na1 -0.00082 0.00012 0.00019
I1 -0.00046 0.00006 0.00009
I2 -0.00073 0.00039 -0.00072
I3 -0.00002 0.00003 0.00020
I4 0.00020 0.00065 -0.00012
I5 0.00293 0.00474 -0.00169
I6 0.00030 -0.00046 -0.00041
I7 0.00025 0.00026 0.00021
I8 0.00294 -0.00102 -0.00144
I9 0.00019 0.00122 -0.00036
I10 0.00113 0.00152 -0.00053
I11 -0.00406 -0.03002 0.05876
I12 -0.00342 0.00615 -0.00473
I13 -0.00003 0.00002 0.00001
I14 0.00054 -0.00014 -0.00033
I15 -0.00010 0.00055 -0.00066
I16 0.00002 0.00008 -0.00037
I17 -0.00018 -0.00201 -0.00543
I18 0.00017 -0.00009 -0.00024
I19 -0.00006 0.00024 0.00013
I20 -0.00233 0.00297 -0.00304
I21 0.00016 0.00010 0.00013
I22 -0.00068 -0.00115 -0.00444
I23 0.00037 0.00013 -0.00010
I24 0.00339 -0.00064 -0.00280

I12 moved by 0.01500 0.00000 0.00000; energy -279869.398175
Zn1 -0.00127 -0.00017 0.00037
Zn2 0.00019 0.00045 -0.00034
Zn3 0.00019 -0.00096 -0.00086
Zn4 -0.00001 0.00043 0.00036
Zn5 -0.00038 0.00068 -0.00023
Zn6 0.01511 -0.00111 0.02255
Ag1 0.02664 0.00864 -0.01081
Ag2 -0.00096 0.00051 -0.00002
Ag3 -0.00055 0.00006 -0.00026
Ag4 0.00084 -0.00004 -0.00006
Ag5 0.00006 0.00030 0.00040
Cu1 -0.00051 -0.00111 0.00008
Cu2 0.00014 -0.00006 0.00033
Cu3 0.00017 -0.00008 -0.00030
Cu4 0.00046 -0.00042 0.00089
Cu5 0.00027 0.00025 -0.00009
Cu6 -0.00017 0.00000 -0.00002
Na1 -0.00122 0.00024 0.00061
I1 0.00290 0.00248 -0.00134
I2 0.00008 0.00002 -0.00009
I3 0.00391 -0.00161 -0.00328
I4 0.00001 0.00034 0.00025
I5 0.00871 0.00124 0.00283
I6 0.00056 -0.00014 0.00112
I7 0.00047 0.00065 0.00019
I8 -0.00016 -0.00035 0.00001
I9 0.00002 -0.00263 -0.00115
I10 -0.00021 -0.00009 -0.00005
I11 0.00094 -0.00274 0.00274
I12 -0.07369 -0.00577 -0.01754
I13 0.00008 0.00046 0.00089
I14 0.00788 0.00051 0.00485
I15 0.00097 -0.00252 0.00237
I16 0.00047 -0.00019 0.00031
I17 -0.00012 0.00023 -0.00004
I18 0.00398 0.00370 -0.00199
I19 0.00019 0.00020 0.00082
I20 0.00031 -0.00020 0.00028
I21 -0.00013 -0.00002 0.00019
I22 0.00021 -0.00006 -0.00008
I23 0.00388 -0.00101 -0.00376
I24 -0.00022 -0.00008 -0.00013

I12 moved by -0.01500 0.00000 0.00000; energy -279869.398199
Zn1 0.00072 -0.00014 0.00004
Zn2 -0.00004 -0.00135 -0.00016
Zn3 -0.00012 0.00075 0.00072
Zn4 0.00012 -0.00045 -0.00063
Zn5 0.00050 -0.00069 0.00013
Zn6 -0.01463 0.00127 -0.02385
Ag1 -0.02399 -0.00758 0.00933
Ag2 -0.00076 -0.00064 -0.00024
Ag3 0.00021 -0.00013 0.00034
Ag4 0.00087 0.00038 0.00031
Ag5 0.00015 -0.00026 -0.00001
Cu1 0.00032 0.00070 0.00026
Cu2 -0.00043 -0.00008 -0.00007
Cu3 0.00003 0.00019 0.00000
Cu4 -0.00020 0.00047 -0.00103
Cu5 0.00008 0.00019 0.00048
Cu6 0.00022 0.00010 0.00037
Na1 0.00005 -0.00015 -0.00107
I1 -0.00302 -0.00207 0.00095
I2 -0.00011 0.00007 -0.00027
I3 -0.00397 0.00134 0.00348
I4 -0.00026 0.00006 0.00002
I5 -0.00885 -0.00155 -0.00352
I6 -0.00023 0.00015 -0.00147
I7 -0.00006 -0.00046 0.00026
I8 -0.00034 -0.00015 -0.00001
I9 -0.00036 0.00240 0.00121
I10 -0.00019 0.00018 0.00017
I11 -0.00093 0.00215 -0.00247
I12 0.07090 0.00495 0.01906
I13 -0.00001 -0.00025 -0.00082
I14 -0.00643 -0.00048 -0.00472
I15 -0.00130 0.00285 -0.00267
I16 -0.00019 0.00037 -0.00002
I17 -0.00025 0.00033 -0.00013
I18 -0.00411 -0.00412 0.00198
I19 0.00010 -0.00044 0.00026
I20 -0.00033 -0.00006 -0.00042
I21 0.00019 0.00013 0.00011
I22 -0.00002 0.00079 0.00025
I23 -0.00328 0.00121 0.00391
I24 0.00000 0.00002 -0.00005

I12 moved by -0.00428 0.01438 -0.00001; energy -279869.398280
Zn1 -0.00111 -0.00029 0.00021
Zn2 -0.00001 -0.00152 -0.00089
Zn3 0.00026 -0.00002 0.00018
Zn4 -0.00023 0.00023 0.00044
Zn5 0.00103 0.00008 -0.00037
Zn6 -0.00527 0.00247 -0.00958
Ag1 -0.00011 -0.00162 -0.00011
Ag2 -0.00064 -0.00156 0.00000
Ag3 0.00054 -0.00010 0.00080
Ag4 0.00083 -0.00013 -0.00018
Ag5 0.00007 -0.00012 0.00024
Cu1 -0.00027 -0.00008 -0.00007
Cu2 -0.00016 0.00002 0.00007
Cu3 0.00003 0.00007 -0.00002
Cu4 -0.00239 0.02672 -0.00698
Cu5 0.00019 0.00011 0.00040
Cu6 -0.00008 0.00015 0.00012
Na1 -0.00046 0.00002 -0.00048
I1 0.00158 0.00274 -0.00118
I2 -0.00001 0.00009 -0.00027
I3 -0.00123 0.00041 0.00167
I4 -0.00033 0.00019 0.00012
I5 -0.00130 -0.00095 -0.00109
I6 0.00010 0.00039 0.00147
I7 0.00033 0.00035 0.00011
I8 -0.00016 -0.00018 0.00009
I9 -0.00321 0.01021 0.00455
I10 -0.00032 0.00012 0.00015
I11 -0.00310 0.00614 -0.00585
I12 0.01503 -0.05774 0.02009
I13 0.00002 0.00014 0.00009
I14 -0.00057 -0.00034 -0.00107
I15 -0.00169 0.00504 -0.00318
I16 -0.00008 0.00044 -0.00004
I17 -0.00016 0.00015 -0.00029
I18 0.00495 0.00508 -0.00249
I19 0.00012 0.00000 0.00056
I20 -0.00031 0.00019 -0.00051
I21 0.00002 0.00007 0.00026
I22 -0.00063 0.00290 0.00160
I23 -0.00114 0.00015 0.00158
I24 -0.00014 0.00000 -0.00014

I12 moved by 0.00428 -0.01438 0.00001; energy -279869.398258
Zn1 0.00055 -0.00003 0.00022
Zn2 0.00016 0.00059 0.00038
Zn3 -0.00019 -0.00019 -0.00032
Zn4 0.00033 -0.00022 -0.00069
Zn5 -0.00090 -0.00009 0.00026
Zn6 0.00599 -0.00260 0.00928
Ag1 0.00062 0.00192 -0.00058
Ag2 -0.00108 0.00143 -0.00027
Ag3 -0.00087 0.00003 -0.00072
Ag4 0.00088 0.00045 0.00042
Ag5 0.00014 0.00015 0.00016
Cu1 0.00007 -0.00034 0.00041
Cu2 -0.00013 -0.00016 0.00020
Cu3 0.00016 0.00004 -0.00027
Cu4 0.00271 -0.02961 0.00773
Cu5 0.00016 0.00033 0.00000
Cu6 0.00013 -0.00005 0.00023
Na1 -0.00071 0.00007 0.00002
I1 -0.00171 -0.00235 0.00081
I2 -0.00002 0.00000 -0.00009
I3 0.00108 -0.00065 -0.00137
I4 0.00007 0.00021 0.00015
I5 0.00138 0.00067 0.00049
I6 0.00022 -0.00038 -0.00184
I7 0.00009 -0.00015 0.00034
I8 -0.00034 -0.00032 -0.00009
I9 0.00296 -0.01074 -0.00465
I10 -0.00008 -0.00003 -0.00004
I11 0.00306 -0.00664 0.00600
I12 -0.01598 0.06109 -0.02104
I13 0.00005 0.00006 -0.00003
I14 0.00182 0.00039 0.00107
I15 0.00141 -0.00475 0.00294
I16 0.00037 -0.00025 0.00032
I17 -0.00021 0.00041 0.00010
I18 -0.00517 -0.00555 0.00249
I19 0.00016 -0.00024 0.00052
I20 0.00029 -0.00044 0.00037
I21 0.00004 0.00004 0.00004
I22 0.00078 -0.00205 -0.00137
I23 0.00181 0.00001 -0.00154
I24 -0.00008 -0.00007 -0.00004

I12 moved by -0.00404 -0.00535 0.01342; energy -279869.398180
Zn1 0.00049 -0.00016 0.00018
Zn2 0.00038 0.00131 -0.00039
Zn3 -0.00013 -0.00066 -0.00064
Zn4 0.00051 -0.00030 -0.00133
Zn5 -0.00020 -0.00061 0.00043
Zn6 0.01777 -0.00339 0.03183
Ag1 -0.01804 -0.00494 0.00504
Ag2 -0.00105 0.00056 0.00019
Ag3 -0.00077 -0.00002 -0.00066
Ag4 0.00074 0.00036 0.00022
Ag5 0.00024 -0.00029 -0.00023
Cu1 0.00018 -0.00019 0.00064
Cu2 0.00021 -0.00001 -0.00043
Cu3 0.00025 -0.00004 -0.00031
Cu4 0.00210 -0.01306 0.00344
Cu5 0.00033 0.00015 -0.00032
Cu6 -0.00041 0.00021 -0.00042
Na1 -0.00062 -0.00002 0.00002
I1 -0.00254 -0.00264 0.00097
I2 0.00000 0.00009 -0.00009
I3 -0.00289 0.00129 0.00261
I4 -0.00012 0.00026 0.00004
I5 0.00023 -0.00031 -0.00027
I6 0.00179 0.00096 0.00483
I7 0.00002 -0.00024 0.00043
I8 -0.00024 -0.00023 -0.00007
I9 0.00016 -0.00150 -0.00037
I10 -0.00021 0.00011 0.00014
I11 0.00324 -0.00578 0.00516
I12 0.00466 0.03869 -0.06503
I13 0.00008 0.00061 0.00168
I14 0.00095 0.00019 0.00059
I15 0.00192 -0.00504 0.00335
I16 0.00031 -0.00044 0.00071
I17 -0.00034 0.00032 0.00023
I18 -0.00597 -0.00617 0.00231
I19 0.00027 0.00010 0.00124
I20 0.00003 -0.00035 0.00048
I21 -0.00017 -0.00002 0.00024
I22 0.00018 -0.00006 -0.00019
I23 -0.00324 0.00131 0.00365
I24 -0.00011 -0.00006 0.00014

I12 moved by 0.00404 0.00535 -0.01342; energy -279869.398173
Zn1 -0.00105 -0.00015 0.00024
Zn2 -0.00024 -0.00220 -0.00010
Zn3 0.00019 0.00046 0.00051
Zn4 -0.00040 0.00029 0.00105
Zn5 0.00034 0.00060 -0.00054
Zn6 -0.01824 0.00348 -0.03338
Ag1 0.01952 0.00546 -0.00579
Ag2 -0.00068 -0.00069 -0.00044
Ag3 0.00043 -0.00004 0.00074
Ag4 0.00097 -0.00003 0.00003
Ag5 -0.00004 0.00032 0.00062
Cu1 -0.00038 -0.00024 -0.00029
Cu2 -0.00051 -0.00013 0.00070
Cu3 -0.00005 0.00015 0.00002
Cu4 -0.00171 0.01213 -0.00351
Cu5 0.00002 0.00029 0.00070
Cu6 0.00047 -0.00011 0.00078
Na1 -0.00054 0.00011 -0.00047
I1 0.00243 0.00309 -0.00136
I2 -0.00003 0.00000 -0.00027
I3 0.00279 -0.00155 -0.00235
I4 -0.00014 0.00014 0.00023
I5 -0.00009 0.00005 -0.00034
I6 -0.00150 -0.00100 -0.00530
I7 0.00039 0.00044 0.00002
I8 -0.00026 -0.00026 0.00007
I9 -0.00051 0.00128 0.00045
I10 -0.00020 -0.00002 -0.00002
I11 -0.00332 0.00532 -0.00499
I12 -0.00532 -0.03799 0.06617
I13 0.00000 -0.00039 -0.00156
I14 0.00028 -0.00016 -0.00065
I15 -0.00219 0.00530 -0.00360
I16 -0.00002 0.00063 -0.00042
I17 -0.00003 0.00024 -0.00040
I18 0.00573 0.00567 -0.00232
I19 0.00001 -0.00035 -0.00017
I20 -0.00006 0.00010 -0.00063
I21 0.00023 0.00013 0.00005
I22 0.00000 0.00077 0.00035
I23 0.00380 -0.00109 -0.00352
I24 -0.00011 -0.00001 -0.00032

I13 moved by 0.01500 0.00000 0.00000; energy -279869.398052
Zn1 -0.00018 -0.00040 0.00059
Zn2 -0.00036 -0.00046 -0.00057
Zn3 0.05229 0.01530 -0.01091
Zn4 -0.00072 0.00020 -0.00102
Zn5 0.00018 0.00127 0.00109
Zn6 0.00029 0.00002 -0.00003
Ag1 0.00067 0.00017 0.00027
Ag2 -0.00104 -0.00013 -0.00019
Ag3 -0.00034 0.00078 -0.00024
Ag4 0.00116 0.00012 0.00040
Ag5 -0.00132 -0.00012 0.00030
Cu1 -0.00021 -0.00020 0.00021
Cu2 0.00006 -0.00085 0.00026
Cu3 0.00169 -0.00218 -0.00406
Cu4 0.00007 0.00006 -0.00005
Cu5 0.00158 -0.00425 0.00053
Cu6 0.00023 -0.00014 -0.00013
Na1 -0.00123 -0.00023 -0.00014
I1 0.00000 0.00020 -0.00031
I2 0.00078 -0.00168 0.00223
I3 -0.00009 -0.00025 -0.00003
I4 -0.00028 0.00003 -0.00011
I5 0.00019 -0.00016 -0.00037
I6 0.00053 0.00032 -0.00029
I7 0.00061 0.00001 0.00121
I8 -0.00022 -0.00014 -0.00013
I9 0.00039 -0.00027 -0.00032
I10 0.00595 -0.00189 -0.00522
I11 0.00001 -0.00041 0.00017
I12 -0.00045 0.00006 0.00001
I13 -0.09085 -0.00855 0.02054
I14 0.00762 -0.00163 -0.00614
I15 0.00011 -0.00114 -0.00100
I16 0.00005 -0.00170 -0.00036
I17 0.00008 0.00027 -0.00004
I18 0.00009 -0.00021 -0.00002
I19 0.00252 0.00236 -0.00067
I20 0.00881 0.00068 0.00232
I21 0.00022 0.00017 0.00009
I22 0.00051 -0.00060 0.00119
I23 0.00673 0.00083 0.00251
I24 0.00387 0.00475 -0.00157

I13 moved by -0.01500 0.00000 0.00000; energy -279869.398068
Zn1 -0.00038 0.00009 -0.00016
Zn2 0.00050 -0.00045 0.00007
Zn3 -0.04881 -0.01427 0.00977
Zn4 0.00083 -0.00020 0.00074
Zn5 -0.00006 -0.00129 -0.00121
Zn6 0.00038 0.00001 -0.00029
Ag1 0.00000 0.00020 -0.00102
Ag2 -0.00069 0.00001 -0.00006
Ag3 0.00000 -0.00084 0.00031
Ag4 0.00055 0.00021 -0.00016
Ag5 0.00152 0.00015 0.00011
Cu1 0.00001 -0.00023 0.00014
Cu2 -0.00036 0.00071 0.00000
Cu3 -0.00141 0.00240 0.00388
Cu4 0.00019 -0.00013 -0.00005
Cu5 -0.00123 0.00475 -0.00017
Cu6 -0.00019 0.00025 0.00049
Na1 0.00006 0.00031 -0.00031
I1 -0.00014 0.00019 -0.00006
I2 -0.00083 0.00179 -0.00261
I3 -0.00006 0.00001 0.00034
I4 0.00003 0.00037 0.00038
I5 -0.00012 -0.00010 -0.00024
I6 -0.00021 -0.00031 -0.00008
I7 -0.00021 0.00017 -0.00080
I8 -0.00029 -0.00036 0.00013
I9 -0.00073 0.00001 0.00038
I10 -0.00644 0.00199 0.00542
I11 -0.00001 -0.00019 0.00011
I12 -0.00055 0.00006 -0.00011
I13 0.08750 0.00739 -0.01944
I14 -0.00624 0.00163 0.00601
I15 -0.00045 0.00151 0.00067
I16 0.00024 0.00187 0.00063
I17 -0.00045 0.00029 -0.00014
I18 -0.00022 -0.00019 -0.00001
I19 -0.00221 -0.00258 0.00174
I20 -0.00862 -0.00092 -0.00239
I21 -0.00015 -0.00006 0.00020
I22 -0.00033 0.00135 -0.00103
I23 -0.00631 -0.00071 -0.00259
I24 -0.00411 -0.00485 0.00141

I13 moved by -0.00428 0.01438 -0.00001; energy -279869.398169
Zn1 -0.00045 0.00060 0.00071
Zn2 0.00049 -0.00186 0.00148
Zn3 -0.00223 0.00211 0.00065
Zn4 -0.00005 -0.00034 -0.00023
Zn5 -0.00003 -0.00066 -0.00030
Zn6 0.00022 0.00012 -0.00043
Ag1 0.00021 0.00027 -0.00072
Ag2 -0.00073 -0.00001 0.00012
Ag3 0.00032 -0.00014 -0.00002
Ag4 0.00112 -0.00005 0.00064
Ag5 0.00030 0.00006 0.00024
Cu1 0.00009 -0.00055 0.00007
Cu2 -0.00005 -0.00035 0.00010
Cu3 -0.00448 0.01080 0.01377
Cu4 -0.00008 -0.00025 -0.00027
Cu5 -0.00152 0.02621 -0.00476
Cu6 -0.00036 -0.00057 -0.00009
Na1 -0.00030 0.00027 -0.00025
I1 -0.00008 0.00008 -0.00024
I2 -0.00355 0.00539 -0.00664
I3 0.00001 0.00000 0.00024
I4 -0.00013 0.00033 0.00009
I5 -0.00006 0.00000 -0.00039
I6 0.00046 0.00031 -0.00016
I7 0.00051 0.00095 0.00347
I8 -0.00028 -0.00037 -0.00003
I9 -0.00038 0.00006 0.00010
I10 -0.00232 0.00113 0.00286
I11 0.00000 -0.00037 0.00018
I12 -0.00018 0.00020 0.00063
I13 0.01809 -0.07232 -0.01131
I14 -0.00326 0.00076 0.00380
I15 -0.00145 0.00766 0.00108
I16 -0.00119 0.00967 0.00148
I17 -0.00023 0.00037 0.00000
I18 0.00007 0.00003 0.00027
I19 0.00293 0.00384 -0.00114
I20 -0.00132 -0.00074 -0.00063
I21 -0.00002 0.00008 0.00005
I22 -0.00178 0.00336 -0.00247
I23 -0.00033 -0.00009 -0.00030
I24 0.00201 0.00404 -0.00167

I13 moved by 0.00428 -0.01438 0.00001; energy -279869.398156
Zn1 -0.00011 -0.00092 -0.00028
Zn2 -0.00034 0.00096 -0.00198
Zn3 0.00200 -0.00243 -0.00071
Zn4 0.00015 0.00034 -0.00007
Zn5 0.00014 0.00065 0.00019
Zn6 0.00045 -0.00009 0.00011
Ag1 0.00047 0.00010 -0.00004
Ag2 -0.00099 -0.00012 -0.00036
Ag3 -0.00066 0.00008 0.00010
Ag4 0.00059 0.00038 -0.00039
Ag5 -0.00010 -0.00002 0.00016
Cu1 -0.00029 0.00013 0.00027
Cu2 -0.00024 0.00021 0.00016
Cu3 0.00438 -0.01014 -0.01298
Cu4 0.00033 0.00019 0.00017
Cu5 0.00185 -0.02854 0.00585
Cu6 0.00040 0.00067 0.00044
Na1 -0.00087 -0.00019 -0.00021
I1 -0.00006 0.00030 -0.00014
I2 0.00361 -0.00540 0.00643
I3 -0.00015 -0.00023 0.00006
I4 -0.00013 0.00008 0.00017
I5 0.00013 -0.00027 -0.00022
I6 -0.00015 -0.00030 -0.00022
I7 -0.00010 -0.00077 -0.00302
I8 -0.00023 -0.00012 0.00002
I9 0.00005 -0.00032 -0.00005
I10 0.00191 -0.00105 -0.00273
I11 -0.00001 -0.00023 0.00010
I12 -0.00083 -0.00008 -0.00073
I13 -0.01748 0.07484 0.00951
I14 0.00455 -0.00071 -0.00384
I15 0.00117 -0.00754 -0.00149
I16 0.00145 -0.00922 -0.00116
I17 -0.00013 0.00019 -0.00017
I18 -0.00020 -0.00043 -0.00029
I19 -0.00261 -0.00405 0.00220
I20 0.00129 0.00048 0.00050
I21 0.00008 0.00003 0.00025
I22 0.00191 -0.00256 0.00254
I23 0.00103 0.00025 0.00033
I24 -0.00227 -0.00415 0.00153

I13 moved by -0.00404 -0.00535 0.01342; energy -279869.398224
Zn1 -0.00002 0.00009 -0.00076
Zn2 -0.00004 -0.00067 -0.00036
Zn3 -0.02568 -0.00864 0.00600
Zn4 0.00071 0.00016 0.00001
Zn5 -0.00017 -0.00096 -0.00094
Zn6 0.00000 0.00015 -0.00034
Ag1 0.00004 0.00022 -0.00119
Ag2 -0.00092 -0.00004 -0.00038
Ag3 -0.00060 -0.00022 0.00030
Ag4 0.00052 0.00040 -0.00049
Ag5 0.00050 -0.00014 0.00028
Cu1 0.00048 -0.00057 -0.00033
Cu2 -0.00034 0.00048 0.00005
Cu3 -0.00482 0.00923 0.01326
Cu4 -0.00003 -0.00015 -0.00028
Cu5 0.00009 -0.01611 0.00424
Cu6 0.00004 0.00044 0.00059
Na1 0.00015 0.00033 -0.00040
I1 -0.00022 0.00015 0.00003
I2 0.00368 -0.00457 0.00523
I3 0.00000 -0.00007 0.00026
I4 0.00001 0.00037 0.00036
I5 0.00004 -0.00024 -0.00017
I6 -0.00016 -0.00034 -0.00001
I7 0.00202 0.00231 0.00735
I8 -0.00025 -0.00036 0.00017
I9 -0.00059 -0.00014 0.00049
I10 -0.00538 0.00215 0.00467
I11 0.00004 -0.00028 0.00013
I12 0.00011 0.00028 0.00161
I13 0.04433 0.02601 -0.05161
I14 -0.00637 0.00202 0.00527
I15 -0.00039 0.00044 0.00071
I16 0.00018 -0.00041 0.00050
I17 -0.00035 0.00013 -0.00009
I18 -0.00016 -0.00011 0.00055
I19 -0.00314 -0.00428 0.00200
I20 -0.00041 -0.00007 -0.00002
I21 0.00009 0.00013 0.00021
I22 0.00168 -0.00181 0.00225
I23 -0.00079 -0.00003 -0.00073
I24 -0.00390 -0.00530 0.00158

I13 moved by 0.00404 0.00535 -0.01342; energy -279869.398227
Zn1 -0.00053 -0.00041 0.00119
Zn2 0.00016 -0.00025 -0.00014
Zn3 0.02677 0.00865 -0.00608
Zn4 -0.00059 -0.00017 -0.00029
Zn5 0.00028 0.00095 0.00083
Zn6 0.00068 -0.00013 0.00002
Ag1 0.00063 0.00014 0.00044
Ag2 -0.00081 -0.00009 0.00013
Ag3 0.00026 0.00015 -0.00023
Ag4 0.00120 -0.00007 0.00075
Ag5 -0.00029 0.00018 0.00011
Cu1 -0.00067 0.00015 0.00067
Cu2 0.00005 -0.00062 0.00021
Cu3 0.00478 -0.00843 -0.01298
Cu4 0.00028 0.00009 0.00018
Cu5 0.00032 0.01563 -0.00382
Cu6 0.00001 -0.00034 -0.00024
Na1 -0.00133 -0.00025 -0.00005
I1 0.00007 0.00023 -0.00041
I2 -0.00363 0.00459 -0.00551
I3 -0.00014 -0.00017 0.00005
I4 -0.00027 0.00003 -0.00010
I5 0.00003 -0.00003 -0.00044
I6 0.00047 0.00034 -0.00037
I7 -0.00156 -0.00208 -0.00680
I8 -0.00025 -0.00014 -0.00017
I9 0.00025 -0.00012 -0.00043
I10 0.00485 -0.00204 -0.00449
I11 -0.00004 -0.00032 0.00015
I12 -0.00114 -0.00018 -0.00177
I13 -0.04513 -0.02577 0.05096
I14 0.00776 -0.00204 -0.00535
I15 0.00005 -0.00004 -0.00103
I16 0.00011 0.00055 -0.00022
I17 -0.00002 0.00043 -0.00008
I18 0.00002 -0.00030 -0.00057
I19 0.00348 0.00413 -0.00094
I20 0.00035 -0.00019 -0.00015
I21 -0.00002 -0.00002 0.00008
I22 -0.00156 0.00262 -0.00214
I23 0.00150 0.00021 0.00076
I24 0.00360 0.00514 -0.00174

I14 moved by 0.01500 0.00000 0.00000; energy -279869.398329
Zn1 0.00026 -0.00025 0.00078
Zn2 0.00014 -0.00097 -0.00015
Zn3 0.00645 -0.01123 -0.01101
Zn4 -0.00023 0.00071 -0.00036
Zn5 0.00013 0.00044 0.00034
Zn6 -0.00025 0.00024 -0.00153
Ag1 0.00716 -0.00450 0.01567
Ag2 -0.00122 -0.00009 -0.00014
Ag3 -0.00009 0.00011 -0.00012
Ag4 0.00081 0.00057 -0.00003
Ag5 -0.00013 -0.00036 -0.00015
Cu1 -0.00030 -0.00010 0.00024
Cu2 -0.00010 -0.00011 0.00022
Cu3 0.00008 0.00080 0.00069
Cu4 0.00008 -0.00050 -0.00011
Cu5 0.00019 -0.00035 0.00049
Cu6 0.00006 0.00044 0.00010
Na1 0.01985 0.00833 -0.00956
I1 0.00017 -0.00106 0.00112
I2 -0.00011 0.00007 -0.00030
I3 0.00030 -0.00077 0.00016
I4 0.00010 -0.00136 -0.00043
I5 0.00120 -0.00015 -0.00042
I6 0.00034 -0.00008 -0.00008
I7 0.00018 0.00015 0.00003
I8 0.00005 0.00057 -0.00070
I9 -0.00006 -0.00007 -0.00003
I10 0.00032 -0.00035 -0.00049
I11 0.00005 -0.00039 0.00022
I12 0.00658 0.00093 0.00280
I13 0.00691 -0.00190 -0.00652
I14 -0.05413 0.00948 0.00622
I15 0.00172 0.00447 -0.00153
I16 0.00007 0.00007 0.00009
I17 0.00055 -0.00182 0.00116
I18 -0.00005 -0.00024 -0.00009
I19 -0.00022 -0.00151 -0.00004
I20 0.00038 0.00012 0.00216
I21 0.00028 0.00033 0.00004
I22 0.00007 0.00051 0.00019
I23 0.00245 -0.00014 0.00106
I24 -0.00007 -0.00001 0.00000

I14 moved by -0.01500 0.00000 0.00000; energy -279869.398314
Zn1 -0.00081 -0.00006 -0.00036
Zn2 -0.00001 0.00007 -0.00035
Zn3 -0.00619 0.01115 0.01098
Zn4 0.00034 -0.00071 0.00008
Zn5 0.00000 -0.00046 -0.00044
Zn6 0.00091 -0.00021 0.00121
Ag1 -0.00655 0.00502 -0.01703
Ag2 -0.00051 -0.00003 -0.00012
Ag3 -0.00025 -0.00018 0.00019
Ag4 0.00090 -0.00023 0.00027
Ag5 0.00034 0.00040 0.00054
Cu1 0.00010 -0.00032 0.00010
Cu2 -0.00020 -0.00003 0.00004
Cu3 0.00012 -0.00070 -0.00099
Cu4 0.00017 0.00043 0.00001
Cu5 0.00015 0.00079 -0.00010
Cu6 -0.00001 -0.00033 0.00026
Na1 -0.02009 -0.00784 0.00857
I1 -0.00031 0.00144 -0.00149
I2 0.00007 0.00003 -0.00007
I3 -0.00044 0.00054 0.00016
I4 -0.00036 0.00174 0.00069
I5 -0.00112 -0.00012 -0.00019
I6 -0.00002 0.00009 -0.00029
I7 0.00022 0.00005 0.00042
I8 -0.00055 -0.00106 0.00069
I9 -0.00028 -0.00019 0.00008
I10 -0.00073 0.00043 0.00060
I11 -0.00005 -0.00021 0.00006
I12 -0.00773 -0.00084 -0.00296
I13 -0.00695 0.00213 0.00671
I14 0.05455 -0.00997 -0.00532
I15 -0.00206 -0.00421 0.00123
I16 0.00021 0.00011 0.00020
I17 -0.00092 0.00235 -0.00131
I18 -0.00008 -0.00016 0.00007
I19 0.00052 0.00123 0.00111
I20 -0.00042 -0.00039 -0.00233
I21 -0.00022 -0.00022 0.00026
I22 0.00012 0.00022 -0.00002
I23 -0.00170 0.00031 -0.00101
I24 -0.00015 -0.00005 -0.00017

I14 moved by -0.00428 0.01438 -0.00001; energy -279869.398289
Zn1 -0.00052 -0.00019 0.00029
Zn2 0.00055 -0.00120 -0.00006
Zn3 -0.01298 0.02904 0.03019
Zn4 0.00003 -0.00047 0.00006
Zn5 -0.00002 -0.00089 -0.00014
Zn6 0.00067 0.00014 -0.00037
Ag1 -0.00668 0.00227 -0.01309
Ag2 -0.00095 -0.00012 -0.00009
Ag3 -0.00018 0.00000 0.00000
Ag4 0.00137 -0.00052 0.00068
Ag5 0.00000 0.00005 0.00039
Cu1 0.00009 -0.00046 0.00010
Cu2 -0.00043 0.00004 -0.00011
Cu3 0.00013 -0.00023 -0.00041
Cu4 0.00003 -0.00016 -0.00015
Cu5 0.00023 0.00053 0.00027
Cu6 0.00036 -0.00076 -0.00062
Na1 0.00235 -0.00002 -0.00096
I1 -0.00069 0.00311 -0.00219
I2 -0.00001 0.00000 -0.00013
I3 -0.00030 0.00098 0.00182
I4 -0.00122 0.00446 0.00158
I5 -0.00056 -0.00010 -0.00011
I6 -0.00012 0.00020 -0.00008
I7 0.00017 0.00017 0.00020
I8 0.00008 -0.00008 -0.00014
I9 -0.00013 0.00002 0.00004
I10 -0.00060 0.00041 0.00034
I11 0.00003 -0.00043 0.00024
I12 -0.00206 -0.00043 -0.00063
I13 -0.00351 0.00094 0.00374
I14 0.02582 -0.05359 -0.02190
I15 0.00218 0.00432 -0.00157
I16 0.00003 0.00020 0.00011
I17 -0.00155 0.00403 -0.00183
I18 0.00000 -0.00016 -0.00002
I19 -0.00129 0.00785 0.00361
I20 -0.00005 0.00016 0.00127
I21 0.00021 0.00043 0.00015
I22 -0.00003 0.00046 0.00009
I23 -0.00033 0.00008 -0.00051
I24 -0.00015 -0.00007 -0.00006

I14 moved by 0.00428 -0.01438 0.00001; energy -279869.398297
Zn1 -0.00004 -0.00012 0.00013
Zn2 -0.00042 0.00030 -0.00044
Zn3 0.01251 -0.02833 -0.02866
Zn4 0.00007 0.00046 -0.00033
Zn5 0.00014 0.00088 0.00005
Zn6 0.00000 -0.00011 0.00004
Ag1 0.00726 -0.00204 0.01216
Ag2 -0.00078 0.00000 -0.00016
Ag3 -0.00016 -0.00007 0.00007
Ag4 0.00035 0.00086 -0.00044
Ag5 0.00021 0.00000 0.00001
Cu1 -0.00029 0.00003 0.00024
Cu2 0.00013 -0.00018 0.00038
Cu3 0.00007 0.00035 0.00012
Cu4 0.00023 0.00009 0.00006
Cu5 0.00012 -0.00010 0.00012
Cu6 -0.00031 0.00087 0.00096
Na1 -0.00366 0.00002 0.00057
I1 0.00055 -0.00270 0.00180
I2 -0.00002 0.00009 -0.00023
I3 0.00016 -0.00121 -0.00149
I4 0.00101 -0.00422 -0.00139
I5 0.00064 -0.00017 -0.00050
I6 0.00044 -0.00019 -0.00028
I7 0.00024 0.00002 0.00025
I8 -0.00057 -0.00041 0.00014
I9 -0.00021 -0.00028 0.00001
I10 0.00020 -0.00033 -0.00023
I11 -0.00003 -0.00017 0.00004
I12 0.00107 0.00053 0.00054
I13 0.00356 -0.00075 -0.00365
I14 -0.02382 0.05303 0.02021
I15 -0.00257 -0.00406 0.00128
I16 0.00025 -0.00001 0.00017
I17 0.00123 -0.00356 0.00173
I18 -0.00014 -0.00024 0.00000
I19 0.00155 -0.00788 -0.00246
I20 0.00001 -0.00042 -0.00144
I21 -0.00015 -0.00033 0.00015
I22 0.00021 0.00027 0.00008
I23 0.00102 0.00009 0.00054
I24 -0.00007 0.00001 -0.00012

I14 moved by -0.00404 -0.00535 0.01342; energy -279869.398257
Zn1 0.00042 0.00045 -0.00086
Zn2 -0.00012 0.00020 -0.00031
Zn3 -0.00674 0.01579 0.01790
Zn4 -0.00022 0.00003 0.00003
Zn5 -0.00023 -0.00106 -0.00047
Zn6 0.00080 0.00028 -0.00089
Ag1 0.01045 -0.00436 0.01847
Ag2 -0.00047 0.00003 -0.00018
Ag3 -0.00018 0.00078 -0.00041
Ag4 0.00071 0.00013 0.00082
Ag5 -0.00066 -0.00021 0.00034
Cu1 0.00016 -0.00048 0.00010
Cu2 -0.00055 0.00010 -0.00025
Cu3 0.00014 -0.00061 -0.00107
Cu4 0.00026 -0.00023 0.00006
Cu5 0.00019 0.00090 -0.00015
Cu6 0.00006 0.00031 0.00011
Na1 -0.01672 -0.00558 0.00644
I1 0.00101 -0.00314 0.00248
I2 -0.00013 0.00005 0.00011
I3 0.00088 0.00103 0.00366
I4 -0.00037 0.00169 0.00056
I5 -0.00029 0.00000 0.00002
I6 0.00004 -0.00011 0.00014
I7 0.00014 -0.00006 0.00049
I8 -0.00086 -0.00118 0.00062
I9 -0.00024 0.00002 0.00031
I10 -0.00053 0.00037 0.00096
I11 -0.00010 -0.00046 0.00028
I12 0.00169 0.00018 0.00110
I13 -0.00674 0.00252 0.00563
I14 0.01720 -0.00246 -0.06585
I15 -0.00281 -0.00484 0.00118
I16 0.00018 0.00009 0.00016
I17 0.00118 -0.00212 0.00145
I18 0.00000 -0.00015 -0.00010
I19 0.00003 -0.00009 0.00048
I20 0.00224 0.00205 0.00666
I21 -0.00013 -0.00005 0.00068
I22 0.00012 0.00021 -0.00012
I23 0.00021 0.00003 -0.00047
I24 -0.00002 -0.00008 -0.00011

I14 moved by 0.00404 0.00535 -0.01342; energy -279869.398259
Zn1 -0.00098 -0.00077 0.00128
Zn2 0.00025 -0.00110 -0.00019
Zn3 0.00662 -0.01523 -0.01762
Zn4 0.00033 -0.00004 -0.00030
Zn5 0.00035 0.00105 0.00037
Zn6 -0.00014 -0.00025 0.00055
Ag1 -0.01061 0.00487 -0.02021
Ag2 -0.00126 -0.00016 -0.00008
Ag3 -0.00017 -0.00084 0.00049
Ag4 0.00101 0.00021 -0.00058
Ag5 0.00086 0.00025 0.00006
Cu1 -0.00036 0.00005 0.00025
Cu2 0.00026 -0.00024 0.00051
Cu3 0.00006 0.00071 0.00078
Cu4 -0.00001 0.00015 -0.00016
Cu5 0.00015 -0.00047 0.00054
Cu6 -0.00001 -0.00020 0.00025
Na1 0.01618 0.00582 -0.00703
I1 -0.00117 0.00359 -0.00290
I2 0.00010 0.00004 -0.00047
I3 -0.00103 -0.00130 -0.00343
I4 0.00011 -0.00129 -0.00028
I5 0.00038 -0.00027 -0.00063
I6 0.00028 0.00012 -0.00051
I7 0.00027 0.00025 -0.00004
I8 0.00037 0.00070 -0.00062
I9 -0.00010 -0.00028 -0.00026
I10 0.00012 -0.00028 -0.00085
I11 0.00010 -0.00014 0.00000
I12 -0.00266 -0.00006 -0.00120
I13 0.00669 -0.00228 -0.00550
I14 -0.01544 0.00155 0.06644
I15 0.00241 0.00506 -0.00149
I16 0.00010 0.00010 0.00012
I17 -0.00151 0.00262 -0.00159
I18 -0.00014 -0.00025 0.00008
I19 0.00026 -0.00021 0.00059
I20 -0.00221 -0.00226 -0.00669
I21 0.00019 0.00015 -0.00039
I22 0.00007 0.00052 0.00029
I23 0.00046 0.00014 0.00050
I24 -0.00020 0.00002 -0.00007

I15 moved by 0.01500 0.00000 0.00000; energy -279869.398398
Zn1 0.00001 -0.00049 -0.00018
Zn2 0.00121 0.00381 -0.00124
Zn3 -0.00043 0.00009 0.00014
Zn4 -0.00091 0.00015 0.00012
Zn5 -0.00023 -0.00011 -0.00030
Zn6 0.00016 -0.00019 -0.00027
Ag1 0.00019 0.00023 -0.00049
Ag2 -0.00072 0.00001 0.00014
Ag3 -0.00050 -0.00025 0.00006
Ag4 0.00046 0.00007 0.00025
Ag5 0.00021 -0.00051 0.00042
Cu1 -0.00049 0.00005 -0.00067
Cu2 -0.00029 -0.00031 0.00054
Cu3 0.00016 0.00068 -0.00018
Cu4 0.01261 -0.00259 0.01424
Cu5 0.00411 -0.00590 -0.00835
Cu6 -0.00051 0.00006 0.00017
Na1 -0.00051 0.00015 -0.00035
I1 -0.00013 0.00023 -0.00007
I2 0.00043 0.00035 0.00161
I3 0.00002 -0.00007 0.00016
I4 0.00197 0.00020 -0.00060
I5 0.00011 -0.00008 -0.00020
I6 0.00022 0.00002 -0.00025
I7 0.00040 -0.00020 0.00045
I8 -0.00017 -0.00028 0.00018
I9 0.00021 0.00010 0.00172
I10 -0.00017 0.00003 -0.00001
I11 0.00021 -0.00055 0.00003
I12 0.00063 -0.00121 0.00208
I13 0.00032 -0.00118 -0.00064
I14 0.00253 0.00309 -0.00115
I15 -0.04388 0.00351 -0.00634
I16 0.00139 -0.00297 0.00265
I17 0.00249 0.00069 0.00012
I18 0.00821 0.00063 0.00274
I19 0.00028 -0.00012 0.00052
I20 0.00025 0.00008 -0.00016
I21 0.00313 0.00453 -0.00175
I22 0.00012 -0.00147 -0.00078
I23 0.00037 0.00008 -0.00001
I24 0.00652 -0.00034 -0.00434

I15 moved by -0.01500 0.00000 0.00000; energy -279869.398401
Zn1 -0.00057 0.00017 0.00060
Zn2 -0.00099 -0.00439 0.00063
Zn3 0.00050 -0.00030 -0.00028
Zn4 0.00100 -0.00017 -0.00038
Zn5 0.00036 0.00011 0.00020
Zn6 0.00051 0.00022 -0.00006
Ag1 0.00048 0.00014 -0.00027
Ag2 -0.00101 -0.00014 -0.00039
Ag3 0.00016 0.00018 0.00001
Ag4 0.00125 0.00026 0.00000
Ag5 -0.00001 0.00055 -0.00003
Cu1 0.00029 -0.00048 0.00103
Cu2 -0.00001 0.00017 -0.00027
Cu3 0.00004 -0.00057 -0.00012
Cu4 -0.01287 0.00273 -0.01541
Cu5 -0.00369 0.00654 0.00895
Cu6 0.00055 0.00005 0.00019
Na1 -0.00066 -0.00006 -0.00011
I1 -0.00001 0.00015 -0.00030
I2 -0.00047 -0.00027 -0.00201
I3 -0.00016 -0.00017 0.00015
I4 -0.00218 0.00020 0.00081
I5 -0.00004 -0.00019 -0.00041
I6 0.00010 -0.00001 -0.00012
I7 0.00001 0.00039 -0.00001
I8 -0.00033 -0.00022 -0.00018
I9 -0.00055 -0.00036 -0.00165
I10 -0.00024 0.00005 0.00012
I11 -0.00021 -0.00005 0.00025
I12 -0.00164 0.00134 -0.00219
I13 -0.00024 0.00138 0.00070
I14 -0.00125 -0.00299 0.00113
I15 0.04403 -0.00388 0.00701
I16 -0.00111 0.00314 -0.00234
I17 -0.00273 -0.00011 -0.00027
I18 -0.00854 -0.00106 -0.00284
I19 0.00000 -0.00012 0.00055
I20 -0.00027 -0.00034 0.00002
I21 -0.00308 -0.00447 0.00207
I22 0.00006 0.00220 0.00094
I23 0.00031 0.00009 0.00004
I24 -0.00682 0.00028 0.00425

I15 moved by -0.00428 0.01438 -0.00001; energy -279869.398061
Zn1 -0.00010 -0.00083 -0.00009
Zn2 0.00045 0.04219 -0.01093
Zn3 -0.00061 -0.00081 -0.00026
Zn4 0.00094 -0.00039 0.00003
Zn5 0.00010 0.00010 0.00017
Zn6 0.00119 0.00058 0.00125
Ag1 0.00003 0.00000 0.00003
Ag2 -0.00124 -0.00024 -0.00091
Ag3 -0.00018 -0.00013 0.00014
Ag4 0.00160 0.00025 -0.00025
Ag5 0.00014 -0.00083 0.00043
Cu1 0.00021 -0.00032 0.00053
Cu2 -0.00029 0.00047 0.00040
Cu3 0.00038 -0.00103 -0.00088
Cu4 -0.00386 0.00240 -0.00420
Cu5 -0.00495 0.00938 0.01092
Cu6 0.00046 0.00013 0.00023
Na1 -0.00082 0.00001 -0.00022
I1 -0.00017 0.00029 -0.00016
I2 -0.00056 0.00104 0.00180
I3 -0.00007 -0.00024 -0.00001
I4 -0.00129 0.00018 0.00065
I5 -0.00014 -0.00031 -0.00050
I6 0.00011 -0.00022 -0.00046
I7 -0.00009 0.00065 -0.00011
I8 -0.00006 -0.00007 0.00026
I9 -0.00066 0.00009 0.00156
I10 -0.00021 0.00017 0.00001
I11 -0.00037 0.00032 -0.00012
I12 -0.00343 0.00459 -0.00538
I13 -0.00133 0.00780 0.00301
I14 0.00431 0.00463 -0.00158
I15 0.01627 -0.08797 0.00549
I16 -0.00166 0.00543 -0.00310
I17 -0.00113 0.00020 -0.00018
I18 -0.00207 -0.00059 -0.00110
I19 0.00014 0.00011 0.00055
I20 0.00045 0.00027 -0.00014
I21 0.00366 0.00546 -0.00216
I22 -0.00103 0.00675 0.00219
I23 0.00035 0.00038 -0.00002
I24 -0.00447 0.00009 0.00311

I15 moved by 0.00428 -0.01438 0.00001; energy -279869.398043
Zn1 -0.00047 0.00052 0.00052
Zn2 -0.00047 -0.04629 0.01145
Zn3 0.00067 0.00061 0.00011
Zn4 -0.00084 0.00038 -0.00031
Zn5 0.00003 -0.00010 -0.00028
Zn6 -0.00051 -0.00055 -0.00156
Ag1 0.00064 0.00037 -0.00078
Ag2 -0.00048 0.00011 0.00066
Ag3 -0.00015 0.00006 -0.00006
Ag4 0.00011 0.00007 0.00050
Ag5 0.00006 0.00087 -0.00003
Cu1 -0.00040 -0.00010 -0.00019
Cu2 0.00000 -0.00062 -0.00014
Cu3 -0.00017 0.00115 0.00058
Cu4 0.00395 -0.00254 0.00391
Cu5 0.00489 -0.00842 -0.00951
Cu6 -0.00042 -0.00003 0.00013
Na1 -0.00036 0.00008 -0.00024
I1 0.00003 0.00009 -0.00021
I2 0.00052 -0.00098 -0.00221
I3 -0.00007 0.00001 0.00031
I4 0.00104 0.00023 -0.00039
I5 0.00022 0.00004 -0.00011
I6 0.00021 0.00023 0.00009
I7 0.00050 -0.00046 0.00056
I8 -0.00044 -0.00043 -0.00027
I9 0.00033 -0.00033 -0.00144
I10 -0.00020 -0.00009 0.00010
I11 0.00037 -0.00092 0.00039
I12 0.00238 -0.00439 0.00519
I13 0.00137 -0.00738 -0.00288
I14 -0.00294 -0.00449 0.00154
I15 -0.01592 0.09098 -0.00767
I16 0.00199 -0.00533 0.00347
I17 0.00077 0.00036 0.00000
I18 0.00196 0.00017 0.00109
I19 0.00014 -0.00036 0.00053
I20 -0.00047 -0.00053 0.00000
I21 -0.00365 -0.00540 0.00248
I22 0.00124 -0.00622 -0.00210
I23 0.00034 -0.00021 0.00005
I24 0.00423 -0.00018 -0.00327

I15 moved by -0.00404 -0.00535 0.01342; energy -279869.398172
Zn1 0.00040 -0.00078 -0.00014
Zn2 -0.00039 -0.03061 0.01070
Zn3 0.00053 0.00018 -0.00009
Zn4 -0.00001 0.00008 0.00069
Zn5 0.00111 0.00028 -0.00075
Zn6 -0.00039 -0.00040 -0.00149
Ag1 0.00071 0.00038 -0.00065
Ag2 -0.00110 -0.00061 -0.00016
Ag3 -0.00037 -0.00012 -0.00008
Ag4 0.00110 0.00002 0.00014
Ag5 0.00004 0.00086 -0.00014
Cu1 0.00008 -0.00007 -0.00015
Cu2 0.00015 0.00004 -0.00044
Cu3 0.00009 0.00094 -0.00008
Cu4 0.00874 -0.00250 0.00976
Cu5 -0.00642 0.01041 0.01629
Cu6 -0.00036 0.00003 0.00016
Na1 -0.00053 0.00011 -0.00022
I1 -0.00021 0.00018 -0.00015
I2 0.00085 0.00232 0.00614
I3 -0.00010 -0.00022 0.00036
I4 -0.00153 0.00027 0.00124
I5 0.00012 -0.00004 -0.00016
I6 0.00028 0.00021 0.00006
I7 0.00025 -0.00026 0.00062
I8 -0.00004 -0.00016 0.00054
I9 0.00012 0.00221 0.00713
I10 -0.00031 -0.00005 0.00025
I11 0.00012 -0.00069 0.00069
I12 0.00238 -0.00327 0.00436
I13 -0.00032 -0.00128 0.00021
I14 -0.00262 -0.00445 0.00129
I15 0.00483 0.03653 -0.06694
I16 0.00233 -0.00452 0.00309
I17 0.00021 0.00036 -0.00011
I18 0.00131 -0.00035 0.00078
I19 0.00001 -0.00034 0.00052
I20 -0.00031 -0.00046 0.00015
I21 -0.00429 -0.00632 0.00210
I22 -0.00024 0.00134 0.00078
I23 0.00031 -0.00002 -0.00004
I24 -0.00654 0.00079 0.00374

I15 moved by 0.00404 0.00535 -0.01342; energy -279869.398180
Zn1 -0.00095 0.00046 0.00056
Zn2 0.00066 0.02851 -0.01114
Zn3 -0.00043 -0.00039 -0.00007
Zn4 0.00011 -0.00009 -0.00097
Zn5 -0.00100 -0.00028 0.00065
Zn6 0.00107 0.00044 0.00117
Ag1 -0.00003 -0.00001 -0.00010
Ag2 -0.00063 0.00048 -0.00010
Ag3 0.00003 0.00006 0.00016
Ag4 0.00062 0.00032 0.00010
Ag5 0.00016 -0.00081 0.00053
Cu1 -0.00029 -0.00036 0.00049
Cu2 -0.00045 -0.00019 0.00070
Cu3 0.00011 -0.00082 -0.00020
Cu4 -0.00922 0.00249 -0.01046
Cu5 0.00646 -0.00925 -0.01521
Cu6 0.00040 0.00007 0.00020
Na1 -0.00065 -0.00002 -0.00024
I1 0.00006 0.00020 -0.00022
I2 -0.00084 -0.00219 -0.00638
I3 -0.00004 -0.00001 -0.00005
I4 0.00134 0.00012 -0.00101
I5 -0.00005 -0.00023 -0.00045
I6 0.00004 -0.00020 -0.00043
I7 0.00017 0.00045 -0.00017
I8 -0.00046 -0.00033 -0.00053
I9 -0.00045 -0.00253 -0.00721
I10 -0.00009 0.00014 -0.00015
I11 -0.00013 0.00009 -0.00042
I12 -0.00344 0.00347 -0.00454
I13 0.00039 0.00144 -0.00017
I14 0.00397 0.00462 -0.00130
I15 -0.00425 -0.03580 0.06645
I16 -0.00199 0.00462 -0.00274
I17 -0.00059 0.00020 -0.00007
I18 -0.00141 -0.00005 -0.00079
I19 0.00027 0.00009 0.00056
I20 0.00028 0.00020 -0.00030
I21 0.00426 0.00632 -0.00178
I22 0.00041 -0.00057 -0.00058
I23 0.00037 0.00018 0.00007
I24 0.00621 -0.00084 -0.00387

I16 moved by 0.01500 0.00000 0.00000; energy -279869.398121
Zn1 0.00002 0.00077 0.00015
Zn2 0.01985 -0.00331 0.02075
Zn3 -0.00023 0.00072 -0.00018
Zn4 -0.00124 0.00010 -0.00016
Zn5 0.00004 0.00044 0.00039
Zn6 -0.00013 -0.00048 -0.00065
Ag1 0.00037 0.00039 -0.00020
Ag2 -0.00129 -0.00007 -0.00047
Ag3 -0.00023 -0.00018 -0.00012
Ag4 0.00139 0.00019 0.00038
Ag5 -0.00026 -0.00079 0.00013
Cu1 0.00000 -0.00016 -0.00022
Cu2 -0.00118 0.00003 0.00099
Cu3 0.00144 0.00198 0.00000
Cu4 -0.00022 -0.00006 -0.00024
Cu5 0.00005 0.00068 0.00027
Cu6 0.02682 0.00635 -0.00625
Na1 -0.00051 -0.00003 -0.00033
I1 -0.00025 0.00010 -0.00008
I2 0.00017 -0.00047 -0.00043
I3 0.00314 -0.00109 -0.00224
I4 -0.00026 0.00013 0.00008
I5 0.00044 0.00066 0.00239
I6 0.00751 0.00087 0.00162
I7 0.00150 -0.00280 0.00322
I8 0.00019 -0.00054 0.00017
I9 -0.00011 -0.00017 0.00002
I10 0.00327 0.00304 -0.00209
I11 0.00010 -0.00003 0.00041
I12 -0.00018 -0.00008 0.00018
I13 -0.00006 -0.00129 -0.00052
I14 0.00056 -0.00011 -0.00003
I15 0.00108 -0.00135 0.00201
I16 -0.08156 -0.00667 -0.01722
I17 0.00439 0.00400 -0.00217
I18 0.00010 -0.00027 0.00007
I19 0.00685 -0.00261 -0.00528
I20 0.00015 -0.00009 0.00003
I21 0.00713 0.00090 0.00248
I22 0.00052 0.00077 0.00327
I23 0.00059 0.00072 -0.00003
I24 0.00004 -0.00020 -0.00011

I16 moved by -0.01500 0.00000 0.00000; energy -279869.398128
Zn1 -0.00058 -0.00108 0.00027
Zn2 -0.02034 0.00263 -0.02248
Zn3 0.00030 -0.00094 0.00003
Zn4 0.00137 -0.00011 -0.00012
Zn5 0.00007 -0.00044 -0.00050
Zn6 0.00080 0.00052 0.00033
Ag1 0.00030 -0.00003 -0.00057
Ag2 -0.00044 -0.00005 0.00021
Ag3 -0.00012 0.00012 0.00020
Ag4 0.00033 0.00014 -0.00014
Ag5 0.00047 0.00084 0.00027
Cu1 -0.00019 -0.00026 0.00056
Cu2 0.00089 -0.00019 -0.00073
Cu3 -0.00119 -0.00178 -0.00035
Cu4 0.00048 -0.00001 0.00015
Cu5 0.00030 -0.00024 0.00012
Cu6 -0.02406 -0.00548 0.00583
Na1 -0.00066 0.00012 -0.00014
I1 0.00011 0.00028 -0.00029
I2 -0.00020 0.00056 0.00006
I3 -0.00337 0.00088 0.00265
I4 0.00001 0.00027 0.00018
I5 -0.00038 -0.00092 -0.00299
I6 -0.00697 -0.00086 -0.00190
I7 -0.00109 0.00299 -0.00276
I8 -0.00068 0.00005 -0.00017
I9 -0.00022 -0.00009 0.00003
I10 -0.00368 -0.00297 0.00221
I11 -0.00010 -0.00058 -0.00013
I12 -0.00084 0.00019 -0.00028
I13 0.00013 0.00152 0.00058
I14 0.00070 0.00016 0.00004
I15 -0.00141 0.00171 -0.00235
I16 0.07966 0.00573 0.01959
I17 -0.00474 -0.00338 0.00196
I18 -0.00024 -0.00014 -0.00009
I19 -0.00644 0.00230 0.00620
I20 -0.00018 -0.00017 -0.00017
I21 -0.00729 -0.00082 -0.00224
I22 -0.00032 -0.00003 -0.00309
I23 0.00009 -0.00055 0.00006
I24 -0.00027 0.00013 -0.00007

I16 moved by -0.00428 0.01438 -0.00001; energy -279869.398286
Zn1 -0.00050 -0.00124 -0.00043
Zn2 -0.00755 0.00274 -0.01068
Zn3 0.00077 -0.00037 -0.00027
Zn4 -0.00115 -0.00009 -0.00019
Zn5 -0.00025 0.00005 0.00035
Zn6 0.00082 0.00015 0.00020
Ag1 0.00026 0.00006 -0.00031
Ag2 -0.00088 0.00007 -0.00024
Ag3 -0.00019 -0.00031 -0.00030
Ag4 0.00071 0.00028 0.00000
Ag5 0.00000 0.00015 -0.00004
Cu1 -0.00007 -0.00034 0.00053
Cu2 0.00015 -0.00012 -0.00015
Cu3 0.00043 0.02466 -0.00649
Cu4 0.00072 0.00003 0.00070
Cu5 0.00041 -0.00127 0.00049
Cu6 -0.00168 0.00002 -0.00004
Na1 -0.00062 0.00000 -0.00006
I1 -0.00009 0.00022 -0.00011
I2 -0.00067 0.00229 0.00121
I3 -0.00137 0.00011 0.00119
I4 -0.00013 0.00026 0.00010
I5 0.00018 -0.00040 0.00017
I6 -0.00158 -0.00042 -0.00103
I7 -0.00167 0.00547 -0.00364
I8 -0.00059 0.00012 -0.00029
I9 -0.00018 -0.00017 -0.00002
I10 0.00274 0.00364 -0.00184
I11 -0.00007 -0.00017 0.00015
I12 -0.00087 0.00036 -0.00067
I13 -0.00163 0.00931 0.00267
I14 0.00063 0.00016 0.00004
I15 -0.00348 0.00516 -0.00482
I16 0.01740 -0.05611 0.02150
I17 0.00323 0.00432 -0.00196
I18 0.00002 -0.00013 -0.00019
I19 -0.00251 0.00087 0.00331
I20 -0.00019 -0.00013 -0.00010
I21 -0.00128 -0.00041 -0.00056
I22 0.00026 0.00059 0.00191
I23 0.00054 0.00048 -0.00009
I24 -0.00009 0.00010 0.00003

I16 moved by 0.00428 -0.01438 0.00001; energy -279869.398270
Zn1 -0.00004 0.00090 0.00084
Zn2 0.00763 -0.00381 0.01007
Zn3 -0.00069 0.00016 0.00011
Zn4 0.00126 0.00007 -0.00008
Zn5 0.00037 -0.00003 -0.00044
Zn6 -0.00014 -0.00013 -0.00053
Ag1 0.00041 0.00031 -0.00045
Ag2 -0.00085 -0.00020 -0.00002
Ag3 -0.00015 0.00024 0.00038
Ag4 0.00101 0.00005 0.00024
Ag5 0.00020 -0.00011 0.00043
Cu1 -0.00013 -0.00008 -0.00018
Cu2 -0.00045 -0.00003 0.00042
Cu3 -0.00042 -0.02713 0.00707
Cu4 -0.00045 -0.00009 -0.00078
Cu5 -0.00006 0.00171 -0.00012
Cu6 0.00160 0.00003 0.00045
Na1 -0.00055 0.00009 -0.00040
I1 -0.00006 0.00016 -0.00026
I2 0.00060 -0.00209 -0.00151
I3 0.00122 -0.00036 -0.00087
I4 -0.00013 0.00015 0.00017
I5 -0.00011 0.00013 -0.00080
I6 0.00190 0.00044 0.00067
I7 0.00214 -0.00535 0.00420
I8 0.00009 -0.00062 0.00029
I9 -0.00015 -0.00010 0.00007
I10 -0.00319 -0.00360 0.00197
I11 0.00006 -0.00043 0.00013
I12 -0.00014 -0.00024 0.00056
I13 0.00174 -0.00936 -0.00271
I14 0.00063 -0.00012 -0.00004
I15 0.00309 -0.00472 0.00440
I16 -0.01673 0.05924 -0.02201
I17 -0.00358 -0.00375 0.00178
I18 -0.00016 -0.00027 0.00016
I19 0.00279 -0.00112 -0.00224
I20 0.00017 -0.00013 -0.00004
I21 0.00133 0.00051 0.00086
I22 -0.00008 0.00016 -0.00171
I23 0.00015 -0.00030 0.00012
I24 -0.00012 -0.00017 -0.00021

I16 moved by -0.00404 -0.00535 0.01342; energy -279869.398170
Zn1 -0.00005 0.00132 0.00025
Zn2 0.01700 -0.00637 0.02400
Zn3 -0.00022 -0.00049 0.00035
Zn4 0.00117 -0.00014 -0.00008
Zn5 0.00051 -0.00034 -0.00099
Zn6 0.00040 -0.00051 -0.00084
Ag1 0.00044 0.00005 -0.00070
Ag2 -0.00133 0.00021 -0.00087
Ag3 -0.00021 0.00014 0.00012
Ag4 0.00129 0.00037 -0.00037
Ag5 0.00038 0.00018 0.00062
Cu1 -0.00003 -0.00032 -0.00033
Cu2 -0.00025 -0.00027 0.00021
Cu3 -0.00002 -0.01436 0.00375
Cu4 -0.00029 -0.00012 -0.00067
Cu5 0.00000 0.00079 0.00026
Cu6 -0.01807 -0.00517 0.00628
Na1 -0.00055 -0.00001 -0.00031
I1 -0.00013 0.00012 -0.00016
I2 0.00006 -0.00037 -0.00045
I3 -0.00236 0.00072 0.00240
I4 -0.00012 0.00018 0.00032
I5 0.00144 0.00154 0.00536
I6 0.00108 0.00032 0.00105
I7 0.00261 -0.00544 0.00423
I8 0.00013 -0.00078 0.00076
I9 -0.00028 -0.00019 0.00024
I10 -0.00466 -0.00449 0.00241
I11 0.00004 -0.00014 0.00069
I12 -0.00035 -0.00013 0.00065
I13 0.00025 -0.00173 -0.00009
I14 0.00060 -0.00002 -0.00001
I15 0.00279 -0.00344 0.00333
I16 0.00751 0.03953 -0.06539
I17 -0.00478 -0.00471 0.00210
I18 -0.00017 -0.00019 0.00010
I19 -0.00472 0.00215 0.00443
I20 -0.00004 -0.00009 -0.00014
I21 -0.00123 -0.00010 0.00016
I22 0.00219 0.00270 0.00740
I23 0.00008 -0.00038 0.00010
I24 -0.00010 -0.00002 -0.00015

I16 moved by 0.00404 0.00535 -0.01342; energy -279869.398167
Zn1 -0.00051 -0.00163 0.00018
Zn2 -0.01776 0.00556 -0.02515
Zn3 0.00030 0.00027 -0.00049
Zn4 -0.00106 0.00014 -0.00020
Zn5 -0.00039 0.00034 0.00088
Zn6 0.00027 0.00055 0.00054
Ag1 0.00024 0.00031 -0.00007
Ag2 -0.00040 -0.00034 0.00062
Ag3 -0.00014 -0.00021 -0.00004
Ag4 0.00043 -0.00004 0.00061
Ag5 -0.00017 -0.00014 -0.00022
Cu1 -0.00016 -0.00011 0.00067
Cu2 -0.00004 0.00013 0.00005
Cu3 0.00027 0.01345 -0.00396
Cu4 0.00055 0.00006 0.00058
Cu5 0.00035 -0.00036 0.00013
Cu6 0.01910 0.00547 -0.00599
Na1 -0.00062 0.00009 -0.00015
I1 -0.00001 0.00026 -0.00020
I2 -0.00009 0.00045 0.00009
I3 0.00214 -0.00092 -0.00204
I4 -0.00014 0.00023 -0.00005
I5 -0.00131 -0.00174 -0.00581
I6 -0.00080 -0.00033 -0.00143
I7 -0.00213 0.00554 -0.00370
I8 -0.00062 0.00028 -0.00075
I9 -0.00005 -0.00007 -0.00019
I10 0.00416 0.00449 -0.00227
I11 -0.00003 -0.00046 -0.00041
I12 -0.00066 0.00024 -0.00075
I13 -0.00019 0.00196 0.00017
I14 0.00065 0.00006 0.00002
I15 -0.00318 0.00388 -0.00372
I16 -0.00737 -0.03866 0.06622
I17 0.00449 0.00539 -0.00230
I18 0.00003 -0.00021 -0.00013
I19 0.00508 -0.00244 -0.00340
I20 0.00001 -0.00016 0.00000
I21 0.00133 0.00022 0.00013
I22 -0.00204 -0.00203 -0.00735
I23 0.00061 0.00055 -0.00007
I24 -0.00012 -0.00005 -0.00003

I17 moved by 0.01500 0.00000 0.00000; energy -279869.398139
Zn1 -0.00018 0.00061 0.00099
Zn2 -0.00088 -0.00009 -0.00130
Zn3 -0.00047 -0.00016 -0.00038
Zn4 0.04796 0.01456 -0.00830
Zn5 -0.00040 -0.00008 0.00013
Zn6 0.00045 -0.00034 0.00028
Ag1 0.00011 0.00010 -0.00046
Ag2 -0.00097 0.00012 -0.00005
Ag3 0.00101 -0.00432 -0.00601
Ag4 0.00077 0.00022 0.00003
Ag5 0.00041 -0.00020 -0.00022
Cu1 0.00015 -0.00018 0.00072
Cu2 -0.00031 0.00059 -0.00016
Cu3 0.00036 -0.00088 0.00006
Cu4 -0.00079 -0.00039 -0.00026
Cu5 -0.00114 0.00002 0.00033
Cu6 0.00051 -0.00406 0.00139
Na1 -0.00026 0.00000 0.00004
I1 0.00033 0.00010 -0.00042
I2 0.00434 -0.00094 -0.00278
I3 -0.00006 -0.00021 0.00014
I4 0.00004 0.00028 0.00126
I5 0.00006 -0.00011 -0.00041
I6 0.00114 -0.00139 0.00203
I7 0.00015 0.00004 0.00006
I8 -0.00038 -0.00035 -0.00017
I9 0.00049 -0.00022 -0.00033
I10 0.00028 0.00036 -0.00010
I11 0.00024 -0.00059 0.00008
I12 -0.00044 0.00010 -0.00019
I13 0.00030 0.00013 -0.00006
I14 0.00136 -0.00120 0.00123
I15 0.00238 -0.00004 0.00096
I16 0.00468 0.00498 -0.00170
I17 -0.07903 -0.00764 0.01816
I18 0.00648 -0.00054 -0.00507
I19 0.00020 -0.00183 -0.00030
I20 0.00005 -0.00122 -0.00053
I21 0.00022 0.00000 0.00023
I22 0.00026 0.00042 0.00013
I23 0.00251 0.00300 -0.00114
I24 0.00808 0.00136 0.00211

I17 moved by -0.01500 0.00000 0.00000; energy -279869.398162
Zn1 -0.00038 -0.00093 -0.00058
Zn2 0.00103 -0.00081 0.00081
Zn3 0.00053 -0.00006 0.00023
Zn4 -0.04462 -0.01332 0.00719
Zn5 0.00052 0.00007 -0.00023
Zn6 0.00022 0.00037 -0.00060
Ag1 0.00057 0.00027 -0.00029
Ag2 -0.00076 -0.00024 -0.00020
Ag3 -0.00125 0.00435 0.00623
Ag4 0.00095 0.00011 0.00022
Ag5 -0.00020 0.00025 0.00062
Cu1 -0.00034 -0.00024 -0.00037
Cu2 0.00002 -0.00073 0.00043
Cu3 -0.00016 0.00100 -0.00035
Cu4 0.00105 0.00032 0.00017
Cu5 0.00149 0.00041 0.00007
Cu6 -0.00046 0.00423 -0.00106
Na1 -0.00092 0.00008 -0.00050
I1 -0.00048 0.00028 0.00005
I2 -0.00444 0.00104 0.00246
I3 -0.00009 -0.00002 0.00016
I4 -0.00028 0.00013 -0.00097
I5 0.00002 -0.00016 -0.00020
I6 -0.00084 0.00141 -0.00242
I7 0.00026 0.00015 0.00039
I8 -0.00012 -0.00015 0.00018
I9 -0.00082 -0.00004 0.00038
I10 -0.00069 -0.00028 0.00021
I11 -0.00025 -0.00002 0.00016
I12 -0.00057 0.00001 0.00009
I13 -0.00023 0.00007 0.00012
I14 -0.00011 0.00126 -0.00124
I15 -0.00284 0.00038 -0.00134
I16 -0.00444 -0.00485 0.00201
I17 0.07528 0.00673 -0.01755
I18 -0.00650 0.00012 0.00493
I19 0.00007 0.00162 0.00138
I20 -0.00006 0.00096 0.00038
I21 -0.00017 0.00011 0.00006
I22 -0.00008 0.00030 0.00004
I23 -0.00180 -0.00280 0.00116
I24 -0.00810 -0.00139 -0.00221

I17 moved by -0.00428 0.01438 -0.00001; energy -279869.398192
Zn1 -0.00035 -0.00060 0.00000
Zn2 0.00007 -0.00073 -0.00030
Zn3 -0.00001 -0.00170 0.00168
Zn4 -0.00086 0.00276 -0.00004
Zn5 -0.00001 0.00003 -0.00034
Zn6 0.00017 0.00090 0.00031
Ag1 0.00043 0.00028 -0.00014
Ag2 -0.00073 -0.00037 -0.00021
Ag3 -0.00659 0.01150 0.01725
Ag4 0.00052 0.00004 -0.00008
Ag5 -0.00011 -0.00059 -0.00014
Cu1 -0.00014 -0.00013 -0.00009
Cu2 0.00024 -0.00013 0.00013
Cu3 0.00022 -0.00022 -0.00015
Cu4 0.00058 0.00028 -0.00004
Cu5 0.00038 0.00022 0.00022
Cu6 -0.00084 0.02558 -0.00986
Na1 -0.00026 0.00001 0.00004
I1 -0.00023 0.00033 -0.00014
I2 -0.00111 0.00081 0.00142
I3 -0.00001 -0.00023 0.00025
I4 0.00035 0.00015 0.00109
I5 0.00004 -0.00024 -0.00034
I6 -0.00314 0.00447 -0.00606
I7 0.00025 0.00018 0.00035
I8 -0.00025 -0.00020 -0.00002
I9 -0.00047 0.00006 0.00004
I10 0.00003 0.00033 0.00018
I11 0.00041 0.00003 0.00282
I12 -0.00057 -0.00010 -0.00004
I13 -0.00005 0.00018 -0.00007
I14 -0.00162 0.00361 -0.00227
I15 -0.00053 0.00026 -0.00028
I16 0.00235 0.00377 -0.00163
I17 0.01523 -0.07019 -0.00776
I18 -0.00305 -0.00028 0.00280
I19 -0.00139 0.01090 0.00252
I20 -0.00104 0.00438 0.00066
I21 0.00001 0.00014 0.00020
I22 0.00022 0.00061 0.00022
I23 0.00315 0.00450 -0.00144
I24 -0.00129 -0.00061 -0.00072

I17 moved by 0.00428 -0.01438 0.00001; energy -279869.398172
Zn1 -0.00022 0.00028 0.00043
Zn2 0.00006 -0.00017 -0.00022
Zn3 0.00010 0.00148 -0.00185
Zn4 0.00070 -0.00290 -0.00015
Zn5 0.00013 -0.00004 0.00024
Zn6 0.00050 -0.00087 -0.00062
Ag1 0.00025 0.00009 -0.00060
Ag2 -0.00100 0.00024 -0.00004
Ag3 0.00599 -0.01123 -0.01627
Ag4 0.00120 0.00029 0.00032
Ag5 0.00031 0.00063 0.00054
Cu1 -0.00006 -0.00029 0.00043
Cu2 -0.00053 0.00000 0.00013
Cu3 -0.00002 0.00032 -0.00014
Cu4 -0.00032 -0.00035 -0.00006
Cu5 -0.00004 0.00021 0.00017
Cu6 0.00076 -0.02792 0.01131
Na1 -0.00091 0.00008 -0.00050
I1 0.00008 0.00005 -0.00023
I2 0.00107 -0.00072 -0.00177
I3 -0.00013 0.00000 0.00005
I4 -0.00060 0.00026 -0.00079
I5 0.00003 -0.00002 -0.00027
I6 0.00354 -0.00454 0.00583
I7 0.00016 0.00001 0.00009
I8 -0.00025 -0.00030 0.00002
I9 0.00014 -0.00032 0.00001
I10 -0.00044 -0.00025 -0.00007
I11 -0.00041 -0.00064 -0.00253
I12 -0.00044 0.00021 -0.00007
I13 0.00012 0.00002 0.00014
I14 0.00280 -0.00349 0.00217
I15 0.00020 0.00008 -0.00005
I16 -0.00211 -0.00361 0.00195
I17 -0.01499 0.07310 0.00553
I18 0.00292 -0.00011 -0.00285
I19 0.00174 -0.01145 -0.00155
I20 0.00100 -0.00451 -0.00079
I21 0.00006 -0.00003 0.00010
I22 -0.00003 0.00013 -0.00005
I23 -0.00242 -0.00428 0.00145
I24 0.00106 0.00054 0.00055

I17 moved by -0.00404 -0.00535 0.01342; energy -279869.398211
Zn1 -0.00046 -0.00083 -0.00046
Zn2 0.00068 -0.00050 0.00010
Zn3 0.00019 -0.00011 -0.00015
Zn4 -0.02221 -0.00791 0.00480
Zn5 -0.00034 0.00032 -0.00045
Zn6 0.00055 0.00043 -0.00136
Ag1 0.00034 0.00024 -0.00063
Ag2 -0.00052 -0.00038 -0.00049
Ag3 -0.00715 0.01273 0.01467
Ag4 0.00078 0.00005 0.00003
Ag5 -0.00011 0.00047 0.00070
Cu1 -0.00030 -0.00012 -0.00058
Cu2 -0.00058 -0.00021 0.00031
Cu3 -0.00013 0.00072 -0.00030
Cu4 0.00114 0.00041 0.00004
Cu5 0.00048 0.00012 0.00033
Cu6 0.00011 -0.01892 0.00717
Na1 -0.00093 0.00014 -0.00067
I1 -0.00037 0.00017 0.00013
I2 -0.00301 0.00130 0.00225
I3 0.00000 -0.00021 0.00024
I4 0.00157 0.00072 0.00488
I5 -0.00009 -0.00021 -0.00010
I6 0.00396 -0.00444 0.00543
I7 0.00030 0.00012 0.00027
I8 -0.00016 -0.00013 0.00024
I9 -0.00059 -0.00023 0.00049
I10 -0.00059 -0.00020 0.00051
I11 0.00177 0.00070 0.00551
I12 -0.00046 -0.00007 0.00025
I13 0.00001 0.00015 0.00015
I14 0.00225 -0.00213 0.00167
I15 -0.00083 0.00018 -0.00053
I16 -0.00431 -0.00547 0.00225
I17 0.03877 0.02835 -0.05425
I18 -0.00656 0.00052 0.00450
I19 0.00023 -0.00123 0.00082
I20 -0.00014 -0.00010 0.00053
I21 -0.00002 -0.00004 0.00012
I22 -0.00004 0.00030 0.00039
I23 -0.00277 -0.00452 0.00116
I24 -0.00048 -0.00019 0.00000

I17 moved by 0.00404 0.00535 -0.01342; energy -279869.398219
Zn1 -0.00011 0.00050 0.00088
Zn2 -0.00054 -0.00040 -0.00061
Zn3 -0.00013 -0.00012 -0.00001
Zn4 0.02323 0.00812 -0.00499
Zn5 0.00047 -0.00033 0.00035
Zn6 0.00013 -0.00039 0.00104
Ag1 0.00034 0.00013 -0.00013
Ag2 -0.00121 0.00026 0.00023
Ag3 0.00655 -0.01215 -0.01407
Ag4 0.00093 0.00028 0.00020
Ag5 0.00033 -0.00044 -0.00031
Cu1 0.00011 -0.00031 0.00093
Cu2 0.00029 0.00007 -0.00004
Cu3 0.00032 -0.00061 0.00001
Cu4 -0.00090 -0.00049 -0.00013
Cu5 -0.00013 0.00031 0.00006
Cu6 -0.00002 0.01771 -0.00655
Na1 -0.00023 -0.00005 0.00021
I1 0.00022 0.00022 -0.00050
I2 0.00290 -0.00119 -0.00257
I3 -0.00015 -0.00002 0.00006
I4 -0.00189 -0.00034 -0.00476
I5 0.00016 -0.00006 -0.00051
I6 -0.00355 0.00437 -0.00571
I7 0.00010 0.00007 0.00018
I8 -0.00034 -0.00036 -0.00024
I9 0.00026 -0.00003 -0.00044
I10 0.00018 0.00027 -0.00041
I11 -0.00173 -0.00129 -0.00514
I12 -0.00055 0.00019 -0.00036
I13 0.00006 0.00005 -0.00008
I14 -0.00104 0.00224 -0.00170
I15 0.00051 0.00016 0.00021
I16 0.00447 0.00555 -0.00193
I17 -0.03983 -0.02728 0.05322
I18 0.00655 -0.00096 -0.00462
I19 0.00005 0.00105 0.00028
I20 0.00012 -0.00020 -0.00067
I21 0.00008 0.00015 0.00017
I22 0.00023 0.00044 -0.00022
I23 0.00352 0.00479 -0.00114
I24 0.00023 0.00012 -0.00020

I18 moved by 0.01500 0.00000 0.00000; energy -279869.398127
Zn1 -0.00040 0.00015 0.00035
Zn2 -0.00017 0.00038 -0.00067
Zn3 -0.00003 -0.00058 -0.00008
Zn4 0.00705 -0.00833 -0.01103
Zn5 -0.00142 -0.00030 -0.00198
Zn6 0.00104 -0.00005 0.00049
Ag1 -0.00033 0.00023 -0.00029
Ag2 -0.00100 0.00006 -0.00006
Ag3 -0.00031 0.00054 0.00086
Ag4 0.00074 -0.00028 -0.00002
Ag5 0.00006 0.00040 0.00040
Cu1 0.01236 -0.00433 0.01453
Cu2 -0.00010 0.00007 -0.00003
Cu3 0.00004 -0.00007 -0.00005
Cu4 0.02558 0.00812 -0.00637
Cu5 -0.00004 -0.00009 -0.00019
Cu6 -0.00014 -0.00041 0.00050
Na1 -0.00068 0.00023 -0.00034
I1 0.00021 0.00053 -0.00027
I2 0.00039 -0.00024 -0.00056
I3 0.00004 -0.00013 0.00026
I4 0.00885 0.00058 0.00393
I5 0.00081 -0.00242 0.00226
I6 0.00008 -0.00001 -0.00030
I7 0.00064 -0.00035 0.00121
I8 -0.00032 -0.00176 -0.00050
I9 0.00611 0.00021 -0.00315
I10 0.00024 -0.00010 -0.00020
I11 -0.00008 -0.00016 -0.00009
I12 0.00355 0.00659 -0.00280
I13 0.00019 0.00029 0.00005
I14 0.00065 0.00010 0.00011
I15 0.00832 0.00058 0.00411
I16 0.00031 0.00024 0.00014
I17 0.00624 -0.00090 -0.00586
I18 -0.08063 0.00322 0.00306
I19 0.00065 0.00114 0.00013
I20 -0.00001 -0.00017 -0.00015
I21 0.00060 -0.00167 0.00146
I22 0.00009 0.00031 0.00010
I23 0.00024 -0.00177 -0.00103
I24 0.00056 0.00014 0.00209

I18 moved by -0.01500 0.00000 0.00000; energy -279869.398139
Zn1 -0.00015 -0.00048 0.00008
Zn2 0.00030 -0.00129 0.00017
Zn3 0.00010 0.00039 -0.00007
Zn4 -0.00680 0.00843 0.01086
Zn5 0.00154 0.00028 0.00190
Zn6 -0.00036 0.00008 -0.00083
Ag1 0.00101 0.00014 -0.00046
Ag2 -0.00073 -0.00019 -0.00019
Ag3 -0.00003 -0.00062 -0.00079
Ag4 0.00097 0.00061 0.00027
Ag5 0.00014 -0.00035 0.00000
Cu1 -0.01307 0.00417 -0.01523
Cu2 -0.00019 -0.00021 0.00029
Cu3 0.00015 0.00018 -0.00024
Cu4 -0.02283 -0.00724 0.00560
Cu5 0.00038 0.00052 0.00058
Cu6 0.00018 0.00053 -0.00015
Na1 -0.00049 -0.00014 -0.00011
I1 -0.00035 -0.00015 -0.00010
I2 -0.00043 0.00034 0.00020
I3 -0.00019 -0.00010 0.00005
I4 -0.00935 -0.00019 -0.00375
I5 -0.00073 0.00217 -0.00288
I6 0.00023 0.00002 -0.00006
I7 -0.00022 0.00056 -0.00074
I8 -0.00019 0.00127 0.00050
I9 -0.00636 -0.00049 0.00310
I10 -0.00065 0.00018 0.00031
I11 0.00008 -0.00045 0.00038
I12 -0.00453 -0.00637 0.00267
I13 -0.00012 -0.00009 0.00001
I14 0.00061 -0.00006 -0.00012
I15 -0.00843 -0.00022 -0.00430
I16 -0.00003 -0.00005 0.00014
I17 -0.00674 0.00148 0.00582
I18 0.07842 -0.00503 -0.00153
I19 -0.00037 -0.00142 0.00096
I20 -0.00001 -0.00010 0.00001
I21 -0.00054 0.00175 -0.00115
I22 0.00009 0.00043 0.00007
I23 0.00046 0.00193 0.00105
I24 -0.00078 -0.00022 -0.00228

I18 moved by -0.00428 0.01438 -0.00001; energy -279869.398306
Zn1 -0.00032 -0.00097 0.00057
Zn2 -0.00009 -0.00119 -0.00010
Zn3 0.00023 -0.00019 -0.00008
Zn4 -0.01032 0.01882 0.02593
Zn5 0.00104 0.00042 -0.00015
Zn6 0.00015 0.00000 -0.00002
Ag1 0.00003 0.00019 -0.00030
Ag2 -0.00078 -0.00054 -0.00005
Ag3 -0.00006 -0.00020 -0.00015
Ag4 0.00076 -0.00006 0.00017
Ag5 0.00055 -0.00074 -0.00088
Cu1 -0.00948 0.00302 -0.01032
Cu2 -0.00015 -0.00017 0.00012
Cu3 -0.00020 0.00020 -0.00046
Cu4 0.00423 0.00149 -0.00038
Cu5 0.00009 0.00035 0.00037
Cu6 0.00006 0.00015 0.00017
Na1 -0.00030 0.00000 0.00016
I1 0.00008 0.00040 -0.00028
I2 -0.00025 0.00027 -0.00010
I3 -0.00008 -0.00033 0.00027
I4 -0.00215 -0.00019 -0.00064
I5 -0.00125 0.00418 -0.00429
I6 0.00018 0.00005 -0.00018
I7 0.00047 0.00136 0.00277
I8 -0.00136 0.00624 0.00224
I9 -0.00335 0.00004 0.00231
I10 -0.00058 0.00027 0.00054
I11 -0.00003 -0.00024 0.00012
I12 0.00211 0.00464 -0.00193
I13 -0.00002 0.00027 0.00022
I14 0.00058 0.00002 0.00002
I15 -0.00176 -0.00008 -0.00134
I16 0.00003 0.00011 0.00015
I17 -0.00235 0.00044 0.00221
I18 0.02687 -0.05072 -0.01918
I19 0.00045 0.00066 0.00027
I20 -0.00015 -0.00007 0.00000
I21 -0.00106 0.00285 -0.00181
I22 0.00021 0.00052 0.00003
I23 -0.00155 0.00861 0.00382
I24 -0.00049 0.00014 0.00017

I18 moved by 0.00428 -0.01438 0.00001; energy -279869.398312
Zn1 -0.00024 0.00065 -0.00015
Zn2 0.00022 0.00028 -0.00040
Zn3 -0.00016 -0.00002 -0.00007
Zn4 0.01010 -0.01853 -0.02503
Zn5 -0.00093 -0.00043 0.00004
Zn6 0.00052 0.00003 -0.00031
Ag1 0.00064 0.00018 -0.00046
Ag2 -0.00095 0.00041 -0.00020
Ag3 -0.00029 0.00014 0.00023
Ag4 0.00095 0.00039 0.00007
Ag5 -0.00033 0.00079 0.00127
Cu1 0.00910 -0.00360 0.01043
Cu2 -0.00014 0.00003 0.00014
Cu3 0.00040 -0.00009 0.00017
Cu4 -0.00409 -0.00165 0.00034
Cu5 0.00026 0.00009 0.00001
Cu6 -0.00001 -0.00004 0.00018
Na1 -0.00088 0.00009 -0.00062
I1 -0.00022 -0.00002 -0.00010
I2 0.00022 -0.00018 -0.00026
I3 -0.00006 0.00009 0.00003
I4 0.00190 0.00059 0.00092
I5 0.00132 -0.00441 0.00363
I6 0.00014 -0.00004 -0.00019
I7 -0.00005 -0.00116 -0.00230
I8 0.00090 -0.00699 -0.00236
I9 0.00302 -0.00030 -0.00227
I10 0.00017 -0.00019 -0.00043
I11 0.00003 -0.00036 0.00017
I12 -0.00308 -0.00452 0.00181
I13 0.00009 -0.00007 -0.00015
I14 0.00068 0.00002 -0.00002
I15 0.00141 0.00043 0.00101
I16 0.00025 0.00008 0.00013
I17 0.00197 0.00012 -0.00238
I18 -0.02640 0.05034 0.01818
I19 -0.00018 -0.00092 0.00082
I20 0.00013 -0.00018 -0.00014
I21 0.00116 -0.00280 0.00218
I22 -0.00003 0.00021 0.00014
I23 0.00220 -0.00823 -0.00369
I24 0.00026 -0.00021 -0.00038

I18 moved by -0.00404 -0.00535 0.01342; energy -279869.398205
Zn1 -0.00041 -0.00091 -0.00028
Zn2 -0.00008 -0.00016 -0.00012
Zn3 0.00010 0.00026 -0.00005
Zn4 -0.00790 0.01521 0.02308
Zn5 0.00143 0.00061 -0.00005
Zn6 0.00080 0.00059 -0.00125
Ag1 0.00108 0.00022 -0.00052
Ag2 -0.00057 -0.00036 -0.00016
Ag3 -0.00007 -0.00058 -0.00087
Ag4 0.00094 0.00026 0.00022
Ag5 0.00018 0.00007 -0.00011
Cu1 0.00988 -0.00365 0.01401
Cu2 -0.00021 0.00050 -0.00036
Cu3 -0.00033 0.00033 -0.00055
Cu4 -0.01397 -0.00416 0.00451
Cu5 -0.00032 -0.00011 0.00008
Cu6 0.00023 0.00063 -0.00016
Na1 -0.00058 -0.00001 0.00034
I1 -0.00027 0.00007 0.00017
I2 -0.00019 0.00029 0.00045
I3 -0.00023 -0.00035 0.00026
I4 -0.00036 -0.00003 0.00076
I5 0.00193 -0.00511 0.00399
I6 0.00007 -0.00001 0.00013
I7 0.00173 0.00200 0.00649
I8 -0.00026 0.00114 0.00021
I9 -0.00554 0.00027 0.00330
I10 -0.00063 0.00002 0.00062
I11 0.00006 -0.00043 0.00045
I12 -0.00473 -0.00687 0.00231
I13 -0.00001 0.00023 0.00061
I14 0.00057 -0.00004 -0.00018
I15 -0.00026 -0.00016 0.00010
I16 0.00018 -0.00010 0.00022
I17 -0.00636 0.00199 0.00503
I18 0.02203 -0.00049 -0.07173
I19 -0.00044 -0.00149 0.00110
I20 -0.00004 -0.00009 -0.00003
I21 0.00145 -0.00243 0.00230
I22 0.00010 0.00035 -0.00003
I23 -0.00007 0.00088 0.00040
I24 0.00108 0.00165 0.00530

I18 moved by 0.00404 0.00535 -0.01342; energy -279869.398200
Zn1 -0.00015 0.00059 0.00070
Zn2 0.00022 -0.00076 -0.00037
Zn3 -0.00003 -0.00045 -0.00010
Zn4 0.00769 -0.01434 -0.02252
Zn5 -0.00133 -0.00062 -0.00008
Zn6 -0.00013 -0.00055 0.00092
Ag1 -0.00041 0.00015 -0.00023
Ag2 -0.00116 0.00023 -0.00009
Ag3 -0.00027 0.00050 0.00094
Ag4 0.00078 0.00006 0.00002
Ag5 0.00003 -0.00002 0.00051
Cu1 -0.01090 0.00333 -0.01445
Cu2 -0.00008 -0.00063 0.00062
Cu3 0.00053 -0.00022 0.00026
Cu4 0.01514 0.00433 -0.00464
Cu5 0.00066 0.00055 0.00031
Cu6 -0.00018 -0.00052 0.00051
Na1 -0.00060 0.00010 -0.00080
I1 0.00013 0.00031 -0.00054
I2 0.00016 -0.00019 -0.00081
I3 0.00009 0.00012 0.00005
I4 0.00018 0.00044 -0.00046
I5 -0.00190 0.00495 -0.00466
I6 0.00025 0.00002 -0.00050
I7 -0.00134 -0.00187 -0.00617
I8 -0.00024 -0.00161 -0.00019
I9 0.00532 -0.00057 -0.00332
I10 0.00023 0.00006 -0.00051
I11 -0.00006 -0.00017 -0.00017
I12 0.00379 0.00711 -0.00243
I13 0.00008 -0.00003 -0.00055
I14 0.00069 0.00008 0.00017
I15 -0.00013 0.00051 -0.00046
I16 0.00010 0.00029 0.00006
I17 0.00585 -0.00140 -0.00511
I18 -0.02196 -0.00118 0.07173
I19 0.00070 0.00119 -0.00001
I20 0.00002 -0.00016 -0.00012
I21 -0.00133 0.00246 -0.00194
I22 0.00008 0.00039 0.00020
I23 0.00076 -0.00076 -0.00038
I24 -0.00125 -0.00169 -0.00537

I19 moved by 0.01500 0.00000 0.00000; energy -279869.398408
Zn1 -0.00031 -0.00016 0.00013
Zn2 -0.00113 -0.00012 0.00035
Zn3 0.00272 0.00854 -0.00258
Zn4 -0.00042 -0.00012 -0.00010
Zn5 -0.00008 -0.00011 0.00002
Zn6 0.00069 -0.00025 -0.00062
Ag1 0.00046 0.00018 -0.00013
Ag2 -0.00122 0.00003 -0.00071
Ag3 -0.00010 0.00047 -0.00004
Ag4 0.01238 -0.00462 0.01636
Ag5 -0.00043 0.00004 0.00031
Cu1 -0.00020 -0.00022 0.00016
Cu2 -0.00046 -0.00033 0.00018
Cu3 -0.00007 -0.00007 0.00028
Cu4 0.00014 -0.00004 -0.00012
Cu5 0.00031 -0.00032 0.00032
Cu6 0.00431 -0.00721 -0.01042
Na1 -0.00080 -0.00004 -0.00015
I1 0.00027 0.00037 0.00125
I2 -0.00014 0.00001 -0.00020
I3 0.00012 -0.00028 0.00003
I4 0.00056 -0.00028 0.00124
I5 -0.00004 -0.00013 -0.00020
I6 0.00054 0.00044 0.00158
I7 0.00027 0.00009 0.00020
I8 0.00240 -0.00036 -0.00208
I9 -0.00011 -0.00011 0.00006
I10 -0.00018 0.00004 -0.00010
I11 0.00013 -0.00046 0.00034
I12 -0.00046 0.00005 0.00010
I13 0.00239 0.00367 -0.00151
I14 0.00025 -0.00156 -0.00087
I15 -0.00002 0.00021 -0.00025
I16 0.00674 -0.00069 -0.00361
I17 -0.00011 -0.00134 -0.00062
I18 0.00045 0.00028 -0.00031
I19 -0.04289 0.00503 -0.00304
I20 0.00126 -0.00323 0.00309
I21 0.00517 0.00094 0.00074
I22 0.00699 0.00122 0.00107
I23 0.00045 0.00016 0.00000
I24 0.00019 0.00027 -0.00015

I19 moved by -0.01500 0.00000 0.00000; energy -279869.398403
Zn1 -0.00024 -0.00015 0.00030
Zn2 0.00124 -0.00079 -0.00082
Zn3 -0.00247 -0.00850 0.00235
Zn4 0.00053 0.00010 -0.00018
Zn5 0.00020 0.00011 -0.00013
Zn6 -0.00002 0.00029 0.00030
Ag1 0.00021 0.00019 -0.00062
Ag2 -0.00052 -0.00016 0.00046
Ag3 -0.00024 -0.00054 0.00012
Ag4 -0.01102 0.00519 -0.01696
Ag5 0.00064 0.00000 0.00009
Cu1 0.00001 -0.00020 0.00019
Cu2 0.00017 0.00019 0.00008
Cu3 0.00027 0.00018 -0.00058
Cu4 0.00011 -0.00003 0.00003
Cu5 0.00004 0.00076 0.00006
Cu6 -0.00416 0.00753 0.01102
Na1 -0.00037 0.00014 -0.00031
I1 -0.00042 0.00002 -0.00161
I2 0.00011 0.00008 -0.00016
I3 -0.00026 0.00004 0.00028
I4 -0.00082 0.00069 -0.00098
I5 0.00012 -0.00014 -0.00041
I6 -0.00024 -0.00045 -0.00200
I7 0.00014 0.00010 0.00025
I8 -0.00284 -0.00014 0.00200
I9 -0.00021 -0.00015 -0.00001
I10 -0.00023 0.00004 0.00021
I11 -0.00013 -0.00015 -0.00006
I12 -0.00055 0.00006 -0.00021
I13 -0.00234 -0.00351 0.00160
I14 0.00099 0.00162 0.00087
I15 -0.00030 0.00013 -0.00008
I16 -0.00655 0.00089 0.00397
I17 -0.00025 0.00189 0.00044
I18 -0.00057 -0.00067 0.00028
I19 0.04333 -0.00598 0.00479
I20 -0.00129 0.00297 -0.00323
I21 -0.00491 -0.00079 -0.00040
I22 -0.00697 -0.00052 -0.00093
I23 0.00024 0.00001 0.00003
I24 -0.00040 -0.00034 -0.00003

I19 moved by -0.00428 0.01438 -0.00001; energy -279869.398045
Zn1 -0.00043 -0.00012 0.00056
Zn2 0.00087 -0.00113 -0.00013
Zn3 0.00700 0.04322 -0.01256
Zn4 -0.00089 -0.00052 -0.00016
Zn5 0.00071 0.00040 0.00079
Zn6 0.00059 -0.00066 -0.00052
Ag1 -0.00013 0.00013 -0.00122
Ag2 -0.00061 -0.00013 0.00021
Ag3 0.00017 -0.00125 -0.00072
Ag4 -0.00427 0.00143 -0.00695
Ag5 0.00078 0.00021 0.00007
Cu1 -0.00030 -0.00026 0.00048
Cu2 -0.00018 -0.00023 0.00018
Cu3 -0.00002 0.00061 0.00009
Cu4 -0.00023 -0.00004 -0.00003
Cu5 0.00016 -0.00039 0.00031
Cu6 -0.00698 0.01058 0.01546
Na1 0.00000 0.00024 -0.00055
I1 -0.00048 0.00031 0.00005
I2 0.00015 0.00016 -0.00024
I3 -0.00034 0.00024 0.00007
I4 -0.00175 0.00342 -0.00274
I5 0.00007 -0.00005 -0.00034
I6 -0.00013 0.00129 0.00273
I7 0.00019 0.00000 0.00010
I8 -0.00172 -0.00038 0.00111
I9 -0.00023 -0.00025 -0.00008
I10 -0.00022 -0.00019 -0.00014
I11 -0.00022 0.00017 -0.00019
I12 -0.00021 0.00027 0.00032
I13 0.00172 0.00371 -0.00146
I14 -0.00057 0.00783 0.00284
I15 -0.00020 0.00039 -0.00028
I16 -0.00412 0.00060 0.00310
I17 -0.00188 0.01158 0.00263
I18 0.00104 0.00084 -0.00054
I19 0.01834 -0.08916 0.00431
I20 -0.00323 0.00657 -0.00594
I21 -0.00091 -0.00014 0.00005
I22 -0.00231 -0.00008 -0.00056
I23 0.00043 0.00032 0.00002
I24 0.00037 0.00044 -0.00016

I19 moved by 0.00428 -0.01438 0.00001; energy -279869.398040
Zn1 -0.00012 -0.00020 -0.00014
Zn2 -0.00074 0.00023 -0.00038
Zn3 -0.00753 -0.04646 0.01349
Zn4 0.00100 0.00051 -0.00012
Zn5 -0.00058 -0.00040 -0.00088
Zn6 0.00008 0.00070 0.00021
Ag1 0.00081 0.00023 0.00047
Ag2 -0.00112 0.00000 -0.00047
Ag3 -0.00051 0.00119 0.00078
Ag4 0.00583 -0.00118 0.00698
Ag5 -0.00057 -0.00017 0.00033
Cu1 0.00010 -0.00017 -0.00014
Cu2 -0.00011 0.00009 0.00009
Cu3 0.00022 -0.00051 -0.00037
Cu4 0.00048 -0.00002 -0.00007
Cu5 0.00018 0.00083 0.00008
Cu6 0.00657 -0.00990 -0.01395
Na1 -0.00118 -0.00016 0.00009
I1 0.00033 0.00008 -0.00038
I2 -0.00018 -0.00006 -0.00012
I3 0.00020 -0.00047 0.00023
I4 0.00148 -0.00294 0.00295
I5 0.00001 -0.00022 -0.00027
I6 0.00044 -0.00132 -0.00315
I7 0.00022 0.00019 0.00035
I8 0.00122 -0.00011 -0.00111
I9 -0.00011 -0.00002 0.00013
I10 -0.00018 0.00028 0.00024
I11 0.00022 -0.00078 0.00047
I12 -0.00080 -0.00016 -0.00043
I13 -0.00167 -0.00354 0.00154
I14 0.00185 -0.00802 -0.00294
I15 -0.00012 -0.00005 -0.00005
I16 0.00437 -0.00044 -0.00279
I17 0.00146 -0.01071 -0.00274
I18 -0.00113 -0.00120 0.00050
I19 -0.01681 0.09141 -0.00533
I20 0.00327 -0.00693 0.00593
I21 0.00096 0.00025 0.00024
I22 0.00250 0.00080 0.00073
I23 0.00026 -0.00015 0.00001
I24 -0.00058 -0.00051 -0.00002

I19 moved by -0.00404 -0.00535 0.01342; energy -279869.398180
Zn1 0.00060 0.00013 -0.00063
Zn2 0.00012 -0.00002 0.00063
Zn3 -0.00577 -0.03378 0.01186
Zn4 0.00078 0.00040 -0.00010
Zn5 -0.00065 -0.00032 -0.00109
Zn6 0.00131 -0.00059 -0.00064
Ag1 0.00015 -0.00036 -0.00035
Ag2 -0.00059 0.00009 -0.00044
Ag3 -0.00029 0.00115 0.00030
Ag4 0.01061 -0.00320 0.01035
Ag5 -0.00050 -0.00013 0.00035
Cu1 0.00024 -0.00007 -0.00012
Cu2 -0.00040 -0.00007 0.00009
Cu3 0.00039 0.00002 -0.00070
Cu4 0.00034 0.00005 -0.00009
Cu5 0.00010 0.00094 0.00000
Cu6 -0.00808 0.01167 0.01692
Na1 -0.00053 -0.00008 -0.00019
I1 0.00003 0.00183 0.00435
I2 -0.00029 -0.00001 0.00009
I3 0.00006 -0.00036 0.00055
I4 0.00164 -0.00208 0.00279
I5 -0.00014 -0.00017 -0.00030
I6 0.00143 0.00286 0.00730
I7 0.00020 0.00002 0.00041
I8 -0.00295 -0.00006 0.00253
I9 -0.00018 -0.00011 0.00013
I10 -0.00013 0.00028 0.00029
I11 -0.00002 -0.00052 0.00054
I12 -0.00038 0.00008 0.00057
I13 -0.00259 -0.00451 0.00158
I14 0.00070 0.00038 0.00013
I15 -0.00022 0.00008 -0.00011
I16 -0.00596 0.00127 0.00328
I17 -0.00034 -0.00161 -0.00018
I18 -0.00102 -0.00110 0.00058
I19 0.00678 0.03514 -0.06655
I20 0.00382 -0.00684 0.00552
I21 0.00013 0.00006 -0.00011
I22 0.00188 0.00022 0.00045
I23 0.00020 -0.00015 -0.00005
I24 -0.00047 -0.00051 0.00006

I19 moved by 0.00404 0.00535 -0.01342; energy -279869.398170
Zn1 -0.00117 -0.00045 0.00106
Zn2 0.00002 -0.00088 -0.00113
Zn3 0.00575 0.03204 -0.01187
Zn4 -0.00065 -0.00042 -0.00018
Zn5 0.00078 0.00032 0.00099
Zn6 -0.00063 0.00063 0.00032
Ag1 0.00052 0.00073 -0.00042
Ag2 -0.00115 -0.00022 0.00018
Ag3 -0.00005 -0.00121 -0.00022
Ag4 -0.00950 0.00362 -0.01053
Ag5 0.00071 0.00017 0.00005
Cu1 -0.00044 -0.00035 0.00047
Cu2 0.00011 -0.00007 0.00018
Cu3 -0.00019 0.00008 0.00041
Cu4 -0.00010 -0.00011 0.00000
Cu5 0.00025 -0.00050 0.00039
Cu6 0.00776 -0.01080 -0.01590
Na1 -0.00063 0.00017 -0.00027
I1 -0.00017 -0.00149 -0.00481
I2 0.00026 0.00011 -0.00045
I3 -0.00020 0.00013 -0.00024
I4 -0.00193 0.00255 -0.00256
I5 0.00021 -0.00010 -0.00031
I6 -0.00106 -0.00280 -0.00755
I7 0.00021 0.00017 0.00003
I8 0.00255 -0.00045 -0.00261
I9 -0.00015 -0.00015 -0.00008
I10 -0.00028 -0.00020 -0.00018
I11 0.00003 -0.00009 -0.00026
I12 -0.00063 0.00004 -0.00067
I13 0.00260 0.00464 -0.00150
I14 0.00055 -0.00028 -0.00008
I15 -0.00011 0.00026 -0.00022
I16 0.00614 -0.00106 -0.00296
I17 -0.00003 0.00211 0.00000
I18 0.00092 0.00075 -0.00062
I19 -0.00551 -0.03462 0.06716
I20 -0.00375 0.00645 -0.00555
I21 -0.00009 0.00005 0.00040
I22 -0.00167 0.00052 -0.00028
I23 0.00048 0.00031 0.00008
I24 0.00025 0.00044 -0.00024

I20 moved by 0.01500 0.00000 0.00000; energy -279869.398146
Zn1 -0.00024 0.00024 0.00062
Zn2 -0.00110 -0.00038 -0.00011
Zn3 0.01838 -0.00170 0.02272
Zn4 -0.00016 0.00077 -0.00021
Zn5 -0.00014 -0.00061 -0.00065
Zn6 0.00058 0.00081 -0.00023
Ag1 -0.00009 0.00022 -0.00078
Ag2 -0.00075 -0.00003 -0.00047
Ag3 -0.00168 -0.00135 0.00044
Ag4 0.00036 0.00018 -0.00026
Ag5 0.03037 0.00844 -0.01155
Cu1 -0.00001 0.00014 0.00047
Cu2 -0.00016 -0.00027 -0.00009
Cu3 -0.00083 0.00043 0.00067
Cu4 0.00030 -0.00014 -0.00027
Cu5 -0.00016 -0.00060 0.00007
Cu6 -0.00010 0.00047 0.00039
Na1 -0.00009 0.00013 -0.00005
I1 -0.00005 0.00014 -0.00010
I2 0.00288 0.00229 -0.00165
I3 -0.00001 0.00014 0.00038
I4 0.00026 0.00010 0.00034
I5 -0.00011 -0.00023 -0.00027
I6 0.00023 -0.00078 -0.00054
I7 0.00491 -0.00156 -0.00374
I8 -0.00039 -0.00034 -0.00003
I9 0.00004 0.00047 0.00146
I10 0.00544 0.00067 0.00211
I11 0.00104 -0.00234 0.00222
I12 -0.00018 -0.00016 0.00001
I13 0.00863 0.00131 0.00270
I14 0.00104 0.00011 0.00265
I15 0.00009 0.00073 -0.00019
I16 0.00030 -0.00004 0.00011
I17 -0.00013 -0.00076 -0.00063
I18 -0.00007 -0.00034 -0.00010
I19 0.00143 -0.00312 0.00395
I20 -0.07798 -0.00482 -0.01506
I21 0.00347 0.00288 -0.00133
I22 0.00023 0.00034 0.00012
I23 0.00445 -0.00151 -0.00314
I24 0.00001 0.00007 0.00002

I20 moved by -0.01500 0.00000 0.00000; energy -279869.398155
Zn1 -0.00033 -0.00056 -0.00020
Zn2 0.00125 -0.00051 -0.00039
Zn3 -0.01882 0.00165 -0.02411
Zn4 0.00027 -0.00079 -0.00006
Zn5 0.00025 0.00060 0.00054
Zn6 0.00010 -0.00077 -0.00009
Ag1 0.00076 0.00015 0.00002
Ag2 -0.00098 -0.00009 0.00021
Ag3 0.00130 0.00143 -0.00038
Ag4 0.00136 0.00015 0.00050
Ag5 -0.02795 -0.00769 0.01104
Cu1 -0.00019 -0.00058 -0.00014
Cu2 -0.00014 0.00013 0.00036
Cu3 0.00103 -0.00033 -0.00096
Cu4 -0.00004 0.00007 0.00017
Cu5 0.00050 0.00105 0.00032
Cu6 0.00015 -0.00036 -0.00003
Na1 -0.00108 -0.00005 -0.00042
I1 -0.00009 0.00024 -0.00027
I2 -0.00290 -0.00222 0.00129
I3 -0.00014 -0.00037 -0.00008
I4 -0.00052 0.00031 -0.00007
I5 0.00018 -0.00004 -0.00033
I6 0.00009 0.00077 0.00016
I7 -0.00462 0.00181 0.00434
I8 -0.00011 -0.00016 0.00003
I9 -0.00038 -0.00072 -0.00139
I10 -0.00569 -0.00058 -0.00193
I11 -0.00104 0.00173 -0.00192
I12 -0.00082 0.00027 -0.00011
I13 -0.00879 -0.00116 -0.00269
I14 0.00023 -0.00006 -0.00263
I15 -0.00042 -0.00038 -0.00013
I16 -0.00003 0.00023 0.00017
I17 -0.00024 0.00133 0.00045
I18 -0.00007 -0.00006 0.00008
I19 -0.00113 0.00289 -0.00288
I20 0.07636 0.00354 0.01700
I21 -0.00338 -0.00273 0.00160
I22 -0.00005 0.00039 0.00006
I23 -0.00369 0.00164 0.00308
I24 -0.00022 -0.00014 -0.00020

I20 moved by -0.00428 0.01438 -0.00001; energy -279869.398282
Zn1 -0.00054 0.00029 0.00084
Zn2 -0.00067 -0.00061 -0.00020
Zn3 -0.00657 0.00167 -0.00903
Zn4 0.00071 -0.00018 -0.00040
Zn5 0.00042 -0.00002 0.00016
Zn6 0.00030 -0.00103 -0.00098
Ag1 0.00027 0.00028 -0.00047
Ag2 -0.00091 -0.00008 0.00015
Ag3 -0.00359 0.03046 -0.00233
Ag4 0.00171 0.00014 0.00110
Ag5 -0.00124 -0.00267 0.00061
Cu1 -0.00016 -0.00038 0.00019
Cu2 -0.00024 -0.00036 -0.00017
Cu3 0.00031 -0.00007 -0.00039
Cu4 0.00001 -0.00008 0.00010
Cu5 -0.00001 0.00039 -0.00017
Cu6 0.00040 -0.00088 0.00004
Na1 -0.00066 0.00011 -0.00020
I1 0.00002 0.00005 -0.00045
I2 0.00455 0.00386 -0.00234
I3 -0.00012 0.00007 0.00015
I4 -0.00045 0.00049 -0.00026
I5 0.00002 -0.00011 -0.00024
I6 -0.00092 0.00517 0.00240
I7 -0.00185 0.00038 0.00203
I8 -0.00029 -0.00024 -0.00011
I9 -0.00011 -0.00005 0.00019
I10 -0.00118 -0.00018 -0.00056
I11 -0.00171 0.00401 -0.00263
I12 -0.00066 0.00041 -0.00021
I13 -0.00168 -0.00064 -0.00059
I14 0.00076 0.00036 0.00178
I15 -0.00004 0.00047 -0.00027
I16 0.00013 0.00015 0.00021
I17 -0.00123 0.00465 0.00142
I18 -0.00010 -0.00012 0.00006
I19 -0.00322 0.00665 -0.00618
I20 0.01808 -0.05622 0.01623
I21 0.00165 0.00271 -0.00086
I22 0.00000 0.00037 -0.00006
I23 -0.00091 0.00082 0.00149
I24 -0.00024 -0.00005 -0.00005

I20 moved by 0.00428 -0.01438 0.00001; energy -279869.398273
Zn1 -0.00001 -0.00060 -0.00041
Zn2 0.00081 -0.00030 -0.00029
Zn3 0.00666 -0.00205 0.00886
Zn4 -0.00059 0.00017 0.00012
Zn5 -0.00030 0.00001 -0.00027
Zn6 0.00039 0.00106 0.00064
Ag1 0.00040 0.00009 -0.00029
Ag2 -0.00082 -0.00005 -0.00040
Ag3 0.00335 -0.03304 0.00281
Ag4 0.00002 0.00019 -0.00084
Ag5 0.00125 0.00267 -0.00014
Cu1 -0.00004 -0.00005 0.00015
Cu2 -0.00005 0.00022 0.00043
Cu3 -0.00011 0.00018 0.00010
Cu4 0.00024 0.00001 -0.00020
Cu5 0.00036 0.00005 0.00055
Cu6 -0.00035 0.00099 0.00031
Na1 -0.00051 -0.00002 -0.00026
I1 -0.00016 0.00032 0.00007
I2 -0.00466 -0.00383 0.00201
I3 -0.00002 -0.00030 0.00016
I4 0.00019 -0.00008 0.00053
I5 0.00005 -0.00015 -0.00037
I6 0.00120 -0.00495 -0.00267
I7 0.00224 -0.00020 -0.00156
I8 -0.00021 -0.00026 0.00011
I9 -0.00022 -0.00021 -0.00015
I10 0.00077 0.00027 0.00067
I11 0.00176 -0.00467 0.00299
I12 -0.00034 -0.00030 0.00012
I13 0.00176 0.00083 0.00066
I14 0.00050 -0.00031 -0.00176
I15 -0.00029 -0.00012 -0.00006
I16 0.00015 0.00004 0.00008
I17 0.00089 -0.00422 -0.00166
I18 -0.00003 -0.00029 -0.00008
I19 0.00346 -0.00680 0.00713
I20 -0.01796 0.05861 -0.01688
I21 -0.00159 -0.00260 0.00116
I22 0.00018 0.00036 0.00022
I23 0.00160 -0.00065 -0.00146
I24 0.00002 -0.00002 -0.00013

I20 moved by -0.00404 -0.00535 0.01342; energy -279869.398222
Zn1 0.00013 -0.00059 -0.00084
Zn2 0.00090 -0.00050 -0.00027
Zn3 0.01806 -0.00336 0.02728
Zn4 -0.00009 -0.00051 0.00019
Zn5 -0.00011 -0.00041 -0.00058
Zn6 0.00046 0.00138 -0.00029
Ag1 -0.00020 0.00053 -0.00119
Ag2 -0.00075 -0.00017 -0.00062
Ag3 0.00259 -0.01330 -0.00079
Ag4 0.00017 0.00015 -0.00074
Ag5 -0.02184 -0.00525 0.00755
Cu1 -0.00007 -0.00048 -0.00031
Cu2 -0.00020 0.00012 0.00029
Cu3 0.00003 -0.00015 0.00004
Cu4 0.00035 -0.00014 -0.00028
Cu5 0.00045 0.00029 0.00069
Cu6 -0.00018 0.00053 0.00048
Na1 -0.00021 0.00017 -0.00060
I1 -0.00020 0.00022 0.00017
I2 -0.00493 -0.00371 0.00166
I3 0.00000 -0.00009 0.00058
I4 -0.00017 0.00011 0.00074
I5 0.00001 -0.00017 -0.00020
I6 0.00036 -0.00078 -0.00079
I7 -0.00387 0.00174 0.00376
I8 -0.00018 -0.00024 0.00016
I9 0.00022 0.00087 0.00259
I10 0.00004 0.00009 0.00092
I11 0.00180 -0.00378 0.00280
I12 -0.00025 -0.00031 0.00051
I13 -0.00046 0.00002 0.00000
I14 0.00243 0.00170 0.00633
I15 -0.00039 -0.00023 0.00006
I16 0.00017 0.00012 0.00009
I17 -0.00022 -0.00041 0.00025
I18 -0.00013 -0.00013 0.00004
I19 0.00370 -0.00612 0.00620
I20 0.00793 0.03396 -0.05954
I21 -0.00284 -0.00333 0.00151
I22 0.00015 0.00043 0.00019
I23 -0.00252 0.00168 0.00220
I24 -0.00014 0.00003 -0.00022

I20 moved by 0.00404 0.00535 -0.01342; energy -279869.398217
Zn1 -0.00069 0.00027 0.00125
Zn2 -0.00076 -0.00040 -0.00023
Zn3 -0.01901 0.00315 -0.02825
Zn4 0.00021 0.00049 -0.00046
Zn5 0.00021 0.00041 0.00050
Zn6 0.00022 -0.00134 -0.00004
Ag1 0.00087 -0.00016 0.00043
Ag2 -0.00098 0.00004 0.00036
Ag3 -0.00283 0.01279 0.00074
Ag4 0.00156 0.00019 0.00099
Ag5 0.02307 0.00547 -0.00724
Cu1 -0.00013 0.00004 0.00065
Cu2 -0.00010 -0.00026 -0.00002
Cu3 0.00017 0.00026 -0.00033
Cu4 -0.00009 0.00007 0.00018
Cu5 -0.00010 0.00014 -0.00029
Cu6 0.00024 -0.00043 -0.00012
Na1 -0.00096 -0.00008 0.00013
I1 0.00006 0.00016 -0.00054
I2 0.00482 0.00374 -0.00201
I3 -0.00014 -0.00015 -0.00028
I4 -0.00010 0.00030 -0.00047
I5 0.00007 -0.00009 -0.00041
I6 -0.00004 0.00076 0.00042
I7 0.00416 -0.00149 -0.00323
I8 -0.00032 -0.00026 -0.00016
I9 -0.00053 -0.00109 -0.00247
I10 -0.00048 -0.00002 -0.00084
I11 -0.00176 0.00313 -0.00247
I12 -0.00075 0.00042 -0.00061
I13 0.00059 0.00019 0.00007
I14 -0.00120 -0.00171 -0.00642
I15 0.00006 0.00058 -0.00038
I16 0.00011 0.00006 0.00020
I17 -0.00016 0.00100 -0.00041
I18 -0.00001 -0.00027 -0.00006
I19 -0.00349 0.00601 -0.00522
I20 -0.00792 -0.03408 0.06049
I21 0.00294 0.00352 -0.00123
I22 0.00003 0.00030 -0.00002
I23 0.00325 -0.00154 -0.00220
I24 -0.00008 -0.00009 0.00004

I21 moved by 0.01500 0.00000 0.00000; energy -279869.398098
Zn1 -0.00052 -0.00026 0.00033
Zn2 0.05248 0.01180 -0.00901
Zn3 -0.00070 0.00000 -0.00103
Zn4 -0.00055 -0.00013 -0.00051
Zn5 0.00009 -0.00024 0.00034
Zn6 0.00042 0.00120 0.00113
Ag1 0.00025 0.00028 -0.00026
Ag2 -0.00059 -0.00006 0.00046
Ag3 -0.00013 -0.00059 0.00009
Ag4 -0.00005 -0.00010 0.00007
Ag5 -0.00127 -0.00273 0.00114
Cu1 -0.00034 -0.00032 0.00013
Cu2 0.00180 -0.00213 -0.00458
Cu3 -0.00006 0.00060 -0.00047
Cu4 0.00040 -0.00013 0.00020
Cu5 0.00051 0.00004 -0.00018
Cu6 -0.00144 -0.00010 0.00029
Na1 -0.00066 0.00008 -0.00029
I1 0.00034 0.00012 -0.00045
I2 0.00026 0.00022 -0.00022
I3 0.00040 -0.00032 0.00107
I4 -0.00006 0.00028 0.00003
I5 0.00082 -0.00028 -0.00066
I6 0.00633 -0.00157 -0.00552
I7 0.00024 0.00000 0.00021
I8 -0.00010 -0.00026 0.00027
I9 -0.00010 -0.00010 -0.00009
I10 0.00040 -0.00061 0.00137
I11 -0.00005 -0.00045 -0.00008
I12 -0.00066 0.00000 -0.00035
I13 0.00022 0.00010 0.00015
I14 0.00088 0.00028 0.00000
I15 0.00296 0.00494 -0.00213
I16 0.00744 0.00089 0.00122
I17 0.00001 0.00031 -0.00007
I18 0.00051 -0.00118 0.00131
I19 0.00507 0.00038 0.00235
I20 0.00341 0.00257 -0.00118
I21 -0.08481 -0.00877 0.02130
I22 0.00654 -0.00077 -0.00500
I23 0.00049 -0.00033 -0.00050
I24 -0.00016 -0.00266 -0.00087

I21 moved by -0.01500 0.00000 0.00000; energy -279869.398115
Zn1 -0.00004 -0.00006 0.00009
Zn2 -0.04881 -0.01164 0.00759
Zn3 0.00077 -0.00019 0.00088
Zn4 0.00066 0.00011 0.00023
Zn5 0.00002 0.00023 -0.00043
Zn6 0.00025 -0.00119 -0.00147
Ag1 0.00042 0.00009 -0.00049
Ag2 -0.00113 -0.00006 -0.00072
Ag3 -0.00021 0.00053 -0.00002
Ag4 0.00177 0.00042 0.00019
Ag5 0.00147 0.00289 -0.00079
Cu1 0.00015 -0.00011 0.00021
Cu2 -0.00202 0.00212 0.00502
Cu3 0.00026 -0.00048 0.00018
Cu4 -0.00015 0.00006 -0.00029
Cu5 -0.00016 0.00040 0.00057
Cu6 0.00149 0.00019 0.00008
Na1 -0.00052 0.00000 -0.00017
I1 -0.00048 0.00026 0.00008
I2 -0.00029 -0.00013 -0.00014
I3 -0.00056 0.00007 -0.00081
I4 -0.00020 0.00012 0.00024
I5 -0.00075 0.00001 0.00006
I6 -0.00612 0.00159 0.00525
I7 0.00017 0.00019 0.00023
I8 -0.00039 -0.00024 -0.00026
I9 -0.00023 -0.00016 0.00015
I10 -0.00082 0.00070 -0.00128
I11 0.00006 -0.00015 0.00036
I12 -0.00034 0.00011 0.00025
I13 -0.00015 0.00010 -0.00008
I14 0.00038 -0.00025 0.00000
I15 -0.00326 -0.00453 0.00178
I16 -0.00697 -0.00068 -0.00088
I17 -0.00038 0.00025 -0.00010
I18 -0.00064 0.00080 -0.00135
I19 -0.00501 -0.00067 -0.00135
I20 -0.00344 -0.00285 0.00105
I21 0.08128 0.00757 -0.02011
I22 -0.00623 0.00146 0.00506
I23 0.00019 0.00052 0.00053
I24 -0.00003 0.00257 0.00068

I21 moved by -0.00428 0.01438 -0.00001; energy -279869.398198
Zn1 -0.00033 -0.00015 -0.00008
Zn2 -0.00375 0.00070 0.00094
Zn3 -0.00012 -0.00035 -0.00039
Zn4 0.00054 -0.00131 0.00140
Zn5 -0.00017 0.00074 0.00042
Zn6 0.00026 -0.00049 -0.00040
Ag1 0.00052 -0.00015 -0.00045
Ag2 -0.00093 0.00002 -0.00045
Ag3 -0.00017 -0.00022 0.00004
Ag4 0.00134 0.00044 0.00007
Ag5 -0.00004 0.02910 -0.00889
Cu1 0.00014 -0.00007 0.00046
Cu2 -0.00493 0.00845 0.01555
Cu3 0.00050 -0.00005 -0.00020
Cu4 0.00035 -0.00017 0.00052
Cu5 -0.00025 -0.00044 -0.00014
Cu6 0.00031 0.00007 0.00016
Na1 -0.00076 -0.00003 -0.00040
I1 -0.00034 0.00044 -0.00017
I2 0.00016 0.00029 -0.00006
I3 0.00019 0.00034 0.00293
I4 -0.00020 0.00010 0.00007
I5 -0.00030 0.00004 -0.00025
I6 -0.00162 0.00081 0.00231
I7 0.00021 0.00001 0.00027
I8 0.00008 -0.00013 0.00083
I9 -0.00015 -0.00024 -0.00004
I10 -0.00233 0.00286 -0.00393
I11 0.00004 -0.00019 0.00018
I12 -0.00053 0.00006 -0.00008
I13 0.00009 0.00015 0.00014
I14 0.00082 0.00040 0.00015
I15 0.00328 0.00556 -0.00242
I16 -0.00109 -0.00035 -0.00017
I17 -0.00029 0.00034 -0.00018
I18 -0.00189 0.00245 -0.00262
I19 -0.00046 -0.00023 0.00029
I20 0.00170 0.00254 -0.00123
I21 0.01619 -0.06881 -0.01024
I22 -0.00356 0.00082 0.00330
I23 -0.00044 0.00567 0.00063
I24 -0.00208 0.01100 0.00213

I21 moved by 0.00428 -0.01438 0.00001; energy -279869.398189
Zn1 -0.00022 -0.00017 0.00051
Zn2 0.00360 -0.00167 -0.00136
Zn3 0.00018 0.00015 0.00022
Zn4 -0.00042 0.00131 -0.00169
Zn5 0.00029 -0.00074 -0.00052
Zn6 0.00041 0.00052 0.00008
Ag1 0.00015 0.00053 -0.00031
Ag2 -0.00080 -0.00015 0.00020
Ag3 -0.00017 0.00014 0.00004
Ag4 0.00037 -0.00011 0.00018
Ag5 0.00009 -0.03125 0.01009
Cu1 -0.00033 -0.00035 -0.00010
Cu2 0.00440 -0.00830 -0.01432
Cu3 -0.00029 0.00016 -0.00010
Cu4 -0.00010 0.00011 -0.00061
Cu5 0.00059 0.00088 0.00053
Cu6 -0.00026 0.00003 0.00020
Na1 -0.00041 0.00012 -0.00006
I1 0.00020 -0.00006 -0.00020
I2 -0.00019 -0.00020 -0.00031
I3 -0.00034 -0.00058 -0.00264
I4 -0.00006 0.00031 0.00019
I5 0.00037 -0.00030 -0.00036
I6 0.00192 -0.00081 -0.00267
I7 0.00019 0.00018 0.00017
I8 -0.00058 -0.00036 -0.00083
I9 -0.00018 -0.00002 0.00009
I10 0.00198 -0.00284 0.00413
I11 -0.00004 -0.00041 0.00009
I12 -0.00048 0.00005 -0.00003
I13 -0.00002 0.00005 -0.00007
I14 0.00044 -0.00036 -0.00015
I15 -0.00357 -0.00517 0.00206
I16 0.00137 0.00053 0.00046
I17 -0.00007 0.00022 0.00001
I18 0.00171 -0.00279 0.00250
I19 0.00075 -0.00003 0.00079
I20 -0.00173 -0.00282 0.00111
I21 -0.01549 0.07075 0.00873
I22 0.00377 -0.00008 -0.00317
I23 0.00116 -0.00565 -0.00065
I24 0.00183 -0.01080 -0.00224

I21 moved by -0.00404 -0.00535 0.01342; energy -279869.398216
Zn1 -0.00055 0.00011 -0.00007
Zn2 -0.02384 -0.00641 0.00483
Zn3 0.00061 -0.00007 0.00042
Zn4 0.00004 0.00007 -0.00025
Zn5 0.00029 0.00036 -0.00114
Zn6 0.00012 -0.00090 -0.00112
Ag1 0.00088 -0.00021 -0.00095
Ag2 -0.00109 0.00001 -0.00091
Ag3 -0.00020 0.00036 -0.00002
Ag4 0.00186 0.00055 0.00000
Ag5 0.00086 -0.02048 0.00483
Cu1 -0.00019 -0.00022 -0.00016
Cu2 -0.00634 0.00990 0.01661
Cu3 -0.00027 -0.00002 0.00010
Cu4 -0.00015 0.00016 -0.00070
Cu5 0.00008 0.00062 0.00069
Cu6 0.00034 -0.00004 0.00030
Na1 -0.00068 -0.00007 -0.00034
I1 -0.00031 0.00013 0.00019
I2 -0.00027 -0.00016 0.00000
I3 0.00187 0.00183 0.00775
I4 -0.00011 0.00007 0.00041
I5 -0.00049 -0.00018 0.00017
I6 -0.00489 0.00185 0.00455
I7 0.00024 0.00006 0.00028
I8 0.00053 -0.00008 0.00191
I9 -0.00032 -0.00019 0.00026
I10 0.00212 -0.00247 0.00368
I11 0.00011 -0.00023 0.00027
I12 -0.00040 0.00019 0.00022
I13 -0.00011 -0.00003 -0.00004
I14 0.00037 -0.00025 0.00044
I15 -0.00428 -0.00620 0.00176
I16 -0.00002 -0.00007 0.00049
I17 -0.00014 0.00032 -0.00003
I18 0.00153 -0.00228 0.00228
I19 -0.00101 -0.00022 -0.00014
I20 -0.00328 -0.00350 0.00124
I21 0.04351 0.02564 -0.05339
I22 -0.00631 0.00192 0.00457
I23 0.00013 -0.00068 0.00066
I24 -0.00028 0.00081 0.00034

I21 moved by 0.00404 0.00535 -0.01342; energy -279869.398217
Zn1 0.00000 -0.00044 0.00050
Zn2 0.02488 0.00563 -0.00525
Zn3 -0.00054 -0.00014 -0.00057
Zn4 0.00006 -0.00010 -0.00003
Zn5 -0.00017 -0.00037 0.00104
Zn6 0.00054 0.00093 0.00080
Ag1 -0.00020 0.00058 0.00019
Ag2 -0.00064 -0.00014 0.00066
Ag3 -0.00015 -0.00042 0.00009
Ag4 -0.00015 -0.00023 0.00025
Ag5 -0.00059 0.01956 -0.00437
Cu1 -0.00001 -0.00021 0.00051
Cu2 0.00569 -0.00923 -0.01548
Cu3 0.00047 0.00012 -0.00039
Cu4 0.00041 -0.00022 0.00061
Cu5 0.00028 -0.00018 -0.00030
Cu6 -0.00029 0.00014 0.00005
Na1 -0.00049 0.00016 -0.00012
I1 0.00017 0.00025 -0.00057
I2 0.00023 0.00025 -0.00037
I3 -0.00195 -0.00203 -0.00732
I4 -0.00015 0.00034 -0.00015
I5 0.00056 -0.00008 -0.00078
I6 0.00507 -0.00182 -0.00484
I7 0.00017 0.00013 0.00017
I8 -0.00106 -0.00043 -0.00198
I9 -0.00001 -0.00007 -0.00021
I10 -0.00247 0.00251 -0.00351
I11 -0.00011 -0.00038 0.00001
I12 -0.00061 -0.00008 -0.00032
I13 0.00017 0.00023 0.00011
I14 0.00090 0.00029 -0.00044
I15 0.00402 0.00668 -0.00210
I16 0.00027 0.00026 -0.00023
I17 -0.00023 0.00024 -0.00014
I18 -0.00172 0.00195 -0.00236
I19 0.00130 -0.00002 0.00121
I20 0.00318 0.00318 -0.00136
I21 -0.04407 -0.02556 0.05258
I22 0.00661 -0.00124 -0.00448
I23 0.00055 0.00089 -0.00060
I24 0.00008 -0.00094 -0.00052

I22 moved by 0.01500 0.00000 0.00000; energy -279869.398241
Zn1 -0.00161 -0.00041 -0.00124
Zn2 0.00647 -0.01048 -0.01040
Zn3 0.00004 0.00095 -0.00049
Zn4 -0.00004 -0.00054 -0.00014
Zn5 0.00087 -0.00013 0.00053
Zn6 0.00013 0.00024 0.00010
Ag1 0.00024 0.00047 -0.00032
Ag2 0.00750 -0.00393 0.01460
Ag3 -0.00024 -0.00007 0.00005
Ag4 0.02416 0.01195 -0.00956
Ag5 -0.00004 -0.00054 0.00061
Cu1 -0.00054 -0.00017 0.00023
Cu2 -0.00022 0.00056 0.00109
Cu3 0.00017 0.00021 -0.00027
Cu4 -0.00002 0.00029 -0.00010
Cu5 0.00015 0.00057 0.00038
Cu6 -0.00014 -0.00039 -0.00028
Na1 -0.00063 -0.00025 -0.00025
I1 0.00435 0.00012 -0.00278
I2 0.00047 -0.00016 -0.00034
I3 -0.00010 -0.00012 -0.00001
I4 0.00200 0.00278 -0.00141
I5 0.00050 0.00016 -0.00043
I6 0.00063 -0.00027 -0.00068
I7 0.00027 0.00004 0.00032
I8 0.00532 0.00002 0.00255
I9 0.00012 -0.00203 0.00167
I10 -0.00030 0.00002 -0.00006
I11 0.00032 -0.00049 0.00105
I12 -0.00039 -0.00065 -0.00020
I13 0.00046 -0.00171 0.00126
I14 0.00060 -0.00011 -0.00003
I15 -0.00013 -0.00101 -0.00099
I16 0.00055 0.00040 0.00274
I17 -0.00001 0.00046 -0.00011
I18 -0.00006 -0.00008 0.00005
I19 0.00721 -0.00055 0.00451
I20 0.00012 -0.00018 0.00001
I21 0.00635 -0.00185 -0.00586
I22 -0.06550 0.00479 0.00509
I23 0.00113 0.00220 -0.00069
I24 -0.00017 -0.00012 -0.00019

I22 moved by -0.01500 0.00000 0.00000; energy -279869.398247
Zn1 0.00105 0.00009 0.00168
Zn2 -0.00616 0.00968 0.01001
Zn3 0.00003 -0.00116 0.00034
Zn4 0.00016 0.00054 -0.00014
Zn5 -0.00075 0.00013 -0.00064
Zn6 0.00055 -0.00022 -0.00042
Ag1 0.00043 -0.00010 -0.00044
Ag2 -0.00938 0.00396 -0.01553
Ag3 -0.00011 0.00000 0.00002
Ag4 -0.02072 -0.01076 0.00905
Ag5 0.00024 0.00059 -0.00022
Cu1 0.00035 -0.00025 0.00011
Cu2 -0.00007 -0.00071 -0.00084
Cu3 0.00002 -0.00010 -0.00002
Cu4 0.00027 -0.00035 0.00001
Cu5 0.00020 -0.00013 0.00001
Cu6 0.00019 0.00050 0.00064
Na1 -0.00054 0.00034 -0.00020
I1 -0.00444 0.00024 0.00234
I2 -0.00050 0.00025 -0.00002
I3 -0.00004 -0.00012 0.00032
I4 -0.00223 -0.00233 0.00166
I5 -0.00043 -0.00043 -0.00018
I6 -0.00033 0.00028 0.00031
I7 0.00014 0.00015 0.00013
I8 -0.00595 -0.00052 -0.00260
I9 -0.00044 0.00177 -0.00162
I10 -0.00010 0.00006 0.00017
I11 -0.00032 -0.00009 -0.00075
I12 -0.00062 0.00075 0.00009
I13 -0.00039 0.00188 -0.00118
I14 0.00066 0.00015 0.00003
I15 -0.00019 0.00134 0.00065
I16 -0.00029 -0.00021 -0.00248
I17 -0.00036 0.00010 -0.00006
I18 -0.00007 -0.00033 -0.00007
I19 -0.00675 0.00030 -0.00332
I20 -0.00015 -0.00008 -0.00016
I21 -0.00642 0.00200 0.00628
I22 0.06396 -0.00518 -0.00370
I23 -0.00046 -0.00207 0.00074
I24 -0.00005 0.00005 0.00001

I22 moved by -0.00428 0.01438 -0.00001; energy -279869.398332
Zn1 0.00049 0.00021 -0.00007
Zn2 -0.01218 0.02744 0.02759
Zn3 -0.00005 -0.00074 0.00008
Zn4 0.00035 -0.00046 -0.00011
Zn5 -0.00022 0.00001 0.00008
Zn6 0.00025 -0.00098 -0.00007
Ag1 0.00050 -0.00032 -0.00036
Ag2 -0.00829 0.00111 -0.01171
Ag3 -0.00043 0.00006 -0.00028
Ag4 0.00620 0.00061 -0.00093
Ag5 0.00010 0.00029 0.00022
Cu1 -0.00019 -0.00022 0.00024
Cu2 -0.00009 -0.00033 -0.00011
Cu3 0.00003 0.00004 -0.00018
Cu4 0.00057 -0.00062 0.00036
Cu5 0.00053 -0.00045 -0.00080
Cu6 -0.00008 0.00017 0.00037
Na1 -0.00074 -0.00019 -0.00021
I1 -0.00200 0.00062 0.00161
I2 -0.00045 0.00034 0.00003
I3 -0.00008 -0.00001 0.00011
I4 0.00071 0.00234 -0.00070
I5 0.00016 0.00010 -0.00024
I6 -0.00016 0.00029 0.00004
I7 0.00021 -0.00013 0.00039
I8 -0.00141 -0.00056 -0.00044
I9 -0.00089 0.00337 -0.00221
I10 -0.00017 0.00003 0.00008
I11 -0.00019 0.00104 0.00200
I12 -0.00093 0.00255 0.00034
I13 -0.00100 0.00326 -0.00187
I14 0.00078 0.00019 -0.00006
I15 -0.00195 0.00656 0.00297
I16 0.00040 0.00033 0.00216
I17 -0.00018 0.00049 -0.00003
I18 -0.00013 -0.00010 -0.00002
I19 -0.00102 -0.00019 -0.00056
I20 -0.00007 -0.00012 -0.00004
I21 -0.00286 0.00073 0.00330
I22 0.02371 -0.04869 -0.02028
I23 0.00102 0.00189 -0.00062
I24 -0.00022 0.00004 -0.00006

I22 moved by 0.00428 -0.01438 0.00001; energy -279869.398327
Zn1 -0.00106 -0.00053 0.00048
Zn2 0.01181 -0.02746 -0.02647
Zn3 0.00011 0.00053 -0.00022
Zn4 -0.00024 0.00046 -0.00016
Zn5 0.00034 -0.00001 -0.00019
Zn6 0.00043 0.00101 -0.00024
Ag1 0.00017 0.00069 -0.00040
Ag2 0.00648 -0.00138 0.01128
Ag3 0.00009 -0.00013 0.00036
Ag4 -0.00459 -0.00039 0.00124
Ag5 0.00010 -0.00025 0.00017
Cu1 0.00000 -0.00021 0.00011
Cu2 -0.00020 0.00019 0.00038
Cu3 0.00017 0.00007 -0.00011
Cu4 -0.00031 0.00056 -0.00046
Cu5 -0.00017 0.00090 0.00118
Cu6 0.00014 -0.00006 -0.00002
Na1 -0.00043 0.00027 -0.00024
I1 0.00186 -0.00024 -0.00198
I2 0.00042 -0.00025 -0.00038
I3 -0.00006 -0.00023 0.00020
I4 -0.00097 -0.00192 0.00096
I5 -0.00009 -0.00037 -0.00037
I6 0.00047 -0.00029 -0.00041
I7 0.00020 0.00032 0.00006
I8 0.00091 0.00005 0.00045
I9 0.00055 -0.00359 0.00223
I10 -0.00024 0.00006 0.00003
I11 0.00019 -0.00162 -0.00169
I12 -0.00006 -0.00256 -0.00048
I13 0.00111 -0.00313 0.00201
I14 0.00048 -0.00015 0.00006
I15 0.00158 -0.00603 -0.00323
I16 -0.00013 -0.00015 -0.00191
I17 -0.00019 0.00008 -0.00014
I18 -0.00001 -0.00030 -0.00001
I19 0.00129 -0.00005 0.00164
I20 0.00005 -0.00014 -0.00011
I21 0.00291 -0.00063 -0.00299
I22 -0.02277 0.04876 0.01884
I23 -0.00036 -0.00177 0.00067
I24 0.00000 -0.00011 -0.00011

I22 moved by -0.00404 -0.00535 0.01342; energy -279869.398254
Zn1 0.00072 0.00039 -0.00018
Zn2 -0.00743 0.01512 0.01712
Zn3 -0.00023 -0.00008 0.00010
Zn4 -0.00001 0.00050 -0.00006
Zn5 0.00055 0.00051 -0.00109
Zn6 0.00020 -0.00092 -0.00045
Ag1 0.00053 -0.00018 -0.00039
Ag2 0.01128 -0.00375 0.01543
Ag3 -0.00043 0.00009 -0.00030
Ag4 -0.01576 -0.00681 0.00542
Ag5 0.00027 0.00072 -0.00025
Cu1 0.00036 -0.00015 0.00001
Cu2 -0.00010 -0.00062 -0.00083
Cu3 0.00012 0.00069 -0.00068
Cu4 -0.00002 -0.00005 0.00044
Cu5 0.00021 0.00049 0.00009
Cu6 -0.00060 -0.00013 0.00027
Na1 -0.00050 0.00003 -0.00012
I1 -0.00360 0.00081 0.00248
I2 -0.00035 0.00002 0.00038
I3 -0.00012 -0.00028 0.00043
I4 -0.00222 -0.00288 0.00147
I5 -0.00018 -0.00015 0.00030
I6 -0.00011 0.00037 0.00059
I7 0.00008 -0.00013 0.00028
I8 0.00060 -0.00037 0.00097
I9 0.00093 -0.00417 0.00278
I10 -0.00028 0.00005 0.00034
I11 0.00047 0.00181 0.00480
I12 -0.00054 0.00071 0.00007
I13 0.00129 -0.00249 0.00200
I14 0.00068 0.00004 -0.00013
I15 -0.00029 0.00002 0.00014
I16 0.00277 0.00246 0.00771
I17 -0.00021 0.00027 0.00027
I18 -0.00003 -0.00033 -0.00016
I19 -0.00117 -0.00027 -0.00004
I20 -0.00001 -0.00023 -0.00005
I21 -0.00585 0.00223 0.00513
I22 0.01966 -0.00108 -0.06510
I23 -0.00059 -0.00229 0.00078
I24 -0.00009 0.00001 0.00001

I22 moved by 0.00404 0.00535 -0.01342; energy -279869.398252
Zn1 -0.00129 -0.00072 0.00058
Zn2 0.00737 -0.01530 -0.01722
Zn3 0.00029 -0.00014 -0.00025
Zn4 0.00012 -0.00051 -0.00022
Zn5 -0.00044 -0.00051 0.00098
Zn6 0.00047 0.00095 0.00013
Ag1 0.00014 0.00055 -0.00037
Ag2 -0.01376 0.00373 -0.01642
Ag3 0.00009 -0.00017 0.00038
Ag4 0.01840 0.00742 -0.00526
Ag5 -0.00007 -0.00068 0.00064
Cu1 -0.00056 -0.00027 0.00033
Cu2 -0.00019 0.00047 0.00109
Cu3 0.00008 -0.00058 0.00039
Cu4 0.00027 -0.00001 -0.00054
Cu5 0.00014 -0.00005 0.00030
Cu6 0.00064 0.00024 0.00010
Na1 -0.00067 0.00005 -0.00033
I1 0.00353 -0.00046 -0.00291
I2 0.00033 0.00007 -0.00074
I3 -0.00002 0.00004 -0.00012
I4 0.00199 0.00335 -0.00122
I5 0.00026 -0.00012 -0.00091
I6 0.00042 -0.00037 -0.00096
I7 0.00033 0.00032 0.00017
I8 -0.00107 -0.00012 -0.00096
I9 -0.00129 0.00400 -0.00277
I10 -0.00012 0.00003 -0.00024
I11 -0.00047 -0.00246 -0.00461
I12 -0.00047 -0.00060 -0.00016
I13 -0.00117 0.00261 -0.00189
I14 0.00058 0.00000 0.00013
I15 -0.00004 0.00028 -0.00048
I16 -0.00242 -0.00222 -0.00731
I17 -0.00016 0.00029 -0.00045
I18 -0.00010 -0.00007 0.00013
I19 0.00143 0.00003 0.00109
I20 -0.00001 -0.00002 -0.00010
I21 0.00579 -0.00208 -0.00477
I22 -0.01949 0.00071 0.06568
I23 0.00125 0.00239 -0.00073
I24 -0.00013 -0.00008 -0.00019

I23 moved by 0.01500 0.00000 0.00000; energy -279869.398466
Zn1 -0.00039 -0.00018 0.00023
Zn2 -0.00025 -0.00039 -0.00020
Zn3 -0.00133 -0.00001 0.00063
Zn4 0.00149 0.00658 -0.00185
Zn5 0.00018 0.00002 -0.00033
Zn6 0.00050 0.00003 -0.00008
Ag1 -0.00009 0.00012 -0.00084
Ag2 -0.00089 -0.00006 -0.00018
Ag3 -0.00027 -0.00016 0.00044
Ag4 0.00086 0.00016 0.00002
Ag5 0.00455 -0.00907 -0.01062
Cu1 0.00002 -0.00024 0.00040
Cu2 -0.00005 0.00062 0.00016
Cu3 -0.00005 -0.00020 -0.00015
Cu4 -0.00021 0.00001 -0.00002
Cu5 -0.00029 0.00027 0.00032
Cu6 0.00013 -0.00056 0.00047
Na1 0.01044 -0.00260 0.01349
I1 -0.00002 0.00021 -0.00011
I2 0.00001 0.00007 -0.00030
I3 0.00012 -0.00046 0.00034
I4 -0.00006 0.00013 0.00019
I5 -0.00007 -0.00004 -0.00013
I6 0.00006 -0.00002 -0.00021
I7 0.00031 0.00003 0.00002
I8 -0.00021 -0.00052 0.00007
I9 -0.00023 -0.00013 0.00014
I10 0.00007 0.00000 0.00056
I11 0.00001 -0.00028 0.00012
I12 0.00312 -0.00043 -0.00315
I13 0.00668 0.00136 0.00125
I14 0.00268 -0.00007 0.00044
I15 -0.00013 0.00018 -0.00018
I16 0.00039 0.00037 0.00003
I17 0.00196 0.00381 -0.00154
I18 -0.00019 -0.00218 -0.00130
I19 0.00025 0.00000 0.00046
I20 0.00405 -0.00023 -0.00210
I21 0.00018 -0.00074 -0.00036
I22 0.00089 0.00133 -0.00033
I23 -0.03543 0.00696 0.00097
I24 0.00120 -0.00366 0.00324

I23 moved by -0.01500 0.00000 0.00000; energy -279869.398457
Zn1 -0.00018 -0.00014 0.00019
Zn2 0.00039 -0.00052 -0.00030
Zn3 0.00139 -0.00020 -0.00076
Zn4 -0.00124 -0.00628 0.00150
Zn5 -0.00007 -0.00002 0.00023
Zn6 0.00018 0.00000 -0.00024
Ag1 0.00076 0.00024 0.00009
Ag2 -0.00084 -0.00007 -0.00008
Ag3 -0.00007 0.00010 -0.00037
Ag4 0.00085 0.00016 0.00023
Ag5 -0.00424 0.00932 0.01125
Cu1 -0.00021 -0.00018 -0.00006
Cu2 -0.00024 -0.00076 0.00011
Cu3 0.00025 0.00031 -0.00014
Cu4 0.00047 -0.00008 -0.00008
Cu5 0.00064 0.00017 0.00007
Cu6 -0.00009 0.00067 -0.00012
Na1 -0.01182 0.00280 -0.01443
I1 -0.00012 0.00018 -0.00026
I2 -0.00004 0.00002 -0.00007
I3 -0.00026 0.00022 -0.00004
I4 -0.00020 0.00027 0.00008
I5 0.00014 -0.00023 -0.00047
I6 0.00025 0.00003 -0.00016
I7 0.00010 0.00017 0.00043
I8 -0.00029 0.00003 -0.00007
I9 -0.00010 -0.00013 -0.00008
I10 -0.00048 0.00008 -0.00048
I11 -0.00001 -0.00032 0.00016
I12 -0.00404 0.00052 0.00294
I13 -0.00636 -0.00111 -0.00111
I14 -0.00148 0.00011 -0.00047
I15 -0.00020 0.00016 -0.00014
I16 -0.00011 -0.00018 0.00025
I17 -0.00234 -0.00328 0.00137
I18 0.00004 0.00180 0.00128
I19 0.00004 -0.00024 0.00062
I20 -0.00410 -0.00003 0.00199
I21 -0.00012 0.00084 0.00065
I22 -0.00070 -0.00058 0.00049
I23 0.03588 -0.00745 -0.00059
I24 -0.00143 0.00359 -0.00341

I23 moved by -0.00428 0.01438 -0.00001; energy -279869.398051
Zn1 0.00002 0.00005 0.00075
Zn2 -0.00082 -0.00122 -0.00047
Zn3 0.00083 -0.00067 0.00030
Zn4 0.00438 0.04737 -0.01026
Zn5 0.00050 -0.00106 -0.00065
Zn6 0.00019 0.00017 0.00001
Ag1 0.00065 0.00025 -0.00007
Ag2 -0.00091 -0.00023 0.00027
Ag3 -0.00031 0.00072 0.00032
Ag4 0.00030 0.00007 0.00029
Ag5 -0.00904 0.01152 0.01511
Cu1 -0.00047 -0.00036 -0.00055
Cu2 0.00000 -0.00139 -0.00048
Cu3 -0.00016 -0.00018 -0.00011
Cu4 0.00093 0.00003 -0.00039
Cu5 0.00078 0.00046 0.00008
Cu6 0.00003 -0.00072 0.00039
Na1 -0.00573 0.00086 -0.00611
I1 -0.00007 0.00004 -0.00033
I2 -0.00012 -0.00018 -0.00031
I3 -0.00040 0.00062 -0.00030
I4 0.00010 0.00049 0.00048
I5 0.00016 -0.00031 -0.00021
I6 0.00027 0.00011 -0.00019
I7 0.00012 0.00035 0.00040
I8 -0.00076 0.00069 -0.00074
I9 -0.00032 -0.00006 0.00006
I10 -0.00014 0.00150 0.00336
I11 -0.00003 -0.00047 0.00002
I12 -0.00258 -0.00005 0.00168
I13 -0.00110 -0.00020 -0.00019
I14 -0.00018 -0.00003 -0.00028
I15 -0.00018 0.00047 -0.00015
I16 0.00068 0.00059 0.00009
I17 0.00197 0.00447 -0.00173
I18 -0.00179 0.00815 0.00378
I19 0.00019 0.00009 0.00044
I20 -0.00269 0.00018 0.00191
I21 -0.00043 0.00590 0.00154
I22 0.00194 0.00256 -0.00073
I23 0.01786 -0.08854 -0.00059
I24 -0.00364 0.00796 -0.00644

I23 moved by 0.00428 -0.01438 0.00001; energy -279869.398037
Zn1 -0.00057 -0.00037 -0.00031
Zn2 0.00096 0.00031 -0.00004
Zn3 -0.00076 0.00047 -0.00045
Zn4 -0.00472 -0.05094 0.01091
Zn5 -0.00039 0.00106 0.00055
Zn6 0.00049 -0.00013 -0.00033
Ag1 0.00002 0.00012 -0.00069
Ag2 -0.00082 0.00010 -0.00052
Ag3 -0.00003 -0.00079 -0.00024
Ag4 0.00141 0.00026 -0.00005
Ag5 0.00877 -0.01091 -0.01368
Cu1 0.00028 -0.00007 0.00090
Cu2 -0.00028 0.00125 0.00074
Cu3 0.00036 0.00030 -0.00018
Cu4 -0.00068 -0.00010 0.00030
Cu5 -0.00044 -0.00002 0.00031
Cu6 0.00001 0.00082 -0.00004
Na1 0.00453 -0.00084 0.00559
I1 -0.00007 0.00034 -0.00004
I2 0.00009 0.00027 -0.00006
I3 0.00026 -0.00086 0.00061
I4 -0.00035 -0.00009 -0.00022
I5 -0.00008 0.00005 -0.00039
I6 0.00004 -0.00010 -0.00019
I7 0.00029 -0.00015 0.00004
I8 0.00025 -0.00118 0.00072
I9 -0.00001 -0.00020 -0.00001
I10 -0.00027 -0.00143 -0.00326
I11 0.00004 -0.00013 0.00026
I12 0.00158 0.00017 -0.00179
I13 0.00115 0.00040 0.00025
I14 0.00145 0.00006 0.00028
I15 -0.00015 -0.00012 -0.00018
I16 -0.00040 -0.00040 0.00020
I17 -0.00237 -0.00395 0.00158
I18 0.00170 -0.00878 -0.00393
I19 0.00010 -0.00034 0.00064
I20 0.00265 -0.00045 -0.00203
I21 0.00047 -0.00563 -0.00123
I22 -0.00170 -0.00177 0.00088
I23 -0.01629 0.09193 -0.00132
I24 0.00349 -0.00814 0.00641

I23 moved by -0.00404 -0.00535 0.01342; energy -279869.398277
Zn1 -0.00067 -0.00029 -0.00054
Zn2 0.00052 -0.00013 -0.00001
Zn3 0.00013 0.00023 0.00053
Zn4 -0.00354 -0.03291 0.00914
Zn5 0.00074 -0.00030 -0.00045
Zn6 0.00088 0.00020 -0.00102
Ag1 0.00075 0.00037 -0.00062
Ag2 -0.00062 0.00012 -0.00044
Ag3 0.00000 -0.00009 -0.00046
Ag4 0.00122 0.00026 0.00003
Ag5 -0.00880 0.01369 0.01469
Cu1 -0.00033 -0.00056 0.00012
Cu2 -0.00009 0.00110 0.00030
Cu3 -0.00014 0.00008 -0.00012
Cu4 0.00038 -0.00025 0.00005
Cu5 -0.00035 0.00008 0.00033
Cu6 -0.00007 0.00077 -0.00012
Na1 0.00896 -0.00182 0.00924
I1 -0.00011 0.00023 -0.00010
I2 0.00011 0.00024 0.00005
I3 -0.00007 -0.00054 0.00074
I4 -0.00002 0.00016 0.00066
I5 -0.00021 0.00036 0.00092
I6 0.00004 -0.00006 -0.00002
I7 0.00026 -0.00001 0.00043
I8 0.00014 -0.00071 0.00084
I9 -0.00028 -0.00017 0.00005
I10 0.00088 0.00172 0.00486
I11 0.00005 -0.00032 0.00028
I12 -0.00444 0.00070 0.00313
I13 0.00027 0.00013 -0.00024
I14 0.00108 -0.00015 -0.00036
I15 -0.00020 0.00002 -0.00024
I16 -0.00020 -0.00030 0.00023
I17 -0.00286 -0.00431 0.00126
I18 -0.00031 0.00065 0.00046
I19 0.00008 -0.00025 0.00054
I20 -0.00335 0.00034 0.00156
I21 -0.00032 -0.00135 0.00049
I22 -0.00150 -0.00155 0.00078
I23 0.00828 0.03178 -0.05213
I24 0.00371 -0.00716 0.00515

I23 moved by 0.00404 0.00535 -0.01342; energy -279869.398283
Zn1 0.00012 -0.00003 0.00097
Zn2 -0.00036 -0.00078 -0.00050
Zn3 -0.00007 -0.00044 -0.00069
Zn4 0.00368 0.03166 -0.00950
Zn5 -0.00062 0.00030 0.00035
Zn6 -0.00021 -0.00017 0.00071
Ag1 -0.00009 -0.00001 -0.00013
Ag2 -0.00111 -0.00025 0.00019
Ag3 -0.00035 0.00002 0.00054
Ag4 0.00048 0.00007 0.00022
Ag5 0.00874 -0.01305 -0.01395
Cu1 0.00014 0.00014 0.00022
Cu2 -0.00020 -0.00123 -0.00003
Cu3 0.00034 0.00003 -0.00017
Cu4 -0.00012 0.00019 -0.00015
Cu5 0.00069 0.00036 0.00006
Cu6 0.00011 -0.00066 0.00048
Na1 -0.01045 0.00194 -0.00989
I1 -0.00003 0.00015 -0.00028
I2 -0.00013 -0.00015 -0.00041
I3 -0.00007 0.00030 -0.00044
I4 -0.00023 0.00025 -0.00039
I5 0.00028 -0.00064 -0.00156
I6 0.00028 0.00006 -0.00035
I7 0.00015 0.00021 0.00002
I8 -0.00065 0.00022 -0.00086
I9 -0.00005 -0.00009 0.00000
I10 -0.00125 -0.00162 -0.00468
I11 -0.00004 -0.00028 0.00000
I12 0.00356 -0.00062 -0.00332
I13 -0.00023 0.00006 0.00029
I14 0.00019 0.00019 0.00036
I15 -0.00013 0.00032 -0.00009
I16 0.00047 0.00049 0.00005
I17 0.00243 0.00480 -0.00142
I18 0.00016 -0.00101 -0.00045
I19 0.00021 0.00000 0.00054
I20 0.00328 -0.00060 -0.00168
I21 0.00038 0.00142 -0.00020
I22 0.00173 0.00235 -0.00063
I23 -0.00718 -0.03088 0.05202
I24 -0.00384 0.00697 -0.00524

I24 moved by 0.01500 0.00000 0.00000; energy -279869.398105
Zn1 -0.00035 -0.00074 -0.00020
Zn2 -0.00027 0.00039 -0.00042
Zn3 -0.00098 0.00006 -0.00001
Zn4 0.01866 -0.00094 0.02379
Zn5 0.00032 0.00093 -0.00020
Zn6 0.00022 0.00051 0.00032
Ag1 0.00048 0.00022 -0.00071
Ag2 -0.00089 0.00018 0.00004
Ag3 -0.00119 0.00016 0.00102
Ag4 0.00100 0.00004 -0.00010
Ag5 -0.00003 0.00053 0.00037
Cu1 -0.00041 -0.00024 0.00001
Cu2 0.00049 0.00023 0.00047
Cu3 0.00003 -0.00013 -0.00020
Cu4 0.00045 -0.00004 0.00021
Cu5 0.02686 0.00908 -0.00841
Cu6 -0.00042 -0.00066 0.00006
Na1 -0.00095 0.00007 -0.00053
I1 0.00009 0.00079 0.00114
I2 0.00977 0.00105 0.00367
I3 0.00131 -0.00319 0.00322
I4 0.00018 -0.00006 0.00036
I5 0.00013 -0.00015 -0.00029
I6 0.00408 0.00369 -0.00231
I7 0.00031 0.00039 0.00046
I8 -0.00005 -0.00024 0.00012
I9 -0.00031 -0.00021 0.00007
I10 -0.00008 -0.00033 -0.00011
I11 0.00356 -0.00141 -0.00301
I12 -0.00062 -0.00001 -0.00011
I13 0.00403 0.00355 -0.00161
I14 0.00067 -0.00001 0.00010
I15 0.00657 -0.00242 -0.00638
I16 0.00030 0.00015 0.00022
I17 0.00779 0.00144 0.00239
I18 0.00061 -0.00039 0.00142
I19 0.00044 0.00046 0.00046
I20 0.00010 -0.00023 -0.00011
I21 -0.00004 -0.00199 -0.00089
I22 0.00003 0.00024 0.00004
I23 0.00166 -0.00323 0.00329
I24 -0.08354 -0.00755 -0.01767

I24 moved by -0.01500 0.00000 0.00000; energy -279869.398119
Zn1 -0.00022 0.00043 0.00063
Zn2 0.00041 -0.00131 -0.00008
Zn3 0.00107 -0.00025 -0.00015
Zn4 -0.01902 0.00105 -0.02526
Zn5 -0.00020 -0.00093 0.00009
Zn6 0.00045 -0.00048 -0.00064
Ag1 0.00020 0.00014 -0.00005
Ag2 -0.00084 -0.00031 -0.00030
Ag3 0.00085 -0.00024 -0.00094
Ag4 0.00072 0.00028 0.00034
Ag5 0.00024 -0.00049 0.00002
Cu1 0.00021 -0.00018 0.00033
Cu2 -0.00076 -0.00026 -0.00027
Cu3 0.00016 0.00024 -0.00008
Cu4 -0.00019 -0.00002 -0.00031
Cu5 -0.02399 -0.00771 0.00794
Cu6 0.00047 0.00077 0.00030
Na1 -0.00022 0.00001 0.00007
I1 -0.00023 -0.00040 -0.00150
I2 -0.00954 -0.00095 -0.00390
I3 -0.00146 0.00294 -0.00289
I4 -0.00044 0.00047 -0.00009
I5 -0.00006 -0.00011 -0.00032
I6 -0.00377 -0.00371 0.00195
I7 0.00010 -0.00020 -0.00001
I8 -0.00046 -0.00026 -0.00013
I9 -0.00002 -0.00006 -0.00002
I10 -0.00032 0.00040 0.00022
I11 -0.00365 0.00083 0.00341
I12 -0.00039 0.00012 0.00001
I13 -0.00395 -0.00330 0.00164
I14 0.00059 0.00005 -0.00010
I15 -0.00678 0.00270 0.00589
I16 -0.00002 0.00003 0.00006
I17 -0.00839 -0.00092 -0.00263
I18 -0.00073 -0.00001 -0.00144
I19 -0.00015 -0.00071 0.00062
I20 -0.00013 -0.00003 -0.00003
I21 0.00009 0.00213 0.00119
I22 0.00015 0.00050 0.00014
I23 -0.00097 0.00342 -0.00328
I24 0.08117 0.00629 0.01957

I24 moved by -0.00428 0.01438 -0.00001; energy -279869.398227
Zn1 -0.00008 -0.00007 0.00030
Zn2 0.00094 -0.00054 -0.00045
Zn3 -0.00121 -0.00011 0.00002
Zn4 -0.00684 0.00180 -0.01014
Zn5 -0.00019 -0.00106 -0.00045
Zn6 0.00016 0.00011 0.00024
Ag1 0.00033 0.00009 -0.00015
Ag2 -0.00086 -0.00017 -0.00008
Ag3 0.00005 -0.00006 -0.00022
Ag4 0.00080 0.00012 0.00031
Ag5 0.00038 -0.00135 0.00022
Cu1 -0.00015 -0.00014 0.00009
Cu2 -0.00123 0.02926 -0.00709
Cu3 0.00010 -0.00029 -0.00050
Cu4 0.00008 0.00010 -0.00014
Cu5 -0.00040 0.00009 -0.00028
Cu6 -0.00014 0.00007 0.00004
Na1 -0.00009 0.00007 0.00030
I1 0.00000 0.00026 0.00013
I2 -0.00185 -0.00046 -0.00134
I3 -0.00205 0.00540 -0.00370
I4 -0.00038 0.00057 -0.00016
I5 0.00000 -0.00023 -0.00037
I6 0.00383 0.00440 -0.00226
I7 0.00020 0.00020 0.00031
I8 -0.00040 -0.00017 -0.00023
I9 -0.00017 -0.00011 0.00011
I10 -0.00068 0.00171 0.00117
I11 -0.00142 -0.00022 0.00149
I12 -0.00052 0.00009 -0.00007
I13 0.00352 0.00460 -0.00154
I14 0.00064 -0.00001 -0.00010
I15 -0.00237 0.00095 0.00238
I16 -0.00006 0.00016 0.00012
I17 -0.00118 -0.00024 -0.00064
I18 -0.00008 0.00008 0.00151
I19 0.00035 0.00028 0.00036
I20 0.00006 -0.00009 0.00004
I21 -0.00243 0.01066 0.00460
I22 0.00003 0.00045 0.00015
I23 -0.00355 0.00812 -0.00683
I24 0.01686 -0.06432 0.02283

I24 moved by 0.00428 -0.01438 0.00001; energy -279869.398211
Zn1 -0.00048 -0.00026 0.00012
Zn2 -0.00078 -0.00036 -0.00006
Zn3 0.00126 -0.00010 -0.00017
Zn4 0.00699 -0.00199 0.00988
Zn5 0.00032 0.00103 0.00035
Zn6 0.00051 -0.00005 -0.00054
Ag1 0.00034 0.00029 -0.00060
Ag2 -0.00087 0.00004 -0.00018
Ag3 -0.00039 0.00000 0.00029
Ag4 0.00092 0.00021 -0.00007
Ag5 -0.00017 0.00138 0.00016
Cu1 -0.00004 -0.00029 0.00025
Cu2 0.00086 -0.03232 0.00822
Cu3 0.00009 0.00039 0.00021
Cu4 0.00017 -0.00016 0.00005
Cu5 0.00062 0.00026 0.00072
Cu6 0.00018 0.00004 0.00031
Na1 -0.00107 0.00002 -0.00075
I1 -0.00014 0.00012 -0.00050
I2 0.00181 0.00057 0.00098
I3 0.00198 -0.00571 0.00411
I4 0.00013 -0.00016 0.00043
I5 0.00009 -0.00004 -0.00024
I6 -0.00359 -0.00445 0.00191
I7 0.00021 0.00000 0.00014
I8 -0.00010 -0.00033 0.00023
I9 -0.00017 -0.00015 -0.00006
I10 0.00025 -0.00155 -0.00102
I11 0.00141 -0.00040 -0.00120
I12 -0.00049 0.00002 -0.00004
I13 -0.00341 -0.00438 0.00159
I14 0.00062 0.00004 0.00009
I15 0.00203 -0.00060 -0.00271
I16 0.00034 0.00002 0.00016
I17 0.00081 0.00080 0.00047
I18 -0.00005 -0.00048 -0.00153
I19 -0.00006 -0.00052 0.00072
I20 -0.00008 -0.00017 -0.00018
I21 0.00254 -0.01082 -0.00445
I22 0.00015 0.00028 0.00003
I23 0.00416 -0.00781 0.00670
I24 -0.01691 0.06761 -0.02381

I24 moved by -0.00404 -0.00535 0.01342; energy -279869.398148
Zn1 -0.00019 -0.00078 -0.00038
Zn2 -0.00015 -0.00104 0.00016
Zn3 0.00099 -0.00026 -0.00010
Zn4 0.01765 -0.00277 0.02763
Zn5 0.00044 0.00162 -0.00027
Zn6 0.00068 -0.00030 -0.00116
Ag1 0.00047 0.00010 -0.00088
Ag2 -0.00080 -0.00032 -0.00049
Ag3 -0.00034 -0.00026 0.00023
Ag4 0.00102 0.00009 -0.00009
Ag5 -0.00012 0.00059 0.00058
Cu1 -0.00057 0.00005 -0.00043
Cu2 0.00063 -0.01592 0.00384
Cu3 0.00002 0.00025 -0.00012
Cu4 0.00048 0.00007 -0.00059
Cu5 -0.01826 -0.00640 0.00699
Cu6 0.00033 0.00019 0.00055
Na1 -0.00104 0.00001 -0.00080
I1 0.00013 0.00115 0.00252
I2 0.00102 0.00032 0.00084
I3 0.00236 -0.00570 0.00411
I4 0.00006 -0.00030 0.00078
I5 -0.00006 -0.00012 -0.00008
I6 -0.00491 -0.00529 0.00209
I7 0.00031 0.00027 0.00078
I8 -0.00031 -0.00017 0.00044
I9 -0.00029 -0.00021 0.00006
I10 -0.00013 -0.00039 -0.00023
I11 -0.00307 0.00079 0.00317
I12 -0.00049 0.00001 0.00017
I13 -0.00405 -0.00469 0.00172
I14 0.00069 0.00009 0.00002
I15 -0.00565 0.00266 0.00453
I16 0.00013 0.00015 0.00009
I17 -0.00089 0.00002 -0.00014
I18 0.00163 0.00059 0.00509
I19 -0.00010 -0.00057 0.00074
I20 0.00002 -0.00004 -0.00017
I21 0.00028 -0.00131 -0.00018
I22 0.00005 0.00038 0.00015
I23 0.00422 -0.00665 0.00530
I24 0.00780 0.04407 -0.06647

I24 moved by 0.00404 0.00535 -0.01342; energy -279869.398146
Zn1 -0.00038 0.00047 0.00082
Zn2 0.00029 0.00013 -0.00065
Zn3 -0.00092 0.00006 -0.00004
Zn4 -0.01853 0.00278 -0.02874
Zn5 -0.00031 -0.00161 0.00016
Zn6 0.00000 0.00033 0.00083
Ag1 0.00020 0.00026 0.00012
Ag2 -0.00093 0.00018 0.00022
Ag3 0.00000 0.00019 -0.00016
Ag4 0.00070 0.00024 0.00033
Ag5 0.00032 -0.00055 -0.00018
Cu1 0.00038 -0.00048 0.00077
Cu2 -0.00083 0.01483 -0.00357
Cu3 0.00017 -0.00014 -0.00017
Cu4 -0.00023 -0.00014 0.00049
Cu5 0.01971 0.00713 -0.00672
Cu6 -0.00028 -0.00009 -0.00019
Na1 -0.00013 0.00008 0.00034
I1 -0.00026 -0.00074 -0.00281
I2 -0.00110 -0.00024 -0.00124
I3 -0.00243 0.00538 -0.00373
I4 -0.00031 0.00070 -0.00051
I5 0.00014 -0.00015 -0.00053
I6 0.00512 0.00520 -0.00243
I7 0.00010 -0.00008 -0.00034
I8 -0.00020 -0.00033 -0.00044
I9 -0.00005 -0.00005 0.00000
I10 -0.00028 0.00046 0.00034
I11 0.00297 -0.00135 -0.00281
I12 -0.00052 0.00010 -0.00028
I13 0.00419 0.00500 -0.00167
I14 0.00057 -0.00005 -0.00002
I15 0.00541 -0.00237 -0.00493
I16 0.00015 0.00004 0.00019
I17 0.00058 0.00056 -0.00002
I18 -0.00179 -0.00103 -0.00522
I19 0.00038 0.00032 0.00034
I20 -0.00004 -0.00022 0.00003
I21 -0.00023 0.00146 0.00050
I22 0.00013 0.00035 0.00002
I23 -0.00362 0.00698 -0.00537
I24 -0.00815 -0.04361 0.06728
```

The force constants are Φ(iα, jβ) = −ΔF(jβ)/Δu(iα), with the forces at rest taken off. In the first cell the force on Zn1 changes by -0.07525 eV/Å along its shift, so its spring that way is 0.07525/0.015 = 5.017 eV/Å² from this one sense. The two senses are averaged, and symmetry supplies the other atoms.

An exact Φ is symmetric, and each row sums to zero over the atoms, since moving the whole crystal costs nothing. The raw one is asymmetric by 0.00016 eV/Å² in root mean square and 0.0017 at most, and its sums miss zero by up to 3.7e-05. Both faults were taken out. That repair, weighted by the masses and applied to a mode's eigenvector, measures the mode's noise, which is taken as no less than the root-mean-square asymmetry divided by the mode's mean mass, weighted by the squared displacements. For the lowest mode its size is 3.5e-06 eV/Å²/amu, which is worth 521.47 × √3.5e-06 = 1.0 cm⁻¹. A mode whose frequency is under its own noise can't be told from zero.

Each site's own block of Φ gives the springs that hold it when all other atoms stand still, and the frequencies at which it would rattle alone:

| Site | Atoms | Principal springs (eV/Å²) | Lone frequencies (cm⁻¹) |
| --- | --- | --- | --- |
| Zn1 | 1 | 4.84 5.07 6.06 | 142 145 159 |
| Zn2 | 1 | 4.52 5.34 5.44 | 137 149 150 |
| Zn3 | 1 | 4.87 5.12 6.06 | 142 146 159 |
| Zn4 | 1 | 4.60 5.08 5.86 | 138 145 156 |
| Zn5 | 1 | 5.06 5.13 5.52 | 145 146 152 |
| Zn6 | 1 | 4.69 5.23 5.93 | 140 148 157 |
| Ag1 | 1 | 2.08 2.48 3.36 | 72 79 92 |
| Ag2 | 1 | 2.21 2.54 3.25 | 75 80 90 |
| Ag3 | 1 | 2.09 2.62 3.24 | 73 81 90 |
| Ag4 | 1 | 2.24 2.48 2.87 | 75 79 85 |
| Ag5 | 1 | 2.26 2.77 3.18 | 75 84 89 |
| Cu1 | 1 | 2.26 2.95 3.23 | 98 112 118 |
| Cu2 | 1 | 2.83 2.85 3.04 | 110 110 114 |
| Cu3 | 1 | 2.58 2.77 2.91 | 105 109 112 |
| Cu4 | 1 | 2.61 2.66 2.76 | 106 107 109 |
| Cu5 | 1 | 2.53 2.78 2.85 | 104 109 110 |
| Cu6 | 1 | 2.52 2.92 3.06 | 104 112 114 |
| Na1 | 1 | 2.08 2.48 2.57 | 157 171 174 |
| I1 | 1 | 2.73 4.64 6.25 | 76 100 116 |
| I2 | 1 | 2.84 4.93 5.94 | 78 103 113 |
| I3 | 1 | 2.83 4.82 6.54 | 78 102 118 |
| I4 | 1 | 2.91 4.70 6.20 | 79 100 115 |
| I5 | 1 | 2.69 4.17 6.27 | 76 95 116 |
| I6 | 1 | 2.93 5.43 6.72 | 79 108 120 |
| I7 | 1 | 2.96 5.46 6.76 | 80 108 120 |
| I8 | 1 | 2.46 3.75 6.08 | 73 90 114 |
| I9 | 1 | 2.50 4.88 6.15 | 73 102 115 |
| I10 | 1 | 2.84 4.94 6.27 | 78 103 116 |
| I11 | 1 | 2.77 4.54 5.93 | 77 99 113 |
| I12 | 1 | 2.84 4.84 6.21 | 78 102 115 |
| I13 | 1 | 2.85 5.29 6.63 | 78 106 119 |
| I14 | 1 | 2.62 3.64 6.23 | 75 88 116 |
| I15 | 1 | 2.83 4.96 6.27 | 78 103 116 |
| I16 | 1 | 2.81 5.08 6.44 | 78 104 117 |
| I17 | 1 | 2.97 5.02 5.97 | 80 104 113 |
| I18 | 1 | 2.87 5.26 6.40 | 78 106 117 |
| I19 | 1 | 2.81 4.92 6.27 | 78 103 116 |
| I20 | 1 | 3.01 4.70 5.97 | 80 100 113 |
| I21 | 1 | 2.80 5.02 6.36 | 78 104 117 |
| I22 | 1 | 2.65 4.24 6.01 | 75 95 114 |
| I23 | 1 | 2.31 3.85 6.19 | 70 91 115 |
| I24 | 1 | 2.96 5.53 6.59 | 80 109 119 |

#### The modes

Dividing Φ by the square roots of the two masses gives the dynamical matrix, whose eigenvalues are the squared frequencies. Three are the crystal's rigid translations, which leaves 123 optical modes. The matrix was first split by the point group's representations, so that each mode has a label however close two frequencies lie. By symmetry the optical modes are 123A, allowed in both Raman and infrared spectra.

For the highest mode the eigenvalue is 0.1318 eV/Å²/amu, and 521.47 × √0.1318 = 189.3 cm⁻¹. These are transverse frequencies, without the field of a long polar wave. The number of atoms that take part is the inverse of the sum of the squares of their shares of the kinetic energy.

| Mode | cm⁻¹ | THz | Symmetry | Allowed in | Atoms taking part | Kinetic energy and motion |
| --- | --- | --- | --- | --- | --- | --- |
| 1 | 23.1 | 0.69 | A | Raman and infrared | 11.7 | I 57%, Ag 37% |
| 2 | 24.8 | 0.74 | A | Raman and infrared | 13.9 | I 56%, Ag 40% |
| 3 | 25.5 | 0.76 | A | Raman and infrared | 17.5 | I 55%, Ag 34% |
| 4 | 26.9 | 0.81 | A | Raman and infrared | 12.3 | I 49%, Ag 44% |
| 5 | 27.5 | 0.83 | A | Raman and infrared | 16.1 | I 51%, Ag 40% |
| 6 | 27.6 | 0.83 | A | Raman and infrared | 18.5 | I 64%, Ag 23% |
| 7 | 28.1 | 0.84 | A | Raman and infrared | 17.7 | I 53%, Ag 38% |
| 8 | 28.8 | 0.86 | A | Raman and infrared | 15.1 | I 55%, Ag 35% |
| 9 | 29.7 | 0.89 | A | Raman and infrared | 21.6 | I 56%, Ag 30% |
| 10 | 30.9 | 0.93 | A | Raman and infrared | 18.7 | I 55%, Ag 33% |
| 11 | 31.1 | 0.93 | A | Raman and infrared | 16.3 | I 53%, Ag 35% |
| 12 | 32.0 | 0.96 | A | Raman and infrared | 19.7 | I 58%, Ag 29% |
| 13 | 33.1 | 0.99 | A | Raman and infrared | 16.8 | I 54%, Ag 30% |
| 14 | 33.4 | 1.00 | A | Raman and infrared | 20.4 | I 59%, Ag 25% |
| 15 | 34.7 | 1.04 | A | Raman and infrared | 25.8 | I 59%, Ag 22% |
| 16 | 36.3 | 1.09 | A | Raman and infrared | 22.4 | I 61%, Ag 22% |
| 17 | 36.6 | 1.10 | A | Raman and infrared | 21.6 | I 55%, Ag 30% |
| 18 | 37.4 | 1.12 | A | Raman and infrared | 23.8 | I 64% |
| 19 | 37.7 | 1.13 | A | Raman and infrared | 25.7 | I 68% |
| 20 | 38.6 | 1.16 | A | Raman and infrared | 18.7 | I 55%, Ag 28% |
| 21 | 40.8 | 1.22 | A | Raman and infrared | 24.3 | I 60%, Ag 19% |
| 22 | 41.8 | 1.25 | A | Raman and infrared | 26.7 | I 62%, Ag 17% |
| 23 | 42.5 | 1.27 | A | Raman and infrared | 28.6 | I 66% |
| 24 | 43.4 | 1.30 | A | Raman and infrared | 24.9 | I 66%, Cu 17% |
| 25 | 44.3 | 1.33 | A | Raman and infrared | 20.6 | I 67%, Cu 22% |
| 26 | 44.7 | 1.34 | A | Raman and infrared | 19.9 | I 63%, Cu 20% |
| 27 | 45.2 | 1.35 | A | Raman and infrared | 18.2 | I 67%, Cu 19% |
| 28 | 45.6 | 1.37 | A | Raman and infrared | 20.7 | I 65%, Cu 24% |
| 29 | 47.8 | 1.43 | A | Raman and infrared | 24.5 | I 67% |
| 30 | 48.5 | 1.45 | A | Raman and infrared | 28.6 | I 62%, Cu 17% |
| 31 | 50.6 | 1.52 | A | Raman and infrared | 29.0 | I 65%, Cu 15% |
| 32 | 51.0 | 1.53 | A | Raman and infrared | 26.5 | I 61%, Zn 20% |
| 33 | 51.9 | 1.56 | A | Raman and infrared | 25.2 | I 63%, Cu 16% |
| 34 | 52.6 | 1.58 | A | Raman and infrared | 24.7 | I 66%, Cu 24% |
| 35 | 53.1 | 1.59 | A | Raman and infrared | 23.0 | I 63%, Cu 16% |
| 36 | 53.7 | 1.61 | A | Raman and infrared | 21.7 | I 65%, Cu 17% |
| 37 | 54.5 | 1.63 | A | Raman and infrared | 22.8 | I 61%, Cu 20% |
| 38 | 55.8 | 1.67 | A | Raman and infrared | 20.9 | I 70% |
| 39 | 55.9 | 1.68 | A | Raman and infrared | 23.0 | I 62%, Cu 17% |
| 40 | 56.2 | 1.68 | A | Raman and infrared | 24.9 | I 67% |
| 41 | 57.5 | 1.72 | A | Raman and infrared | 23.8 | I 66%, Cu 15% |
| 42 | 58.6 | 1.76 | A | Raman and infrared | 21.0 | I 70%, Zn 15% |
| 43 | 59.4 | 1.78 | A | Raman and infrared | 21.6 | I 63%, Zn 17%, Cu 17% |
| 44 | 59.9 | 1.80 | A | Raman and infrared | 20.3 | I 62%, Zn 18% |
| 45 | 61.4 | 1.84 | A | Raman and infrared | 21.5 | I 68%, Zn 15% |
| 46 | 61.6 | 1.85 | A | Raman and infrared | 26.0 | I 63%, Zn 17%, Cu 16% |
| 47 | 63.3 | 1.90 | A | Raman and infrared | 19.4 | I 65%, Zn 20% |
| 48 | 64.0 | 1.92 | A | Raman and infrared | 16.9 | I 62%, Zn 21% |
| 49 | 65.3 | 1.96 | A | Raman and infrared | 16.4 | I 66%, Zn 18% |
| 50 | 68.3 | 2.05 | A | Raman and infrared | 18.8 | I 65%, Cu 20% |
| 51 | 71.9 | 2.16 | A | Raman and infrared | 21.5 | I 69%, Cu 16% |
| 52 | 80.9 | 2.43 | A | Raman and infrared | 6.1 | I 93% |
| 53 | 86.5 | 2.59 | A | Raman and infrared | 22.9 | I 98% |
| 54 | 90.8 | 2.72 | A | Raman and infrared | 21.3 | I 87% |
| 55 | 93.2 | 2.79 | A | Raman and infrared | 21.9 | I 83% |
| 56 | 96.8 | 2.90 | A | Raman and infrared | 13.7 | I 83% |
| 57 | 97.5 | 2.92 | A | Raman and infrared | 18.9 | I 84% |
| 58 | 99.1 | 2.97 | A | Raman and infrared | 27.0 | I 78% |
| 59 | 100.4 | 3.01 | A | Raman and infrared | 20.2 | I 73%, Ag 18% |
| 60 | 101.6 | 3.05 | A | Raman and infrared | 21.4 | I 76% |
| 61 | 103.4 | 3.10 | A | Raman and infrared | 21.8 | I 75% |
| 62 | 104.6 | 3.13 | A | Raman and infrared | 14.4 | I 58%, Ag 34% |
| 63 | 105.0 | 3.15 | A | Raman and infrared | 23.3 | I 63%, Ag 26% |
| 64 | 107.0 | 3.21 | A | Raman and infrared | 14.6 | I 65%, Ag 30% |
| 65 | 109.0 | 3.27 | A | Raman and infrared | 14.6 | I 68%, Ag 24% |
| 66 | 109.8 | 3.29 | A | Raman and infrared | 24.8 | I 68%, Ag 20% |
| 67 | 110.5 | 3.31 | A | Raman and infrared | 12.1 | I 60%, Ag 34% |
| 68 | 111.1 | 3.33 | A | Raman and infrared | 11.6 | I 62%, Ag 29% |
| 69 | 112.0 | 3.36 | A | Raman and infrared | 18.0 | I 63%, Ag 26% |
| 70 | 114.5 | 3.43 | A | Raman and infrared | 20.8 | I 68%, Ag 22% |
| 71 | 114.8 | 3.44 | A | Raman and infrared | 15.2 | I 57%, Ag 33% |
| 72 | 116.5 | 3.49 | A | Raman and infrared | 21.6 | I 64%, Ag 24% |
| 73 | 116.7 | 3.50 | A | Raman and infrared | 12.7 | I 64%, Ag 26% |
| 74 | 117.7 | 3.53 | A | Raman and infrared | 18.8 | I 61%, Ag 29% |
| 75 | 119.3 | 3.58 | A | Raman and infrared | 23.6 | I 79% |
| 76 | 120.7 | 3.62 | A | Raman and infrared | 24.2 | I 71%, Ag 17% |
| 77 | 121.7 | 3.65 | A | Raman and infrared | 20.2 | I 58%, Cu 25%, Ag 17% |
| 78 | 123.0 | 3.69 | A | Raman and infrared | 19.3 | I 67%, Ag 22% |
| 79 | 125.0 | 3.75 | A | Raman and infrared | 14.0 | I 59%, Cu 21%, Ag 19% |
| 80 | 125.8 | 3.77 | A | Raman and infrared | 15.8 | I 58%, Ag 24%, Cu 17% |
| 81 | 126.4 | 3.79 | A | Raman and infrared | 16.4 | I 57%, Cu 26%, Ag 16% |
| 82 | 127.3 | 3.82 | A | Raman and infrared | 16.9 | I 57%, Cu 23%, Ag 20% |
| 83 | 127.8 | 3.83 | A | Raman and infrared | 12.6 | I 62%, Cu 19%, Ag 19% |
| 84 | 128.5 | 3.85 | A | Raman and infrared | 6.8 | I 48%, Cu 39%; stretches Cu–I |
| 85 | 129.8 | 3.89 | A | Raman and infrared | 25.2 | I 92% |
| 86 | 130.5 | 3.91 | A | Raman and infrared | 10.3 | I 53%, Cu 38%; stretches Cu–I |
| 87 | 131.1 | 3.93 | A | Raman and infrared | 14.8 | I 54%, Cu 38%; stretches Cu–I |
| 88 | 131.6 | 3.95 | A | Raman and infrared | 8.5 | I 54%, Cu 40%; stretches Cu–I |
| 89 | 133.2 | 3.99 | A | Raman and infrared | 11.4 | I 57%, Cu 40%; stretches Cu–I |
| 90 | 133.3 | 4.00 | A | Raman and infrared | 10.5 | I 53%, Cu 42%; stretches Cu–I |
| 91 | 134.3 | 4.03 | A | Raman and infrared | 9.1 | I 51%, Cu 47%; stretches Cu–I |
| 92 | 134.5 | 4.03 | A | Raman and infrared | 7.8 | Cu 51%, I 48%; stretches Cu–I |
| 93 | 136.0 | 4.08 | A | Raman and infrared | 9.0 | I 53%, Cu 45%; stretches Cu–I |
| 94 | 136.5 | 4.09 | A | Raman and infrared | 9.6 | I 49%, Cu 48%; stretches Cu–I |
| 95 | 136.9 | 4.11 | A | Raman and infrared | 8.7 | Cu 50%, I 49%; stretches Cu–I |
| 96 | 137.4 | 4.12 | A | Raman and infrared | 11.3 | Cu 49%, I 48%; stretches Cu–I |
| 97 | 138.4 | 4.15 | A | Raman and infrared | 12.9 | I 51%, Cu 47%; stretches Cu–I |
| 98 | 138.7 | 4.16 | A | Raman and infrared | 10.3 | I 52%, Cu 46%; stretches Cu–I |
| 99 | 139.2 | 4.17 | A | Raman and infrared | 6.6 | I 51%, Cu 47%; stretches Cu–I |
| 100 | 140.2 | 4.20 | A | Raman and infrared | 7.8 | I 50%, Cu 49%; stretches Cu–I |
| 101 | 141.3 | 4.24 | A | Raman and infrared | 4.7 | Cu 52%, I 47%; stretches Cu–I |
| 102 | 143.5 | 4.30 | A | Raman and infrared | 3.6 | Cu 54%, I 45%; stretches Cu–I |
| 103 | 163.0 | 4.89 | A | Raman and infrared | 3.2 | Zn 65%, I 34%; stretches Zn–I |
| 104 | 164.5 | 4.93 | A | Raman and infrared | 3.8 | Zn 63%, I 34%; stretches Zn–I |
| 105 | 165.5 | 4.96 | A | Raman and infrared | 4.9 | Zn 66%, I 33%; stretches Zn–I |
| 106 | 167.9 | 5.03 | A | Raman and infrared | 5.4 | Zn 65%, I 34%; stretches Zn–I |
| 107 | 169.6 | 5.08 | A | Raman and infrared | 6.5 | Zn 40%, Na 31%, I 29%; stretches Zn–I |
| 108 | 170.5 | 5.11 | A | Raman and infrared | 11.5 | Zn 62%, I 32%; stretches Zn–I |
| 109 | 171.3 | 5.14 | A | Raman and infrared | 7.7 | Zn 64%, I 34%; stretches Zn–I |
| 110 | 171.7 | 5.15 | A | Raman and infrared | 10.4 | Zn 50%, I 29%, Na 20%; stretches Zn–I |
| 111 | 172.4 | 5.17 | A | Raman and infrared | 6.1 | Zn 65%, I 32%; stretches Zn–I |
| 112 | 172.9 | 5.18 | A | Raman and infrared | 6.4 | Zn 53%, I 28%, Na 19%; stretches Zn–I |
| 113 | 173.3 | 5.19 | A | Raman and infrared | 4.5 | Zn 65%, I 32%; stretches Zn–I |
| 114 | 176.4 | 5.29 | A | Raman and infrared | 7.9 | Zn 64%, I 33%; stretches Zn–I |
| 115 | 177.8 | 5.33 | A | Raman and infrared | 4.2 | Zn 62%, I 32%; stretches Zn–I |
| 116 | 178.4 | 5.35 | A | Raman and infrared | 4.3 | Zn 67%, I 31%; stretches Zn–I |
| 117 | 181.1 | 5.43 | A | Raman and infrared | 5.5 | Zn 64%, I 32%; stretches Zn–I |
| 118 | 183.3 | 5.50 | A | Raman and infrared | 7.7 | Zn 59%, I 27%; stretches Zn–I |
| 119 | 184.3 | 5.53 | A | Raman and infrared | 5.9 | Zn 63%, I 30%; stretches Zn–I |
| 120 | 185.4 | 5.56 | A | Raman and infrared | 3.3 | Na 53%, Zn 26%, I 21% |
| 121 | 186.0 | 5.58 | A | Raman and infrared | 5.3 | Zn 60%, I 26%; stretches Zn–I |
| 122 | 187.8 | 5.63 | A | Raman and infrared | 4.7 | Zn 50%, Na 25%, I 25%; stretches Zn–I |
| 123 | 189.3 | 5.68 | A | Raman and infrared | 3.9 | Na 46%, Zn 33%, I 21%; stretches Zn–I |

The eigenvectors of the lowest and highest modes follow, weighted by mass and of unit length, with one partner of any degenerate set:

| Atom | 23 cm⁻¹ (A) | 25 cm⁻¹ (A) | 25 cm⁻¹ (A) | 188 cm⁻¹ (A) | 189 cm⁻¹ (A) |
| --- | --- | --- | --- | --- | --- |
| Zn1 | -0.083 -0.064 -0.015 | 0.004 -0.011 -0.027 | 0.111 -0.061 0.009 | -0.107 -0.022 -0.167 | 0.164 0.324 0.079 |
| Zn2 | 0.007 0.038 -0.005 | -0.035 0.000 -0.036 | 0.013 -0.045 0.008 | 0.052 0.091 0.029 | 0.087 -0.086 0.071 |
| Zn3 | 0.061 0.065 -0.033 | 0.003 -0.002 -0.003 | -0.075 0.138 -0.020 | -0.362 -0.476 -0.112 | 0.022 0.138 0.084 |
| Zn4 | 0.053 0.014 0.029 | -0.006 0.013 0.034 | -0.006 -0.027 0.008 | 0.087 0.129 0.072 | -0.054 -0.107 -0.101 |
| Zn5 | 0.011 -0.083 0.010 | 0.037 -0.019 0.010 | -0.058 0.019 -0.001 | 0.084 -0.020 -0.108 | 0.013 -0.035 0.056 |
| Zn6 | -0.015 0.012 0.012 | -0.024 0.045 0.010 | -0.045 0.009 -0.020 | -0.080 -0.047 0.144 | -0.279 -0.148 -0.120 |
| Ag1 | 0.106 -0.096 -0.002 | 0.150 -0.346 0.132 | -0.157 -0.126 -0.052 | -0.001 -0.002 0.006 | -0.009 -0.003 -0.011 |
| Ag2 | -0.416 -0.038 0.141 | 0.085 0.211 -0.215 | 0.169 0.009 0.098 | 0.012 0.004 0.001 | -0.005 -0.002 0.001 |
| Ag3 | 0.020 0.210 -0.038 | 0.050 0.101 -0.101 | 0.165 0.360 0.076 | -0.012 -0.006 0.009 | 0.006 0.000 -0.006 |
| Ag4 | -0.115 -0.203 -0.130 | -0.039 -0.169 -0.141 | 0.016 0.076 -0.221 | -0.007 0.007 -0.019 | -0.002 0.013 0.008 |
| Ag5 | 0.143 0.094 -0.096 | -0.068 0.044 0.247 | 0.132 -0.138 0.017 | 0.014 -0.007 0.004 | 0.002 0.002 0.006 |
| Cu1 | 0.007 -0.090 0.017 | -0.049 0.027 0.022 | -0.043 -0.015 0.037 | 0.003 0.017 -0.014 | 0.008 0.022 -0.014 |
| Cu2 | 0.027 0.025 0.033 | -0.007 -0.024 0.018 | -0.021 -0.034 -0.076 | 0.004 0.023 0.009 | -0.025 -0.019 0.009 |
| Cu3 | 0.044 0.004 -0.010 | -0.054 -0.041 -0.046 | 0.001 -0.002 0.081 | -0.004 -0.019 -0.029 | 0.014 0.019 0.028 |
| Cu4 | 0.032 0.003 -0.006 | -0.023 0.094 0.008 | -0.079 -0.086 0.008 | 0.012 0.018 0.013 | -0.020 -0.020 -0.007 |
| Cu5 | 0.040 0.010 0.021 | 0.008 0.010 -0.022 | 0.058 -0.017 -0.002 | 0.000 0.024 -0.008 | -0.002 0.004 0.003 |
| Cu6 | -0.011 0.076 0.006 | -0.014 -0.053 -0.020 | -0.057 0.088 -0.035 | -0.018 0.017 0.016 | -0.008 -0.004 0.013 |
| Na1 | 0.082 -0.036 0.001 | 0.056 0.092 0.022 | -0.076 -0.073 0.014 | 0.178 -0.463 -0.060 | 0.391 -0.134 -0.540 |
| I1 | -0.123 -0.141 -0.141 | 0.114 -0.310 0.042 | 0.140 -0.096 -0.029 | 0.033 0.019 -0.001 | -0.105 -0.037 0.024 |
| I2 | 0.077 -0.024 0.006 | 0.058 0.038 -0.067 | 0.176 0.022 -0.066 | 0.006 0.030 0.044 | 0.022 -0.068 -0.078 |
| I3 | 0.050 -0.109 -0.002 | 0.090 -0.058 -0.059 | -0.047 -0.006 -0.068 | -0.003 -0.022 -0.006 | -0.003 0.038 -0.008 |
| I4 | 0.011 -0.144 0.013 | -0.029 -0.104 0.053 | -0.097 0.114 0.028 | 0.014 -0.022 0.027 | -0.034 -0.011 -0.017 |
| I5 | 0.014 -0.127 -0.001 | -0.033 0.053 0.058 | -0.040 -0.035 -0.002 | 0.015 0.071 0.092 | 0.071 0.170 0.148 |
| I6 | 0.004 0.079 -0.012 | -0.040 0.041 0.016 | -0.055 0.071 -0.062 | 0.031 -0.037 -0.059 | 0.019 0.026 0.019 |
| I7 | 0.033 -0.089 0.005 | -0.143 0.010 0.011 | 0.008 -0.046 0.096 | 0.013 -0.027 0.029 | -0.002 -0.190 0.031 |
| I8 | -0.353 -0.076 0.159 | 0.103 0.165 -0.095 | 0.158 -0.150 -0.001 | 0.052 0.148 0.045 | -0.033 0.018 -0.068 |
| I9 | -0.012 -0.055 0.004 | -0.028 0.210 -0.050 | -0.072 -0.031 -0.031 | -0.058 -0.028 0.011 | 0.007 0.002 -0.001 |
| I10 | 0.053 -0.031 -0.044 | 0.012 -0.158 0.110 | 0.010 -0.055 0.105 | -0.043 0.045 0.057 | -0.003 -0.009 -0.010 |
| I11 | -0.194 0.061 0.141 | 0.028 0.037 -0.078 | 0.112 0.019 0.049 | -0.001 0.057 -0.013 | 0.009 0.061 -0.015 |
| I12 | 0.065 -0.004 -0.035 | -0.018 0.132 0.034 | -0.114 -0.111 -0.003 | -0.029 0.002 -0.041 | 0.082 -0.004 0.106 |
| I13 | 0.115 0.013 -0.003 | -0.016 -0.001 -0.083 | -0.026 0.010 0.097 | 0.232 0.068 -0.053 | -0.009 -0.024 -0.014 |
| I14 | 0.129 0.059 -0.006 | 0.219 -0.067 0.129 | -0.218 0.062 0.045 | -0.047 0.086 0.112 | -0.128 -0.094 0.015 |
| I15 | 0.054 0.051 -0.005 | -0.013 0.007 -0.033 | -0.041 -0.071 -0.031 | -0.001 -0.048 0.005 | 0.004 0.066 -0.012 |
| I16 | 0.004 0.012 -0.010 | -0.038 -0.055 -0.056 | -0.018 -0.016 0.046 | -0.004 0.012 -0.024 | -0.051 0.015 -0.068 |
| I17 | 0.044 0.114 0.037 | 0.010 -0.055 0.017 | -0.054 0.167 0.090 | -0.041 -0.041 0.004 | 0.022 0.020 -0.001 |
| I18 | 0.046 0.016 0.030 | -0.012 0.088 0.002 | -0.090 -0.133 0.044 | 0.010 -0.035 -0.041 | -0.004 0.036 0.059 |
| I19 | -0.119 0.107 -0.042 | -0.036 -0.023 -0.069 | -0.078 0.163 -0.081 | 0.027 0.222 -0.066 | -0.002 -0.062 0.008 |
| I20 | 0.116 0.184 -0.062 | -0.122 0.102 0.111 | -0.017 0.283 -0.059 | 0.072 -0.012 0.100 | -0.020 -0.001 -0.028 |
| I21 | -0.010 0.102 -0.016 | -0.036 -0.029 0.008 | 0.029 -0.122 -0.026 | -0.038 -0.008 0.005 | -0.018 -0.007 0.003 |
| I22 | -0.142 -0.008 -0.012 | -0.109 0.038 -0.104 | 0.145 -0.061 0.055 | 0.006 -0.021 -0.029 | 0.001 0.006 0.008 |
| I23 | 0.174 0.009 0.008 | -0.077 0.050 0.197 | 0.003 -0.057 -0.082 | -0.040 -0.050 -0.028 | 0.036 0.034 0.016 |
| I24 | 0.047 0.039 0.060 | 0.040 -0.034 0.006 | 0.061 -0.031 -0.041 | -0.048 -0.019 -0.034 | 0.038 0.001 0.042 |

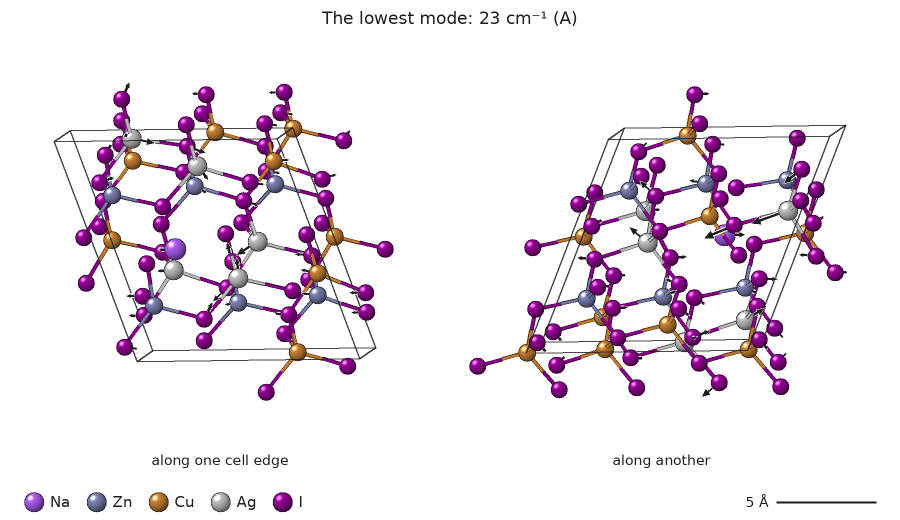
The lowest mode of ordering F2-199 (P1), at 23 cm⁻¹ (A). Its kinetic energy and motion: I 57%, Ag 37%. The arrows give the atoms' displacements, much enlarged and seen along two edges of the cell. Those under 15% of the largest are left out.

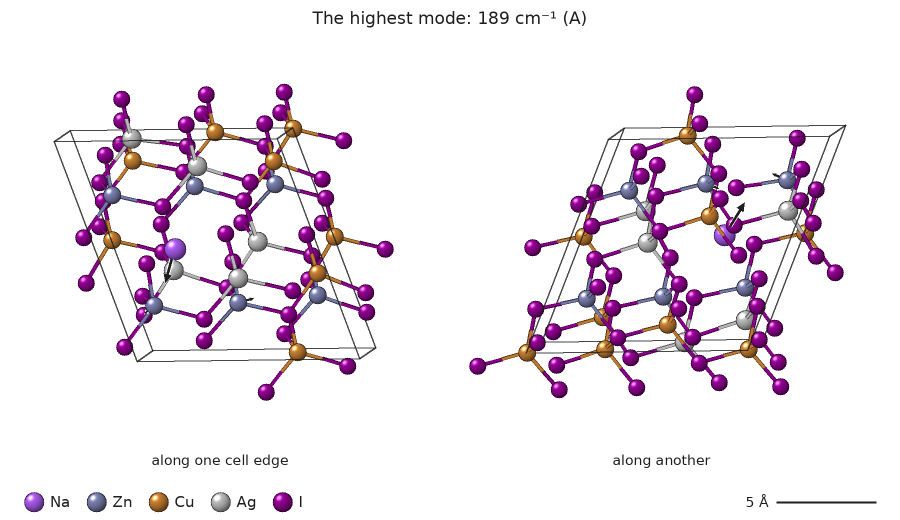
The highest mode of ordering F2-199 (P1), at 189 cm⁻¹ (A). Its kinetic energy and motion: Na 46%, Zn 33%, I 21%; stretches Zn–I. The arrows give the atoms' displacements, much enlarged and seen along two edges of the cell. Those under 15% of the largest are left out.

#### Convergence and error bars

To test the settings, a mode was frozen in, by 0.03 Å for the atom that moves most, in both senses. The table has its normal coordinate Q in Å √amu, and the returned forces projected on it, in eV/(Å √amu). The frequency is 521.47 times the root of (F₋ − F₊)/2Q.

| Mode | k-mesh | Cutoff (eV) | Q | F₊ | F₋ | cm⁻¹ |
| --- | --- | --- | --- | --- | --- | --- |
| 165 cm⁻¹ (A) | 3×3×2 | 500 | 0.34991 | -0.034719 | 0.034989 | 164.58 |
| 165 cm⁻¹ (A) | 4×4×3 | 500 | 0.34991 | -0.034721 | 0.034988 | 164.58 |
| 165 cm⁻¹ (A) | 3×3×2 | 650 | 0.34991 | -0.034712 | 0.034983 | 164.56 |
| 189 cm⁻¹ (A) | 3×3×2 | 500 | 0.21153 | -0.027518 | 0.028283 | 189.39 |
| 189 cm⁻¹ (A) | 4×4×3 | 500 | 0.21153 | -0.027516 | 0.028285 | 189.39 |
| 189 cm⁻¹ (A) | 3×3×2 | 650 | 0.21153 | -0.027518 | 0.028273 | 189.37 |

So the mode at 165 cm⁻¹ (A) moves by 0.00 for the finer mesh, 0.02 for the higher cutoff, 0.07 for freezing the mode in place of single atoms and 0.01 for the noise in the force constants, which add in quadrature to ±0.1 cm⁻¹.

So the mode at 189 cm⁻¹ (A) moves by 0.00 for the finer mesh, 0.02 for the higher cutoff, 0.05 for freezing the mode in place of single atoms and 0.01 for the noise in the force constants, which add in quadrature to ±0.1 cm⁻¹.

The error bars are numerical, and rounded up. They leave out the functional's own error, which is usually the larger, and all effects of temperature.

#### Against the learned potential

The search kept no frequencies for this cell, so they can't be compared.

### Ordering F2-1 (P1)

#### The relaxed cell

Frequencies are curvatures of the energy at its minimum, and a low one moves a lot with a small error in the structure. So the cell and the atoms were relaxed again with the settings that give the forces: r²SCAN+rVV10 in our DFT code, with projector-augmented waves up to 500 eV and a mesh of 3×3×2 k-points through Γ. All the runs here are without spin polarisation or spin–orbit coupling. Our DFT code's steps follow, between which the energy can also shift slightly as the basis follows the cell. The aim was forces under 0.004 eV/Å and stresses under 0.01 GPa.

| Step | Energy above the lowest (meV/atom) | Largest force component (eV/Å) | Pressure (GPa) |
| --- | --- | --- | --- |
| 1 | 0.083 | 0.0173 | 0.122 |
| 2 | 0.126 | 0.0198 | -0.061 |
| 3 | 0.041 | 0.0061 | 0.000 |
| 4 | 0.039 | 0.0045 | 0.001 |
| 5 | 0.038 | 0.0010 | 0.000 |
| 6 | 0.000 | 0.0010 | 0.001 |

The volume went from 32.418 to 32.588 Å³ per atom. The total energy at rest is -6663.5594 eV per atom, which compares only with runs of the same build and settings. The space group is P1 and the point group 1. The gap on this mesh is 2.17 eV. The primitive cell that it returned, averaged over that symmetry, has these vectors, as rows in Å. They fix the Cartesian axes x, y and z of every tensor below:

```
11.4665   0.0017   0.0005
-3.2949  11.0262   0.0015
-3.2215  -4.3697  10.8242
```

| Atom | Fractional coordinates in the primitive cell |
| --- | --- |
| Na1 | 0.50102 0.51002 0.25376 |
| Cu1 | 0.25226 0.24919 0.38233 |
| Cu2 | 0.58626 0.92012 0.37956 |
| Cu3 | 0.92066 0.58329 0.37854 |
| Cu4 | 0.16298 0.83287 0.74397 |
| Cu5 | 0.49927 0.49842 0.74548 |
| Cu6 | 0.83459 0.16207 0.74519 |
| Zn1 | 0.00687 0.00828 0.00060 |
| Zn2 | 0.33595 0.67584 0.99523 |
| Zn3 | 0.67079 0.33667 0.99427 |
| Zn4 | 0.99638 0.99272 0.49944 |
| Zn5 | 0.33021 0.66215 0.50447 |
| Zn6 | 0.66840 0.32925 0.50658 |
| Ag1 | 0.16786 0.83934 0.25431 |
| Ag2 | 0.83423 0.17413 0.25479 |
| Ag3 | 0.25036 0.25153 0.86855 |
| Ag4 | 0.58449 0.91927 0.87403 |
| Ag5 | 0.91855 0.58618 0.87209 |
| I1 | 0.26127 0.44755 0.31511 |
| I2 | 0.46875 0.26869 0.05711 |
| I3 | 0.21936 0.05940 0.18685 |
| I4 | 0.38993 0.87533 0.45332 |
| I5 | 0.60724 0.12074 0.31376 |
| I6 | 0.80558 0.94677 0.06597 |
| I7 | 0.55476 0.73881 0.17813 |
| I8 | 0.73230 0.54545 0.46342 |
| I9 | 0.93869 0.78172 0.30957 |
| I10 | 0.13805 0.61150 0.06535 |
| I11 | 0.88283 0.39123 0.18276 |
| I12 | 0.05476 0.20843 0.45458 |
| I13 | 0.29258 0.47241 0.80338 |
| I14 | 0.45832 0.28832 0.56551 |
| I15 | 0.21207 0.02826 0.67161 |
| I16 | 0.36200 0.88259 0.93873 |
| I17 | 0.62722 0.13557 0.80125 |
| I18 | 0.78967 0.95260 0.56244 |
| I19 | 0.54657 0.69636 0.67558 |
| I20 | 0.69786 0.54644 0.94065 |
| I21 | 0.95930 0.80663 0.80612 |
| I22 | 0.12320 0.62264 0.56577 |
| I23 | 0.88301 0.36148 0.67796 |
| I24 | 0.03314 0.21464 0.94197 |

#### Displaced cells and force constants

Each atom that symmetry doesn't relate to an earlier one was moved by 0.015 Å, in as many directions as its site's symmetry needs, and in both senses unless symmetry turns one into the other. That takes 252 cells, where there would be 252 without symmetry. Our DFT code returned these energies in eV (at zero smearing) and forces along x, y and z in eV/Å, with the shifts in Å:

```
at rest; energy -279869.495189
Na1 -0.00046 0.00014 -0.00103
Cu1 0.00026 -0.00014 -0.00025
Cu2 0.00001 0.00031 -0.00010
Cu3 0.00007 0.00020 -0.00073
Cu4 -0.00044 0.00018 0.00016
Cu5 0.00026 -0.00024 0.00013
Cu6 0.00032 -0.00034 0.00012
Zn1 0.00097 -0.00009 0.00084
Zn2 0.00060 0.00026 -0.00012
Zn3 -0.00018 -0.00094 0.00037
Zn4 -0.00002 0.00002 -0.00035
Zn5 -0.00032 -0.00044 -0.00003
Zn6 0.00013 -0.00028 0.00002
Ag1 0.00053 0.00003 0.00004
Ag2 0.00055 -0.00024 -0.00024
Ag3 -0.00016 -0.00039 -0.00034
Ag4 0.00010 0.00007 -0.00033
Ag5 -0.00016 -0.00028 -0.00007
I1 -0.00023 0.00009 0.00007
I2 0.00027 0.00037 0.00008
I3 -0.00039 -0.00011 0.00013
I4 0.00006 -0.00012 0.00008
I5 -0.00023 0.00022 0.00011
I6 -0.00048 0.00016 -0.00037
I7 -0.00011 0.00013 0.00026
I8 0.00027 0.00011 0.00039
I9 -0.00036 0.00022 0.00041
I10 -0.00052 0.00005 -0.00005
I11 -0.00018 0.00039 0.00020
I12 0.00027 -0.00037 0.00017
I13 -0.00025 0.00039 -0.00018
I14 0.00025 0.00019 0.00021
I15 -0.00002 0.00015 0.00005
I16 -0.00024 -0.00014 0.00007
I17 -0.00036 0.00003 -0.00002
I18 0.00010 0.00031 0.00040
I19 0.00029 0.00032 0.00010
I20 -0.00029 -0.00004 -0.00017
I21 -0.00006 -0.00058 -0.00031
I22 0.00071 -0.00002 0.00026
I23 -0.00008 0.00041 0.00005
I24 -0.00048 0.00000 -0.00002

Na1 moved by 0.01500 0.00000 0.00000; energy -279869.494926
Na1 -0.03444 -0.00002 -0.00163
Cu1 -0.00008 0.00185 -0.00065
Cu2 -0.00015 -0.00002 0.00007
Cu3 0.00118 0.00057 -0.00084
Cu4 -0.00045 0.00004 0.00000
Cu5 0.00014 -0.00010 -0.00011
Cu6 0.00045 -0.00049 0.00035
Zn1 0.00097 0.00014 0.00119
Zn2 0.00011 -0.00062 0.00008
Zn3 0.00127 -0.00113 -0.00055
Zn4 -0.00030 0.00082 -0.00015
Zn5 0.00120 -0.00245 -0.00338
Zn6 -0.00045 -0.00301 0.00072
Ag1 0.00106 0.00011 -0.00010
Ag2 0.00080 -0.00039 -0.00015
Ag3 -0.00087 -0.00014 -0.00080
Ag4 0.00023 -0.00009 -0.00047
Ag5 0.00025 -0.00022 0.00030
I1 0.02160 0.00825 -0.00378
I2 0.00263 -0.00537 -0.00598
I3 -0.00055 -0.00043 -0.00002
I4 -0.00007 0.00043 0.00015
I5 -0.00023 0.00054 0.00011
I6 -0.00043 0.00021 -0.00031
I7 -0.00112 0.00196 0.00013
I8 0.00953 -0.00152 0.01351
I9 -0.00053 0.00000 0.00037
I10 -0.00056 0.00014 -0.00024
I11 -0.00034 0.00053 0.00016
I12 0.00012 -0.00118 0.00027
I13 -0.00015 0.00036 -0.00017
I14 0.00091 0.00032 0.00030
I15 0.00012 0.00016 0.00032
I16 -0.00012 -0.00011 0.00015
I17 -0.00052 0.00016 0.00012
I18 -0.00001 0.00022 0.00033
I19 0.00041 0.00042 0.00082
I20 -0.00045 -0.00024 -0.00001
I21 -0.00006 -0.00068 -0.00046
I22 -0.00025 0.00007 0.00084
I23 -0.00037 0.00084 -0.00042
I24 -0.00049 0.00006 -0.00010

Na1 moved by -0.01500 0.00000 0.00000; energy -279869.494934
Na1 0.03452 0.00111 -0.00120
Cu1 0.00060 -0.00214 0.00015
Cu2 0.00018 0.00064 -0.00028
Cu3 -0.00103 -0.00016 -0.00063
Cu4 -0.00043 0.00033 0.00033
Cu5 0.00037 -0.00038 0.00036
Cu6 0.00019 -0.00019 -0.00011
Zn1 0.00096 -0.00033 0.00048
Zn2 0.00111 0.00115 -0.00031
Zn3 -0.00164 -0.00077 0.00127
Zn4 0.00025 -0.00077 -0.00054
Zn5 -0.00186 0.00157 0.00333
Zn6 0.00071 0.00244 -0.00069
Ag1 0.00000 -0.00005 0.00018
Ag2 0.00030 -0.00009 -0.00033
Ag3 0.00054 -0.00064 0.00012
Ag4 -0.00002 0.00024 -0.00019
Ag5 -0.00058 -0.00034 -0.00044
I1 -0.02319 -0.00855 0.00425
I2 -0.00214 0.00605 0.00607
I3 -0.00023 0.00021 0.00029
I4 0.00020 -0.00067 0.00000
I5 -0.00024 -0.00011 0.00011
I6 -0.00052 0.00011 -0.00043
I7 0.00088 -0.00183 0.00043
I8 -0.00878 0.00164 -0.01226
I9 -0.00018 0.00043 0.00046
I10 -0.00049 -0.00005 0.00014
I11 -0.00002 0.00025 0.00024
I12 0.00043 0.00043 0.00006
I13 -0.00037 0.00042 -0.00018
I14 -0.00040 0.00006 0.00011
I15 -0.00017 0.00013 -0.00022
I16 -0.00036 -0.00017 -0.00002
I17 -0.00019 -0.00010 -0.00016
I18 0.00020 0.00039 0.00046
I19 0.00018 0.00022 -0.00063
I20 -0.00013 0.00018 -0.00033
I21 -0.00005 -0.00048 -0.00016
I22 0.00166 -0.00010 -0.00032
I23 0.00020 -0.00003 0.00052
I24 -0.00047 -0.00006 0.00007

Na1 moved by -0.00429 0.01437 0.00000; energy -279869.494917
Na1 0.00862 -0.03567 0.00103
Cu1 0.00055 -0.00028 -0.00024
Cu2 -0.00038 0.00151 0.00134
Cu3 -0.00057 -0.00025 -0.00054
Cu4 -0.00055 0.00017 -0.00007
Cu5 0.00039 -0.00035 0.00001
Cu6 0.00007 -0.00022 0.00042
Zn1 0.00154 -0.00002 0.00087
Zn2 -0.00169 0.00090 -0.00354
Zn3 -0.00266 -0.00232 0.00118
Zn4 0.00053 0.00012 -0.00023
Zn5 -0.00109 -0.00147 0.00013
Zn6 -0.00054 0.00121 -0.00061
Ag1 0.00034 0.00048 -0.00007
Ag2 0.00049 0.00001 -0.00024
Ag3 0.00077 -0.00080 0.00067
Ag4 0.00016 0.00031 -0.00044
Ag5 -0.00040 -0.00018 -0.00042
I1 0.00134 0.00008 0.00019
I2 -0.00506 0.01149 0.01233
I3 -0.00049 -0.00015 0.00014
I4 0.00037 0.00005 -0.00015
I5 -0.00013 -0.00043 -0.00029
I6 -0.00077 0.00011 -0.00033
I7 0.00285 0.02411 -0.00642
I8 -0.00442 0.00041 -0.00644
I9 -0.00030 0.00021 0.00034
I10 0.00016 -0.00006 0.00024
I11 0.00015 0.00045 0.00028
I12 0.00030 -0.00027 0.00017
I13 -0.00035 0.00085 0.00036
I14 0.00013 0.00013 0.00031
I15 -0.00022 -0.00003 -0.00037
I16 0.00006 -0.00074 0.00082
I17 0.00020 -0.00020 -0.00051
I18 0.00008 0.00002 0.00019
I19 0.00033 0.00044 0.00009
I20 -0.00001 0.00047 -0.00033
I21 -0.00011 -0.00054 -0.00019
I22 0.00093 0.00022 0.00038
I23 0.00005 0.00034 0.00019
I24 -0.00067 -0.00012 -0.00022

Na1 moved by 0.00429 -0.01437 0.00000; energy -279869.494913
Na1 -0.01005 0.03488 -0.00217
Cu1 -0.00003 0.00001 -0.00025
Cu2 0.00041 -0.00088 -0.00155
Cu3 0.00071 0.00065 -0.00093
Cu4 -0.00033 0.00020 0.00040
Cu5 0.00012 -0.00013 0.00025
Cu6 0.00057 -0.00046 -0.00018
Zn1 0.00039 -0.00017 0.00080
Zn2 0.00288 -0.00037 0.00329
Zn3 0.00230 0.00043 -0.00044
Zn4 -0.00057 -0.00007 -0.00046
Zn5 0.00044 0.00057 -0.00020
Zn6 0.00081 -0.00177 0.00065
Ag1 0.00072 -0.00042 0.00014
Ag2 0.00061 -0.00049 -0.00024
Ag3 -0.00110 0.00003 -0.00135
Ag4 0.00005 -0.00016 -0.00022
Ag5 0.00007 -0.00039 0.00029
I1 -0.00168 0.00017 -0.00008
I2 0.00581 -0.01103 -0.01270
I3 -0.00028 -0.00007 0.00013
I4 -0.00024 -0.00028 0.00031
I5 -0.00034 0.00086 0.00050
I6 -0.00018 0.00020 -0.00040
I7 -0.00293 -0.02264 0.00653
I8 0.00500 -0.00012 0.00729
I9 -0.00041 0.00022 0.00049
I10 -0.00120 0.00015 -0.00034
I11 -0.00051 0.00033 0.00011
I12 0.00024 -0.00048 0.00016
I13 -0.00016 -0.00007 -0.00070
I14 0.00038 0.00025 0.00010
I15 0.00018 0.00033 0.00048
I16 -0.00054 0.00046 -0.00068
I17 -0.00092 0.00026 0.00047
I18 0.00011 0.00059 0.00060
I19 0.00025 0.00020 0.00012
I20 -0.00056 -0.00054 -0.00001
I21 0.00000 -0.00062 -0.00043
I22 0.00049 -0.00024 0.00013
I23 -0.00021 0.00047 -0.00009
I24 -0.00029 0.00013 0.00019

Na1 moved by -0.00399 -0.00541 0.01341; energy -279869.494932
Na1 0.00870 0.01502 -0.02866
Cu1 0.00025 -0.00126 -0.00010
Cu2 0.00050 -0.00023 -0.00144
Cu3 0.00117 0.00086 -0.00144
Cu4 -0.00032 0.00040 0.00049
Cu5 0.00010 -0.00052 0.00068
Cu6 0.00019 -0.00052 0.00029
Zn1 0.00056 0.00020 0.00070
Zn2 0.00218 -0.00037 0.00167
Zn3 -0.00271 -0.00115 0.00103
Zn4 0.00030 -0.00039 -0.00024
Zn5 -0.00155 0.00105 0.00162
Zn6 0.00064 -0.00274 0.00051
Ag1 0.00048 -0.00018 -0.00014
Ag2 0.00049 -0.00027 -0.00041
Ag3 0.00050 -0.00027 0.00057
Ag4 -0.00016 0.00037 0.00011
Ag5 -0.00042 -0.00042 0.00029
I1 -0.01386 -0.00441 0.00150
I2 -0.00340 0.00917 0.00798
I3 -0.00024 0.00002 0.00028
I4 0.00001 -0.00063 0.00030
I5 -0.00049 0.00100 0.00066
I6 -0.00039 0.00006 -0.00044
I7 -0.00118 -0.01546 0.00406
I8 0.01021 -0.00162 0.01181
I9 -0.00053 0.00016 0.00041
I10 -0.00106 0.00012 -0.00011
I11 0.00011 0.00033 0.00087
I12 0.00029 -0.00005 0.00011
I13 -0.00023 0.00047 -0.00065
I14 0.00030 0.00041 -0.00003
I15 -0.00021 0.00014 -0.00027
I16 -0.00035 0.00010 -0.00032
I17 -0.00005 -0.00007 -0.00033
I18 0.00015 0.00052 0.00049
I19 0.00024 0.00022 -0.00050
I20 -0.00005 0.00021 -0.00042
I21 0.00008 -0.00059 -0.00039
I22 0.00055 -0.00029 -0.00005
I23 -0.00025 0.00070 -0.00042
I24 -0.00055 -0.00010 -0.00005

Na1 moved by 0.00399 0.00541 -0.01341; energy -279869.494958
Na1 -0.00966 -0.01484 0.02654
Cu1 0.00026 0.00099 -0.00040
Cu2 -0.00047 0.00085 0.00123
Cu3 -0.00102 -0.00045 -0.00003
Cu4 -0.00056 -0.00003 -0.00016
Cu5 0.00041 0.00004 -0.00042
Cu6 0.00045 -0.00016 -0.00005
Zn1 0.00137 -0.00039 0.00097
Zn2 -0.00098 0.00091 -0.00190
Zn3 0.00235 -0.00076 -0.00029
Zn4 -0.00035 0.00043 -0.00045
Zn5 0.00088 -0.00193 -0.00170
Zn6 -0.00037 0.00217 -0.00048
Ag1 0.00059 0.00024 0.00021
Ag2 0.00061 -0.00021 -0.00007
Ag3 -0.00083 -0.00051 -0.00125
Ag4 0.00037 -0.00021 -0.00076
Ag5 0.00009 -0.00014 -0.00042
I1 0.01302 0.00450 -0.00139
I2 0.00403 -0.00870 -0.00796
I3 -0.00053 -0.00024 -0.00001
I4 0.00012 0.00039 -0.00014
I5 0.00003 -0.00057 -0.00044
I6 -0.00056 0.00025 -0.00029
I7 0.00094 0.01622 -0.00354
I8 -0.00931 0.00180 -0.01078
I9 -0.00019 0.00027 0.00043
I10 0.00001 -0.00002 0.00001
I11 -0.00047 0.00045 -0.00047
I12 0.00026 -0.00070 0.00022
I13 -0.00028 0.00031 0.00030
I14 0.00021 -0.00003 0.00044
I15 0.00016 0.00016 0.00037
I16 -0.00013 -0.00038 0.00045
I17 -0.00067 0.00013 0.00029
I18 0.00004 0.00009 0.00030
I19 0.00035 0.00042 0.00070
I20 -0.00053 -0.00028 0.00008
I21 -0.00019 -0.00056 -0.00023
I22 0.00086 0.00026 0.00057
I23 0.00008 0.00012 0.00052
I24 -0.00040 0.00011 0.00002

Cu1 moved by 0.01500 0.00000 0.00000; energy -279869.494867
Na1 -0.00080 0.00034 -0.00106
Cu1 -0.04290 0.00503 0.00038
Cu2 0.00023 0.00033 -0.00001
Cu3 0.00029 0.00034 -0.00087
Cu4 -0.00028 0.00025 -0.00007
Cu5 -0.00048 0.00091 0.00132
Cu6 0.00059 -0.00037 -0.00012
Zn1 -0.00089 0.00069 -0.00015
Zn2 0.00088 0.00024 -0.00002
Zn3 0.00011 -0.00115 0.00103
Zn4 -0.00074 0.00524 -0.00115
Zn5 -0.00025 -0.00091 -0.00046
Zn6 0.00374 0.00028 -0.00093
Ag1 0.00043 -0.00073 0.00035
Ag2 0.00204 -0.00045 0.00156
Ag3 -0.00020 -0.00046 -0.00048
Ag4 0.00017 -0.00009 -0.00008
Ag5 0.00003 -0.00040 -0.00023
I1 -0.00014 -0.00452 0.00169
I2 0.00022 0.00035 0.00013
I3 0.00541 -0.00594 -0.00830
I4 -0.00002 0.00028 0.00002
I5 -0.00132 0.00034 0.00046
I6 -0.00050 0.00006 -0.00086
I7 -0.00014 0.00023 0.00025
I8 -0.00017 -0.00029 0.00060
I9 -0.00027 -0.00030 0.00032
I10 -0.00066 0.00023 0.00001
I11 -0.00059 0.00050 -0.00031
I12 0.02691 0.00427 -0.00975
I13 -0.00037 0.00033 -0.00036
I14 0.01175 -0.00430 0.01624
I15 0.00011 -0.00025 0.00050
I16 -0.00021 -0.00015 0.00008
I17 -0.00050 0.00029 -0.00021
I18 -0.00067 -0.00052 0.00070
I19 0.00049 0.00004 -0.00005
I20 -0.00064 -0.00003 -0.00089
I21 0.00010 -0.00045 0.00024
I22 0.00062 0.00012 0.00041
I23 -0.00092 0.00061 0.00007
I24 -0.00044 0.00003 0.00006

Cu1 moved by -0.01500 0.00000 0.00000; energy -279869.494851
Na1 -0.00011 -0.00006 -0.00100
Cu1 0.04502 -0.00401 -0.00265
Cu2 -0.00020 0.00030 -0.00020
Cu3 -0.00015 0.00007 -0.00060
Cu4 -0.00060 0.00013 0.00040
Cu5 0.00099 -0.00139 -0.00106
Cu6 0.00005 -0.00031 0.00036
Zn1 0.00279 -0.00086 0.00181
Zn2 0.00032 0.00028 -0.00022
Zn3 -0.00047 -0.00074 -0.00029
Zn4 0.00069 -0.00516 0.00045
Zn5 -0.00041 0.00004 0.00043
Zn6 -0.00347 -0.00087 0.00099
Ag1 0.00062 0.00078 -0.00027
Ag2 -0.00093 -0.00003 -0.00202
Ag3 -0.00013 -0.00032 -0.00020
Ag4 0.00004 0.00024 -0.00057
Ag5 -0.00035 -0.00017 0.00010
I1 -0.00020 0.00457 -0.00156
I2 0.00032 0.00038 0.00004
I3 -0.00619 0.00562 0.00838
I4 0.00015 -0.00052 0.00014
I5 0.00086 0.00009 -0.00024
I6 -0.00045 0.00025 0.00011
I7 -0.00007 0.00003 0.00028
I8 0.00071 0.00052 0.00018
I9 -0.00044 0.00072 0.00050
I10 -0.00039 -0.00013 -0.00011
I11 0.00023 0.00028 0.00070
I12 -0.02878 -0.00592 0.01099
I13 -0.00014 0.00046 0.00001
I14 -0.01054 0.00452 -0.01481
I15 -0.00015 0.00054 -0.00037
I16 -0.00026 -0.00012 0.00006
I17 -0.00022 -0.00022 0.00017
I18 0.00085 0.00112 0.00009
I19 0.00009 0.00061 0.00025
I20 0.00006 -0.00004 0.00055
I21 -0.00021 -0.00071 -0.00084
I22 0.00081 -0.00016 0.00010
I23 0.00076 0.00020 0.00003
I24 -0.00052 -0.00003 -0.00009

Cu1 moved by -0.00429 0.01437 0.00000; energy -279869.494861
Na1 0.00154 0.00051 -0.00148
Cu1 0.01709 -0.04071 0.00334
Cu2 0.00013 0.00055 -0.00009
Cu3 -0.00008 0.00043 -0.00083
Cu4 -0.00056 0.00046 0.00053
Cu5 0.00075 -0.00090 -0.00039
Cu6 0.00022 -0.00020 0.00006
Zn1 0.00361 -0.00083 0.00295
Zn2 0.00073 0.00058 -0.00050
Zn3 -0.00041 -0.00062 -0.00011
Zn4 0.00069 0.00008 -0.00054
Zn5 -0.00145 0.00277 0.00486
Zn6 -0.00112 -0.00070 0.00090
Ag1 0.00029 0.00152 -0.00036
Ag2 0.00053 -0.00049 0.00007
Ag3 -0.00015 -0.00040 -0.00042
Ag4 -0.00002 0.00014 -0.00002
Ag5 -0.00045 -0.00026 -0.00041
I1 -0.00486 0.02909 -0.01282
I2 0.00021 0.00032 0.00031
I3 -0.00908 0.00800 0.01299
I4 0.00021 -0.00157 -0.00010
I5 0.00003 0.00017 0.00002
I6 -0.00084 0.00017 -0.00078
I7 -0.00018 -0.00024 0.00046
I8 0.00011 0.00026 0.00017
I9 -0.00045 -0.00023 0.00042
I10 -0.00024 -0.00038 0.00039
I11 -0.00008 0.00027 0.00048
I12 -0.00073 -0.00011 0.00006
I13 -0.00027 0.00050 0.00000
I14 -0.00567 0.00253 -0.00836
I15 0.00004 -0.00002 0.00020
I16 -0.00005 -0.00033 -0.00002
I17 -0.00036 0.00005 -0.00001
I18 0.00008 0.00040 0.00043
I19 0.00011 -0.00001 -0.00075
I20 -0.00010 -0.00007 0.00047
I21 -0.00014 -0.00095 -0.00096
I22 0.00130 -0.00044 -0.00033
I23 0.00009 0.00051 0.00028
I24 -0.00050 0.00013 -0.00011

Cu1 moved by 0.00429 -0.01437 0.00000; energy -279869.494879
Na1 -0.00248 -0.00023 -0.00057
Cu1 -0.01677 0.03783 -0.00228
Cu2 -0.00010 0.00007 -0.00012
Cu3 0.00023 -0.00003 -0.00063
Cu4 -0.00033 -0.00009 -0.00020
Cu5 -0.00025 0.00043 0.00066
Cu6 0.00042 -0.00048 0.00018
Zn1 -0.00169 0.00064 -0.00127
Zn2 0.00046 -0.00006 0.00027
Zn3 0.00005 -0.00127 0.00084
Zn4 -0.00074 -0.00006 -0.00014
Zn5 0.00080 -0.00365 -0.00498
Zn6 0.00140 0.00013 -0.00088
Ag1 0.00078 -0.00146 0.00044
Ag2 0.00056 0.00001 -0.00057
Ag3 -0.00018 -0.00038 -0.00026
Ag4 0.00023 0.00000 -0.00064
Ag5 0.00012 -0.00030 0.00028
I1 0.00408 -0.02607 0.01208
I2 0.00033 0.00041 -0.00015
I3 0.00861 -0.00852 -0.01352
I4 -0.00008 0.00136 0.00026
I5 -0.00049 0.00026 0.00021
I6 -0.00013 0.00014 0.00004
I7 -0.00003 0.00050 0.00007
I8 0.00043 -0.00004 0.00062
I9 -0.00027 0.00066 0.00041
I10 -0.00081 0.00047 -0.00050
I11 -0.00028 0.00051 -0.00008
I12 0.00146 -0.00061 0.00024
I13 -0.00024 0.00028 -0.00034
I14 0.00625 -0.00209 0.00894
I15 -0.00009 0.00031 -0.00009
I16 -0.00043 0.00005 0.00015
I17 -0.00036 0.00001 -0.00003
I18 0.00011 0.00021 0.00036
I19 0.00048 0.00066 0.00096
I20 -0.00047 0.00000 -0.00083
I21 0.00003 -0.00021 0.00034
I22 0.00010 0.00041 0.00085
I23 -0.00026 0.00030 -0.00019
I24 -0.00046 -0.00013 0.00007

Cu1 moved by -0.00399 -0.00541 0.01341; energy -279869.494833
Na1 -0.00145 -0.00018 -0.00085
Cu1 0.01174 0.01610 -0.04275
Cu2 -0.00025 0.00007 -0.00018
Cu3 0.00016 0.00018 -0.00071
Cu4 -0.00052 -0.00015 0.00037
Cu5 -0.00012 0.00057 0.00111
Cu6 0.00052 -0.00053 0.00052
Zn1 0.00336 -0.00066 0.00338
Zn2 0.00000 0.00064 0.00040
Zn3 -0.00055 -0.00127 0.00072
Zn4 0.00026 -0.00342 0.00040
Zn5 0.00035 -0.00158 -0.00343
Zn6 0.00252 0.00104 -0.00172
Ag1 0.00080 0.00154 -0.00056
Ag2 -0.00026 0.00006 -0.00178
Ag3 -0.00026 -0.00052 -0.00006
Ag4 -0.00008 -0.00017 -0.00018
Ag5 0.00009 0.00013 0.00042
I1 0.00233 -0.01670 0.00816
I2 0.00063 0.00046 -0.00022
I3 -0.00946 0.00944 0.01540
I4 0.00010 0.00041 0.00040
I5 0.00007 0.00034 0.00028
I6 -0.00100 0.00021 -0.00021
I7 -0.00003 0.00024 0.00016
I8 0.00020 -0.00011 0.00052
I9 -0.00060 0.00042 0.00069
I10 -0.00030 -0.00025 -0.00058
I11 -0.00005 0.00047 0.00025
I12 -0.01840 -0.00417 0.00673
I13 0.00000 0.00010 -0.00066
I14 0.01074 -0.00451 0.01661
I15 -0.00008 0.00068 -0.00038
I16 0.00002 -0.00010 -0.00015
I17 -0.00028 0.00018 -0.00025
I18 0.00060 0.00087 0.00010
I19 0.00047 0.00020 0.00034
I20 -0.00030 0.00004 -0.00060
I21 -0.00017 -0.00075 -0.00105
I22 0.00053 0.00014 0.00043
I23 -0.00059 0.00022 -0.00043
I24 -0.00073 0.00031 -0.00064

Cu1 moved by 0.00399 0.00541 -0.01341; energy -279869.494840
Na1 0.00052 0.00046 -0.00121
Cu1 -0.01107 -0.01610 0.04249
Cu2 0.00028 0.00055 -0.00002
Cu3 -0.00001 0.00023 -0.00076
Cu4 -0.00037 0.00052 -0.00004
Cu5 0.00063 -0.00105 -0.00085
Cu6 0.00012 -0.00015 -0.00028
Zn1 -0.00141 0.00047 -0.00171
Zn2 0.00120 -0.00012 -0.00064
Zn3 0.00019 -0.00061 0.00001
Zn4 -0.00031 0.00346 -0.00108
Zn5 -0.00100 0.00070 0.00338
Zn6 -0.00225 -0.00160 0.00174
Ag1 0.00026 -0.00148 0.00064
Ag2 0.00136 -0.00054 0.00129
Ag3 -0.00007 -0.00026 -0.00062
Ag4 0.00029 0.00032 -0.00048
Ag5 -0.00042 -0.00070 -0.00056
I1 -0.00296 0.01778 -0.00813
I2 -0.00010 0.00027 0.00038
I3 0.00909 -0.01044 -0.01607
I4 0.00003 -0.00066 -0.00025
I5 -0.00052 0.00009 -0.00006
I6 0.00005 0.00010 -0.00053
I7 -0.00018 0.00003 0.00037
I8 0.00035 0.00035 0.00026
I9 -0.00012 0.00000 0.00014
I10 -0.00075 0.00035 0.00047
I11 -0.00032 0.00031 0.00015
I12 0.01784 0.00312 -0.00623
I13 -0.00052 0.00068 0.00032
I14 -0.00950 0.00481 -0.01557
I15 0.00003 -0.00038 0.00049
I16 -0.00050 -0.00018 0.00028
I17 -0.00044 -0.00012 0.00021
I18 -0.00041 -0.00026 0.00069
I19 0.00012 0.00045 -0.00013
I20 -0.00027 -0.00011 0.00026
I21 0.00006 -0.00041 0.00043
I22 0.00088 -0.00017 0.00008
I23 0.00042 0.00060 0.00052
I24 -0.00023 -0.00030 0.00061

Cu2 moved by 0.01500 0.00000 0.00000; energy -279869.494876
Na1 -0.00063 -0.00032 -0.00071
Cu1 0.00048 0.00005 -0.00041
Cu2 -0.04139 0.00350 0.00227
Cu3 0.00029 0.00020 -0.00064
Cu4 -0.00018 0.00015 -0.00011
Cu5 0.00043 -0.00017 -0.00011
Cu6 -0.00041 0.00080 0.00131
Zn1 0.00129 -0.00026 0.00149
Zn2 -0.00149 0.00098 -0.00119
Zn3 0.00009 -0.00099 0.00050
Zn4 0.00359 0.00065 -0.00126
Zn5 -0.00111 0.00488 -0.00096
Zn6 0.00012 -0.00063 -0.00027
Ag1 0.00199 -0.00019 0.00183
Ag2 0.00020 -0.00010 -0.00021
Ag3 0.00001 -0.00051 -0.00049
Ag4 0.00009 0.00001 -0.00048
Ag5 -0.00011 -0.00045 0.00018
I1 -0.00017 -0.00051 0.00001
I2 0.00020 0.00044 0.00011
I3 -0.00083 0.00000 -0.00038
I4 0.02576 0.00400 -0.00946
I5 -0.00020 -0.00179 0.00079
I6 -0.00055 0.00017 -0.00032
I7 0.00610 -0.00563 -0.00860
I8 0.00016 0.00040 0.00032
I9 -0.00144 0.00035 0.00075
I10 -0.00053 -0.00006 -0.00055
I11 -0.00016 0.00062 0.00013
I12 -0.00015 -0.00078 0.00032
I13 -0.00010 0.00059 0.00046
I14 0.00016 0.00031 0.00038
I15 -0.00085 0.00034 0.00007
I16 -0.00019 -0.00011 0.00015
I17 -0.00047 -0.00003 -0.00021
I18 0.01089 -0.00470 0.01560
I19 0.00043 -0.00007 0.00055
I20 -0.00026 -0.00004 -0.00016
I21 -0.00020 -0.00031 -0.00050
I22 -0.00014 -0.00089 0.00062
I23 0.00011 0.00011 -0.00014
I24 -0.00081 0.00000 -0.00068

Cu2 moved by -0.01500 0.00000 0.00000; energy -279869.494868
Na1 -0.00030 0.00059 -0.00134
Cu1 0.00004 -0.00032 -0.00009
Cu2 0.04304 -0.00149 -0.00421
Cu3 -0.00014 0.00022 -0.00082
Cu4 -0.00071 0.00022 0.00043
Cu5 0.00009 -0.00031 0.00037
Cu6 0.00105 -0.00147 -0.00107
Zn1 0.00065 0.00007 0.00018
Zn2 0.00266 -0.00044 0.00093
Zn3 -0.00045 -0.00090 0.00024
Zn4 -0.00362 -0.00063 0.00060
Zn5 0.00045 -0.00573 0.00088
Zn6 0.00013 0.00007 0.00033
Ag1 -0.00092 0.00024 -0.00174
Ag2 0.00092 -0.00037 -0.00028
Ag3 -0.00034 -0.00027 -0.00019
Ag4 0.00012 0.00013 -0.00018
Ag5 -0.00022 -0.00012 -0.00031
I1 -0.00027 0.00068 0.00011
I2 0.00034 0.00029 0.00005
I3 0.00005 -0.00022 0.00064
I4 -0.02797 -0.00515 0.01052
I5 -0.00021 0.00206 -0.00056
I6 -0.00040 0.00015 -0.00042
I7 -0.00632 0.00580 0.00894
I8 0.00038 -0.00019 0.00046
I9 0.00072 0.00008 0.00008
I10 -0.00051 0.00014 0.00043
I11 -0.00020 0.00015 0.00027
I12 0.00070 0.00003 0.00001
I13 -0.00041 0.00020 -0.00080
I14 0.00035 0.00007 0.00002
I15 0.00081 -0.00004 0.00005
I16 -0.00029 -0.00016 -0.00002
I17 -0.00025 0.00010 0.00017
I18 -0.01003 0.00510 -0.01383
I19 0.00016 0.00071 -0.00034
I20 -0.00031 -0.00004 -0.00018
I21 0.00009 -0.00084 -0.00012
I22 0.00155 0.00085 -0.00010
I23 -0.00028 0.00071 0.00023
I24 -0.00015 0.00001 0.00064

Cu2 moved by -0.00429 0.01437 0.00000; energy -279869.494884
Na1 -0.00073 0.00137 -0.00135
Cu1 0.00021 0.00005 -0.00036
Cu2 0.01434 -0.03885 0.00409
Cu3 0.00020 0.00052 -0.00067
Cu4 -0.00051 0.00033 0.00016
Cu5 0.00013 0.00000 0.00045
Cu6 0.00085 -0.00105 -0.00046
Zn1 0.00086 0.00027 0.00040
Zn2 0.00342 -0.00022 0.00204
Zn3 -0.00009 -0.00059 -0.00021
Zn4 -0.00140 -0.00060 0.00061
Zn5 0.00034 -0.00035 -0.00017
Zn6 -0.00106 0.00240 0.00452
Ag1 0.00057 -0.00021 0.00036
Ag2 0.00298 0.00030 -0.00080
Ag3 -0.00047 -0.00036 -0.00071
Ag4 0.00006 0.00005 -0.00043
Ag5 -0.00026 -0.00022 0.00022
I1 -0.00027 -0.00030 0.00002
I2 0.00053 -0.00001 0.00058
I3 -0.00029 -0.00021 0.00038
I4 0.00012 0.00085 -0.00037
I5 -0.00359 0.02864 -0.01154
I6 -0.00067 0.00003 -0.00009
I7 -0.00839 0.00645 0.01192
I8 0.00040 -0.00111 0.00013
I9 -0.00006 0.00016 0.00029
I10 -0.00092 0.00005 -0.00046
I11 -0.00031 -0.00017 0.00053
I12 -0.00003 -0.00018 -0.00002
I13 -0.00033 -0.00003 -0.00085
I14 0.00078 -0.00019 -0.00032
I15 0.00016 0.00029 0.00028
I16 -0.00032 0.00003 -0.00010
I17 -0.00039 0.00017 0.00021
I18 -0.00612 0.00324 -0.00819
I19 0.00035 0.00011 0.00028
I20 -0.00011 -0.00027 -0.00020
I21 -0.00010 -0.00059 -0.00027
I22 0.00070 0.00006 0.00026
I23 -0.00030 0.00014 -0.00075
I24 -0.00029 -0.00001 0.00061

Cu2 moved by 0.00429 -0.01437 0.00000; energy -279869.494887
Na1 -0.00019 -0.00110 -0.00071
Cu1 0.00031 -0.00032 -0.00014
Cu2 -0.01464 0.03682 -0.00297
Cu3 -0.00006 -0.00011 -0.00080
Cu4 -0.00038 0.00004 0.00017
Cu5 0.00038 -0.00049 -0.00020
Cu6 -0.00023 0.00039 0.00071
Zn1 0.00107 -0.00047 0.00127
Zn2 -0.00224 0.00073 -0.00227
Zn3 -0.00027 -0.00129 0.00095
Zn4 0.00138 0.00065 -0.00131
Zn5 -0.00100 -0.00055 0.00012
Zn6 0.00133 -0.00297 -0.00454
Ag1 0.00048 0.00027 -0.00029
Ag2 -0.00190 -0.00078 0.00033
Ag3 0.00015 -0.00042 0.00004
Ag4 0.00015 0.00010 -0.00022
Ag5 -0.00007 -0.00035 -0.00036
I1 -0.00018 0.00048 0.00011
I2 0.00000 0.00074 -0.00042
I3 -0.00048 -0.00001 -0.00011
I4 0.00019 -0.00104 0.00049
I5 0.00296 -0.02545 0.01092
I6 -0.00028 0.00029 -0.00065
I7 0.00841 -0.00637 -0.01203
I8 0.00014 0.00136 0.00066
I9 -0.00065 0.00028 0.00055
I10 -0.00014 0.00004 0.00036
I11 -0.00005 0.00095 -0.00014
I12 0.00057 -0.00057 0.00035
I13 -0.00018 0.00082 0.00051
I14 -0.00028 0.00058 0.00074
I15 -0.00021 0.00001 -0.00018
I16 -0.00015 -0.00030 0.00024
I17 -0.00033 -0.00010 -0.00025
I18 0.00642 -0.00259 0.00919
I19 0.00023 0.00053 -0.00007
I20 -0.00046 0.00020 -0.00015
I21 -0.00002 -0.00057 -0.00035
I22 0.00073 -0.00009 0.00025
I23 0.00014 0.00068 0.00087
I24 -0.00067 0.00002 -0.00066

Cu2 moved by -0.00399 -0.00541 0.01341; energy -279869.494811
Na1 -0.00014 0.00124 -0.00175
Cu1 0.00028 -0.00023 -0.00019
Cu2 0.01327 0.01793 -0.04485
Cu3 -0.00014 -0.00003 -0.00085
Cu4 -0.00023 0.00001 0.00059
Cu5 0.00016 -0.00057 0.00040
Cu6 -0.00008 0.00047 0.00114
Zn1 0.00042 -0.00046 0.00116
Zn2 0.00342 -0.00023 0.00269
Zn3 -0.00064 -0.00048 0.00090
Zn4 0.00238 0.00139 -0.00213
Zn5 -0.00001 -0.00381 0.00092
Zn6 0.00086 -0.00131 -0.00302
Ag1 -0.00032 0.00030 -0.00150
Ag2 -0.00066 -0.00066 -0.00003
Ag3 0.00007 0.00003 0.00009
Ag4 0.00001 -0.00008 0.00001
Ag5 -0.00037 -0.00053 0.00012
I1 -0.00045 0.00040 0.00027
I2 0.00043 0.00019 -0.00036
I3 -0.00020 -0.00004 0.00024
I4 -0.01917 -0.00422 0.00674
I5 0.00164 -0.01775 0.00772
I6 -0.00003 0.00026 -0.00066
I7 -0.01039 0.01015 0.01775
I8 0.00031 0.00069 0.00074
I9 -0.00010 0.00036 0.00062
I10 -0.00111 0.00009 0.00010
I11 -0.00011 0.00055 0.00003
I12 0.00029 -0.00059 0.00031
I13 -0.00037 0.00012 -0.00106
I14 0.00013 0.00035 0.00034
I15 -0.00052 -0.00006 -0.00039
I16 -0.00051 0.00019 -0.00058
I17 -0.00012 -0.00026 -0.00051
I18 0.01085 -0.00473 0.01665
I19 0.00023 0.00085 -0.00038
I20 0.00001 -0.00003 -0.00041
I21 0.00005 -0.00043 -0.00055
I22 0.00124 0.00055 -0.00007
I23 0.00012 0.00030 0.00023
I24 -0.00048 0.00009 -0.00044

Cu2 moved by 0.00399 0.00541 -0.01341; energy -279869.494816
Na1 -0.00078 -0.00097 -0.00030
Cu1 0.00024 -0.00004 -0.00031
Cu2 -0.01317 -0.01697 0.04503
Cu3 0.00028 0.00043 -0.00062
Cu4 -0.00066 0.00036 -0.00026
Cu5 0.00036 0.00009 -0.00014
Cu6 0.00071 -0.00115 -0.00089
Zn1 0.00152 0.00027 0.00051
Zn2 -0.00220 0.00075 -0.00294
Zn3 0.00028 -0.00141 -0.00016
Zn4 -0.00241 -0.00134 0.00143
Zn5 -0.00064 0.00294 -0.00097
Zn6 -0.00060 0.00074 0.00306
Ag1 0.00138 -0.00024 0.00157
Ag2 0.00176 0.00018 -0.00045
Ag3 -0.00040 -0.00081 -0.00077
Ag4 0.00020 0.00023 -0.00067
Ag5 0.00004 -0.00003 -0.00025
I1 -0.00001 -0.00022 -0.00014
I2 0.00011 0.00055 0.00052
I3 -0.00058 -0.00018 0.00003
I4 0.01816 0.00364 -0.00640
I5 -0.00225 0.01913 -0.00758
I6 -0.00093 0.00005 -0.00007
I7 0.01065 -0.01073 -0.01836
I8 0.00023 -0.00047 0.00005
I9 -0.00060 0.00007 0.00021
I10 0.00006 0.00000 -0.00021
I11 -0.00025 0.00022 0.00036
I12 0.00026 -0.00015 0.00002
I13 -0.00014 0.00067 0.00071
I14 0.00037 0.00004 0.00008
I15 0.00046 0.00037 0.00049
I16 0.00004 -0.00046 0.00072
I17 -0.00060 0.00032 0.00048
I18 -0.00992 0.00523 -0.01522
I19 0.00036 -0.00021 0.00058
I20 -0.00058 -0.00004 0.00007
I21 -0.00016 -0.00073 -0.00007
I22 0.00018 -0.00059 0.00058
I23 -0.00028 0.00052 -0.00013
I24 -0.00048 -0.00008 0.00040

Cu3 moved by 0.01500 0.00000 0.00000; energy -279869.494885
Na1 0.00064 -0.00020 0.00039
Cu1 0.00049 -0.00023 -0.00012
Cu2 0.00023 0.00052 -0.00020
Cu3 -0.04034 0.00343 0.00168
Cu4 -0.00121 0.00135 0.00131
Cu5 0.00054 -0.00027 -0.00015
Cu6 0.00049 -0.00023 -0.00014
Zn1 0.00129 -0.00016 0.00088
Zn2 0.00080 0.00004 0.00043
Zn3 -0.00191 -0.00009 -0.00068
Zn4 -0.00004 -0.00037 -0.00061
Zn5 0.00325 0.00020 -0.00078
Zn6 -0.00057 0.00546 -0.00071
Ag1 0.00015 0.00013 0.00007
Ag2 0.00042 -0.00093 0.00006
Ag3 -0.00016 -0.00055 -0.00015
Ag4 0.00030 -0.00005 -0.00052
Ag5 -0.00018 -0.00034 -0.00026
I1 -0.00111 0.00028 0.00040
I2 0.00026 0.00027 -0.00031
I3 -0.00036 0.00013 0.00010
I4 -0.00034 -0.00052 0.00023
I5 -0.00014 -0.00037 0.00000
I6 -0.00060 0.00031 -0.00028
I7 -0.00041 0.00021 -0.00014
I8 0.02549 0.00379 -0.01015
I9 -0.00010 -0.00198 0.00120
I10 -0.00053 0.00007 0.00000
I11 0.00549 -0.00544 -0.00752
I12 0.00020 -0.00004 0.00009
I13 -0.00040 0.00065 -0.00033
I14 -0.00066 -0.00070 0.00053
I15 0.00019 -0.00015 -0.00010
I16 -0.00058 -0.00018 -0.00065
I17 -0.00025 0.00018 0.00059
I18 0.00001 0.00044 0.00057
I19 -0.00056 0.00054 0.00012
I20 -0.00026 -0.00002 -0.00008
I21 -0.00019 -0.00062 -0.00047
I22 0.01100 -0.00450 0.01517
I23 0.00008 -0.00005 0.00053
I24 -0.00042 0.00000 0.00001

Cu3 moved by -0.01500 0.00000 0.00000; energy -279869.494875
Na1 -0.00157 0.00047 -0.00244
Cu1 0.00004 -0.00004 -0.00037
Cu2 -0.00020 0.00011 -0.00001
Cu3 0.04202 -0.00175 -0.00499
Cu4 0.00032 -0.00098 -0.00098
Cu5 -0.00003 -0.00021 0.00040
Cu6 0.00015 -0.00044 0.00037
Zn1 0.00064 -0.00003 0.00079
Zn2 0.00041 0.00048 -0.00067
Zn3 0.00153 -0.00178 0.00140
Zn4 -0.00002 0.00043 -0.00005
Zn5 -0.00389 -0.00109 0.00074
Zn6 0.00082 -0.00600 0.00073
Ag1 0.00092 -0.00007 0.00000
Ag2 0.00068 0.00044 -0.00054
Ag3 -0.00017 -0.00023 -0.00053
Ag4 -0.00009 0.00020 -0.00014
Ag5 -0.00014 -0.00022 0.00013
I1 0.00067 -0.00010 -0.00027
I2 0.00028 0.00046 0.00047
I3 -0.00041 -0.00036 0.00018
I4 0.00047 0.00028 -0.00007
I5 -0.00032 0.00079 0.00021
I6 -0.00035 0.00001 -0.00045
I7 0.00020 0.00006 0.00067
I8 -0.02714 -0.00442 0.01193
I9 -0.00056 0.00224 -0.00036
I10 -0.00052 0.00002 -0.00011
I11 -0.00588 0.00613 0.00776
I12 0.00035 -0.00071 0.00023
I13 -0.00012 0.00013 -0.00001
I14 0.00116 0.00108 -0.00012
I15 -0.00024 0.00045 0.00020
I16 0.00010 -0.00010 0.00078
I17 -0.00047 -0.00012 -0.00062
I18 0.00019 0.00016 0.00022
I19 0.00115 0.00011 0.00009
I20 -0.00032 -0.00005 -0.00026
I21 0.00008 -0.00054 -0.00015
I22 -0.00898 0.00430 -0.01372
I23 -0.00024 0.00086 -0.00042
I24 -0.00053 0.00001 -0.00003

Cu3 moved by -0.00429 0.01437 0.00000; energy -279869.494882
Na1 -0.00043 -0.00011 -0.00077
Cu1 0.00033 0.00016 -0.00016
Cu2 -0.00006 0.00057 -0.00020
Cu3 0.01420 -0.03907 0.00269
Cu4 0.00006 -0.00048 -0.00035
Cu5 0.00018 -0.00010 0.00009
Cu6 0.00019 -0.00010 0.00044
Zn1 0.00095 0.00023 0.00031
Zn2 0.00052 0.00064 -0.00062
Zn3 0.00257 -0.00166 0.00257
Zn4 -0.00127 0.00290 0.00414
Zn5 -0.00159 -0.00098 0.00086
Zn6 0.00089 -0.00028 -0.00018
Ag1 0.00294 0.00060 -0.00048
Ag2 0.00035 0.00124 -0.00066
Ag3 -0.00027 -0.00035 -0.00005
Ag4 -0.00015 0.00011 -0.00065
Ag5 -0.00020 -0.00029 -0.00021
I1 0.00012 0.00000 -0.00003
I2 -0.00010 0.00036 -0.00032
I3 -0.00050 -0.00067 0.00044
I4 -0.00023 0.00003 -0.00010
I5 -0.00034 -0.00024 0.00012
I6 -0.00015 -0.00024 0.00003
I7 0.00005 0.00001 0.00054
I8 0.00035 0.00098 -0.00007
I9 -0.00371 0.02767 -0.01179
I10 -0.00076 -0.00009 0.00024
I11 -0.00892 0.00857 0.01287
I12 0.00046 -0.00166 -0.00003
I13 -0.00031 0.00042 -0.00013
I14 0.00027 0.00031 0.00022
I15 -0.00020 -0.00017 -0.00071
I16 -0.00005 -0.00019 0.00076
I17 -0.00043 -0.00038 -0.00075
I18 0.00060 -0.00009 -0.00013
I19 0.00041 0.00044 0.00029
I20 -0.00033 0.00011 -0.00028
I21 -0.00005 -0.00048 -0.00014
I22 -0.00509 0.00227 -0.00797
I23 -0.00001 0.00021 0.00024
I24 -0.00028 -0.00020 -0.00006

Cu3 moved by 0.00429 -0.01437 0.00000; energy -279869.494888
Na1 -0.00050 0.00039 -0.00129
Cu1 0.00019 -0.00043 -0.00033
Cu2 0.00009 0.00006 -0.00001
Cu3 -0.01437 0.03695 -0.00256
Cu4 -0.00097 0.00086 0.00069
Cu5 0.00033 -0.00038 0.00017
Cu6 0.00045 -0.00059 -0.00020
Zn1 0.00097 -0.00042 0.00137
Zn2 0.00068 -0.00013 0.00038
Zn3 -0.00295 -0.00023 -0.00183
Zn4 0.00123 -0.00285 -0.00488
Zn5 0.00096 0.00011 -0.00095
Zn6 -0.00064 -0.00032 0.00022
Ag1 -0.00189 -0.00055 0.00056
Ag2 0.00076 -0.00172 0.00018
Ag3 -0.00006 -0.00043 -0.00063
Ag4 0.00036 0.00004 0.00000
Ag5 -0.00013 -0.00027 0.00008
I1 -0.00057 0.00019 0.00017
I2 0.00063 0.00037 0.00048
I3 -0.00027 0.00045 -0.00017
I4 0.00036 -0.00027 0.00026
I5 -0.00013 0.00067 0.00011
I6 -0.00081 0.00055 -0.00077
I7 -0.00026 0.00026 -0.00001
I8 0.00038 -0.00071 0.00081
I9 0.00280 -0.02450 0.01176
I10 -0.00028 0.00019 -0.00035
I11 0.00885 -0.00810 -0.01329
I12 0.00009 0.00093 0.00037
I13 -0.00020 0.00036 -0.00022
I14 0.00025 0.00008 0.00018
I15 0.00016 0.00047 0.00083
I16 -0.00043 -0.00009 -0.00064
I17 -0.00029 0.00045 0.00072
I18 -0.00042 0.00070 0.00093
I19 0.00017 0.00020 -0.00010
I20 -0.00024 -0.00018 -0.00007
I21 -0.00006 -0.00068 -0.00047
I22 0.00657 -0.00226 0.00864
I23 -0.00016 0.00061 -0.00015
I24 -0.00067 0.00021 0.00002

Cu3 moved by -0.00399 -0.00541 0.01341; energy -279869.494800
Na1 -0.00099 0.00052 -0.00233
Cu1 0.00003 -0.00034 -0.00039
Cu2 0.00004 0.00023 -0.00009
Cu3 0.01321 0.01701 -0.04638
Cu4 -0.00082 0.00100 0.00116
Cu5 0.00044 -0.00042 0.00055
Cu6 0.00023 -0.00070 0.00037
Zn1 0.00042 0.00031 0.00148
Zn2 0.00021 -0.00009 0.00032
Zn3 0.00208 -0.00161 0.00293
Zn4 0.00079 -0.00099 -0.00354
Zn5 0.00204 0.00080 -0.00186
Zn6 0.00037 -0.00420 0.00078
Ag1 -0.00073 -0.00038 0.00026
Ag2 0.00081 0.00125 -0.00086
Ag3 -0.00031 -0.00063 -0.00014
Ag4 0.00036 0.00049 0.00017
Ag5 -0.00026 -0.00042 0.00029
I1 -0.00022 0.00026 0.00036
I2 -0.00027 0.00041 0.00012
I3 -0.00030 0.00009 -0.00006
I4 0.00006 -0.00035 0.00024
I5 -0.00047 0.00049 0.00042
I6 -0.00027 -0.00016 -0.00089
I7 -0.00007 0.00021 0.00028
I8 -0.02066 -0.00406 0.00831
I9 0.00146 -0.01696 0.00849
I10 -0.00012 0.00017 -0.00038
I11 -0.00896 0.01053 0.01571
I12 0.00028 0.00006 0.00049
I13 -0.00016 0.00054 -0.00043
I14 0.00087 0.00083 -0.00010
I15 0.00016 0.00002 0.00026
I16 -0.00025 -0.00005 -0.00040
I17 -0.00044 -0.00015 -0.00080
I18 -0.00003 0.00045 0.00053
I19 -0.00007 0.00010 -0.00032
I20 -0.00053 0.00029 -0.00079
I21 0.00022 -0.00088 -0.00084
I22 0.01226 -0.00468 0.01777
I23 -0.00016 0.00099 -0.00043
I24 -0.00026 0.00005 -0.00025

Cu3 moved by 0.00399 0.00541 -0.01341; energy -279869.494823
Na1 0.00005 -0.00024 0.00027
Cu1 0.00049 0.00007 -0.00011
Cu2 -0.00001 0.00040 -0.00012
Cu3 -0.01278 -0.01633 0.04498
Cu4 -0.00007 -0.00063 -0.00083
Cu5 0.00007 -0.00006 -0.00029
Cu6 0.00041 0.00002 -0.00013
Zn1 0.00151 -0.00050 0.00020
Zn2 0.00099 0.00061 -0.00056
Zn3 -0.00243 -0.00027 -0.00220
Zn4 -0.00083 0.00104 0.00286
Zn5 -0.00269 -0.00167 0.00179
Zn6 -0.00012 0.00363 -0.00073
Ag1 0.00180 0.00043 -0.00019
Ag2 0.00029 -0.00173 0.00038
Ag3 -0.00002 -0.00014 -0.00054
Ag4 -0.00015 -0.00035 -0.00083
Ag5 -0.00007 -0.00014 -0.00042
I1 -0.00022 -0.00008 -0.00023
I2 0.00081 0.00032 0.00004
I3 -0.00047 -0.00031 0.00033
I4 0.00007 0.00013 -0.00009
I5 0.00001 -0.00007 -0.00019
I6 -0.00068 0.00048 0.00015
I7 -0.00014 0.00006 0.00025
I8 0.01993 0.00392 -0.00726
I9 -0.00233 0.01836 -0.00778
I10 -0.00093 -0.00007 0.00027
I11 0.00896 -0.01054 -0.01624
I12 0.00026 -0.00081 -0.00016
I13 -0.00036 0.00025 0.00009
I14 -0.00036 -0.00044 0.00051
I15 -0.00020 0.00028 -0.00014
I16 -0.00023 -0.00022 0.00053
I17 -0.00028 0.00021 0.00076
I18 0.00021 0.00016 0.00026
I19 0.00066 0.00055 0.00052
I20 -0.00004 -0.00036 0.00046
I21 -0.00032 -0.00028 0.00022
I22 -0.01008 0.00457 -0.01656
I23 -0.00001 -0.00017 0.00052
I24 -0.00069 -0.00005 0.00021

Cu4 moved by 0.01500 0.00000 0.00000; energy -279869.494861
Na1 -0.00047 0.00002 -0.00094
Cu1 0.00042 -0.00021 -0.00032
Cu2 0.00028 0.00032 0.00022
Cu3 -0.00070 0.00052 -0.00126
Cu4 -0.04280 0.00029 0.00010
Cu5 0.00049 -0.00024 0.00019
Cu6 0.00055 -0.00033 0.00010
Zn1 0.00205 -0.00318 -0.00357
Zn2 0.00053 -0.00323 0.00032
Zn3 -0.00032 -0.00033 0.00011
Zn4 -0.00059 -0.00068 -0.00050
Zn5 0.00121 -0.00067 -0.00042
Zn6 0.00008 -0.00002 0.00041
Ag1 0.00053 0.00012 -0.00011
Ag2 0.00068 -0.00052 -0.00059
Ag3 -0.00038 -0.00057 -0.00013
Ag4 0.00170 0.00033 -0.00055
Ag5 -0.00035 0.00210 -0.00068
I1 -0.00032 0.00013 0.00007
I2 0.00017 0.00011 0.00000
I3 -0.00045 -0.00001 0.00082
I4 -0.00021 -0.00034 0.00021
I5 -0.00025 0.00003 -0.00008
I6 -0.00177 0.00052 0.00067
I7 -0.00047 0.00073 -0.00022
I8 0.00028 0.00009 0.00028
I9 -0.00025 0.00015 0.00042
I10 0.00004 0.00015 0.00011
I11 0.00004 0.00041 0.00063
I12 0.00053 -0.00053 0.00049
I13 -0.00044 0.00089 -0.00023
I14 0.00035 0.00025 0.00023
I15 0.00026 0.00277 0.00001
I16 0.00934 0.00026 0.01591
I17 -0.00061 -0.00019 0.00004
I18 -0.00013 0.00030 0.00010
I19 -0.00039 0.00058 0.00001
I20 -0.00051 -0.00069 0.00001
I21 0.02832 0.00725 -0.00412
I22 0.00452 -0.00725 -0.00775
I23 -0.00026 0.00002 -0.00013
I24 -0.00066 0.00064 0.00015

Cu4 moved by -0.01500 0.00000 0.00000; energy -279869.494863
Na1 -0.00045 0.00026 -0.00111
Cu1 0.00010 -0.00007 -0.00018
Cu2 -0.00025 0.00030 -0.00043
Cu3 0.00083 -0.00010 -0.00022
Cu4 0.04427 0.00120 -0.00139
Cu5 0.00003 -0.00024 0.00007
Cu6 0.00009 -0.00035 0.00014
Zn1 -0.00012 0.00297 0.00521
Zn2 0.00067 0.00374 -0.00055
Zn3 -0.00004 -0.00155 0.00062
Zn4 0.00052 0.00072 -0.00022
Zn5 -0.00183 -0.00021 0.00035
Zn6 0.00018 -0.00055 -0.00038
Ag1 0.00054 -0.00007 0.00018
Ag2 0.00042 0.00003 0.00010
Ag3 0.00004 -0.00020 -0.00053
Ag4 -0.00148 -0.00018 -0.00010
Ag5 0.00002 -0.00265 0.00055
I1 -0.00013 0.00006 0.00007
I2 0.00036 0.00062 0.00016
I3 -0.00032 -0.00021 -0.00053
I4 0.00034 0.00010 -0.00006
I5 -0.00022 0.00040 0.00030
I6 0.00081 -0.00020 -0.00139
I7 0.00026 -0.00047 0.00076
I8 0.00026 0.00014 0.00049
I9 -0.00046 0.00029 0.00041
I10 -0.00108 -0.00006 -0.00021
I11 -0.00039 0.00037 -0.00023
I12 0.00002 -0.00023 -0.00015
I13 -0.00007 -0.00011 -0.00013
I14 0.00016 0.00014 0.00018
I15 -0.00029 -0.00265 0.00015
I16 -0.00938 -0.00063 -0.01489
I17 -0.00010 0.00026 -0.00008
I18 0.00033 0.00031 0.00069
I19 0.00098 0.00006 0.00019
I20 -0.00007 0.00061 -0.00035
I21 -0.03120 -0.00914 0.00438
I22 -0.00314 0.00711 0.00810
I23 0.00010 0.00079 0.00022
I24 -0.00029 -0.00062 -0.00018

Cu4 moved by -0.00429 0.01437 0.00000; energy -279869.494856
Na1 -0.00060 0.00011 -0.00089
Cu1 0.00027 0.00018 -0.00045
Cu2 -0.00010 0.00044 -0.00034
Cu3 0.00140 -0.00022 0.00049
Cu4 0.01115 -0.04358 0.00099
Cu5 0.00019 -0.00002 0.00017
Cu6 0.00027 -0.00013 0.00006
Zn1 0.00039 -0.00035 0.00087
Zn2 -0.00005 0.00163 -0.00058
Zn3 0.00032 -0.00099 0.00072
Zn4 -0.00350 0.00060 -0.00414
Zn5 -0.00360 -0.00186 0.00050
Zn6 0.00070 -0.00014 -0.00024
Ag1 0.00062 -0.00001 -0.00009
Ag2 0.00031 -0.00013 -0.00055
Ag3 -0.00079 0.00102 0.00141
Ag4 -0.00059 -0.00021 -0.00008
Ag5 0.00000 -0.00055 0.00000
I1 0.00063 -0.00019 -0.00055
I2 0.00002 0.00015 -0.00037
I3 -0.00039 -0.00012 0.00004
I4 0.00031 0.00021 -0.00003
I5 -0.00027 0.00035 0.00028
I6 -0.00027 0.00026 -0.00026
I7 -0.00005 0.00009 0.00034
I8 -0.00011 -0.00015 0.00020
I9 -0.00041 0.00057 0.00096
I10 -0.00071 -0.00019 0.00015
I11 -0.00050 0.00026 -0.00040
I12 0.00082 -0.00120 0.00105
I13 0.00000 -0.00045 -0.00048
I14 -0.00016 0.00007 0.00031
I15 0.00556 0.02995 -0.00858
I16 -0.00444 0.00042 -0.00745
I17 -0.00040 0.00000 -0.00012
I18 0.00069 0.00013 0.00077
I19 0.00075 0.00027 0.00011
I20 -0.00021 0.00013 -0.00024
I21 -0.00250 -0.00097 0.00099
I22 -0.00457 0.01445 0.01570
I23 -0.00012 0.00025 0.00008
I24 -0.00005 -0.00009 -0.00034

Cu4 moved by 0.00429 -0.01437 0.00000; energy -279869.494855
Na1 -0.00033 0.00016 -0.00117
Cu1 0.00025 -0.00045 -0.00004
Cu2 0.00013 0.00018 0.00014
Cu3 -0.00127 0.00063 -0.00195
Cu4 -0.01292 0.04199 0.00131
Cu5 0.00033 -0.00046 0.00009
Cu6 0.00037 -0.00055 0.00018
Zn1 0.00154 0.00019 0.00083
Zn2 0.00126 -0.00114 0.00036
Zn3 -0.00068 -0.00090 0.00002
Zn4 0.00348 -0.00054 0.00348
Zn5 0.00295 0.00097 -0.00056
Zn6 -0.00044 -0.00043 0.00027
Ag1 0.00043 0.00006 0.00016
Ag2 0.00079 -0.00034 0.00008
Ag3 0.00046 -0.00180 -0.00211
Ag4 0.00081 0.00036 -0.00059
Ag5 -0.00033 -0.00003 -0.00013
I1 -0.00108 0.00038 0.00068
I2 0.00052 0.00059 0.00055
I3 -0.00039 -0.00011 0.00023
I4 -0.00018 -0.00044 0.00018
I5 -0.00019 0.00008 -0.00006
I6 -0.00068 0.00005 -0.00048
I7 -0.00016 0.00017 0.00019
I8 0.00066 0.00038 0.00058
I9 -0.00031 -0.00015 -0.00014
I10 -0.00033 0.00028 -0.00025
I11 0.00014 0.00052 0.00080
I12 -0.00028 0.00047 -0.00073
I13 -0.00052 0.00124 0.00014
I14 0.00067 0.00031 0.00010
I15 -0.00533 -0.02709 0.00777
I16 0.00396 -0.00061 0.00768
I17 -0.00032 0.00007 0.00008
I18 -0.00051 0.00048 0.00002
I19 -0.00016 0.00038 0.00010
I20 -0.00036 -0.00019 -0.00011
I21 0.00259 -0.00020 -0.00166
I22 0.00638 -0.01518 -0.01634
I23 -0.00004 0.00057 0.00002
I24 -0.00091 0.00009 0.00031

Cu4 moved by -0.00399 -0.00541 0.01341; energy -279869.494843
Na1 -0.00056 -0.00007 -0.00094
Cu1 -0.00001 0.00005 0.00011
Cu2 -0.00028 0.00018 0.00018
Cu3 0.00088 0.00008 0.00023
Cu4 0.01188 0.01632 -0.04160
Cu5 0.00018 -0.00039 0.00002
Cu6 0.00031 -0.00036 0.00010
Zn1 0.00037 0.00164 0.00324
Zn2 0.00093 -0.00302 0.00032
Zn3 0.00007 -0.00124 0.00072
Zn4 0.00234 -0.00015 0.00195
Zn5 -0.00326 -0.00109 0.00045
Zn6 -0.00030 0.00000 0.00016
Ag1 0.00033 -0.00010 0.00048
Ag2 0.00076 0.00009 0.00031
Ag3 0.00042 -0.00120 -0.00183
Ag4 0.00145 0.00061 -0.00108
Ag5 -0.00016 -0.00164 0.00020
I1 0.00030 0.00014 -0.00031
I2 0.00041 0.00050 0.00032
I3 -0.00036 -0.00031 -0.00066
I4 0.00053 0.00017 -0.00025
I5 -0.00008 0.00009 -0.00008
I6 -0.00049 -0.00015 -0.00094
I7 -0.00033 0.00075 -0.00036
I8 0.00019 0.00004 0.00041
I9 -0.00053 0.00031 -0.00029
I10 -0.00046 0.00051 -0.00050
I11 -0.00042 0.00043 -0.00015
I12 -0.00011 -0.00006 -0.00043
I13 -0.00050 0.00119 0.00026
I14 0.00047 0.00016 0.00010
I15 -0.00322 -0.02040 0.00614
I16 0.01205 -0.00081 0.01836
I17 -0.00051 -0.00013 -0.00009
I18 -0.00035 0.00036 0.00027
I19 0.00073 0.00031 0.00072
I20 -0.00025 0.00025 -0.00028
I21 -0.01829 -0.00477 0.00209
I22 -0.00356 0.01173 0.01242
I23 0.00001 0.00050 0.00013
I24 -0.00056 -0.00051 0.00011

Cu4 moved by 0.00399 0.00541 -0.01341; energy -279869.494837
Na1 -0.00037 0.00035 -0.00111
Cu1 0.00053 -0.00032 -0.00061
Cu2 0.00031 0.00044 -0.00039
Cu3 -0.00074 0.00033 -0.00170
Cu4 -0.01290 -0.01633 0.04174
Cu5 0.00034 -0.00009 0.00024
Cu6 0.00033 -0.00032 0.00014
Zn1 0.00155 -0.00183 -0.00156
Zn2 0.00027 0.00355 -0.00053
Zn3 -0.00043 -0.00064 0.00002
Zn4 -0.00237 0.00020 -0.00265
Zn5 0.00262 0.00021 -0.00052
Zn6 0.00055 -0.00057 -0.00013
Ag1 0.00073 0.00016 -0.00040
Ag2 0.00034 -0.00057 -0.00079
Ag3 -0.00074 0.00042 0.00115
Ag4 -0.00125 -0.00047 0.00042
Ag5 -0.00016 0.00107 -0.00033
I1 -0.00075 0.00005 0.00044
I2 0.00013 0.00024 -0.00015
I3 -0.00041 0.00009 0.00093
I4 -0.00040 -0.00041 0.00041
I5 -0.00039 0.00035 0.00030
I6 -0.00047 0.00047 0.00021
I7 0.00012 -0.00049 0.00090
I8 0.00035 0.00019 0.00037
I9 -0.00019 0.00013 0.00111
I10 -0.00059 -0.00042 0.00039
I11 0.00006 0.00035 0.00054
I12 0.00065 -0.00069 0.00076
I13 -0.00001 -0.00041 -0.00061
I14 0.00004 0.00023 0.00030
I15 0.00317 0.02196 -0.00622
I16 -0.01168 0.00046 -0.01738
I17 -0.00021 0.00020 0.00004
I18 0.00053 0.00025 0.00052
I19 -0.00013 0.00033 -0.00053
I20 -0.00033 -0.00032 -0.00007
I21 0.01723 0.00348 -0.00266
I22 0.00522 -0.01243 -0.01241
I23 -0.00017 0.00032 -0.00003
I24 -0.00040 0.00051 -0.00014

Cu5 moved by 0.01500 0.00000 0.00000; energy -279869.494879
Na1 -0.00058 0.00025 -0.00120
Cu1 -0.00048 0.00017 -0.00077
Cu2 0.00019 0.00023 -0.00020
Cu3 0.00036 0.00021 -0.00044
Cu4 -0.00021 0.00018 0.00014
Cu5 -0.04110 0.00029 -0.00045
Cu6 0.00055 -0.00033 0.00018
Zn1 0.00077 0.00051 0.00057
Zn2 0.00176 -0.00288 -0.00452
Zn3 -0.00026 -0.00444 0.00076
Zn4 -0.00009 0.00026 0.00007
Zn5 -0.00090 -0.00116 -0.00018
Zn6 0.00170 -0.00051 -0.00032
Ag1 0.00067 -0.00025 -0.00031
Ag2 0.00061 -0.00041 -0.00008
Ag3 -0.00035 0.00201 -0.00093
Ag4 -0.00010 -0.00010 -0.00011
Ag5 0.00141 0.00000 -0.00031
I1 -0.00011 0.00001 0.00006
I2 0.00089 0.00048 0.00025
I3 -0.00015 -0.00009 0.00062
I4 0.00029 -0.00025 0.00038
I5 -0.00034 0.00026 0.00010
I6 -0.00055 -0.00003 -0.00046
I7 -0.00013 0.00027 0.00098
I8 -0.00002 -0.00009 0.00050
I9 -0.00038 0.00000 0.00018
I10 -0.00184 0.00035 0.00098
I11 -0.00043 0.00094 -0.00021
I12 0.00016 -0.00036 0.00004
I13 0.02766 0.00805 -0.00338
I14 0.00380 -0.00649 -0.00742
I15 -0.00021 -0.00024 -0.00016
I16 -0.00043 0.00048 0.00022
I17 -0.00054 0.00051 -0.00008
I18 0.00019 0.00035 0.00042
I19 0.00058 0.00205 0.00036
I20 0.00888 0.00051 0.01494
I21 -0.00029 -0.00080 -0.00025
I22 0.00048 0.00000 -0.00005
I23 -0.00080 0.00068 -0.00009
I24 -0.00067 -0.00063 0.00017

Cu5 moved by -0.01500 0.00000 0.00000; energy -279869.494860
Na1 -0.00035 0.00003 -0.00087
Cu1 0.00099 -0.00043 0.00027
Cu2 -0.00015 0.00039 -0.00001
Cu3 -0.00021 0.00020 -0.00103
Cu4 -0.00067 0.00019 0.00019
Cu5 0.04398 0.00031 -0.00083
Cu6 0.00009 -0.00035 0.00006
Zn1 0.00116 -0.00069 0.00109
Zn2 -0.00056 0.00338 0.00425
Zn3 -0.00010 0.00255 -0.00003
Zn4 0.00005 -0.00022 -0.00076
Zn5 0.00023 0.00028 0.00009
Zn6 -0.00141 -0.00006 0.00035
Ag1 0.00039 0.00030 0.00037
Ag2 0.00050 -0.00007 -0.00040
Ag3 0.00002 -0.00278 0.00025
Ag4 0.00030 0.00025 -0.00053
Ag5 -0.00173 -0.00056 0.00018
I1 -0.00034 0.00018 0.00007
I2 -0.00035 0.00024 -0.00008
I3 -0.00062 -0.00013 -0.00034
I4 -0.00016 0.00000 -0.00021
I5 -0.00013 0.00017 0.00012
I6 -0.00041 0.00034 -0.00027
I7 -0.00008 -0.00001 -0.00043
I8 0.00057 0.00031 0.00028
I9 -0.00034 0.00043 0.00065
I10 0.00077 -0.00025 -0.00108
I11 0.00007 -0.00017 0.00061
I12 0.00038 -0.00039 0.00028
I13 -0.03096 -0.00796 0.00384
I14 -0.00333 0.00678 0.00768
I15 0.00016 0.00053 0.00027
I16 -0.00004 -0.00074 -0.00009
I17 -0.00018 -0.00045 0.00004
I18 0.00000 0.00026 0.00037
I19 0.00004 -0.00157 -0.00011
I20 -0.00903 -0.00068 -0.01442
I21 0.00018 -0.00035 -0.00037
I22 0.00094 -0.00003 0.00056
I23 0.00063 0.00014 0.00018
I24 -0.00029 0.00063 -0.00020

Cu5 moved by -0.00429 0.01437 0.00000; energy -279869.494857
Na1 -0.00030 0.00003 -0.00126
Cu1 0.00157 -0.00056 0.00096
Cu2 0.00003 0.00060 -0.00030
Cu3 -0.00004 0.00033 -0.00097
Cu4 -0.00051 0.00040 0.00010
Cu5 0.01203 -0.04249 0.00072
Cu6 0.00025 -0.00013 0.00016
Zn1 0.00144 -0.00016 0.00119
Zn2 0.00000 -0.00002 -0.00007
Zn3 -0.00084 0.00048 -0.00005
Zn4 0.00056 0.00011 -0.00061
Zn5 -0.00387 0.00015 -0.00386
Zn6 -0.00315 -0.00168 0.00049
Ag1 0.00028 0.00014 -0.00028
Ag2 0.00033 -0.00024 -0.00005
Ag3 0.00000 -0.00067 -0.00027
Ag4 -0.00053 0.00150 0.00145
Ag5 -0.00089 -0.00058 0.00020
I1 -0.00026 0.00050 0.00063
I2 0.00009 0.00013 0.00023
I3 -0.00073 -0.00025 -0.00050
I4 0.00061 -0.00099 0.00099
I5 0.00051 0.00002 -0.00039
I6 -0.00062 -0.00012 -0.00082
I7 -0.00013 0.00013 0.00019
I8 0.00050 0.00049 0.00030
I9 -0.00041 0.00037 0.00062
I10 -0.00028 0.00015 0.00004
I11 -0.00012 0.00034 0.00027
I12 -0.00003 -0.00057 -0.00008
I13 -0.00320 -0.00014 0.00121
I14 -0.00446 0.01387 0.01492
I15 -0.00007 0.00000 0.00009
I16 0.00021 -0.00022 -0.00025
I17 -0.00009 -0.00085 -0.00034
I18 -0.00031 0.00020 0.00050
I19 0.00561 0.02936 -0.00779
I20 -0.00435 0.00067 -0.00757
I21 -0.00008 -0.00062 -0.00042
I22 0.00129 -0.00020 0.00063
I23 0.00037 0.00034 0.00005
I24 -0.00042 0.00015 -0.00008

Cu5 moved by 0.00429 -0.01437 0.00000; energy -279869.494875
Na1 -0.00063 0.00024 -0.00079
Cu1 -0.00105 0.00029 -0.00146
Cu2 -0.00001 0.00002 0.00010
Cu3 0.00018 0.00007 -0.00050
Cu4 -0.00038 -0.00003 0.00023
Cu5 -0.01231 0.04004 0.00140
Cu6 0.00038 -0.00055 0.00007
Zn1 0.00049 -0.00003 0.00048
Zn2 0.00120 0.00055 -0.00014
Zn3 0.00048 -0.00240 0.00080
Zn4 -0.00061 -0.00007 -0.00008
Zn5 0.00325 -0.00101 0.00382
Zn6 0.00340 0.00111 -0.00045
Ag1 0.00078 -0.00009 0.00036
Ag2 0.00077 -0.00024 -0.00044
Ag3 -0.00032 -0.00012 -0.00042
Ag4 0.00075 -0.00135 -0.00212
Ag5 0.00057 0.00002 -0.00034
I1 -0.00020 -0.00032 -0.00052
I2 0.00045 0.00060 -0.00007
I3 -0.00005 0.00003 0.00078
I4 -0.00049 0.00077 -0.00085
I5 -0.00098 0.00041 0.00061
I6 -0.00033 0.00043 0.00009
I7 -0.00008 0.00014 0.00034
I8 0.00004 -0.00026 0.00048
I9 -0.00030 0.00007 0.00021
I10 -0.00077 -0.00006 -0.00015
I11 -0.00024 0.00043 0.00012
I12 0.00057 -0.00017 0.00041
I13 0.00287 0.00090 -0.00160
I14 0.00534 -0.01414 -0.01561
I15 0.00003 0.00029 0.00001
I16 -0.00069 -0.00006 0.00039
I17 -0.00063 0.00093 0.00031
I18 0.00051 0.00041 0.00029
I19 -0.00479 -0.02615 0.00711
I20 0.00378 -0.00067 0.00735
I21 -0.00003 -0.00054 -0.00019
I22 0.00011 0.00016 -0.00012
I23 -0.00053 0.00047 0.00005
I24 -0.00054 -0.00014 0.00005

Cu5 moved by -0.00399 -0.00541 0.01341; energy -279869.494863
Na1 -0.00070 -0.00004 -0.00046
Cu1 0.00110 -0.00026 0.00071
Cu2 -0.00027 0.00047 0.00031
Cu3 -0.00024 0.00005 -0.00045
Cu4 -0.00046 0.00016 0.00013
Cu5 0.01163 0.01487 -0.03926
Cu6 0.00023 -0.00050 0.00002
Zn1 0.00122 -0.00041 0.00122
Zn2 -0.00003 0.00203 0.00220
Zn3 0.00023 -0.00431 0.00077
Zn4 -0.00045 0.00032 -0.00019
Zn5 0.00206 -0.00065 0.00219
Zn6 -0.00287 -0.00087 0.00045
Ag1 0.00074 0.00037 0.00058
Ag2 0.00037 -0.00055 -0.00009
Ag3 -0.00018 -0.00173 -0.00011
Ag4 0.00071 -0.00075 -0.00182
Ag5 0.00119 0.00030 -0.00080
I1 -0.00050 0.00018 -0.00061
I2 0.00026 0.00087 -0.00030
I3 -0.00066 -0.00008 -0.00023
I4 -0.00029 0.00021 -0.00051
I5 0.00026 0.00026 -0.00022
I6 -0.00033 0.00033 -0.00021
I7 -0.00005 -0.00015 -0.00057
I8 0.00080 0.00037 0.00008
I9 -0.00019 0.00007 0.00021
I10 -0.00056 -0.00025 -0.00061
I11 -0.00035 0.00100 -0.00038
I12 0.00022 -0.00042 0.00007
I13 -0.01720 -0.00342 0.00161
I14 -0.00374 0.01133 0.01197
I15 0.00006 0.00023 0.00013
I16 -0.00031 -0.00063 0.00020
I17 -0.00062 0.00088 0.00043
I18 0.00029 0.00027 0.00029
I19 -0.00267 -0.01884 0.00557
I20 0.01128 -0.00067 0.01737
I21 -0.00022 -0.00076 -0.00038
I22 0.00028 0.00006 0.00015
I23 0.00037 0.00040 0.00068
I24 -0.00044 0.00028 -0.00013

Cu5 moved by 0.00399 0.00541 -0.01341; energy -279869.494859
Na1 -0.00023 0.00032 -0.00159
Cu1 -0.00059 -0.00001 -0.00122
Cu2 0.00030 0.00015 -0.00051
Cu3 0.00038 0.00036 -0.00101
Cu4 -0.00043 0.00021 0.00020
Cu5 -0.01130 -0.01566 0.03934
Cu6 0.00041 -0.00018 0.00022
Zn1 0.00071 0.00022 0.00046
Zn2 0.00122 -0.00151 -0.00243
Zn3 -0.00059 0.00243 -0.00002
Zn4 0.00041 -0.00028 -0.00051
Zn5 -0.00270 -0.00022 -0.00226
Zn6 0.00314 0.00030 -0.00043
Ag1 0.00032 -0.00031 -0.00050
Ag2 0.00073 0.00007 -0.00040
Ag3 -0.00015 0.00095 -0.00057
Ag4 -0.00051 0.00089 0.00116
Ag5 -0.00152 -0.00086 0.00067
I1 0.00005 0.00000 0.00074
I2 0.00027 -0.00013 0.00046
I3 -0.00012 -0.00015 0.00050
I4 0.00042 -0.00044 0.00066
I5 -0.00072 0.00018 0.00044
I6 -0.00062 -0.00002 -0.00052
I7 -0.00016 0.00041 0.00109
I8 -0.00026 -0.00014 0.00071
I9 -0.00053 0.00036 0.00062
I10 -0.00050 0.00035 0.00050
I11 -0.00001 -0.00022 0.00078
I12 0.00032 -0.00033 0.00026
I13 0.01582 0.00410 -0.00193
I14 0.00449 -0.01160 -0.01207
I15 -0.00011 0.00006 -0.00002
I16 -0.00017 0.00036 -0.00006
I17 -0.00010 -0.00082 -0.00047
I18 -0.00010 0.00034 0.00050
I19 0.00323 0.02066 -0.00552
I20 -0.01103 0.00050 -0.01688
I21 0.00011 -0.00039 -0.00023
I22 0.00113 -0.00008 0.00036
I23 -0.00053 0.00042 -0.00059
I24 -0.00052 -0.00027 0.00010

Cu6 moved by 0.01500 0.00000 0.00000; energy -279869.494875
Na1 -0.00034 -0.00009 -0.00123
Cu1 0.00053 -0.00016 0.00005
Cu2 -0.00072 0.00066 -0.00063
Cu3 0.00024 0.00012 -0.00082
Cu4 -0.00022 0.00020 0.00023
Cu5 0.00049 -0.00024 0.00010
Cu6 -0.04179 -0.00083 -0.00080
Zn1 0.00089 -0.00354 0.00128
Zn2 0.00039 0.00085 -0.00041
Zn3 0.00094 -0.00401 -0.00408
Zn4 0.00153 -0.00015 -0.00071
Zn5 -0.00037 -0.00016 0.00043
Zn6 -0.00044 -0.00105 -0.00013
Ag1 0.00059 -0.00011 0.00020
Ag2 0.00054 -0.00014 -0.00039
Ag3 0.00142 -0.00011 -0.00057
Ag4 -0.00006 0.00248 -0.00098
Ag5 -0.00037 -0.00046 0.00017
I1 -0.00017 -0.00016 -0.00028
I2 -0.00116 0.00063 0.00116
I3 -0.00063 0.00039 -0.00025
I4 -0.00004 -0.00011 -0.00006
I5 -0.00013 0.00015 0.00009
I6 0.00007 0.00023 -0.00018
I7 0.00017 0.00015 0.00077
I8 0.00048 -0.00001 0.00067
I9 -0.00046 0.00026 0.00042
I10 -0.00059 -0.00015 -0.00014
I11 -0.00027 0.00050 0.00090
I12 0.00002 -0.00058 0.00028
I13 -0.00050 0.00019 -0.00011
I14 0.00003 0.00020 -0.00009
I15 -0.00069 0.00038 -0.00007
I16 -0.00044 -0.00076 0.00026
I17 0.02890 0.00789 -0.00350
I18 0.00333 -0.00578 -0.00649
I19 0.00010 -0.00008 -0.00013
I20 -0.00047 0.00062 -0.00001
I21 -0.00023 -0.00010 -0.00038
I22 0.00082 0.00002 0.00026
I23 0.00007 0.00224 0.00011
I24 0.00851 0.00063 0.01504

Cu6 moved by -0.01500 0.00000 0.00000; energy -279869.494853
Na1 -0.00059 0.00036 -0.00083
Cu1 -0.00001 -0.00011 -0.00055
Cu2 0.00074 -0.00003 0.00041
Cu3 -0.00010 0.00029 -0.00065
Cu4 -0.00067 0.00017 0.00010
Cu5 0.00003 -0.00024 0.00016
Cu6 0.04490 0.00121 -0.00051
Zn1 0.00104 0.00335 0.00039
Zn2 0.00081 -0.00032 0.00017
Zn3 -0.00130 0.00210 0.00478
Zn4 -0.00154 0.00019 0.00001
Zn5 -0.00028 -0.00072 -0.00049
Zn6 0.00067 0.00048 0.00013
Ag1 0.00047 0.00017 -0.00012
Ag2 0.00056 -0.00033 -0.00010
Ag3 -0.00175 -0.00067 -0.00010
Ag4 0.00026 -0.00232 0.00032
Ag5 0.00004 -0.00010 -0.00029
I1 -0.00028 0.00034 0.00041
I2 0.00168 0.00010 -0.00098
I3 -0.00014 -0.00061 0.00052
I4 0.00017 -0.00013 0.00021
I5 -0.00033 0.00028 0.00013
I6 -0.00102 0.00007 -0.00055
I7 -0.00037 0.00012 -0.00023
I8 0.00006 0.00022 0.00012
I9 -0.00025 0.00018 0.00041
I10 -0.00046 0.00025 0.00003
I11 -0.00009 0.00027 -0.00049
I12 0.00052 -0.00017 0.00004
I13 -0.00001 0.00060 -0.00024
I14 0.00049 0.00019 0.00050
I15 0.00064 -0.00007 0.00017
I16 -0.00003 0.00048 -0.00012
I17 -0.03249 -0.00853 0.00426
I18 -0.00318 0.00632 0.00716
I19 0.00048 0.00072 0.00033
I20 -0.00010 -0.00067 -0.00033
I21 0.00012 -0.00106 -0.00024
I22 0.00060 -0.00006 0.00026
I23 -0.00021 -0.00160 0.00003
I24 -0.00908 -0.00070 -0.01422

Cu6 moved by -0.00429 0.01437 0.00000; energy -279869.494854
Na1 -0.00064 0.00028 -0.00117
Cu1 0.00016 0.00000 -0.00049
Cu2 0.00131 -0.00018 0.00108
Cu3 0.00012 0.00050 -0.00095
Cu4 -0.00050 0.00040 0.00021
Cu5 0.00020 -0.00003 0.00006
Cu6 0.01138 -0.04300 0.00063
Zn1 0.00036 0.00135 0.00040
Zn2 0.00113 0.00024 0.00029
Zn3 -0.00080 -0.00123 0.00041
Zn4 -0.00324 -0.00134 0.00017
Zn5 0.00024 -0.00036 -0.00034
Zn6 -0.00336 0.00030 -0.00380
Ag1 0.00033 0.00004 0.00024
Ag2 0.00065 -0.00028 -0.00036
Ag3 -0.00086 -0.00069 -0.00008
Ag4 0.00026 -0.00022 -0.00025
Ag5 -0.00084 0.00114 0.00174
I1 -0.00030 0.00027 0.00030
I2 0.00053 0.00047 0.00015
I3 -0.00032 -0.00016 0.00023
I4 -0.00026 -0.00032 -0.00016
I5 -0.00027 0.00056 0.00069
I6 -0.00066 -0.00005 -0.00018
I7 -0.00053 0.00006 -0.00051
I8 0.00083 -0.00091 0.00133
I9 0.00034 0.00001 -0.00006
I10 -0.00069 -0.00023 -0.00054
I11 -0.00017 0.00039 0.00011
I12 0.00050 -0.00006 0.00007
I13 -0.00029 0.00034 -0.00030
I14 0.00086 0.00002 0.00057
I15 0.00043 0.00010 0.00004
I16 -0.00019 0.00003 -0.00002
I17 -0.00346 -0.00061 0.00128
I18 -0.00435 0.01356 0.01464
I19 0.00026 0.00017 0.00015
I20 0.00015 -0.00011 -0.00049
I21 0.00019 -0.00142 -0.00062
I22 0.00029 -0.00012 0.00036
I23 0.00525 0.03059 -0.00820
I24 -0.00401 0.00052 -0.00661

Cu6 moved by 0.00429 -0.01437 0.00000; energy -279869.494876
Na1 -0.00028 0.00000 -0.00088
Cu1 0.00037 -0.00027 0.00000
Cu2 -0.00129 0.00081 -0.00129
Cu3 0.00002 -0.00010 -0.00051
Cu4 -0.00039 -0.00003 0.00012
Cu5 0.00031 -0.00046 0.00020
Cu6 -0.01149 0.04026 0.00147
Zn1 0.00159 -0.00156 0.00128
Zn2 0.00006 0.00027 -0.00052
Zn3 0.00044 -0.00064 0.00035
Zn4 0.00320 0.00138 -0.00086
Zn5 -0.00089 -0.00051 0.00027
Zn6 0.00364 -0.00086 0.00386
Ag1 0.00073 0.00002 -0.00016
Ag2 0.00045 -0.00020 -0.00012
Ag3 0.00054 -0.00008 -0.00061
Ag4 -0.00005 0.00036 -0.00041
Ag5 0.00052 -0.00171 -0.00189
I1 -0.00015 -0.00009 -0.00017
I2 0.00001 0.00026 0.00001
I3 -0.00045 -0.00006 0.00004
I4 0.00039 0.00009 0.00032
I5 -0.00019 -0.00013 -0.00049
I6 -0.00029 0.00036 -0.00055
I7 0.00032 0.00020 0.00104
I8 -0.00029 0.00115 -0.00057
I9 -0.00105 0.00043 0.00089
I10 -0.00035 0.00033 0.00044
I11 -0.00019 0.00038 0.00029
I12 0.00005 -0.00069 0.00025
I13 -0.00022 0.00045 -0.00005
I14 -0.00036 0.00036 -0.00017
I15 -0.00047 0.00020 0.00008
I16 -0.00029 -0.00030 0.00015
I17 0.00292 0.00065 -0.00136
I18 0.00488 -0.01357 -0.01492
I19 0.00033 0.00047 0.00005
I20 -0.00073 0.00003 0.00016
I21 -0.00029 0.00027 0.00001
I22 0.00112 0.00009 0.00015
I23 -0.00518 -0.02714 0.00743
I24 0.00304 -0.00044 0.00667

Cu6 moved by -0.00399 -0.00541 0.01341; energy -279869.494858
Na1 -0.00024 0.00051 -0.00052
Cu1 -0.00002 -0.00030 0.00001
Cu2 0.00086 0.00014 0.00088
Cu3 -0.00024 0.00036 -0.00034
Cu4 -0.00053 0.00004 0.00007
Cu5 0.00024 -0.00026 0.00011
Cu6 0.01198 0.01513 -0.03982
Zn1 0.00127 -0.00347 0.00133
Zn2 0.00086 -0.00003 0.00026
Zn3 -0.00073 0.00083 0.00271
Zn4 -0.00303 -0.00065 0.00017
Zn5 -0.00073 -0.00011 0.00014
Zn6 0.00246 -0.00038 0.00221
Ag1 0.00035 -0.00028 0.00020
Ag2 0.00034 -0.00038 0.00021
Ag3 0.00113 0.00016 -0.00110
Ag4 0.00008 -0.00125 -0.00005
Ag5 0.00047 -0.00110 -0.00159
I1 -0.00007 -0.00005 -0.00019
I2 0.00017 0.00010 -0.00041
I3 -0.00054 0.00047 -0.00041
I4 -0.00001 -0.00017 -0.00002
I5 -0.00040 0.00031 -0.00059
I6 -0.00042 0.00061 -0.00082
I7 -0.00038 0.00016 -0.00015
I8 -0.00003 0.00040 -0.00016
I9 0.00014 0.00028 0.00010
I10 -0.00037 0.00021 0.00010
I11 -0.00016 0.00017 -0.00062
I12 0.00075 -0.00009 -0.00016
I13 -0.00040 0.00020 -0.00025
I14 -0.00021 0.00025 0.00008
I15 0.00039 0.00017 0.00067
I16 -0.00021 0.00013 -0.00004
I17 -0.01776 -0.00391 0.00174
I18 -0.00383 0.01139 0.01241
I19 0.00037 0.00040 0.00019
I20 -0.00036 -0.00057 -0.00005
I21 -0.00029 0.00023 0.00010
I22 0.00092 -0.00006 0.00015
I23 -0.00308 -0.01918 0.00560
I24 0.01126 -0.00042 0.01784

Cu6 moved by 0.00399 0.00541 -0.01341; energy -279869.494853
Na1 -0.00069 -0.00024 -0.00153
Cu1 0.00054 0.00003 -0.00051
Cu2 -0.00084 0.00048 -0.00110
Cu3 0.00039 0.00005 -0.00112
Cu4 -0.00036 0.00033 0.00026
Cu5 0.00027 -0.00022 0.00015
Cu6 -0.01153 -0.01611 0.03989
Zn1 0.00066 0.00329 0.00036
Zn2 0.00033 0.00055 -0.00050
Zn3 0.00036 -0.00272 -0.00197
Zn4 0.00299 0.00070 -0.00088
Zn5 0.00008 -0.00077 -0.00021
Zn6 -0.00219 -0.00018 -0.00219
Ag1 0.00072 0.00034 -0.00012
Ag2 0.00076 -0.00010 -0.00069
Ag3 -0.00146 -0.00094 0.00042
Ag4 0.00013 0.00139 -0.00061
Ag5 -0.00080 0.00053 0.00146
I1 -0.00038 0.00024 0.00033
I2 0.00036 0.00063 0.00058
I3 -0.00023 -0.00070 0.00068
I4 0.00013 -0.00007 0.00017
I5 -0.00006 0.00012 0.00081
I6 -0.00053 -0.00030 0.00008
I7 0.00017 0.00011 0.00068
I8 0.00057 -0.00017 0.00094
I9 -0.00085 0.00015 0.00073
I10 -0.00068 -0.00011 -0.00021
I11 -0.00020 0.00060 0.00102
I12 -0.00020 -0.00066 0.00049
I13 -0.00011 0.00059 -0.00010
I14 0.00071 0.00014 0.00032
I15 -0.00043 0.00012 -0.00057
I16 -0.00027 -0.00040 0.00018
I17 0.01619 0.00387 -0.00177
I18 0.00426 -0.01145 -0.01218
I19 0.00022 0.00024 0.00002
I20 -0.00022 0.00050 -0.00029
I21 0.00019 -0.00140 -0.00072
I22 0.00049 0.00003 0.00036
I23 0.00290 0.02115 -0.00564
I24 -0.01138 0.00036 -0.01700

Zn1 moved by 0.01500 0.00000 0.00000; energy -279869.494628
Na1 -0.00046 0.00074 -0.00124
Cu1 -0.00158 0.00209 0.00277
Cu2 0.00033 0.00029 -0.00063
Cu3 0.00040 0.00029 -0.00121
Cu4 0.00064 -0.00009 -0.00029
Cu5 0.00006 0.00019 0.00053
Cu6 0.00025 -0.00100 0.00017
Zn1 -0.07537 -0.00450 -0.00059
Zn2 0.00198 0.00028 0.00023
Zn3 0.00106 -0.00102 -0.00001
Zn4 -0.00025 0.00024 -0.00085
Zn5 0.00011 -0.00084 0.00109
Zn6 0.00066 -0.00088 -0.00070
Ag1 0.00027 -0.00348 0.00076
Ag2 0.00238 -0.00297 -0.00436
Ag3 -0.00107 0.00007 -0.00014
Ag4 0.00374 -0.00041 0.00329
Ag5 -0.00032 -0.00198 0.00051
I1 -0.00018 -0.00043 -0.00090
I2 -0.00017 0.00032 0.00025
I3 0.02443 -0.00298 0.02437
I4 -0.00041 0.00046 -0.00037
I5 -0.00112 0.00053 0.00129
I6 0.04198 0.02169 -0.01412
I7 -0.00099 -0.00069 0.00038
I8 0.00038 0.00036 0.00111
I9 -0.00011 0.00063 0.00032
I10 -0.00135 0.00047 0.00010
I11 -0.00075 0.00110 0.00045
I12 0.00118 -0.00050 0.00078
I13 -0.00013 0.00090 -0.00029
I14 -0.00038 -0.00041 -0.00120
I15 0.00007 -0.00019 0.00035
I16 -0.00147 -0.00029 -0.00043
I17 -0.00067 0.00082 -0.00027
I18 0.00019 0.00039 0.00040
I19 -0.00047 0.00029 -0.00100
I20 -0.00041 0.00032 -0.00032
I21 0.00442 -0.00624 -0.01188
I22 0.00096 -0.00014 0.00007
I23 0.00001 0.00065 0.00028
I24 0.00215 -0.00408 0.00127

Zn1 moved by -0.01500 0.00000 0.00000; energy -279869.494587
Na1 -0.00047 -0.00046 -0.00082
Cu1 0.00210 -0.00234 -0.00326
Cu2 -0.00030 0.00033 0.00042
Cu3 -0.00026 0.00012 -0.00026
Cu4 -0.00153 0.00046 0.00061
Cu5 0.00046 -0.00068 -0.00027
Cu6 0.00040 0.00033 0.00007
Zn1 0.07970 0.00636 -0.00019
Zn2 -0.00078 0.00024 -0.00046
Zn3 -0.00142 -0.00086 0.00075
Zn4 0.00021 -0.00020 0.00016
Zn5 -0.00077 -0.00003 -0.00116
Zn6 -0.00040 0.00031 0.00073
Ag1 0.00080 0.00353 -0.00069
Ag2 -0.00129 0.00249 0.00389
Ag3 0.00074 -0.00084 -0.00055
Ag4 -0.00355 0.00055 -0.00395
Ag5 -0.00001 0.00142 -0.00064
I1 -0.00027 0.00061 0.00103
I2 0.00070 0.00041 -0.00009
I3 -0.02451 0.00259 -0.02283
I4 0.00054 -0.00070 0.00053
I5 0.00066 -0.00009 -0.00107
I6 -0.04592 -0.02287 0.01447
I7 0.00078 0.00094 0.00015
I8 0.00016 -0.00013 -0.00033
I9 -0.00060 -0.00020 0.00051
I10 0.00030 -0.00037 -0.00021
I11 0.00039 -0.00033 -0.00005
I12 -0.00063 -0.00024 -0.00046
I13 -0.00039 -0.00012 -0.00006
I14 0.00089 0.00080 0.00161
I15 -0.00011 0.00049 -0.00025
I16 0.00098 0.00002 0.00056
I17 -0.00005 -0.00076 0.00023
I18 0.00000 0.00022 0.00039
I19 0.00106 0.00036 0.00121
I20 -0.00017 -0.00038 -0.00002
I21 -0.00468 0.00510 0.01126
I22 0.00046 0.00011 0.00043
I23 -0.00018 0.00016 -0.00019
I24 -0.00304 0.00368 -0.00121

Zn1 moved by -0.00429 0.01437 0.00000; energy -279869.494585
Na1 -0.00024 0.00011 -0.00053
Cu1 0.00153 -0.00129 -0.00170
Cu2 -0.00024 0.00064 -0.00026
Cu3 -0.00009 0.00048 -0.00006
Cu4 -0.00370 -0.00089 0.00082
Cu5 0.00089 -0.00026 -0.00011
Cu6 -0.00297 0.00032 -0.00433
Zn1 0.01777 -0.07889 0.00162
Zn2 0.00012 0.00157 0.00019
Zn3 -0.00039 0.00047 0.00036
Zn4 0.00050 0.00019 -0.00102
Zn5 -0.00097 -0.00045 0.00057
Zn6 -0.00101 -0.00001 -0.00107
Ag1 -0.00004 0.00127 -0.00032
Ag2 0.00029 -0.00118 -0.00067
Ag3 0.00487 0.00086 -0.00194
Ag4 -0.00011 -0.00060 0.00050
Ag5 -0.00054 0.00304 -0.00023
I1 0.00010 -0.00005 -0.00003
I2 -0.00059 -0.00018 0.00001
I3 -0.01100 0.00335 -0.00938
I4 0.00002 0.00002 -0.00011
I5 -0.00036 0.00036 0.00049
I6 0.00601 0.00455 -0.00240
I7 0.00029 0.00017 0.00040
I8 0.00034 -0.00070 -0.00008
I9 -0.00062 0.00008 0.00073
I10 0.00026 -0.00093 -0.00017
I11 -0.00037 0.00021 -0.00022
I12 0.00015 -0.00034 0.00039
I13 -0.00099 -0.00096 -0.00009
I14 0.00052 0.00052 0.00121
I15 -0.00027 0.00100 0.00068
I16 0.00022 -0.00063 0.00002
I17 0.00053 -0.00001 -0.00008
I18 0.00009 0.00004 0.00137
I19 0.00021 0.00015 -0.00013
I20 -0.00040 -0.00086 0.00014
I21 -0.00668 0.01549 0.02421
I22 0.00164 0.00012 -0.00034
I23 0.00127 -0.00076 0.00139
I24 -0.00606 0.05396 -0.00982

Zn1 moved by 0.00429 -0.01437 0.00000; energy -279869.494613
Na1 -0.00068 0.00017 -0.00153
Cu1 -0.00101 0.00101 0.00121
Cu2 0.00027 -0.00002 0.00005
Cu3 0.00023 -0.00007 -0.00141
Cu4 0.00281 0.00125 -0.00049
Cu5 -0.00038 -0.00022 0.00036
Cu6 0.00358 -0.00099 0.00454
Zn1 -0.01626 0.07499 0.00239
Zn2 0.00108 -0.00105 -0.00042
Zn3 0.00003 -0.00235 0.00038
Zn4 -0.00055 -0.00014 0.00033
Zn5 0.00031 -0.00043 -0.00063
Zn6 0.00127 -0.00056 0.00110
Ag1 0.00110 -0.00121 0.00040
Ag2 0.00081 0.00069 0.00019
Ag3 -0.00518 -0.00163 0.00125
Ag4 0.00032 0.00074 -0.00115
Ag5 0.00021 -0.00361 0.00009
I1 -0.00054 0.00023 0.00016
I2 0.00112 0.00091 0.00015
I3 0.01016 -0.00343 0.00962
I4 0.00011 -0.00025 0.00027
I5 -0.00010 0.00008 -0.00027
I6 -0.00661 -0.00401 0.00156
I7 -0.00050 0.00009 0.00013
I8 0.00020 0.00093 0.00086
I9 -0.00009 0.00034 0.00010
I10 -0.00132 0.00104 0.00007
I11 0.00001 0.00057 0.00061
I12 0.00039 -0.00041 -0.00005
I13 0.00047 0.00174 -0.00026
I14 -0.00001 -0.00014 -0.00080
I15 0.00021 -0.00071 -0.00057
I16 -0.00070 0.00035 0.00011
I17 -0.00125 0.00007 0.00004
I18 0.00010 0.00056 -0.00057
I19 0.00038 0.00050 0.00032
I20 -0.00017 0.00079 -0.00048
I21 0.00686 -0.01705 -0.02593
I22 -0.00023 -0.00015 0.00085
I23 -0.00143 0.00158 -0.00131
I24 0.00495 -0.05021 0.00871

Zn1 moved by -0.00399 -0.00541 0.01341; energy -279869.494601
Na1 -0.00023 0.00005 -0.00112
Cu1 -0.00040 0.00117 0.00215
Cu2 0.00057 -0.00004 0.00055
Cu3 0.00005 -0.00042 -0.00035
Cu4 -0.00355 -0.00047 0.00085
Cu5 -0.00014 -0.00013 0.00048
Cu6 0.00198 -0.00063 0.00225
Zn1 0.02355 0.03065 -0.06884
Zn2 -0.00012 -0.00035 -0.00076
Zn3 -0.00045 -0.00109 0.00019
Zn4 -0.00041 -0.00118 0.00173
Zn5 -0.00136 -0.00100 0.00069
Zn6 0.00141 0.00090 0.00166
Ag1 0.00091 -0.00306 0.00054
Ag2 -0.00043 0.00174 0.00202
Ag3 -0.00282 -0.00154 0.00036
Ag4 -0.00210 0.00109 -0.00358
Ag5 0.00025 0.00303 -0.00173
I1 0.00006 -0.00035 -0.00057
I2 0.00065 0.00059 0.00023
I3 0.01847 -0.00209 0.02103
I4 0.00009 0.00034 -0.00020
I5 -0.00058 -0.00025 -0.00097
I6 -0.03199 -0.01611 0.01186
I7 0.00024 0.00055 0.00022
I8 -0.00008 0.00012 -0.00023
I9 0.00011 0.00060 -0.00031
I10 -0.00037 0.00083 0.00104
I11 0.00021 -0.00009 0.00033
I12 0.00036 0.00027 -0.00099
I13 -0.00001 0.00081 -0.00016
I14 0.00012 -0.00022 -0.00036
I15 0.00017 0.00050 -0.00104
I16 0.00142 0.00012 0.00056
I17 -0.00085 -0.00036 0.00035
I18 0.00023 0.00028 -0.00067
I19 0.00079 0.00071 0.00049
I20 -0.00049 -0.00072 -0.00029
I21 -0.00816 0.01395 0.02796
I22 0.00155 0.00025 -0.00030
I23 -0.00081 -0.00050 -0.00109
I24 0.00215 -0.02797 0.00601

Zn1 moved by 0.00399 0.00541 -0.01341; energy -279869.494586
Na1 -0.00070 0.00022 -0.00093
Cu1 0.00093 -0.00144 -0.00264
Cu2 -0.00055 0.00066 -0.00077
Cu3 0.00010 0.00083 -0.00111
Cu4 0.00266 0.00083 -0.00053
Cu5 0.00065 -0.00035 -0.00023
Cu6 -0.00134 -0.00004 -0.00202
Zn1 -0.02123 -0.03050 0.07068
Zn2 0.00132 0.00087 0.00053
Zn3 0.00009 -0.00080 0.00055
Zn4 0.00037 0.00123 -0.00242
Zn5 0.00071 0.00013 -0.00076
Zn6 -0.00115 -0.00147 -0.00163
Ag1 0.00015 0.00312 -0.00046
Ag2 0.00152 -0.00223 -0.00250
Ag3 0.00249 0.00077 -0.00104
Ag4 0.00231 -0.00094 0.00291
Ag5 -0.00058 -0.00361 0.00160
I1 -0.00051 0.00053 0.00070
I2 -0.00012 0.00014 -0.00007
I3 -0.01843 0.00188 -0.02017
I4 0.00003 -0.00057 0.00036
I5 0.00011 0.00068 0.00119
I6 0.02967 0.01597 -0.01251
I7 -0.00046 -0.00029 0.00032
I8 0.00062 0.00010 0.00101
I9 -0.00083 -0.00017 0.00114
I10 -0.00069 -0.00074 -0.00115
I11 -0.00057 0.00087 0.00007
I12 0.00019 -0.00102 0.00132
I13 -0.00050 -0.00003 -0.00019
I14 0.00039 0.00061 0.00077
I15 -0.00022 -0.00020 0.00115
I16 -0.00190 -0.00040 -0.00043
I17 0.00013 0.00043 -0.00039
I18 -0.00003 0.00033 0.00147
I19 -0.00019 -0.00007 -0.00029
I20 -0.00008 0.00065 -0.00005
I21 0.00840 -0.01602 -0.02945
I22 -0.00013 -0.00028 0.00080
I23 0.00064 0.00132 0.00117
I24 -0.00328 0.02899 -0.00601

Zn2 moved by 0.01500 0.00000 0.00000; energy -279869.494622
Na1 -0.00096 -0.00240 -0.00044
Cu1 0.00054 0.00009 -0.00075
Cu2 -0.00207 0.00266 0.00337
Cu3 0.00027 0.00018 -0.00112
Cu4 -0.00051 -0.00052 0.00023
Cu5 0.00142 -0.00052 -0.00034
Cu6 0.00011 0.00016 0.00055
Zn1 0.00235 -0.00018 0.00040
Zn2 -0.07583 -0.00494 -0.00352
Zn3 0.00086 -0.00100 0.00059
Zn4 0.00060 -0.00041 -0.00103
Zn5 -0.00053 -0.00049 -0.00074
Zn6 0.00054 -0.00041 0.00123
Ag1 0.00237 -0.00257 -0.00406
Ag2 0.00053 0.00051 -0.00052
Ag3 -0.00026 -0.00220 0.00028
Ag4 -0.00082 0.00060 -0.00018
Ag5 0.00345 -0.00070 0.00342
I1 -0.00010 0.00022 0.00029
I2 -0.00045 0.00080 0.00022
I3 -0.00097 0.00056 0.00038
I4 0.00096 -0.00017 0.00064
I5 -0.00024 -0.00049 -0.00093
I6 -0.00091 0.00018 -0.00022
I7 0.02746 -0.00171 0.02587
I8 0.00001 0.00022 0.00014
I9 -0.00134 0.00048 0.00156
I10 0.03912 0.02113 -0.01365
I11 -0.00057 -0.00033 0.00033
I12 0.00037 -0.00035 0.00074
I13 0.00455 -0.00548 -0.01165
I14 0.00048 0.00006 0.00006
I15 0.00003 0.00043 0.00029
I16 0.00235 -0.00429 0.00130
I17 -0.00019 0.00052 -0.00014
I18 -0.00054 -0.00037 -0.00113
I19 0.00043 -0.00001 0.00045
I20 -0.00149 -0.00017 -0.00062
I21 -0.00038 0.00022 -0.00050
I22 0.00078 0.00011 0.00030
I23 -0.00081 0.00026 -0.00097
I24 -0.00062 0.00032 -0.00015

Zn2 moved by -0.01500 0.00000 0.00000; energy -279869.494594
Na1 0.00003 0.00267 -0.00162
Cu1 -0.00002 -0.00036 0.00025
Cu2 0.00209 -0.00201 -0.00356
Cu3 -0.00012 0.00023 -0.00035
Cu4 -0.00037 0.00089 0.00010
Cu5 -0.00090 0.00004 0.00059
Cu6 0.00053 -0.00083 -0.00031
Zn1 -0.00041 -0.00001 0.00127
Zn2 0.07906 0.00746 0.00073
Zn3 -0.00121 -0.00089 0.00015
Zn4 -0.00064 0.00045 0.00034
Zn5 -0.00013 -0.00039 0.00068
Zn6 -0.00028 -0.00015 -0.00121
Ag1 -0.00132 0.00263 0.00414
Ag2 0.00057 -0.00099 0.00004
Ag3 -0.00007 0.00143 -0.00097
Ag4 0.00102 -0.00045 -0.00048
Ag5 -0.00380 0.00013 -0.00356
I1 -0.00036 -0.00003 -0.00016
I2 0.00099 -0.00007 -0.00006
I3 0.00020 -0.00079 -0.00011
I4 -0.00083 -0.00006 -0.00049
I5 -0.00022 0.00092 0.00114
I6 -0.00004 0.00012 -0.00052
I7 -0.02685 0.00189 -0.02394
I8 0.00053 0.00001 0.00064
I9 0.00063 -0.00005 -0.00073
I10 -0.04294 -0.02252 0.01464
I11 0.00020 0.00110 0.00007
I12 0.00018 -0.00039 -0.00041
I13 -0.00521 0.00625 0.01126
I14 0.00003 0.00033 0.00035
I15 -0.00008 -0.00014 -0.00018
I16 -0.00275 0.00360 -0.00107
I17 -0.00053 -0.00045 0.00009
I18 0.00073 0.00097 0.00192
I19 0.00016 0.00065 -0.00025
I20 0.00091 0.00010 0.00028
I21 0.00028 -0.00138 -0.00011
I22 0.00063 -0.00014 0.00021
I23 0.00064 0.00056 0.00107
I24 -0.00033 -0.00031 0.00012

Zn2 moved by -0.00429 0.01437 0.00000; energy -279869.494571
Na1 -0.00116 0.00124 -0.00197
Cu1 0.00016 0.00011 0.00042
Cu2 0.00129 -0.00063 -0.00153
Cu3 -0.00020 0.00053 -0.00093
Cu4 -0.00378 0.00078 -0.00423
Cu5 -0.00307 -0.00134 0.00079
Cu6 0.00094 -0.00033 -0.00008
Zn1 0.00059 0.00125 0.00084
Zn2 0.01669 -0.08163 0.00130
Zn3 -0.00040 0.00045 0.00061
Zn4 -0.00111 0.00015 -0.00137
Zn5 0.00021 -0.00026 -0.00067
Zn6 -0.00050 -0.00050 0.00057
Ag1 0.00037 -0.00097 -0.00049
Ag2 0.00070 -0.00023 0.00020
Ag3 -0.00059 0.00297 -0.00061
Ag4 0.00521 0.00127 -0.00178
Ag5 -0.00029 -0.00101 0.00080
I1 -0.00045 0.00004 0.00041
I2 0.00095 -0.00097 0.00002
I3 -0.00055 -0.00028 -0.00023
I4 -0.00003 -0.00011 0.00030
I5 0.00006 0.00024 0.00015
I6 -0.00111 -0.00045 -0.00053
I7 -0.00971 0.00261 -0.00750
I8 0.00030 0.00028 0.00038
I9 -0.00063 0.00037 0.00082
I10 0.00679 0.00537 -0.00265
I11 0.00007 0.00039 0.00035
I12 0.00029 -0.00096 -0.00021
I13 -0.00718 0.01650 0.02345
I14 0.00121 0.00033 -0.00043
I15 0.00124 -0.00095 0.00134
I16 -0.00641 0.05723 -0.01036
I17 -0.00113 -0.00125 0.00009
I18 0.00030 0.00058 0.00128
I19 0.00002 0.00122 0.00072
I20 0.00011 -0.00058 -0.00019
I21 0.00088 -0.00062 -0.00043
I22 0.00072 -0.00027 0.00126
I23 -0.00020 0.00025 -0.00022
I24 -0.00059 -0.00079 0.00028

Zn2 moved by 0.00429 -0.01437 0.00000; energy -279869.494587
Na1 0.00025 -0.00097 -0.00007
Cu1 0.00036 -0.00038 -0.00092
Cu2 -0.00126 0.00125 0.00132
Cu3 0.00034 -0.00012 -0.00054
Cu4 0.00286 -0.00040 0.00453
Cu5 0.00359 0.00086 -0.00053
Cu6 -0.00030 -0.00035 0.00032
Zn1 0.00134 -0.00144 0.00083
Zn2 -0.01581 0.07834 0.00093
Zn3 0.00004 -0.00234 0.00013
Zn4 0.00107 -0.00010 0.00068
Zn5 -0.00086 -0.00061 0.00060
Zn6 0.00075 -0.00007 -0.00054
Ag1 0.00069 0.00102 0.00056
Ag2 0.00040 -0.00025 -0.00069
Ag3 0.00027 -0.00375 -0.00008
Ag4 -0.00498 -0.00111 0.00112
Ag5 -0.00004 0.00044 -0.00093
I1 0.00000 0.00015 -0.00028
I2 -0.00042 0.00172 0.00015
I3 -0.00022 0.00006 0.00050
I4 0.00015 -0.00013 -0.00014
I5 -0.00052 0.00018 0.00006
I6 0.00015 0.00076 -0.00020
I7 0.00934 -0.00222 0.00790
I8 0.00024 -0.00005 0.00040
I9 -0.00008 0.00006 0.00001
I10 -0.00753 -0.00504 0.00244
I11 -0.00044 0.00039 0.00005
I12 0.00026 0.00022 0.00053
I13 0.00700 -0.01616 -0.02492
I14 -0.00069 0.00005 0.00083
I15 -0.00128 0.00125 -0.00124
I16 0.00575 -0.05359 0.00938
I17 0.00041 0.00131 -0.00013
I18 -0.00010 0.00003 -0.00049
I19 0.00056 -0.00058 -0.00052
I20 -0.00068 0.00051 -0.00015
I21 -0.00098 -0.00053 -0.00019
I22 0.00069 0.00025 -0.00074
I23 0.00003 0.00057 0.00031
I24 -0.00037 0.00080 -0.00031

Zn2 moved by -0.00399 -0.00541 0.01341; energy -279869.494599
Na1 0.00017 -0.00246 -0.00032
Cu1 0.00028 -0.00065 0.00010
Cu2 -0.00063 0.00152 0.00237
Cu3 0.00059 -0.00023 -0.00006
Cu4 0.00122 -0.00009 0.00220
Cu5 -0.00284 -0.00086 0.00074
Cu6 -0.00010 -0.00023 0.00046
Zn1 0.00090 -0.00019 0.00060
Zn2 0.02180 0.03243 -0.06792
Zn3 -0.00119 -0.00178 -0.00001
Zn4 0.00125 0.00112 0.00136
Zn5 -0.00071 -0.00178 0.00199
Zn6 -0.00092 -0.00060 0.00069
Ag1 -0.00054 0.00209 0.00243
Ag2 0.00097 -0.00050 -0.00009
Ag3 0.00038 0.00290 -0.00177
Ag4 -0.00264 -0.00104 0.00025
Ag5 -0.00239 0.00072 -0.00333
I1 0.00017 0.00043 -0.00068
I2 0.00066 0.00135 0.00099
I3 -0.00003 -0.00061 0.00021
I4 0.00018 0.00060 -0.00115
I5 0.00001 -0.00024 -0.00062
I6 -0.00025 0.00040 -0.00027
I7 0.01859 -0.00058 0.02018
I8 0.00032 0.00031 0.00012
I9 -0.00063 -0.00021 -0.00069
I10 -0.03128 -0.01694 0.01272
I11 -0.00003 0.00075 0.00015
I12 -0.00011 -0.00026 -0.00028
I13 -0.00821 0.01410 0.02616
I14 0.00110 0.00040 -0.00034
I15 -0.00074 -0.00080 -0.00115
I16 0.00272 -0.02951 0.00614
I17 -0.00004 0.00041 -0.00007
I18 0.00001 -0.00009 -0.00012
I19 0.00051 0.00070 -0.00100
I20 0.00143 0.00031 0.00030
I21 -0.00056 -0.00096 0.00011
I22 0.00085 0.00000 -0.00079
I23 0.00045 0.00079 0.00052
I24 -0.00071 -0.00073 -0.00011

Zn2 moved by 0.00399 0.00541 -0.01341; energy -279869.494611
Na1 -0.00108 0.00274 -0.00173
Cu1 0.00024 0.00037 -0.00059
Cu2 0.00067 -0.00090 -0.00257
Cu3 -0.00045 0.00064 -0.00141
Cu4 -0.00211 0.00047 -0.00187
Cu5 0.00336 0.00038 -0.00049
Cu6 0.00073 -0.00045 -0.00022
Zn1 0.00103 0.00000 0.00108
Zn2 -0.02005 -0.03161 0.06781
Zn3 0.00084 -0.00011 0.00076
Zn4 -0.00129 -0.00108 -0.00205
Zn5 0.00006 0.00090 -0.00206
Zn6 0.00117 0.00003 -0.00066
Ag1 0.00159 -0.00203 -0.00235
Ag2 0.00014 0.00002 -0.00040
Ag3 -0.00071 -0.00369 0.00110
Ag4 0.00285 0.00120 -0.00091
Ag5 0.00206 -0.00128 0.00319
I1 -0.00062 -0.00024 0.00081
I2 -0.00013 -0.00061 -0.00082
I3 -0.00074 0.00039 0.00006
I4 -0.00005 -0.00084 0.00130
I5 -0.00048 0.00066 0.00083
I6 -0.00070 -0.00010 -0.00046
I7 -0.01808 0.00092 -0.01919
I8 0.00023 -0.00009 0.00066
I9 -0.00009 0.00065 0.00152
I10 0.02879 0.01650 -0.01268
I11 -0.00034 0.00002 0.00025
I12 0.00066 -0.00049 0.00060
I13 0.00804 -0.01418 -0.02730
I14 -0.00058 -0.00002 0.00074
I15 0.00069 0.00111 0.00125
I16 -0.00338 0.03025 -0.00595
I17 -0.00068 -0.00034 0.00003
I18 0.00018 0.00070 0.00092
I19 0.00008 -0.00006 0.00120
I20 -0.00201 -0.00038 -0.00064
I21 0.00045 -0.00020 -0.00072
I22 0.00056 -0.00002 0.00130
I23 -0.00061 0.00003 -0.00042
I24 -0.00025 0.00074 0.00008

Zn3 moved by 0.01500 0.00000 0.00000; energy -279869.494608
Na1 0.00098 -0.00202 -0.00429
Cu1 0.00055 -0.00028 -0.00064
Cu2 0.00029 0.00048 -0.00046
Cu3 -0.00165 0.00258 0.00224
Cu4 -0.00058 0.00066 0.00060
Cu5 0.00018 -0.00095 0.00028
Cu6 0.00144 -0.00065 -0.00028
Zn1 0.00221 0.00005 0.00097
Zn2 0.00163 0.00035 -0.00091
Zn3 -0.07685 -0.00621 -0.00049
Zn4 0.00056 -0.00047 0.00086
Zn5 0.00008 -0.00074 -0.00042
Zn6 -0.00013 -0.00040 -0.00045
Ag1 0.00045 0.00076 -0.00030
Ag2 0.00027 -0.00367 0.00046
Ag3 0.00378 -0.00097 0.00342
Ag4 -0.00018 -0.00165 0.00030
Ag5 -0.00115 0.00016 0.00018
I1 -0.00085 0.00028 0.00075
I2 0.04237 0.02248 -0.01356
I3 -0.00081 -0.00086 0.00030
I4 0.00025 -0.00006 0.00067
I5 0.00000 0.00060 0.00000
I6 -0.00125 0.00061 -0.00020
I7 -0.00044 0.00062 0.00055
I8 0.00108 0.00012 0.00065
I9 -0.00043 -0.00036 -0.00051
I10 -0.00088 0.00002 0.00018
I11 0.02416 -0.00224 0.02420
I12 -0.00015 0.00023 -0.00029
I13 -0.00056 0.00119 -0.00041
I14 0.00038 0.00030 0.00017
I15 -0.00089 0.00007 -0.00118
I16 -0.00031 0.00009 0.00006
I17 0.00468 -0.00601 -0.01207
I18 0.00033 0.00019 0.00022
I19 0.00035 0.00062 0.00026
I20 0.00258 -0.00412 0.00096
I21 0.00010 -0.00007 -0.00041
I22 0.00019 -0.00063 -0.00115
I23 0.00000 0.00014 0.00026
I24 -0.00180 -0.00022 -0.00050

Zn3 moved by -0.01500 0.00000 0.00000; energy -279869.494601
Na1 -0.00192 0.00229 0.00224
Cu1 -0.00003 0.00002 0.00014
Cu2 -0.00026 0.00014 0.00026
Cu3 0.00179 -0.00215 -0.00369
Cu4 -0.00031 -0.00029 -0.00027
Cu5 0.00034 0.00047 -0.00001
Cu6 -0.00080 -0.00003 0.00051
Zn1 -0.00027 -0.00025 0.00071
Zn2 -0.00043 0.00018 0.00068
Zn3 0.07889 0.00644 -0.00109
Zn4 -0.00061 0.00052 -0.00155
Zn5 -0.00073 -0.00014 0.00035
Zn6 0.00038 -0.00017 0.00048
Ag1 0.00061 -0.00070 0.00038
Ag2 0.00084 0.00318 -0.00095
Ag3 -0.00413 0.00019 -0.00411
Ag4 0.00039 0.00181 -0.00095
Ag5 0.00082 -0.00073 -0.00031
I1 0.00041 -0.00010 -0.00062
I2 -0.04478 -0.02332 0.01476
I3 0.00003 0.00063 -0.00003
I4 -0.00012 -0.00017 -0.00051
I5 -0.00047 -0.00016 0.00022
I6 0.00029 -0.00030 -0.00053
I7 0.00024 -0.00036 -0.00002
I8 -0.00053 0.00010 0.00013
I9 -0.00028 0.00078 0.00134
I10 -0.00017 0.00007 -0.00028
I11 -0.02390 0.00287 -0.02256
I12 0.00070 -0.00098 0.00062
I13 0.00005 -0.00041 0.00006
I14 0.00013 0.00008 0.00024
I15 0.00084 0.00023 0.00129
I16 -0.00017 -0.00036 0.00007
I17 -0.00556 0.00607 0.01199
I18 -0.00013 0.00042 0.00056
I19 0.00024 0.00003 -0.00007
I20 -0.00308 0.00366 -0.00122
I21 -0.00021 -0.00108 -0.00021
I22 0.00122 0.00060 0.00166
I23 -0.00016 0.00068 -0.00017
I24 0.00083 0.00023 0.00047

Zn3 moved by -0.00429 0.01437 0.00000; energy -279869.494579
Na1 -0.00105 -0.00067 -0.00093
Cu1 -0.00002 0.00017 -0.00044
Cu2 -0.00011 0.00060 0.00062
Cu3 0.00137 -0.00095 -0.00225
Cu4 0.00018 0.00018 -0.00006
Cu5 -0.00308 0.00041 -0.00435
Cu6 -0.00293 -0.00142 0.00079
Zn1 0.00053 0.00125 0.00118
Zn2 0.00025 0.00161 -0.00025
Zn3 0.01589 -0.07977 -0.00056
Zn4 -0.00066 -0.00005 0.00025
Zn5 -0.00141 -0.00032 -0.00103
Zn6 0.00068 -0.00014 -0.00064
Ag1 0.00070 0.00010 0.00049
Ag2 0.00000 0.00090 -0.00061
Ag3 -0.00025 -0.00111 0.00062
Ag4 -0.00023 0.00348 -0.00052
Ag5 0.00491 0.00100 -0.00158
I1 -0.00010 0.00020 0.00033
I2 0.00803 0.00557 -0.00262
I3 -0.00011 -0.00013 0.00031
I4 0.00004 -0.00069 -0.00032
I5 -0.00050 0.00005 0.00040
I6 0.00029 -0.00080 -0.00049
I7 -0.00010 -0.00021 -0.00023
I8 0.00014 0.00009 0.00060
I9 -0.00003 0.00008 0.00044
I10 -0.00123 -0.00057 -0.00021
I11 -0.01029 0.00369 -0.00870
I12 0.00021 -0.00022 0.00000
I13 0.00066 0.00036 -0.00026
I14 0.00025 -0.00004 0.00122
I15 -0.00013 -0.00004 -0.00020
I16 -0.00037 -0.00090 0.00040
I17 -0.00771 0.01625 0.02465
I18 0.00104 0.00043 -0.00026
I19 0.00157 -0.00078 0.00140
I20 -0.00608 0.05321 -0.00873
I21 -0.00079 -0.00193 -0.00024
I22 0.00096 0.00030 0.00117
I23 -0.00036 0.00132 0.00069
I24 -0.00013 -0.00052 -0.00006

Zn3 moved by 0.00429 -0.01437 0.00000; energy -279869.494622
Na1 0.00012 0.00094 -0.00113
Cu1 0.00054 -0.00044 -0.00006
Cu2 0.00014 0.00003 -0.00083
Cu3 -0.00123 0.00135 0.00078
Cu4 -0.00107 0.00019 0.00038
Cu5 0.00357 -0.00088 0.00459
Cu6 0.00357 0.00074 -0.00055
Zn1 0.00140 -0.00144 0.00049
Zn2 0.00095 -0.00109 0.00001
Zn3 -0.01662 0.07415 0.00358
Zn4 0.00062 0.00010 -0.00093
Zn5 0.00076 -0.00056 0.00096
Zn6 -0.00042 -0.00043 0.00067
Ag1 0.00036 -0.00004 -0.00042
Ag2 0.00110 -0.00138 0.00013
Ag3 -0.00007 0.00033 -0.00130
Ag4 0.00045 -0.00334 -0.00015
Ag5 -0.00522 -0.00156 0.00145
I1 -0.00034 -0.00001 -0.00020
I2 -0.00716 -0.00459 0.00269
I3 -0.00066 -0.00009 -0.00004
I4 0.00009 0.00046 0.00047
I5 0.00004 0.00037 -0.00018
I6 -0.00125 0.00111 -0.00024
I7 -0.00011 0.00048 0.00076
I8 0.00040 0.00013 0.00019
I9 -0.00068 0.00034 0.00039
I10 0.00018 0.00066 0.00010
I11 0.00983 -0.00278 0.00904
I12 0.00034 -0.00053 0.00034
I13 -0.00117 0.00042 -0.00008
I14 0.00027 0.00042 -0.00080
I15 0.00008 0.00033 0.00030
I16 -0.00011 0.00063 -0.00027
I17 0.00731 -0.01659 -0.02581
I18 -0.00084 0.00018 0.00104
I19 -0.00098 0.00143 -0.00121
I20 0.00533 -0.04951 0.00741
I21 0.00069 0.00077 -0.00038
I22 0.00046 -0.00033 -0.00066
I23 0.00019 -0.00051 -0.00059
I24 -0.00084 0.00052 0.00003

Zn3 moved by -0.00399 -0.00541 0.01341; energy -279869.494612
Na1 -0.00161 0.00176 0.00078
Cu1 0.00085 -0.00046 0.00039
Cu2 0.00008 -0.00037 0.00012
Cu3 -0.00070 0.00153 0.00174
Cu4 -0.00085 0.00027 0.00047
Cu5 0.00189 -0.00050 0.00214
Cu6 -0.00284 -0.00097 0.00070
Zn1 0.00033 -0.00077 0.00033
Zn2 0.00054 0.00000 0.00002
Zn3 0.02324 0.02878 -0.06827
Zn4 -0.00118 -0.00053 0.00023
Zn5 0.00096 0.00062 0.00150
Zn6 -0.00026 -0.00135 0.00206
Ag1 0.00096 -0.00031 0.00018
Ag2 0.00092 -0.00335 0.00034
Ag3 -0.00250 0.00072 -0.00364
Ag4 0.00060 0.00329 -0.00198
Ag5 -0.00273 -0.00143 0.00053
I1 -0.00090 -0.00027 -0.00100
I2 -0.03120 -0.01664 0.01232
I3 -0.00030 0.00020 0.00006
I4 -0.00033 0.00002 -0.00036
I5 0.00024 0.00064 -0.00062
I6 -0.00035 0.00091 0.00073
I7 0.00008 -0.00008 0.00036
I8 0.00048 0.00077 -0.00080
I9 -0.00013 -0.00012 -0.00022
I10 -0.00021 0.00032 -0.00002
I11 0.01889 -0.00133 0.02146
I12 0.00030 0.00004 -0.00009
I13 -0.00074 0.00001 0.00019
I14 0.00038 0.00015 -0.00083
I15 0.00053 0.00056 0.00057
I16 -0.00047 -0.00070 -0.00016
I17 -0.00892 0.01455 0.02791
I18 0.00096 0.00055 -0.00018
I19 -0.00039 -0.00064 -0.00107
I20 0.00224 -0.02632 0.00513
I21 0.00017 -0.00017 -0.00030
I22 0.00056 -0.00040 -0.00027
I23 0.00012 0.00073 -0.00098
I24 0.00129 0.00031 0.00051

Zn3 moved by 0.00399 0.00541 -0.01341; energy -279869.494592
Na1 0.00067 -0.00148 -0.00283
Cu1 -0.00033 0.00019 -0.00089
Cu2 -0.00005 0.00099 -0.00033
Cu3 0.00085 -0.00112 -0.00320
Cu4 -0.00004 0.00010 -0.00014
Cu5 -0.00138 0.00003 -0.00189
Cu6 0.00348 0.00029 -0.00047
Zn1 0.00161 0.00058 0.00134
Zn2 0.00066 0.00052 -0.00025
Zn3 -0.02327 -0.03018 0.06912
Zn4 0.00113 0.00058 -0.00092
Zn5 -0.00161 -0.00150 -0.00157
Zn6 0.00052 0.00078 -0.00203
Ag1 0.00010 0.00037 -0.00011
Ag2 0.00019 0.00287 -0.00082
Ag3 0.00217 -0.00149 0.00295
Ag4 -0.00039 -0.00316 0.00133
Ag5 0.00240 0.00087 -0.00066
I1 0.00045 0.00045 0.00113
I2 0.03038 0.01688 -0.01210
I3 -0.00047 -0.00043 0.00021
I4 0.00045 -0.00025 0.00051
I5 -0.00071 -0.00020 0.00084
I6 -0.00060 -0.00060 -0.00146
I7 -0.00029 0.00034 0.00016
I8 0.00007 -0.00054 0.00157
I9 -0.00059 0.00054 0.00105
I10 -0.00084 -0.00022 -0.00009
I11 -0.01844 0.00213 -0.02043
I12 0.00024 -0.00079 0.00042
I13 0.00023 0.00078 -0.00054
I14 0.00013 0.00024 0.00124
I15 -0.00057 -0.00027 -0.00045
I16 -0.00001 0.00043 0.00029
I17 0.00856 -0.01540 -0.02881
I18 -0.00076 0.00006 0.00097
I19 0.00097 0.00130 0.00126
I20 -0.00298 0.02715 -0.00540
I21 -0.00027 -0.00098 -0.00032
I22 0.00085 0.00037 0.00079
I23 -0.00029 0.00009 0.00107
I24 -0.00225 -0.00031 -0.00054

Zn4 moved by 0.01500 0.00000 0.00000; energy -279869.494600
Na1 -0.00074 0.00063 -0.00054
Cu1 -0.00046 0.00040 0.00006
Cu2 0.00361 -0.00006 0.00349
Cu3 0.00006 -0.00110 -0.00036
Cu4 -0.00100 -0.00363 0.00110
Cu5 0.00019 0.00035 -0.00013
Cu6 0.00185 -0.00323 -0.00395
Zn1 0.00073 0.00038 0.00053
Zn2 0.00122 -0.00069 0.00110
Zn3 0.00041 -0.00144 -0.00095
Zn4 -0.07804 -0.00212 -0.00668
Zn5 0.00103 0.00005 -0.00024
Zn6 0.00148 -0.00075 -0.00022
Ag1 0.00202 -0.00011 -0.00034
Ag2 -0.00013 -0.00087 -0.00056
Ag3 -0.00173 0.00165 0.00248
Ag4 0.00058 0.00031 -0.00077
Ag5 0.00018 -0.00053 -0.00061
I1 -0.00005 0.00083 -0.00012
I2 -0.00079 0.00000 -0.00096
I3 -0.00035 -0.00042 0.00052
I4 -0.00175 -0.00060 -0.00057
I5 -0.00062 0.00098 -0.00021
I6 -0.00032 0.00016 -0.00024
I7 -0.00122 0.00035 -0.00097
I8 0.00015 0.00060 0.00033
I9 0.00277 -0.00577 -0.00958
I10 -0.00039 0.00007 -0.00017
I11 -0.00008 0.00066 0.00058
I12 0.00291 0.00079 0.00019
I13 -0.00029 -0.00015 -0.00085
I14 -0.00003 0.00027 0.00022
I15 0.03037 -0.00475 0.02770
I16 -0.00076 0.00106 -0.00065
I17 -0.00136 0.00067 0.00162
I18 0.04100 0.01485 -0.01145
I19 -0.00001 -0.00022 0.00026
I20 -0.00022 -0.00001 0.00026
I21 0.00021 -0.00005 -0.00067
I22 0.00007 0.00026 0.00043
I23 -0.00077 0.00123 0.00050
I24 0.00024 -0.00005 0.00044

Zn4 moved by -0.01500 0.00000 0.00000; energy -279869.494589
Na1 -0.00019 -0.00036 -0.00151
Cu1 0.00098 -0.00066 -0.00056
Cu2 -0.00360 0.00069 -0.00372
Cu3 0.00008 0.00152 -0.00111
Cu4 0.00011 0.00398 -0.00077
Cu5 0.00033 -0.00083 0.00039
Cu6 -0.00122 0.00257 0.00421
Zn1 0.00119 -0.00058 0.00115
Zn2 -0.00003 0.00121 -0.00134
Zn3 -0.00076 -0.00045 0.00168
Zn4 0.08036 0.00388 0.00329
Zn5 -0.00168 -0.00093 0.00017
Zn6 -0.00122 0.00018 0.00025
Ag1 -0.00096 0.00017 0.00041
Ag2 0.00124 0.00039 0.00008
Ag3 0.00140 -0.00242 -0.00315
Ag4 -0.00037 -0.00016 0.00012
Ag5 -0.00051 -0.00003 0.00048
I1 -0.00040 -0.00065 0.00025
I2 0.00132 0.00073 0.00112
I3 -0.00042 0.00020 -0.00026
I4 0.00186 0.00037 0.00072
I5 0.00016 -0.00055 0.00043
I6 -0.00064 0.00015 -0.00050
I7 0.00101 -0.00009 0.00150
I8 0.00040 -0.00037 0.00045
I9 -0.00366 0.00628 0.01051
I10 -0.00066 0.00003 0.00006
I11 -0.00028 0.00011 -0.00018
I12 -0.00240 -0.00197 0.00021
I13 -0.00023 0.00093 0.00051
I14 0.00054 0.00011 0.00019
I15 -0.02938 0.00475 -0.02607
I16 0.00028 -0.00133 0.00078
I17 0.00063 -0.00061 -0.00165
I18 -0.04395 -0.01533 0.01326
I19 0.00060 0.00087 -0.00006
I20 -0.00035 -0.00006 -0.00059
I21 -0.00030 -0.00109 0.00005
I22 0.00134 -0.00028 0.00008
I23 0.00061 -0.00042 -0.00040
I24 -0.00120 0.00005 -0.00048

Zn4 moved by -0.00429 0.01437 0.00000; energy -279869.494590
Na1 0.00037 0.00032 -0.00125
Cu1 0.00547 0.00128 -0.00192
Cu2 -0.00040 -0.00003 0.00033
Cu3 -0.00030 0.00333 -0.00093
Cu4 -0.00096 0.00164 -0.00034
Cu5 0.00051 -0.00025 0.00066
Cu6 -0.00028 -0.00092 -0.00005
Zn1 0.00125 0.00000 -0.00021
Zn2 0.00001 0.00054 0.00059
Zn3 -0.00082 -0.00102 -0.00008
Zn4 0.01927 -0.07813 -0.00344
Zn5 -0.00125 0.00096 0.00093
Zn6 0.00024 0.00133 -0.00048
Ag1 -0.00267 -0.00142 0.00087
Ag2 -0.00256 0.00073 -0.00440
Ag3 0.00090 -0.00171 -0.00164
Ag4 -0.00021 0.00032 -0.00043
Ag5 -0.00035 0.00016 0.00056
I1 -0.00129 -0.00228 0.00021
I2 0.00062 0.00063 0.00106
I3 -0.00067 0.00052 0.00087
I4 0.00041 -0.00062 0.00009
I5 0.00055 0.00016 0.00008
I6 -0.00067 0.00020 0.00079
I7 -0.00005 0.00008 0.00003
I8 0.00018 -0.00104 0.00072
I9 -0.00619 0.01900 0.02538
I10 0.00021 0.00001 -0.00068
I11 0.00036 -0.00063 0.00102
I12 0.00043 0.05187 -0.00687
I13 0.00010 0.00026 -0.00028
I14 -0.00071 -0.00061 0.00038
I15 -0.01283 0.00408 -0.01135
I16 -0.00028 -0.00016 -0.00012
I17 -0.00043 0.00022 0.00021
I18 0.00158 0.00209 -0.00002
I19 0.00053 0.00040 0.00004
I20 -0.00040 -0.00019 -0.00071
I21 -0.00036 -0.00066 0.00013
I22 0.00156 -0.00063 0.00020
I23 -0.00017 0.00013 -0.00011
I24 -0.00068 0.00001 0.00018

Zn4 moved by 0.00429 -0.01437 0.00000; energy -279869.494603
Na1 -0.00130 -0.00004 -0.00081
Cu1 -0.00491 -0.00154 0.00141
Cu2 0.00044 0.00064 -0.00054
Cu3 0.00045 -0.00294 -0.00054
Cu4 0.00007 -0.00127 0.00067
Cu5 0.00001 -0.00023 -0.00040
Cu6 0.00092 0.00024 0.00029
Zn1 0.00069 -0.00018 0.00188
Zn2 0.00119 -0.00001 -0.00083
Zn3 0.00046 -0.00087 0.00082
Zn4 -0.02035 0.07490 0.00478
Zn5 0.00060 -0.00184 -0.00100
Zn6 0.00002 -0.00190 0.00051
Ag1 0.00373 0.00147 -0.00080
Ag2 0.00365 -0.00120 0.00391
Ag3 -0.00123 0.00092 0.00096
Ag4 0.00041 -0.00017 -0.00023
Ag5 0.00002 -0.00072 -0.00068
I1 0.00084 0.00247 -0.00008
I2 -0.00009 0.00010 -0.00090
I3 -0.00011 -0.00074 -0.00060
I4 -0.00029 0.00038 0.00007
I5 -0.00101 0.00027 0.00014
I6 -0.00028 0.00010 -0.00151
I7 -0.00016 0.00018 0.00050
I8 0.00036 0.00127 0.00006
I9 0.00575 -0.01913 -0.02578
I10 -0.00126 0.00008 0.00057
I11 -0.00072 0.00140 -0.00063
I12 0.00042 -0.04905 0.00643
I13 -0.00062 0.00052 -0.00007
I14 0.00121 0.00099 0.00003
I15 0.01282 -0.00362 0.01156
I16 -0.00020 -0.00012 0.00026
I17 -0.00029 -0.00015 -0.00025
I18 -0.00099 -0.00136 0.00070
I19 0.00005 0.00025 0.00016
I20 -0.00017 0.00012 0.00037
I21 0.00026 -0.00050 -0.00074
I22 -0.00015 0.00061 0.00031
I23 0.00001 0.00069 0.00020
I24 -0.00028 -0.00001 -0.00020

Zn4 moved by -0.00399 -0.00541 0.01341; energy -279869.494669
Na1 -0.00050 0.00005 -0.00090
Cu1 -0.00214 -0.00126 0.00063
Cu2 -0.00201 0.00123 -0.00339
Cu3 -0.00003 0.00364 -0.00240
Cu4 -0.00017 -0.00253 0.00082
Cu5 0.00056 -0.00059 0.00024
Cu6 -0.00036 0.00135 0.00229
Zn1 0.00050 -0.00107 0.00298
Zn2 -0.00003 -0.00062 0.00022
Zn3 0.00092 0.00014 0.00228
Zn4 0.01776 0.02484 -0.06179
Zn5 -0.00067 -0.00171 -0.00060
Zn6 -0.00053 -0.00001 0.00005
Ag1 -0.00259 -0.00047 0.00043
Ag2 0.00250 -0.00038 0.00175
Ag3 -0.00064 0.00123 0.00195
Ag4 0.00069 -0.00033 0.00027
Ag5 -0.00026 -0.00089 0.00038
I1 0.00011 0.00088 0.00018
I2 -0.00002 -0.00001 -0.00061
I3 -0.00021 0.00039 -0.00099
I4 0.00228 0.00046 0.00091
I5 -0.00056 -0.00027 0.00051
I6 -0.00022 0.00011 -0.00153
I7 0.00041 0.00033 0.00059
I8 0.00035 -0.00076 0.00042
I9 -0.00661 0.01470 0.02631
I10 -0.00006 0.00029 -0.00053
I11 -0.00053 -0.00131 -0.00133
I12 -0.00068 -0.02612 0.00459
I13 -0.00022 0.00026 -0.00041
I14 0.00063 0.00052 0.00010
I15 0.01842 -0.00354 0.01811
I16 -0.00024 0.00044 -0.00007
I17 -0.00050 -0.00050 -0.00104
I18 -0.02662 -0.00972 0.01097
I19 0.00029 0.00052 0.00010
I20 -0.00045 0.00007 -0.00046
I21 0.00041 -0.00019 -0.00108
I22 0.00081 0.00050 0.00107
I23 0.00044 -0.00014 0.00002
I24 -0.00025 0.00048 -0.00104

Zn4 moved by 0.00399 0.00541 -0.01341; energy -279869.494678
Na1 -0.00042 0.00023 -0.00115
Cu1 0.00266 0.00100 -0.00113
Cu2 0.00203 -0.00060 0.00316
Cu3 0.00018 -0.00325 0.00094
Cu4 -0.00071 0.00290 -0.00049
Cu5 -0.00005 0.00012 0.00001
Cu6 0.00099 -0.00203 -0.00205
Zn1 0.00143 0.00088 -0.00131
Zn2 0.00122 0.00115 -0.00046
Zn3 -0.00128 -0.00203 -0.00154
Zn4 -0.01761 -0.02467 0.06124
Zn5 0.00002 0.00083 0.00054
Zn6 0.00079 -0.00056 -0.00002
Ag1 0.00365 0.00052 -0.00036
Ag2 -0.00140 -0.00010 -0.00223
Ag3 0.00032 -0.00200 -0.00263
Ag4 -0.00048 0.00048 -0.00093
Ag5 -0.00007 0.00032 -0.00051
I1 -0.00055 -0.00069 -0.00005
I2 0.00055 0.00074 0.00078
I3 -0.00057 -0.00061 0.00126
I4 -0.00215 -0.00069 -0.00075
I5 0.00009 0.00070 -0.00029
I6 -0.00074 0.00020 0.00080
I7 -0.00061 -0.00007 -0.00006
I8 0.00020 0.00100 0.00035
I9 0.00612 -0.01508 -0.02615
I10 -0.00099 -0.00020 0.00042
I11 0.00016 0.00210 0.00173
I12 0.00118 0.02630 -0.00416
I13 -0.00029 0.00052 0.00006
I14 -0.00013 -0.00013 0.00030
I15 -0.01775 0.00382 -0.01762
I16 -0.00024 -0.00072 0.00020
I17 -0.00023 0.00057 0.00101
I18 0.02572 0.01010 -0.01012
I19 0.00030 0.00013 0.00010
I20 -0.00013 -0.00014 0.00011
I21 -0.00052 -0.00096 0.00046
I22 0.00060 -0.00052 -0.00056
I23 -0.00060 0.00095 0.00007
I24 -0.00071 -0.00048 0.00101

Zn5 moved by 0.01500 0.00000 0.00000; energy -279869.494581
Na1 0.00107 -0.00020 -0.00207
Cu1 0.00034 -0.00128 0.00007
Cu2 -0.00077 0.00078 0.00020
Cu3 0.00363 -0.00006 0.00286
Cu4 0.00107 -0.00277 -0.00386
Cu5 -0.00030 -0.00413 0.00105
Cu6 0.00027 0.00024 -0.00012
Zn1 0.00141 -0.00063 -0.00040
Zn2 0.00040 0.00076 -0.00041
Zn3 0.00022 -0.00196 0.00151
Zn4 0.00134 -0.00054 -0.00056
Zn5 -0.08035 -0.00448 -0.00630
Zn6 0.00147 0.00046 -0.00020
Ag1 -0.00024 -0.00054 -0.00038
Ag2 0.00034 0.00018 0.00010
Ag3 0.00017 -0.00063 -0.00085
Ag4 -0.00149 0.00218 0.00256
Ag5 0.00030 -0.00005 -0.00050
I1 0.00209 -0.00471 -0.00792
I2 0.00038 0.00049 0.00011
I3 -0.00023 -0.00001 0.00049
I4 0.00317 0.00177 -0.00019
I5 -0.00005 0.00075 -0.00003
I6 -0.00134 -0.00024 -0.00137
I7 -0.00006 -0.00015 0.00065
I8 -0.00183 -0.00057 -0.00007
I9 -0.00074 0.00099 0.00011
I10 -0.00039 0.00004 0.00009
I11 -0.00114 0.00063 -0.00081
I12 0.00006 0.00025 0.00002
I13 0.00005 0.00093 -0.00054
I14 -0.00041 0.00042 0.00040
I15 -0.00072 0.00102 0.00044
I16 0.00051 -0.00020 0.00053
I17 -0.00037 -0.00053 -0.00069
I18 -0.00016 0.00039 0.00042
I19 0.03048 -0.00448 0.02677
I20 -0.00078 0.00116 -0.00085
I21 -0.00097 0.00001 0.00126
I22 0.04434 0.01484 -0.01206
I23 -0.00035 -0.00014 0.00020
I24 -0.00042 0.00003 0.00037

Zn5 moved by -0.01500 0.00000 0.00000; energy -279869.494578
Na1 -0.00199 0.00047 0.00000
Cu1 0.00018 0.00102 -0.00057
Cu2 0.00079 -0.00015 -0.00041
Cu3 -0.00351 0.00047 -0.00434
Cu4 -0.00197 0.00315 0.00421
Cu5 0.00082 0.00363 -0.00080
Cu6 0.00037 -0.00091 0.00036
Zn1 0.00053 0.00044 0.00207
Zn2 0.00080 -0.00024 0.00017
Zn3 -0.00059 0.00007 -0.00078
Zn4 -0.00138 0.00059 -0.00013
Zn5 0.08217 0.00524 0.00344
Zn6 -0.00121 -0.00103 0.00023
Ag1 0.00131 0.00060 0.00045
Ag2 0.00076 -0.00066 -0.00058
Ag3 -0.00050 -0.00015 0.00017
Ag4 0.00170 -0.00202 -0.00320
Ag5 -0.00063 -0.00051 0.00037
I1 -0.00269 0.00505 0.00825
I2 0.00015 0.00024 0.00005
I3 -0.00055 -0.00022 -0.00023
I4 -0.00309 -0.00240 0.00042
I5 -0.00041 -0.00031 0.00025
I6 0.00038 0.00055 0.00063
I7 -0.00015 0.00041 -0.00013
I8 0.00236 0.00080 0.00085
I9 0.00003 -0.00057 0.00073
I10 -0.00066 0.00005 -0.00020
I11 0.00078 0.00016 0.00122
I12 0.00049 -0.00099 0.00031
I13 -0.00056 -0.00014 0.00019
I14 0.00091 -0.00003 0.00001
I15 0.00068 -0.00074 -0.00033
I16 -0.00099 -0.00008 -0.00041
I17 -0.00036 0.00059 0.00065
I18 0.00036 0.00022 0.00037
I19 -0.02883 0.00484 -0.02506
I20 0.00021 -0.00123 0.00052
I21 0.00087 -0.00116 -0.00187
I22 -0.04621 -0.01597 0.01362
I23 0.00019 0.00097 -0.00011
I24 -0.00054 -0.00003 -0.00039

Zn5 moved by -0.00429 0.01437 0.00000; energy -279869.494615
Na1 -0.00283 -0.00136 -0.00035
Cu1 -0.00022 0.00326 -0.00046
Cu2 0.00534 0.00181 -0.00165
Cu3 -0.00033 -0.00009 -0.00040
Cu4 -0.00110 -0.00045 -0.00004
Cu5 -0.00027 0.00124 -0.00042
Cu6 0.00061 -0.00035 0.00068
Zn1 0.00045 -0.00007 0.00042
Zn2 0.00060 0.00028 -0.00142
Zn3 -0.00058 -0.00062 0.00111
Zn4 0.00006 0.00172 -0.00089
Zn5 0.01777 -0.07466 -0.00465
Zn6 -0.00084 0.00078 0.00086
Ag1 -0.00249 0.00103 -0.00405
Ag2 0.00152 -0.00011 -0.00047
Ag3 -0.00040 0.00006 0.00022
Ag4 0.00117 -0.00131 -0.00171
Ag5 -0.00043 -0.00003 -0.00015
I1 -0.00522 0.01988 0.02586
I2 0.00063 0.00031 -0.00032
I3 0.00017 -0.00125 0.00093
I4 0.00029 0.04706 -0.00690
I5 -0.00145 -0.00171 0.00026
I6 -0.00025 0.00043 0.00052
I7 -0.00045 0.00048 0.00131
I8 0.00050 -0.00030 0.00038
I9 0.00040 0.00015 0.00041
I10 -0.00067 0.00010 0.00107
I11 -0.00013 0.00018 -0.00001
I12 0.00018 -0.00155 0.00048
I13 -0.00058 0.00035 0.00030
I14 0.00118 -0.00044 0.00016
I15 -0.00010 -0.00010 -0.00008
I16 -0.00040 -0.00014 0.00032
I17 -0.00008 -0.00003 -0.00007
I18 -0.00094 -0.00053 0.00056
I19 -0.01239 0.00438 -0.01074
I20 -0.00031 -0.00010 -0.00032
I21 -0.00008 -0.00040 -0.00010
I22 0.00220 0.00175 -0.00007
I23 0.00014 0.00053 0.00000
I24 -0.00064 -0.00016 -0.00060

Zn5 moved by 0.00429 -0.01437 0.00000; energy -279869.494637
Na1 0.00190 0.00163 -0.00170
Cu1 0.00074 -0.00355 -0.00005
Cu2 -0.00527 -0.00117 0.00143
Cu3 0.00048 0.00049 -0.00106
Cu4 0.00021 0.00081 0.00037
Cu5 0.00079 -0.00172 0.00068
Cu6 0.00003 -0.00033 -0.00044
Zn1 0.00148 -0.00012 0.00125
Zn2 0.00059 0.00025 0.00118
Zn3 0.00022 -0.00127 -0.00037
Zn4 -0.00010 -0.00167 0.00020
Zn5 -0.01945 0.07090 0.00669
Zn6 0.00110 -0.00135 -0.00084
Ag1 0.00354 -0.00096 0.00410
Ag2 -0.00042 -0.00037 -0.00002
Ag3 0.00007 -0.00084 -0.00090
Ag4 -0.00097 0.00146 0.00105
Ag5 0.00010 -0.00053 0.00002
I1 0.00497 -0.02031 -0.02702
I2 -0.00009 0.00043 0.00048
I3 -0.00094 0.00102 -0.00067
I4 0.00018 -0.04405 0.00626
I5 0.00098 0.00215 -0.00004
I6 -0.00070 -0.00012 -0.00125
I7 0.00023 -0.00022 -0.00077
I8 0.00004 0.00052 0.00040
I9 -0.00111 0.00028 0.00042
I10 -0.00037 -0.00001 -0.00117
I11 -0.00024 0.00060 0.00040
I12 0.00037 0.00081 -0.00015
I13 0.00007 0.00043 -0.00065
I14 -0.00068 0.00083 0.00025
I15 0.00006 0.00040 0.00018
I16 -0.00008 -0.00013 -0.00018
I17 -0.00064 0.00010 0.00003
I18 0.00112 0.00114 0.00023
I19 0.01303 -0.00358 0.01106
I20 -0.00026 0.00003 -0.00001
I21 -0.00002 -0.00076 -0.00052
I22 -0.00037 -0.00166 0.00047
I23 -0.00030 0.00029 0.00010
I24 -0.00032 0.00017 0.00057

Zn5 moved by -0.00399 -0.00541 0.01341; energy -279869.494679
Na1 -0.00314 0.00008 -0.00043
Cu1 0.00001 0.00347 -0.00201
Cu2 -0.00252 -0.00080 0.00090
Cu3 -0.00179 0.00105 -0.00398
Cu4 -0.00111 0.00192 0.00229
Cu5 0.00055 -0.00297 0.00072
Cu6 0.00064 -0.00071 0.00023
Zn1 0.00200 0.00096 0.00283
Zn2 0.00003 -0.00071 0.00200
Zn3 -0.00053 -0.00172 0.00068
Zn4 -0.00074 0.00044 -0.00034
Zn5 0.01881 0.02220 -0.06170
Zn6 -0.00030 -0.00188 -0.00040
Ag1 0.00257 -0.00010 0.00212
Ag2 0.00026 -0.00026 0.00014
Ag3 -0.00032 -0.00103 0.00002
Ag4 -0.00031 0.00170 0.00193
Ag5 0.00042 -0.00068 0.00054
I1 -0.00558 0.01465 0.02630
I2 0.00049 0.00056 -0.00028
I3 -0.00076 -0.00173 -0.00137
I4 -0.00126 -0.02464 0.00481
I5 0.00019 0.00096 0.00016
I6 -0.00066 -0.00020 -0.00099
I7 0.00005 0.00062 -0.00093
I8 0.00253 0.00095 0.00109
I9 -0.00069 -0.00033 0.00080
I10 -0.00022 0.00005 -0.00127
I11 0.00039 0.00063 0.00036
I12 0.00032 -0.00143 0.00012
I13 0.00022 0.00075 -0.00093
I14 0.00043 0.00077 0.00100
I15 0.00052 -0.00041 0.00009
I16 0.00000 0.00034 -0.00093
I17 -0.00040 -0.00010 -0.00020
I18 0.00048 0.00061 0.00032
I19 0.01812 -0.00318 0.01761
I20 -0.00034 0.00056 -0.00032
I21 -0.00020 -0.00113 -0.00133
I22 -0.02743 -0.01006 0.01068
I23 -0.00014 0.00064 0.00000
I24 -0.00063 0.00014 -0.00031

Zn5 moved by 0.00399 0.00541 -0.01341; energy -279869.494672
Na1 0.00222 0.00019 -0.00163
Cu1 0.00051 -0.00376 0.00152
Cu2 0.00255 0.00143 -0.00111
Cu3 0.00193 -0.00064 0.00249
Cu4 0.00022 -0.00155 -0.00196
Cu5 -0.00003 0.00249 -0.00046
Cu6 0.00000 0.00003 0.00001
Zn1 -0.00007 -0.00115 -0.00116
Zn2 0.00116 0.00123 -0.00224
Zn3 0.00016 -0.00017 0.00006
Zn4 0.00070 -0.00039 -0.00035
Zn5 -0.01920 -0.02305 0.06181
Zn6 0.00057 0.00130 0.00043
Ag1 -0.00151 0.00016 -0.00205
Ag2 0.00084 -0.00022 -0.00062
Ag3 -0.00001 0.00025 -0.00070
Ag4 0.00053 -0.00155 -0.00258
Ag5 -0.00075 0.00012 -0.00068
I1 0.00528 -0.01525 -0.02677
I2 0.00004 0.00018 0.00045
I3 -0.00002 0.00151 0.00164
I4 0.00138 0.02539 -0.00461
I5 -0.00064 -0.00051 0.00006
I6 -0.00030 0.00051 0.00026
I7 -0.00026 -0.00036 0.00146
I8 -0.00198 -0.00072 -0.00031
I9 -0.00002 0.00075 0.00004
I10 -0.00083 0.00004 0.00117
I11 -0.00075 0.00015 0.00004
I12 0.00023 0.00069 0.00021
I13 -0.00074 0.00003 0.00058
I14 0.00008 -0.00038 -0.00059
I15 -0.00057 0.00070 0.00001
I16 -0.00048 -0.00062 0.00106
I17 -0.00033 0.00016 0.00016
I18 -0.00029 0.00000 0.00047
I19 -0.01684 0.00381 -0.01705
I20 -0.00023 -0.00063 -0.00002
I21 0.00009 -0.00003 0.00072
I22 0.02774 0.00982 -0.01013
I23 -0.00003 0.00018 0.00010
I24 -0.00033 -0.00013 0.00027

Zn6 moved by 0.01500 0.00000 0.00000; energy -279869.494616
Na1 -0.00104 -0.00074 -0.00099
Cu1 0.00385 -0.00038 0.00339
Cu2 0.00001 -0.00093 0.00020
Cu3 -0.00062 0.00080 -0.00042
Cu4 -0.00050 0.00076 -0.00009
Cu5 0.00181 -0.00319 -0.00395
Cu6 -0.00023 -0.00417 0.00101
Zn1 0.00150 -0.00113 0.00201
Zn2 0.00101 -0.00027 -0.00138
Zn3 -0.00043 -0.00045 0.00006
Zn4 0.00133 0.00054 -0.00048
Zn5 0.00102 -0.00105 -0.00037
Zn6 -0.07605 -0.00250 -0.00741
Ag1 0.00036 0.00048 0.00037
Ag2 0.00195 -0.00039 -0.00063
Ag3 0.00031 -0.00016 -0.00078
Ag4 0.00043 -0.00018 -0.00084
Ag5 -0.00175 0.00177 0.00276
I1 -0.00086 0.00091 -0.00024
I2 0.00042 0.00036 0.00017
I3 -0.00144 0.00011 -0.00093
I4 -0.00019 0.00044 -0.00003
I5 0.00252 -0.00538 -0.00953
I6 -0.00033 0.00017 -0.00047
I7 -0.00005 0.00050 0.00061
I8 0.00307 0.00245 -0.00006
I9 -0.00021 0.00073 0.00027
I10 -0.00136 -0.00035 -0.00107
I11 -0.00017 0.00010 0.00062
I12 -0.00153 -0.00086 -0.00052
I13 -0.00122 0.00102 0.00143
I14 0.03974 0.01411 -0.01056
I15 -0.00035 -0.00040 0.00018
I16 -0.00018 -0.00010 0.00041
I17 -0.00005 0.00058 -0.00037
I18 -0.00053 0.00052 0.00055
I19 -0.00040 0.00118 0.00050
I20 0.00049 -0.00010 0.00032
I21 -0.00007 -0.00108 -0.00096
I22 0.00046 0.00006 0.00032
I23 0.03029 -0.00503 0.02767
I24 -0.00099 0.00121 -0.00075

Zn6 moved by -0.01500 0.00000 0.00000; energy -279869.494601
Na1 0.00012 0.00101 -0.00107
Cu1 -0.00335 0.00011 -0.00390
Cu2 0.00002 0.00156 -0.00041
Cu3 0.00076 -0.00039 -0.00105
Cu4 -0.00039 -0.00039 0.00042
Cu5 -0.00131 0.00272 0.00423
Cu6 0.00088 0.00348 -0.00078
Zn1 0.00043 0.00094 -0.00034
Zn2 0.00019 0.00079 0.00114
Zn3 0.00007 -0.00144 0.00068
Zn4 -0.00137 -0.00049 -0.00021
Zn5 -0.00167 0.00018 0.00030
Zn6 0.07866 0.00360 0.00480
Ag1 0.00070 -0.00043 -0.00030
Ag2 -0.00085 -0.00009 0.00014
Ag3 -0.00064 -0.00062 0.00010
Ag4 -0.00022 0.00032 0.00019
Ag5 0.00142 -0.00233 -0.00288
I1 0.00041 -0.00074 0.00037
I2 0.00011 0.00037 -0.00001
I3 0.00068 -0.00033 0.00121
I4 0.00031 -0.00068 0.00019
I5 -0.00316 0.00591 0.00989
I6 -0.00063 0.00014 -0.00026
I7 -0.00015 -0.00025 -0.00009
I8 -0.00257 -0.00265 0.00091
I9 -0.00051 -0.00030 0.00056
I10 0.00031 0.00044 0.00096
I11 -0.00020 0.00068 -0.00022
I12 0.00206 0.00012 0.00085
I13 0.00071 -0.00023 -0.00177
I14 -0.04235 -0.01477 0.01189
I15 0.00031 0.00069 -0.00007
I16 -0.00031 -0.00018 -0.00028
I17 -0.00067 -0.00051 0.00033
I18 0.00073 0.00009 0.00024
I19 0.00099 -0.00054 -0.00030
I20 -0.00106 0.00003 -0.00066
I21 -0.00003 -0.00007 0.00034
I22 0.00094 -0.00009 0.00019
I23 -0.02942 0.00553 -0.02605
I24 0.00004 -0.00121 0.00072

Zn6 moved by -0.00429 0.01437 0.00000; energy -279869.494580
Na1 -0.00291 0.00111 -0.00416
Cu1 -0.00022 -0.00032 0.00018
Cu2 -0.00031 0.00325 -0.00035
Cu3 0.00578 0.00171 -0.00271
Cu4 -0.00018 0.00024 0.00071
Cu5 -0.00040 -0.00086 0.00002
Cu6 -0.00025 0.00112 -0.00032
Zn1 0.00024 0.00030 0.00164
Zn2 0.00036 0.00016 -0.00023
Zn3 -0.00022 -0.00097 -0.00067
Zn4 -0.00085 0.00135 0.00045
Zn5 0.00000 0.00101 -0.00092
Zn6 0.01881 -0.07923 -0.00378
Ag1 0.00151 0.00012 -0.00024
Ag2 -0.00257 -0.00166 0.00057
Ag3 -0.00036 -0.00013 -0.00030
Ag4 -0.00008 0.00057 0.00031
Ag5 0.00091 -0.00171 -0.00131
I1 0.00036 0.00015 0.00010
I2 0.00017 0.00046 0.00082
I3 -0.00031 -0.00037 -0.00003
I4 -0.00004 -0.00114 0.00044
I5 -0.00573 0.01882 0.02568
I6 0.00025 0.00010 -0.00097
I7 0.00013 -0.00057 0.00060
I8 0.00054 0.05230 -0.00616
I9 -0.00166 -0.00174 0.00060
I10 -0.00036 0.00032 0.00085
I11 -0.00045 0.00100 0.00100
I12 0.00067 -0.00086 0.00018
I13 -0.00027 0.00060 -0.00002
I14 0.00157 0.00207 -0.00020
I15 0.00020 0.00021 -0.00005
I16 -0.00039 -0.00018 -0.00049
I17 -0.00061 -0.00006 0.00035
I18 0.00093 -0.00036 0.00028
I19 0.00017 0.00008 -0.00011
I20 -0.00048 0.00003 0.00001
I21 0.00034 -0.00075 -0.00046
I22 -0.00056 -0.00085 0.00046
I23 -0.01323 0.00477 -0.01163
I24 -0.00049 -0.00010 -0.00017

Zn6 moved by 0.00429 -0.01437 0.00000; energy -279869.494604
Na1 0.00198 -0.00082 0.00210
Cu1 0.00075 0.00004 -0.00067
Cu2 0.00035 -0.00264 0.00013
Cu3 -0.00560 -0.00128 0.00124
Cu4 -0.00071 0.00013 -0.00038
Cu5 0.00092 0.00037 0.00023
Cu6 0.00090 -0.00179 0.00056
Zn1 0.00169 -0.00049 0.00003
Zn2 0.00084 0.00037 0.00000
Zn3 -0.00014 -0.00091 0.00141
Zn4 0.00081 -0.00131 -0.00115
Zn5 -0.00065 -0.00189 0.00085
Zn6 -0.01965 0.07536 0.00574
Ag1 -0.00045 -0.00006 0.00031
Ag2 0.00367 0.00118 -0.00105
Ag3 0.00003 -0.00064 -0.00038
Ag4 0.00028 -0.00043 -0.00096
Ag5 -0.00124 0.00114 0.00117
I1 -0.00080 0.00004 0.00003
I2 0.00037 0.00027 -0.00065
I3 -0.00046 0.00015 0.00030
I4 0.00017 0.00090 -0.00028
I5 0.00549 -0.01888 -0.02666
I6 -0.00121 0.00021 0.00023
I7 -0.00033 0.00081 -0.00007
I8 0.00041 -0.04853 0.00619
I9 0.00094 0.00217 0.00023
I10 -0.00069 -0.00023 -0.00096
I11 0.00007 -0.00022 -0.00059
I12 -0.00014 0.00011 0.00015
I13 -0.00025 0.00019 -0.00033
I14 -0.00068 -0.00158 0.00050
I15 -0.00025 0.00008 0.00016
I16 -0.00009 -0.00009 0.00062
I17 -0.00012 0.00012 -0.00039
I18 -0.00074 0.00097 0.00051
I19 0.00042 0.00057 0.00031
I20 -0.00009 -0.00011 -0.00035
I21 -0.00044 -0.00041 -0.00017
I22 0.00196 0.00082 0.00005
I23 0.01313 -0.00379 0.01186
I24 -0.00046 0.00010 0.00015

Zn6 moved by -0.00399 -0.00541 0.01341; energy -279869.494674
Na1 0.00130 -0.00029 0.00065
Cu1 -0.00177 0.00060 -0.00354
Cu2 -0.00013 0.00381 -0.00157
Cu3 -0.00246 -0.00096 0.00031
Cu4 -0.00017 -0.00018 0.00025
Cu5 -0.00038 0.00145 0.00220
Cu6 0.00063 -0.00307 0.00066
Zn1 0.00040 -0.00106 0.00106
Zn2 0.00163 0.00134 0.00173
Zn3 -0.00049 -0.00185 0.00250
Zn4 -0.00042 -0.00120 -0.00083
Zn5 -0.00114 -0.00002 0.00025
Zn6 0.01637 0.02396 -0.06231
Ag1 0.00017 0.00000 0.00041
Ag2 -0.00266 -0.00076 0.00023
Ag3 0.00037 -0.00080 0.00015
Ag4 0.00002 -0.00058 0.00011
Ag5 -0.00065 0.00142 0.00222
I1 -0.00030 -0.00046 0.00033
I2 0.00044 0.00048 -0.00100
I3 0.00025 0.00015 0.00041
I4 0.00019 -0.00101 -0.00004
I5 -0.00647 0.01567 0.02781
I6 -0.00004 0.00039 -0.00081
I7 -0.00026 -0.00174 -0.00146
I8 -0.00107 -0.02598 0.00460
I9 0.00004 0.00082 0.00049
I10 -0.00072 -0.00030 -0.00069
I11 -0.00002 0.00090 -0.00100
I12 0.00246 0.00020 0.00100
I13 -0.00046 -0.00019 -0.00118
I14 -0.02455 -0.00921 0.01001
I15 -0.00001 0.00033 0.00009
I16 -0.00038 -0.00004 -0.00017
I17 0.00005 0.00042 -0.00076
I18 0.00025 0.00086 0.00125
I19 0.00082 -0.00022 0.00013
I20 -0.00005 0.00044 -0.00118
I21 -0.00005 -0.00067 -0.00049
I22 0.00127 0.00032 0.00015
I23 0.01849 -0.00361 0.01821
I24 -0.00052 0.00065 -0.00018

Zn6 moved by 0.00399 0.00541 -0.01341; energy -279869.494671
Na1 -0.00223 0.00058 -0.00271
Cu1 0.00228 -0.00087 0.00302
Cu2 0.00016 -0.00321 0.00137
Cu3 0.00260 0.00138 -0.00177
Cu4 -0.00072 0.00055 0.00008
Cu5 0.00089 -0.00193 -0.00194
Cu6 0.00002 0.00239 -0.00042
Zn1 0.00153 0.00088 0.00061
Zn2 -0.00043 -0.00082 -0.00197
Zn3 0.00013 -0.00003 -0.00176
Zn4 0.00038 0.00123 0.00014
Zn5 0.00049 -0.00086 -0.00032
Zn6 -0.01606 -0.02437 0.06259
Ag1 0.00089 0.00006 -0.00033
Ag2 0.00376 0.00028 -0.00072
Ag3 -0.00070 0.00002 -0.00084
Ag4 0.00018 0.00073 -0.00076
Ag5 0.00033 -0.00199 -0.00235
I1 -0.00015 0.00064 -0.00019
I2 0.00010 0.00025 0.00117
I3 -0.00101 -0.00038 -0.00014
I4 -0.00006 0.00078 0.00020
I5 0.00623 -0.01611 -0.02836
I6 -0.00091 -0.00008 0.00008
I7 0.00005 0.00201 0.00199
I8 0.00160 0.02713 -0.00372
I9 -0.00075 -0.00038 0.00034
I10 -0.00033 0.00039 0.00059
I11 -0.00035 -0.00012 0.00140
I12 -0.00192 -0.00094 -0.00067
I13 -0.00006 0.00097 0.00084
I14 0.02407 0.00940 -0.00957
I15 -0.00003 -0.00004 0.00002
I16 -0.00010 -0.00023 0.00029
I17 -0.00077 -0.00035 0.00072
I18 -0.00006 -0.00025 -0.00046
I19 -0.00023 0.00086 0.00007
I20 -0.00052 -0.00051 0.00084
I21 -0.00006 -0.00049 -0.00013
I22 0.00014 -0.00035 0.00036
I23 -0.01792 0.00440 -0.01773
I24 -0.00044 -0.00065 0.00016

Ag1 moved by 0.01500 0.00000 0.00000; energy -279869.494907
Na1 0.00006 0.00009 -0.00095
Cu1 0.00016 -0.00042 -0.00009
Cu2 0.00147 0.00079 -0.00042
Cu3 -0.00032 0.00261 -0.00129
Cu4 -0.00045 0.00028 -0.00003
Cu5 0.00040 -0.00046 0.00032
Cu6 0.00038 -0.00053 -0.00015
Zn1 0.00070 -0.00077 0.00090
Zn2 0.00245 0.00064 -0.00061
Zn3 -0.00026 -0.00079 0.00089
Zn4 0.00146 -0.00288 -0.00456
Zn5 -0.00109 -0.00382 0.00066
Zn6 -0.00004 0.00069 -0.00005
Ag1 -0.03783 0.00036 -0.00071
Ag2 0.00087 -0.00014 -0.00029
Ag3 0.00001 -0.00056 -0.00044
Ag4 0.00035 0.00010 0.00002
Ag5 -0.00087 -0.00012 -0.00078
I1 -0.00025 0.00065 0.00000
I2 0.00036 0.00038 0.00009
I3 -0.00177 0.00145 0.00018
I4 0.01095 -0.00117 0.01611
I5 -0.00052 -0.00008 0.00013
I6 -0.00064 0.00022 -0.00065
I7 -0.00090 0.00021 0.00010
I8 0.00007 -0.00103 0.00066
I9 0.02545 0.00974 -0.00311
I10 0.00154 -0.00747 -0.00829
I11 -0.00037 -0.00011 -0.00004
I12 0.00008 0.00037 0.00038
I13 -0.00054 0.00049 0.00001
I14 0.00008 0.00003 0.00011
I15 0.00007 0.00030 0.00089
I16 -0.00048 -0.00038 0.00026
I17 -0.00034 -0.00011 -0.00024
I18 -0.00106 0.00051 0.00121
I19 0.00003 0.00094 -0.00044
I20 -0.00036 0.00007 -0.00034
I21 0.00007 -0.00067 -0.00026
I22 0.00138 0.00005 0.00038
I23 0.00012 0.00037 0.00041
I24 -0.00041 0.00014 0.00004

Ag1 moved by -0.01500 0.00000 0.00000; energy -279869.494883
Na1 -0.00099 0.00018 -0.00110
Cu1 0.00035 0.00015 -0.00040
Cu2 -0.00144 -0.00017 0.00022
Cu3 0.00046 -0.00220 -0.00017
Cu4 -0.00044 0.00009 0.00035
Cu5 0.00011 -0.00002 -0.00006
Cu6 0.00026 -0.00015 0.00038
Zn1 0.00123 0.00058 0.00076
Zn2 -0.00124 -0.00013 0.00037
Zn3 -0.00010 -0.00110 -0.00015
Zn4 -0.00152 0.00291 0.00387
Zn5 0.00045 0.00293 -0.00073
Zn6 0.00030 -0.00125 0.00008
Ag1 0.04050 0.00093 -0.00039
Ag2 0.00023 -0.00034 -0.00019
Ag3 -0.00033 -0.00022 -0.00024
Ag4 -0.00014 0.00005 -0.00068
Ag5 0.00054 -0.00045 0.00065
I1 -0.00019 -0.00047 0.00013
I2 0.00018 0.00035 0.00007
I3 0.00102 -0.00189 0.00014
I4 -0.01041 0.00080 -0.01519
I5 0.00006 0.00051 0.00009
I6 -0.00032 0.00009 -0.00009
I7 0.00069 0.00006 0.00042
I8 0.00048 0.00125 0.00012
I9 -0.02816 -0.01009 0.00448
I10 -0.00263 0.00748 0.00802
I11 0.00000 0.00089 0.00044
I12 0.00046 -0.00111 -0.00005
I13 0.00003 0.00029 -0.00036
I14 0.00043 0.00036 0.00029
I15 -0.00011 0.00000 -0.00078
I16 0.00000 0.00011 -0.00013
I17 -0.00039 0.00018 0.00020
I18 0.00125 0.00011 -0.00041
I19 0.00056 -0.00029 0.00065
I20 -0.00021 -0.00014 0.00000
I21 -0.00017 -0.00049 -0.00036
I22 0.00003 -0.00008 0.00013
I23 -0.00028 0.00044 -0.00031
I24 -0.00055 -0.00014 -0.00007

Ag1 moved by -0.00429 0.01437 0.00000; energy -279869.494879
Na1 -0.00054 0.00062 -0.00106
Cu1 -0.00043 0.00122 0.00162
Cu2 -0.00061 -0.00013 0.00009
Cu3 0.00028 0.00012 -0.00073
Cu4 -0.00035 0.00015 0.00010
Cu5 -0.00004 -0.00014 0.00038
Cu6 0.00017 -0.00031 -0.00018
Zn1 -0.00231 0.00034 -0.00340
Zn2 -0.00242 -0.00159 0.00079
Zn3 0.00054 -0.00071 0.00018
Zn4 -0.00058 -0.00063 -0.00030
Zn5 -0.00064 0.00135 -0.00019
Zn6 0.00062 -0.00034 0.00022
Ag1 0.01110 -0.03984 0.00153
Ag2 0.00041 0.00007 -0.00031
Ag3 -0.00015 -0.00008 -0.00057
Ag4 -0.00008 0.00018 -0.00065
Ag5 0.00094 -0.00070 0.00125
I1 0.00006 -0.00109 -0.00051
I2 -0.00026 0.00020 0.00029
I3 0.00371 0.02862 -0.00656
I4 -0.00618 -0.00052 -0.00895
I5 -0.00028 0.00018 0.00002
I6 0.00042 0.00001 0.00007
I7 0.00047 0.00029 0.00027
I8 0.00030 0.00028 0.00037
I9 0.00109 -0.00057 0.00061
I10 -0.00615 0.01285 0.01471
I11 -0.00031 0.00018 0.00021
I12 0.00065 -0.00032 -0.00020
I13 0.00047 0.00019 -0.00071
I14 0.00027 -0.00015 -0.00015
I15 -0.00006 0.00029 0.00012
I16 0.00001 0.00034 -0.00013
I17 -0.00047 0.00013 0.00020
I18 0.00040 0.00050 0.00047
I19 0.00041 0.00018 0.00024
I20 -0.00058 -0.00025 -0.00041
I21 -0.00011 -0.00013 0.00026
I22 0.00058 -0.00021 0.00041
I23 -0.00030 0.00024 -0.00037
I24 -0.00003 -0.00081 0.00096

Ag1 moved by 0.00429 -0.01437 0.00000; energy -279869.494891
Na1 -0.00039 -0.00035 -0.00100
Cu1 0.00096 -0.00149 -0.00212
Cu2 0.00064 0.00075 -0.00030
Cu3 -0.00013 0.00029 -0.00073
Cu4 -0.00054 0.00022 0.00023
Cu5 0.00056 -0.00034 -0.00012
Cu6 0.00047 -0.00036 0.00043
Zn1 0.00425 -0.00052 0.00508
Zn2 0.00362 0.00211 -0.00102
Zn3 -0.00090 -0.00117 0.00056
Zn4 0.00054 0.00068 -0.00038
Zn5 0.00000 -0.00224 0.00014
Zn6 -0.00036 -0.00023 -0.00019
Ag1 -0.01079 0.03812 -0.00011
Ag2 0.00069 -0.00055 -0.00018
Ag3 -0.00018 -0.00070 -0.00010
Ag4 0.00029 -0.00003 0.00000
Ag5 -0.00127 0.00014 -0.00138
I1 -0.00051 0.00129 0.00064
I2 0.00079 0.00053 -0.00013
I3 -0.00431 -0.02675 0.00618
I4 0.00634 0.00037 0.00926
I5 -0.00019 0.00025 0.00020
I6 -0.00138 0.00030 -0.00080
I7 -0.00067 -0.00003 0.00027
I8 0.00024 -0.00005 0.00041
I9 -0.00159 0.00105 0.00018
I10 0.00542 -0.01323 -0.01566
I11 -0.00005 0.00059 0.00019
I12 -0.00010 -0.00043 0.00054
I13 -0.00098 0.00060 0.00036
I14 0.00023 0.00054 0.00056
I15 0.00002 0.00000 -0.00001
I16 -0.00048 -0.00061 0.00026
I17 -0.00025 -0.00007 -0.00024
I18 -0.00021 0.00011 0.00031
I19 0.00018 0.00046 -0.00004
I20 0.00001 0.00018 0.00006
I21 0.00001 -0.00103 -0.00088
I22 0.00083 0.00018 0.00010
I23 0.00013 0.00058 0.00046
I24 -0.00093 0.00082 -0.00100

Ag1 moved by -0.00399 -0.00541 0.01341; energy -279869.494934
Na1 -0.00076 -0.00016 -0.00131
Cu1 0.00084 -0.00083 -0.00165
Cu2 0.00131 0.00108 -0.00080
Cu3 0.00017 -0.00114 -0.00048
Cu4 -0.00060 0.00001 0.00060
Cu5 0.00001 -0.00058 0.00026
Cu6 0.00050 -0.00005 0.00063
Zn1 0.00295 -0.00014 0.00304
Zn2 -0.00261 -0.00077 0.00038
Zn3 -0.00072 -0.00076 0.00044
Zn4 -0.00071 0.00203 0.00178
Zn5 -0.00028 -0.00377 0.00017
Zn6 0.00031 -0.00079 0.00035
Ag1 0.01090 0.01545 -0.02837
Ag2 0.00059 -0.00036 -0.00033
Ag3 -0.00046 -0.00015 0.00008
Ag4 -0.00015 -0.00004 0.00001
Ag5 0.00082 -0.00041 0.00100
I1 -0.00058 0.00118 0.00084
I2 0.00056 0.00039 -0.00009
I3 -0.00185 -0.01809 0.00361
I4 0.01117 -0.00072 0.01266
I5 -0.00043 0.00009 0.00003
I6 -0.00110 0.00016 -0.00045
I7 0.00048 0.00007 0.00120
I8 0.00030 0.00063 0.00022
I9 -0.01637 -0.00472 0.00141
I10 -0.00418 0.01058 0.00834
I11 -0.00004 0.00054 0.00033
I12 0.00014 -0.00095 0.00035
I13 0.00029 0.00038 -0.00057
I14 0.00040 0.00045 0.00031
I15 -0.00010 -0.00008 -0.00074
I16 0.00029 0.00025 -0.00031
I17 -0.00018 -0.00006 -0.00023
I18 -0.00026 -0.00010 -0.00004
I19 0.00012 0.00091 -0.00047
I20 -0.00037 -0.00008 -0.00023
I21 -0.00013 -0.00052 -0.00099
I22 0.00078 0.00051 -0.00013
I23 -0.00035 0.00043 -0.00037
I24 -0.00069 0.00010 -0.00050

Ag1 moved by 0.00399 0.00541 -0.01341; energy -279869.494938
Na1 -0.00017 0.00044 -0.00075
Cu1 -0.00032 0.00056 0.00115
Cu2 -0.00127 -0.00045 0.00059
Cu3 -0.00002 0.00155 -0.00099
Cu4 -0.00029 0.00036 -0.00027
Cu5 0.00050 0.00010 0.00000
Cu6 0.00014 -0.00063 -0.00039
Zn1 -0.00102 -0.00004 -0.00137
Zn2 0.00382 0.00129 -0.00063
Zn3 0.00036 -0.00113 0.00030
Zn4 0.00065 -0.00199 -0.00247
Zn5 -0.00036 0.00289 -0.00023
Zn6 -0.00005 0.00022 -0.00032
Ag1 -0.00984 -0.01555 0.02838
Ag2 0.00051 -0.00012 -0.00016
Ag3 0.00013 -0.00063 -0.00076
Ag4 0.00036 0.00019 -0.00067
Ag5 -0.00115 -0.00015 -0.00114
I1 0.00013 -0.00100 -0.00071
I2 -0.00003 0.00034 0.00025
I3 0.00103 0.01867 -0.00337
I4 -0.01051 0.00042 -0.01211
I5 -0.00003 0.00034 0.00018
I6 0.00014 0.00015 -0.00029
I7 -0.00068 0.00019 -0.00067
I8 0.00024 -0.00041 0.00056
I9 0.01501 0.00500 -0.00061
I10 0.00330 -0.01092 -0.00870
I11 -0.00032 0.00023 0.00006
I12 0.00041 0.00020 -0.00002
I13 -0.00080 0.00040 0.00022
I14 0.00011 -0.00007 0.00010
I15 0.00006 0.00038 0.00085
I16 -0.00077 -0.00052 0.00044
I17 -0.00055 0.00013 0.00019
I18 0.00044 0.00071 0.00083
I19 0.00047 -0.00027 0.00067
I20 -0.00021 0.00001 -0.00011
I21 0.00003 -0.00064 0.00036
I22 0.00063 -0.00054 0.00065
I23 0.00018 0.00038 0.00047
I24 -0.00028 -0.00009 0.00047

Ag2 moved by 0.01500 0.00000 0.00000; energy -279869.494908
Na1 -0.00021 0.00015 -0.00102
Cu1 0.00175 0.00029 -0.00054
Cu2 -0.00035 0.00275 -0.00058
Cu3 -0.00006 -0.00005 -0.00058
Cu4 -0.00032 -0.00003 0.00035
Cu5 0.00031 -0.00046 -0.00015
Cu6 0.00031 -0.00024 -0.00008
Zn1 0.00280 0.00018 0.00040
Zn2 0.00058 0.00041 0.00040
Zn3 -0.00047 -0.00160 0.00041
Zn4 -0.00070 -0.00343 0.00024
Zn5 -0.00053 0.00051 -0.00004
Zn6 0.00152 -0.00313 -0.00431
Ag1 0.00085 -0.00002 0.00015
Ag2 -0.03769 0.00073 -0.00025
Ag3 0.00011 -0.00036 0.00001
Ag4 -0.00059 0.00025 -0.00103
Ag5 -0.00001 -0.00045 -0.00017
I1 -0.00043 -0.00026 0.00004
I2 0.00012 0.00051 -0.00024
I3 -0.00108 0.00004 -0.00003
I4 -0.00014 -0.00115 0.00024
I5 0.02565 0.00949 -0.00361
I6 0.00182 -0.00747 -0.00889
I7 -0.00025 -0.00037 -0.00011
I8 0.00014 0.00088 0.00064
I9 -0.00044 0.00071 0.00040
I10 -0.00045 0.00008 -0.00003
I11 -0.00154 0.00171 0.00038
I12 0.01071 -0.00142 0.01590
I13 -0.00023 0.00025 -0.00038
I14 -0.00096 0.00041 0.00105
I15 -0.00030 0.00079 -0.00050
I16 -0.00032 -0.00003 -0.00009
I17 -0.00024 -0.00007 0.00002
I18 0.00079 0.00038 0.00051
I19 0.00047 0.00031 0.00042
I20 -0.00019 0.00008 -0.00010
I21 -0.00033 -0.00048 -0.00014
I22 0.00057 -0.00017 0.00017
I23 0.00002 0.00054 0.00090
I24 -0.00072 -0.00027 0.00019

Ag2 moved by -0.01500 0.00000 0.00000; energy -279869.494884
Na1 -0.00072 0.00012 -0.00104
Cu1 -0.00122 -0.00057 0.00004
Cu2 0.00038 -0.00212 0.00037
Cu3 0.00020 0.00046 -0.00088
Cu4 -0.00057 0.00039 -0.00002
Cu5 0.00020 -0.00003 0.00040
Cu6 0.00033 -0.00044 0.00031
Zn1 -0.00086 -0.00038 0.00127
Zn2 0.00062 0.00011 -0.00064
Zn3 0.00010 -0.00029 0.00031
Zn4 0.00066 0.00347 -0.00094
Zn5 -0.00012 -0.00139 -0.00003
Zn6 -0.00128 0.00255 0.00433
Ag1 0.00021 0.00008 -0.00008
Ag2 0.04041 0.00001 -0.00142
Ag3 -0.00043 -0.00041 -0.00070
Ag4 0.00080 -0.00010 0.00038
Ag5 -0.00032 -0.00012 0.00004
I1 -0.00001 0.00045 0.00009
I2 0.00042 0.00023 0.00040
I3 0.00030 -0.00026 0.00030
I4 0.00026 0.00091 -0.00009
I5 -0.02812 -0.00982 0.00440
I6 -0.00283 0.00769 0.00799
I7 0.00004 0.00063 0.00064
I8 0.00040 -0.00065 0.00013
I9 -0.00027 -0.00028 0.00043
I10 -0.00060 0.00001 -0.00008
I11 0.00120 -0.00115 0.00007
I12 -0.00977 0.00053 -0.01483
I13 -0.00028 0.00053 0.00003
I14 0.00147 -0.00003 -0.00063
I15 0.00026 -0.00049 0.00061
I16 -0.00016 -0.00024 0.00022
I17 -0.00048 0.00014 -0.00006
I18 -0.00060 0.00023 0.00028
I19 0.00012 0.00034 -0.00022
I20 -0.00038 -0.00015 -0.00024
I21 0.00023 -0.00068 -0.00048
I22 0.00085 0.00014 0.00034
I23 -0.00019 0.00028 -0.00080
I24 -0.00024 0.00027 -0.00022

Ag2 moved by -0.00429 0.01437 0.00000; energy -279869.494877
Na1 -0.00068 0.00034 -0.00103
Cu1 -0.00037 -0.00057 -0.00003
Cu2 0.00025 0.00019 -0.00014
Cu3 -0.00055 0.00156 0.00114
Cu4 -0.00075 0.00027 0.00040
Cu5 0.00008 -0.00022 -0.00019
Cu6 0.00041 -0.00038 0.00005
Zn1 -0.00217 -0.00189 0.00162
Zn2 0.00132 0.00044 -0.00024
Zn3 -0.00338 -0.00059 -0.00389
Zn4 -0.00043 0.00179 -0.00052
Zn5 0.00014 -0.00046 0.00017
Zn6 -0.00042 -0.00093 0.00007
Ag1 0.00054 0.00038 0.00004
Ag2 0.01170 -0.03975 0.00195
Ag3 -0.00037 -0.00026 -0.00067
Ag4 0.00122 -0.00035 0.00099
Ag5 -0.00012 0.00003 -0.00029
I1 -0.00031 0.00012 -0.00008
I2 0.00119 0.00028 0.00055
I3 0.00017 -0.00008 0.00020
I4 0.00010 0.00004 0.00007
I5 0.00076 -0.00066 0.00046
I6 -0.00604 0.01274 0.01430
I7 -0.00030 -0.00001 0.00025
I8 0.00066 0.00023 -0.00006
I9 -0.00012 -0.00083 -0.00013
I10 -0.00097 -0.00009 0.00009
I11 0.00383 0.02881 -0.00683
I12 -0.00609 -0.00055 -0.00917
I13 -0.00034 0.00048 0.00001
I14 0.00054 0.00039 0.00028
I15 0.00010 0.00002 0.00019
I16 -0.00051 -0.00032 -0.00018
I17 -0.00043 0.00051 0.00056
I18 -0.00006 0.00012 0.00057
I19 0.00010 0.00017 -0.00030
I20 0.00019 -0.00090 0.00083
I21 0.00069 -0.00077 -0.00085
I22 0.00075 -0.00035 -0.00007
I23 -0.00014 0.00055 0.00010
I24 -0.00021 0.00049 -0.00021

Ag2 moved by 0.00429 -0.01437 0.00000; energy -279869.494896
Na1 -0.00024 -0.00007 -0.00103
Cu1 0.00089 0.00030 -0.00047
Cu2 -0.00022 0.00043 -0.00006
Cu3 0.00069 -0.00115 -0.00261
Cu4 -0.00014 0.00010 -0.00007
Cu5 0.00044 -0.00026 0.00045
Cu6 0.00022 -0.00030 0.00019
Zn1 0.00411 0.00170 0.00006
Zn2 -0.00013 0.00008 0.00000
Zn3 0.00302 -0.00129 0.00464
Zn4 0.00039 -0.00175 -0.00016
Zn5 -0.00078 -0.00042 -0.00024
Zn6 0.00068 0.00037 -0.00002
Ag1 0.00053 -0.00032 0.00004
Ag2 -0.01135 0.03754 -0.00105
Ag3 0.00005 -0.00052 -0.00001
Ag4 -0.00101 0.00050 -0.00165
Ag5 -0.00021 -0.00059 0.00016
I1 -0.00014 0.00006 0.00022
I2 -0.00066 0.00045 -0.00039
I3 -0.00094 -0.00014 0.00008
I4 0.00002 -0.00027 0.00008
I5 -0.00100 0.00113 -0.00029
I6 0.00540 -0.01290 -0.01587
I7 0.00009 0.00027 0.00028
I8 -0.00013 0.00000 0.00084
I9 -0.00060 0.00128 0.00096
I10 -0.00008 0.00019 -0.00020
I11 -0.00402 -0.02598 0.00654
I12 0.00668 -0.00012 0.00966
I13 -0.00017 0.00030 -0.00036
I14 -0.00003 -0.00001 0.00013
I15 -0.00014 0.00028 -0.00008
I16 0.00004 0.00004 0.00032
I17 -0.00029 -0.00045 -0.00060
I18 0.00025 0.00049 0.00023
I19 0.00049 0.00048 0.00050
I20 -0.00077 0.00084 -0.00118
I21 -0.00081 -0.00039 0.00024
I22 0.00067 0.00032 0.00058
I23 -0.00003 0.00026 -0.00001
I24 -0.00075 -0.00049 0.00018

Ag2 moved by -0.00399 -0.00541 0.01341; energy -279869.494922
Na1 -0.00039 0.00008 -0.00116
Cu1 0.00154 0.00065 -0.00097
Cu2 0.00010 -0.00107 0.00010
Cu3 0.00063 -0.00052 -0.00216
Cu4 -0.00069 -0.00016 0.00030
Cu5 0.00045 0.00006 0.00064
Cu6 0.00016 -0.00051 0.00057
Zn1 -0.00222 -0.00103 0.00125
Zn2 0.00008 0.00048 -0.00005
Zn3 0.00177 -0.00098 0.00266
Zn4 0.00011 -0.00332 -0.00019
Zn5 -0.00012 -0.00091 0.00031
Zn6 -0.00054 0.00168 0.00225
Ag1 0.00036 -0.00016 -0.00014
Ag2 0.01133 0.01563 -0.02975
Ag3 -0.00041 -0.00052 0.00002
Ag4 0.00108 -0.00005 0.00072
Ag5 -0.00048 -0.00003 0.00033
I1 -0.00039 -0.00013 0.00003
I2 -0.00038 0.00031 -0.00001
I3 0.00012 -0.00017 0.00098
I4 0.00009 0.00032 -0.00002
I5 -0.01676 -0.00465 0.00133
I6 -0.00429 0.01082 0.00821
I7 -0.00001 0.00030 0.00046
I8 0.00009 -0.00052 0.00060
I9 -0.00068 0.00125 0.00109
I10 -0.00031 0.00004 -0.00017
I11 -0.00158 -0.01808 0.00406
I12 0.01148 -0.00112 0.01308
I13 -0.00009 0.00030 -0.00036
I14 -0.00003 -0.00022 -0.00023
I15 -0.00020 0.00074 -0.00052
I16 -0.00031 -0.00018 -0.00001
I17 -0.00042 0.00009 -0.00073
I18 0.00021 0.00083 0.00000
I19 0.00004 0.00034 -0.00031
I20 -0.00052 0.00013 -0.00068
I21 0.00050 -0.00058 -0.00070
I22 0.00083 0.00025 0.00035
I23 -0.00015 0.00019 -0.00077
I24 0.00002 0.00041 -0.00041

Ag2 moved by 0.00399 0.00541 -0.01341; energy -279869.494930
Na1 -0.00053 0.00020 -0.00089
Cu1 -0.00102 -0.00092 0.00046
Cu2 -0.00007 0.00169 -0.00031
Cu3 -0.00048 0.00093 0.00069
Cu4 -0.00020 0.00053 0.00002
Cu5 0.00007 -0.00054 -0.00038
Cu6 0.00048 -0.00016 -0.00033
Zn1 0.00416 0.00084 0.00041
Zn2 0.00112 0.00004 -0.00019
Zn3 -0.00212 -0.00089 -0.00192
Zn4 -0.00015 0.00336 -0.00049
Zn5 -0.00053 0.00003 -0.00038
Zn6 0.00079 -0.00225 -0.00221
Ag1 0.00070 0.00021 0.00021
Ag2 -0.01021 -0.01630 0.02919
Ag3 0.00008 -0.00026 -0.00071
Ag4 -0.00087 0.00020 -0.00138
Ag5 0.00015 -0.00053 -0.00046
I1 -0.00006 0.00032 0.00010
I2 0.00091 0.00043 0.00017
I3 -0.00088 -0.00005 -0.00071
I4 0.00003 -0.00056 0.00018
I5 0.01562 0.00494 -0.00114
I6 0.00351 -0.01095 -0.00920
I7 -0.00020 -0.00004 0.00007
I8 0.00045 0.00075 0.00018
I9 -0.00003 -0.00083 -0.00026
I10 -0.00073 0.00005 0.00006
I11 0.00116 0.01970 -0.00371
I12 -0.01038 0.00030 -0.01233
I13 -0.00043 0.00048 0.00002
I14 0.00053 0.00061 0.00064
I15 0.00015 -0.00045 0.00063
I16 -0.00017 -0.00009 0.00014
I17 -0.00030 -0.00003 0.00068
I18 -0.00002 -0.00023 0.00079
I19 0.00054 0.00030 0.00051
I20 -0.00006 -0.00020 0.00034
I21 -0.00060 -0.00057 0.00008
I22 0.00058 -0.00027 0.00016
I23 -0.00001 0.00062 0.00087
I24 -0.00098 -0.00041 0.00038

Ag3 moved by 0.01500 0.00000 0.00000; energy -279869.494880
Na1 -0.00117 0.00091 -0.00019
Cu1 0.00023 -0.00013 -0.00037
Cu2 0.00019 0.00004 0.00010
Cu3 0.00008 0.00009 -0.00094
Cu4 -0.00065 -0.00053 0.00047
Cu5 0.00007 -0.00013 0.00010
Cu6 0.00190 -0.00059 0.00194
Zn1 0.00005 0.00489 -0.00040
Zn2 0.00050 -0.00022 0.00027
Zn3 0.00378 0.00014 -0.00062
Zn4 -0.00159 0.00067 -0.00109
Zn5 0.00001 -0.00058 -0.00016
Zn6 0.00060 -0.00035 0.00073
Ag1 0.00070 0.00010 -0.00022
Ag2 0.00082 -0.00038 -0.00049
Ag3 -0.04072 0.00481 -0.00015
Ag4 0.00046 0.00011 -0.00022
Ag5 0.00019 -0.00015 -0.00027
I1 -0.00031 0.00019 0.00009
I2 0.01226 -0.00621 0.01764
I3 -0.00017 -0.00058 0.00073
I4 0.00009 -0.00009 0.00015
I5 -0.00031 0.00044 -0.00014
I6 -0.00116 -0.00065 -0.00004
I7 -0.00012 -0.00007 0.00013
I8 -0.00002 0.00022 -0.00001
I9 -0.00023 0.00032 0.00089
I10 -0.00052 0.00028 0.00007
I11 -0.00095 0.00047 0.00013
I12 0.00044 -0.00050 0.00040
I13 -0.00213 -0.00066 -0.00025
I14 0.00018 0.00021 0.00024
I15 0.00331 -0.00688 -0.00918
I16 -0.00027 0.00012 -0.00011
I17 -0.00183 0.00021 0.00033
I18 0.00002 0.00033 -0.00007
I19 0.00040 0.00055 0.00006
I20 -0.00079 -0.00056 0.00009
I21 0.00018 -0.00139 -0.00059
I22 0.00058 0.00024 0.00048
I23 -0.00069 0.00044 -0.00042
I24 0.02658 0.00487 -0.00909

Ag3 moved by -0.01500 0.00000 0.00000; energy -279869.494878
Na1 0.00024 -0.00063 -0.00187
Cu1 0.00029 -0.00014 -0.00013
Cu2 -0.00016 0.00058 -0.00031
Cu3 0.00006 0.00031 -0.00053
Cu4 -0.00024 0.00089 -0.00013
Cu5 0.00045 -0.00035 0.00016
Cu6 -0.00127 -0.00009 -0.00170
Zn1 0.00187 -0.00506 0.00207
Zn2 0.00069 0.00074 -0.00049
Zn3 -0.00412 -0.00204 0.00138
Zn4 0.00154 -0.00062 0.00039
Zn5 -0.00066 -0.00030 0.00010
Zn6 -0.00034 -0.00022 -0.00069
Ag1 0.00036 -0.00004 0.00029
Ag2 0.00028 -0.00010 0.00001
Ag3 0.04188 -0.00440 -0.00200
Ag4 -0.00025 0.00004 -0.00044
Ag5 -0.00051 -0.00041 0.00014
I1 -0.00014 -0.00001 0.00005
I2 -0.01118 0.00671 -0.01665
I3 -0.00060 0.00035 -0.00046
I4 0.00003 -0.00014 0.00001
I5 -0.00016 -0.00001 0.00036
I6 0.00020 0.00096 -0.00069
I7 -0.00009 0.00033 0.00040
I8 0.00056 0.00000 0.00079
I9 -0.00048 0.00011 -0.00006
I10 -0.00052 -0.00019 -0.00018
I11 0.00059 0.00031 0.00028
I12 0.00010 -0.00025 -0.00007
I13 0.00166 0.00122 -0.00007
I14 0.00033 0.00018 0.00016
I15 -0.00342 0.00712 0.00916
I16 -0.00021 -0.00039 0.00025
I17 0.00110 -0.00014 -0.00037
I18 0.00016 0.00028 0.00086
I19 0.00019 0.00009 0.00015
I20 0.00022 0.00049 -0.00043
I21 -0.00028 0.00022 -0.00003
I22 0.00083 -0.00026 0.00003
I23 0.00052 0.00038 0.00051
I24 -0.02953 -0.00553 0.00977

Ag3 moved by -0.00429 0.01437 0.00000; energy -279869.494849
Na1 -0.00002 -0.00042 -0.00120
Cu1 0.00021 -0.00017 -0.00039
Cu2 -0.00015 0.00039 0.00025
Cu3 -0.00008 0.00023 -0.00098
Cu4 -0.00056 0.00174 -0.00029
Cu5 0.00260 0.00014 -0.00045
Cu6 0.00013 -0.00049 0.00018
Zn1 0.00166 -0.00015 0.00064
Zn2 -0.00111 0.00324 0.00392
Zn3 -0.00186 -0.00214 0.00131
Zn4 0.00238 -0.00090 0.00188
Zn5 -0.00065 -0.00002 -0.00059
Zn6 0.00021 0.00006 -0.00044
Ag1 0.00032 0.00027 0.00043
Ag2 0.00050 -0.00007 -0.00025
Ag3 0.01574 -0.04249 0.00237
Ag4 0.00012 0.00042 -0.00018
Ag5 -0.00020 0.00004 -0.00027
I1 -0.00019 0.00017 0.00018
I2 -0.00818 0.00284 -0.01166
I3 -0.00038 -0.00022 0.00025
I4 0.00022 -0.00031 -0.00002
I5 -0.00030 0.00017 0.00027
I6 -0.00050 0.00028 -0.00038
I7 -0.00015 -0.00018 -0.00061
I8 0.00034 0.00000 0.00066
I9 -0.00043 -0.00014 -0.00027
I10 0.00016 -0.00037 -0.00064
I11 0.00028 0.00054 0.00043
I12 0.00015 0.00005 -0.00009
I13 -0.00024 0.03078 -0.01168
I14 -0.00005 -0.00002 0.00041
I15 -0.00858 0.01096 0.01624
I16 0.00007 -0.00168 0.00000
I17 0.00001 0.00000 -0.00022
I18 -0.00032 0.00031 0.00006
I19 0.00003 -0.00043 0.00053
I20 -0.00072 0.00030 -0.00037
I21 -0.00022 -0.00098 -0.00012
I22 0.00104 -0.00039 0.00045
I23 0.00003 0.00034 0.00029
I24 -0.00131 -0.00169 0.00037

Ag3 moved by 0.00429 -0.01437 0.00000; energy -279869.494867
Na1 -0.00091 0.00070 -0.00085
Cu1 0.00031 -0.00010 -0.00011
Cu2 0.00018 0.00024 -0.00046
Cu3 0.00023 0.00018 -0.00048
Cu4 -0.00033 -0.00138 0.00062
Cu5 -0.00209 -0.00062 0.00070
Cu6 0.00051 -0.00019 0.00006
Zn1 0.00027 -0.00005 0.00104
Zn2 0.00231 -0.00271 -0.00418
Zn3 0.00151 0.00026 -0.00058
Zn4 -0.00242 0.00094 -0.00257
Zn5 0.00000 -0.00086 0.00053
Zn6 0.00004 -0.00063 0.00047
Ag1 0.00074 -0.00021 -0.00035
Ag2 0.00060 -0.00041 -0.00023
Ag3 -0.01676 0.03975 -0.00179
Ag4 0.00009 -0.00028 -0.00048
Ag5 -0.00013 -0.00061 0.00014
I1 -0.00026 0.00001 -0.00004
I2 0.00884 -0.00204 0.01209
I3 -0.00039 0.00000 0.00002
I4 -0.00010 0.00007 0.00018
I5 -0.00016 0.00026 -0.00005
I6 -0.00046 0.00004 -0.00036
I7 -0.00006 0.00045 0.00115
I8 0.00020 0.00023 0.00013
I9 -0.00028 0.00058 0.00109
I10 -0.00122 0.00047 0.00053
I11 -0.00065 0.00023 -0.00004
I12 0.00039 -0.00079 0.00042
I13 -0.00020 -0.02773 0.01069
I14 0.00056 0.00041 0.00000
I15 0.00881 -0.01105 -0.01696
I16 -0.00054 0.00142 0.00014
I17 -0.00073 0.00007 0.00018
I18 0.00050 0.00030 0.00074
I19 0.00056 0.00108 -0.00033
I20 0.00014 -0.00037 0.00003
I21 0.00010 -0.00018 -0.00049
I22 0.00038 0.00035 0.00006
I23 -0.00020 0.00047 -0.00019
I24 0.00057 0.00172 -0.00044

Ag3 moved by -0.00399 -0.00541 0.01341; energy -279869.494902
Na1 -0.00078 0.00088 -0.00016
Cu1 0.00017 -0.00024 0.00004
Cu2 -0.00012 -0.00001 -0.00009
Cu3 0.00030 0.00056 -0.00018
Cu4 -0.00015 0.00156 -0.00053
Cu5 -0.00108 -0.00051 0.00039
Cu6 -0.00041 0.00000 -0.00133
Zn1 0.00122 -0.00337 0.00155
Zn2 0.00184 -0.00076 -0.00308
Zn3 0.00235 0.00101 -0.00114
Zn4 0.00218 -0.00034 0.00194
Zn5 -0.00078 -0.00016 0.00061
Zn6 -0.00047 -0.00047 0.00027
Ag1 0.00045 -0.00033 0.00028
Ag2 0.00079 -0.00047 0.00023
Ag3 0.01003 0.01555 -0.03339
Ag4 -0.00018 -0.00035 -0.00051
Ag5 -0.00015 -0.00029 0.00002
I1 0.00004 -0.00011 -0.00050
I2 0.01154 -0.00485 0.01358
I3 -0.00048 0.00048 -0.00040
I4 0.00018 0.00002 -0.00010
I5 -0.00014 0.00035 -0.00013
I6 -0.00009 0.00062 -0.00062
I7 0.00006 0.00008 0.00069
I8 0.00031 0.00013 0.00013
I9 -0.00047 0.00004 -0.00027
I10 -0.00086 0.00013 0.00019
I11 -0.00098 0.00010 -0.00042
I12 -0.00002 -0.00001 -0.00039
I13 0.00032 -0.01743 0.00612
I14 0.00071 0.00031 -0.00002
I15 -0.00685 0.01027 0.01153
I16 -0.00038 0.00046 0.00023
I17 0.00004 0.00014 0.00036
I18 -0.00033 0.00029 0.00057
I19 0.00046 0.00062 -0.00012
I20 -0.00029 -0.00056 0.00009
I21 -0.00031 -0.00029 0.00009
I22 0.00092 -0.00068 -0.00031
I23 0.00016 0.00045 0.00018
I24 -0.01877 -0.00282 0.00459

Ag3 moved by 0.00399 0.00541 -0.01341; energy -279869.494906
Na1 -0.00015 -0.00060 -0.00190
Cu1 0.00036 -0.00003 -0.00054
Cu2 0.00015 0.00063 -0.00012
Cu3 -0.00015 -0.00015 -0.00128
Cu4 -0.00074 -0.00119 0.00086
Cu5 0.00160 0.00003 -0.00014
Cu6 0.00105 -0.00068 0.00156
Zn1 0.00070 0.00318 0.00013
Zn2 -0.00064 0.00128 0.00286
Zn3 -0.00271 -0.00289 0.00187
Zn4 -0.00222 0.00038 -0.00264
Zn5 0.00013 -0.00072 -0.00067
Zn6 0.00073 -0.00010 -0.00024
Ag1 0.00061 0.00039 -0.00021
Ag2 0.00031 -0.00001 -0.00071
Ag3 -0.01025 -0.01633 0.03271
Ag4 0.00039 0.00050 -0.00015
Ag5 -0.00018 -0.00027 -0.00015
I1 -0.00049 0.00029 0.00063
I2 -0.01045 0.00549 -0.01306
I3 -0.00030 -0.00071 0.00067
I4 -0.00006 -0.00026 0.00025
I5 -0.00033 0.00008 0.00035
I6 -0.00086 -0.00031 -0.00012
I7 -0.00027 0.00018 -0.00015
I8 0.00024 0.00010 0.00065
I9 -0.00025 0.00039 0.00110
I10 -0.00019 -0.00003 -0.00030
I11 0.00061 0.00068 0.00082
I12 0.00056 -0.00074 0.00072
I13 -0.00091 0.01896 -0.00649
I14 -0.00020 0.00007 0.00043
I15 0.00699 -0.01048 -0.01180
I16 -0.00010 -0.00073 -0.00010
I17 -0.00075 -0.00008 -0.00040
I18 0.00052 0.00031 0.00021
I19 0.00013 0.00003 0.00032
I20 -0.00028 0.00050 -0.00044
I21 0.00020 -0.00087 -0.00071
I22 0.00049 0.00066 0.00082
I23 -0.00033 0.00037 -0.00009
I24 0.01704 0.00267 -0.00458

Ag4 moved by 0.01500 0.00000 0.00000; energy -279869.494877
Na1 -0.00034 0.00024 -0.00125
Cu1 0.00032 -0.00025 -0.00048
Cu2 0.00000 0.00026 -0.00024
Cu3 0.00027 -0.00001 -0.00048
Cu4 0.00114 -0.00008 0.00204
Cu5 0.00006 -0.00097 0.00046
Cu6 0.00016 -0.00022 0.00009
Zn1 0.00462 0.00077 -0.00019
Zn2 -0.00032 0.00531 -0.00143
Zn3 -0.00047 -0.00138 0.00067
Zn4 0.00045 -0.00016 0.00037
Zn5 -0.00192 0.00020 -0.00072
Zn6 0.00045 -0.00038 -0.00002
Ag1 0.00077 -0.00009 -0.00022
Ag2 -0.00014 0.00071 0.00103
Ag3 0.00019 -0.00027 -0.00051
Ag4 -0.04135 0.00336 -0.00127
Ag5 0.00015 -0.00020 0.00006
I1 -0.00006 0.00016 0.00051
I2 0.00036 0.00063 0.00016
I3 -0.00113 -0.00001 0.00011
I4 0.00024 -0.00023 0.00031
I5 -0.00027 0.00025 -0.00002
I6 0.01152 -0.00553 0.01735
I7 0.00024 -0.00036 0.00097
I8 0.00024 0.00016 0.00042
I9 -0.00043 0.00040 0.00019
I10 -0.00118 -0.00074 0.00030
I11 -0.00008 0.00011 0.00003
I12 -0.00007 -0.00024 -0.00036
I13 0.00002 -0.00042 -0.00049
I14 0.00016 0.00043 0.00041
I15 -0.00063 0.00020 -0.00045
I16 0.02810 0.00460 -0.00854
I17 -0.00224 -0.00028 -0.00036
I18 0.00002 0.00033 0.00045
I19 0.00334 -0.00624 -0.00850
I20 -0.00031 0.00020 -0.00033
I21 -0.00156 -0.00044 0.00000
I22 0.00065 0.00001 -0.00027
I23 0.00000 0.00064 -0.00003
I24 -0.00097 -0.00047 0.00022

Ag4 moved by -0.01500 0.00000 0.00000; energy -279869.494866
Na1 -0.00059 0.00004 -0.00080
Cu1 0.00020 -0.00002 -0.00002
Cu2 0.00003 0.00036 0.00003
Cu3 -0.00012 0.00041 -0.00099
Cu4 -0.00203 0.00044 -0.00171
Cu5 0.00046 0.00049 -0.00020
Cu6 0.00048 -0.00045 0.00015
Zn1 -0.00267 -0.00096 0.00188
Zn2 0.00151 -0.00477 0.00119
Zn3 0.00011 -0.00050 0.00008
Zn4 -0.00049 0.00021 -0.00106
Zn5 0.00127 -0.00107 0.00065
Zn6 -0.00019 -0.00019 0.00005
Ag1 0.00029 0.00015 0.00029
Ag2 0.00125 -0.00120 -0.00151
Ag3 -0.00051 -0.00051 -0.00017
Ag4 0.04322 -0.00208 -0.00083
Ag5 -0.00048 -0.00037 -0.00019
I1 -0.00039 0.00002 -0.00037
I2 0.00018 0.00010 0.00000
I3 0.00037 -0.00021 0.00016
I4 -0.00011 -0.00001 -0.00015
I5 -0.00020 0.00018 0.00024
I6 -0.01195 0.00565 -0.01725
I7 -0.00045 0.00062 -0.00043
I8 0.00030 0.00006 0.00036
I9 -0.00029 0.00004 0.00063
I10 0.00012 0.00083 -0.00040
I11 -0.00028 0.00067 0.00036
I12 0.00061 -0.00051 0.00069
I13 -0.00053 0.00120 0.00013
I14 0.00035 -0.00004 0.00001
I15 0.00059 0.00010 0.00056
I16 -0.03072 -0.00553 0.00934
I17 0.00155 0.00012 0.00035
I18 0.00017 0.00028 0.00034
I19 -0.00282 0.00683 0.00859
I20 -0.00027 -0.00027 -0.00002
I21 0.00144 -0.00072 -0.00061
I22 0.00076 -0.00004 0.00078
I23 -0.00017 0.00017 0.00013
I24 0.00001 0.00048 -0.00025

Ag4 moved by -0.00429 0.01437 0.00000; energy -279869.494877
Na1 -0.00066 0.00029 -0.00062
Cu1 0.00008 -0.00008 -0.00049
Cu2 -0.00004 0.00028 -0.00026
Cu3 -0.00010 0.00027 -0.00039
Cu4 -0.00065 0.00005 0.00019
Cu5 0.00015 0.00134 -0.00034
Cu6 0.00267 0.00003 -0.00044
Zn1 -0.00053 -0.00115 0.00175
Zn2 0.00136 0.00015 -0.00025
Zn3 -0.00175 0.00210 0.00441
Zn4 0.00006 0.00039 -0.00079
Zn5 0.00214 -0.00141 0.00218
Zn6 -0.00021 0.00017 -0.00057
Ag1 0.00049 0.00018 0.00004
Ag2 0.00091 -0.00089 -0.00084
Ag3 -0.00023 -0.00006 -0.00059
Ag4 0.01449 -0.03936 0.00321
Ag5 -0.00015 0.00005 0.00008
I1 -0.00042 -0.00028 -0.00061
I2 0.00094 0.00001 -0.00046
I3 0.00006 0.00002 0.00034
I4 -0.00004 0.00031 -0.00017
I5 -0.00022 0.00032 0.00028
I6 -0.00775 0.00178 -0.01096
I7 -0.00012 0.00014 0.00032
I8 0.00050 -0.00010 0.00030
I9 -0.00043 0.00022 0.00056
I10 -0.00055 0.00018 -0.00008
I11 -0.00026 0.00019 -0.00065
I12 0.00038 -0.00047 0.00054
I13 -0.00043 0.00000 0.00002
I14 0.00061 -0.00020 0.00038
I15 0.00010 0.00008 0.00030
I16 -0.00167 -0.00176 0.00049
I17 0.00005 0.02912 -0.01187
I18 -0.00022 0.00009 0.00062
I19 -0.00782 0.01024 0.01488
I20 0.00001 -0.00157 -0.00025
I21 0.00026 -0.00060 -0.00048
I22 0.00028 0.00001 -0.00005
I23 -0.00037 -0.00038 0.00046
I24 -0.00091 0.00031 -0.00021

Ag4 moved by 0.00429 -0.01437 0.00000; energy -279869.494884
Na1 -0.00027 -0.00002 -0.00143
Cu1 0.00044 -0.00019 -0.00001
Cu2 0.00007 0.00034 0.00006
Cu3 0.00025 0.00014 -0.00108
Cu4 -0.00023 0.00032 0.00013
Cu5 0.00037 -0.00182 0.00060
Cu6 -0.00203 -0.00070 0.00068
Zn1 0.00247 0.00096 -0.00009
Zn2 -0.00017 0.00036 0.00002
Zn3 0.00140 -0.00398 -0.00370
Zn4 -0.00011 -0.00035 0.00010
Zn5 -0.00279 0.00053 -0.00225
Zn6 0.00046 -0.00074 0.00061
Ag1 0.00058 -0.00012 0.00003
Ag2 0.00019 0.00041 0.00036
Ag3 -0.00010 -0.00072 -0.00009
Ag4 -0.01494 0.03765 -0.00257
Ag5 -0.00018 -0.00062 -0.00022
I1 -0.00003 0.00047 0.00074
I2 -0.00041 0.00073 0.00063
I3 -0.00084 -0.00024 -0.00007
I4 0.00017 -0.00054 0.00032
I5 -0.00024 0.00011 -0.00007
I6 0.00687 -0.00139 0.01043
I7 -0.00009 0.00012 0.00021
I8 0.00004 0.00033 0.00048
I9 -0.00028 0.00021 0.00027
I10 -0.00050 -0.00008 -0.00003
I11 -0.00010 0.00059 0.00105
I12 0.00016 -0.00027 -0.00022
I13 -0.00008 0.00078 -0.00037
I14 -0.00010 0.00058 0.00003
I15 -0.00014 0.00022 -0.00019
I16 0.00141 0.00150 -0.00038
I17 -0.00066 -0.02693 0.01115
I18 0.00041 0.00053 0.00017
I19 0.00867 -0.00996 -0.01544
I20 -0.00059 0.00151 -0.00009
I21 -0.00037 -0.00056 -0.00014
I22 0.00113 -0.00004 0.00056
I23 0.00020 0.00120 -0.00037
I24 -0.00004 -0.00030 0.00018

Ag4 moved by -0.00399 -0.00541 0.01341; energy -279869.494900
Na1 -0.00056 -0.00010 -0.00075
Cu1 0.00053 0.00024 0.00028
Cu2 -0.00010 0.00020 0.00025
Cu3 -0.00011 -0.00010 -0.00065
Cu4 -0.00116 0.00051 -0.00129
Cu5 0.00056 0.00116 -0.00056
Cu6 -0.00109 -0.00062 0.00040
Zn1 0.00341 0.00172 -0.00071
Zn2 0.00078 -0.00290 0.00051
Zn3 0.00108 -0.00193 -0.00276
Zn4 -0.00063 -0.00026 -0.00006
Zn5 0.00192 -0.00084 0.00220
Zn6 -0.00033 0.00003 0.00073
Ag1 0.00077 -0.00019 0.00048
Ag2 0.00004 0.00069 0.00079
Ag3 -0.00017 -0.00039 -0.00026
Ag4 0.01018 0.01612 -0.03316
Ag5 -0.00045 -0.00071 -0.00025
I1 -0.00041 -0.00011 -0.00061
I2 -0.00018 0.00041 0.00043
I3 -0.00122 -0.00036 -0.00047
I4 -0.00022 0.00027 -0.00052
I5 0.00004 -0.00003 -0.00044
I6 0.01071 -0.00463 0.01323
I7 -0.00019 0.00064 -0.00024
I8 0.00046 0.00020 0.00023
I9 -0.00026 0.00032 0.00018
I10 -0.00015 0.00047 -0.00029
I11 0.00000 0.00026 0.00063
I12 0.00027 -0.00033 -0.00019
I13 -0.00054 0.00064 0.00024
I14 0.00045 -0.00045 -0.00038
I15 0.00020 0.00023 0.00017
I16 -0.01777 -0.00270 0.00404
I17 -0.00006 -0.01829 0.00685
I18 0.00057 0.00043 0.00013
I19 -0.00642 0.01013 0.01125
I20 -0.00042 0.00052 0.00004
I21 0.00048 -0.00047 0.00002
I22 0.00031 -0.00004 0.00042
I23 0.00011 0.00073 -0.00018
I24 -0.00045 -0.00050 0.00026

Ag4 moved by 0.00399 0.00541 -0.01341; energy -279869.494910
Na1 -0.00037 0.00038 -0.00130
Cu1 0.00000 -0.00051 -0.00078
Cu2 0.00013 0.00042 -0.00046
Cu3 0.00025 0.00051 -0.00081
Cu4 0.00027 -0.00014 0.00161
Cu5 -0.00005 -0.00164 0.00082
Cu6 0.00173 -0.00006 -0.00017
Zn1 -0.00147 -0.00190 0.00238
Zn2 0.00041 0.00342 -0.00074
Zn3 -0.00144 0.00004 0.00350
Zn4 0.00059 0.00030 -0.00064
Zn5 -0.00257 -0.00004 -0.00227
Zn6 0.00059 -0.00060 -0.00070
Ag1 0.00029 0.00025 -0.00041
Ag2 0.00105 -0.00117 -0.00128
Ag3 -0.00016 -0.00039 -0.00042
Ag4 -0.00995 -0.01610 0.03257
Ag5 0.00012 0.00014 0.00011
I1 -0.00004 0.00030 0.00074
I2 0.00071 0.00032 -0.00026
I3 0.00044 0.00014 0.00074
I4 0.00034 -0.00051 0.00067
I5 -0.00050 0.00046 0.00066
I6 -0.01111 0.00486 -0.01359
I7 -0.00002 -0.00038 0.00078
I8 0.00009 0.00003 0.00055
I9 -0.00045 0.00010 0.00065
I10 -0.00090 -0.00038 0.00019
I11 -0.00036 0.00052 -0.00023
I12 0.00027 -0.00042 0.00052
I13 0.00003 0.00014 -0.00059
I14 0.00006 0.00083 0.00079
I15 -0.00025 0.00007 -0.00006
I16 0.01659 0.00231 -0.00390
I17 -0.00073 0.01919 -0.00694
I18 -0.00038 0.00018 0.00066
I19 0.00720 -0.00999 -0.01143
I20 -0.00015 -0.00059 -0.00038
I21 -0.00058 -0.00069 -0.00064
I22 0.00110 0.00001 0.00009
I23 -0.00027 0.00009 0.00027
I24 -0.00050 0.00051 -0.00029

Ag5 moved by 0.01500 0.00000 0.00000; energy -279869.494885
Na1 -0.00005 0.00001 -0.00124
Cu1 0.00045 -0.00037 0.00000
Cu2 0.00007 0.00023 -0.00036
Cu3 0.00005 0.00016 -0.00086
Cu4 -0.00063 0.00030 0.00016
Cu5 0.00183 -0.00053 0.00199
Cu6 0.00012 -0.00111 0.00046
Zn1 0.00081 -0.00053 0.00109
Zn2 0.00423 0.00121 -0.00113
Zn3 -0.00117 0.00405 -0.00078
Zn4 0.00033 -0.00007 -0.00039
Zn5 0.00014 -0.00058 0.00070
Zn6 -0.00145 0.00036 -0.00074
Ag1 -0.00018 0.00097 0.00131
Ag2 0.00071 -0.00014 -0.00051
Ag3 0.00019 -0.00032 -0.00020
Ag4 0.00042 0.00018 -0.00051
Ag5 -0.04011 0.00419 -0.00039
I1 -0.00026 0.00034 -0.00023
I2 -0.00040 -0.00053 0.00034
I3 -0.00030 -0.00038 -0.00004
I4 -0.00025 -0.00001 -0.00044
I5 -0.00011 0.00031 0.00059
I6 -0.00047 0.00037 -0.00022
I7 -0.00091 0.00021 0.00029
I8 0.00045 -0.00003 0.00065
I9 -0.00038 0.00027 0.00029
I10 0.01074 -0.00556 0.01706
I11 0.00003 -0.00009 0.00081
I12 0.00030 -0.00035 0.00023
I13 -0.00169 0.00056 0.00015
I14 0.00021 0.00021 -0.00028
I15 0.00006 0.00036 -0.00002
I16 -0.00070 -0.00060 0.00030
I17 -0.00008 -0.00077 -0.00035
I18 -0.00001 0.00058 0.00061
I19 -0.00031 0.00037 -0.00040
I20 0.02676 0.00493 -0.00876
I21 -0.00184 -0.00189 -0.00031
I22 0.00065 0.00000 0.00028
I23 0.00330 -0.00657 -0.00900
I24 -0.00052 0.00025 -0.00016

Ag5 moved by -0.01500 0.00000 0.00000; energy -279869.494882
Na1 -0.00087 0.00026 -0.00082
Cu1 0.00007 0.00010 -0.00050
Cu2 -0.00004 0.00039 0.00014
Cu3 0.00009 0.00025 -0.00061
Cu4 -0.00026 0.00007 0.00017
Cu5 -0.00132 0.00005 -0.00173
Cu6 0.00052 0.00043 -0.00022
Zn1 0.00112 0.00035 0.00060
Zn2 -0.00302 -0.00070 0.00091
Zn3 0.00080 -0.00593 0.00151
Zn4 -0.00037 0.00011 -0.00030
Zn5 -0.00079 -0.00030 -0.00077
Zn6 0.00171 -0.00093 0.00077
Ag1 0.00124 -0.00091 -0.00124
Ag2 0.00039 -0.00033 0.00003
Ag3 -0.00051 -0.00045 -0.00048
Ag4 -0.00021 -0.00003 -0.00015
Ag5 0.04132 -0.00360 -0.00112
I1 -0.00019 -0.00015 0.00036
I2 0.00093 0.00126 -0.00018
I3 -0.00047 0.00016 0.00030
I4 0.00038 -0.00023 0.00059
I5 -0.00036 0.00012 -0.00037
I6 -0.00048 -0.00005 -0.00051
I7 0.00071 0.00006 0.00024
I8 0.00009 0.00026 0.00013
I9 -0.00034 0.00017 0.00054
I10 -0.01130 0.00546 -0.01637
I11 -0.00038 0.00086 -0.00041
I12 0.00024 -0.00040 0.00010
I13 0.00117 0.00023 -0.00050
I14 0.00030 0.00018 0.00069
I15 -0.00010 -0.00006 0.00013
I16 0.00023 0.00033 -0.00017
I17 -0.00063 0.00083 0.00031
I18 0.00020 0.00004 0.00018
I19 0.00089 0.00027 0.00060
I20 -0.02934 -0.00567 0.00908
I21 0.00178 0.00051 -0.00028
I22 0.00077 -0.00004 0.00023
I23 -0.00353 0.00732 0.00896
I24 -0.00044 -0.00025 0.00013

Ag5 moved by -0.00429 0.01437 0.00000; energy -279869.494857
Na1 -0.00052 0.00030 -0.00105
Cu1 0.00010 -0.00008 0.00008
Cu2 -0.00016 0.00035 -0.00034
Cu3 0.00002 0.00019 -0.00087
Cu4 0.00188 0.00057 -0.00044
Cu5 0.00007 -0.00038 0.00020
Cu6 0.00021 0.00126 -0.00035
Zn1 -0.00061 0.00288 0.00498
Zn2 -0.00083 -0.00085 0.00078
Zn3 0.00052 -0.00098 0.00016
Zn4 -0.00036 0.00042 -0.00090
Zn5 -0.00024 -0.00008 -0.00048
Zn6 0.00255 -0.00130 0.00231
Ag1 0.00089 -0.00061 -0.00057
Ag2 0.00035 0.00000 0.00016
Ag3 -0.00014 -0.00005 -0.00021
Ag4 0.00009 0.00040 -0.00056
Ag5 0.01491 -0.04182 0.00242
I1 -0.00031 0.00009 0.00025
I2 0.00024 0.00047 0.00006
I3 -0.00047 -0.00031 -0.00070
I4 0.00016 -0.00021 0.00045
I5 -0.00032 -0.00010 -0.00057
I6 0.00019 -0.00028 -0.00095
I7 0.00032 0.00032 0.00045
I8 0.00014 0.00065 0.00013
I9 -0.00036 0.00032 0.00059
I10 -0.00784 0.00168 -0.01082
I11 -0.00018 0.00029 0.00031
I12 0.00046 -0.00057 0.00005
I13 0.00005 0.00037 -0.00035
I14 -0.00019 0.00021 -0.00014
I15 -0.00027 -0.00057 0.00048
I16 -0.00070 0.00016 -0.00010
I17 -0.00055 -0.00039 0.00018
I18 0.00042 -0.00008 0.00054
I19 0.00040 0.00025 0.00034
I20 -0.00101 -0.00173 0.00007
I21 -0.00029 0.02974 -0.01186
I22 0.00041 -0.00025 0.00045
I23 -0.00887 0.01139 0.01592
I24 -0.00017 -0.00161 -0.00009

Ag5 moved by 0.00429 -0.01437 0.00000; energy -279869.494872
Na1 -0.00041 -0.00002 -0.00101
Cu1 0.00043 -0.00019 -0.00058
Cu2 0.00019 0.00027 0.00014
Cu3 0.00012 0.00022 -0.00059
Cu4 -0.00277 -0.00020 0.00077
Cu5 0.00044 -0.00010 0.00005
Cu6 0.00044 -0.00194 0.00059
Zn1 0.00255 -0.00305 -0.00333
Zn2 0.00204 0.00138 -0.00103
Zn3 -0.00089 -0.00093 0.00058
Zn4 0.00031 -0.00037 0.00022
Zn5 -0.00041 -0.00080 0.00041
Zn6 -0.00229 0.00073 -0.00228
Ag1 0.00017 0.00067 0.00064
Ag2 0.00075 -0.00048 -0.00064
Ag3 -0.00019 -0.00073 -0.00047
Ag4 0.00011 -0.00026 -0.00010
Ag5 -0.01588 0.03933 -0.00122
I1 -0.00014 0.00009 -0.00012
I2 0.00030 0.00026 0.00010
I3 -0.00030 0.00009 0.00097
I4 -0.00004 -0.00003 -0.00029
I5 -0.00014 0.00053 0.00078
I6 -0.00115 0.00060 0.00022
I7 -0.00054 -0.00006 0.00008
I8 0.00040 -0.00042 0.00065
I9 -0.00035 0.00011 0.00024
I10 0.00687 -0.00151 0.01092
I11 -0.00019 0.00049 0.00009
I12 0.00009 -0.00018 0.00028
I13 -0.00056 0.00041 0.00001
I14 0.00069 0.00017 0.00055
I15 0.00023 0.00087 -0.00037
I16 0.00022 -0.00043 0.00024
I17 -0.00018 0.00045 -0.00022
I18 -0.00023 0.00069 0.00024
I19 0.00019 0.00040 -0.00013
I20 0.00066 0.00169 -0.00044
I21 0.00025 -0.02864 0.01059
I22 0.00100 0.00022 0.00006
I23 0.00900 -0.01099 -0.01665
I24 -0.00079 0.00163 0.00006

Ag5 moved by -0.00399 -0.00541 0.01341; energy -279869.494913
Na1 -0.00026 -0.00011 -0.00058
Cu1 0.00010 -0.00043 -0.00017
Cu2 0.00028 0.00066 0.00047
Cu3 -0.00007 0.00004 -0.00041
Cu4 -0.00180 -0.00011 0.00046
Cu5 -0.00048 0.00010 -0.00132
Cu6 0.00064 0.00110 -0.00058
Zn1 0.00213 -0.00104 -0.00233
Zn2 0.00290 0.00206 -0.00171
Zn3 0.00014 -0.00415 0.00100
Zn4 -0.00051 0.00034 0.00036
Zn5 -0.00092 -0.00072 0.00028
Zn6 0.00233 -0.00055 0.00230
Ag1 0.00002 0.00096 0.00109
Ag2 0.00048 -0.00060 -0.00001
Ag3 -0.00048 -0.00079 -0.00051
Ag4 0.00010 0.00008 -0.00025
Ag5 0.00961 0.01531 -0.03221
I1 -0.00012 0.00025 -0.00023
I2 0.00063 0.00087 -0.00009
I3 -0.00018 -0.00025 0.00056
I4 0.00007 -0.00006 -0.00028
I5 -0.00034 0.00004 -0.00057
I6 -0.00083 0.00025 -0.00010
I7 -0.00084 -0.00031 -0.00028
I8 0.00006 0.00045 -0.00014
I9 -0.00005 -0.00003 -0.00013
I10 0.01062 -0.00472 0.01344
I11 -0.00026 0.00096 -0.00033
I12 0.00041 -0.00024 -0.00001
I13 0.00021 0.00050 0.00017
I14 -0.00017 0.00018 0.00038
I15 0.00014 0.00042 -0.00017
I16 -0.00022 -0.00064 0.00034
I17 -0.00063 0.00030 0.00039
I18 0.00031 -0.00038 -0.00022
I19 0.00052 0.00040 0.00021
I20 -0.01791 -0.00284 0.00402
I21 0.00061 -0.01809 0.00602
I22 0.00118 0.00014 0.00003
I23 -0.00681 0.01001 0.01095
I24 -0.00061 0.00063 0.00021

Ag5 moved by 0.00399 0.00541 -0.01341; energy -279869.494910
Na1 -0.00066 0.00039 -0.00147
Cu1 0.00042 0.00016 -0.00033
Cu2 -0.00025 -0.00004 -0.00067
Cu3 0.00022 0.00037 -0.00106
Cu4 0.00091 0.00048 -0.00013
Cu5 0.00099 -0.00058 0.00158
Cu6 -0.00001 -0.00178 0.00083
Zn1 -0.00020 0.00085 0.00400
Zn2 -0.00170 -0.00154 0.00147
Zn3 -0.00051 0.00226 -0.00026
Zn4 0.00047 -0.00030 -0.00105
Zn5 0.00027 -0.00016 -0.00034
Zn6 -0.00207 -0.00002 -0.00228
Ag1 0.00104 -0.00090 -0.00101
Ag2 0.00062 0.00012 -0.00047
Ag3 0.00016 0.00001 -0.00017
Ag4 0.00011 0.00007 -0.00041
Ag5 -0.00987 -0.01591 0.03206
I1 -0.00034 -0.00007 0.00036
I2 -0.00010 -0.00014 0.00025
I3 -0.00059 0.00003 -0.00029
I4 0.00006 -0.00018 0.00044
I5 -0.00013 0.00039 0.00079
I6 -0.00013 0.00006 -0.00063
I7 0.00063 0.00057 0.00081
I8 0.00048 -0.00022 0.00091
I9 -0.00067 0.00046 0.00096
I10 -0.01111 0.00473 -0.01316
I11 -0.00010 -0.00019 0.00073
I12 0.00014 -0.00051 0.00034
I13 -0.00072 0.00028 -0.00053
I14 0.00068 0.00020 0.00002
I15 -0.00018 -0.00012 0.00028
I16 -0.00025 0.00037 -0.00021
I17 -0.00010 -0.00023 -0.00043
I18 -0.00012 0.00100 0.00101
I19 0.00006 0.00025 -0.00001
I20 0.01661 0.00263 -0.00434
I21 -0.00080 0.01768 -0.00666
I22 0.00024 -0.00017 0.00048
I23 0.00683 -0.00968 -0.01121
I24 -0.00035 -0.00063 -0.00024

I1 moved by 0.01500 0.00000 0.00000; energy -279869.494851
Na1 0.02248 0.00864 -0.00623
Cu1 0.00026 -0.00474 0.00081
Cu2 0.00007 0.00028 -0.00035
Cu3 -0.00082 0.00029 -0.00096
Cu4 -0.00054 0.00104 0.00107
Cu5 0.00038 -0.00024 -0.00014
Cu6 0.00037 -0.00040 0.00028
Zn1 0.00102 0.00026 0.00131
Zn2 0.00073 0.00006 0.00028
Zn3 -0.00081 -0.00101 -0.00059
Zn4 0.00015 -0.00104 -0.00035
Zn5 0.00214 -0.00505 -0.00729
Zn6 -0.00051 0.00013 -0.00009
Ag1 0.00050 0.00032 -0.00025
Ag2 0.00034 -0.00039 -0.00055
Ag3 -0.00025 -0.00037 -0.00006
Ag4 0.00027 -0.00008 -0.00054
Ag5 -0.00020 -0.00038 0.00001
I1 -0.04487 0.00466 0.01295
I2 0.00141 0.00041 -0.00035
I3 -0.00016 -0.00280 -0.00124
I4 -0.00030 -0.00107 -0.00028
I5 -0.00021 0.00009 0.00011
I6 -0.00034 0.00013 -0.00033
I7 -0.00011 0.00069 -0.00002
I8 0.00146 0.00005 0.00082
I9 -0.00033 0.00028 0.00052
I10 -0.00025 -0.00081 0.00071
I11 0.00579 0.00023 0.00368
I12 0.00284 0.00412 -0.00142
I13 -0.00022 0.00038 -0.00014
I14 0.00208 -0.00198 0.00309
I15 -0.00001 0.00019 -0.00016
I16 -0.00035 -0.00008 -0.00008
I17 -0.00022 0.00000 0.00010
I18 0.00044 0.00059 0.00024
I19 0.00047 0.00070 0.00251
I20 -0.00019 -0.00015 -0.00001
I21 0.00036 -0.00087 -0.00097
I22 0.00763 -0.00242 -0.00625
I23 -0.00001 0.00036 0.00013
I24 -0.00048 -0.00003 0.00001

I1 moved by -0.01500 0.00000 0.00000; energy -279869.494863
Na1 -0.02230 -0.00790 0.00384
Cu1 0.00019 0.00455 -0.00136
Cu2 -0.00004 0.00035 0.00014
Cu3 0.00096 0.00011 -0.00050
Cu4 -0.00035 -0.00068 -0.00075
Cu5 0.00014 -0.00025 0.00040
Cu6 0.00027 -0.00027 -0.00004
Zn1 0.00092 -0.00044 0.00036
Zn2 0.00047 0.00046 -0.00052
Zn3 0.00045 -0.00088 0.00135
Zn4 -0.00019 0.00108 -0.00034
Zn5 -0.00264 0.00414 0.00714
Zn6 0.00077 -0.00070 0.00012
Ag1 0.00056 -0.00026 0.00032
Ag2 0.00075 -0.00009 0.00007
Ag3 -0.00008 -0.00041 -0.00062
Ag4 -0.00007 0.00023 -0.00011
Ag5 -0.00012 -0.00018 -0.00014
I1 0.04357 -0.00500 -0.01229
I2 -0.00088 0.00032 0.00050
I3 -0.00062 0.00257 0.00150
I4 0.00044 0.00082 0.00043
I5 -0.00025 0.00034 0.00011
I6 -0.00062 0.00018 -0.00041
I7 -0.00010 -0.00043 0.00055
I8 -0.00088 0.00019 -0.00003
I9 -0.00038 0.00014 0.00031
I10 -0.00079 0.00091 -0.00083
I11 -0.00639 0.00055 -0.00341
I12 -0.00228 -0.00488 0.00175
I13 -0.00029 0.00041 -0.00021
I14 -0.00159 0.00236 -0.00268
I15 -0.00003 0.00011 0.00027
I16 -0.00013 -0.00019 0.00021
I17 -0.00050 0.00006 -0.00015
I18 -0.00025 0.00002 0.00055
I19 0.00010 -0.00006 -0.00234
I20 -0.00039 0.00008 -0.00034
I21 -0.00046 -0.00028 0.00036
I22 -0.00631 0.00244 0.00687
I23 -0.00016 0.00045 -0.00004
I24 -0.00048 0.00003 -0.00004

I1 moved by -0.00429 0.01437 0.00000; energy -279869.494589
Na1 0.00111 0.00010 -0.00100
Cu1 -0.00395 0.02602 -0.00926
Cu2 -0.00057 -0.00024 -0.00010
Cu3 0.00051 0.00014 -0.00045
Cu4 -0.00038 -0.00034 -0.00015
Cu5 0.00014 0.00014 0.00043
Cu6 0.00006 -0.00022 -0.00011
Zn1 0.00045 -0.00048 -0.00004
Zn2 0.00068 0.00030 0.00016
Zn3 0.00018 -0.00077 0.00037
Zn4 0.00063 -0.00184 -0.00016
Zn5 -0.00580 0.01986 0.02487
Zn6 0.00111 -0.00012 -0.00019
Ag1 0.00109 -0.00109 0.00104
Ag2 0.00027 -0.00027 -0.00052
Ag3 -0.00005 -0.00028 -0.00056
Ag4 0.00012 -0.00023 -0.00061
Ag5 0.00009 -0.00018 0.00019
I1 0.01710 -0.07812 -0.01872
I2 -0.00030 0.00022 0.00033
I3 -0.00276 0.00939 0.00396
I4 -0.00071 0.00742 0.00246
I5 -0.00016 0.00041 0.00018
I6 -0.00029 0.00029 -0.00006
I7 0.00010 0.00048 -0.00002
I8 -0.00001 -0.00004 0.00034
I9 -0.00053 0.00040 0.00038
I10 -0.00223 0.00311 -0.00296
I11 -0.00179 0.00021 -0.00059
I12 0.00357 0.00724 -0.00247
I13 -0.00027 0.00023 -0.00020
I14 -0.00374 0.00489 -0.00481
I15 -0.00023 0.00027 0.00001
I16 -0.00029 -0.00008 0.00009
I17 -0.00055 0.00028 -0.00008
I18 0.00084 0.00093 0.00025
I19 0.00044 0.00098 0.00245
I20 -0.00028 -0.00021 -0.00013
I21 -0.00036 -0.00023 0.00010
I22 -0.00300 0.00095 0.00430
I23 -0.00013 0.00029 0.00000
I24 -0.00009 0.00020 0.00128

I1 moved by 0.00429 -0.01437 0.00000; energy -279869.494572
Na1 -0.00217 0.00012 -0.00103
Cu1 0.00479 -0.02920 0.00973
Cu2 0.00059 0.00086 -0.00011
Cu3 -0.00036 0.00027 -0.00102
Cu4 -0.00051 0.00070 0.00048
Cu5 0.00037 -0.00062 -0.00017
Cu6 0.00058 -0.00046 0.00035
Zn1 0.00147 0.00030 0.00170
Zn2 0.00052 0.00022 -0.00039
Zn3 -0.00054 -0.00112 0.00036
Zn4 -0.00069 0.00187 -0.00052
Zn5 0.00494 -0.02016 -0.02363
Zn6 -0.00084 -0.00045 0.00022
Ag1 -0.00001 0.00114 -0.00096
Ag2 0.00083 -0.00021 0.00003
Ag3 -0.00028 -0.00050 -0.00012
Ag4 0.00008 0.00038 -0.00005
Ag5 -0.00041 -0.00038 -0.00031
I1 -0.01752 0.08086 0.01651
I2 0.00084 0.00052 -0.00017
I3 0.00208 -0.00986 -0.00383
I4 0.00083 -0.00743 -0.00224
I5 -0.00030 0.00003 0.00004
I6 -0.00067 0.00002 -0.00068
I7 -0.00030 -0.00021 0.00055
I8 0.00056 0.00027 0.00044
I9 -0.00018 0.00003 0.00045
I10 0.00114 -0.00294 0.00275
I11 0.00144 0.00056 0.00100
I12 -0.00311 -0.00808 0.00286
I13 -0.00024 0.00055 -0.00015
I14 0.00433 -0.00459 0.00535
I15 0.00019 0.00003 0.00009
I16 -0.00019 -0.00019 0.00004
I17 -0.00017 -0.00021 0.00004
I18 -0.00066 -0.00032 0.00054
I19 0.00015 -0.00035 -0.00225
I20 -0.00029 0.00014 -0.00022
I21 0.00025 -0.00092 -0.00072
I22 0.00437 -0.00099 -0.00375
I23 -0.00004 0.00053 0.00009
I24 -0.00087 -0.00019 -0.00131

I1 moved by -0.00399 -0.00541 0.01341; energy -279869.494706
Na1 -0.01286 -0.00385 0.00086
Cu1 0.00347 -0.02046 0.00703
Cu2 0.00017 0.00048 0.00015
Cu3 0.00054 0.00019 -0.00038
Cu4 -0.00043 -0.00052 -0.00066
Cu5 0.00025 0.00015 -0.00034
Cu6 0.00009 -0.00024 -0.00015
Zn1 0.00027 -0.00042 -0.00005
Zn2 0.00072 0.00070 -0.00090
Zn3 0.00053 -0.00056 0.00002
Zn4 -0.00051 0.00120 -0.00031
Zn5 -0.00650 0.01669 0.02735
Zn6 -0.00027 -0.00055 0.00029
Ag1 0.00028 -0.00022 0.00030
Ag2 0.00071 -0.00032 -0.00013
Ag3 -0.00016 -0.00033 -0.00088
Ag4 0.00043 -0.00026 -0.00091
Ag5 -0.00050 -0.00019 -0.00052
I1 0.02092 0.01516 -0.05989
I2 -0.00063 0.00030 0.00079
I3 -0.00044 0.00135 0.00138
I4 0.00005 -0.00129 -0.00016
I5 -0.00017 0.00021 0.00004
I6 -0.00027 0.00028 0.00017
I7 -0.00021 -0.00068 0.00064
I8 -0.00025 0.00019 0.00006
I9 -0.00030 0.00021 0.00029
I10 0.00091 -0.00244 0.00272
I11 0.00014 0.00041 0.00014
I12 -0.00377 -0.00778 0.00249
I13 -0.00033 0.00039 -0.00008
I14 0.00374 -0.00322 0.00385
I15 0.00002 0.00013 0.00021
I16 -0.00029 -0.00029 0.00027
I17 -0.00051 -0.00001 0.00031
I18 -0.00038 -0.00014 0.00070
I19 0.00218 0.00263 0.00625
I20 -0.00033 -0.00018 -0.00012
I21 -0.00032 -0.00045 0.00053
I22 -0.00621 0.00289 0.00609
I23 -0.00002 0.00046 0.00006
I24 0.00024 0.00039 0.00249

I1 moved by 0.00399 0.00541 -0.01341; energy -279869.494707
Na1 0.01228 0.00421 -0.00289
Cu1 -0.00271 0.01918 -0.00744
Cu2 -0.00014 0.00015 -0.00037
Cu3 -0.00040 0.00022 -0.00109
Cu4 -0.00046 0.00088 0.00099
Cu5 0.00026 -0.00063 0.00060
Cu6 0.00056 -0.00044 0.00040
Zn1 0.00165 0.00024 0.00171
Zn2 0.00048 -0.00018 0.00068
Zn3 -0.00090 -0.00133 0.00072
Zn4 0.00045 -0.00116 -0.00038
Zn5 0.00571 -0.01667 -0.02672
Zn6 0.00054 -0.00001 -0.00026
Ag1 0.00078 0.00027 -0.00023
Ag2 0.00039 -0.00016 -0.00036
Ag3 -0.00017 -0.00045 0.00020
Ag4 -0.00022 0.00041 0.00025
Ag5 0.00018 -0.00037 0.00040
I1 -0.02167 -0.01494 0.05911
I2 0.00119 0.00044 -0.00064
I3 -0.00034 -0.00154 -0.00108
I4 0.00008 0.00100 0.00031
I5 -0.00030 0.00022 0.00018
I6 -0.00068 0.00003 -0.00090
I7 0.00001 0.00096 -0.00012
I8 0.00079 0.00003 0.00072
I9 -0.00041 0.00022 0.00054
I10 -0.00201 0.00263 -0.00291
I11 -0.00047 0.00036 0.00028
I12 0.00423 0.00692 -0.00213
I13 -0.00018 0.00039 -0.00027
I14 -0.00317 0.00357 -0.00339
I15 -0.00007 0.00017 -0.00010
I16 -0.00019 0.00002 -0.00014
I17 -0.00021 0.00007 -0.00035
I18 0.00057 0.00075 0.00009
I19 -0.00154 -0.00195 -0.00596
I20 -0.00025 0.00011 -0.00023
I21 0.00022 -0.00070 -0.00114
I22 0.00749 -0.00286 -0.00550
I23 -0.00015 0.00036 0.00003
I24 -0.00122 -0.00041 -0.00261

I2 moved by 0.01500 0.00000 0.00000; energy -279869.494535
Na1 0.00194 -0.00479 -0.00644
Cu1 0.00021 -0.00021 0.00011
Cu2 -0.00006 0.00056 0.00016
Cu3 0.00006 -0.00018 -0.00150
Cu4 -0.00054 -0.00011 0.00018
Cu5 0.00088 -0.00024 0.00030
Cu6 -0.00111 -0.00050 -0.00047
Zn1 0.00053 -0.00111 0.00073
Zn2 -0.00012 0.00076 0.00032
Zn3 0.04485 0.02082 -0.01320
Zn4 -0.00108 0.00008 -0.00096
Zn5 -0.00021 -0.00003 0.00041
Zn6 0.00029 -0.00034 0.00023
Ag1 0.00062 -0.00049 0.00018
Ag2 0.00040 0.00068 -0.00063
Ag3 0.01128 -0.00563 0.01281
Ag4 0.00020 0.00080 -0.00051
Ag5 -0.00083 -0.00051 0.00005
I1 0.00091 -0.00015 -0.00070
I2 -0.08780 -0.01516 0.00465
I3 0.00145 0.00267 -0.00102
I4 -0.00008 -0.00018 -0.00008
I5 0.00008 -0.00139 0.00133
I6 -0.00022 0.00026 -0.00033
I7 0.00002 -0.00034 0.00007
I8 0.00005 0.00019 0.00060
I9 -0.00013 0.00055 0.00079
I10 -0.00030 0.00008 -0.00011
I11 0.00899 0.00190 0.00409
I12 0.00041 -0.00045 0.00021
I13 0.00077 -0.00216 0.00173
I14 0.00013 0.00012 0.00012
I15 0.00113 0.00066 0.00332
I16 -0.00034 -0.00119 -0.00015
I17 0.00769 -0.00068 -0.00576
I18 0.00089 0.00020 0.00000
I19 0.00006 0.00025 -0.00004
I20 0.00283 0.00376 -0.00191
I21 0.00011 -0.00006 -0.00034
I22 0.00094 -0.00003 0.00041
I23 0.00003 0.00054 -0.00003
I24 0.00506 0.00104 0.00137

I2 moved by -0.01500 0.00000 0.00000; energy -279869.494540
Na1 -0.00283 0.00512 0.00445
Cu1 0.00031 -0.00006 -0.00061
Cu2 0.00008 0.00006 -0.00036
Cu3 0.00009 0.00059 0.00003
Cu4 -0.00035 0.00047 0.00015
Cu5 -0.00036 -0.00024 -0.00005
Cu6 0.00174 -0.00019 0.00071
Zn1 0.00140 0.00093 0.00095
Zn2 0.00132 -0.00024 -0.00055
Zn3 -0.04230 -0.02110 0.01287
Zn4 0.00103 -0.00003 0.00026
Zn5 -0.00044 -0.00085 -0.00049
Zn6 -0.00003 -0.00023 -0.00020
Ag1 0.00044 0.00055 -0.00011
Ag2 0.00070 -0.00116 0.00015
Ag3 -0.01215 0.00513 -0.01443
Ag4 0.00002 -0.00066 -0.00015
Ag5 0.00050 -0.00005 -0.00018
I1 -0.00137 0.00035 0.00086
I2 0.08579 0.01393 -0.00255
I3 -0.00227 -0.00298 0.00133
I4 0.00020 -0.00006 0.00024
I5 -0.00056 0.00182 -0.00111
I6 -0.00074 0.00005 -0.00040
I7 -0.00023 0.00060 0.00046
I8 0.00048 0.00004 0.00018
I9 -0.00059 -0.00011 0.00004
I10 -0.00074 0.00001 0.00000
I11 -0.00912 -0.00108 -0.00357
I12 0.00013 -0.00030 0.00012
I13 -0.00128 0.00296 -0.00210
I14 0.00038 0.00026 0.00029
I15 -0.00116 -0.00035 -0.00320
I16 -0.00014 0.00095 0.00029
I17 -0.00829 0.00073 0.00558
I18 -0.00069 0.00041 0.00079
I19 0.00053 0.00039 0.00025
I20 -0.00339 -0.00380 0.00155
I21 -0.00022 -0.00110 -0.00028
I22 0.00047 -0.00001 0.00011
I23 -0.00020 0.00027 0.00012
I24 -0.00617 -0.00106 -0.00143

I2 moved by -0.00429 0.01437 0.00000; energy -279869.494909
Na1 -0.00672 0.01131 0.01263
Cu1 0.00026 -0.00016 -0.00028
Cu2 0.00011 -0.00011 -0.00050
Cu3 -0.00001 0.00028 -0.00051
Cu4 -0.00066 -0.00003 0.00011
Cu5 0.00019 -0.00044 0.00057
Cu6 0.00098 -0.00012 0.00015
Zn1 0.00105 -0.00036 0.00087
Zn2 0.00122 -0.00110 0.00043
Zn3 0.00919 0.00456 -0.00261
Zn4 -0.00007 0.00017 -0.00062
Zn5 -0.00024 -0.00058 0.00006
Zn6 0.00008 -0.00018 0.00011
Ag1 0.00052 0.00001 -0.00004
Ag2 0.00072 -0.00055 -0.00017
Ag3 -0.00979 0.00167 -0.01152
Ag4 0.00033 -0.00042 -0.00027
Ag5 -0.00083 -0.00037 0.00013
I1 -0.00051 0.00003 0.00017
I2 0.01147 -0.03575 0.00323
I3 0.00057 0.00111 -0.00047
I4 0.00007 0.00000 0.00013
I5 -0.00121 0.00309 -0.00217
I6 -0.00051 0.00022 -0.00036
I7 -0.00044 0.00108 0.00046
I8 0.00040 0.00002 0.00061
I9 -0.00043 0.00027 0.00046
I10 -0.00043 0.00022 -0.00012
I11 -0.00158 -0.00050 -0.00088
I12 0.00028 -0.00046 0.00028
I13 -0.00163 0.00463 -0.00224
I14 0.00026 0.00024 0.00018
I15 -0.00014 0.00038 0.00052
I16 -0.00093 0.00690 0.00126
I17 -0.00368 0.00018 0.00284
I18 -0.00028 0.00040 0.00052
I19 0.00025 0.00040 -0.00003
I20 0.00286 0.00407 -0.00208
I21 0.00009 -0.00028 -0.00039
I22 0.00062 0.00005 0.00007
I23 -0.00006 0.00022 0.00003
I24 -0.00139 -0.00010 -0.00057

I2 moved by 0.00429 -0.01437 0.00000; energy -279869.494900
Na1 0.00559 -0.01078 -0.01416
Cu1 0.00026 -0.00011 -0.00022
Cu2 -0.00008 0.00074 0.00029
Cu3 0.00016 0.00013 -0.00096
Cu4 -0.00023 0.00040 0.00022
Cu5 0.00032 -0.00004 -0.00031
Cu6 -0.00034 -0.00056 0.00009
Zn1 0.00089 0.00017 0.00080
Zn2 -0.00003 0.00163 -0.00069
Zn3 -0.00972 -0.00671 0.00342
Zn4 0.00002 -0.00012 -0.00008
Zn5 -0.00041 -0.00030 -0.00013
Zn6 0.00018 -0.00039 -0.00009
Ag1 0.00054 0.00005 0.00011
Ag2 0.00037 0.00007 -0.00031
Ag3 0.00928 -0.00259 0.01056
Ag4 -0.00012 0.00057 -0.00039
Ag5 0.00050 -0.00019 -0.00026
I1 0.00006 0.00016 -0.00004
I2 -0.01039 0.03686 -0.00338
I3 -0.00136 -0.00136 0.00075
I4 0.00006 -0.00024 0.00003
I5 0.00077 -0.00274 0.00247
I6 -0.00044 0.00009 -0.00038
I7 0.00022 -0.00080 0.00008
I8 0.00014 0.00021 0.00016
I9 -0.00029 0.00017 0.00037
I10 -0.00063 -0.00013 0.00001
I11 0.00118 0.00128 0.00127
I12 0.00026 -0.00029 0.00005
I13 0.00111 -0.00380 0.00185
I14 0.00025 0.00015 0.00023
I15 0.00009 -0.00006 -0.00038
I16 0.00047 -0.00744 -0.00119
I17 0.00295 -0.00010 -0.00288
I18 0.00047 0.00022 0.00028
I19 0.00034 0.00024 0.00024
I20 -0.00339 -0.00409 0.00172
I21 -0.00020 -0.00088 -0.00023
I22 0.00080 -0.00009 0.00045
I23 -0.00010 0.00059 0.00006
I24 0.00043 0.00010 0.00054

I2 moved by -0.00399 -0.00541 0.01341; energy -279869.494708
Na1 -0.00447 0.00801 0.00645
Cu1 0.00032 0.00013 -0.00058
Cu2 0.00003 0.00086 -0.00029
Cu3 -0.00024 -0.00016 -0.00078
Cu4 -0.00040 -0.00008 0.00022
Cu5 0.00020 0.00002 -0.00036
Cu6 0.00155 -0.00001 0.00026
Zn1 0.00125 0.00036 0.00106
Zn2 0.00076 0.00057 0.00045
Zn3 -0.03195 -0.01688 0.01228
Zn4 -0.00054 0.00058 -0.00073
Zn5 -0.00037 -0.00091 -0.00075
Zn6 0.00017 0.00041 -0.00088
Ag1 0.00051 0.00043 -0.00008
Ag2 0.00025 -0.00011 -0.00015
Ag3 0.01404 -0.00563 0.01378
Ag4 0.00005 -0.00050 -0.00012
Ag5 0.00057 -0.00011 -0.00027
I1 -0.00093 0.00034 0.00098
I2 0.03140 0.02311 -0.05277
I3 -0.00228 -0.00281 0.00123
I4 0.00014 -0.00019 0.00019
I5 0.00095 -0.00298 0.00270
I6 -0.00059 0.00003 -0.00048
I7 -0.00033 0.00050 0.00008
I8 0.00092 0.00015 0.00207
I9 -0.00044 0.00031 0.00100
I10 -0.00060 -0.00002 -0.00008
I11 0.00018 0.00050 0.00036
I12 0.00025 -0.00053 0.00017
I13 0.00115 -0.00282 0.00143
I14 0.00021 0.00021 0.00033
I15 0.00129 0.00175 0.00520
I16 -0.00020 -0.00007 -0.00022
I17 -0.00773 0.00114 0.00476
I18 -0.00032 0.00017 0.00095
I19 0.00049 0.00038 0.00033
I20 -0.00405 -0.00490 0.00141
I21 -0.00025 -0.00096 -0.00024
I22 0.00058 0.00004 0.00045
I23 -0.00014 0.00026 0.00026
I24 -0.00145 -0.00059 0.00040

I2 moved by 0.00399 0.00541 -0.01341; energy -279869.494707
Na1 0.00346 -0.00750 -0.00839
Cu1 0.00020 -0.00040 0.00007
Cu2 0.00000 -0.00022 0.00009
Cu3 0.00038 0.00056 -0.00068
Cu4 -0.00049 0.00044 0.00011
Cu5 0.00032 -0.00050 0.00062
Cu6 -0.00092 -0.00067 -0.00003
Zn1 0.00069 -0.00056 0.00063
Zn2 0.00044 -0.00004 -0.00068
Zn3 0.03304 0.01554 -0.01158
Zn4 0.00049 -0.00054 0.00004
Zn5 -0.00028 0.00002 0.00067
Zn6 0.00009 -0.00097 0.00090
Ag1 0.00055 -0.00037 0.00015
Ag2 0.00084 -0.00037 -0.00033
Ag3 -0.01503 0.00497 -0.01487
Ag4 0.00015 0.00065 -0.00054
Ag5 -0.00090 -0.00045 0.00014
I1 0.00046 -0.00014 -0.00083
I2 -0.03169 -0.02321 0.05335
I3 0.00144 0.00249 -0.00093
I4 -0.00002 -0.00005 -0.00003
I5 -0.00136 0.00331 -0.00240
I6 -0.00036 0.00028 -0.00026
I7 0.00012 -0.00023 0.00045
I8 -0.00037 0.00008 -0.00126
I9 -0.00027 0.00012 -0.00017
I10 -0.00045 0.00012 -0.00003
I11 -0.00059 0.00028 0.00000
I12 0.00029 -0.00022 0.00016
I13 -0.00168 0.00366 -0.00180
I14 0.00029 0.00018 0.00008
I15 -0.00135 -0.00149 -0.00517
I16 -0.00028 -0.00017 0.00037
I17 0.00716 -0.00111 -0.00490
I18 0.00052 0.00044 -0.00016
I19 0.00010 0.00026 -0.00013
I20 0.00353 0.00493 -0.00177
I21 0.00014 -0.00020 -0.00037
I22 0.00084 -0.00007 0.00006
I23 -0.00003 0.00055 -0.00016
I24 0.00053 0.00061 -0.00043

I3 moved by 0.01500 0.00000 0.00000; energy -279869.494757
Na1 -0.00062 -0.00002 -0.00098
Cu1 0.00610 -0.00752 -0.01178
Cu2 -0.00043 0.00028 -0.00003
Cu3 0.00009 0.00009 -0.00068
Cu4 -0.00051 0.00016 0.00017
Cu5 0.00049 -0.00053 -0.00022
Cu6 0.00008 -0.00034 -0.00013
Zn1 0.02511 -0.00372 0.02656
Zn2 0.00002 -0.00009 -0.00004
Zn3 -0.00060 -0.00078 0.00041
Zn4 0.00002 -0.00026 -0.00024
Zn5 -0.00017 0.00019 -0.00015
Zn6 -0.00093 -0.00053 0.00030
Ag1 -0.00085 0.00387 -0.00050
Ag2 -0.00014 0.00013 0.00027
Ag3 0.00005 -0.00032 -0.00035
Ag4 -0.00065 0.00031 -0.00138
Ag5 -0.00008 -0.00035 0.00017
I1 0.00001 -0.00236 -0.00092
I2 0.00214 0.00195 -0.00083
I3 -0.05713 0.00982 -0.01676
I4 0.00109 -0.00184 0.00170
I5 0.00466 0.00047 0.00141
I6 0.00860 0.00113 0.00319
I7 0.00008 0.00040 0.00019
I8 0.00043 0.00027 0.00037
I9 0.00151 0.00168 -0.00035
I10 -0.00021 -0.00091 -0.00099
I11 -0.00007 0.00031 0.00023
I12 0.00544 -0.00019 -0.00385
I13 -0.00018 0.00037 -0.00013
I14 0.00155 0.00078 0.00291
I15 -0.00002 0.00018 0.00008
I16 0.00278 -0.00048 -0.00200
I17 -0.00024 -0.00010 0.00001
I18 0.00018 0.00027 0.00037
I19 0.00054 0.00011 0.00048
I20 -0.00006 0.00006 0.00000
I21 0.00028 -0.00071 0.00024
I22 0.00055 -0.00003 0.00037
I23 0.00038 0.00014 0.00023
I24 0.00071 -0.00191 0.00267

I3 moved by -0.01500 0.00000 0.00000; energy -279869.494766
Na1 -0.00030 0.00029 -0.00108
Cu1 -0.00550 0.00746 0.01155
Cu2 0.00045 0.00034 -0.00017
Cu3 0.00005 0.00032 -0.00079
Cu4 -0.00038 0.00020 0.00016
Cu5 0.00002 0.00005 0.00048
Cu6 0.00056 -0.00033 0.00037
Zn1 -0.02383 0.00375 -0.02628
Zn2 0.00118 0.00061 -0.00020
Zn3 0.00024 -0.00111 0.00033
Zn4 -0.00006 0.00030 -0.00044
Zn5 -0.00048 -0.00106 0.00009
Zn6 0.00119 -0.00004 -0.00028
Ag1 0.00195 -0.00365 0.00052
Ag2 0.00123 -0.00062 -0.00075
Ag3 -0.00037 -0.00046 -0.00033
Ag4 0.00085 -0.00017 0.00074
Ag5 -0.00025 -0.00022 -0.00029
I1 -0.00045 0.00254 0.00103
I2 -0.00157 -0.00117 0.00097
I3 0.05686 -0.01062 0.01826
I4 -0.00096 0.00161 -0.00154
I5 -0.00492 -0.00003 -0.00112
I6 -0.00978 -0.00086 -0.00401
I7 -0.00029 -0.00014 0.00035
I8 0.00011 -0.00004 0.00042
I9 -0.00223 -0.00125 0.00118
I10 -0.00084 0.00101 0.00088
I11 -0.00030 0.00046 0.00017
I12 -0.00495 -0.00056 0.00424
I13 -0.00033 0.00042 -0.00022
I14 -0.00105 -0.00041 -0.00253
I15 -0.00002 0.00011 0.00002
I16 -0.00319 0.00018 0.00206
I17 -0.00048 0.00017 -0.00005
I18 0.00002 0.00034 0.00042
I19 0.00005 0.00053 -0.00028
I20 -0.00051 -0.00012 -0.00035
I21 -0.00039 -0.00043 -0.00082
I22 0.00086 0.00000 0.00015
I23 -0.00055 0.00068 -0.00013
I24 -0.00167 0.00193 -0.00272

I3 moved by -0.00429 0.01437 0.00000; energy -279869.494655
Na1 -0.00072 0.00005 -0.00105
Cu1 -0.00711 0.00873 0.01522
Cu2 0.00025 0.00026 -0.00005
Cu3 0.00030 -0.00026 -0.00067
Cu4 -0.00033 0.00021 -0.00001
Cu5 0.00021 -0.00029 0.00022
Cu6 0.00087 -0.00024 0.00101
Zn1 -0.00872 0.00347 -0.00863
Zn2 0.00141 0.00039 -0.00047
Zn3 -0.00078 -0.00123 0.00039
Zn4 -0.00033 0.00064 0.00030
Zn5 -0.00026 -0.00172 -0.00216
Zn6 0.00065 -0.00041 0.00020
Ag1 0.00243 0.02605 -0.00733
Ag2 0.00089 -0.00027 -0.00038
Ag3 -0.00067 -0.00065 0.00007
Ag4 0.00041 0.00016 -0.00020
Ag5 -0.00044 -0.00054 -0.00047
I1 -0.00289 0.00977 0.00476
I2 0.00246 0.00197 -0.00088
I3 0.02601 -0.06615 0.00033
I4 -0.00103 0.00408 -0.00190
I5 -0.00164 0.00002 -0.00031
I6 -0.00188 -0.00056 -0.00109
I7 -0.00023 0.00006 0.00026
I8 0.00038 0.00064 0.00026
I9 0.00191 0.00344 -0.00116
I10 -0.00210 0.00483 0.00236
I11 -0.00003 0.00045 0.00030
I12 -0.00229 -0.00058 0.00258
I13 -0.00029 0.00051 -0.00014
I14 -0.00035 0.00035 0.00104
I15 -0.00003 0.00005 -0.00008
I16 -0.00214 0.00001 0.00151
I17 -0.00037 -0.00002 -0.00014
I18 0.00019 0.00036 0.00024
I19 0.00009 0.00066 -0.00004
I20 -0.00013 0.00024 -0.00020
I21 -0.00002 -0.00007 0.00185
I22 0.00053 0.00002 0.00049
I23 -0.00067 0.00085 -0.00046
I24 -0.00357 0.00472 -0.00555

I3 moved by 0.00429 -0.01437 0.00000; energy -279869.494647
Na1 -0.00020 0.00022 -0.00101
Cu1 0.00730 -0.00877 -0.01480
Cu2 -0.00022 0.00037 -0.00016
Cu3 -0.00016 0.00066 -0.00080
Cu4 -0.00056 0.00015 0.00034
Cu5 0.00030 -0.00019 0.00004
Cu6 -0.00023 -0.00043 -0.00076
Zn1 0.01062 -0.00385 0.01024
Zn2 -0.00021 0.00014 0.00024
Zn3 0.00040 -0.00067 0.00035
Zn4 0.00028 -0.00060 -0.00098
Zn5 -0.00038 0.00084 0.00208
Zn6 -0.00038 -0.00016 -0.00017
Ag1 -0.00157 -0.02812 0.00810
Ag2 0.00020 -0.00021 -0.00011
Ag3 0.00034 -0.00012 -0.00075
Ag4 -0.00021 -0.00002 -0.00046
Ag5 0.00012 -0.00002 0.00034
I1 0.00238 -0.00935 -0.00452
I2 -0.00189 -0.00122 0.00103
I3 -0.02621 0.06790 -0.00158
I4 0.00118 -0.00435 0.00212
I5 0.00118 0.00042 0.00053
I6 0.00095 0.00086 0.00038
I7 0.00002 0.00020 0.00027
I8 0.00017 -0.00041 0.00052
I9 -0.00268 -0.00306 0.00201
I10 0.00109 -0.00488 -0.00255
I11 -0.00033 0.00033 0.00010
I12 0.00283 -0.00018 -0.00225
I13 -0.00023 0.00028 -0.00021
I14 0.00085 0.00002 -0.00065
I15 -0.00002 0.00024 0.00018
I16 0.00169 -0.00028 -0.00140
I17 -0.00034 0.00008 0.00009
I18 0.00000 0.00025 0.00055
I19 0.00050 -0.00002 0.00024
I20 -0.00044 -0.00031 -0.00014
I21 -0.00009 -0.00107 -0.00245
I22 0.00088 -0.00005 0.00003
I23 0.00050 -0.00003 0.00056
I24 0.00256 -0.00463 0.00541

I3 moved by -0.00399 -0.00541 0.01341; energy -279869.494691
Na1 -0.00044 0.00019 -0.00095
Cu1 -0.00686 0.00993 0.01656
Cu2 -0.00036 0.00043 -0.00015
Cu3 -0.00006 0.00069 -0.00088
Cu4 0.00014 0.00027 -0.00035
Cu5 0.00062 -0.00058 -0.00020
Cu6 -0.00014 -0.00039 -0.00077
Zn1 0.01614 -0.00265 0.02006
Zn2 0.00074 0.00007 0.00001
Zn3 0.00034 -0.00070 0.00040
Zn4 0.00042 0.00068 -0.00132
Zn5 -0.00008 0.00066 -0.00025
Zn6 -0.00062 -0.00058 -0.00035
Ag1 0.00035 -0.01793 0.00426
Ag2 0.00053 -0.00035 0.00043
Ag3 0.00048 -0.00005 -0.00076
Ag4 0.00024 0.00014 -0.00052
Ag5 -0.00025 -0.00098 0.00004
I1 -0.00054 0.00065 0.00085
I2 -0.00225 -0.00167 0.00117
I3 -0.00397 0.01754 -0.06874
I4 0.00157 -0.00319 0.00226
I5 0.00095 0.00045 0.00024
I6 0.00001 0.00003 -0.00020
I7 -0.00008 0.00020 0.00015
I8 0.00031 -0.00011 0.00089
I9 -0.00311 -0.00303 0.00173
I10 -0.00069 -0.00066 0.00004
I11 -0.00033 0.00035 0.00004
I12 -0.00600 -0.00015 0.00474
I13 -0.00034 0.00042 -0.00012
I14 0.00177 0.00210 0.00674
I15 0.00001 0.00008 0.00033
I16 -0.00303 0.00055 0.00213
I17 -0.00034 0.00002 0.00006
I18 0.00003 0.00022 0.00061
I19 0.00032 -0.00001 0.00057
I20 -0.00019 -0.00016 0.00040
I21 0.00129 0.00150 0.00518
I22 0.00056 -0.00018 0.00031
I23 0.00021 0.00019 0.00080
I24 0.00266 -0.00401 0.00456

I3 moved by 0.00399 0.00541 -0.01341; energy -279869.494687
Na1 -0.00048 0.00008 -0.00111
Cu1 0.00697 -0.00936 -0.01608
Cu2 0.00039 0.00019 -0.00006
Cu3 0.00020 -0.00028 -0.00059
Cu4 -0.00103 0.00010 0.00068
Cu5 -0.00010 0.00010 0.00046
Cu6 0.00079 -0.00029 0.00101
Zn1 -0.01503 0.00244 -0.01898
Zn2 0.00047 0.00046 -0.00025
Zn3 -0.00071 -0.00119 0.00034
Zn4 -0.00047 -0.00064 0.00064
Zn5 -0.00057 -0.00153 0.00021
Zn6 0.00089 0.00002 0.00038
Ag1 0.00077 0.01713 -0.00414
Ag2 0.00057 -0.00013 -0.00090
Ag3 -0.00081 -0.00073 0.00008
Ag4 -0.00004 0.00001 -0.00014
Ag5 -0.00009 0.00042 -0.00018
I1 0.00010 -0.00053 -0.00075
I2 0.00287 0.00247 -0.00104
I3 0.00437 -0.01773 0.06854
I4 -0.00139 0.00289 -0.00205
I5 -0.00142 -0.00002 -0.00004
I6 -0.00092 0.00029 -0.00053
I7 -0.00013 0.00006 0.00038
I8 0.00022 0.00033 -0.00011
I9 0.00233 0.00341 -0.00088
I10 -0.00038 0.00079 -0.00011
I11 -0.00003 0.00042 0.00036
I12 0.00641 -0.00059 -0.00433
I13 -0.00017 0.00037 -0.00023
I14 -0.00121 -0.00168 -0.00619
I15 -0.00005 0.00022 -0.00023
I16 0.00264 -0.00085 -0.00205
I17 -0.00038 0.00004 -0.00010
I18 0.00017 0.00039 0.00018
I19 0.00027 0.00065 -0.00037
I20 -0.00038 0.00010 -0.00074
I21 -0.00142 -0.00272 -0.00591
I22 0.00086 0.00015 0.00020
I23 -0.00038 0.00062 -0.00071
I24 -0.00368 0.00410 -0.00466

I4 moved by 0.01500 0.00000 0.00000; energy -279869.494638
Na1 -0.00060 0.00041 -0.00102
Cu1 0.00018 -0.00001 -0.00018
Cu2 0.02807 0.00880 -0.01027
Cu3 -0.00034 -0.00022 -0.00103
Cu4 -0.00072 0.00036 0.00067
Cu5 0.00049 0.00040 0.00005
Cu6 0.00021 -0.00071 -0.00014
Zn1 0.00049 -0.00028 0.00065
Zn2 0.00149 0.00044 0.00034
Zn3 0.00001 -0.00091 0.00000
Zn4 -0.00182 -0.00016 0.00153
Zn5 0.00283 0.00067 -0.00022
Zn6 -0.00013 -0.00047 0.00002
Ag1 0.01103 -0.00323 0.01360
Ag2 0.00035 -0.00025 -0.00028
Ag3 -0.00013 -0.00022 -0.00013
Ag4 0.00028 0.00002 -0.00061
Ag5 -0.00048 -0.00027 -0.00015
I1 -0.00060 -0.00082 -0.00043
I2 0.00013 0.00033 0.00012
I3 0.00063 -0.00096 0.00174
I4 -0.07387 -0.01004 -0.00413
I5 0.00232 0.00328 -0.00149
I6 -0.00033 0.00023 -0.00033
I7 0.00492 -0.00056 -0.00551
I8 0.00039 0.00017 0.00045
I9 0.00492 0.00093 0.00093
I10 -0.00058 0.00062 0.00270
I11 -0.00004 0.00059 0.00038
I12 0.00036 -0.00041 0.00005
I13 -0.00037 0.00034 -0.00010
I14 0.00045 -0.00007 0.00008
I15 0.00446 -0.00103 -0.00271
I16 -0.00035 -0.00020 0.00001
I17 -0.00048 0.00061 0.00118
I18 0.01121 0.00205 0.00268
I19 0.00152 -0.00312 0.00331
I20 -0.00004 -0.00031 -0.00007
I21 -0.00005 -0.00061 -0.00038
I22 0.00438 0.00406 -0.00154
I23 0.00006 0.00064 0.00018
I24 -0.00026 -0.00008 0.00002

I4 moved by -0.01500 0.00000 0.00000; energy -279869.494647
Na1 -0.00033 -0.00014 -0.00104
Cu1 0.00035 -0.00026 -0.00032
Cu2 -0.02565 -0.00720 0.00908
Cu3 0.00048 0.00064 -0.00043
Cu4 -0.00017 0.00002 -0.00035
Cu5 0.00003 -0.00088 0.00020
Cu6 0.00042 0.00003 0.00038
Zn1 0.00144 0.00010 0.00102
Zn2 -0.00029 0.00009 -0.00059
Zn3 -0.00037 -0.00098 0.00073
Zn4 0.00178 0.00019 -0.00221
Zn5 -0.00342 -0.00131 0.00007
Zn6 0.00037 -0.00010 0.00003
Ag1 -0.01034 0.00346 -0.01432
Ag2 0.00075 -0.00022 -0.00021
Ag3 -0.00019 -0.00057 -0.00056
Ag4 -0.00007 0.00014 -0.00004
Ag5 0.00015 -0.00029 0.00002
I1 0.00014 0.00101 0.00055
I2 0.00041 0.00040 0.00005
I3 -0.00141 0.00074 -0.00149
I4 0.07185 0.00841 0.00606
I5 -0.00277 -0.00280 0.00168
I6 -0.00063 0.00008 -0.00040
I7 -0.00504 0.00080 0.00591
I8 0.00015 0.00005 0.00033
I9 -0.00578 -0.00052 -0.00011
I10 -0.00046 -0.00052 -0.00281
I11 -0.00033 0.00019 0.00002
I12 0.00018 -0.00034 0.00028
I13 -0.00015 0.00045 -0.00024
I14 0.00007 0.00045 0.00032
I15 -0.00462 0.00137 0.00294
I16 -0.00012 -0.00008 0.00012
I17 -0.00026 -0.00055 -0.00123
I18 -0.01073 -0.00141 -0.00178
I19 -0.00094 0.00375 -0.00309
I20 -0.00053 0.00024 -0.00027
I21 -0.00006 -0.00055 -0.00024
I22 -0.00301 -0.00414 0.00208
I23 -0.00023 0.00018 -0.00009
I24 -0.00071 0.00008 -0.00005

I4 moved by -0.00429 0.01437 0.00000; energy -279869.494638
Na1 0.00010 0.00038 -0.00129
Cu1 0.00067 -0.00152 -0.00013
Cu2 -0.00332 0.00026 0.00068
Cu3 -0.00019 0.00036 -0.00100
Cu4 -0.00058 0.00040 0.00038
Cu5 0.00008 -0.00134 0.00008
Cu6 0.00036 -0.00043 0.00006
Zn1 0.00166 0.00026 0.00167
Zn2 0.00029 0.00021 0.00050
Zn3 -0.00018 -0.00151 0.00041
Zn4 0.00004 -0.00056 -0.00067
Zn5 0.00059 0.04382 -0.00717
Zn6 0.00073 -0.00109 -0.00113
Ag1 -0.00351 0.00021 -0.00522
Ag2 -0.00038 -0.00037 -0.00011
Ag3 -0.00015 -0.00062 -0.00032
Ag4 -0.00005 0.00048 0.00030
Ag5 0.00003 -0.00034 0.00003
I1 -0.00102 0.00742 0.00157
I2 0.00025 0.00048 0.00001
I3 -0.00234 0.00388 -0.00260
I4 0.01237 -0.07231 0.01881
I5 0.00322 0.00653 -0.00185
I6 -0.00054 0.00007 -0.00058
I7 -0.00119 0.00011 0.00197
I8 0.00027 0.00035 0.00051
I9 -0.00171 -0.00011 -0.00001
I10 -0.00072 0.00001 -0.00030
I11 -0.00008 0.00085 0.00014
I12 0.00030 -0.00005 0.00013
I13 -0.00024 0.00041 -0.00034
I14 -0.00046 0.00226 0.00127
I15 -0.00154 0.00032 0.00140
I16 -0.00022 -0.00005 -0.00008
I17 -0.00022 0.00045 0.00114
I18 -0.00122 0.00003 -0.00057
I19 -0.00261 0.00699 -0.00556
I20 -0.00055 0.00065 -0.00056
I21 -0.00005 -0.00074 -0.00046
I22 0.00293 0.00301 -0.00095
I23 -0.00010 0.00057 0.00009
I24 -0.00068 0.00029 -0.00024

I4 moved by 0.00429 -0.01437 0.00000; energy -279869.494626
Na1 -0.00103 -0.00011 -0.00077
Cu1 -0.00014 0.00126 -0.00038
Cu2 0.00331 0.00034 -0.00086
Cu3 0.00034 0.00004 -0.00046
Cu4 -0.00031 -0.00003 -0.00005
Cu5 0.00045 0.00086 0.00016
Cu6 0.00028 -0.00024 0.00018
Zn1 0.00028 -0.00045 0.00002
Zn2 0.00091 0.00032 -0.00074
Zn3 -0.00018 -0.00038 0.00033
Zn4 -0.00007 0.00062 -0.00003
Zn5 -0.00163 -0.04793 0.00794
Zn6 -0.00048 0.00052 0.00116
Ag1 0.00448 -0.00025 0.00514
Ag2 0.00147 -0.00011 -0.00037
Ag3 -0.00018 -0.00016 -0.00036
Ag4 0.00026 -0.00034 -0.00095
Ag5 -0.00036 -0.00022 -0.00016
I1 0.00058 -0.00741 -0.00149
I2 0.00029 0.00026 0.00015
I3 0.00155 -0.00404 0.00282
I4 -0.01169 0.07551 -0.01945
I5 -0.00363 -0.00603 0.00204
I6 -0.00041 0.00024 -0.00015
I7 0.00095 0.00016 -0.00141
I8 0.00028 -0.00012 0.00027
I9 0.00101 0.00053 0.00085
I10 -0.00033 0.00010 0.00023
I11 -0.00028 -0.00007 0.00026
I12 0.00025 -0.00070 0.00020
I13 -0.00027 0.00037 -0.00001
I14 0.00094 -0.00177 -0.00082
I15 0.00148 -0.00004 -0.00128
I16 -0.00026 -0.00022 0.00021
I17 -0.00050 -0.00040 -0.00119
I18 0.00136 0.00058 0.00135
I19 0.00327 -0.00647 0.00589
I20 -0.00002 -0.00072 0.00022
I21 -0.00005 -0.00042 -0.00016
I22 -0.00154 -0.00307 0.00148
I23 -0.00006 0.00025 0.00001
I24 -0.00028 -0.00028 0.00020

I4 moved by -0.00399 -0.00541 0.01341; energy -279869.494694
Na1 -0.00055 -0.00025 -0.00077
Cu1 0.00009 0.00015 -0.00009
Cu2 -0.01710 -0.00553 0.00582
Cu3 0.00046 0.00017 -0.00036
Cu4 -0.00017 -0.00003 -0.00043
Cu5 0.00051 0.00088 0.00005
Cu6 0.00022 -0.00042 0.00001
Zn1 0.00048 -0.00045 0.00007
Zn2 0.00089 0.00057 -0.00146
Zn3 0.00028 -0.00095 0.00012
Zn4 0.00006 0.00015 -0.00034
Zn5 -0.00217 -0.02479 0.00496
Zn6 -0.00010 0.00040 0.00043
Ag1 0.01172 -0.00309 0.01135
Ag2 0.00112 -0.00014 -0.00032
Ag3 -0.00012 -0.00044 -0.00062
Ag4 0.00031 -0.00023 -0.00106
Ag5 -0.00058 -0.00006 -0.00048
I1 -0.00011 -0.00025 0.00020
I2 0.00018 0.00034 0.00017
I3 0.00139 -0.00270 0.00253
I4 0.01788 0.04788 -0.04913
I5 -0.00379 -0.00545 0.00202
I6 -0.00050 0.00026 -0.00024
I7 -0.00501 0.00126 0.00570
I8 0.00012 -0.00009 0.00032
I9 0.00003 0.00008 0.00094
I10 -0.00025 0.00203 0.00559
I11 -0.00030 0.00005 0.00052
I12 0.00031 -0.00035 0.00021
I13 -0.00040 0.00042 0.00012
I14 0.00040 -0.00045 -0.00012
I15 -0.00334 0.00125 0.00234
I16 -0.00025 -0.00028 0.00031
I17 -0.00011 0.00160 0.00349
I18 -0.00103 -0.00003 0.00066
I19 0.00346 -0.00598 0.00480
I20 -0.00023 -0.00046 0.00027
I21 -0.00001 -0.00043 -0.00011
I22 -0.00328 -0.00469 0.00183
I23 -0.00004 0.00029 0.00039
I24 -0.00049 -0.00026 0.00030

I4 moved by 0.00399 0.00541 -0.01341; energy -279869.494688
Na1 -0.00037 0.00052 -0.00129
Cu1 0.00044 -0.00043 -0.00041
Cu2 0.01833 0.00654 -0.00619
Cu3 -0.00031 0.00023 -0.00110
Cu4 -0.00072 0.00039 0.00075
Cu5 0.00001 -0.00135 0.00021
Cu6 0.00041 -0.00025 0.00024
Zn1 0.00145 0.00027 0.00160
Zn2 0.00031 -0.00005 0.00121
Zn3 -0.00064 -0.00093 0.00061
Zn4 -0.00009 -0.00009 -0.00035
Zn5 0.00153 0.02292 -0.00508
Zn6 0.00036 -0.00097 -0.00039
Ag1 -0.01128 0.00322 -0.01173
Ag2 -0.00002 -0.00034 -0.00017
Ag3 -0.00021 -0.00034 -0.00007
Ag4 -0.00010 0.00037 0.00040
Ag5 0.00025 -0.00051 0.00035
I1 -0.00035 0.00046 -0.00005
I2 0.00035 0.00039 0.00000
I3 -0.00220 0.00255 -0.00230
I4 -0.01840 -0.04763 0.05000
I5 0.00339 0.00602 -0.00184
I6 -0.00045 0.00005 -0.00049
I7 0.00490 -0.00104 -0.00527
I8 0.00042 0.00032 0.00046
I9 -0.00070 0.00036 -0.00011
I10 -0.00080 -0.00199 -0.00579
I11 -0.00006 0.00073 -0.00012
I12 0.00023 -0.00039 0.00012
I13 -0.00011 0.00037 -0.00047
I14 0.00011 0.00083 0.00053
I15 0.00319 -0.00092 -0.00218
I16 -0.00023 0.00001 -0.00018
I17 -0.00059 -0.00148 -0.00345
I18 0.00116 0.00062 0.00011
I19 -0.00279 0.00652 -0.00452
I20 -0.00034 0.00039 -0.00061
I21 -0.00009 -0.00072 -0.00051
I22 0.00459 0.00458 -0.00130
I23 -0.00012 0.00052 -0.00030
I24 -0.00047 0.00026 -0.00034

I5 moved by 0.01500 0.00000 0.00000; energy -279869.494752
Na1 -0.00046 0.00025 -0.00127
Cu1 -0.00083 -0.00020 -0.00026
Cu2 0.00001 -0.00304 0.00066
Cu3 0.00016 0.00012 -0.00100
Cu4 -0.00046 0.00014 0.00031
Cu5 0.00015 0.00050 0.00094
Cu6 0.00042 -0.00035 -0.00005
Zn1 0.00009 -0.00050 0.00003
Zn2 0.00059 0.00056 0.00027
Zn3 0.00004 -0.00116 0.00087
Zn4 -0.00041 0.00072 -0.00054
Zn5 -0.00014 -0.00165 -0.00001
Zn6 0.00306 -0.00529 -0.00828
Ag1 0.00024 -0.00011 -0.00032
Ag2 0.02846 0.00911 -0.00706
Ag3 -0.00023 -0.00049 -0.00029
Ag4 0.00007 0.00007 -0.00004
Ag5 -0.00004 -0.00034 -0.00017
I1 -0.00020 0.00017 0.00018
I2 0.00059 -0.00057 0.00109
I3 0.00430 -0.00015 0.00282
I4 0.00261 0.00421 -0.00143
I5 -0.05832 0.00113 0.01780
I6 0.00344 0.00014 -0.00265
I7 0.00013 -0.00269 -0.00151
I8 0.00000 -0.00096 -0.00014
I9 -0.00031 0.00005 0.00041
I10 -0.00033 0.00006 -0.00004
I11 0.00170 0.00336 -0.00116
I12 0.00595 -0.00027 0.00239
I13 0.00015 0.00011 -0.00081
I14 0.00703 -0.00172 -0.00561
I15 0.00008 0.00007 0.00016
I16 -0.00016 -0.00015 0.00014
I17 -0.00032 0.00001 -0.00003
I18 0.00177 -0.00176 0.00303
I19 0.00030 0.00039 -0.00010
I20 -0.00035 0.00000 -0.00029
I21 0.00031 -0.00068 -0.00042
I22 0.00107 0.00028 0.00009
I23 0.00025 0.00065 0.00219
I24 -0.00042 -0.00004 0.00010

I5 moved by -0.01500 0.00000 0.00000; energy -279869.494770
Na1 -0.00047 0.00003 -0.00079
Cu1 0.00135 -0.00008 -0.00023
Cu2 0.00000 0.00379 -0.00093
Cu3 -0.00002 0.00029 -0.00046
Cu4 -0.00043 0.00023 0.00002
Cu5 0.00036 -0.00100 -0.00070
Cu6 0.00022 -0.00033 0.00029
Zn1 0.00186 0.00030 0.00166
Zn2 0.00061 -0.00003 -0.00051
Zn3 -0.00042 -0.00073 -0.00015
Zn4 0.00037 -0.00068 -0.00015
Zn5 -0.00050 0.00078 -0.00006
Zn6 -0.00262 0.00470 0.00825
Ag1 0.00082 0.00016 0.00040
Ag2 -0.02531 -0.00880 0.00596
Ag3 -0.00009 -0.00029 -0.00039
Ag4 0.00014 0.00007 -0.00062
Ag5 -0.00029 -0.00022 0.00004
I1 -0.00025 0.00001 -0.00005
I2 -0.00005 0.00131 -0.00093
I3 -0.00527 -0.00007 -0.00265
I4 -0.00248 -0.00446 0.00159
I5 0.05573 -0.00161 -0.01683
I6 -0.00434 0.00015 0.00185
I7 -0.00036 0.00295 0.00203
I8 0.00056 0.00118 0.00091
I9 -0.00041 0.00038 0.00042
I10 -0.00072 0.00004 -0.00006
I11 -0.00204 -0.00255 0.00155
I12 -0.00525 -0.00047 -0.00198
I13 -0.00067 0.00067 0.00047
I14 -0.00662 0.00214 0.00613
I15 -0.00013 0.00023 -0.00005
I16 -0.00032 -0.00012 -0.00001
I17 -0.00040 0.00005 -0.00001
I18 -0.00158 0.00237 -0.00224
I19 0.00029 0.00026 0.00030
I20 -0.00022 -0.00007 -0.00005
I21 -0.00042 -0.00048 -0.00020
I22 0.00034 -0.00032 0.00042
I23 -0.00042 0.00016 -0.00212
I24 -0.00054 0.00005 -0.00013

I5 moved by -0.00429 0.01437 0.00000; energy -279869.494584
Na1 -0.00015 -0.00045 -0.00025
Cu1 0.00069 -0.00013 -0.00008
Cu2 -0.00176 0.02635 -0.00951
Cu3 -0.00051 -0.00040 -0.00077
Cu4 -0.00061 0.00028 -0.00003
Cu5 0.00033 -0.00064 -0.00012
Cu6 0.00023 -0.00001 0.00039
Zn1 0.00152 0.00025 0.00075
Zn2 -0.00008 0.00000 -0.00099
Zn3 0.00012 -0.00093 0.00076
Zn4 0.00083 -0.00001 -0.00053
Zn5 0.00013 -0.00187 0.00019
Zn6 -0.00621 0.01860 0.02537
Ag1 0.00033 -0.00005 -0.00013
Ag2 0.00203 -0.00097 0.00001
Ag3 0.00007 -0.00034 -0.00014
Ag4 0.00014 0.00018 -0.00062
Ag5 -0.00011 -0.00055 -0.00031
I1 -0.00035 0.00022 0.00005
I2 -0.00138 0.00313 -0.00310
I3 -0.00151 -0.00023 -0.00037
I4 0.00222 0.00576 -0.00186
I5 0.01751 -0.07883 -0.02037
I6 -0.00215 0.00056 0.00128
I7 -0.00305 0.01087 0.00601
I8 -0.00047 0.00766 0.00300
I9 -0.00032 0.00041 0.00051
I10 -0.00028 0.00018 0.00020
I11 0.00068 0.00319 -0.00107
I12 -0.00064 -0.00055 -0.00043
I13 -0.00049 0.00069 0.00024
I14 -0.00268 0.00085 0.00337
I15 -0.00011 0.00009 -0.00001
I16 0.00011 0.00005 0.00110
I17 -0.00038 -0.00011 -0.00005
I18 -0.00396 0.00529 -0.00462
I19 0.00016 0.00043 0.00010
I20 -0.00041 0.00006 -0.00017
I21 -0.00033 -0.00032 -0.00027
I22 0.00131 0.00050 0.00016
I23 0.00004 0.00093 0.00224
I24 -0.00049 -0.00016 0.00007

I5 moved by 0.00429 -0.01437 0.00000; energy -279869.494563
Na1 -0.00077 0.00072 -0.00181
Cu1 -0.00017 -0.00014 -0.00042
Cu2 0.00194 -0.02859 0.01023
Cu3 0.00065 0.00080 -0.00069
Cu4 -0.00027 0.00009 0.00037
Cu5 0.00018 0.00015 0.00038
Cu6 0.00041 -0.00066 -0.00015
Zn1 0.00042 -0.00044 0.00093
Zn2 0.00127 0.00052 0.00074
Zn3 -0.00048 -0.00095 -0.00002
Zn4 -0.00086 0.00006 -0.00017
Zn5 -0.00079 0.00098 -0.00024
Zn6 0.00625 -0.01873 -0.02413
Ag1 0.00073 0.00011 0.00019
Ag2 -0.00107 0.00042 -0.00044
Ag3 -0.00039 -0.00044 -0.00054
Ag4 0.00007 -0.00004 -0.00004
Ag5 -0.00022 -0.00001 0.00018
I1 -0.00010 -0.00004 0.00008
I2 0.00188 -0.00232 0.00315
I3 0.00075 0.00000 0.00064
I4 -0.00216 -0.00606 0.00206
I5 -0.01780 0.08192 0.01843
I6 0.00119 -0.00025 -0.00203
I7 0.00295 -0.01089 -0.00566
I8 0.00102 -0.00720 -0.00215
I9 -0.00039 0.00002 0.00032
I10 -0.00076 -0.00009 -0.00030
I11 -0.00104 -0.00241 0.00147
I12 0.00117 -0.00020 0.00077
I13 -0.00002 0.00010 -0.00059
I14 0.00316 -0.00048 -0.00293
I15 0.00006 0.00020 0.00011
I16 -0.00059 -0.00032 -0.00097
I17 -0.00034 0.00018 0.00001
I18 0.00424 -0.00477 0.00556
I19 0.00043 0.00022 0.00010
I20 -0.00016 -0.00013 -0.00017
I21 0.00023 -0.00084 -0.00035
I22 0.00010 -0.00052 0.00035
I23 -0.00021 -0.00013 -0.00215
I24 -0.00047 0.00017 -0.00010

I5 moved by -0.00399 -0.00541 0.01341; energy -279869.494661
Na1 -0.00058 -0.00006 -0.00083
Cu1 0.00082 -0.00011 -0.00004
Cu2 0.00141 -0.01956 0.00703
Cu3 0.00016 0.00043 -0.00035
Cu4 -0.00054 0.00027 -0.00001
Cu5 0.00026 -0.00085 -0.00061
Cu6 0.00030 0.00009 -0.00040
Zn1 0.00214 0.00059 0.00068
Zn2 -0.00008 0.00001 -0.00104
Zn3 -0.00048 -0.00063 -0.00063
Zn4 -0.00047 -0.00034 0.00006
Zn5 -0.00069 0.00065 -0.00007
Zn6 -0.00739 0.01685 0.02851
Ag1 0.00073 0.00003 0.00013
Ag2 -0.01331 -0.00397 0.00201
Ag3 -0.00045 -0.00029 -0.00071
Ag4 -0.00001 0.00016 -0.00086
Ag5 0.00020 -0.00066 -0.00069
I1 -0.00018 0.00008 -0.00001
I2 0.00182 -0.00210 0.00296
I3 -0.00060 -0.00010 -0.00024
I4 -0.00317 -0.00625 0.00200
I5 0.02964 0.01644 -0.06341
I6 -0.00404 0.00051 0.00200
I7 -0.00018 0.00184 0.00160
I8 0.00013 -0.00082 0.00019
I9 -0.00029 0.00021 0.00032
I10 -0.00036 0.00014 0.00056
I11 -0.00192 -0.00350 0.00168
I12 -0.00109 -0.00062 0.00010
I13 -0.00051 0.00053 0.00062
I14 -0.00600 0.00249 0.00527
I15 0.00002 0.00017 0.00007
I16 0.00033 0.00007 0.00201
I17 -0.00041 0.00005 0.00013
I18 0.00364 -0.00343 0.00407
I19 0.00034 0.00028 0.00025
I20 -0.00031 -0.00021 0.00007
I21 -0.00044 -0.00059 0.00017
I22 0.00028 -0.00041 0.00051
I23 0.00182 0.00280 0.00690
I24 -0.00053 -0.00018 0.00002

I5 moved by 0.00399 0.00541 -0.01341; energy -279869.494663
Na1 -0.00035 0.00032 -0.00123
Cu1 -0.00029 -0.00016 -0.00046
Cu2 -0.00120 0.01914 -0.00716
Cu3 -0.00001 -0.00003 -0.00112
Cu4 -0.00034 0.00009 0.00035
Cu5 0.00025 0.00036 0.00086
Cu6 0.00034 -0.00076 0.00064
Zn1 -0.00022 -0.00079 0.00099
Zn2 0.00126 0.00051 0.00079
Zn3 0.00012 -0.00126 0.00137
Zn4 0.00044 0.00038 -0.00075
Zn5 0.00004 -0.00153 0.00001
Zn6 0.00741 -0.01646 -0.02765
Ag1 0.00033 0.00003 -0.00006
Ag2 0.01510 0.00364 -0.00246
Ag3 0.00013 -0.00049 0.00004
Ag4 0.00022 -0.00001 0.00021
Ag5 -0.00052 0.00010 0.00056
I1 -0.00027 0.00011 0.00014
I2 -0.00135 0.00293 -0.00289
I3 -0.00014 -0.00012 0.00052
I4 0.00321 0.00591 -0.00182
I5 -0.03065 -0.01611 0.06260
I6 0.00315 -0.00023 -0.00279
I7 -0.00004 -0.00152 -0.00101
I8 0.00042 0.00098 0.00059
I9 -0.00043 0.00023 0.00051
I10 -0.00068 -0.00004 -0.00066
I11 0.00159 0.00436 -0.00130
I12 0.00161 -0.00012 0.00021
I13 0.00000 0.00026 -0.00097
I14 0.00638 -0.00206 -0.00478
I15 -0.00007 0.00013 0.00004
I16 -0.00082 -0.00036 -0.00194
I17 -0.00031 0.00002 -0.00017
I18 -0.00338 0.00399 -0.00322
I19 0.00024 0.00037 -0.00005
I20 -0.00026 0.00014 -0.00041
I21 0.00033 -0.00057 -0.00079
I22 0.00113 0.00037 0.00000
I23 -0.00193 -0.00195 -0.00670
I24 -0.00044 0.00018 -0.00006

I6 moved by 0.01500 0.00000 0.00000; energy -279869.494493
Na1 -0.00042 -0.00015 -0.00104
Cu1 0.00024 -0.00052 -0.00100
Cu2 -0.00006 0.00008 0.00028
Cu3 -0.00005 0.00051 -0.00041
Cu4 -0.00174 0.00001 -0.00030
Cu5 0.00019 -0.00042 0.00020
Cu6 0.00086 -0.00037 0.00033
Zn1 0.04638 0.02039 -0.01318
Zn2 0.00016 -0.00053 -0.00031
Zn3 -0.00095 -0.00037 0.00051
Zn4 0.00014 -0.00014 -0.00007
Zn5 -0.00119 -0.00046 -0.00051
Zn6 0.00028 0.00052 0.00086
Ag1 0.00037 0.00092 -0.00034
Ag2 0.00290 -0.00543 -0.00594
Ag3 -0.00084 -0.00061 -0.00020
Ag4 0.01157 -0.00393 0.01324
Ag5 -0.00016 0.00042 -0.00017
I1 -0.00008 0.00033 0.00044
I2 0.00053 0.00041 0.00005
I3 0.00892 0.00118 0.00396
I4 0.00021 -0.00014 0.00009
I5 0.00362 -0.00036 -0.00296
I6 -0.09266 -0.01453 0.00787
I7 0.00333 0.00429 -0.00141
I8 0.00012 -0.00007 0.00021
I9 0.00001 -0.00158 0.00152
I10 -0.00024 0.00013 -0.00001
I11 0.00015 -0.00130 -0.00052
I12 0.00020 -0.00060 0.00033
I13 -0.00006 0.00086 -0.00024
I14 0.00066 0.00010 0.00016
I15 0.00008 0.00029 -0.00007
I16 0.00465 0.00070 0.00150
I17 0.00063 -0.00247 0.00191
I18 -0.00002 0.00027 0.00029
I19 0.00132 0.00065 0.00285
I20 -0.00019 -0.00101 -0.00026
I21 0.00725 -0.00115 -0.00551
I22 0.00142 -0.00011 -0.00006
I23 -0.00033 0.00033 -0.00015
I24 0.00278 0.00385 -0.00193

I6 moved by -0.01500 0.00000 0.00000; energy -279869.494520
Na1 -0.00051 0.00043 -0.00102
Cu1 0.00029 0.00024 0.00049
Cu2 0.00009 0.00054 -0.00050
Cu3 0.00020 -0.00010 -0.00105
Cu4 0.00084 0.00035 0.00063
Cu5 0.00032 -0.00007 0.00006
Cu6 -0.00022 -0.00031 -0.00009
Zn1 -0.04152 -0.01907 0.01374
Zn2 0.00104 0.00105 0.00008
Zn3 0.00058 -0.00151 0.00023
Zn4 -0.00018 0.00017 -0.00062
Zn5 0.00053 -0.00041 0.00043
Zn6 -0.00002 -0.00110 -0.00084
Ag1 0.00069 -0.00086 0.00042
Ag2 -0.00175 0.00511 0.00566
Ag3 0.00051 -0.00017 -0.00048
Ag4 -0.01189 0.00432 -0.01482
Ag5 -0.00017 -0.00098 0.00004
I1 -0.00037 -0.00015 -0.00030
I2 0.00001 0.00032 0.00011
I3 -0.00946 -0.00136 -0.00357
I4 -0.00009 -0.00010 0.00007
I5 -0.00416 0.00080 0.00323
I6 0.08922 0.01300 -0.00677
I7 -0.00363 -0.00416 0.00199
I8 0.00042 0.00029 0.00058
I9 -0.00074 0.00201 -0.00069
I10 -0.00081 -0.00004 -0.00010
I11 -0.00050 0.00207 0.00091
I12 0.00032 -0.00014 -0.00005
I13 -0.00045 -0.00008 -0.00011
I14 -0.00016 0.00028 0.00026
I15 -0.00013 0.00002 0.00018
I16 -0.00528 -0.00100 -0.00138
I17 -0.00134 0.00256 -0.00197
I18 0.00021 0.00034 0.00050
I19 -0.00072 0.00001 -0.00263
I20 -0.00039 0.00095 -0.00008
I21 -0.00725 -0.00002 0.00476
I22 0.00000 0.00008 0.00057
I23 0.00016 0.00048 0.00025
I24 -0.00372 -0.00381 0.00188

I6 moved by -0.00429 0.01437 0.00000; energy -279869.494880
Na1 -0.00043 0.00020 -0.00112
Cu1 0.00018 -0.00003 0.00000
Cu2 0.00005 0.00025 -0.00015
Cu3 0.00025 -0.00023 -0.00127
Cu4 0.00027 0.00044 0.00015
Cu5 0.00010 -0.00052 0.00011
Cu6 0.00024 -0.00051 0.00050
Zn1 0.00961 0.00479 -0.00181
Zn2 0.00076 -0.00011 -0.00002
Zn3 0.00047 -0.00192 0.00093
Zn4 -0.00006 0.00011 -0.00045
Zn5 -0.00046 -0.00027 -0.00033
Zn6 0.00010 -0.00056 0.00001
Ag1 0.00064 -0.00036 0.00012
Ag2 -0.00757 0.01213 0.01568
Ag3 -0.00074 -0.00044 -0.00016
Ag4 -0.00867 0.00117 -0.01113
Ag5 0.00003 -0.00086 -0.00003
I1 -0.00029 0.00015 0.00014
I2 0.00029 0.00045 0.00003
I3 -0.00207 -0.00090 -0.00097
I4 0.00009 -0.00017 0.00018
I5 -0.00135 0.00079 0.00156
I6 0.01275 -0.03945 -0.00364
I7 0.00179 0.00207 -0.00071
I8 0.00029 0.00025 0.00046
I9 -0.00141 0.00349 -0.00166
I10 -0.00056 0.00016 -0.00006
I11 -0.00126 0.00572 0.00116
I12 0.00085 -0.00021 0.00252
I13 -0.00014 0.00071 -0.00021
I14 0.00004 0.00030 0.00011
I15 -0.00002 0.00001 0.00007
I16 -0.00096 -0.00015 -0.00044
I17 -0.00158 0.00396 -0.00219
I18 0.00008 0.00036 0.00040
I19 0.00019 0.00066 0.00086
I20 -0.00078 0.00425 0.00037
I21 -0.00353 -0.00039 0.00268
I22 0.00032 0.00008 0.00036
I23 -0.00010 0.00047 -0.00008
I24 0.00262 0.00415 -0.00198

I6 moved by 0.00429 -0.01437 0.00000; energy -279869.494873
Na1 -0.00050 0.00008 -0.00094
Cu1 0.00035 -0.00023 -0.00050
Cu2 -0.00002 0.00037 -0.00006
Cu3 -0.00010 0.00065 -0.00020
Cu4 -0.00116 -0.00007 0.00018
Cu5 0.00042 0.00004 0.00015
Cu6 0.00040 -0.00016 -0.00026
Zn1 -0.00789 -0.00523 0.00358
Zn2 0.00045 0.00063 -0.00021
Zn3 -0.00083 0.00006 -0.00021
Zn4 0.00002 -0.00008 -0.00025
Zn5 -0.00019 -0.00060 0.00026
Zn6 0.00015 0.00000 0.00003
Ag1 0.00042 0.00041 -0.00004
Ag2 0.00831 -0.01218 -0.01526
Ag3 0.00041 -0.00034 -0.00052
Ag4 0.00875 -0.00117 0.01027
Ag5 -0.00037 0.00030 -0.00010
I1 -0.00016 0.00004 -0.00001
I2 0.00024 0.00028 0.00014
I3 0.00128 0.00068 0.00124
I4 0.00003 -0.00006 -0.00002
I5 0.00088 -0.00036 -0.00134
I6 -0.01298 0.03977 0.00207
I7 -0.00204 -0.00183 0.00126
I8 0.00026 -0.00002 0.00032
I9 0.00073 -0.00314 0.00258
I10 -0.00049 -0.00006 -0.00005
I11 0.00087 -0.00481 -0.00074
I12 -0.00031 -0.00054 -0.00220
I13 -0.00037 0.00007 -0.00014
I14 0.00047 0.00009 0.00029
I15 -0.00003 0.00030 0.00004
I16 0.00048 -0.00013 0.00057
I17 0.00085 -0.00385 0.00210
I18 0.00011 0.00025 0.00039
I19 0.00040 0.00000 -0.00062
I20 0.00022 -0.00449 -0.00075
I21 0.00343 -0.00075 -0.00331
I22 0.00110 -0.00011 0.00015
I23 -0.00007 0.00034 0.00018
I24 -0.00354 -0.00410 0.00192

I6 moved by -0.00399 -0.00541 0.01341; energy -279869.494657
Na1 -0.00044 0.00028 -0.00103
Cu1 -0.00014 -0.00055 -0.00024
Cu2 0.00007 0.00069 -0.00041
Cu3 0.00013 0.00065 -0.00099
Cu4 0.00069 0.00053 0.00019
Cu5 0.00026 -0.00052 0.00005
Cu6 0.00031 -0.00004 -0.00041
Zn1 -0.03080 -0.01478 0.01295
Zn2 0.00085 0.00057 0.00001
Zn3 0.00001 -0.00086 0.00121
Zn4 0.00006 0.00116 -0.00109
Zn5 -0.00085 0.00006 -0.00042
Zn6 -0.00001 -0.00107 -0.00101
Ag1 0.00029 0.00017 0.00013
Ag2 -0.00498 0.00921 0.00747
Ag3 0.00059 -0.00021 -0.00059
Ag4 0.01413 -0.00414 0.01409
Ag5 -0.00011 -0.00083 0.00006
I1 -0.00022 0.00028 0.00056
I2 0.00019 0.00033 0.00002
I3 0.00000 -0.00001 0.00036
I4 0.00003 -0.00028 0.00009
I5 -0.00331 0.00117 0.00292
I6 0.03489 0.01905 -0.06081
I7 -0.00355 -0.00379 0.00177
I8 0.00036 0.00015 0.00052
I9 0.00076 -0.00282 0.00276
I10 -0.00066 -0.00007 -0.00015
I11 -0.00074 0.00119 0.00070
I12 0.00259 0.00013 0.00596
I13 -0.00049 0.00008 0.00001
I14 -0.00003 0.00032 0.00057
I15 -0.00008 -0.00007 0.00031
I16 -0.00113 -0.00070 0.00061
I17 0.00106 -0.00340 0.00187
I18 0.00002 0.00025 0.00054
I19 0.00142 0.00176 0.00472
I20 -0.00034 0.00040 -0.00029
I21 -0.00676 0.00041 0.00414
I22 0.00031 -0.00016 0.00073
I23 0.00014 0.00048 0.00030
I24 -0.00452 -0.00503 0.00181

I6 moved by 0.00399 0.00541 -0.01341; energy -279869.494661
Na1 -0.00049 0.00000 -0.00103
Cu1 0.00065 0.00027 -0.00026
Cu2 -0.00004 -0.00007 0.00019
Cu3 0.00002 -0.00023 -0.00047
Cu4 -0.00159 -0.00017 0.00013
Cu5 0.00026 0.00004 0.00020
Cu6 0.00033 -0.00064 0.00065
Zn1 0.03419 0.01507 -0.01133
Zn2 0.00036 -0.00007 -0.00024
Zn3 -0.00037 -0.00102 -0.00047
Zn4 -0.00010 -0.00110 0.00040
Zn5 0.00020 -0.00095 0.00034
Zn6 0.00027 0.00049 0.00104
Ag1 0.00077 -0.00011 -0.00005
Ag2 0.00588 -0.00921 -0.00768
Ag3 -0.00093 -0.00057 -0.00008
Ag4 -0.01459 0.00438 -0.01518
Ag5 -0.00022 0.00027 -0.00019
I1 -0.00023 -0.00010 -0.00043
I2 0.00035 0.00040 0.00014
I3 -0.00082 -0.00021 -0.00012
I4 0.00010 0.00004 0.00006
I5 0.00277 -0.00073 -0.00266
I6 -0.03650 -0.01968 0.06029
I7 0.00323 0.00394 -0.00121
I8 0.00019 0.00008 0.00026
I9 -0.00143 0.00314 -0.00186
I10 -0.00039 0.00017 0.00004
I11 0.00038 -0.00044 -0.00030
I12 -0.00199 -0.00086 -0.00553
I13 -0.00002 0.00071 -0.00036
I14 0.00053 0.00007 -0.00016
I15 0.00003 0.00036 -0.00020
I16 0.00070 0.00044 -0.00047
I17 -0.00180 0.00352 -0.00194
I18 0.00017 0.00035 0.00025
I19 -0.00084 -0.00116 -0.00459
I20 -0.00024 -0.00045 -0.00004
I21 0.00680 -0.00160 -0.00486
I22 0.00111 0.00013 -0.00021
I23 -0.00030 0.00033 -0.00020
I24 0.00362 0.00514 -0.00187

I7 moved by 0.01500 0.00000 0.00000; energy -279869.494748
Na1 -0.00145 0.00294 -0.00144
Cu1 0.00023 -0.00023 -0.00021
Cu2 0.00626 -0.00649 -0.01267
Cu3 -0.00023 0.00028 -0.00076
Cu4 -0.00081 0.00013 -0.00021
Cu5 0.00023 -0.00027 0.00017
Cu6 0.00059 -0.00070 -0.00026
Zn1 0.00007 0.00005 0.00102
Zn2 0.02736 -0.00151 0.02698
Zn3 -0.00052 -0.00104 0.00044
Zn4 -0.00113 -0.00026 -0.00022
Zn5 -0.00028 -0.00078 0.00002
Zn6 0.00018 -0.00003 -0.00003
Ag1 -0.00027 0.00038 0.00059
Ag2 0.00041 -0.00048 -0.00028
Ag3 -0.00018 -0.00045 -0.00019
Ag4 0.00045 0.00016 -0.00028
Ag5 -0.00098 -0.00008 -0.00104
I1 -0.00023 0.00029 0.00002
I2 0.00039 0.00006 -0.00025
I3 -0.00021 -0.00018 0.00019
I4 0.00502 0.00025 -0.00380
I5 0.00003 -0.00284 -0.00114
I6 0.00304 0.00324 -0.00192
I7 -0.05856 0.00836 -0.01676
I8 0.00045 -0.00050 0.00057
I9 0.00428 0.00034 0.00163
I10 0.00829 0.00131 0.00315
I11 -0.00011 0.00058 0.00014
I12 0.00043 -0.00029 0.00018
I13 0.00007 0.00028 0.00040
I14 0.00011 0.00019 0.00029
I15 0.00052 -0.00017 0.00036
I16 0.00157 -0.00302 0.00390
I17 -0.00035 0.00000 0.00005
I18 0.00135 0.00084 0.00319
I19 0.00026 0.00036 0.00014
I20 0.00288 -0.00053 -0.00225
I21 0.00016 -0.00074 -0.00035
I22 0.00075 -0.00005 0.00025
I23 0.00010 0.00031 0.00030
I24 -0.00015 0.00027 0.00008

I7 moved by -0.01500 0.00000 0.00000; energy -279869.494748
Na1 0.00056 -0.00250 -0.00066
Cu1 0.00029 -0.00004 -0.00029
Cu2 -0.00616 0.00732 0.01274
Cu3 0.00038 0.00013 -0.00071
Cu4 -0.00008 0.00024 0.00054
Cu5 0.00028 -0.00021 0.00009
Cu6 0.00005 0.00002 0.00050
Zn1 0.00185 -0.00024 0.00065
Zn2 -0.02695 0.00216 -0.02873
Zn3 0.00016 -0.00084 0.00030
Zn4 0.00109 0.00030 -0.00048
Zn5 -0.00037 -0.00010 -0.00008
Zn6 0.00008 -0.00054 0.00008
Ag1 0.00132 -0.00033 -0.00052
Ag2 0.00069 0.00000 -0.00021
Ag3 -0.00015 -0.00034 -0.00049
Ag4 -0.00024 -0.00001 -0.00038
Ag5 0.00065 -0.00050 0.00092
I1 -0.00022 -0.00011 0.00011
I2 0.00014 0.00067 0.00041
I3 -0.00056 -0.00004 0.00008
I4 -0.00494 -0.00050 0.00401
I5 -0.00047 0.00326 0.00134
I6 -0.00392 -0.00284 0.00115
I7 0.05897 -0.00858 0.01866
I8 0.00010 0.00072 0.00021
I9 -0.00480 0.00009 -0.00073
I10 -0.00955 -0.00127 -0.00333
I11 -0.00025 0.00019 0.00026
I12 0.00012 -0.00046 0.00015
I13 -0.00058 0.00053 -0.00072
I14 0.00040 0.00019 0.00012
I15 -0.00057 0.00046 -0.00025
I16 -0.00205 0.00277 -0.00380
I17 -0.00037 0.00006 -0.00009
I18 -0.00117 -0.00024 -0.00242
I19 0.00033 0.00029 0.00006
I20 -0.00338 0.00043 0.00183
I21 -0.00026 -0.00042 -0.00027
I22 0.00066 0.00002 0.00027
I23 -0.00026 0.00050 -0.00021
I24 -0.00081 -0.00025 -0.00011

I7 moved by -0.00429 0.01437 0.00000; energy -279869.494760
Na1 0.00157 0.02270 -0.00750
Cu1 0.00037 -0.00045 -0.00025
Cu2 -0.00738 0.00712 0.01542
Cu3 0.00023 0.00008 -0.00067
Cu4 0.00024 0.00034 0.00117
Cu5 0.00040 -0.00020 -0.00013
Cu6 0.00026 -0.00030 0.00023
Zn1 0.00043 -0.00033 0.00092
Zn2 -0.00888 0.00259 -0.00863
Zn3 0.00038 -0.00112 0.00018
Zn4 0.00051 0.00012 -0.00010
Zn5 -0.00060 -0.00008 0.00051
Zn6 0.00048 -0.00094 -0.00212
Ag1 0.00082 0.00011 -0.00009
Ag2 0.00011 -0.00045 -0.00031
Ag3 -0.00035 -0.00075 -0.00064
Ag4 -0.00046 -0.00008 0.00001
Ag5 0.00014 -0.00013 -0.00015
I1 0.00031 0.00054 -0.00043
I2 -0.00021 0.00124 0.00075
I3 -0.00017 -0.00008 0.00027
I4 -0.00201 -0.00045 0.00214
I5 -0.00304 0.01129 0.00559
I6 0.00259 0.00245 -0.00160
I7 0.02501 -0.05226 -0.00241
I8 -0.00008 0.00157 0.00024
I9 -0.00185 0.00005 -0.00007
I10 -0.00132 -0.00082 -0.00036
I11 -0.00025 0.00036 0.00015
I12 0.00026 -0.00016 0.00013
I13 -0.00012 0.00096 0.00225
I14 0.00005 0.00022 0.00041
I15 -0.00059 0.00055 -0.00050
I16 -0.00400 0.00514 -0.00643
I17 -0.00038 0.00012 0.00002
I18 -0.00056 0.00032 0.00082
I19 0.00031 0.00024 0.00000
I20 -0.00242 0.00030 0.00142
I21 -0.00010 -0.00067 -0.00042
I22 0.00079 0.00004 0.00008
I23 -0.00017 0.00054 0.00019
I24 -0.00031 0.00028 -0.00010

I7 moved by 0.00429 -0.01437 0.00000; energy -279869.494751
Na1 -0.00262 -0.02358 0.00585
Cu1 0.00015 0.00018 -0.00024
Cu2 0.00714 -0.00639 -0.01483
Cu3 -0.00009 0.00033 -0.00080
Cu4 -0.00112 0.00004 -0.00083
Cu5 0.00012 -0.00028 0.00039
Cu6 0.00038 -0.00037 0.00001
Zn1 0.00149 0.00014 0.00075
Zn2 0.01010 -0.00226 0.00840
Zn3 -0.00075 -0.00077 0.00056
Zn4 -0.00055 -0.00008 -0.00060
Zn5 -0.00005 -0.00081 -0.00057
Zn6 -0.00022 0.00038 0.00213
Ag1 0.00022 -0.00005 0.00016
Ag2 0.00099 -0.00002 -0.00018
Ag3 0.00002 -0.00003 -0.00004
Ag4 0.00067 0.00023 -0.00066
Ag5 -0.00048 -0.00043 0.00002
I1 -0.00077 -0.00036 0.00057
I2 0.00076 -0.00054 -0.00060
I3 -0.00059 -0.00014 0.00000
I4 0.00214 0.00021 -0.00199
I5 0.00251 -0.01061 -0.00525
I6 -0.00350 -0.00212 0.00085
I7 -0.02488 0.05344 0.00176
I8 0.00063 -0.00134 0.00055
I9 0.00116 0.00039 0.00090
I10 0.00031 0.00091 0.00027
I11 -0.00011 0.00042 0.00025
I12 0.00028 -0.00059 0.00020
I13 -0.00038 -0.00015 -0.00259
I14 0.00045 0.00016 0.00000
I15 0.00054 -0.00026 0.00060
I16 0.00347 -0.00534 0.00645
I17 -0.00034 -0.00006 -0.00006
I18 0.00075 0.00028 -0.00004
I19 0.00028 0.00041 0.00020
I20 0.00189 -0.00037 -0.00179
I21 0.00000 -0.00049 -0.00021
I22 0.00062 -0.00006 0.00043
I23 0.00000 0.00027 -0.00010
I24 -0.00064 -0.00027 0.00007

I7 moved by -0.00399 -0.00541 0.01341; energy -279869.494717
Na1 -0.00099 -0.01591 0.00294
Cu1 0.00022 0.00019 -0.00030
Cu2 -0.00765 0.00963 0.01882
Cu3 -0.00024 0.00037 -0.00079
Cu4 -0.00100 0.00009 -0.00085
Cu5 0.00084 -0.00013 -0.00038
Cu6 0.00069 -0.00081 -0.00030
Zn1 0.00160 0.00010 0.00078
Zn2 0.01590 -0.00055 0.01852
Zn3 -0.00001 -0.00122 0.00043
Zn4 -0.00090 -0.00046 -0.00072
Zn5 0.00011 0.00062 -0.00092
Zn6 0.00029 0.00028 -0.00062
Ag1 0.00057 -0.00018 0.00075
Ag2 0.00044 -0.00018 -0.00015
Ag3 -0.00021 -0.00109 -0.00025
Ag4 0.00081 0.00034 -0.00070
Ag5 0.00004 -0.00024 -0.00013
I1 -0.00068 -0.00050 0.00044
I2 0.00023 0.00027 -0.00023
I3 -0.00060 -0.00012 -0.00009
I4 -0.00618 -0.00008 0.00479
I5 -0.00086 0.00218 0.00136
I6 -0.00440 -0.00316 0.00114
I7 -0.00278 0.00998 -0.06750
I8 0.00050 -0.00027 0.00076
I9 0.00093 0.00042 0.00062
I10 -0.00042 -0.00001 -0.00014
I11 -0.00016 0.00045 0.00014
I12 0.00046 -0.00038 0.00049
I13 0.00097 0.00272 0.00530
I14 0.00011 0.00003 0.00029
I15 0.00029 -0.00005 0.00086
I16 0.00376 -0.00500 0.00558
I17 -0.00042 0.00010 0.00002
I18 0.00147 0.00217 0.00677
I19 0.00031 0.00021 0.00037
I20 -0.00306 0.00077 0.00175
I21 0.00001 -0.00057 -0.00024
I22 0.00065 -0.00015 0.00045
I23 -0.00017 0.00028 0.00035
I24 -0.00043 -0.00016 0.00059

I7 moved by 0.00399 0.00541 -0.01341; energy -279869.494714
Na1 0.00010 0.01570 -0.00499
Cu1 0.00030 -0.00046 -0.00020
Cu2 0.00722 -0.00810 -0.01786
Cu3 0.00038 0.00004 -0.00068
Cu4 0.00012 0.00029 0.00119
Cu5 -0.00034 -0.00035 0.00064
Cu6 -0.00005 0.00013 0.00054
Zn1 0.00033 -0.00028 0.00090
Zn2 -0.01546 0.00098 -0.01925
Zn3 -0.00034 -0.00066 0.00030
Zn4 0.00087 0.00050 0.00002
Zn5 -0.00076 -0.00150 0.00085
Zn6 -0.00004 -0.00084 0.00067
Ag1 0.00048 0.00024 -0.00068
Ag2 0.00067 -0.00029 -0.00033
Ag3 -0.00012 0.00031 -0.00043
Ag4 -0.00060 -0.00019 0.00004
Ag5 -0.00038 -0.00033 0.00000
I1 0.00023 0.00067 -0.00030
I2 0.00031 0.00047 0.00040
I3 -0.00016 -0.00011 0.00036
I4 0.00618 -0.00015 -0.00456
I5 0.00041 -0.00180 -0.00117
I6 0.00355 0.00357 -0.00190
I7 0.00370 -0.01015 0.06740
I8 0.00005 0.00048 0.00002
I9 -0.00164 0.00002 0.00019
I10 -0.00057 0.00011 0.00004
I11 -0.00020 0.00032 0.00026
I12 0.00008 -0.00036 -0.00016
I13 -0.00150 -0.00200 -0.00575
I14 0.00041 0.00035 0.00012
I15 -0.00034 0.00035 -0.00076
I16 -0.00431 0.00482 -0.00552
I17 -0.00030 -0.00004 -0.00006
I18 -0.00123 -0.00154 -0.00584
I19 0.00027 0.00044 -0.00016
I20 0.00257 -0.00087 -0.00214
I21 -0.00012 -0.00059 -0.00037
I22 0.00077 0.00012 0.00006
I23 0.00001 0.00053 -0.00025
I24 -0.00052 0.00017 -0.00062

I8 moved by 0.01500 0.00000 0.00000; energy -279869.494686
Na1 0.00861 -0.00200 0.01152
Cu1 -0.00018 -0.00043 -0.00058
Cu2 -0.00010 0.00042 -0.00005
Cu3 0.02752 0.00852 -0.01300
Cu4 -0.00043 -0.00021 -0.00008
Cu5 -0.00004 -0.00009 0.00069
Cu6 0.00053 0.00031 0.00011
Zn1 0.00107 0.00001 0.00051
Zn2 0.00034 0.00021 -0.00017
Zn3 0.00062 -0.00084 0.00087
Zn4 -0.00015 -0.00011 -0.00034
Zn5 -0.00241 -0.00083 0.00173
Zn6 0.00298 0.00076 -0.00031
Ag1 0.00033 0.00000 0.00000
Ag2 0.00042 0.00013 -0.00034
Ag3 -0.00045 -0.00040 -0.00039
Ag4 0.00008 0.00030 -0.00004
Ag5 0.00002 -0.00036 -0.00028
I1 0.00093 0.00014 -0.00015
I2 0.00006 0.00044 0.00077
I3 -0.00023 0.00005 0.00030
I4 0.00018 -0.00009 -0.00004
I5 -0.00051 -0.00064 -0.00049
I6 -0.00063 0.00013 -0.00032
I7 0.00007 -0.00018 0.00044
I8 -0.06773 -0.00978 0.00324
I9 0.00210 0.00314 -0.00124
I10 -0.00041 0.00008 -0.00001
I11 0.00451 -0.00074 -0.00547
I12 0.00035 -0.00036 0.00025
I13 -0.00025 0.00034 -0.00025
I14 0.00401 0.00436 -0.00155
I15 0.00008 0.00034 0.00007
I16 -0.00006 -0.00013 0.00000
I17 -0.00047 -0.00004 0.00001
I18 0.00025 -0.00003 0.00022
I19 0.00499 -0.00090 -0.00259
I20 -0.00040 -0.00007 -0.00024
I21 -0.00020 -0.00006 0.00078
I22 0.01369 0.00215 0.00304
I23 0.00114 -0.00329 0.00334
I24 -0.00022 -0.00028 0.00008

I8 moved by -0.01500 0.00000 0.00000; energy -279869.494689
Na1 -0.00972 0.00237 -0.01400
Cu1 0.00070 0.00017 0.00009
Cu2 0.00013 0.00020 -0.00016
Cu3 -0.02511 -0.00719 0.01042
Cu4 -0.00046 0.00058 0.00042
Cu5 0.00055 -0.00039 -0.00044
Cu6 0.00011 -0.00099 0.00013
Zn1 0.00086 -0.00020 0.00115
Zn2 0.00086 0.00031 -0.00007
Zn3 -0.00099 -0.00105 -0.00015
Zn4 0.00010 0.00016 -0.00033
Zn5 0.00177 -0.00006 -0.00177
Zn6 -0.00266 -0.00106 0.00027
Ag1 0.00074 0.00006 0.00008
Ag2 0.00068 -0.00061 -0.00015
Ag3 0.00012 -0.00038 -0.00029
Ag4 0.00013 -0.00016 -0.00063
Ag5 -0.00035 -0.00020 0.00015
I1 -0.00141 0.00004 0.00028
I2 0.00049 0.00029 -0.00061
I3 -0.00054 -0.00027 -0.00002
I4 -0.00006 -0.00015 0.00020
I5 0.00005 0.00109 0.00070
I6 -0.00033 0.00018 -0.00041
I7 -0.00027 0.00045 0.00009
I8 0.06592 0.00869 -0.00095
I9 -0.00280 -0.00267 0.00204
I10 -0.00064 0.00001 -0.00009
I11 -0.00479 0.00148 0.00574
I12 0.00019 -0.00039 0.00008
I13 -0.00026 0.00045 -0.00010
I14 -0.00354 -0.00403 0.00199
I15 -0.00013 -0.00005 0.00004
I16 -0.00043 -0.00014 0.00013
I17 -0.00026 0.00010 -0.00005
I18 -0.00005 0.00064 0.00057
I19 -0.00451 0.00159 0.00291
I20 -0.00017 0.00000 -0.00010
I21 0.00009 -0.00111 -0.00142
I22 -0.01195 -0.00214 -0.00241
I23 -0.00132 0.00409 -0.00323
I24 -0.00073 0.00028 -0.00011

I8 moved by -0.00429 0.01437 0.00000; energy -279869.494617
Na1 -0.00461 0.00055 -0.00706
Cu1 0.00000 -0.00002 -0.00051
Cu2 0.00033 -0.00087 0.00011
Cu3 -0.00356 -0.00004 0.00034
Cu4 -0.00047 0.00003 0.00004
Cu5 0.00015 0.00004 0.00031
Cu6 0.00015 -0.00159 -0.00004
Zn1 0.00117 -0.00087 0.00071
Zn2 0.00078 0.00047 0.00023
Zn3 -0.00040 -0.00099 0.00091
Zn4 0.00048 -0.00096 -0.00156
Zn5 -0.00038 -0.00093 -0.00008
Zn6 0.00153 0.04883 -0.00664
Ag1 -0.00051 -0.00012 0.00022
Ag2 0.00132 -0.00002 -0.00054
Ag3 0.00002 -0.00047 -0.00031
Ag4 0.00016 -0.00019 -0.00039
Ag5 -0.00036 0.00023 0.00051
I1 -0.00063 -0.00010 0.00012
I2 0.00040 0.00027 -0.00008
I3 -0.00028 0.00041 0.00013
I4 0.00009 0.00012 0.00001
I5 -0.00117 0.00749 0.00185
I6 -0.00061 0.00025 -0.00036
I7 -0.00074 0.00151 0.00015
I8 0.01083 -0.07575 0.01563
I9 0.00313 0.00646 -0.00162
I10 -0.00049 -0.00002 -0.00027
I11 -0.00126 0.00060 0.00203
I12 0.00024 -0.00010 0.00027
I13 -0.00026 0.00024 -0.00025
I14 0.00254 0.00322 -0.00094
I15 0.00000 0.00035 0.00021
I16 -0.00034 -0.00005 0.00006
I17 -0.00038 0.00008 -0.00013
I18 -0.00067 0.00271 0.00159
I19 -0.00120 0.00053 0.00149
I20 -0.00027 0.00001 -0.00029
I21 0.00001 0.00014 0.00151
I22 -0.00047 -0.00044 -0.00065
I23 -0.00346 0.00819 -0.00622
I24 -0.00080 0.00080 -0.00045

I8 moved by 0.00429 -0.01437 0.00000; energy -279869.494599
Na1 0.00366 -0.00033 0.00496
Cu1 0.00052 -0.00025 0.00001
Cu2 -0.00030 0.00149 -0.00033
Cu3 0.00365 0.00042 -0.00177
Cu4 -0.00042 0.00034 0.00029
Cu5 0.00037 -0.00052 -0.00005
Cu6 0.00050 0.00091 0.00027
Zn1 0.00076 0.00068 0.00097
Zn2 0.00043 0.00005 -0.00045
Zn3 0.00004 -0.00089 -0.00018
Zn4 -0.00053 0.00100 0.00086
Zn5 -0.00026 0.00006 0.00001
Zn6 -0.00173 -0.05294 0.00743
Ag1 0.00156 0.00018 -0.00014
Ag2 -0.00022 -0.00047 0.00006
Ag3 -0.00035 -0.00031 -0.00037
Ag4 0.00005 0.00034 -0.00027
Ag5 0.00003 -0.00079 -0.00064
I1 0.00017 0.00028 0.00001
I2 0.00014 0.00047 0.00025
I3 -0.00049 -0.00063 0.00014
I4 0.00004 -0.00036 0.00015
I5 0.00072 -0.00724 -0.00170
I6 -0.00035 0.00006 -0.00037
I7 0.00052 -0.00124 0.00036
I8 -0.00974 0.07976 -0.01569
I9 -0.00380 -0.00596 0.00241
I10 -0.00055 0.00011 0.00016
I11 0.00086 0.00019 -0.00160
I12 0.00031 -0.00064 0.00006
I13 -0.00025 0.00054 -0.00010
I14 -0.00205 -0.00287 0.00136
I15 -0.00005 -0.00005 -0.00010
I16 -0.00014 -0.00022 0.00007
I17 -0.00034 -0.00002 0.00010
I18 0.00083 -0.00199 -0.00075
I19 0.00177 0.00012 -0.00128
I20 -0.00030 -0.00008 -0.00005
I21 -0.00011 -0.00131 -0.00213
I22 0.00182 0.00040 0.00116
I23 0.00338 -0.00752 0.00646
I24 -0.00016 -0.00080 0.00043

I8 moved by -0.00399 -0.00541 0.01341; energy -279869.494728
Na1 0.00902 -0.00215 0.00988
Cu1 0.00072 -0.00022 0.00010
Cu2 -0.00012 0.00045 0.00001
Cu3 -0.01760 -0.00580 0.00661
Cu4 -0.00053 0.00019 0.00021
Cu5 0.00051 -0.00045 -0.00046
Cu6 0.00056 0.00085 0.00009
Zn1 0.00149 -0.00008 0.00048
Zn2 0.00041 0.00012 -0.00059
Zn3 -0.00017 -0.00070 -0.00104
Zn4 -0.00022 0.00073 0.00025
Zn5 0.00008 -0.00023 -0.00015
Zn6 -0.00196 -0.02614 0.00438
Ag1 0.00124 0.00015 -0.00009
Ag2 0.00054 -0.00082 0.00004
Ag3 -0.00049 -0.00022 -0.00064
Ag4 0.00012 0.00002 -0.00060
Ag5 0.00008 -0.00062 -0.00072
I1 -0.00013 0.00021 -0.00006
I2 0.00048 0.00064 0.00170
I3 -0.00050 -0.00049 0.00052
I4 0.00006 -0.00009 0.00015
I5 -0.00025 0.00005 0.00025
I6 -0.00054 0.00015 -0.00030
I7 0.00023 -0.00036 0.00062
I8 0.02271 0.04825 -0.04265
I9 -0.00414 -0.00559 0.00244
I10 -0.00057 0.00014 0.00009
I11 -0.00512 0.00195 0.00565
I12 0.00012 -0.00051 0.00006
I13 -0.00020 0.00052 -0.00001
I14 -0.00380 -0.00438 0.00159
I15 -0.00007 -0.00003 0.00015
I16 -0.00036 -0.00025 0.00019
I17 -0.00040 0.00005 0.00023
I18 0.00027 -0.00045 -0.00003
I19 -0.00300 0.00139 0.00218
I20 -0.00027 -0.00015 0.00004
I21 0.00019 0.00136 0.00390
I22 -0.00145 -0.00044 0.00009
I23 0.00346 -0.00658 0.00499
I24 -0.00042 -0.00044 0.00048

I8 moved by 0.00399 0.00541 -0.01341; energy -279869.494718
Na1 -0.01028 0.00247 -0.01216
Cu1 -0.00019 -0.00005 -0.00059
Cu2 0.00015 0.00017 -0.00022
Cu3 0.01909 0.00661 -0.00832
Cu4 -0.00036 0.00018 0.00012
Cu5 0.00001 -0.00003 0.00071
Cu6 0.00009 -0.00152 0.00014
Zn1 0.00045 -0.00010 0.00119
Zn2 0.00079 0.00040 0.00036
Zn3 -0.00020 -0.00119 0.00178
Zn4 0.00017 -0.00069 -0.00094
Zn5 -0.00071 -0.00064 0.00008
Zn6 0.00223 0.02461 -0.00446
Ag1 -0.00018 -0.00009 0.00016
Ag2 0.00057 0.00034 -0.00053
Ag3 0.00016 -0.00056 -0.00003
Ag4 0.00009 0.00013 -0.00006
Ag5 -0.00040 0.00005 0.00060
I1 -0.00032 -0.00002 0.00020
I2 0.00004 0.00009 -0.00157
I3 -0.00027 0.00027 -0.00025
I4 0.00006 -0.00014 0.00001
I5 -0.00022 0.00042 -0.00001
I6 -0.00042 0.00016 -0.00044
I7 -0.00045 0.00064 -0.00009
I8 -0.02322 -0.04752 0.04395
I9 0.00349 0.00616 -0.00165
I10 -0.00048 -0.00004 -0.00020
I11 0.00485 -0.00122 -0.00534
I12 0.00042 -0.00023 0.00027
I13 -0.00031 0.00027 -0.00034
I14 0.00421 0.00469 -0.00117
I15 0.00002 0.00032 -0.00004
I16 -0.00013 -0.00003 -0.00006
I17 -0.00032 0.00002 -0.00027
I18 -0.00008 0.00106 0.00082
I19 0.00349 -0.00071 -0.00193
I20 -0.00030 0.00008 -0.00038
I21 -0.00028 -0.00246 -0.00442
I22 0.00281 0.00040 0.00042
I23 -0.00354 0.00729 -0.00482
I24 -0.00054 0.00045 -0.00051

I9 moved by 0.01500 0.00000 0.00000; energy -279869.494752
Na1 -0.00064 0.00015 -0.00127
Cu1 0.00034 -0.00020 -0.00052
Cu2 -0.00107 0.00029 -0.00015
Cu3 0.00030 -0.00306 0.00008
Cu4 -0.00034 0.00016 0.00000
Cu5 0.00024 -0.00030 0.00029
Cu6 0.00021 0.00035 0.00091
Zn1 0.00120 -0.00030 0.00134
Zn2 -0.00037 -0.00032 -0.00093
Zn3 -0.00025 -0.00063 0.00073
Zn4 0.00327 -0.00524 -0.00865
Zn5 -0.00071 0.00023 -0.00025
Zn6 0.00028 -0.00159 -0.00002
Ag1 0.02837 0.00985 -0.00604
Ag2 0.00047 -0.00001 -0.00054
Ag3 -0.00004 -0.00043 -0.00044
Ag4 0.00004 -0.00002 -0.00028
Ag5 -0.00019 -0.00029 0.00027
I1 -0.00020 -0.00008 0.00006
I2 0.00050 0.00036 0.00005
I3 0.00150 0.00286 -0.00116
I4 0.00549 0.00007 0.00219
I5 -0.00018 0.00026 0.00022
I6 -0.00010 -0.00085 0.00055
I7 0.00434 -0.00008 0.00291
I8 0.00273 0.00445 -0.00139
I9 -0.05826 0.00079 0.01740
I10 0.00365 -0.00002 -0.00266
I11 -0.00002 -0.00214 -0.00118
I12 0.00012 -0.00155 -0.00040
I13 0.00013 0.00029 -0.00030
I14 0.00065 0.00050 0.00005
I15 0.00025 0.00040 0.00214
I16 -0.00016 -0.00021 0.00021
I17 0.00007 -0.00024 -0.00064
I18 0.00653 -0.00158 -0.00521
I19 0.00040 0.00025 0.00019
I20 -0.00024 -0.00002 -0.00001
I21 -0.00001 -0.00059 -0.00033
I22 0.00234 -0.00204 0.00305
I23 -0.00009 0.00051 -0.00018
I24 -0.00054 0.00004 -0.00012

I9 moved by -0.01500 0.00000 0.00000; energy -279869.494773
Na1 -0.00029 0.00013 -0.00079
Cu1 0.00018 -0.00007 0.00003
Cu2 0.00110 0.00032 -0.00005
Cu3 -0.00017 0.00358 -0.00161
Cu4 -0.00055 0.00020 0.00033
Cu5 0.00028 -0.00018 -0.00003
Cu6 0.00042 -0.00104 -0.00069
Zn1 0.00071 0.00011 0.00031
Zn2 0.00159 0.00084 0.00072
Zn3 -0.00010 -0.00126 0.00001
Zn4 -0.00315 0.00529 0.00792
Zn5 0.00006 -0.00111 0.00019
Zn6 -0.00002 0.00103 0.00006
Ag1 -0.02525 -0.00897 0.00554
Ag2 0.00064 -0.00046 0.00005
Ag3 -0.00029 -0.00034 -0.00023
Ag4 0.00017 0.00017 -0.00038
Ag5 -0.00015 -0.00027 -0.00040
I1 -0.00025 0.00027 0.00006
I2 0.00003 0.00037 0.00011
I3 -0.00224 -0.00305 0.00142
I4 -0.00522 -0.00029 -0.00195
I5 -0.00028 0.00017 0.00000
I6 -0.00085 0.00117 -0.00130
I7 -0.00474 0.00035 -0.00249
I8 -0.00218 -0.00424 0.00218
I9 0.05541 -0.00134 -0.01589
I10 -0.00464 0.00009 0.00249
I11 -0.00036 0.00292 0.00158
I12 0.00044 0.00080 0.00072
I13 -0.00064 0.00049 -0.00005
I14 -0.00014 -0.00011 0.00035
I15 -0.00031 -0.00011 -0.00206
I16 -0.00033 -0.00006 -0.00009
I17 -0.00080 0.00031 0.00060
I18 -0.00644 0.00223 0.00611
I19 0.00019 0.00040 0.00000
I20 -0.00033 -0.00004 -0.00032
I21 -0.00010 -0.00056 -0.00029
I22 -0.00093 0.00201 -0.00253
I23 -0.00007 0.00031 0.00028
I24 -0.00041 -0.00003 0.00009

I9 moved by -0.00429 0.01437 0.00000; energy -279869.494597
Na1 -0.00063 0.00007 -0.00111
Cu1 -0.00025 -0.00071 -0.00033
Cu2 0.00046 0.00029 0.00010
Cu3 -0.00194 0.02523 -0.00976
Cu4 -0.00054 0.00053 0.00043
Cu5 0.00006 -0.00013 -0.00009
Cu6 0.00039 -0.00074 -0.00011
Zn1 0.00129 -0.00004 0.00122
Zn2 0.00114 0.00066 -0.00017
Zn3 -0.00071 -0.00132 -0.00037
Zn4 -0.00685 0.01913 0.02390
Zn5 0.00054 -0.00047 -0.00026
Zn6 0.00058 -0.00173 0.00009
Ag1 0.00229 -0.00067 0.00016
Ag2 0.00106 -0.00122 0.00073
Ag3 -0.00010 -0.00071 -0.00060
Ag4 0.00030 0.00016 -0.00015
Ag5 -0.00011 -0.00017 -0.00036
I1 -0.00017 0.00036 0.00017
I2 0.00052 0.00051 0.00034
I3 0.00049 0.00271 -0.00105
I4 -0.00078 -0.00029 -0.00050
I5 -0.00041 0.00036 0.00008
I6 -0.00233 0.00328 -0.00326
I7 -0.00128 0.00005 -0.00031
I8 0.00233 0.00588 -0.00171
I9 0.01707 -0.07715 -0.01821
I10 -0.00227 0.00041 0.00168
I11 -0.00258 0.01042 0.00445
I12 -0.00066 0.00693 0.00272
I13 -0.00054 0.00066 -0.00014
I14 0.00083 0.00068 0.00016
I15 0.00016 0.00079 0.00252
I16 -0.00024 -0.00030 0.00014
I17 -0.00061 0.00033 0.00032
I18 -0.00270 0.00104 0.00349
I19 0.00022 0.00027 0.00007
I20 0.00014 0.00019 0.00110
I21 -0.00008 -0.00073 -0.00034
I22 -0.00323 0.00479 -0.00502
I23 -0.00025 0.00054 0.00003
I24 -0.00057 0.00008 -0.00003

I9 moved by 0.00429 -0.01437 0.00000; energy -279869.494576
Na1 -0.00030 0.00021 -0.00095
Cu1 0.00077 0.00043 -0.00017
Cu2 -0.00043 0.00033 -0.00030
Cu3 0.00225 -0.02763 0.00926
Cu4 -0.00035 -0.00016 -0.00009
Cu5 0.00045 -0.00035 0.00035
Cu6 0.00025 0.00006 0.00035
Zn1 0.00063 -0.00014 0.00045
Zn2 0.00006 -0.00014 -0.00006
Zn3 0.00034 -0.00056 0.00110
Zn4 0.00655 -0.01857 -0.02335
Zn5 -0.00118 -0.00041 0.00019
Zn6 -0.00033 0.00114 -0.00005
Ag1 -0.00136 0.00066 -0.00003
Ag2 0.00006 0.00074 -0.00122
Ag3 -0.00023 -0.00007 -0.00008
Ag4 -0.00008 -0.00001 -0.00050
Ag5 -0.00021 -0.00040 0.00023
I1 -0.00028 -0.00017 -0.00003
I2 0.00002 0.00022 -0.00018
I3 -0.00125 -0.00293 0.00131
I4 0.00089 0.00004 0.00066
I5 -0.00006 0.00008 0.00014
I6 0.00133 -0.00289 0.00241
I7 0.00108 0.00021 0.00084
I8 -0.00184 -0.00571 0.00253
I9 -0.01757 0.08008 0.01679
I10 0.00122 -0.00032 -0.00179
I11 0.00231 -0.00991 -0.00420
I12 0.00118 -0.00746 -0.00233
I13 0.00003 0.00012 -0.00021
I14 -0.00032 -0.00030 0.00025
I15 -0.00021 -0.00051 -0.00242
I16 -0.00024 0.00003 -0.00001
I17 -0.00011 -0.00026 -0.00035
I18 0.00286 -0.00044 -0.00267
I19 0.00036 0.00037 0.00013
I20 -0.00071 -0.00025 -0.00144
I21 -0.00003 -0.00043 -0.00028
I22 0.00473 -0.00490 0.00568
I23 0.00009 0.00028 0.00006
I24 -0.00039 -0.00007 0.00000

I9 moved by -0.00399 -0.00541 0.01341; energy -279869.494673
Na1 -0.00037 0.00008 -0.00096
Cu1 0.00034 0.00008 0.00012
Cu2 0.00055 0.00029 0.00012
Cu3 0.00156 -0.01981 0.00658
Cu4 -0.00045 0.00058 -0.00036
Cu5 0.00013 -0.00013 -0.00006
Cu6 0.00034 -0.00089 -0.00059
Zn1 0.00066 0.00023 -0.00015
Zn2 0.00178 0.00101 -0.00031
Zn3 -0.00079 -0.00114 -0.00047
Zn4 -0.00780 0.01652 0.02633
Zn5 -0.00078 -0.00077 0.00040
Zn6 -0.00024 0.00088 0.00009
Ag1 -0.01323 -0.00397 0.00186
Ag2 0.00038 -0.00047 -0.00004
Ag3 0.00019 -0.00076 -0.00097
Ag4 -0.00014 0.00015 -0.00067
Ag5 -0.00029 -0.00019 -0.00060
I1 -0.00016 0.00006 -0.00007
I2 0.00043 0.00045 0.00074
I3 -0.00208 -0.00392 0.00148
I4 -0.00117 -0.00038 0.00007
I5 -0.00019 0.00023 0.00002
I6 0.00103 -0.00227 0.00224
I7 -0.00029 0.00010 -0.00005
I8 -0.00293 -0.00606 0.00254
I9 0.02898 0.01752 -0.06182
I10 -0.00425 0.00044 0.00252
I11 -0.00014 0.00163 0.00135
I12 0.00021 -0.00134 0.00005
I13 -0.00064 0.00039 0.00033
I14 -0.00019 -0.00020 0.00044
I15 0.00184 0.00267 0.00683
I16 -0.00031 -0.00029 0.00008
I17 -0.00064 0.00015 0.00076
I18 -0.00576 0.00253 0.00520
I19 0.00033 0.00034 0.00009
I20 0.00045 0.00036 0.00238
I21 -0.00009 -0.00057 -0.00015
I22 0.00424 -0.00369 0.00422
I23 -0.00002 0.00035 0.00021
I24 -0.00051 -0.00015 0.00022

I9 moved by 0.00399 0.00541 -0.01341; energy -279869.494665
Na1 -0.00055 0.00020 -0.00110
Cu1 0.00018 -0.00036 -0.00062
Cu2 -0.00052 0.00033 -0.00032
Cu3 -0.00124 0.01914 -0.00793
Cu4 -0.00044 -0.00021 0.00070
Cu5 0.00039 -0.00035 0.00032
Cu6 0.00030 0.00021 0.00082
Zn1 0.00127 -0.00042 0.00183
Zn2 -0.00059 -0.00050 0.00008
Zn3 0.00041 -0.00074 0.00119
Zn4 0.00753 -0.01557 -0.02628
Zn5 0.00014 -0.00012 -0.00047
Zn6 0.00049 -0.00144 -0.00006
Ag1 0.01495 0.00418 -0.00174
Ag2 0.00072 -0.00001 -0.00045
Ag3 -0.00052 -0.00002 0.00029
Ag4 0.00035 0.00000 0.00002
Ag5 -0.00004 -0.00038 0.00048
I1 -0.00029 0.00013 0.00021
I2 0.00011 0.00028 -0.00057
I3 0.00133 0.00378 -0.00122
I4 0.00127 0.00015 0.00007
I5 -0.00028 0.00020 0.00020
I6 -0.00204 0.00267 -0.00305
I7 0.00011 0.00016 0.00059
I8 0.00340 0.00619 -0.00173
I9 -0.03022 -0.01710 0.06169
I10 0.00327 -0.00037 -0.00268
I11 -0.00023 -0.00080 -0.00091
I12 0.00034 0.00054 0.00027
I13 0.00013 0.00040 -0.00069
I14 0.00069 0.00058 -0.00004
I15 -0.00183 -0.00234 -0.00662
I16 -0.00017 0.00002 0.00004
I17 -0.00009 -0.00008 -0.00080
I18 0.00583 -0.00188 -0.00433
I19 0.00026 0.00032 0.00010
I20 -0.00105 -0.00046 -0.00280
I21 -0.00001 -0.00059 -0.00048
I22 -0.00277 0.00362 -0.00364
I23 -0.00014 0.00048 -0.00011
I24 -0.00045 0.00015 -0.00024

I10 moved by 0.01500 0.00000 0.00000; energy -279869.494535
Na1 -0.00050 0.00084 -0.00135
Cu1 0.00012 0.00012 0.00007
Cu2 0.00001 -0.00010 -0.00093
Cu3 0.00007 -0.00005 -0.00038
Cu4 0.00012 0.00015 0.00039
Cu5 -0.00105 -0.00038 -0.00035
Cu6 0.00025 -0.00054 0.00019
Zn1 0.00014 0.00049 0.00101
Zn2 0.04299 0.02076 -0.01412
Zn3 -0.00053 -0.00178 0.00028
Zn4 0.00011 0.00082 0.00053
Zn5 -0.00019 -0.00056 0.00030
Zn6 -0.00071 -0.00036 -0.00048
Ag1 0.00264 -0.00530 -0.00561
Ag2 0.00062 -0.00067 -0.00017
Ag3 -0.00016 0.00033 -0.00042
Ag4 -0.00055 -0.00014 -0.00019
Ag5 0.01061 -0.00455 0.01316
I1 0.00004 -0.00159 0.00110
I2 0.00049 0.00054 0.00013
I3 -0.00006 -0.00168 -0.00058
I4 -0.00001 -0.00034 0.00025
I5 -0.00004 0.00052 0.00048
I6 -0.00019 0.00020 -0.00042
I7 0.00893 0.00198 0.00379
I8 0.00038 0.00018 0.00040
I9 0.00375 -0.00037 -0.00276
I10 -0.08708 -0.01336 0.00810
I11 0.00163 0.00312 -0.00087
I12 0.00014 -0.00050 0.00003
I13 0.00683 -0.00024 -0.00532
I14 0.00098 0.00011 -0.00015
I15 -0.00028 0.00008 -0.00017
I16 0.00289 0.00350 -0.00179
I17 -0.00017 0.00050 -0.00010
I18 0.00050 0.00024 0.00035
I19 0.00038 0.00046 -0.00004
I20 0.00486 0.00089 0.00123
I21 0.00097 -0.00311 0.00156
I22 0.00060 -0.00005 0.00013
I23 0.00089 0.00085 0.00289
I24 -0.00042 -0.00104 -0.00014

I10 moved by -0.01500 0.00000 0.00000; energy -279869.494562
Na1 -0.00043 -0.00056 -0.00071
Cu1 0.00040 -0.00039 -0.00056
Cu2 0.00003 0.00072 0.00072
Cu3 0.00007 0.00046 -0.00109
Cu4 -0.00100 0.00022 -0.00006
Cu5 0.00156 -0.00011 0.00061
Cu6 0.00039 -0.00015 0.00005
Zn1 0.00179 -0.00067 0.00067
Zn2 -0.03907 -0.01873 0.01276
Zn3 0.00017 -0.00010 0.00047
Zn4 -0.00016 -0.00079 -0.00124
Zn5 -0.00046 -0.00033 -0.00037
Zn6 0.00096 -0.00021 0.00050
Ag1 -0.00153 0.00551 0.00588
Ag2 0.00048 0.00020 -0.00032
Ag3 -0.00016 -0.00111 -0.00026
Ag4 0.00076 0.00030 -0.00047
Ag5 -0.01143 0.00422 -0.01418
I1 -0.00050 0.00177 -0.00097
I2 0.00005 0.00020 0.00003
I3 -0.00070 0.00146 0.00085
I4 0.00011 0.00011 -0.00014
I5 -0.00043 -0.00009 -0.00025
I6 -0.00076 0.00010 -0.00032
I7 -0.00891 -0.00165 -0.00315
I8 0.00016 0.00005 0.00038
I9 -0.00454 0.00080 0.00365
I10 0.08372 0.01156 -0.00636
I11 -0.00204 -0.00243 0.00131
I12 0.00040 -0.00025 0.00030
I13 -0.00724 0.00101 0.00485
I14 -0.00047 0.00027 0.00055
I15 0.00023 0.00021 0.00028
I16 -0.00335 -0.00374 0.00191
I17 -0.00055 -0.00044 0.00006
I18 -0.00032 0.00038 0.00045
I19 0.00020 0.00019 0.00024
I20 -0.00558 -0.00098 -0.00159
I21 -0.00107 0.00198 -0.00220
I22 0.00081 0.00003 0.00039
I23 -0.00104 -0.00002 -0.00277
I24 -0.00055 0.00105 0.00011

I10 moved by -0.00429 0.01437 0.00000; energy -279869.494876
Na1 -0.00037 -0.00014 -0.00087
Cu1 0.00048 -0.00057 -0.00076
Cu2 -0.00007 0.00041 0.00014
Cu3 0.00010 0.00014 -0.00075
Cu4 -0.00050 -0.00001 0.00055
Cu5 0.00092 -0.00001 0.00011
Cu6 0.00015 -0.00062 0.00008
Zn1 0.00161 -0.00111 0.00139
Zn2 0.00966 0.00593 -0.00331
Zn3 -0.00011 -0.00133 0.00043
Zn4 -0.00004 -0.00023 -0.00033
Zn5 -0.00037 -0.00036 -0.00011
Zn6 -0.00001 -0.00010 -0.00026
Ag1 -0.00741 0.01269 0.01593
Ag2 0.00056 -0.00024 -0.00031
Ag3 0.00006 -0.00095 -0.00031
Ag4 -0.00047 0.00004 -0.00018
Ag5 -0.00866 0.00092 -0.01071
I1 -0.00111 0.00331 -0.00203
I2 0.00023 0.00050 0.00007
I3 -0.00141 0.00499 0.00115
I4 0.00063 0.00006 0.00238
I5 -0.00028 0.00026 0.00016
I6 -0.00048 0.00027 -0.00040
I7 -0.00144 -0.00088 -0.00063
I8 0.00027 0.00004 0.00047
I9 -0.00160 0.00074 0.00190
I10 0.01235 -0.04008 -0.00369
I11 0.00083 0.00169 -0.00042
I12 0.00031 -0.00024 0.00019
I13 -0.00349 0.00062 0.00265
I14 -0.00011 0.00028 0.00032
I15 -0.00004 0.00022 -0.00009
I16 0.00280 0.00394 -0.00185
I17 -0.00024 0.00035 -0.00005
I18 -0.00010 0.00041 0.00031
I19 0.00030 0.00017 0.00011
I20 -0.00105 -0.00007 -0.00066
I21 -0.00137 0.00339 -0.00236
I22 0.00069 0.00004 0.00026
I23 -0.00016 0.00073 0.00077
I24 -0.00105 0.00483 0.00068

I10 moved by 0.00429 -0.01437 0.00000; energy -279869.494871
Na1 -0.00057 0.00042 -0.00119
Cu1 0.00005 0.00031 0.00025
Cu2 0.00011 0.00022 -0.00035
Cu3 0.00005 0.00026 -0.00071
Cu4 -0.00039 0.00038 -0.00022
Cu5 -0.00041 -0.00047 0.00015
Cu6 0.00049 -0.00006 0.00016
Zn1 0.00032 0.00094 0.00026
Zn2 -0.00864 -0.00567 0.00316
Zn3 -0.00025 -0.00056 0.00031
Zn4 -0.00001 0.00028 -0.00035
Zn5 -0.00028 -0.00053 0.00003
Zn6 0.00027 -0.00046 0.00029
Ag1 0.00811 -0.01220 -0.01495
Ag2 0.00054 -0.00023 -0.00018
Ag3 -0.00039 0.00017 -0.00037
Ag4 0.00067 0.00011 -0.00048
Ag5 0.00820 -0.00162 0.01036
I1 0.00069 -0.00320 0.00225
I2 0.00030 0.00023 0.00009
I3 0.00062 -0.00508 -0.00086
I4 -0.00051 -0.00030 -0.00223
I5 -0.00019 0.00017 0.00006
I6 -0.00048 0.00004 -0.00033
I7 0.00120 0.00115 0.00116
I8 0.00027 0.00019 0.00031
I9 0.00088 -0.00030 -0.00107
I10 -0.01272 0.04017 0.00277
I11 -0.00122 -0.00094 0.00082
I12 0.00023 -0.00051 0.00014
I13 0.00298 0.00017 -0.00300
I14 0.00062 0.00010 0.00009
I15 0.00000 0.00008 0.00020
I16 -0.00323 -0.00416 0.00196
I17 -0.00048 -0.00028 0.00001
I18 0.00029 0.00021 0.00048
I19 0.00029 0.00048 0.00009
I20 0.00048 -0.00001 0.00032
I21 0.00125 -0.00451 0.00170
I22 0.00073 -0.00007 0.00025
I23 -0.00001 0.00010 -0.00064
I24 0.00011 -0.00502 -0.00076

I10 moved by -0.00399 -0.00541 0.01341; energy -279869.494670
Na1 -0.00066 0.00020 -0.00099
Cu1 0.00028 0.00037 -0.00051
Cu2 -0.00039 -0.00008 -0.00007
Cu3 0.00011 0.00061 -0.00105
Cu4 -0.00049 0.00050 -0.00038
Cu5 0.00141 0.00009 0.00018
Cu6 0.00033 -0.00064 0.00004
Zn1 0.00117 0.00001 0.00167
Zn2 -0.03006 -0.01517 0.01251
Zn3 0.00013 -0.00058 0.00045
Zn4 -0.00017 -0.00080 -0.00143
Zn5 -0.00023 0.00066 -0.00088
Zn6 -0.00041 0.00025 -0.00038
Ag1 -0.00472 0.00959 0.00770
Ag2 0.00054 0.00007 -0.00030
Ag3 -0.00014 -0.00096 -0.00025
Ag4 0.00087 0.00024 -0.00056
Ag5 0.01350 -0.00475 0.01403
I1 0.00072 -0.00302 0.00255
I2 0.00015 0.00018 -0.00001
I3 -0.00096 0.00061 0.00067
I4 0.00236 0.00040 0.00581
I5 -0.00028 0.00032 0.00066
I6 -0.00054 0.00010 -0.00041
I7 -0.00007 0.00040 0.00028
I8 0.00026 -0.00007 0.00043
I9 -0.00378 0.00118 0.00337
I10 0.03277 0.01821 -0.06016
I11 -0.00202 -0.00223 0.00125
I12 0.00033 -0.00042 0.00027
I13 -0.00682 0.00136 0.00420
I14 -0.00014 0.00006 0.00068
I15 0.00022 0.00021 0.00034
I16 -0.00425 -0.00507 0.00192
I17 -0.00061 -0.00027 0.00018
I18 -0.00022 0.00044 0.00078
I19 0.00025 0.00010 0.00038
I20 -0.00111 -0.00057 0.00034
I21 0.00141 -0.00389 0.00146
I22 0.00063 -0.00007 0.00042
I23 0.00110 0.00201 0.00497
I24 -0.00051 0.00044 -0.00018

I10 moved by 0.00399 0.00541 -0.01341; energy -279869.494664
Na1 -0.00027 0.00007 -0.00107
Cu1 0.00024 -0.00063 0.00002
Cu2 0.00041 0.00071 -0.00013
Cu3 0.00003 -0.00020 -0.00042
Cu4 -0.00040 -0.00013 0.00071
Cu5 -0.00091 -0.00057 0.00007
Cu6 0.00031 -0.00004 0.00019
Zn1 0.00076 -0.00019 0.00001
Zn2 0.03278 0.01626 -0.01287
Zn3 -0.00048 -0.00133 0.00029
Zn4 0.00012 0.00083 0.00073
Zn5 -0.00042 -0.00153 0.00081
Zn6 0.00067 -0.00082 0.00040
Ag1 0.00559 -0.00905 -0.00735
Ag2 0.00056 -0.00054 -0.00019
Ag3 -0.00019 0.00018 -0.00043
Ag4 -0.00067 -0.00009 -0.00010
Ag5 -0.01449 0.00428 -0.01460
I1 -0.00113 0.00310 -0.00234
I2 0.00039 0.00056 0.00017
I3 0.00019 -0.00086 -0.00040
I4 -0.00219 -0.00062 -0.00556
I5 -0.00019 0.00011 -0.00044
I6 -0.00041 0.00021 -0.00032
I7 -0.00019 -0.00014 0.00021
I8 0.00028 0.00030 0.00035
I9 0.00299 -0.00073 -0.00250
I10 -0.03457 -0.01918 0.06036
I11 0.00160 0.00291 -0.00083
I12 0.00021 -0.00033 0.00006
I13 0.00645 -0.00061 -0.00465
I14 0.00066 0.00032 -0.00027
I15 -0.00026 0.00009 -0.00024
I16 0.00383 0.00491 -0.00180
I17 -0.00011 0.00034 -0.00022
I18 0.00040 0.00017 0.00002
I19 0.00034 0.00054 -0.00018
I20 0.00058 0.00051 -0.00068
I21 -0.00155 0.00280 -0.00210
I22 0.00079 0.00003 0.00009
I23 -0.00128 -0.00124 -0.00495
I24 -0.00045 -0.00041 0.00016

I11 moved by 0.01500 0.00000 0.00000; energy -279869.494756
Na1 -0.00063 0.00043 -0.00063
Cu1 -0.00015 -0.00015 -0.00022
Cu2 0.00004 0.00018 -0.00007
Cu3 0.00580 -0.00727 -0.01200
Cu4 -0.00023 -0.00008 -0.00015
Cu5 0.00001 -0.00025 -0.00014
Cu6 0.00023 -0.00036 0.00011
Zn1 0.00040 -0.00046 0.00096
Zn2 0.00022 0.00041 0.00001
Zn3 0.02356 -0.00417 0.02639
Zn4 0.00008 0.00062 -0.00046
Zn5 -0.00128 -0.00067 0.00023
Zn6 0.00014 -0.00055 0.00010
Ag1 0.00035 -0.00016 0.00006
Ag2 -0.00080 0.00353 -0.00072
Ag3 -0.00094 -0.00014 -0.00135
Ag4 0.00020 0.00002 -0.00012
Ag5 0.00004 -0.00022 -0.00007
I1 0.00599 0.00023 0.00233
I2 0.00921 0.00160 0.00367
I3 -0.00027 0.00008 0.00008
I4 0.00021 0.00003 0.00005
I5 0.00164 0.00167 -0.00071
I6 -0.00016 -0.00086 -0.00130
I7 -0.00003 0.00008 0.00029
I8 0.00490 0.00039 -0.00366
I9 -0.00018 -0.00228 -0.00050
I10 0.00133 0.00169 -0.00089
I11 -0.05744 0.01019 -0.01804
I12 0.00124 -0.00198 0.00169
I13 -0.00014 0.00027 -0.00015
I14 0.00035 0.00016 0.00018
I15 0.00022 -0.00004 0.00044
I16 -0.00002 -0.00004 0.00021
I17 -0.00005 -0.00015 0.00033
I18 -0.00005 0.00029 0.00050
I19 0.00073 0.00007 0.00031
I20 0.00095 -0.00214 0.00261
I21 0.00002 -0.00062 -0.00029
I22 0.00194 0.00055 0.00288
I23 -0.00008 0.00044 0.00008
I24 0.00266 -0.00036 -0.00203

I11 moved by -0.01500 0.00000 0.00000; energy -279869.494760
Na1 -0.00030 -0.00016 -0.00142
Cu1 0.00067 -0.00012 -0.00028
Cu2 -0.00001 0.00044 -0.00014
Cu3 -0.00557 0.00787 0.01076
Cu4 -0.00066 0.00045 0.00048
Cu5 0.00050 -0.00023 0.00040
Cu6 0.00041 -0.00032 0.00013
Zn1 0.00153 0.00028 0.00071
Zn2 0.00098 0.00011 -0.00024
Zn3 -0.02450 0.00247 -0.02700
Zn4 -0.00012 -0.00057 -0.00022
Zn5 0.00064 -0.00021 -0.00030
Zn6 0.00011 -0.00002 -0.00006
Ag1 0.00071 0.00022 0.00001
Ag2 0.00194 -0.00385 0.00018
Ag3 0.00061 -0.00065 0.00068
Ag4 0.00000 0.00012 -0.00054
Ag5 -0.00037 -0.00035 -0.00006
I1 -0.00620 -0.00004 -0.00209
I2 -0.00890 -0.00092 -0.00360
I3 -0.00050 -0.00030 0.00019
I4 -0.00008 -0.00026 0.00011
I5 -0.00210 -0.00124 0.00093
I6 -0.00080 0.00118 0.00057
I7 -0.00018 0.00018 0.00024
I8 -0.00440 -0.00017 0.00449
I9 -0.00052 0.00271 0.00131
I10 -0.00234 -0.00155 0.00076
I11 0.05743 -0.00994 0.01964
I12 -0.00069 0.00123 -0.00136
I13 -0.00037 0.00052 -0.00020
I14 0.00016 0.00022 0.00023
I15 -0.00027 0.00034 -0.00033
I16 -0.00045 -0.00023 -0.00008
I17 -0.00067 0.00023 -0.00034
I18 0.00023 0.00033 0.00029
I19 -0.00015 0.00057 -0.00011
I20 -0.00152 0.00209 -0.00297
I21 -0.00013 -0.00054 -0.00033
I22 -0.00052 -0.00060 -0.00239
I23 -0.00009 0.00037 0.00001
I24 -0.00354 0.00034 0.00192

I11 moved by -0.00429 0.01437 0.00000; energy -279869.494659
Na1 -0.00028 0.00015 -0.00113
Cu1 0.00048 -0.00022 -0.00017
Cu2 0.00023 -0.00015 -0.00007
Cu3 -0.00726 0.00917 0.01534
Cu4 -0.00049 0.00014 0.00025
Cu5 0.00086 -0.00012 0.00107
Cu6 0.00045 -0.00030 -0.00006
Zn1 0.00181 0.00004 0.00050
Zn2 0.00002 0.00001 -0.00005
Zn3 -0.00951 0.00241 -0.00886
Zn4 0.00022 -0.00108 -0.00245
Zn5 0.00018 -0.00052 0.00015
Zn6 -0.00016 0.00032 0.00067
Ag1 0.00010 -0.00026 -0.00009
Ag2 0.00222 0.02547 -0.00837
Ag3 0.00013 -0.00029 -0.00027
Ag4 -0.00019 -0.00019 -0.00071
Ag5 -0.00068 -0.00054 0.00032
I1 -0.00211 -0.00016 -0.00068
I2 -0.00088 -0.00046 -0.00059
I3 -0.00049 -0.00013 0.00011
I4 0.00021 0.00036 -0.00001
I5 0.00204 0.00342 -0.00155
I6 -0.00216 0.00516 0.00218
I7 0.00006 0.00017 0.00039
I8 -0.00212 -0.00008 0.00290
I9 -0.00286 0.01049 0.00512
I10 0.00163 0.00171 -0.00093
I11 0.02617 -0.06611 0.00037
I12 -0.00065 0.00356 -0.00150
I13 -0.00030 0.00035 -0.00028
I14 0.00036 0.00024 0.00003
I15 -0.00022 0.00045 -0.00006
I16 -0.00008 0.00013 0.00002
I17 -0.00034 0.00060 0.00224
I18 -0.00004 0.00033 0.00058
I19 -0.00026 0.00073 -0.00042
I20 -0.00355 0.00499 -0.00590
I21 -0.00009 -0.00046 -0.00026
I22 0.00006 0.00019 0.00087
I23 -0.00008 0.00031 -0.00009
I24 -0.00242 0.00016 0.00138

I11 moved by 0.00429 -0.01437 0.00000; energy -279869.494637
Na1 -0.00065 0.00012 -0.00093
Cu1 0.00004 -0.00005 -0.00033
Cu2 -0.00020 0.00077 -0.00014
Cu3 0.00709 -0.00852 -0.01586
Cu4 -0.00040 0.00023 0.00008
Cu5 -0.00034 -0.00036 -0.00080
Cu6 0.00019 -0.00038 0.00030
Zn1 0.00012 -0.00022 0.00117
Zn2 0.00117 0.00051 -0.00018
Zn3 0.00913 -0.00449 0.00956
Zn4 -0.00025 0.00113 0.00174
Zn5 -0.00082 -0.00036 -0.00023
Zn6 0.00041 -0.00089 -0.00063
Ag1 0.00096 0.00032 0.00016
Ag2 -0.00131 -0.02803 0.00863
Ag3 -0.00047 -0.00049 -0.00042
Ag4 0.00040 0.00034 0.00006
Ag5 0.00035 -0.00003 -0.00045
I1 0.00168 0.00035 0.00081
I2 0.00144 0.00119 0.00077
I3 -0.00028 -0.00009 0.00016
I4 -0.00009 -0.00060 0.00017
I5 -0.00255 -0.00304 0.00178
I6 0.00125 -0.00499 -0.00300
I7 -0.00027 0.00009 0.00014
I8 0.00267 0.00030 -0.00212
I9 0.00209 -0.00982 -0.00418
I10 -0.00264 -0.00159 0.00081
I11 -0.02602 0.06879 -0.00157
I12 0.00122 -0.00434 0.00189
I13 -0.00021 0.00044 -0.00007
I14 0.00014 0.00014 0.00037
I15 0.00018 -0.00017 0.00017
I16 -0.00040 -0.00040 0.00010
I17 -0.00039 -0.00053 -0.00227
I18 0.00023 0.00028 0.00021
I19 0.00085 -0.00008 0.00062
I20 0.00293 -0.00497 0.00545
I21 -0.00001 -0.00069 -0.00035
I22 0.00135 -0.00023 -0.00038
I23 -0.00008 0.00052 0.00018
I24 0.00150 -0.00015 -0.00143

I11 moved by -0.00399 -0.00541 0.01341; energy -279869.494688
Na1 -0.00050 0.00009 -0.00045
Cu1 -0.00012 0.00003 -0.00032
Cu2 -0.00014 0.00083 -0.00020
Cu3 -0.00637 0.01028 0.01617
Cu4 -0.00012 -0.00014 -0.00016
Cu5 -0.00024 -0.00032 -0.00083
Cu6 0.00092 -0.00025 -0.00040
Zn1 0.00109 -0.00032 0.00098
Zn2 0.00107 0.00048 -0.00013
Zn3 0.01484 -0.00305 0.01988
Zn4 0.00019 0.00110 -0.00058
Zn5 -0.00106 -0.00079 -0.00050
Zn6 0.00060 0.00044 -0.00100
Ag1 0.00055 0.00016 0.00012
Ag2 0.00057 -0.01832 0.00459
Ag3 -0.00006 -0.00033 -0.00056
Ag4 0.00003 -0.00064 -0.00021
Ag5 0.00049 0.00006 -0.00047
I1 0.00138 0.00035 0.00047
I2 0.00077 0.00023 0.00019
I3 -0.00036 -0.00007 0.00006
I4 0.00011 -0.00037 0.00049
I5 -0.00304 -0.00312 0.00155
I6 -0.00061 -0.00066 -0.00038
I7 -0.00024 0.00007 0.00011
I8 -0.00564 0.00028 0.00509
I9 -0.00072 0.00095 0.00123
I10 -0.00295 -0.00201 0.00097
I11 -0.00480 0.01794 -0.06908
I12 0.00161 -0.00329 0.00217
I13 -0.00020 0.00038 -0.00011
I14 0.00017 0.00011 0.00043
I15 0.00002 -0.00018 0.00052
I16 -0.00014 -0.00025 0.00062
I17 0.00084 0.00221 0.00558
I18 -0.00007 0.00014 0.00046
I19 0.00060 0.00013 0.00088
I20 0.00306 -0.00439 0.00464
I21 -0.00015 -0.00055 -0.00024
I22 0.00192 0.00175 0.00614
I23 -0.00005 0.00032 0.00034
I24 -0.00323 0.00072 0.00194

I11 moved by 0.00399 0.00541 -0.01341; energy -279869.494689
Na1 -0.00043 0.00019 -0.00160
Cu1 0.00064 -0.00029 -0.00018
Cu2 0.00016 -0.00021 -0.00001
Cu3 0.00615 -0.00904 -0.01667
Cu4 -0.00076 0.00051 0.00049
Cu5 0.00076 -0.00016 0.00109
Cu6 -0.00029 -0.00043 0.00064
Zn1 0.00086 0.00015 0.00069
Zn2 0.00012 0.00005 -0.00010
Zn3 -0.01602 0.00113 -0.01978
Zn4 -0.00023 -0.00104 -0.00009
Zn5 0.00041 -0.00009 0.00043
Zn6 -0.00035 -0.00101 0.00104
Ag1 0.00052 -0.00010 -0.00005
Ag2 0.00059 0.01695 -0.00500
Ag3 -0.00028 -0.00045 -0.00013
Ag4 0.00017 0.00079 -0.00045
Ag5 -0.00083 -0.00062 0.00034
I1 -0.00184 -0.00015 -0.00035
I2 -0.00018 0.00051 -0.00002
I3 -0.00041 -0.00015 0.00021
I4 0.00001 0.00013 -0.00033
I5 0.00251 0.00350 -0.00132
I6 -0.00037 0.00101 -0.00031
I7 0.00004 0.00019 0.00042
I8 0.00605 -0.00005 -0.00423
I9 0.00002 -0.00059 -0.00043
I10 0.00198 0.00218 -0.00110
I11 0.00557 -0.01708 0.06904
I12 -0.00102 0.00249 -0.00179
I13 -0.00031 0.00040 -0.00025
I14 0.00035 0.00028 -0.00003
I15 -0.00006 0.00047 -0.00041
I16 -0.00033 -0.00002 -0.00048
I17 -0.00158 -0.00220 -0.00574
I18 0.00026 0.00046 0.00033
I19 -0.00001 0.00052 -0.00068
I20 -0.00370 0.00441 -0.00505
I21 0.00004 -0.00061 -0.00037
I22 -0.00046 -0.00175 -0.00549
I23 -0.00012 0.00050 -0.00025
I24 0.00236 -0.00075 -0.00202

I12 moved by 0.01500 0.00000 0.00000; energy -279869.494639
Na1 -0.00061 0.00012 -0.00107
Cu1 0.02934 0.00751 -0.00984
Cu2 -0.00041 -0.00013 -0.00039
Cu3 0.00000 0.00037 -0.00067
Cu4 -0.00019 0.00084 0.00007
Cu5 0.00015 -0.00059 -0.00009
Cu6 0.00007 -0.00018 0.00064
Zn1 0.00186 0.00005 0.00125
Zn2 0.00070 0.00030 -0.00051
Zn3 -0.00061 -0.00114 0.00020
Zn4 0.00266 0.00097 -0.00032
Zn5 -0.00054 -0.00060 -0.00009
Zn6 -0.00166 -0.00041 0.00189
Ag1 0.00034 0.00036 -0.00004
Ag2 0.01062 -0.00375 0.01319
Ag3 0.00001 -0.00046 -0.00064
Ag4 -0.00024 0.00009 -0.00042
Ag5 -0.00013 -0.00009 0.00017
I1 0.00234 0.00436 -0.00196
I2 0.00041 0.00042 0.00012
I3 0.00486 -0.00124 -0.00577
I4 0.00015 -0.00007 0.00017
I5 0.00529 0.00093 0.00055
I6 -0.00054 0.00074 0.00241
I7 0.00005 0.00017 0.00054
I8 0.00035 0.00010 0.00024
I9 -0.00052 -0.00079 -0.00011
I10 -0.00065 0.00005 -0.00002
I11 0.00078 -0.00030 0.00167
I12 -0.07390 -0.00975 -0.00338
I13 -0.00034 0.00094 0.00095
I14 0.01055 0.00197 0.00207
I15 0.00135 -0.00359 0.00349
I16 0.00004 -0.00044 0.00017
I17 -0.00037 0.00000 -0.00007
I18 0.00387 0.00453 -0.00143
I19 0.00045 0.00054 0.00024
I20 -0.00006 -0.00012 -0.00016
I21 -0.00016 -0.00062 -0.00024
I22 0.00088 -0.00025 0.00014
I23 0.00441 -0.00080 -0.00290
I24 -0.00059 -0.00007 -0.00005

I12 moved by -0.01500 0.00000 0.00000; energy -279869.494642
Na1 -0.00030 0.00016 -0.00099
Cu1 -0.02635 -0.00685 0.00836
Cu2 0.00044 0.00076 0.00019
Cu3 0.00015 0.00004 -0.00079
Cu4 -0.00070 -0.00046 0.00026
Cu5 0.00036 0.00011 0.00035
Cu6 0.00057 -0.00050 -0.00041
Zn1 0.00007 -0.00024 0.00041
Zn2 0.00051 0.00022 0.00026
Zn3 0.00025 -0.00075 0.00054
Zn4 -0.00265 -0.00063 -0.00046
Zn5 -0.00012 -0.00028 0.00005
Zn6 0.00193 -0.00018 -0.00184
Ag1 0.00072 -0.00031 0.00011
Ag2 -0.00987 0.00345 -0.01445
Ag3 -0.00034 -0.00031 -0.00004
Ag4 0.00044 0.00006 -0.00023
Ag5 -0.00020 -0.00049 -0.00031
I1 -0.00278 -0.00414 0.00205
I2 0.00013 0.00031 0.00004
I3 -0.00553 0.00098 0.00590
I4 -0.00003 -0.00017 -0.00001
I5 -0.00591 -0.00053 -0.00035
I6 -0.00041 -0.00043 -0.00315
I7 -0.00025 0.00009 -0.00001
I8 0.00020 0.00013 0.00053
I9 -0.00019 0.00122 0.00093
I10 -0.00040 0.00005 -0.00008
I11 -0.00115 0.00108 -0.00128
I12 0.07220 0.00762 0.00548
I13 -0.00018 -0.00015 -0.00131
I14 -0.00977 -0.00155 -0.00156
I15 -0.00140 0.00385 -0.00335
I16 -0.00052 0.00017 -0.00005
I17 -0.00036 0.00006 0.00003
I18 -0.00372 -0.00398 0.00225
I19 0.00014 0.00011 -0.00004
I20 -0.00052 0.00005 -0.00018
I21 0.00006 -0.00053 -0.00038
I22 0.00053 0.00022 0.00037
I23 -0.00468 0.00166 0.00312
I24 -0.00037 0.00007 0.00003

I12 moved by -0.00429 0.01437 0.00000; energy -279869.494589
Na1 -0.00119 0.00001 -0.00095
Cu1 -0.00287 -0.00049 0.00060
Cu2 -0.00025 0.00052 -0.00034
Cu3 0.00042 -0.00104 -0.00068
Cu4 -0.00065 -0.00088 0.00013
Cu5 0.00030 -0.00034 0.00007
Cu6 0.00020 -0.00013 0.00032
Zn1 0.00058 -0.00013 0.00136
Zn2 0.00059 -0.00034 -0.00012
Zn3 0.00053 -0.00056 0.00118
Zn4 0.00036 0.04887 -0.00716
Zn5 0.00033 -0.00140 -0.00138
Zn6 0.00018 -0.00088 -0.00030
Ag1 0.00129 0.00020 -0.00024
Ag2 -0.00336 0.00025 -0.00552
Ag3 -0.00033 0.00001 0.00026
Ag4 0.00033 0.00001 -0.00024
Ag5 -0.00015 -0.00053 -0.00006
I1 0.00338 0.00787 -0.00236
I2 0.00015 0.00025 -0.00016
I3 -0.00171 0.00006 0.00205
I4 0.00001 0.00018 0.00019
I5 -0.00173 -0.00014 -0.00032
I6 -0.00068 0.00010 -0.00064
I7 -0.00007 0.00036 0.00030
I8 0.00026 0.00039 0.00040
I9 -0.00143 0.00727 0.00196
I10 -0.00060 0.00015 -0.00011
I11 -0.00200 0.00411 -0.00239
I12 0.01311 -0.07844 0.01907
I13 -0.00017 0.00084 0.00097
I14 -0.00100 -0.00007 -0.00065
I15 -0.00316 0.00715 -0.00578
I16 -0.00051 0.00054 -0.00031
I17 -0.00037 -0.00012 -0.00016
I18 0.00254 0.00356 -0.00089
I19 0.00028 0.00051 0.00017
I20 -0.00050 0.00024 -0.00038
I21 -0.00006 -0.00055 -0.00046
I22 0.00002 0.00191 0.00126
I23 -0.00163 0.00060 0.00145
I24 -0.00046 0.00007 -0.00015

I12 moved by 0.00429 -0.01437 0.00000; energy -279869.494585
Na1 0.00026 0.00026 -0.00111
Cu1 0.00332 0.00020 -0.00107
Cu2 0.00028 0.00011 0.00013
Cu3 -0.00027 0.00145 -0.00080
Cu4 -0.00023 0.00125 0.00019
Cu5 0.00021 -0.00014 0.00019
Cu6 0.00044 -0.00055 -0.00008
Zn1 0.00135 -0.00005 0.00030
Zn2 0.00061 0.00086 -0.00012
Zn3 -0.00088 -0.00133 -0.00043
Zn4 -0.00076 -0.05237 0.00727
Zn5 -0.00098 0.00052 0.00130
Zn6 0.00009 0.00031 0.00033
Ag1 -0.00023 -0.00015 0.00031
Ag2 0.00437 -0.00083 0.00487
Ag3 0.00000 -0.00079 -0.00093
Ag4 -0.00012 0.00014 -0.00042
Ag5 -0.00018 -0.00004 -0.00007
I1 -0.00377 -0.00760 0.00246
I2 0.00038 0.00048 0.00032
I3 0.00091 -0.00028 -0.00175
I4 0.00012 -0.00042 -0.00004
I5 0.00128 0.00056 0.00054
I6 -0.00028 0.00023 -0.00006
I7 -0.00014 -0.00010 0.00023
I8 0.00028 -0.00017 0.00039
I9 0.00073 -0.00701 -0.00119
I10 -0.00045 -0.00005 0.00000
I11 0.00162 -0.00327 0.00274
I12 -0.01208 0.08146 -0.01949
I13 -0.00034 -0.00007 -0.00133
I14 0.00146 0.00045 0.00106
I15 0.00320 -0.00698 0.00603
I16 0.00004 -0.00082 0.00045
I17 -0.00035 0.00019 0.00012
I18 -0.00237 -0.00298 0.00169
I19 0.00031 0.00014 0.00004
I20 -0.00008 -0.00031 0.00003
I21 -0.00006 -0.00061 -0.00016
I22 0.00137 -0.00184 -0.00070
I23 0.00144 0.00020 -0.00135
I24 -0.00050 -0.00007 0.00011

I12 moved by -0.00399 -0.00541 0.01341; energy -279869.494688
Na1 -0.00004 0.00023 -0.00106
Cu1 -0.01765 -0.00537 0.00533
Cu2 0.00042 0.00027 0.00023
Cu3 -0.00009 0.00040 -0.00055
Cu4 -0.00017 0.00127 0.00007
Cu5 0.00017 -0.00033 0.00001
Cu6 0.00057 -0.00053 -0.00047
Zn1 0.00133 0.00024 -0.00036
Zn2 0.00108 0.00028 -0.00034
Zn3 -0.00069 -0.00129 -0.00036
Zn4 -0.00121 -0.02600 0.00416
Zn5 -0.00063 0.00023 0.00051
Zn6 0.00018 -0.00018 0.00003
Ag1 0.00051 -0.00045 0.00030
Ag2 0.01160 -0.00373 0.01122
Ag3 0.00005 -0.00069 -0.00101
Ag4 -0.00032 0.00030 -0.00073
Ag5 -0.00013 -0.00036 -0.00036
I1 -0.00391 -0.00723 0.00241
I2 0.00030 0.00051 0.00022
I3 -0.00540 0.00139 0.00548
I4 -0.00005 -0.00031 -0.00001
I5 0.00022 0.00010 0.00064
I6 -0.00021 0.00219 0.00537
I7 -0.00016 0.00001 0.00047
I8 0.00032 0.00014 0.00041
I9 -0.00039 0.00012 0.00066
I10 -0.00057 0.00000 0.00002
I11 0.00149 -0.00188 0.00251
I12 0.01854 0.05000 -0.04911
I13 -0.00006 0.00185 0.00308
I14 -0.00062 -0.00010 0.00060
I15 0.00335 -0.00634 0.00482
I16 -0.00021 -0.00057 0.00051
I17 -0.00030 0.00017 0.00016
I18 -0.00399 -0.00447 0.00191
I19 0.00032 0.00021 0.00042
I20 -0.00030 -0.00028 0.00016
I21 -0.00018 -0.00057 -0.00003
I22 0.00084 -0.00062 -0.00005
I23 -0.00349 0.00154 0.00253
I24 -0.00050 -0.00013 0.00021

I12 moved by 0.00399 0.00541 -0.01341; energy -279869.494678
Na1 -0.00089 0.00005 -0.00100
Cu1 0.01936 0.00544 -0.00597
Cu2 -0.00038 0.00035 -0.00043
Cu3 0.00024 0.00000 -0.00091
Cu4 -0.00071 -0.00089 0.00026
Cu5 0.00034 -0.00015 0.00026
Cu6 0.00007 -0.00015 0.00070
Zn1 0.00060 -0.00042 0.00203
Zn2 0.00012 0.00024 0.00010
Zn3 0.00033 -0.00059 0.00109
Zn4 0.00121 0.02511 -0.00496
Zn5 -0.00002 -0.00111 -0.00058
Zn6 0.00010 -0.00038 0.00001
Ag1 0.00056 0.00050 -0.00022
Ag2 -0.01112 0.00334 -0.01216
Ag3 -0.00037 -0.00009 0.00033
Ag4 0.00053 -0.00016 0.00008
Ag5 -0.00020 -0.00021 0.00022
I1 0.00353 0.00759 -0.00233
I2 0.00024 0.00022 -0.00006
I3 0.00473 -0.00166 -0.00531
I4 0.00018 0.00008 0.00016
I5 -0.00064 0.00033 -0.00042
I6 -0.00075 -0.00193 -0.00619
I7 -0.00005 0.00026 0.00006
I8 0.00022 0.00009 0.00037
I9 -0.00033 0.00034 0.00019
I10 -0.00048 0.00009 -0.00013
I11 -0.00188 0.00273 -0.00214
I12 -0.01865 -0.05029 0.05020
I13 -0.00044 -0.00102 -0.00335
I14 0.00107 0.00046 -0.00021
I15 -0.00331 0.00652 -0.00463
I16 -0.00027 0.00030 -0.00037
I17 -0.00042 -0.00010 -0.00020
I18 0.00409 0.00499 -0.00110
I19 0.00027 0.00043 -0.00022
I20 -0.00028 0.00021 -0.00050
I21 0.00007 -0.00059 -0.00058
I22 0.00057 0.00059 0.00056
I23 0.00323 -0.00069 -0.00239
I24 -0.00046 0.00014 -0.00024

I13 moved by 0.01500 0.00000 0.00000; energy -279869.494690
Na1 -0.00036 0.00007 -0.00100
Cu1 0.00014 -0.00019 -0.00002
Cu2 0.00017 0.00028 -0.00020
Cu3 -0.00007 0.00011 -0.00070
Cu4 -0.00063 0.00040 -0.00008
Cu5 0.03100 0.00572 -0.00782
Cu6 0.00008 -0.00045 -0.00016
Zn1 0.00109 -0.00081 0.00086
Zn2 0.00555 -0.00564 -0.01010
Zn3 -0.00049 -0.00009 0.00009
Zn4 -0.00004 0.00039 -0.00016
Zn5 -0.00003 -0.00069 0.00048
Zn6 -0.00082 -0.00059 -0.00061
Ag1 0.00025 0.00069 0.00083
Ag2 0.00057 -0.00032 -0.00007
Ag3 -0.00205 -0.00088 -0.00048
Ag4 0.00037 -0.00003 -0.00060
Ag5 -0.00159 -0.00039 -0.00001
I1 -0.00019 0.00009 0.00000
I2 0.00130 -0.00076 0.00152
I3 -0.00031 -0.00012 0.00006
I4 -0.00004 -0.00014 -0.00012
I5 0.00018 0.00009 -0.00010
I6 -0.00029 0.00033 -0.00050
I7 0.00022 0.00036 0.00183
I8 0.00028 0.00011 0.00045
I9 0.00002 0.00003 0.00002
I10 0.00646 -0.00122 -0.00583
I11 -0.00007 0.00037 0.00029
I12 0.00019 -0.00030 0.00039
I13 -0.06682 -0.00126 0.02208
I14 0.00569 -0.00007 -0.00294
I15 0.00005 -0.00074 -0.00056
I16 -0.00036 -0.00222 -0.00070
I17 -0.00027 -0.00016 -0.00004
I18 0.00023 0.00030 0.00042
I19 0.00411 0.00646 -0.00268
I20 0.01035 0.00032 0.00407
I21 0.00003 -0.00051 -0.00023
I22 0.00149 -0.00146 0.00172
I23 0.00293 0.00059 0.00169
I24 0.00168 0.00231 -0.00105

I13 moved by -0.01500 0.00000 0.00000; energy -279869.494713
Na1 -0.00057 0.00020 -0.00106
Cu1 0.00037 -0.00008 -0.00049
Cu2 -0.00014 0.00034 -0.00001
Cu3 0.00021 0.00030 -0.00077
Cu4 -0.00026 -0.00003 0.00041
Cu5 -0.02763 -0.00548 0.00720
Cu6 0.00056 -0.00022 0.00040
Zn1 0.00084 0.00063 0.00081
Zn2 -0.00420 0.00624 0.00995
Zn3 0.00013 -0.00181 0.00066
Zn4 0.00001 -0.00034 -0.00053
Zn5 -0.00064 -0.00019 -0.00057
Zn6 0.00110 0.00001 0.00065
Ag1 0.00082 -0.00065 -0.00077
Ag2 0.00053 -0.00016 -0.00041
Ag3 0.00173 0.00029 -0.00026
Ag4 -0.00017 0.00018 -0.00005
Ag5 0.00127 -0.00018 -0.00011
I1 -0.00026 0.00010 0.00014
I2 -0.00076 0.00149 -0.00136
I3 -0.00046 -0.00010 0.00021
I4 0.00017 -0.00010 0.00028
I5 -0.00064 0.00034 0.00032
I6 -0.00067 -0.00002 -0.00024
I7 -0.00043 -0.00010 -0.00131
I8 0.00026 0.00011 0.00033
I9 -0.00074 0.00040 0.00081
I10 -0.00762 0.00133 0.00585
I11 -0.00030 0.00040 0.00011
I12 0.00035 -0.00044 -0.00004
I13 0.06314 0.00099 -0.02163
I14 -0.00510 0.00041 0.00326
I15 -0.00010 0.00104 0.00066
I16 -0.00010 0.00195 0.00083
I17 -0.00045 0.00023 0.00000
I18 -0.00005 0.00030 0.00037
I19 -0.00347 -0.00571 0.00285
I20 -0.01065 -0.00037 -0.00427
I21 -0.00014 -0.00065 -0.00038
I22 -0.00007 0.00144 -0.00122
I23 -0.00324 0.00022 -0.00167
I24 -0.00264 -0.00231 0.00102

I13 moved by -0.00429 0.01437 0.00000; energy -279869.494625
Na1 -0.00053 0.00061 -0.00078
Cu1 0.00023 -0.00003 -0.00060
Cu2 0.00016 -0.00005 -0.00046
Cu3 0.00037 0.00034 -0.00047
Cu4 0.00009 -0.00058 0.00095
Cu5 -0.00051 -0.00009 0.00126
Cu6 0.00019 -0.00042 -0.00012
Zn1 0.00142 -0.00110 0.00094
Zn2 -0.00659 0.01681 0.02275
Zn3 0.00068 -0.00099 0.00035
Zn4 -0.00053 -0.00036 -0.00081
Zn5 0.00010 -0.00025 0.00040
Zn6 0.00100 0.00019 -0.00009
Ag1 0.00071 -0.00034 -0.00024
Ag2 0.00041 -0.00017 -0.00040
Ag3 -0.00057 0.02760 -0.00805
Ag4 -0.00075 -0.00051 -0.00046
Ag5 0.00041 -0.00023 0.00009
I1 -0.00025 -0.00007 0.00002
I2 -0.00245 0.00414 -0.00308
I3 -0.00043 0.00000 0.00022
I4 0.00004 -0.00011 0.00015
I5 -0.00062 0.00047 0.00032
I6 -0.00008 0.00056 -0.00035
I7 -0.00032 0.00058 0.00251
I8 0.00022 -0.00005 0.00043
I9 -0.00057 0.00051 0.00059
I10 -0.00314 0.00046 0.00252
I11 -0.00034 0.00031 0.00009
I12 0.00081 0.00022 0.00204
I13 0.01757 -0.07334 -0.01957
I14 -0.00311 0.00066 0.00299
I15 -0.00067 0.00465 0.00143
I16 -0.00209 0.00884 0.00267
I17 -0.00034 0.00019 0.00010
I18 0.00034 0.00050 0.00072
I19 0.00283 0.00493 -0.00218
I20 -0.00254 -0.00064 -0.00116
I21 -0.00027 -0.00050 -0.00031
I22 -0.00163 0.00304 -0.00291
I23 -0.00055 0.00037 -0.00015
I24 0.00129 0.00387 -0.00135

I13 moved by 0.00429 -0.01437 0.00000; energy -279869.494603
Na1 -0.00040 -0.00033 -0.00128
Cu1 0.00029 -0.00024 0.00011
Cu2 -0.00013 0.00068 0.00026
Cu3 -0.00022 0.00007 -0.00099
Cu4 -0.00097 0.00095 -0.00062
Cu5 0.00093 -0.00042 -0.00095
Cu6 0.00045 -0.00025 0.00036
Zn1 0.00051 0.00089 0.00074
Zn2 0.00746 -0.01589 -0.02180
Zn3 -0.00104 -0.00090 0.00039
Zn4 0.00049 0.00042 0.00011
Zn5 -0.00075 -0.00062 -0.00047
Zn6 -0.00075 -0.00076 0.00012
Ag1 0.00035 0.00039 0.00032
Ag2 0.00069 -0.00031 -0.00007
Ag3 0.00016 -0.03070 0.00806
Ag4 0.00095 0.00066 -0.00020
Ag5 -0.00073 -0.00034 -0.00023
I1 -0.00020 0.00026 0.00011
I2 0.00304 -0.00348 0.00334
I3 -0.00034 -0.00022 0.00005
I4 0.00008 -0.00013 0.00000
I5 0.00015 -0.00004 -0.00010
I6 -0.00088 -0.00025 -0.00039
I7 0.00011 -0.00033 -0.00200
I8 0.00033 0.00028 0.00035
I9 -0.00015 -0.00008 0.00024
I10 0.00209 -0.00037 -0.00262
I11 -0.00003 0.00047 0.00030
I12 -0.00028 -0.00096 -0.00173
I13 -0.01752 0.07604 0.01737
I14 0.00364 -0.00028 -0.00261
I15 0.00066 -0.00449 -0.00139
I16 0.00156 -0.00888 -0.00248
I17 -0.00038 -0.00013 -0.00014
I18 -0.00015 0.00011 0.00007
I19 -0.00222 -0.00429 0.00237
I20 0.00193 0.00057 0.00081
I21 0.00016 -0.00066 -0.00031
I22 0.00298 -0.00300 0.00331
I23 0.00040 0.00045 0.00025
I24 -0.00228 -0.00390 0.00134

I13 moved by -0.00399 -0.00541 0.01341; energy -279869.494656
Na1 -0.00048 0.00048 -0.00140
Cu1 0.00015 -0.00005 -0.00070
Cu2 0.00047 -0.00001 -0.00084
Cu3 -0.00013 0.00019 -0.00114
Cu4 -0.00062 0.00008 0.00026
Cu5 -0.01320 -0.00200 0.00346
Cu6 0.00052 -0.00036 0.00022
Zn1 0.00064 0.00060 0.00080
Zn2 -0.00901 0.01629 0.02720
Zn3 -0.00059 -0.00140 0.00073
Zn4 -0.00044 -0.00024 -0.00078
Zn5 -0.00092 -0.00007 -0.00111
Zn6 0.00158 0.00022 -0.00006
Ag1 0.00073 -0.00054 -0.00069
Ag2 0.00041 -0.00012 -0.00044
Ag3 0.00064 -0.02202 0.00479
Ag4 0.00005 0.00043 0.00019
Ag5 0.00045 -0.00035 0.00026
I1 -0.00020 0.00014 0.00021
I2 0.00265 -0.00206 0.00233
I3 -0.00036 -0.00011 0.00021
I4 0.00018 -0.00025 0.00038
I5 -0.00081 0.00038 0.00081
I6 -0.00076 -0.00012 -0.00018
I7 0.00037 0.00230 0.00552
I8 0.00022 0.00008 0.00046
I9 -0.00053 0.00018 0.00097
I10 -0.00679 0.00166 0.00480
I11 -0.00015 0.00033 0.00024
I12 0.00109 0.00073 0.00340
I13 0.03671 0.01740 -0.06128
I14 -0.00511 0.00082 0.00339
I15 -0.00016 0.00063 0.00115
I16 0.00003 -0.00079 0.00011
I17 -0.00034 0.00007 -0.00009
I18 0.00015 0.00045 0.00094
I19 -0.00384 -0.00686 0.00283
I20 -0.00171 -0.00010 -0.00049
I21 -0.00002 -0.00055 -0.00037
I22 0.00275 -0.00246 0.00302
I23 -0.00068 0.00039 -0.00035
I24 -0.00295 -0.00342 0.00123

I13 moved by 0.00399 0.00541 -0.01341; energy -279869.494666
Na1 -0.00045 -0.00020 -0.00065
Cu1 0.00037 -0.00023 0.00020
Cu2 -0.00043 0.00063 0.00063
Cu3 0.00027 0.00022 -0.00032
Cu4 -0.00027 0.00028 0.00007
Cu5 0.01459 0.00161 -0.00322
Cu6 0.00012 -0.00031 0.00002
Zn1 0.00128 -0.00079 0.00088
Zn2 0.00984 -0.01484 -0.02662
Zn3 0.00024 -0.00050 0.00001
Zn4 0.00038 0.00030 0.00007
Zn5 0.00028 -0.00081 0.00104
Zn6 -0.00134 -0.00079 0.00009
Ag1 0.00033 0.00059 0.00076
Ag2 0.00070 -0.00036 -0.00004
Ag3 -0.00089 0.02039 -0.00547
Ag4 0.00016 -0.00029 -0.00086
Ag5 -0.00077 -0.00022 -0.00039
I1 -0.00025 0.00004 -0.00007
I2 -0.00207 0.00276 -0.00214
I3 -0.00041 -0.00012 0.00005
I4 -0.00005 0.00001 -0.00023
I5 0.00035 0.00005 -0.00060
I6 -0.00020 0.00043 -0.00056
I7 -0.00055 -0.00200 -0.00490
I8 0.00032 0.00014 0.00032
I9 -0.00018 0.00026 -0.00014
I10 0.00559 -0.00154 -0.00481
I11 -0.00022 0.00044 0.00015
I12 -0.00058 -0.00153 -0.00316
I13 -0.03772 -0.01688 0.06016
I14 0.00571 -0.00047 -0.00304
I15 0.00012 -0.00030 -0.00102
I16 -0.00050 0.00047 0.00003
I17 -0.00038 0.00000 0.00005
I18 0.00005 0.00016 -0.00015
I19 0.00450 0.00765 -0.00266
I20 0.00109 0.00003 0.00013
I21 -0.00009 -0.00061 -0.00025
I22 -0.00140 0.00251 -0.00258
I23 0.00053 0.00043 0.00045
I24 0.00193 0.00338 -0.00124

I14 moved by 0.01500 0.00000 0.00000; energy -279869.494492
Na1 0.00019 0.00020 -0.00076
Cu1 0.01105 -0.00291 0.01265
Cu2 -0.00008 0.00084 -0.00006
Cu3 -0.00084 -0.00006 -0.00043
Cu4 -0.00035 -0.00022 0.00026
Cu5 0.00385 -0.00418 -0.00495
Cu6 0.00009 0.00024 -0.00024
Zn1 0.00032 -0.00001 0.00052
Zn2 0.00082 0.00131 0.00131
Zn3 -0.00005 -0.00092 0.00055
Zn4 -0.00031 -0.00106 -0.00044
Zn5 -0.00099 0.00033 0.00027
Zn6 0.04267 0.01368 -0.01000
Ag1 0.00035 -0.00001 0.00014
Ag2 -0.00067 -0.00031 -0.00093
Ag3 -0.00024 -0.00073 0.00001
Ag4 0.00001 0.00042 0.00000
Ag5 -0.00021 -0.00076 -0.00075
I1 0.00161 -0.00355 0.00298
I2 0.00014 0.00033 -0.00001
I3 0.00093 -0.00034 0.00212
I4 0.00025 -0.00079 0.00003
I5 0.00665 -0.00081 -0.00525
I6 -0.00006 0.00005 -0.00060
I7 -0.00025 -0.00012 -0.00005
I8 0.00408 0.00367 -0.00156
I9 0.00004 0.00093 0.00033
I10 0.00019 -0.00012 -0.00035
I11 -0.00009 0.00053 0.00019
I12 0.01029 0.00135 0.00292
I13 0.00509 -0.00151 -0.00534
I14 -0.09357 -0.00385 0.00344
I15 0.00109 0.00227 -0.00061
I16 -0.00030 -0.00033 -0.00002
I17 0.00039 -0.00217 0.00167
I18 0.00033 0.00038 0.00037
I19 0.00045 -0.00219 -0.00088
I20 0.00017 -0.00030 0.00142
I21 0.00009 -0.00028 -0.00007
I22 0.00100 0.00007 0.00013
I23 0.00627 0.00103 0.00201
I24 -0.00040 -0.00010 0.00000

I14 moved by -0.01500 0.00000 0.00000; energy -279869.494495
Na1 -0.00111 0.00007 -0.00130
Cu1 -0.01124 0.00287 -0.01431
Cu2 0.00011 -0.00021 -0.00015
Cu3 0.00098 0.00047 -0.00104
Cu4 -0.00054 0.00060 0.00006
Cu5 -0.00329 0.00391 0.00540
Cu6 0.00055 -0.00090 0.00047
Zn1 0.00159 -0.00017 0.00114
Zn2 0.00037 -0.00080 -0.00156
Zn3 -0.00031 -0.00098 0.00018
Zn4 0.00026 0.00111 -0.00024
Zn5 0.00033 -0.00120 -0.00033
Zn6 -0.03941 -0.01321 0.00913
Ag1 0.00071 0.00006 -0.00006
Ag2 0.00176 -0.00018 0.00046
Ag3 -0.00009 -0.00005 -0.00070
Ag4 0.00020 -0.00026 -0.00065
Ag5 -0.00011 0.00019 0.00062
I1 -0.00206 0.00378 -0.00289
I2 0.00040 0.00040 0.00018
I3 -0.00167 0.00013 -0.00180
I4 -0.00012 0.00055 0.00013
I5 -0.00700 0.00121 0.00535
I6 -0.00088 0.00026 -0.00013
I7 0.00004 0.00039 0.00058
I8 -0.00348 -0.00338 0.00231
I9 -0.00075 -0.00050 0.00050
I10 -0.00125 0.00022 0.00025
I11 -0.00028 0.00024 0.00022
I12 -0.01003 -0.00215 -0.00265
I13 -0.00571 0.00231 0.00509
I14 0.09180 0.00281 -0.00110
I15 -0.00116 -0.00204 0.00073
I16 -0.00018 0.00006 0.00015
I17 -0.00111 0.00221 -0.00168
I18 -0.00014 0.00023 0.00042
I19 0.00015 0.00282 0.00107
I20 -0.00076 0.00022 -0.00182
I21 -0.00019 -0.00087 -0.00054
I22 0.00041 -0.00010 0.00038
I23 -0.00624 -0.00020 -0.00184
I24 -0.00056 0.00011 -0.00003

I14 moved by -0.00429 0.01437 0.00000; energy -279869.494834
Na1 -0.00053 0.00009 -0.00084
Cu1 -0.00722 0.00166 -0.01001
Cu2 0.00016 -0.00018 -0.00005
Cu3 -0.00053 0.00014 -0.00045
Cu4 -0.00042 0.00020 0.00007
Cu5 -0.00734 0.01332 0.01751
Cu6 0.00039 -0.00067 0.00022
Zn1 0.00057 0.00004 0.00037
Zn2 0.00040 0.00006 -0.00030
Zn3 -0.00011 -0.00116 0.00022
Zn4 0.00014 -0.00044 -0.00026
Zn5 0.00008 -0.00122 0.00032
Zn6 0.00207 0.00175 -0.00066
Ag1 0.00043 -0.00035 0.00008
Ag2 0.00111 0.00004 -0.00032
Ag3 -0.00013 -0.00050 -0.00039
Ag4 0.00036 -0.00034 -0.00117
Ag5 -0.00013 -0.00012 0.00013
I1 -0.00285 0.00530 -0.00340
I2 0.00024 0.00041 0.00011
I3 -0.00018 0.00029 0.00193
I4 -0.00023 0.00196 0.00011
I5 -0.00403 0.00062 0.00355
I6 -0.00068 0.00026 -0.00016
I7 -0.00006 0.00024 0.00020
I8 0.00322 0.00336 -0.00101
I9 -0.00018 0.00059 0.00034
I10 -0.00081 0.00016 -0.00011
I11 -0.00024 0.00039 0.00012
I12 -0.00095 -0.00063 -0.00033
I13 -0.00204 0.00134 0.00211
I14 0.02402 -0.04234 -0.00965
I15 0.00075 0.00148 -0.00044
I16 -0.00025 -0.00012 0.00015
I17 -0.00196 0.00324 -0.00243
I18 0.00012 0.00042 0.00036
I19 -0.00149 0.01052 0.00264
I20 -0.00010 0.00060 0.00203
I21 -0.00009 -0.00048 -0.00014
I22 0.00074 0.00009 0.00023
I23 -0.00183 0.00001 -0.00076
I24 -0.00042 -0.00001 0.00008

I14 moved by 0.00429 -0.01437 0.00000; energy -279869.494834
Na1 -0.00040 0.00018 -0.00121
Cu1 0.00761 -0.00209 0.00935
Cu2 -0.00013 0.00081 -0.00016
Cu3 0.00067 0.00027 -0.00101
Cu4 -0.00047 0.00018 0.00026
Cu5 0.00744 -0.01321 -0.01603
Cu6 0.00025 -0.00001 0.00002
Zn1 0.00136 -0.00023 0.00130
Zn2 0.00079 0.00047 0.00007
Zn3 -0.00025 -0.00075 0.00052
Zn4 -0.00018 0.00049 -0.00043
Zn5 -0.00073 0.00036 -0.00041
Zn6 -0.00209 -0.00247 0.00078
Ag1 0.00064 0.00041 -0.00001
Ag2 -0.00001 -0.00052 -0.00016
Ag3 -0.00020 -0.00028 -0.00029
Ag4 -0.00014 0.00049 0.00051
Ag5 -0.00019 -0.00044 -0.00026
I1 0.00236 -0.00504 0.00347
I2 0.00030 0.00033 0.00005
I3 -0.00058 -0.00051 -0.00162
I4 0.00037 -0.00230 0.00003
I5 0.00358 -0.00018 -0.00335
I6 -0.00027 0.00005 -0.00057
I7 -0.00015 0.00003 0.00033
I8 -0.00264 -0.00311 0.00178
I9 -0.00054 -0.00016 0.00049
I10 -0.00024 -0.00007 0.00000
I11 -0.00013 0.00039 0.00028
I12 0.00149 -0.00013 0.00066
I13 0.00150 -0.00056 -0.00245
I14 -0.02269 0.04227 0.00882
I15 -0.00082 -0.00121 0.00056
I16 -0.00023 -0.00016 -0.00002
I17 0.00129 -0.00325 0.00248
I18 0.00007 0.00019 0.00043
I19 0.00205 -0.00962 -0.00237
I20 -0.00048 -0.00067 -0.00239
I21 -0.00001 -0.00068 -0.00048
I22 0.00068 -0.00012 0.00028
I23 0.00167 0.00081 0.00087
I24 -0.00054 0.00002 -0.00011

I14 moved by -0.00399 -0.00541 0.01341; energy -279869.494657
Na1 -0.00060 0.00025 -0.00136
Cu1 0.01235 -0.00366 0.01665
Cu2 0.00016 -0.00014 -0.00015
Cu3 0.00092 0.00044 -0.00113
Cu4 -0.00047 0.00044 0.00011
Cu5 -0.00517 0.00883 0.01095
Cu6 0.00011 -0.00016 0.00012
Zn1 0.00010 0.00038 0.00041
Zn2 0.00046 -0.00069 -0.00142
Zn3 -0.00029 0.00006 -0.00031
Zn4 0.00004 0.00076 -0.00037
Zn5 -0.00006 -0.00041 0.00057
Zn6 -0.02547 -0.00933 0.00932
Ag1 0.00056 -0.00017 -0.00008
Ag2 0.00154 -0.00003 -0.00004
Ag3 -0.00012 -0.00002 -0.00058
Ag4 0.00022 0.00033 -0.00057
Ag5 -0.00059 -0.00062 -0.00001
I1 0.00263 -0.00442 0.00303
I2 0.00025 0.00032 0.00018
I3 0.00147 0.00132 0.00647
I4 0.00000 0.00028 0.00011
I5 -0.00653 0.00178 0.00476
I6 -0.00060 0.00005 -0.00004
I7 0.00001 0.00040 0.00060
I8 -0.00380 -0.00393 0.00192
I9 -0.00071 -0.00027 0.00065
I10 -0.00100 0.00008 0.00047
I11 -0.00022 0.00017 0.00039
I12 -0.00142 -0.00123 0.00008
I13 -0.00443 0.00255 0.00406
I14 0.02808 0.00893 -0.06725
I15 -0.00116 -0.00195 0.00078
I16 -0.00021 -0.00001 0.00013
I17 0.00132 -0.00288 0.00245
I18 -0.00012 0.00017 0.00043
I19 -0.00015 0.00132 0.00053
I20 0.00200 0.00145 0.00697
I21 -0.00006 -0.00045 0.00021
I22 0.00053 -0.00013 0.00030
I23 0.00083 0.00028 0.00065
I24 -0.00042 -0.00010 0.00003

I14 moved by 0.00399 0.00541 -0.01341; energy -279869.494653
Na1 -0.00032 0.00003 -0.00070
Cu1 -0.01265 0.00345 -0.01783
Cu2 -0.00012 0.00077 -0.00007
Cu3 -0.00078 -0.00002 -0.00033
Cu4 -0.00042 -0.00006 0.00022
Cu5 0.00544 -0.00865 -0.01019
Cu6 0.00052 -0.00052 0.00012
Zn1 0.00183 -0.00058 0.00125
Zn2 0.00074 0.00120 0.00117
Zn3 -0.00007 -0.00194 0.00105
Zn4 -0.00008 -0.00074 -0.00032
Zn5 -0.00060 -0.00046 -0.00063
Zn6 0.02681 0.00896 -0.00931
Ag1 0.00050 0.00023 0.00015
Ag2 -0.00045 -0.00046 -0.00045
Ag3 -0.00021 -0.00076 -0.00010
Ag4 -0.00001 -0.00017 -0.00008
Ag5 0.00026 0.00006 -0.00011
I1 -0.00312 0.00467 -0.00293
I2 0.00028 0.00041 -0.00002
I3 -0.00227 -0.00159 -0.00632
I4 0.00013 -0.00050 0.00005
I5 0.00620 -0.00141 -0.00463
I6 -0.00035 0.00025 -0.00069
I7 -0.00022 -0.00014 -0.00007
I8 0.00441 0.00424 -0.00115
I9 -0.00001 0.00071 0.00019
I10 -0.00005 0.00001 -0.00057
I11 -0.00015 0.00061 0.00001
I12 0.00201 0.00051 0.00026
I13 0.00382 -0.00173 -0.00435
I14 -0.02768 -0.00941 0.06788
I15 0.00107 0.00217 -0.00066
I16 -0.00027 -0.00026 0.00001
I17 -0.00197 0.00285 -0.00242
I18 0.00031 0.00045 0.00036
I19 0.00075 -0.00072 -0.00033
I20 -0.00252 -0.00149 -0.00718
I21 -0.00005 -0.00071 -0.00083
I22 0.00088 0.00010 0.00021
I23 -0.00104 0.00054 -0.00059
I24 -0.00053 0.00011 -0.00006

I15 moved by 0.01500 0.00000 0.00000; energy -279869.494762
Na1 -0.00032 -0.00002 -0.00126
Cu1 0.00039 -0.00003 -0.00023
Cu2 -0.00082 0.00025 -0.00092
Cu3 0.00029 0.00008 -0.00052
Cu4 -0.00013 0.00602 -0.00104
Cu5 0.00007 -0.00035 0.00012
Cu6 -0.00035 -0.00007 0.00049
Zn1 0.00106 -0.00031 0.00099
Zn2 0.00065 0.00159 -0.00036
Zn3 -0.00105 -0.00132 0.00057
Zn4 0.02935 -0.00428 0.02617
Zn5 -0.00102 -0.00073 0.00025
Zn6 -0.00020 -0.00015 -0.00002
Ag1 0.00063 0.00001 -0.00003
Ag2 0.00027 -0.00020 -0.00051
Ag3 0.00326 -0.00839 -0.01026
Ag4 -0.00051 0.00002 -0.00028
Ag5 -0.00008 -0.00052 0.00004
I1 -0.00022 -0.00012 0.00003
I2 0.00140 0.00059 0.00197
I3 -0.00039 -0.00011 0.00017
I4 0.00465 -0.00035 -0.00236
I5 -0.00012 0.00016 0.00016
I6 -0.00037 0.00019 -0.00038
I7 0.00044 -0.00030 0.00061
I8 0.00038 0.00017 0.00040
I9 -0.00007 0.00050 0.00268
I10 -0.00078 -0.00005 0.00010
I11 0.00006 0.00025 0.00026
I12 0.00165 -0.00328 0.00312
I13 -0.00018 -0.00028 -0.00059
I14 0.00139 0.00137 -0.00025
I15 -0.05675 0.00993 -0.01991
I16 0.00105 -0.00335 0.00286
I17 0.00214 0.00033 0.00026
I18 0.00660 0.00043 0.00333
I19 0.00040 0.00043 0.00005
I20 -0.00007 0.00017 -0.00019
I21 0.00356 0.00297 -0.00231
I22 0.00080 -0.00179 -0.00092
I23 0.00002 0.00038 0.00001
I24 0.00293 0.00014 -0.00232

I15 moved by -0.01500 0.00000 0.00000; energy -279869.494758
Na1 -0.00061 0.00030 -0.00080
Cu1 0.00013 -0.00024 -0.00027
Cu2 0.00085 0.00036 0.00072
Cu3 -0.00014 0.00033 -0.00095
Cu4 -0.00068 -0.00552 0.00129
Cu5 0.00044 -0.00013 0.00013
Cu6 0.00098 -0.00061 -0.00025
Zn1 0.00087 0.00013 0.00068
Zn2 0.00055 -0.00106 0.00014
Zn3 0.00069 -0.00057 0.00016
Zn4 -0.03041 0.00465 -0.02849
Zn5 0.00037 -0.00014 -0.00032
Zn6 0.00046 -0.00042 0.00005
Ag1 0.00044 0.00004 0.00011
Ag2 0.00083 -0.00028 0.00002
Ag3 -0.00347 0.00774 0.00973
Ag4 0.00071 0.00013 -0.00038
Ag5 -0.00024 -0.00005 -0.00017
I1 -0.00024 0.00030 0.00010
I2 -0.00089 0.00014 -0.00184
I3 -0.00039 -0.00011 0.00010
I4 -0.00442 0.00009 0.00242
I5 -0.00034 0.00027 0.00005
I6 -0.00058 0.00012 -0.00035
I7 -0.00065 0.00056 -0.00008
I8 0.00017 0.00006 0.00038
I9 -0.00064 -0.00005 -0.00182
I10 -0.00027 0.00015 -0.00021
I11 -0.00043 0.00052 0.00014
I12 -0.00110 0.00253 -0.00280
I13 -0.00032 0.00106 0.00022
I14 -0.00086 -0.00095 0.00065
I15 0.05757 -0.01022 0.02166
I16 -0.00153 0.00308 -0.00272
I17 -0.00275 -0.00024 -0.00026
I18 -0.00659 0.00017 -0.00260
I19 0.00019 0.00022 0.00015
I20 -0.00051 -0.00024 -0.00015
I21 -0.00369 -0.00417 0.00171
I22 0.00061 0.00178 0.00144
I23 -0.00018 0.00044 0.00008
I24 -0.00393 -0.00014 0.00232

I15 moved by -0.00429 0.01437 0.00000; energy -279869.494588
Na1 -0.00049 0.00001 -0.00104
Cu1 -0.00016 -0.00044 0.00009
Cu2 0.00043 0.00052 0.00003
Cu3 -0.00028 -0.00016 -0.00119
Cu4 0.00190 0.02652 -0.00911
Cu5 -0.00005 -0.00046 0.00001
Cu6 0.00072 -0.00041 0.00010
Zn1 0.00062 0.00073 0.00139
Zn2 0.00087 -0.00114 -0.00140
Zn3 0.00000 -0.00104 0.00064
Zn4 -0.01318 0.00370 -0.01253
Zn5 0.00072 -0.00035 -0.00046
Zn6 -0.00030 -0.00042 0.00004
Ag1 0.00065 0.00022 -0.00007
Ag2 0.00125 -0.00020 0.00069
Ag3 -0.00800 0.01109 0.01572
Ag4 0.00033 0.00004 -0.00027
Ag5 0.00002 -0.00088 -0.00001
I1 -0.00019 0.00029 0.00012
I2 0.00041 0.00067 0.00156
I3 -0.00035 -0.00020 0.00002
I4 -0.00237 -0.00021 0.00151
I5 -0.00034 0.00016 0.00006
I6 -0.00038 0.00003 -0.00060
I7 -0.00055 0.00057 -0.00001
I8 0.00043 0.00035 0.00036
I9 -0.00019 0.00087 0.00283
I10 -0.00052 0.00012 -0.00003
I11 -0.00044 0.00069 -0.00012
I12 -0.00373 0.00654 -0.00628
I13 -0.00114 0.00496 0.00194
I14 0.00202 0.00184 -0.00048
I15 0.02640 -0.07541 0.00717
I16 -0.00190 0.00568 -0.00362
I17 -0.00095 -0.00002 -0.00010
I18 -0.00109 0.00002 -0.00048
I19 0.00021 0.00035 0.00008
I20 -0.00003 0.00035 -0.00027
I21 0.00418 0.00436 -0.00309
I22 -0.00181 0.01024 0.00477
I23 0.00000 0.00047 0.00009
I24 -0.00270 -0.00003 0.00194

I15 moved by 0.00429 -0.01437 0.00000; energy -279869.494573
Na1 -0.00043 0.00027 -0.00101
Cu1 0.00068 0.00017 -0.00059
Cu2 -0.00041 0.00009 -0.00024
Cu3 0.00042 0.00057 -0.00028
Cu4 -0.00313 -0.02877 0.01045
Cu5 0.00056 -0.00002 0.00025
Cu6 -0.00009 -0.00027 0.00014
Zn1 0.00131 -0.00091 0.00030
Zn2 0.00034 0.00166 0.00116
Zn3 -0.00034 -0.00084 0.00009
Zn4 0.01302 -0.00384 0.01169
Zn5 -0.00137 -0.00053 0.00039
Zn6 0.00055 -0.00015 0.00000
Ag1 0.00041 -0.00016 0.00014
Ag2 -0.00013 -0.00028 -0.00116
Ag3 0.00736 -0.01152 -0.01553
Ag4 -0.00012 0.00011 -0.00039
Ag5 -0.00035 0.00031 -0.00012
I1 -0.00026 -0.00010 0.00001
I2 0.00010 0.00006 -0.00141
I3 -0.00042 -0.00002 0.00025
I4 0.00252 -0.00001 -0.00137
I5 -0.00012 0.00028 0.00016
I6 -0.00057 0.00028 -0.00014
I7 0.00035 -0.00031 0.00054
I8 0.00012 -0.00012 0.00042
I9 -0.00052 -0.00043 -0.00197
I10 -0.00053 -0.00003 -0.00008
I11 0.00006 0.00010 0.00052
I12 0.00419 -0.00713 0.00646
I13 0.00061 -0.00404 -0.00225
I14 -0.00147 -0.00142 0.00087
I15 -0.02564 0.07821 -0.00866
I16 0.00146 -0.00602 0.00386
I17 0.00022 0.00009 0.00006
I18 0.00128 0.00058 0.00127
I19 0.00037 0.00030 0.00013
I20 -0.00054 -0.00042 -0.00007
I21 -0.00436 -0.00557 0.00250
I22 0.00328 -0.01055 -0.00441
I23 -0.00016 0.00035 0.00000
I24 0.00172 0.00002 -0.00195

I15 moved by -0.00399 -0.00541 0.01341; energy -279869.494679
Na1 -0.00026 -0.00008 -0.00131
Cu1 0.00076 0.00019 -0.00060
Cu2 0.00017 0.00047 -0.00020
Cu3 -0.00001 -0.00037 -0.00080
Cu4 -0.00154 -0.02068 0.00745
Cu5 0.00026 -0.00014 0.00019
Cu6 0.00031 -0.00046 0.00056
Zn1 0.00133 0.00034 -0.00017
Zn2 0.00069 0.00156 -0.00016
Zn3 -0.00102 -0.00133 0.00014
Zn4 0.01740 -0.00323 0.01741
Zn5 -0.00010 -0.00038 0.00015
Zn6 0.00052 -0.00035 0.00006
Ag1 0.00120 0.00025 -0.00036
Ag2 -0.00009 -0.00029 -0.00121
Ag3 -0.00684 0.01170 0.01222
Ag4 -0.00020 0.00020 -0.00035
Ag5 -0.00033 0.00041 -0.00022
I1 -0.00044 0.00000 0.00012
I2 0.00272 0.00147 0.00544
I3 -0.00037 -0.00019 0.00040
I4 -0.00319 0.00048 0.00212
I5 -0.00013 0.00023 0.00014
I6 -0.00067 0.00017 -0.00007
I7 0.00014 -0.00031 0.00096
I8 0.00019 0.00015 0.00056
I9 0.00133 0.00270 0.00705
I10 -0.00063 -0.00014 0.00003
I11 0.00017 0.00032 0.00086
I12 0.00426 -0.00639 0.00520
I13 -0.00050 0.00008 0.00057
I14 -0.00140 -0.00147 0.00090
I15 -0.00654 0.02754 -0.06698
I16 0.00207 -0.00556 0.00412
I17 0.00023 0.00016 0.00003
I18 -0.00013 0.00015 0.00066
I19 0.00026 0.00031 0.00000
I20 -0.00037 -0.00029 0.00015
I21 -0.00543 -0.00663 0.00242
I22 0.00075 -0.00110 -0.00002
I23 -0.00019 0.00039 -0.00008
I24 -0.00436 0.00012 0.00261

I15 moved by 0.00399 0.00541 -0.01341; energy -279869.494683
Na1 -0.00066 0.00036 -0.00074
Cu1 -0.00024 -0.00047 0.00010
Cu2 -0.00015 0.00015 -0.00001
Cu3 0.00015 0.00078 -0.00068
Cu4 0.00067 0.01972 -0.00694
Cu5 0.00027 -0.00034 0.00007
Cu6 0.00033 -0.00022 -0.00031
Zn1 0.00060 -0.00053 0.00185
Zn2 0.00051 -0.00103 -0.00005
Zn3 0.00066 -0.00055 0.00060
Zn4 -0.01819 0.00329 -0.01848
Zn5 -0.00053 -0.00049 -0.00023
Zn6 -0.00027 -0.00022 -0.00003
Ag1 -0.00014 -0.00019 0.00043
Ag2 0.00120 -0.00019 0.00074
Ag3 0.00630 -0.01189 -0.01246
Ag4 0.00041 -0.00005 -0.00031
Ag5 0.00000 -0.00097 0.00008
I1 -0.00002 0.00018 0.00001
I2 -0.00213 -0.00072 -0.00518
I3 -0.00040 -0.00003 -0.00014
I4 0.00341 -0.00075 -0.00200
I5 -0.00033 0.00020 0.00008
I6 -0.00028 0.00014 -0.00067
I7 -0.00034 0.00057 -0.00043
I8 0.00036 0.00008 0.00022
I9 -0.00208 -0.00234 -0.00633
I10 -0.00042 0.00024 -0.00014
I11 -0.00053 0.00045 -0.00046
I12 -0.00380 0.00577 -0.00494
I13 -0.00001 0.00066 -0.00093
I14 0.00195 0.00191 -0.00050
I15 0.00746 -0.02646 0.06678
I16 -0.00247 0.00518 -0.00389
I17 -0.00095 -0.00009 -0.00008
I18 0.00035 0.00047 0.00013
I19 0.00032 0.00033 0.00020
I20 -0.00020 0.00022 -0.00049
I21 0.00521 0.00537 -0.00302
I22 0.00064 0.00112 0.00056
I23 0.00003 0.00043 0.00018
I24 0.00332 -0.00011 -0.00260

I16 moved by 0.01500 0.00000 0.00000; energy -279869.494645
Na1 -0.00034 0.00049 -0.00097
Cu1 0.00029 0.00007 0.00013
Cu2 0.00007 0.00024 -0.00043
Cu3 -0.00027 0.00030 -0.00081
Cu4 0.00874 -0.00134 0.01509
Cu5 0.00006 0.00017 0.00016
Cu6 0.00012 -0.00035 0.00009
Zn1 -0.00026 0.00002 0.00238
Zn2 0.00313 -0.00516 0.00176
Zn3 -0.00026 -0.00110 0.00003
Zn4 -0.00054 -0.00017 -0.00058
Zn5 0.00042 -0.00038 0.00048
Zn6 0.00020 -0.00042 -0.00018
Ag1 0.00029 0.00021 0.00063
Ag2 0.00047 -0.00055 -0.00047
Ag3 -0.00020 -0.00008 -0.00038
Ag4 0.03060 0.00760 -0.00825
Ag5 -0.00063 -0.00090 -0.00043
I1 -0.00034 0.00001 -0.00006
I2 0.00017 -0.00040 -0.00022
I3 0.00257 -0.00120 -0.00254
I4 -0.00005 -0.00013 0.00003
I5 -0.00015 0.00061 0.00093
I6 0.00456 0.00089 0.00041
I7 0.00171 -0.00324 0.00399
I8 0.00046 0.00007 0.00030
I9 -0.00027 0.00023 0.00038
I10 0.00259 0.00411 -0.00199
I11 0.00003 0.00062 0.00046
I12 0.00055 -0.00057 0.00020
I13 -0.00039 -0.00154 -0.00070
I14 0.00019 0.00016 0.00020
I15 0.00127 -0.00122 0.00242
I16 -0.07249 -0.00033 -0.01221
I17 0.00192 0.00257 -0.00109
I18 0.00018 0.00042 0.00054
I19 0.00394 -0.00108 -0.00391
I20 -0.00024 0.00000 -0.00009
I21 0.01100 0.00041 0.00162
I22 0.00121 0.00033 0.00308
I23 0.00012 0.00078 0.00011
I24 -0.00043 -0.00011 -0.00008

I16 moved by -0.01500 0.00000 0.00000; energy -279869.494661
Na1 -0.00058 -0.00021 -0.00108
Cu1 0.00023 -0.00035 -0.00064
Cu2 -0.00003 0.00039 0.00022
Cu3 0.00041 0.00011 -0.00066
Cu4 -0.00999 0.00184 -0.01575
Cu5 0.00045 -0.00065 0.00010
Cu6 0.00053 -0.00033 0.00015
Zn1 0.00219 -0.00022 -0.00070
Zn2 -0.00198 0.00599 -0.00207
Zn3 -0.00012 -0.00078 0.00073
Zn4 0.00050 0.00022 -0.00011
Zn5 -0.00107 -0.00049 -0.00055
Zn6 0.00006 -0.00015 0.00021
Ag1 0.00077 -0.00015 -0.00056
Ag2 0.00063 0.00007 -0.00001
Ag3 -0.00013 -0.00070 -0.00029
Ag4 -0.02821 -0.00677 0.00691
Ag5 0.00030 0.00034 0.00031
I1 -0.00011 0.00018 0.00020
I2 0.00037 0.00112 0.00037
I3 -0.00341 0.00102 0.00291
I4 0.00018 -0.00010 0.00013
I5 -0.00032 -0.00018 -0.00072
I6 -0.00537 -0.00057 -0.00109
I7 -0.00192 0.00347 -0.00341
I8 0.00009 0.00016 0.00049
I9 -0.00044 0.00020 0.00046
I10 -0.00365 -0.00405 0.00190
I11 -0.00039 0.00015 -0.00006
I12 -0.00001 -0.00017 0.00013
I13 -0.00013 0.00234 0.00035
I14 0.00031 0.00023 0.00021
I15 -0.00131 0.00153 -0.00232
I16 0.07033 -0.00103 0.01406
I17 -0.00262 -0.00248 0.00102
I18 0.00001 0.00018 0.00026
I19 -0.00327 0.00169 0.00401
I20 -0.00033 -0.00007 -0.00025
I21 -0.01139 -0.00160 -0.00230
I22 0.00021 -0.00035 -0.00255
I23 -0.00029 0.00004 -0.00002
I24 -0.00052 0.00011 0.00005

I16 moved by -0.00429 0.01437 0.00000; energy -279869.494517
Na1 -0.00047 -0.00055 -0.00102
Cu1 0.00024 -0.00039 -0.00040
Cu2 0.00002 0.00051 0.00041
Cu3 0.00013 0.00012 -0.00066
Cu4 -0.00274 0.00123 -0.00461
Cu5 0.00089 -0.00027 -0.00020
Cu6 -0.00022 -0.00035 0.00023
Zn1 0.00117 -0.00066 0.00042
Zn2 -0.00384 0.05420 -0.01137
Zn3 0.00005 -0.00160 -0.00036
Zn4 0.00128 0.00041 0.00082
Zn5 -0.00060 -0.00048 0.00030
Zn6 0.00015 -0.00028 0.00017
Ag1 0.00036 0.00038 0.00037
Ag2 0.00068 -0.00030 -0.00025
Ag3 0.00009 -0.00196 -0.00022
Ag4 -0.00353 -0.00217 0.00054
Ag5 -0.00047 0.00006 -0.00057
I1 -0.00014 0.00018 -0.00002
I2 -0.00074 0.00759 0.00274
I3 -0.00157 0.00026 0.00160
I4 0.00004 -0.00005 -0.00006
I5 -0.00027 0.00028 0.00017
I6 -0.00109 0.00018 -0.00085
I7 -0.00336 0.00546 -0.00504
I8 0.00023 0.00022 0.00034
I9 -0.00045 0.00002 0.00016
I10 0.00204 0.00394 -0.00175
I11 -0.00015 0.00061 0.00015
I12 -0.00010 0.00029 -0.00016
I13 -0.00219 0.00911 0.00200
I14 0.00009 0.00017 0.00027
I15 -0.00349 0.00551 -0.00536
I16 0.02057 -0.08657 0.02134
I17 0.00123 0.00369 -0.00091
I18 -0.00004 0.00020 0.00016
I19 -0.00066 0.00073 0.00147
I20 -0.00039 0.00020 -0.00013
I21 -0.00275 -0.00140 -0.00100
I22 0.00039 0.00051 0.00135
I23 0.00006 0.00072 0.00000
I24 -0.00045 0.00025 -0.00010

I16 moved by 0.00429 -0.01437 0.00000; energy -279869.494500
Na1 -0.00046 0.00083 -0.00104
Cu1 0.00028 0.00011 -0.00010
Cu2 0.00001 0.00012 -0.00062
Cu3 0.00001 0.00029 -0.00081
Cu4 0.00176 -0.00097 0.00479
Cu5 -0.00038 -0.00022 0.00046
Cu6 0.00085 -0.00033 0.00001
Zn1 0.00076 0.00047 0.00126
Zn2 0.00520 -0.05755 0.01226
Zn3 -0.00042 -0.00029 0.00110
Zn4 -0.00130 -0.00036 -0.00150
Zn5 -0.00005 -0.00040 -0.00038
Zn6 0.00011 -0.00029 -0.00014
Ag1 0.00070 -0.00032 -0.00030
Ag2 0.00042 -0.00018 -0.00023
Ag3 -0.00041 0.00118 -0.00047
Ag4 0.00361 0.00230 -0.00116
Ag5 0.00014 -0.00062 0.00044
I1 -0.00031 0.00000 0.00016
I2 0.00125 -0.00657 -0.00246
I3 0.00078 -0.00048 -0.00132
I4 0.00009 -0.00019 0.00021
I5 -0.00019 0.00014 0.00004
I6 0.00012 0.00013 0.00012
I7 0.00323 -0.00528 0.00569
I8 0.00032 0.00001 0.00044
I9 -0.00026 0.00040 0.00066
I10 -0.00312 -0.00389 0.00166
I11 -0.00021 0.00017 0.00025
I12 0.00064 -0.00102 0.00048
I13 0.00173 -0.00854 -0.00244
I14 0.00042 0.00021 0.00014
I15 0.00340 -0.00513 0.00537
I16 -0.02102 0.09024 -0.02237
I17 -0.00194 -0.00361 0.00086
I18 0.00023 0.00041 0.00063
I19 0.00123 -0.00007 -0.00126
I20 -0.00018 -0.00027 -0.00021
I21 0.00268 0.00023 0.00039
I22 0.00103 -0.00052 -0.00080
I23 -0.00023 0.00010 0.00010
I24 -0.00051 -0.00024 0.00007

I16 moved by -0.00399 -0.00541 0.01341; energy -279869.494684
Na1 -0.00044 0.00099 -0.00113
Cu1 0.00027 -0.00019 -0.00058
Cu2 0.00007 0.00013 -0.00087
Cu3 -0.00046 0.00066 -0.00120
Cu4 0.01023 -0.00254 0.01651
Cu5 0.00023 -0.00064 0.00031
Cu6 0.00076 -0.00036 0.00001
Zn1 0.00091 -0.00009 0.00072
Zn2 0.00251 -0.02808 0.00637
Zn3 -0.00025 -0.00033 0.00067
Zn4 -0.00095 -0.00041 -0.00117
Zn5 -0.00008 -0.00008 -0.00108
Zn6 0.00041 -0.00066 -0.00028
Ag1 0.00086 -0.00031 -0.00069
Ag2 0.00039 -0.00037 -0.00037
Ag3 -0.00041 -0.00004 -0.00030
Ag4 -0.01713 -0.00367 0.00298
Ag5 0.00034 -0.00028 0.00056
I1 -0.00035 0.00007 0.00031
I2 0.00049 -0.00094 -0.00070
I3 -0.00292 0.00099 0.00251
I4 0.00007 -0.00029 0.00032
I5 -0.00018 0.00105 0.00220
I6 -0.00084 -0.00022 0.00041
I7 0.00395 -0.00566 0.00551
I8 0.00017 0.00007 0.00054
I9 -0.00022 0.00039 0.00063
I10 -0.00436 -0.00527 0.00178
I11 -0.00015 0.00022 0.00071
I12 0.00040 -0.00087 0.00061
I13 -0.00016 0.00001 -0.00008
I14 0.00026 0.00026 0.00024
I15 0.00326 -0.00404 0.00478
I16 0.00683 0.05029 -0.05298
I17 -0.00270 -0.00372 0.00106
I18 0.00012 0.00042 0.00054
I19 -0.00272 0.00187 0.00346
I20 -0.00034 -0.00026 -0.00016
I21 0.00065 -0.00041 0.00008
I22 0.00214 0.00219 0.00742
I23 -0.00026 0.00007 0.00025
I24 -0.00042 0.00004 0.00010

I16 moved by 0.00399 0.00541 -0.01341; energy -279869.494676
Na1 -0.00049 -0.00071 -0.00093
Cu1 0.00026 -0.00008 0.00008
Cu2 -0.00004 0.00049 0.00065
Cu3 0.00061 -0.00026 -0.00027
Cu4 -0.01201 0.00299 -0.01705
Cu5 0.00029 0.00015 -0.00006
Cu6 -0.00013 -0.00031 0.00023
Zn1 0.00103 -0.00008 0.00097
Zn2 -0.00111 0.02757 -0.00665
Zn3 -0.00011 -0.00156 0.00007
Zn4 0.00091 0.00046 0.00048
Zn5 -0.00056 -0.00080 0.00101
Zn6 -0.00014 0.00009 0.00031
Ag1 0.00020 0.00036 0.00076
Ag2 0.00070 -0.00010 -0.00011
Ag3 0.00008 -0.00075 -0.00038
Ag4 0.01813 0.00396 -0.00363
Ag5 -0.00066 -0.00029 -0.00069
I1 -0.00011 0.00011 -0.00017
I2 0.00005 0.00165 0.00087
I3 0.00206 -0.00118 -0.00219
I4 0.00006 0.00005 -0.00016
I5 -0.00028 -0.00059 -0.00192
I6 -0.00016 0.00052 -0.00118
I7 -0.00406 0.00583 -0.00489
I8 0.00038 0.00016 0.00024
I9 -0.00049 0.00004 0.00020
I10 0.00323 0.00526 -0.00186
I11 -0.00022 0.00056 -0.00031
I12 0.00014 0.00012 -0.00029
I13 -0.00037 0.00081 -0.00025
I14 0.00024 0.00012 0.00017
I15 -0.00337 0.00445 -0.00476
I16 -0.00738 -0.04975 0.05407
I17 0.00202 0.00387 -0.00112
I18 0.00007 0.00018 0.00025
I19 0.00336 -0.00126 -0.00331
I20 -0.00023 0.00019 -0.00018
I21 -0.00070 -0.00075 -0.00070
I22 -0.00076 -0.00228 -0.00702
I23 0.00010 0.00076 -0.00015
I24 -0.00054 -0.00004 -0.00012

I17 moved by 0.01500 0.00000 0.00000; energy -279869.494673
Na1 -0.00063 0.00067 -0.00052
Cu1 0.00012 -0.00018 -0.00022
Cu2 -0.00010 0.00025 0.00010
Cu3 0.00018 0.00016 -0.00081
Cu4 -0.00070 0.00007 -0.00013
Cu5 0.00008 -0.00001 -0.00012
Cu6 0.03249 0.00587 -0.00783
Zn1 0.00066 0.00074 0.00054
Zn2 0.00077 -0.00049 -0.00001
Zn3 0.00502 -0.00720 -0.01038
Zn4 -0.00100 -0.00035 -0.00094
Zn5 -0.00033 -0.00015 0.00004
Zn6 0.00042 -0.00045 0.00050
Ag1 0.00056 -0.00008 0.00021
Ag2 0.00067 -0.00028 -0.00029
Ag3 -0.00162 -0.00044 -0.00034
Ag4 -0.00178 -0.00002 -0.00063
Ag5 0.00011 -0.00039 -0.00032
I1 -0.00009 -0.00006 -0.00012
I2 0.00819 -0.00070 -0.00623
I3 -0.00026 -0.00009 0.00020
I4 -0.00005 -0.00001 0.00037
I5 -0.00019 0.00021 0.00007
I6 0.00051 -0.00082 0.00113
I7 -0.00009 0.00012 0.00020
I8 0.00017 0.00005 0.00030
I9 0.00007 0.00008 0.00018
I10 -0.00034 0.00023 -0.00021
I11 0.00012 0.00050 0.00169
I12 0.00026 -0.00039 0.00023
I13 -0.00017 0.00044 -0.00010
I14 0.00101 -0.00127 0.00166
I15 0.00236 0.00026 0.00146
I16 0.00203 0.00219 -0.00095
I17 -0.06902 -0.00217 0.02408
I18 0.00571 -0.00001 -0.00306
I19 0.00037 -0.00057 -0.00052
I20 -0.00042 -0.00209 -0.00095
I21 0.00002 -0.00076 -0.00032
I22 0.00081 0.00000 0.00031
I23 0.00384 0.00662 -0.00268
I24 0.01022 0.00053 0.00442

I17 moved by -0.01500 0.00000 0.00000; energy -279869.494700
Na1 -0.00030 -0.00040 -0.00154
Cu1 0.00040 -0.00009 -0.00028
Cu2 0.00012 0.00038 -0.00032
Cu3 -0.00003 0.00025 -0.00066
Cu4 -0.00019 0.00030 0.00046
Cu5 0.00044 -0.00047 0.00038
Cu6 -0.02891 -0.00581 0.00720
Zn1 0.00127 -0.00094 0.00114
Zn2 0.00042 0.00101 -0.00023
Zn3 -0.00522 0.00539 0.01120
Zn4 0.00098 0.00039 0.00025
Zn5 -0.00032 -0.00073 -0.00011
Zn6 -0.00019 -0.00013 -0.00048
Ag1 0.00050 0.00014 -0.00013
Ag2 0.00043 -0.00020 -0.00020
Ag3 0.00130 -0.00034 -0.00032
Ag4 0.00201 0.00036 -0.00008
Ag5 -0.00044 -0.00017 0.00020
I1 -0.00037 0.00024 0.00025
I2 -0.00779 0.00145 0.00654
I3 -0.00051 -0.00013 0.00006
I4 0.00017 -0.00023 -0.00020
I5 -0.00027 0.00023 0.00015
I6 -0.00146 0.00113 -0.00186
I7 -0.00011 0.00015 0.00034
I8 0.00038 0.00017 0.00049
I9 -0.00079 0.00034 0.00065
I10 -0.00071 -0.00014 0.00010
I11 -0.00049 0.00027 -0.00130
I12 0.00028 -0.00036 0.00010
I13 -0.00034 0.00034 -0.00025
I14 -0.00049 0.00167 -0.00127
I15 -0.00253 0.00002 -0.00141
I16 -0.00251 -0.00248 0.00108
I17 0.06501 0.00116 -0.02335
I18 -0.00544 0.00057 0.00375
I19 0.00021 0.00122 0.00071
I20 -0.00014 0.00203 0.00060
I21 -0.00012 -0.00040 -0.00030
I22 0.00059 -0.00003 0.00020
I23 -0.00395 -0.00569 0.00273
I24 -0.01091 -0.00050 -0.00429

I17 moved by -0.00429 0.01437 0.00000; energy -279869.494629
Na1 -0.00029 -0.00020 -0.00132
Cu1 0.00055 -0.00003 0.00002
Cu2 -0.00002 0.00045 -0.00044
Cu3 0.00018 -0.00015 -0.00101
Cu4 -0.00059 0.00012 -0.00004
Cu5 0.00077 -0.00106 0.00094
Cu6 -0.00066 -0.00030 0.00115
Zn1 0.00181 -0.00015 0.00080
Zn2 0.00101 -0.00068 -0.00007
Zn3 -0.00761 0.01573 0.02431
Zn4 0.00087 0.00050 -0.00042
Zn5 -0.00086 -0.00074 -0.00045
Zn6 0.00056 -0.00017 0.00047
Ag1 0.00038 0.00011 -0.00013
Ag2 0.00042 0.00022 -0.00001
Ag3 0.00042 -0.00036 -0.00017
Ag4 0.00039 0.02700 -0.00875
Ag5 -0.00101 -0.00090 -0.00020
I1 -0.00030 0.00037 0.00016
I2 -0.00270 0.00061 0.00289
I3 -0.00055 -0.00021 0.00002
I4 0.00065 0.00045 0.00204
I5 -0.00026 0.00007 0.00007
I6 -0.00314 0.00359 -0.00388
I7 -0.00013 0.00022 0.00038
I8 0.00023 0.00016 0.00043
I9 -0.00075 0.00047 0.00062
I10 -0.00012 0.00045 -0.00003
I11 -0.00046 0.00086 0.00227
I12 0.00024 -0.00053 0.00021
I13 -0.00047 0.00048 -0.00018
I14 -0.00209 0.00326 -0.00291
I15 -0.00044 0.00014 -0.00013
I16 0.00152 0.00356 -0.00122
I17 0.01755 -0.07252 -0.02008
I18 -0.00335 0.00077 0.00337
I19 -0.00045 0.00517 0.00170
I20 -0.00216 0.00898 0.00250
I21 0.00000 -0.00043 -0.00021
I22 0.00096 0.00016 0.00053
I23 0.00261 0.00520 -0.00222
I24 -0.00273 -0.00065 -0.00106

I17 moved by 0.00429 -0.01437 0.00000; energy -279869.494617
Na1 -0.00064 0.00048 -0.00073
Cu1 -0.00002 -0.00024 -0.00051
Cu2 0.00004 0.00017 0.00024
Cu3 -0.00004 0.00057 -0.00045
Cu4 -0.00030 0.00025 0.00036
Cu5 -0.00025 0.00058 -0.00069
Cu6 0.00119 -0.00040 -0.00086
Zn1 0.00013 -0.00004 0.00087
Zn2 0.00018 0.00118 -0.00016
Zn3 0.00692 -0.01726 -0.02239
Zn4 -0.00092 -0.00046 -0.00027
Zn5 0.00021 -0.00013 0.00038
Zn6 -0.00031 -0.00039 -0.00044
Ag1 0.00068 -0.00006 0.00021
Ag2 0.00068 -0.00070 -0.00047
Ag3 -0.00075 -0.00042 -0.00052
Ag4 -0.00031 -0.02904 0.00883
Ag5 0.00067 0.00034 0.00007
I1 -0.00016 -0.00018 -0.00003
I2 0.00323 0.00011 -0.00272
I3 -0.00022 -0.00001 0.00024
I4 -0.00053 -0.00067 -0.00191
I5 -0.00020 0.00036 0.00015
I6 0.00224 -0.00334 0.00325
I7 -0.00008 0.00005 0.00014
I8 0.00031 0.00007 0.00035
I9 0.00003 -0.00003 0.00021
I10 -0.00092 -0.00035 -0.00008
I11 0.00009 -0.00010 -0.00190
I12 0.00030 -0.00021 0.00011
I13 -0.00004 0.00030 -0.00018
I14 0.00254 -0.00281 0.00321
I15 0.00041 0.00016 0.00024
I16 -0.00202 -0.00385 0.00137
I17 -0.01766 0.07440 0.01814
I18 0.00356 -0.00016 -0.00261
I19 0.00107 -0.00467 -0.00157
I20 0.00154 -0.00882 -0.00278
I21 -0.00012 -0.00073 -0.00041
I22 0.00046 -0.00019 -0.00001
I23 -0.00275 -0.00439 0.00230
I24 0.00174 0.00066 0.00102

I17 moved by -0.00399 -0.00541 0.01341; energy -279869.494635
Na1 -0.00034 -0.00036 -0.00155
Cu1 0.00004 -0.00020 -0.00065
Cu2 -0.00010 0.00044 -0.00053
Cu3 0.00053 -0.00017 -0.00144
Cu4 -0.00024 0.00017 0.00027
Cu5 0.00008 -0.00034 0.00022
Cu6 -0.01382 -0.00229 0.00335
Zn1 0.00055 -0.00051 0.00122
Zn2 0.00027 0.00096 -0.00023
Zn3 -0.01031 0.01601 0.02942
Zn4 0.00146 0.00062 -0.00043
Zn5 -0.00073 -0.00065 -0.00037
Zn6 -0.00046 -0.00001 -0.00106
Ag1 0.00038 0.00018 -0.00017
Ag2 0.00059 0.00016 -0.00078
Ag3 0.00048 -0.00047 0.00003
Ag4 0.00040 -0.02169 0.00553
Ag5 -0.00024 0.00009 0.00044
I1 -0.00014 0.00002 0.00045
I2 -0.00676 0.00184 0.00526
I3 -0.00035 -0.00018 0.00020
I4 0.00094 0.00101 0.00354
I5 -0.00024 0.00025 0.00028
I6 0.00193 -0.00229 0.00226
I7 -0.00003 0.00016 0.00033
I8 0.00035 0.00002 0.00063
I9 -0.00093 0.00031 0.00110
I10 -0.00082 -0.00023 0.00015
I11 0.00011 0.00238 0.00554
I12 0.00024 -0.00045 0.00023
I13 -0.00023 0.00045 -0.00023
I14 0.00231 -0.00221 0.00291
I15 -0.00054 0.00010 -0.00028
I16 -0.00273 -0.00354 0.00130
I17 0.03903 0.01670 -0.06448
I18 -0.00544 0.00099 0.00386
I19 0.00018 0.00061 0.00106
I20 -0.00004 -0.00056 -0.00010
I21 -0.00002 -0.00056 -0.00038
I22 0.00077 0.00013 0.00076
I23 -0.00431 -0.00684 0.00266
I24 -0.00182 -0.00008 -0.00032

I17 moved by 0.00399 0.00541 -0.01341; energy -279869.494636
Na1 -0.00059 0.00063 -0.00050
Cu1 0.00049 -0.00007 0.00016
Cu2 0.00013 0.00018 0.00033
Cu3 -0.00038 0.00058 -0.00003
Cu4 -0.00065 0.00019 0.00006
Cu5 0.00044 -0.00014 0.00004
Cu6 0.01534 0.00171 -0.00311
Zn1 0.00139 0.00032 0.00046
Zn2 0.00092 -0.00044 -0.00001
Zn3 0.00956 -0.01691 -0.02779
Zn4 -0.00152 -0.00059 -0.00027
Zn5 0.00007 -0.00022 0.00028
Zn6 0.00072 -0.00056 0.00110
Ag1 0.00069 -0.00013 0.00024
Ag2 0.00051 -0.00063 0.00030
Ag3 -0.00080 -0.00030 -0.00071
Ag4 -0.00013 0.02091 -0.00614
Ag5 -0.00008 -0.00066 -0.00058
I1 -0.00031 0.00017 -0.00032
I2 0.00712 -0.00109 -0.00499
I3 -0.00043 -0.00004 0.00007
I4 -0.00085 -0.00130 -0.00348
I5 -0.00022 0.00018 -0.00006
I6 -0.00284 0.00256 -0.00296
I7 -0.00017 0.00011 0.00020
I8 0.00019 0.00021 0.00015
I9 0.00022 0.00011 -0.00027
I10 -0.00023 0.00032 -0.00026
I11 -0.00045 -0.00156 -0.00504
I12 0.00030 -0.00029 0.00009
I13 -0.00029 0.00034 -0.00012
I14 -0.00187 0.00267 -0.00257
I15 0.00051 0.00020 0.00040
I16 0.00219 0.00321 -0.00116
I17 -0.04019 -0.01687 0.06351
I18 0.00573 -0.00043 -0.00315
I19 0.00041 0.00007 -0.00083
I20 -0.00052 0.00043 -0.00024
I21 -0.00008 -0.00060 -0.00024
I22 0.00064 -0.00015 -0.00025
I23 0.00423 0.00780 -0.00259
I24 0.00082 0.00009 0.00026

I18 moved by 0.01500 0.00000 0.00000; energy -279869.494479
Na1 -0.00057 0.00008 -0.00101
Cu1 -0.00050 -0.00038 -0.00001
Cu2 0.01014 -0.00297 0.01269
Cu3 -0.00002 0.00071 -0.00069
Cu4 -0.00068 0.00074 -0.00018
Cu5 0.00035 -0.00064 0.00021
Cu6 0.00360 -0.00408 -0.00490
Zn1 0.00106 -0.00007 0.00102
Zn2 -0.00005 0.00028 -0.00040
Zn3 0.00004 0.00010 0.00181
Zn4 0.04397 0.01460 -0.01183
Zn5 -0.00058 -0.00158 -0.00014
Zn6 -0.00050 0.00041 0.00028
Ag1 -0.00062 0.00000 -0.00071
Ag2 0.00125 -0.00019 0.00011
Ag3 -0.00023 -0.00084 -0.00102
Ag4 0.00003 -0.00028 0.00004
Ag5 -0.00027 0.00003 0.00027
I1 0.00012 0.00098 -0.00001
I2 0.00105 0.00022 -0.00021
I3 -0.00031 0.00001 0.00013
I4 0.01089 0.00179 0.00286
I5 0.00145 -0.00354 0.00299
I6 -0.00059 0.00010 -0.00051
I7 0.00117 -0.00017 0.00204
I8 0.00042 -0.00062 0.00034
I9 0.00618 -0.00076 -0.00458
I10 -0.00011 -0.00004 -0.00031
I11 -0.00032 0.00021 -0.00010
I12 0.00409 0.00336 -0.00174
I13 -0.00012 0.00069 0.00005
I14 0.00049 0.00028 0.00007
I15 0.00667 0.00089 0.00208
I16 -0.00016 -0.00025 0.00008
I17 0.00516 -0.00190 -0.00535
I18 -0.09517 -0.00459 0.00537
I19 0.00136 0.00240 -0.00058
I20 -0.00035 -0.00023 -0.00028
I21 0.00066 -0.00261 0.00129
I22 0.00091 0.00006 0.00023
I23 0.00004 -0.00194 -0.00094
I24 0.00004 -0.00024 0.00154

I18 moved by -0.01500 0.00000 0.00000; energy -279869.494487
Na1 -0.00036 0.00019 -0.00104
Cu1 0.00102 0.00011 -0.00049
Cu2 -0.01078 0.00387 -0.01402
Cu3 0.00016 -0.00029 -0.00077
Cu4 -0.00021 -0.00036 0.00050
Cu5 0.00016 0.00016 0.00004
Cu6 -0.00291 0.00359 0.00531
Zn1 0.00088 -0.00012 0.00065
Zn2 0.00123 0.00024 0.00015
Zn3 -0.00041 -0.00200 -0.00109
Zn4 -0.04098 -0.01348 0.01014
Zn5 -0.00007 0.00071 0.00008
Zn6 0.00076 -0.00097 -0.00025
Ag1 0.00168 0.00005 0.00079
Ag2 -0.00014 -0.00028 -0.00059
Ag3 -0.00009 0.00006 0.00034
Ag4 0.00018 0.00043 -0.00070
Ag5 -0.00006 -0.00059 -0.00040
I1 -0.00057 -0.00079 0.00013
I2 -0.00053 0.00052 0.00038
I3 -0.00047 -0.00024 0.00014
I4 -0.01106 -0.00208 -0.00277
I5 -0.00190 0.00401 -0.00281
I6 -0.00036 0.00021 -0.00023
I7 -0.00135 0.00045 -0.00147
I8 0.00012 0.00085 0.00044
I9 -0.00679 0.00116 0.00530
I10 -0.00093 0.00013 0.00020
I11 -0.00004 0.00057 0.00050
I12 -0.00350 -0.00404 0.00205
I13 -0.00040 0.00010 -0.00039
I14 0.00002 0.00010 0.00033
I15 -0.00652 -0.00058 -0.00190
I16 -0.00032 -0.00003 0.00006
I17 -0.00599 0.00199 0.00541
I18 0.09302 0.00371 -0.00258
I19 -0.00079 -0.00182 0.00080
I20 -0.00022 0.00016 -0.00006
I21 -0.00078 0.00142 -0.00188
I22 0.00050 -0.00009 0.00028
I23 -0.00019 0.00273 0.00101
I24 -0.00102 0.00024 -0.00162

I18 moved by -0.00429 0.01437 0.00000; energy -279869.494835
Na1 -0.00051 -0.00015 -0.00095
Cu1 -0.00031 -0.00021 0.00000
Cu2 -0.00776 0.00273 -0.01016
Cu3 0.00023 -0.00029 -0.00069
Cu4 -0.00038 -0.00015 0.00025
Cu5 0.00028 -0.00022 0.00004
Cu6 -0.00661 0.01286 0.01747
Zn1 0.00103 -0.00035 0.00069
Zn2 0.00014 0.00034 -0.00062
Zn3 -0.00036 -0.00115 0.00022
Zn4 0.00212 0.00197 -0.00104
Zn5 -0.00017 -0.00092 0.00002
Zn6 0.00051 -0.00107 0.00034
Ag1 0.00105 0.00028 -0.00003
Ag2 0.00042 -0.00042 0.00018
Ag3 -0.00011 -0.00024 -0.00014
Ag4 0.00015 -0.00004 -0.00037
Ag5 0.00013 -0.00068 -0.00095
I1 -0.00005 0.00055 -0.00002
I2 -0.00006 0.00047 0.00001
I3 -0.00044 -0.00010 0.00005
I4 -0.00142 -0.00046 -0.00049
I5 -0.00271 0.00578 -0.00353
I6 -0.00048 0.00022 -0.00037
I7 0.00006 0.00040 0.00199
I8 -0.00008 0.00252 0.00040
I9 -0.00403 0.00069 0.00371
I10 -0.00071 0.00015 0.00018
I11 -0.00016 0.00046 0.00012
I12 0.00328 0.00306 -0.00134
I13 -0.00030 0.00050 0.00000
I14 0.00026 0.00030 0.00017
I15 -0.00178 -0.00030 -0.00074
I16 -0.00015 -0.00017 0.00020
I17 -0.00225 0.00097 0.00236
I18 0.02349 -0.04255 -0.00878
I19 0.00101 0.00158 -0.00040
I20 -0.00030 -0.00001 -0.00008
I21 -0.00152 0.00238 -0.00258
I22 0.00073 0.00009 0.00023
I23 -0.00184 0.01051 0.00276
I24 -0.00041 0.00066 0.00189

I18 moved by 0.00429 -0.01437 0.00000; energy -279869.494831
Na1 -0.00041 0.00043 -0.00110
Cu1 0.00083 -0.00007 -0.00049
Cu2 0.00761 -0.00225 0.00974
Cu3 -0.00009 0.00070 -0.00078
Cu4 -0.00051 0.00052 0.00008
Cu5 0.00024 -0.00026 0.00022
Cu6 0.00687 -0.01299 -0.01604
Zn1 0.00091 0.00014 0.00098
Zn2 0.00105 0.00018 0.00038
Zn3 0.00000 -0.00073 0.00052
Zn4 -0.00246 -0.00209 0.00045
Zn5 -0.00048 0.00005 -0.00009
Zn6 -0.00025 0.00052 -0.00033
Ag1 0.00001 -0.00023 0.00010
Ag2 0.00068 -0.00006 -0.00066
Ag3 -0.00021 -0.00053 -0.00054
Ag4 0.00006 0.00018 -0.00028
Ag5 -0.00045 0.00012 0.00081
I1 -0.00040 -0.00036 0.00015
I2 0.00059 0.00026 0.00015
I3 -0.00034 -0.00011 0.00021
I4 0.00155 0.00021 0.00065
I5 0.00221 -0.00527 0.00368
I6 -0.00048 0.00010 -0.00036
I7 -0.00025 -0.00012 -0.00143
I8 0.00065 -0.00241 0.00036
I9 0.00333 -0.00025 -0.00290
I10 -0.00034 -0.00006 -0.00028
I11 -0.00021 0.00032 0.00029
I12 -0.00270 -0.00378 0.00166
I13 -0.00022 0.00028 -0.00034
I14 0.00025 0.00009 0.00024
I15 0.00174 0.00060 0.00086
I16 -0.00034 -0.00010 -0.00007
I17 0.00150 -0.00091 -0.00239
I18 -0.02246 0.04273 0.00841
I19 -0.00045 -0.00096 0.00061
I20 -0.00027 -0.00007 -0.00025
I21 0.00146 -0.00361 0.00205
I22 0.00068 -0.00012 0.00029
I23 0.00164 -0.00945 -0.00260
I24 -0.00056 -0.00065 -0.00194

I18 moved by -0.00399 -0.00541 0.01341; energy -279869.494650
Na1 -0.00046 0.00006 -0.00107
Cu1 0.00103 0.00010 -0.00060
Cu2 0.01174 -0.00349 0.01647
Cu3 0.00020 -0.00024 -0.00076
Cu4 -0.00065 0.00037 0.00017
Cu5 0.00024 0.00001 0.00008
Cu6 -0.00459 0.00853 0.01130
Zn1 0.00091 0.00090 0.00012
Zn2 -0.00035 0.00064 -0.00058
Zn3 -0.00035 -0.00191 -0.00101
Zn4 -0.02721 -0.00951 0.00980
Zn5 -0.00026 0.00032 -0.00002
Zn6 0.00036 -0.00030 0.00066
Ag1 0.00148 0.00023 0.00024
Ag2 0.00044 0.00000 -0.00082
Ag3 -0.00058 -0.00072 -0.00028
Ag4 0.00016 0.00048 -0.00061
Ag5 -0.00004 -0.00005 -0.00034
I1 -0.00056 -0.00058 0.00032
I2 -0.00026 0.00039 0.00067
I3 -0.00042 -0.00032 0.00031
I4 -0.00146 -0.00101 -0.00001
I5 0.00240 -0.00446 0.00308
I6 -0.00053 0.00013 -0.00020
I7 0.00186 0.00128 0.00642
I8 0.00020 0.00051 0.00036
I9 -0.00639 0.00174 0.00478
I10 -0.00065 -0.00005 0.00028
I11 -0.00004 0.00063 0.00051
I12 -0.00388 -0.00470 0.00176
I13 -0.00027 0.00055 0.00036
I14 0.00014 0.00008 0.00028
I15 0.00080 0.00002 0.00064
I16 -0.00018 -0.00026 0.00012
I17 -0.00484 0.00230 0.00449
I18 0.03006 0.01048 -0.06724
I19 -0.00080 -0.00174 0.00086
I20 -0.00026 0.00010 -0.00009
I21 0.00150 -0.00333 0.00214
I22 0.00051 -0.00015 0.00029
I23 -0.00057 0.00152 0.00057
I24 0.00156 0.00143 0.00655

I18 moved by 0.00399 0.00541 -0.01341; energy -279869.494641
Na1 -0.00046 0.00022 -0.00099
Cu1 -0.00051 -0.00037 0.00010
Cu2 -0.01254 0.00421 -0.01737
Cu3 -0.00006 0.00065 -0.00071
Cu4 -0.00025 -0.00001 0.00016
Cu5 0.00027 -0.00048 0.00018
Cu6 0.00499 -0.00853 -0.01052
Zn1 0.00102 -0.00108 0.00155
Zn2 0.00155 -0.00013 0.00034
Zn3 -0.00001 0.00002 0.00173
Zn4 0.02834 0.00978 -0.01055
Zn5 -0.00038 -0.00122 -0.00004
Zn6 -0.00011 -0.00026 -0.00063
Ag1 -0.00043 -0.00018 -0.00017
Ag2 0.00066 -0.00048 0.00034
Ag3 0.00024 -0.00006 -0.00039
Ag4 0.00005 -0.00032 -0.00005
Ag5 -0.00029 -0.00051 0.00021
I1 0.00011 0.00077 -0.00019
I2 0.00079 0.00034 -0.00050
I3 -0.00035 0.00009 -0.00004
I4 0.00164 0.00079 0.00018
I5 -0.00291 0.00497 -0.00289
I6 -0.00042 0.00018 -0.00053
I7 -0.00209 -0.00106 -0.00601
I8 0.00035 -0.00027 0.00043
I9 0.00581 -0.00136 -0.00404
I10 -0.00039 0.00015 -0.00039
I11 -0.00032 0.00014 -0.00011
I12 0.00449 0.00404 -0.00145
I13 -0.00024 0.00023 -0.00071
I14 0.00037 0.00030 0.00013
I15 -0.00089 0.00027 -0.00056
I16 -0.00030 -0.00001 0.00001
I17 0.00401 -0.00220 -0.00446
I18 -0.03008 -0.01084 0.06827
I19 0.00135 0.00232 -0.00065
I20 -0.00032 -0.00017 -0.00025
I21 -0.00155 0.00208 -0.00270
I22 0.00090 0.00012 0.00023
I23 0.00041 -0.00075 -0.00048
I24 -0.00246 -0.00140 -0.00647

I19 moved by 0.01500 0.00000 0.00000; energy -279869.494767
Na1 -0.00034 0.00022 -0.00102
Cu1 0.00046 -0.00027 -0.00004
Cu2 0.00015 0.00042 -0.00009
Cu3 -0.00079 0.00007 -0.00144
Cu4 -0.00113 0.00045 0.00055
Cu5 0.00056 0.00533 -0.00090
Cu6 0.00013 -0.00044 0.00011
Zn1 0.00020 -0.00041 0.00102
Zn2 0.00073 0.00002 0.00007
Zn3 -0.00013 0.00041 0.00017
Zn4 -0.00033 0.00018 -0.00038
Zn5 0.02881 -0.00469 0.02576
Zn6 -0.00057 -0.00062 0.00025
Ag1 0.00026 0.00007 -0.00022
Ag2 0.00072 -0.00039 -0.00053
Ag3 -0.00006 -0.00063 -0.00022
Ag4 0.00324 -0.00754 -0.01005
Ag5 -0.00077 -0.00035 -0.00001
I1 -0.00004 0.00030 0.00230
I2 0.00003 0.00025 0.00018
I3 -0.00015 -0.00025 0.00018
I4 0.00130 -0.00281 0.00285
I5 -0.00022 0.00007 0.00011
I6 0.00053 0.00035 0.00127
I7 -0.00014 0.00014 0.00028
I8 0.00508 -0.00003 -0.00192
I9 -0.00025 0.00018 0.00047
I10 -0.00043 0.00008 -0.00006
I11 0.00026 -0.00006 0.00049
I12 0.00043 -0.00034 0.00025
I13 0.00353 0.00414 -0.00218
I14 0.00040 -0.00159 -0.00098
I15 0.00009 0.00010 0.00003
I16 0.00335 -0.00004 -0.00220
I17 -0.00027 -0.00074 -0.00044
I18 0.00118 0.00140 -0.00005
I19 -0.05639 0.00974 -0.01933
I20 0.00102 -0.00329 0.00254
I21 0.00273 -0.00022 0.00006
I22 0.00708 0.00013 0.00318
I23 0.00003 0.00049 0.00002
I24 -0.00027 0.00020 -0.00003

I19 moved by -0.01500 0.00000 0.00000; energy -279869.494754
Na1 -0.00058 0.00006 -0.00103
Cu1 0.00006 -0.00001 -0.00045
Cu2 -0.00012 0.00021 -0.00012
Cu3 0.00092 0.00033 -0.00001
Cu4 0.00024 -0.00009 -0.00022
Cu5 0.00002 -0.00569 0.00109
Cu6 0.00051 -0.00024 0.00013
Zn1 0.00173 0.00022 0.00064
Zn2 0.00047 0.00050 -0.00030
Zn3 -0.00023 -0.00228 0.00057
Zn4 0.00028 -0.00014 -0.00031
Zn5 -0.03050 0.00414 -0.02744
Zn6 0.00082 0.00006 -0.00022
Ag1 0.00080 -0.00001 0.00029
Ag2 0.00038 -0.00008 0.00005
Ag3 -0.00027 -0.00014 -0.00046
Ag4 -0.00292 0.00782 0.00955
Ag5 0.00043 -0.00021 -0.00012
I1 -0.00041 -0.00010 -0.00214
I2 0.00050 0.00048 -0.00001
I3 -0.00063 0.00003 0.00009
I4 -0.00117 0.00258 -0.00271
I5 -0.00024 0.00036 0.00011
I6 -0.00151 -0.00004 -0.00203
I7 -0.00007 0.00012 0.00025
I8 -0.00442 0.00023 0.00261
I9 -0.00046 0.00025 0.00036
I10 -0.00061 0.00001 -0.00005
I11 -0.00062 0.00084 -0.00009
I12 0.00012 -0.00040 0.00008
I13 -0.00405 -0.00339 0.00185
I14 0.00010 0.00200 0.00139
I15 -0.00013 0.00019 0.00008
I16 -0.00387 -0.00023 0.00237
I17 -0.00044 0.00080 0.00039
I18 -0.00097 -0.00077 0.00083
I19 0.05785 -0.00968 0.02115
I20 -0.00160 0.00322 -0.00287
I21 -0.00271 -0.00091 -0.00064
I22 -0.00584 -0.00017 -0.00272
I23 -0.00019 0.00032 0.00007
I24 -0.00068 -0.00019 0.00000

I19 moved by -0.00429 0.01437 0.00000; energy -279869.494604
Na1 -0.00040 0.00026 -0.00105
Cu1 -0.00007 -0.00051 -0.00069
Cu2 -0.00040 -0.00004 0.00022
Cu3 0.00052 0.00042 -0.00064
Cu4 0.00000 0.00013 0.00013
Cu5 0.00177 0.02515 -0.00836
Cu6 -0.00001 -0.00057 -0.00001
Zn1 0.00116 -0.00019 0.00111
Zn2 0.00024 0.00114 0.00048
Zn3 0.00009 -0.00235 -0.00095
Zn4 -0.00046 -0.00011 -0.00032
Zn5 -0.01334 0.00338 -0.01173
Zn6 0.00115 -0.00019 -0.00039
Ag1 0.00120 0.00005 0.00094
Ag2 0.00048 -0.00036 -0.00021
Ag3 0.00003 -0.00101 -0.00027
Ag4 -0.00719 0.01066 0.01514
Ag5 0.00006 -0.00032 -0.00001
I1 0.00009 0.00082 0.00232
I2 0.00026 0.00046 0.00013
I3 -0.00066 0.00021 -0.00019
I4 -0.00361 0.00647 -0.00615
I5 -0.00017 0.00038 0.00013
I6 -0.00048 0.00052 0.00098
I7 -0.00006 0.00005 0.00012
I8 -0.00226 0.00001 0.00174
I9 -0.00046 0.00015 0.00036
I10 -0.00042 -0.00008 -0.00030
I11 -0.00055 0.00085 -0.00003
I12 0.00044 -0.00013 0.00018
I13 0.00445 0.00564 -0.00306
I14 -0.00216 0.00992 0.00463
I15 0.00005 0.00021 0.00011
I16 -0.00261 -0.00016 0.00201
I17 -0.00125 0.00499 0.00204
I18 0.00183 0.00188 -0.00030
I19 0.02633 -0.07329 0.00668
I20 -0.00194 0.00570 -0.00365
I21 -0.00070 -0.00066 -0.00039
I22 -0.00059 -0.00033 -0.00065
I23 -0.00015 0.00044 0.00003
I24 -0.00021 0.00040 -0.00012

I19 moved by 0.00429 -0.01437 0.00000; energy -279869.494587
Na1 -0.00052 0.00001 -0.00100
Cu1 0.00059 0.00024 0.00019
Cu2 0.00042 0.00066 -0.00043
Cu3 -0.00038 -0.00001 -0.00083
Cu4 -0.00089 0.00024 0.00020
Cu5 -0.00154 -0.02824 0.00958
Cu6 0.00065 -0.00011 0.00024
Zn1 0.00079 0.00000 0.00055
Zn2 0.00095 -0.00061 -0.00070
Zn3 -0.00044 0.00046 0.00168
Zn4 0.00041 0.00015 -0.00037
Zn5 0.01255 -0.00444 0.01150
Zn6 -0.00089 -0.00038 0.00042
Ag1 -0.00013 0.00000 -0.00085
Ag2 0.00062 -0.00012 -0.00027
Ag3 -0.00036 0.00023 -0.00041
Ag4 0.00711 -0.01019 -0.01496
Ag5 -0.00038 -0.00024 -0.00012
I1 -0.00054 -0.00062 -0.00217
I2 0.00027 0.00028 0.00004
I3 -0.00012 -0.00043 0.00045
I4 0.00367 -0.00656 0.00616
I5 -0.00029 0.00005 0.00009
I6 -0.00050 -0.00021 -0.00173
I7 -0.00015 0.00021 0.00041
I8 0.00283 0.00023 -0.00098
I9 -0.00026 0.00028 0.00047
I10 -0.00063 0.00017 0.00018
I11 0.00018 -0.00008 0.00043
I12 0.00011 -0.00061 0.00015
I13 -0.00504 -0.00491 0.00274
I14 0.00273 -0.00981 -0.00436
I15 -0.00009 0.00008 0.00000
I16 0.00211 -0.00012 -0.00186
I17 0.00051 -0.00478 -0.00204
I18 -0.00160 -0.00124 0.00107
I19 -0.02499 0.07646 -0.00799
I20 0.00142 -0.00584 0.00342
I21 0.00059 -0.00049 -0.00023
I22 0.00199 0.00029 0.00117
I23 -0.00002 0.00038 0.00007
I24 -0.00075 -0.00039 0.00009

I19 moved by -0.00399 -0.00541 0.01341; energy -279869.494700
Na1 0.00012 0.00024 -0.00136
Cu1 0.00017 -0.00078 -0.00031
Cu2 0.00052 0.00069 -0.00048
Cu3 0.00023 0.00035 -0.00085
Cu4 -0.00044 0.00009 0.00063
Cu5 -0.00023 -0.01985 0.00679
Cu6 0.00031 -0.00023 0.00019
Zn1 0.00019 -0.00044 0.00055
Zn2 0.00099 0.00069 -0.00114
Zn3 -0.00015 0.00035 0.00034
Zn4 0.00040 0.00000 -0.00031
Zn5 0.01626 -0.00350 0.01713
Zn6 0.00037 -0.00027 0.00018
Ag1 -0.00010 -0.00001 -0.00092
Ag2 0.00080 -0.00043 -0.00059
Ag3 -0.00032 0.00033 -0.00048
Ag4 -0.00611 0.01117 0.01175
Ag5 -0.00047 -0.00016 -0.00009
I1 0.00174 0.00256 0.00624
I2 0.00023 0.00021 0.00015
I3 -0.00003 -0.00020 0.00080
I4 0.00380 -0.00599 0.00502
I5 -0.00044 0.00015 0.00018
I6 0.00161 0.00138 0.00451
I7 -0.00008 0.00008 0.00056
I8 -0.00296 0.00075 0.00226
I9 -0.00027 0.00025 0.00043
I10 -0.00072 0.00006 0.00027
I11 -0.00002 -0.00005 0.00084
I12 0.00028 -0.00037 0.00053
I13 -0.00599 -0.00592 0.00254
I14 0.00024 -0.00075 -0.00002
I15 -0.00013 0.00011 -0.00008
I16 -0.00428 0.00006 0.00263
I17 -0.00061 -0.00018 0.00069
I18 -0.00155 -0.00131 0.00112
I19 -0.00563 0.02668 -0.06375
I20 0.00196 -0.00524 0.00360
I21 0.00053 -0.00043 -0.00024
I22 0.00049 -0.00018 0.00047
I23 -0.00011 0.00040 -0.00005
I24 -0.00058 -0.00027 0.00031

I19 moved by 0.00399 0.00541 -0.01341; energy -279869.494707
Na1 -0.00105 0.00003 -0.00070
Cu1 0.00034 0.00051 -0.00020
Cu2 -0.00049 -0.00006 0.00028
Cu3 -0.00009 0.00005 -0.00062
Cu4 -0.00045 0.00028 -0.00030
Cu5 0.00079 0.01813 -0.00637
Cu6 0.00033 -0.00045 0.00005
Zn1 0.00174 0.00026 0.00112
Zn2 0.00020 -0.00017 0.00091
Zn3 -0.00021 -0.00223 0.00042
Zn4 -0.00045 0.00004 -0.00038
Zn5 -0.01764 0.00265 -0.01756
Zn6 -0.00010 -0.00029 -0.00015
Ag1 0.00117 0.00007 0.00100
Ag2 0.00030 -0.00005 0.00010
Ag3 -0.00001 -0.00110 -0.00020
Ag4 0.00610 -0.01044 -0.01195
Ag5 0.00014 -0.00041 -0.00004
I1 -0.00222 -0.00243 -0.00621
I2 0.00031 0.00052 0.00001
I3 -0.00074 -0.00002 -0.00053
I4 -0.00375 0.00588 -0.00494
I5 -0.00003 0.00028 0.00005
I6 -0.00251 -0.00104 -0.00515
I7 -0.00013 0.00019 -0.00003
I8 0.00360 -0.00055 -0.00151
I9 -0.00044 0.00018 0.00040
I10 -0.00032 0.00004 -0.00038
I11 -0.00034 0.00082 -0.00044
I12 0.00027 -0.00037 -0.00020
I13 0.00536 0.00660 -0.00286
I14 0.00025 0.00118 0.00046
I15 0.00009 0.00019 0.00019
I16 0.00372 -0.00032 -0.00246
I17 -0.00011 0.00020 -0.00074
I18 0.00178 0.00198 -0.00034
I19 0.00716 -0.02532 0.06366
I20 -0.00246 0.00507 -0.00385
I21 -0.00064 -0.00072 -0.00038
I22 0.00096 0.00016 0.00005
I23 -0.00005 0.00041 0.00015
I24 -0.00038 0.00028 -0.00034

I20 moved by 0.01500 0.00000 0.00000; energy -279869.494661
Na1 -0.00062 0.00038 -0.00071
Cu1 -0.00009 -0.00005 -0.00033
Cu2 0.00004 0.00050 0.00030
Cu3 0.00010 0.00017 -0.00102
Cu4 -0.00066 0.00020 0.00015
Cu5 0.00904 -0.00174 0.01416
Cu6 0.00014 0.00007 0.00015
Zn1 0.00084 -0.00025 0.00051
Zn2 -0.00060 0.00031 0.00147
Zn3 0.00263 -0.00590 0.00203
Zn4 0.00004 -0.00008 -0.00055
Zn5 -0.00082 -0.00061 -0.00031
Zn6 0.00090 -0.00026 0.00051
Ag1 0.00046 -0.00030 -0.00020
Ag2 0.00065 0.00029 -0.00026
Ag3 -0.00067 -0.00099 -0.00074
Ag4 0.00009 0.00038 -0.00036
Ag5 0.02891 0.00758 -0.00835
I1 -0.00013 0.00012 0.00006
I2 0.00337 0.00454 -0.00153
I3 -0.00016 0.00012 0.00040
I4 0.00030 -0.00032 0.00013
I5 -0.00030 0.00007 0.00000
I6 -0.00037 -0.00034 -0.00059
I7 0.00299 -0.00116 -0.00244
I8 0.00016 0.00009 0.00036
I9 -0.00032 0.00067 0.00145
I10 0.00477 0.00081 0.00089
I11 0.00105 -0.00264 0.00315
I12 0.00050 -0.00052 0.00016
I13 0.01012 0.00119 0.00168
I14 0.00072 0.00053 0.00301
I15 0.00020 0.00048 0.00016
I16 -0.00020 -0.00023 -0.00002
I17 -0.00050 -0.00193 -0.00059
I18 0.00003 0.00027 0.00040
I19 0.00161 -0.00103 0.00240
I20 -0.07033 -0.00155 -0.01070
I21 0.00216 0.00201 -0.00137
I22 0.00077 0.00008 0.00038
I23 0.00361 -0.00102 -0.00393
I24 -0.00042 0.00006 0.00007

I20 moved by -0.01500 0.00000 0.00000; energy -279869.494678
Na1 -0.00030 -0.00010 -0.00135
Cu1 0.00061 -0.00022 -0.00017
Cu2 -0.00001 0.00012 -0.00053
Cu3 0.00004 0.00024 -0.00045
Cu4 -0.00022 0.00017 0.00018
Cu5 -0.00887 0.00140 -0.01486
Cu6 0.00050 -0.00075 0.00008
Zn1 0.00108 0.00007 0.00118
Zn2 0.00180 0.00020 -0.00170
Zn3 -0.00303 0.00429 -0.00136
Zn4 -0.00008 0.00012 -0.00015
Zn5 0.00017 -0.00026 0.00024
Zn6 -0.00064 -0.00031 -0.00049
Ag1 0.00060 0.00035 0.00028
Ag2 0.00046 -0.00077 -0.00023
Ag3 0.00034 0.00021 0.00007
Ag4 0.00012 -0.00023 -0.00029
Ag5 -0.02718 -0.00744 0.00753
I1 -0.00033 0.00006 0.00007
I2 -0.00284 -0.00384 0.00171
I3 -0.00061 -0.00034 -0.00014
I4 -0.00018 0.00009 0.00003
I5 -0.00017 0.00036 0.00023
I6 -0.00058 0.00064 -0.00015
I7 -0.00327 0.00147 0.00307
I8 0.00038 0.00013 0.00042
I9 -0.00041 -0.00024 -0.00062
I10 -0.00567 -0.00071 -0.00094
I11 -0.00141 0.00339 -0.00271
I12 0.00005 -0.00022 0.00017
I13 -0.01089 -0.00043 -0.00209
I14 -0.00021 -0.00015 -0.00259
I15 -0.00024 -0.00019 -0.00005
I16 -0.00028 -0.00004 0.00015
I17 -0.00023 0.00201 0.00054
I18 0.00016 0.00034 0.00039
I19 -0.00101 0.00169 -0.00221
I20 0.06818 0.00037 0.01205
I21 -0.00224 -0.00314 0.00072
I22 0.00064 -0.00011 0.00013
I23 -0.00370 0.00180 0.00393
I24 -0.00053 -0.00006 -0.00010

I20 moved by -0.00429 0.01437 0.00000; energy -279869.494572
Na1 -0.00062 0.00052 -0.00074
Cu1 0.00036 -0.00019 -0.00016
Cu2 0.00001 0.00002 -0.00031
Cu3 0.00008 0.00037 -0.00024
Cu4 -0.00101 0.00015 0.00027
Cu5 -0.00178 0.00100 -0.00422
Cu6 0.00098 -0.00034 -0.00024
Zn1 0.00133 -0.00078 0.00000
Zn2 0.00082 -0.00034 -0.00048
Zn3 -0.00464 0.04890 -0.00911
Zn4 -0.00002 -0.00009 -0.00022
Zn5 0.00097 -0.00011 0.00115
Zn6 -0.00015 -0.00024 0.00038
Ag1 0.00065 -0.00006 0.00001
Ag2 0.00064 -0.00123 -0.00037
Ag3 -0.00052 -0.00003 -0.00087
Ag4 0.00034 -0.00148 -0.00025
Ag5 -0.00318 -0.00264 0.00072
I1 -0.00036 -0.00013 -0.00021
I2 0.00298 0.00430 -0.00155
I3 -0.00036 0.00013 0.00007
I4 -0.00027 0.00055 -0.00023
I5 -0.00018 0.00036 0.00001
I6 -0.00146 0.00448 0.00157
I7 -0.00147 0.00071 0.00189
I8 0.00027 0.00015 0.00028
I9 -0.00036 0.00031 0.00064
I10 -0.00113 0.00006 -0.00053
I11 -0.00253 0.00558 -0.00414
I12 0.00012 -0.00008 -0.00002
I13 -0.00292 -0.00035 -0.00088
I14 -0.00012 0.00066 0.00116
I15 0.00011 0.00050 -0.00001
I16 -0.00022 0.00014 -0.00004
I17 -0.00227 0.00880 0.00234
I18 -0.00008 0.00029 0.00047
I19 -0.00322 0.00560 -0.00511
I20 0.01866 -0.07965 0.01868
I21 0.00156 0.00323 -0.00115
I22 0.00059 -0.00009 0.00007
I23 -0.00100 0.00078 0.00133
I24 -0.00060 0.00023 0.00005

I20 moved by 0.00429 -0.01437 0.00000; energy -279869.494552
Na1 -0.00031 -0.00024 -0.00132
Cu1 0.00016 -0.00008 -0.00034
Cu2 0.00002 0.00060 0.00010
Cu3 0.00007 0.00004 -0.00123
Cu4 0.00012 0.00022 0.00006
Cu5 0.00220 -0.00158 0.00432
Cu6 -0.00035 -0.00034 0.00047
Zn1 0.00059 0.00059 0.00167
Zn2 0.00039 0.00086 0.00024
Zn3 0.00445 -0.05452 0.01087
Zn4 -0.00003 0.00014 -0.00047
Zn5 -0.00161 -0.00076 -0.00120
Zn6 0.00041 -0.00033 -0.00036
Ag1 0.00041 0.00012 0.00007
Ag2 0.00047 0.00075 -0.00012
Ag3 0.00019 -0.00075 0.00019
Ag4 -0.00012 0.00163 -0.00042
Ag5 0.00273 0.00205 -0.00082
I1 -0.00009 0.00031 0.00034
I2 -0.00248 -0.00362 0.00174
I3 -0.00041 -0.00035 0.00020
I4 0.00039 -0.00078 0.00038
I5 -0.00028 0.00007 0.00021
I6 0.00048 -0.00398 -0.00222
I7 0.00124 -0.00044 -0.00134
I8 0.00027 0.00007 0.00050
I9 -0.00035 0.00013 0.00017
I10 0.00007 0.00003 0.00043
I11 0.00222 -0.00489 0.00463
I12 0.00042 -0.00067 0.00036
I13 0.00243 0.00113 0.00054
I14 0.00064 -0.00026 -0.00070
I15 -0.00016 -0.00020 0.00012
I16 -0.00026 -0.00041 0.00017
I17 0.00160 -0.00895 -0.00246
I18 0.00027 0.00032 0.00032
I19 0.00376 -0.00487 0.00521
I20 -0.01918 0.08347 -0.02000
I21 -0.00166 -0.00438 0.00053
I22 0.00082 0.00005 0.00044
I23 0.00082 0.00004 -0.00122
I24 -0.00036 -0.00023 -0.00009

I20 moved by -0.00399 -0.00541 0.01341; energy -279869.494700
Na1 -0.00020 -0.00021 -0.00150
Cu1 -0.00029 0.00027 -0.00070
Cu2 0.00001 0.00033 -0.00043
Cu3 0.00014 0.00008 -0.00145
Cu4 0.00001 0.00018 0.00007
Cu5 0.01035 -0.00313 0.01568
Cu6 0.00028 -0.00075 0.00030
Zn1 0.00074 0.00047 0.00122
Zn2 0.00057 0.00034 -0.00028
Zn3 0.00154 -0.02619 0.00610
Zn4 0.00034 -0.00029 -0.00065
Zn5 -0.00123 -0.00082 -0.00084
Zn6 0.00039 -0.00001 -0.00107
Ag1 0.00036 -0.00008 -0.00007
Ag2 0.00055 0.00090 -0.00030
Ag3 0.00039 -0.00043 0.00030
Ag4 -0.00011 0.00043 -0.00022
Ag5 -0.01709 -0.00426 0.00354
I1 -0.00006 0.00025 0.00030
I2 -0.00351 -0.00498 0.00154
I3 -0.00032 -0.00027 0.00068
I4 0.00018 -0.00062 0.00050
I5 -0.00033 0.00018 0.00039
I6 -0.00023 -0.00076 -0.00094
I7 -0.00262 0.00138 0.00250
I8 0.00025 -0.00003 0.00058
I9 -0.00023 0.00125 0.00310
I10 -0.00101 -0.00033 0.00062
I11 0.00278 -0.00505 0.00455
I12 0.00025 -0.00062 0.00049
I13 0.00058 0.00057 0.00027
I14 0.00166 0.00235 0.00726
I15 -0.00018 -0.00021 0.00032
I16 -0.00019 -0.00015 0.00019
I17 -0.00028 -0.00030 0.00007
I18 0.00008 0.00037 0.00044
I19 0.00351 -0.00366 0.00454
I20 0.00825 0.04635 -0.05155
I21 -0.00234 -0.00444 0.00070
I22 0.00072 0.00007 0.00035
I23 -0.00319 0.00201 0.00343
I24 -0.00053 -0.00021 -0.00003

I20 moved by 0.00399 0.00541 -0.01341; energy -279869.494698
Na1 -0.00073 0.00048 -0.00055
Cu1 0.00081 -0.00054 0.00021
Cu2 0.00002 0.00030 0.00022
Cu3 0.00001 0.00033 -0.00002
Cu4 -0.00090 0.00019 0.00026
Cu5 -0.01071 0.00275 -0.01629
Cu6 0.00036 0.00007 -0.00006
Zn1 0.00119 -0.00066 0.00046
Zn2 0.00064 0.00020 0.00005
Zn3 -0.00172 0.02338 -0.00542
Zn4 -0.00037 0.00033 -0.00005
Zn5 0.00059 -0.00005 0.00077
Zn6 -0.00012 -0.00056 0.00110
Ag1 0.00070 0.00014 0.00015
Ag2 0.00055 -0.00137 -0.00019
Ag3 -0.00072 -0.00036 -0.00097
Ag4 0.00032 -0.00029 -0.00044
Ag5 0.01758 0.00387 -0.00369
I1 -0.00039 -0.00006 -0.00017
I2 0.00396 0.00561 -0.00137
I3 -0.00045 0.00004 -0.00041
I4 -0.00006 0.00039 -0.00035
I5 -0.00013 0.00025 -0.00016
I6 -0.00072 0.00106 0.00021
I7 0.00234 -0.00107 -0.00192
I8 0.00029 0.00025 0.00020
I9 -0.00047 -0.00079 -0.00219
I10 -0.00008 0.00042 -0.00076
I11 -0.00307 0.00574 -0.00407
I12 0.00029 -0.00013 -0.00016
I13 -0.00104 0.00022 -0.00062
I14 -0.00117 -0.00203 -0.00697
I15 0.00013 0.00050 -0.00021
I16 -0.00029 -0.00013 -0.00006
I17 -0.00045 0.00040 -0.00009
I18 0.00010 0.00024 0.00035
I19 -0.00298 0.00442 -0.00442
I20 -0.00892 -0.04578 0.05220
I21 0.00227 0.00336 -0.00134
I22 0.00069 -0.00010 0.00016
I23 0.00308 -0.00124 -0.00338
I24 -0.00043 0.00022 0.00000

I21 moved by 0.01500 0.00000 0.00000; energy -279869.494690
Na1 -0.00046 0.00008 -0.00090
Cu1 0.00041 -0.00018 -0.00035
Cu2 -0.00013 0.00023 -0.00006
Cu3 -0.00007 0.00017 -0.00049
Cu4 0.03074 0.00680 -0.00883
Cu5 0.00002 -0.00034 -0.00016
Cu6 0.00015 -0.00014 -0.00011
Zn1 0.00559 -0.00577 -0.00935
Zn2 0.00027 0.00113 -0.00043
Zn3 -0.00002 -0.00167 0.00037
Zn4 0.00022 -0.00023 0.00014
Zn5 -0.00123 -0.00075 -0.00059
Zn6 0.00011 0.00012 0.00018
Ag1 0.00065 0.00000 -0.00003
Ag2 0.00027 0.00045 0.00056
Ag3 0.00007 -0.00048 -0.00059
Ag4 -0.00139 -0.00005 -0.00022
Ag5 -0.00197 -0.00100 -0.00018
I1 0.00019 -0.00010 -0.00020
I2 0.00043 0.00057 -0.00001
I3 -0.00006 0.00002 0.00179
I4 0.00007 -0.00011 0.00013
I5 0.00013 0.00003 -0.00029
I6 0.00672 -0.00130 -0.00632
I7 0.00010 0.00014 0.00040
I8 0.00012 0.00014 0.00063
I9 -0.00031 0.00020 0.00037
I10 0.00050 -0.00101 0.00148
I11 -0.00010 0.00037 0.00012
I12 0.00017 -0.00041 -0.00002
I13 -0.00017 0.00019 -0.00019
I14 0.00039 0.00019 0.00024
I15 0.00363 0.00574 -0.00260
I16 0.01110 0.00038 0.00443
I17 -0.00029 0.00012 0.00007
I18 0.00082 -0.00103 0.00177
I19 0.00295 0.00046 0.00159
I20 0.00191 0.00230 -0.00115
I21 -0.06693 -0.00250 0.02300
I22 0.00607 -0.00023 -0.00287
I23 0.00000 -0.00049 -0.00055
I24 -0.00065 -0.00205 -0.00079

I21 moved by -0.01500 0.00000 0.00000; energy -279869.494708
Na1 -0.00046 0.00020 -0.00116
Cu1 0.00011 -0.00009 -0.00015
Cu2 0.00016 0.00040 -0.00015
Cu3 0.00020 0.00024 -0.00098
Cu4 -0.02878 -0.00568 0.00821
Cu5 0.00050 -0.00014 0.00042
Cu6 0.00049 -0.00054 0.00035
Zn1 -0.00350 0.00564 0.01107
Zn2 0.00094 -0.00062 0.00020
Zn3 -0.00034 -0.00021 0.00037
Zn4 -0.00029 0.00027 -0.00085
Zn5 0.00061 -0.00014 0.00053
Zn6 0.00015 -0.00069 -0.00015
Ag1 0.00041 0.00005 0.00010
Ag2 0.00083 -0.00094 -0.00106
Ag3 -0.00040 -0.00029 -0.00007
Ag4 0.00160 0.00019 -0.00042
Ag5 0.00165 0.00063 -0.00001
I1 -0.00064 0.00029 0.00032
I2 0.00010 0.00017 0.00017
I3 -0.00072 -0.00025 -0.00154
I4 0.00005 -0.00013 0.00003
I5 -0.00060 0.00040 0.00051
I6 -0.00779 0.00163 0.00572
I7 -0.00031 0.00012 0.00013
I8 0.00042 0.00009 0.00017
I9 -0.00040 0.00023 0.00046
I10 -0.00155 0.00111 -0.00158
I11 -0.00026 0.00040 0.00029
I12 0.00038 -0.00035 0.00036
I13 -0.00034 0.00059 -0.00016
I14 0.00012 0.00019 0.00017
I15 -0.00362 -0.00535 0.00268
I16 -0.01129 -0.00063 -0.00415
I17 -0.00043 -0.00005 -0.00011
I18 -0.00062 0.00165 -0.00100
I19 -0.00249 0.00018 -0.00146
I20 -0.00248 -0.00238 0.00081
I21 0.06364 0.00028 -0.02274
I22 -0.00457 0.00015 0.00329
I23 -0.00017 0.00131 0.00064
I24 -0.00030 0.00206 0.00075

I21 moved by -0.00429 0.01437 0.00000; energy -279869.494613
Na1 -0.00056 0.00016 -0.00110
Cu1 0.00034 -0.00045 -0.00050
Cu2 0.00031 0.00040 0.00015
Cu3 0.00007 0.00030 -0.00110
Cu4 -0.00117 0.00034 0.00133
Cu5 0.00010 -0.00031 -0.00009
Cu6 0.00084 -0.00110 0.00091
Zn1 -0.00592 0.01636 0.02470
Zn2 0.00146 0.00020 -0.00013
Zn3 0.00026 -0.00195 0.00047
Zn4 0.00040 0.00016 0.00010
Zn5 0.00050 0.00000 -0.00016
Zn6 -0.00035 -0.00070 -0.00040
Ag1 0.00041 0.00046 0.00027
Ag2 0.00072 -0.00060 -0.00052
Ag3 -0.00101 -0.00099 -0.00044
Ag4 0.00067 0.00013 -0.00019
Ag5 -0.00083 0.02764 -0.00758
I1 -0.00062 0.00040 0.00029
I2 0.00072 0.00076 0.00003
I3 -0.00062 0.00030 0.00206
I4 0.00003 -0.00028 0.00014
I5 -0.00044 0.00051 0.00028
I6 -0.00310 0.00059 0.00229
I7 -0.00032 -0.00001 0.00014
I8 0.00081 0.00098 0.00286
I9 -0.00038 0.00007 0.00037
I10 -0.00323 0.00354 -0.00345
I11 -0.00024 0.00050 0.00029
I12 0.00026 -0.00035 0.00022
I13 -0.00021 0.00055 -0.00007
I14 0.00050 0.00038 0.00049
I15 0.00237 0.00455 -0.00219
I16 -0.00250 -0.00081 -0.00091
I17 -0.00055 0.00011 -0.00004
I18 -0.00207 0.00314 -0.00255
I19 -0.00015 0.00030 -0.00007
I20 0.00153 0.00382 -0.00149
I21 0.01759 -0.07396 -0.02133
I22 -0.00257 0.00047 0.00301
I23 -0.00072 0.00481 0.00124
I24 -0.00236 0.00961 0.00269

I21 moved by 0.00429 -0.01437 0.00000; energy -279869.494621
Na1 -0.00037 0.00011 -0.00095
Cu1 0.00018 0.00019 0.00000
Cu2 -0.00028 0.00022 -0.00035
Cu3 0.00007 0.00010 -0.00037
Cu4 0.00017 -0.00001 -0.00095
Cu5 0.00041 -0.00016 0.00035
Cu6 -0.00019 0.00043 -0.00067
Zn1 0.00756 -0.01620 -0.02186
Zn2 -0.00026 0.00033 -0.00010
Zn3 -0.00062 0.00005 0.00028
Zn4 -0.00045 -0.00011 -0.00079
Zn5 -0.00115 -0.00088 0.00009
Zn6 0.00061 0.00015 0.00042
Ag1 0.00065 -0.00040 -0.00019
Ag2 0.00038 0.00012 0.00004
Ag3 0.00067 0.00021 -0.00024
Ag4 -0.00046 0.00002 -0.00047
Ag5 0.00043 -0.03052 0.00813
I1 0.00018 -0.00022 -0.00016
I2 -0.00018 -0.00003 0.00013
I3 -0.00016 -0.00053 -0.00181
I4 0.00010 0.00005 0.00001
I5 -0.00003 -0.00007 -0.00006
I6 0.00214 -0.00029 -0.00301
I7 0.00010 0.00027 0.00039
I8 -0.00028 -0.00075 -0.00211
I9 -0.00033 0.00036 0.00046
I10 0.00224 -0.00351 0.00345
I11 -0.00012 0.00028 0.00011
I12 0.00028 -0.00040 0.00011
I13 -0.00030 0.00023 -0.00028
I14 0.00001 0.00001 -0.00009
I15 -0.00240 -0.00426 0.00229
I16 0.00199 0.00054 0.00104
I17 -0.00017 -0.00004 0.00000
I18 0.00220 -0.00247 0.00323
I19 0.00075 0.00035 0.00028
I20 -0.00213 -0.00392 0.00117
I21 -0.01716 0.07474 0.01887
I22 0.00400 -0.00050 -0.00253
I23 0.00059 -0.00412 -0.00120
I24 0.00135 -0.00936 -0.00265

I21 moved by -0.00399 -0.00541 0.01341; energy -279869.494635
Na1 -0.00056 0.00022 -0.00113
Cu1 0.00066 -0.00046 -0.00090
Cu2 -0.00021 0.00030 -0.00050
Cu3 -0.00002 0.00029 -0.00121
Cu4 -0.01462 -0.00204 0.00418
Cu5 0.00046 -0.00027 0.00022
Cu6 0.00013 -0.00044 0.00017
Zn1 -0.00873 0.01670 0.03016
Zn2 0.00023 -0.00021 0.00031
Zn3 -0.00050 -0.00026 0.00034
Zn4 -0.00060 0.00038 -0.00144
Zn5 0.00110 0.00012 -0.00014
Zn6 -0.00027 -0.00058 -0.00038
Ag1 0.00058 0.00042 -0.00046
Ag2 0.00074 -0.00083 -0.00098
Ag3 -0.00018 -0.00003 0.00016
Ag4 0.00073 0.00003 -0.00004
Ag5 0.00078 -0.02182 0.00503
I1 -0.00082 0.00025 0.00082
I2 0.00001 0.00006 0.00015
I3 0.00006 0.00184 0.00538
I4 0.00001 -0.00021 0.00015
I5 -0.00039 0.00019 0.00065
I6 -0.00687 0.00198 0.00465
I7 -0.00014 0.00007 0.00027
I8 0.00109 0.00174 0.00457
I9 -0.00038 0.00024 0.00060
I10 0.00183 -0.00229 0.00241
I11 -0.00017 0.00040 0.00029
I12 0.00038 -0.00050 0.00046
I13 -0.00024 0.00043 -0.00024
I14 0.00032 0.00034 0.00075
I15 -0.00404 -0.00666 0.00279
I16 -0.00186 -0.00019 -0.00032
I17 -0.00033 0.00007 -0.00008
I18 0.00202 -0.00195 0.00307
I19 -0.00023 0.00030 -0.00023
I20 -0.00276 -0.00346 0.00102
I21 0.03796 0.01513 -0.06517
I22 -0.00472 0.00056 0.00346
I23 -0.00024 0.00085 0.00112
I24 -0.00021 -0.00068 0.00005

I21 moved by 0.00399 0.00541 -0.01341; energy -279869.494639
Na1 -0.00037 0.00005 -0.00092
Cu1 -0.00013 0.00019 0.00040
Cu2 0.00024 0.00033 0.00030
Cu3 0.00016 0.00012 -0.00025
Cu4 0.01469 0.00253 -0.00390
Cu5 0.00006 -0.00021 0.00003
Cu6 0.00051 -0.00024 0.00006
Zn1 0.01029 -0.01590 -0.02759
Zn2 0.00098 0.00072 -0.00054
Zn3 0.00013 -0.00163 0.00040
Zn4 0.00056 -0.00033 0.00076
Zn5 -0.00176 -0.00101 0.00007
Zn6 0.00052 0.00002 0.00039
Ag1 0.00049 -0.00036 0.00054
Ag2 0.00036 0.00034 0.00049
Ag3 -0.00014 -0.00075 -0.00084
Ag4 -0.00051 0.00012 -0.00062
Ag5 -0.00102 0.02040 -0.00516
I1 0.00038 -0.00007 -0.00069
I2 0.00052 0.00067 0.00000
I3 -0.00081 -0.00203 -0.00502
I4 0.00011 -0.00002 0.00000
I5 -0.00008 0.00025 -0.00043
I6 0.00576 -0.00163 -0.00528
I7 -0.00008 0.00019 0.00025
I8 -0.00058 -0.00157 -0.00390
I9 -0.00034 0.00019 0.00024
I10 -0.00283 0.00235 -0.00249
I11 -0.00019 0.00037 0.00011
I12 0.00017 -0.00025 -0.00013
I13 -0.00028 0.00036 -0.00011
I14 0.00019 0.00004 -0.00034
I15 0.00406 0.00709 -0.00271
I16 0.00133 -0.00008 0.00043
I17 -0.00040 0.00000 0.00004
I18 -0.00189 0.00263 -0.00235
I19 0.00084 0.00035 0.00044
I20 0.00213 0.00334 -0.00135
I21 -0.03864 -0.01660 0.06374
I22 0.00622 -0.00063 -0.00301
I23 0.00008 0.00001 -0.00100
I24 -0.00074 0.00063 -0.00007

I22 moved by 0.01500 0.00000 0.00000; energy -279869.494453
Na1 -0.00142 0.00008 -0.00151
Cu1 0.00017 0.00047 -0.00023
Cu2 -0.00083 0.00005 0.00013
Cu3 0.00976 -0.00278 0.01294
Cu4 0.00341 -0.00427 -0.00534
Cu5 0.00003 0.00031 -0.00020
Cu6 0.00043 -0.00074 0.00023
Zn1 0.00122 0.00095 0.00227
Zn2 0.00067 0.00029 0.00009
Zn3 -0.00070 -0.00083 0.00009
Zn4 -0.00066 0.00073 -0.00013
Zn5 0.04653 0.01499 -0.01194
Zn6 -0.00011 -0.00167 0.00002
Ag1 0.00121 0.00009 0.00035
Ag2 0.00041 -0.00025 -0.00014
Ag3 -0.00029 -0.00008 -0.00001
Ag4 0.00005 -0.00039 -0.00098
Ag5 -0.00022 -0.00061 0.00031
I1 0.00680 -0.00169 -0.00630
I2 0.00050 0.00034 0.00000
I3 -0.00054 -0.00034 -0.00018
I4 0.00378 0.00334 -0.00185
I5 0.00013 0.00096 0.00004
I6 0.00023 -0.00004 -0.00068
I7 -0.00006 0.00023 0.00025
I8 0.01292 0.00271 0.00286
I9 0.00128 -0.00343 0.00333
I10 -0.00063 -0.00001 -0.00019
I11 0.00106 0.00009 0.00180
I12 0.00045 -0.00102 0.00011
I13 0.00052 -0.00179 0.00151
I14 0.00055 0.00031 0.00014
I15 0.00008 -0.00249 -0.00093
I16 0.00025 -0.00032 0.00174
I17 -0.00025 0.00032 0.00021
I18 0.00030 0.00039 0.00027
I19 0.00685 0.00092 0.00203
I20 -0.00022 -0.00014 -0.00017
I21 0.00522 -0.00241 -0.00553
I22 -0.09920 -0.00449 0.00636
I23 0.00088 0.00241 -0.00062
I24 -0.00056 -0.00018 -0.00015

I22 moved by -0.01500 0.00000 0.00000; energy -279869.494444
Na1 0.00049 0.00019 -0.00054
Cu1 0.00036 -0.00073 -0.00027
Cu2 0.00086 0.00058 -0.00033
Cu3 -0.01022 0.00342 -0.01550
Cu4 -0.00425 0.00486 0.00587
Cu5 0.00048 -0.00078 0.00045
Cu6 0.00021 0.00007 0.00001
Zn1 0.00071 -0.00115 -0.00061
Zn2 0.00053 0.00022 -0.00032
Zn3 0.00032 -0.00105 0.00063
Zn4 0.00061 -0.00068 -0.00056
Zn5 -0.04401 -0.01476 0.01086
Zn6 0.00037 0.00111 0.00001
Ag1 -0.00014 -0.00004 -0.00028
Ag2 0.00069 -0.00024 -0.00034
Ag3 -0.00004 -0.00069 -0.00067
Ag4 0.00016 0.00053 0.00031
Ag5 -0.00011 0.00005 -0.00045
I1 -0.00714 0.00183 0.00629
I2 0.00004 0.00039 0.00017
I3 -0.00023 0.00012 0.00045
I4 -0.00361 -0.00352 0.00198
I5 -0.00059 -0.00052 0.00018
I6 -0.00120 0.00035 -0.00005
I7 -0.00015 0.00003 0.00028
I8 -0.01273 -0.00255 -0.00214
I9 -0.00199 0.00390 -0.00253
I10 -0.00042 0.00010 0.00009
I11 -0.00139 0.00070 -0.00135
I12 0.00009 0.00027 0.00022
I13 -0.00104 0.00255 -0.00184
I14 -0.00004 0.00007 0.00027
I15 -0.00011 0.00276 0.00102
I16 -0.00076 0.00004 -0.00166
I17 -0.00047 -0.00026 -0.00024
I18 -0.00011 0.00022 0.00052
I19 -0.00607 -0.00025 -0.00175
I20 -0.00035 0.00007 -0.00017
I21 -0.00542 0.00127 0.00501
I22 0.09812 0.00299 -0.00384
I23 -0.00106 -0.00165 0.00073
I24 -0.00040 0.00019 0.00012

I22 moved by -0.00429 0.01437 0.00000; energy -279869.494819
Na1 -0.00010 0.00040 -0.00105
Cu1 0.00042 -0.00069 -0.00021
Cu2 -0.00058 0.00022 0.00012
Cu3 -0.00706 0.00202 -0.01068
Cu4 -0.00865 0.01456 0.01846
Cu5 0.00033 -0.00058 0.00023
Cu6 0.00033 -0.00032 0.00002
Zn1 0.00077 -0.00030 0.00071
Zn2 0.00070 0.00002 -0.00022
Zn3 -0.00063 -0.00083 -0.00009
Zn4 0.00042 -0.00071 -0.00001
Zn5 0.00131 0.00134 -0.00052
Zn6 0.00027 -0.00069 0.00006
Ag1 0.00040 -0.00017 0.00046
Ag2 0.00044 -0.00061 -0.00019
Ag3 0.00012 -0.00077 -0.00121
Ag4 0.00015 0.00023 -0.00015
Ag5 -0.00013 -0.00042 -0.00010
I1 -0.00454 0.00088 0.00435
I2 0.00019 0.00044 0.00019
I3 -0.00036 -0.00002 0.00005
I4 0.00294 0.00313 -0.00148
I5 -0.00005 0.00060 0.00004
I6 -0.00077 0.00028 -0.00043
I7 -0.00015 0.00015 0.00013
I8 -0.00133 -0.00045 -0.00008
I9 -0.00279 0.00556 -0.00324
I10 -0.00053 0.00011 -0.00006
I11 0.00002 0.00086 0.00196
I12 0.00000 0.00157 0.00018
I13 -0.00185 0.00358 -0.00263
I14 0.00025 0.00029 0.00017
I15 -0.00178 0.01091 0.00266
I16 -0.00007 0.00053 0.00230
I17 -0.00038 0.00013 0.00014
I18 0.00011 0.00041 0.00036
I19 -0.00140 -0.00011 -0.00068
I20 -0.00021 -0.00005 -0.00007
I21 -0.00176 0.00037 0.00196
I22 0.02581 -0.04357 -0.01110
I23 0.00061 0.00168 -0.00044
I24 -0.00046 0.00002 0.00008

I22 moved by 0.00429 -0.01437 0.00000; energy -279869.494830
Na1 -0.00082 -0.00013 -0.00100
Cu1 0.00010 0.00042 -0.00029
Cu2 0.00061 0.00041 -0.00033
Cu3 0.00708 -0.00176 0.00906
Cu4 0.00732 -0.01356 -0.01686
Cu5 0.00018 0.00010 0.00003
Cu6 0.00031 -0.00036 0.00022
Zn1 0.00116 0.00012 0.00097
Zn2 0.00050 0.00048 -0.00002
Zn3 0.00026 -0.00105 0.00082
Zn4 -0.00046 0.00078 -0.00070
Zn5 -0.00227 -0.00237 0.00055
Zn6 -0.00001 0.00013 -0.00003
Ag1 0.00066 0.00022 -0.00038
Ag2 0.00066 0.00014 -0.00029
Ag3 -0.00044 0.00000 0.00052
Ag4 0.00007 -0.00008 -0.00051
Ag5 -0.00020 -0.00015 -0.00003
I1 0.00411 -0.00068 -0.00425
I2 0.00034 0.00029 -0.00002
I3 -0.00041 -0.00021 0.00022
I4 -0.00279 -0.00334 0.00162
I5 -0.00042 -0.00017 0.00018
I6 -0.00018 0.00003 -0.00030
I7 -0.00005 0.00012 0.00040
I8 0.00189 0.00066 0.00087
I9 0.00204 -0.00506 0.00400
I10 -0.00052 -0.00001 -0.00005
I11 -0.00038 -0.00007 -0.00152
I12 0.00056 -0.00242 0.00013
I13 0.00138 -0.00287 0.00237
I14 0.00026 0.00009 0.00023
I15 0.00170 -0.01036 -0.00248
I16 -0.00042 -0.00080 -0.00219
I17 -0.00035 -0.00007 -0.00018
I18 0.00008 0.00020 0.00043
I19 0.00199 0.00076 0.00089
I20 -0.00036 -0.00002 -0.00027
I21 0.00164 -0.00154 -0.00257
I22 -0.02354 0.04302 0.01034
I23 -0.00079 -0.00089 0.00054
I24 -0.00049 -0.00002 -0.00010

I22 moved by -0.00399 -0.00541 0.01341; energy -279869.494636
Na1 0.00027 0.00033 -0.00089
Cu1 0.00038 -0.00066 -0.00026
Cu2 0.00087 0.00055 -0.00046
Cu3 0.01149 -0.00321 0.01673
Cu4 -0.00608 0.00976 0.01134
Cu5 0.00004 -0.00005 0.00014
Cu6 0.00028 -0.00009 0.00005
Zn1 0.00078 -0.00102 -0.00050
Zn2 0.00058 0.00128 -0.00081
Zn3 -0.00108 -0.00055 -0.00007
Zn4 0.00020 0.00004 0.00031
Zn5 -0.02879 -0.01026 0.00992
Zn6 0.00023 0.00059 -0.00001
Ag1 0.00044 0.00026 -0.00053
Ag2 0.00056 -0.00042 -0.00036
Ag3 -0.00002 -0.00011 -0.00054
Ag4 -0.00036 -0.00024 -0.00029
Ag5 -0.00013 0.00008 -0.00034
I1 -0.00700 0.00242 0.00561
I2 0.00035 0.00021 0.00025
I3 -0.00024 0.00018 0.00046
I4 -0.00398 -0.00419 0.00180
I5 -0.00059 -0.00034 0.00032
I6 -0.00092 0.00020 0.00016
I7 -0.00011 -0.00008 0.00045
I8 -0.00145 -0.00077 0.00015
I9 0.00242 -0.00461 0.00362
I10 -0.00060 0.00002 0.00012
I11 0.00163 0.00159 0.00593
I12 0.00021 0.00000 0.00020
I13 0.00141 -0.00257 0.00235
I14 0.00003 0.00006 0.00023
I15 -0.00045 0.00107 0.00045
I16 0.00205 0.00145 0.00733
I17 -0.00035 0.00015 0.00046
I18 -0.00001 0.00020 0.00046
I19 0.00113 0.00020 0.00064
I20 -0.00023 -0.00013 -0.00014
I21 -0.00421 0.00152 0.00397
I22 0.03274 0.00860 -0.06910
I23 -0.00108 -0.00159 0.00079
I24 -0.00042 0.00011 0.00008

I22 moved by 0.00399 0.00541 -0.01341; energy -279869.494631
Na1 -0.00121 -0.00005 -0.00118
Cu1 0.00015 0.00039 -0.00024
Cu2 -0.00085 0.00007 0.00026
Cu3 -0.01219 0.00369 -0.01895
Cu4 0.00495 -0.00871 -0.01052
Cu5 0.00047 -0.00043 0.00012
Cu6 0.00036 -0.00058 0.00018
Zn1 0.00115 0.00082 0.00216
Zn2 0.00062 -0.00075 0.00057
Zn3 0.00072 -0.00135 0.00080
Zn4 -0.00026 0.00001 -0.00100
Zn5 0.02933 0.00961 -0.01002
Zn6 0.00004 -0.00118 0.00005
Ag1 0.00063 -0.00020 0.00060
Ag2 0.00054 -0.00006 -0.00013
Ag3 -0.00031 -0.00066 -0.00013
Ag4 0.00056 0.00039 -0.00035
Ag5 -0.00020 -0.00064 0.00021
I1 0.00669 -0.00232 -0.00558
I2 0.00019 0.00052 -0.00009
I3 -0.00053 -0.00041 -0.00019
I4 0.00417 0.00404 -0.00166
I5 0.00012 0.00077 -0.00010
I6 -0.00004 0.00012 -0.00090
I7 -0.00010 0.00034 0.00008
I8 0.00205 0.00102 0.00063
I9 -0.00317 0.00513 -0.00283
I10 -0.00045 0.00008 -0.00023
I11 -0.00201 -0.00086 -0.00565
I12 0.00033 -0.00074 0.00014
I13 -0.00185 0.00326 -0.00263
I14 0.00048 0.00033 0.00018
I15 0.00042 -0.00082 -0.00035
I16 -0.00247 -0.00169 -0.00707
I17 -0.00037 -0.00009 -0.00050
I18 0.00020 0.00041 0.00033
I19 -0.00059 0.00044 -0.00047
I20 -0.00034 0.00006 -0.00020
I21 0.00400 -0.00265 -0.00452
I22 -0.03155 -0.00955 0.06998
I23 0.00087 0.00234 -0.00068
I24 -0.00054 -0.00010 -0.00012

I23 moved by 0.01500 0.00000 0.00000; energy -279869.494757
Na1 -0.00075 0.00019 -0.00128
Cu1 -0.00058 -0.00021 -0.00109
Cu2 0.00021 0.00014 0.00011
Cu3 0.00023 0.00033 -0.00072
Cu4 -0.00062 0.00009 0.00017
Cu5 -0.00047 0.00001 0.00052
Cu6 0.00049 0.00522 -0.00101
Zn1 0.00106 0.00135 0.00064
Zn2 -0.00012 -0.00008 0.00012
Zn3 -0.00010 -0.00120 0.00052
Zn4 -0.00071 -0.00028 -0.00009
Zn5 -0.00059 -0.00029 -0.00011
Zn6 0.02947 -0.00495 0.02650
Ag1 0.00073 -0.00014 -0.00027
Ag2 0.00066 -0.00026 -0.00030
Ag3 -0.00077 -0.00045 -0.00027
Ag4 0.00019 -0.00020 -0.00020
Ag5 0.00331 -0.00852 -0.00995
I1 -0.00015 0.00007 0.00016
I2 0.00039 0.00042 0.00007
I3 0.00008 -0.00058 0.00042
I4 0.00021 -0.00009 0.00017
I5 0.00011 0.00045 0.00242
I6 -0.00072 0.00006 -0.00023
I7 0.00007 0.00010 0.00021
I8 0.00151 -0.00309 0.00337
I9 -0.00037 0.00003 0.00041
I10 0.00043 0.00026 0.00164
I11 -0.00017 0.00039 0.00024
I12 0.00487 -0.00063 -0.00239
I13 0.00290 0.00083 0.00026
I14 0.00642 0.00023 0.00310
I15 0.00008 0.00026 0.00001
I16 -0.00003 0.00007 0.00002
I17 0.00353 0.00397 -0.00203
I18 0.00021 -0.00146 -0.00084
I19 0.00040 0.00029 0.00009
I20 0.00335 0.00011 -0.00251
I21 0.00004 -0.00124 -0.00073
I22 0.00169 0.00102 -0.00014
I23 -0.05733 0.01115 -0.01992
I24 0.00086 -0.00338 0.00291

I23 moved by -0.01500 0.00000 0.00000; energy -279869.494755
Na1 -0.00018 0.00009 -0.00078
Cu1 0.00110 -0.00007 0.00060
Cu2 -0.00018 0.00048 -0.00031
Cu3 -0.00008 0.00008 -0.00075
Cu4 -0.00026 0.00028 0.00016
Cu5 0.00097 -0.00050 -0.00026
Cu6 0.00021 -0.00576 0.00117
Zn1 0.00087 -0.00152 0.00104
Zn2 0.00133 0.00060 -0.00036
Zn3 -0.00027 -0.00068 0.00022
Zn4 0.00067 0.00033 -0.00060
Zn5 -0.00006 -0.00059 0.00005
Zn6 -0.03023 0.00474 -0.02810
Ag1 0.00033 0.00019 0.00034
Ag2 0.00045 -0.00022 -0.00019
Ag3 0.00044 -0.00033 -0.00041
Ag4 0.00002 0.00035 -0.00046
Ag5 -0.00352 0.00809 0.00998
I1 -0.00030 0.00012 -0.00002
I2 0.00015 0.00031 0.00009
I3 -0.00085 0.00035 -0.00015
I4 -0.00008 -0.00014 -0.00001
I5 -0.00057 0.00000 -0.00217
I6 -0.00023 0.00024 -0.00050
I7 -0.00028 0.00016 0.00032
I8 -0.00095 0.00332 -0.00261
I9 -0.00035 0.00039 0.00042
I10 -0.00151 -0.00016 -0.00177
I11 -0.00019 0.00039 0.00016
I12 -0.00422 -0.00014 0.00262
I13 -0.00328 -0.00002 -0.00057
I14 -0.00609 0.00014 -0.00276
I15 -0.00012 0.00003 0.00010
I16 -0.00045 -0.00035 0.00012
I17 -0.00427 -0.00395 0.00201
I18 -0.00002 0.00209 0.00163
I19 0.00019 0.00036 0.00011
I20 -0.00396 -0.00018 0.00221
I21 -0.00013 0.00008 0.00010
I22 -0.00026 -0.00102 0.00064
I23 0.05801 -0.01096 0.02162
I24 -0.00182 0.00339 -0.00293

I23 moved by -0.00429 0.01437 0.00000; energy -279869.494581
Na1 0.00004 0.00018 -0.00049
Cu1 0.00069 0.00004 -0.00009
Cu2 -0.00033 0.00000 -0.00051
Cu3 -0.00041 -0.00017 -0.00038
Cu4 -0.00076 -0.00006 0.00004
Cu5 0.00072 -0.00030 0.00009
Cu6 0.00198 0.02616 -0.00831
Zn1 0.00118 -0.00160 -0.00046
Zn2 0.00067 0.00016 0.00009
Zn3 -0.00046 -0.00003 0.00094
Zn4 0.00097 0.00006 -0.00079
Zn5 -0.00078 -0.00052 0.00006
Zn6 -0.01355 0.00378 -0.01257
Ag1 0.00044 -0.00010 0.00007
Ag2 0.00065 -0.00005 -0.00035
Ag3 0.00004 -0.00043 -0.00034
Ag4 0.00030 -0.00057 -0.00025
Ag5 -0.00797 0.01149 0.01552
I1 -0.00029 -0.00003 0.00003
I2 0.00036 0.00020 -0.00010
I3 -0.00077 0.00038 -0.00011
I4 0.00024 0.00010 0.00008
I5 -0.00009 0.00075 0.00232
I6 -0.00048 0.00023 -0.00033
I7 -0.00025 0.00025 0.00016
I8 -0.00366 0.00792 -0.00629
I9 -0.00026 0.00043 0.00044
I10 -0.00039 0.00042 0.00150
I11 -0.00015 0.00030 0.00006
I12 -0.00219 -0.00045 0.00165
I13 -0.00096 0.00029 -0.00026
I14 -0.00095 -0.00004 -0.00068
I15 -0.00008 0.00016 0.00006
I16 0.00005 0.00022 -0.00002
I17 0.00438 0.00543 -0.00287
I18 -0.00215 0.00999 0.00498
I19 0.00035 0.00039 0.00015
I20 -0.00269 -0.00011 0.00185
I21 -0.00095 0.00389 0.00171
I22 0.00239 0.00158 -0.00041
I23 0.02744 -0.07638 0.00771
I24 -0.00230 0.00605 -0.00391

I23 moved by 0.00429 -0.01437 0.00000; energy -279869.494558
Na1 -0.00096 0.00010 -0.00155
Cu1 -0.00018 -0.00032 -0.00041
Cu2 0.00036 0.00062 0.00030
Cu3 0.00055 0.00057 -0.00108
Cu4 -0.00013 0.00043 0.00029
Cu5 -0.00021 -0.00018 0.00017
Cu6 -0.00163 -0.02953 0.00949
Zn1 0.00076 0.00142 0.00213
Zn2 0.00054 0.00037 -0.00034
Zn3 0.00010 -0.00185 -0.00019
Zn4 -0.00100 -0.00002 0.00009
Zn5 0.00012 -0.00036 -0.00013
Zn6 0.01365 -0.00453 0.01241
Ag1 0.00062 0.00016 0.00001
Ag2 0.00046 -0.00043 -0.00013
Ag3 -0.00036 -0.00035 -0.00035
Ag4 -0.00010 0.00071 -0.00041
Ag5 0.00731 -0.01167 -0.01477
I1 -0.00016 0.00022 0.00010
I2 0.00017 0.00053 0.00025
I3 0.00001 -0.00061 0.00038
I4 -0.00011 -0.00034 0.00007
I5 -0.00037 -0.00031 -0.00208
I6 -0.00048 0.00008 -0.00041
I7 0.00004 0.00001 0.00037
I8 0.00412 -0.00751 0.00691
I9 -0.00046 0.00001 0.00039
I10 -0.00068 -0.00033 -0.00162
I11 -0.00021 0.00048 0.00034
I12 0.00277 -0.00028 -0.00134
I13 0.00045 0.00050 -0.00009
I14 0.00145 0.00042 0.00110
I15 0.00003 0.00013 0.00005
I16 -0.00053 -0.00049 0.00015
I17 -0.00519 -0.00542 0.00286
I18 0.00239 -0.00965 -0.00434
I19 0.00024 0.00026 0.00005
I20 0.00210 0.00003 -0.00217
I21 0.00083 -0.00491 -0.00230
I22 -0.00094 -0.00157 0.00091
I23 -0.02678 0.07972 -0.00912
I24 0.00139 -0.00611 0.00400

I23 moved by -0.00399 -0.00541 0.01341; energy -279869.494684
Na1 -0.00096 0.00011 -0.00172
Cu1 0.00042 0.00005 -0.00037
Cu2 -0.00010 -0.00031 -0.00023
Cu3 0.00061 0.00060 -0.00110
Cu4 -0.00041 0.00029 0.00023
Cu5 0.00022 -0.00035 0.00058
Cu6 -0.00035 -0.02076 0.00663
Zn1 0.00106 0.00127 0.00088
Zn2 -0.00006 -0.00009 -0.00030
Zn3 0.00008 -0.00054 -0.00060
Zn4 0.00027 0.00010 -0.00019
Zn5 0.00008 -0.00047 -0.00005
Zn6 0.01771 -0.00382 0.01791
Ag1 0.00082 -0.00015 -0.00030
Ag2 0.00123 -0.00003 -0.00067
Ag3 -0.00043 -0.00025 -0.00032
Ag4 -0.00008 0.00078 -0.00051
Ag5 -0.00670 0.01154 0.01202
I1 -0.00015 0.00013 0.00008
I2 0.00012 0.00037 0.00032
I3 -0.00025 -0.00055 0.00075
I4 0.00007 -0.00013 0.00045
I5 0.00150 0.00252 0.00680
I6 -0.00056 -0.00001 -0.00031
I7 0.00011 0.00030 0.00077
I8 0.00417 -0.00656 0.00547
I9 -0.00060 0.00012 0.00048
I10 0.00161 0.00125 0.00505
I11 -0.00016 0.00031 0.00049
I12 -0.00314 0.00024 0.00237
I13 0.00036 0.00054 -0.00015
I14 0.00011 0.00002 0.00048
I15 -0.00007 0.00013 -0.00006
I16 -0.00037 -0.00038 0.00032
I17 -0.00609 -0.00637 0.00259
I18 0.00003 -0.00047 0.00029
I19 0.00021 0.00028 -0.00003
I20 -0.00430 0.00008 0.00239
I21 -0.00028 -0.00103 0.00038
I22 -0.00087 -0.00160 0.00094
I23 -0.00681 0.02831 -0.06592
I24 0.00195 -0.00548 0.00414

I23 moved by 0.00399 0.00541 -0.01341; energy -279869.494690
Na1 0.00004 0.00017 -0.00033
Cu1 0.00009 -0.00032 -0.00013
Cu2 0.00012 0.00094 0.00001
Cu3 -0.00047 -0.00020 -0.00037
Cu4 -0.00047 0.00007 0.00009
Cu5 0.00028 -0.00013 -0.00032
Cu6 0.00103 0.01885 -0.00626
Zn1 0.00087 -0.00144 0.00082
Zn2 0.00126 0.00061 0.00007
Zn3 -0.00045 -0.00135 0.00135
Zn4 -0.00030 -0.00005 -0.00050
Zn5 -0.00074 -0.00040 -0.00001
Zn6 -0.01822 0.00328 -0.01826
Ag1 0.00025 0.00021 0.00038
Ag2 -0.00014 -0.00045 0.00018
Ag3 0.00010 -0.00052 -0.00036
Ag4 0.00028 -0.00063 -0.00015
Ag5 0.00616 -0.01153 -0.01174
I1 -0.00030 0.00005 0.00005
I2 0.00042 0.00036 -0.00016
I3 -0.00052 0.00033 -0.00048
I4 0.00006 -0.00010 -0.00029
I5 -0.00200 -0.00215 -0.00669
I6 -0.00039 0.00032 -0.00043
I7 -0.00031 -0.00004 -0.00024
I8 -0.00370 0.00693 -0.00476
I9 -0.00012 0.00030 0.00036
I10 -0.00261 -0.00113 -0.00507
I11 -0.00020 0.00047 -0.00009
I12 0.00378 -0.00101 -0.00209
I13 -0.00087 0.00025 -0.00021
I14 0.00043 0.00037 -0.00007
I15 0.00002 0.00016 0.00017
I16 -0.00011 0.00011 -0.00020
I17 0.00526 0.00633 -0.00261
I18 0.00015 0.00112 0.00053
I19 0.00038 0.00036 0.00023
I20 0.00365 -0.00015 -0.00270
I21 0.00018 -0.00017 -0.00102
I22 0.00232 0.00163 -0.00044
I23 0.00761 -0.02681 0.06582
I24 -0.00284 0.00539 -0.00407

I24 moved by 0.01500 0.00000 0.00000; energy -279869.494660
Na1 -0.00047 -0.00006 -0.00119
Cu1 0.00030 -0.00015 -0.00053
Cu2 -0.00032 0.00041 -0.00017
Cu3 0.00013 0.00042 -0.00040
Cu4 -0.00063 0.00057 0.00018
Cu5 0.00007 -0.00023 0.00012
Cu6 0.00895 -0.00133 0.01450
Zn1 0.00354 -0.00491 0.00259
Zn2 0.00045 0.00010 -0.00047
Zn3 -0.00149 -0.00097 0.00195
Zn4 0.00070 0.00003 0.00012
Zn5 -0.00026 -0.00059 -0.00024
Zn6 -0.00039 -0.00045 -0.00025
Ag1 0.00060 0.00052 0.00003
Ag2 0.00031 -0.00002 0.00033
Ag3 0.02891 0.00736 -0.00942
Ag4 -0.00039 -0.00053 -0.00069
Ag5 -0.00021 0.00002 -0.00010
I1 -0.00023 0.00050 0.00105
I2 0.00596 0.00110 0.00097
I3 0.00081 -0.00296 0.00291
I4 0.00029 -0.00026 0.00008
I5 -0.00018 0.00023 0.00008
I6 0.00276 0.00432 -0.00225
I7 0.00023 0.00040 0.00052
I8 0.00053 -0.00014 0.00043
I9 -0.00042 0.00010 0.00032
I10 -0.00046 -0.00054 -0.00030
I11 0.00288 -0.00070 -0.00240
I12 0.00016 -0.00038 0.00011
I13 0.00192 0.00291 -0.00127
I14 0.00033 0.00028 0.00032
I15 0.00345 -0.00115 -0.00378
I16 -0.00020 -0.00010 0.00015
I17 0.01007 0.00084 0.00195
I18 0.00063 0.00054 0.00290
I19 0.00050 0.00066 0.00019
I20 -0.00023 -0.00015 -0.00025
I21 -0.00023 -0.00255 -0.00088
I22 0.00062 -0.00002 0.00030
I23 0.00126 -0.00111 0.00250
I24 -0.07026 -0.00202 -0.01003

I24 moved by -0.01500 0.00000 0.00000; energy -279869.494682
Na1 -0.00046 0.00034 -0.00086
Cu1 0.00022 -0.00012 0.00003
Cu2 0.00034 0.00021 -0.00005
Cu3 0.00001 -0.00002 -0.00109
Cu4 -0.00026 -0.00021 0.00015
Cu5 0.00045 -0.00024 0.00013
Cu6 -0.00864 0.00077 -0.01521
Zn1 -0.00165 0.00501 -0.00100
Zn2 0.00074 0.00042 0.00026
Zn3 0.00113 -0.00093 -0.00121
Zn4 -0.00074 0.00002 -0.00082
Zn5 -0.00038 -0.00029 0.00017
Zn6 0.00065 -0.00012 0.00028
Ag1 0.00046 -0.00047 0.00004
Ag2 0.00079 -0.00045 -0.00082
Ag3 -0.02720 -0.00745 0.00799
Ag4 0.00060 0.00068 0.00004
Ag5 -0.00012 -0.00059 -0.00003
I1 -0.00023 -0.00031 -0.00092
I2 -0.00527 -0.00036 -0.00075
I3 -0.00158 0.00272 -0.00260
I4 -0.00016 0.00002 0.00008
I5 -0.00029 0.00021 0.00014
I6 -0.00373 -0.00405 0.00153
I7 -0.00043 -0.00014 0.00001
I8 0.00001 0.00037 0.00035
I9 -0.00029 0.00033 0.00052
I10 -0.00059 0.00063 0.00019
I11 -0.00332 0.00152 0.00290
I12 0.00038 -0.00037 0.00022
I13 -0.00241 -0.00210 0.00089
I14 0.00018 0.00010 0.00008
I15 -0.00342 0.00141 0.00379
I16 -0.00028 -0.00018 -0.00003
I17 -0.01105 -0.00081 -0.00206
I18 -0.00043 0.00007 -0.00210
I19 0.00009 -0.00002 0.00002
I20 -0.00034 0.00008 -0.00009
I21 0.00012 0.00141 0.00025
I22 0.00079 0.00000 0.00022
I23 -0.00142 0.00194 -0.00242
I24 0.06773 0.00095 0.01176

I24 moved by -0.00429 0.01437 0.00000; energy -279869.494564
Na1 -0.00040 0.00009 -0.00112
Cu1 0.00028 0.00001 0.00022
Cu2 0.00010 0.00027 -0.00001
Cu3 0.00005 -0.00007 -0.00086
Cu4 0.00021 0.00016 -0.00017
Cu5 -0.00029 -0.00027 0.00023
Cu6 -0.00160 0.00058 -0.00415
Zn1 -0.00344 0.05045 -0.01020
Zn2 0.00094 -0.00040 -0.00100
Zn3 -0.00002 -0.00152 -0.00005
Zn4 -0.00027 0.00002 0.00002
Zn5 -0.00032 -0.00056 0.00012
Zn6 0.00144 0.00001 0.00123
Ag1 0.00065 -0.00089 -0.00014
Ag2 0.00036 0.00012 0.00012
Ag3 -0.00328 -0.00274 0.00062
Ag4 -0.00021 0.00042 -0.00083
Ag5 0.00009 -0.00192 0.00006
I1 -0.00025 0.00016 0.00028
I2 -0.00035 0.00035 -0.00043
I3 -0.00254 0.00479 -0.00384
I4 -0.00008 0.00018 -0.00011
I5 -0.00029 0.00003 -0.00016
I6 0.00225 0.00415 -0.00206
I7 0.00006 0.00040 0.00023
I8 -0.00007 0.00091 0.00011
I9 -0.00031 0.00033 0.00032
I10 -0.00156 0.00494 0.00209
I11 -0.00142 0.00076 0.00168
I12 0.00023 -0.00032 0.00004
I13 0.00134 0.00423 -0.00102
I14 0.00013 0.00012 0.00001
I15 -0.00088 0.00053 0.00131
I16 -0.00036 0.00007 0.00014
I17 -0.00288 -0.00072 -0.00074
I18 -0.00028 0.00083 0.00139
I19 0.00042 0.00068 0.00002
I20 -0.00024 0.00024 -0.00026
I21 -0.00195 0.00877 0.00211
I22 0.00055 -0.00004 0.00030
I23 -0.00373 0.00600 -0.00543
I24 0.01790 -0.08116 0.01994

I24 moved by 0.00429 -0.01437 0.00000; energy -279869.494541
Na1 -0.00053 0.00019 -0.00094
Cu1 0.00024 -0.00028 -0.00072
Cu2 -0.00008 0.00036 -0.00021
Cu3 0.00009 0.00047 -0.00060
Cu4 -0.00110 0.00020 0.00050
Cu5 0.00080 -0.00021 0.00003
Cu6 0.00216 -0.00136 0.00426
Zn1 0.00550 -0.05434 0.01300
Zn2 0.00025 0.00091 0.00076
Zn3 -0.00034 -0.00036 0.00079
Zn4 0.00023 0.00003 -0.00072
Zn5 -0.00033 -0.00032 -0.00019
Zn6 -0.00117 -0.00057 -0.00119
Ag1 0.00043 0.00095 0.00020
Ag2 0.00074 -0.00059 -0.00060
Ag3 0.00283 0.00194 -0.00126
Ag4 0.00041 -0.00027 0.00017
Ag5 -0.00041 0.00136 -0.00020
I1 -0.00020 0.00002 -0.00016
I2 0.00086 0.00038 0.00059
I3 0.00182 -0.00509 0.00419
I4 0.00020 -0.00042 0.00028
I5 -0.00017 0.00040 0.00038
I6 -0.00323 -0.00389 0.00135
I7 -0.00026 -0.00014 0.00030
I8 0.00061 -0.00068 0.00066
I9 -0.00041 0.00010 0.00051
I10 0.00048 -0.00464 -0.00210
I11 0.00104 0.00001 -0.00126
I12 0.00031 -0.00043 0.00029
I13 -0.00184 -0.00343 0.00066
I14 0.00038 0.00026 0.00040
I15 0.00082 -0.00023 -0.00119
I16 -0.00012 -0.00034 -0.00001
I17 0.00218 0.00077 0.00071
I18 0.00048 -0.00020 -0.00055
I19 0.00017 -0.00003 0.00018
I20 -0.00033 -0.00031 -0.00008
I21 0.00189 -0.01016 -0.00282
I22 0.00086 0.00001 0.00022
I23 0.00352 -0.00510 0.00543
I24 -0.01879 0.08502 -0.02106

I24 moved by -0.00399 -0.00541 0.01341; energy -279869.494687
Na1 -0.00056 0.00002 -0.00107
Cu1 0.00031 -0.00025 -0.00096
Cu2 -0.00049 0.00070 -0.00055
Cu3 0.00008 0.00019 -0.00105
Cu4 -0.00047 -0.00022 0.00035
Cu5 0.00070 -0.00024 0.00002
Cu6 0.01038 -0.00256 0.01609
Zn1 0.00288 -0.02677 0.00750
Zn2 0.00040 0.00080 0.00032
Zn3 -0.00017 -0.00088 0.00027
Zn4 0.00021 0.00032 -0.00145
Zn5 0.00000 -0.00079 -0.00038
Zn6 -0.00082 -0.00067 -0.00085
Ag1 0.00051 0.00112 0.00001
Ag2 0.00090 -0.00058 -0.00099
Ag3 -0.01749 -0.00433 0.00375
Ag4 0.00062 0.00004 0.00029
Ag5 -0.00037 0.00011 0.00004
I1 -0.00019 0.00115 0.00270
I2 -0.00037 -0.00005 0.00067
I3 0.00243 -0.00534 0.00421
I4 0.00006 -0.00038 0.00040
I5 -0.00012 0.00039 0.00034
I6 -0.00447 -0.00530 0.00139
I7 -0.00020 -0.00013 0.00079
I8 0.00038 -0.00047 0.00084
I9 -0.00045 0.00017 0.00067
I10 -0.00027 -0.00091 -0.00070
I11 -0.00268 0.00147 0.00243
I12 0.00029 -0.00052 0.00039
I13 -0.00257 -0.00347 0.00088
I14 0.00029 0.00028 0.00032
I15 -0.00303 0.00166 0.00344
I16 -0.00027 -0.00033 0.00005
I17 0.00057 0.00020 0.00045
I18 0.00144 0.00220 0.00687
I19 0.00016 -0.00004 0.00039
I20 -0.00025 -0.00001 -0.00006
I21 0.00004 -0.00110 -0.00024
I22 0.00067 0.00005 0.00031
I23 0.00336 -0.00396 0.00483
I24 0.00858 0.04842 -0.05272

I24 moved by 0.00399 0.00541 -0.01341; energy -279869.494680
Na1 -0.00037 0.00026 -0.00098
Cu1 0.00021 -0.00002 0.00045
Cu2 0.00052 -0.00009 0.00034
Cu3 0.00007 0.00022 -0.00042
Cu4 -0.00041 0.00058 -0.00002
Cu5 -0.00019 -0.00024 0.00023
Cu6 -0.01062 0.00196 -0.01675
Zn1 -0.00076 0.02556 -0.00586
Zn2 0.00080 -0.00029 -0.00055
Zn3 -0.00018 -0.00099 0.00048
Zn4 -0.00025 -0.00028 0.00075
Zn5 -0.00064 -0.00010 0.00031
Zn6 0.00109 0.00011 0.00088
Ag1 0.00055 -0.00106 0.00006
Ag2 0.00021 0.00010 0.00050
Ag3 0.01802 0.00372 -0.00448
Ag4 -0.00040 0.00010 -0.00094
Ag5 0.00005 -0.00068 -0.00016
I1 -0.00025 -0.00092 -0.00249
I2 0.00087 0.00078 -0.00053
I3 -0.00313 0.00503 -0.00387
I4 0.00006 0.00014 -0.00024
I5 -0.00034 0.00004 -0.00012
I6 0.00342 0.00551 -0.00210
I7 -0.00001 0.00039 -0.00026
I8 0.00016 0.00070 -0.00007
I9 -0.00027 0.00026 0.00016
I10 -0.00078 0.00099 0.00059
I11 0.00224 -0.00066 -0.00198
I12 0.00025 -0.00022 -0.00006
I13 0.00210 0.00434 -0.00124
I14 0.00022 0.00010 0.00009
I15 0.00305 -0.00141 -0.00339
I16 -0.00021 0.00006 0.00008
I17 -0.00123 -0.00013 -0.00049
I18 -0.00127 -0.00165 -0.00618
I19 0.00043 0.00069 -0.00018
I20 -0.00032 -0.00006 -0.00028
I21 -0.00016 -0.00002 -0.00036
I22 0.00073 -0.00007 0.00020
I23 -0.00359 0.00490 -0.00483
I24 -0.00968 -0.04766 0.05370
```

The force constants are Φ(iα, jβ) = −ΔF(jβ)/Δu(iα), with the forces at rest taken off. In the first cell the force on Na1 changes by -0.03398 eV/Å along its shift, so its spring that way is 0.03398/0.015 = 2.265 eV/Å² from this one sense. The two senses are averaged, and symmetry supplies the other atoms.

An exact Φ is symmetric, and each row sums to zero over the atoms, since moving the whole crystal costs nothing. The raw one is asymmetric by 0.00017 eV/Å² in root mean square and 0.002 at most, and its sums miss zero by up to 0.00017. Both faults were taken out. That repair, weighted by the masses and applied to a mode's eigenvector, measures the mode's noise, which is taken as no less than the root-mean-square asymmetry divided by the mode's mean mass, weighted by the squared displacements. For the lowest mode its size is 5.52e-06 eV/Å²/amu, which is worth 521.47 × √5.52e-06 = 1.2 cm⁻¹. A mode whose frequency is under its own noise can't be told from zero.

Each site's own block of Φ gives the springs that hold it when all other atoms stand still, and the frequencies at which it would rattle alone:

| Site | Atoms | Principal springs (eV/Å²) | Lone frequencies (cm⁻¹) |
| --- | --- | --- | --- |
| Na1 | 1 | 1.99 2.29 2.50 | 154 165 172 |
| Cu1 | 1 | 2.37 3.10 3.17 | 101 115 116 |
| Cu2 | 1 | 2.33 2.90 3.33 | 100 111 119 |
| Cu3 | 1 | 2.36 2.85 3.37 | 100 111 120 |
| Cu4 | 1 | 2.88 2.99 3.10 | 111 113 115 |
| Cu5 | 1 | 2.83 2.87 2.94 | 110 111 112 |
| Cu6 | 1 | 2.83 2.95 3.01 | 110 112 114 |
| Zn1 | 1 | 4.93 5.22 5.71 | 143 147 154 |
| Zn2 | 1 | 4.88 5.16 5.93 | 143 146 157 |
| Zn3 | 1 | 4.86 5.19 5.80 | 142 147 155 |
| Zn4 | 1 | 4.57 5.13 5.81 | 138 146 155 |
| Zn5 | 1 | 4.52 5.02 5.94 | 137 145 157 |
| Zn6 | 1 | 4.56 5.08 5.92 | 138 145 157 |
| Ag1 | 1 | 2.09 2.61 2.73 | 73 81 83 |
| Ag2 | 1 | 2.11 2.60 2.71 | 73 81 83 |
| Ag3 | 1 | 2.25 2.57 3.08 | 75 81 88 |
| Ag4 | 1 | 2.26 2.61 2.95 | 75 81 86 |
| Ag5 | 1 | 2.27 2.53 3.00 | 76 80 87 |
| I1 | 1 | 2.59 4.13 6.24 | 74 94 116 |
| I2 | 1 | 2.49 3.76 6.12 | 73 90 114 |
| I3 | 1 | 2.88 4.80 6.16 | 79 101 115 |
| I4 | 1 | 2.58 4.85 6.06 | 74 102 114 |
| I5 | 1 | 2.93 4.73 6.47 | 79 101 118 |
| I6 | 1 | 2.75 4.31 6.42 | 77 96 117 |
| I7 | 1 | 2.67 4.14 6.21 | 76 94 115 |
| I8 | 1 | 2.34 4.23 6.21 | 71 95 115 |
| I9 | 1 | 2.94 4.71 6.23 | 79 100 116 |
| I10 | 1 | 2.77 4.29 6.05 | 77 96 114 |
| I11 | 1 | 2.86 4.82 6.29 | 78 102 116 |
| I12 | 1 | 2.64 4.86 6.38 | 75 102 117 |
| I13 | 1 | 2.75 5.03 6.21 | 77 104 115 |
| I14 | 1 | 2.84 5.37 6.21 | 78 107 115 |
| I15 | 1 | 2.88 5.07 6.35 | 79 104 117 |
| I16 | 1 | 2.86 5.03 6.76 | 78 104 120 |
| I17 | 1 | 2.78 5.08 6.41 | 77 104 117 |
| I18 | 1 | 2.90 5.27 6.34 | 79 106 117 |
| I19 | 1 | 2.85 4.95 6.14 | 78 103 115 |
| I20 | 1 | 2.85 4.87 6.23 | 78 102 116 |
| I21 | 1 | 2.80 5.04 6.45 | 77 104 118 |
| I22 | 1 | 2.89 5.45 6.67 | 79 108 120 |
| I23 | 1 | 2.87 5.07 6.37 | 78 104 117 |
| I24 | 1 | 2.86 4.86 6.39 | 78 102 117 |

#### The modes

Dividing Φ by the square roots of the two masses gives the dynamical matrix, whose eigenvalues are the squared frequencies. Three are the crystal's rigid translations, which leaves 123 optical modes. The matrix was first split by the point group's representations, so that each mode has a label however close two frequencies lie. By symmetry the optical modes are 123A, allowed in both Raman and infrared spectra.

For the highest mode the eigenvalue is 0.1310 eV/Å²/amu, and 521.47 × √0.1310 = 188.7 cm⁻¹. These are transverse frequencies, without the field of a long polar wave. The number of atoms that take part is the inverse of the sum of the squares of their shares of the kinetic energy.

| Mode | cm⁻¹ | THz | Symmetry | Allowed in | Atoms taking part | Kinetic energy and motion |
| --- | --- | --- | --- | --- | --- | --- |
| 1 | 24.9 | 0.75 | A | Raman and infrared | 17.2 | I 63%, Ag 24% |
| 2 | 26.0 | 0.78 | A | Raman and infrared | 20.0 | I 56%, Ag 33% |
| 3 | 27.0 | 0.81 | A | Raman and infrared | 23.5 | I 59%, Ag 27% |
| 4 | 27.5 | 0.82 | A | Raman and infrared | 18.5 | I 57%, Ag 32% |
| 5 | 27.8 | 0.83 | A | Raman and infrared | 9.1 | I 50%, Ag 42% |
| 6 | 28.2 | 0.84 | A | Raman and infrared | 20.3 | I 56%, Ag 35% |
| 7 | 28.9 | 0.87 | A | Raman and infrared | 11.5 | I 55%, Ag 36% |
| 8 | 29.4 | 0.88 | A | Raman and infrared | 18.5 | I 56%, Ag 34% |
| 9 | 30.5 | 0.92 | A | Raman and infrared | 19.8 | I 57%, Ag 31% |
| 10 | 30.7 | 0.92 | A | Raman and infrared | 13.0 | I 56%, Ag 33% |
| 11 | 31.9 | 0.96 | A | Raman and infrared | 17.7 | I 50%, Ag 39% |
| 12 | 32.2 | 0.96 | A | Raman and infrared | 13.6 | I 49%, Ag 42% |
| 13 | 32.3 | 0.97 | A | Raman and infrared | 14.0 | I 50%, Ag 40% |
| 14 | 33.1 | 0.99 | A | Raman and infrared | 21.1 | I 58%, Ag 27% |
| 15 | 33.3 | 1.00 | A | Raman and infrared | 18.4 | I 62%, Ag 23% |
| 16 | 37.1 | 1.11 | A | Raman and infrared | 17.4 | I 58%, Ag 25% |
| 17 | 37.5 | 1.12 | A | Raman and infrared | 22.6 | I 61%, Ag 20% |
| 18 | 38.4 | 1.15 | A | Raman and infrared | 23.6 | I 64% |
| 19 | 39.1 | 1.17 | A | Raman and infrared | 24.8 | I 64%, Cu 21% |
| 20 | 39.7 | 1.19 | A | Raman and infrared | 26.2 | I 65%, Cu 23% |
| 21 | 40.4 | 1.21 | A | Raman and infrared | 28.8 | I 59%, Cu 16% |
| 22 | 40.9 | 1.22 | A | Raman and infrared | 29.4 | I 58%, Cu 17%, Ag 15% |
| 23 | 41.4 | 1.24 | A | Raman and infrared | 29.1 | I 64% |
| 24 | 41.8 | 1.25 | A | Raman and infrared | 25.8 | I 62%, Cu 15%, Ag 15% |
| 25 | 43.9 | 1.31 | A | Raman and infrared | 24.3 | I 62%, Cu 22% |
| 26 | 44.5 | 1.34 | A | Raman and infrared | 23.8 | I 66%, Cu 22% |
| 27 | 46.2 | 1.38 | A | Raman and infrared | 23.9 | I 66% |
| 28 | 47.9 | 1.44 | A | Raman and infrared | 27.0 | I 61%, Cu 23% |
| 29 | 48.4 | 1.45 | A | Raman and infrared | 22.9 | I 70% |
| 30 | 49.2 | 1.48 | A | Raman and infrared | 25.4 | I 64%, Cu 20% |
| 31 | 50.1 | 1.50 | A | Raman and infrared | 26.6 | I 65%, Cu 23% |
| 32 | 50.4 | 1.51 | A | Raman and infrared | 24.7 | I 59%, Cu 16%, Ag 15% |
| 33 | 51.8 | 1.55 | A | Raman and infrared | 22.9 | I 64% |
| 34 | 52.0 | 1.56 | A | Raman and infrared | 29.1 | I 64%, Cu 17% |
| 35 | 52.6 | 1.58 | A | Raman and infrared | 28.1 | I 66%, Zn 16% |
| 36 | 53.4 | 1.60 | A | Raman and infrared | 27.2 | I 65% |
| 37 | 53.6 | 1.61 | A | Raman and infrared | 23.9 | I 61%, Cu 18% |
| 38 | 55.1 | 1.65 | A | Raman and infrared | 24.2 | I 60%, Cu 22% |
| 39 | 56.1 | 1.68 | A | Raman and infrared | 24.3 | I 67%, Cu 18% |
| 40 | 56.5 | 1.69 | A | Raman and infrared | 22.1 | I 64%, Cu 19% |
| 41 | 57.6 | 1.73 | A | Raman and infrared | 24.4 | I 62%, Zn 16% |
| 42 | 58.5 | 1.75 | A | Raman and infrared | 17.7 | I 67%, Zn 22% |
| 43 | 59.5 | 1.78 | A | Raman and infrared | 20.5 | I 66%, Zn 18% |
| 44 | 60.8 | 1.82 | A | Raman and infrared | 25.5 | I 64%, Zn 18% |
| 45 | 60.9 | 1.83 | A | Raman and infrared | 14.8 | I 66%, Zn 18% |
| 46 | 61.6 | 1.85 | A | Raman and infrared | 22.3 | I 70%, Zn 19% |
| 47 | 61.7 | 1.85 | A | Raman and infrared | 19.8 | I 70%, Zn 20% |
| 48 | 62.8 | 1.88 | A | Raman and infrared | 16.7 | I 68%, Zn 20% |
| 49 | 64.1 | 1.92 | A | Raman and infrared | 21.2 | I 59%, Cu 20%, Zn 16% |
| 50 | 68.6 | 2.06 | A | Raman and infrared | 25.9 | I 67%, Cu 16% |
| 51 | 69.1 | 2.07 | A | Raman and infrared | 25.5 | I 67%, Cu 15% |
| 52 | 80.5 | 2.41 | A | Raman and infrared | 6.2 | I 92% |
| 53 | 85.6 | 2.57 | A | Raman and infrared | 19.2 | I 97% |
| 54 | 91.1 | 2.73 | A | Raman and infrared | 19.2 | I 87% |
| 55 | 92.9 | 2.79 | A | Raman and infrared | 22.0 | I 84% |
| 56 | 97.5 | 2.92 | A | Raman and infrared | 22.0 | I 78%, Ag 16% |
| 57 | 98.5 | 2.95 | A | Raman and infrared | 21.2 | I 81% |
| 58 | 98.7 | 2.96 | A | Raman and infrared | 16.6 | I 82% |
| 59 | 99.7 | 2.99 | A | Raman and infrared | 26.9 | I 74%, Ag 17% |
| 60 | 101.3 | 3.04 | A | Raman and infrared | 21.4 | I 74%, Ag 17% |
| 61 | 102.5 | 3.07 | A | Raman and infrared | 25.4 | I 70%, Ag 20% |
| 62 | 103.3 | 3.10 | A | Raman and infrared | 15.3 | I 69%, Ag 21% |
| 63 | 103.7 | 3.11 | A | Raman and infrared | 20.4 | I 65%, Ag 27% |
| 64 | 105.3 | 3.16 | A | Raman and infrared | 13.1 | I 60%, Ag 30% |
| 65 | 109.9 | 3.29 | A | Raman and infrared | 17.1 | I 61%, Ag 30% |
| 66 | 110.1 | 3.30 | A | Raman and infrared | 13.0 | I 59%, Ag 30% |
| 67 | 110.7 | 3.32 | A | Raman and infrared | 15.3 | I 60%, Ag 31% |
| 68 | 112.0 | 3.36 | A | Raman and infrared | 17.1 | I 58%, Ag 34% |
| 69 | 112.9 | 3.39 | A | Raman and infrared | 15.8 | I 59%, Ag 35% |
| 70 | 113.8 | 3.41 | A | Raman and infrared | 24.0 | I 70%, Ag 20% |
| 71 | 114.6 | 3.44 | A | Raman and infrared | 10.4 | I 56%, Ag 33% |
| 72 | 114.7 | 3.44 | A | Raman and infrared | 11.8 | I 57%, Ag 33% |
| 73 | 116.0 | 3.48 | A | Raman and infrared | 13.7 | I 62%, Ag 30% |
| 74 | 117.2 | 3.51 | A | Raman and infrared | 12.0 | I 67%, Ag 25% |
| 75 | 117.9 | 3.53 | A | Raman and infrared | 19.9 | I 76%, Ag 19% |
| 76 | 120.1 | 3.60 | A | Raman and infrared | 22.5 | I 81% |
| 77 | 120.7 | 3.62 | A | Raman and infrared | 24.5 | I 68%, Ag 23% |
| 78 | 121.6 | 3.64 | A | Raman and infrared | 22.5 | I 67%, Ag 24% |
| 79 | 123.3 | 3.70 | A | Raman and infrared | 22.8 | I 74% |
| 80 | 124.3 | 3.73 | A | Raman and infrared | 22.1 | I 70%, Ag 19% |
| 81 | 124.6 | 3.73 | A | Raman and infrared | 20.2 | I 78% |
| 82 | 127.1 | 3.81 | A | Raman and infrared | 19.0 | I 70%, Ag 16% |
| 83 | 128.0 | 3.84 | A | Raman and infrared | 22.3 | I 69%, Cu 18% |
| 84 | 128.3 | 3.85 | A | Raman and infrared | 14.0 | I 57%, Cu 39%; stretches Cu–I |
| 85 | 130.3 | 3.91 | A | Raman and infrared | 20.5 | I 84% |
| 86 | 130.6 | 3.91 | A | Raman and infrared | 9.2 | I 55%, Cu 42%; stretches Cu–I |
| 87 | 130.8 | 3.92 | A | Raman and infrared | 10.3 | I 64%, Cu 34%; stretches Cu–I |
| 88 | 135.3 | 4.06 | A | Raman and infrared | 7.5 | Cu 56%, I 42%; stretches Cu–I |
| 89 | 135.9 | 4.07 | A | Raman and infrared | 11.5 | Cu 52%, I 45%; stretches Cu–I |
| 90 | 136.5 | 4.09 | A | Raman and infrared | 7.0 | Cu 57%, I 42%; stretches Cu–I |
| 91 | 137.7 | 4.13 | A | Raman and infrared | 9.0 | Cu 51%, I 47%; stretches Cu–I |
| 92 | 138.2 | 4.14 | A | Raman and infrared | 10.2 | I 51%, Cu 48%; stretches Cu–I |
| 93 | 138.6 | 4.16 | A | Raman and infrared | 7.7 | Cu 55%, I 44%; stretches Cu–I |
| 94 | 138.8 | 4.16 | A | Raman and infrared | 10.3 | Cu 50%, I 48%; stretches Cu–I |
| 95 | 139.2 | 4.17 | A | Raman and infrared | 9.1 | I 49%, Cu 48%; stretches Cu–I |
| 96 | 139.8 | 4.19 | A | Raman and infrared | 5.0 | Cu 52%, I 47%; stretches Cu–I |
| 97 | 140.4 | 4.21 | A | Raman and infrared | 6.4 | Cu 51%, I 48%; stretches Cu–I |
| 98 | 141.4 | 4.24 | A | Raman and infrared | 8.0 | I 49%, Cu 49%; stretches Cu–I |
| 99 | 142.4 | 4.27 | A | Raman and infrared | 4.4 | Cu 56%, I 44%; stretches Cu–I |
| 100 | 143.0 | 4.29 | A | Raman and infrared | 8.0 | Cu 54%, I 45%; stretches Cu–I |
| 101 | 145.2 | 4.35 | A | Raman and infrared | 4.0 | Cu 57%, I 42%; stretches Cu–I |
| 102 | 145.8 | 4.37 | A | Raman and infrared | 3.3 | Cu 57%, I 42%; stretches Cu–I |
| 103 | 162.3 | 4.87 | A | Raman and infrared | 4.3 | Zn 64%, I 34%; stretches Zn–I |
| 104 | 163.7 | 4.91 | A | Raman and infrared | 5.2 | Zn 61%, I 34%; stretches Zn–I |
| 105 | 164.5 | 4.93 | A | Raman and infrared | 4.6 | Zn 64%, I 34%; stretches Zn–I |
| 106 | 165.1 | 4.95 | A | Raman and infrared | 4.1 | Na 45%, Zn 28%, I 26%; stretches Zn–I |
| 107 | 167.0 | 5.01 | A | Raman and infrared | 10.8 | Zn 57%, I 31%; stretches Zn–I |
| 108 | 169.9 | 5.09 | A | Raman and infrared | 7.1 | Zn 55%, I 30%; stretches Zn–I |
| 109 | 171.0 | 5.13 | A | Raman and infrared | 10.7 | Zn 65%, I 32%; stretches Zn–I |
| 110 | 171.4 | 5.14 | A | Raman and infrared | 7.7 | Zn 60%, I 32%; stretches Zn–I |
| 111 | 172.6 | 5.17 | A | Raman and infrared | 9.0 | Zn 63%, I 33%; stretches Zn–I |
| 112 | 173.5 | 5.20 | A | Raman and infrared | 9.1 | Zn 66%, I 32%; stretches Zn–I |
| 113 | 174.0 | 5.22 | A | Raman and infrared | 11.3 | Zn 55%, I 31%; stretches Zn–I |
| 114 | 174.2 | 5.22 | A | Raman and infrared | 9.4 | Zn 50%, I 29%, Na 20%; stretches Zn–I |
| 115 | 176.7 | 5.30 | A | Raman and infrared | 8.4 | Zn 66%, I 33%; stretches Zn–I |
| 116 | 178.8 | 5.36 | A | Raman and infrared | 7.3 | Zn 66%, I 30%; stretches Zn–I |
| 117 | 180.4 | 5.41 | A | Raman and infrared | 6.8 | Zn 43%, Na 32%, I 25%; stretches Zn–I |
| 118 | 182.1 | 5.46 | A | Raman and infrared | 5.8 | Zn 56%, I 27%, Na 16%; stretches Zn–I |
| 119 | 183.4 | 5.50 | A | Raman and infrared | 6.9 | Zn 52%, I 27%, Na 21%; stretches Zn–I |
| 120 | 183.7 | 5.51 | A | Raman and infrared | 7.0 | Zn 67%, I 30%; stretches Zn–I |
| 121 | 185.6 | 5.57 | A | Raman and infrared | 7.2 | Zn 59%, I 27%; stretches Zn–I |
| 122 | 186.7 | 5.60 | A | Raman and infrared | 6.6 | Zn 68%, I 31%; stretches Zn–I |
| 123 | 188.7 | 5.66 | A | Raman and infrared | 5.2 | Zn 39%, Na 38%, I 22%; stretches Zn–I |

The eigenvectors of the lowest and highest modes follow, weighted by mass and of unit length, with one partner of any degenerate set:

| Atom | 25 cm⁻¹ (A) | 26 cm⁻¹ (A) | 27 cm⁻¹ (A) | 187 cm⁻¹ (A) | 189 cm⁻¹ (A) |
| --- | --- | --- | --- | --- | --- |
| Na1 | 0.018 -0.034 -0.154 | -0.069 -0.024 0.001 | 0.039 -0.118 -0.022 | 0.006 0.054 0.048 | -0.126 -0.599 0.099 |
| Cu1 | 0.006 -0.004 0.009 | -0.009 -0.052 0.069 | 0.035 0.168 -0.023 | -0.002 0.007 -0.001 | 0.001 0.016 -0.005 |
| Cu2 | 0.000 0.009 0.052 | 0.001 -0.041 -0.048 | 0.052 0.009 -0.017 | 0.010 -0.014 0.010 | -0.005 0.016 0.020 |
| Cu3 | -0.041 0.020 -0.055 | -0.044 -0.018 0.002 | 0.042 0.087 0.016 | -0.011 0.008 -0.007 | 0.006 -0.014 0.010 |
| Cu4 | -0.090 -0.117 -0.068 | -0.081 -0.047 0.059 | -0.033 -0.027 0.055 | -0.024 -0.015 -0.020 | 0.000 -0.002 -0.034 |
| Cu5 | -0.050 -0.012 0.036 | 0.121 0.128 0.039 | -0.025 0.013 -0.023 | -0.005 0.000 0.028 | -0.016 -0.021 -0.008 |
| Cu6 | 0.133 0.135 -0.012 | 0.011 -0.045 -0.057 | -0.014 -0.038 -0.082 | 0.025 0.016 -0.009 | 0.001 0.016 0.029 |
| Zn1 | -0.048 0.045 -0.020 | -0.051 0.005 0.017 | -0.094 -0.041 0.017 | 0.106 0.168 -0.094 | 0.150 0.121 -0.048 |
| Zn2 | -0.027 -0.067 0.021 | 0.091 -0.004 0.012 | -0.012 -0.140 0.009 | -0.256 -0.488 0.031 | -0.115 0.019 -0.186 |
| Zn3 | 0.107 -0.008 -0.023 | 0.016 0.079 -0.021 | -0.010 -0.037 -0.043 | 0.134 0.163 0.013 | -0.106 -0.156 0.079 |
| Zn4 | 0.027 -0.012 -0.040 | 0.004 -0.086 -0.020 | 0.108 0.030 -0.010 | -0.173 -0.197 -0.193 | 0.155 0.147 0.094 |
| Zn5 | -0.014 -0.026 0.007 | -0.067 0.022 0.065 | 0.004 0.114 0.039 | -0.040 -0.019 -0.010 | -0.232 -0.281 -0.210 |
| Zn6 | -0.037 0.088 0.023 | -0.012 -0.015 -0.028 | 0.073 0.034 -0.067 | 0.198 0.266 0.260 | -0.006 0.138 0.116 |
| Ag1 | 0.019 0.036 0.068 | 0.031 -0.037 -0.199 | 0.228 0.174 -0.095 | -0.004 -0.018 -0.013 | -0.002 0.013 -0.015 |
| Ag2 | -0.046 0.048 0.144 | -0.074 0.038 0.205 | 0.144 0.035 0.071 | 0.006 0.019 -0.005 | 0.011 0.009 0.011 |
| Ag3 | 0.299 -0.185 -0.062 | -0.006 0.091 -0.185 | -0.234 -0.146 0.107 | -0.017 0.005 0.006 | 0.003 -0.006 0.005 |
| Ag4 | -0.173 0.109 -0.020 | -0.179 0.132 0.155 | -0.122 0.018 0.131 | 0.013 0.011 -0.013 | -0.008 0.004 0.004 |
| Ag5 | -0.096 0.037 0.165 | 0.328 -0.111 -0.054 | -0.095 -0.063 -0.131 | 0.009 -0.012 0.002 | 0.007 0.007 -0.009 |
| I1 | 0.093 0.001 0.017 | -0.107 -0.068 0.148 | -0.055 0.203 -0.007 | -0.006 -0.012 0.010 | 0.070 0.122 0.092 |
| I2 | 0.244 -0.263 -0.070 | -0.023 0.151 -0.115 | 0.026 -0.179 -0.120 | -0.077 -0.066 0.001 | 0.058 0.086 0.038 |
| I3 | -0.052 0.009 -0.023 | -0.062 0.018 0.025 | -0.022 0.181 -0.037 | 0.009 0.009 0.009 | -0.009 -0.023 -0.018 |
| I4 | 0.013 -0.028 0.037 | -0.034 -0.008 -0.101 | 0.041 0.145 0.036 | 0.002 0.011 0.002 | 0.023 0.112 -0.023 |
| I5 | -0.033 0.015 0.096 | -0.093 -0.044 -0.047 | 0.102 -0.001 -0.060 | 0.040 -0.093 -0.135 | 0.022 -0.085 -0.082 |
| I6 | -0.112 0.179 -0.023 | -0.096 0.131 0.080 | -0.087 -0.107 0.074 | -0.102 -0.039 0.036 | -0.107 -0.050 0.024 |
| I7 | -0.040 0.043 0.037 | 0.135 -0.050 -0.011 | -0.059 -0.230 0.051 | 0.038 0.003 0.061 | 0.076 0.199 0.027 |
| I8 | -0.116 0.096 -0.151 | -0.078 -0.017 -0.029 | 0.064 0.072 0.022 | -0.020 -0.115 0.015 | -0.033 -0.055 -0.013 |
| I9 | -0.019 0.030 -0.095 | 0.050 -0.034 -0.057 | 0.213 0.103 -0.023 | -0.032 0.077 0.093 | 0.012 -0.023 -0.047 |
| I10 | -0.045 -0.030 0.080 | 0.190 -0.171 0.013 | -0.120 -0.022 -0.070 | 0.197 0.095 -0.058 | 0.017 0.010 0.004 |
| I11 | 0.102 0.008 -0.007 | -0.029 -0.020 0.009 | -0.078 0.012 0.012 | -0.021 -0.027 -0.031 | -0.010 0.005 -0.010 |
| I12 | 0.024 0.001 0.061 | 0.004 -0.100 0.080 | 0.124 0.063 0.054 | 0.010 0.083 -0.020 | -0.017 -0.079 0.013 |
| I13 | -0.031 -0.144 0.069 | 0.140 0.115 -0.042 | 0.009 -0.153 0.014 | -0.008 0.036 0.048 | -0.007 0.043 0.043 |
| I14 | -0.019 0.025 0.041 | 0.007 0.049 0.084 | 0.074 0.124 -0.077 | -0.080 -0.026 0.010 | 0.008 0.002 0.009 |
| I15 | 0.085 -0.172 -0.128 | -0.002 -0.102 -0.018 | 0.010 -0.025 0.105 | 0.099 -0.034 0.102 | -0.059 0.011 -0.067 |
| I16 | -0.115 -0.131 -0.086 | -0.138 -0.002 0.116 | -0.069 -0.176 0.079 | -0.027 0.265 -0.060 | 0.032 -0.058 0.038 |
| I17 | 0.179 0.088 -0.065 | 0.001 0.071 -0.027 | -0.011 -0.042 -0.063 | -0.019 -0.035 -0.009 | 0.017 -0.011 -0.019 |
| I18 | 0.048 0.064 0.028 | -0.010 -0.097 -0.059 | 0.127 0.002 -0.074 | 0.061 0.019 -0.032 | -0.078 -0.028 -0.001 |
| I19 | -0.098 -0.013 0.083 | -0.082 0.192 0.109 | -0.057 0.055 0.088 | 0.007 0.006 0.014 | 0.099 -0.017 0.099 |
| I20 | -0.096 -0.009 0.080 | 0.235 0.124 -0.022 | -0.056 -0.050 -0.016 | -0.011 -0.071 0.004 | -0.010 0.086 -0.019 |
| I21 | -0.128 -0.012 -0.019 | -0.096 -0.081 0.063 | -0.067 -0.016 0.026 | 0.010 0.024 0.008 | -0.021 0.000 0.020 |
| I22 | -0.045 -0.103 -0.102 | -0.096 -0.010 0.045 | 0.028 0.044 0.034 | 0.032 0.010 0.012 | 0.109 0.037 -0.024 |
| I23 | -0.031 0.204 0.035 | 0.092 -0.077 -0.147 | 0.051 -0.037 -0.062 | -0.110 0.028 -0.114 | -0.023 0.004 -0.020 |
| I24 | 0.203 0.077 -0.052 | 0.044 -0.011 -0.089 | -0.224 -0.052 0.040 | 0.024 -0.099 0.031 | -0.008 -0.060 0.002 |

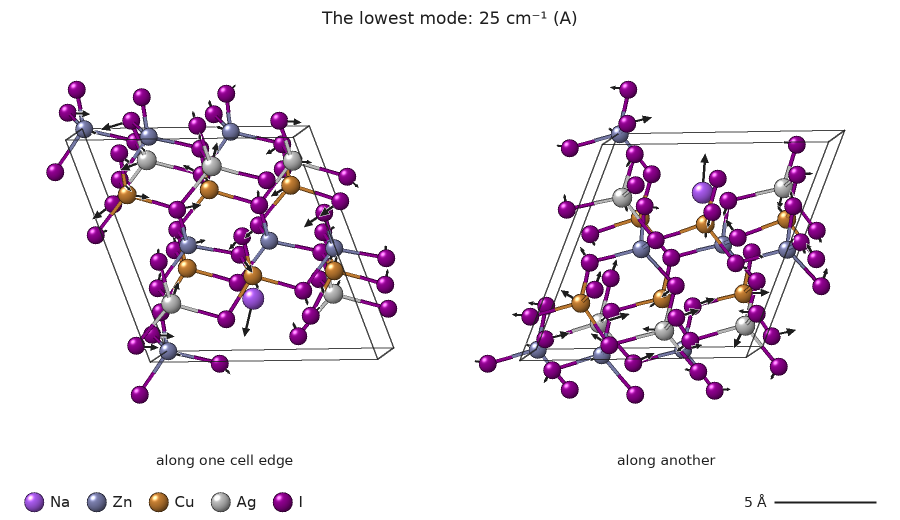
The lowest mode of ordering F2-1 (P1), at 25 cm⁻¹ (A). Its kinetic energy and motion: I 63%, Ag 24%. The arrows give the atoms' displacements, much enlarged and seen along two edges of the cell. Those under 15% of the largest are left out.

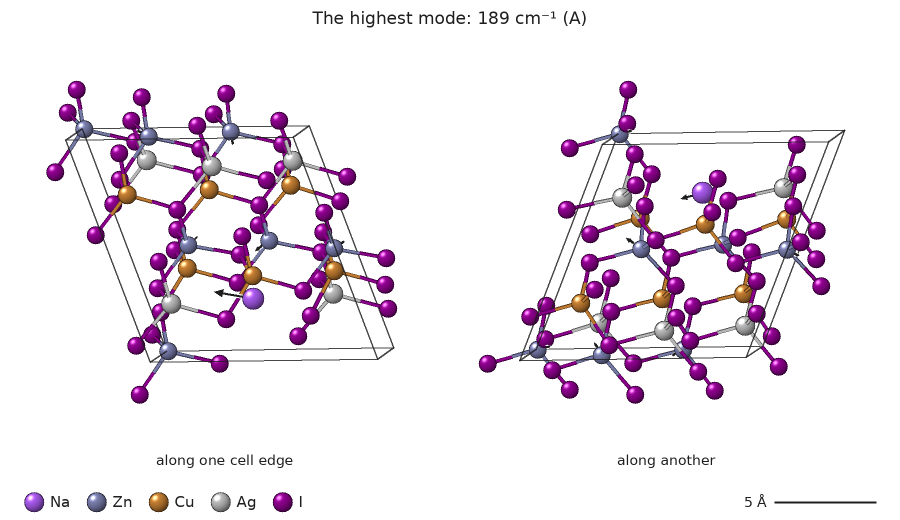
The highest mode of ordering F2-1 (P1), at 189 cm⁻¹ (A). Its kinetic energy and motion: Zn 39%, Na 38%, I 22%; stretches Zn–I. The arrows give the atoms' displacements, much enlarged and seen along two edges of the cell. Those under 15% of the largest are left out.

#### Convergence and error bars

To test the settings, a mode was frozen in, by 0.03 Å for the atom that moves most, in both senses. The table has its normal coordinate Q in Å √amu, and the returned forces projected on it, in eV/(Å √amu). The frequency is 521.47 times the root of (F₋ − F₊)/2Q.

| Mode | k-mesh | Cutoff (eV) | Q | F₊ | F₋ | cm⁻¹ |
| --- | --- | --- | --- | --- | --- | --- |
| 167 cm⁻¹ (A) | 3×3×2 | 500 | 0.42080 | -0.043399 | 0.042982 | 167.06 |
| 167 cm⁻¹ (A) | 4×4×3 | 500 | 0.42080 | -0.043397 | 0.042985 | 167.07 |
| 167 cm⁻¹ (A) | 3×3×2 | 650 | 0.42080 | -0.043389 | 0.042971 | 167.05 |
| 189 cm⁻¹ (A) | 3×3×2 | 500 | 0.23198 | -0.029762 | 0.031019 | 188.74 |
| 189 cm⁻¹ (A) | 4×4×3 | 500 | 0.23198 | -0.029764 | 0.031018 | 188.74 |
| 189 cm⁻¹ (A) | 3×3×2 | 650 | 0.23198 | -0.029754 | 0.031018 | 188.73 |

So the mode at 167 cm⁻¹ (A) moves by 0.00 for the finer mesh, 0.02 for the higher cutoff, 0.04 for freezing the mode in place of single atoms and 0.01 for the noise in the force constants, which add in quadrature to ±0.1 cm⁻¹.

So the mode at 189 cm⁻¹ (A) moves by 0.00 for the finer mesh, 0.01 for the higher cutoff, 0.03 for freezing the mode in place of single atoms and 0.01 for the noise in the force constants, which add in quadrature to ±0.1 cm⁻¹.

The error bars are numerical, and rounded up. They leave out the functional's own error, which is usually the larger, and all effects of temperature.

#### Against the learned potential

The search for structures calculated the same modes in its learned interatomic potential, which is neither PET-MAD nor PET-OMat, and returned the frequencies in the last column.

| Place | DFT (cm⁻¹) | Potential (cm⁻¹) |
| --- | --- | --- |
| 1 | 25 | 26 |
| 2 | 26 | 27 |
| 3 | 27 | 28 |
| 4 | 28 | 28 |
| 5 | 28 | 29 |
| 6 | 28 | 29 |
| 7 | 29 | 29 |
| 8 | 29 | 30 |
| 9 | 31 | 31 |
| 10 | 31 | 32 |
| 11 | 32 | 32 |
| 12 | 32 | 33 |
| 13 | 32 | 33 |
| 14 | 33 | 34 |
| 15 | 33 | 34 |
| 16 | 37 | 37 |
| 17 | 37 | 37 |
| 18 | 38 | 38 |
| 19 | 39 | 39 |
| 20 | 40 | 39 |
| 21 | 40 | 40 |
| 22 | 41 | 40 |
| 23 | 41 | 41 |
| 24 | 42 | 41 |
| 25 | 44 | 43 |
| 26 | 45 | 44 |
| 27 | 46 | 46 |
| 28 | 48 | 47 |
| 29 | 48 | 48 |
| 30 | 49 | 49 |
| 31 | 50 | 49 |
| 32 | 50 | 50 |
| 33 | 52 | 50 |
| 34 | 52 | 51 |
| 35 | 53 | 52 |
| 36 | 53 | 53 |
| 37 | 54 | 53 |
| 38 | 55 | 54 |
| 39 | 56 | 55 |
| 40 | 56 | 56 |
| 41 | 58 | 57 |
| 42 | 59 | 58 |
| 43 | 60 | 59 |
| 44 | 61 | 60 |
| 45 | 61 | 60 |
| 46 | 62 | 61 |
| 47 | 62 | 61 |
| 48 | 63 | 62 |
| 49 | 64 | 63 |
| 50 | 69 | 67 |
| 51 | 69 | 68 |
| 52 | 80 | 79 |
| 53 | 86 | 84 |
| 54 | 91 | 89 |
| 55 | 93 | 92 |
| 56 | 97 | 96 |
| 57 | 98 | 97 |
| 58 | 99 | 98 |
| 59 | 100 | 98 |
| 60 | 101 | 99 |
| 61 | 103 | 102 |
| 62 | 103 | 103 |
| 63 | 104 | 105 |
| 64 | 105 | 107 |
| 65 | 110 | 110 |
| 66 | 110 | 111 |
| 67 | 111 | 111 |
| 68 | 112 | 112 |
| 69 | 113 | 113 |
| 70 | 114 | 113 |
| 71 | 115 | 114 |
| 72 | 115 | 115 |
| 73 | 116 | 115 |
| 74 | 117 | 116 |
| 75 | 118 | 116 |
| 76 | 120 | 119 |
| 77 | 121 | 120 |
| 78 | 122 | 121 |
| 79 | 123 | 122 |
| 80 | 124 | 123 |
| 81 | 125 | 124 |
| 82 | 127 | 126 |
| 83 | 128 | 126 |
| 84 | 128 | 127 |
| 85 | 130 | 128 |
| 86 | 131 | 129 |
| 87 | 131 | 131 |
| 88 | 135 | 133 |
| 89 | 136 | 133 |
| 90 | 137 | 134 |
| 91 | 138 | 135 |
| 92 | 138 | 136 |
| 93 | 139 | 136 |
| 94 | 139 | 136 |
| 95 | 139 | 137 |
| 96 | 140 | 138 |
| 97 | 140 | 138 |
| 98 | 141 | 139 |
| 99 | 142 | 140 |
| 100 | 143 | 141 |
| 101 | 145 | 144 |
| 102 | 146 | 144 |
| 103 | 162 | 167 |
| 104 | 164 | 168 |
| 105 | 165 | 169 |
| 106 | 165 | 170 |
| 107 | 167 | 171 |
| 108 | 170 | 173 |
| 109 | 171 | 175 |
| 110 | 171 | 175 |
| 111 | 173 | 177 |
| 112 | 174 | 177 |
| 113 | 174 | 178 |
| 114 | 174 | 178 |
| 115 | 177 | 181 |
| 116 | 179 | 183 |
| 117 | 180 | 184 |
| 118 | 182 | 185 |
| 119 | 183 | 188 |
| 120 | 184 | 189 |
| 121 | 186 | 191 |
| 122 | 187 | 192 |
| 123 | 189 | 193 |

Paired in order of frequency, the learned potential's 123 optical modes differ from DFT's by 2 cm⁻¹ in root mean square, and by 6 at most. Above 100 cm⁻¹ the potential is 0.2% lower at the median. Its lowest is 26 cm⁻¹ and its highest 193. Each method is on its own relaxed cell.

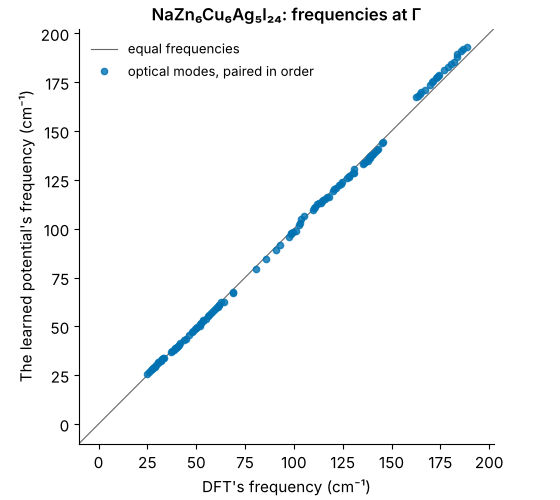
The optical frequencies at Γ of ordering F2-1 (P1), in the learned potential against DFT, paired in order of frequency and not by symmetry. An imaginary frequency is drawn as negative.

```
Our DFT code, r²SCAN+rVV10, a relaxation of the cell and the atoms: 42 atoms (P1 at rest), 3×3×2 k-points, 500 eV, 41 s on one NVIDIA GB200 GPU
Our DFT code, r²SCAN+rVV10, the forces and stress at rest: 42 atoms (P1 at rest), 3×3×2 k-points, 500 eV, 9 s on one NVIDIA GB200 GPU
Our DFT code, r²SCAN+rVV10, the forces of a displaced cell: 42 atoms (P1 at rest), 3×3×2 k-points, 500 eV, 9 s (median of 252 runs) on one NVIDIA GB200 GPU
Our DFT code, r²SCAN+rVV10, the forces of a frozen mode: 42 atoms (P1 at rest), 3×3×2 k-points, 500 eV, 9 s (median of 4 runs) on one NVIDIA GB200 GPU
Our DFT code, r²SCAN+rVV10, the forces of a frozen mode: 42 atoms (P1 at rest), 4×4×3 k-points, 500 eV, 15 s (median of 4 runs) on one NVIDIA GB200 GPU
Our DFT code, r²SCAN+rVV10, the forces of a frozen mode: 42 atoms (P1 at rest), 3×3×2 k-points, 650 eV, 12 s (median of 4 runs) on one NVIDIA GB200 GPU
Our DFT code, r²SCAN+rVV10, a relaxation of the cell and the atoms: 42 atoms (P1 at rest), 3×3×2 k-points, 500 eV, 51 s on one NVIDIA GB200 GPU
Our DFT code, r²SCAN+rVV10, the forces and stress at rest: 42 atoms (P1 at rest), 3×3×2 k-points, 500 eV, 10 s on one NVIDIA GB200 GPU
Our DFT code, r²SCAN+rVV10, the forces of a displaced cell: 42 atoms (P1 at rest), 3×3×2 k-points, 500 eV, 8 s (median of 252 runs) on one NVIDIA GB200 GPU
Our DFT code, r²SCAN+rVV10, the forces of a frozen mode: 42 atoms (P1 at rest), 3×3×2 k-points, 500 eV, 8 s (median of 4 runs) on one NVIDIA GB200 GPU
Our DFT code, r²SCAN+rVV10, the forces of a frozen mode: 42 atoms (P1 at rest), 4×4×3 k-points, 500 eV, 15 s (median of 4 runs) on one NVIDIA GB200 GPU
Our DFT code, r²SCAN+rVV10, the forces of a frozen mode: 42 atoms (P1 at rest), 3×3×2 k-points, 650 eV, 12 s (median of 4 runs) on one NVIDIA GB200 GPU
Our DFT code, r²SCAN+rVV10, a relaxation of the cell and the atoms: 42 atoms (P1 at rest), 3×3×2 k-points, 500 eV, 38 s on one NVIDIA GB200 GPU
Our DFT code, r²SCAN+rVV10, the forces and stress at rest: 42 atoms (P1 at rest), 3×3×2 k-points, 500 eV, 8 s on one NVIDIA GB200 GPU
Our DFT code, r²SCAN+rVV10, the forces of a displaced cell: 42 atoms (P1 at rest), 3×3×2 k-points, 500 eV, 8 s (median of 252 runs) on one NVIDIA GB200 GPU
Our DFT code, r²SCAN+rVV10, the forces of a frozen mode: 42 atoms (P1 at rest), 3×3×2 k-points, 500 eV, 8 s (median of 4 runs) on one NVIDIA GB200 GPU
Our DFT code, r²SCAN+rVV10, the forces of a frozen mode: 42 atoms (P1 at rest), 4×4×3 k-points, 500 eV, 15 s (median of 4 runs) on one NVIDIA GB200 GPU
Our DFT code, r²SCAN+rVV10, the forces of a frozen mode: 42 atoms (P1 at rest), 3×3×2 k-points, 650 eV, 12 s (median of 4 runs) on one NVIDIA GB200 GPU
```

### Limits

Only Γ was calculated, so these modes say nothing of distortions that enlarge the cell. They are harmonic, at 0 K.

## Permittivity and Born charges: polymorph F2 of NaZn6Cu6Ag5I24

Polymorph F2 of NaZn6Cu6Ag5I24 has several orderings, and each that is calculated stands for those nearest to it. At 300 K, ordering F2-51 (P1) stands for 48%, ordering F2-199 (P1) stands for 31% and ordering F2-1 (P1) stands for 15% of the polymorph. Orderings that stand for the other 6% weren't taken further.

### Ordering F2-51 (P1)

#### The electrons' response

A steady field polarises the electrons while the nuclei stay where they are. Density-functional perturbation theory gives that response, local fields included, here in r²SCAN in our DFT code, starting from a mesh of 2×2×2 k-points. The cell is the one that was relaxed for the vibrations, in r²SCAN+rVV10, and the axes are its Cartesian ones. The gap in this run is 2.16 eV.

It printed the following, with the sites numbered from 0 in the order Zn1, Zn2, Zn3, Zn4, Zn5, Zn6, Cu1, Cu2, Cu3, Cu4, Cu5, Cu6, Ag1, Ag2, Ag3, Ag4, Ag5, Na1, I1, I2, I3, I4, I5, I6, I7, I8, I9, I10, I11, I12, I13, I14, I15, I16, I17, I18, I19, I20, I21, I22, I23, I24.

```
  ε∞ (high-frequency dielectric tensor):
        4.731291    -0.012623     0.004903
       -0.012623     4.735284     0.002850
        0.004903     0.002850     4.739142
  Born effective charges Z* (e; rows j = field, columns β = displacement):
    site 0:
         2.20187    0.02487    0.13872
         0.12062    1.98425   -0.19902
        -0.21382    0.27590    2.11428
    site 1:
         2.13130   -0.13201    0.16908
         0.23321    2.05920    0.03334
        -0.28258    0.10283    2.07515
    site 2:
         1.97759   -0.24672    0.17793
         0.15247    2.18380   -0.20035
        -0.03924    0.19082    2.11328
    site 3:
         2.07485   -0.20187    0.11781
         0.09619    2.06115   -0.22136
        -0.24936    0.03540    2.12828
    site 4:
         2.04813   -0.03263    0.31185
         0.08314    2.18632   -0.18325
        -0.22063    0.05920    2.08074
    site 5:
         2.16328   -0.20929    0.19449
        -0.00579    2.08364   -0.18547
        -0.21968    0.16729    2.16331
    site 6:
         1.02139    0.06851    0.13022
         0.09249    1.04332    0.07587
         0.03283    0.11498    0.88491
    site 7:
         0.99259    0.03765    0.07892
         0.09286    1.04311    0.03969
         0.00067    0.11169    0.92562
    site 8:
         0.95969   -0.00368   -0.09816
        -0.06920    0.98867   -0.00981
         0.00444   -0.08751    0.95785
    site 9:
         1.02664   -0.05085   -0.07033
        -0.11802    0.97171    0.03350
         0.04692   -0.03197    0.95279
    site 10:
         1.00497   -0.01306   -0.09130
        -0.07628    0.94770   -0.00841
         0.03329   -0.07025    0.96396
    site 11:
         0.98190    0.02131    0.07199
        -0.01611    0.97905    0.05425
         0.04751    0.09728    1.02780
    site 12:
         1.18789    0.04117    0.00009
         0.06670    1.22798    0.07727
         0.04415    0.02448    0.98354
    site 13:
         1.18102   -0.04599   -0.11004
        -0.14997    1.09061   -0.02721
         0.02449   -0.13712    1.24089
    site 14:
         1.14680   -0.04376   -0.13306
        -0.12560    1.12008   -0.03076
         0.00181   -0.13756    1.26529
    site 15:
         1.12887    0.09804    0.02073
         0.07040    1.08953    0.00061
         0.02997   -0.06058    1.24107
    site 16:
         1.02645    0.07977   -0.03004
         0.07363    1.18691    0.03054
         0.05718    0.01455    1.22933
    site 17:
         1.13005   -0.00652   -0.12163
        -0.09137    1.09319   -0.04892
        -0.00355   -0.13478    1.18652
    site 18:
        -1.33445   -0.17567    0.30706
        -0.18520   -0.95013   -0.07007
         0.43248   -0.04637   -0.79288
    site 19:
        -1.12793    0.03202    0.16978
        -0.00844   -0.69228   -0.26124
         0.22161   -0.35176   -1.52296
    site 20:
        -0.65518    0.17806   -0.18765
         0.07984   -1.55937    0.20295
        -0.15194    0.14261   -1.04491
    site 21:
        -1.24943    0.00632   -0.46475
         0.05774   -0.93576    0.31095
        -0.36574    0.27345   -1.00889
    site 22:
        -1.31409   -0.15602    0.34213
        -0.20226   -1.01398    0.00602
         0.48145    0.01281   -0.84695
    site 23:
        -1.12413    0.02526    0.12284
         0.00713   -0.72330   -0.29192
         0.20778   -0.44676   -1.45486
    site 24:
        -0.70578    0.13355   -0.05424
         0.09413   -1.63322    0.18575
        -0.05501    0.00561   -0.97148
    site 25:
        -1.14503   -0.05847   -0.42087
        -0.00568   -0.86924    0.27361
        -0.32945    0.17564   -0.93935
    site 26:
        -1.14970   -0.16701    0.26236
        -0.18623   -1.01167   -0.04148
         0.40524   -0.02867   -0.75814
    site 27:
        -0.95144    0.03811    0.06945
         0.10351   -0.81465   -0.31542
         0.19703   -0.38847   -1.54467
    site 28:
        -0.66579    0.23594   -0.22505
         0.12938   -1.50938    0.12087
        -0.15853    0.06622   -1.01892
    site 29:
        -1.18406    0.02660   -0.49384
         0.07295   -0.90356    0.32486
        -0.34194    0.23445   -0.94640
    site 30:
        -1.35409   -0.20016    0.32394
        -0.34282   -1.08157    0.11932
         0.31846    0.02734   -0.80530
    site 31:
        -1.03960    0.12639    0.17928
         0.04626   -0.74662   -0.25727
         0.15233   -0.43927   -1.19121
    site 32:
        -0.63852    0.20439   -0.18877
         0.05802   -1.42106    0.05948
        -0.09603    0.15467   -0.98978
    site 33:
        -1.25566   -0.00600   -0.50438
        -0.07272   -0.84374    0.13445
        -0.34584    0.16769   -1.13658
    site 34:
        -1.32787   -0.15290    0.35046
        -0.17147   -0.99799   -0.08435
         0.45218   -0.06624   -0.84661
    site 35:
        -1.07936    0.16031    0.25177
         0.09106   -0.75251   -0.28602
         0.18728   -0.34811   -1.23715
    site 36:
        -0.61068    0.20778   -0.17769
         0.09641   -1.52102    0.11427
        -0.17943    0.06293   -0.96231
    site 37:
        -1.16713    0.04277   -0.43655
         0.03435   -1.01659    0.37373
        -0.39504    0.26572   -1.19727
    site 38:
        -1.40708   -0.21160    0.42804
        -0.24716   -1.08309   -0.01665
         0.54490    0.00816   -0.94206
    site 39:
        -1.07117    0.11667    0.15830
         0.03363   -0.77545   -0.33211
         0.19204   -0.41447   -1.19811
    site 40:
        -0.63449    0.21811   -0.15250
         0.09025   -1.48544    0.16847
        -0.12181    0.15595   -1.02604
    site 41:
        -1.19261   -0.00941   -0.41637
        -0.00205   -0.99859    0.33129
        -0.34643    0.24222   -1.15181
  Z* charge neutrality: 3.654e-2 e pre-enforcement
  solved inside a basis spanned on kpoints, on 4×4×4 k-points, taken by the longest dipole's decay: ε∞ is read to err by 5.1e-2, Z* by 1.2e-1 e
```

From the change between its meshes, our DFT code puts the error of ε∞ at 0.051 and that of the charges at 0.12 e.

The principal values of the electronic permittivity ε∞ are 4.719, 4.741 and 4.746, with a mean of 4.735. Their square roots, 2.172, 2.177 and 2.179, are the refractive indices well below the gap and above the vibrations.

#### Born charges

A Born charge Z*(αβ) is the dipole along α that appears for each Å that the atom moves along β, which is also the force along β in a field along α. The charges have to sum to zero over the cell. Our DFT code's raw ones missed that by 0.037 e, which it took off itself. The printed tensors come to the following in e, for one atom of each site:

| Site | Atoms | Mean | Principal values of the symmetric part |
| --- | --- | --- | --- |
| Zn1 | 1 | 2.100 | 1.95 2.12 2.23 |
| Zn2 | 1 | 2.089 | 1.96 2.13 2.17 |
| Zn3 | 1 | 2.092 | 1.94 2.13 2.20 |
| Zn4 | 1 | 2.088 | 1.94 2.12 2.20 |
| Zn5 | 1 | 2.105 | 2.00 2.10 2.22 |
| Zn6 | 1 | 2.137 | 2.01 2.16 2.24 |
| Cu1 | 1 | 0.983 | 0.83 0.95 1.17 |
| Cu2 | 1 | 0.987 | 0.89 0.95 1.12 |
| Cu3 | 1 | 0.969 | 0.88 1.00 1.02 |
| Cu4 | 1 | 0.984 | 0.91 0.95 1.09 |
| Cu5 | 1 | 0.972 | 0.89 1.00 1.03 |
| Cu6 | 1 | 0.996 | 0.91 0.98 1.10 |
| Ag1 | 1 | 1.133 | 0.97 1.15 1.28 |
| Ag2 | 1 | 1.171 | 0.99 1.24 1.28 |
| Ag3 | 1 | 1.177 | 1.00 1.22 1.31 |
| Ag4 | 1 | 1.153 | 1.02 1.20 1.25 |
| Ag5 | 1 | 1.148 | 1.00 1.20 1.25 |
| Na1 | 1 | 1.137 | 0.99 1.16 1.25 |
| I1 | 1 | -1.026 | -1.55 -0.97 -0.56 |
| I2 | 1 | -1.114 | -1.69 -1.07 -0.59 |
| I3 | 1 | -1.086 | -1.64 -1.03 -0.59 |
| I4 | 1 | -1.065 | -1.62 -1.01 -0.56 |
| I5 | 1 | -1.058 | -1.60 -0.99 -0.59 |
| I6 | 1 | -1.101 | -1.66 -1.08 -0.56 |
| I7 | 1 | -1.103 | -1.66 -0.96 -0.69 |
| I8 | 1 | -0.985 | -1.45 -0.97 -0.53 |
| I9 | 1 | -0.973 | -1.39 -0.99 -0.54 |
| I10 | 1 | -1.104 | -1.72 -0.92 -0.67 |
| I11 | 1 | -1.065 | -1.58 -1.05 -0.56 |
| I12 | 1 | -1.011 | -1.57 -0.94 -0.52 |
| I13 | 1 | -1.080 | -1.64 -0.95 -0.65 |
| I14 | 1 | -0.992 | -1.46 -0.96 -0.56 |
| I15 | 1 | -1.016 | -1.48 -0.99 -0.58 |
| I16 | 1 | -1.079 | -1.63 -0.95 -0.66 |
| I17 | 1 | -1.057 | -1.57 -1.03 -0.57 |
| I18 | 1 | -1.023 | -1.53 -0.94 -0.60 |
| I19 | 1 | -1.031 | -1.57 -1.00 -0.52 |
| I20 | 1 | -1.127 | -1.70 -1.04 -0.64 |
| I21 | 1 | -1.144 | -1.77 -1.06 -0.60 |
| I22 | 1 | -1.015 | -1.50 -0.99 -0.56 |
| I23 | 1 | -1.049 | -1.58 -0.99 -0.58 |
| I24 | 1 | -1.114 | -1.62 -1.08 -0.65 |

The mean Born charges are +2.10 on Zn (nominally +2), +0.98 on Cu (nominally +1), +1.16 on Ag (nominally +1), +1.14 on Na (nominally +1) and -1.06 on I (nominally -1). A Born charge differs from the ion's own charge because electrons shift along the bonds as their lengths change. The nominal charges are only those assumed for the formula, and needn't be the ions' own.

#### The lattice's part

In a slow field the ions move too, along the modes that were calculated for the vibrations at Γ. A mode with the mass-weighted eigenvector e has the dipole p(α) = Σ Z*(αβ) e(β)/√m, summed over the atoms, and adds 4π(e²/4πε₀) p(α) p(β)/(V ω²) to the permittivity, where e²/4πε₀ = 14.400 eV Å.

For the mode that adds most, at 166 cm⁻¹ (A), |p|² is 0.32012 e²/amu, ω² is 0.10130 eV/Å²/amu and V is 1370.39 Å³. So it adds 4π × 14.400 × 0.32012/(1370.39 × 0.10130) = 0.417 to the trace, or 0.139 to the mean. All the real modes that carry a dipole follow.

| cm⁻¹ | Symmetry | Dipole p (e/√amu) | Δε xx | yy | zz | yz | xz | xy | Mean |
| --- | --- | --- | --- | --- | --- | --- | --- | --- | --- |
| 23.7 | A | -0.0088 0.0106 -0.0023 | 0.005 | 0.007 | 0.000 | -0.002 | 0.001 | -0.006 | 0.004 |
| 24.3 | A | 0.0125 -0.0192 -0.0003 | 0.009 | 0.022 | 0.000 | 0.000 | 0.000 | -0.015 | 0.011 |
| 25.5 | A | 0.0080 0.0087 -0.0067 | 0.004 | 0.004 | 0.002 | -0.003 | -0.003 | 0.004 | 0.003 |
| 26.4 | A | -0.0041 -0.0059 0.0054 | 0.001 | 0.002 | 0.001 | -0.002 | -0.001 | 0.001 | 0.001 |
| 27.3 | A | 0.0005 0.0137 0.0117 | 0.000 | 0.009 | 0.007 | 0.008 | 0.000 | 0.000 | 0.005 |
| 28.1 | A | 0.0007 -0.0153 -0.0010 | 0.000 | 0.011 | 0.000 | 0.001 | 0.000 | 0.000 | 0.004 |
| 28.6 | A | -0.0013 -0.0038 -0.0218 | 0.000 | 0.001 | 0.021 | 0.004 | 0.001 | 0.000 | 0.007 |
| 29.3 | A | 0.0035 0.0020 0.0095 | 0.001 | 0.000 | 0.004 | 0.001 | 0.001 | 0.000 | 0.001 |
| 29.5 | A | -0.0084 -0.0133 -0.0078 | 0.003 | 0.007 | 0.002 | 0.004 | 0.003 | 0.005 | 0.004 |
| 29.9 | A | 0.0084 -0.0050 -0.0017 | 0.003 | 0.001 | 0.000 | 0.000 | -0.001 | -0.002 | 0.001 |
| 31.0 | A | -0.0140 -0.0118 -0.0045 | 0.007 | 0.005 | 0.001 | 0.002 | 0.002 | 0.006 | 0.004 |
| 31.7 | A | 0.0052 0.0034 -0.0148 | 0.001 | 0.000 | 0.008 | -0.002 | -0.003 | 0.001 | 0.003 |
| 32.6 | A | -0.0124 0.0221 0.0005 | 0.005 | 0.016 | 0.000 | 0.000 | 0.000 | -0.009 | 0.007 |
| 33.4 | A | -0.0146 0.0113 0.0012 | 0.007 | 0.004 | 0.000 | 0.000 | -0.001 | -0.005 | 0.004 |
| 34.9 | A | 0.0243 0.0321 -0.0149 | 0.017 | 0.030 | 0.007 | -0.014 | -0.011 | 0.023 | 0.018 |
| 35.6 | A | -0.0124 -0.0076 -0.0188 | 0.004 | 0.002 | 0.010 | 0.004 | 0.007 | 0.003 | 0.005 |
| 37.3 | A | -0.0206 0.0208 -0.0155 | 0.011 | 0.011 | 0.006 | -0.008 | 0.008 | -0.011 | 0.009 |
| 38.3 | A | -0.0191 0.0064 0.0086 | 0.009 | 0.001 | 0.002 | 0.001 | -0.004 | -0.003 | 0.004 |
| 38.6 | A | -0.0186 -0.0023 -0.0036 | 0.008 | 0.000 | 0.000 | 0.000 | 0.002 | 0.001 | 0.003 |
| 39.0 | A | 0.0066 -0.0091 -0.0485 | 0.001 | 0.002 | 0.055 | 0.010 | -0.008 | -0.001 | 0.019 |
| 39.5 | A | 0.0457 -0.0072 -0.0016 | 0.048 | 0.001 | 0.000 | 0.000 | -0.002 | -0.008 | 0.016 |
| 40.7 | A | -0.0087 -0.0128 0.0076 | 0.002 | 0.004 | 0.001 | -0.002 | -0.001 | 0.002 | 0.002 |
| 41.6 | A | -0.0067 0.0268 -0.0152 | 0.001 | 0.015 | 0.005 | -0.008 | 0.002 | -0.004 | 0.007 |
| 43.1 | A | 0.0180 0.0069 0.0348 | 0.006 | 0.001 | 0.023 | 0.005 | 0.012 | 0.002 | 0.010 |
| 43.2 | A | 0.0074 -0.0137 -0.0141 | 0.001 | 0.004 | 0.004 | 0.004 | -0.002 | -0.002 | 0.003 |
| 45.4 | A | -0.0160 -0.0038 -0.0309 | 0.004 | 0.000 | 0.017 | 0.002 | 0.009 | 0.001 | 0.007 |
| 45.9 | A | 0.0076 0.0047 0.0097 | 0.001 | 0.000 | 0.002 | 0.001 | 0.001 | 0.001 | 0.001 |
| 48.2 | A | 0.0307 -0.0023 -0.0247 | 0.015 | 0.000 | 0.009 | 0.001 | -0.012 | -0.001 | 0.008 |
| 48.5 | A | 0.0170 0.0064 0.0129 | 0.004 | 0.001 | 0.003 | 0.001 | 0.003 | 0.002 | 0.003 |
| 49.3 | A | -0.0093 -0.0381 -0.0153 | 0.001 | 0.021 | 0.003 | 0.009 | 0.002 | 0.005 | 0.009 |
| 49.5 | A | 0.0000 -0.0002 0.0130 | 0.000 | 0.000 | 0.002 | 0.000 | 0.000 | 0.000 | 0.001 |
| 50.5 | A | -0.0095 -0.0230 -0.0090 | 0.001 | 0.007 | 0.001 | 0.003 | 0.001 | 0.003 | 0.003 |
| 51.6 | A | 0.0014 0.0168 0.0012 | 0.000 | 0.004 | 0.000 | 0.000 | 0.000 | 0.000 | 0.001 |
| 52.0 | A | 0.0221 -0.0229 -0.0117 | 0.006 | 0.007 | 0.002 | 0.004 | -0.003 | -0.007 | 0.005 |
| 53.3 | A | 0.0323 -0.0162 -0.0121 | 0.013 | 0.003 | 0.002 | 0.002 | -0.005 | -0.007 | 0.006 |
| 53.8 | A | -0.0071 0.0108 -0.0058 | 0.001 | 0.001 | 0.000 | -0.001 | 0.001 | -0.001 | 0.001 |
| 54.5 | A | -0.0611 -0.0982 -0.0277 | 0.045 | 0.117 | 0.009 | 0.033 | 0.020 | 0.072 | 0.057 |
| 55.7 | A | -0.0340 -0.0308 0.0127 | 0.013 | 0.011 | 0.002 | -0.005 | -0.005 | 0.012 | 0.009 |
| 55.7 | A | -0.0132 0.0308 -0.0226 | 0.002 | 0.011 | 0.006 | -0.008 | 0.003 | -0.005 | 0.006 |
| 56.7 | A | -0.0349 -0.0220 -0.0358 | 0.014 | 0.005 | 0.014 | 0.009 | 0.014 | 0.009 | 0.011 |
| 58.3 | A | -0.0231 -0.0404 -0.0884 | 0.006 | 0.017 | 0.082 | 0.038 | 0.022 | 0.010 | 0.035 |
| 58.7 | A | -0.0908 -0.0054 -0.0142 | 0.086 | 0.000 | 0.002 | 0.001 | 0.013 | 0.005 | 0.029 |
| 59.4 | A | -0.0045 -0.0007 -0.0049 | 0.000 | 0.000 | 0.000 | 0.000 | 0.000 | 0.000 | 0.000 |
| 59.7 | A | -0.0133 -0.0501 0.0571 | 0.002 | 0.025 | 0.033 | -0.029 | -0.008 | 0.007 | 0.020 |
| 61.5 | A | -0.0364 0.0596 0.0165 | 0.013 | 0.034 | 0.003 | 0.009 | -0.006 | -0.021 | 0.016 |
| 61.8 | A | -0.0225 -0.0202 -0.0075 | 0.005 | 0.004 | 0.001 | 0.001 | 0.002 | 0.004 | 0.003 |
| 62.3 | A | 0.0289 0.0367 0.0046 | 0.008 | 0.012 | 0.000 | 0.002 | 0.001 | 0.010 | 0.007 |
| 63.9 | A | -0.0202 -0.0347 0.0091 | 0.004 | 0.011 | 0.001 | -0.003 | -0.002 | 0.006 | 0.005 |
| 64.7 | A | 0.0054 0.0328 0.0244 | 0.000 | 0.009 | 0.005 | 0.007 | 0.001 | 0.002 | 0.005 |
| 69.9 | A | -0.0271 -0.0379 -0.0400 | 0.005 | 0.011 | 0.012 | 0.011 | 0.008 | 0.008 | 0.009 |
| 70.3 | A | -0.0286 -0.0375 -0.0156 | 0.006 | 0.010 | 0.002 | 0.004 | 0.003 | 0.008 | 0.006 |
| 79.8 | A | -0.0005 0.0052 0.0032 | 0.000 | 0.000 | 0.000 | 0.000 | 0.000 | 0.000 | 0.000 |
| 87.0 | A | -0.0024 -0.0081 0.0007 | 0.000 | 0.000 | 0.000 | 0.000 | 0.000 | 0.000 | 0.000 |
| 90.5 | A | -0.0342 0.0134 0.0073 | 0.005 | 0.001 | 0.000 | 0.000 | -0.001 | -0.002 | 0.002 |
| 92.9 | A | -0.0079 -0.0008 0.0062 | 0.000 | 0.000 | 0.000 | 0.000 | 0.000 | 0.000 | 0.000 |
| 96.9 | A | -0.0216 -0.0223 0.0312 | 0.002 | 0.002 | 0.004 | -0.003 | -0.003 | 0.002 | 0.002 |
| 98.0 | A | -0.0263 -0.0107 0.0282 | 0.003 | 0.000 | 0.003 | -0.001 | -0.003 | 0.001 | 0.002 |
| 99.6 | A | 0.0542 -0.0073 -0.0236 | 0.011 | 0.000 | 0.002 | 0.001 | -0.005 | -0.001 | 0.004 |
| 100.9 | A | -0.0231 -0.0040 -0.0184 | 0.002 | 0.000 | 0.001 | 0.000 | 0.001 | 0.000 | 0.001 |
| 101.5 | A | 0.0197 -0.0789 -0.0124 | 0.001 | 0.022 | 0.001 | 0.003 | -0.001 | -0.005 | 0.008 |
| 102.4 | A | 0.0527 0.0044 -0.0272 | 0.010 | 0.000 | 0.003 | 0.000 | -0.005 | 0.001 | 0.004 |
| 104.4 | A | 0.0778 -0.1015 -0.0561 | 0.020 | 0.034 | 0.010 | 0.019 | -0.014 | -0.026 | 0.021 |
| 105.4 | A | 0.1074 0.0516 0.0456 | 0.037 | 0.009 | 0.007 | 0.008 | 0.016 | 0.018 | 0.018 |
| 106.6 | A | 0.0164 0.0112 -0.0406 | 0.001 | 0.000 | 0.005 | -0.001 | -0.002 | 0.001 | 0.002 |
| 107.2 | A | 0.0201 -0.1305 0.1692 | 0.001 | 0.053 | 0.089 | -0.069 | 0.011 | -0.008 | 0.048 |
| 108.3 | A | -0.1507 -0.0526 0.0655 | 0.070 | 0.008 | 0.013 | -0.011 | -0.030 | 0.024 | 0.030 |
| 110.0 | A | -0.1529 0.0376 0.0233 | 0.069 | 0.004 | 0.002 | 0.003 | -0.011 | -0.017 | 0.025 |
| 111.2 | A | -0.0724 -0.0815 -0.0074 | 0.015 | 0.019 | 0.000 | 0.002 | 0.002 | 0.017 | 0.012 |
| 111.8 | A | -0.1415 0.1669 0.0275 | 0.057 | 0.080 | 0.002 | 0.013 | -0.011 | -0.068 | 0.047 |
| 113.5 | A | -0.0848 0.0472 -0.0290 | 0.020 | 0.006 | 0.002 | -0.004 | 0.007 | -0.011 | 0.010 |
| 114.0 | A | 0.0413 -0.0039 -0.0888 | 0.005 | 0.000 | 0.022 | 0.001 | -0.010 | 0.000 | 0.009 |
| 116.2 | A | -0.0871 0.0296 -0.1189 | 0.020 | 0.002 | 0.038 | -0.009 | 0.028 | -0.007 | 0.020 |
| 117.5 | A | -0.0004 0.1483 0.0128 | 0.000 | 0.057 | 0.000 | 0.005 | 0.000 | 0.000 | 0.019 |
| 118.3 | A | 0.0011 -0.0786 0.1688 | 0.000 | 0.016 | 0.073 | -0.034 | 0.000 | 0.000 | 0.030 |
| 118.7 | A | -0.0698 0.0519 0.1257 | 0.012 | 0.007 | 0.040 | 0.017 | -0.022 | -0.009 | 0.020 |
| 119.7 | A | -0.0051 0.0464 0.1463 | 0.000 | 0.005 | 0.054 | 0.017 | -0.002 | -0.001 | 0.020 |
| 120.6 | A | -0.1121 0.0156 0.0252 | 0.031 | 0.001 | 0.002 | 0.001 | -0.007 | -0.004 | 0.011 |
| 122.1 | A | 0.0706 0.0461 -0.0333 | 0.012 | 0.005 | 0.003 | -0.004 | -0.006 | 0.008 | 0.007 |
| 124.4 | A | -0.0806 0.0707 -0.1013 | 0.015 | 0.012 | 0.024 | -0.017 | 0.019 | -0.013 | 0.017 |
| 125.1 | A | -0.0814 -0.1389 0.1822 | 0.015 | 0.044 | 0.076 | -0.058 | -0.034 | 0.026 | 0.045 |
| 126.1 | A | -0.0260 -0.0494 -0.0553 | 0.002 | 0.006 | 0.007 | 0.006 | 0.003 | 0.003 | 0.005 |
| 126.7 | A | 0.0117 0.0720 0.1154 | 0.000 | 0.012 | 0.030 | 0.019 | 0.003 | 0.002 | 0.014 |
| 128.1 | A | 0.0553 0.0436 0.1111 | 0.007 | 0.004 | 0.027 | 0.011 | 0.013 | 0.005 | 0.013 |
| 129.1 | A | 0.0532 -0.0854 -0.0868 | 0.006 | 0.016 | 0.016 | 0.016 | -0.010 | -0.010 | 0.013 |
| 129.9 | A | 0.0486 0.0192 0.0095 | 0.005 | 0.001 | 0.000 | 0.000 | 0.001 | 0.002 | 0.002 |
| 130.4 | A | 0.1275 0.0154 0.0247 | 0.034 | 0.001 | 0.001 | 0.001 | 0.007 | 0.004 | 0.012 |
| 131.3 | A | -0.0871 -0.0043 0.0728 | 0.016 | 0.000 | 0.011 | -0.001 | -0.013 | 0.001 | 0.009 |
| 132.9 | A | -0.0433 0.0656 -0.0085 | 0.004 | 0.009 | 0.000 | -0.001 | 0.001 | -0.006 | 0.004 |
| 133.8 | A | -0.1015 0.0894 -0.0619 | 0.021 | 0.016 | 0.008 | -0.011 | 0.013 | -0.018 | 0.015 |
| 135.4 | A | 0.1338 0.0317 0.0806 | 0.035 | 0.002 | 0.013 | 0.005 | 0.021 | 0.008 | 0.017 |
| 135.9 | A | 0.0282 -0.0660 -0.1195 | 0.002 | 0.008 | 0.028 | 0.015 | -0.007 | -0.004 | 0.013 |
| 136.3 | A | -0.0890 -0.2182 -0.1016 | 0.015 | 0.092 | 0.020 | 0.043 | 0.017 | 0.038 | 0.042 |
| 137.2 | A | 0.1640 -0.0447 0.0565 | 0.051 | 0.004 | 0.006 | -0.005 | 0.018 | -0.014 | 0.020 |
| 137.8 | A | 0.0861 -0.0918 -0.0652 | 0.014 | 0.016 | 0.008 | 0.011 | -0.011 | -0.015 | 0.013 |
| 138.1 | A | -0.0452 0.0422 -0.0036 | 0.004 | 0.003 | 0.000 | 0.000 | 0.000 | -0.004 | 0.002 |
| 138.6 | A | 0.0540 -0.0145 0.0110 | 0.005 | 0.000 | 0.000 | 0.000 | 0.001 | -0.001 | 0.002 |
| 139.1 | A | 0.0216 -0.0872 -0.0250 | 0.001 | 0.014 | 0.001 | 0.004 | -0.001 | -0.003 | 0.005 |
| 139.4 | A | -0.0259 -0.1160 0.0510 | 0.001 | 0.025 | 0.005 | -0.011 | -0.002 | 0.006 | 0.010 |
| 140.3 | A | 0.1015 -0.0516 0.0161 | 0.019 | 0.005 | 0.000 | -0.002 | 0.003 | -0.010 | 0.008 |
| 140.6 | A | -0.0266 -0.0969 0.1248 | 0.001 | 0.017 | 0.028 | -0.022 | -0.006 | 0.005 | 0.016 |
| 141.4 | A | -0.0401 -0.0474 -0.0109 | 0.003 | 0.004 | 0.000 | 0.001 | 0.001 | 0.003 | 0.002 |
| 142.8 | A | -0.1023 -0.0358 0.0490 | 0.018 | 0.002 | 0.004 | -0.003 | -0.009 | 0.006 | 0.008 |
| 164.5 | A | 0.2079 0.0249 -0.4090 | 0.057 | 0.001 | 0.222 | -0.014 | -0.113 | 0.007 | 0.093 |
| 166.0 | A | -0.2048 0.3888 -0.3564 | 0.055 | 0.197 | 0.166 | -0.181 | 0.095 | -0.104 | 0.139 |
| 166.5 | A | -0.4895 0.1964 0.1944 | 0.310 | 0.050 | 0.049 | 0.049 | -0.123 | -0.124 | 0.136 |
| 168.6 | A | -0.1569 0.1688 -0.0347 | 0.031 | 0.036 | 0.002 | -0.007 | 0.007 | -0.033 | 0.023 |
| 169.4 | A | 0.0947 -0.1323 0.0802 | 0.011 | 0.022 | 0.008 | -0.013 | 0.010 | -0.016 | 0.014 |
| 170.1 | A | 0.0671 -0.0837 0.0383 | 0.006 | 0.009 | 0.002 | -0.004 | 0.003 | -0.007 | 0.005 |
| 170.6 | A | 0.0312 -0.0420 -0.0014 | 0.001 | 0.002 | 0.000 | 0.000 | 0.000 | -0.002 | 0.001 |
| 171.8 | A | -0.1807 -0.0695 0.0695 | 0.040 | 0.006 | 0.006 | -0.006 | -0.015 | 0.015 | 0.017 |
| 172.4 | A | -0.0971 -0.1406 0.0427 | 0.011 | 0.024 | 0.002 | -0.007 | -0.005 | 0.016 | 0.012 |
| 173.0 | A | -0.0665 -0.0486 -0.1176 | 0.005 | 0.003 | 0.017 | 0.007 | 0.009 | 0.004 | 0.008 |
| 173.8 | A | -0.0005 -0.0214 0.2001 | 0.000 | 0.001 | 0.048 | -0.005 | 0.000 | 0.000 | 0.016 |
| 175.7 | A | 0.0429 -0.1011 -0.1984 | 0.002 | 0.012 | 0.046 | 0.023 | -0.010 | -0.005 | 0.020 |
| 176.7 | A | -0.0788 0.0236 -0.1407 | 0.007 | 0.001 | 0.023 | -0.004 | 0.013 | -0.002 | 0.010 |
| 177.1 | A | 0.0632 0.0792 0.0149 | 0.005 | 0.007 | 0.000 | 0.001 | 0.001 | 0.006 | 0.004 |
| 179.9 | A | 0.2781 0.3845 0.1398 | 0.086 | 0.164 | 0.022 | 0.060 | 0.043 | 0.119 | 0.091 |
| 181.9 | A | -0.1103 -0.1758 -0.1479 | 0.013 | 0.034 | 0.024 | 0.028 | 0.018 | 0.021 | 0.023 |
| 183.6 | A | 0.0370 0.0275 0.1127 | 0.001 | 0.001 | 0.014 | 0.003 | 0.004 | 0.001 | 0.005 |
| 184.4 | A | -0.1600 -0.1810 -0.1295 | 0.027 | 0.035 | 0.018 | 0.025 | 0.022 | 0.031 | 0.026 |
| 185.2 | A | -0.0865 -0.1179 -0.1359 | 0.008 | 0.015 | 0.019 | 0.017 | 0.012 | 0.011 | 0.014 |
| 186.2 | A | -0.0677 -0.1366 0.0058 | 0.005 | 0.019 | 0.000 | -0.001 | 0.000 | 0.010 | 0.008 |
| 190.1 | A | -0.0545 -0.1248 0.1485 | 0.003 | 0.015 | 0.022 | -0.018 | -0.008 | 0.007 | 0.013 |

With ε∞, the static permittivity is:

```
 6.525  -0.031  -0.003
-0.031   6.516   0.008
-0.003   0.008   6.509
```

Its principal values are 6.49, 6.51 and 6.55, with a mean of 6.52, of which the lattice gives 27%. It is the value at fixed cell shape, harmonic and at 0 K.

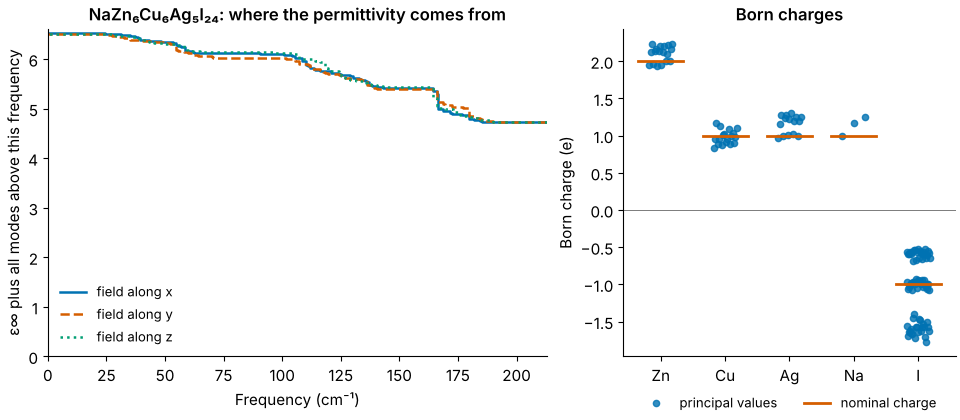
Left: the diagonal entries of the permittivity of ordering F2-51 (P1), as ε∞ plus what each real polar mode adds, summed from the highest mode down, so that they reach the static values at zero frequency. Right: the three principal values of the Born charge of each site, by element.

#### Longitudinal modes

A long longitudinal wave of polarisation carries its own field, which stiffens it. For a wave along the unit vector q, the dynamical matrix gains 4π(e²/4πε₀) (q·p)(q·p)′/(V q·ε∞·q) between any two polar modes. The table has the polar modes' frequencies in cm⁻¹, in order, without that field and for waves along each axis. A row needn't be one mode throughout, since the field mixes them.

| No field | q along x | q along y | q along z |
| --- | --- | --- | --- |
| 23.7 | 23.7 | 23.7 | 23.7 |
| 24.3 | 24.4 | 24.4 | 24.3 |
| 25.5 | 25.5 | 25.5 | 25.5 |
| 26.4 | 26.4 | 26.4 | 26.4 |
| 27.3 | 27.3 | 27.3 | 27.3 |
| 28.1 | 28.1 | 28.1 | 28.1 |
| 28.6 | 28.6 | 28.6 | 28.7 |
| 29.3 | 29.3 | 29.3 | 29.3 |
| 29.5 | 29.6 | 29.6 | 29.6 |
| 29.9 | 29.9 | 29.9 | 29.9 |
| 31.0 | 31.1 | 31.1 | 31.0 |
| 31.7 | 31.7 | 31.7 | 31.7 |
| 32.6 | 32.7 | 32.7 | 32.6 |
| 33.4 | 33.4 | 33.4 | 33.4 |
| 34.9 | 34.9 | 35.0 | 34.9 |
| 35.6 | 35.6 | 35.6 | 35.6 |
| 37.3 | 37.4 | 37.4 | 37.3 |
| 38.3 | 38.3 | 38.3 | 38.3 |
| 38.6 | 38.6 | 38.6 | 38.6 |
| 39.0 | 39.0 | 39.0 | 39.2 |
| 39.5 | 39.7 | 39.5 | 39.5 |
| 40.7 | 40.7 | 40.7 | 40.7 |
| 41.6 | 41.6 | 41.7 | 41.6 |
| 43.1 | 43.1 | 43.1 | 43.1 |
| 43.2 | 43.2 | 43.2 | 43.2 |
| 45.4 | 45.4 | 45.4 | 45.5 |
| 45.9 | 45.9 | 45.9 | 45.9 |
| 48.2 | 48.2 | 48.2 | 48.2 |
| 48.5 | 48.5 | 48.5 | 48.5 |
| 49.3 | 49.3 | 49.4 | 49.3 |
| 49.5 | 49.5 | 49.5 | 49.5 |
| 50.5 | 50.5 | 50.5 | 50.5 |
| 51.6 | 51.6 | 51.6 | 51.6 |
| 52.0 | 52.0 | 52.0 | 52.0 |
| 53.3 | 53.3 | 53.3 | 53.3 |
| 53.8 | 53.8 | 53.8 | 53.8 |
| 54.5 | 54.7 | 55.0 | 54.6 |
| 55.7 | 55.7 | 55.7 | 55.7 |
| 55.7 | 55.7 | 55.8 | 55.7 |
| 56.7 | 56.8 | 56.8 | 56.8 |
| 58.3 | 58.3 | 58.4 | 58.6 |
| 58.7 | 59.1 | 58.7 | 58.7 |
| 59.4 | 59.4 | 59.4 | 59.4 |
| 59.7 | 59.7 | 59.8 | 59.9 |
| 61.5 | 61.6 | 61.6 | 61.5 |
| 61.8 | 61.8 | 61.8 | 61.8 |
| 62.3 | 62.3 | 62.4 | 62.3 |
| 63.9 | 64.0 | 64.0 | 63.9 |
| 64.7 | 64.7 | 64.8 | 64.8 |
| 69.9 | 69.9 | 70.0 | 70.0 |
| 70.3 | 70.3 | 70.4 | 70.3 |
| 79.8 | 79.8 | 79.8 | 79.8 |
| 87.0 | 87.0 | 87.0 | 87.0 |
| 90.5 | 90.5 | 90.5 | 90.5 |
| 92.9 | 92.9 | 92.9 | 92.9 |
| 96.9 | 97.0 | 97.0 | 97.0 |
| 98.0 | 98.0 | 98.0 | 98.0 |
| 99.6 | 99.7 | 99.6 | 99.6 |
| 100.9 | 100.9 | 100.9 | 100.9 |
| 101.5 | 101.5 | 101.6 | 101.5 |
| 102.4 | 102.5 | 102.4 | 102.4 |
| 104.4 | 104.4 | 104.5 | 104.4 |
| 105.4 | 105.6 | 105.5 | 105.4 |
| 106.6 | 106.6 | 106.6 | 106.7 |
| 107.2 | 107.2 | 107.5 | 107.7 |
| 108.3 | 108.6 | 108.4 | 108.4 |
| 110.0 | 110.4 | 110.0 | 110.0 |
| 111.2 | 111.3 | 111.3 | 111.2 |
| 111.8 | 112.4 | 112.5 | 111.8 |
| 113.5 | 113.8 | 113.6 | 113.6 |
| 114.0 | 114.1 | 114.0 | 114.1 |
| 116.2 | 116.4 | 116.2 | 116.4 |
| 117.5 | 117.5 | 117.9 | 117.5 |
| 118.3 | 118.3 | 118.5 | 118.5 |
| 118.7 | 118.9 | 118.9 | 119.1 |
| 119.7 | 119.7 | 119.8 | 120.4 |
| 120.6 | 120.9 | 120.6 | 120.7 |
| 122.1 | 122.2 | 122.1 | 122.1 |
| 124.4 | 124.5 | 124.5 | 124.5 |
| 125.1 | 125.2 | 125.5 | 125.7 |
| 126.1 | 126.1 | 126.2 | 126.2 |
| 126.7 | 126.7 | 126.9 | 127.1 |
| 128.1 | 128.1 | 128.1 | 128.5 |
| 129.1 | 129.1 | 129.3 | 129.4 |
| 129.9 | 129.9 | 129.9 | 129.9 |
| 130.4 | 130.7 | 130.4 | 130.4 |
| 131.3 | 131.5 | 131.3 | 131.5 |
| 132.9 | 132.9 | 133.0 | 132.9 |
| 133.8 | 134.0 | 133.9 | 133.9 |
| 135.4 | 135.7 | 135.4 | 135.5 |
| 135.9 | 136.0 | 136.0 | 136.1 |
| 136.3 | 136.5 | 137.0 | 136.7 |
| 137.2 | 137.6 | 137.3 | 137.3 |
| 137.8 | 138.1 | 138.0 | 138.0 |
| 138.1 | 138.3 | 138.2 | 138.1 |
| 138.6 | 138.8 | 138.6 | 138.6 |
| 139.1 | 139.2 | 139.2 | 139.1 |
| 139.4 | 139.4 | 139.8 | 139.4 |
| 140.3 | 140.6 | 140.4 | 140.3 |
| 140.6 | 140.8 | 141.1 | 141.1 |
| 141.4 | 141.5 | 141.6 | 141.4 |
| 142.8 | 143.2 | 142.9 | 142.9 |
| 164.5 | 164.7 | 164.5 | 165.2 |
| 166.0 | 166.1 | 166.4 | 166.4 |
| 166.5 | 168.3 | 167.8 | 168.5 |
| 168.6 | 169.3 | 169.0 | 169.1 |
| 169.4 | 170.0 | 169.9 | 170.0 |
| 170.1 | 170.5 | 170.5 | 170.5 |
| 170.6 | 170.9 | 170.8 | 170.6 |
| 171.8 | 172.3 | 171.9 | 171.9 |
| 172.4 | 172.9 | 172.9 | 172.4 |
| 173.0 | 173.8 | 173.3 | 173.2 |
| 173.8 | 174.7 | 173.9 | 174.7 |
| 175.7 | 175.8 | 175.9 | 176.4 |
| 176.7 | 176.9 | 176.7 | 177.1 |
| 177.1 | 177.3 | 177.2 | 178.3 |
| 179.9 | 181.5 | 181.4 | 180.6 |
| 181.9 | 183.0 | 183.3 | 182.7 |
| 183.6 | 183.7 | 183.7 | 183.9 |
| 184.4 | 185.0 | 184.9 | 184.8 |
| 185.2 | 186.0 | 185.8 | 186.2 |
| 186.2 | 188.2 | 188.8 | 187.3 |
| 190.1 | 190.5 | 192.2 | 191.8 |

The Lyddane–Sachs–Teller relation checks the bookkeeping: the product of the squared frequencies with the field, over that without it, has to equal ε(0)/ε∞ along q. Along x the product is 1.379, and 6.525/4.731 = 1.379. Along y the product is 1.376, and 6.516/4.735 = 1.376. Along z the product is 1.374, and 6.509/4.739 = 1.374.

Over all directions the highest polar vibration reaches 194 cm⁻¹, against 190 without the field.

#### Error bars

The mean of ε∞ is 4.74 ± 0.06. Worked out again, it changes by 0.051 with ε∞ raised by the program's estimate of its error.

The mean static permittivity is 6.52 ± 0.21. Worked out again, it changes by 0.004 with every frequency raised by 0.08%, as the tests moved the first frozen mode, with its noise added in quadrature; by 0.199 with the Born charges raised by the program's estimate of their error; by 0.051 with ε∞ raised by the program's estimate of its error. In quadrature those give 0.206.

The error bars are numerical, and rounded up. They leave out the functional's own error, which is usually the larger, and all effects of temperature.

### Ordering F2-199 (P1)

#### The electrons' response

A steady field polarises the electrons while the nuclei stay where they are. Density-functional perturbation theory gives that response, local fields included, here in r²SCAN in our DFT code, starting from a mesh of 2×2×2 k-points. The cell is the one that was relaxed for the vibrations, in r²SCAN+rVV10, and the axes are its Cartesian ones. The gap in this run is 2.17 eV.

It printed the following, with the sites numbered from 0 in the order Zn1, Zn2, Zn3, Zn4, Zn5, Zn6, Ag1, Ag2, Ag3, Ag4, Ag5, Cu1, Cu2, Cu3, Cu4, Cu5, Cu6, Na1, I1, I2, I3, I4, I5, I6, I7, I8, I9, I10, I11, I12, I13, I14, I15, I16, I17, I18, I19, I20, I21, I22, I23, I24.

```
  ε∞ (high-frequency dielectric tensor):
        4.726749     0.001262    -0.001323
        0.001262     4.736488     0.004783
       -0.001323     0.004783     4.736629
  Born effective charges Z* (e; rows j = field, columns β = displacement):
    site 0:
         2.03840   -0.10470    0.16229
         0.22865    2.13427    0.04124
        -0.26108    0.15497    2.06262
    site 1:
         2.21132   -0.33141    0.21533
        -0.08081    2.12873   -0.23826
        -0.20569    0.08648    2.03980
    site 2:
         2.04821    0.03565    0.30807
         0.14417    2.17244   -0.14478
        -0.25379    0.10101    2.03304
    site 3:
         2.13708    0.03009    0.13560
         0.15661    2.01722   -0.17547
        -0.22454    0.29895    2.18720
    site 4:
         2.20668   -0.25466    0.13701
        -0.02369    2.02990   -0.20457
        -0.24183    0.03131    2.08376
    site 5:
         1.94955   -0.14581    0.16085
         0.26715    2.13079   -0.23865
        -0.05912    0.16201    2.18960
    site 6:
         0.99158    0.08990   -0.04207
         0.10086    1.20455    0.02019
         0.04595    0.01513    1.23860
    site 7:
         1.16761    0.02909    0.04961
        -0.04779    1.18785    0.13368
         0.08835    0.10275    1.12105
    site 8:
         1.21495   -0.08908   -0.09493
        -0.17510    1.13636    0.03789
         0.03754   -0.05933    1.11088
    site 9:
         1.11781    0.00847   -0.12903
        -0.10108    1.11755   -0.02689
         0.00078   -0.15593    1.24572
    site 10:
         1.20120    0.02517   -0.01481
         0.05267    1.24629    0.08807
         0.05559    0.05924    1.01594
    site 11:
         0.99066    0.07893    0.07061
         0.07395    0.92783   -0.00240
         0.01117    0.00065    1.03873
    site 12:
         0.98987   -0.00087   -0.09214
        -0.05559    0.93873   -0.02373
         0.03480   -0.07806    0.97533
    site 13:
         0.95667    0.00845   -0.09981
        -0.07039    0.99719    0.00317
         0.00370   -0.08068    0.98813
    site 14:
         1.01987   -0.03362   -0.09507
        -0.09468    0.92018   -0.01824
         0.01797   -0.10992    1.06021
    site 15:
         0.94141    0.05660    0.07904
         0.11991    1.06785    0.06405
        -0.00470    0.11631    0.94612
    site 16:
         1.02328    0.06902    0.10469
         0.08706    0.99267    0.01799
         0.00873    0.07066    0.92146
    site 17:
         1.13391   -0.05307   -0.10901
        -0.13148    1.11124   -0.00937
        -0.00148   -0.11168    1.14734
    site 18:
        -1.30306   -0.18232    0.41624
        -0.23415   -1.12479   -0.01398
         0.49710   -0.02998   -0.91205
    site 19:
        -1.11255    0.12196    0.16157
         0.02850   -0.82917   -0.32984
         0.22402   -0.45181   -1.29219
    site 20:
        -0.64752    0.23010   -0.16132
         0.12095   -1.42184    0.13957
        -0.13176    0.16452   -1.04863
    site 21:
        -1.18063   -0.00337   -0.45087
         0.00632   -0.98364    0.29582
        -0.34720    0.23711   -1.02562
    site 22:
        -1.35663   -0.17977    0.28468
        -0.32667   -1.03612    0.06751
         0.30599    0.00306   -0.76975
    site 23:
        -1.01732    0.07545    0.18922
         0.00490   -0.68341   -0.24637
         0.14956   -0.39772   -1.22386
    site 24:
        -0.61276    0.14276   -0.17228
         0.02155   -1.38087    0.08175
        -0.12960    0.13496   -0.94476
    site 25:
        -1.31989    0.00432   -0.49333
        -0.03738   -0.85398    0.16131
        -0.37362    0.19302   -1.14450
    site 26:
        -1.39017   -0.16729    0.37087
        -0.15333   -0.98659   -0.04091
         0.49974    0.01070   -0.84825
    site 27:
        -1.08694    0.12542    0.20866
         0.08782   -0.78797   -0.31078
         0.18569   -0.38075   -1.28158
    site 28:
        -0.67022    0.23260   -0.19779
         0.11145   -1.67558    0.15137
        -0.15985    0.04666   -1.04904
    site 29:
        -1.10005   -0.00895   -0.39692
         0.00024   -0.92779    0.34393
        -0.38353    0.21897   -1.17356
    site 30:
        -1.16629   -0.16874    0.26608
        -0.18104   -1.01617   -0.09006
         0.41915   -0.04545   -0.75349
    site 31:
        -0.93567    0.05822    0.06524
         0.10840   -0.85555   -0.35802
         0.20777   -0.38688   -1.50989
    site 32:
        -0.64008    0.26138   -0.17950
         0.15883   -1.43823    0.14928
        -0.15377    0.13992   -0.97519
    site 33:
        -1.17799    0.04524   -0.45203
         0.06511   -0.92427    0.31804
        -0.34660    0.26828   -0.93526
    site 34:
        -1.37677   -0.20374    0.32144
        -0.24819   -0.98888   -0.02291
         0.46357   -0.06243   -0.85605
    site 35:
        -1.06644    0.04912    0.17501
        -0.00284   -0.62780   -0.24440
         0.21967   -0.37191   -1.37983
    site 36:
        -0.65925    0.14529   -0.19449
         0.02193   -1.52872    0.22474
        -0.11570    0.17334   -1.03611
    site 37:
        -1.28412   -0.03214   -0.47007
         0.02627   -0.99381    0.29567
        -0.36258    0.26977   -1.03227
    site 38:
        -1.31153   -0.14593    0.31771
        -0.21929   -1.03443   -0.00248
         0.45877    0.00897   -0.81142
    site 39:
        -1.16109    0.07530    0.16309
         0.07448   -0.78343   -0.28462
         0.20593   -0.44941   -1.44768
    site 40:
        -0.68191    0.16895   -0.07918
         0.12008   -1.70866    0.11093
        -0.06084   -0.05900   -0.93663
    site 41:
        -1.08119   -0.06202   -0.43829
        -0.00438   -0.86996    0.28051
        -0.32427    0.16216   -1.01795
  Z* charge neutrality: 3.162e-2 e pre-enforcement
  solved inside a basis spanned on kpoints, on 4×4×4 k-points, taken by the longest dipole's decay: ε∞ is read to err by 5.0e-2, Z* by 1.2e-1 e
```

From the change between its meshes, our DFT code puts the error of ε∞ at 0.05 and that of the charges at 0.12 e.

The principal values of the electronic permittivity ε∞ are 4.726, 4.732 and 4.741, with a mean of 4.733. Their square roots, 2.174, 2.175 and 2.177, are the refractive indices well below the gap and above the vibrations.

#### Born charges

A Born charge Z*(αβ) is the dipole along α that appears for each Å that the atom moves along β, which is also the force along β in a field along α. The charges have to sum to zero over the cell. Our DFT code's raw ones missed that by 0.032 e, which it took off itself. The printed tensors come to the following in e, for one atom of each site:

| Site | Atoms | Mean | Principal values of the symmetric part |
| --- | --- | --- | --- |
| Zn1 | 1 | 2.078 | 1.94 2.09 2.21 |
| Zn2 | 1 | 2.127 | 1.93 2.06 2.39 |
| Zn3 | 1 | 2.085 | 1.98 2.05 2.22 |
| Zn4 | 1 | 2.114 | 1.94 2.18 2.21 |
| Zn5 | 1 | 2.107 | 1.90 2.14 2.28 |
| Zn6 | 1 | 2.090 | 1.92 2.14 2.21 |
| Ag1 | 1 | 1.145 | 0.96 1.22 1.26 |
| Ag2 | 1 | 1.159 | 1.01 1.18 1.29 |
| Ag3 | 1 | 1.154 | 1.03 1.12 1.31 |
| Ag4 | 1 | 1.160 | 1.02 1.16 1.30 |
| Ag5 | 1 | 1.154 | 0.99 1.18 1.29 |
| Cu1 | 1 | 0.986 | 0.87 1.01 1.08 |
| Cu2 | 1 | 0.968 | 0.89 1.00 1.02 |
| Cu3 | 1 | 0.981 | 0.90 1.01 1.03 |
| Cu4 | 1 | 1.000 | 0.86 1.05 1.09 |
| Cu5 | 1 | 0.985 | 0.89 0.91 1.16 |
| Cu6 | 1 | 0.979 | 0.89 0.93 1.11 |
| Na1 | 1 | 1.131 | 0.99 1.19 1.22 |
| I1 | 1 | -1.113 | -1.66 -1.11 -0.58 |
| I2 | 1 | -1.078 | -1.60 -1.03 -0.60 |
| I3 | 1 | -1.039 | -1.53 -1.01 -0.58 |
| I4 | 1 | -1.063 | -1.56 -1.04 -0.58 |
| I5 | 1 | -1.054 | -1.59 -0.94 -0.63 |
| I6 | 1 | -0.975 | -1.44 -0.95 -0.53 |
| I7 | 1 | -0.979 | -1.42 -0.96 -0.55 |
| I8 | 1 | -1.106 | -1.69 -0.96 -0.67 |
| I9 | 1 | -1.075 | -1.66 -0.98 -0.58 |
| I10 | 1 | -1.052 | -1.56 -0.98 -0.61 |
| I11 | 1 | -1.132 | -1.73 -1.08 -0.58 |
| I12 | 1 | -1.067 | -1.60 -1.00 -0.61 |
| I13 | 1 | -0.979 | -1.40 -1.02 -0.52 |
| I14 | 1 | -1.100 | -1.71 -0.90 -0.69 |
| I15 | 1 | -1.018 | -1.55 -0.96 -0.55 |
| I16 | 1 | -1.013 | -1.56 -0.96 -0.52 |
| I17 | 1 | -1.074 | -1.64 -0.99 -0.59 |
| I18 | 1 | -1.025 | -1.57 -0.99 -0.51 |
| I19 | 1 | -1.075 | -1.62 -1.00 -0.60 |
| I20 | 1 | -1.103 | -1.64 -1.08 -0.59 |
| I21 | 1 | -1.052 | -1.57 -1.00 -0.58 |
| I22 | 1 | -1.131 | -1.69 -1.09 -0.62 |
| I23 | 1 | -1.109 | -1.73 -0.95 -0.65 |
| I24 | 1 | -0.990 | -1.46 -0.96 -0.55 |

The mean Born charges are +2.10 on Zn (nominally +2), +1.15 on Ag (nominally +1), +0.98 on Cu (nominally +1), +1.13 on Na (nominally +1) and -1.06 on I (nominally -1). A Born charge differs from the ion's own charge because electrons shift along the bonds as their lengths change. The nominal charges are only those assumed for the formula, and needn't be the ions' own.

#### The lattice's part

In a slow field the ions move too, along the modes that were calculated for the vibrations at Γ. A mode with the mass-weighted eigenvector e has the dipole p(α) = Σ Z*(αβ) e(β)/√m, summed over the atoms, and adds 4π(e²/4πε₀) p(α) p(β)/(V ω²) to the permittivity, where e²/4πε₀ = 14.400 eV Å.

For the mode that adds most, at 165 cm⁻¹ (A), |p|² is 0.31474 e²/amu, ω² is 0.09953 eV/Å²/amu and V is 1370.55 Å³. So it adds 4π × 14.400 × 0.31474/(1370.55 × 0.09953) = 0.418 to the trace, or 0.139 to the mean. All the real modes that carry a dipole follow.

| cm⁻¹ | Symmetry | Dipole p (e/√amu) | Δε xx | yy | zz | yz | xz | xy | Mean |
| --- | --- | --- | --- | --- | --- | --- | --- | --- | --- |
| 23.1 | A | 0.0068 -0.0066 -0.0080 | 0.003 | 0.003 | 0.004 | 0.004 | -0.004 | -0.003 | 0.003 |
| 24.8 | A | 0.0112 0.0057 -0.0091 | 0.007 | 0.002 | 0.005 | -0.003 | -0.006 | 0.004 | 0.005 |
| 25.5 | A | -0.0009 0.0005 -0.0098 | 0.000 | 0.000 | 0.005 | 0.000 | 0.001 | 0.000 | 0.002 |
| 26.9 | A | 0.0181 -0.0156 0.0054 | 0.016 | 0.012 | 0.001 | -0.004 | 0.005 | -0.014 | 0.010 |
| 27.5 | A | 0.0056 -0.0083 -0.0073 | 0.001 | 0.003 | 0.003 | 0.003 | -0.002 | -0.002 | 0.002 |
| 27.6 | A | 0.0023 -0.0016 -0.0076 | 0.000 | 0.000 | 0.003 | 0.001 | -0.001 | 0.000 | 0.001 |
| 28.1 | A | 0.0191 0.0101 0.0107 | 0.017 | 0.005 | 0.005 | 0.005 | 0.009 | 0.009 | 0.009 |
| 28.8 | A | 0.0001 0.0101 -0.0002 | 0.000 | 0.004 | 0.000 | 0.000 | 0.000 | 0.000 | 0.001 |
| 29.7 | A | -0.0082 0.0063 0.0165 | 0.003 | 0.002 | 0.011 | 0.004 | -0.006 | -0.002 | 0.005 |
| 30.9 | A | 0.0223 -0.0014 -0.0001 | 0.019 | 0.000 | 0.000 | 0.000 | 0.000 | -0.001 | 0.006 |
| 31.1 | A | -0.0023 0.0239 -0.0288 | 0.000 | 0.021 | 0.031 | -0.026 | 0.002 | -0.002 | 0.017 |
| 32.0 | A | 0.0144 0.0144 0.0050 | 0.007 | 0.007 | 0.001 | 0.003 | 0.003 | 0.007 | 0.005 |
| 33.1 | A | -0.0007 0.0210 0.0038 | 0.000 | 0.014 | 0.000 | 0.003 | 0.000 | -0.001 | 0.005 |
| 33.4 | A | -0.0142 -0.0255 -0.0108 | 0.006 | 0.021 | 0.004 | 0.009 | 0.005 | 0.012 | 0.010 |
| 34.7 | A | 0.0099 0.0040 0.0075 | 0.003 | 0.000 | 0.002 | 0.001 | 0.002 | 0.001 | 0.002 |
| 36.3 | A | -0.0007 0.0031 -0.0088 | 0.000 | 0.000 | 0.002 | -0.001 | 0.000 | 0.000 | 0.001 |
| 36.6 | A | 0.0003 -0.0238 -0.0382 | 0.000 | 0.015 | 0.039 | 0.024 | 0.000 | 0.000 | 0.018 |
| 37.4 | A | 0.0018 0.0043 0.0004 | 0.000 | 0.000 | 0.000 | 0.000 | 0.000 | 0.000 | 0.000 |
| 37.7 | A | 0.0042 0.0065 -0.0182 | 0.000 | 0.001 | 0.008 | -0.003 | -0.002 | 0.001 | 0.003 |
| 38.6 | A | 0.0239 0.0250 -0.0024 | 0.014 | 0.015 | 0.000 | -0.001 | -0.001 | 0.014 | 0.010 |
| 40.8 | A | -0.0148 0.0152 0.0127 | 0.005 | 0.005 | 0.003 | 0.004 | -0.004 | -0.005 | 0.004 |
| 41.8 | A | -0.0047 -0.0053 0.0169 | 0.000 | 0.001 | 0.006 | -0.002 | -0.002 | 0.001 | 0.002 |
| 42.5 | A | -0.0026 -0.0140 0.0012 | 0.000 | 0.004 | 0.000 | 0.000 | 0.000 | 0.001 | 0.001 |
| 43.4 | A | -0.0391 0.0151 0.0004 | 0.029 | 0.004 | 0.000 | 0.000 | 0.000 | -0.011 | 0.011 |
| 44.3 | A | -0.0216 0.0152 -0.0379 | 0.008 | 0.004 | 0.026 | -0.011 | 0.015 | -0.006 | 0.013 |
| 44.7 | A | 0.0082 0.0130 0.0061 | 0.001 | 0.003 | 0.001 | 0.001 | 0.001 | 0.002 | 0.002 |
| 45.2 | A | 0.0232 0.0043 -0.0235 | 0.009 | 0.000 | 0.010 | -0.002 | -0.010 | 0.002 | 0.006 |
| 45.6 | A | -0.0197 0.0060 0.0007 | 0.007 | 0.001 | 0.000 | 0.000 | 0.000 | -0.002 | 0.002 |
| 47.8 | A | 0.0166 0.0360 0.0325 | 0.004 | 0.020 | 0.017 | 0.018 | 0.008 | 0.009 | 0.014 |
| 48.5 | A | 0.0278 0.0276 0.0322 | 0.012 | 0.012 | 0.016 | 0.014 | 0.014 | 0.012 | 0.013 |
| 50.6 | A | 0.0452 0.0123 0.0046 | 0.029 | 0.002 | 0.000 | 0.001 | 0.003 | 0.008 | 0.010 |
| 51.0 | A | 0.0170 0.0386 -0.0088 | 0.004 | 0.021 | 0.001 | -0.005 | -0.002 | 0.009 | 0.009 |
| 51.9 | A | 0.0286 0.0098 0.0128 | 0.011 | 0.001 | 0.002 | 0.002 | 0.005 | 0.004 | 0.005 |
| 52.6 | A | -0.0177 0.0346 0.0177 | 0.004 | 0.016 | 0.004 | 0.008 | -0.004 | -0.008 | 0.008 |
| 53.1 | A | -0.0046 -0.0206 0.0525 | 0.000 | 0.005 | 0.035 | -0.014 | -0.003 | 0.001 | 0.014 |
| 53.7 | A | 0.0135 0.0505 -0.0099 | 0.002 | 0.032 | 0.001 | -0.006 | -0.002 | 0.008 | 0.012 |
| 54.5 | A | 0.0164 0.0232 0.0290 | 0.003 | 0.007 | 0.010 | 0.008 | 0.006 | 0.005 | 0.007 |
| 55.8 | A | -0.0052 0.0437 -0.0232 | 0.000 | 0.022 | 0.006 | -0.012 | 0.001 | -0.003 | 0.010 |
| 55.9 | A | 0.0222 0.0209 0.0286 | 0.006 | 0.005 | 0.009 | 0.007 | 0.007 | 0.005 | 0.007 |
| 56.2 | A | 0.0233 0.0510 0.0151 | 0.006 | 0.030 | 0.003 | 0.009 | 0.004 | 0.014 | 0.013 |
| 57.5 | A | -0.0225 0.0081 -0.0392 | 0.006 | 0.001 | 0.017 | -0.003 | 0.010 | -0.002 | 0.008 |
| 58.6 | A | -0.0439 0.0453 0.0116 | 0.020 | 0.021 | 0.001 | 0.005 | -0.005 | -0.021 | 0.014 |
| 59.4 | A | -0.0303 0.0211 0.0717 | 0.009 | 0.005 | 0.052 | 0.015 | -0.022 | -0.006 | 0.022 |
| 59.9 | A | -0.0856 -0.0323 -0.0475 | 0.073 | 0.010 | 0.023 | 0.015 | 0.041 | 0.028 | 0.035 |
| 61.4 | A | 0.0359 0.0579 0.0108 | 0.012 | 0.032 | 0.001 | 0.006 | 0.004 | 0.020 | 0.015 |
| 61.6 | A | -0.0116 -0.0508 -0.0044 | 0.001 | 0.024 | 0.000 | 0.002 | 0.000 | 0.006 | 0.009 |
| 63.3 | A | 0.0015 -0.0059 -0.0309 | 0.000 | 0.000 | 0.009 | 0.002 | 0.000 | 0.000 | 0.003 |
| 64.0 | A | -0.0656 -0.0237 -0.0023 | 0.038 | 0.005 | 0.000 | 0.000 | 0.001 | 0.014 | 0.014 |
| 65.3 | A | 0.0046 0.0602 0.0015 | 0.000 | 0.030 | 0.000 | 0.001 | 0.000 | 0.002 | 0.010 |
| 68.3 | A | 0.0250 0.0519 0.0313 | 0.005 | 0.021 | 0.008 | 0.013 | 0.006 | 0.010 | 0.011 |
| 71.9 | A | 0.0137 0.0019 0.0241 | 0.001 | 0.000 | 0.004 | 0.000 | 0.002 | 0.000 | 0.002 |
| 80.9 | A | -0.0083 -0.0004 0.0030 | 0.000 | 0.000 | 0.000 | 0.000 | 0.000 | 0.000 | 0.000 |
| 86.5 | A | 0.0037 0.0006 -0.0044 | 0.000 | 0.000 | 0.000 | 0.000 | 0.000 | 0.000 | 0.000 |
| 90.8 | A | 0.0081 -0.0043 -0.0046 | 0.000 | 0.000 | 0.000 | 0.000 | 0.000 | 0.000 | 0.000 |
| 93.2 | A | 0.0029 0.0031 0.0184 | 0.000 | 0.000 | 0.001 | 0.000 | 0.000 | 0.000 | 0.000 |
| 96.8 | A | 0.0370 0.0164 -0.0419 | 0.005 | 0.001 | 0.007 | -0.003 | -0.006 | 0.002 | 0.004 |
| 97.5 | A | 0.0237 -0.0169 -0.0216 | 0.002 | 0.001 | 0.002 | 0.001 | -0.002 | -0.002 | 0.002 |
| 99.1 | A | -0.0646 -0.0018 0.0476 | 0.015 | 0.000 | 0.008 | 0.000 | -0.011 | 0.000 | 0.008 |
| 100.4 | A | 0.0198 -0.0282 0.0519 | 0.001 | 0.003 | 0.010 | -0.005 | 0.004 | -0.002 | 0.005 |
| 101.6 | A | 0.0340 -0.0027 -0.0080 | 0.004 | 0.000 | 0.000 | 0.000 | -0.001 | 0.000 | 0.001 |
| 103.4 | A | -0.0433 0.0632 -0.0452 | 0.006 | 0.013 | 0.007 | -0.010 | 0.007 | -0.009 | 0.009 |
| 104.6 | A | -0.1082 0.0927 -0.1051 | 0.038 | 0.028 | 0.036 | -0.032 | 0.037 | -0.033 | 0.034 |
| 105.0 | A | -0.0591 -0.0488 -0.0382 | 0.011 | 0.008 | 0.005 | 0.006 | 0.007 | 0.009 | 0.008 |
| 107.0 | A | -0.0759 -0.0074 0.1183 | 0.018 | 0.000 | 0.044 | -0.003 | -0.028 | 0.002 | 0.021 |
| 109.0 | A | 0.0958 0.0288 0.0128 | 0.028 | 0.002 | 0.000 | 0.001 | 0.004 | 0.008 | 0.010 |
| 109.8 | A | -0.0161 -0.0360 0.1440 | 0.001 | 0.004 | 0.062 | -0.015 | -0.007 | 0.002 | 0.022 |
| 110.5 | A | -0.0882 -0.0103 0.0648 | 0.023 | 0.000 | 0.012 | -0.002 | -0.017 | 0.003 | 0.012 |
| 111.1 | A | 0.1196 0.0618 -0.0867 | 0.042 | 0.011 | 0.022 | -0.016 | -0.030 | 0.021 | 0.025 |
| 112.0 | A | 0.1455 -0.1039 0.0458 | 0.061 | 0.031 | 0.006 | -0.014 | 0.019 | -0.043 | 0.032 |
| 114.5 | A | 0.0242 0.0469 0.1029 | 0.002 | 0.006 | 0.029 | 0.013 | 0.007 | 0.003 | 0.012 |
| 114.8 | A | -0.0101 0.2054 -0.0766 | 0.000 | 0.115 | 0.016 | -0.043 | 0.002 | -0.006 | 0.044 |
| 116.5 | A | 0.1289 -0.0883 -0.0711 | 0.044 | 0.021 | 0.013 | 0.017 | -0.024 | -0.030 | 0.026 |
| 116.7 | A | 0.0728 0.0652 0.1271 | 0.014 | 0.011 | 0.043 | 0.022 | 0.024 | 0.013 | 0.023 |
| 117.7 | A | 0.0072 0.0166 -0.1608 | 0.000 | 0.001 | 0.067 | -0.007 | -0.003 | 0.000 | 0.023 |
| 119.3 | A | 0.0402 -0.0045 -0.0848 | 0.004 | 0.000 | 0.018 | 0.001 | -0.009 | 0.000 | 0.007 |
| 120.7 | A | 0.0510 -0.0481 -0.0267 | 0.006 | 0.006 | 0.002 | 0.003 | -0.003 | -0.006 | 0.005 |
| 121.7 | A | 0.1798 -0.1080 -0.0321 | 0.078 | 0.028 | 0.002 | 0.008 | -0.014 | -0.047 | 0.036 |
| 123.0 | A | 0.0099 0.0279 -0.0259 | 0.000 | 0.002 | 0.002 | -0.002 | -0.001 | 0.001 | 0.001 |
| 125.0 | A | -0.0524 0.1701 0.0228 | 0.006 | 0.067 | 0.001 | 0.009 | -0.003 | -0.021 | 0.025 |
| 125.8 | A | 0.1154 0.1407 -0.0719 | 0.030 | 0.045 | 0.012 | -0.023 | -0.019 | 0.037 | 0.029 |
| 126.4 | A | 0.0389 0.0566 0.0936 | 0.003 | 0.007 | 0.020 | 0.012 | 0.008 | 0.005 | 0.010 |
| 127.3 | A | 0.0997 -0.0202 -0.0308 | 0.022 | 0.001 | 0.002 | 0.001 | -0.007 | -0.004 | 0.008 |
| 127.8 | A | -0.1218 -0.0206 0.0536 | 0.033 | 0.001 | 0.006 | -0.002 | -0.014 | 0.006 | 0.013 |
| 128.5 | A | -0.0563 0.1075 0.0672 | 0.007 | 0.025 | 0.010 | 0.016 | -0.008 | -0.013 | 0.014 |
| 129.8 | A | 0.0081 0.0362 -0.0435 | 0.000 | 0.003 | 0.004 | -0.003 | -0.001 | 0.001 | 0.002 |
| 130.5 | A | 0.0711 0.0435 0.1552 | 0.011 | 0.004 | 0.051 | 0.014 | 0.023 | 0.007 | 0.022 |
| 131.1 | A | -0.0460 -0.1066 0.0218 | 0.004 | 0.024 | 0.001 | -0.005 | -0.002 | 0.010 | 0.010 |
| 131.6 | A | -0.0873 -0.0188 -0.1048 | 0.016 | 0.001 | 0.023 | 0.004 | 0.019 | 0.003 | 0.013 |
| 133.2 | A | 0.0005 0.1420 -0.0607 | 0.000 | 0.041 | 0.007 | -0.017 | 0.000 | 0.000 | 0.016 |
| 133.3 | A | 0.1543 0.0845 0.0838 | 0.048 | 0.014 | 0.014 | 0.014 | 0.026 | 0.026 | 0.026 |
| 134.3 | A | -0.0384 0.1434 0.0008 | 0.003 | 0.041 | 0.000 | 0.000 | 0.000 | -0.011 | 0.015 |
| 134.5 | A | 0.0680 -0.0505 -0.1027 | 0.009 | 0.005 | 0.021 | 0.010 | -0.014 | -0.007 | 0.012 |
| 136.0 | A | 0.0149 -0.0148 0.0449 | 0.000 | 0.000 | 0.004 | -0.001 | 0.001 | 0.000 | 0.002 |
| 136.5 | A | 0.0660 0.0979 0.1371 | 0.008 | 0.018 | 0.036 | 0.026 | 0.017 | 0.012 | 0.021 |
| 136.9 | A | 0.0351 0.0158 0.0151 | 0.002 | 0.000 | 0.000 | 0.000 | 0.001 | 0.001 | 0.001 |
| 137.4 | A | -0.0469 -0.0715 0.0423 | 0.004 | 0.010 | 0.003 | -0.006 | -0.004 | 0.006 | 0.006 |
| 138.4 | A | 0.0554 -0.0042 -0.0489 | 0.006 | 0.000 | 0.004 | 0.000 | -0.005 | 0.000 | 0.003 |
| 138.7 | A | 0.0642 -0.0335 -0.0793 | 0.008 | 0.002 | 0.012 | 0.005 | -0.010 | -0.004 | 0.007 |
| 139.2 | A | -0.0010 0.0888 -0.0906 | 0.000 | 0.015 | 0.015 | -0.015 | 0.000 | 0.000 | 0.010 |
| 140.2 | A | -0.0510 0.0754 -0.0588 | 0.005 | 0.010 | 0.006 | -0.008 | 0.005 | -0.007 | 0.007 |
| 141.3 | A | 0.1660 0.0314 -0.0631 | 0.050 | 0.002 | 0.007 | -0.004 | -0.019 | 0.009 | 0.020 |
| 143.5 | A | 0.0604 -0.0467 0.1163 | 0.006 | 0.004 | 0.024 | -0.009 | 0.012 | -0.005 | 0.011 |
| 163.0 | A | 0.0827 0.1292 -0.3602 | 0.009 | 0.023 | 0.175 | -0.063 | -0.040 | 0.014 | 0.069 |
| 164.5 | A | 0.4785 -0.2137 -0.2003 | 0.304 | 0.061 | 0.053 | 0.057 | -0.127 | -0.136 | 0.139 |
| 165.5 | A | -0.2189 0.3565 -0.3040 | 0.063 | 0.167 | 0.121 | -0.142 | 0.087 | -0.102 | 0.117 |
| 167.9 | A | -0.0892 0.0051 0.2219 | 0.010 | 0.000 | 0.063 | 0.001 | -0.025 | -0.001 | 0.024 |
| 169.6 | A | 0.0152 -0.0822 0.0803 | 0.000 | 0.008 | 0.008 | -0.008 | 0.002 | -0.002 | 0.006 |
| 170.5 | A | -0.0237 -0.2092 0.1690 | 0.001 | 0.054 | 0.035 | -0.044 | -0.005 | 0.006 | 0.030 |
| 171.3 | A | -0.0573 -0.1049 0.1277 | 0.004 | 0.013 | 0.020 | -0.016 | -0.009 | 0.007 | 0.012 |
| 171.7 | A | 0.2779 0.0633 0.0179 | 0.094 | 0.005 | 0.000 | 0.001 | 0.006 | 0.021 | 0.033 |
| 172.4 | A | -0.1096 0.0123 -0.1341 | 0.015 | 0.000 | 0.022 | -0.002 | 0.018 | -0.002 | 0.012 |
| 172.9 | A | -0.0841 0.1038 0.2380 | 0.009 | 0.013 | 0.068 | 0.030 | -0.024 | -0.010 | 0.030 |
| 173.3 | A | 0.0557 0.0496 -0.0323 | 0.004 | 0.003 | 0.001 | -0.002 | -0.002 | 0.003 | 0.003 |
| 176.4 | A | -0.0278 -0.0307 -0.0599 | 0.001 | 0.001 | 0.004 | 0.002 | 0.002 | 0.001 | 0.002 |
| 177.8 | A | 0.1786 0.1207 0.0785 | 0.036 | 0.017 | 0.007 | 0.011 | 0.016 | 0.024 | 0.020 |
| 178.4 | A | -0.0371 0.2044 0.0403 | 0.002 | 0.047 | 0.002 | 0.009 | -0.002 | -0.009 | 0.017 |
| 181.1 | A | 0.0952 0.2640 0.1667 | 0.010 | 0.076 | 0.030 | 0.048 | 0.017 | 0.028 | 0.039 |
| 183.3 | A | 0.3092 0.2255 0.1928 | 0.102 | 0.054 | 0.040 | 0.046 | 0.064 | 0.075 | 0.065 |
| 184.3 | A | 0.0085 0.1002 -0.0416 | 0.000 | 0.011 | 0.002 | -0.004 | 0.000 | 0.001 | 0.004 |
| 185.4 | A | -0.0432 -0.0287 0.1161 | 0.002 | 0.001 | 0.014 | -0.003 | -0.005 | 0.001 | 0.006 |
| 186.0 | A | -0.0609 -0.1937 -0.1135 | 0.004 | 0.039 | 0.013 | 0.023 | 0.007 | 0.012 | 0.019 |
| 187.8 | A | -0.0533 -0.2591 -0.0411 | 0.003 | 0.068 | 0.002 | 0.011 | 0.002 | 0.014 | 0.024 |
| 189.3 | A | 0.1169 -0.0173 -0.1286 | 0.014 | 0.000 | 0.017 | 0.002 | -0.015 | -0.002 | 0.010 |

With ε∞, the static permittivity is:

```
 6.505   0.001   0.008
 0.001   6.501  -0.002
 0.008  -0.002   6.523
```

Its principal values are 6.50, 6.50 and 6.53, with a mean of 6.51, of which the lattice gives 27%. It is the value at fixed cell shape, harmonic and at 0 K.

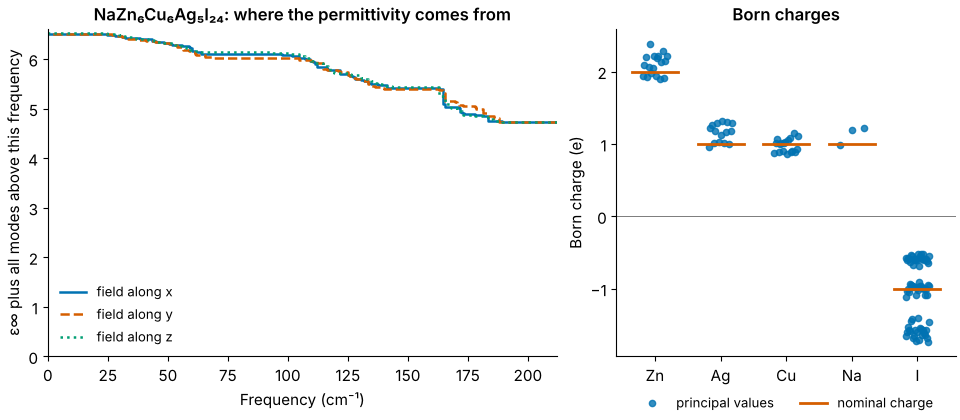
Left: the diagonal entries of the permittivity of ordering F2-199 (P1), as ε∞ plus what each real polar mode adds, summed from the highest mode down, so that they reach the static values at zero frequency. Right: the three principal values of the Born charge of each site, by element.

#### Longitudinal modes

A long longitudinal wave of polarisation carries its own field, which stiffens it. For a wave along the unit vector q, the dynamical matrix gains 4π(e²/4πε₀) (q·p)(q·p)′/(V q·ε∞·q) between any two polar modes. The table has the polar modes' frequencies in cm⁻¹, in order, without that field and for waves along each axis. A row needn't be one mode throughout, since the field mixes them.

| No field | q along x | q along y | q along z |
| --- | --- | --- | --- |
| 23.1 | 23.1 | 23.1 | 23.1 |
| 24.8 | 24.8 | 24.8 | 24.8 |
| 25.5 | 25.5 | 25.5 | 25.5 |
| 26.9 | 26.9 | 26.9 | 26.9 |
| 27.5 | 27.5 | 27.5 | 27.5 |
| 27.6 | 27.6 | 27.6 | 27.6 |
| 28.1 | 28.1 | 28.1 | 28.1 |
| 28.8 | 28.8 | 28.9 | 28.8 |
| 29.7 | 29.7 | 29.7 | 29.8 |
| 30.9 | 30.9 | 30.9 | 30.9 |
| 31.1 | 31.1 | 31.1 | 31.1 |
| 32.0 | 32.0 | 32.0 | 32.0 |
| 33.1 | 33.1 | 33.2 | 33.1 |
| 33.4 | 33.5 | 33.5 | 33.4 |
| 34.7 | 34.8 | 34.7 | 34.7 |
| 36.3 | 36.3 | 36.3 | 36.3 |
| 36.6 | 36.6 | 36.6 | 36.7 |
| 37.4 | 37.4 | 37.4 | 37.4 |
| 37.7 | 37.7 | 37.7 | 37.7 |
| 38.6 | 38.6 | 38.6 | 38.6 |
| 40.8 | 40.8 | 40.8 | 40.8 |
| 41.8 | 41.8 | 41.8 | 41.9 |
| 42.5 | 42.5 | 42.5 | 42.5 |
| 43.4 | 43.5 | 43.4 | 43.4 |
| 44.3 | 44.4 | 44.4 | 44.4 |
| 44.7 | 44.7 | 44.7 | 44.7 |
| 45.2 | 45.2 | 45.2 | 45.2 |
| 45.6 | 45.6 | 45.6 | 45.6 |
| 47.8 | 47.8 | 47.9 | 47.9 |
| 48.5 | 48.5 | 48.5 | 48.5 |
| 50.6 | 50.7 | 50.6 | 50.6 |
| 51.0 | 51.0 | 51.1 | 51.0 |
| 51.9 | 51.9 | 51.9 | 51.9 |
| 52.6 | 52.6 | 52.6 | 52.6 |
| 53.1 | 53.1 | 53.1 | 53.2 |
| 53.7 | 53.7 | 53.8 | 53.7 |
| 54.5 | 54.5 | 54.6 | 54.6 |
| 55.8 | 55.8 | 55.9 | 55.8 |
| 55.9 | 55.9 | 55.9 | 56.0 |
| 56.2 | 56.2 | 56.4 | 56.2 |
| 57.5 | 57.5 | 57.5 | 57.6 |
| 58.6 | 58.7 | 58.7 | 58.6 |
| 59.4 | 59.5 | 59.5 | 59.6 |
| 59.9 | 60.3 | 60.0 | 60.1 |
| 61.4 | 61.5 | 61.5 | 61.4 |
| 61.6 | 61.6 | 61.8 | 61.6 |
| 63.3 | 63.3 | 63.3 | 63.3 |
| 64.0 | 64.2 | 64.0 | 64.0 |
| 65.3 | 65.3 | 65.5 | 65.3 |
| 68.3 | 68.3 | 68.4 | 68.3 |
| 71.9 | 71.9 | 71.9 | 71.9 |
| 80.9 | 80.9 | 80.9 | 80.9 |
| 86.5 | 86.5 | 86.5 | 86.5 |
| 90.8 | 90.8 | 90.8 | 90.8 |
| 93.2 | 93.2 | 93.2 | 93.2 |
| 96.8 | 96.8 | 96.8 | 96.8 |
| 97.5 | 97.5 | 97.5 | 97.5 |
| 99.1 | 99.2 | 99.1 | 99.1 |
| 100.4 | 100.4 | 100.4 | 100.4 |
| 101.6 | 101.6 | 101.6 | 101.6 |
| 103.4 | 103.4 | 103.5 | 103.4 |
| 104.6 | 104.7 | 104.7 | 104.7 |
| 105.0 | 105.1 | 105.1 | 105.1 |
| 107.0 | 107.1 | 107.0 | 107.2 |
| 109.0 | 109.2 | 109.1 | 109.0 |
| 109.8 | 109.8 | 109.8 | 110.1 |
| 110.5 | 110.6 | 110.5 | 110.6 |
| 111.1 | 111.4 | 111.2 | 111.4 |
| 112.0 | 112.7 | 112.2 | 112.1 |
| 114.5 | 114.5 | 114.5 | 114.6 |
| 114.8 | 114.8 | 115.6 | 115.0 |
| 116.5 | 116.6 | 116.6 | 116.5 |
| 116.7 | 117.1 | 117.0 | 116.9 |
| 117.7 | 117.7 | 117.7 | 118.4 |
| 119.3 | 119.3 | 119.3 | 119.6 |
| 120.7 | 120.8 | 120.8 | 120.7 |
| 121.7 | 122.4 | 122.0 | 121.8 |
| 123.0 | 123.0 | 123.0 | 123.0 |
| 125.0 | 125.0 | 125.3 | 125.0 |
| 125.8 | 126.1 | 126.3 | 125.9 |
| 126.4 | 126.5 | 126.7 | 126.6 |
| 127.3 | 127.4 | 127.3 | 127.3 |
| 127.8 | 128.2 | 127.8 | 127.9 |
| 128.5 | 128.7 | 128.8 | 128.6 |
| 129.8 | 129.8 | 129.8 | 129.8 |
| 130.5 | 130.6 | 130.6 | 130.9 |
| 131.1 | 131.2 | 131.4 | 131.1 |
| 131.6 | 131.8 | 131.6 | 131.9 |
| 133.2 | 133.2 | 133.3 | 133.2 |
| 133.3 | 133.8 | 133.6 | 133.5 |
| 134.3 | 134.3 | 134.4 | 134.3 |
| 134.5 | 134.7 | 135.1 | 134.7 |
| 136.0 | 136.1 | 136.1 | 136.1 |
| 136.5 | 136.6 | 136.8 | 136.9 |
| 136.9 | 137.0 | 137.0 | 137.0 |
| 137.4 | 137.5 | 137.7 | 137.5 |
| 138.4 | 138.4 | 138.4 | 138.4 |
| 138.7 | 138.8 | 138.7 | 138.8 |
| 139.2 | 139.2 | 139.4 | 139.5 |
| 140.2 | 140.3 | 140.5 | 140.3 |
| 141.3 | 142.0 | 141.3 | 141.4 |
| 143.5 | 143.6 | 143.6 | 143.9 |
| 163.0 | 163.1 | 163.1 | 163.8 |
| 164.5 | 165.3 | 164.7 | 164.8 |
| 165.5 | 167.6 | 167.6 | 166.9 |
| 167.9 | 168.7 | 167.9 | 169.0 |
| 169.6 | 169.6 | 169.7 | 169.7 |
| 170.5 | 170.5 | 171.1 | 170.9 |
| 171.3 | 171.3 | 171.6 | 171.7 |
| 171.7 | 172.3 | 172.1 | 171.7 |
| 172.4 | 172.8 | 172.4 | 172.5 |
| 172.9 | 173.2 | 173.2 | 173.3 |
| 173.3 | 174.9 | 173.5 | 175.9 |
| 176.4 | 176.4 | 176.4 | 176.8 |
| 177.8 | 178.3 | 177.9 | 178.1 |
| 178.4 | 178.9 | 179.0 | 178.5 |
| 181.1 | 181.3 | 182.1 | 181.8 |
| 183.3 | 184.3 | 184.1 | 184.2 |
| 184.3 | 185.3 | 184.8 | 184.6 |
| 185.4 | 185.9 | 185.4 | 185.7 |
| 186.0 | 187.2 | 186.7 | 187.3 |
| 187.8 | 188.1 | 189.3 | 188.0 |
| 189.3 | 190.9 | 193.1 | 191.0 |

The Lyddane–Sachs–Teller relation checks the bookkeeping: the product of the squared frequencies with the field, over that without it, has to equal ε(0)/ε∞ along q. Along x the product is 1.376, and 6.505/4.727 = 1.376. Along y the product is 1.373, and 6.501/4.736 = 1.373. Along z the product is 1.377, and 6.523/4.737 = 1.377.

Over all directions the highest polar vibration reaches 195 cm⁻¹, against 189 without the field.

#### Error bars

The mean of ε∞ is 4.73 ± 0.05. Worked out again, it changes by 0.050 with ε∞ raised by the program's estimate of its error.

The mean static permittivity is 6.51 ± 0.21. Worked out again, it changes by 0.002 with every frequency raised by 0.04%, as the tests moved the first frozen mode, with its noise added in quadrature; by 0.198 with the Born charges raised by the program's estimate of their error; by 0.050 with ε∞ raised by the program's estimate of its error. In quadrature those give 0.204.

The error bars are numerical, and rounded up. They leave out the functional's own error, which is usually the larger, and all effects of temperature.

### Ordering F2-1 (P1)

#### The electrons' response

A steady field polarises the electrons while the nuclei stay where they are. Density-functional perturbation theory gives that response, local fields included, here in r²SCAN in our DFT code, starting from a mesh of 2×2×2 k-points. The cell is the one that was relaxed for the vibrations, in r²SCAN+rVV10, and the axes are its Cartesian ones. The gap in this run is 2.22 eV.

It printed the following, with the sites numbered from 0 in the order Na1, Cu1, Cu2, Cu3, Cu4, Cu5, Cu6, Zn1, Zn2, Zn3, Zn4, Zn5, Zn6, Ag1, Ag2, Ag3, Ag4, Ag5, I1, I2, I3, I4, I5, I6, I7, I8, I9, I10, I11, I12, I13, I14, I15, I16, I17, I18, I19, I20, I21, I22, I23, I24.

```
  ε∞ (high-frequency dielectric tensor):
        4.759278    -0.004080     0.006562
       -0.004080     4.752354    -0.002153
        0.006562    -0.002153     4.724812
  Born effective charges Z* (e; rows j = field, columns β = displacement):
    site 0:
         1.15354   -0.10611    0.00262
        -0.02906    1.11773   -0.10501
        -0.09999   -0.01558    1.13645
    site 1:
         0.99270   -0.00007    0.01904
         0.01956    1.00206    0.07177
         0.07953    0.04763    0.99472
    site 2:
         0.99124    0.12271   -0.01230
         0.08059    0.94378   -0.01205
         0.04682    0.01465    1.05560
    site 3:
         0.91188    0.08875   -0.02097
         0.07725    1.04015    0.04897
        -0.00121   -0.01386    1.04675
    site 4:
         0.96873   -0.08964    0.01418
        -0.01095    0.93484   -0.07524
        -0.10678   -0.03245    0.98337
    site 5:
         0.99016   -0.11499    0.02286
        -0.03437    0.94762   -0.08126
        -0.08608   -0.00721    0.99820
    site 6:
         0.96321   -0.09008    0.01578
        -0.00910    0.93255   -0.08232
        -0.07527    0.01061    1.00489
    site 7:
         2.07179    0.02756   -0.25521
        -0.18572    2.05459    0.08041
         0.19295   -0.23759    2.20891
    site 8:
         2.07088    0.07907   -0.25950
         0.01277    2.06765    0.29312
         0.13661   -0.18006    2.16584
    site 9:
         1.97402    0.01793   -0.21569
        -0.04892    2.14358    0.06090
         0.34914   -0.13199    2.19090
    site 10:
         2.19492    0.06493   -0.23649
        -0.22839    2.12512    0.14611
         0.14861   -0.13237    1.98929
    site 11:
         2.11032    0.23629   -0.03590
        -0.18080    2.23218    0.18087
         0.20257   -0.20053    1.97460
    site 12:
         2.23619    0.27159   -0.24440
        -0.17446    2.08058    0.12417
         0.18863    0.01093    2.00045
    site 13:
         1.19011   -0.11938    0.02947
        -0.02921    1.14487   -0.12258
        -0.12212   -0.01513    1.16439
    site 14:
         1.18979   -0.11723    0.01273
        -0.04810    1.13995   -0.14288
        -0.11994   -0.01840    1.17063
    site 15:
         1.19639    0.05675    0.09463
         0.03227    1.23065    0.03672
         0.01682    0.06156    1.00553
    site 16:
         1.16236    0.08925    0.07392
         0.06710    1.19082    0.09805
         0.08090    0.05736    1.06568
    site 17:
         1.15293    0.06827    0.05229
         0.07077    1.21672    0.10461
         0.07028    0.07655    1.05329
    site 18:
        -0.84693    0.04244    0.26656
         0.09246   -1.27461   -0.42491
         0.24880   -0.28122   -1.07383
    site 19:
        -1.59202   -0.17145    0.13402
        -0.17782   -0.72344   -0.00492
        -0.01524   -0.04450   -0.95861
    site 20:
        -0.77336    0.14082   -0.32198
         0.12969   -1.07514    0.08650
        -0.46338    0.11267   -1.38473
    site 21:
        -0.95755   -0.18598   -0.13763
        -0.07922   -1.49450    0.31842
        -0.18768    0.47132   -0.86069
    site 22:
        -1.00249    0.00482    0.41774
         0.01450   -1.10532   -0.31218
         0.33402   -0.28492   -1.08051
    site 23:
        -1.56317   -0.12023    0.18101
        -0.02946   -0.67110   -0.13220
         0.13419   -0.10818   -1.08177
    site 24:
        -0.85498    0.07876   -0.32460
         0.01467   -0.91349   -0.08912
        -0.45214    0.02309   -1.45232
    site 25:
        -0.94451   -0.28742   -0.01812
        -0.09331   -1.50929    0.29515
        -0.07740    0.31539   -0.78086
    site 26:
        -1.01339    0.03699    0.41592
         0.02279   -1.16303   -0.35857
         0.34625   -0.26585   -1.03720
    site 27:
        -1.57497   -0.14402    0.21162
        -0.10815   -0.69249   -0.11744
         0.16901   -0.07876   -1.10179
    site 28:
        -0.72589    0.11047   -0.30355
         0.10429   -1.07831    0.08393
        -0.44928    0.10481   -1.42934
    site 29:
        -0.95319   -0.09077   -0.15683
        -0.04074   -1.43558    0.26751
        -0.19680    0.42845   -0.83299
    site 30:
        -0.95984    0.14590    0.45472
         0.10309   -1.20986   -0.37022
         0.33194   -0.28841   -1.03709
    site 31:
        -1.55541   -0.19131    0.19351
        -0.02215   -0.60428   -0.13848
         0.15211   -0.11686   -0.92583
    site 32:
        -0.86147    0.12941   -0.33389
         0.23662   -0.99294    0.09906
        -0.43697    0.04979   -1.25839
    site 33:
        -0.95666   -0.03688   -0.10977
        -0.06503   -1.26995    0.26240
        -0.12309    0.43539   -0.80968
    site 34:
        -0.91546    0.12928    0.42897
         0.05955   -1.16115   -0.30203
         0.28309   -0.26900   -1.01704
    site 35:
        -1.49092   -0.18089    0.20595
        -0.03183   -0.59882   -0.13242
         0.15903   -0.11031   -0.94592
    site 36:
        -0.87539    0.13040   -0.35255
         0.24187   -1.02103    0.07825
        -0.44018    0.06415   -1.29544
    site 37:
        -0.95616   -0.01073   -0.11561
        -0.03929   -1.39764    0.31978
        -0.14820    0.42650   -0.83072
    site 38:
        -0.94640    0.12919    0.45925
         0.09159   -1.16843   -0.32636
         0.31124   -0.25507   -1.02197
    site 39:
        -1.40294   -0.19671    0.15381
        -0.01663   -0.62141   -0.13857
         0.18919   -0.07051   -0.91518
    site 40:
        -0.84780    0.10781   -0.29712
         0.24165   -1.00090    0.07306
        -0.44146    0.00828   -1.23975
    site 41:
        -0.95027   -0.05551   -0.10847
        -0.03039   -1.36270    0.33903
        -0.12851    0.43960   -0.83785
  Z* charge neutrality: 3.734e-2 e pre-enforcement
  solved inside a basis spanned on kpoints, on 4×4×4 k-points, taken by the longest dipole's decay: ε∞ is read to err by 4.7e-2, Z* by 1.2e-1 e
```

From the change between its meshes, our DFT code puts the error of ε∞ at 0.047 and that of the charges at 0.12 e.

The principal values of the electronic permittivity ε∞ are 4.724, 4.750 and 4.762, with a mean of 4.745. Their square roots, 2.173, 2.180 and 2.182, are the refractive indices well below the gap and above the vibrations.

#### Born charges

A Born charge Z*(αβ) is the dipole along α that appears for each Å that the atom moves along β, which is also the force along β in a field along α. The charges have to sum to zero over the cell. Our DFT code's raw ones missed that by 0.037 e, which it took off itself. The printed tensors come to the following in e, for one atom of each site:

| Site | Atoms | Mean | Principal values of the symmetric part |
| --- | --- | --- | --- |
| Na1 | 1 | 1.136 | 1.02 1.19 1.21 |
| Cu1 | 1 | 0.996 | 0.92 0.99 1.08 |
| Cu2 | 1 | 0.997 | 0.86 1.05 1.08 |
| Cu3 | 1 | 1.000 | 0.87 1.05 1.08 |
| Cu4 | 1 | 0.962 | 0.86 1.00 1.02 |
| Cu5 | 1 | 0.979 | 0.87 1.02 1.05 |
| Cu6 | 1 | 0.967 | 0.88 1.00 1.02 |
| Zn1 | 1 | 2.112 | 1.96 2.14 2.24 |
| Zn2 | 1 | 2.101 | 1.98 2.12 2.20 |
| Zn3 | 1 | 2.103 | 1.95 2.13 2.23 |
| Zn4 | 1 | 2.103 | 1.98 2.07 2.26 |
| Zn5 | 1 | 2.106 | 1.93 2.15 2.24 |
| Zn6 | 1 | 2.106 | 1.95 2.11 2.25 |
| Ag1 | 1 | 1.166 | 1.04 1.22 1.25 |
| Ag2 | 1 | 1.167 | 1.02 1.23 1.25 |
| Ag3 | 1 | 1.144 | 0.98 1.17 1.28 |
| Ag4 | 1 | 1.140 | 1.02 1.10 1.31 |
| Ag5 | 1 | 1.141 | 1.01 1.11 1.31 |
| I1 | 1 | -1.065 | -1.60 -0.96 -0.64 |
| I2 | 1 | -1.091 | -1.63 -0.96 -0.68 |
| I3 | 1 | -1.078 | -1.62 -1.05 -0.57 |
| I4 | 1 | -1.104 | -1.69 -1.06 -0.56 |
| I5 | 1 | -1.063 | -1.55 -1.06 -0.58 |
| I6 | 1 | -1.105 | -1.61 -1.08 -0.62 |
| I7 | 1 | -1.074 | -1.64 -0.93 -0.65 |
| I8 | 1 | -1.078 | -1.66 -0.95 -0.63 |
| I9 | 1 | -1.071 | -1.57 -1.07 -0.57 |
| I10 | 1 | -1.123 | -1.65 -1.08 -0.64 |
| I11 | 1 | -1.078 | -1.62 -1.05 -0.56 |
| I12 | 1 | -1.074 | -1.59 -1.05 -0.58 |
| I13 | 1 | -1.069 | -1.65 -0.99 -0.57 |
| I14 | 1 | -1.029 | -1.61 -0.95 -0.53 |
| I15 | 1 | -1.038 | -1.54 -0.98 -0.59 |
| I16 | 1 | -1.012 | -1.46 -1.00 -0.58 |
| I17 | 1 | -1.031 | -1.54 -0.98 -0.58 |
| I18 | 1 | -1.012 | -1.55 -0.95 -0.53 |
| I19 | 1 | -1.064 | -1.58 -1.01 -0.60 |
| I20 | 1 | -1.062 | -1.58 -1.00 -0.60 |
| I21 | 1 | -1.046 | -1.58 -0.98 -0.57 |
| I22 | 1 | -0.980 | -1.46 -0.92 -0.56 |
| I23 | 1 | -1.029 | -1.49 -1.01 -0.58 |
| I24 | 1 | -1.050 | -1.57 -0.99 -0.59 |

The mean Born charges are +1.14 on Na (nominally +1), +0.98 on Cu (nominally +1), +2.11 on Zn (nominally +2), +1.15 on Ag (nominally +1) and -1.06 on I (nominally -1). A Born charge differs from the ion's own charge because electrons shift along the bonds as their lengths change. The nominal charges are only those assumed for the formula, and needn't be the ions' own.

#### The lattice's part

In a slow field the ions move too, along the modes that were calculated for the vibrations at Γ. A mode with the mass-weighted eigenvector e has the dipole p(α) = Σ Z*(αβ) e(β)/√m, summed over the atoms, and adds 4π(e²/4πε₀) p(α) p(β)/(V ω²) to the permittivity, where e²/4πε₀ = 14.400 eV Å.

For the mode that adds most, at 167 cm⁻¹ (A), |p|² is 0.39095 e²/amu, ω² is 0.10259 eV/Å²/amu and V is 1368.69 Å³. So it adds 4π × 14.400 × 0.39095/(1368.69 × 0.10259) = 0.504 to the trace, or 0.168 to the mean. All the real modes that carry a dipole follow.

| cm⁻¹ | Symmetry | Dipole p (e/√amu) | Δε xx | yy | zz | yz | xz | xy | Mean |
| --- | --- | --- | --- | --- | --- | --- | --- | --- | --- |
| 24.9 | A | 0.0005 0.0024 -0.0064 | 0.000 | 0.000 | 0.002 | -0.001 | 0.000 | 0.000 | 0.001 |
| 26.0 | A | -0.0057 0.0016 0.0025 | 0.002 | 0.000 | 0.000 | 0.000 | -0.001 | 0.000 | 0.001 |
| 27.0 | A | 0.0149 -0.0071 -0.0145 | 0.011 | 0.002 | 0.010 | 0.005 | -0.011 | -0.005 | 0.008 |
| 27.5 | A | 0.0064 -0.0018 -0.0014 | 0.002 | 0.000 | 0.000 | 0.000 | 0.000 | -0.001 | 0.001 |
| 27.8 | A | 0.0049 -0.0066 -0.0033 | 0.001 | 0.002 | 0.001 | 0.001 | -0.001 | -0.002 | 0.001 |
| 28.2 | A | -0.0033 0.0002 0.0008 | 0.000 | 0.000 | 0.000 | 0.000 | 0.000 | 0.000 | 0.000 |
| 28.9 | A | -0.0127 0.0069 0.0120 | 0.007 | 0.002 | 0.006 | 0.004 | -0.007 | -0.004 | 0.005 |
| 29.4 | A | -0.0081 0.0121 0.0080 | 0.003 | 0.006 | 0.003 | 0.004 | -0.003 | -0.004 | 0.004 |
| 30.5 | A | -0.0062 0.0132 -0.0011 | 0.001 | 0.007 | 0.000 | -0.001 | 0.000 | -0.003 | 0.003 |
| 30.7 | A | -0.0027 0.0042 0.0006 | 0.000 | 0.001 | 0.000 | 0.000 | 0.000 | 0.000 | 0.000 |
| 31.9 | A | 0.0016 0.0062 -0.0047 | 0.000 | 0.001 | 0.001 | -0.001 | 0.000 | 0.000 | 0.001 |
| 32.2 | A | -0.0015 -0.0362 0.0253 | 0.000 | 0.046 | 0.022 | -0.032 | -0.001 | 0.002 | 0.023 |
| 32.3 | A | -0.0033 -0.0190 0.0120 | 0.000 | 0.012 | 0.005 | -0.008 | -0.001 | 0.002 | 0.006 |
| 33.1 | A | -0.0067 0.0076 -0.0073 | 0.001 | 0.002 | 0.002 | -0.002 | 0.002 | -0.002 | 0.002 |
| 33.3 | A | -0.0037 -0.0099 0.0093 | 0.000 | 0.003 | 0.003 | -0.003 | -0.001 | 0.001 | 0.002 |
| 37.1 | A | -0.0040 0.0068 0.0504 | 0.000 | 0.001 | 0.066 | 0.009 | -0.005 | -0.001 | 0.023 |
| 37.5 | A | -0.0002 -0.0073 -0.0307 | 0.000 | 0.001 | 0.024 | 0.006 | 0.000 | 0.000 | 0.008 |
| 38.4 | A | 0.0072 -0.0058 -0.0088 | 0.001 | 0.001 | 0.002 | 0.001 | -0.002 | -0.001 | 0.001 |
| 39.1 | A | 0.0086 0.0010 0.0166 | 0.002 | 0.000 | 0.007 | 0.000 | 0.003 | 0.000 | 0.003 |
| 39.7 | A | 0.0119 -0.0024 -0.0075 | 0.003 | 0.000 | 0.001 | 0.000 | -0.002 | -0.001 | 0.002 |
| 40.4 | A | 0.0044 0.0004 0.0187 | 0.000 | 0.000 | 0.008 | 0.000 | 0.002 | 0.000 | 0.003 |
| 40.9 | A | -0.0431 0.0079 -0.0072 | 0.040 | 0.001 | 0.001 | -0.001 | 0.007 | -0.007 | 0.014 |
| 41.4 | A | -0.0386 -0.0025 0.0329 | 0.031 | 0.000 | 0.023 | -0.002 | -0.027 | 0.002 | 0.018 |
| 41.8 | A | -0.0524 -0.0006 -0.0200 | 0.056 | 0.000 | 0.008 | 0.000 | 0.022 | 0.001 | 0.022 |
| 43.9 | A | 0.0013 -0.0031 -0.0047 | 0.000 | 0.000 | 0.000 | 0.000 | 0.000 | 0.000 | 0.000 |
| 44.5 | A | -0.0200 -0.0007 -0.0120 | 0.007 | 0.000 | 0.003 | 0.000 | 0.004 | 0.000 | 0.003 |
| 46.2 | A | -0.0015 0.0016 0.0028 | 0.000 | 0.000 | 0.000 | 0.000 | 0.000 | 0.000 | 0.000 |
| 47.9 | A | -0.0262 -0.0182 -0.0532 | 0.011 | 0.005 | 0.044 | 0.015 | 0.022 | 0.007 | 0.020 |
| 48.4 | A | -0.0127 -0.0121 -0.0052 | 0.002 | 0.002 | 0.000 | 0.001 | 0.001 | 0.002 | 0.002 |
| 49.2 | A | 0.0019 -0.0271 -0.0053 | 0.000 | 0.011 | 0.000 | 0.002 | 0.000 | -0.001 | 0.004 |
| 50.1 | A | 0.0015 -0.0210 0.0143 | 0.000 | 0.006 | 0.003 | -0.004 | 0.000 | 0.000 | 0.003 |
| 50.4 | A | 0.0023 -0.0728 0.0055 | 0.000 | 0.075 | 0.000 | -0.006 | 0.000 | -0.002 | 0.025 |
| 51.8 | A | -0.0062 0.0011 0.0002 | 0.001 | 0.000 | 0.000 | 0.000 | 0.000 | 0.000 | 0.000 |
| 52.0 | A | -0.0038 -0.0211 0.0051 | 0.000 | 0.006 | 0.000 | -0.001 | 0.000 | 0.001 | 0.002 |
| 52.6 | A | -0.0070 -0.0224 -0.0100 | 0.001 | 0.006 | 0.001 | 0.003 | 0.001 | 0.002 | 0.003 |
| 53.4 | A | -0.0059 -0.0385 -0.0187 | 0.000 | 0.019 | 0.004 | 0.009 | 0.001 | 0.003 | 0.008 |
| 53.6 | A | 0.0071 0.0297 0.0139 | 0.001 | 0.011 | 0.002 | 0.005 | 0.001 | 0.003 | 0.005 |
| 55.1 | A | -0.0436 -0.0487 -0.0225 | 0.023 | 0.028 | 0.006 | 0.013 | 0.012 | 0.025 | 0.019 |
| 56.1 | A | -0.0021 -0.0044 0.0024 | 0.000 | 0.000 | 0.000 | 0.000 | 0.000 | 0.000 | 0.000 |
| 56.5 | A | 0.0322 0.0288 0.0172 | 0.012 | 0.009 | 0.003 | 0.006 | 0.006 | 0.010 | 0.008 |
| 57.6 | A | -0.0685 -0.0907 -0.0347 | 0.051 | 0.089 | 0.013 | 0.034 | 0.026 | 0.067 | 0.051 |
| 58.5 | A | 0.0030 -0.0077 0.0005 | 0.000 | 0.001 | 0.000 | 0.000 | 0.000 | 0.000 | 0.000 |
| 59.5 | A | 0.0841 0.0254 -0.0217 | 0.072 | 0.007 | 0.005 | -0.006 | -0.018 | 0.022 | 0.028 |
| 60.8 | A | 0.0147 0.0014 0.0931 | 0.002 | 0.000 | 0.084 | 0.001 | 0.013 | 0.000 | 0.029 |
| 60.9 | A | 0.0549 -0.0360 0.0143 | 0.029 | 0.013 | 0.002 | -0.005 | 0.008 | -0.019 | 0.015 |
| 61.6 | A | 0.0244 -0.0264 -0.0431 | 0.006 | 0.007 | 0.018 | 0.011 | -0.010 | -0.006 | 0.010 |
| 61.7 | A | 0.0046 -0.0189 -0.0133 | 0.000 | 0.003 | 0.002 | 0.002 | -0.001 | -0.001 | 0.002 |
| 62.8 | A | 0.0290 -0.0230 0.0183 | 0.008 | 0.005 | 0.003 | -0.004 | 0.005 | -0.006 | 0.005 |
| 64.1 | A | 0.0208 0.0793 0.0513 | 0.004 | 0.055 | 0.023 | 0.036 | 0.009 | 0.014 | 0.027 |
| 68.6 | A | -0.0023 0.0017 0.0013 | 0.000 | 0.000 | 0.000 | 0.000 | 0.000 | 0.000 | 0.000 |
| 69.1 | A | -0.0031 0.0016 -0.0050 | 0.000 | 0.000 | 0.000 | 0.000 | 0.000 | 0.000 | 0.000 |
| 80.5 | A | -0.0058 0.0000 -0.0041 | 0.000 | 0.000 | 0.000 | 0.000 | 0.000 | 0.000 | 0.000 |
| 85.6 | A | -0.0025 0.0009 -0.0024 | 0.000 | 0.000 | 0.000 | 0.000 | 0.000 | 0.000 | 0.000 |
| 91.1 | A | 0.0080 0.0022 0.0039 | 0.000 | 0.000 | 0.000 | 0.000 | 0.000 | 0.000 | 0.000 |
| 92.9 | A | -0.0035 0.0058 -0.0040 | 0.000 | 0.000 | 0.000 | 0.000 | 0.000 | 0.000 | 0.000 |
| 97.5 | A | 0.0210 -0.0111 -0.0010 | 0.002 | 0.000 | 0.000 | 0.000 | 0.000 | -0.001 | 0.001 |
| 98.5 | A | 0.0101 -0.0213 -0.0028 | 0.000 | 0.002 | 0.000 | 0.000 | 0.000 | -0.001 | 0.001 |
| 98.7 | A | 0.0098 -0.0092 0.0232 | 0.000 | 0.000 | 0.002 | -0.001 | 0.001 | 0.000 | 0.001 |
| 99.7 | A | -0.0292 0.0037 0.0205 | 0.003 | 0.000 | 0.002 | 0.000 | -0.002 | 0.000 | 0.002 |
| 101.3 | A | -0.0448 0.0366 -0.0261 | 0.007 | 0.005 | 0.002 | -0.003 | 0.004 | -0.006 | 0.005 |
| 102.5 | A | -0.0204 -0.0063 0.0444 | 0.001 | 0.000 | 0.007 | -0.001 | -0.003 | 0.000 | 0.003 |
| 103.3 | A | -0.0233 0.0060 -0.0209 | 0.002 | 0.000 | 0.001 | 0.000 | 0.002 | 0.000 | 0.001 |
| 103.7 | A | -0.0156 0.0462 -0.0095 | 0.001 | 0.007 | 0.000 | -0.001 | 0.000 | -0.002 | 0.003 |
| 105.3 | A | 0.0320 -0.0238 -0.2524 | 0.003 | 0.002 | 0.206 | 0.019 | -0.026 | -0.002 | 0.071 |
| 109.9 | A | 0.0398 0.0834 0.0406 | 0.005 | 0.021 | 0.005 | 0.010 | 0.005 | 0.010 | 0.010 |
| 110.1 | A | 0.1322 -0.0444 -0.1650 | 0.052 | 0.006 | 0.081 | 0.022 | -0.065 | -0.017 | 0.046 |
| 110.7 | A | 0.1639 -0.1047 0.0819 | 0.079 | 0.032 | 0.020 | -0.025 | 0.039 | -0.050 | 0.044 |
| 112.0 | A | 0.1016 -0.0694 0.0222 | 0.030 | 0.014 | 0.001 | -0.004 | 0.006 | -0.020 | 0.015 |
| 112.9 | A | -0.1044 -0.0502 0.1034 | 0.031 | 0.007 | 0.030 | -0.015 | -0.030 | 0.015 | 0.023 |
| 113.8 | A | -0.0773 0.0558 -0.0790 | 0.017 | 0.009 | 0.017 | -0.012 | 0.017 | -0.012 | 0.014 |
| 114.6 | A | 0.1461 0.0910 -0.1218 | 0.058 | 0.023 | 0.041 | -0.030 | -0.049 | 0.036 | 0.041 |
| 114.7 | A | -0.0370 -0.1903 0.0785 | 0.004 | 0.099 | 0.017 | -0.041 | -0.008 | 0.019 | 0.040 |
| 116.0 | A | 0.0473 -0.0802 0.0407 | 0.006 | 0.017 | 0.004 | -0.009 | 0.005 | -0.010 | 0.009 |
| 117.2 | A | 0.0575 0.0123 0.0306 | 0.009 | 0.000 | 0.002 | 0.001 | 0.005 | 0.002 | 0.004 |
| 117.9 | A | -0.0312 -0.0202 -0.0033 | 0.003 | 0.001 | 0.000 | 0.000 | 0.000 | 0.002 | 0.001 |
| 120.1 | A | 0.1485 -0.0496 0.0898 | 0.055 | 0.006 | 0.020 | -0.011 | 0.033 | -0.018 | 0.027 |
| 120.7 | A | -0.0308 0.0831 0.0592 | 0.002 | 0.017 | 0.009 | 0.012 | -0.005 | -0.006 | 0.009 |
| 121.6 | A | -0.0321 -0.0468 -0.0244 | 0.002 | 0.005 | 0.001 | 0.003 | 0.002 | 0.004 | 0.003 |
| 123.3 | A | 0.0120 0.0143 0.0188 | 0.000 | 0.000 | 0.001 | 0.001 | 0.001 | 0.000 | 0.001 |
| 124.3 | A | -0.1407 0.2249 -0.0021 | 0.046 | 0.118 | 0.000 | -0.001 | 0.001 | -0.074 | 0.055 |
| 124.6 | A | 0.0136 -0.0569 -0.0039 | 0.000 | 0.008 | 0.000 | 0.001 | 0.000 | -0.002 | 0.003 |
| 127.1 | A | -0.0215 0.0092 0.0011 | 0.001 | 0.000 | 0.000 | 0.000 | 0.000 | 0.000 | 0.000 |
| 128.0 | A | 0.0400 0.0835 0.0369 | 0.004 | 0.015 | 0.003 | 0.007 | 0.003 | 0.007 | 0.007 |
| 128.3 | A | 0.2169 0.1259 0.0793 | 0.103 | 0.035 | 0.014 | 0.022 | 0.038 | 0.060 | 0.050 |
| 130.3 | A | 0.0269 -0.0558 -0.0375 | 0.002 | 0.007 | 0.003 | 0.004 | -0.002 | -0.003 | 0.004 |
| 130.6 | A | -0.0118 -0.0285 0.0127 | 0.000 | 0.002 | 0.000 | -0.001 | 0.000 | 0.001 | 0.001 |
| 130.8 | A | -0.0051 -0.0727 -0.0284 | 0.000 | 0.011 | 0.002 | 0.004 | 0.000 | 0.001 | 0.004 |
| 135.3 | A | 0.0515 0.1771 0.0652 | 0.005 | 0.062 | 0.008 | 0.023 | 0.007 | 0.018 | 0.025 |
| 135.9 | A | -0.1917 -0.0338 -0.0197 | 0.072 | 0.002 | 0.001 | 0.001 | 0.007 | 0.013 | 0.025 |
| 136.5 | A | -0.0206 -0.1140 -0.0433 | 0.001 | 0.025 | 0.004 | 0.010 | 0.002 | 0.005 | 0.010 |
| 137.7 | A | -0.1043 0.1540 -0.0555 | 0.021 | 0.045 | 0.006 | -0.016 | 0.011 | -0.030 | 0.024 |
| 138.2 | A | -0.0509 -0.0540 0.0145 | 0.005 | 0.005 | 0.000 | -0.001 | -0.001 | 0.005 | 0.004 |
| 138.6 | A | -0.0002 -0.0298 -0.0540 | 0.000 | 0.002 | 0.005 | 0.003 | 0.000 | 0.000 | 0.002 |
| 138.8 | A | -0.0567 -0.0050 0.0461 | 0.006 | 0.000 | 0.004 | 0.000 | -0.005 | 0.001 | 0.003 |
| 139.2 | A | 0.0381 0.0404 -0.0947 | 0.003 | 0.003 | 0.017 | -0.007 | -0.007 | 0.003 | 0.007 |
| 139.8 | A | -0.0087 0.0231 0.1394 | 0.000 | 0.001 | 0.036 | 0.006 | -0.002 | 0.000 | 0.012 |
| 140.4 | A | 0.0420 0.0407 0.0235 | 0.003 | 0.003 | 0.001 | 0.002 | 0.002 | 0.003 | 0.002 |
| 141.4 | A | -0.0853 0.0394 0.0377 | 0.013 | 0.003 | 0.003 | 0.003 | -0.006 | -0.006 | 0.006 |
| 142.4 | A | -0.0069 -0.0214 -0.0397 | 0.000 | 0.001 | 0.003 | 0.002 | 0.000 | 0.000 | 0.001 |
| 143.0 | A | -0.0021 -0.0689 0.2298 | 0.000 | 0.008 | 0.093 | -0.028 | -0.001 | 0.000 | 0.034 |
| 145.2 | A | -0.0917 0.0018 0.1236 | 0.014 | 0.000 | 0.026 | 0.000 | -0.019 | 0.000 | 0.013 |
| 145.8 | A | -0.0401 0.0028 0.1259 | 0.003 | 0.000 | 0.027 | 0.001 | -0.009 | 0.000 | 0.010 |
| 162.3 | A | -0.1358 -0.2218 0.4774 | 0.025 | 0.067 | 0.311 | -0.144 | -0.088 | 0.041 | 0.134 |
| 163.7 | A | -0.2469 0.0090 0.3016 | 0.082 | 0.000 | 0.122 | 0.004 | -0.100 | -0.003 | 0.068 |
| 164.5 | A | -0.0149 -0.0095 0.0523 | 0.000 | 0.000 | 0.004 | -0.001 | -0.001 | 0.000 | 0.001 |
| 165.1 | A | -0.2447 0.1812 0.1034 | 0.079 | 0.043 | 0.014 | 0.025 | -0.033 | -0.058 | 0.045 |
| 167.0 | A | 0.4745 -0.3888 0.1212 | 0.290 | 0.195 | 0.019 | -0.061 | 0.074 | -0.238 | 0.168 |
| 169.9 | A | 0.1023 -0.0797 -0.0133 | 0.013 | 0.008 | 0.000 | 0.001 | -0.002 | -0.010 | 0.007 |
| 171.0 | A | 0.0320 0.0235 0.0411 | 0.001 | 0.001 | 0.002 | 0.001 | 0.002 | 0.001 | 0.001 |
| 171.4 | A | -0.0902 0.1108 -0.0090 | 0.010 | 0.015 | 0.000 | -0.001 | 0.001 | -0.012 | 0.008 |
| 172.6 | A | 0.0975 0.0285 0.1522 | 0.011 | 0.001 | 0.028 | 0.005 | 0.018 | 0.003 | 0.013 |
| 173.5 | A | -0.0074 0.0276 -0.0542 | 0.000 | 0.001 | 0.004 | -0.002 | 0.000 | 0.000 | 0.001 |
| 174.0 | A | 0.0567 0.0138 0.1600 | 0.004 | 0.000 | 0.030 | 0.003 | 0.011 | 0.001 | 0.011 |
| 174.2 | A | 0.0381 0.1219 0.0499 | 0.002 | 0.018 | 0.003 | 0.007 | 0.002 | 0.006 | 0.007 |
| 176.7 | A | 0.0435 0.0653 0.3055 | 0.002 | 0.005 | 0.107 | 0.023 | 0.015 | 0.003 | 0.038 |
| 178.8 | A | -0.1701 -0.1638 -0.0035 | 0.033 | 0.030 | 0.000 | 0.001 | 0.001 | 0.031 | 0.021 |
| 180.4 | A | -0.0348 0.1050 0.0588 | 0.001 | 0.012 | 0.004 | 0.007 | -0.002 | -0.004 | 0.006 |
| 182.1 | A | 0.2269 0.4060 0.1381 | 0.056 | 0.179 | 0.021 | 0.061 | 0.034 | 0.100 | 0.085 |
| 183.4 | A | 0.2019 0.1257 0.1219 | 0.044 | 0.017 | 0.016 | 0.016 | 0.026 | 0.027 | 0.025 |
| 183.7 | A | -0.0902 -0.0441 -0.0108 | 0.009 | 0.002 | 0.000 | 0.001 | 0.001 | 0.004 | 0.004 |
| 185.6 | A | -0.1806 -0.2039 -0.0488 | 0.034 | 0.043 | 0.002 | 0.010 | 0.009 | 0.038 | 0.027 |
| 186.7 | A | -0.0076 -0.0230 0.0252 | 0.000 | 0.001 | 0.001 | -0.001 | 0.000 | 0.000 | 0.000 |
| 188.7 | A | -0.0686 -0.1766 -0.0237 | 0.005 | 0.031 | 0.001 | 0.004 | 0.002 | 0.012 | 0.012 |

With ε∞, the static permittivity is:

```
 6.527  -0.022  -0.019
-0.022   6.499  -0.003
-0.019  -0.003   6.553
```

Its principal values are 6.48, 6.53 and 6.56, with a mean of 6.53, of which the lattice gives 27%. It is the value at fixed cell shape, harmonic and at 0 K.

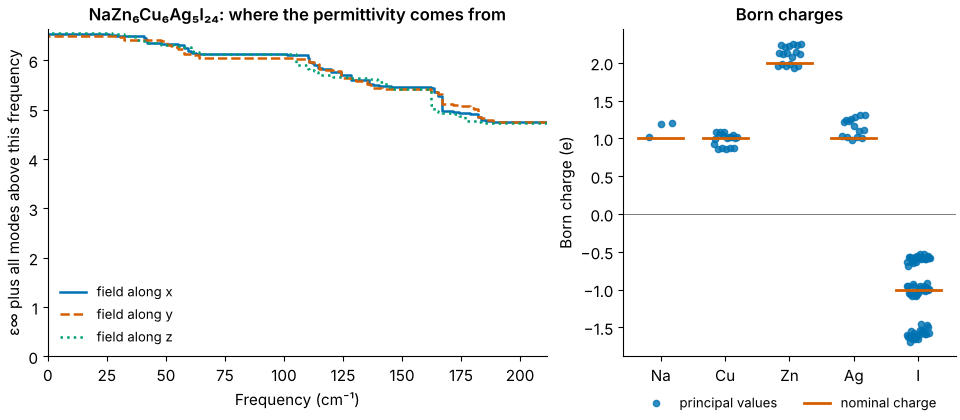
Left: the diagonal entries of the permittivity of ordering F2-1 (P1), as ε∞ plus what each real polar mode adds, summed from the highest mode down, so that they reach the static values at zero frequency. Right: the three principal values of the Born charge of each site, by element.

#### Longitudinal modes

A long longitudinal wave of polarisation carries its own field, which stiffens it. For a wave along the unit vector q, the dynamical matrix gains 4π(e²/4πε₀) (q·p)(q·p)′/(V q·ε∞·q) between any two polar modes. The table has the polar modes' frequencies in cm⁻¹, in order, without that field and for waves along each axis. A row needn't be one mode throughout, since the field mixes them.

| No field | q along x | q along y | q along z |
| --- | --- | --- | --- |
| 24.9 | 24.9 | 24.9 | 24.9 |
| 26.0 | 26.0 | 26.0 | 26.0 |
| 27.0 | 27.1 | 27.0 | 27.1 |
| 27.5 | 27.5 | 27.5 | 27.5 |
| 27.8 | 27.8 | 27.8 | 27.8 |
| 28.2 | 28.2 | 28.2 | 28.2 |
| 28.9 | 28.9 | 28.9 | 28.9 |
| 29.4 | 29.4 | 29.4 | 29.4 |
| 30.5 | 30.5 | 30.6 | 30.5 |
| 30.7 | 30.7 | 30.7 | 30.7 |
| 31.9 | 31.9 | 31.9 | 31.9 |
| 32.2 | 32.2 | 32.2 | 32.2 |
| 32.3 | 32.3 | 32.4 | 32.3 |
| 33.1 | 33.1 | 33.1 | 33.1 |
| 33.3 | 33.3 | 33.4 | 33.4 |
| 37.1 | 37.1 | 37.1 | 37.2 |
| 37.5 | 37.5 | 37.5 | 37.6 |
| 38.4 | 38.4 | 38.4 | 38.4 |
| 39.1 | 39.1 | 39.1 | 39.1 |
| 39.7 | 39.7 | 39.7 | 39.7 |
| 40.4 | 40.4 | 40.4 | 40.4 |
| 40.9 | 40.9 | 40.9 | 40.9 |
| 41.4 | 41.5 | 41.4 | 41.5 |
| 41.8 | 42.1 | 41.8 | 41.9 |
| 43.9 | 43.9 | 43.9 | 43.9 |
| 44.5 | 44.6 | 44.5 | 44.6 |
| 46.2 | 46.2 | 46.2 | 46.2 |
| 47.9 | 47.9 | 47.9 | 48.0 |
| 48.4 | 48.4 | 48.4 | 48.4 |
| 49.2 | 49.2 | 49.3 | 49.2 |
| 50.1 | 50.1 | 50.1 | 50.1 |
| 50.4 | 50.4 | 50.6 | 50.4 |
| 51.8 | 51.8 | 51.8 | 51.8 |
| 52.0 | 52.0 | 52.0 | 52.0 |
| 52.6 | 52.6 | 52.6 | 52.6 |
| 53.4 | 53.4 | 53.4 | 53.4 |
| 53.6 | 53.6 | 53.6 | 53.6 |
| 55.1 | 55.2 | 55.2 | 55.1 |
| 56.1 | 56.1 | 56.1 | 56.1 |
| 56.5 | 56.5 | 56.5 | 56.5 |
| 57.6 | 57.8 | 58.0 | 57.6 |
| 58.5 | 58.5 | 58.5 | 58.5 |
| 59.5 | 59.8 | 59.5 | 59.5 |
| 60.8 | 60.8 | 60.8 | 60.9 |
| 60.9 | 61.1 | 61.0 | 61.1 |
| 61.6 | 61.7 | 61.6 | 61.7 |
| 61.7 | 61.7 | 61.8 | 61.8 |
| 62.8 | 62.9 | 62.8 | 62.8 |
| 64.1 | 64.1 | 64.5 | 64.3 |
| 68.6 | 68.6 | 68.6 | 68.6 |
| 69.1 | 69.1 | 69.1 | 69.1 |
| 80.5 | 80.5 | 80.5 | 80.5 |
| 85.6 | 85.6 | 85.6 | 85.6 |
| 91.1 | 91.1 | 91.1 | 91.1 |
| 92.9 | 92.9 | 92.9 | 92.9 |
| 97.5 | 97.5 | 97.5 | 97.5 |
| 98.5 | 98.5 | 98.5 | 98.5 |
| 98.7 | 98.7 | 98.7 | 98.7 |
| 99.7 | 99.8 | 99.7 | 99.7 |
| 101.3 | 101.3 | 101.3 | 101.3 |
| 102.5 | 102.6 | 102.5 | 102.6 |
| 103.3 | 103.3 | 103.3 | 103.3 |
| 103.7 | 103.7 | 103.7 | 103.7 |
| 105.3 | 105.3 | 105.3 | 106.5 |
| 109.9 | 109.9 | 110.0 | 109.9 |
| 110.1 | 110.2 | 110.1 | 110.5 |
| 110.7 | 111.2 | 110.9 | 111.1 |
| 112.0 | 112.2 | 112.1 | 112.0 |
| 112.9 | 113.2 | 113.0 | 113.2 |
| 113.8 | 113.9 | 113.8 | 113.9 |
| 114.6 | 114.7 | 114.6 | 114.7 |
| 114.7 | 115.3 | 115.5 | 115.4 |
| 116.0 | 116.1 | 116.3 | 116.1 |
| 117.2 | 117.3 | 117.2 | 117.2 |
| 117.9 | 117.9 | 117.9 | 117.9 |
| 120.1 | 120.5 | 120.1 | 120.3 |
| 120.7 | 120.8 | 120.9 | 120.9 |
| 121.6 | 121.6 | 121.6 | 121.6 |
| 123.3 | 123.3 | 123.3 | 123.3 |
| 124.3 | 124.5 | 124.5 | 124.3 |
| 124.6 | 124.7 | 125.4 | 124.6 |
| 127.1 | 127.1 | 127.1 | 127.1 |
| 128.0 | 128.0 | 128.1 | 128.1 |
| 128.3 | 129.4 | 128.8 | 128.4 |
| 130.3 | 130.3 | 130.3 | 130.3 |
| 130.6 | 130.6 | 130.6 | 130.6 |
| 130.8 | 130.8 | 131.0 | 130.8 |
| 135.3 | 135.3 | 135.7 | 135.4 |
| 135.9 | 136.5 | 135.9 | 135.9 |
| 136.5 | 136.6 | 136.8 | 136.5 |
| 137.7 | 138.0 | 138.1 | 137.8 |
| 138.2 | 138.3 | 138.5 | 138.2 |
| 138.6 | 138.6 | 138.8 | 138.7 |
| 138.8 | 138.9 | 138.8 | 138.8 |
| 139.2 | 139.3 | 139.3 | 139.3 |
| 139.8 | 139.8 | 139.8 | 140.1 |
| 140.4 | 140.4 | 140.4 | 140.4 |
| 141.4 | 141.6 | 141.5 | 141.4 |
| 142.4 | 142.4 | 142.4 | 142.4 |
| 143.0 | 143.0 | 143.2 | 143.9 |
| 145.2 | 145.4 | 145.2 | 145.4 |
| 145.8 | 145.8 | 145.8 | 146.5 |
| 162.3 | 162.4 | 162.8 | 163.2 |
| 163.7 | 164.0 | 163.7 | 164.5 |
| 164.5 | 164.5 | 164.5 | 165.0 |
| 165.1 | 165.5 | 165.4 | 166.6 |
| 167.0 | 169.7 | 169.3 | 169.0 |
| 169.9 | 170.9 | 170.2 | 169.9 |
| 171.0 | 171.1 | 171.0 | 171.0 |
| 171.4 | 172.2 | 171.8 | 171.4 |
| 172.6 | 173.5 | 172.6 | 173.0 |
| 173.5 | 173.6 | 173.6 | 173.6 |
| 174.0 | 174.1 | 174.0 | 174.2 |
| 174.2 | 174.6 | 174.6 | 174.7 |
| 176.7 | 176.8 | 176.8 | 178.8 |
| 178.8 | 179.4 | 179.1 | 179.9 |
| 180.4 | 180.4 | 180.5 | 180.8 |
| 182.1 | 182.7 | 183.3 | 182.8 |
| 183.4 | 183.6 | 183.6 | 183.7 |
| 183.7 | 184.8 | 184.8 | 185.2 |
| 185.6 | 186.7 | 186.7 | 186.3 |
| 186.7 | 188.3 | 187.7 | 186.9 |
| 188.7 | 190.3 | 192.8 | 188.8 |

The Lyddane–Sachs–Teller relation checks the bookkeeping: the product of the squared frequencies with the field, over that without it, has to equal ε(0)/ε∞ along q. Along x the product is 1.371, and 6.527/4.759 = 1.371. Along y the product is 1.368, and 6.499/4.752 = 1.368. Along z the product is 1.387, and 6.553/4.725 = 1.387.

Over all directions the highest polar vibration reaches 195 cm⁻¹, against 189 without the field.

#### Error bars

The mean of ε∞ is 4.75 ± 0.05. Worked out again, it changes by 0.047 with ε∞ raised by the program's estimate of its error.

The mean static permittivity is 6.53 ± 0.21. Worked out again, it changes by 0.002 with every frequency raised by 0.03%, as the tests moved the first frozen mode, with its noise added in quadrature; by 0.196 with the Born charges raised by the program's estimate of their error; by 0.047 with ε∞ raised by the program's estimate of its error. In quadrature those give 0.202.

The error bars are numerical, and rounded up. They leave out the functional's own error, which is usually the larger, and all effects of temperature.

Weighted over these orderings, which stand for 94% of the polymorph, the mean of ε∞ is 4.74 ± 0.05, with a spread among them of 0.00, and that of the static permittivity is 6.5 ± 0.3, with a spread among them of 0.0.

```
Our DFT code, r²SCAN, ε∞ and the Born charges: 42 atoms (P1 at rest), 2×2×2 k-points, 500 eV, 5.2 min on one NVIDIA GB200 GPU
Our DFT code, r²SCAN, ε∞ and the Born charges: 42 atoms (P1 at rest), 2×2×2 k-points, 500 eV, 13.0 min on one NVIDIA GB200 GPU
Our DFT code, r²SCAN, ε∞ and the Born charges: 42 atoms (P1 at rest), 2×2×2 k-points, 500 eV, 5.8 min on one NVIDIA GB200 GPU
```

### Limits

The static value is harmonic, at 0 K and fixed cell shape, and leaves out any conduction by ions or electrons.
